# Simulated properties of K3Na7Li8Si6O3F36, polymorph F1 (part 4 of 6)

The nominal charges in K3Na7Li8Si6O3F36 are K +1, Na +1, Li +1, Si +4, O -2 and F -1. A structure search gave the polymorphs and their orderings their names. Our DFT code, like VASP, is a plane-wave DFT code. These logs supplement a report on the compound, whose other calculations supply the inputs that aren't derived here.

F1-1, one ordering of polymorph F1, as relaxed in r²SCAN+rVV10 with no U, in fractional coordinates:
P1; a 7.610, b 10.442, c 10.607, α 117.3, β 90.3, γ 98.6
K 0.492 0.417 0.663
K 0.256 0.248 0.248
K 0.546 0.647 0.369
Na 0.861 0.746 0.728
Na 0.230 0.961 0.664
Na 0.576 0.235 0.908
Na 0.222 0.834 0.184
Na 0.655 0.125 0.385
Na 0.065 0.657 0.350
Na 0.996 0.323 0.706
Li 0.831 0.876 0.251
Li 0.826 0.022 0.053
Li 0.200 0.636 0.895
Li 0.997 0.133 0.924
Li 0.585 0.808 0.016
Li 0.244 0.927 0.931
Li 0.546 0.885 0.783
Li 0.856 0.356 0.149
Si 0.826 0.435 0.440
Si 0.217 0.616 0.603
Si 0.227 0.454 0.029
Si 0.840 0.979 0.592
Si 0.191 0.074 0.465
Si 0.873 0.583 0.003
O 0.030 0.070 0.571
O 0.067 0.516 0.971
O 0.014 0.556 0.519
F 0.622 0.321 0.358
F 0.648 0.891 0.624
F 0.390 0.389 0.083
F 0.969 0.718 0.962
F 0.358 0.073 0.351
F 0.422 0.687 0.700
F 0.219 0.897 0.416
F 0.784 0.476 0.834
F 0.309 0.626 0.166
F 0.765 0.139 0.693
F 0.700 0.555 0.553
F 0.275 0.729 0.527
F 0.727 0.954 0.438
F 0.359 0.134 0.599
F 0.364 0.480 0.914
F 0.316 0.488 0.478
F 0.803 0.504 0.321
F 0.771 0.456 0.050
F 0.701 0.861 0.894
F 0.708 0.965 0.177
F 0.401 0.022 0.855
F 0.074 0.039 0.019
F 0.790 0.174 0.009
F 0.345 0.814 0.996
F 0.098 0.425 0.151
F 0.941 0.982 0.741
F 0.047 0.008 0.314
F 0.689 0.666 0.044
F 0.823 0.347 0.542
F 0.147 0.767 0.745
F 0.946 0.703 0.183
F 0.149 0.277 0.902
F 0.184 0.247 0.502
F 0.177 0.522 0.700
F 0.925 0.304 0.312
F 0.895 0.810 0.496
K has 8 to 10 F at 2.54–3.12 Å (uncounted ones from 3.12); Na has 5 to 8 O/F at 2.13–2.65 Å (uncounted ones from 2.71); Li has 4 or 5 O/F at 1.78–2.11 Å; Si has 6 O/F at 1.66–1.77 Å.
By those neighbours, the K polyhedra share edges and faces with one another and form isolated groups; the Na polyhedra share corners, edges and faces with one another and form chains; the Li polyhedra share corners and edges with one another and form chains; the Si polyhedra share corners with one another and form isolated groups. All the bonds between cations and anions together form a three-dimensional network.

A calculation below may use another cell or other axes, or relax the structure again.

## The vibrations under pressure: polymorph F1 of K3Na7Li8Si6O3F36

### Ordering F1-1 (P1)

It stands for 87% of the polymorph at 300 K. Its modes are its own, so what follows isn't averaged with other orderings.

The modes are from r²SCAN+rVV10, in our DFT code.

Pressure shortens bonds and usually raises their frequencies, and a mode that falls instead may point to a coming distortion. The elastic constants and the atoms' shifts under strain, from strained cells, gave the cell and the atoms for a small pressure of each sign. Each of those cells then had its force constants calculated as the relaxed one had, by displacements of 0.015 Å in r²SCAN+rVV10, in our DFT code.

### The squeezed cell

Its vectors, as rows in Å, are:

```
 7.5465   0.0052   0.0231
-1.5421  10.3127  -0.0229
-0.0286  -4.9462   9.3822
```

It returned this stress in GPa, positive in tension:

```
-0.4730   0.0003   0.0002
 0.0003  -0.4734  -0.0002
 0.0002  -0.0002  -0.4734
```

So its pressure is +0.4735 GPa from the relaxed cell's -0.0002, at a volume -1.20% from it. The largest force left on an atom is 4.0 meV/Å. Its displaced cells returned these forces in eV/Å, with the shifts in Å:

```
at rest
Li1 -0.00005 0.00119 0.00084
Li2 -0.00044 0.00056 -0.00013
Li3 -0.00081 0.00102 -0.00030
Li4 0.00083 0.00076 0.00093
Li5 0.00083 0.00026 0.00028
Li6 -0.00097 0.00011 -0.00014
Li7 0.00000 0.00012 -0.00024
Li8 0.00100 0.00035 -0.00024
O1 -0.00052 -0.00044 -0.00031
O2 -0.00224 -0.00033 0.00160
O3 0.00047 -0.00076 0.00124
F1 0.00240 0.00001 0.00131
F2 0.00044 0.00060 0.00021
F3 -0.00109 0.00092 -0.00017
F4 -0.00015 -0.00199 -0.00030
F5 -0.00046 0.00013 0.00081
F6 -0.00071 -0.00053 -0.00038
F7 0.00026 0.00080 0.00126
F8 0.00163 0.00074 0.00362
F9 -0.00040 -0.00009 -0.00143
F10 0.00119 0.00034 -0.00193
F11 0.00117 -0.00014 -0.00011
F12 -0.00112 -0.00033 0.00072
F13 0.00073 0.00017 0.00044
F14 -0.00042 -0.00095 0.00029
F15 0.00015 0.00000 -0.00047
F16 -0.00128 0.00048 0.00113
F17 -0.00008 -0.00060 0.00118
F18 0.00120 0.00241 -0.00073
F19 0.00081 0.00029 0.00040
F20 -0.00042 -0.00039 0.00014
F21 0.00031 0.00015 0.00038
F22 -0.00065 -0.00005 0.00015
F23 -0.00042 -0.00081 -0.00049
F24 -0.00031 0.00040 0.00004
F25 -0.00040 0.00031 -0.00088
F26 0.00013 0.00005 -0.00073
F27 0.00008 -0.00017 0.00148
F28 0.00140 -0.00161 -0.00069
F29 0.00047 0.00015 0.00031
F30 -0.00031 0.00004 -0.00046
F31 -0.00086 0.00002 -0.00239
F32 -0.00040 0.00029 0.00002
F33 0.00007 -0.00123 0.00018
F34 0.00020 0.00052 0.00027
F35 -0.00024 -0.00031 0.00052
F36 0.00001 0.00141 0.00004
Na1 -0.00006 -0.00082 -0.00051
Na2 0.00002 -0.00039 0.00001
Na3 -0.00084 -0.00050 0.00100
Na4 0.00008 -0.00107 0.00021
Na5 -0.00033 0.00038 -0.00046
Na6 0.00063 -0.00079 -0.00002
Na7 -0.00008 0.00019 -0.00026
Si1 0.00132 0.00259 -0.00103
Si2 -0.00034 -0.00031 -0.00261
Si3 0.00111 -0.00155 0.00212
Si4 0.00109 -0.00137 -0.00010
Si5 -0.00106 0.00045 -0.00314
Si6 -0.00079 -0.00095 -0.00071
K1 -0.00061 0.00054 -0.00033
K2 -0.00120 0.00075 -0.00112
K3 -0.00001 -0.00096 -0.00035

Li1 moved by 0.01500 0.00001 0.00005
Li1 -0.07598 0.02254 -0.00993
Li2 -0.00424 -0.00117 0.00135
Li3 0.00071 0.00126 -0.00083
Li4 0.00026 0.00067 0.00086
Li5 0.00418 -0.00065 0.00840
Li6 0.00008 0.00036 -0.00056
Li7 0.00058 0.00006 0.00000
Li8 0.00060 -0.00053 -0.00038
O1 0.00418 0.00166 -0.00479
O2 -0.00458 0.00158 0.00367
O3 0.00080 -0.00048 0.00124
F1 0.00243 0.00081 0.00166
F2 0.00051 -0.00072 0.00177
F3 -0.00156 0.00076 -0.00031
F4 0.00117 -0.00032 0.00415
F5 -0.00664 -0.00107 0.00127
F6 -0.00134 -0.00077 -0.00074
F7 -0.00321 0.00196 -0.00147
F8 0.00330 0.00068 0.00305
F9 -0.00264 -0.00056 -0.00194
F10 0.00207 0.00113 -0.00007
F11 0.00145 -0.00016 -0.00008
F12 -0.00166 -0.00003 0.00053
F13 0.01124 -0.00119 0.00441
F14 -0.00170 -0.00115 -0.00081
F15 -0.00087 -0.00039 -0.00053
F16 -0.00154 0.00013 0.00110
F17 0.00054 0.00001 0.00085
F18 0.00329 0.00320 0.00065
F19 0.00157 0.00077 -0.00182
F20 0.02418 -0.01898 0.00862
F21 -0.00029 0.00033 0.00027
F22 -0.00005 -0.00108 0.00107
F23 0.00007 0.00011 -0.00072
F24 -0.00343 0.00025 -0.00048
F25 -0.00088 0.00066 -0.00082
F26 0.00097 0.00045 -0.00110
F27 0.01727 0.01185 0.00321
F28 0.01169 -0.00660 -0.00508
F29 0.00094 0.00056 0.00054
F30 -0.00057 -0.00006 -0.00028
F31 0.00994 -0.00281 0.00256
F32 -0.00075 0.00060 0.00001
F33 -0.00116 -0.00344 -0.00249
F34 -0.00003 0.00011 0.00040
F35 0.00044 -0.00003 0.00068
F36 0.00291 0.00052 -0.00102
Na1 -0.00075 -0.00065 -0.00047
Na2 0.00051 -0.00073 0.00072
Na3 -0.00064 -0.00074 0.00094
Na4 0.01167 -0.00148 -0.00220
Na5 0.00253 -0.00645 -0.00561
Na6 0.00187 -0.00360 0.00146
Na7 -0.00077 0.00015 -0.00020
Si1 -0.00006 0.00133 -0.00112
Si2 0.00050 0.00011 -0.00250
Si3 0.00470 -0.00183 0.00275
Si4 -0.01095 0.00002 -0.00713
Si5 0.01274 0.00375 0.01460
Si6 -0.01592 -0.00590 -0.01452
K1 -0.00008 0.00081 -0.00004
K2 -0.00028 0.00210 -0.00139
K3 0.00062 0.00237 -0.00144

Li1 moved by -0.01500 -0.00001 -0.00005
Li1 0.07476 -0.02235 0.01143
Li2 0.00336 0.00226 -0.00160
Li3 -0.00233 0.00077 0.00022
Li4 0.00140 0.00084 0.00099
Li5 -0.00247 0.00120 -0.00793
Li6 -0.00201 -0.00012 0.00026
Li7 -0.00058 0.00018 -0.00047
Li8 0.00139 0.00124 -0.00009
O1 -0.00517 -0.00252 0.00415
O2 0.00012 -0.00224 -0.00047
O3 0.00015 -0.00104 0.00125
F1 0.00236 -0.00079 0.00096
F2 0.00037 0.00191 -0.00134
F3 -0.00062 0.00108 -0.00003
F4 -0.00143 -0.00365 -0.00473
F5 0.00575 0.00131 0.00033
F6 -0.00009 -0.00030 -0.00001
F7 0.00372 -0.00037 0.00396
F8 -0.00003 0.00080 0.00419
F9 0.00184 0.00042 -0.00090
F10 0.00033 -0.00044 -0.00377
F11 0.00088 -0.00011 -0.00014
F12 -0.00058 -0.00062 0.00090
F13 -0.00990 0.00152 -0.00322
F14 0.00085 -0.00076 0.00138
F15 0.00117 0.00040 -0.00041
F16 -0.00102 0.00083 0.00115
F17 -0.00069 -0.00121 0.00152
F18 -0.00090 0.00161 -0.00211
F19 0.00003 -0.00020 0.00261
F20 -0.02573 0.01959 -0.00903
F21 0.00092 -0.00003 0.00048
F22 -0.00124 0.00098 -0.00077
F23 -0.00092 -0.00174 -0.00027
F24 0.00281 0.00054 0.00058
F25 0.00009 -0.00003 -0.00094
F26 -0.00071 -0.00035 -0.00036
F27 -0.01566 -0.01096 0.00056
F28 -0.00898 0.00335 0.00362
F29 0.00001 -0.00025 0.00008
F30 -0.00004 0.00015 -0.00064
F31 -0.01125 0.00230 -0.00752
F32 -0.00005 -0.00002 0.00002
F33 0.00130 0.00097 0.00285
F34 0.00042 0.00093 0.00015
F35 -0.00093 -0.00059 0.00036
F36 -0.00287 0.00229 0.00111
Na1 0.00062 -0.00098 -0.00054
Na2 -0.00046 -0.00005 -0.00068
Na3 -0.00103 -0.00026 0.00106
Na4 -0.01136 -0.00066 0.00256
Na5 -0.00315 0.00728 0.00473
Na6 -0.00064 0.00200 -0.00150
Na7 0.00060 0.00022 -0.00033
Si1 0.00270 0.00385 -0.00094
Si2 -0.00118 -0.00073 -0.00273
Si3 -0.00249 -0.00130 0.00145
Si4 0.01308 -0.00275 0.00682
Si5 -0.01487 -0.00276 -0.02078
Si6 0.01420 0.00406 0.01318
K1 -0.00115 0.00028 -0.00061
K2 -0.00212 -0.00060 -0.00086
K3 -0.00062 -0.00430 0.00074

Li1 moved by -0.00222 0.01484 -0.00003
Li1 0.03388 -0.07862 0.00659
Li2 0.00025 0.00645 -0.00657
Li3 -0.00161 -0.00032 0.00025
Li4 0.00096 0.00221 0.00030
Li5 -0.00079 -0.00601 -0.00481
Li6 -0.00085 -0.00033 -0.00131
Li7 -0.00033 0.00035 -0.00142
Li8 0.00070 0.00354 -0.00046
O1 0.00054 0.00280 -0.00277
O2 0.00096 -0.00183 -0.00218
O3 0.00046 -0.00227 0.00125
F1 0.00214 -0.00234 0.00054
F2 -0.00001 0.00118 0.00088
F3 -0.00113 -0.00026 -0.00037
F4 0.00144 0.00320 -0.00310
F5 -0.00129 0.00047 -0.00067
F6 -0.00042 -0.00048 0.00008
F7 -0.00025 0.00548 0.00166
F8 0.00186 0.00051 0.00083
F9 0.00004 -0.00054 -0.00192
F10 0.00142 0.00052 -0.00210
F11 0.00130 -0.00124 -0.00010
F12 -0.00123 -0.00084 0.00151
F13 -0.00047 0.00778 -0.00097
F14 -0.00065 -0.00027 -0.00066
F15 0.00041 -0.00027 -0.00132
F16 -0.00124 -0.00029 0.00101
F17 0.00038 -0.00422 0.00258
F18 0.00056 -0.00154 -0.00293
F19 0.00082 0.00078 0.00400
F20 -0.02461 0.03753 -0.01248
F21 0.00034 -0.00030 0.00104
F22 -0.00208 -0.00161 0.00211
F23 -0.00028 -0.00340 0.00027
F24 0.00111 0.00231 0.00133
F25 -0.00013 -0.00147 -0.00088
F26 0.00038 0.00052 0.00045
F27 0.00620 0.01312 0.00160
F28 -0.00134 0.00256 -0.00660
F29 0.00054 -0.00121 -0.00077
F30 -0.00029 0.00028 0.00004
F31 -0.00652 0.01069 -0.00730
F32 -0.00035 -0.00123 -0.00078
F33 -0.00038 -0.00234 -0.00197
F34 0.00039 0.00062 -0.00021
F35 0.00044 -0.00338 -0.00062
F36 -0.00058 0.00295 0.00437
Na1 0.00020 -0.00088 -0.00148
Na2 -0.00018 -0.00083 -0.00048
Na3 -0.00075 0.00096 0.00150
Na4 -0.00253 -0.00635 -0.00032
Na5 -0.00703 0.00505 0.00690
Na6 -0.00231 0.00213 -0.00265
Na7 -0.00026 0.00057 0.00149
Si1 0.00058 0.00994 0.00008
Si2 -0.00060 0.00067 -0.00330
Si3 -0.00073 0.00258 0.00371
Si4 0.00193 -0.00768 -0.00425
Si5 0.00467 -0.00568 0.00777
Si6 -0.00551 0.00422 0.02654
K1 -0.00042 0.00084 0.00098
K2 -0.00063 0.00318 -0.00111
K3 0.00284 0.00207 -0.00291

Li1 moved by 0.00222 -0.01484 0.00003
Li1 -0.03302 0.07968 -0.00296
Li2 -0.00114 -0.00530 0.00622
Li3 -0.00001 0.00236 -0.00085
Li4 0.00070 -0.00070 0.00154
Li5 0.00248 0.00651 0.00540
Li6 -0.00108 0.00055 0.00103
Li7 0.00033 -0.00010 0.00094
Li8 0.00130 -0.00285 -0.00003
O1 -0.00155 -0.00368 0.00219
O2 -0.00544 0.00115 0.00538
O3 0.00047 0.00074 0.00122
F1 0.00266 0.00237 0.00208
F2 0.00089 0.00000 -0.00044
F3 -0.00104 0.00209 0.00004
F4 -0.00173 -0.00722 0.00249
F5 0.00040 -0.00020 0.00229
F6 -0.00101 -0.00059 -0.00084
F7 0.00077 -0.00390 0.00087
F8 0.00140 0.00097 0.00642
F9 -0.00085 0.00035 -0.00095
F10 0.00096 0.00017 -0.00172
F11 0.00104 0.00097 -0.00012
F12 -0.00101 0.00018 -0.00008
F13 0.00198 -0.00744 0.00185
F14 -0.00019 -0.00163 0.00125
F15 -0.00010 0.00027 0.00038
F16 -0.00131 0.00125 0.00124
F17 -0.00053 0.00304 -0.00022
F18 0.00183 0.00635 0.00149
F19 0.00079 -0.00020 -0.00320
F20 0.02148 -0.03587 0.01129
F21 0.00028 0.00060 -0.00029
F22 0.00077 0.00151 -0.00181
F23 -0.00056 0.00177 -0.00124
F24 -0.00172 -0.00151 -0.00126
F25 -0.00068 0.00209 -0.00088
F26 -0.00011 -0.00044 -0.00192
F27 -0.00559 -0.01330 0.00158
F28 0.00418 -0.00591 0.00518
F29 0.00040 0.00152 0.00137
F30 -0.00033 -0.00019 -0.00096
F31 0.00582 -0.01189 0.00208
F32 -0.00044 0.00180 0.00082
F33 0.00052 -0.00010 0.00234
F34 0.00000 0.00042 0.00075
F35 -0.00093 0.00274 0.00164
F36 0.00062 -0.00018 -0.00435
Na1 -0.00033 -0.00075 0.00047
Na2 0.00023 0.00006 0.00051
Na3 -0.00094 -0.00197 0.00049
Na4 0.00266 0.00424 0.00074
Na5 0.00625 -0.00428 -0.00774
Na6 0.00361 -0.00373 0.00262
Na7 0.00010 -0.00021 -0.00201
Si1 0.00204 -0.00476 -0.00209
Si2 -0.00006 -0.00129 -0.00190
Si3 0.00296 -0.00567 0.00050
Si4 0.00017 0.00507 0.00391
Si5 -0.00688 0.00655 -0.01413
Si6 0.00393 -0.00604 -0.02818
K1 -0.00081 0.00023 -0.00163
K2 -0.00176 -0.00169 -0.00113
K3 -0.00291 -0.00400 0.00223

Li1 moved by -0.00004 -0.00700 0.01327
Li1 -0.01834 0.03894 -0.04182
Li2 -0.00032 -0.00675 0.00409
Li3 -0.00188 0.00201 0.00103
Li4 0.00088 -0.00021 0.00263
Li5 0.00773 0.00009 0.00699
Li6 -0.00151 -0.00095 0.00130
Li7 0.00016 -0.00134 0.00228
Li8 0.00103 -0.00042 -0.00100
O1 -0.00555 -0.00373 -0.00291
O2 -0.00109 -0.00257 0.00287
O3 0.00020 0.00035 0.00084
F1 0.00254 0.00083 0.00213
F2 0.00222 0.00344 -0.00382
F3 -0.00116 0.00090 0.00017
F4 0.00314 -0.00693 -0.00349
F5 -0.00133 -0.00090 0.00259
F6 -0.00105 -0.00017 -0.00157
F7 -0.00081 -0.00058 0.00196
F8 0.00192 -0.00131 0.00112
F9 -0.00031 -0.00014 0.00012
F10 0.00181 -0.00127 -0.00623
F11 0.00117 0.00060 -0.00041
F12 -0.00093 0.00110 -0.00028
F13 -0.00397 -0.00232 0.00349
F14 -0.00114 -0.00205 0.00015
F15 -0.00037 -0.00088 -0.00052
F16 -0.00124 0.00096 0.00083
F17 -0.00054 0.00113 0.00137
F18 0.00201 0.00065 0.00023
F19 0.00004 0.00230 -0.00396
F20 0.01724 -0.02687 0.01920
F21 0.00043 0.00102 -0.00109
F22 0.00080 0.00246 -0.00114
F23 -0.00048 0.00079 -0.00142
F24 -0.00126 0.00029 -0.00091
F25 -0.00037 0.00039 -0.00037
F26 -0.00067 0.00088 -0.00433
F27 0.00106 -0.00310 0.00820
F28 0.00334 -0.00958 -0.00145
F29 0.00060 -0.00043 0.00061
F30 -0.00004 0.00044 -0.00218
F31 0.00108 -0.00362 0.00718
F32 -0.00048 -0.00033 -0.00084
F33 -0.00038 -0.00254 0.00094
F34 0.00028 0.00060 -0.00069
F35 -0.00062 0.00092 0.00175
F36 -0.00177 0.00428 -0.00454
Na1 -0.00011 -0.00245 0.00225
Na2 0.00063 -0.00100 0.00168
Na3 -0.00093 -0.00044 0.00215
Na4 -0.00123 0.00088 -0.00320
Na5 -0.00144 0.00445 -0.00502
Na6 0.00272 -0.00330 -0.00102
Na7 -0.00014 0.00182 0.00105
Si1 0.00167 0.00000 -0.00249
Si2 -0.00026 -0.00215 0.00071
Si3 0.00103 -0.00008 0.00076
Si4 0.00572 -0.00439 0.02589
Si5 0.00495 0.00799 -0.00703
Si6 -0.01038 0.01623 -0.00233
K1 -0.00037 0.00121 0.00068
K2 -0.00147 0.00005 -0.00224
K3 -0.00252 -0.00513 -0.00102

Li1 moved by 0.00004 0.00700 -0.01327
Li1 0.02086 -0.03799 0.04292
Li2 -0.00060 0.00798 -0.00438
Li3 0.00028 0.00002 -0.00163
Li4 0.00078 0.00174 -0.00077
Li5 -0.00619 0.00043 -0.00647
Li6 -0.00041 0.00118 -0.00158
Li7 -0.00017 0.00159 -0.00276
Li8 0.00097 0.00114 0.00053
O1 0.00444 0.00279 0.00230
O2 -0.00338 0.00191 0.00028
O3 0.00074 -0.00186 0.00165
F1 0.00225 -0.00079 0.00050
F2 -0.00132 -0.00224 0.00423
F3 -0.00102 0.00093 -0.00051
F4 -0.00349 0.00305 0.00291
F5 0.00045 0.00117 -0.00096
F6 -0.00037 -0.00089 0.00082
F7 0.00133 0.00215 0.00060
F8 0.00135 0.00281 0.00611
F9 -0.00050 -0.00005 -0.00299
F10 0.00058 0.00195 0.00237
F11 0.00116 -0.00087 0.00020
F12 -0.00131 -0.00175 0.00173
F13 0.00485 0.00254 -0.00136
F14 0.00029 0.00014 0.00045
F15 0.00067 0.00089 -0.00043
F16 -0.00131 0.00000 0.00143
F17 0.00038 -0.00232 0.00100
F18 0.00037 0.00413 -0.00171
F19 0.00159 -0.00174 0.00478
F20 -0.01957 0.02771 -0.01941
F21 0.00019 -0.00072 0.00183
F22 -0.00212 -0.00258 0.00143
F23 -0.00036 -0.00243 0.00042
F24 0.00064 0.00052 0.00097
F25 -0.00043 0.00022 -0.00140
F26 0.00093 -0.00080 0.00284
F27 -0.00107 0.00262 -0.00525
F28 -0.00058 0.00638 -0.00010
F29 0.00034 0.00075 0.00001
F30 -0.00058 -0.00035 0.00127
F31 -0.00281 0.00365 -0.01204
F32 -0.00032 0.00090 0.00086
F33 0.00053 0.00010 -0.00054
F34 0.00011 0.00045 0.00124
F35 0.00013 -0.00154 -0.00072
F36 0.00178 -0.00144 0.00454
Na1 -0.00002 0.00080 -0.00327
Na2 -0.00057 0.00023 -0.00165
Na3 -0.00075 -0.00055 -0.00014
Na4 0.00136 -0.00302 0.00365
Na5 0.00083 -0.00373 0.00403
Na6 -0.00144 0.00171 0.00094
Na7 -0.00003 -0.00144 -0.00157
Si1 0.00096 0.00515 0.00041
Si2 -0.00041 0.00150 -0.00595
Si3 0.00118 -0.00299 0.00350
Si4 -0.00361 0.00172 -0.02584
Si5 -0.00711 -0.00702 0.00052
Si6 0.00877 -0.01823 0.00116
K1 -0.00086 -0.00013 -0.00135
K2 -0.00092 0.00143 0.00000
K3 0.00246 0.00319 0.00029

Li2 moved by 0.01500 0.00001 0.00005
Li1 -0.00387 0.00133 0.00105
Li2 -0.07091 -0.02722 0.00495
Li3 0.00035 0.00083 -0.00038
Li4 -0.00207 0.01228 -0.00577
Li5 0.00449 0.01148 0.00255
Li6 0.00700 -0.00196 -0.00304
Li7 0.00290 -0.00008 0.00443
Li8 -0.00123 -0.00095 -0.00141
O1 0.00006 -0.00029 -0.00056
O2 -0.00234 0.00015 0.00156
O3 0.00104 -0.00063 0.00147
F1 0.00267 0.00101 0.00260
F2 0.00114 0.00113 -0.00027
F3 -0.00177 0.00047 -0.00018
F4 0.00075 0.00164 0.00005
F5 -0.00222 0.00017 0.00097
F6 -0.00226 -0.00094 -0.00131
F7 -0.00023 0.00113 0.00108
F8 0.00232 0.00110 0.00380
F9 -0.00075 -0.00052 -0.00160
F10 0.00182 0.00026 -0.00208
F11 0.00147 -0.00002 -0.00007
F12 -0.00148 -0.00038 0.00082
F13 0.00149 -0.00030 0.00156
F14 -0.00081 -0.00094 0.00018
F15 -0.00029 -0.00052 -0.00034
F16 -0.00134 0.00008 0.00041
F17 0.00044 -0.00052 0.00144
F18 0.00158 0.00316 -0.00070
F19 0.01326 0.00440 0.00551
F20 0.01428 0.00581 -0.00575
F21 -0.00432 0.00055 0.00010
F22 0.02423 0.00337 -0.00234
F23 0.01252 -0.00615 0.00047
F24 -0.00467 0.00008 -0.00042
F25 -0.00003 -0.00050 -0.00087
F26 0.00215 -0.00064 0.00161
F27 -0.00030 0.00100 -0.00107
F28 0.00329 -0.00299 -0.00126
F29 0.00099 0.00034 0.00040
F30 -0.00154 0.00108 0.00135
F31 -0.00020 0.00052 -0.00259
F32 -0.00054 -0.00122 0.00012
F33 -0.00024 -0.00115 -0.00038
F34 -0.00012 0.00056 0.00032
F35 0.00227 -0.00090 -0.00040
F36 0.00048 0.00147 0.00040
Na1 -0.00219 -0.00158 -0.00173
Na2 0.00081 -0.00017 -0.00074
Na3 0.00062 -0.00208 0.00181
Na4 0.00214 -0.00224 0.00070
Na5 -0.00011 0.00047 -0.00356
Na6 0.00049 -0.00078 0.00004
Na7 -0.00043 0.00022 -0.00032
Si1 -0.00178 0.00199 -0.00136
Si2 0.00148 -0.00062 -0.00299
Si3 0.00213 0.00065 0.00251
Si4 -0.00225 -0.00112 -0.00197
Si5 0.00145 -0.00010 -0.00088
Si6 -0.00466 -0.00417 0.00002
K1 -0.00026 0.00087 -0.00018
K2 0.00286 0.00287 0.00248
K3 0.00024 -0.00072 -0.00029

Li2 moved by -0.01500 -0.00001 -0.00005
Li1 0.00373 0.00109 0.00061
Li2 0.06680 0.02815 -0.00472
Li3 -0.00196 0.00119 -0.00023
Li4 0.00360 -0.01072 0.00759
Li5 -0.00274 -0.01108 -0.00201
Li6 -0.00889 0.00218 0.00271
Li7 -0.00286 0.00031 -0.00496
Li8 0.00323 0.00161 0.00091
O1 -0.00108 -0.00058 -0.00007
O2 -0.00212 -0.00081 0.00164
O3 -0.00009 -0.00089 0.00103
F1 0.00210 -0.00099 0.00000
F2 -0.00026 0.00008 0.00068
F3 -0.00041 0.00135 -0.00016
F4 -0.00103 -0.00559 -0.00065
F5 0.00130 0.00010 0.00064
F6 0.00082 -0.00013 0.00055
F7 0.00075 0.00048 0.00145
F8 0.00095 0.00038 0.00345
F9 -0.00006 0.00034 -0.00127
F10 0.00058 0.00042 -0.00178
F11 0.00087 -0.00026 -0.00015
F12 -0.00076 -0.00027 0.00063
F13 -0.00002 0.00062 -0.00067
F14 -0.00005 -0.00096 0.00040
F15 0.00059 0.00053 -0.00059
F16 -0.00121 0.00087 0.00184
F17 -0.00060 -0.00068 0.00093
F18 0.00082 0.00168 -0.00076
F19 -0.01166 -0.00400 -0.00498
F20 -0.01527 -0.00708 0.00646
F21 0.00495 -0.00027 0.00069
F22 -0.02228 -0.00274 0.00208
F23 -0.01331 0.00467 -0.00149
F24 0.00406 0.00077 0.00051
F25 -0.00076 0.00112 -0.00090
F26 -0.00187 0.00073 -0.00308
F27 0.00047 -0.00132 0.00401
F28 -0.00049 -0.00024 -0.00013
F29 -0.00005 -0.00003 0.00022
F30 0.00092 -0.00098 -0.00224
F31 -0.00150 -0.00048 -0.00219
F32 -0.00025 0.00179 -0.00008
F33 0.00039 -0.00131 0.00073
F34 0.00051 0.00048 0.00023
F35 -0.00276 0.00029 0.00147
F36 -0.00045 0.00134 -0.00033
Na1 0.00204 -0.00004 0.00073
Na2 -0.00076 -0.00060 0.00076
Na3 -0.00228 0.00109 0.00019
Na4 -0.00197 0.00009 -0.00028
Na5 -0.00052 0.00028 0.00264
Na6 0.00077 -0.00081 -0.00008
Na7 0.00026 0.00015 -0.00020
Si1 0.00444 0.00318 -0.00071
Si2 -0.00215 -0.00001 -0.00225
Si3 0.00008 -0.00374 0.00173
Si4 0.00441 -0.00163 0.00177
Si5 -0.00359 0.00098 -0.00538
Si6 0.00302 0.00225 -0.00144
K1 -0.00096 0.00022 -0.00048
K2 -0.00524 -0.00134 -0.00468
K3 -0.00026 -0.00120 -0.00042

Li2 moved by -0.00222 0.01484 -0.00003
Li1 -0.00119 0.00679 -0.00443
Li2 -0.01655 -0.08459 0.01319
Li3 -0.00162 0.00224 0.00064
Li4 0.01285 0.00758 -0.00858
Li5 0.01097 0.00856 0.00318
Li6 -0.00184 -0.00263 0.00032
Li7 0.00097 -0.00395 -0.00058
Li8 0.00105 0.00905 0.00451
O1 -0.00114 -0.00101 0.00181
O2 -0.00079 -0.00434 0.00182
O3 -0.00039 -0.00185 -0.00101
F1 0.00316 0.00043 -0.00049
F2 0.00064 0.00133 0.00079
F3 -0.00070 -0.00042 -0.00017
F4 0.00159 -0.00742 -0.00121
F5 -0.00055 0.00081 0.00168
F6 -0.00172 -0.00075 -0.00164
F7 0.00047 0.00036 0.00208
F8 0.00161 -0.00135 0.00275
F9 -0.00071 -0.00196 -0.00182
F10 0.00081 0.00042 0.00028
F11 0.00166 -0.00066 -0.00153
F12 -0.00127 -0.00035 0.00032
F13 0.00119 -0.00060 0.00310
F14 -0.00023 -0.00102 0.00113
F15 -0.00017 -0.00149 -0.00023
F16 -0.00128 0.00020 0.00018
F17 0.00039 -0.00180 -0.00036
F18 0.00104 -0.00305 -0.00048
F19 0.00302 0.01589 0.00710
F20 0.00418 0.01768 -0.00739
F21 0.00161 0.00207 0.00167
F22 -0.00433 0.01134 -0.00014
F23 -0.00614 0.02290 -0.00419
F24 -0.00179 0.00069 -0.00067
F25 -0.00218 -0.00268 -0.00078
F26 -0.00014 0.00083 0.00234
F27 0.00241 0.00002 0.00501
F28 0.00253 -0.00582 -0.00111
F29 0.00068 0.00090 -0.00105
F30 0.00001 0.00040 -0.00158
F31 -0.00020 -0.00236 -0.00192
F32 -0.00147 -0.00189 0.00028
F33 -0.00003 -0.00043 0.00074
F34 0.00007 0.00039 -0.00042
F35 0.00046 -0.00147 -0.00503
F36 0.00015 0.00121 0.00077
Na1 -0.00090 -0.00171 0.00260
Na2 0.00011 -0.00066 -0.00086
Na3 -0.00385 0.00229 -0.00129
Na4 -0.00059 -0.00007 -0.00058
Na5 0.00012 -0.00204 -0.00221
Na6 0.00070 0.00047 0.00020
Na7 0.00003 0.00098 -0.00056
Si1 -0.00091 0.00474 0.00639
Si2 0.00096 0.00029 0.00061
Si3 0.00208 0.00545 0.00115
Si4 0.00051 -0.00111 -0.00616
Si5 -0.00237 0.00001 -0.00814
Si6 -0.00221 0.01267 -0.00041
K1 -0.00058 0.00105 0.00024
K2 -0.00014 -0.00059 0.00022
K3 -0.00014 0.00010 -0.00016

Li2 moved by 0.00222 -0.01484 0.00003
Li1 0.00106 -0.00442 0.00620
Li2 0.01780 0.08329 -0.01301
Li3 0.00003 -0.00019 -0.00126
Li4 -0.01101 -0.00606 0.01029
Li5 -0.00951 -0.00806 -0.00266
Li6 -0.00011 0.00289 -0.00059
Li7 -0.00095 0.00417 0.00014
Li8 0.00094 -0.00824 -0.00494
O1 0.00010 0.00014 -0.00243
O2 -0.00371 0.00369 0.00138
O3 0.00132 0.00031 0.00348
F1 0.00164 -0.00039 0.00311
F2 0.00025 -0.00012 -0.00038
F3 -0.00148 0.00226 -0.00017
F4 -0.00194 0.00351 0.00063
F5 -0.00037 -0.00055 -0.00005
F6 0.00028 -0.00033 0.00087
F7 0.00005 0.00124 0.00045
F8 0.00166 0.00285 0.00452
F9 -0.00011 0.00178 -0.00105
F10 0.00157 0.00028 -0.00413
F11 0.00068 0.00039 0.00131
F12 -0.00098 -0.00031 0.00112
F13 0.00027 0.00093 -0.00222
F14 -0.00062 -0.00089 -0.00054
F15 0.00047 0.00150 -0.00071
F16 -0.00127 0.00075 0.00208
F17 -0.00055 0.00061 0.00271
F18 0.00135 0.00787 -0.00097
F19 -0.00167 -0.01544 -0.00673
F20 -0.00565 -0.01914 0.00846
F21 -0.00097 -0.00175 -0.00093
F22 0.00283 -0.01141 0.00045
F23 0.00441 -0.02147 0.00245
F24 0.00116 0.00009 0.00075
F25 0.00136 0.00329 -0.00099
F26 0.00039 -0.00071 -0.00381
F27 -0.00227 -0.00037 -0.00206
F28 0.00028 0.00263 -0.00028
F29 0.00026 -0.00059 0.00167
F30 -0.00062 -0.00033 0.00066
F31 -0.00151 0.00240 -0.00288
F32 0.00067 0.00248 -0.00024
F33 0.00017 -0.00203 -0.00038
F34 0.00032 0.00064 0.00096
F35 -0.00096 0.00086 0.00601
F36 -0.00013 0.00160 -0.00071
Na1 0.00076 0.00010 -0.00359
Na2 -0.00007 -0.00013 0.00089
Na3 0.00214 -0.00329 0.00327
Na4 0.00078 -0.00205 0.00101
Na5 -0.00077 0.00279 0.00125
Na6 0.00056 -0.00206 -0.00024
Na7 -0.00019 -0.00061 0.00003
Si1 0.00353 0.00043 -0.00841
Si2 -0.00162 -0.00090 -0.00582
Si3 0.00017 -0.00855 0.00308
Si4 0.00167 -0.00164 0.00597
Si5 0.00025 0.00089 0.00184
Si6 0.00062 -0.01465 -0.00102
K1 -0.00065 0.00003 -0.00090
K2 -0.00227 0.00206 -0.00248
K3 0.00012 -0.00202 -0.00054

Li2 moved by -0.00004 -0.00700 0.01327
Li1 0.00205 -0.00703 0.00467
Li2 0.01815 0.05505 -0.06742
Li3 -0.00057 0.00107 -0.00092
Li4 -0.01021 -0.01235 0.00561
Li5 -0.00249 -0.00172 -0.00964
Li6 -0.00205 0.00204 -0.00105
Li7 0.00412 0.00129 0.00384
Li8 0.00061 -0.00114 -0.00508
O1 0.00083 0.00183 -0.00414
O2 -0.00270 0.00123 0.00208
O3 -0.00022 -0.00237 -0.00055
F1 0.00294 -0.00188 0.00045
F2 0.00042 0.00163 -0.00246
F3 -0.00127 0.00160 0.00042
F4 -0.00089 -0.00120 0.00167
F5 0.00007 0.00013 -0.00055
F6 -0.00187 -0.00155 -0.00159
F7 -0.00012 0.00216 0.00007
F8 0.00161 0.00131 0.00415
F9 -0.00018 0.00110 -0.00076
F10 0.00124 0.00141 -0.00411
F11 0.00161 -0.00125 -0.00134
F12 -0.00129 -0.00037 -0.00013
F13 0.00000 0.00213 -0.00371
F14 -0.00076 -0.00047 -0.00122
F15 0.00036 0.00074 -0.00036
F16 -0.00124 -0.00009 0.00041
F17 0.00024 -0.00183 0.00174
F18 0.00126 0.00555 -0.00036
F19 0.00475 0.00094 0.02052
F20 -0.01176 -0.02021 0.02476
F21 -0.00140 0.00013 -0.00028
F22 -0.00113 -0.00626 0.01037
F23 0.00095 -0.01156 0.01081
F24 0.00035 -0.00035 0.00248
F25 0.00013 0.00134 0.00012
F26 0.00029 0.00220 -0.00655
F27 -0.00359 0.00112 -0.00316
F28 0.00014 0.00122 0.00144
F29 0.00059 -0.00056 -0.00094
F30 0.00027 -0.00124 -0.00160
F31 -0.00137 0.00167 -0.00143
F32 0.00049 0.00243 0.00041
F33 -0.00012 -0.00160 -0.00135
F34 -0.00003 -0.00023 0.00002
F35 0.00062 -0.00462 -0.00169
F36 0.00012 0.00178 -0.00200
Na1 -0.00133 0.00170 0.00345
Na2 -0.00038 -0.00097 0.00170
Na3 0.00117 -0.00306 0.00182
Na4 0.00028 -0.00227 -0.00059
Na5 -0.00287 0.00052 0.00532
Na6 0.00070 -0.00123 0.00021
Na7 -0.00014 -0.00046 0.00081
Si1 -0.00044 0.00827 0.00344
Si2 0.00073 0.00193 0.00055
Si3 0.00054 -0.00551 0.00037
Si4 0.00192 -0.00661 0.01118
Si5 0.00075 -0.00149 0.00524
Si6 0.00082 -0.00624 -0.00353
K1 -0.00063 0.00107 0.00051
K2 -0.00006 0.00265 -0.00248
K3 -0.00008 -0.00148 0.00024

Li2 moved by 0.00004 0.00700 -0.01327
Li1 -0.00216 0.00931 -0.00296
Li2 -0.01692 -0.05257 0.06603
Li3 -0.00104 0.00098 0.00032
Li4 0.01210 0.01411 -0.00372
Li5 0.00420 0.00234 0.01014
Li6 0.00009 -0.00180 0.00079
Li7 -0.00416 -0.00109 -0.00432
Li8 0.00139 0.00180 0.00458
O1 -0.00188 -0.00272 0.00352
O2 -0.00177 -0.00190 0.00111
O3 0.00115 0.00083 0.00303
F1 0.00185 0.00190 0.00218
F2 0.00048 -0.00042 0.00288
F3 -0.00091 0.00024 -0.00077
F4 0.00058 -0.00282 -0.00226
F5 -0.00100 0.00012 0.00217
F6 0.00043 0.00048 0.00082
F7 0.00063 -0.00054 0.00246
F8 0.00165 0.00016 0.00310
F9 -0.00063 -0.00127 -0.00211
F10 0.00116 -0.00074 0.00024
F11 0.00073 0.00098 0.00112
F12 -0.00095 -0.00028 0.00157
F13 0.00147 -0.00179 0.00459
F14 -0.00009 -0.00144 0.00180
F15 -0.00006 -0.00073 -0.00058
F16 -0.00132 0.00104 0.00185
F17 -0.00039 0.00063 0.00064
F18 0.00113 -0.00072 -0.00109
F19 -0.00348 -0.00089 -0.02031
F20 0.00940 0.01733 -0.02262
F21 0.00204 0.00018 0.00101
F22 -0.00015 0.00618 -0.01008
F23 -0.00214 0.01110 -0.01201
F24 -0.00097 0.00114 -0.00240
F25 -0.00092 -0.00071 -0.00189
F26 -0.00004 -0.00212 0.00515
F27 0.00369 -0.00144 0.00607
F28 0.00265 -0.00444 -0.00281
F29 0.00035 0.00086 0.00155
F30 -0.00089 0.00133 0.00067
F31 -0.00035 -0.00163 -0.00333
F32 -0.00130 -0.00185 -0.00038
F33 0.00025 -0.00089 0.00169
F34 0.00042 0.00126 0.00052
F35 -0.00111 0.00395 0.00274
F36 -0.00010 0.00105 0.00209
Na1 0.00121 -0.00337 -0.00447
Na2 0.00044 0.00019 -0.00166
Na3 -0.00286 0.00205 0.00020
Na4 -0.00010 0.00014 0.00099
Na5 0.00217 0.00023 -0.00620
Na6 0.00056 -0.00036 -0.00027
Na7 -0.00002 0.00084 -0.00132
Si1 0.00306 -0.00307 -0.00549
Si2 -0.00139 -0.00255 -0.00576
Si3 0.00168 0.00240 0.00388
Si4 0.00022 0.00389 -0.01143
Si5 -0.00282 0.00239 -0.01148
Si6 -0.00241 0.00436 0.00208
K1 -0.00059 0.00002 -0.00116
K2 -0.00234 -0.00115 0.00020
K3 0.00005 -0.00045 -0.00095

Li3 moved by 0.01500 0.00001 0.00005
Li1 0.00148 0.00061 -0.00067
Li2 0.00072 -0.00009 -0.00021
Li3 -0.04106 -0.03319 -0.00352
Li4 0.00072 0.00068 0.00102
Li5 0.00865 0.00295 0.00350
Li6 -0.00577 -0.00012 -0.00124
Li7 0.00114 0.00204 -0.00069
Li8 0.00118 0.00098 -0.00047
O1 -0.00008 -0.00034 -0.00031
O2 0.01480 -0.00002 0.00070
O3 0.00108 -0.00101 0.00049
F1 0.00191 -0.00015 0.00118
F2 -0.00015 0.00009 0.00041
F3 -0.00110 0.00289 -0.00185
F4 0.00131 -0.00689 0.00307
F5 0.00002 0.00022 0.00046
F6 0.00134 -0.00276 0.00415
F7 0.00069 0.00094 0.00143
F8 -0.00276 -0.00235 0.00238
F9 0.00241 0.00136 -0.00220
F10 0.00107 -0.00009 -0.00218
F11 0.00028 -0.00011 0.00000
F12 0.00016 -0.00072 0.00089
F13 0.00050 0.00017 0.00053
F14 -0.00011 -0.00058 0.00067
F15 0.00367 0.01041 -0.00487
F16 -0.00051 0.00083 0.00185
F17 -0.00035 -0.00090 0.00143
F18 -0.00021 0.00077 -0.00006
F19 -0.00252 0.00007 0.00017
F20 -0.00226 -0.00029 -0.00014
F21 0.00077 -0.00064 0.00079
F22 0.00005 0.00111 0.00046
F23 -0.00077 -0.00117 -0.00055
F24 0.01796 0.01422 0.01075
F25 0.00078 -0.00107 0.00048
F26 -0.00005 0.00023 -0.00083
F27 0.00064 0.00026 0.00241
F28 -0.00543 -0.00165 0.00049
F29 0.00003 0.00027 -0.00038
F30 0.00361 0.00166 -0.00347
F31 -0.00182 -0.00160 0.00141
F32 0.00248 0.00027 -0.00058
F33 0.00054 -0.00099 0.00039
F34 0.00493 0.00132 -0.00053
F35 -0.00027 -0.00046 0.00038
F36 -0.00022 0.00157 0.00024
Na1 0.00208 -0.00252 0.00118
Na2 -0.00044 -0.00072 -0.00005
Na3 0.00026 -0.00053 0.00106
Na4 -0.00534 -0.00178 -0.00068
Na5 0.00009 0.00045 -0.00025
Na6 -0.00001 -0.00062 -0.00053
Na7 -0.00152 0.00299 0.00224
Si1 0.00260 0.00270 -0.00032
Si2 -0.01117 0.00066 -0.00429
Si3 -0.01857 -0.00791 0.00778
Si4 0.00171 -0.00112 -0.00004
Si5 -0.00288 -0.00029 -0.00400
Si6 0.02184 0.02105 -0.01424
K1 0.00297 -0.00094 -0.00379
K2 -0.00167 0.00077 -0.00113
K3 0.00055 -0.00085 -0.00041

Li3 moved by -0.01500 -0.00001 -0.00005
Li1 -0.00157 0.00178 0.00237
Li2 -0.00159 0.00122 -0.00005
Li3 0.04061 0.03467 0.00129
Li4 0.00095 0.00084 0.00083
Li5 -0.00695 -0.00234 -0.00287
Li6 0.00386 0.00028 0.00094
Li7 -0.00116 -0.00178 0.00021
Li8 0.00082 -0.00028 0.00000
O1 -0.00097 -0.00054 -0.00031
O2 -0.01942 -0.00086 0.00262
O3 -0.00019 -0.00051 0.00196
F1 0.00288 0.00018 0.00145
F2 0.00104 0.00111 0.00002
F3 -0.00107 -0.00104 0.00150
F4 -0.00274 0.00316 -0.00322
F5 -0.00094 0.00003 0.00117
F6 -0.00270 0.00168 -0.00485
F7 -0.00017 0.00067 0.00110
F8 0.00604 0.00389 0.00485
F9 -0.00320 -0.00155 -0.00067
F10 0.00131 0.00078 -0.00168
F11 0.00205 -0.00017 -0.00020
F12 -0.00239 0.00007 0.00055
F13 0.00097 0.00016 0.00035
F14 -0.00074 -0.00132 -0.00008
F15 -0.00317 -0.01042 0.00391
F16 -0.00203 0.00014 0.00038
F17 0.00019 -0.00030 0.00093
F18 0.00258 0.00406 -0.00140
F19 0.00414 0.00047 0.00063
F20 0.00144 -0.00051 0.00040
F21 -0.00013 0.00095 -0.00004
F22 -0.00136 -0.00121 -0.00017
F23 -0.00007 -0.00046 -0.00044
F24 -0.01841 -0.01270 -0.01015
F25 -0.00157 0.00168 -0.00224
F26 0.00031 -0.00013 -0.00064
F27 -0.00050 -0.00060 0.00054
F28 0.00821 -0.00155 -0.00190
F29 0.00091 0.00004 0.00100
F30 -0.00427 -0.00153 0.00252
F31 0.00008 0.00166 -0.00622
F32 -0.00326 0.00032 0.00062
F33 -0.00039 -0.00150 -0.00004
F34 -0.00455 -0.00017 0.00137
F35 -0.00022 -0.00017 0.00065
F36 0.00024 0.00125 -0.00017
Na1 -0.00220 0.00092 -0.00222
Na2 0.00049 -0.00007 0.00008
Na3 -0.00195 -0.00049 0.00095
Na4 0.00553 -0.00037 0.00100
Na5 -0.00075 0.00031 -0.00068
Na6 0.00127 -0.00097 0.00049
Na7 0.00140 -0.00261 -0.00276
Si1 0.00007 0.00250 -0.00174
Si2 0.01040 -0.00147 -0.00076
Si3 0.02065 0.00490 -0.00356
Si4 0.00048 -0.00162 -0.00016
Si5 0.00076 0.00120 -0.00229
Si6 -0.02355 -0.02330 0.01312
K1 -0.00420 0.00199 0.00306
K2 -0.00073 0.00072 -0.00111
K3 -0.00058 -0.00107 -0.00030

Li3 moved by -0.00222 0.01484 -0.00003
Li1 -0.00003 -0.00003 0.00148
Li2 -0.00080 0.00183 0.00055
Li3 -0.02826 -0.06658 -0.01692
Li4 0.00099 0.00380 0.00090
Li5 0.00455 -0.00243 0.00119
Li6 -0.00137 0.01266 0.00176
Li7 0.00165 0.00223 -0.00144
Li8 0.00151 0.00196 -0.00097
O1 -0.00073 -0.00162 -0.00109
O2 -0.00280 0.02053 -0.00106
O3 0.00133 0.00183 0.00367
F1 0.00228 -0.00013 0.00116
F2 -0.00005 -0.00036 0.00078
F3 0.00015 -0.00221 0.00222
F4 -0.00076 0.01273 -0.00064
F5 0.00000 0.00000 -0.00068
F6 -0.00199 0.00126 0.00335
F7 0.00031 0.00087 0.00107
F8 -0.00039 0.00362 0.00340
F9 0.00091 0.00101 0.00403
F10 0.00136 -0.00103 -0.00261
F11 0.00118 0.00060 0.00048
F12 -0.00191 -0.00110 0.00377
F13 0.00062 0.00001 0.00022
F14 -0.00057 -0.00158 -0.00078
F15 0.00557 -0.00723 0.00250
F16 -0.00122 0.00178 0.00170
F17 0.00005 -0.00115 0.00226
F18 -0.00149 0.00126 0.00052
F19 -0.00003 -0.00035 0.00058
F20 -0.00126 -0.00026 -0.00112
F21 -0.00039 -0.00352 0.00065
F22 0.00084 -0.00326 -0.00099
F23 -0.00051 -0.00278 -0.00063
F24 0.01005 0.02813 0.01371
F25 -0.00103 -0.00274 0.00190
F26 0.00062 -0.00154 -0.00026
F27 -0.00001 -0.00011 0.00022
F28 0.00287 0.00120 -0.00072
F29 0.00046 0.00109 -0.00052
F30 -0.00026 -0.00222 0.01016
F31 -0.00244 0.00340 -0.00046
F32 -0.00091 -0.00495 -0.00074
F33 0.00020 -0.00182 -0.00092
F34 0.00057 0.01092 0.00337
F35 -0.00016 -0.00043 0.00079
F36 0.00009 0.00094 0.00059
Na1 -0.00220 -0.00048 -0.00237
Na2 -0.00010 0.00209 -0.00061
Na3 -0.00137 0.00209 0.00146
Na4 0.00003 -0.00591 0.00467
Na5 -0.00024 0.00067 0.00052
Na6 0.00087 -0.00081 -0.00199
Na7 0.00288 0.00358 0.00522
Si1 0.00042 0.00126 -0.00215
Si2 0.00228 -0.01254 -0.01939
Si3 -0.00130 0.02262 -0.01610
Si4 0.00126 0.00189 -0.00039
Si5 -0.00127 0.00134 0.00032
Si6 0.01403 -0.02008 -0.00582
K1 -0.00267 -0.00111 0.00277
K2 -0.00129 0.00221 -0.00064
K3 -0.00018 -0.00100 -0.00198

Li3 moved by 0.00222 -0.01484 0.00003
Li1 -0.00006 0.00241 0.00019
Li2 -0.00009 -0.00073 -0.00082
Li3 0.02663 0.06919 0.01391
Li4 0.00066 -0.00229 0.00095
Li5 -0.00292 0.00294 -0.00065
Li6 -0.00053 -0.01219 -0.00197
Li7 -0.00163 -0.00199 0.00096
Li8 0.00048 -0.00125 0.00050
O1 -0.00031 0.00074 0.00048
O2 -0.00247 -0.02285 0.00502
O3 -0.00040 -0.00331 -0.00118
F1 0.00251 0.00016 0.00146
F2 0.00094 0.00157 -0.00036
F3 -0.00233 0.00406 -0.00258
F4 0.00027 -0.01669 0.00015
F5 -0.00091 0.00026 0.00230
F6 0.00055 -0.00227 -0.00409
F7 0.00021 0.00074 0.00146
F8 0.00364 -0.00217 0.00385
F9 -0.00171 -0.00121 -0.00693
F10 0.00103 0.00171 -0.00125
F11 0.00115 -0.00087 -0.00069
F12 -0.00035 0.00045 -0.00231
F13 0.00085 0.00032 0.00067
F14 -0.00028 -0.00033 0.00138
F15 -0.00531 0.00716 -0.00345
F16 -0.00132 -0.00081 0.00053
F17 -0.00021 -0.00004 0.00010
F18 0.00387 0.00355 -0.00197
F19 0.00165 0.00094 0.00021
F20 0.00043 -0.00052 0.00140
F21 0.00100 0.00380 0.00010
F22 -0.00212 0.00315 0.00126
F23 -0.00033 0.00115 -0.00036
F24 -0.00964 -0.02615 -0.01252
F25 0.00024 0.00334 -0.00366
F26 -0.00035 0.00163 -0.00120
F27 0.00016 -0.00023 0.00274
F28 -0.00009 -0.00444 -0.00065
F29 0.00048 -0.00078 0.00112
F30 -0.00036 0.00233 -0.01089
F31 0.00073 -0.00339 -0.00432
F32 0.00013 0.00554 0.00076
F33 -0.00006 -0.00066 0.00128
F34 -0.00019 -0.00973 -0.00261
F35 -0.00033 -0.00019 0.00024
F36 -0.00007 0.00188 -0.00051
Na1 0.00205 -0.00117 0.00135
Na2 0.00015 -0.00285 0.00063
Na3 -0.00030 -0.00310 0.00055
Na4 0.00015 0.00373 -0.00434
Na5 -0.00042 0.00009 -0.00145
Na6 0.00038 -0.00077 0.00194
Na7 -0.00309 -0.00321 -0.00581
Si1 0.00222 0.00392 0.00012
Si2 -0.00289 0.01160 0.01413
Si3 0.00342 -0.02601 0.02064
Si4 0.00091 -0.00462 0.00017
Si5 -0.00086 -0.00044 -0.00663
Si6 -0.01552 0.01836 0.00434
K1 0.00144 0.00223 -0.00344
K2 -0.00111 -0.00072 -0.00159
K3 0.00016 -0.00092 0.00127

Li3 moved by -0.00004 -0.00700 0.01327
Li1 -0.00064 0.00224 0.00219
Li2 -0.00042 0.00083 -0.00063
Li3 0.01370 0.02246 -0.08578
Li4 0.00066 -0.00094 0.00029
Li5 0.00190 0.00254 -0.00158
Li6 -0.00159 -0.00334 -0.00576
Li7 -0.00146 -0.00216 -0.00177
Li8 0.00049 -0.00113 0.00113
O1 -0.00048 -0.00059 -0.00063
O2 -0.00568 -0.01440 0.01454
O3 -0.00406 -0.00052 -0.00540
F1 0.00212 -0.00025 0.00029
F2 0.00110 0.00175 -0.00026
F3 -0.00227 0.00331 -0.00099
F4 0.00306 -0.00692 0.00482
F5 -0.00020 -0.00064 -0.00026
F6 0.00385 0.00346 -0.00282
F7 0.00039 0.00054 -0.00028
F8 0.00390 -0.00006 0.00816
F9 -0.00202 0.00310 -0.00551
F10 0.00106 0.00094 -0.00147
F11 0.00096 -0.00043 -0.00120
F12 -0.00049 0.00241 -0.00273
F13 0.00053 0.00043 -0.00055
F14 -0.00034 -0.00142 0.00023
F15 -0.00481 0.00354 0.00412
F16 0.00045 0.00067 -0.00351
F17 -0.00071 0.00058 -0.00125
F18 0.00366 0.00436 -0.00138
F19 0.00123 0.00015 0.00244
F20 -0.00048 -0.00142 -0.00010
F21 0.00087 0.00209 0.00174
F22 -0.00100 0.00026 0.00118
F23 -0.00027 0.00022 -0.00037
F24 0.00158 -0.00201 0.01044
F25 0.00044 0.00356 -0.00328
F26 -0.00025 0.00121 -0.00056
F27 -0.00012 -0.00111 -0.00006
F28 0.00166 -0.00200 -0.00046
F29 -0.00039 -0.00098 -0.00033
F30 -0.00232 0.00761 -0.00476
F31 0.00107 -0.00050 -0.00527
F32 -0.00089 0.00445 0.00170
F33 0.00056 -0.00357 -0.00125
F34 0.00037 0.00608 0.03385
F35 -0.00016 -0.00078 -0.00132
F36 -0.00024 0.00222 -0.00076
Na1 0.00230 -0.00200 -0.00076
Na2 0.00010 -0.00282 0.00032
Na3 -0.00064 -0.00201 0.00015
Na4 -0.00085 0.00488 0.01211
Na5 -0.00019 0.00115 0.00025
Na6 0.00035 -0.00226 0.00326
Na7 0.00105 0.00406 -0.00319
Si1 0.00487 0.00439 0.00529
Si2 -0.00292 -0.01494 0.02852
Si3 0.00741 -0.02637 0.00829
Si4 0.00125 -0.00373 0.00101
Si5 -0.00163 0.00368 -0.00016
Si6 -0.02092 -0.00207 -0.00138
K1 -0.00343 0.00358 -0.00125
K2 -0.00124 0.00073 0.00036
K3 0.00012 -0.00210 0.00230

Li3 moved by 0.00004 0.00700 -0.01327
Li1 0.00054 0.00015 -0.00052
Li2 -0.00046 0.00027 0.00036
Li3 -0.01443 -0.01794 0.08790
Li4 0.00100 0.00246 0.00157
Li5 -0.00028 -0.00202 0.00211
Li6 -0.00033 0.00351 0.00557
Li7 0.00147 0.00242 0.00132
Li8 0.00150 0.00183 -0.00162
O1 -0.00056 -0.00029 0.00001
O2 0.00051 0.01230 -0.01080
O3 0.00502 -0.00098 0.00793
F1 0.00268 0.00028 0.00234
F2 -0.00022 -0.00056 0.00068
F3 0.00008 -0.00147 0.00068
F4 -0.00335 0.00284 -0.00537
F5 -0.00072 0.00089 0.00188
F6 -0.00535 -0.00456 0.00209
F7 0.00013 0.00104 0.00281
F8 -0.00065 0.00152 -0.00092
F9 0.00120 -0.00319 0.00263
F10 0.00133 -0.00026 -0.00239
F11 0.00138 0.00016 0.00099
F12 -0.00176 -0.00307 0.00420
F13 0.00093 -0.00011 0.00143
F14 -0.00051 -0.00049 0.00035
F15 0.00508 -0.00359 -0.00495
F16 -0.00300 0.00031 0.00578
F17 0.00056 -0.00177 0.00362
F18 -0.00128 0.00044 -0.00006
F19 0.00039 0.00044 -0.00167
F20 -0.00034 0.00064 0.00039
F21 -0.00025 -0.00179 -0.00101
F22 -0.00031 -0.00034 -0.00090
F23 -0.00057 -0.00185 -0.00061
F24 -0.00228 0.00271 -0.01052
F25 -0.00122 -0.00295 0.00154
F26 0.00052 -0.00112 -0.00091
F27 0.00028 0.00077 0.00303
F28 0.00112 -0.00124 -0.00090
F29 0.00134 0.00130 0.00094
F30 0.00174 -0.00763 0.00387
F31 -0.00276 0.00052 0.00052
F32 0.00009 -0.00388 -0.00167
F33 -0.00042 0.00110 0.00161
F34 0.00006 -0.00569 -0.03627
F35 -0.00033 0.00017 0.00236
F36 0.00026 0.00059 0.00083
Na1 -0.00246 0.00036 -0.00024
Na2 -0.00005 0.00207 -0.00029
Na3 -0.00104 0.00101 0.00185
Na4 0.00100 -0.00686 -0.01155
Na5 -0.00047 -0.00040 -0.00118
Na6 0.00090 0.00067 -0.00331
Na7 -0.00120 -0.00366 0.00271
Si1 -0.00226 0.00075 -0.00737
Si2 0.00228 0.01434 -0.03424
Si3 -0.00519 0.02296 -0.00419
Si4 0.00092 0.00102 -0.00120
Si5 -0.00050 -0.00276 -0.00613
Si6 0.01929 0.00027 -0.00020
K1 0.00220 -0.00251 0.00062
K2 -0.00115 0.00075 -0.00261
K3 -0.00013 0.00018 -0.00301

Li4 moved by 0.01500 0.00001 0.00005
Li1 -0.00062 0.00124 0.00092
Li2 -0.00321 0.01213 -0.00661
Li3 -0.00092 0.00116 -0.00042
Li4 -0.08055 -0.00826 0.01265
Li5 0.00176 0.00129 0.00003
Li6 0.00264 -0.00518 -0.00035
Li7 0.00345 0.00119 0.00090
Li8 0.00062 -0.00508 -0.00806
O1 0.00201 0.00067 -0.00056
O2 0.00156 -0.00262 0.00083
O3 0.00148 -0.00030 0.00211
F1 0.00182 -0.00006 0.00190
F2 0.00022 0.00005 -0.00069
F3 -0.00333 -0.00055 -0.00215
F4 0.00061 -0.00169 -0.00025
F5 -0.00077 0.00024 0.00077
F6 -0.00153 -0.00064 -0.00055
F7 0.00042 0.00084 0.00130
F8 0.00204 0.00136 0.00367
F9 -0.00023 -0.00077 -0.00211
F10 0.00153 0.00054 -0.00553
F11 0.00112 -0.00017 0.00007
F12 -0.00123 -0.00017 0.00100
F13 0.00101 0.00010 -0.00035
F14 -0.00059 -0.00114 0.00105
F15 -0.00101 -0.00234 -0.00030
F16 -0.00120 0.00031 0.00081
F17 -0.00002 -0.00030 0.00215
F18 0.00145 0.00615 -0.00052
F19 0.00013 -0.00349 -0.00022
F20 -0.00030 -0.00169 0.00088
F21 -0.00728 0.00158 0.00127
F22 0.01687 -0.01334 0.00752
F23 0.03837 0.00014 -0.01349
F24 -0.00137 0.00080 -0.00006
F25 0.00339 0.00024 -0.00314
F26 0.00572 0.00126 0.00418
F27 0.00036 0.00007 0.00114
F28 0.00122 -0.00128 -0.00068
F29 0.00055 0.00026 0.00056
F30 -0.00049 0.00112 0.00089
F31 -0.00024 0.00038 -0.00252
F32 0.01387 0.01302 -0.00598
F33 0.00029 -0.00108 0.00013
F34 0.00022 0.00043 0.00060
F35 0.00050 -0.00019 0.00216
F36 0.00039 0.00124 -0.00076
Na1 -0.00134 -0.00006 -0.00018
Na2 0.00168 -0.00156 -0.00543
Na3 0.00733 -0.00223 0.00197
Na4 0.00019 -0.00134 0.00052
Na5 0.00005 0.00052 -0.00065
Na6 0.00006 -0.00087 0.00012
Na7 -0.00200 -0.00024 -0.00069
Si1 0.00099 0.00206 -0.00316
Si2 -0.00019 -0.00083 -0.00383
Si3 0.00027 0.01152 0.01116
Si4 -0.00225 -0.00064 0.00718
Si5 -0.00189 0.00013 -0.00346
Si6 -0.00425 -0.00435 -0.00022
K1 0.00009 0.00083 -0.00057
K2 -0.00015 0.00043 0.00293
K3 0.00062 -0.00080 0.00005

Li4 moved by -0.01500 -0.00001 -0.00005
Li1 0.00053 0.00115 0.00076
Li2 0.00246 -0.01107 0.00638
Li3 -0.00069 0.00087 -0.00018
Li4 0.08576 0.00936 -0.01332
Li5 -0.00009 -0.00077 0.00053
Li6 -0.00460 0.00532 0.00009
Li7 -0.00345 -0.00099 -0.00141
Li8 0.00142 0.00580 0.00763
O1 -0.00304 -0.00151 -0.00010
O2 -0.00605 0.00197 0.00237
O3 -0.00054 -0.00123 0.00037
F1 0.00297 0.00009 0.00072
F2 0.00061 0.00115 0.00111
F3 0.00118 0.00234 0.00181
F4 -0.00093 -0.00231 -0.00035
F5 -0.00014 0.00002 0.00085
F6 0.00011 -0.00042 -0.00019
F7 0.00010 0.00077 0.00123
F8 0.00121 0.00012 0.00358
F9 -0.00057 0.00060 -0.00076
F10 0.00082 0.00015 0.00172
F11 0.00122 -0.00011 -0.00029
F12 -0.00100 -0.00049 0.00045
F13 0.00044 0.00024 0.00124
F14 -0.00025 -0.00077 -0.00046
F15 0.00134 0.00237 -0.00063
F16 -0.00135 0.00065 0.00145
F17 -0.00014 -0.00090 0.00021
F18 0.00092 -0.00137 -0.00094
F19 0.00145 0.00411 0.00103
F20 -0.00054 0.00091 -0.00061
F21 0.00783 -0.00122 -0.00048
F22 -0.01815 0.01274 -0.00691
F23 -0.04312 -0.00187 0.01449
F24 0.00076 0.00001 0.00013
F25 -0.00417 0.00042 0.00140
F26 -0.00542 -0.00105 -0.00544
F27 -0.00020 -0.00041 0.00182
F28 0.00157 -0.00194 -0.00070
F29 0.00039 0.00005 0.00006
F30 -0.00011 -0.00103 -0.00180
F31 -0.00148 -0.00035 -0.00227
F32 -0.01437 -0.01145 0.00590
F33 -0.00014 -0.00138 0.00022
F34 0.00017 0.00061 -0.00006
F35 -0.00100 -0.00043 -0.00112
F36 -0.00037 0.00156 0.00079
Na1 0.00122 -0.00155 -0.00083
Na2 -0.00166 0.00077 0.00537
Na3 -0.00906 0.00127 0.00004
Na4 -0.00003 -0.00079 -0.00011
Na5 -0.00071 0.00024 -0.00028
Na6 0.00119 -0.00072 -0.00017
Na7 0.00184 0.00059 0.00018
Si1 0.00166 0.00312 0.00111
Si2 -0.00050 0.00020 -0.00140
Si3 0.00185 -0.01464 -0.00699
Si4 0.00459 -0.00218 -0.00729
Si5 -0.00028 0.00076 -0.00283
Si6 0.00269 0.00249 -0.00121
K1 -0.00132 0.00025 -0.00009
K2 -0.00227 0.00105 -0.00515
K3 -0.00064 -0.00112 -0.00076

Li4 moved by -0.00222 0.01484 -0.00003
Li1 -0.00005 0.00263 0.00050
Li2 0.01131 0.00735 -0.00936
Li3 -0.00087 0.00403 -0.00059
Li4 0.00285 -0.09150 0.00953
Li5 0.00126 0.00232 -0.00039
Li6 -0.00762 0.00480 0.00118
Li7 0.00086 -0.00016 0.00080
Li8 -0.00352 -0.00094 0.00601
O1 -0.00011 0.00214 0.00074
O2 0.00059 -0.00748 0.00065
O3 0.00000 -0.00151 -0.00007
F1 0.00271 0.00037 0.00140
F2 -0.00058 0.00155 -0.00103
F3 -0.00476 0.00155 -0.00318
F4 -0.00006 -0.00643 -0.00006
F5 -0.00049 -0.00015 0.00184
F6 -0.00082 -0.00144 -0.00116
F7 0.00030 0.00063 0.00143
F8 0.00231 -0.00092 0.00404
F9 -0.00135 -0.00226 -0.00306
F10 0.00077 0.00347 0.00128
F11 0.00129 -0.00057 -0.00071
F12 -0.00089 -0.00028 -0.00043
F13 0.00073 0.00063 0.00097
F14 -0.00028 -0.00073 0.00151
F15 -0.00193 -0.00364 -0.00008
F16 -0.00125 0.00037 0.00090
F17 0.00011 0.00011 -0.00027
F18 0.00226 0.00031 -0.00129
F19 -0.00269 -0.00258 -0.00014
F20 -0.00137 -0.00159 0.00150
F21 0.00328 0.00246 -0.00070
F22 -0.01197 0.03258 -0.01306
F23 -0.00789 0.01105 0.00176
F24 0.00038 -0.00209 0.00017
F25 -0.00147 -0.00254 -0.00653
F26 -0.00131 0.01094 0.00788
F27 0.00041 -0.00087 0.00306
F28 0.00178 -0.00348 -0.00083
F29 0.00052 -0.00044 0.00087
F30 0.00123 -0.00242 -0.00329
F31 -0.00037 -0.00164 -0.00347
F32 0.01257 0.02474 -0.00787
F33 0.00006 -0.00115 0.00107
F34 0.00012 -0.00145 0.00082
F35 -0.00071 0.00075 0.00053
F36 0.00013 0.00131 -0.00192
Na1 0.00069 0.00216 0.00282
Na2 -0.00133 -0.00298 0.00206
Na3 -0.00240 -0.00259 0.00057
Na4 -0.00022 0.00116 -0.00015
Na5 -0.00028 0.00033 -0.00139
Na6 0.00026 -0.00011 0.00185
Na7 -0.00072 0.00328 -0.00404
Si1 0.00159 0.00229 0.00007
Si2 -0.00109 0.00307 0.00073
Si3 0.01130 0.01844 0.01386
Si4 0.00472 -0.01104 0.00301
Si5 -0.00146 0.00091 -0.00688
Si6 -0.00420 0.00867 0.00023
K1 -0.00046 0.00162 -0.00122
K2 -0.00214 -0.00226 -0.00349
K3 0.00022 -0.00073 0.00099

Li4 moved by 0.00222 -0.01484 0.00003
Li1 -0.00005 -0.00024 0.00119
Li2 -0.01236 -0.00625 0.00927
Li3 -0.00074 -0.00199 -0.00002
Li4 -0.00433 0.09372 -0.00914
Li5 0.00040 -0.00179 0.00095
Li6 0.00577 -0.00460 -0.00145
Li7 -0.00087 0.00044 -0.00128
Li8 0.00548 0.00155 -0.00645
O1 -0.00092 -0.00298 -0.00138
O2 -0.00508 0.00678 0.00253
O3 0.00095 -0.00002 0.00257
F1 0.00208 -0.00034 0.00124
F2 0.00144 -0.00035 0.00144
F3 0.00257 0.00030 0.00283
F4 -0.00024 0.00245 -0.00055
F5 -0.00043 0.00040 -0.00022
F6 -0.00061 0.00036 0.00041
F7 0.00022 0.00097 0.00109
F8 0.00095 0.00240 0.00321
F9 0.00053 0.00208 0.00019
F10 0.00162 -0.00275 -0.00512
F11 0.00104 0.00030 0.00051
F12 -0.00135 -0.00039 0.00188
F13 0.00073 -0.00029 -0.00010
F14 -0.00056 -0.00117 -0.00093
F15 0.00224 0.00368 -0.00085
F16 -0.00131 0.00058 0.00136
F17 -0.00026 -0.00130 0.00264
F18 0.00015 0.00450 -0.00018
F19 0.00436 0.00317 0.00095
F20 0.00055 0.00080 -0.00124
F21 -0.00267 -0.00219 0.00145
F22 0.01212 -0.03536 0.01522
F23 0.00729 -0.01276 -0.00282
F24 -0.00099 0.00288 -0.00009
F25 0.00064 0.00316 0.00470
F26 0.00152 -0.01069 -0.00953
F27 -0.00026 0.00053 -0.00011
F28 0.00102 0.00026 -0.00056
F29 0.00043 0.00075 -0.00024
F30 -0.00187 0.00252 0.00240
F31 -0.00134 0.00167 -0.00133
F32 -0.01191 -0.02226 0.00755
F33 0.00008 -0.00130 -0.00071
F34 0.00026 0.00248 -0.00027
F35 0.00022 -0.00137 0.00052
F36 -0.00011 0.00149 0.00195
Na1 -0.00083 -0.00380 -0.00388
Na2 0.00135 0.00223 -0.00201
Na3 0.00071 0.00155 0.00145
Na4 0.00040 -0.00328 0.00058
Na5 -0.00038 0.00043 0.00046
Na6 0.00099 -0.00147 -0.00189
Na7 0.00057 -0.00288 0.00348
Si1 0.00104 0.00288 -0.00215
Si2 0.00042 -0.00369 -0.00599
Si3 -0.00889 -0.02146 -0.00961
Si4 -0.00246 0.00821 -0.00307
Si5 -0.00068 -0.00003 0.00061
Si6 0.00257 -0.01053 -0.00163
K1 -0.00077 -0.00054 0.00056
K2 -0.00027 0.00376 0.00122
K3 -0.00024 -0.00119 -0.00169

Li4 moved by -0.00004 -0.00700 0.01327
Li1 -0.00007 -0.00005 0.00239
Li2 -0.01182 -0.01291 0.00446
Li3 -0.00068 -0.00042 -0.00080
Li4 0.01632 0.05640 -0.08464
Li5 0.00058 -0.00097 0.00003
Li6 0.00309 -0.00204 -0.00434
Li7 0.00048 0.00120 -0.00244
Li8 -0.00295 0.00624 0.00280
O1 0.00229 0.00269 -0.00701
O2 -0.00427 0.00286 0.00404
O3 0.00021 -0.00177 -0.00007
F1 0.00239 -0.00019 0.00002
F2 -0.00302 -0.00151 -0.00108
F3 0.00057 -0.00058 0.00312
F4 -0.00008 0.00067 -0.00010
F5 -0.00006 0.00119 -0.00103
F6 -0.00061 -0.00067 -0.00008
F7 0.00094 0.00080 -0.00035
F8 0.00145 0.00169 0.00447
F9 -0.00068 -0.00072 -0.00087
F10 -0.00172 0.00164 -0.00489
F11 0.00138 -0.00058 -0.00083
F12 -0.00116 -0.00153 0.00072
F13 -0.00019 0.00041 -0.00231
F14 0.00005 -0.00009 -0.00126
F15 0.00143 0.00230 0.00020
F16 -0.00103 -0.00007 0.00003
F17 0.00043 -0.00181 0.00034
F18 0.00088 0.00124 0.00023
F19 0.00223 0.00148 0.00344
F20 0.00058 0.00173 -0.00130
F21 0.00042 -0.00167 0.00363
F22 0.00891 -0.02816 0.02325
F23 -0.01099 -0.00739 0.01397
F24 -0.00097 0.00202 0.00057
F25 -0.00298 -0.00524 0.00185
F26 0.00196 0.00743 0.02404
F27 -0.00028 0.00108 -0.00182
F28 0.00134 -0.00093 -0.00050
F29 0.00047 0.00133 -0.00134
F30 -0.00025 -0.00033 0.00087
F31 -0.00108 0.00031 -0.00253
F32 -0.00887 -0.01322 0.01252
F33 0.00050 0.00051 -0.00141
F34 0.00024 0.00132 -0.00012
F35 0.00145 -0.00143 -0.00318
F36 0.00014 -0.00048 -0.00371
Na1 -0.00003 0.00168 -0.00200
Na2 -0.00432 0.00207 0.00254
Na3 -0.00070 0.00080 -0.00189
Na4 0.00028 -0.00251 0.00112
Na5 -0.00035 -0.00080 0.00140
Na6 0.00031 0.00037 0.00106
Na7 0.00037 -0.00425 0.00171
Si1 -0.00025 0.00446 0.00453
Si2 -0.00030 0.00059 -0.00197
Si3 0.00048 -0.00598 -0.01440
Si4 0.00894 -0.00152 0.02057
Si5 -0.00425 -0.00367 0.00540
Si6 0.00099 -0.00381 -0.00252
K1 -0.00078 -0.00050 0.00023
K2 0.00235 0.00131 0.00471
K3 0.00023 -0.00001 0.00048

Li4 moved by 0.00004 0.00700 -0.01327
Li1 -0.00003 0.00243 -0.00072
Li2 0.01073 0.01381 -0.00474
Li3 -0.00093 0.00246 0.00020
Li4 -0.01568 -0.05197 0.08704
Li5 0.00108 0.00151 0.00051
Li6 -0.00503 0.00229 0.00404
Li7 -0.00048 -0.00094 0.00198
Li8 0.00492 -0.00550 -0.00334
O1 -0.00334 -0.00356 0.00644
O2 -0.00022 -0.00351 -0.00085
O3 0.00073 0.00023 0.00255
F1 0.00241 0.00021 0.00261
F2 0.00390 0.00273 0.00149
F3 -0.00275 0.00242 -0.00345
F4 -0.00023 -0.00466 -0.00049
F5 -0.00086 -0.00093 0.00265
F6 -0.00082 -0.00040 -0.00068
F7 -0.00043 0.00082 0.00289
F8 0.00181 -0.00021 0.00276
F9 -0.00013 0.00054 -0.00199
F10 0.00415 -0.00095 0.00107
F11 0.00096 0.00030 0.00062
F12 -0.00108 0.00087 0.00072
F13 0.00165 -0.00006 0.00320
F14 -0.00091 -0.00182 0.00184
F15 -0.00111 -0.00226 -0.00114
F16 -0.00153 0.00102 0.00222
F17 -0.00058 0.00060 0.00203
F18 0.00151 0.00360 -0.00169
F19 -0.00062 -0.00092 -0.00262
F20 -0.00140 -0.00251 0.00158
F21 0.00022 0.00196 -0.00290
F22 -0.00896 0.02556 -0.02170
F23 0.00978 0.00577 -0.01491
F24 0.00036 -0.00122 -0.00049
F25 0.00218 0.00584 -0.00358
F26 -0.00201 -0.00822 -0.02734
F27 0.00043 -0.00141 0.00480
F28 0.00146 -0.00229 -0.00088
F29 0.00048 -0.00102 0.00195
F30 -0.00036 0.00041 -0.00179
F31 -0.00063 -0.00027 -0.00224
F32 0.00865 0.01460 -0.01240
F33 -0.00037 -0.00299 0.00177
F34 0.00015 -0.00029 0.00066
F35 -0.00191 0.00079 0.00418
F36 -0.00012 0.00330 0.00375
Na1 -0.00009 -0.00329 0.00101
Na2 0.00440 -0.00288 -0.00251
Na3 -0.00098 -0.00183 0.00392
Na4 -0.00011 0.00038 -0.00072
Na5 -0.00031 0.00155 -0.00233
Na6 0.00094 -0.00196 -0.00111
Na7 -0.00054 0.00467 -0.00224
Si1 0.00285 0.00076 -0.00657
Si2 -0.00037 -0.00120 -0.00323
Si3 0.00171 0.00277 0.01857
Si4 -0.00680 -0.00139 -0.02088
Si5 0.00217 0.00457 -0.01172
Si6 -0.00258 0.00189 0.00111
K1 -0.00045 0.00158 -0.00088
K2 -0.00469 0.00019 -0.00691
K3 -0.00025 -0.00191 -0.00119

Li5 moved by 0.01500 0.00001 0.00005
Li1 0.00326 0.00003 0.00817
Li2 0.00314 0.01154 0.00182
Li3 0.00696 0.00595 0.00353
Li4 0.00175 0.00132 0.00094
Li5 -0.09536 -0.01095 -0.00521
Li6 0.00484 -0.00491 0.00230
Li7 -0.00476 -0.00152 0.00139
Li8 0.00137 0.00030 0.00011
O1 -0.00139 -0.00075 -0.00025
O2 -0.00659 -0.00015 0.00157
O3 -0.00080 -0.00111 0.00041
F1 0.00287 0.00005 0.00138
F2 0.00092 0.00049 0.00050
F3 -0.00058 0.00030 0.00006
F4 -0.00728 -0.00149 0.00024
F5 -0.00128 0.00033 0.00256
F6 -0.00023 -0.00009 -0.00282
F7 -0.00042 0.00089 0.00176
F8 0.00015 0.00253 0.00547
F9 -0.00110 -0.00270 -0.00124
F10 0.00118 0.00029 -0.00194
F11 0.00118 -0.00002 0.00029
F12 -0.00132 -0.00004 0.00011
F13 0.00069 0.00043 -0.00062
F14 -0.00048 -0.00099 0.00059
F15 0.00011 -0.00271 -0.00044
F16 -0.00130 0.00028 0.00043
F17 -0.00018 -0.00043 0.00086
F18 -0.00005 0.00499 -0.00074
F19 0.01973 0.01339 -0.01189
F20 0.01286 0.00375 0.00651
F21 0.00081 0.00247 -0.00092
F22 -0.00420 -0.00016 0.00019
F23 -0.00023 -0.00196 -0.00063
F24 0.03932 -0.00245 0.00245
F25 -0.00117 -0.00025 -0.00086
F26 -0.00035 -0.00040 -0.00037
F27 -0.00181 -0.00040 0.00068
F28 0.00736 -0.00852 0.00148
F29 0.00037 -0.00007 0.00041
F30 -0.00199 0.00029 -0.00226
F31 -0.00386 0.00094 -0.00385
F32 -0.00098 -0.00017 -0.00003
F33 -0.00037 -0.00139 0.00020
F34 -0.00055 0.00017 -0.00099
F35 -0.00040 -0.00073 0.00015
F36 -0.00028 0.00147 -0.00001
Na1 0.00167 -0.00015 -0.00310
Na2 0.00046 -0.00070 0.00031
Na3 -0.00178 -0.00103 0.00083
Na4 0.00708 0.00101 -0.00437
Na5 -0.00165 0.00047 -0.00011
Na6 0.00146 -0.00082 0.00013
Na7 0.00074 0.00035 -0.00030
Si1 0.00186 0.00300 -0.00065
Si2 0.00194 -0.00013 0.00144
Si3 0.00384 0.00244 0.00236
Si4 0.00183 -0.00097 0.00008
Si5 0.00181 0.00073 -0.00389
Si6 0.01472 -0.01171 -0.00232
K1 -0.00209 0.00065 -0.00026
K2 -0.00057 0.00019 -0.00152
K3 -0.00094 -0.00117 -0.00019

Li5 moved by -0.01500 -0.00001 -0.00005
Li1 -0.00340 0.00235 -0.00641
Li2 -0.00409 -0.01029 -0.00207
Li3 -0.00863 -0.00396 -0.00420
Li4 -0.00010 0.00019 0.00090
Li5 0.10170 0.01083 0.00636
Li6 -0.00682 0.00518 -0.00262
Li7 0.00481 0.00173 -0.00184
Li8 0.00062 0.00040 -0.00059
O1 0.00036 -0.00012 -0.00038
O2 0.00212 -0.00047 0.00162
O3 0.00175 -0.00042 0.00209
F1 0.00192 -0.00002 0.00125
F2 -0.00003 0.00072 -0.00009
F3 -0.00161 0.00154 -0.00040
F4 0.00694 -0.00241 -0.00084
F5 0.00036 -0.00008 -0.00096
F6 -0.00123 -0.00099 0.00206
F7 0.00094 0.00071 0.00076
F8 0.00313 -0.00103 0.00178
F9 0.00028 0.00254 -0.00163
F10 0.00121 0.00039 -0.00191
F11 0.00116 -0.00026 -0.00051
F12 -0.00093 -0.00062 0.00134
F13 0.00078 -0.00010 0.00151
F14 -0.00037 -0.00091 -0.00001
F15 0.00017 0.00273 -0.00049
F16 -0.00126 0.00067 0.00183
F17 0.00003 -0.00077 0.00151
F18 0.00246 -0.00019 -0.00072
F19 -0.01800 -0.01218 0.01208
F20 -0.01368 -0.00439 -0.00598
F21 -0.00020 -0.00218 0.00168
F22 0.00291 0.00004 0.00011
F23 -0.00060 0.00035 -0.00035
F24 -0.04478 0.00374 -0.00291
F25 0.00038 0.00088 -0.00091
F26 0.00062 0.00050 -0.00110
F27 0.00198 0.00006 0.00227
F28 -0.00421 0.00465 -0.00272
F29 0.00058 0.00039 0.00021
F30 0.00137 -0.00021 0.00137
F31 0.00219 -0.00088 -0.00093
F32 0.00018 0.00076 0.00007
F33 0.00051 -0.00108 0.00015
F34 0.00093 0.00086 0.00155
F35 -0.00009 0.00011 0.00089
F36 0.00030 0.00134 0.00008
Na1 -0.00182 -0.00147 0.00207
Na2 -0.00041 -0.00008 -0.00029
Na3 0.00010 0.00002 0.00118
Na4 -0.00698 -0.00317 0.00486
Na5 0.00099 0.00028 -0.00083
Na6 -0.00020 -0.00077 -0.00017
Na7 -0.00091 0.00001 -0.00022
Si1 0.00076 0.00217 -0.00141
Si2 -0.00259 -0.00049 -0.00670
Si3 -0.00159 -0.00558 0.00188
Si4 0.00033 -0.00178 -0.00028
Si5 -0.00394 0.00016 -0.00237
Si6 -0.01644 0.00964 0.00095
K1 0.00087 0.00044 -0.00039
K2 -0.00182 0.00131 -0.00071
K3 0.00092 -0.00075 -0.00052

Li5 moved by -0.00222 0.01484 -0.00003
Li1 -0.00147 -0.00499 -0.00382
Li2 0.01027 0.00894 0.00264
Li3 0.00066 -0.00197 0.00049
Li4 0.00172 0.00288 0.00070
Li5 0.00323 -0.07466 0.01561
Li6 -0.00429 0.00010 -0.00137
Li7 -0.00180 0.00348 -0.00768
Li8 0.00095 0.00296 -0.00021
O1 -0.00077 -0.00082 -0.00019
O2 -0.00176 -0.00098 0.00135
O3 0.00056 -0.00056 0.00149
F1 0.00206 -0.00092 0.00043
F2 -0.00003 -0.00035 0.00172
F3 -0.00092 -0.00135 0.00034
F4 0.00478 0.00243 -0.00169
F5 0.00059 0.00068 -0.00052
F6 0.00044 0.00143 0.00117
F7 0.00016 0.00177 0.00171
F8 0.00410 -0.00091 -0.00015
F9 -0.00197 -0.00172 -0.00049
F10 0.00136 -0.00073 -0.00209
F11 0.00118 0.00010 -0.00007
F12 -0.00113 -0.00041 0.00159
F13 0.00063 0.00081 0.00085
F14 -0.00051 -0.00121 -0.00021
F15 -0.00269 -0.00375 -0.00052
F16 -0.00131 0.00067 0.00137
F17 0.00011 -0.00189 0.00195
F18 0.00267 -0.00304 -0.00044
F19 0.01028 0.02482 -0.01387
F20 0.00180 0.01639 0.00796
F21 0.00209 -0.00249 0.00208
F22 -0.00170 -0.00087 -0.00015
F23 -0.00125 -0.00496 -0.00068
F24 -0.00861 0.01168 -0.00062
F25 -0.00104 -0.00149 -0.00042
F26 -0.00005 -0.00103 0.00051
F27 -0.00033 0.00070 0.00108
F28 -0.00136 0.01686 -0.00541
F29 0.00049 0.00032 -0.00075
F30 -0.00025 0.00103 0.00056
F31 0.00346 -0.00015 0.00127
F32 -0.00119 -0.00233 -0.00074
F33 0.00013 -0.00159 -0.00045
F34 0.00031 0.00208 -0.00063
F35 -0.00010 -0.00124 -0.00024
F36 -0.00032 0.00165 0.00113
Na1 0.00103 -0.00232 -0.00202
Na2 -0.00022 0.00011 -0.00082
Na3 -0.00110 0.00278 0.00135
Na4 0.00018 -0.00442 -0.00020
Na5 -0.00042 0.00047 0.00209
Na6 0.00060 -0.00034 -0.00144
Na7 -0.00033 0.00086 0.00102
Si1 0.00132 0.00420 0.00005
Si2 -0.00116 -0.00276 -0.00420
Si3 0.00519 0.00641 0.00074
Si4 0.00167 0.00047 -0.00243
Si5 -0.00141 -0.00055 -0.00155
Si6 -0.02292 0.00709 0.00291
K1 -0.00020 0.00071 0.00293
K2 -0.00154 0.00204 -0.00036
K3 0.00006 -0.00009 -0.00269

Li5 moved by 0.00222 -0.01484 0.00003
Li1 0.00134 0.00745 0.00548
Li2 -0.01093 -0.00779 -0.00287
Li3 -0.00225 0.00408 -0.00107
Li4 -0.00005 -0.00138 0.00114
Li5 -0.00439 0.07658 -0.01490
Li6 0.00233 0.00008 0.00108
Li7 0.00181 -0.00325 0.00711
Li8 0.00105 -0.00226 -0.00025
O1 -0.00027 -0.00005 -0.00042
O2 -0.00270 0.00029 0.00185
O3 0.00037 -0.00098 0.00099
F1 0.00273 0.00095 0.00219
F2 0.00092 0.00157 -0.00130
F3 -0.00125 0.00320 -0.00069
F4 -0.00513 -0.00648 0.00110
F5 -0.00151 -0.00041 0.00215
F6 -0.00188 -0.00250 -0.00195
F7 0.00036 -0.00017 0.00082
F8 -0.00087 0.00240 0.00741
F9 0.00118 0.00154 -0.00240
F10 0.00102 0.00142 -0.00176
F11 0.00116 -0.00038 -0.00015
F12 -0.00111 -0.00024 -0.00016
F13 0.00084 -0.00048 0.00004
F14 -0.00033 -0.00069 0.00081
F15 0.00304 0.00380 -0.00041
F16 -0.00125 0.00028 0.00087
F17 -0.00027 0.00069 0.00040
F18 -0.00029 0.00785 -0.00102
F19 -0.00787 -0.02356 0.01366
F20 -0.00241 -0.01711 -0.00732
F21 -0.00144 0.00278 -0.00129
F22 0.00039 0.00080 0.00044
F23 0.00038 0.00331 -0.00030
F24 0.00798 -0.01099 0.00067
F25 0.00024 0.00212 -0.00135
F26 0.00031 0.00113 -0.00198
F27 0.00049 -0.00103 0.00189
F28 0.00564 -0.02218 0.00458
F29 0.00046 -0.00001 0.00137
F30 -0.00037 -0.00094 -0.00149
F31 -0.00519 0.00018 -0.00606
F32 0.00040 0.00292 0.00077
F33 0.00001 -0.00087 0.00081
F34 0.00008 -0.00106 0.00117
F35 -0.00039 0.00062 0.00127
F36 0.00034 0.00116 -0.00107
Na1 -0.00117 0.00068 0.00103
Na2 0.00027 -0.00090 0.00084
Na3 -0.00059 -0.00379 0.00064
Na4 0.00003 0.00232 0.00058
Na5 -0.00023 0.00027 -0.00303
Na6 0.00066 -0.00125 0.00141
Na7 0.00017 -0.00049 -0.00155
Si1 0.00132 0.00098 -0.00208
Si2 0.00050 0.00215 -0.00098
Si3 -0.00304 -0.00955 0.00352
Si4 0.00051 -0.00322 0.00222
Si5 -0.00073 0.00145 -0.00477
Si6 0.02149 -0.00900 -0.00431
K1 -0.00103 0.00039 -0.00362
K2 -0.00086 -0.00056 -0.00187
K3 -0.00009 -0.00183 0.00200

Li5 moved by -0.00004 -0.00700 0.01327
Li1 0.00764 0.00076 0.00745
Li2 -0.00368 -0.00133 -0.00990
Li3 0.00078 0.00334 -0.00211
Li4 0.00013 -0.00092 0.00046
Li5 -0.00038 0.04813 -0.07539
Li6 0.00122 -0.00022 -0.00119
Li7 0.00319 -0.00758 0.00727
Li8 0.00105 -0.00073 -0.00057
O1 -0.00026 0.00026 -0.00200
O2 -0.00240 -0.00035 0.00314
O3 -0.00016 -0.00139 -0.00042
F1 0.00232 -0.00092 0.00054
F2 0.00143 0.00293 -0.00243
F3 -0.00120 0.00210 0.00028
F4 -0.00256 -0.00529 0.00256
F5 0.00082 -0.00047 -0.00060
F6 -0.00544 -0.00158 -0.00524
F7 0.00055 0.00103 0.00005
F8 0.00123 0.00062 0.00754
F9 0.00130 0.00283 -0.00046
F10 0.00126 0.00115 -0.00276
F11 0.00201 -0.00104 -0.00216
F12 -0.00165 0.00093 -0.00128
F13 -0.00028 0.00127 -0.00351
F14 -0.00064 -0.00097 -0.00073
F15 0.00044 0.00021 0.00138
F16 -0.00130 -0.00025 -0.00089
F17 -0.00022 -0.00006 0.00012
F18 0.00018 0.00586 -0.00025
F19 -0.01536 -0.02686 0.03218
F20 0.00447 0.00065 0.02316
F21 -0.00159 0.00287 0.00003
F22 0.00007 0.00045 0.00204
F23 -0.00007 0.00176 0.00121
F24 0.00387 -0.00509 0.00931
F25 0.00008 0.00147 -0.00075
F26 0.00046 0.00183 -0.00246
F27 -0.00112 -0.00057 0.00003
F28 0.00170 -0.01210 0.00859
F29 0.00051 -0.00077 -0.00006
F30 -0.00095 -0.00023 -0.00107
F31 -0.00353 0.00086 -0.00311
F32 -0.00019 0.00144 0.00061
F33 0.00023 -0.00207 -0.00069
F34 -0.00087 -0.00123 0.00020
F35 -0.00032 -0.00103 0.00000
F36 0.00007 0.00212 -0.00147
Na1 -0.00320 -0.00118 0.00324
Na2 0.00031 -0.00146 0.00119
Na3 -0.00077 -0.00243 0.00048
Na4 -0.00426 -0.00050 0.00015
Na5 -0.00054 0.00240 0.00264
Na6 0.00064 -0.00167 0.00134
Na7 0.00003 0.00046 -0.00038
Si1 0.00104 0.00473 0.00255
Si2 0.00500 0.00154 0.00351
Si3 -0.00046 -0.00604 -0.00146
Si4 0.00101 -0.00582 0.00658
Si5 -0.00169 0.00097 0.00108
Si6 0.01198 -0.00426 -0.00914
K1 -0.00068 0.00318 0.00070
K2 -0.00126 0.00107 -0.00145
K3 -0.00007 -0.00275 0.00223

Li5 moved by 0.00004 0.00700 -0.01327
Li1 -0.00761 0.00167 -0.00571
Li2 0.00276 0.00235 0.00967
Li3 -0.00236 -0.00128 0.00155
Li4 0.00154 0.00243 0.00140
Li5 -0.00131 -0.05025 0.07747
Li6 -0.00316 0.00041 0.00095
Li7 -0.00321 0.00798 -0.00785
Li8 0.00094 0.00143 0.00009
O1 -0.00078 -0.00114 0.00138
O2 -0.00207 -0.00033 0.00006
O3 0.00110 -0.00013 0.00291
F1 0.00247 0.00096 0.00209
F2 -0.00055 -0.00173 0.00285
F3 -0.00098 -0.00027 -0.00061
F4 0.00225 0.00128 -0.00316
F5 -0.00173 0.00072 0.00222
F6 0.00408 0.00053 0.00455
F7 -0.00002 0.00057 0.00248
F8 0.00203 0.00086 -0.00030
F9 -0.00208 -0.00297 -0.00237
F10 0.00113 -0.00047 -0.00110
F11 0.00031 0.00078 0.00196
F12 -0.00058 -0.00159 0.00273
F13 0.00173 -0.00094 0.00437
F14 -0.00020 -0.00094 0.00131
F15 -0.00014 -0.00023 -0.00231
F16 -0.00125 0.00122 0.00316
F17 0.00006 -0.00113 0.00225
F18 0.00221 -0.00107 -0.00120
F19 0.01904 0.03010 -0.03380
F20 -0.00488 -0.00088 -0.02215
F21 0.00224 -0.00258 0.00071
F22 -0.00137 -0.00053 -0.00176
F23 -0.00078 -0.00339 -0.00220
F24 -0.00427 0.00588 -0.00918
F25 -0.00088 -0.00085 -0.00100
F26 -0.00020 -0.00173 0.00098
F27 0.00128 0.00023 0.00294
F28 0.00161 0.00821 -0.00993
F29 0.00043 0.00108 0.00068
F30 0.00035 0.00032 0.00013
F31 0.00183 -0.00083 -0.00164
F32 -0.00061 -0.00087 -0.00059
F33 -0.00009 -0.00039 0.00105
F34 0.00128 0.00229 0.00032
F35 -0.00017 0.00041 0.00104
F36 -0.00006 0.00070 0.00154
Na1 0.00311 -0.00044 -0.00426
Na2 -0.00026 0.00069 -0.00116
Na3 -0.00091 0.00143 0.00153
Na4 0.00438 -0.00161 0.00023
Na5 -0.00011 -0.00162 -0.00356
Na6 0.00061 0.00009 -0.00139
Na7 -0.00019 -0.00008 -0.00014
Si1 0.00161 0.00043 -0.00462
Si2 -0.00577 -0.00219 -0.00875
Si3 0.00267 0.00295 0.00563
Si4 0.00120 0.00310 -0.00675
Si5 -0.00045 -0.00007 -0.00739
Si6 -0.01361 0.00243 0.00770
K1 -0.00055 -0.00212 -0.00135
K2 -0.00114 0.00041 -0.00080
K3 0.00005 0.00081 -0.00294

Li6 moved by 0.01500 0.00001 0.00005
Li1 0.00100 0.00146 0.00038
Li2 0.00749 0.00088 -0.00114
Li3 -0.00562 -0.00007 -0.00164
Li4 0.00445 -0.00543 0.00224
Li5 0.00666 -0.00225 0.00148
Li6 -0.08249 0.01367 0.01743
Li7 0.01113 0.00123 -0.00839
Li8 0.00180 -0.00001 -0.00020
O1 -0.00004 0.00008 -0.00064
O2 -0.00061 -0.00096 0.00168
O3 0.00022 -0.00133 0.00019
F1 0.00195 -0.00028 0.00102
F2 -0.00182 -0.00017 0.00098
F3 -0.00033 0.00084 -0.00043
F4 -0.00111 -0.00747 0.00076
F5 0.00049 0.00004 0.00023
F6 0.00186 0.00144 0.00328
F7 0.00077 0.00071 0.00131
F8 0.00101 -0.00008 0.00318
F9 0.00005 0.00075 -0.00149
F10 0.00018 0.00060 -0.00187
F11 0.00061 -0.00019 -0.00009
F12 0.00033 0.00037 0.00035
F13 0.00031 0.00015 0.00047
F14 0.00017 -0.00124 0.00082
F15 0.00064 0.00093 -0.00058
F16 -0.00085 0.00095 0.00216
F17 -0.00045 -0.00049 0.00108
F18 0.00090 0.00214 -0.00080
F19 -0.00650 0.00035 0.00041
F20 -0.00344 -0.00061 -0.00048
F21 0.02091 0.01241 -0.00625
F22 0.03254 -0.01274 -0.01437
F23 -0.00452 -0.00030 -0.00088
F24 0.01584 -0.00901 0.00456
F25 -0.00001 0.00115 -0.00089
F26 -0.00229 0.00193 -0.00417
F27 0.00063 -0.00060 0.00272
F28 -0.00050 -0.00143 -0.00038
F29 0.00019 -0.00005 0.00040
F30 0.00874 -0.00013 0.00093
F31 -0.00093 -0.00059 -0.00173
F32 0.00054 0.00148 -0.00012
F33 0.00051 -0.00133 0.00042
F34 0.00153 -0.00016 0.00053
F35 -0.00095 -0.00006 0.00109
F36 -0.00049 0.00153 -0.00051
Na1 0.00384 0.00039 0.00294
Na2 -0.00357 -0.00133 0.00014
Na3 0.00058 0.00213 0.00138
Na4 -0.00302 -0.00083 0.00058
Na5 0.00020 0.00058 -0.00003
Na6 0.00035 -0.00098 0.00003
Na7 -0.00015 0.00020 -0.00021
Si1 0.00313 0.00285 -0.00119
Si2 -0.00889 0.00094 -0.00172
Si3 -0.00141 -0.00371 0.00191
Si4 0.00485 -0.00241 0.00252
Si5 -0.00380 0.00069 -0.00417
Si6 0.00130 0.00412 -0.00166
K1 -0.00032 0.00027 -0.00067
K2 -0.00386 0.00013 -0.00245
K3 0.00024 -0.00110 -0.00050

Li6 moved by -0.01500 -0.00001 -0.00005
Li1 -0.00109 0.00092 0.00131
Li2 -0.00838 0.00027 0.00092
Li3 0.00401 0.00219 0.00105
Li4 -0.00279 0.00700 -0.00037
Li5 -0.00500 0.00271 -0.00089
Li6 0.08174 -0.01532 -0.01894
Li7 -0.01100 -0.00090 0.00771
Li8 0.00020 0.00072 -0.00026
O1 -0.00101 -0.00097 0.00003
O2 -0.00388 0.00030 0.00152
O3 0.00069 -0.00022 0.00226
F1 0.00284 0.00030 0.00160
F2 0.00271 0.00137 -0.00055
F3 -0.00185 0.00100 0.00009
F4 0.00080 0.00354 -0.00137
F5 -0.00140 0.00022 0.00139
F6 -0.00324 -0.00248 -0.00399
F7 -0.00026 0.00090 0.00122
F8 0.00225 0.00157 0.00407
F9 -0.00086 -0.00093 -0.00138
F10 0.00222 0.00007 -0.00199
F11 0.00171 -0.00008 -0.00011
F12 -0.00255 -0.00103 0.00107
F13 0.00115 0.00019 0.00041
F14 -0.00102 -0.00066 -0.00023
F15 -0.00033 -0.00092 -0.00036
F16 -0.00170 0.00001 0.00010
F17 0.00029 -0.00071 0.00128
F18 0.00149 0.00268 -0.00066
F19 0.00810 0.00025 0.00040
F20 0.00261 -0.00017 0.00072
F21 -0.01966 -0.01103 0.00642
F22 -0.03618 0.01417 0.01631
F23 0.00366 -0.00135 -0.00011
F24 -0.01602 0.00894 -0.00413
F25 -0.00079 -0.00053 -0.00088
F26 0.00257 -0.00186 0.00275
F27 -0.00049 0.00026 0.00023
F28 0.00330 -0.00177 -0.00100
F29 0.00075 0.00036 0.00021
F30 -0.00929 0.00016 -0.00196
F31 -0.00078 0.00063 -0.00306
F32 -0.00135 -0.00090 0.00015
F33 -0.00038 -0.00114 -0.00006
F34 -0.00112 0.00118 0.00001
F35 0.00046 -0.00057 -0.00006
F36 0.00051 0.00129 0.00059
Na1 -0.00397 -0.00205 -0.00403
Na2 0.00364 0.00051 -0.00006
Na3 -0.00227 -0.00313 0.00062
Na4 0.00320 -0.00127 -0.00020
Na5 -0.00086 0.00018 -0.00089
Na6 0.00091 -0.00061 -0.00007
Na7 -0.00001 0.00018 -0.00031
Si1 -0.00047 0.00234 -0.00086
Si2 0.00810 -0.00150 -0.00342
Si3 0.00364 0.00061 0.00233
Si4 -0.00267 -0.00031 -0.00276
Si5 0.00169 0.00020 -0.00212
Si6 -0.00289 -0.00606 0.00025
K1 -0.00092 0.00081 0.00001
K2 0.00147 0.00134 0.00017
K3 -0.00027 -0.00082 -0.00021

Li6 moved by -0.00222 0.01484 -0.00003
Li1 0.00004 0.00075 -0.00049
Li2 -0.00364 -0.00255 0.00054
Li3 -0.00030 0.01347 0.00259
Li4 -0.00495 0.00560 0.00038
Li5 -0.00501 -0.00010 -0.00065
Li6 0.02468 -0.08617 0.00254
Li7 0.00064 -0.00729 -0.00022
Li8 0.00082 0.00177 0.00072
O1 -0.00090 -0.00133 0.00138
O2 -0.00139 -0.00503 0.00189
O3 -0.00094 -0.00168 -0.00158
F1 0.00199 -0.00017 0.00041
F2 0.00014 0.00123 0.00158
F3 -0.00030 -0.00200 -0.00058
F4 -0.00425 -0.00742 0.00105
F5 -0.00085 0.00075 0.00201
F6 0.00054 0.00006 -0.00339
F7 0.00001 0.00120 0.00253
F8 0.00104 -0.00088 0.00274
F9 -0.00024 -0.00253 -0.00135
F10 0.00110 -0.00042 -0.00114
F11 0.00125 -0.00034 -0.00084
F12 -0.00046 0.00168 -0.00080
F13 0.00096 0.00005 0.00166
F14 -0.00013 -0.00178 0.00162
F15 0.00011 -0.00305 -0.00009
F16 -0.00084 -0.00009 -0.00096
F17 -0.00022 -0.00092 0.00053
F18 0.00059 0.00008 -0.00054
F19 0.00271 0.00386 0.00007
F20 0.00132 0.00140 0.00099
F21 0.00968 0.02613 -0.00678
F22 -0.01817 0.01833 0.00910
F23 -0.00001 -0.00170 -0.00132
F24 -0.01070 0.02419 -0.00612
F25 -0.00018 -0.00169 -0.00115
F26 0.00228 -0.00044 0.00272
F27 -0.00008 0.00044 0.00245
F28 0.00118 -0.00293 -0.00008
F29 0.00033 -0.00015 -0.00033
F30 0.00062 0.00726 0.00118
F31 -0.00101 -0.00115 -0.00096
F32 0.00006 -0.00417 -0.00100
F33 0.00006 -0.00166 0.00005
F34 0.00024 -0.00062 -0.00194
F35 0.00038 -0.00096 -0.00101
F36 -0.00039 0.00216 0.00126
Na1 0.00093 -0.00328 -0.00014
Na2 -0.00050 0.00033 -0.00743
Na3 0.00118 0.00352 0.00112
Na4 0.00125 0.00142 -0.00581
Na5 -0.00049 0.00008 -0.00089
Na6 0.00075 -0.00053 -0.00019
Na7 -0.00009 0.00192 0.00000
Si1 0.00204 0.00433 0.00228
Si2 -0.00156 0.00100 0.00905
Si3 -0.00040 0.00880 0.00280
Si4 0.00046 -0.00043 -0.00544
Si5 -0.00056 0.00080 -0.00650
Si6 0.00132 0.00829 -0.00203
K1 -0.00095 0.00178 0.00051
K2 -0.00107 0.00159 0.00437
K3 -0.00018 -0.00076 -0.00045

Li6 moved by 0.00222 -0.01484 0.00003
Li1 -0.00014 0.00164 0.00218
Li2 0.00279 0.00367 -0.00081
Li3 -0.00130 -0.01167 -0.00324
Li4 0.00651 -0.00407 0.00149
Li5 0.00670 0.00064 0.00121
Li6 -0.02830 0.08744 -0.00357
Li7 -0.00072 0.00754 -0.00021
Li8 0.00117 -0.00108 -0.00119
O1 -0.00014 0.00046 -0.00199
O2 -0.00308 0.00438 0.00130
O3 0.00186 0.00013 0.00404
F1 0.00280 0.00020 0.00221
F2 0.00076 -0.00001 -0.00116
F3 -0.00188 0.00382 0.00023
F4 0.00401 0.00348 -0.00166
F5 -0.00007 -0.00050 -0.00039
F6 -0.00196 -0.00115 0.00266
F7 0.00051 0.00041 0.00000
F8 0.00222 0.00237 0.00453
F9 -0.00057 0.00235 -0.00153
F10 0.00130 0.00110 -0.00272
F11 0.00109 0.00006 0.00062
F12 -0.00177 -0.00233 0.00222
F13 0.00051 0.00028 -0.00078
F14 -0.00072 -0.00012 -0.00103
F15 0.00019 0.00305 -0.00084
F16 -0.00171 0.00104 0.00321
F17 0.00006 -0.00028 0.00183
F18 0.00180 0.00475 -0.00092
F19 -0.00111 -0.00330 0.00073
F20 -0.00215 -0.00221 -0.00072
F21 -0.00790 -0.02462 0.00678
F22 0.01583 -0.01812 -0.00818
F23 -0.00084 0.00009 0.00033
F24 0.01169 -0.02563 0.00718
F25 -0.00061 0.00232 -0.00063
F26 -0.00200 0.00055 -0.00418
F27 0.00023 -0.00078 0.00052
F28 0.00163 -0.00029 -0.00131
F29 0.00061 0.00046 0.00095
F30 -0.00122 -0.00726 -0.00229
F31 -0.00070 0.00119 -0.00384
F32 -0.00085 0.00473 0.00103
F33 0.00008 -0.00080 0.00031
F34 0.00016 0.00163 0.00251
F35 -0.00087 0.00034 0.00204
F36 0.00040 0.00067 -0.00119
Na1 -0.00103 0.00166 -0.00086
Na2 0.00057 -0.00114 0.00740
Na3 -0.00284 -0.00453 0.00088
Na4 -0.00108 -0.00354 0.00628
Na5 -0.00018 0.00067 -0.00004
Na6 0.00050 -0.00106 0.00015
Na7 -0.00008 -0.00155 -0.00053
Si1 0.00060 0.00086 -0.00433
Si2 0.00082 -0.00152 -0.01424
Si3 0.00262 -0.01189 0.00146
Si4 0.00170 -0.00233 0.00523
Si5 -0.00157 0.00010 0.00020
Si6 -0.00296 -0.01024 0.00062
K1 -0.00028 -0.00069 -0.00118
K2 -0.00133 -0.00013 -0.00660
K3 0.00016 -0.00116 -0.00025

Li6 moved by -0.00004 -0.00700 0.01327
Li1 -0.00054 0.00028 0.00236
Li2 -0.00202 0.00203 -0.00130
Li3 -0.00164 -0.00328 -0.00646
Li4 0.00309 0.00005 -0.00247
Li5 0.00535 -0.00015 -0.00085
Li6 0.00770 0.04510 -0.06460
Li7 -0.00782 0.00298 -0.00016
Li8 0.00075 0.00032 -0.00027
O1 0.00016 0.00131 -0.00268
O2 -0.00279 0.00246 0.00221
O3 -0.00179 -0.00350 -0.00265
F1 0.00173 -0.00087 0.00047
F2 0.00147 0.00123 -0.00127
F3 -0.00153 0.00175 0.00048
F4 0.00270 0.00273 0.00084
F5 0.00027 0.00072 -0.00284
F6 0.00192 -0.00354 -0.00043
F7 0.00027 0.00211 -0.00068
F8 0.00218 0.00181 0.00516
F9 -0.00055 0.00155 -0.00172
F10 0.00129 0.00142 -0.00245
F11 0.00101 -0.00087 -0.00075
F12 -0.00025 -0.00077 -0.00244
F13 0.00040 0.00103 -0.00144
F14 -0.00083 0.00019 -0.00181
F15 0.00003 0.00155 0.00003
F16 -0.00056 -0.00090 -0.00046
F17 -0.00035 -0.00077 0.00036
F18 0.00158 0.00371 -0.00066
F19 0.00081 -0.00160 0.00339
F20 -0.00157 -0.00066 -0.00072
F21 -0.01019 -0.01858 0.01685
F22 -0.00824 -0.00143 0.01369
F23 0.00093 -0.00137 0.00101
F24 0.00784 -0.01612 0.01476
F25 -0.00037 0.00069 -0.00082
F26 -0.00216 0.00178 -0.00222
F27 0.00025 0.00036 -0.00167
F28 0.00138 -0.00039 -0.00075
F29 0.00018 -0.00052 -0.00001
F30 0.00408 -0.00325 0.00708
F31 -0.00067 0.00123 -0.00335
F32 -0.00083 0.00250 0.00144
F33 0.00041 -0.00137 -0.00124
F34 0.00072 -0.00320 0.00124
F35 0.00012 -0.00134 -0.00065
F36 -0.00011 0.00189 -0.00136
Na1 0.00273 0.00086 -0.00066
Na2 0.00097 -0.00677 0.00883
Na3 -0.00223 -0.00328 -0.00040
Na4 -0.00044 -0.00780 0.00669
Na5 0.00021 0.00052 0.00114
Na6 0.00076 -0.00136 0.00172
Na7 -0.00001 -0.00023 -0.00057
Si1 0.00325 0.00575 0.00227
Si2 -0.00540 0.01104 0.00900
Si3 0.00188 -0.00632 0.00049
Si4 0.00135 -0.00525 0.00507
Si5 -0.00200 -0.00212 0.00497
Si6 -0.00230 -0.00780 -0.00132
K1 -0.00076 0.00083 -0.00065
K2 -0.00167 0.00483 0.00212
K3 -0.00017 -0.00112 0.00107

Li6 moved by 0.00004 0.00700 -0.01327
Li1 0.00043 0.00210 -0.00069
Li2 0.00118 -0.00090 0.00101
Li3 0.00004 0.00537 0.00583
Li4 -0.00142 0.00143 0.00437
Li5 -0.00369 0.00069 0.00138
Li6 -0.01171 -0.04468 0.06548
Li7 0.00785 -0.00275 -0.00025
Li8 0.00125 0.00037 -0.00021
O1 -0.00119 -0.00219 0.00206
O2 -0.00168 -0.00313 0.00099
O3 0.00272 0.00197 0.00512
F1 0.00306 0.00089 0.00216
F2 -0.00058 -0.00002 0.00168
F3 -0.00065 0.00009 -0.00082
F4 -0.00299 -0.00670 -0.00141
F5 -0.00118 -0.00046 0.00442
F6 -0.00336 0.00249 -0.00033
F7 0.00025 -0.00050 0.00321
F8 0.00108 -0.00033 0.00209
F9 -0.00026 -0.00172 -0.00113
F10 0.00111 -0.00075 -0.00141
F11 0.00133 0.00059 0.00054
F12 -0.00199 0.00014 0.00389
F13 0.00106 -0.00069 0.00231
F14 -0.00002 -0.00210 0.00239
F15 0.00027 -0.00154 -0.00096
F16 -0.00200 0.00186 0.00272
F17 0.00020 -0.00042 0.00201
F18 0.00081 0.00111 -0.00080
F19 0.00080 0.00217 -0.00260
F20 0.00073 -0.00014 0.00101
F21 0.01204 0.02032 -0.01670
F22 0.00696 0.00140 -0.01355
F23 -0.00179 -0.00024 -0.00200
F24 -0.00752 0.01561 -0.01431
F25 -0.00043 -0.00006 -0.00094
F26 0.00246 -0.00169 0.00076
F27 -0.00008 -0.00069 0.00461
F28 0.00143 -0.00283 -0.00063
F29 0.00076 0.00083 0.00063
F30 -0.00486 0.00295 -0.00873
F31 -0.00103 -0.00119 -0.00142
F32 0.00003 -0.00191 -0.00143
F33 -0.00026 -0.00110 0.00158
F34 -0.00033 0.00423 -0.00071
F35 -0.00061 0.00071 0.00169
F36 0.00014 0.00093 0.00143
Na1 -0.00285 -0.00250 -0.00032
Na2 -0.00092 0.00611 -0.00896
Na3 0.00054 0.00226 0.00242
Na4 0.00062 0.00553 -0.00619
Na5 -0.00086 0.00024 -0.00206
Na6 0.00050 -0.00024 -0.00177
Na7 -0.00016 0.00060 0.00005
Si1 -0.00061 -0.00057 -0.00433
Si2 0.00470 -0.01171 -0.01420
Si3 0.00035 0.00320 0.00374
Si4 0.00080 0.00252 -0.00527
Si5 -0.00014 0.00302 -0.01122
Si6 0.00070 0.00589 -0.00011
K1 -0.00047 0.00026 -0.00001
K2 -0.00073 -0.00330 -0.00438
K3 0.00015 -0.00080 -0.00178

Li7 moved by 0.01500 0.00001 0.00005
Li1 0.00053 0.00095 0.00091
Li2 0.00243 0.00196 0.00533
Li3 0.00035 0.00284 -0.00100
Li4 0.00428 0.00217 0.00222
Li5 -0.00396 -0.00227 0.00253
Li6 0.01002 0.00243 -0.00766
Li7 -0.10650 0.03622 -0.00400
Li8 0.00114 0.00096 0.00040
O1 -0.00297 -0.00194 0.00063
O2 -0.00327 -0.00021 0.00175
O3 -0.00271 -0.00199 -0.00036
F1 0.00275 0.00024 0.00160
F2 0.00755 0.00261 -0.00553
F3 -0.00145 0.00157 0.00017
F4 -0.00165 -0.00161 -0.00035
F5 -0.00037 0.00013 0.00078
F6 0.00641 0.00431 0.00264
F7 -0.00035 0.00137 0.00102
F8 0.00134 0.00111 0.00360
F9 -0.00045 -0.00008 -0.00133
F10 0.00145 -0.00240 -0.00221
F11 0.00047 0.00117 0.00127
F12 -0.00236 -0.00159 -0.00280
F13 0.00032 -0.00116 0.00219
F14 -0.00091 -0.00040 -0.00054
F15 0.00014 -0.00004 -0.00036
F16 -0.00118 -0.00075 -0.00070
F17 -0.00044 -0.00047 0.00113
F18 0.00118 0.00244 -0.00072
F19 0.03796 -0.01798 0.02161
F20 0.00024 0.00003 -0.00206
F21 0.03186 -0.01782 -0.01048
F22 -0.00506 -0.00034 0.00039
F23 -0.00003 -0.00377 -0.00321
F24 0.00058 -0.00327 0.00344
F25 -0.00094 0.00012 -0.00088
F26 -0.00402 -0.00227 0.00040
F27 -0.00058 -0.00028 0.00143
F28 0.00105 -0.00072 -0.00099
F29 0.00015 -0.00005 0.00036
F30 -0.00464 -0.00265 -0.00228
F31 -0.00132 0.00019 -0.00237
F32 -0.00142 0.00050 0.00004
F33 -0.00028 -0.00173 0.00006
F34 -0.00063 -0.00128 0.00006
F35 -0.00049 -0.00060 0.00000
F36 -0.00204 0.00160 0.00172
Na1 0.01249 -0.00645 -0.00505
Na2 0.00687 -0.00487 0.00417
Na3 -0.00429 -0.00216 0.00063
Na4 0.00056 -0.00078 -0.00032
Na5 -0.00081 0.00078 -0.00034
Na6 0.00168 -0.00105 0.00044
Na7 0.00058 0.00089 -0.00018
Si1 0.00374 0.00252 -0.00129
Si2 0.00692 0.00957 0.00640
Si3 0.00243 -0.00205 0.00182
Si4 0.00913 0.00831 -0.00754
Si5 0.00138 0.00060 -0.00283
Si6 0.00108 -0.00223 -0.00061
K1 -0.00174 0.00054 -0.00047
K2 -0.00077 0.00081 -0.00168
K3 -0.00148 -0.00166 -0.00107

Li7 moved by -0.01500 -0.00001 -0.00005
Li1 -0.00063 0.00144 0.00078
Li2 -0.00333 -0.00086 -0.00556
Li3 -0.00195 -0.00082 0.00039
Li4 -0.00261 -0.00063 -0.00034
Li5 0.00562 0.00284 -0.00202
Li6 -0.01210 -0.00220 0.00755
Li7 0.10640 -0.03624 0.00105
Li8 0.00085 -0.00025 -0.00087
O1 0.00193 0.00105 -0.00123
O2 -0.00121 -0.00046 0.00144
O3 0.00365 0.00049 0.00287
F1 0.00205 -0.00021 0.00102
F2 -0.00650 -0.00116 0.00560
F3 -0.00074 0.00026 -0.00051
F4 0.00135 -0.00237 -0.00025
F5 -0.00054 0.00012 0.00083
F6 -0.00791 -0.00561 -0.00354
F7 0.00086 0.00023 0.00151
F8 0.00192 0.00037 0.00364
F9 -0.00036 -0.00009 -0.00153
F10 0.00096 0.00309 -0.00164
F11 0.00188 -0.00143 -0.00147
F12 0.00009 0.00096 0.00428
F13 0.00116 0.00151 -0.00134
F14 0.00006 -0.00150 0.00113
F15 0.00016 0.00004 -0.00057
F16 -0.00139 0.00170 0.00292
F17 0.00029 -0.00073 0.00124
F18 0.00121 0.00238 -0.00073
F19 -0.03451 0.01702 -0.01894
F20 -0.00107 -0.00081 0.00235
F21 -0.03305 0.01998 0.01236
F22 0.00376 0.00024 -0.00012
F23 -0.00078 0.00213 0.00221
F24 -0.00124 0.00409 -0.00338
F25 0.00014 0.00050 -0.00088
F26 0.00428 0.00230 -0.00180
F27 0.00073 -0.00006 0.00153
F28 0.00175 -0.00250 -0.00039
F29 0.00080 0.00037 0.00026
F30 0.00403 0.00283 0.00143
F31 -0.00039 -0.00016 -0.00242
F32 0.00061 0.00007 -0.00002
F33 0.00042 -0.00073 0.00030
F34 0.00098 0.00231 0.00049
F35 0.00000 -0.00003 0.00103
F36 0.00210 0.00120 -0.00164
Na1 -0.01245 0.00468 0.00394
Na2 -0.00686 0.00419 -0.00420
Na3 0.00261 0.00110 0.00136
Na4 -0.00039 -0.00135 0.00073
Na5 0.00015 -0.00003 -0.00059
Na6 -0.00043 -0.00053 -0.00050
Na7 -0.00075 -0.00052 -0.00034
Si1 -0.00112 0.00264 -0.00078
Si2 -0.00741 -0.01035 -0.01169
Si3 -0.00020 -0.00105 0.00242
Si4 -0.00711 -0.01102 0.00722
Si5 -0.00350 0.00031 -0.00347
Si6 -0.00269 0.00032 -0.00082
K1 0.00051 0.00055 -0.00019
K2 -0.00163 0.00068 -0.00056
K3 0.00146 -0.00025 0.00038

Li7 moved by -0.00222 0.01484 -0.00003
Li1 -0.00019 0.00145 -0.00069
Li2 -0.00107 -0.00375 -0.00179
Li3 0.00090 0.00314 -0.00148
Li4 0.00140 0.00040 0.00187
Li5 -0.00003 0.00377 -0.00709
Li6 -0.00149 -0.00747 0.00034
Li7 0.05230 -0.08416 0.00543
Li8 0.00129 0.00131 0.00135
O1 -0.00182 -0.00162 0.00128
O2 -0.00193 -0.00236 0.00200
O3 -0.00029 -0.00057 -0.00033
F1 0.00228 -0.00056 0.00019
F2 0.00091 0.00899 -0.00585
F3 -0.00034 -0.00050 -0.00074
F4 -0.00003 -0.00332 0.00042
F5 -0.00061 -0.00023 0.00161
F6 -0.00323 0.01799 0.00279
F7 0.00025 0.00102 0.00232
F8 0.00197 -0.00068 0.00388
F9 -0.00037 -0.00088 -0.00132
F10 -0.00079 -0.00182 -0.00036
F11 0.00304 -0.00135 -0.00276
F12 -0.00218 0.00487 -0.00140
F13 0.00044 -0.00074 0.00308
F14 0.00049 -0.00265 0.00191
F15 -0.00022 -0.00197 0.00027
F16 -0.00192 -0.00089 -0.00351
F17 -0.00008 -0.00019 -0.00012
F18 0.00082 0.00042 -0.00077
F19 -0.02055 0.02183 -0.01407
F20 -0.00013 -0.00006 0.00267
F21 -0.02405 0.02986 0.01118
F22 0.00104 0.00217 -0.00063
F23 -0.00354 -0.00085 -0.00423
F24 -0.00381 0.00033 0.00397
F25 -0.00034 -0.00036 -0.00143
F26 -0.00183 0.00124 -0.00107
F27 0.00021 -0.00042 0.00238
F28 0.00227 -0.00306 0.00011
F29 0.00069 -0.00109 0.00009
F30 -0.00349 0.00375 0.00073
F31 -0.00066 -0.00043 -0.00160
F32 -0.00024 -0.00179 -0.00097
F33 0.00017 -0.00285 0.00020
F34 -0.00280 -0.00293 0.00028
F35 -0.00010 -0.00061 -0.00055
F36 -0.00241 0.00303 0.00184
Na1 -0.00719 -0.00312 0.00242
Na2 -0.00556 -0.00045 -0.00376
Na3 -0.00126 0.00797 0.00483
Na4 0.00044 -0.00088 -0.00110
Na5 -0.00034 0.00115 -0.00118
Na6 0.00086 -0.00140 0.00002
Na7 0.00039 0.00238 -0.00025
Si1 -0.00003 0.00477 0.00322
Si2 0.01678 -0.00114 0.00942
Si3 0.00064 0.00332 0.00252
Si4 0.01121 0.00231 -0.00754
Si5 -0.00149 0.00309 -0.00666
Si6 -0.00160 0.00371 -0.00226
K1 -0.00112 0.00458 0.00035
K2 -0.00140 0.00093 0.00047
K3 -0.00033 -0.00258 -0.00003

Li7 moved by 0.00222 -0.01484 0.00003
Li1 0.00009 0.00094 0.00238
Li2 0.00017 0.00485 0.00149
Li3 -0.00253 -0.00111 0.00089
Li4 0.00027 0.00110 -0.00002
Li5 0.00173 -0.00323 0.00773
Li6 -0.00037 0.00772 -0.00067
Li7 -0.05088 0.08493 -0.00658
Li8 0.00071 -0.00061 -0.00181
O1 0.00078 0.00077 -0.00190
O2 -0.00254 0.00169 0.00118
O3 0.00121 -0.00097 0.00281
F1 0.00251 0.00059 0.00243
F2 0.00019 -0.00766 0.00593
F3 -0.00183 0.00233 0.00040
F4 -0.00027 -0.00068 -0.00102
F5 -0.00031 0.00049 0.00001
F6 0.00109 -0.02066 -0.00445
F7 0.00027 0.00059 0.00021
F8 0.00129 0.00216 0.00336
F9 -0.00044 0.00070 -0.00155
F10 0.00314 0.00252 -0.00345
F11 -0.00072 0.00108 0.00257
F12 -0.00007 -0.00556 0.00284
F13 0.00102 0.00111 -0.00222
F14 -0.00133 0.00075 -0.00131
F15 0.00053 0.00198 -0.00122
F16 -0.00063 0.00184 0.00577
F17 -0.00008 -0.00101 0.00248
F18 0.00157 0.00439 -0.00070
F19 0.02329 -0.02161 0.01581
F20 -0.00071 -0.00074 -0.00238
F21 0.02268 -0.02833 -0.00946
F22 -0.00235 -0.00226 0.00093
F23 0.00266 -0.00076 0.00321
F24 0.00322 0.00044 -0.00392
F25 -0.00047 0.00098 -0.00034
F26 0.00210 -0.00112 -0.00039
F27 -0.00005 0.00009 0.00058
F28 0.00052 -0.00016 -0.00150
F29 0.00026 0.00140 0.00053
F30 0.00288 -0.00369 -0.00166
F31 -0.00105 0.00047 -0.00318
F32 -0.00055 0.00237 0.00100
F33 -0.00002 0.00039 0.00016
F34 0.00319 0.00395 0.00027
F35 -0.00039 -0.00002 0.00158
F36 0.00245 -0.00022 -0.00178
Na1 0.00709 0.00155 -0.00343
Na2 0.00556 -0.00036 0.00378
Na3 -0.00045 -0.00886 -0.00275
Na4 -0.00027 -0.00125 0.00152
Na5 -0.00032 -0.00040 0.00025
Na6 0.00039 -0.00018 -0.00006
Na7 -0.00055 -0.00201 -0.00027
Si1 0.00268 0.00042 -0.00529
Si2 -0.01751 0.00058 -0.01467
Si3 0.00157 -0.00642 0.00173
Si4 -0.00906 -0.00519 0.00731
Si5 -0.00066 -0.00221 0.00035
Si6 0.00002 -0.00558 0.00085
K1 -0.00011 -0.00351 -0.00102
K2 -0.00099 0.00056 -0.00272
K3 0.00030 0.00067 -0.00066

Li7 moved by -0.00004 -0.00700 0.01327
Li1 0.00018 0.00007 0.00354
Li2 0.00381 0.00280 0.00449
Li3 -0.00210 -0.00126 -0.00186
Li4 0.00134 0.00189 -0.00125
Li5 0.00306 -0.00766 0.00784
Li6 -0.00864 0.00250 -0.00041
Li7 -0.02070 0.04222 -0.06683
Li8 0.00106 0.00117 0.00075
O1 0.00146 0.00147 -0.00126
O2 -0.00249 0.00102 0.00148
O3 -0.00012 -0.00225 0.00158
F1 0.00217 -0.00055 0.00053
F2 -0.00129 -0.00616 0.01877
F3 -0.00109 0.00091 -0.00043
F4 -0.00014 -0.00005 -0.00069
F5 0.00007 0.00076 -0.00081
F6 0.00097 -0.00365 0.00510
F7 0.00003 0.00188 -0.00002
F8 0.00154 0.00183 0.00447
F9 -0.00060 0.00036 -0.00260
F10 0.00251 0.00530 -0.00048
F11 0.00159 -0.00140 -0.00001
F12 -0.00369 -0.00482 0.00035
F13 0.00149 0.00335 -0.00434
F14 -0.00098 0.00032 -0.00043
F15 0.00032 0.00103 -0.00051
F16 -0.00110 -0.00049 0.00194
F17 0.00027 -0.00139 0.00062
F18 0.00122 0.00285 -0.00092
F19 0.02914 -0.02152 0.03025
F20 -0.00146 0.00072 -0.00420
F21 -0.00179 -0.00398 0.01113
F22 -0.00144 -0.00160 0.00002
F23 -0.00164 -0.00443 -0.00030
F24 0.00471 0.00560 -0.00341
F25 -0.00052 0.00022 -0.00129
F26 0.00441 -0.00029 0.00371
F27 -0.00026 0.00036 -0.00031
F28 0.00033 0.00019 -0.00151
F29 0.00043 0.00021 0.00007
F30 -0.00045 -0.00060 0.00269
F31 -0.00114 0.00048 -0.00408
F32 -0.00030 0.00083 0.00077
F33 0.00016 -0.00044 -0.00038
F34 0.00016 0.00027 0.00139
F35 -0.00002 -0.00089 -0.00044
F36 0.00443 0.00074 -0.00245
Na1 -0.00121 0.00257 -0.00575
Na2 0.00521 -0.00237 -0.00068
Na3 -0.00053 -0.00074 -0.00215
Na4 -0.00061 -0.00210 0.00255
Na5 -0.00021 -0.00051 0.00144
Na6 0.00073 -0.00040 0.00161
Na7 -0.00045 -0.00104 -0.00099
Si1 0.00105 0.00458 0.00087
Si2 0.00116 0.00716 -0.00858
Si3 0.00120 -0.00307 0.00282
Si4 -0.01806 -0.01594 0.00459
Si5 -0.00142 -0.00279 0.00113
Si6 0.00029 -0.00487 0.00028
K1 -0.00062 -0.00046 -0.00147
K2 -0.00131 0.00143 0.00006
K3 -0.00017 0.00066 0.00394

Li7 moved by 0.00004 0.00700 -0.01327
Li1 -0.00027 0.00231 -0.00186
Li2 -0.00463 -0.00167 -0.00477
Li3 0.00047 0.00328 0.00121
Li4 0.00032 -0.00039 0.00310
Li5 -0.00130 0.00805 -0.00719
Li6 0.00665 -0.00220 0.00004
Li7 0.01661 -0.04215 0.06732
Li8 0.00094 -0.00047 -0.00123
O1 -0.00250 -0.00235 0.00062
O2 -0.00198 -0.00168 0.00172
O3 0.00105 0.00073 0.00089
F1 0.00262 0.00057 0.00209
F2 0.00346 0.00865 -0.02047
F3 -0.00109 0.00094 0.00010
F4 -0.00016 -0.00394 0.00010
F5 -0.00098 -0.00050 0.00242
F6 -0.00236 0.00274 -0.00581
F7 0.00049 -0.00029 0.00255
F8 0.00172 -0.00035 0.00278
F9 -0.00021 -0.00052 -0.00026
F10 -0.00014 -0.00465 -0.00339
F11 0.00075 0.00112 -0.00021
F12 0.00148 0.00424 0.00108
F13 -0.00004 -0.00301 0.00521
F14 0.00013 -0.00224 0.00101
F15 -0.00002 -0.00101 -0.00042
F16 -0.00146 0.00145 0.00028
F17 -0.00043 0.00020 0.00174
F18 0.00117 0.00198 -0.00054
F19 -0.02522 0.02094 -0.02820
F20 0.00060 -0.00150 0.00446
F21 0.00269 0.00412 -0.01055
F22 0.00013 0.00149 0.00029
F23 0.00081 0.00279 -0.00065
F24 -0.00522 -0.00471 0.00345
F25 -0.00028 0.00040 -0.00048
F26 -0.00419 0.00040 -0.00523
F27 0.00041 -0.00070 0.00327
F28 0.00245 -0.00339 0.00013
F29 0.00052 0.00009 0.00055
F30 -0.00020 0.00067 -0.00362
F31 -0.00057 -0.00044 -0.00069
F32 -0.00050 -0.00023 -0.00073
F33 -0.00002 -0.00203 0.00073
F34 0.00020 0.00072 -0.00084
F35 -0.00047 0.00026 0.00147
F36 -0.00443 0.00208 0.00252
Na1 0.00101 -0.00419 0.00478
Na2 -0.00522 0.00159 0.00076
Na3 -0.00116 -0.00032 0.00415
Na4 0.00077 -0.00004 -0.00213
Na5 -0.00045 0.00128 -0.00236
Na6 0.00053 -0.00119 -0.00166
Na7 0.00029 0.00142 0.00047
Si1 0.00159 0.00061 -0.00291
Si2 -0.00171 -0.00780 0.00353
Si3 0.00102 -0.00007 0.00139
Si4 0.02037 0.01327 -0.00481
Si5 -0.00072 0.00371 -0.00740
Si6 -0.00187 0.00296 -0.00173
K1 -0.00062 0.00156 0.00081
K2 -0.00108 0.00007 -0.00231
K3 0.00015 -0.00260 -0.00468

Li8 moved by 0.01500 0.00001 0.00005
Li1 -0.00045 0.00083 0.00067
Li2 -0.00269 0.00032 -0.00073
Li3 -0.00063 0.00157 -0.00058
Li4 0.00038 -0.00388 -0.00598
Li5 0.00121 0.00028 0.00034
Li6 -0.00016 0.00006 -0.00046
Li7 0.00015 0.00044 0.00000
Li8 -0.06481 -0.01018 0.00511
O1 -0.00006 -0.00010 -0.00021
O2 0.00247 -0.00469 0.00439
O3 0.00298 -0.00129 0.00117
F1 0.00368 -0.00212 0.00538
F2 0.00058 0.00070 0.00026
F3 -0.00997 0.00286 -0.00025
F4 0.00078 -0.00218 -0.00034
F5 -0.00100 -0.00001 0.00081
F6 -0.00113 -0.00066 -0.00059
F7 0.00029 0.00051 0.00105
F8 0.00265 0.00199 0.00215
F9 -0.00336 -0.00382 -0.00178
F10 0.00171 0.00023 -0.00229
F11 0.00115 -0.00006 0.00179
F12 -0.00136 -0.00038 0.00035
F13 0.00088 0.00029 0.00050
F14 -0.00073 -0.00098 0.00023
F15 -0.00117 -0.00061 0.00015
F16 -0.00176 0.00044 0.00045
F17 0.01054 -0.00824 -0.00921
F18 0.01091 0.00399 0.00092
F19 0.00103 0.00009 0.00034
F20 0.00004 -0.00062 0.00027
F21 -0.00068 -0.00033 -0.00008
F22 -0.00103 0.00202 0.00133
F23 0.01049 0.00528 0.00605
F24 -0.00067 0.00008 0.00009
F25 0.02746 0.00712 0.00390
F26 0.00071 0.00021 -0.00024
F27 0.00008 0.00008 0.00137
F28 0.00076 0.00026 -0.00059
F29 0.00206 0.00011 -0.00014
F30 -0.00040 0.00002 -0.00046
F31 0.00118 0.00065 -0.00167
F32 -0.00267 -0.00029 0.00384
F33 -0.00016 -0.00095 0.00001
F34 0.00015 0.00026 0.00046
F35 0.00785 -0.00112 -0.00386
F36 0.00030 0.00188 0.00040
Na1 -0.00045 -0.00099 -0.00081
Na2 0.00028 -0.00052 -0.00008
Na3 0.00318 -0.00016 0.00842
Na4 0.00002 -0.00053 0.00034
Na5 -0.00083 0.00101 -0.00072
Na6 -0.00133 0.00231 0.00362
Na7 -0.00078 0.00037 -0.00072
Si1 -0.01303 0.00948 -0.00713
Si2 0.00001 -0.00008 -0.00151
Si3 0.01968 0.01227 -0.01160
Si4 -0.00006 -0.00178 -0.00047
Si5 -0.00054 0.00030 -0.00293
Si6 -0.01070 -0.00865 0.00095
K1 0.00003 0.00071 -0.00057
K2 0.00413 -0.00127 0.00033
K3 0.00279 -0.00245 -0.00149

Li8 moved by -0.01500 -0.00001 -0.00005
Li1 0.00035 0.00156 0.00100
Li2 0.00178 0.00085 0.00047
Li3 -0.00099 0.00048 -0.00003
Li4 0.00120 0.00534 0.00775
Li5 0.00047 0.00026 0.00021
Li6 -0.00177 0.00016 0.00017
Li7 -0.00014 -0.00019 -0.00048
Li8 0.06307 0.00876 -0.00572
O1 -0.00097 -0.00077 -0.00042
O2 -0.00689 0.00398 -0.00117
O3 -0.00200 -0.00023 0.00135
F1 0.00105 0.00214 -0.00282
F2 0.00031 0.00051 0.00016
F3 0.00786 -0.00108 -0.00007
F4 -0.00108 -0.00181 -0.00026
F5 0.00009 0.00028 0.00081
F6 -0.00030 -0.00041 -0.00017
F7 0.00023 0.00109 0.00148
F8 0.00062 -0.00050 0.00509
F9 0.00255 0.00361 -0.00109
F10 0.00068 0.00045 -0.00158
F11 0.00118 -0.00022 -0.00198
F12 -0.00088 -0.00028 0.00109
F13 0.00058 0.00004 0.00038
F14 -0.00012 -0.00093 0.00036
F15 0.00147 0.00059 -0.00107
F16 -0.00078 0.00051 0.00179
F17 -0.01054 0.00714 0.01186
F18 -0.00853 0.00110 -0.00253
F19 0.00058 0.00047 0.00046
F20 -0.00088 -0.00018 0.00001
F21 0.00130 0.00064 0.00085
F22 -0.00024 -0.00209 -0.00103
F23 -0.01109 -0.00662 -0.00674
F24 0.00006 0.00072 -0.00001
F25 -0.02511 -0.00506 -0.00576
F26 -0.00044 -0.00011 -0.00123
F27 0.00008 -0.00041 0.00159
F28 0.00202 -0.00346 -0.00079
F29 -0.00113 0.00020 0.00076
F30 -0.00021 0.00007 -0.00045
F31 -0.00288 -0.00060 -0.00311
F32 0.00188 0.00087 -0.00375
F33 0.00031 -0.00152 0.00035
F34 0.00025 0.00077 0.00009
F35 -0.00826 0.00044 0.00499
F36 -0.00028 0.00095 -0.00032
Na1 0.00032 -0.00064 -0.00020
Na2 -0.00024 -0.00026 0.00010
Na3 -0.00484 -0.00085 -0.00653
Na4 0.00015 -0.00159 0.00008
Na5 0.00018 -0.00025 -0.00020
Na6 0.00254 -0.00389 -0.00366
Na7 0.00060 0.00000 0.00019
Si1 0.01578 -0.00419 0.00486
Si2 -0.00072 -0.00054 -0.00371
Si3 -0.01740 -0.01518 0.01574
Si4 0.00223 -0.00097 0.00028
Si5 -0.00160 0.00058 -0.00336
Si6 0.00904 0.00666 -0.00233
K1 -0.00126 0.00037 -0.00008
K2 -0.00652 0.00270 -0.00253
K3 -0.00280 0.00056 0.00081

Li8 moved by -0.00222 0.01484 -0.00003
Li1 -0.00087 0.00432 0.00161
Li2 -0.00139 0.00900 0.00273
Li3 -0.00021 0.00264 -0.00102
Li4 -0.00450 -0.00058 0.00738
Li5 0.00072 0.00286 0.00043
Li6 -0.00144 0.00149 0.00059
Li7 0.00057 0.00113 0.00119
Li8 0.00181 -0.06971 -0.04639
O1 -0.00043 -0.00085 -0.00050
O2 -0.00717 -0.00248 0.00419
O3 -0.00040 0.00244 0.00172
F1 0.00080 0.00279 0.00459
F2 0.00053 0.00047 -0.00080
F3 -0.00120 0.00241 0.00033
F4 -0.00070 -0.00497 0.00050
F5 -0.00088 -0.00080 0.00126
F6 -0.00089 -0.00081 -0.00059
F7 0.00032 -0.00058 0.00069
F8 0.00182 -0.00172 0.00800
F9 -0.00107 -0.00046 -0.00188
F10 0.00106 0.00103 -0.00225
F11 0.00154 0.00159 -0.00121
F12 -0.00096 0.00016 -0.00009
F13 0.00087 -0.00060 0.00007
F14 -0.00033 -0.00120 0.00060
F15 -0.00040 0.00016 0.00044
F16 -0.00129 0.00119 0.00163
F17 -0.00716 0.01591 0.01107
F18 -0.00570 0.00946 -0.00315
F19 0.00064 -0.00216 -0.00076
F20 -0.00064 -0.00430 0.00023
F21 -0.00048 0.00023 -0.00077
F22 0.00261 -0.00254 -0.00145
F23 0.00300 0.03360 0.02756
F24 -0.00060 -0.00132 -0.00007
F25 0.00452 0.00785 0.00018
F26 0.00024 0.00013 -0.00304
F27 0.00030 -0.00160 0.00155
F28 0.00369 -0.00621 -0.00062
F29 -0.00033 -0.00032 0.00383
F30 -0.00009 -0.00052 -0.00081
F31 -0.00170 -0.00461 -0.00335
F32 0.00000 0.00334 0.00175
F33 0.00040 -0.00185 0.00086
F34 -0.00001 -0.00006 0.00105
F35 -0.00348 0.00587 0.01058
F36 0.00038 0.00031 -0.00167
Na1 -0.00014 -0.00007 0.00024
Na2 0.00000 -0.00044 0.00076
Na3 -0.00044 -0.00631 -0.00004
Na4 0.00071 0.00108 0.00057
Na5 0.00047 0.00235 -0.00183
Na6 0.00393 0.00152 0.00545
Na7 0.00013 -0.00018 -0.00221
Si1 0.01052 -0.01857 -0.01206
Si2 -0.00065 -0.00058 -0.00285
Si3 0.00730 -0.00383 -0.00163
Si4 0.00100 -0.00072 0.00322
Si5 -0.00138 0.00334 -0.00393
Si6 0.00336 0.02237 -0.01015
K1 -0.00077 0.00066 -0.00182
K2 -0.00378 -0.00011 -0.00201
K3 -0.00184 -0.00058 0.00203

Li8 moved by 0.00222 -0.01484 0.00003
Li1 0.00077 -0.00192 0.00008
Li2 0.00051 -0.00798 -0.00308
Li3 -0.00140 -0.00060 0.00041
Li4 0.00615 0.00216 -0.00557
Li5 0.00094 -0.00233 0.00011
Li6 -0.00048 -0.00126 -0.00088
Li7 -0.00057 -0.00087 -0.00167
Li8 0.00123 0.07076 0.04830
O1 -0.00061 -0.00003 -0.00013
O2 0.00263 0.00184 -0.00099
O3 0.00135 -0.00398 0.00079
F1 0.00400 -0.00280 -0.00197
F2 0.00036 0.00074 0.00122
F3 -0.00095 -0.00057 -0.00068
F4 0.00039 0.00098 -0.00109
F5 -0.00003 0.00106 0.00035
F6 -0.00054 -0.00026 -0.00016
F7 0.00019 0.00219 0.00183
F8 0.00144 0.00320 -0.00074
F9 0.00027 0.00033 -0.00098
F10 0.00133 -0.00034 -0.00162
F11 0.00079 -0.00188 0.00102
F12 -0.00128 -0.00082 0.00154
F13 0.00060 0.00093 0.00080
F14 -0.00052 -0.00070 -0.00001
F15 0.00071 -0.00013 -0.00138
F16 -0.00126 -0.00024 0.00063
F17 0.00688 -0.01716 -0.00826
F18 0.00747 -0.00336 0.00088
F19 0.00098 0.00273 0.00157
F20 -0.00019 0.00354 0.00004
F21 0.00110 0.00007 0.00152
F22 -0.00394 0.00245 0.00177
F23 -0.00427 -0.03651 -0.03064
F24 -0.00001 0.00212 0.00015
F25 -0.00536 -0.00729 -0.00199
F26 0.00003 -0.00004 0.00157
F27 -0.00016 0.00126 0.00140
F28 -0.00089 0.00299 -0.00075
F29 0.00128 0.00063 -0.00322
F30 -0.00053 0.00061 -0.00009
F31 -0.00002 0.00460 -0.00142
F32 -0.00078 -0.00275 -0.00175
F33 -0.00027 -0.00062 -0.00051
F34 0.00040 0.00109 -0.00050
F35 0.00314 -0.00686 -0.00931
F36 -0.00036 0.00252 0.00173
Na1 0.00001 -0.00156 -0.00126
Na2 0.00005 -0.00034 -0.00073
Na3 -0.00120 0.00529 0.00211
Na4 -0.00053 -0.00321 -0.00016
Na5 -0.00114 -0.00159 0.00093
Na6 -0.00263 -0.00313 -0.00544
Na7 -0.00029 0.00055 0.00169
Si1 -0.00792 0.02394 0.00985
Si2 -0.00004 -0.00005 -0.00240
Si3 -0.00512 0.00057 0.00596
Si4 0.00118 -0.00203 -0.00339
Si5 -0.00074 -0.00245 -0.00233
Si6 -0.00496 -0.02412 0.00855
K1 -0.00046 0.00042 0.00116
K2 0.00141 0.00163 -0.00022
K3 0.00180 -0.00136 -0.00273

Li8 moved by -0.00004 -0.00700 0.01327
Li1 0.00024 -0.00047 -0.00039
Li2 -0.00085 0.00067 -0.00416
Li3 -0.00131 -0.00047 0.00107
Li4 -0.00358 0.00625 0.00384
Li5 0.00117 -0.00090 -0.00010
Li6 -0.00077 0.00033 -0.00005
Li7 0.00028 0.00113 0.00085
Li8 0.01124 -0.00814 -0.08061
O1 0.00015 0.00010 -0.00182
O2 0.00224 0.00346 0.00045
O3 -0.00404 -0.00386 -0.00597
F1 0.00714 0.00275 -0.00207
F2 0.00039 -0.00014 -0.00064
F3 -0.00116 0.00032 0.00120
F4 0.00016 0.00021 -0.00056
F5 0.00001 0.00122 0.00062
F6 -0.00102 -0.00087 -0.00150
F7 0.00032 0.00113 0.00134
F8 0.00127 0.00340 -0.00074
F9 0.00052 0.00085 0.00044
F10 0.00176 -0.00040 -0.00425
F11 0.00280 -0.00086 -0.00382
F12 -0.00184 -0.00167 0.00027
F13 0.00069 0.00023 -0.00010
F14 -0.00079 -0.00039 -0.00083
F15 0.00100 0.00074 -0.00120
F16 -0.00177 0.00003 0.00006
F17 -0.00751 0.00565 0.02443
F18 0.00733 0.00159 0.00623
F19 0.00079 -0.00039 -0.00009
F20 -0.00035 0.00174 0.00168
F21 -0.00040 -0.00110 -0.00017
F22 -0.00007 -0.00079 0.00202
F23 0.00192 0.00697 0.02123
F24 -0.00022 0.00114 0.00005
F25 -0.00498 -0.00353 0.00515
F26 0.00026 -0.00060 -0.00254
F27 0.00005 0.00108 0.00167
F28 -0.00064 0.00281 -0.00004
F29 0.00111 0.00278 -0.00476
F30 -0.00050 -0.00089 -0.00259
F31 0.00014 0.00283 0.00135
F32 0.00166 0.00046 -0.00072
F33 -0.00046 0.00031 -0.00060
F34 -0.00019 0.00192 -0.00212
F35 -0.00077 0.00098 -0.00487
F36 0.00038 -0.00022 -0.00098
Na1 -0.00037 -0.00002 0.00135
Na2 0.00004 0.00033 0.00101
Na3 0.00523 0.00200 0.00610
Na4 -0.00025 -0.00232 -0.00081
Na5 -0.00116 -0.00284 0.00030
Na6 0.00242 0.00318 -0.00194
Na7 -0.00037 -0.00104 0.00308
Si1 -0.00651 0.00135 0.03788
Si2 0.00402 0.00132 0.00380
Si3 -0.00724 -0.00432 0.00000
Si4 -0.00003 0.00075 0.00419
Si5 -0.00107 -0.00278 -0.00126
Si6 -0.00481 -0.02407 0.00324
K1 -0.00081 -0.00055 0.00235
K2 0.00059 0.00061 -0.00336
K3 -0.00152 0.00111 -0.00168

Li8 moved by 0.00004 0.00700 -0.01327
Li1 -0.00034 0.00285 0.00207
Li2 -0.00003 0.00050 0.00386
Li3 -0.00030 0.00252 -0.00167
Li4 0.00524 -0.00479 -0.00193
Li5 0.00050 0.00143 0.00065
Li6 -0.00116 -0.00009 -0.00024
Li7 -0.00027 -0.00088 -0.00132
Li8 -0.00798 0.00777 0.07870
O1 -0.00119 -0.00097 0.00120
O2 -0.00677 -0.00414 0.00271
O3 0.00496 0.00229 0.00842
F1 -0.00228 -0.00272 0.00466
F2 0.00050 0.00136 0.00106
F3 -0.00099 0.00152 -0.00157
F4 -0.00047 -0.00421 -0.00004
F5 -0.00092 -0.00095 0.00100
F6 -0.00041 -0.00020 0.00074
F7 0.00020 0.00048 0.00119
F8 0.00200 -0.00192 0.00797
F9 -0.00132 -0.00098 -0.00331
F10 0.00063 0.00110 0.00040
F11 -0.00047 0.00056 0.00361
F12 -0.00040 0.00101 0.00117
F13 0.00077 0.00011 0.00098
F14 -0.00006 -0.00150 0.00141
F15 -0.00070 -0.00072 0.00024
F16 -0.00079 0.00091 0.00220
F17 0.00689 -0.00622 -0.02100
F18 -0.00554 0.00442 -0.00840
F19 0.00082 0.00094 0.00088
F20 -0.00048 -0.00252 -0.00139
F21 0.00102 0.00141 0.00092
F22 -0.00121 0.00067 -0.00173
F23 -0.00281 -0.00894 -0.02218
F24 -0.00039 -0.00034 0.00002
F25 0.00406 0.00411 -0.00690
F26 0.00000 0.00070 0.00105
F27 0.00010 -0.00140 0.00129
F28 0.00344 -0.00603 -0.00134
F29 -0.00016 -0.00246 0.00535
F30 -0.00012 0.00096 0.00167
F31 -0.00186 -0.00279 -0.00615
F32 -0.00248 0.00012 0.00071
F33 0.00060 -0.00277 0.00095
F34 0.00057 -0.00089 0.00265
F35 0.00043 -0.00198 0.00641
F36 -0.00036 0.00304 0.00106
Na1 0.00024 -0.00160 -0.00235
Na2 0.00001 -0.00111 -0.00097
Na3 -0.00699 -0.00306 -0.00410
Na4 0.00042 0.00018 0.00123
Na5 0.00049 0.00357 -0.00122
Na6 -0.00117 -0.00479 0.00184
Na7 0.00021 0.00141 -0.00360
Si1 0.00899 0.00394 -0.03935
Si2 -0.00466 -0.00191 -0.00900
Si3 0.00948 0.00111 0.00443
Si4 0.00222 -0.00353 -0.00438
Si5 -0.00105 0.00364 -0.00503
Si6 0.00320 0.02231 -0.00465
K1 -0.00042 0.00163 -0.00300
K2 -0.00298 0.00090 0.00108
K3 0.00150 -0.00303 0.00096

O1 moved by 0.01500 0.00001 0.00005
Li1 0.00458 0.00292 -0.00388
Li2 0.00012 0.00003 0.00110
Li3 -0.00036 0.00087 -0.00034
Li4 0.00334 0.00156 0.00453
Li5 -0.00004 -0.00012 0.00036
Li6 -0.00047 -0.00019 0.00045
Li7 -0.00246 -0.00154 0.00110
Li8 0.00145 0.00052 0.00060
O1 -0.49746 -0.22500 0.18049
O2 -0.00378 -0.00057 0.00103
O3 -0.00166 -0.00016 0.00121
F1 0.00377 0.00080 0.00175
F2 0.00615 0.00804 -0.00146
F3 -0.00060 0.00065 -0.00013
F4 -0.00073 -0.00228 -0.00079
F5 0.00454 0.00325 -0.00611
F6 0.00021 0.00048 0.00031
F7 0.02813 -0.02145 -0.03297
F8 0.00176 -0.00028 0.00297
F9 -0.00005 -0.00123 -0.00253
F10 0.05873 -0.00047 -0.03675
F11 0.00145 0.00086 0.00009
F12 -0.00086 -0.00226 0.00161
F13 0.03877 0.01544 0.03019
F14 0.06324 0.01694 0.00532
F15 -0.00020 -0.00003 0.00039
F16 -0.00147 0.00213 0.00152
F17 -0.00044 0.00052 0.00122
F18 0.00087 0.00159 -0.00122
F19 0.00149 0.00161 -0.00061
F20 -0.00047 -0.00141 0.00120
F21 0.00224 -0.00036 0.00104
F22 -0.00190 0.00053 -0.00184
F23 -0.00030 -0.00049 -0.00287
F24 0.00017 0.00061 -0.00077
F25 -0.00098 0.00011 -0.00096
F26 -0.00581 0.01941 -0.01923
F27 -0.01033 0.00054 -0.00895
F28 0.00120 -0.00162 -0.00053
F29 0.00075 -0.00243 0.00150
F30 -0.00135 0.00070 0.00007
F31 -0.00250 -0.00073 -0.00294
F32 -0.00223 -0.00028 0.00131
F33 0.00495 0.03059 -0.01186
F34 -0.00053 0.00193 0.00078
F35 -0.00119 0.00020 0.00063
F36 -0.00567 0.01921 0.00503
Na1 0.00057 -0.00376 0.00003
Na2 0.00529 0.00455 -0.00391
Na3 -0.00493 -0.00005 0.00264
Na4 -0.00023 -0.00055 0.00435
Na5 -0.00618 0.00392 -0.00261
Na6 0.00364 0.00164 -0.00030
Na7 0.00872 0.00234 -0.00207
Si1 0.00198 0.00187 -0.00291
Si2 0.00179 -0.00205 -0.00457
Si3 0.00263 -0.00066 0.00202
Si4 0.15823 0.08023 -0.02059
Si5 0.15090 0.04965 -0.08146
Si6 0.00118 0.00063 0.00091
K1 -0.00392 -0.00266 -0.00208
K2 -0.00119 -0.00117 0.00111
K3 -0.00264 -0.00298 -0.00170

O1 moved by -0.01500 -0.00001 -0.00005
Li1 -0.00476 -0.00057 0.00557
Li2 -0.00101 0.00109 -0.00137
Li3 -0.00125 0.00117 -0.00026
Li4 -0.00169 -0.00004 -0.00265
Li5 0.00170 0.00065 0.00020
Li6 -0.00144 0.00042 -0.00074
Li7 0.00245 0.00181 -0.00159
Li8 0.00054 0.00019 -0.00108
O1 0.49850 0.23056 -0.17423
O2 -0.00068 -0.00011 0.00216
O3 0.00259 -0.00136 0.00128
F1 0.00102 -0.00076 0.00087
F2 -0.00524 -0.00691 0.00189
F3 -0.00159 0.00118 -0.00021
F4 0.00044 -0.00169 0.00020
F5 -0.00551 -0.00296 0.00767
F6 -0.00165 -0.00156 -0.00107
F7 -0.02718 0.02251 0.03469
F8 0.00151 0.00178 0.00429
F9 -0.00076 0.00105 -0.00035
F10 -0.05816 0.00128 0.03419
F11 0.00089 -0.00112 -0.00030
F12 -0.00140 0.00159 -0.00016
F13 -0.03832 -0.01560 -0.03025
F14 -0.06195 -0.01821 -0.00447
F15 0.00049 0.00003 -0.00132
F16 -0.00109 -0.00118 0.00074
F17 0.00029 -0.00171 0.00115
F18 0.00153 0.00323 -0.00023
F19 0.00013 -0.00103 0.00141
F20 -0.00034 0.00063 -0.00094
F21 -0.00164 0.00064 -0.00027
F22 0.00060 -0.00062 0.00213
F23 -0.00053 -0.00115 0.00189
F24 -0.00079 0.00019 0.00084
F25 0.00017 0.00051 -0.00081
F26 0.00647 -0.01918 0.01759
F27 0.01031 -0.00097 0.01250
F28 0.00160 -0.00160 -0.00086
F29 0.00022 0.00275 -0.00089
F30 0.00073 -0.00061 -0.00098
F31 0.00079 0.00078 -0.00183
F32 0.00141 0.00083 -0.00134
F33 -0.00517 -0.03289 0.01212
F34 0.00091 -0.00091 -0.00024
F35 0.00072 -0.00083 0.00040
F36 0.00599 -0.01605 -0.00485
Na1 -0.00071 0.00210 -0.00104
Na2 -0.00484 -0.00561 0.00408
Na3 0.00326 -0.00095 -0.00069
Na4 0.00043 -0.00160 -0.00393
Na5 0.00550 -0.00322 0.00173
Na6 -0.00235 -0.00322 0.00024
Na7 -0.00890 -0.00193 0.00159
Si1 0.00062 0.00329 0.00086
Si2 -0.00244 0.00145 -0.00066
Si3 -0.00038 -0.00239 0.00226
Si4 -0.16835 -0.09501 0.02315
Si5 -0.14300 -0.04303 0.06518
Si6 -0.00281 -0.00255 -0.00235
K1 0.00271 0.00370 0.00142
K2 -0.00119 0.00268 -0.00336
K3 0.00260 0.00109 0.00099

O1 moved by -0.00222 0.01484 -0.00003
Li1 0.00133 0.00447 -0.00024
Li2 -0.00038 0.00009 0.00193
Li3 -0.00077 -0.00012 -0.00108
Li4 0.00151 0.00335 0.00533
Li5 0.00066 -0.00011 0.00082
Li6 -0.00053 -0.00066 0.00130
Li7 -0.00112 -0.00105 0.00094
Li8 0.00125 -0.00003 0.00006
O1 -0.14985 -0.27998 0.05901
O2 -0.00244 0.00001 0.00377
O3 -0.00002 0.00422 0.00159
F1 0.00254 0.00163 0.00073
F2 0.00606 0.00032 -0.00112
F3 -0.00090 0.00109 0.00025
F4 -0.00025 -0.00159 -0.00010
F5 0.00304 -0.00364 -0.00210
F6 -0.00039 0.00164 -0.00017
F7 -0.02192 0.00080 0.02141
F8 0.00150 0.00127 0.00537
F9 -0.00021 0.00056 0.00038
F10 -0.00497 -0.01210 0.00320
F11 0.00087 0.00297 0.00019
F12 -0.00179 0.00307 0.00057
F13 0.00809 -0.00863 0.00434
F14 0.01305 -0.00943 0.00230
F15 -0.00010 -0.00015 0.00094
F16 -0.00179 0.00404 0.00170
F17 -0.00039 0.00228 0.00147
F18 0.00106 0.00213 0.00002
F19 0.00164 0.00181 -0.00116
F20 -0.00096 -0.00102 -0.00085
F21 -0.00021 -0.00011 -0.00109
F22 -0.00132 0.00045 -0.00271
F23 0.00013 -0.00145 -0.00214
F24 -0.00020 0.00079 -0.00038
F25 -0.00061 0.00058 -0.00037
F26 0.01513 0.02298 -0.03380
F27 0.00294 -0.00746 -0.01708
F28 0.00140 -0.00155 0.00004
F29 -0.00138 0.00504 -0.00122
F30 -0.00149 0.00281 -0.00031
F31 -0.00090 -0.00041 -0.00001
F32 -0.00048 -0.00149 0.00161
F33 0.03169 0.04429 -0.02011
F34 0.00013 0.00478 0.00043
F35 -0.00107 0.00182 -0.00012
F36 0.01786 0.04731 0.01309
Na1 -0.00050 -0.00568 0.00106
Na2 0.00260 0.00478 0.00086
Na3 -0.00113 0.00073 0.00070
Na4 -0.00049 0.00084 -0.00047
Na5 0.00139 0.00168 0.00138
Na6 0.00270 -0.00376 -0.00333
Na7 -0.00038 0.00795 -0.00048
Si1 0.00250 -0.00844 0.00028
Si2 0.00154 -0.01158 -0.00305
Si3 0.00087 -0.00160 -0.00158
Si4 0.06078 0.11317 -0.01075
Si5 0.02098 0.07383 -0.02397
Si6 -0.00029 -0.00181 -0.00518
K1 -0.00269 -0.00173 -0.00202
K2 -0.00175 -0.00115 0.00193
K3 -0.00158 -0.00281 -0.00205

O1 moved by 0.00222 -0.01484 0.00003
Li1 -0.00144 -0.00211 0.00189
Li2 -0.00049 0.00104 -0.00222
Li3 -0.00085 0.00216 0.00047
Li4 0.00014 -0.00186 -0.00350
Li5 0.00101 0.00064 -0.00028
Li6 -0.00141 0.00089 -0.00160
Li7 0.00113 0.00129 -0.00143
Li8 0.00074 0.00073 -0.00052
O1 0.15386 0.28229 -0.06132
O2 -0.00203 -0.00068 -0.00056
O3 0.00097 -0.00576 0.00089
F1 0.00224 -0.00162 0.00188
F2 -0.00522 0.00091 0.00154
F3 -0.00129 0.00075 -0.00060
F4 -0.00005 -0.00240 -0.00049
F5 -0.00398 0.00385 0.00373
F6 -0.00103 -0.00271 -0.00058
F7 0.02257 0.00099 -0.01898
F8 0.00176 0.00021 0.00189
F9 -0.00060 -0.00072 -0.00324
F10 0.00752 0.01283 -0.00716
F11 0.00146 -0.00325 -0.00041
F12 -0.00044 -0.00371 0.00087
F13 -0.00642 0.00916 -0.00336
F14 -0.01414 0.00730 -0.00171
F15 0.00040 0.00015 -0.00187
F16 -0.00076 -0.00308 0.00056
F17 0.00024 -0.00350 0.00088
F18 0.00133 0.00269 -0.00148
F19 -0.00003 -0.00125 0.00198
F20 0.00014 0.00023 0.00114
F21 0.00084 0.00043 0.00185
F22 0.00003 -0.00056 0.00302
F23 -0.00098 -0.00018 0.00116
F24 -0.00041 0.00001 0.00047
F25 -0.00019 0.00004 -0.00141
F26 -0.01520 -0.02340 0.03327
F27 -0.00280 0.00691 0.02022
F28 0.00139 -0.00167 -0.00141
F29 0.00230 -0.00471 0.00182
F30 0.00089 -0.00272 -0.00060
F31 -0.00080 0.00046 -0.00476
F32 -0.00031 0.00206 -0.00159
F33 -0.03066 -0.04541 0.01990
F34 0.00027 -0.00374 0.00011
F35 0.00059 -0.00246 0.00114
F36 -0.01846 -0.04617 -0.01359
Na1 0.00038 0.00408 -0.00210
Na2 -0.00220 -0.00594 -0.00059
Na3 -0.00055 -0.00174 0.00132
Na4 0.00068 -0.00298 0.00084
Na5 -0.00202 -0.00089 -0.00229
Na6 -0.00149 0.00215 0.00331
Na7 -0.00008 -0.00675 0.00057
Si1 0.00014 0.01364 -0.00230
Si2 -0.00225 0.01094 -0.00218
Si3 0.00134 -0.00150 0.00582
Si4 -0.06434 -0.11833 0.01175
Si5 -0.02256 -0.07330 0.01747
Si6 -0.00130 -0.00009 0.00373
K1 0.00145 0.00284 0.00136
K2 -0.00065 0.00266 -0.00416
K3 0.00159 0.00087 0.00136

O1 moved by -0.00004 -0.00700 0.01327
Li1 -0.00493 -0.00326 -0.00243
Li2 -0.00070 0.00267 -0.00405
Li3 -0.00085 0.00087 -0.00062
Li4 0.00014 0.00036 -0.00767
Li5 0.00105 0.00058 -0.00162
Li6 -0.00151 0.00196 -0.00246
Li7 0.00153 0.00233 -0.00101
Li8 0.00094 0.00036 -0.00202
O1 0.26102 0.22477 -0.27651
O2 -0.00310 0.00214 0.00302
O3 0.00083 -0.00334 0.00002
F1 0.00180 -0.00150 0.00121
F2 -0.00498 -0.00213 -0.00298
F3 -0.00046 0.00131 0.00149
F4 -0.00012 -0.00124 0.00118
F5 -0.00705 -0.00073 0.00249
F6 -0.00113 -0.00202 -0.00113
F7 -0.01634 0.01587 0.00603
F8 0.00145 0.00176 0.00402
F9 -0.00046 0.00156 0.00005
F10 -0.03402 0.00746 0.00572
F11 0.00140 -0.00191 -0.00093
F12 -0.00080 -0.00108 -0.00084
F13 0.01421 0.01027 -0.00315
F14 -0.00782 0.00366 -0.01070
F15 0.00077 0.00152 -0.00050
F16 -0.00084 -0.00204 0.00010
F17 0.00009 -0.00209 0.00121
F18 0.00141 0.00395 0.00002
F19 -0.00039 -0.00224 0.00282
F20 0.00123 -0.00078 0.00287
F21 0.00083 -0.00103 0.00194
F22 0.00037 -0.00238 0.00519
F23 -0.00137 -0.00109 0.00319
F24 -0.00060 0.00000 0.00183
F25 -0.00064 0.00064 0.00101
F26 -0.01996 -0.04978 0.04283
F27 -0.00833 -0.00931 0.05541
F28 0.00141 -0.00087 0.00032
F29 0.00143 -0.00162 -0.00046
F30 0.00113 -0.00267 -0.00143
F31 -0.00033 0.00252 -0.00013
F32 0.00168 0.00506 0.00682
F33 -0.02305 -0.03856 0.00616
F34 0.00059 -0.00140 -0.00079
F35 0.00073 -0.00238 0.00075
F36 -0.00438 -0.01133 -0.01503
Na1 0.00024 0.00438 -0.00009
Na2 -0.00375 -0.00278 0.00601
Na3 0.00048 -0.00147 -0.00093
Na4 0.00225 -0.00350 -0.00387
Na5 -0.00161 0.00101 0.00030
Na6 -0.00085 -0.00226 0.00127
Na7 -0.00258 -0.00419 0.00595
Si1 0.00040 0.00884 0.00046
Si2 -0.00212 0.00590 0.00136
Si3 -0.00022 -0.00847 -0.00445
Si4 -0.06190 -0.07634 0.06417
Si5 -0.08350 -0.06565 0.11487
Si6 -0.00056 -0.00484 -0.00476
K1 0.00119 0.00138 0.00206
K2 -0.00050 0.00423 -0.00448
K3 0.00111 -0.00105 0.00083

O1 moved by 0.00004 0.00700 -0.01327
Li1 0.00492 0.00572 0.00407
Li2 -0.00015 -0.00156 0.00378
Li3 -0.00076 0.00118 0.00003
Li4 0.00153 0.00113 0.00950
Li5 0.00062 -0.00004 0.00217
Li6 -0.00044 -0.00173 0.00219
Li7 -0.00153 -0.00209 0.00055
Li8 0.00106 0.00033 0.00155
O1 -0.26909 -0.22687 0.28267
O2 -0.00137 -0.00281 0.00017
O3 0.00009 0.00183 0.00246
F1 0.00300 0.00154 0.00142
F2 0.00587 0.00338 0.00334
F3 -0.00171 0.00053 -0.00183
F4 -0.00019 -0.00277 -0.00179
F5 0.00622 0.00097 -0.00086
F6 -0.00029 0.00095 0.00038
F7 0.01686 -0.01442 -0.00327
F8 0.00181 -0.00029 0.00321
F9 -0.00034 -0.00173 -0.00291
F10 0.03615 -0.00654 -0.00979
F11 0.00093 0.00164 0.00072
F12 -0.00144 0.00044 0.00227
F13 -0.01248 -0.00990 0.00437
F14 0.00676 -0.00572 0.01140
F15 -0.00046 -0.00151 -0.00044
F16 -0.00172 0.00302 0.00216
F17 -0.00025 0.00091 0.00116
F18 0.00098 0.00086 -0.00148
F19 0.00199 0.00280 -0.00202
F20 -0.00209 -0.00003 -0.00258
F21 -0.00019 0.00134 -0.00120
F22 -0.00166 0.00229 -0.00490
F23 0.00051 -0.00053 -0.00418
F24 0.00000 0.00080 -0.00176
F25 -0.00016 -0.00002 -0.00277
F26 0.01954 0.04814 -0.04283
F27 0.00875 0.00932 -0.05463
F28 0.00138 -0.00235 -0.00170
F29 -0.00049 0.00191 0.00110
F30 -0.00174 0.00275 0.00049
F31 -0.00139 -0.00251 -0.00464
F32 -0.00246 -0.00445 -0.00673
F33 0.02373 0.03714 -0.00580
F34 -0.00020 0.00243 0.00133
F35 -0.00123 0.00177 0.00029
F36 0.00446 0.01448 0.01500
Na1 -0.00036 -0.00600 -0.00089
Na2 0.00410 0.00173 -0.00583
Na3 -0.00217 0.00045 0.00296
Na4 -0.00212 0.00142 0.00429
Na5 0.00095 -0.00021 -0.00126
Na6 0.00212 0.00065 -0.00134
Na7 0.00245 0.00458 -0.00650
Si1 0.00226 -0.00370 -0.00255
Si2 0.00145 -0.00655 -0.00657
Si3 0.00243 0.00534 0.00868
Si4 0.06036 0.07132 -0.06497
Si5 0.09169 0.07026 -0.12707
Si6 -0.00102 0.00298 0.00334
K1 -0.00244 -0.00029 -0.00273
K2 -0.00191 -0.00277 0.00225
K3 -0.00115 -0.00090 -0.00156

O2 moved by 0.01500 0.00001 0.00005
Li1 -0.00241 0.00406 0.00364
Li2 -0.00055 0.00201 0.00011
Li3 0.01632 0.00363 -0.00252
Li4 0.00462 0.00416 0.00046
Li5 -0.00351 0.00007 -0.00001
Li6 0.00067 0.00121 -0.00018
Li7 -0.00103 0.00028 -0.00045
Li8 0.00562 -0.00388 0.00262
O1 -0.00207 -0.00087 -0.00151
O2 -0.56877 0.20022 -0.01077
O3 -0.00155 -0.00102 0.00104
F1 0.00314 0.00027 0.00172
F2 0.00083 0.00102 0.00021
F3 0.00631 -0.00595 0.00408
F4 0.00928 -0.04490 -0.00381
F5 -0.00066 0.00018 0.00059
F6 -0.00031 0.00002 -0.00036
F7 -0.00102 0.00134 0.00112
F8 0.05055 -0.01037 0.03330
F9 0.02445 0.00163 0.03991
F10 0.00035 0.00191 -0.00090
F11 0.00160 -0.00035 0.00036
F12 -0.00166 -0.00072 0.00144
F13 0.00097 0.00023 -0.00017
F14 -0.00039 -0.00107 -0.00094
F15 0.08248 -0.00683 -0.02024
F16 -0.00143 0.00048 0.00144
F17 -0.00052 0.00076 -0.00066
F18 0.04601 0.02759 -0.01858
F19 0.00260 -0.00114 0.00095
F20 0.00109 -0.00145 -0.00051
F21 0.00135 -0.00077 0.00017
F22 -0.00171 -0.00283 0.00028
F23 -0.00189 0.00074 -0.00032
F24 -0.00120 0.00470 0.00024
F25 -0.00976 -0.00815 0.00689
F26 -0.00094 -0.00064 -0.00175
F27 -0.00126 -0.00123 -0.00052
F28 0.01275 -0.00618 -0.00383
F29 0.00029 -0.00058 0.00217
F30 -0.00170 0.00000 0.00057
F31 0.00702 -0.01112 -0.03015
F32 0.00398 -0.03542 -0.00898
F33 -0.00030 -0.00157 -0.00048
F34 -0.00165 0.00342 -0.00253
F35 -0.00124 -0.00050 0.00122
F36 0.00009 0.00105 -0.00106
Na1 -0.00017 0.00104 -0.00206
Na2 -0.00003 0.00071 0.00101
Na3 -0.00649 -0.00236 -0.00017
Na4 0.00594 -0.00445 -0.00084
Na5 -0.00093 0.00027 -0.00051
Na6 0.00492 -0.00205 -0.00001
Na7 0.00818 -0.00184 -0.00095
Si1 0.00248 0.00271 -0.00214
Si2 0.00209 -0.00221 -0.00276
Si3 0.15083 -0.06347 0.03538
Si4 0.00303 -0.00182 0.00113
Si5 0.00142 0.00065 0.00016
Si6 0.16429 -0.04150 -0.01938
K1 -0.00578 -0.00072 0.00132
K2 -0.00127 0.00237 -0.00200
K3 -0.00343 -0.00073 -0.00154

O2 moved by -0.01500 -0.00001 -0.00005
Li1 0.00230 -0.00169 -0.00197
Li2 -0.00033 -0.00091 -0.00038
Li3 -0.01790 -0.00115 0.00178
Li4 -0.00298 -0.00270 0.00138
Li5 0.00520 0.00042 0.00056
Li6 -0.00260 -0.00098 -0.00010
Li7 0.00103 -0.00003 -0.00003
Li8 -0.00373 0.00461 -0.00312
O1 0.00103 0.00001 0.00090
O2 0.57312 -0.20009 0.00410
O3 0.00251 -0.00051 0.00146
F1 0.00165 -0.00025 0.00090
F2 0.00006 0.00019 0.00021
F3 -0.00856 0.00774 -0.00440
F4 -0.00925 0.04143 0.00328
F5 -0.00026 0.00008 0.00103
F6 -0.00114 -0.00110 -0.00040
F7 0.00154 0.00027 0.00141
F8 -0.04870 0.01223 -0.02719
F9 -0.02503 -0.00177 -0.04200
F10 0.00206 -0.00123 -0.00296
F11 0.00074 0.00008 -0.00059
F12 -0.00059 0.00006 0.00000
F13 0.00050 0.00011 0.00106
F14 -0.00047 -0.00084 0.00152
F15 -0.07930 0.00666 0.01851
F16 -0.00113 0.00047 0.00083
F17 0.00039 -0.00197 0.00305
F18 -0.04497 -0.02365 0.01776
F19 -0.00099 0.00173 -0.00015
F20 -0.00192 0.00068 0.00079
F21 -0.00073 0.00107 0.00058
F22 0.00041 0.00276 0.00001
F23 0.00108 -0.00239 -0.00067
F24 0.00056 -0.00391 -0.00017
F25 0.00883 0.00920 -0.00908
F26 0.00121 0.00074 0.00029
F27 0.00141 0.00090 0.00348
F28 -0.01000 0.00304 0.00250
F29 0.00067 0.00089 -0.00157
F30 0.00109 0.00007 -0.00148
F31 -0.00857 0.01128 0.02564
F32 -0.00514 0.03591 0.00902
F33 0.00043 -0.00089 0.00084
F34 0.00199 -0.00248 0.00317
F35 0.00077 -0.00012 -0.00020
F36 -0.00007 0.00177 0.00114
Na1 0.00003 -0.00269 0.00106
Na2 0.00008 -0.00150 -0.00099
Na3 0.00482 0.00142 0.00219
Na4 -0.00575 0.00236 0.00130
Na5 0.00027 0.00048 -0.00042
Na6 -0.00368 0.00048 -0.00001
Na7 -0.00841 0.00220 0.00038
Si1 0.00010 0.00247 0.00010
Si2 -0.00275 0.00166 -0.00251
Si3 -0.13708 0.05083 -0.02554
Si4 -0.00089 -0.00093 -0.00135
Si5 -0.00352 0.00024 -0.00645
Si6 -0.18640 0.04756 0.02278
K1 0.00459 0.00179 -0.00192
K2 -0.00110 -0.00089 -0.00024
K3 0.00342 -0.00118 0.00081

O2 moved by -0.00222 0.01484 -0.00003
Li1 0.00220 -0.00042 -0.00271
Li2 0.00006 -0.00360 -0.00050
Li3 -0.00246 0.02321 -0.00385
Li4 -0.00197 -0.00720 0.00061
Li5 0.00164 -0.00030 -0.00002
Li6 -0.00184 -0.00484 0.00046
Li7 0.00027 -0.00190 0.00025
Li8 -0.00395 -0.00185 0.00211
O1 -0.00053 -0.00006 0.00279
O2 0.27768 -0.31957 0.04296
O3 -0.00025 -0.00076 -0.00186
F1 0.00236 0.00038 0.00044
F2 0.00071 0.00134 0.00047
F3 -0.00714 0.00148 -0.00329
F4 -0.04169 0.06553 0.00284
F5 -0.00040 0.00070 0.00192
F6 -0.00027 0.00004 -0.00157
F7 0.00055 0.00108 0.00274
F8 -0.02143 -0.00662 -0.00985
F9 -0.00184 -0.01265 -0.00632
F10 0.00159 0.00079 -0.00041
F11 0.00130 -0.00020 -0.00148
F12 -0.00080 0.00033 -0.00055
F13 0.00088 0.00027 0.00214
F14 -0.00041 -0.00110 0.00213
F15 -0.02079 -0.01144 0.00473
F16 -0.00070 0.00051 -0.00116
F17 0.00053 -0.00064 -0.00071
F18 0.01826 -0.00349 -0.00480
F19 -0.00063 0.00333 -0.00050
F20 -0.00124 0.00134 0.00146
F21 -0.00044 0.00336 0.00065
F22 -0.00067 0.00567 0.00013
F23 0.00128 0.00243 -0.00056
F24 0.00402 0.00426 0.00071
F25 -0.00646 0.02736 -0.03355
F26 0.00098 0.00186 0.00109
F27 0.00088 0.00087 0.00438
F28 -0.00545 -0.00405 0.00136
F29 0.00056 0.00023 -0.00111
F30 0.00057 0.00166 -0.00318
F31 -0.01289 -0.00150 0.02049
F32 -0.02981 0.04946 0.01592
F33 0.00009 -0.00133 0.00075
F34 0.00250 0.00206 -0.00509
F35 0.00088 0.00060 -0.00168
F36 -0.00014 0.00195 0.00118
Na1 0.00065 -0.00315 0.00199
Na2 0.00051 -0.00251 -0.00171
Na3 0.00057 -0.00099 -0.00014
Na4 -0.00404 -0.00330 -0.00707
Na5 -0.00023 -0.00008 -0.00109
Na6 -0.00120 0.00244 0.00146
Na7 -0.00291 0.00675 -0.00214
Si1 0.00069 0.00233 0.00459
Si2 -0.00165 -0.00289 0.00522
Si3 -0.07297 0.10158 -0.02552
Si4 -0.00017 -0.00366 -0.00477
Si5 -0.00159 0.00007 -0.00932
Si6 -0.07484 0.08508 0.00728
K1 0.00086 0.00218 -0.00018
K2 -0.00034 -0.00233 0.00049
K3 0.00104 -0.00002 0.00086

O2 moved by 0.00222 -0.01484 0.00003
Li1 -0.00230 0.00284 0.00439
Li2 -0.00092 0.00471 0.00022
Li3 0.00175 -0.01959 0.00248
Li4 0.00368 0.00876 0.00124
Li5 0.00003 0.00086 0.00057
Li6 -0.00011 0.00507 -0.00074
Li7 -0.00028 0.00215 -0.00072
Li8 0.00603 0.00250 -0.00257
O1 -0.00052 -0.00081 -0.00343
O2 -0.28693 0.32081 -0.04331
O3 0.00118 -0.00077 0.00435
F1 0.00243 -0.00035 0.00219
F2 0.00017 -0.00013 -0.00006
F3 0.00504 0.00038 0.00299
F4 0.03990 -0.06699 -0.00338
F5 -0.00052 -0.00044 -0.00030
F6 -0.00116 -0.00112 0.00081
F7 -0.00003 0.00050 -0.00022
F8 0.02478 0.00778 0.01712
F9 0.00071 0.01255 0.00313
F10 0.00079 -0.00009 -0.00345
F11 0.00103 -0.00008 0.00127
F12 -0.00143 -0.00098 0.00198
F13 0.00058 0.00006 -0.00128
F14 -0.00043 -0.00080 -0.00156
F15 0.02104 0.01179 -0.00568
F16 -0.00185 0.00044 0.00342
F17 -0.00070 -0.00054 0.00306
F18 -0.01552 0.00867 0.00320
F19 0.00223 -0.00276 0.00129
F20 0.00040 -0.00214 -0.00118
F21 0.00108 -0.00306 0.00009
F22 -0.00063 -0.00577 0.00017
F23 -0.00215 -0.00404 -0.00042
F24 -0.00460 -0.00345 -0.00063
F25 0.00580 -0.02742 0.03283
F26 -0.00074 -0.00177 -0.00259
F27 -0.00073 -0.00121 -0.00142
F28 0.00825 0.00076 -0.00274
F29 0.00039 0.00007 0.00175
F30 -0.00117 -0.00158 0.00224
F31 0.01117 0.00129 -0.02522
F32 0.03012 -0.05068 -0.01665
F33 0.00005 -0.00112 -0.00039
F34 -0.00210 -0.00107 0.00565
F35 -0.00138 -0.00123 0.00273
F36 0.00016 0.00086 -0.00113
Na1 -0.00077 0.00153 -0.00297
Na2 -0.00047 0.00175 0.00177
Na3 -0.00229 -0.00007 0.00212
Na4 0.00419 0.00122 0.00745
Na5 -0.00044 0.00084 0.00016
Na6 0.00247 -0.00405 -0.00148
Na7 0.00278 -0.00642 0.00154
Si1 0.00196 0.00285 -0.00667
Si2 0.00097 0.00231 -0.01044
Si3 0.08391 -0.10894 0.03321
Si4 0.00237 0.00091 0.00462
Si5 -0.00054 0.00083 0.00305
Si6 0.06844 -0.08640 -0.00772
K1 -0.00210 -0.00110 -0.00050
K2 -0.00207 0.00383 -0.00276
K3 -0.00107 -0.00191 -0.00155

O2 moved by -0.00004 -0.00700 0.01327
Li1 0.00089 -0.00134 0.00199
Li2 -0.00070 0.00261 0.00060
Li3 -0.00155 -0.01134 0.01226
Li4 0.00120 0.00333 0.00306
Li5 0.00074 0.00033 0.00186
Li6 -0.00061 0.00265 0.00033
Li7 0.00008 0.00145 -0.00037
Li8 0.00550 0.00435 -0.00124
O1 -0.00091 0.00127 0.00071
O2 -0.10378 0.17437 -0.19074
O3 0.00205 -0.00233 0.00591
F1 0.00243 -0.00076 0.00280
F2 0.00029 0.00072 0.00093
F3 0.00308 -0.00041 -0.00273
F4 0.01851 -0.03384 -0.01370
F5 -0.00052 0.00056 0.00128
F6 -0.00177 -0.00252 0.00060
F7 -0.00014 0.00274 0.00282
F8 0.03796 -0.00169 0.01415
F9 0.02899 0.00602 0.02063
F10 0.00103 0.00205 -0.00128
F11 0.00098 -0.00091 0.00189
F12 -0.00142 -0.00184 0.00294
F13 0.00085 0.00081 0.00156
F14 -0.00019 0.00002 0.00090
F15 -0.01325 0.00750 -0.00861
F16 -0.00221 -0.00047 0.00464
F17 -0.00059 -0.00249 0.00433
F18 -0.02264 -0.00104 -0.00401
F19 0.00138 -0.00144 0.00017
F20 -0.00028 -0.00051 -0.00082
F21 0.00033 -0.00119 -0.00007
F22 -0.00042 -0.00275 -0.00070
F23 -0.00128 -0.00310 -0.00176
F24 -0.00260 -0.00174 -0.00271
F25 0.00960 -0.03983 0.02903
F26 -0.00004 -0.00015 -0.00094
F27 0.00015 0.00083 0.00191
F28 0.00275 0.00040 -0.00610
F29 0.00087 -0.00124 0.00339
F30 -0.00039 -0.00224 0.00106
F31 -0.02003 0.01822 0.01532
F32 0.00443 -0.00289 -0.01205
F33 -0.00032 -0.00006 0.00178
F34 -0.00353 -0.00869 0.01085
F35 -0.00137 -0.00161 0.00330
F36 -0.00022 0.00200 0.00143
Na1 -0.00061 0.00115 -0.00206
Na2 -0.00003 0.00007 -0.00023
Na3 -0.00106 -0.00074 0.00340
Na4 0.00063 -0.00529 0.00316
Na5 -0.00042 0.00008 -0.00124
Na6 0.00165 -0.00110 -0.00591
Na7 0.00046 -0.00547 -0.00276
Si1 0.00136 0.00630 -0.01019
Si2 0.00066 0.00964 -0.01351
Si3 0.05855 -0.07132 0.08149
Si4 0.00164 -0.00403 -0.00257
Si5 -0.00020 -0.00356 -0.00615
Si6 -0.00213 -0.03251 0.05800
K1 -0.00076 0.00024 -0.00239
K2 -0.00216 0.00329 -0.00259
K3 -0.00094 -0.00055 -0.00310

O2 moved by 0.00004 0.00700 -0.01327
Li1 -0.00100 0.00375 -0.00028
Li2 -0.00018 -0.00148 -0.00087
Li3 0.00072 0.01484 -0.01337
Li4 0.00046 -0.00182 -0.00119
Li5 0.00092 0.00021 -0.00131
Li6 -0.00132 -0.00241 -0.00062
Li7 -0.00008 -0.00121 -0.00011
Li8 -0.00343 -0.00367 0.00080
O1 -0.00013 -0.00216 -0.00134
O2 0.09191 -0.17307 0.19380
O3 -0.00113 0.00081 -0.00343
F1 0.00236 0.00079 -0.00017
F2 0.00061 0.00050 -0.00051
F3 -0.00521 0.00224 0.00237
F4 -0.01887 0.03004 0.01345
F5 -0.00040 -0.00031 0.00033
F6 0.00036 0.00147 -0.00135
F7 0.00065 -0.00113 -0.00030
F8 -0.03528 0.00311 -0.00702
F9 -0.02913 -0.00593 -0.02305
F10 0.00136 -0.00137 -0.00258
F11 0.00136 0.00063 -0.00211
F12 -0.00082 0.00119 -0.00149
F13 0.00061 -0.00047 -0.00068
F14 -0.00067 -0.00193 -0.00032
F15 0.01352 -0.00743 0.00768
F16 -0.00034 0.00143 -0.00239
F17 0.00042 0.00131 -0.00197
F18 0.02496 0.00597 0.00237
F19 0.00024 0.00200 0.00064
F20 -0.00054 -0.00029 0.00109
F21 0.00030 0.00149 0.00083
F22 -0.00088 0.00264 0.00098
F23 0.00042 0.00147 0.00076
F24 0.00197 0.00253 0.00281
F25 -0.01008 0.03896 -0.02970
F26 0.00030 0.00024 -0.00052
F27 0.00000 -0.00118 0.00104
F28 0.00011 -0.00365 0.00470
F29 0.00006 0.00155 -0.00277
F30 -0.00023 0.00235 -0.00196
F31 0.01808 -0.01789 -0.02002
F32 -0.00534 0.00361 0.01200
F33 0.00047 -0.00243 -0.00143
F34 0.00402 0.00991 -0.01051
F35 0.00086 0.00097 -0.00225
F36 0.00024 0.00082 -0.00136
Na1 0.00049 -0.00277 0.00104
Na2 0.00008 -0.00085 0.00025
Na3 -0.00064 -0.00029 -0.00141
Na4 -0.00042 0.00319 -0.00269
Na5 -0.00024 0.00068 0.00032
Na6 -0.00036 -0.00052 0.00585
Na7 -0.00065 0.00573 0.00185
Si1 0.00130 -0.00112 0.00813
Si2 -0.00133 -0.01035 0.00829
Si3 -0.05105 0.06553 -0.07695
Si4 0.00054 0.00129 0.00237
Si5 -0.00192 0.00448 -0.00012
Si6 0.00178 0.03035 -0.06010
K1 -0.00049 0.00085 0.00172
K2 -0.00025 -0.00178 0.00035
K3 0.00090 -0.00137 0.00240

O3 moved by 0.01500 0.00001 0.00005
Li1 0.00028 0.00124 0.00056
Li2 0.00013 -0.00024 -0.00135
Li3 -0.00015 0.00199 -0.00494
Li4 0.00184 0.00042 0.00045
Li5 -0.00044 0.00017 -0.00051
Li6 -0.00119 -0.00135 -0.00347
Li7 -0.00319 -0.00113 -0.00158
Li8 0.00349 -0.00015 -0.00564
O1 -0.00265 -0.00126 -0.00033
O2 -0.00428 -0.00137 0.00286
O3 -0.57157 -0.14701 -0.24978
F1 0.00922 0.00562 0.00625
F2 0.00310 0.00111 -0.00041
F3 -0.00036 0.00048 0.00010
F4 -0.00154 -0.00310 0.00042
F5 0.00076 0.00082 0.00039
F6 0.00896 0.00072 0.00586
F7 -0.00095 0.00333 0.00074
F8 0.00085 0.00055 0.00208
F9 -0.00035 -0.00046 -0.00207
F10 0.00087 0.00140 -0.00207
F11 0.07888 0.00806 -0.00716
F12 0.03119 0.03882 0.00534
F13 0.00111 0.00027 0.00028
F14 0.00001 -0.00039 0.00036
F15 0.00056 -0.00102 0.00035
F16 0.06414 -0.01282 -0.00828
F17 0.02450 -0.00929 0.04338
F18 0.00055 0.00073 0.00099
F19 0.00219 0.00021 0.00018
F20 -0.00023 0.00057 0.00101
F21 0.00142 0.00196 0.00199
F22 -0.00207 0.00065 0.00122
F23 -0.00067 -0.00020 0.00132
F24 0.00059 0.00042 0.00215
F25 -0.00233 -0.00062 -0.00073
F26 -0.00080 0.00021 -0.00157
F27 -0.00088 0.00004 0.00092
F28 0.00170 -0.00223 -0.00064
F29 0.00681 0.02861 -0.00187
F30 -0.00276 0.01096 0.02444
F31 -0.00167 -0.00086 -0.00161
F32 -0.00065 0.00012 0.00031
F33 -0.00041 -0.00375 -0.00067
F34 0.01181 -0.01959 0.02888
F35 -0.00896 0.00787 0.01066
F36 0.00059 -0.00468 -0.00146
Na1 0.00458 0.00382 0.00596
Na2 0.00178 -0.00438 -0.00108
Na3 -0.00180 -0.00111 0.00021
Na4 0.00042 -0.00116 -0.00008
Na5 -0.00161 -0.00275 -0.00160
Na6 0.01010 0.00073 0.00312
Na7 0.00358 0.00136 0.00132
Si1 0.13798 0.06400 0.05315
Si2 0.21027 0.02678 0.08781
Si3 0.00179 0.00056 0.00115
Si4 0.00038 0.00000 0.00277
Si5 0.00030 0.00012 -0.00245
Si6 0.00271 0.00246 -0.00122
K1 -0.00794 0.00036 0.00079
K2 -0.00158 0.00277 0.00178
K3 -0.00845 0.00068 0.00096

O3 moved by -0.01500 -0.00001 -0.00005
Li1 -0.00038 0.00115 0.00112
Li2 -0.00101 0.00134 0.00105
Li3 -0.00145 0.00005 0.00434
Li4 -0.00018 0.00109 0.00140
Li5 0.00211 0.00036 0.00104
Li6 -0.00073 0.00158 0.00320
Li7 0.00318 0.00135 0.00107
Li8 -0.00153 0.00089 0.00512
O1 0.00159 0.00037 -0.00029
O2 -0.00021 0.00070 0.00034
O3 0.56364 0.15029 0.24715
F1 -0.00436 -0.00564 -0.00367
F2 -0.00218 0.00012 0.00082
F3 -0.00183 0.00136 -0.00045
F4 0.00124 -0.00088 -0.00101
F5 -0.00168 -0.00056 0.00123
F6 -0.01038 -0.00176 -0.00652
F7 0.00146 -0.00171 0.00178
F8 0.00242 0.00094 0.00517
F9 -0.00047 0.00028 -0.00080
F10 0.00152 -0.00071 -0.00178
F11 -0.07932 -0.00863 0.00731
F12 -0.03280 -0.03832 -0.00383
F13 0.00037 0.00006 0.00060
F14 -0.00086 -0.00152 0.00022
F15 -0.00026 0.00103 -0.00128
F16 -0.06449 0.01324 0.01013
F17 -0.02484 0.00830 -0.04191
F18 0.00184 0.00409 -0.00245
F19 -0.00056 0.00037 0.00064
F20 -0.00059 -0.00134 -0.00073
F21 -0.00080 -0.00165 -0.00122
F22 0.00075 -0.00075 -0.00092
F23 -0.00016 -0.00144 -0.00228
F24 -0.00121 0.00039 -0.00206
F25 0.00150 0.00122 -0.00100
F26 0.00107 -0.00012 0.00010
F27 0.00101 -0.00037 0.00203
F28 0.00110 -0.00099 -0.00074
F29 -0.00563 -0.02839 0.00246
F30 0.00180 -0.01094 -0.02542
F31 -0.00004 0.00089 -0.00316
F32 -0.00015 0.00046 -0.00028
F33 0.00053 0.00127 0.00102
F34 -0.01155 0.02038 -0.02800
F35 0.00867 -0.00810 -0.00910
F36 -0.00051 0.00744 0.00152
Na1 -0.00493 -0.00536 -0.00680
Na2 -0.00170 0.00360 0.00110
Na3 0.00011 0.00011 0.00180
Na4 -0.00025 -0.00097 0.00049
Na5 0.00092 0.00349 0.00068
Na6 -0.00880 -0.00230 -0.00316
Na7 -0.00372 -0.00100 -0.00182
Si1 -0.14527 -0.06760 -0.06288
Si2 -0.19190 -0.02406 -0.08042
Si3 0.00048 -0.00363 0.00306
Si4 0.00174 -0.00271 -0.00294
Si5 -0.00239 0.00078 -0.00382
Si6 -0.00431 -0.00436 -0.00022
K1 0.00669 0.00078 -0.00148
K2 -0.00076 -0.00125 -0.00399
K3 0.00840 -0.00266 -0.00162

O3 moved by -0.00222 0.01484 -0.00003
Li1 0.00018 -0.00028 0.00135
Li2 -0.00039 -0.00038 -0.00230
Li3 -0.00116 0.00341 0.00200
Li4 0.00114 0.00013 -0.00047
Li5 0.00069 0.00044 -0.00023
Li6 -0.00147 -0.00065 -0.00321
Li7 -0.00074 0.00034 -0.00170
Li8 0.00011 0.00354 -0.00123
O1 0.00039 0.00477 -0.00051
O2 -0.00218 -0.00021 -0.00037
O3 -0.05950 -0.20417 -0.04752
F1 0.00612 -0.00216 0.00344
F2 0.00008 0.00202 0.00109
F3 -0.00104 0.00064 -0.00041
F4 -0.00036 -0.00292 -0.00062
F5 -0.00022 0.00200 0.00099
F6 0.00089 -0.00558 0.00021
F7 -0.00013 0.00480 0.00105
F8 0.00153 0.00051 0.00107
F9 -0.00042 -0.00057 -0.00336
F10 0.00054 0.00304 -0.00156
F11 -0.00206 -0.01248 0.00025
F12 0.03356 0.02140 0.00479
F13 -0.00049 0.00305 -0.00053
F14 -0.00032 0.00122 0.00015
F15 0.00035 0.00063 -0.00190
F16 -0.01899 -0.00887 0.00260
F17 -0.00983 -0.00916 -0.01180
F18 0.00128 0.00253 -0.00167
F19 0.00042 0.00003 0.00181
F20 -0.00024 0.00097 0.00107
F21 0.00097 0.00132 0.00196
F22 -0.00125 0.00069 0.00226
F23 -0.00020 -0.00090 0.00134
F24 0.00021 -0.00037 0.00082
F25 -0.00056 -0.00089 -0.00155
F26 -0.00038 0.00221 0.00065
F27 -0.00020 0.00173 0.00145
F28 0.00126 -0.00168 -0.00144
F29 0.02461 0.03244 -0.00115
F30 0.00969 0.00279 0.02664
F31 -0.00123 0.00039 -0.00449
F32 -0.00036 0.00094 0.00000
F33 -0.00122 0.00262 0.00056
F34 -0.01870 0.00612 -0.02601
F35 0.00740 0.01211 0.02979
F36 -0.00632 0.01338 0.00129
Na1 0.00328 0.00277 -0.00349
Na2 -0.00036 -0.00477 -0.00179
Na3 -0.00108 -0.00120 0.00079
Na4 0.00001 -0.00194 0.00059
Na5 -0.00180 -0.00319 -0.00193
Na6 0.00116 0.00389 0.00225
Na7 0.00082 -0.00372 0.00269
Si1 0.03907 0.09231 0.02687
Si2 -0.00653 0.05834 -0.00233
Si3 0.00110 -0.00164 0.00502
Si4 0.00457 -0.01383 -0.00348
Si5 -0.00042 -0.00999 -0.00310
Si6 -0.00042 0.00023 0.00437
K1 -0.00103 0.00072 0.00102
K2 0.00042 0.00070 -0.00341
K3 -0.00032 0.00042 0.00124

O3 moved by 0.00222 -0.01484 0.00003
Li1 -0.00028 0.00267 0.00034
Li2 -0.00049 0.00151 0.00204
Li3 -0.00046 -0.00137 -0.00257
Li4 0.00052 0.00138 0.00232
Li5 0.00098 0.00009 0.00079
Li6 -0.00046 0.00089 0.00295
Li7 0.00075 -0.00007 0.00122
Li8 0.00189 -0.00286 0.00075
O1 -0.00142 -0.00563 -0.00011
O2 -0.00229 -0.00045 0.00356
O3 0.06481 0.20261 0.05270
F1 -0.00136 0.00221 -0.00083
F2 0.00078 -0.00082 -0.00066
F3 -0.00114 0.00120 0.00008
F4 0.00006 -0.00106 0.00001
F5 -0.00070 -0.00174 0.00062
F6 -0.00234 0.00448 -0.00100
F7 0.00065 -0.00319 0.00148
F8 0.00173 0.00098 0.00619
F9 -0.00039 0.00039 0.00049
F10 0.00185 -0.00237 -0.00229
F11 0.00459 0.01228 -0.00040
F12 -0.03509 -0.02166 -0.00332
F13 0.00193 -0.00271 0.00140
F14 -0.00052 -0.00312 0.00044
F15 -0.00004 -0.00062 0.00096
F16 0.01628 0.01000 -0.00034
F17 0.00971 0.00794 0.01415
F18 0.00111 0.00228 0.00022
F19 0.00118 0.00054 -0.00102
F20 -0.00059 -0.00176 -0.00080
F21 -0.00035 -0.00103 -0.00121
F22 -0.00004 -0.00078 -0.00198
F23 -0.00065 -0.00072 -0.00233
F24 -0.00083 0.00117 -0.00075
F25 -0.00024 0.00151 -0.00021
F26 0.00065 -0.00212 -0.00210
F27 0.00035 -0.00206 0.00151
F28 0.00153 -0.00154 0.00006
F29 -0.02442 -0.03314 0.00190
F30 -0.01027 -0.00282 -0.02733
F31 -0.00048 -0.00035 -0.00030
F32 -0.00043 -0.00035 0.00004
F33 0.00138 -0.00508 -0.00020
F34 0.01933 -0.00506 0.02692
F35 -0.00799 -0.01293 -0.02941
F36 0.00619 -0.01029 -0.00122
Na1 -0.00353 -0.00430 0.00261
Na2 0.00039 0.00399 0.00180
Na3 -0.00060 0.00019 0.00120
Na4 0.00016 -0.00019 -0.00016
Na5 0.00115 0.00395 0.00103
Na6 0.00019 -0.00495 -0.00278
Na7 -0.00101 0.00408 -0.00324
Si1 -0.03937 -0.08741 -0.03062
Si2 0.00441 -0.05888 -0.00366
Si3 0.00112 -0.00147 -0.00079
Si4 -0.00236 0.01106 0.00323
Si5 -0.00172 0.01087 -0.00319
Si6 -0.00118 -0.00213 -0.00578
K1 -0.00018 0.00033 -0.00167
K2 -0.00283 0.00077 0.00116
K3 0.00031 -0.00231 -0.00196

O3 moved by -0.00004 -0.00700 0.01327
Li1 -0.00018 0.00189 0.00022
Li2 -0.00030 -0.00092 -0.00186
Li3 -0.00132 0.00188 -0.00664
Li4 0.00139 0.00001 -0.00025
Li5 0.00026 0.00030 -0.00104
Li6 -0.00161 -0.00208 -0.00374
Li7 -0.00085 -0.00150 0.00004
Li8 0.00118 -0.00072 -0.00636
O1 -0.00082 -0.00252 -0.00127
O2 -0.00231 -0.00311 0.00562
O3 -0.14939 0.02693 -0.21038
F1 0.00483 0.00372 -0.00173
F2 0.00108 0.00068 -0.00119
F3 -0.00116 0.00032 0.00142
F4 -0.00107 -0.00354 0.00227
F5 -0.00026 -0.00015 0.00032
F6 0.00358 0.00254 -0.00195
F7 0.00028 -0.00109 0.00059
F8 0.00133 -0.00046 0.00643
F9 -0.00068 -0.00102 0.00064
F10 0.00136 -0.00059 -0.00225
F11 -0.00336 0.00460 -0.01300
F12 -0.01249 -0.00644 -0.01145
F13 0.00113 -0.00096 0.00005
F14 -0.00068 -0.00183 -0.00036
F15 0.00003 -0.00191 0.00211
F16 -0.00418 0.00632 -0.00965
F17 0.03577 -0.00301 0.03486
F18 0.00079 -0.00001 0.00215
F19 0.00060 0.00127 0.00154
F20 -0.00009 0.00029 0.00093
F21 0.00130 0.00203 0.00096
F22 -0.00150 0.00143 0.00198
F23 -0.00030 0.00016 0.00162
F24 0.00064 0.00055 0.00238
F25 -0.00272 -0.00143 0.00389
F26 -0.00055 0.00065 -0.00205
F27 -0.00015 -0.00056 0.00105
F28 0.00141 -0.00233 0.00082
F29 -0.01295 -0.01857 -0.00803
F30 0.01281 0.02216 0.02520
F31 -0.00063 -0.00163 0.00074
F32 -0.00057 -0.00017 0.00166
F33 0.00050 -0.00299 -0.00166
F34 0.03325 -0.02310 0.03374
F35 0.00371 0.02179 0.01355
F36 0.00290 -0.00453 -0.00328
Na1 0.00350 -0.00507 0.00236
Na2 -0.00003 -0.00126 0.00194
Na3 -0.00120 -0.00049 -0.00025
Na4 0.00026 -0.00020 -0.00118
Na5 -0.00044 0.00020 0.00117
Na6 0.00190 -0.00058 0.00387
Na7 0.00044 0.00494 -0.00123
Si1 0.02217 -0.00884 0.06349
Si2 0.06479 -0.01701 0.08312
Si3 0.00281 0.00369 -0.00660
Si4 -0.00032 0.00299 0.00473
Si5 -0.00126 0.00458 -0.00062
Si6 0.00050 0.00420 -0.00944
K1 -0.00180 0.00148 0.00061
K2 0.00033 -0.00110 -0.00138
K3 -0.00171 0.00016 0.00069

O3 moved by 0.00004 0.00700 -0.01327
Li1 0.00008 0.00048 0.00145
Li2 -0.00057 0.00204 0.00159
Li3 -0.00030 0.00015 0.00600
Li4 0.00028 0.00151 0.00210
Li5 0.00141 0.00023 0.00159
Li6 -0.00032 0.00230 0.00344
Li7 0.00084 0.00175 -0.00051
Li8 0.00082 0.00145 0.00589
O1 -0.00022 0.00165 0.00065
O2 -0.00217 0.00244 -0.00243
O3 0.14692 -0.03037 0.21218
F1 -0.00002 -0.00369 0.00440
F2 -0.00020 0.00052 0.00160
F3 -0.00101 0.00150 -0.00175
F4 0.00076 -0.00045 -0.00287
F5 -0.00065 0.00042 0.00130
F6 -0.00497 -0.00359 0.00117
F7 0.00024 0.00270 0.00195
F8 0.00192 0.00194 0.00081
F9 -0.00012 0.00085 -0.00351
F10 0.00103 0.00128 -0.00161
F11 0.00608 -0.00483 0.01278
F12 0.01019 0.00572 0.01290
F13 0.00033 0.00130 0.00083
F14 -0.00016 -0.00007 0.00095
F15 0.00028 0.00191 -0.00305
F16 0.00131 -0.00534 0.01190
F17 -0.03695 0.00192 -0.03340
F18 0.00160 0.00482 -0.00361
F19 0.00101 -0.00069 -0.00075
F20 -0.00074 -0.00107 -0.00064
F21 -0.00067 -0.00172 -0.00021
F22 0.00020 -0.00152 -0.00168
F23 -0.00055 -0.00179 -0.00260
F24 -0.00125 0.00026 -0.00230
F25 0.00192 0.00204 -0.00569
F26 0.00081 -0.00056 0.00058
F27 0.00031 0.00023 0.00191
F28 0.00138 -0.00088 -0.00220
F29 0.01382 0.01881 0.00850
F30 -0.01323 -0.02156 -0.02565
F31 -0.00109 0.00168 -0.00552
F32 -0.00023 0.00073 -0.00164
F33 -0.00037 0.00053 0.00201
F34 -0.03178 0.02329 -0.03219
F35 -0.00418 -0.02268 -0.01249
F36 -0.00291 0.00738 0.00337
Na1 -0.00367 0.00350 -0.00325
Na2 0.00007 0.00048 -0.00190
Na3 -0.00049 -0.00051 0.00226
Na4 -0.00009 -0.00194 0.00158
Na5 -0.00023 0.00053 -0.00211
Na6 -0.00052 -0.00015 -0.00462
Na7 -0.00058 -0.00455 0.00074
Si1 -0.01937 0.01409 -0.06504
Si2 -0.06250 0.01775 -0.08798
Si3 -0.00062 -0.00678 0.01084
Si4 0.00252 -0.00573 -0.00493
Si5 -0.00087 -0.00372 -0.00567
Si6 -0.00206 -0.00610 0.00802
K1 0.00054 -0.00042 -0.00123
K2 -0.00272 0.00260 -0.00089
K3 0.00169 -0.00206 -0.00143

F1 moved by 0.01500 0.00001 0.00005
Li1 0.00000 0.00093 0.00087
Li2 -0.00013 0.00137 0.00090
Li3 -0.00129 0.00083 -0.00072
Li4 0.00026 0.00098 0.00104
Li5 0.00130 -0.00001 0.00004
Li6 -0.00141 -0.00036 -0.00115
Li7 0.00035 0.00006 -0.00053
Li8 0.00235 -0.00104 0.00433
O1 0.00085 -0.00009 -0.00079
O2 -0.00150 -0.00026 0.00168
O3 0.00721 0.00406 0.00655
F1 -0.18823 -0.04631 -0.05721
F2 0.00009 0.00058 0.00026
F3 0.00035 -0.00058 0.00088
F4 0.00002 -0.00164 -0.00011
F5 0.00407 0.00592 -0.00065
F6 -0.00065 -0.00087 -0.00088
F7 0.00101 0.00238 0.00091
F8 0.00132 0.00086 0.00468
F9 0.00015 -0.00003 -0.00141
F10 0.00119 -0.00025 -0.00198
F11 -0.00817 0.00273 0.00302
F12 0.00023 -0.00022 0.00059
F13 0.00041 0.00027 0.00014
F14 0.00000 -0.00031 -0.00070
F15 0.00056 -0.00025 -0.00046
F16 0.00479 -0.00273 -0.00316
F17 0.00518 0.02717 -0.00290
F18 0.00092 0.00262 -0.00125
F19 0.00049 0.00036 0.00070
F20 -0.00177 -0.00062 -0.00001
F21 0.00025 0.00031 0.00111
F22 0.00084 0.00018 0.00094
F23 -0.00149 -0.00116 -0.00163
F24 -0.00022 0.00093 0.00065
F25 0.00175 0.00116 -0.00227
F26 0.00027 0.00014 -0.00050
F27 0.00190 0.00006 0.00171
F28 0.00095 -0.00128 -0.00052
F29 0.02007 -0.01181 0.03667
F30 0.00032 0.00074 0.00078
F31 -0.00073 0.00066 -0.00271
F32 0.00024 0.00017 0.00005
F33 0.00270 -0.00119 -0.00081
F34 0.00185 0.00051 0.00045
F35 0.06851 0.00541 -0.01215
F36 -0.00028 0.00247 0.00052
Na1 0.00019 -0.00157 -0.00146
Na2 -0.00030 -0.00083 -0.00005
Na3 -0.00005 -0.00007 0.00039
Na4 -0.00050 -0.00215 -0.00036
Na5 0.00703 -0.00694 0.00264
Na6 -0.00097 -0.00255 -0.00007
Na7 -0.00178 0.00143 -0.00164
Si1 0.09154 0.02370 0.02369
Si2 -0.00947 0.00040 -0.00188
Si3 -0.00251 -0.00089 0.00227
Si4 0.00121 -0.00179 -0.00010
Si5 -0.00764 -0.00275 0.00046
Si6 -0.00094 -0.00188 -0.00111
K1 0.00072 0.00046 0.00338
K2 -0.00481 0.00137 -0.00131
K3 0.00136 0.00126 0.00009

F1 moved by -0.01500 -0.00001 -0.00005
Li1 -0.00008 0.00145 0.00081
Li2 -0.00070 -0.00025 -0.00118
Li3 -0.00032 0.00121 0.00012
Li4 0.00142 0.00053 0.00083
Li5 0.00036 0.00054 0.00050
Li6 -0.00053 0.00060 0.00088
Li7 -0.00036 0.00019 0.00006
Li8 -0.00027 0.00175 -0.00483
O1 -0.00191 -0.00081 0.00018
O2 -0.00299 -0.00040 0.00151
O3 -0.00637 -0.00557 -0.00404
F1 0.18347 0.04162 0.05519
F2 0.00080 0.00062 0.00015
F3 -0.00252 0.00244 -0.00123
F4 -0.00033 -0.00236 -0.00049
F5 -0.00500 -0.00577 0.00227
F6 -0.00075 -0.00019 0.00014
F7 -0.00049 -0.00079 0.00162
F8 0.00194 0.00062 0.00257
F9 -0.00096 -0.00014 -0.00146
F10 0.00119 0.00093 -0.00189
F11 0.01042 -0.00348 -0.00382
F12 -0.00247 -0.00043 0.00086
F13 0.00104 0.00007 0.00074
F14 -0.00084 -0.00160 0.00130
F15 -0.00025 0.00027 -0.00048
F16 -0.00747 0.00378 0.00554
F17 -0.00555 -0.02820 0.00526
F18 0.00147 0.00219 -0.00020
F19 0.00112 0.00021 0.00010
F20 0.00092 -0.00013 0.00031
F21 0.00038 -0.00001 -0.00036
F22 -0.00216 -0.00029 -0.00069
F23 0.00061 -0.00047 0.00067
F24 -0.00039 -0.00013 -0.00058
F25 -0.00256 -0.00051 0.00049
F26 -0.00002 -0.00005 -0.00098
F27 -0.00176 -0.00041 0.00125
F28 0.00184 -0.00193 -0.00086
F29 -0.01900 0.01189 -0.03531
F30 -0.00094 -0.00065 -0.00169
F31 -0.00099 -0.00062 -0.00207
F32 -0.00104 0.00041 -0.00003
F33 -0.00257 -0.00131 0.00118
F34 -0.00147 0.00052 0.00011
F35 -0.06625 -0.00584 0.01262
F36 0.00029 0.00033 -0.00046
Na1 -0.00030 -0.00004 0.00047
Na2 0.00035 0.00005 0.00007
Na3 -0.00164 -0.00094 0.00161
Na4 0.00067 0.00003 0.00078
Na5 -0.00782 0.00763 -0.00355
Na6 0.00226 0.00096 0.00002
Na7 0.00163 -0.00107 0.00112
Si1 -0.08116 -0.01338 -0.02063
Si2 0.00885 -0.00108 -0.00343
Si3 0.00474 -0.00226 0.00199
Si4 0.00099 -0.00093 -0.00008
Si5 0.00554 0.00372 -0.00679
Si6 -0.00063 -0.00001 -0.00031
K1 -0.00202 0.00061 -0.00402
K2 0.00194 0.00009 -0.00110
K3 -0.00143 -0.00318 -0.00081

F1 moved by -0.00222 0.01484 -0.00003
Li1 0.00073 -0.00100 0.00057
Li2 0.00050 0.00098 -0.00210
Li3 -0.00090 0.00088 -0.00062
Li4 0.00084 0.00107 0.00087
Li5 0.00080 -0.00062 -0.00122
Li6 -0.00118 -0.00004 -0.00109
Li7 0.00017 -0.00041 -0.00110
Li8 -0.00133 0.00306 0.00344
O1 0.00005 0.00125 -0.00101
O2 -0.00208 0.00006 0.00092
O3 0.00500 -0.00286 0.00390
F1 -0.01463 -0.13869 -0.02180
F2 0.00059 0.00209 0.00038
F3 -0.00177 0.00108 -0.00110
F4 -0.00014 -0.00155 -0.00022
F5 0.00500 0.00484 -0.00026
F6 -0.00137 -0.00064 0.00036
F7 0.00058 0.00326 0.00109
F8 0.00158 0.00073 0.00266
F9 -0.00057 0.00059 -0.00184
F10 0.00100 0.00132 -0.00240
F11 0.00838 0.02104 0.04125
F12 -0.00116 0.00041 0.00115
F13 -0.00013 0.00256 -0.00057
F14 0.00009 -0.00018 -0.00088
F15 0.00033 0.00029 -0.00104
F16 -0.00275 0.00003 0.00228
F17 0.03168 0.04345 -0.00663
F18 0.00142 0.00359 -0.00228
F19 0.00060 0.00056 0.00201
F20 -0.00203 0.00247 0.00291
F21 0.00031 0.00026 0.00078
F22 -0.00067 -0.00030 0.00080
F23 -0.00046 -0.00215 -0.00045
F24 -0.00002 0.00093 0.00105
F25 0.00042 0.00012 -0.00187
F26 0.00018 0.00083 -0.00054
F27 0.00077 0.00066 0.00153
F28 0.00093 -0.00058 -0.00066
F29 -0.01705 -0.00467 -0.02187
F30 -0.00022 0.00037 0.00058
F31 -0.00072 0.00141 -0.00300
F32 -0.00055 0.00001 -0.00078
F33 0.00073 -0.00165 -0.00063
F34 0.00012 -0.00100 0.00111
F35 -0.00780 -0.01261 0.00220
F36 -0.00028 0.00408 0.00099
Na1 -0.00082 -0.00194 -0.00246
Na2 -0.00010 -0.00136 0.00005
Na3 -0.00084 -0.00016 0.00189
Na4 -0.00043 -0.00260 -0.00056
Na5 -0.00536 0.02110 -0.00373
Na6 -0.00138 -0.00285 -0.00025
Na7 0.00056 0.00009 0.00119
Si1 0.00817 0.06619 0.00685
Si2 -0.00084 0.00046 -0.00578
Si3 0.00134 -0.00247 0.00434
Si4 0.00176 -0.00689 0.00058
Si5 -0.00538 -0.00341 0.00054
Si6 -0.00075 -0.00341 0.00127
K1 -0.00109 0.00354 0.00120
K2 -0.00262 0.00377 -0.00166
K3 0.00271 -0.00532 -0.00040

F1 moved by 0.00222 -0.01484 0.00003
Li1 -0.00084 0.00340 0.00112
Li2 -0.00139 0.00011 0.00184
Li3 -0.00071 0.00116 0.00002
Li4 0.00082 0.00044 0.00098
Li5 0.00087 0.00116 0.00179
Li6 -0.00075 0.00027 0.00081
Li7 -0.00018 0.00065 0.00063
Li8 0.00332 -0.00231 -0.00394
O1 -0.00109 -0.00212 0.00040
O2 -0.00239 -0.00073 0.00226
O3 -0.00409 0.00127 -0.00144
F1 0.01669 0.13897 0.02258
F2 0.00030 -0.00089 0.00005
F3 -0.00041 0.00075 0.00076
F4 -0.00016 -0.00244 -0.00038
F5 -0.00604 -0.00468 0.00189
F6 -0.00006 -0.00044 -0.00112
F7 -0.00007 -0.00167 0.00144
F8 0.00168 0.00075 0.00457
F9 -0.00024 -0.00077 -0.00103
F10 0.00139 -0.00062 -0.00145
F11 -0.00589 -0.02112 -0.04055
F12 -0.00109 -0.00109 0.00030
F13 0.00161 -0.00225 0.00147
F14 -0.00095 -0.00172 0.00148
F15 -0.00002 -0.00028 0.00009
F16 0.00017 0.00092 -0.00001
F17 -0.03072 -0.04327 0.00869
F18 0.00097 0.00122 0.00082
F19 0.00101 0.00002 -0.00122
F20 0.00124 -0.00329 -0.00268
F21 0.00031 0.00005 -0.00003
F22 -0.00064 0.00022 -0.00051
F23 -0.00038 0.00052 -0.00052
F24 -0.00060 -0.00013 -0.00099
F25 -0.00123 0.00048 0.00010
F26 0.00008 -0.00073 -0.00092
F27 -0.00064 -0.00100 0.00143
F28 0.00187 -0.00265 -0.00073
F29 0.01792 0.00530 0.02243
F30 -0.00040 -0.00029 -0.00151
F31 -0.00098 -0.00137 -0.00180
F32 -0.00025 0.00056 0.00081
F33 -0.00062 -0.00079 0.00100
F34 0.00026 0.00204 -0.00057
F35 0.00676 0.01203 -0.00107
F36 0.00030 -0.00127 -0.00091
Na1 0.00069 0.00033 0.00146
Na2 0.00015 0.00058 -0.00003
Na3 -0.00084 -0.00085 0.00012
Na4 0.00061 0.00048 0.00099
Na5 0.00531 -0.02276 0.00319
Na6 0.00262 0.00127 0.00020
Na7 -0.00071 0.00027 -0.00169
Si1 -0.00403 -0.06056 -0.00808
Si2 0.00019 -0.00105 0.00058
Si3 0.00089 -0.00062 -0.00011
Si4 0.00041 0.00416 -0.00082
Si5 0.00332 0.00430 -0.00689
Si6 -0.00084 0.00153 -0.00265
K1 -0.00016 -0.00249 -0.00184
K2 0.00030 -0.00231 -0.00058
K3 -0.00272 0.00340 -0.00032

F1 moved by -0.00004 -0.00700 0.01327
Li1 -0.00011 0.00161 0.00144
Li2 0.00025 -0.00114 -0.00090
Li3 -0.00084 0.00094 -0.00122
Li4 0.00139 0.00074 -0.00027
Li5 0.00088 -0.00008 -0.00018
Li6 -0.00108 -0.00062 -0.00091
Li7 0.00015 -0.00058 -0.00109
Li8 0.00558 0.00264 -0.00384
O1 -0.00050 -0.00172 -0.00029
O2 -0.00200 -0.00124 0.00301
O3 0.00219 0.00241 -0.00213
F1 -0.02690 0.04124 -0.09490
F2 0.00039 0.00044 0.00023
F3 0.00045 -0.00072 0.00128
F4 -0.00004 -0.00197 0.00035
F5 -0.00200 -0.00122 -0.00080
F6 -0.00125 0.00017 -0.00037
F7 0.00022 -0.00005 0.00078
F8 0.00211 0.00050 0.00666
F9 -0.00024 -0.00095 -0.00124
F10 0.00144 -0.00087 -0.00132
F11 0.00468 0.02626 0.01453
F12 -0.00080 0.00028 0.00024
F13 0.00098 -0.00088 0.00016
F14 -0.00105 -0.00189 0.00024
F15 -0.00035 -0.00102 0.00113
F16 -0.00127 0.00099 -0.00051
F17 -0.02055 -0.03315 -0.00306
F18 0.00074 0.00024 0.00090
F19 0.00072 0.00111 0.00134
F20 -0.00057 0.00080 -0.00085
F21 0.00048 0.00050 0.00154
F22 -0.00073 0.00072 0.00089
F23 -0.00222 -0.00049 0.00248
F24 -0.00027 0.00083 0.00043
F25 -0.00102 -0.00061 0.00002
F26 0.00029 -0.00022 0.00006
F27 -0.00035 -0.00035 0.00057
F28 0.00137 -0.00191 0.00002
F29 0.04176 -0.00919 0.03840
F30 -0.00037 0.00064 -0.00007
F31 -0.00101 -0.00086 -0.00195
F32 -0.00019 -0.00001 0.00119
F33 0.00014 -0.00173 -0.00076
F34 0.00048 0.00163 0.00035
F35 -0.01461 0.00424 -0.00785
F36 0.00020 0.00065 -0.00072
Na1 -0.00056 -0.00214 -0.00138
Na2 0.00002 -0.00011 -0.00043
Na3 -0.00095 0.00039 -0.00149
Na4 0.00012 -0.00080 0.00056
Na5 0.00396 -0.01311 0.00611
Na6 0.00181 0.00036 0.00110
Na7 -0.00172 0.00171 -0.00266
Si1 0.01196 -0.01874 0.05540
Si2 -0.00089 -0.00261 -0.00150
Si3 0.00013 0.00197 -0.00141
Si4 0.00042 0.00133 -0.00049
Si5 0.00016 0.00279 -0.00140
Si6 -0.00084 0.00147 -0.00513
K1 0.00238 0.00082 -0.00338
K2 -0.00139 -0.00068 0.00117
K3 -0.00123 0.00129 0.00187

F1 moved by 0.00004 0.00700 -0.01327
Li1 0.00002 0.00078 0.00024
Li2 -0.00113 0.00227 0.00062
Li3 -0.00077 0.00109 0.00062
Li4 0.00027 0.00077 0.00213
Li5 0.00079 0.00061 0.00073
Li6 -0.00085 0.00086 0.00063
Li7 -0.00016 0.00084 0.00062
Li8 -0.00367 -0.00197 0.00334
O1 -0.00054 0.00084 -0.00033
O2 -0.00247 0.00058 0.00018
O3 -0.00131 -0.00396 0.00456
F1 0.02995 -0.04113 0.09625
F2 0.00049 0.00076 0.00018
F3 -0.00266 0.00258 -0.00163
F4 -0.00026 -0.00201 -0.00095
F5 0.00108 0.00147 0.00241
F6 -0.00017 -0.00123 -0.00040
F7 0.00030 0.00165 0.00174
F8 0.00115 0.00099 0.00059
F9 -0.00057 0.00078 -0.00162
F10 0.00095 0.00155 -0.00254
F11 -0.00235 -0.02631 -0.01495
F12 -0.00145 -0.00095 0.00120
F13 0.00048 0.00121 0.00072
F14 0.00020 -0.00001 0.00035
F15 0.00065 0.00103 -0.00207
F16 -0.00128 -0.00004 0.00276
F17 0.02073 0.03239 0.00572
F18 0.00166 0.00458 -0.00235
F19 0.00090 -0.00055 -0.00055
F20 -0.00025 -0.00158 0.00113
F21 0.00014 -0.00021 -0.00080
F22 -0.00058 -0.00082 -0.00060
F23 0.00142 -0.00115 -0.00350
F24 -0.00034 -0.00004 -0.00035
F25 0.00021 0.00122 -0.00176
F26 -0.00003 0.00031 -0.00153
F27 0.00049 0.00001 0.00239
F28 0.00142 -0.00130 -0.00140
F29 -0.03944 0.00924 -0.03671
F30 -0.00025 -0.00056 -0.00085
F31 -0.00070 0.00089 -0.00283
F32 -0.00061 0.00059 -0.00116
F33 -0.00001 -0.00073 0.00111
F34 -0.00009 -0.00057 0.00018
F35 0.01365 -0.00498 0.00910
F36 -0.00018 0.00216 0.00079
Na1 0.00044 0.00053 0.00039
Na2 0.00004 -0.00066 0.00046
Na3 -0.00074 -0.00140 0.00352
Na4 0.00005 -0.00133 -0.00015
Na5 -0.00443 0.01315 -0.00710
Na6 -0.00054 -0.00193 -0.00114
Na7 0.00155 -0.00134 0.00214
Si1 -0.00893 0.02432 -0.05747
Si2 0.00024 0.00199 -0.00368
Si3 0.00213 -0.00508 0.00564
Si4 0.00175 -0.00404 0.00031
Si5 -0.00228 -0.00189 -0.00488
Si6 -0.00076 -0.00338 0.00369
K1 -0.00363 0.00023 0.00281
K2 -0.00097 0.00216 -0.00343
K3 0.00120 -0.00321 -0.00260

F2 moved by 0.01500 0.00001 0.00005
Li1 0.00003 0.00075 0.00259
Li2 0.00027 0.00087 -0.00001
Li3 -0.00140 0.00043 0.00012
Li4 0.00067 -0.00031 -0.00357
Li5 0.00130 -0.00014 0.00118
Li6 -0.00323 -0.00052 0.00065
Li7 0.00690 0.00143 -0.00192
Li8 0.00114 0.00046 -0.00024
O1 0.00515 0.00613 -0.00299
O2 -0.00186 0.00000 0.00159
O3 0.00308 -0.00074 0.00199
F1 0.00204 0.00011 0.00131
F2 -0.20430 -0.08719 0.03734
F3 -0.00051 0.00074 0.00020
F4 -0.00002 -0.00167 -0.00065
F5 -0.00004 0.00025 0.00083
F6 0.00318 0.00507 -0.00085
F7 0.00298 0.00043 0.00106
F8 0.00149 0.00104 0.00371
F9 0.00009 -0.00006 -0.00098
F10 -0.00582 0.01233 0.00088
F11 0.00016 -0.00005 0.00027
F12 0.00595 0.00433 0.00263
F13 -0.00470 0.00780 -0.00851
F14 0.00202 -0.00175 0.00132
F15 0.00047 0.00036 -0.00051
F16 -0.00087 0.00194 0.00212
F17 -0.00056 -0.00141 0.00118
F18 0.00097 0.00223 -0.00080
F19 -0.00207 0.00034 -0.00049
F20 -0.00080 -0.00002 -0.00081
F21 0.00662 -0.00030 -0.00666
F22 0.00048 -0.00054 0.00115
F23 -0.00192 -0.00113 -0.00001
F24 0.00004 0.00099 -0.00081
F25 -0.00012 0.00038 -0.00065
F26 0.04734 0.01341 0.02888
F27 0.00076 0.00024 0.00057
F28 0.00099 -0.00147 -0.00096
F29 0.00028 0.00097 0.00011
F30 0.00238 -0.00043 -0.00123
F31 -0.00080 -0.00008 -0.00390
F32 0.00059 0.00152 0.00124
F33 0.00109 0.00009 0.00006
F34 0.00144 0.00187 0.00016
F35 -0.00022 -0.00022 0.00057
F36 0.05336 -0.00335 -0.03584
Na1 0.00235 0.00288 -0.00172
Na2 -0.01007 0.00098 0.00015
Na3 0.00013 0.00176 0.00218
Na4 -0.00051 -0.00111 0.00058
Na5 0.00047 -0.00024 -0.00025
Na6 -0.00243 0.00073 0.00111
Na7 -0.00049 -0.00141 -0.00057
Si1 0.00195 0.00268 -0.00167
Si2 -0.00899 -0.00650 -0.00331
Si3 -0.00044 -0.00257 0.00065
Si4 0.10120 0.04146 -0.01354
Si5 -0.00824 -0.00152 -0.00143
Si6 -0.00035 -0.00112 0.00047
K1 -0.00021 -0.00037 -0.00036
K2 -0.00158 0.00035 -0.00113
K3 0.00316 -0.00106 -0.00252

F2 moved by -0.01500 -0.00001 -0.00005
Li1 -0.00010 0.00163 -0.00093
Li2 -0.00113 0.00026 -0.00025
Li3 -0.00021 0.00161 -0.00073
Li4 0.00103 0.00181 0.00539
Li5 0.00035 0.00066 -0.00062
Li6 0.00130 0.00077 -0.00096
Li7 -0.00712 -0.00136 0.00177
Li8 0.00086 0.00025 -0.00023
O1 -0.00625 -0.00696 0.00236
O2 -0.00263 -0.00066 0.00160
O3 -0.00219 -0.00083 0.00049
F1 0.00275 -0.00008 0.00133
F2 0.19505 0.08190 -0.03498
F3 -0.00167 0.00110 -0.00053
F4 -0.00030 -0.00232 0.00005
F5 -0.00087 0.00002 0.00078
F6 -0.00459 -0.00623 0.00013
F7 -0.00247 0.00121 0.00146
F8 0.00177 0.00044 0.00353
F9 -0.00089 -0.00012 -0.00189
F10 0.00799 -0.01214 -0.00488
F11 0.00215 -0.00019 -0.00047
F12 -0.00836 -0.00515 -0.00125
F13 0.00596 -0.00770 0.00970
F14 -0.00288 -0.00012 -0.00075
F15 -0.00016 -0.00035 -0.00043
F16 -0.00168 -0.00100 0.00013
F17 0.00039 0.00020 0.00119
F18 0.00142 0.00259 -0.00066
F19 0.00369 0.00028 0.00121
F20 -0.00003 -0.00078 0.00110
F21 -0.00605 0.00061 0.00758
F22 -0.00180 0.00043 -0.00084
F23 0.00107 -0.00051 -0.00099
F24 -0.00065 -0.00020 0.00089
F25 -0.00068 0.00024 -0.00112
F26 -0.04553 -0.01283 -0.02919
F27 -0.00063 -0.00058 0.00239
F28 0.00180 -0.00175 -0.00042
F29 0.00066 -0.00067 0.00051
F30 -0.00301 0.00050 0.00032
F31 -0.00093 0.00012 -0.00089
F32 -0.00139 -0.00092 -0.00119
F33 -0.00096 -0.00255 0.00029
F34 -0.00105 -0.00085 0.00038
F35 -0.00028 -0.00041 0.00047
F36 -0.05158 0.00594 0.03451
Na1 -0.00230 -0.00461 0.00075
Na2 0.01020 -0.00179 -0.00013
Na3 -0.00185 -0.00278 -0.00017
Na4 0.00068 -0.00102 -0.00015
Na5 -0.00115 0.00101 -0.00068
Na6 0.00370 -0.00230 -0.00113
Na7 0.00036 0.00179 0.00006
Si1 0.00074 0.00251 -0.00041
Si2 0.00834 0.00602 -0.00194
Si3 0.00267 -0.00055 0.00358
Si4 -0.09153 -0.03685 0.01111
Si5 0.00616 0.00237 -0.00483
Si6 -0.00122 -0.00078 -0.00187
K1 -0.00103 0.00145 -0.00029
K2 -0.00082 0.00114 -0.00111
K3 -0.00322 -0.00086 0.00183

F2 moved by -0.00222 0.01484 -0.00003
Li1 -0.00137 0.00166 0.00397
Li2 -0.00003 0.00131 0.00142
Li3 -0.00122 0.00007 0.00037
Li4 0.00032 0.00179 -0.00030
Li5 0.00065 -0.00065 0.00223
Li6 -0.00140 0.00070 0.00070
Li7 0.00076 0.00847 -0.00360
Li8 0.00108 0.00022 -0.00113
O1 0.00604 -0.00063 -0.00254
O2 -0.00188 0.00041 0.00215
O3 0.00057 0.00073 0.00201
F1 0.00242 0.00148 0.00191
F2 -0.05552 -0.14668 0.01786
F3 -0.00088 0.00102 0.00061
F4 -0.00006 -0.00108 -0.00070
F5 -0.00058 0.00050 0.00012
F6 0.00498 0.00495 -0.00076
F7 0.00062 -0.00108 0.00039
F8 0.00161 0.00218 0.00443
F9 0.00000 -0.00024 -0.00077
F10 0.01967 0.06102 0.01548
F11 -0.00109 0.00387 0.00206
F12 0.00164 -0.00004 0.00188
F13 0.01261 0.01652 -0.03099
F14 -0.00114 -0.00030 -0.00040
F15 0.00021 0.00053 -0.00031
F16 -0.00099 0.00182 0.00217
F17 -0.00063 -0.00015 0.00224
F18 0.00121 0.00269 -0.00005
F19 -0.00010 0.00215 -0.00628
F20 -0.00055 0.00049 -0.00244
F21 0.00046 -0.00292 0.00041
F22 -0.00066 -0.00055 -0.00007
F23 -0.00045 -0.00198 0.00042
F24 0.00012 0.00068 -0.00112
F25 -0.00045 0.00031 -0.00020
F26 0.00514 -0.00972 0.00127
F27 0.00084 0.00019 0.00042
F28 0.00117 -0.00126 -0.00094
F29 0.00009 0.00354 -0.00061
F30 0.00051 -0.00027 -0.00121
F31 -0.00074 -0.00026 -0.00254
F32 0.00016 0.00074 0.00116
F33 0.00024 0.00050 -0.00010
F34 0.00127 0.00289 -0.00024
F35 -0.00042 0.00060 0.00088
F36 -0.01486 -0.00924 0.00971
Na1 0.00588 -0.00307 0.00152
Na2 -0.00014 0.00241 -0.00005
Na3 0.00091 -0.00005 -0.00204
Na4 -0.00001 -0.00083 0.00098
Na5 0.00053 -0.00245 0.00131
Na6 0.00063 -0.00011 -0.00099
Na7 -0.00222 -0.00317 -0.00073
Si1 0.00380 -0.00350 -0.00372
Si2 -0.00601 -0.00450 -0.00434
Si3 0.00031 -0.00244 -0.00010
Si4 0.02222 0.07473 -0.00779
Si5 -0.00302 -0.00075 0.00059
Si6 -0.00096 -0.00288 -0.00156
K1 -0.00016 -0.00238 -0.00020
K2 -0.00134 0.00000 -0.00129
K3 0.00014 0.00211 -0.00064

F2 moved by 0.00222 -0.01484 0.00003
Li1 0.00127 0.00073 -0.00230
Li2 -0.00086 -0.00021 -0.00169
Li3 -0.00039 0.00197 -0.00099
Li4 0.00134 -0.00026 0.00220
Li5 0.00103 0.00118 -0.00169
Li6 -0.00053 -0.00049 -0.00098
Li7 -0.00092 -0.00834 0.00337
Li8 0.00092 0.00049 0.00067
O1 -0.00708 -0.00031 0.00192
O2 -0.00259 -0.00108 0.00106
O3 0.00038 -0.00224 0.00047
F1 0.00237 -0.00146 0.00070
F2 0.05263 0.14347 -0.01681
F3 -0.00130 0.00081 -0.00095
F4 -0.00024 -0.00291 0.00011
F5 -0.00034 -0.00025 0.00151
F6 -0.00655 -0.00615 0.00004
F7 -0.00010 0.00267 0.00215
F8 0.00165 -0.00069 0.00283
F9 -0.00081 0.00006 -0.00209
F10 -0.01657 -0.05805 -0.01857
F11 0.00347 -0.00422 -0.00232
F12 -0.00391 -0.00057 -0.00045
F13 -0.01091 -0.01603 0.03123
F14 0.00029 -0.00162 0.00099
F15 0.00009 -0.00053 -0.00062
F16 -0.00158 -0.00086 0.00007
F17 0.00048 -0.00104 0.00012
F18 0.00118 0.00212 -0.00140
F19 0.00172 -0.00158 0.00718
F20 -0.00028 -0.00128 0.00272
F21 0.00019 0.00325 0.00029
F22 -0.00064 0.00047 0.00034
F23 -0.00040 0.00035 -0.00142
F24 -0.00074 0.00012 0.00120
F25 -0.00035 0.00031 -0.00157
F26 -0.00536 0.00967 -0.00300
F27 -0.00068 -0.00053 0.00255
F28 0.00163 -0.00196 -0.00043
F29 0.00086 -0.00323 0.00122
F30 -0.00115 0.00038 0.00030
F31 -0.00097 0.00029 -0.00222
F32 -0.00096 -0.00018 -0.00114
F33 -0.00011 -0.00299 0.00045
F34 -0.00089 -0.00186 0.00078
F35 -0.00007 -0.00122 0.00015
F36 0.01448 0.01230 -0.00942
Na1 -0.00600 0.00132 -0.00251
Na2 0.00019 -0.00319 0.00008
Na3 -0.00259 -0.00092 0.00405
Na4 0.00019 -0.00130 -0.00058
Na5 -0.00118 0.00321 -0.00223
Na6 0.00065 -0.00150 0.00092
Na7 0.00203 0.00354 0.00021
Si1 -0.00123 0.00868 0.00173
Si2 0.00542 0.00385 -0.00085
Si3 0.00191 -0.00063 0.00434
Si4 -0.01613 -0.07513 0.00662
Si5 0.00090 0.00170 -0.00690
Si6 -0.00064 0.00098 0.00009
K1 -0.00106 0.00349 -0.00046
K2 -0.00106 0.00150 -0.00095
K3 -0.00019 -0.00408 -0.00016

F2 moved by -0.00004 -0.00700 0.01327
Li1 0.00194 0.00180 -0.00436
Li2 -0.00111 0.00062 -0.00332
Li3 -0.00039 0.00206 -0.00084
Li4 0.00029 -0.00088 -0.00007
Li5 0.00116 0.00213 -0.00263
Li6 0.00009 0.00120 -0.00137
Li7 -0.00648 -0.01053 0.01896
Li8 0.00100 -0.00050 -0.00114
O1 -0.00551 -0.00228 -0.00295
O2 -0.00243 -0.00048 0.00219
O3 -0.00031 -0.00077 -0.00020
F1 0.00246 -0.00053 0.00113
F2 0.07153 0.09439 -0.11965
F3 -0.00118 0.00150 0.00042
F4 -0.00029 -0.00322 0.00062
F5 -0.00032 -0.00064 0.00123
F6 -0.00592 -0.00578 -0.00193
F7 -0.00019 0.00064 0.00144
F8 0.00170 0.00008 0.00357
F9 -0.00010 0.00047 -0.00030
F10 -0.00306 -0.01291 -0.01679
F11 0.00236 -0.00152 -0.00212
F12 -0.00231 0.00069 -0.00192
F13 -0.01570 -0.03659 0.04174
F14 -0.00077 -0.00140 -0.00059
F15 0.00006 -0.00015 -0.00012
F16 -0.00129 -0.00006 -0.00048
F17 -0.00045 0.00058 0.00080
F18 0.00126 0.00296 -0.00041
F19 0.00238 -0.00513 0.00903
F20 -0.00024 -0.00222 0.00423
F21 -0.00518 0.00172 0.00419
F22 -0.00053 -0.00010 0.00163
F23 0.00012 0.00084 0.00124
F24 -0.00088 -0.00074 0.00154
F25 -0.00032 0.00080 -0.00052
F26 0.02189 0.01058 0.00045
F27 -0.00109 -0.00107 0.00227
F28 0.00147 -0.00203 0.00054
F29 0.00065 -0.00145 0.00044
F30 -0.00090 -0.00060 -0.00146
F31 -0.00111 0.00034 -0.00026
F32 -0.00045 0.00123 0.00012
F33 -0.00020 -0.00266 0.00008
F34 -0.00081 -0.00126 0.00002
F35 -0.00044 -0.00048 0.00082
F36 -0.03053 0.00959 0.00638
Na1 -0.00553 0.00208 0.00192
Na2 0.00165 -0.00212 0.00321
Na3 -0.00096 -0.00354 0.00080
Na4 0.00016 -0.00070 -0.00132
Na5 -0.00146 0.00398 -0.00150
Na6 0.00183 -0.00225 -0.00067
Na7 0.00061 0.00155 0.00059
Si1 0.00061 0.00382 0.00093
Si2 0.00496 0.00208 0.00349
Si3 0.00115 -0.00297 0.00043
Si4 -0.02108 -0.04501 0.05407
Si5 0.00144 0.00355 -0.00363
Si6 -0.00064 0.00004 -0.00335
K1 -0.00084 0.00229 0.00020
K2 -0.00119 0.00097 -0.00199
K3 -0.00063 -0.00196 0.00509

F2 moved by 0.00004 0.00700 -0.01327
Li1 -0.00207 0.00060 0.00606
Li2 0.00021 0.00047 0.00303
Li3 -0.00122 0.00000 0.00023
Li4 0.00136 0.00239 0.00198
Li5 0.00052 -0.00157 0.00316
Li6 -0.00200 -0.00097 0.00108
Li7 0.00529 0.00957 -0.01747
Li8 0.00100 0.00119 0.00066
O1 0.00443 0.00136 0.00239
O2 -0.00204 -0.00020 0.00100
O3 0.00124 -0.00075 0.00268
F1 0.00234 0.00056 0.00149
F2 -0.07292 -0.09483 0.11978
F3 -0.00100 0.00033 -0.00076
F4 -0.00001 -0.00078 -0.00122
F5 -0.00061 0.00089 0.00040
F6 0.00440 0.00461 0.00115
F7 0.00070 0.00095 0.00111
F8 0.00156 0.00139 0.00366
F9 -0.00071 -0.00065 -0.00257
F10 0.00538 0.01313 0.01301
F11 -0.00002 0.00125 0.00190
F12 0.00009 -0.00131 0.00334
F13 0.01783 0.03851 -0.04257
F14 -0.00008 -0.00052 0.00119
F15 0.00025 0.00015 -0.00081
F16 -0.00127 0.00101 0.00272
F17 0.00029 -0.00177 0.00156
F18 0.00113 0.00185 -0.00105
F19 -0.00072 0.00556 -0.00802
F20 -0.00059 0.00144 -0.00395
F21 0.00571 -0.00137 -0.00340
F22 -0.00077 0.00002 -0.00135
F23 -0.00094 -0.00244 -0.00222
F24 0.00025 0.00153 -0.00145
F25 -0.00048 -0.00018 -0.00124
F26 -0.02180 -0.01039 -0.00225
F27 0.00127 0.00074 0.00071
F28 0.00134 -0.00121 -0.00192
F29 0.00030 0.00175 0.00019
F30 0.00026 0.00070 0.00053
F31 -0.00059 -0.00032 -0.00451
F32 -0.00036 -0.00066 -0.00011
F33 0.00034 0.00018 0.00029
F34 0.00119 0.00228 0.00052
F35 -0.00005 -0.00014 0.00022
F36 0.03063 -0.00695 -0.00603
Na1 0.00539 -0.00379 -0.00285
Na2 -0.00157 0.00133 -0.00316
Na3 -0.00073 0.00251 0.00123
Na4 0.00001 -0.00143 0.00173
Na5 0.00081 -0.00324 0.00055
Na6 -0.00056 0.00066 0.00061
Na7 -0.00075 -0.00114 -0.00111
Si1 0.00202 0.00134 -0.00299
Si2 -0.00556 -0.00271 -0.00864
Si3 0.00108 -0.00011 0.00382
Si4 0.02634 0.04452 -0.05444
Si5 -0.00356 -0.00261 -0.00274
Si6 -0.00096 -0.00189 0.00193
K1 -0.00039 -0.00119 -0.00085
K2 -0.00120 0.00051 -0.00026
K3 0.00056 -0.00012 -0.00602

F3 moved by 0.01500 0.00001 0.00005
Li1 -0.00052 0.00107 0.00070
Li2 -0.00113 0.00086 -0.00018
Li3 -0.00084 0.00229 -0.00097
Li4 -0.00146 -0.00329 0.00067
Li5 0.00136 0.00051 0.00029
Li6 -0.00021 0.00102 -0.00016
Li7 -0.00035 0.00083 0.00013
Li8 -0.00793 -0.00109 -0.00113
O1 -0.00002 -0.00016 0.00055
O2 0.00525 -0.00536 0.00361
O3 0.00122 -0.00060 0.00126
F1 0.00382 -0.00047 0.00284
F2 0.00102 0.00090 0.00027
F3 -0.20995 0.07476 -0.03573
F4 0.00098 -0.00288 -0.00027
F5 -0.00078 -0.00035 0.00095
F6 -0.00099 -0.00081 -0.00036
F7 0.00036 0.00017 0.00077
F8 0.00315 0.00144 0.00324
F9 0.00359 -0.02382 -0.00984
F10 0.00227 0.00031 -0.00231
F11 0.00145 -0.00012 0.00047
F12 -0.00150 -0.00019 0.00042
F13 0.00103 0.00037 0.00055
F14 -0.00097 -0.00102 0.00020
F15 -0.00693 -0.00481 0.00412
F16 -0.00193 0.00057 0.00157
F17 0.00277 -0.00071 0.00190
F18 0.01305 0.00920 -0.00215
F19 0.00105 0.00000 0.00034
F20 -0.00030 -0.00066 0.00025
F21 -0.00067 -0.00186 -0.00138
F22 -0.00107 0.00065 -0.00006
F23 0.00397 -0.00111 -0.00062
F24 -0.00056 -0.00075 0.00029
F25 0.06270 -0.00102 -0.01763
F26 0.00087 0.00071 -0.00004
F27 0.00018 -0.00041 0.00165
F28 0.00169 -0.00028 -0.00086
F29 0.00107 -0.00008 0.00069
F30 -0.00044 -0.00025 -0.00052
F31 0.00121 0.00019 -0.00210
F32 0.02452 0.00436 0.03405
F33 -0.00010 -0.00144 0.00047
F34 0.00007 -0.00019 0.00093
F35 0.00111 0.00012 -0.00033
F36 0.00046 0.00172 0.00021
Na1 -0.00033 -0.00092 -0.00063
Na2 0.00089 -0.00092 0.00014
Na3 0.00084 -0.00080 0.00269
Na4 -0.00042 0.00060 0.00040
Na5 -0.00048 0.00082 -0.00065
Na6 -0.00091 0.00009 0.00251
Na7 -0.00136 0.00108 -0.00176
Si1 -0.00267 0.00290 -0.00247
Si2 0.00041 0.00013 -0.00293
Si3 0.11070 -0.04471 0.02578
Si4 -0.00122 -0.00212 -0.00077
Si5 -0.00038 0.00155 -0.00366
Si6 -0.01145 -0.00606 0.00094
K1 0.00004 0.00063 -0.00069
K2 0.00304 0.00259 -0.00272
K3 0.00166 -0.00312 -0.00301

F3 moved by -0.01500 -0.00001 -0.00005
Li1 0.00042 0.00131 0.00098
Li2 0.00024 0.00028 -0.00009
Li3 -0.00081 -0.00023 0.00036
Li4 0.00307 0.00481 0.00118
Li5 0.00032 0.00002 0.00027
Li6 -0.00172 -0.00080 -0.00013
Li7 0.00036 -0.00057 -0.00060
Li8 0.00990 0.00183 0.00064
O1 -0.00100 -0.00071 -0.00118
O2 -0.00963 0.00474 -0.00045
O3 -0.00025 -0.00093 0.00125
F1 0.00096 0.00048 -0.00020
F2 -0.00014 0.00030 0.00015
F3 0.21893 -0.08015 0.03967
F4 -0.00128 -0.00109 -0.00033
F5 -0.00014 0.00062 0.00066
F6 -0.00044 -0.00026 -0.00040
F7 0.00016 0.00143 0.00176
F8 0.00010 0.00007 0.00398
F9 -0.00416 0.02370 0.00697
F10 0.00013 0.00037 -0.00156
F11 0.00088 -0.00016 -0.00067
F12 -0.00073 -0.00047 0.00102
F13 0.00043 -0.00003 0.00033
F14 0.00012 -0.00088 0.00038
F15 0.00738 0.00438 -0.00467
F16 -0.00061 0.00038 0.00067
F17 -0.00292 -0.00051 0.00052
F18 -0.01035 -0.00418 0.00063
F19 0.00055 0.00057 0.00046
F20 -0.00053 -0.00013 0.00002
F21 0.00127 0.00217 0.00214
F22 -0.00021 -0.00074 0.00036
F23 -0.00478 -0.00056 -0.00038
F24 -0.00005 0.00154 -0.00022
F25 -0.06611 0.00169 0.01671
F26 -0.00060 -0.00062 -0.00143
F27 -0.00002 0.00008 0.00131
F28 0.00108 -0.00291 -0.00053
F29 -0.00012 0.00039 -0.00007
F30 -0.00017 0.00034 -0.00039
F31 -0.00290 -0.00012 -0.00268
F32 -0.02570 -0.00389 -0.03494
F33 0.00025 -0.00102 -0.00011
F34 0.00033 0.00121 -0.00038
F35 -0.00158 -0.00077 0.00138
F36 -0.00044 0.00110 -0.00013
Na1 0.00020 -0.00072 -0.00038
Na2 -0.00085 0.00014 -0.00012
Na3 -0.00217 -0.00036 -0.00101
Na4 0.00058 -0.00272 0.00002
Na5 -0.00018 -0.00006 -0.00028
Na6 0.00214 -0.00170 -0.00257
Na7 0.00118 -0.00071 0.00124
Si1 0.00529 0.00232 0.00034
Si2 -0.00112 -0.00074 -0.00231
Si3 -0.11773 0.04930 -0.02579
Si4 0.00339 -0.00061 0.00059
Si5 -0.00177 -0.00067 -0.00262
Si6 0.00981 0.00399 -0.00232
K1 -0.00125 0.00046 0.00002
K2 -0.00541 -0.00114 0.00052
K3 -0.00163 0.00120 0.00232

F3 moved by -0.00222 0.01484 -0.00003
Li1 -0.00013 0.00002 0.00021
Li2 -0.00077 -0.00089 -0.00011
Li3 0.00115 -0.00201 0.00098
Li4 -0.00026 0.00173 -0.00049
Li5 0.00014 -0.00213 0.00035
Li6 -0.00115 -0.00293 -0.00074
Li7 0.00070 -0.00130 -0.00100
Li8 0.00423 0.00232 0.00017
O1 -0.00086 -0.00035 0.00008
O2 -0.01012 -0.00009 -0.00044
O3 -0.00007 -0.00113 0.00039
F1 0.00071 0.00003 -0.00078
F2 0.00018 0.00064 0.00089
F3 0.11111 -0.15465 0.03626
F4 -0.00035 -0.00033 -0.00060
F5 -0.00034 0.00171 0.00035
F6 -0.00070 0.00010 -0.00075
F7 -0.00035 0.00252 0.00258
F8 0.00107 0.00046 0.00284
F9 -0.02892 0.04514 0.01920
F10 0.00079 0.00015 -0.00132
F11 0.00134 -0.00044 -0.00100
F12 -0.00119 -0.00083 0.00137
F13 0.00089 0.00034 0.00112
F14 -0.00031 -0.00099 0.00040
F15 -0.00862 0.03106 -0.03646
F16 -0.00063 -0.00025 -0.00071
F17 -0.00101 -0.00169 0.00057
F18 -0.00038 -0.00189 -0.00013
F19 0.00085 0.00163 0.00046
F20 -0.00028 0.00118 0.00019
F21 -0.00013 0.00339 0.00369
F22 0.00084 0.00203 0.00101
F23 -0.00265 -0.00073 -0.00010
F24 -0.00062 0.00367 -0.00031
F25 -0.00960 -0.01058 0.00122
F26 0.00027 -0.00013 0.00010
F27 0.00008 0.00083 0.00152
F28 0.00295 -0.00149 -0.00080
F29 0.00018 0.00054 -0.00086
F30 -0.00045 0.00099 -0.00016
F31 -0.00212 0.00009 -0.00189
F32 0.00245 -0.01049 0.00213
F33 0.00014 -0.00064 -0.00083
F34 -0.00014 0.00215 -0.00164
F35 -0.00003 -0.00088 -0.00020
F36 -0.00020 0.00149 0.00063
Na1 -0.00007 -0.00128 -0.00053
Na2 -0.00044 -0.00041 -0.00150
Na3 0.00014 0.00348 -0.00134
Na4 0.00151 -0.00479 -0.00036
Na5 -0.00018 -0.00056 -0.00014
Na6 0.00236 0.00040 -0.00207
Na7 0.00057 0.00091 0.00098
Si1 0.00323 0.00417 0.00266
Si2 -0.00053 -0.00109 -0.00059
Si3 -0.06184 0.09117 -0.02042
Si4 0.00146 -0.00120 -0.00215
Si5 -0.00093 -0.00257 -0.00303
Si6 0.00263 0.00056 -0.00083
K1 -0.00146 0.00016 0.00232
K2 -0.00259 0.00143 0.00067
K3 -0.00162 0.00230 -0.00111

F3 moved by 0.00222 -0.01484 0.00003
Li1 0.00003 0.00238 0.00147
Li2 -0.00011 0.00201 -0.00015
Li3 -0.00275 0.00406 -0.00158
Li4 0.00191 -0.00029 0.00237
Li5 0.00151 0.00267 0.00020
Li6 -0.00077 0.00318 0.00048
Li7 -0.00071 0.00155 0.00053
Li8 -0.00230 -0.00168 -0.00064
O1 -0.00019 -0.00053 -0.00068
O2 0.00563 -0.00065 0.00364
O3 0.00101 -0.00039 0.00209
F1 0.00411 0.00001 0.00343
F2 0.00071 0.00058 -0.00048
F3 -0.10560 0.15055 -0.03380
F4 0.00004 -0.00368 0.00000
F5 -0.00058 -0.00147 0.00128
F6 -0.00073 -0.00117 -0.00001
F7 0.00086 -0.00091 -0.00003
F8 0.00219 0.00101 0.00443
F9 0.02707 -0.04373 -0.02122
F10 0.00161 0.00054 -0.00253
F11 0.00100 0.00018 0.00078
F12 -0.00105 0.00017 0.00007
F13 0.00058 -0.00001 -0.00023
F14 -0.00055 -0.00091 0.00020
F15 0.00874 -0.03033 0.03443
F16 -0.00193 0.00122 0.00297
F17 0.00087 0.00052 0.00178
F18 0.00272 0.00667 -0.00131
F19 0.00077 -0.00106 0.00033
F20 -0.00055 -0.00198 0.00008
F21 0.00077 -0.00312 -0.00300
F22 -0.00217 -0.00214 -0.00074
F23 0.00185 -0.00087 -0.00089
F24 0.00001 -0.00288 0.00037
F25 0.00936 0.01111 -0.00314
F26 -0.00001 0.00023 -0.00156
F27 0.00007 -0.00118 0.00145
F28 -0.00016 -0.00175 -0.00058
F29 0.00077 -0.00022 0.00149
F30 -0.00017 -0.00091 -0.00077
F31 0.00039 -0.00007 -0.00290
F32 -0.00281 0.01119 -0.00163
F33 0.00000 -0.00184 0.00120
F34 0.00052 -0.00111 0.00218
F35 -0.00046 0.00028 0.00123
F36 0.00021 0.00133 -0.00056
Na1 -0.00006 -0.00034 -0.00048
Na2 0.00050 -0.00039 0.00152
Na3 -0.00172 -0.00458 0.00326
Na4 -0.00132 0.00266 0.00078
Na5 -0.00048 0.00132 -0.00079
Na6 -0.00110 -0.00196 0.00204
Na7 -0.00075 -0.00052 -0.00153
Si1 -0.00063 0.00096 -0.00472
Si2 -0.00013 0.00047 -0.00462
Si3 0.05661 -0.09024 0.02168
Si4 0.00070 -0.00155 0.00194
Si5 -0.00117 0.00349 -0.00331
Si6 -0.00421 -0.00236 -0.00060
K1 0.00023 0.00093 -0.00299
K2 0.00014 -0.00018 -0.00278
K3 0.00160 -0.00420 0.00046

F3 moved by -0.00004 -0.00700 0.01327
Li1 -0.00010 0.00157 0.00139
Li2 -0.00024 0.00122 0.00046
Li3 -0.00319 0.00428 -0.00069
Li4 -0.00025 -0.00239 0.00334
Li5 0.00132 0.00188 0.00094
Li6 -0.00117 0.00109 0.00059
Li7 0.00000 0.00028 -0.00042
Li8 -0.00001 -0.00007 0.00126
O1 -0.00037 -0.00012 0.00132
O2 0.00470 -0.00238 -0.00128
O3 0.00091 -0.00078 0.00313
F1 0.00404 -0.00065 0.00330
F2 0.00084 0.00132 0.00087
F3 -0.06715 0.09168 -0.10946
F4 0.00011 -0.00341 -0.00056
F5 -0.00065 -0.00114 0.00186
F6 -0.00052 -0.00098 0.00085
F7 0.00015 0.00084 0.00156
F8 0.00162 0.00043 0.00370
F9 0.00255 -0.00033 -0.01260
F10 0.00120 0.00110 -0.00111
F11 0.00108 -0.00035 0.00137
F12 -0.00150 0.00005 0.00165
F13 0.00106 0.00057 0.00101
F14 -0.00004 -0.00087 0.00204
F15 0.01285 -0.04544 0.03348
F16 -0.00240 0.00069 0.00440
F17 0.00108 -0.00051 0.00221
F18 0.00090 0.00450 -0.00300
F19 0.00068 -0.00031 0.00033
F20 -0.00041 -0.00129 -0.00028
F21 0.00011 0.00079 -0.00079
F22 -0.00146 -0.00073 -0.00168
F23 0.00054 -0.00056 -0.00224
F24 0.00002 -0.00161 -0.00054
F25 -0.01904 0.00576 -0.00637
F26 0.00062 0.00094 -0.00001
F27 -0.00007 -0.00083 0.00192
F28 0.00044 -0.00182 -0.00172
F29 0.00077 -0.00091 0.00195
F30 -0.00026 -0.00023 0.00023
F31 -0.00056 0.00004 -0.00413
F32 0.03124 0.00945 0.02134
F33 0.00004 -0.00218 0.00171
F34 0.00060 -0.00168 0.00289
F35 -0.00058 -0.00048 0.00129
F36 0.00019 0.00225 0.00068
Na1 -0.00010 -0.00080 -0.00113
Na2 0.00034 -0.00160 -0.00082
Na3 -0.00289 -0.00209 0.00793
Na4 -0.00016 0.00004 0.00110
Na5 -0.00048 0.00125 -0.00109
Na6 0.00085 -0.00227 -0.00001
Na7 -0.00145 0.00092 -0.00260
Si1 -0.00066 0.00333 -0.00610
Si2 0.00054 0.00091 -0.00848
Si3 0.03899 -0.05495 0.06850
Si4 0.00005 -0.00377 -0.00256
Si5 -0.00086 0.00216 -0.00684
Si6 -0.00302 -0.00061 0.00279
K1 0.00045 0.00204 -0.00405
K2 -0.00060 0.00100 -0.00028
K3 -0.00076 -0.00422 -0.00265

F3 moved by 0.00004 0.00700 -0.01327
Li1 0.00000 0.00084 0.00030
Li2 -0.00063 -0.00010 -0.00072
Li3 0.00161 -0.00224 0.00007
Li4 0.00190 0.00387 -0.00150
Li5 0.00034 -0.00134 -0.00040
Li6 -0.00077 -0.00086 -0.00087
Li7 0.00000 -0.00004 -0.00007
Li8 0.00194 0.00073 -0.00171
O1 -0.00067 -0.00077 -0.00193
O2 -0.00917 0.00166 0.00454
O3 0.00002 -0.00074 -0.00065
F1 0.00079 0.00067 -0.00066
F2 0.00005 -0.00010 -0.00045
F3 0.06998 -0.09328 0.11163
F4 -0.00042 -0.00059 -0.00003
F5 -0.00027 0.00137 -0.00023
F6 -0.00091 -0.00008 -0.00159
F7 0.00037 0.00075 0.00095
F8 0.00165 0.00104 0.00357
F9 -0.00312 -0.00034 0.00959
F10 0.00118 -0.00042 -0.00275
F11 0.00127 0.00008 -0.00158
F12 -0.00074 -0.00069 -0.00021
F13 0.00041 -0.00023 -0.00013
F14 -0.00081 -0.00104 -0.00145
F15 -0.01297 0.04727 -0.03568
F16 -0.00017 0.00028 -0.00210
F17 -0.00121 -0.00067 0.00014
F18 0.00146 0.00029 0.00155
F19 0.00093 0.00089 0.00047
F20 -0.00042 0.00049 0.00055
F21 0.00051 -0.00046 0.00155
F22 0.00015 0.00065 0.00194
F23 -0.00137 -0.00105 0.00124
F24 -0.00064 0.00241 0.00063
F25 0.01865 -0.00503 0.00431
F26 -0.00036 -0.00085 -0.00145
F27 0.00021 0.00048 0.00104
F28 0.00235 -0.00142 0.00035
F29 0.00019 0.00121 -0.00133
F30 -0.00036 0.00032 -0.00114
F31 -0.00114 -0.00001 -0.00065
F32 -0.03264 -0.00916 -0.02154
F33 0.00010 -0.00031 -0.00134
F34 -0.00023 0.00272 -0.00235
F35 0.00009 -0.00013 -0.00026
F36 -0.00016 0.00057 -0.00060
Na1 -0.00003 -0.00083 0.00011
Na2 -0.00029 0.00082 0.00083
Na3 0.00140 0.00094 -0.00603
Na4 0.00032 -0.00213 -0.00068
Na5 -0.00018 -0.00048 0.00016
Na6 0.00039 0.00067 0.00000
Na7 0.00129 -0.00054 0.00206
Si1 0.00324 0.00182 0.00403
Si2 -0.00118 -0.00157 0.00322
Si3 -0.04146 0.05465 -0.06511
Si4 0.00212 0.00101 0.00234
Si5 -0.00126 -0.00120 0.00054
Si6 0.00141 -0.00122 -0.00425
K1 -0.00169 -0.00095 0.00339
K2 -0.00187 0.00019 -0.00176
K3 0.00076 0.00228 0.00200

F4 moved by 0.01500 0.00001 0.00005
Li1 0.00122 0.00301 0.00553
Li2 0.00045 0.00247 0.00005
Li3 0.00176 0.00068 0.00303
Li4 0.00160 0.00095 0.00112
Li5 -0.00629 0.00420 -0.00038
Li6 -0.00192 -0.00423 0.00081
Li7 -0.00150 0.00002 -0.00028
Li8 0.00193 -0.00007 -0.00009
O1 -0.00111 -0.00062 -0.00037
O2 0.00681 -0.04023 0.00165
O3 -0.00092 -0.00119 -0.00002
F1 0.00257 0.00005 0.00146
F2 0.00058 0.00072 0.00011
F3 0.00004 0.00089 0.00012
F4 -0.12250 -0.03776 0.01472
F5 -0.00034 0.00025 0.00144
F6 0.00068 -0.00033 -0.00075
F7 0.00004 0.00076 0.00157
F8 0.00488 0.02251 0.01812
F9 0.00134 -0.00021 -0.00025
F10 0.00079 0.00083 -0.00180
F11 0.00096 -0.00024 0.00022
F12 -0.00075 -0.00002 -0.00012
F13 0.00051 0.00018 -0.00039
F14 -0.00021 -0.00085 0.00048
F15 0.00343 -0.00003 -0.00066
F16 -0.00091 0.00049 0.00061
F17 -0.00044 -0.00018 0.00076
F18 -0.00160 0.00610 -0.00133
F19 0.00500 -0.00422 0.00224
F20 0.00135 -0.00282 -0.00123
F21 0.00109 0.00098 0.00008
F22 -0.00220 0.00166 0.00049
F23 -0.00093 -0.00083 -0.00052
F24 0.01615 0.00507 0.00094
F25 -0.00052 -0.00117 0.00109
F26 -0.00042 0.00010 -0.00109
F27 -0.00086 -0.00038 0.00174
F28 0.04798 0.02362 -0.02105
F29 0.00011 -0.00031 0.00097
F30 0.00076 0.00188 -0.00497
F31 -0.01021 0.00350 -0.00737
F32 0.00119 -0.00224 -0.00100
F33 0.00007 -0.00139 0.00019
F34 0.00093 0.00054 -0.00231
F35 -0.00061 -0.00048 0.00058
F36 -0.00024 0.00144 -0.00035
Na1 0.00155 0.00014 -0.00144
Na2 0.00000 -0.00083 0.00040
Na3 -0.00151 -0.00160 0.00093
Na4 0.00057 -0.00044 -0.00418
Na5 -0.00069 0.00057 -0.00031
Na6 0.00133 -0.00107 0.00016
Na7 0.00169 0.00042 0.00034
Si1 0.00273 0.00315 -0.00112
Si2 -0.00180 -0.00069 0.00227
Si3 -0.00875 0.00193 -0.00175
Si4 0.00231 -0.00171 0.00085
Si5 -0.00058 0.00060 -0.00396
Si6 0.05792 0.01695 -0.00363
K1 -0.00250 0.00062 -0.00137
K2 -0.00132 0.00046 -0.00155
K3 -0.00074 -0.00152 0.00048

F4 moved by -0.01500 -0.00001 -0.00005
Li1 -0.00138 -0.00059 -0.00384
Li2 -0.00134 -0.00135 -0.00032
Li3 -0.00228 0.00110 -0.00403
Li4 0.00006 0.00055 0.00073
Li5 0.00792 -0.00369 0.00093
Li6 -0.00001 0.00439 -0.00108
Li7 0.00149 0.00022 -0.00018
Li8 0.00007 0.00075 -0.00038
O1 0.00007 -0.00025 -0.00025
O2 -0.01170 0.03937 0.00144
O3 0.00185 -0.00034 0.00249
F1 0.00222 -0.00002 0.00117
F2 0.00031 0.00049 0.00030
F3 -0.00222 0.00095 -0.00046
F4 0.12240 0.03645 -0.01544
F5 -0.00058 0.00001 0.00019
F6 -0.00211 -0.00074 -0.00003
F7 0.00047 0.00084 0.00096
F8 -0.00144 -0.02116 -0.01099
F9 -0.00219 0.00001 -0.00264
F10 0.00160 -0.00014 -0.00205
F11 0.00138 -0.00004 -0.00043
F12 -0.00149 -0.00063 0.00155
F13 0.00096 0.00016 0.00128
F14 -0.00064 -0.00105 0.00011
F15 -0.00317 0.00001 -0.00027
F16 -0.00164 0.00047 0.00163
F17 0.00029 -0.00100 0.00160
F18 0.00403 -0.00126 -0.00014
F19 -0.00343 0.00488 -0.00148
F20 -0.00217 0.00205 0.00153
F21 -0.00046 -0.00065 0.00066
F22 0.00088 -0.00173 -0.00020
F23 0.00008 -0.00078 -0.00046
F24 -0.01628 -0.00410 -0.00085
F25 -0.00029 0.00181 -0.00287
F26 0.00068 0.00000 -0.00038
F27 0.00100 0.00003 0.00121
F28 -0.04682 -0.02788 0.02047
F29 0.00083 0.00061 -0.00034
F30 -0.00138 -0.00177 0.00398
F31 0.00859 -0.00318 0.00218
F32 -0.00201 0.00285 0.00104
F33 0.00006 -0.00107 0.00017
F34 -0.00055 0.00048 0.00283
F35 0.00012 -0.00014 0.00045
F36 0.00026 0.00137 0.00040
Na1 -0.00168 -0.00176 0.00043
Na2 0.00005 0.00005 -0.00037
Na3 -0.00018 0.00058 0.00107
Na4 -0.00023 -0.00165 0.00469
Na5 0.00003 0.00018 -0.00063
Na6 -0.00005 -0.00053 -0.00018
Na7 -0.00185 -0.00005 -0.00088
Si1 -0.00009 0.00203 -0.00093
Si2 0.00113 0.00008 -0.00742
Si3 0.01113 -0.00506 0.00605
Si4 -0.00014 -0.00104 -0.00104
Si5 -0.00153 0.00031 -0.00233
Si6 -0.05960 -0.02044 0.00248
K1 0.00126 0.00047 0.00071
K2 -0.00107 0.00102 -0.00070
K3 0.00070 -0.00040 -0.00119

F4 moved by -0.00222 0.01484 -0.00003
Li1 0.00140 0.00641 -0.00252
Li2 0.00305 -0.00469 -0.00186
Li3 -0.00593 0.01501 0.00097
Li4 0.00103 -0.00368 0.00157
Li5 0.00235 0.00424 -0.00093
Li6 -0.00633 -0.00552 0.00168
Li7 0.00060 -0.00112 0.00128
Li8 0.00068 -0.00260 0.00062
O1 -0.00073 -0.00004 0.00074
O2 -0.04562 0.06423 -0.00269
O3 -0.00042 -0.00180 -0.00088
F1 0.00272 0.00051 0.00158
F2 0.00075 0.00155 -0.00064
F3 -0.00213 0.00247 -0.00098
F4 -0.01667 -0.24927 0.02938
F5 -0.00042 0.00004 0.00211
F6 -0.00048 -0.00167 -0.00168
F7 0.00031 -0.00027 0.00124
F8 0.01836 0.01943 0.02137
F9 -0.00288 -0.00146 -0.00502
F10 0.00067 0.00209 -0.00097
F11 0.00123 -0.00070 -0.00089
F12 -0.00058 0.00025 -0.00129
F13 0.00083 -0.00010 0.00067
F14 -0.00016 -0.00076 0.00116
F15 -0.00377 -0.00062 0.00086
F16 -0.00107 0.00016 0.00063
F17 -0.00016 0.00087 -0.00042
F18 0.00423 0.00671 -0.00254
F19 -0.00605 0.00418 -0.00227
F20 -0.00293 -0.00095 0.00282
F21 0.00085 0.00242 -0.00019
F22 -0.00011 0.00973 0.00116
F23 -0.00094 0.00248 -0.00030
F24 0.00753 -0.00215 0.00064
F25 -0.00061 0.00467 -0.00486
F26 -0.00039 0.00174 -0.00200
F27 0.00098 -0.00069 0.00504
F28 0.01525 -0.00615 -0.00560
F29 0.00035 -0.00068 0.00157
F30 0.00389 0.00064 -0.00846
F31 0.00306 0.00910 -0.02894
F32 -0.00307 0.00801 0.00269
F33 0.00010 -0.00079 0.00121
F34 0.00012 -0.00262 0.00100
F35 -0.00064 0.00046 0.00070
F36 0.00021 0.00136 -0.00129
Na1 0.00167 -0.00210 0.00532
Na2 -0.00002 -0.00186 0.00064
Na3 -0.00118 -0.00333 0.00056
Na4 -0.00233 0.00486 -0.00342
Na5 -0.00023 0.00011 -0.00178
Na6 0.00124 -0.00137 0.00269
Na7 0.00076 -0.00045 -0.00397
Si1 0.00209 0.00253 -0.00002
Si2 -0.00247 0.00469 0.00382
Si3 0.01940 -0.01148 0.01156
Si4 0.00154 -0.00391 0.00099
Si5 -0.00225 0.00138 -0.00765
Si6 0.01660 0.13117 -0.01151
K1 -0.00151 0.00180 -0.00201
K2 -0.00154 -0.00128 -0.00208
K3 -0.00027 -0.00113 0.00131

F4 moved by 0.00222 -0.01484 0.00003
Li1 -0.00151 -0.00396 0.00424
Li2 -0.00385 0.00575 0.00157
Li3 0.00464 -0.01299 -0.00174
Li4 0.00064 0.00517 0.00030
Li5 -0.00066 -0.00365 0.00147
Li6 0.00429 0.00573 -0.00194
Li7 -0.00059 0.00138 -0.00175
Li8 0.00133 0.00328 -0.00111
O1 -0.00031 -0.00083 -0.00137
O2 0.04259 -0.06726 0.00588
O3 0.00136 0.00027 0.00338
F1 0.00207 -0.00048 0.00105
F2 0.00014 -0.00034 0.00105
F3 -0.00004 -0.00062 0.00064
F4 0.02057 0.26185 -0.03241
F5 -0.00050 0.00021 -0.00049
F6 -0.00096 0.00059 0.00093
F7 0.00021 0.00187 0.00128
F8 -0.01548 -0.01819 -0.01448
F9 0.00209 0.00133 0.00218
F10 0.00172 -0.00141 -0.00289
F11 0.00111 0.00042 0.00067
F12 -0.00166 -0.00091 0.00273
F13 0.00064 0.00043 0.00020
F14 -0.00069 -0.00114 -0.00059
F15 0.00413 0.00067 -0.00181
F16 -0.00149 0.00079 0.00164
F17 0.00001 -0.00206 0.00279
F18 -0.00186 -0.00186 0.00109
F19 0.00750 -0.00356 0.00301
F20 0.00206 0.00013 -0.00251
F21 -0.00021 -0.00211 0.00093
F22 -0.00116 -0.00960 -0.00084
F23 0.00008 -0.00409 -0.00068
F24 -0.00822 0.00282 -0.00056
F25 -0.00020 -0.00406 0.00314
F26 0.00064 -0.00164 0.00050
F27 -0.00082 0.00034 -0.00207
F28 -0.01210 0.00318 0.00408
F29 0.00059 0.00100 -0.00094
F30 -0.00445 -0.00059 0.00746
F31 -0.00487 -0.00902 0.02453
F32 0.00231 -0.00749 -0.00270
F33 0.00005 -0.00168 -0.00086
F34 0.00025 0.00364 -0.00041
F35 0.00014 -0.00108 0.00034
F36 -0.00019 0.00145 0.00135
Na1 -0.00179 0.00050 -0.00629
Na2 0.00007 0.00108 -0.00060
Na3 -0.00050 0.00230 0.00144
Na4 0.00254 -0.00694 0.00392
Na5 -0.00043 0.00065 0.00086
Na6 0.00002 -0.00023 -0.00273
Na7 -0.00092 0.00079 0.00345
Si1 0.00055 0.00264 -0.00206
Si2 0.00180 -0.00524 -0.00908
Si3 -0.01730 0.00830 -0.00742
Si4 0.00064 0.00116 -0.00115
Si5 0.00011 -0.00048 0.00137
Si6 -0.02383 -0.14742 0.01276
K1 0.00028 -0.00072 0.00134
K2 -0.00087 0.00277 -0.00019
K3 0.00024 -0.00079 -0.00201

F4 moved by -0.00004 -0.00700 0.01327
Li1 0.00311 -0.00332 -0.00207
Li2 -0.00182 0.00211 0.00220
Li3 0.00434 -0.00546 0.00387
Li4 0.00073 0.00304 0.00092
Li5 0.00110 -0.00303 0.00312
Li6 0.00251 0.00442 0.00076
Li7 -0.00022 0.00135 -0.00101
Li8 0.00104 0.00247 -0.00054
O1 -0.00082 -0.00049 0.00074
O2 0.01472 -0.02607 -0.00892
O3 0.00161 -0.00044 0.00479
F1 0.00239 -0.00013 0.00187
F2 -0.00002 -0.00024 0.00132
F3 -0.00065 -0.00006 -0.00022
F4 0.03217 0.15410 -0.09374
F5 -0.00005 0.00082 0.00082
F6 -0.00169 -0.00039 0.00058
F7 0.00069 0.00172 0.00275
F8 0.00715 0.01483 0.00237
F9 0.00076 -0.00058 -0.00112
F10 0.00109 0.00010 -0.00163
F11 0.00115 0.00003 0.00151
F12 -0.00184 -0.00171 0.00326
F13 0.00057 0.00030 0.00190
F14 -0.00017 -0.00062 0.00069
F15 0.00183 0.00067 -0.00217
F16 -0.00182 0.00054 0.00249
F17 0.00008 -0.00263 0.00322
F18 -0.00046 -0.00144 -0.00294
F19 0.00597 -0.00302 0.00022
F20 -0.00102 0.00161 -0.00110
F21 -0.00011 -0.00152 0.00037
F22 -0.00064 -0.00444 -0.00171
F23 -0.00019 -0.00259 -0.00095
F24 -0.00512 0.00168 -0.00333
F25 -0.00013 -0.00155 -0.00011
F26 0.00052 -0.00128 0.00052
F27 0.00084 0.00157 0.00316
F28 -0.02468 -0.00902 -0.00076
F29 0.00062 0.00068 0.00089
F30 -0.00558 -0.00349 0.00834
F31 -0.00634 -0.03618 0.04431
F32 0.00087 -0.00347 -0.00141
F33 0.00009 -0.00028 0.00074
F34 -0.00152 0.00207 0.00233
F35 -0.00011 -0.00047 0.00121
F36 -0.00027 0.00122 0.00216
Na1 -0.00254 0.00282 -0.00615
Na2 0.00000 0.00113 -0.00099
Na3 -0.00075 0.00064 0.00176
Na4 -0.00150 -0.00489 0.00331
Na5 -0.00025 -0.00024 -0.00068
Na6 -0.00090 0.00145 -0.00342
Na7 0.00047 -0.00141 0.00061
Si1 0.00021 0.00306 -0.00570
Si2 0.00344 -0.00126 -0.01227
Si3 -0.00664 0.00369 0.00040
Si4 0.00152 0.00006 -0.00410
Si5 -0.00196 -0.00212 -0.00579
Si6 -0.02044 -0.08488 0.05665
K1 -0.00096 -0.00060 -0.00032
K2 -0.00112 0.00123 -0.00087
K3 0.00068 0.00000 -0.00223

F4 moved by 0.00004 0.00700 -0.01327
Li1 -0.00320 0.00567 0.00381
Li2 0.00095 -0.00098 -0.00250
Li3 -0.00589 0.00757 -0.00460
Li4 0.00093 -0.00156 0.00092
Li5 0.00055 0.00360 -0.00259
Li6 -0.00450 -0.00423 -0.00109
Li7 0.00022 -0.00111 0.00052
Li8 0.00095 -0.00177 0.00008
O1 -0.00022 -0.00037 -0.00136
O2 -0.01932 0.02556 0.01177
O3 -0.00068 -0.00111 -0.00234
F1 0.00239 0.00015 0.00075
F2 0.00090 0.00147 -0.00091
F3 -0.00154 0.00191 -0.00013
F4 -0.03015 -0.15102 0.09117
F5 -0.00087 -0.00056 0.00079
F6 0.00029 -0.00069 -0.00134
F7 -0.00017 -0.00009 -0.00022
F8 -0.00371 -0.01309 0.00522
F9 -0.00158 0.00040 -0.00179
F10 0.00129 0.00060 -0.00222
F11 0.00118 -0.00032 -0.00173
F12 -0.00038 0.00106 -0.00184
F13 0.00088 0.00004 -0.00102
F14 -0.00068 -0.00127 -0.00010
F15 -0.00154 -0.00065 0.00124
F16 -0.00072 0.00041 -0.00025
F17 -0.00024 0.00142 -0.00086
F18 0.00285 0.00629 0.00143
F19 -0.00445 0.00363 0.00062
F20 0.00020 -0.00242 0.00137
F21 0.00074 0.00184 0.00039
F22 -0.00067 0.00439 0.00205
F23 -0.00066 0.00098 -0.00003
F24 0.00445 -0.00094 0.00345
F25 -0.00067 0.00221 -0.00170
F26 -0.00026 0.00140 -0.00199
F27 -0.00069 -0.00190 -0.00022
F28 0.02728 0.00582 -0.00084
F29 0.00032 -0.00038 -0.00027
F30 0.00515 0.00372 -0.00951
F31 0.00436 0.03465 -0.04699
F32 -0.00168 0.00410 0.00146
F33 0.00005 -0.00219 -0.00039
F34 0.00195 -0.00107 -0.00180
F35 -0.00038 -0.00016 -0.00019
F36 0.00028 0.00161 -0.00207
Na1 0.00246 -0.00449 0.00520
Na2 0.00005 -0.00193 0.00102
Na3 -0.00093 -0.00167 0.00025
Na4 0.00183 0.00277 -0.00268
Na5 -0.00040 0.00100 -0.00024
Na6 0.00213 -0.00302 0.00338
Na7 -0.00062 0.00178 -0.00116
Si1 0.00244 0.00217 0.00368
Si2 -0.00420 0.00070 0.00716
Si3 0.00900 -0.00689 0.00392
Si4 0.00067 -0.00286 0.00389
Si5 -0.00016 0.00299 -0.00048
Si6 0.01660 0.07688 -0.05793
K1 -0.00028 0.00171 -0.00037
K2 -0.00128 0.00026 -0.00137
K3 -0.00070 -0.00193 0.00153

F5 moved by 0.01500 0.00001 0.00005
Li1 -0.00624 -0.00056 -0.00111
Li2 -0.00221 0.00020 0.00030
Li3 -0.00033 0.00155 0.00027
Li4 0.00050 0.00068 0.00133
Li5 0.00002 0.00121 0.00223
Li6 -0.00003 -0.00013 0.00053
Li7 0.00009 -0.00001 0.00027
Li8 0.00045 -0.00016 0.00002
O1 0.00454 0.00384 -0.00551
O2 -0.00243 -0.00030 0.00155
O3 0.00169 -0.00033 0.00170
F1 0.00693 0.00632 0.00288
F2 0.00085 0.00054 0.00035
F3 -0.00141 0.00099 -0.00034
F4 -0.00002 -0.00193 0.00020
F5 -0.20001 -0.03978 0.05225
F6 -0.00127 -0.00067 -0.00087
F7 -0.00101 0.02351 -0.00592
F8 0.00190 0.00072 0.00368
F9 -0.00092 -0.00042 -0.00145
F10 0.00274 0.00006 -0.00197
F11 0.00132 0.00081 0.00096
F12 -0.00136 0.00065 0.00025
F13 0.00508 -0.00116 0.00225
F14 -0.01024 -0.00120 -0.00024
F15 -0.00006 -0.00019 -0.00067
F16 -0.00176 -0.00005 0.00135
F17 0.00083 0.00080 0.00101
F18 0.00148 0.00275 -0.00065
F19 0.00122 0.00041 -0.00045
F20 0.00723 -0.00134 -0.00235
F21 -0.00003 0.00048 -0.00028
F22 -0.00076 -0.00032 0.00060
F23 0.00013 -0.00040 -0.00102
F24 -0.00145 -0.00046 -0.00189
F25 -0.00038 0.00037 -0.00095
F26 0.00068 0.00085 -0.00173
F27 0.06685 0.01952 0.01153
F28 0.00245 -0.00227 -0.00078
F29 0.00264 0.00076 0.00154
F30 -0.00032 -0.00005 -0.00080
F31 -0.00028 0.00125 -0.00083
F32 -0.00053 0.00019 -0.00051
F33 0.02335 -0.01979 -0.02997
F34 0.00022 -0.00087 -0.00032
F35 0.00180 -0.00054 0.00041
F36 0.00131 0.00204 0.00008
Na1 -0.00040 -0.00112 -0.00040
Na2 0.00064 -0.00093 0.00123
Na3 -0.00072 -0.00076 0.00135
Na4 0.00751 0.00280 0.00128
Na5 0.02128 0.00452 0.00205
Na6 0.00035 -0.00228 -0.00047
Na7 -0.00187 0.00041 0.00130
Si1 -0.00517 -0.00119 -0.00374
Si2 -0.00038 0.00067 -0.00222
Si3 0.00186 -0.00126 0.00298
Si4 -0.00624 -0.00333 -0.00080
Si5 0.07664 0.01005 -0.02457
Si6 -0.00240 -0.00135 -0.00222
K1 0.00135 0.00022 -0.00163
K2 0.00402 -0.00314 -0.00053
K3 0.00019 -0.00084 -0.00059

F5 moved by -0.01500 -0.00001 -0.00005
Li1 0.00613 0.00301 0.00282
Li2 0.00131 0.00089 -0.00053
Li3 -0.00129 0.00049 -0.00088
Li4 0.00115 0.00083 0.00052
Li5 0.00166 -0.00066 -0.00164
Li6 -0.00191 0.00036 -0.00083
Li7 -0.00008 0.00026 -0.00075
Li8 0.00154 0.00086 -0.00049
O1 -0.00550 -0.00472 0.00493
O2 -0.00203 -0.00037 0.00165
O3 -0.00074 -0.00119 0.00080
F1 -0.00212 -0.00620 -0.00025
F2 0.00003 0.00066 0.00008
F3 -0.00077 0.00084 0.00000
F4 -0.00027 -0.00206 -0.00080
F5 0.20527 0.04240 -0.05652
F6 -0.00016 -0.00040 0.00011
F7 0.00185 -0.02173 0.00841
F8 0.00136 0.00076 0.00357
F9 0.00011 0.00025 -0.00141
F10 -0.00035 0.00062 -0.00187
F11 0.00101 -0.00108 -0.00116
F12 -0.00088 -0.00129 0.00119
F13 -0.00358 0.00144 -0.00130
F14 0.00940 -0.00057 0.00024
F15 0.00036 0.00020 -0.00028
F16 -0.00079 0.00101 0.00090
F17 -0.00098 -0.00198 0.00136
F18 0.00091 0.00206 -0.00081
F19 0.00039 0.00017 0.00123
F20 -0.00799 0.00054 0.00253
F21 0.00065 -0.00016 0.00103
F22 -0.00051 0.00023 -0.00030
F23 -0.00098 -0.00123 0.00002
F24 0.00081 0.00127 0.00198
F25 -0.00041 0.00025 -0.00081
F26 -0.00041 -0.00076 0.00027
F27 -0.06952 -0.02070 -0.00909
F28 0.00035 -0.00097 -0.00062
F29 -0.00169 -0.00042 -0.00091
F30 -0.00029 0.00014 -0.00011
F31 -0.00141 -0.00123 -0.00396
F32 -0.00026 0.00039 0.00053
F33 -0.02355 0.01783 0.03107
F34 0.00018 0.00191 0.00086
F35 -0.00227 -0.00007 0.00062
F36 -0.00126 0.00077 -0.00001
Na1 0.00027 -0.00051 -0.00061
Na2 -0.00060 0.00012 -0.00118
Na3 -0.00095 -0.00025 0.00066
Na4 -0.00731 -0.00501 -0.00093
Na5 -0.01943 -0.00332 -0.00255
Na6 0.00089 0.00068 0.00042
Na7 0.00169 -0.00004 -0.00183
Si1 0.00777 0.00631 0.00167
Si2 -0.00032 -0.00131 -0.00299
Si3 0.00035 -0.00183 0.00125
Si4 0.00835 0.00062 0.00052
Si5 -0.08486 -0.01208 0.02420
Si6 0.00078 -0.00052 0.00081
K1 -0.00256 0.00088 0.00097
K2 -0.00641 0.00475 -0.00176
K3 -0.00020 -0.00107 -0.00012

F5 moved by -0.00222 0.01484 -0.00003
Li1 -0.00032 0.00160 0.00004
Li2 -0.00014 0.00130 0.00018
Li3 -0.00078 0.00083 -0.00130
Li4 0.00099 0.00051 0.00193
Li5 0.00115 0.00070 -0.00037
Li6 -0.00119 0.00077 0.00075
Li7 -0.00001 -0.00022 0.00020
Li8 0.00093 -0.00053 0.00044
O1 0.00185 -0.00433 -0.00223
O2 -0.00216 0.00024 0.00239
O3 0.00097 0.00114 0.00191
F1 0.00756 0.00477 0.00258
F2 0.00050 0.00101 -0.00046
F3 -0.00152 0.00243 -0.00076
F4 -0.00006 -0.00207 0.00037
F5 -0.01023 -0.11511 0.01778
F6 -0.00075 0.00044 -0.00009
F7 0.02675 0.05087 -0.01858
F8 0.00183 0.00081 0.00437
F9 -0.00047 0.00212 0.00045
F10 0.00147 -0.00016 -0.00270
F11 0.00118 0.00111 0.00082
F12 -0.00134 0.00319 -0.00034
F13 -0.00021 0.00016 -0.00032
F14 0.00209 -0.00727 -0.01498
F15 -0.00009 0.00016 0.00006
F16 -0.00210 0.00270 0.00272
F17 0.00026 0.00155 0.00081
F18 0.00137 0.00313 -0.00063
F19 0.00071 0.00019 0.00036
F20 -0.00063 -0.00219 0.00065
F21 0.00037 0.00037 -0.00074
F22 -0.00140 -0.00072 -0.00140
F23 -0.00040 -0.00066 -0.00127
F24 -0.00035 -0.00055 0.00110
F25 -0.00034 0.00188 -0.00142
F26 0.00005 0.00021 -0.00167
F27 0.00683 -0.00989 0.00200
F28 0.00139 -0.00148 -0.00010
F29 0.00074 0.00009 0.00125
F30 -0.00025 0.00072 -0.00044
F31 -0.00002 0.00071 -0.00073
F32 -0.00045 0.00039 -0.00052
F33 -0.02778 0.00493 0.02637
F34 0.00001 0.00151 0.00117
F35 -0.00032 0.00038 0.00062
F36 0.00109 0.00202 -0.00080
Na1 -0.00011 -0.00151 -0.00047
Na2 -0.00030 -0.00139 0.00306
Na3 -0.00082 -0.00068 0.00192
Na4 0.00162 0.00643 0.00109
Na5 -0.00132 0.00404 -0.00072
Na6 -0.00039 -0.00442 -0.00082
Na7 0.00062 0.00123 -0.00159
Si1 -0.00180 -0.00214 -0.00397
Si2 0.00013 -0.00601 -0.00388
Si3 0.00136 -0.00488 0.00133
Si4 0.00044 -0.00145 0.00306
Si5 -0.00072 0.05803 -0.00886
Si6 -0.00129 -0.00219 -0.00342
K1 -0.00133 0.00042 -0.00322
K2 -0.00361 0.00811 -0.00254
K3 0.00069 -0.00327 -0.00051

F5 moved by 0.00222 -0.01484 0.00003
Li1 0.00019 0.00075 0.00162
Li2 -0.00073 -0.00017 -0.00045
Li3 -0.00083 0.00121 0.00070
Li4 0.00068 0.00100 -0.00007
Li5 0.00051 -0.00017 0.00092
Li6 -0.00074 -0.00053 -0.00102
Li7 0.00001 0.00046 -0.00068
Li8 0.00106 0.00123 -0.00090
O1 -0.00284 0.00351 0.00158
O2 -0.00232 -0.00090 0.00080
O3 -0.00003 -0.00267 0.00059
F1 -0.00265 -0.00464 0.00007
F2 0.00039 0.00021 0.00088
F3 -0.00066 -0.00058 0.00040
F4 -0.00025 -0.00191 -0.00096
F5 0.01123 0.11629 -0.01654
F6 -0.00068 -0.00151 -0.00066
F7 -0.02725 -0.05103 0.02186
F8 0.00143 0.00067 0.00287
F9 -0.00034 -0.00229 -0.00333
F10 0.00092 0.00085 -0.00116
F11 0.00116 -0.00138 -0.00101
F12 -0.00089 -0.00385 0.00179
F13 0.00169 0.00019 0.00121
F14 -0.00292 0.00560 0.01525
F15 0.00040 -0.00015 -0.00101
F16 -0.00046 -0.00175 -0.00044
F17 -0.00041 -0.00273 0.00155
F18 0.00102 0.00169 -0.00083
F19 0.00090 0.00039 0.00044
F20 -0.00017 0.00139 -0.00036
F21 0.00026 -0.00005 0.00148
F22 0.00009 0.00061 0.00168
F23 -0.00044 -0.00097 0.00027
F24 -0.00027 0.00135 -0.00103
F25 -0.00047 -0.00125 -0.00036
F26 0.00021 -0.00010 0.00019
F27 -0.00612 0.00976 0.00105
F28 0.00141 -0.00173 -0.00128
F29 0.00022 0.00020 -0.00062
F30 -0.00036 -0.00064 -0.00047
F31 -0.00169 -0.00066 -0.00405
F32 -0.00035 0.00019 0.00053
F33 0.02751 -0.00748 -0.02561
F34 0.00038 -0.00049 -0.00063
F35 -0.00016 -0.00101 0.00042
F36 -0.00109 0.00082 0.00088
Na1 -0.00002 -0.00013 -0.00054
Na2 0.00034 0.00058 -0.00304
Na3 -0.00086 -0.00033 0.00011
Na4 -0.00164 -0.00894 -0.00113
Na5 0.00044 -0.00328 -0.00027
Na6 0.00165 0.00284 0.00078
Na7 -0.00080 -0.00085 0.00109
Si1 0.00438 0.00732 0.00186
Si2 -0.00080 0.00539 -0.00138
Si3 0.00086 0.00175 0.00296
Si4 0.00172 -0.00136 -0.00325
Si5 -0.00188 -0.05707 0.00288
Si6 -0.00030 0.00028 0.00199
K1 0.00011 0.00069 0.00255
K2 0.00092 -0.00592 -0.00002
K3 -0.00072 0.00134 -0.00021

F5 moved by -0.00004 -0.00700 0.01327
Li1 0.00092 -0.00015 0.00245
Li2 -0.00030 0.00104 -0.00126
Li3 -0.00116 -0.00031 -0.00167
Li4 0.00076 0.00179 -0.00093
Li5 0.00229 -0.00097 -0.00148
Li6 -0.00143 0.00082 -0.00369
Li7 -0.00003 0.00101 -0.00171
Li8 0.00107 0.00120 -0.00055
O1 -0.00808 -0.00240 0.00074
O2 -0.00246 0.00036 0.00221
O3 -0.00023 -0.00159 0.00047
F1 -0.00161 -0.00381 -0.00158
F2 0.00042 -0.00019 0.00060
F3 -0.00073 -0.00018 0.00095
F4 0.00034 -0.00072 0.00003
F5 0.07097 0.08147 -0.14189
F6 -0.00043 -0.00068 0.00030
F7 -0.01916 -0.04172 0.00570
F8 0.00192 0.00132 0.00460
F9 -0.00025 0.00000 -0.00201
F10 0.00106 0.00000 -0.00119
F11 0.00124 -0.00075 -0.00130
F12 -0.00092 -0.00301 0.00156
F13 0.00013 0.00035 -0.00166
F14 -0.00659 -0.01348 0.05843
F15 -0.00014 0.00039 0.00062
F16 -0.00060 -0.00015 -0.00050
F17 -0.00046 -0.00209 0.00100
F18 0.00114 0.00229 -0.00044
F19 0.00055 0.00006 0.00185
F20 -0.00436 0.00087 0.00078
F21 0.00032 -0.00153 0.00296
F22 0.00079 -0.00082 0.00250
F23 -0.00047 -0.00171 0.00066
F24 -0.00052 0.00257 0.00413
F25 -0.00031 -0.00069 -0.00017
F26 0.00011 -0.00112 0.00109
F27 0.00438 0.00598 -0.00899
F28 0.00080 -0.00069 -0.00046
F29 -0.00036 0.00120 -0.00139
F30 -0.00045 -0.00014 0.00069
F31 -0.00123 0.00030 -0.00364
F32 -0.00065 0.00058 0.00193
F33 -0.01552 0.01192 0.00424
F34 0.00012 0.00159 0.00060
F35 -0.00026 -0.00090 -0.00068
F36 -0.00111 0.00011 0.00007
Na1 0.00002 -0.00024 -0.00126
Na2 0.00090 0.00328 -0.00296
Na3 -0.00141 0.00020 -0.00153
Na4 -0.00144 -0.00505 0.00462
Na5 0.00463 -0.00069 0.00477
Na6 0.00129 0.00172 0.00142
Na7 0.00108 -0.00093 -0.00148
Si1 0.00473 0.00516 0.00403
Si2 -0.00046 0.00117 -0.00301
Si3 0.00111 -0.00109 -0.00091
Si4 0.00450 0.00235 -0.00079
Si5 -0.03091 -0.03552 0.07153
Si6 -0.00050 -0.00289 -0.00121
K1 -0.00169 -0.00266 -0.00046
K2 -0.00102 -0.00246 0.00267
K3 -0.00039 0.00026 0.00054

F5 moved by 0.00004 0.00700 -0.01327
Li1 -0.00105 0.00251 -0.00081
Li2 -0.00057 0.00009 0.00098
Li3 -0.00045 0.00236 0.00107
Li4 0.00091 -0.00028 0.00279
Li5 -0.00065 0.00151 0.00202
Li6 -0.00049 -0.00058 0.00346
Li7 0.00002 -0.00076 0.00125
Li8 0.00093 -0.00051 0.00007
O1 0.00703 0.00156 -0.00142
O2 -0.00202 -0.00102 0.00099
O3 0.00116 0.00005 0.00202
F1 0.00643 0.00384 0.00425
F2 0.00048 0.00141 -0.00020
F3 -0.00145 0.00204 -0.00129
F4 -0.00065 -0.00328 -0.00062
F5 -0.06539 -0.07818 0.13719
F6 -0.00100 -0.00039 -0.00106
F7 0.01923 0.04237 -0.00328
F8 0.00133 0.00016 0.00265
F9 -0.00055 -0.00016 -0.00084
F10 0.00134 0.00069 -0.00269
F11 0.00110 0.00047 0.00109
F12 -0.00133 0.00236 -0.00012
F13 0.00131 0.00001 0.00251
F14 0.00556 0.01113 -0.05544
F15 0.00044 -0.00037 -0.00155
F16 -0.00196 0.00110 0.00277
F17 0.00031 0.00089 0.00137
F18 0.00125 0.00254 -0.00101
F19 0.00106 0.00051 -0.00105
F20 0.00359 -0.00169 -0.00047
F21 0.00031 0.00183 -0.00222
F22 -0.00212 0.00072 -0.00223
F23 -0.00037 0.00008 -0.00165
F24 -0.00008 -0.00183 -0.00411
F25 -0.00050 0.00132 -0.00160
F26 0.00014 0.00122 -0.00258
F27 -0.00358 -0.00617 0.01213
F28 0.00200 -0.00253 -0.00092
F29 0.00131 -0.00091 0.00201
F30 -0.00016 0.00022 -0.00162
F31 -0.00049 -0.00024 -0.00112
F32 -0.00016 0.00001 -0.00190
F33 0.01580 -0.01439 -0.00422
F34 0.00027 -0.00057 -0.00007
F35 -0.00024 0.00026 0.00174
F36 0.00113 0.00273 -0.00001
Na1 -0.00014 -0.00138 0.00025
Na2 -0.00084 -0.00404 0.00301
Na3 -0.00029 -0.00122 0.00353
Na4 0.00161 0.00289 -0.00429
Na5 -0.00545 0.00148 -0.00582
Na6 -0.00003 -0.00332 -0.00147
Na7 -0.00125 0.00130 0.00099
Si1 -0.00211 0.00005 -0.00612
Si2 -0.00021 -0.00177 -0.00220
Si3 0.00112 -0.00206 0.00514
Si4 -0.00232 -0.00513 0.00068
Si5 0.02245 0.03422 -0.07329
Si6 -0.00109 0.00098 -0.00024
K1 0.00047 0.00375 -0.00016
K2 -0.00154 0.00438 -0.00508
K3 0.00036 -0.00220 -0.00126

F6 moved by 0.01500 0.00001 0.00005
Li1 -0.00067 0.00140 0.00055
Li2 -0.00198 -0.00070 -0.00212
Li3 0.00117 0.00004 0.00440
Li4 0.00000 0.00052 0.00092
Li5 0.00137 0.00152 -0.00447
Li6 0.00154 0.00177 0.00372
Li7 0.00724 -0.00089 0.00115
Li8 0.00058 0.00011 -0.00071
O1 0.00042 0.00004 -0.00054
O2 -0.00181 0.00017 0.00066
O3 0.01017 0.00233 0.00771
F1 0.00243 -0.00066 0.00034
F2 0.00433 0.00705 -0.00225
F3 -0.00136 0.00088 0.00004
F4 0.00125 -0.00156 -0.00117
F5 -0.00101 0.00001 0.00106
F6 -0.22603 -0.02794 -0.07680
F7 0.00060 -0.00074 0.00143
F8 0.00305 0.00049 0.00393
F9 -0.00078 -0.00020 -0.00108
F10 0.00181 0.00152 -0.00171
F11 0.01289 -0.00485 -0.00895
F12 0.00792 -0.01808 0.02494
F13 0.00122 0.00064 -0.00026
F14 -0.00115 -0.00144 -0.00024
F15 -0.00092 -0.00037 -0.00016
F16 -0.00684 0.00573 0.01420
F17 0.00154 -0.00039 0.00099
F18 0.00158 0.00239 -0.00060
F19 0.01116 0.00642 0.01238
F20 -0.00028 -0.00052 0.00164
F21 -0.00286 0.00010 -0.00003
F22 0.00052 -0.00027 -0.00035
F23 -0.00001 0.00024 0.00011
F24 -0.00386 0.00028 -0.00118
F25 -0.00041 0.00041 -0.00049
F26 0.00223 -0.00025 -0.00050
F27 0.00049 -0.00012 0.00187
F28 0.00251 -0.00237 -0.00023
F29 0.00257 0.00012 0.00048
F30 0.06252 -0.01863 -0.01358
F31 -0.00025 -0.00009 -0.00226
F32 -0.00054 0.00043 0.00005
F33 -0.00056 0.00005 0.00070
F34 0.02747 0.03931 0.00072
F35 0.00045 0.00039 0.00149
F36 0.00203 0.00086 -0.00051
Na1 -0.01058 -0.00184 -0.00026
Na2 0.00058 0.00250 0.00053
Na3 -0.00053 -0.00087 0.00075
Na4 0.00033 -0.00083 0.00002
Na5 -0.00041 0.00028 -0.00056
Na6 -0.00075 -0.00027 -0.00168
Na7 -0.00140 -0.00212 -0.00009
Si1 -0.00989 0.00246 0.00038
Si2 0.10506 0.01069 0.03633
Si3 0.00257 -0.00163 0.00157
Si4 -0.00495 -0.00433 0.00121
Si5 -0.00065 0.00040 -0.00297
Si6 -0.00426 -0.00082 -0.00090
K1 0.00239 0.00245 0.00035
K2 -0.00082 0.00025 -0.00191
K3 0.00154 -0.00142 0.00184

F6 moved by -0.01500 -0.00001 -0.00005
Li1 0.00057 0.00099 0.00112
Li2 0.00110 0.00180 0.00183
Li3 -0.00287 0.00195 -0.00498
Li4 0.00165 0.00098 0.00093
Li5 0.00035 -0.00098 0.00501
Li6 -0.00357 -0.00152 -0.00400
Li7 -0.00710 0.00130 -0.00153
Li8 0.00141 0.00059 0.00024
O1 -0.00145 -0.00090 -0.00009
O2 -0.00264 -0.00084 0.00254
O3 -0.00916 -0.00386 -0.00527
F1 0.00234 0.00066 0.00225
F2 -0.00345 -0.00577 0.00265
F3 -0.00082 0.00095 -0.00038
F4 -0.00154 -0.00244 0.00059
F5 0.00010 0.00025 0.00055
F6 0.23782 0.02875 0.08326
F7 -0.00007 0.00233 0.00110
F8 0.00021 0.00098 0.00333
F9 -0.00003 0.00003 -0.00179
F10 0.00057 -0.00083 -0.00215
F11 -0.01027 0.00444 0.00847
F12 -0.00999 0.01761 -0.02375
F13 0.00024 -0.00030 0.00113
F14 0.00030 -0.00047 0.00083
F15 0.00122 0.00038 -0.00078
F16 0.00452 -0.00456 -0.01147
F17 -0.00169 -0.00079 0.00135
F18 0.00081 0.00242 -0.00086
F19 -0.00938 -0.00568 -0.01125
F20 -0.00056 -0.00027 -0.00135
F21 0.00350 0.00013 0.00076
F22 -0.00180 0.00019 0.00066
F23 -0.00084 -0.00186 -0.00109
F24 0.00328 0.00054 0.00114
F25 -0.00039 0.00021 -0.00127
F26 -0.00197 0.00037 -0.00097
F27 -0.00034 -0.00022 0.00109
F28 0.00028 -0.00085 -0.00115
F29 -0.00161 0.00017 0.00013
F30 -0.06574 0.01961 0.01331
F31 -0.00145 0.00012 -0.00251
F32 -0.00025 0.00015 -0.00001
F33 0.00071 -0.00250 -0.00035
F34 -0.02755 -0.03934 -0.00020
F35 -0.00093 -0.00102 -0.00047
F36 -0.00200 0.00197 0.00057
Na1 0.01038 0.00017 -0.00074
Na2 -0.00057 -0.00327 -0.00050
Na3 -0.00114 -0.00013 0.00126
Na4 -0.00017 -0.00130 0.00040
Na5 -0.00025 0.00048 -0.00036
Na6 0.00198 -0.00132 0.00163
Na7 0.00123 0.00249 -0.00044
Si1 0.01246 0.00277 -0.00235
Si2 -0.11674 -0.01358 -0.04963
Si3 -0.00037 -0.00147 0.00265
Si4 0.00713 0.00156 -0.00139
Si5 -0.00149 0.00049 -0.00331
Si6 0.00265 -0.00105 -0.00055
K1 -0.00356 -0.00141 -0.00102
K2 -0.00158 0.00123 -0.00035
K3 -0.00153 -0.00050 -0.00255

F6 moved by -0.00222 0.01484 -0.00003
Li1 -0.00020 0.00118 0.00129
Li2 -0.00061 0.00048 -0.00112
Li3 -0.00332 0.00258 0.00425
Li4 0.00084 -0.00012 0.00029
Li5 0.00121 0.00211 0.00087
Li6 0.00061 0.00078 -0.00360
Li7 0.00420 0.02106 0.00703
Li8 0.00094 0.00009 -0.00070
O1 0.00035 0.00182 -0.00071
O2 -0.00174 0.00025 -0.00014
O3 0.00030 -0.00605 0.00119
F1 0.00205 -0.00004 0.00215
F2 0.00551 0.00610 -0.00187
F3 -0.00132 0.00152 -0.00039
F4 -0.00015 -0.00315 -0.00059
F5 -0.00051 0.00110 0.00110
F6 0.00586 -0.12154 -0.01696
F7 -0.00018 0.00296 0.00091
F8 0.00118 0.00082 0.00215
F9 -0.00052 -0.00036 -0.00281
F10 0.00125 0.00252 -0.00155
F11 -0.00214 -0.00091 0.00227
F12 -0.02531 0.01348 -0.03364
F13 0.00094 0.00125 -0.00060
F14 -0.00021 0.00116 0.00045
F15 0.00090 0.00158 -0.00254
F16 0.00728 0.00135 0.03071
F17 -0.00009 -0.00148 0.00185
F18 0.00140 0.00299 -0.00115
F19 0.00306 -0.00185 0.00278
F20 -0.00045 -0.00050 0.00054
F21 -0.00102 0.00495 0.00403
F22 -0.00094 0.00020 0.00144
F23 -0.00010 -0.00016 0.00032
F24 0.00020 -0.00295 -0.00050
F25 -0.00036 0.00047 -0.00101
F26 0.00051 0.00106 -0.00062
F27 0.00019 0.00059 0.00163
F28 0.00124 -0.00188 -0.00137
F29 0.00033 -0.00016 0.00129
F30 -0.02901 -0.00450 0.00426
F31 -0.00091 -0.00016 -0.00330
F32 -0.00023 0.00170 0.00028
F33 0.00013 0.00136 0.00125
F34 0.03969 0.02919 0.00079
F35 -0.00028 -0.00053 0.00104
F36 0.00045 0.00160 -0.00077
Na1 0.00009 0.00156 0.00000
Na2 0.00204 -0.00391 0.00025
Na3 -0.00098 -0.00247 0.00054
Na4 0.00009 -0.00105 0.00065
Na5 -0.00010 -0.00065 -0.00097
Na6 0.00160 0.00001 0.00172
Na7 -0.00115 -0.00263 -0.00014
Si1 0.00285 0.00439 -0.00361
Si2 -0.00867 0.05551 -0.00296
Si3 0.00056 -0.00398 0.00473
Si4 -0.00274 -0.00713 0.00168
Si5 -0.00117 -0.00538 -0.00390
Si6 -0.00098 -0.00012 0.00244
K1 -0.00017 0.00320 0.00048
K2 -0.00130 0.00013 -0.00297
K3 -0.00103 0.00061 0.00178

F6 moved by 0.00222 -0.01484 0.00003
Li1 0.00009 0.00121 0.00039
Li2 -0.00027 0.00064 0.00084
Li3 0.00172 -0.00057 -0.00483
Li4 0.00082 0.00164 0.00156
Li5 0.00046 -0.00158 -0.00034
Li6 -0.00251 -0.00052 0.00333
Li7 -0.00344 -0.01938 -0.00659
Li8 0.00105 0.00061 0.00022
O1 -0.00138 -0.00269 0.00008
O2 -0.00273 -0.00091 0.00334
O3 0.00073 0.00456 0.00134
F1 0.00274 0.00007 0.00047
F2 -0.00453 -0.00478 0.00225
F3 -0.00086 0.00031 0.00006
F4 -0.00015 -0.00083 -0.00001
F5 -0.00040 -0.00084 0.00051
F6 -0.00728 0.11971 0.01590
F7 0.00070 -0.00137 0.00162
F8 0.00209 0.00066 0.00511
F9 -0.00029 0.00018 -0.00004
F10 0.00115 -0.00183 -0.00231
F11 0.00451 0.00066 -0.00250
F12 0.02261 -0.01404 0.03435
F13 0.00052 -0.00091 0.00147
F14 -0.00065 -0.00307 0.00012
F15 -0.00061 -0.00158 0.00162
F16 -0.00986 -0.00008 -0.02846
F17 -0.00006 0.00028 0.00053
F18 0.00099 0.00182 -0.00030
F19 -0.00144 0.00241 -0.00197
F20 -0.00038 -0.00029 -0.00026
F21 0.00161 -0.00456 -0.00320
F22 -0.00036 -0.00030 -0.00115
F23 -0.00074 -0.00146 -0.00130
F24 -0.00083 0.00376 0.00054
F25 -0.00044 0.00015 -0.00074
F26 -0.00023 -0.00097 -0.00085
F27 -0.00004 -0.00092 0.00133
F28 0.00156 -0.00133 -0.00001
F29 0.00063 0.00049 -0.00069
F30 0.02841 0.00427 -0.00519
F31 -0.00080 0.00019 -0.00148
F32 -0.00057 -0.00112 -0.00025
F33 0.00000 -0.00381 -0.00090
F34 -0.04028 -0.02858 -0.00027
F35 -0.00021 -0.00009 0.00000
F36 -0.00041 0.00120 0.00083
Na1 -0.00027 -0.00319 -0.00100
Na2 -0.00196 0.00315 -0.00020
Na3 -0.00071 0.00146 0.00145
Na4 0.00008 -0.00108 -0.00023
Na5 -0.00056 0.00140 0.00006
Na6 -0.00036 -0.00158 -0.00178
Na7 0.00098 0.00299 -0.00037
Si1 -0.00027 0.00074 0.00154
Si2 0.00830 -0.05614 -0.00202
Si3 0.00168 0.00089 -0.00054
Si4 0.00486 0.00438 -0.00185
Si5 -0.00094 0.00627 -0.00236
Si6 -0.00063 -0.00179 -0.00389
K1 -0.00083 -0.00270 -0.00122
K2 -0.00109 0.00134 0.00071
K3 0.00102 -0.00251 -0.00250

F6 moved by -0.00004 -0.00700 0.01327
Li1 -0.00025 0.00155 -0.00036
Li2 -0.00106 -0.00056 -0.00139
Li3 0.00427 0.00429 -0.00315
Li4 0.00072 0.00047 0.00114
Li5 -0.00154 0.00036 -0.00403
Li6 0.00135 -0.00254 0.00003
Li7 0.00037 -0.00580 0.00384
Li8 0.00087 0.00027 -0.00122
O1 -0.00039 -0.00126 -0.00071
O2 -0.00249 -0.00171 0.00289
O3 0.00535 0.00287 0.00001
F1 0.00211 0.00069 0.00131
F2 -0.00262 -0.00283 -0.00040
F3 -0.00094 0.00030 0.00097
F4 -0.00057 -0.00269 0.00021
F5 -0.00083 -0.00013 0.00143
F6 -0.05555 0.03314 -0.12467
F7 0.00092 -0.00190 0.00185
F8 0.00196 0.00014 0.00385
F9 -0.00029 -0.00062 0.00056
F10 0.00129 -0.00071 -0.00259
F11 -0.00066 0.00179 -0.00028
F12 0.03270 -0.02864 0.03616
F13 0.00067 -0.00066 0.00100
F14 -0.00082 -0.00192 -0.00024
F15 -0.00056 -0.00199 0.00107
F16 0.01004 0.02411 0.03451
F17 -0.00006 -0.00029 0.00176
F18 0.00109 0.00163 -0.00007
F19 0.00758 0.00534 0.00459
F20 0.00010 -0.00018 0.00169
F21 -0.00013 0.00176 -0.00128
F22 -0.00052 0.00090 0.00064
F23 -0.00032 -0.00010 -0.00014
F24 -0.00462 0.00119 0.01189
F25 -0.00050 -0.00020 0.00049
F26 -0.00024 0.00018 -0.00203
F27 0.00044 -0.00041 0.00227
F28 0.00220 -0.00248 0.00027
F29 0.00063 0.00154 -0.00071
F30 -0.00426 0.00631 -0.01001
F31 -0.00054 -0.00038 -0.00080
F32 -0.00056 -0.00042 0.00018
F33 0.00005 -0.00094 -0.00043
F34 -0.02087 -0.01599 -0.01085
F35 0.00001 0.00039 0.00110
F36 0.00040 0.00054 -0.00029
Na1 -0.00143 -0.00186 0.00200
Na2 -0.00103 0.00180 0.00232
Na3 -0.00088 -0.00029 0.00108
Na4 0.00064 -0.00034 -0.00184
Na5 -0.00039 0.00032 -0.00080
Na6 -0.00132 -0.00022 -0.00267
Na7 0.00034 0.00140 0.00041
Si1 -0.00026 -0.00082 -0.00139
Si2 0.02778 -0.02139 0.06254
Si3 0.00180 0.00152 -0.00219
Si4 0.00252 0.00173 0.00132
Si5 -0.00116 0.00293 -0.00326
Si6 -0.00129 0.00138 -0.00337
K1 -0.00060 -0.00002 0.00253
K2 -0.00121 -0.00075 -0.00304
K3 0.00252 0.00029 -0.00382

F6 moved by 0.00004 0.00700 -0.01327
Li1 0.00015 0.00084 0.00203
Li2 0.00018 0.00167 0.00112
Li3 -0.00577 -0.00220 0.00256
Li4 0.00093 0.00105 0.00071
Li5 0.00317 0.00015 0.00453
Li6 -0.00325 0.00276 -0.00025
Li7 -0.00041 0.00580 -0.00432
Li8 0.00112 0.00044 0.00075
O1 -0.00066 0.00038 0.00010
O2 -0.00200 0.00104 0.00029
O3 -0.00439 -0.00440 0.00253
F1 0.00269 -0.00065 0.00132
F2 0.00353 0.00407 0.00083
F3 -0.00123 0.00152 -0.00130
F4 0.00027 -0.00129 -0.00082
F5 -0.00009 0.00039 0.00019
F6 0.05750 -0.03372 0.12657
F7 -0.00041 0.00352 0.00068
F8 0.00131 0.00134 0.00339
F9 -0.00052 0.00043 -0.00343
F10 0.00110 0.00138 -0.00126
F11 0.00299 -0.00206 0.00009
F12 -0.03624 0.02911 -0.03593
F13 0.00079 0.00099 -0.00011
F14 -0.00003 0.00001 0.00083
F15 0.00086 0.00198 -0.00200
F16 -0.01282 -0.02381 -0.03280
F17 -0.00009 -0.00092 0.00062
F18 0.00130 0.00318 -0.00139
F19 -0.00585 -0.00466 -0.00374
F20 -0.00092 -0.00060 -0.00141
F21 0.00076 -0.00148 0.00200
F22 -0.00077 -0.00099 -0.00037
F23 -0.00053 -0.00152 -0.00085
F24 0.00385 -0.00034 -0.01142
F25 -0.00031 0.00082 -0.00225
F26 0.00051 -0.00009 0.00056
F27 -0.00029 0.00008 0.00069
F28 0.00061 -0.00075 -0.00164
F29 0.00032 -0.00122 0.00133
F30 0.00422 -0.00635 0.00893
F31 -0.00116 0.00041 -0.00399
F32 -0.00025 0.00099 -0.00016
F33 0.00008 -0.00152 0.00079
F34 0.02126 0.01719 0.01109
F35 -0.00050 -0.00101 -0.00006
F36 -0.00039 0.00228 0.00037
Na1 0.00128 0.00022 -0.00300
Na2 0.00108 -0.00255 -0.00232
Na3 -0.00080 -0.00071 0.00093
Na4 -0.00046 -0.00179 0.00225
Na5 -0.00027 0.00044 -0.00014
Na6 0.00258 -0.00136 0.00263
Na7 -0.00051 -0.00104 -0.00093
Si1 0.00288 0.00597 -0.00070
Si2 -0.03096 0.01990 -0.06866
Si3 0.00044 -0.00459 0.00642
Si4 -0.00033 -0.00445 -0.00154
Si5 -0.00095 -0.00207 -0.00306
Si6 -0.00032 -0.00326 0.00195
K1 -0.00061 0.00107 -0.00318
K2 -0.00118 0.00224 0.00078
K3 -0.00256 -0.00220 0.00310

F7 moved by 0.01500 0.00001 0.00005
Li1 -0.00353 0.00016 -0.00092
Li2 -0.00092 0.00070 -0.00049
Li3 -0.00038 0.00114 -0.00009
Li4 0.00098 0.00083 0.00173
Li5 0.00015 0.00006 0.00048
Li6 -0.00045 -0.00005 -0.00023
Li7 -0.00061 0.00003 -0.00056
Li8 0.00102 0.00042 -0.00013
O1 0.02692 -0.01853 -0.02829
O2 -0.00352 -0.00023 0.00120
O3 -0.00074 -0.00134 0.00095
F1 0.00314 0.00045 0.00150
F2 0.00317 0.00138 0.00013
F3 -0.00099 0.00032 -0.00061
F4 -0.00036 -0.00197 0.00020
F5 -0.00204 0.02716 -0.00665
F6 -0.00038 -0.00093 0.00017
F7 -0.10337 0.03704 0.01543
F8 0.00176 0.00068 0.00358
F9 -0.00080 -0.00281 -0.00519
F10 0.00588 0.00049 -0.00371
F11 0.00140 -0.00007 -0.00002
F12 -0.00228 -0.00743 0.00417
F13 0.00519 0.00061 0.00238
F14 -0.00368 0.01404 0.01576
F15 0.00003 -0.00015 -0.00099
F16 -0.00131 -0.00038 0.00110
F17 0.00024 -0.00040 0.00111
F18 0.00141 0.00277 -0.00054
F19 0.00121 0.00049 0.00044
F20 0.00160 -0.00020 0.00042
F21 0.00027 0.00014 0.00080
F22 -0.00109 -0.00027 0.00034
F23 -0.00016 -0.00084 -0.00077
F24 -0.00046 0.00062 -0.00052
F25 -0.00095 -0.00020 -0.00117
F26 0.00060 0.00186 -0.00289
F27 0.01580 -0.02776 0.01639
F28 0.00233 -0.00174 -0.00051
F29 0.00096 -0.00055 0.00057
F30 -0.00100 0.00000 0.00022
F31 0.00045 0.00182 0.00203
F32 -0.00099 -0.00023 -0.00092
F33 -0.00347 -0.00329 -0.00002
F34 -0.00008 0.00004 0.00035
F35 0.00006 -0.00083 0.00035
F36 0.00735 0.00594 -0.00312
Na1 -0.00016 -0.00150 -0.00028
Na2 0.00411 -0.00060 -0.00192
Na3 -0.00146 -0.00050 0.00093
Na4 0.00380 -0.00182 0.00058
Na5 -0.00351 -0.00059 -0.00063
Na6 0.00516 0.00200 0.00076
Na7 -0.00014 0.00201 0.00081
Si1 0.00048 0.00313 -0.00102
Si2 0.00144 0.00325 -0.00432
Si3 0.00296 0.00093 0.00549
Si4 -0.01477 -0.01008 0.00211
Si5 0.05867 -0.02566 -0.01117
Si6 -0.00113 -0.00154 -0.00306
K1 -0.00074 0.00008 -0.00057
K2 -0.00019 0.00108 -0.00095
K3 -0.00295 0.00090 -0.00031

F7 moved by -0.01500 -0.00001 -0.00005
Li1 0.00341 0.00222 0.00260
Li2 0.00005 0.00041 0.00021
Li3 -0.00123 0.00090 -0.00051
Li4 0.00067 0.00069 0.00012
Li5 0.00151 0.00047 0.00007
Li6 -0.00148 0.00028 -0.00006
Li7 0.00061 0.00022 0.00007
Li8 0.00097 0.00029 -0.00034
O1 -0.02835 0.01819 0.02839
O2 -0.00096 -0.00044 0.00198
O3 0.00167 -0.00020 0.00153
F1 0.00164 -0.00044 0.00112
F2 -0.00228 -0.00016 0.00030
F3 -0.00119 0.00150 0.00026
F4 0.00006 -0.00201 -0.00080
F5 0.00083 -0.02691 0.00828
F6 -0.00105 -0.00015 -0.00092
F7 0.10496 -0.03722 -0.01363
F8 0.00149 0.00080 0.00366
F9 -0.00001 0.00260 0.00226
F10 -0.00350 0.00021 -0.00015
F11 0.00093 -0.00022 -0.00019
F12 -0.00001 0.00673 -0.00270
F13 -0.00368 -0.00026 -0.00149
F14 0.00261 -0.01604 -0.01527
F15 0.00028 0.00016 0.00003
F16 -0.00124 0.00132 0.00116
F17 -0.00039 -0.00081 0.00125
F18 0.00098 0.00204 -0.00092
F19 0.00041 0.00009 0.00036
F20 -0.00243 -0.00057 -0.00015
F21 0.00035 0.00017 -0.00004
F22 -0.00021 0.00017 -0.00005
F23 -0.00068 -0.00079 -0.00021
F24 -0.00016 0.00018 0.00060
F25 0.00015 0.00081 -0.00060
F26 -0.00033 -0.00176 0.00143
F27 -0.01585 0.02809 -0.01382
F28 0.00047 -0.00148 -0.00088
F29 -0.00002 0.00085 0.00005
F30 0.00038 0.00008 -0.00112
F31 -0.00218 -0.00180 -0.00687
F32 0.00020 0.00081 0.00094
F33 0.00363 0.00079 0.00037
F34 0.00047 0.00099 0.00019
F35 -0.00055 0.00020 0.00068
F36 -0.00754 -0.00325 0.00332
Na1 0.00003 -0.00013 -0.00073
Na2 -0.00403 -0.00021 0.00192
Na3 -0.00022 -0.00051 0.00109
Na4 -0.00361 -0.00039 -0.00003
Na5 0.00287 0.00132 -0.00029
Na6 -0.00384 -0.00365 -0.00083
Na7 -0.00003 -0.00163 -0.00132
Si1 0.00216 0.00208 -0.00103
Si2 -0.00211 -0.00384 -0.00092
Si3 -0.00074 -0.00401 -0.00121
Si4 0.01687 0.00729 -0.00234
Si5 -0.06055 0.02765 0.00519
Si6 -0.00047 -0.00036 0.00165
K1 -0.00048 0.00102 -0.00008
K2 -0.00221 0.00043 -0.00130
K3 0.00289 -0.00277 -0.00040

F7 moved by -0.00222 0.01484 -0.00003
Li1 0.00160 0.00622 0.00213
Li2 -0.00004 0.00015 0.00122
Li3 -0.00074 0.00109 -0.00057
Li4 0.00084 0.00058 0.00072
Li5 0.00102 0.00128 0.00102
Li6 -0.00114 0.00052 0.00152
Li7 0.00065 0.00043 0.00118
Li8 0.00071 -0.00109 -0.00064
O1 -0.02635 -0.00114 0.01902
O2 -0.00153 0.00003 0.00401
O3 0.00312 0.00367 0.00148
F1 0.00385 0.00265 0.00176
F2 -0.00033 -0.00143 -0.00098
F3 -0.00173 0.00262 0.00080
F4 -0.00016 -0.00308 0.00007
F5 0.02263 0.05125 -0.01676
F6 -0.00226 0.00145 -0.00245
F7 0.05542 -0.27662 -0.03056
F8 0.00210 0.00097 0.00486
F9 -0.00157 0.00424 0.00662
F10 -0.00184 -0.00111 -0.00030
F11 0.00143 0.00149 -0.00004
F12 -0.00428 0.02163 -0.01061
F13 -0.00122 -0.00325 -0.00047
F14 0.01028 0.01594 0.02761
F15 -0.00062 0.00031 0.00180
F16 -0.00239 0.00437 0.00204
F17 0.00029 0.00197 0.00105
F18 0.00157 0.00307 0.00015
F19 0.00060 0.00007 -0.00056
F20 -0.00124 -0.00140 -0.00155
F21 0.00018 -0.00060 -0.00080
F22 -0.00068 0.00036 -0.00131
F23 -0.00047 -0.00030 -0.00048
F24 -0.00037 -0.00070 -0.00084
F25 -0.00019 0.00208 0.00049
F26 -0.00011 -0.00301 -0.00037
F27 -0.02866 0.02285 -0.01684
F28 0.00205 -0.00241 0.00009
F29 0.00069 0.00265 0.00025
F30 0.00064 0.00084 -0.00288
F31 0.00246 -0.00073 0.00279
F32 -0.00036 0.00123 0.00193
F33 -0.00173 0.00425 0.00265
F34 0.00006 0.00262 -0.00001
F35 -0.00065 0.00185 0.00107
F36 0.00749 -0.00208 -0.00473
Na1 -0.00056 -0.00111 0.00058
Na2 -0.00125 0.00529 0.00414
Na3 -0.00092 -0.00040 -0.00025
Na4 -0.00081 0.00817 -0.00677
Na5 -0.00240 0.00042 -0.00063
Na6 -0.00126 -0.00031 -0.00067
Na7 0.00070 -0.00167 -0.00239
Si1 -0.00097 -0.00574 -0.00239
Si2 -0.00176 -0.01428 0.00300
Si3 0.00080 -0.00701 -0.00638
Si4 0.00846 0.01895 0.00292
Si5 -0.03855 0.14143 0.02311
Si6 -0.00240 -0.00052 -0.00630
K1 -0.00114 -0.00228 -0.00173
K2 -0.00071 -0.00326 0.00002
K3 0.00368 -0.00345 -0.00089

F7 moved by 0.00222 -0.01484 0.00003
Li1 -0.00172 -0.00381 -0.00047
Li2 -0.00083 0.00097 -0.00148
Li3 -0.00087 0.00095 -0.00005
Li4 0.00082 0.00093 0.00114
Li5 0.00065 -0.00075 -0.00047
Li6 -0.00079 -0.00029 -0.00182
Li7 -0.00066 -0.00019 -0.00166
Li8 0.00129 0.00179 0.00018
O1 0.02528 0.00013 -0.01955
O2 -0.00296 -0.00069 -0.00082
O3 -0.00222 -0.00523 0.00101
F1 0.00095 -0.00262 0.00086
F2 0.00123 0.00266 0.00139
F3 -0.00045 -0.00079 -0.00115
F4 -0.00014 -0.00092 -0.00066
F5 -0.02262 -0.04936 0.01770
F6 0.00086 -0.00254 0.00174
F7 -0.04949 0.26106 0.02842
F8 0.00116 0.00051 0.00240
F9 0.00079 -0.00444 -0.00960
F10 0.00426 0.00179 -0.00358
F11 0.00091 -0.00177 -0.00017
F12 0.00221 -0.02298 0.01248
F13 0.00269 0.00359 0.00136
F14 -0.01090 -0.01775 -0.02655
F15 0.00093 -0.00030 -0.00274
F16 -0.00016 -0.00345 0.00022
F17 -0.00045 -0.00318 0.00132
F18 0.00082 0.00177 -0.00160
F19 0.00102 0.00050 0.00136
F20 0.00040 0.00060 0.00183
F21 0.00044 0.00092 0.00155
F22 -0.00063 -0.00046 0.00159
F23 -0.00038 -0.00133 -0.00052
F24 -0.00025 0.00149 0.00094
F25 -0.00061 -0.00146 -0.00227
F26 0.00037 0.00312 -0.00111
F27 0.02797 -0.02262 0.01924
F28 0.00075 -0.00081 -0.00147
F29 0.00025 -0.00235 0.00037
F30 -0.00127 -0.00075 0.00201
F31 -0.00415 0.00081 -0.00753
F32 -0.00044 -0.00065 -0.00192
F33 0.00186 -0.00673 -0.00227
F34 0.00033 -0.00160 0.00056
F35 0.00016 -0.00248 -0.00004
F36 -0.00750 0.00496 0.00481
Na1 0.00044 -0.00053 -0.00160
Na2 0.00130 -0.00613 -0.00405
Na3 -0.00077 -0.00061 0.00226
Na4 0.00100 -0.01039 0.00716
Na5 0.00174 0.00037 -0.00031
Na6 0.00224 -0.00213 0.00041
Na7 -0.00086 0.00206 0.00188
Si1 0.00361 0.01095 0.00033
Si2 0.00113 0.01378 -0.00831
Si3 0.00143 0.00392 0.01068
Si4 -0.00641 -0.02182 -0.00307
Si5 0.03092 -0.12395 -0.02428
Si6 0.00080 -0.00140 0.00484
K1 -0.00009 0.00338 0.00107
K2 -0.00169 0.00475 -0.00225
K3 -0.00375 0.00152 0.00019

F7 moved by -0.00004 -0.00700 0.01327
Li1 -0.00299 -0.00110 0.00102
Li2 -0.00075 0.00144 -0.00157
Li3 -0.00072 0.00083 -0.00182
Li4 0.00085 0.00098 -0.00057
Li5 0.00124 0.00026 -0.00106
Li6 -0.00088 0.00107 -0.00227
Li7 -0.00048 0.00089 -0.00169
Li8 0.00094 0.00048 -0.00026
O1 -0.02023 0.01484 0.00424
O2 -0.00262 0.00080 0.00273
O3 -0.00117 -0.00309 0.00033
F1 0.00134 -0.00147 0.00050
F2 0.00045 0.00071 0.00051
F3 -0.00124 0.00126 0.00029
F4 0.00013 -0.00147 0.00099
F5 -0.01709 -0.04405 0.00395
F6 0.00015 -0.00175 0.00101
F7 -0.00361 0.09941 -0.10177
F8 0.00187 0.00118 0.00455
F9 -0.00095 0.00252 -0.00011
F10 -0.00043 0.00075 -0.00089
F11 0.00112 -0.00087 -0.00063
F12 0.00176 -0.01703 0.00637
F13 -0.00040 0.00135 -0.00282
F14 0.00545 0.02064 0.00789
F15 -0.00008 0.00041 0.00029
F16 -0.00052 -0.00168 0.00010
F17 -0.00020 -0.00139 0.00061
F18 0.00150 0.00333 -0.00032
F19 0.00085 -0.00025 0.00176
F20 0.00003 -0.00046 0.00118
F21 0.00071 -0.00051 0.00261
F22 -0.00055 -0.00101 0.00190
F23 -0.00034 -0.00110 0.00035
F24 -0.00087 -0.00002 0.00259
F25 -0.00023 0.00060 -0.00086
F26 -0.00028 -0.00016 0.00080
F27 0.02763 -0.02646 0.00935
F28 0.00168 -0.00120 0.00000
F29 0.00021 -0.00022 -0.00035
F30 -0.00075 -0.00102 0.00116
F31 0.00157 0.00268 0.00070
F32 -0.00041 0.00117 0.00121
F33 0.00104 -0.00155 -0.00452
F34 0.00014 -0.00033 0.00072
F35 0.00008 -0.00144 -0.00032
F36 -0.00634 -0.00003 0.00066
Na1 0.00027 0.00020 -0.00148
Na2 0.00001 -0.00125 0.00341
Na3 -0.00106 -0.00086 -0.00026
Na4 0.00000 -0.00927 0.02024
Na5 0.00130 0.00041 0.00175
Na6 0.00070 -0.00240 0.00356
Na7 -0.00002 -0.00104 -0.00062
Si1 0.00268 0.00590 0.00201
Si2 0.00075 0.00802 -0.00538
Si3 0.00122 -0.00434 -0.00047
Si4 0.00759 -0.00123 0.00041
Si5 0.00443 -0.04180 0.04261
Si6 -0.00159 -0.00344 -0.00456
K1 -0.00071 0.00028 0.00008
K2 -0.00153 0.00341 -0.00142
K3 -0.00073 -0.00052 0.00151

F7 moved by 0.00004 0.00700 -0.01327
Li1 0.00288 0.00349 0.00065
Li2 -0.00012 -0.00033 0.00130
Li3 -0.00089 0.00122 0.00122
Li4 0.00081 0.00053 0.00243
Li5 0.00042 0.00027 0.00161
Li6 -0.00105 -0.00084 0.00198
Li7 0.00047 -0.00065 0.00121
Li8 0.00105 0.00022 -0.00021
O1 0.01931 -0.01561 -0.00513
O2 -0.00186 -0.00147 0.00046
O3 0.00208 0.00154 0.00215
F1 0.00345 0.00149 0.00213
F2 0.00045 0.00052 -0.00009
F3 -0.00094 0.00057 -0.00063
F4 -0.00044 -0.00253 -0.00159
F5 0.01664 0.04533 -0.00225
F6 -0.00157 0.00066 -0.00175
F7 0.00426 -0.09938 0.10556
F8 0.00138 0.00029 0.00269
F9 0.00014 -0.00271 -0.00277
F10 0.00286 -0.00005 -0.00299
F11 0.00121 0.00059 0.00042
F12 -0.00387 0.01587 -0.00477
F13 0.00188 -0.00100 0.00371
F14 -0.00631 -0.02250 -0.00756
F15 0.00039 -0.00041 -0.00124
F16 -0.00202 0.00260 0.00215
F17 0.00004 0.00019 0.00175
F18 0.00089 0.00148 -0.00114
F19 0.00077 0.00083 -0.00096
F20 -0.00087 -0.00033 -0.00090
F21 -0.00007 0.00082 -0.00184
F22 -0.00076 0.00092 -0.00161
F23 -0.00050 -0.00052 -0.00133
F24 0.00026 0.00082 -0.00252
F25 -0.00057 0.00002 -0.00092
F26 0.00054 0.00029 -0.00229
F27 -0.02821 0.02674 -0.00651
F28 0.00112 -0.00202 -0.00138
F29 0.00073 0.00051 0.00098
F30 0.00013 0.00109 -0.00206
F31 -0.00330 -0.00266 -0.00549
F32 -0.00039 -0.00059 -0.00120
F33 -0.00090 -0.00096 0.00489
F34 0.00025 0.00135 -0.00018
F35 -0.00057 0.00080 0.00135
F36 0.00624 0.00286 -0.00058
Na1 -0.00039 -0.00183 0.00047
Na2 0.00004 0.00024 -0.00240
Na3 -0.00062 -0.00016 0.00228
Na4 0.00030 0.00758 -0.02210
Na5 -0.00195 0.00037 -0.00269
Na6 0.00058 0.00082 -0.00360
Na7 -0.00016 0.00144 0.00012
Si1 -0.00004 -0.00068 -0.00406
Si2 -0.00141 -0.00853 0.00011
Si3 0.00100 0.00125 0.00473
Si4 -0.00553 -0.00172 -0.00060
Si5 -0.00663 0.04286 -0.04845
Si6 0.00000 0.00156 0.00314
K1 -0.00051 0.00083 -0.00073
K2 -0.00087 -0.00191 -0.00083
K3 0.00069 -0.00140 -0.00221

F8 moved by 0.01500 0.00001 0.00005
Li1 0.00161 0.00167 0.00142
Li2 0.00025 0.00064 -0.00011
Li3 -0.00519 -0.00169 0.00084
Li4 0.00125 0.00151 0.00112
Li5 -0.00067 0.00255 0.00102
Li6 -0.00158 -0.00057 0.00011
Li7 -0.00029 0.00042 -0.00018
Li8 0.00203 0.00069 -0.00046
O1 -0.00040 -0.00055 -0.00057
O2 0.04801 -0.01643 0.03534
O3 -0.00032 -0.00098 0.00080
F1 0.00209 -0.00009 0.00181
F2 0.00030 0.00057 0.00026
F3 0.00045 0.00057 -0.00036
F4 0.00290 0.01575 0.01522
F5 -0.00019 0.00037 0.00127
F6 0.00070 -0.00078 -0.00014
F7 0.00039 0.00130 0.00180
F8 -0.11647 0.00021 -0.07003
F9 0.00401 0.00056 0.00277
F10 0.00014 0.00070 -0.00185
F11 0.00027 -0.00072 0.00113
F12 -0.00087 -0.00055 0.00083
F13 0.00051 0.00027 0.00034
F14 0.00053 -0.00011 0.00106
F15 0.00844 0.00114 -0.00452
F16 -0.00051 0.00008 0.00119
F17 -0.00050 -0.00092 0.00159
F18 -0.00800 0.00514 -0.00487
F19 0.00040 -0.00084 0.00004
F20 -0.00066 -0.00131 -0.00011
F21 0.00072 0.00038 0.00020
F22 -0.00078 0.00036 0.00020
F23 -0.00101 -0.00102 -0.00058
F24 0.00160 0.00100 -0.00006
F25 -0.00046 -0.00277 0.00160
F26 -0.00021 0.00002 -0.00103
F27 0.00014 0.00013 0.00204
F28 0.00516 -0.01240 -0.02787
F29 -0.00110 -0.00006 0.00006
F30 0.00011 0.00038 -0.00115
F31 -0.00418 0.00051 0.00008
F32 0.00143 -0.00209 -0.00100
F33 0.00091 -0.00082 0.00050
F34 0.00267 0.00203 -0.00182
F35 -0.00064 -0.00052 0.00093
F36 -0.00021 0.00140 0.00014
Na1 0.00115 -0.00013 -0.00030
Na2 -0.00026 -0.00058 0.00015
Na3 -0.00099 -0.00323 0.00209
Na4 -0.00085 -0.00216 -0.00135
Na5 -0.00007 0.00017 -0.00094
Na6 0.00092 -0.00065 -0.00101
Na7 0.00552 -0.00087 0.00034
Si1 0.00375 0.00326 -0.00271
Si2 -0.00264 -0.00139 -0.00088
Si3 -0.01627 0.00833 0.00069
Si4 0.00228 -0.00160 0.00001
Si5 -0.00264 -0.00078 -0.00458
Si6 0.06469 0.00396 0.04785
K1 0.00459 0.00060 0.00378
K2 -0.00156 0.00092 -0.00169
K3 -0.00043 -0.00090 -0.00055

F8 moved by -0.01500 -0.00001 -0.00005
Li1 -0.00170 0.00073 0.00030
Li2 -0.00112 0.00049 -0.00016
Li3 0.00362 0.00370 -0.00146
Li4 0.00042 0.00001 0.00072
Li5 0.00231 -0.00201 -0.00049
Li6 -0.00034 0.00081 -0.00040
Li7 0.00029 -0.00018 -0.00031
Li8 0.00000 -0.00003 0.00001
O1 -0.00065 -0.00034 -0.00005
O2 -0.05124 0.01542 -0.03105
O3 0.00125 -0.00054 0.00168
F1 0.00271 0.00012 0.00080
F2 0.00058 0.00065 0.00016
F3 -0.00260 0.00125 0.00003
F4 -0.00341 -0.01962 -0.01574
F5 -0.00073 -0.00012 0.00033
F6 -0.00214 -0.00027 -0.00062
F7 0.00012 0.00030 0.00072
F8 0.11888 0.00124 0.07548
F9 -0.00477 -0.00072 -0.00557
F10 0.00225 -0.00001 -0.00200
F11 0.00208 0.00045 -0.00136
F12 -0.00138 -0.00010 0.00061
F13 0.00095 0.00007 0.00052
F14 -0.00139 -0.00181 -0.00049
F15 -0.00821 -0.00115 0.00363
F16 -0.00206 0.00089 0.00106
F17 0.00034 -0.00026 0.00074
F18 0.01041 0.00000 0.00298
F19 0.00122 0.00142 0.00078
F20 -0.00017 0.00050 0.00037
F21 -0.00009 -0.00008 0.00056
F22 -0.00053 -0.00047 0.00009
F23 0.00016 -0.00059 -0.00040
F24 -0.00222 -0.00019 0.00014
F25 -0.00036 0.00335 -0.00334
F26 0.00047 0.00007 -0.00043
F27 0.00000 -0.00047 0.00090
F28 -0.00216 0.00921 0.02661
F29 0.00206 0.00037 0.00057
F30 -0.00074 -0.00029 0.00025
F31 0.00243 -0.00048 -0.00490
F32 -0.00224 0.00264 0.00103
F33 -0.00079 -0.00166 -0.00016
F34 -0.00228 -0.00097 0.00235
F35 0.00015 -0.00010 0.00009
F36 0.00023 0.00141 -0.00007
Na1 -0.00129 -0.00150 -0.00073
Na2 0.00031 -0.00019 -0.00013
Na3 -0.00073 0.00223 -0.00012
Na4 0.00103 0.00003 0.00178
Na5 -0.00059 0.00059 0.00003
Na6 0.00035 -0.00094 0.00097
Na7 -0.00529 0.00099 -0.00117
Si1 -0.00113 0.00189 0.00070
Si2 0.00201 0.00072 -0.00435
Si3 0.01850 -0.01135 0.00350
Si4 -0.00009 -0.00113 -0.00020
Si5 0.00054 0.00171 -0.00166
Si6 -0.06660 -0.00570 -0.04764
K1 -0.00626 0.00050 -0.00487
K2 -0.00083 0.00057 -0.00054
K3 0.00039 -0.00103 -0.00015

F8 moved by -0.00222 0.01484 -0.00003
Li1 -0.00034 0.00090 -0.00165
Li2 -0.00018 -0.00150 -0.00058
Li3 -0.00323 0.00387 -0.00009
Li4 0.00138 -0.00093 0.00112
Li5 0.00282 -0.00145 -0.00072
Li6 -0.00169 -0.00152 0.00009
Li7 0.00041 -0.00129 0.00025
Li8 0.00208 -0.00199 0.00158
O1 -0.00155 -0.00005 0.00106
O2 -0.02089 -0.00670 -0.01077
O3 0.00041 -0.00099 -0.00018
F1 0.00256 0.00003 0.00095
F2 0.00076 0.00208 0.00024
F3 -0.00064 0.00080 -0.00057
F4 0.02110 0.01763 0.02501
F5 -0.00052 0.00016 0.00142
F6 -0.00117 -0.00045 -0.00107
F7 0.00018 0.00094 0.00179
F8 0.01867 -0.07621 -0.00364
F9 -0.00206 -0.00123 -0.00367
F10 -0.00047 0.00460 0.00133
F11 0.00155 -0.00030 -0.00206
F12 -0.00100 0.00018 0.00012
F13 0.00082 0.00045 0.00191
F14 -0.00009 -0.00109 0.00105
F15 -0.00133 -0.00129 0.00024
F16 -0.00118 0.00036 0.00057
F17 -0.00018 0.00021 -0.00084
F18 0.00174 0.01561 -0.03483
F19 -0.00016 0.00303 0.00044
F20 -0.00077 0.00081 0.00128
F21 0.00057 0.00156 0.00032
F22 -0.00067 0.00178 0.00025
F23 -0.00088 0.00157 -0.00076
F24 0.00038 0.00051 0.00018
F25 -0.00090 0.00078 -0.00177
F26 -0.00039 0.00131 -0.00094
F27 0.00045 -0.00008 0.00278
F28 -0.00802 -0.00135 0.02428
F29 0.00071 -0.00188 0.00071
F30 0.00037 0.00048 -0.00157
F31 0.00035 -0.00384 -0.00161
F32 -0.00097 0.00074 -0.00008
F33 -0.00016 -0.00152 0.00057
F34 0.00067 -0.00043 -0.00008
F35 -0.00034 -0.00013 0.00015
F36 -0.00010 0.00193 0.00018
Na1 -0.00028 -0.00416 0.00163
Na2 -0.00001 -0.00121 -0.00008
Na3 -0.00324 -0.00459 0.00150
Na4 -0.00085 -0.00016 -0.00117
Na5 -0.00036 0.00034 -0.00141
Na6 0.00069 -0.00052 0.00067
Na7 -0.00069 0.00391 -0.00102
Si1 0.00075 0.00350 0.00218
Si2 -0.00081 -0.00008 -0.00004
Si3 0.00566 -0.00317 0.00416
Si4 0.00297 -0.00571 -0.00303
Si5 -0.00099 0.00081 -0.00599
Si6 -0.00770 0.05291 0.00247
K1 -0.00196 0.00267 -0.00150
K2 -0.00123 0.00015 -0.00097
K3 -0.00009 -0.00072 0.00015

F8 moved by 0.00222 -0.01484 0.00003
Li1 0.00025 0.00151 0.00336
Li2 -0.00070 0.00262 0.00030
Li3 0.00164 -0.00180 -0.00053
Li4 0.00027 0.00243 0.00072
Li5 -0.00115 0.00200 0.00124
Li6 -0.00025 0.00175 -0.00038
Li7 -0.00041 0.00154 -0.00073
Li8 -0.00008 0.00267 -0.00205
O1 0.00053 -0.00083 -0.00169
O2 0.01618 0.00633 0.01387
O3 0.00054 -0.00054 0.00266
F1 0.00223 -0.00001 0.00166
F2 0.00012 -0.00088 0.00017
F3 -0.00155 0.00104 0.00023
F4 -0.02091 -0.02125 -0.02504
F5 -0.00040 0.00010 0.00019
F6 -0.00026 -0.00062 0.00031
F7 0.00034 0.00065 0.00073
F8 -0.01556 0.07769 0.01087
F9 0.00122 0.00105 0.00077
F10 0.00289 -0.00401 -0.00525
F11 0.00079 0.00003 0.00182
F12 -0.00124 -0.00083 0.00132
F13 0.00064 -0.00012 -0.00106
F14 -0.00076 -0.00082 -0.00047
F15 0.00161 0.00130 -0.00115
F16 -0.00138 0.00059 0.00168
F17 0.00003 -0.00140 0.00319
F18 0.00056 -0.01085 0.03404
F19 0.00176 -0.00244 0.00038
F20 -0.00006 -0.00162 -0.00101
F21 0.00005 -0.00125 0.00044
F22 -0.00063 -0.00188 0.00004
F23 0.00004 -0.00319 -0.00021
F24 -0.00099 0.00028 -0.00010
F25 0.00010 -0.00012 -0.00002
F26 0.00066 -0.00122 -0.00052
F27 -0.00030 -0.00026 0.00017
F28 0.01078 -0.00209 -0.02555
F29 0.00024 0.00220 -0.00010
F30 -0.00098 -0.00040 0.00066
F31 -0.00207 0.00386 -0.00321
F32 0.00016 -0.00012 0.00013
F33 0.00030 -0.00095 -0.00022
F34 -0.00028 0.00145 0.00063
F35 -0.00015 -0.00050 0.00087
F36 0.00012 0.00089 -0.00012
Na1 0.00014 0.00250 -0.00263
Na2 0.00007 0.00043 0.00011
Na3 0.00158 0.00361 0.00047
Na4 0.00102 -0.00195 0.00159
Na5 -0.00030 0.00042 0.00050
Na6 0.00057 -0.00107 -0.00069
Na7 0.00069 -0.00362 0.00034
Si1 0.00187 0.00167 -0.00418
Si2 0.00013 -0.00053 -0.00519
Si3 -0.00333 -0.00005 0.00010
Si4 -0.00082 0.00301 0.00288
Si5 -0.00114 0.00009 -0.00027
Si6 0.00581 -0.05499 -0.00491
K1 0.00081 -0.00161 0.00087
K2 -0.00117 0.00134 -0.00127
K3 0.00007 -0.00121 -0.00084

F8 moved by -0.00004 -0.00700 0.01327
Li1 -0.00052 -0.00127 -0.00186
Li2 -0.00046 0.00076 0.00019
Li3 -0.00043 -0.00047 0.00384
Li4 0.00057 0.00187 0.00187
Li5 0.00162 -0.00221 0.00296
Li6 -0.00098 0.00008 0.00080
Li7 -0.00019 0.00100 0.00049
Li8 -0.00089 0.00515 -0.00348
O1 -0.00064 0.00085 0.00024
O2 0.02973 -0.00407 0.01138
O3 -0.00079 -0.00311 0.00344
F1 0.00326 -0.00070 0.00409
F2 0.00039 0.00065 0.00053
F3 -0.00175 0.00024 -0.00031
F4 0.00243 0.00535 -0.00529
F5 -0.00041 0.00078 0.00182
F6 -0.00033 -0.00184 -0.00051
F7 0.00025 0.00179 0.00248
F8 -0.06389 0.01975 -0.26609
F9 0.00126 0.00011 0.00112
F10 0.00056 0.00245 -0.00194
F11 0.00096 -0.00214 0.00340
F12 -0.00145 -0.00159 0.00148
F13 0.00085 0.00066 0.00193
F14 0.00025 0.00033 0.00087
F15 0.00347 0.00061 -0.00415
F16 -0.00132 -0.00031 0.00238
F17 0.00017 -0.00337 0.00569
F18 0.00265 -0.03192 0.04769
F19 0.00112 -0.00075 -0.00155
F20 -0.00066 0.00173 0.00097
F21 0.00027 -0.00046 -0.00039
F22 -0.00046 -0.00022 -0.00002
F23 0.00002 -0.00334 -0.00098
F24 -0.00017 0.00136 -0.00099
F25 0.00037 -0.00152 0.00056
F26 -0.00016 0.00006 -0.00138
F27 0.00066 0.00081 0.00297
F28 -0.01242 0.01660 0.02347
F29 -0.00092 -0.00229 0.01279
F30 -0.00045 -0.00106 -0.00133
F31 0.00127 0.00271 0.00199
F32 0.00017 -0.00173 -0.00191
F33 0.00016 0.00026 0.00147
F34 -0.00124 -0.00082 0.00011
F35 -0.00104 -0.00125 0.00356
F36 -0.00002 0.00144 0.00089
Na1 0.00034 0.00351 -0.00061
Na2 -0.00003 -0.00024 0.00028
Na3 0.00047 0.00150 0.00437
Na4 -0.00036 -0.00272 -0.00082
Na5 -0.00046 -0.00116 -0.00270
Na6 0.00017 -0.00011 -0.00268
Na7 0.00322 -0.00326 0.00285
Si1 0.00234 0.01094 -0.01406
Si2 0.00085 0.00422 -0.00408
Si3 -0.00650 0.00559 0.00252
Si4 0.00168 -0.00331 -0.00172
Si5 -0.00156 -0.00306 -0.00669
Si6 0.03930 -0.01368 0.17033
K1 0.00053 -0.00034 0.00346
K2 -0.00133 0.00129 -0.00267
K3 0.00036 -0.00007 -0.00311

F8 moved by 0.00004 0.00700 -0.01327
Li1 0.00042 0.00366 0.00356
Li2 -0.00043 0.00037 -0.00046
Li3 -0.00115 0.00253 -0.00448
Li4 0.00108 -0.00037 -0.00002
Li5 0.00004 0.00276 -0.00240
Li6 -0.00095 0.00016 -0.00110
Li7 0.00019 -0.00076 -0.00098
Li8 0.00285 -0.00441 0.00301
O1 -0.00042 -0.00173 -0.00085
O2 -0.03398 0.00356 -0.00827
O3 0.00177 0.00161 -0.00095
F1 0.00151 0.00072 -0.00149
F2 0.00050 0.00058 -0.00010
F3 -0.00045 0.00161 -0.00005
F4 -0.00296 -0.00966 0.00438
F5 -0.00051 -0.00052 -0.00021
F6 -0.00110 0.00078 -0.00023
F7 0.00027 -0.00019 0.00004
F8 0.06227 -0.01965 0.25770
F9 -0.00209 -0.00028 -0.00402
F10 0.00181 -0.00173 -0.00188
F11 0.00137 0.00189 -0.00366
F12 -0.00078 0.00095 -0.00003
F13 0.00061 -0.00032 -0.00104
F14 -0.00110 -0.00224 -0.00028
F15 -0.00314 -0.00059 0.00320
F16 -0.00123 0.00127 -0.00013
F17 -0.00032 0.00218 -0.00331
F18 -0.00030 0.03525 -0.04714
F19 0.00049 0.00133 0.00237
F20 -0.00017 -0.00252 -0.00070
F21 0.00036 0.00077 0.00114
F22 -0.00084 0.00011 0.00031
F23 -0.00085 0.00170 -0.00002
F24 -0.00047 -0.00057 0.00108
F25 -0.00115 0.00217 -0.00235
F26 0.00042 0.00004 -0.00009
F27 -0.00051 -0.00115 -0.00002
F28 0.01496 -0.01943 -0.02458
F29 0.00193 0.00258 -0.01254
F30 -0.00017 0.00116 0.00044
F31 -0.00296 -0.00264 -0.00680
F32 -0.00098 0.00233 0.00194
F33 -0.00003 -0.00275 -0.00112
F34 0.00165 0.00185 0.00045
F35 0.00057 0.00062 -0.00256
F36 0.00003 0.00140 -0.00081
Na1 -0.00047 -0.00520 -0.00041
Na2 0.00008 -0.00055 -0.00026
Na3 -0.00217 -0.00256 -0.00231
Na4 0.00054 0.00059 0.00126
Na5 -0.00019 0.00195 0.00179
Na6 0.00107 -0.00149 0.00264
Na7 -0.00334 0.00364 -0.00346
Si1 0.00026 -0.00582 0.01211
Si2 -0.00155 -0.00488 -0.00118
Si3 0.00879 -0.00879 0.00179
Si4 0.00052 0.00053 0.00148
Si5 -0.00056 0.00398 0.00040
Si6 -0.03563 0.01446 -0.15739
K1 -0.00201 0.00144 -0.00432
K2 -0.00106 0.00021 0.00044
K3 -0.00037 -0.00186 0.00241

F9 moved by 0.01500 0.00001 0.00005
Li1 -0.00230 0.00129 0.00100
Li2 -0.00078 0.00020 -0.00006
Li3 0.00198 0.00280 -0.00121
Li4 0.00099 -0.00019 0.00012
Li5 0.00014 -0.00144 0.00131
Li6 -0.00052 0.00034 -0.00018
Li7 -0.00004 0.00015 -0.00045
Li8 -0.00197 -0.00077 0.00021
O1 -0.00016 -0.00018 -0.00023
O2 0.02241 0.00209 0.03550
O3 0.00053 -0.00078 0.00093
F1 0.00295 -0.00008 0.00145
F2 0.00093 0.00110 0.00083
F3 0.00270 -0.02682 -0.01160
F4 0.00163 -0.00425 -0.00017
F5 -0.00098 0.00000 0.00091
F6 -0.00109 -0.00071 -0.00033
F7 -0.00015 -0.00042 0.00001
F8 0.00603 -0.00027 0.00501
F9 -0.10294 -0.00912 -0.03584
F10 0.00138 0.00089 -0.00144
F11 0.00188 -0.00069 0.00003
F12 -0.00201 -0.00051 0.00086
F13 0.00153 0.00059 0.00126
F14 -0.00070 -0.00111 0.00000
F15 -0.00278 -0.00175 -0.01792
F16 -0.00197 0.00017 0.00158
F17 0.00157 -0.00076 0.00059
F18 0.00485 0.00365 -0.00136
F19 0.00115 0.00042 0.00037
F20 0.00026 0.00039 0.00007
F21 0.00023 -0.00012 0.00019
F22 -0.00096 0.00007 0.00022
F23 0.00059 -0.00007 -0.00017
F24 -0.00187 0.00084 -0.00041
F25 0.01073 0.03176 0.00419
F26 0.00035 0.00020 -0.00045
F27 0.00012 -0.00056 0.00107
F28 0.00779 -0.00199 -0.00233
F29 0.00082 -0.00001 0.00052
F30 -0.00058 -0.00020 -0.00029
F31 0.00734 -0.00220 -0.00204
F32 -0.00384 0.00153 0.00085
F33 -0.00015 -0.00126 0.00019
F34 -0.00055 -0.00017 0.00100
F35 0.00036 -0.00002 -0.00017
F36 0.00086 0.00144 -0.00005
Na1 -0.00043 -0.00060 -0.00083
Na2 0.00031 -0.00046 0.00009
Na3 -0.00233 -0.00023 0.00180
Na4 0.00679 -0.00795 0.00009
Na5 -0.00049 -0.00006 -0.00069
Na6 0.00100 -0.00120 0.00333
Na7 0.00022 -0.00034 -0.00201
Si1 -0.00080 0.00310 -0.00044
Si2 0.00132 0.00064 -0.00332
Si3 0.05633 0.01111 0.01909
Si4 -0.00059 -0.00230 -0.00145
Si5 -0.00040 0.00133 -0.00248
Si6 -0.02041 0.00457 0.00096
K1 -0.00094 0.00051 0.00002
K2 -0.00003 0.00103 -0.00118
K3 0.00464 -0.00258 0.00342

F9 moved by -0.01500 -0.00001 -0.00005
Li1 0.00219 0.00107 0.00067
Li2 -0.00009 0.00091 -0.00020
Li3 -0.00362 -0.00072 0.00058
Li4 0.00066 0.00168 0.00173
Li5 0.00153 0.00195 -0.00073
Li6 -0.00142 -0.00011 -0.00011
Li7 0.00005 0.00010 -0.00003
Li8 0.00395 0.00147 -0.00068
O1 -0.00087 -0.00069 -0.00038
O2 -0.02712 -0.00285 -0.03311
O3 0.00041 -0.00076 0.00156
F1 0.00184 0.00010 0.00117
F2 -0.00004 0.00012 -0.00040
F3 -0.00508 0.02848 0.01119
F4 -0.00191 0.00026 -0.00044
F5 0.00005 0.00027 0.00072
F6 -0.00034 -0.00036 -0.00041
F7 0.00066 0.00204 0.00253
F8 -0.00277 0.00174 0.00224
F9 0.10250 0.00968 0.03346
F10 0.00101 -0.00020 -0.00241
F11 0.00047 0.00041 -0.00024
F12 -0.00024 -0.00016 0.00059
F13 -0.00005 -0.00025 -0.00036
F14 -0.00014 -0.00079 0.00060
F15 0.00293 0.00178 0.01714
F16 -0.00059 0.00077 0.00068
F17 -0.00171 -0.00045 0.00177
F18 -0.00245 0.00115 -0.00011
F19 0.00046 0.00016 0.00043
F20 -0.00109 -0.00116 0.00020
F21 0.00040 0.00043 0.00057
F22 -0.00033 -0.00015 0.00007
F23 -0.00144 -0.00155 -0.00082
F24 0.00125 -0.00006 0.00048
F25 -0.01150 -0.03170 -0.00602
F26 -0.00008 -0.00010 -0.00101
F27 0.00004 0.00023 0.00190
F28 -0.00491 -0.00121 0.00088
F29 0.00012 0.00032 0.00010
F30 -0.00003 0.00028 -0.00062
F31 -0.00929 0.00229 -0.00278
F32 0.00307 -0.00091 -0.00079
F33 0.00029 -0.00120 0.00016
F34 0.00094 0.00119 -0.00045
F35 -0.00084 -0.00061 0.00120
F36 -0.00084 0.00138 0.00014
Na1 0.00030 -0.00103 -0.00019
Na2 -0.00026 -0.00033 -0.00007
Na3 0.00066 -0.00079 0.00019
Na4 -0.00660 0.00608 0.00037
Na5 -0.00017 0.00081 -0.00023
Na6 0.00012 -0.00041 -0.00325
Na7 -0.00040 0.00071 0.00148
Si1 0.00342 0.00210 -0.00161
Si2 -0.00199 -0.00123 -0.00193
Si3 -0.05380 -0.01441 -0.01505
Si4 0.00275 -0.00046 0.00121
Si5 -0.00172 -0.00046 -0.00383
Si6 0.01871 -0.00639 -0.00228
K1 -0.00028 0.00058 -0.00070
K2 -0.00237 0.00044 -0.00105
K3 -0.00444 0.00056 -0.00379

F9 moved by -0.00222 0.01484 -0.00003
Li1 -0.00020 0.00067 0.00049
Li2 -0.00081 -0.00132 0.00017
Li3 0.00022 0.00212 0.00409
Li4 0.00013 -0.00138 -0.00085
Li5 -0.00168 -0.00150 0.00231
Li6 -0.00019 -0.00223 0.00048
Li7 0.00001 -0.00067 -0.00012
Li8 -0.00224 -0.00044 0.00020
O1 -0.00171 0.00000 0.00177
O2 -0.00404 -0.01309 -0.00315
O3 0.00010 -0.00130 -0.00004
F1 0.00237 0.00072 0.00069
F2 0.00039 0.00038 0.00066
F3 -0.02476 0.04512 0.02260
F4 -0.00052 -0.00310 -0.00162
F5 -0.00072 0.00232 0.00204
F6 -0.00077 -0.00080 -0.00113
F7 -0.00239 0.00494 0.00648
F8 0.00164 -0.00016 0.00310
F9 0.00693 -0.16783 -0.07220
F10 0.00083 0.00064 -0.00083
F11 0.00130 -0.00022 -0.00068
F12 -0.00111 -0.00160 0.00079
F13 0.00135 -0.00001 0.00195
F14 0.00002 -0.00010 0.00214
F15 0.00022 -0.00772 0.00578
F16 -0.00098 0.00017 -0.00027
F17 0.00032 -0.00077 -0.00011
F18 0.00024 -0.00112 -0.00031
F19 0.00125 0.00122 -0.00014
F20 0.00063 0.00139 -0.00004
F21 0.00014 0.00196 0.00120
F22 -0.00079 0.00226 0.00036
F23 0.00011 0.00086 0.00031
F24 -0.00053 0.00539 -0.00432
F25 0.03031 0.03524 0.00608
F26 0.00033 0.00020 0.00036
F27 -0.00075 0.00116 0.00240
F28 0.00309 -0.00323 -0.00232
F29 0.00046 0.00070 -0.00023
F30 -0.00046 0.00007 -0.00116
F31 -0.00505 -0.00179 -0.00440
F32 0.00181 0.00057 0.00489
F33 -0.00022 0.00002 0.00068
F34 0.00025 0.00032 -0.00023
F35 0.00052 0.00054 -0.00092
F36 -0.00027 0.00086 0.00055
Na1 -0.00006 -0.00081 -0.00018
Na2 0.00010 -0.00048 -0.00162
Na3 0.00119 -0.00115 -0.00166
Na4 -0.00505 0.01339 0.00140
Na5 -0.00082 -0.00120 -0.00111
Na6 0.00161 0.00483 -0.00001
Na7 -0.00037 0.00041 -0.00089
Si1 0.00085 0.00200 0.00207
Si2 -0.00016 0.00143 -0.00012
Si3 0.00132 0.08015 0.03550
Si4 0.00124 -0.00071 -0.00358
Si5 0.00120 -0.00561 -0.00835
Si6 -0.00022 0.00682 0.00414
K1 -0.00051 0.00066 -0.00056
K2 -0.00096 -0.00309 0.00074
K3 -0.00416 0.00397 -0.00334

F9 moved by 0.00222 -0.01484 0.00003
Li1 0.00010 0.00174 0.00120
Li2 -0.00006 0.00243 -0.00043
Li3 -0.00181 -0.00001 -0.00464
Li4 0.00153 0.00289 0.00272
Li5 0.00330 0.00203 -0.00173
Li6 -0.00172 0.00245 -0.00075
Li7 -0.00002 0.00091 -0.00034
Li8 0.00424 0.00112 -0.00068
O1 0.00066 -0.00087 -0.00237
O2 0.00004 0.01234 0.00673
O3 0.00084 -0.00023 0.00253
F1 0.00243 -0.00068 0.00194
F2 0.00049 0.00082 -0.00025
F3 0.02358 -0.04489 -0.02383
F4 0.00021 -0.00095 0.00101
F5 -0.00021 -0.00204 -0.00039
F6 -0.00066 -0.00028 0.00037
F7 0.00286 -0.00329 -0.00386
F8 0.00168 0.00162 0.00418
F9 -0.00569 0.17166 0.07464
F10 0.00156 0.00005 -0.00302
F11 0.00104 -0.00005 0.00046
F12 -0.00113 0.00094 0.00063
F13 0.00013 0.00033 -0.00105
F14 -0.00087 -0.00180 -0.00153
F15 -0.00003 0.00782 -0.00633
F16 -0.00158 0.00079 0.00253
F17 -0.00048 -0.00041 0.00248
F18 0.00218 0.00596 -0.00117
F19 0.00037 -0.00064 0.00093
F20 -0.00145 -0.00217 0.00031
F21 0.00049 -0.00165 -0.00046
F22 -0.00052 -0.00235 -0.00008
F23 -0.00095 -0.00249 -0.00130
F24 -0.00008 -0.00450 0.00429
F25 -0.03210 -0.03556 -0.00800
F26 -0.00007 -0.00010 -0.00183
F27 0.00088 -0.00149 0.00058
F28 -0.00029 -0.00002 0.00092
F29 0.00049 -0.00038 0.00085
F30 -0.00016 0.00001 0.00023
F31 0.00331 0.00178 -0.00042
F32 -0.00262 0.00007 -0.00486
F33 0.00035 -0.00247 -0.00031
F34 0.00014 0.00069 0.00079
F35 -0.00102 -0.00116 0.00197
F36 0.00029 0.00195 -0.00048
Na1 -0.00007 -0.00082 -0.00083
Na2 -0.00005 -0.00029 0.00164
Na3 -0.00289 0.00012 0.00368
Na4 0.00441 -0.01385 -0.00085
Na5 0.00015 0.00194 0.00017
Na6 -0.00039 -0.00639 0.00000
Na7 0.00020 -0.00006 0.00033
Si1 0.00178 0.00315 -0.00415
Si2 -0.00051 -0.00204 -0.00508
Si3 -0.00054 -0.08670 -0.03666
Si4 0.00094 -0.00202 0.00336
Si5 -0.00329 0.00645 0.00197
Si6 -0.00157 -0.00857 -0.00543
K1 -0.00071 0.00042 -0.00012
K2 -0.00143 0.00457 -0.00300
K3 0.00421 -0.00583 0.00273

F9 moved by -0.00004 -0.00700 0.01327
Li1 -0.00028 0.00094 0.00230
Li2 -0.00039 0.00110 0.00020
Li3 -0.00215 0.00518 -0.00384
Li4 0.00054 0.00028 0.00156
Li5 0.00223 0.00211 0.00066
Li6 -0.00141 0.00128 -0.00069
Li7 0.00009 0.00061 -0.00139
Li8 0.00241 0.00035 0.00117
O1 -0.00096 0.00082 0.00097
O2 0.03276 0.00658 0.02387
O3 0.00007 -0.00232 0.00299
F1 0.00239 -0.00067 0.00159
F2 0.00083 0.00133 0.00144
F3 0.00248 -0.00113 -0.01241
F4 0.00096 -0.00439 -0.00096
F5 -0.00032 0.00080 0.00052
F6 -0.00035 -0.00159 0.00135
F7 -0.00180 0.00575 0.00381
F8 0.00500 -0.00020 0.00561
F9 -0.02577 0.01112 -0.11818
F10 0.00092 0.00147 -0.00089
F11 0.00123 -0.00124 0.00091
F12 -0.00189 -0.00229 0.00433
F13 0.00122 0.00107 0.00097
F14 0.00007 0.00014 0.00171
F15 -0.01016 0.00979 0.03567
F16 -0.00165 -0.00088 0.00304
F17 0.00038 -0.00186 0.00123
F18 0.00335 0.00489 -0.00323
F19 0.00064 -0.00051 0.00089
F20 -0.00057 -0.00076 -0.00077
F21 0.00023 0.00004 0.00091
F22 -0.00050 -0.00069 -0.00024
F23 -0.00075 -0.00085 -0.00112
F24 -0.00020 -0.00403 0.00098
F25 -0.01378 -0.01621 -0.01396
F26 0.00041 0.00035 0.00023
F27 -0.00037 0.00025 0.00078
F28 0.00025 -0.00175 -0.00220
F29 0.00042 -0.00083 0.00139
F30 -0.00054 -0.00063 0.00136
F31 -0.00148 0.00021 -0.00760
F32 0.00004 0.00488 -0.00086
F33 0.00008 -0.00092 0.00080
F34 0.00019 -0.00188 0.00311
F35 -0.00040 -0.00106 0.00077
F36 -0.00007 0.00242 0.00110
Na1 -0.00012 -0.00019 -0.00177
Na2 0.00026 -0.00112 -0.00151
Na3 -0.00059 -0.00196 0.00132
Na4 0.00358 -0.00932 0.00421
Na5 -0.00037 0.00012 -0.00050
Na6 0.00557 -0.00091 -0.00119
Na7 -0.00050 -0.00073 -0.00303
Si1 0.00154 0.00586 -0.00309
Si2 0.00051 0.00547 -0.01010
Si3 0.00685 -0.00964 0.07288
Si4 0.00069 -0.00428 -0.00323
Si5 -0.00010 -0.00437 -0.00479
Si6 -0.01292 0.00329 0.00928
K1 -0.00008 0.00145 -0.00318
K2 -0.00140 0.00231 -0.00071
K3 0.00360 -0.00301 0.00549

F9 moved by 0.00004 0.00700 -0.01327
Li1 0.00018 0.00145 -0.00060
Li2 -0.00049 0.00001 -0.00047
Li3 0.00056 -0.00314 0.00324
Li4 0.00111 0.00122 0.00027
Li5 -0.00056 -0.00157 -0.00012
Li6 -0.00052 -0.00105 0.00039
Li7 -0.00009 -0.00037 0.00090
Li8 -0.00045 0.00034 -0.00162
O1 -0.00008 -0.00169 -0.00158
O2 -0.03783 -0.00752 -0.02098
O3 0.00085 0.00077 -0.00051
F1 0.00240 0.00070 0.00103
F2 0.00006 -0.00011 -0.00100
F3 -0.00487 0.00343 0.01218
F4 -0.00126 0.00039 0.00037
F5 -0.00060 -0.00054 0.00108
F6 -0.00108 0.00052 -0.00209
F7 0.00229 -0.00407 -0.00126
F8 -0.00174 0.00168 0.00165
F9 0.02552 -0.00942 0.11754
F10 0.00147 -0.00078 -0.00296
F11 0.00111 0.00095 -0.00113
F12 -0.00037 0.00161 -0.00282
F13 0.00025 -0.00073 -0.00009
F14 -0.00092 -0.00204 -0.00112
F15 0.01088 -0.01016 -0.03772
F16 -0.00090 0.00182 -0.00077
F17 -0.00052 0.00064 0.00112
F18 -0.00097 -0.00008 0.00179
F19 0.00098 0.00109 -0.00009
F20 -0.00026 -0.00003 0.00104
F21 0.00039 0.00027 -0.00014
F22 -0.00080 0.00060 0.00054
F23 -0.00009 -0.00076 0.00014
F24 -0.00042 0.00489 -0.00092
F25 0.01306 0.01704 0.01198
F26 -0.00015 -0.00025 -0.00168
F27 0.00051 -0.00059 0.00217
F28 0.00254 -0.00148 0.00083
F29 0.00053 0.00114 -0.00078
F30 -0.00008 0.00072 -0.00225
F31 -0.00018 -0.00019 0.00280
F32 -0.00083 -0.00430 0.00095
F33 0.00006 -0.00155 -0.00045
F34 0.00019 0.00290 -0.00255
F35 -0.00008 0.00044 0.00024
F36 0.00009 0.00041 -0.00101
Na1 -0.00001 -0.00144 0.00074
Na2 -0.00021 0.00032 0.00152
Na3 -0.00108 0.00095 0.00065
Na4 -0.00348 0.00732 -0.00365
Na5 -0.00030 0.00063 -0.00041
Na6 -0.00438 -0.00071 0.00129
Na7 0.00034 0.00109 0.00250
Si1 0.00108 -0.00064 0.00108
Si2 -0.00116 -0.00603 0.00481
Si3 -0.00514 0.00459 -0.07009
Si4 0.00148 0.00151 0.00299
Si5 -0.00201 0.00522 -0.00149
Si6 0.01128 -0.00517 -0.01075
K1 -0.00116 -0.00036 0.00252
K2 -0.00099 -0.00083 -0.00150
K3 -0.00322 0.00098 -0.00580

F10 moved by 0.01500 0.00001 0.00005
Li1 0.00084 0.00156 0.00170
Li2 0.00019 0.00028 -0.00025
Li3 -0.00093 0.00117 -0.00037
Li4 0.00120 0.00038 -0.00259
Li5 0.00082 0.00043 0.00044
Li6 -0.00198 -0.00013 -0.00018
Li7 0.00022 -0.00182 0.00026
Li8 0.00151 0.00029 0.00037
O1 0.05874 0.00185 -0.03914
O2 -0.00309 -0.00005 0.00156
O3 0.00014 -0.00147 0.00105
F1 0.00240 -0.00018 0.00149
F2 -0.00634 0.01822 0.00456
F3 -0.00002 0.00067 -0.00028
F4 -0.00056 -0.00258 -0.00072
F5 0.00109 0.00064 0.00091
F6 -0.00009 -0.00038 -0.00019
F7 0.00498 -0.00161 -0.00187
F8 0.00059 -0.00110 0.00195
F9 -0.00022 -0.00042 -0.00191
F10 -0.14937 0.05765 0.06152
F11 0.00093 -0.00049 0.00000
F12 -0.00061 -0.00063 0.00087
F13 -0.00641 0.00085 0.00236
F14 0.01034 0.00014 0.00508
F15 0.00100 0.00015 -0.00085
F16 -0.00105 0.00054 0.00123
F17 -0.00027 -0.00083 0.00094
F18 0.00049 0.00144 -0.00174
F19 0.00001 0.00016 0.00045
F20 -0.00080 -0.00029 -0.00001
F21 0.00264 0.00224 -0.00040
F22 -0.00032 -0.00011 0.00089
F23 -0.00230 0.00012 -0.00117
F24 -0.00011 0.00046 -0.00014
F25 -0.00047 0.00035 -0.00076
F26 0.01538 -0.02525 0.00545
F27 0.00008 0.00079 -0.00247
F28 0.00149 -0.00209 -0.00126
F29 -0.00047 -0.00108 0.00114
F30 0.00048 -0.00060 -0.00057
F31 -0.00123 -0.00050 -0.00336
F32 0.00093 0.00159 0.00190
F33 0.00229 0.00153 -0.00022
F34 0.00045 0.00068 0.00037
F35 -0.00061 -0.00027 0.00062
F36 -0.00178 -0.00201 -0.00207
Na1 0.00093 0.00090 -0.00031
Na2 -0.00492 -0.00010 -0.00099
Na3 -0.00197 -0.00094 0.00559
Na4 -0.00033 -0.00093 0.00096
Na5 0.00046 0.00097 -0.00322
Na6 0.00040 0.00003 0.00060
Na7 0.00887 0.00361 -0.00143
Si1 0.00226 0.00400 -0.00166
Si2 -0.00145 0.00011 -0.00253
Si3 -0.00043 -0.00279 0.00132
Si4 0.08745 -0.04935 -0.03745
Si5 -0.01900 -0.00909 0.00452
Si6 0.00151 0.00134 0.00231
K1 -0.00256 0.00264 -0.00096
K2 -0.00157 0.00030 -0.00087
K3 0.00009 -0.00092 -0.00052

F10 moved by -0.01500 -0.00001 -0.00005
Li1 -0.00091 0.00084 -0.00005
Li2 -0.00106 0.00084 -0.00002
Li3 -0.00068 0.00087 -0.00023
Li4 0.00049 0.00112 0.00446
Li5 0.00085 0.00009 0.00011
Li6 0.00005 0.00037 -0.00011
Li7 -0.00026 0.00207 -0.00070
Li8 0.00048 0.00041 -0.00084
O1 -0.05816 -0.00284 0.03731
O2 -0.00139 -0.00062 0.00163
O3 0.00079 -0.00005 0.00144
F1 0.00240 0.00021 0.00114
F2 0.00749 -0.01655 -0.00406
F3 -0.00216 0.00117 -0.00005
F4 0.00025 -0.00141 0.00013
F5 -0.00200 -0.00038 0.00068
F6 -0.00133 -0.00067 -0.00056
F7 -0.00442 0.00315 0.00434
F8 0.00269 0.00259 0.00531
F9 -0.00059 0.00025 -0.00095
F10 0.14780 -0.05325 -0.06177
F11 0.00140 0.00023 -0.00022
F12 -0.00163 -0.00003 0.00057
F13 0.00784 -0.00039 -0.00106
F14 -0.01132 -0.00201 -0.00456
F15 -0.00071 -0.00013 -0.00008
F16 -0.00150 0.00042 0.00103
F17 0.00012 -0.00036 0.00143
F18 0.00191 0.00338 0.00030
F19 0.00160 0.00043 0.00034
F20 -0.00003 -0.00050 0.00030
F21 -0.00203 -0.00198 0.00117
F22 -0.00099 0.00001 -0.00060
F23 0.00147 -0.00175 0.00016
F24 -0.00050 0.00034 0.00022
F25 -0.00033 0.00027 -0.00100
F26 -0.01491 0.02477 -0.00677
F27 0.00004 -0.00112 0.00538
F28 0.00130 -0.00112 -0.00011
F29 0.00143 0.00137 -0.00052
F30 -0.00109 0.00069 -0.00035
F31 -0.00048 0.00054 -0.00141
F32 -0.00174 -0.00101 -0.00186
F33 -0.00217 -0.00395 0.00057
F34 -0.00006 0.00036 0.00017
F35 0.00011 -0.00036 0.00041
F36 0.00174 0.00484 0.00215
Na1 -0.00103 -0.00255 -0.00069
Na2 0.00500 -0.00063 0.00102
Na3 0.00018 -0.00005 -0.00352
Na4 0.00050 -0.00120 -0.00054
Na5 -0.00116 -0.00019 0.00229
Na6 0.00086 -0.00161 -0.00064
Na7 -0.00875 -0.00277 0.00094
Si1 0.00037 0.00117 -0.00041
Si2 0.00077 -0.00075 -0.00269
Si3 0.00268 -0.00032 0.00290
Si4 -0.08350 0.04259 0.03416
Si5 0.01694 0.00994 -0.01071
Si6 -0.00311 -0.00325 -0.00376
K1 0.00134 -0.00161 0.00031
K2 -0.00083 0.00118 -0.00137
K3 -0.00012 -0.00102 -0.00022

F10 moved by -0.00222 0.01484 -0.00003
Li1 0.00061 0.00143 -0.00095
Li2 -0.00061 0.00065 0.00112
Li3 -0.00122 -0.00043 -0.00038
Li4 0.00098 0.00393 0.00457
Li5 0.00079 -0.00085 0.00058
Li6 -0.00056 -0.00057 0.00069
Li7 -0.00276 -0.00218 0.00387
Li8 0.00081 0.00103 -0.00080
O1 -0.01028 -0.01337 0.00668
O2 -0.00055 0.00029 0.00389
O3 0.00157 0.00221 0.00174
F1 0.00180 0.00092 0.00038
F2 0.01314 0.05828 0.01705
F3 -0.00128 0.00075 0.00059
F4 0.00039 -0.00008 0.00045
F5 -0.00097 -0.00050 0.00012
F6 0.00035 0.00179 -0.00033
F7 -0.00032 -0.00026 0.00144
F8 0.00212 0.00543 0.00856
F9 0.00010 0.00034 0.00010
F10 0.07490 -0.19013 -0.08060
F11 0.00027 0.00256 0.00034
F12 -0.00023 0.00130 0.00105
F13 0.00034 -0.00345 0.01358
F14 -0.00495 -0.00267 -0.00212
F15 -0.00028 0.00002 0.00037
F16 -0.00129 0.00160 0.00124
F17 -0.00030 0.00033 0.00159
F18 0.00141 0.00278 0.00138
F19 0.00107 0.00211 -0.00156
F20 -0.00026 -0.00070 -0.00001
F21 0.00073 -0.00114 -0.00097
F22 -0.00101 0.00005 -0.00153
F23 0.00030 -0.00279 -0.00177
F24 -0.00012 0.00119 -0.00021
F25 -0.00037 -0.00006 -0.00021
F26 -0.02751 0.02364 -0.00844
F27 -0.00036 -0.00091 0.00217
F28 0.00058 -0.00041 0.00085
F29 0.00066 0.00723 -0.00399
F30 -0.00093 0.00192 -0.00015
F31 -0.00089 0.00069 -0.00052
F32 0.00000 -0.00141 0.00017
F33 -0.00031 -0.00278 -0.00047
F34 0.00080 0.00304 -0.00037
F35 0.00024 0.00030 -0.00049
F36 -0.00355 0.00302 0.00422
Na1 0.00110 -0.00533 -0.00009
Na2 0.00185 0.00124 -0.00025
Na3 0.00145 0.00426 -0.00248
Na4 0.00004 -0.00127 -0.00025
Na5 0.00008 0.00131 0.00447
Na6 0.00104 -0.00146 -0.00142
Na7 -0.00111 0.00396 0.00031
Si1 0.00163 -0.00529 0.00186
Si2 -0.00193 -0.00642 -0.00317
Si3 0.00010 -0.00036 -0.00100
Si4 -0.05003 0.11018 0.04434
Si5 0.00428 0.00560 -0.00265
Si6 -0.00230 -0.00576 -0.00918
K1 0.00225 -0.00294 0.00045
K2 -0.00108 0.00085 -0.00070
K3 -0.00050 -0.00266 -0.00323

F10 moved by 0.00222 -0.01484 0.00003
Li1 -0.00069 0.00096 0.00259
Li2 -0.00026 0.00045 -0.00139
Li3 -0.00040 0.00247 -0.00023
Li4 0.00072 -0.00246 -0.00270
Li5 0.00088 0.00137 -0.00005
Li6 -0.00138 0.00079 -0.00099
Li7 0.00277 0.00239 -0.00438
Li8 0.00119 -0.00032 0.00034
O1 0.00861 0.01251 -0.00696
O2 -0.00389 -0.00097 -0.00067
O3 -0.00062 -0.00372 0.00074
F1 0.00297 -0.00090 0.00222
F2 -0.01291 -0.05927 -0.01736
F3 -0.00090 0.00107 -0.00093
F4 -0.00068 -0.00389 -0.00103
F5 0.00004 0.00074 0.00151
F6 -0.00179 -0.00286 -0.00042
F7 0.00079 0.00190 0.00114
F8 0.00115 -0.00384 -0.00121
F9 -0.00091 -0.00051 -0.00296
F10 -0.07933 0.20029 0.08387
F11 0.00207 -0.00283 -0.00056
F12 -0.00201 -0.00194 0.00039
F13 0.00110 0.00397 -0.01248
F14 0.00404 0.00072 0.00270
F15 0.00058 -0.00002 -0.00130
F16 -0.00127 -0.00064 0.00101
F17 0.00015 -0.00153 0.00076
F18 0.00098 0.00202 -0.00282
F19 0.00053 -0.00152 0.00238
F20 -0.00057 -0.00009 0.00030
F21 -0.00008 0.00148 0.00171
F22 -0.00029 -0.00014 0.00183
F23 -0.00115 0.00118 0.00073
F24 -0.00049 -0.00038 0.00029
F25 -0.00044 0.00067 -0.00156
F26 0.02868 -0.02423 0.00726
F27 0.00051 0.00056 0.00084
F28 0.00221 -0.00280 -0.00221
F29 0.00029 -0.00679 0.00452
F30 0.00032 -0.00183 -0.00076
F31 -0.00082 -0.00064 -0.00424
F32 -0.00081 0.00196 -0.00016
F33 0.00044 0.00026 0.00083
F34 -0.00041 -0.00200 0.00091
F35 -0.00072 -0.00093 0.00149
F36 0.00359 -0.00015 -0.00417
Na1 -0.00124 0.00370 -0.00093
Na2 -0.00181 -0.00206 0.00029
Na3 -0.00316 -0.00519 0.00452
Na4 0.00013 -0.00086 0.00064
Na5 -0.00074 -0.00050 -0.00537
Na6 0.00021 -0.00014 0.00137
Na7 0.00132 -0.00312 -0.00077
Si1 0.00100 0.01041 -0.00383
Si2 0.00125 0.00578 -0.00205
Si3 0.00211 -0.00270 0.00523
Si4 0.05895 -0.12049 -0.05177
Si5 -0.00627 -0.00455 -0.00378
Si6 0.00068 0.00385 0.00763
K1 -0.00342 0.00400 -0.00110
K2 -0.00132 0.00065 -0.00154
K3 0.00048 0.00073 0.00254

F10 moved by -0.00004 -0.00700 0.01327
Li1 0.00122 0.00113 -0.00264
Li2 -0.00054 0.00249 -0.00186
Li3 -0.00083 0.00105 -0.00014
Li4 -0.00248 0.00167 -0.00225
Li5 0.00085 0.00062 -0.00079
Li6 -0.00104 0.00117 -0.00067
Li7 0.00102 0.00269 -0.00003
Li8 0.00074 -0.00030 -0.00252
O1 -0.03164 0.00534 0.00701
O2 -0.00205 0.00085 0.00197
O3 -0.00014 -0.00180 0.00087
F1 0.00263 -0.00083 0.00211
F2 -0.00261 -0.01258 -0.01493
F3 -0.00142 0.00151 0.00056
F4 -0.00027 -0.00197 0.00014
F5 -0.00038 -0.00031 0.00152
F6 -0.00106 -0.00126 -0.00088
F7 -0.00141 0.00272 0.00312
F8 0.00153 0.00165 0.00297
F9 -0.00023 0.00078 -0.00053
F10 0.03037 0.02307 -0.07879
F11 0.00158 -0.00111 -0.00043
F12 -0.00135 -0.00024 0.00004
F13 -0.00272 0.01656 0.03061
F14 -0.00190 -0.00146 -0.00106
F15 0.00033 0.00069 -0.00069
F16 -0.00125 0.00012 0.00093
F17 -0.00016 -0.00081 0.00184
F18 0.00155 0.00455 0.00012
F19 0.00059 -0.00128 0.00112
F20 -0.00042 -0.00150 0.00253
F21 -0.00123 -0.00125 0.00050
F22 -0.00002 -0.00103 0.00159
F23 0.00016 -0.00292 0.00515
F24 -0.00027 -0.00001 0.00064
F25 -0.00022 0.00079 -0.00014
F26 0.02087 -0.01911 -0.00319
F27 -0.00041 -0.00060 0.00313
F28 0.00107 -0.00100 0.00005
F29 0.00049 -0.00443 0.00203
F30 0.00015 -0.00107 -0.00132
F31 -0.00094 0.00093 -0.00084
F32 0.00091 0.00183 0.00063
F33 -0.00054 -0.00286 0.00046
F34 0.00007 -0.00024 -0.00011
F35 -0.00052 -0.00088 0.00183
F36 -0.00018 0.00434 -0.00282
Na1 -0.00025 0.00097 0.00045
Na2 0.00000 -0.00176 0.00264
Na3 0.00195 -0.00238 0.00057
Na4 0.00008 -0.00134 -0.00106
Na5 -0.00196 0.00351 -0.00473
Na6 0.00074 -0.00159 -0.00041
Na7 -0.00225 -0.00251 0.00400
Si1 0.00134 0.00670 -0.00345
Si2 0.00007 0.00137 -0.00058
Si3 0.00057 -0.00457 0.00018
Si4 -0.00934 -0.01487 0.05846
Si5 0.00446 0.00447 -0.00878
Si6 -0.00079 -0.00434 -0.00241
K1 -0.00104 0.00149 0.00086
K2 -0.00127 0.00144 -0.00241
K3 -0.00027 -0.00220 -0.00024

F10 moved by 0.00004 0.00700 -0.01327
Li1 -0.00133 0.00126 0.00432
Li2 -0.00034 -0.00135 0.00159
Li3 -0.00079 0.00098 -0.00046
Li4 0.00409 -0.00013 0.00412
Li5 0.00082 -0.00009 0.00135
Li6 -0.00089 -0.00094 0.00039
Li7 -0.00103 -0.00243 -0.00039
Li8 0.00125 0.00099 0.00202
O1 0.03065 -0.00643 -0.00734
O2 -0.00241 -0.00151 0.00123
O3 0.00109 0.00029 0.00163
F1 0.00216 0.00086 0.00051
F2 0.00355 0.01419 0.01524
F3 -0.00077 0.00033 -0.00089
F4 -0.00003 -0.00201 -0.00073
F5 -0.00055 0.00057 0.00011
F6 -0.00036 0.00021 0.00013
F7 0.00191 -0.00110 -0.00057
F8 0.00173 -0.00015 0.00428
F9 -0.00058 -0.00095 -0.00233
F10 -0.02818 -0.02201 0.07482
F11 0.00075 0.00085 0.00023
F12 -0.00089 -0.00040 0.00140
F13 0.00423 -0.01673 -0.03047
F14 0.00101 -0.00045 0.00164
F15 -0.00002 -0.00068 -0.00025
F16 -0.00130 0.00084 0.00133
F17 0.00000 -0.00038 0.00054
F18 0.00084 0.00029 -0.00157
F19 0.00102 0.00185 -0.00034
F20 -0.00041 0.00070 -0.00226
F21 0.00184 0.00153 0.00024
F22 -0.00128 0.00092 -0.00131
F23 -0.00098 0.00124 -0.00601
F24 -0.00035 0.00081 -0.00056
F25 -0.00058 -0.00016 -0.00162
F26 -0.02032 0.01898 0.00158
F27 0.00057 0.00026 -0.00013
F28 0.00172 -0.00221 -0.00143
F29 0.00046 0.00483 -0.00145
F30 -0.00076 0.00116 0.00040
F31 -0.00076 -0.00089 -0.00392
F32 -0.00169 -0.00125 -0.00061
F33 0.00067 0.00036 -0.00010
F34 0.00032 0.00128 0.00065
F35 0.00004 0.00026 -0.00079
F36 0.00018 -0.00149 0.00293
Na1 0.00014 -0.00263 -0.00145
Na2 0.00007 0.00098 -0.00260
Na3 -0.00374 0.00138 0.00160
Na4 0.00009 -0.00079 0.00146
Na5 0.00132 -0.00276 0.00384
Na6 0.00052 -0.00001 0.00035
Na7 0.00210 0.00293 -0.00445
Si1 0.00130 -0.00156 0.00139
Si2 -0.00077 -0.00202 -0.00465
Si3 0.00165 0.00145 0.00405
Si4 0.01135 0.01217 -0.05825
Si5 -0.00648 -0.00350 0.00241
Si6 -0.00082 0.00240 0.00097
K1 -0.00018 -0.00042 -0.00152
K2 -0.00113 0.00005 0.00016
K3 0.00024 0.00028 -0.00050

F11 moved by 0.01500 0.00001 0.00005
Li1 0.00024 0.00136 0.00093
Li2 -0.00014 0.00109 0.00063
Li3 -0.00168 0.00091 -0.00062
Li4 0.00078 0.00088 0.00122
Li5 0.00084 0.00028 0.00123
Li6 -0.00151 0.00011 -0.00034
Li7 -0.00072 0.00190 0.00116
Li8 0.00099 0.00073 0.00179
O1 -0.00025 -0.00070 -0.00018
O2 -0.00181 -0.00014 0.00150
O3 0.08092 0.00784 0.00039
F1 -0.00683 0.00619 0.00872
F2 -0.00054 -0.00183 0.00026
F3 -0.00080 0.00113 -0.00016
F4 -0.00036 -0.00197 -0.00030
F5 -0.00029 0.00017 0.00090
F6 0.01071 -0.00212 -0.00316
F7 0.00049 0.00110 0.00137
F8 0.00073 0.00099 0.00352
F9 0.00030 0.00015 -0.00124
F10 0.00096 -0.00060 -0.00196
F11 -0.21350 0.03241 0.07832
F12 0.00386 0.00279 0.00176
F13 0.00033 -0.00038 0.00056
F14 0.00017 -0.00032 0.00092
F15 0.00098 0.00042 -0.00140
F16 0.01591 -0.00105 0.00073
F17 0.00028 0.00383 -0.01775
F18 0.00106 0.00302 -0.00147
F19 0.00019 -0.00049 -0.00110
F20 -0.00063 -0.00071 -0.00038
F21 0.00079 -0.00007 0.00019
F22 -0.00056 -0.00017 -0.00005
F23 -0.00063 -0.00120 -0.00120
F24 0.00023 0.00033 -0.00037
F25 0.00057 0.00085 -0.00191
F26 -0.00039 -0.00005 -0.00076
F27 0.00028 -0.00030 0.00152
F28 0.00086 -0.00134 -0.00085
F29 0.00788 -0.02441 -0.00188
F30 0.00222 0.00129 0.00260
F31 -0.00103 0.00039 -0.00281
F32 -0.00008 0.00042 -0.00019
F33 0.00122 -0.00131 0.00047
F34 0.00394 -0.00065 0.00295
F35 0.00016 -0.00272 -0.00351
F36 -0.00140 0.00248 0.00055
Na1 0.01132 0.01025 0.01210
Na2 -0.00039 -0.00087 -0.00024
Na3 -0.00058 -0.00054 0.00134
Na4 -0.00018 -0.00110 0.00034
Na5 0.00088 0.00125 0.00014
Na6 -0.00024 -0.00334 0.00134
Na7 -0.00100 0.00116 -0.00158
Si1 0.11365 -0.03681 -0.05816
Si2 -0.03029 -0.00231 -0.01744
Si3 -0.00096 -0.00287 0.00320
Si4 0.00383 0.00056 -0.00080
Si5 -0.00255 0.00035 -0.00391
Si6 -0.00001 -0.00185 0.00019
K1 0.00372 0.00522 -0.00375
K2 -0.00251 0.00058 -0.00147
K3 0.00054 -0.00016 -0.00199

F11 moved by -0.01500 -0.00001 -0.00005
Li1 -0.00034 0.00102 0.00075
Li2 -0.00073 0.00002 -0.00091
Li3 0.00009 0.00114 0.00000
Li4 0.00088 0.00064 0.00064
Li5 0.00082 0.00025 -0.00069
Li6 -0.00041 0.00012 0.00004
Li7 0.00070 -0.00168 -0.00166
Li8 0.00102 -0.00003 -0.00229
O1 -0.00080 -0.00018 -0.00044
O2 -0.00268 -0.00053 0.00170
O3 -0.07725 -0.00908 0.00174
F1 0.01178 -0.00575 -0.00561
F2 0.00145 0.00305 0.00016
F3 -0.00137 0.00070 -0.00018
F4 0.00005 -0.00202 -0.00030
F5 -0.00061 0.00010 0.00071
F6 -0.01242 0.00114 0.00261
F7 0.00002 0.00051 0.00116
F8 0.00253 0.00050 0.00371
F9 -0.00112 -0.00032 -0.00164
F10 0.00143 0.00129 -0.00190
F11 0.20791 -0.02855 -0.07228
F12 -0.00608 -0.00335 -0.00031
F13 0.00114 0.00072 0.00032
F14 -0.00102 -0.00159 -0.00034
F15 -0.00068 -0.00042 0.00047
F16 -0.01873 0.00195 0.00144
F17 -0.00065 -0.00505 0.02015
F18 0.00133 0.00179 0.00002
F19 0.00144 0.00106 0.00190
F20 -0.00021 -0.00007 0.00066
F21 -0.00016 0.00039 0.00057
F22 -0.00075 0.00007 0.00034
F23 -0.00022 -0.00043 0.00023
F24 -0.00085 0.00047 0.00046
F25 -0.00139 -0.00023 0.00014
F26 0.00065 0.00014 -0.00071
F27 -0.00013 -0.00004 0.00144
F28 0.00194 -0.00188 -0.00053
F29 -0.00700 0.02439 0.00246
F30 -0.00289 -0.00117 -0.00346
F31 -0.00068 -0.00036 -0.00197
F32 -0.00073 0.00016 0.00022
F33 -0.00108 -0.00117 -0.00012
F34 -0.00357 0.00164 -0.00235
F35 -0.00070 0.00208 0.00452
F36 0.00142 0.00030 -0.00048
Na1 -0.01155 -0.01160 -0.01278
Na2 0.00045 0.00007 0.00026
Na3 -0.00111 -0.00047 0.00066
Na4 0.00035 -0.00104 0.00007
Na5 -0.00153 -0.00053 -0.00106
Na6 0.00154 0.00174 -0.00136
Na7 0.00086 -0.00079 0.00106
Si1 -0.10485 0.03746 0.04928
Si2 0.02969 0.00163 0.01200
Si3 0.00319 -0.00022 0.00103
Si4 -0.00167 -0.00327 0.00061
Si5 0.00043 0.00055 -0.00236
Si6 -0.00157 -0.00004 -0.00161
K1 -0.00508 -0.00441 0.00325
K2 0.00010 0.00093 -0.00075
K3 -0.00064 -0.00170 0.00124

F11 moved by -0.00222 0.01484 -0.00003
Li1 -0.00012 0.00006 0.00107
Li2 -0.00036 -0.00003 -0.00176
Li3 -0.00064 0.00178 -0.00019
Li4 0.00081 0.00030 0.00015
Li5 0.00095 0.00052 -0.00075
Li6 -0.00093 -0.00009 -0.00104
Li7 0.00141 -0.00117 -0.00240
Li8 0.00108 0.00203 -0.00043
O1 0.00043 0.00287 -0.00060
O2 -0.00252 -0.00045 0.00070
O3 -0.00332 -0.01319 0.00076
F1 0.00662 0.02058 0.04054
F2 0.00065 0.00506 0.00080
F3 -0.00112 0.00058 -0.00058
F4 -0.00022 -0.00257 -0.00041
F5 0.00045 0.00151 0.00085
F6 -0.00706 -0.00179 0.00142
F7 0.00030 0.00241 0.00130
F8 0.00119 0.00046 0.00125
F9 -0.00106 -0.00030 -0.00279
F10 0.00087 0.00313 -0.00162
F11 0.06077 -0.14384 -0.07845
F12 -0.00294 -0.00155 0.00044
F13 0.00045 0.00255 -0.00025
F14 0.00001 0.00039 0.00026
F15 0.00066 0.00017 -0.00157
F16 -0.00306 -0.00168 0.00041
F17 0.00744 -0.00630 -0.01285
F18 0.00126 0.00263 -0.00152
F19 0.00044 0.00054 0.00316
F20 -0.00069 0.00071 0.00132
F21 -0.00001 0.00077 0.00115
F22 -0.00056 0.00024 0.00116
F23 -0.00067 -0.00072 0.00058
F24 -0.00047 0.00032 0.00074
F25 -0.00044 -0.00016 -0.00104
F26 0.00067 0.00174 0.00010
F27 0.00024 0.00074 0.00161
F28 0.00162 -0.00175 -0.00124
F29 -0.02741 0.03814 0.00405
F30 -0.00041 -0.00070 -0.00070
F31 -0.00073 0.00018 -0.00313
F32 -0.00036 0.00059 -0.00011
F33 -0.00023 -0.00006 0.00030
F34 -0.00073 -0.00190 0.00041
F35 -0.00309 -0.00256 0.00357
F36 0.00160 0.00676 0.00000
Na1 0.00728 0.01162 0.01254
Na2 -0.00018 -0.00149 -0.00015
Na3 -0.00084 -0.00100 0.00094
Na4 0.00009 -0.00167 0.00003
Na5 -0.00065 -0.00389 -0.00189
Na6 -0.00035 -0.00060 0.00079
Na7 0.00157 -0.00127 0.00206
Si1 -0.04678 0.07992 0.03308
Si2 0.00677 0.00453 0.00051
Si3 0.00124 -0.00131 0.00399
Si4 -0.00009 -0.01229 -0.00115
Si5 -0.00226 -0.00427 -0.00284
Si6 -0.00045 -0.00016 0.00257
K1 0.00466 0.01351 -0.00471
K2 -0.00212 0.00145 -0.00189
K3 0.00129 0.00002 0.00136

F11 moved by 0.00222 -0.01484 0.00003
Li1 0.00002 0.00233 0.00062
Li2 -0.00051 0.00114 0.00149
Li3 -0.00097 0.00027 -0.00040
Li4 0.00085 0.00121 0.00168
Li5 0.00072 0.00001 0.00130
Li6 -0.00100 0.00032 0.00075
Li7 -0.00138 0.00141 0.00190
Li8 0.00093 -0.00135 -0.00009
O1 -0.00144 -0.00372 -0.00003
O2 -0.00196 -0.00021 0.00250
O3 0.00352 0.01160 0.00167
F1 -0.00199 -0.02074 -0.03880
F2 0.00023 -0.00376 -0.00036
F3 -0.00107 0.00125 0.00024
F4 -0.00008 -0.00142 -0.00019
F5 -0.00136 -0.00124 0.00077
F6 0.00553 0.00068 -0.00215
F7 0.00022 -0.00080 0.00123
F8 0.00207 0.00103 0.00600
F9 0.00023 0.00011 -0.00009
F10 0.00152 -0.00243 -0.00223
F11 -0.06214 0.14638 0.08127
F12 0.00065 0.00083 0.00100
F13 0.00102 -0.00220 0.00112
F14 -0.00086 -0.00228 0.00032
F15 -0.00035 -0.00016 0.00064
F16 0.00047 0.00263 0.00185
F17 -0.00770 0.00488 0.01554
F18 0.00113 0.00218 0.00008
F19 0.00117 0.00002 -0.00234
F20 -0.00015 -0.00149 -0.00105
F21 0.00063 -0.00047 -0.00038
F22 -0.00074 -0.00033 -0.00086
F23 -0.00018 -0.00090 -0.00155
F24 -0.00015 0.00047 -0.00066
F25 -0.00038 0.00077 -0.00071
F26 -0.00039 -0.00164 -0.00155
F27 -0.00009 -0.00107 0.00134
F28 0.00118 -0.00148 -0.00015
F29 0.02951 -0.03934 -0.00354
F30 -0.00021 0.00076 -0.00026
F31 -0.00098 -0.00015 -0.00166
F32 -0.00044 0.00000 0.00015
F33 0.00038 -0.00239 0.00005
F34 0.00110 0.00296 0.00009
F35 0.00259 0.00199 -0.00252
F36 -0.00152 -0.00383 0.00005
Na1 -0.00702 -0.01296 -0.01290
Na2 0.00022 0.00072 0.00017
Na3 -0.00084 -0.00002 0.00105
Na4 0.00008 -0.00046 0.00039
Na5 0.00000 0.00463 0.00099
Na6 0.00162 -0.00094 -0.00083
Na7 -0.00175 0.00162 -0.00261
Si1 0.05306 -0.07578 -0.03846
Si2 -0.00721 -0.00506 -0.00552
Si3 0.00100 -0.00177 0.00024
Si4 0.00222 0.00946 0.00093
Si5 0.00011 0.00514 -0.00343
Si6 -0.00114 -0.00172 -0.00399
K1 -0.00633 -0.01289 0.00440
K2 -0.00027 0.00003 -0.00037
K3 -0.00142 -0.00176 -0.00219

F11 moved by -0.00004 -0.00700 0.01327
Li1 -0.00001 0.00172 0.00042
Li2 -0.00045 -0.00048 -0.00133
Li3 -0.00073 0.00121 -0.00114
Li4 0.00101 0.00044 0.00027
Li5 0.00114 0.00022 -0.00133
Li6 -0.00093 -0.00044 -0.00069
Li7 0.00061 -0.00161 -0.00038
Li8 0.00264 -0.00121 -0.00440
O1 -0.00081 -0.00167 -0.00085
O2 -0.00171 -0.00146 0.00342
O3 -0.01032 0.00372 -0.01174
F1 0.00393 0.02678 0.01647
F2 0.00074 0.00070 -0.00102
F3 -0.00059 0.00034 0.00112
F4 0.00018 -0.00238 0.00103
F5 0.00004 0.00044 0.00009
F6 -0.00632 0.00116 -0.00072
F7 0.00030 0.00009 0.00075
F8 0.00301 -0.00072 0.00748
F9 -0.00003 -0.00050 -0.00005
F10 0.00146 -0.00049 -0.00218
F11 0.05380 0.00504 -0.13205
F12 -0.00128 0.00023 -0.00085
F13 0.00071 -0.00059 -0.00017
F14 -0.00108 -0.00209 -0.00068
F15 -0.00081 -0.00102 0.00155
F16 -0.00105 0.00123 -0.00119
F17 -0.02432 -0.00931 0.04652
F18 0.00098 0.00024 0.00200
F19 0.00036 0.00202 0.00256
F20 -0.00055 0.00010 0.00089
F21 0.00023 0.00065 0.00073
F22 -0.00062 0.00058 0.00083
F23 -0.00066 0.00002 0.00095
F24 -0.00053 0.00057 0.00084
F25 -0.00168 -0.00036 0.00079
F26 0.00009 0.00036 -0.00132
F27 0.00004 -0.00037 0.00117
F28 0.00143 -0.00210 0.00080
F29 0.01366 -0.01744 -0.00956
F30 -0.00048 0.00031 -0.00154
F31 -0.00092 -0.00104 -0.00083
F32 -0.00044 0.00001 0.00090
F33 -0.00008 -0.00183 -0.00088
F34 -0.00073 0.00159 -0.00120
F35 -0.00288 0.00289 -0.00048
F36 -0.00022 -0.00133 -0.00165
Na1 0.00481 0.00542 0.01007
Na2 0.00015 -0.00027 0.00042
Na3 -0.00100 -0.00014 -0.00022
Na4 0.00004 -0.00074 -0.00031
Na5 0.00021 -0.00022 0.00136
Na6 0.00287 0.00108 0.00049
Na7 -0.00097 0.00136 -0.00087
Si1 -0.02608 -0.00629 0.07098
Si2 0.00409 -0.00110 0.00543
Si3 0.00161 0.00108 -0.00258
Si4 0.00036 0.00145 0.00300
Si5 -0.00083 0.00223 -0.00074
Si6 -0.00172 0.00234 -0.00820
K1 -0.00595 -0.00912 0.00625
K2 -0.00202 -0.00010 -0.00123
K3 -0.00174 -0.00117 0.00278

F11 moved by 0.00004 0.00700 -0.01327
Li1 -0.00009 0.00066 0.00125
Li2 -0.00042 0.00158 0.00104
Li3 -0.00089 0.00083 0.00054
Li4 0.00065 0.00108 0.00159
Li5 0.00053 0.00030 0.00187
Li6 -0.00100 0.00067 0.00041
Li7 -0.00060 0.00184 -0.00009
Li8 -0.00065 0.00195 0.00394
O1 -0.00023 0.00080 0.00023
O2 -0.00275 0.00078 -0.00022
O3 0.01060 -0.00537 0.01425
F1 0.00085 -0.02697 -0.01363
F2 0.00015 0.00050 0.00144
F3 -0.00158 0.00149 -0.00145
F4 -0.00048 -0.00161 -0.00162
F5 -0.00096 -0.00017 0.00152
F6 0.00480 -0.00220 -0.00006
F7 0.00022 0.00151 0.00178
F8 0.00027 0.00217 -0.00019
F9 -0.00078 0.00032 -0.00281
F10 0.00093 0.00117 -0.00168
F11 -0.05285 -0.00402 0.13402
F12 -0.00100 -0.00094 0.00228
F13 0.00076 0.00093 0.00106
F14 0.00022 0.00018 0.00125
F15 0.00110 0.00102 -0.00247
F16 -0.00154 -0.00026 0.00344
F17 0.02515 0.00848 -0.04596
F18 0.00142 0.00458 -0.00346
F19 0.00125 -0.00141 -0.00174
F20 -0.00028 -0.00088 -0.00060
F21 0.00039 -0.00035 0.00002
F22 -0.00068 -0.00067 -0.00053
F23 -0.00018 -0.00165 -0.00192
F24 -0.00009 0.00024 -0.00076
F25 0.00089 0.00097 -0.00255
F26 0.00018 -0.00027 -0.00015
F27 0.00011 0.00004 0.00180
F28 0.00137 -0.00111 -0.00217
F29 -0.01268 0.01782 0.00997
F30 -0.00015 -0.00023 0.00059
F31 -0.00079 0.00108 -0.00394
F32 -0.00036 0.00056 -0.00087
F33 0.00021 -0.00064 0.00123
F34 0.00109 -0.00053 0.00169
F35 0.00237 -0.00353 0.00157
F36 0.00025 0.00415 0.00172
Na1 -0.00488 -0.00682 -0.01104
Na2 -0.00010 -0.00050 -0.00039
Na3 -0.00068 -0.00086 0.00223
Na4 0.00013 -0.00139 0.00072
Na5 -0.00087 0.00093 -0.00229
Na6 -0.00163 -0.00266 -0.00058
Na7 0.00081 -0.00100 0.00038
Si1 0.03031 0.01017 -0.07372
Si2 -0.00455 0.00050 -0.01041
Si3 0.00062 -0.00415 0.00679
Si4 0.00181 -0.00418 -0.00319
Si5 -0.00129 -0.00134 -0.00553
Si6 0.00010 -0.00425 0.00673
K1 0.00426 0.00960 -0.00664
K2 -0.00039 0.00159 -0.00103
K3 0.00157 -0.00049 -0.00371

F12 moved by 0.01500 0.00001 0.00005
Li1 -0.00059 0.00100 0.00095
Li2 -0.00080 0.00036 -0.00044
Li3 0.00046 0.00042 0.00011
Li4 0.00071 0.00097 0.00099
Li5 0.00064 0.00022 -0.00035
Li6 0.00047 0.00100 0.00131
Li7 -0.00122 -0.00112 -0.00385
Li8 0.00075 0.00047 -0.00099
O1 -0.00024 -0.00107 -0.00028
O2 -0.00277 -0.00009 0.00138
O3 0.03222 0.03831 0.00929
F1 0.00374 0.00018 0.00177
F2 0.00768 0.00453 0.00094
F3 -0.00147 0.00079 -0.00067
F4 0.00022 -0.00140 -0.00081
F5 -0.00070 -0.00013 0.00090
F6 0.00817 -0.02361 0.02679
F7 -0.00087 -0.00266 0.00262
F8 0.00189 0.00091 0.00333
F9 -0.00129 -0.00022 -0.00236
F10 0.00170 0.00133 -0.00167
F11 0.00614 -0.00121 -0.00081
F12 -0.11831 -0.01571 0.00279
F13 0.00194 0.00054 0.00048
F14 -0.00088 -0.00100 0.00005
F15 -0.00007 -0.00007 -0.00061
F16 -0.00470 -0.02094 -0.00289
F17 0.00276 -0.00174 0.00314
F18 0.00144 0.00244 -0.00071
F19 0.00207 0.00046 0.00117
F20 -0.00023 -0.00011 0.00027
F21 -0.00099 0.00032 0.00128
F22 -0.00064 -0.00039 -0.00028
F23 -0.00016 -0.00076 -0.00014
F24 -0.00138 0.00066 0.00023
F25 -0.00111 0.00007 -0.00041
F26 0.00186 -0.00051 -0.00046
F27 0.00009 -0.00021 0.00150
F28 0.00205 -0.00163 -0.00089
F29 0.00277 0.00419 -0.00016
F30 0.00399 0.01006 -0.02650
F31 -0.00046 -0.00010 -0.00194
F32 -0.00066 0.00016 -0.00009
F33 -0.00039 -0.00162 0.00021
F34 -0.00339 0.00134 -0.00054
F35 -0.00015 0.00125 0.00330
F36 0.00520 -0.00134 -0.00042
Na1 -0.00398 -0.00029 0.00069
Na2 0.00471 -0.00524 -0.00408
Na3 -0.00095 -0.00067 0.00084
Na4 0.00054 -0.00120 0.00021
Na5 -0.00065 -0.00028 -0.00059
Na6 0.01455 0.00005 0.01184
Na7 0.00012 -0.00036 0.00014
Si1 -0.01201 -0.00226 -0.00945
Si2 0.05237 0.01652 -0.01063
Si3 0.00287 -0.00091 0.00295
Si4 -0.00616 -0.00168 0.00124
Si5 -0.00036 0.00152 -0.00282
Si6 -0.00169 -0.00169 -0.00054
K1 -0.00144 0.00163 -0.00033
K2 -0.00058 0.00131 -0.00062
K3 0.00711 -0.00076 -0.00547

F12 moved by -0.01500 -0.00001 -0.00005
Li1 0.00049 0.00138 0.00074
Li2 -0.00008 0.00076 0.00017
Li3 -0.00208 0.00160 -0.00069
Li4 0.00094 0.00055 0.00085
Li5 0.00103 0.00030 0.00091
Li6 -0.00240 -0.00076 -0.00157
Li7 0.00123 0.00140 0.00335
Li8 0.00124 0.00023 0.00052
O1 -0.00078 0.00021 -0.00033
O2 -0.00171 -0.00057 0.00180
O3 -0.03175 -0.04077 -0.00686
F1 0.00104 -0.00016 0.00085
F2 -0.00663 -0.00323 -0.00046
F3 -0.00071 0.00104 0.00032
F4 -0.00052 -0.00258 0.00020
F5 -0.00022 0.00040 0.00072
F6 -0.00973 0.02224 -0.02720
F7 0.00140 0.00426 -0.00009
F8 0.00137 0.00058 0.00391
F9 0.00047 0.00004 -0.00052
F10 0.00069 -0.00063 -0.00218
F11 -0.00381 0.00093 0.00061
F12 0.11619 0.01593 -0.00049
F13 -0.00048 -0.00019 0.00040
F14 0.00003 -0.00089 0.00054
F15 0.00038 0.00008 -0.00034
F16 0.00190 0.02207 0.00517
F17 -0.00289 0.00051 -0.00076
F18 0.00095 0.00237 -0.00076
F19 -0.00046 0.00011 -0.00037
F20 -0.00060 -0.00067 -0.00001
F21 0.00160 -0.00003 -0.00053
F22 -0.00066 0.00029 0.00057
F23 -0.00069 -0.00087 -0.00084
F24 0.00076 0.00015 -0.00017
F25 0.00031 0.00055 -0.00135
F26 -0.00157 0.00060 -0.00099
F27 0.00007 -0.00012 0.00146
F28 0.00075 -0.00158 -0.00050
F29 -0.00184 -0.00391 0.00078
F30 -0.00445 -0.01006 0.02583
F31 -0.00124 0.00014 -0.00286
F32 -0.00013 0.00041 0.00012
F33 0.00053 -0.00082 0.00015
F34 0.00379 -0.00027 0.00106
F35 -0.00033 -0.00188 -0.00228
F36 -0.00526 0.00420 0.00048
Na1 0.00384 -0.00132 -0.00172
Na2 -0.00457 0.00456 0.00413
Na3 -0.00073 -0.00033 0.00116
Na4 -0.00037 -0.00094 0.00021
Na5 -0.00001 0.00102 -0.00033
Na6 -0.01381 -0.00155 -0.01281
Na7 -0.00029 0.00072 -0.00066
Si1 0.01463 0.00742 0.00737
Si2 -0.05272 -0.01713 0.00541
Si3 -0.00064 -0.00219 0.00131
Si4 0.00829 -0.00114 -0.00147
Si5 -0.00177 -0.00067 -0.00346
Si6 0.00008 -0.00022 -0.00085
K1 0.00022 -0.00057 -0.00033
K2 -0.00182 0.00017 -0.00164
K3 -0.00656 -0.00113 0.00427

F12 moved by -0.00222 0.01484 -0.00003
Li1 0.00033 0.00076 0.00218
Li2 -0.00044 0.00056 -0.00014
Li3 -0.00139 0.00027 0.00227
Li4 0.00101 0.00081 -0.00039
Li5 0.00115 0.00023 0.00176
Li6 -0.00048 0.00211 0.00027
Li7 -0.00106 0.00535 -0.00211
Li8 0.00099 0.00081 -0.00137
O1 -0.00249 0.00277 0.00048
O2 -0.00254 0.00023 0.00024
O3 0.03362 0.02058 0.00777
F1 0.00230 0.00076 0.00234
F2 0.00407 0.00097 0.00175
F3 -0.00089 0.00046 0.00007
F4 0.00010 -0.00145 -0.00145
F5 0.00055 0.00385 -0.00028
F6 -0.01947 0.01393 -0.03059
F7 -0.00669 0.02293 -0.00633
F8 0.00137 0.00119 0.00249
F9 -0.00043 -0.00138 -0.00416
F10 0.00081 0.00177 -0.00104
F11 0.00346 -0.00071 0.00028
F12 0.00200 -0.25618 0.06184
F13 0.00079 0.00111 -0.00021
F14 -0.00030 0.00287 0.00084
F15 0.00058 0.00087 -0.00171
F16 -0.01723 0.05408 0.01263
F17 0.00132 -0.00302 0.00387
F18 0.00118 0.00231 -0.00095
F19 0.00011 -0.00120 -0.00050
F20 -0.00049 0.00027 -0.00056
F21 0.00079 -0.00105 0.00398
F22 -0.00063 -0.00030 0.00077
F23 -0.00029 -0.00093 0.00047
F24 -0.00008 0.00019 -0.00195
F25 -0.00079 -0.00064 -0.00035
F26 -0.00003 -0.00015 0.00097
F27 -0.00153 0.00239 0.00007
F28 0.00130 -0.00147 -0.00161
F29 0.00166 0.00428 -0.00008
F30 0.00668 -0.00605 -0.01183
F31 -0.00152 -0.00024 -0.00457
F32 -0.00036 0.00116 0.00086
F33 -0.00020 0.00358 0.00049
F34 0.00179 0.00447 -0.00384
F35 -0.00001 0.00096 0.00300
F36 -0.00297 0.00132 -0.00002
Na1 -0.00018 0.00250 -0.00036
Na2 -0.00402 0.01295 0.00623
Na3 -0.00113 -0.00128 -0.00010
Na4 0.00010 -0.00204 0.00300
Na5 -0.00073 -0.00191 -0.00042
Na6 0.00096 0.00442 -0.00026
Na7 -0.00020 -0.00236 0.00005
Si1 -0.00680 -0.00208 -0.01088
Si2 0.00516 0.12891 -0.03248
Si3 0.00136 -0.00090 0.00385
Si4 0.00185 -0.00483 -0.00208
Si5 0.00287 -0.01691 -0.00424
Si6 -0.00042 -0.00132 0.00315
K1 0.00057 -0.00308 0.00099
K2 -0.00115 -0.00116 -0.00408
K3 -0.00392 0.00376 0.00190

F12 moved by 0.00222 -0.01484 0.00003
Li1 -0.00042 0.00164 -0.00049
Li2 -0.00043 0.00055 -0.00012
Li3 -0.00022 0.00176 -0.00287
Li4 0.00065 0.00071 0.00223
Li5 0.00052 0.00030 -0.00121
Li6 -0.00144 -0.00185 -0.00052
Li7 0.00108 -0.00508 0.00166
Li8 0.00100 -0.00012 0.00089
O1 0.00140 -0.00364 -0.00108
O2 -0.00193 -0.00089 0.00296
O3 -0.03311 -0.02220 -0.00524
F1 0.00251 -0.00072 0.00028
F2 -0.00318 0.00019 -0.00133
F3 -0.00129 0.00138 -0.00040
F4 -0.00040 -0.00252 0.00084
F5 -0.00145 -0.00356 0.00188
F6 0.01842 -0.01510 0.03047
F7 0.00697 -0.02064 0.00850
F8 0.00189 0.00030 0.00476
F9 -0.00037 0.00119 0.00132
F10 0.00157 -0.00110 -0.00281
F11 -0.00113 0.00045 -0.00049
F12 -0.00128 0.26959 -0.06764
F13 0.00067 -0.00079 0.00108
F14 -0.00055 -0.00474 -0.00024
F15 -0.00028 -0.00086 0.00078
F16 0.01543 -0.05542 -0.01096
F17 -0.00148 0.00185 -0.00150
F18 0.00121 0.00251 -0.00050
F19 0.00150 0.00178 0.00129
F20 -0.00035 -0.00106 0.00082
F21 -0.00016 0.00133 -0.00321
F22 -0.00067 0.00020 -0.00049
F23 -0.00055 -0.00070 -0.00145
F24 -0.00054 0.00061 0.00201
F25 -0.00001 0.00126 -0.00139
F26 0.00028 0.00024 -0.00243
F27 0.00165 -0.00271 0.00286
F28 0.00150 -0.00174 0.00023
F29 -0.00070 -0.00394 0.00069
F30 -0.00714 0.00636 0.01057
F31 -0.00019 0.00026 -0.00021
F32 -0.00044 -0.00057 -0.00082
F33 0.00033 -0.00605 -0.00013
F34 -0.00142 -0.00342 0.00441
F35 -0.00048 -0.00157 -0.00196
F36 0.00296 0.00147 0.00008
Na1 0.00003 -0.00413 -0.00065
Na2 0.00358 -0.01257 -0.00527
Na3 -0.00056 0.00027 0.00209
Na4 0.00006 -0.00008 -0.00255
Na5 0.00006 0.00266 -0.00050
Na6 0.00036 -0.00600 0.00029
Na7 0.00004 0.00273 -0.00058
Si1 0.00935 0.00718 0.00879
Si2 -0.00888 -0.14314 0.03402
Si3 0.00086 -0.00221 0.00033
Si4 0.00037 0.00215 0.00187
Si5 -0.00494 0.01768 -0.00206
Si6 -0.00117 -0.00058 -0.00458
K1 -0.00181 0.00416 -0.00167
K2 -0.00124 0.00264 0.00187
K3 0.00388 -0.00564 -0.00259

F12 moved by -0.00004 -0.00700 0.01327
Li1 -0.00034 0.00210 -0.00044
Li2 -0.00032 0.00022 -0.00114
Li3 -0.00047 0.00416 -0.00356
Li4 0.00100 -0.00028 0.00101
Li5 0.00016 0.00098 -0.00202
Li6 -0.00161 -0.00231 -0.00434
Li7 -0.00251 -0.00463 -0.00068
Li8 0.00069 -0.00065 -0.00051
O1 0.00116 -0.00192 -0.00223
O2 -0.00143 -0.00165 0.00391
O3 -0.01331 -0.00932 -0.01235
F1 0.00223 0.00002 0.00051
F2 -0.00010 0.00141 -0.00250
F3 -0.00142 0.00168 0.00097
F4 -0.00104 -0.00420 0.00182
F5 -0.00132 -0.00259 0.00162
F6 0.02965 -0.03340 0.03441
F7 0.00650 -0.01879 0.00498
F8 0.00183 0.00000 0.00465
F9 -0.00022 0.00062 0.00351
F10 0.00147 -0.00010 -0.00287
F11 0.00067 0.00010 -0.00186
F12 0.00980 0.18850 -0.16152
F13 0.00033 -0.00064 -0.00012
F14 -0.00088 -0.00309 -0.00120
F15 -0.00036 -0.00104 0.00146
F16 0.00235 -0.00811 -0.01102
F17 -0.00137 0.00224 -0.00092
F18 0.00121 0.00230 0.00008
F19 0.00185 0.00145 0.00206
F20 -0.00030 -0.00101 0.00140
F21 0.00092 0.00319 0.00080
F22 -0.00117 0.00101 0.00142
F23 -0.00035 0.00000 -0.00032
F24 0.00007 -0.00045 0.00353
F25 -0.00006 0.00124 0.00068
F26 -0.00075 0.00128 -0.00279
F27 0.00154 -0.00212 0.00264
F28 0.00140 -0.00230 0.00067
F29 -0.00009 -0.00151 0.00007
F30 -0.02699 -0.01549 0.04299
F31 0.00004 -0.00057 0.00061
F32 -0.00039 0.00041 0.00050
F33 0.00034 -0.00353 -0.00044
F34 -0.00117 -0.00514 0.00065
F35 -0.00038 -0.00070 -0.00113
F36 0.00180 0.00090 -0.00197
Na1 0.00192 -0.00246 0.00103
Na2 -0.00211 0.00116 0.00738
Na3 -0.00089 -0.00105 0.00101
Na4 -0.00006 0.00078 -0.00294
Na5 -0.00001 0.00169 -0.00050
Na6 0.00932 -0.00366 0.01295
Na7 0.00008 0.00194 -0.00024
Si1 0.00562 0.00320 0.00604
Si2 -0.01448 -0.10209 0.07729
Si3 0.00068 -0.00252 -0.00483
Si4 0.00073 -0.00047 0.00519
Si5 -0.00428 0.01295 -0.00006
Si6 -0.00098 0.00188 -0.00599
K1 -0.00147 0.00348 0.00002
K2 -0.00124 0.00044 -0.00083
K3 -0.00152 -0.00347 0.00337

F12 moved by 0.00004 0.00700 -0.01327
Li1 0.00025 0.00028 0.00212
Li2 -0.00055 0.00089 0.00086
Li3 -0.00114 -0.00210 0.00296
Li4 0.00066 0.00179 0.00085
Li5 0.00150 -0.00046 0.00257
Li6 -0.00034 0.00250 0.00405
Li7 0.00254 0.00483 0.00026
Li8 0.00131 0.00136 0.00003
O1 -0.00222 0.00105 0.00164
O2 -0.00306 0.00097 -0.00074
O3 0.01462 0.00815 0.01482
F1 0.00256 0.00001 0.00212
F2 0.00092 -0.00025 0.00293
F3 -0.00075 0.00014 -0.00132
F4 0.00073 0.00020 -0.00242
F5 0.00042 0.00289 0.00000
F6 -0.02988 0.03122 -0.03403
F7 -0.00618 0.02096 -0.00256
F8 0.00143 0.00148 0.00258
F9 -0.00059 -0.00080 -0.00645
F10 0.00092 0.00077 -0.00098
F11 0.00172 -0.00038 0.00164
F12 -0.00926 -0.17730 0.15788
F13 0.00114 0.00097 0.00102
F14 0.00004 0.00119 0.00182
F15 0.00067 0.00105 -0.00242
F16 -0.00503 0.00949 0.01326
F17 0.00124 -0.00347 0.00332
F18 0.00118 0.00251 -0.00154
F19 -0.00024 -0.00085 -0.00126
F20 -0.00053 0.00023 -0.00112
F21 -0.00029 -0.00288 -0.00009
F22 -0.00013 -0.00109 -0.00112
F23 -0.00050 -0.00163 -0.00066
F24 -0.00068 0.00126 -0.00344
F25 -0.00075 -0.00064 -0.00246
F26 0.00101 -0.00119 0.00132
F27 -0.00141 0.00181 0.00031
F28 0.00140 -0.00092 -0.00205
F29 0.00106 0.00188 0.00054
F30 0.02530 0.01509 -0.04235
F31 -0.00176 0.00060 -0.00541
F32 -0.00041 0.00015 -0.00048
F33 -0.00020 0.00109 0.00081
F34 0.00155 0.00617 -0.00016
F35 -0.00010 0.00008 0.00220
F36 -0.00176 0.00190 0.00207
Na1 -0.00205 0.00082 -0.00200
Na2 0.00218 -0.00195 -0.00748
Na3 -0.00080 0.00006 0.00100
Na4 0.00023 -0.00294 0.00337
Na5 -0.00066 -0.00094 -0.00043
Na6 -0.00900 0.00205 -0.01393
Na7 -0.00024 -0.00157 -0.00027
Si1 -0.00314 0.00192 -0.00825
Si2 0.01164 0.09005 -0.07864
Si3 0.00155 -0.00052 0.00913
Si4 0.00147 -0.00221 -0.00543
Si5 0.00218 -0.01217 -0.00631
Si6 -0.00060 -0.00376 0.00460
K1 0.00024 -0.00240 -0.00065
K2 -0.00115 0.00105 -0.00144
K3 0.00169 0.00155 -0.00422

F13 moved by 0.01500 0.00001 0.00005
Li1 0.01055 0.00154 -0.00409
Li2 0.00033 0.00114 -0.00066
Li3 -0.00104 0.00087 -0.00061
Li4 0.00112 0.00080 -0.00009
Li5 0.00078 0.00015 -0.00093
Li6 -0.00139 0.00028 -0.00044
Li7 -0.00043 -0.00023 0.00044
Li8 0.00115 0.00051 -0.00020
O1 0.03850 0.01292 0.02225
O2 -0.00201 -0.00014 0.00184
O3 0.00084 -0.00193 0.00108
F1 0.00209 -0.00091 0.00110
F2 -0.00477 0.01168 -0.01296
F3 -0.00079 0.00112 0.00031
F4 -0.00038 -0.00193 -0.00044
F5 0.00386 -0.00018 -0.00002
F6 -0.00022 -0.00025 -0.00029
F7 0.00469 -0.00052 -0.00072
F8 0.00141 0.00081 0.00380
F9 0.00038 0.00065 -0.00049
F10 -0.00590 -0.00113 -0.00669
F11 0.00076 -0.00049 -0.00032
F12 0.00009 -0.00010 0.00040
F13 -0.12819 0.02957 -0.06440
F14 0.00664 -0.00027 -0.00010
F15 0.00035 0.00026 -0.00010
F16 -0.00080 0.00078 0.00088
F17 -0.00068 -0.00114 0.00090
F18 0.00091 0.00238 -0.00082
F19 0.00040 0.00022 0.00082
F20 -0.00268 -0.00262 0.00363
F21 0.00100 0.00001 0.00036
F22 -0.00068 -0.00018 0.00042
F23 -0.00077 -0.00101 -0.00024
F24 0.00023 0.00036 0.00055
F25 -0.00019 0.00050 -0.00069
F26 -0.00166 -0.00115 0.00266
F27 0.00553 0.00290 -0.00229
F28 0.00025 -0.00108 -0.00015
F29 -0.00021 -0.00051 0.00000
F30 0.00022 -0.00026 -0.00036
F31 -0.00104 -0.00038 -0.00405
F32 -0.00010 0.00090 0.00130
F33 0.00207 0.00130 -0.00096
F34 0.00044 0.00077 0.00038
F35 -0.00058 -0.00057 0.00034
F36 0.01880 -0.02979 0.01466
Na1 0.00092 0.00013 -0.00160
Na2 -0.00322 0.00054 -0.00050
Na3 -0.00100 -0.00040 0.00114
Na4 -0.00202 -0.00099 0.00006
Na5 0.00324 -0.00309 0.00121
Na6 -0.00119 0.00017 0.00140
Na7 0.00123 -0.00133 -0.00121
Si1 0.00290 0.00465 -0.00027
Si2 -0.00232 -0.00067 -0.00245
Si3 -0.00002 -0.00311 -0.00006
Si4 0.07392 -0.01300 0.04023
Si5 -0.02102 -0.00509 0.00829
Si6 0.00094 -0.00115 0.00024
K1 -0.00119 0.00057 -0.00018
K2 -0.00171 0.00055 -0.00100
K3 0.00161 -0.00337 -0.00039

F13 moved by -0.01500 -0.00001 -0.00005
Li1 -0.01064 0.00087 0.00543
Li2 -0.00120 -0.00003 0.00040
Li3 -0.00057 0.00117 0.00001
Li4 0.00055 0.00071 0.00196
Li5 0.00088 0.00037 0.00149
Li6 -0.00055 -0.00005 0.00015
Li7 0.00040 0.00046 -0.00089
Li8 0.00085 0.00019 -0.00027
O1 -0.03865 -0.01340 -0.02203
O2 -0.00247 -0.00052 0.00135
O3 0.00009 0.00040 0.00141
F1 0.00271 0.00095 0.00152
F2 0.00587 -0.01027 0.01315
F3 -0.00139 0.00071 -0.00065
F4 0.00007 -0.00206 -0.00016
F5 -0.00482 0.00046 0.00163
F6 -0.00119 -0.00081 -0.00046
F7 -0.00421 0.00212 0.00325
F8 0.00185 0.00067 0.00344
F9 -0.00120 -0.00084 -0.00239
F10 0.00831 0.00171 0.00247
F11 0.00157 0.00022 0.00011
F12 -0.00233 -0.00057 0.00106
F13 0.12716 -0.02824 0.06168
F14 -0.00749 -0.00161 0.00071
F15 -0.00004 -0.00026 -0.00084
F16 -0.00175 0.00018 0.00138
F17 0.00053 -0.00005 0.00147
F18 0.00148 0.00244 -0.00064
F19 0.00121 0.00036 -0.00004
F20 0.00189 0.00184 -0.00334
F21 -0.00036 0.00030 0.00038
F22 -0.00063 0.00008 -0.00014
F23 -0.00008 -0.00062 -0.00076
F24 -0.00085 0.00045 -0.00048
F25 -0.00061 0.00012 -0.00108
F26 0.00188 0.00125 -0.00414
F27 -0.00528 -0.00315 0.00517
F28 0.00255 -0.00214 -0.00123
F29 0.00116 0.00081 0.00062
F30 -0.00084 0.00035 -0.00055
F31 -0.00068 0.00041 -0.00073
F32 -0.00070 -0.00032 -0.00126
F33 -0.00194 -0.00374 0.00131
F34 -0.00005 0.00027 0.00017
F35 0.00009 -0.00005 0.00069
F36 -0.01853 0.03181 -0.01427
Na1 -0.00103 -0.00178 0.00059
Na2 0.00328 -0.00130 0.00050
Na3 -0.00071 -0.00061 0.00088
Na4 0.00221 -0.00114 0.00038
Na5 -0.00391 0.00400 -0.00219
Na6 0.00247 -0.00175 -0.00144
Na7 -0.00136 0.00172 0.00069
Si1 -0.00027 0.00053 -0.00179
Si2 0.00163 0.00004 -0.00280
Si3 0.00225 0.00002 0.00431
Si4 -0.07075 0.00928 -0.03699
Si5 0.01899 0.00595 -0.01454
Si6 -0.00253 -0.00074 -0.00166
K1 -0.00005 0.00050 -0.00049
K2 -0.00068 0.00093 -0.00124
K3 -0.00166 0.00144 -0.00034

F13 moved by -0.00222 0.01484 -0.00003
Li1 -0.00302 0.00858 0.00276
Li2 -0.00102 -0.00037 0.00171
Li3 -0.00077 0.00089 -0.00003
Li4 0.00072 0.00119 0.00159
Li5 0.00110 0.00098 0.00207
Li6 -0.00093 -0.00003 0.00080
Li7 -0.00128 -0.00096 0.00264
Li8 0.00110 -0.00042 -0.00056
O1 0.00885 -0.00908 0.00419
O2 -0.00221 -0.00025 0.00233
O3 0.00052 0.00231 0.00154
F1 0.00254 0.00258 0.00145
F2 0.00889 0.01633 -0.03041
F3 -0.00094 0.00109 0.00031
F4 -0.00011 -0.00227 -0.00028
F5 -0.00241 -0.00004 0.00102
F6 -0.00031 0.00058 -0.00070
F7 0.00002 -0.00235 0.00112
F8 0.00176 0.00102 0.00430
F9 -0.00011 -0.00031 -0.00063
F10 0.00282 -0.00315 0.01535
F11 0.00068 0.00222 0.00029
F12 -0.00093 0.00065 0.00040
F13 0.04808 -0.12214 0.06180
F14 -0.00107 -0.00129 0.00087
F15 -0.00002 -0.00004 -0.00006
F16 -0.00135 0.00163 0.00124
F17 -0.00051 0.00172 0.00146
F18 0.00121 0.00245 -0.00011
F19 0.00082 0.00095 -0.00195
F20 -0.00023 0.00165 -0.00797
F21 0.00081 -0.00029 -0.00061
F22 -0.00047 0.00024 -0.00079
F23 -0.00034 -0.00069 -0.00086
F24 -0.00063 0.00027 -0.00089
F25 -0.00043 0.00058 -0.00051
F26 -0.00114 -0.00286 -0.00398
F27 0.00375 -0.00073 0.00099
F28 0.00175 -0.00239 -0.00043
F29 0.00071 0.00389 0.00030
F30 -0.00051 0.00061 -0.00111
F31 -0.00132 -0.00050 -0.00043
F32 -0.00030 0.00025 0.00044
F33 -0.00009 -0.00060 0.00088
F34 0.00028 0.00170 -0.00007
F35 -0.00025 0.00147 0.00071
F36 -0.03598 0.03254 -0.01910
Na1 0.00040 -0.00300 0.00165
Na2 0.00077 0.00163 0.00051
Na3 -0.00043 -0.00003 0.00037
Na4 0.00053 0.00024 0.00079
Na5 -0.00711 0.01931 -0.00503
Na6 0.00256 -0.00155 -0.00203
Na7 -0.00105 -0.00085 -0.00168
Si1 0.00107 -0.00626 -0.00156
Si2 -0.00038 -0.00398 -0.00170
Si3 0.00091 -0.00177 0.00053
Si4 -0.01956 0.05808 -0.02105
Si5 -0.00134 0.00341 -0.00481
Si6 -0.00133 -0.00066 -0.00331
K1 -0.00015 -0.00090 -0.00092
K2 -0.00115 -0.00050 -0.00086
K3 -0.00149 -0.00071 -0.00209

F13 moved by 0.00222 -0.01484 0.00003
Li1 0.00283 -0.00614 -0.00101
Li2 0.00013 0.00147 -0.00196
Li3 -0.00084 0.00115 -0.00057
Li4 0.00094 0.00031 0.00028
Li5 0.00057 -0.00044 -0.00151
Li6 -0.00100 0.00025 -0.00109
Li7 0.00127 0.00119 -0.00311
Li8 0.00089 0.00112 0.00010
O1 -0.01029 0.00801 -0.00496
O2 -0.00226 -0.00042 0.00086
O3 0.00043 -0.00383 0.00096
F1 0.00225 -0.00253 0.00117
F2 -0.00823 -0.01526 0.03142
F3 -0.00124 0.00074 -0.00066
F4 -0.00020 -0.00172 -0.00032
F5 0.00145 0.00029 0.00061
F6 -0.00111 -0.00165 -0.00005
F7 0.00047 0.00397 0.00143
F8 0.00150 0.00045 0.00295
F9 -0.00070 0.00013 -0.00224
F10 -0.00041 0.00366 -0.01929
F11 0.00165 -0.00248 -0.00049
F12 -0.00130 -0.00129 0.00104
F13 -0.04695 0.12205 -0.06249
F14 0.00015 -0.00064 -0.00026
F15 0.00032 0.00004 -0.00089
F16 -0.00121 -0.00068 0.00102
F17 0.00036 -0.00291 0.00090
F18 0.00118 0.00236 -0.00135
F19 0.00080 -0.00037 0.00274
F20 -0.00059 -0.00241 0.00812
F21 -0.00018 0.00060 0.00135
F22 -0.00083 -0.00033 0.00107
F23 -0.00051 -0.00093 -0.00014
F24 0.00001 0.00052 0.00096
F25 -0.00037 0.00005 -0.00127
F26 0.00139 0.00300 0.00249
F27 -0.00358 0.00036 0.00200
F28 0.00104 -0.00084 -0.00095
F29 0.00024 -0.00355 0.00034
F30 -0.00010 -0.00052 0.00020
F31 -0.00039 0.00054 -0.00435
F32 -0.00050 0.00032 -0.00043
F33 0.00021 -0.00190 -0.00050
F34 0.00012 -0.00067 0.00062
F35 -0.00023 -0.00209 0.00031
F36 0.03728 -0.03072 0.01979
Na1 -0.00052 0.00136 -0.00268
Na2 -0.00071 -0.00244 -0.00048
Na3 -0.00126 -0.00097 0.00165
Na4 -0.00035 -0.00237 -0.00038
Na5 0.00566 -0.01668 0.00357
Na6 -0.00131 -0.00004 0.00199
Na7 0.00087 0.00126 0.00115
Si1 0.00155 0.01140 -0.00050
Si2 -0.00031 0.00336 -0.00355
Si3 0.00132 -0.00132 0.00374
Si4 0.02231 -0.06066 0.02219
Si5 -0.00060 -0.00241 -0.00169
Si6 -0.00026 -0.00123 0.00188
K1 -0.00107 0.00199 0.00025
K2 -0.00124 0.00199 -0.00138
K3 0.00139 -0.00147 0.00132

F13 moved by -0.00004 -0.00700 0.01327
Li1 0.00418 -0.00297 0.00177
Li2 0.00076 0.00345 -0.00377
Li3 -0.00073 0.00090 -0.00150
Li4 0.00016 0.00090 -0.00187
Li5 -0.00021 0.00016 -0.00428
Li6 -0.00092 0.00125 -0.00186
Li7 0.00221 0.00325 -0.00505
Li8 0.00099 0.00038 -0.00079
O1 0.01871 0.01006 -0.00395
O2 -0.00281 0.00106 0.00311
O3 0.00028 -0.00301 0.00026
F1 0.00209 -0.00207 0.00048
F2 -0.01161 -0.03737 0.04338
F3 -0.00109 0.00144 0.00046
F4 -0.00090 -0.00177 0.00121
F5 0.00171 -0.00023 -0.00152
F6 -0.00156 -0.00210 -0.00021
F7 0.00176 0.00182 -0.00206
F8 0.00150 0.00192 0.00547
F9 0.00011 0.00141 -0.00058
F10 0.00234 0.01419 0.02734
F11 0.00154 -0.00182 -0.00121
F12 -0.00126 -0.00137 0.00002
F13 -0.07126 0.10423 -0.21385
F14 0.00155 0.00040 -0.00190
F15 0.00024 0.00067 0.00019
F16 -0.00090 -0.00023 0.00031
F17 -0.00024 -0.00147 0.00038
F18 0.00121 0.00421 0.00007
F19 0.00083 -0.00174 0.00488
F20 -0.00016 -0.00920 0.01464
F21 -0.00091 -0.00046 0.00255
F22 -0.00095 -0.00120 0.00209
F23 -0.00043 -0.00167 0.00192
F24 0.00050 0.00002 0.00203
F25 -0.00033 0.00076 -0.00051
F26 0.00423 -0.00076 0.00381
F27 -0.00848 -0.00221 -0.00198
F28 -0.00029 0.00045 0.00241
F29 0.00013 -0.00124 -0.00092
F30 -0.00011 -0.00091 0.00007
F31 -0.00272 0.00233 -0.00045
F32 0.00012 0.00169 0.00159
F33 0.00079 -0.00034 -0.00252
F34 0.00007 -0.00018 0.00058
F35 -0.00026 -0.00186 -0.00021
F36 0.02633 -0.02244 0.00330
Na1 -0.00121 0.00239 -0.00236
Na2 -0.00072 -0.00055 0.00004
Na3 0.00044 -0.00134 -0.00165
Na4 -0.00049 -0.00184 -0.00071
Na5 0.00206 -0.00633 0.00649
Na6 -0.00022 -0.00106 0.00267
Na7 -0.00082 -0.00243 -0.00007
Si1 0.00201 0.00784 0.00248
Si2 0.00002 0.00289 -0.00191
Si3 0.00074 -0.00494 -0.00092
Si4 0.03681 -0.04169 0.11054
Si5 -0.00512 -0.00442 0.01628
Si6 0.00207 -0.00551 -0.00684
K1 -0.00071 0.00054 0.00004
K2 -0.00127 0.00198 -0.00129
K3 0.00013 -0.00381 0.00384

F13 moved by 0.00004 0.00700 -0.01327
Li1 -0.00377 0.00552 -0.00122
Li2 -0.00166 -0.00237 0.00352
Li3 -0.00088 0.00115 0.00090
Li4 0.00149 0.00060 0.00373
Li5 0.00190 0.00039 0.00487
Li6 -0.00100 -0.00103 0.00158
Li7 -0.00219 -0.00300 0.00455
Li8 0.00100 0.00031 0.00031
O1 -0.02007 -0.01096 0.00309
O2 -0.00165 -0.00174 0.00008
O3 0.00066 0.00149 0.00222
F1 0.00270 0.00211 0.00215
F2 0.01192 0.03705 -0.04131
F3 -0.00109 0.00040 -0.00080
F4 0.00060 -0.00223 -0.00181
F5 -0.00263 0.00048 0.00318
F6 0.00011 0.00102 -0.00055
F7 -0.00125 -0.00021 0.00462
F8 0.00176 -0.00044 0.00177
F9 -0.00092 -0.00159 -0.00227
F10 0.00006 -0.01309 -0.03060
F11 0.00080 0.00154 0.00099
F12 -0.00098 0.00073 0.00141
F13 0.06556 -0.10052 0.20259
F14 -0.00243 -0.00233 0.00249
F15 0.00007 -0.00067 -0.00113
F16 -0.00166 0.00118 0.00194
F17 0.00008 0.00028 0.00199
F18 0.00119 0.00060 -0.00152
F19 0.00079 0.00231 -0.00409
F20 -0.00068 0.00866 -0.01476
F21 0.00152 0.00078 -0.00180
F22 -0.00034 0.00112 -0.00180
F23 -0.00041 0.00005 -0.00290
F24 -0.00113 0.00077 -0.00196
F25 -0.00047 -0.00014 -0.00126
F26 -0.00393 0.00088 -0.00529
F27 0.00875 0.00189 0.00499
F28 0.00310 -0.00369 -0.00381
F29 0.00082 0.00153 0.00154
F30 -0.00050 0.00100 -0.00100
F31 0.00103 -0.00231 -0.00431
F32 -0.00091 -0.00112 -0.00158
F33 -0.00065 -0.00216 0.00290
F34 0.00032 0.00121 -0.00004
F35 -0.00023 0.00124 0.00125
F36 -0.02586 0.02495 -0.00337
Na1 0.00106 -0.00402 0.00137
Na2 0.00079 -0.00026 0.00002
Na3 -0.00211 0.00032 0.00366
Na4 0.00066 -0.00028 0.00110
Na5 -0.00302 0.00783 -0.00754
Na6 0.00148 -0.00054 -0.00273
Na7 0.00065 0.00283 -0.00042
Si1 0.00062 -0.00267 -0.00456
Si2 -0.00068 -0.00351 -0.00328
Si3 0.00148 0.00186 0.00516
Si4 -0.02747 0.03585 -0.09870
Si5 0.00308 0.00543 -0.02281
Si6 -0.00370 0.00366 0.00543
K1 -0.00051 0.00056 -0.00069
K2 -0.00112 -0.00049 -0.00096
K3 -0.00017 0.00184 -0.00457

F14 moved by 0.01500 0.00001 0.00005
Li1 -0.00133 0.00077 -0.00018
Li2 -0.00082 0.00070 -0.00044
Li3 -0.00049 0.00092 -0.00026
Li4 0.00065 0.00087 0.00152
Li5 0.00079 0.00016 -0.00003
Li6 -0.00037 0.00051 -0.00040
Li7 -0.00048 0.00098 -0.00043
Li8 0.00069 0.00040 -0.00063
O1 0.06107 0.02237 0.00364
O2 -0.00220 -0.00032 0.00189
O3 0.00091 -0.00059 0.00104
F1 0.00280 0.00060 0.00091
F2 0.00290 0.00022 -0.00037
F3 -0.00164 0.00096 0.00029
F4 0.00006 -0.00169 0.00016
F5 -0.01031 0.00106 -0.00510
F6 -0.00145 -0.00042 -0.00077
F7 -0.00275 0.01126 0.01350
F8 0.00259 0.00124 0.00467
F9 -0.00069 0.00033 -0.00065
F10 0.01211 -0.00262 -0.00506
F11 0.00177 0.00039 -0.00057
F12 -0.00158 -0.00026 0.00022
F13 0.00778 0.00059 0.00290
F14 -0.16506 -0.00428 -0.08685
F15 -0.00100 0.00004 0.00061
F16 -0.00170 -0.00020 0.00067
F17 0.00026 -0.00034 0.00119
F18 0.00160 0.00277 -0.00016
F19 0.00115 0.00033 0.00054
F20 0.00026 -0.00053 0.00025
F21 -0.00042 -0.00174 0.00162
F22 -0.00083 -0.00016 0.00046
F23 0.00021 -0.00106 -0.00020
F24 -0.00053 0.00029 0.00032
F25 -0.00049 0.00025 -0.00069
F26 0.00166 0.00176 -0.00324
F27 0.00055 0.00000 0.00613
F28 0.00159 -0.00141 -0.00017
F29 0.00223 0.00084 -0.00028
F30 -0.00060 -0.00007 -0.00068
F31 -0.00045 0.00054 -0.00120
F32 -0.00105 -0.00009 -0.00089
F33 0.01696 -0.02776 0.01819
F34 -0.00022 -0.00013 -0.00028
F35 0.00067 -0.00074 0.00045
F36 0.00154 0.00479 0.00053
Na1 -0.00051 -0.00138 -0.00028
Na2 0.00746 0.00573 0.00032
Na3 -0.00232 0.00033 -0.00324
Na4 0.00086 -0.00095 -0.00091
Na5 -0.00473 -0.00106 0.00419
Na6 0.00069 -0.00194 -0.00045
Na7 -0.00293 0.00182 0.00217
Si1 -0.00121 0.00169 0.00012
Si2 0.00065 0.00075 -0.00142
Si3 0.00292 -0.00105 0.00095
Si4 -0.02073 -0.01194 0.00701
Si5 0.09452 -0.00115 0.04443
Si6 -0.00220 -0.00207 -0.00330
K1 0.00166 -0.00085 0.00068
K2 -0.00034 0.00150 -0.00232
K3 -0.00017 -0.00093 -0.00018

F14 moved by -0.01500 -0.00001 -0.00005
Li1 0.00121 0.00162 0.00189
Li2 -0.00006 0.00042 0.00017
Li3 -0.00113 0.00112 -0.00035
Li4 0.00099 0.00063 0.00032
Li5 0.00089 0.00037 0.00058
Li6 -0.00156 -0.00028 0.00011
Li7 0.00049 -0.00072 -0.00006
Li8 0.00130 0.00030 0.00015
O1 -0.06411 -0.02388 -0.00457
O2 -0.00226 -0.00036 0.00131
O3 0.00004 -0.00092 0.00145
F1 0.00197 -0.00057 0.00171
F2 -0.00201 0.00094 0.00079
F3 -0.00055 0.00087 -0.00064
F4 -0.00036 -0.00229 -0.00075
F5 0.00930 -0.00095 0.00726
F6 0.00001 -0.00065 0.00002
F7 0.00352 -0.00947 -0.01078
F8 0.00068 0.00026 0.00260
F9 -0.00012 -0.00050 -0.00221
F10 -0.00961 0.00326 0.00127
F11 0.00057 -0.00067 0.00035
F12 -0.00067 -0.00038 0.00122
F13 -0.00634 -0.00029 -0.00211
F14 0.17181 0.00235 0.09489
F15 0.00130 -0.00004 -0.00156
F16 -0.00085 0.00116 0.00159
F17 -0.00041 -0.00086 0.00118
F18 0.00080 0.00205 -0.00128
F19 0.00046 0.00024 0.00026
F20 -0.00110 -0.00026 0.00001
F21 0.00102 0.00205 -0.00086
F22 -0.00046 0.00006 -0.00016
F23 -0.00105 -0.00058 -0.00077
F24 -0.00009 0.00051 -0.00023
F25 -0.00030 0.00037 -0.00108
F26 -0.00136 -0.00171 0.00182
F27 -0.00034 -0.00033 -0.00318
F28 0.00120 -0.00180 -0.00121
F29 -0.00127 -0.00049 0.00088
F30 -0.00001 0.00016 -0.00024
F31 -0.00124 -0.00050 -0.00357
F32 0.00027 0.00067 0.00090
F33 -0.01697 0.02590 -0.01823
F34 0.00062 0.00116 0.00083
F35 -0.00115 0.00011 0.00058
F36 -0.00149 -0.00203 -0.00048
Na1 0.00038 -0.00024 -0.00073
Na2 -0.00735 -0.00665 -0.00025
Na3 0.00066 -0.00133 0.00520
Na4 -0.00070 -0.00119 0.00129
Na5 0.00408 0.00178 -0.00502
Na6 0.00055 0.00033 0.00040
Na7 0.00271 -0.00148 -0.00270
Si1 0.00383 0.00346 -0.00215
Si2 -0.00134 -0.00138 -0.00380
Si3 -0.00070 -0.00204 0.00331
Si4 0.02282 0.00940 -0.00724
Si5 -0.10239 0.00222 -0.05823
Si6 0.00058 0.00016 0.00185
K1 -0.00286 0.00192 -0.00133
K2 -0.00207 0.00002 0.00007
K3 0.00016 -0.00098 -0.00052

F14 moved by -0.00222 0.01484 -0.00003
Li1 -0.00005 0.00190 0.00010
Li2 -0.00037 0.00047 0.00042
Li3 -0.00048 0.00046 -0.00113
Li4 0.00067 0.00093 0.00191
Li5 0.00080 0.00001 0.00016
Li6 -0.00134 -0.00081 0.00071
Li7 0.00061 -0.00162 0.00037
Li8 0.00102 0.00009 0.00031
O1 0.00786 -0.00949 0.00137
O2 -0.00236 -0.00051 0.00256
O3 0.00096 0.00146 0.00148
F1 0.00297 0.00079 0.00078
F2 -0.00071 0.00120 0.00008
F3 -0.00108 0.00086 -0.00017
F4 -0.00009 -0.00183 0.00011
F5 0.00075 -0.00662 -0.01541
F6 -0.00109 0.00150 -0.00032
F7 0.01530 0.01826 0.03335
F8 0.00232 0.00066 0.00491
F9 -0.00052 0.00068 0.00010
F10 0.00069 -0.00077 -0.00285
F11 0.00171 0.00122 -0.00056
F12 -0.00111 0.00346 0.00040
F13 0.00037 -0.00011 0.00150
F14 0.02190 -0.10776 0.02035
F15 -0.00068 -0.00058 0.00137
F16 -0.00186 0.00298 0.00136
F17 -0.00010 0.00057 0.00075
F18 0.00118 0.00222 -0.00042
F19 0.00072 0.00099 0.00016
F20 -0.00027 -0.00083 -0.00001
F21 -0.00009 0.00202 -0.00234
F22 -0.00058 0.00007 -0.00085
F23 -0.00061 -0.00083 -0.00128
F24 -0.00039 0.00073 0.00001
F25 -0.00030 0.00064 -0.00098
F26 0.00044 0.00002 -0.00117
F27 -0.00036 -0.00429 0.00091
F28 0.00158 -0.00160 -0.00011
F29 0.00052 0.00086 0.00002
F30 -0.00044 0.00178 -0.00027
F31 -0.00030 0.00024 -0.00090
F32 -0.00052 -0.00096 -0.00037
F33 -0.03504 0.02459 -0.02393
F34 -0.00042 0.00266 0.00073
F35 -0.00065 0.00051 -0.00006
F36 0.00039 0.00171 0.00006
Na1 -0.00024 -0.00219 -0.00049
Na2 0.00329 0.01126 -0.00168
Na3 -0.00023 0.00092 0.00276
Na4 0.00030 0.00046 -0.00142
Na5 -0.00164 0.00258 0.00009
Na6 -0.00009 -0.00320 -0.00083
Na7 0.00212 0.00164 -0.00195
Si1 0.00066 -0.00106 -0.00009
Si2 0.00051 -0.00860 -0.00275
Si3 0.00185 -0.00069 0.00012
Si4 0.00168 -0.00165 -0.00008
Si5 -0.01662 0.05825 -0.01412
Si6 -0.00130 -0.00119 -0.00366
K1 -0.00057 0.00853 0.00046
K2 -0.00127 -0.00039 0.00132
K3 0.00054 -0.00254 -0.00092

F14 moved by 0.00222 -0.01484 0.00003
Li1 -0.00005 0.00048 0.00157
Li2 -0.00050 0.00065 -0.00069
Li3 -0.00113 0.00157 0.00052
Li4 0.00099 0.00059 -0.00005
Li5 0.00086 0.00051 0.00038
Li6 -0.00059 0.00105 -0.00101
Li7 -0.00063 0.00187 -0.00085
Li8 0.00098 0.00061 -0.00079
O1 -0.00837 0.00888 -0.00198
O2 -0.00212 -0.00016 0.00064
O3 -0.00003 -0.00299 0.00100
F1 0.00181 -0.00078 0.00184
F2 0.00163 0.00001 0.00032
F3 -0.00111 0.00097 -0.00017
F4 -0.00022 -0.00215 -0.00070
F5 -0.00164 0.00665 0.01733
F6 -0.00034 -0.00256 -0.00043
F7 -0.01510 -0.01683 -0.03148
F8 0.00095 0.00082 0.00235
F9 -0.00029 -0.00085 -0.00296
F10 0.00178 0.00145 -0.00104
F11 0.00064 -0.00149 0.00033
F12 -0.00113 -0.00412 0.00103
F13 0.00114 0.00047 -0.00060
F14 -0.02176 0.10622 -0.01959
F15 0.00098 0.00058 -0.00229
F16 -0.00070 -0.00202 0.00089
F17 -0.00006 -0.00176 0.00161
F18 0.00121 0.00259 -0.00103
F19 0.00090 -0.00041 0.00065
F20 -0.00056 0.00005 0.00030
F21 0.00072 -0.00174 0.00313
F22 -0.00073 -0.00017 0.00116
F23 -0.00023 -0.00080 0.00030
F24 -0.00022 0.00008 0.00008
F25 -0.00051 -0.00002 -0.00079
F26 -0.00018 0.00010 -0.00032
F27 0.00055 0.00394 0.00208
F28 0.00122 -0.00161 -0.00127
F29 0.00043 -0.00056 0.00059
F30 -0.00018 -0.00169 -0.00065
F31 -0.00141 -0.00020 -0.00387
F32 -0.00028 0.00154 0.00039
F33 0.03411 -0.02636 0.02356
F34 0.00080 -0.00163 -0.00019
F35 0.00016 -0.00114 0.00108
F36 -0.00036 0.00115 0.00001
Na1 0.00011 0.00054 -0.00052
Na2 -0.00376 -0.01332 0.00219
Na3 -0.00147 -0.00193 -0.00078
Na4 -0.00013 -0.00261 0.00181
Na5 0.00100 -0.00180 -0.00101
Na6 0.00135 0.00160 0.00079
Na7 -0.00228 -0.00124 0.00144
Si1 0.00197 0.00626 -0.00193
Si2 -0.00117 0.00798 -0.00246
Si3 0.00039 -0.00241 0.00410
Si4 0.00033 -0.00127 -0.00003
Si5 0.01464 -0.05763 0.00797
Si6 -0.00030 -0.00072 0.00220
K1 -0.00047 -0.00673 -0.00090
K2 -0.00113 0.00191 -0.00356
K3 -0.00057 0.00062 0.00022

F14 moved by -0.00004 -0.00700 0.01327
Li1 -0.00092 -0.00011 0.00057
Li2 -0.00053 0.00133 -0.00150
Li3 -0.00065 0.00038 -0.00045
Li4 0.00160 0.00186 -0.00049
Li5 0.00112 -0.00003 -0.00089
Li6 -0.00036 0.00179 -0.00196
Li7 -0.00101 0.00222 -0.00053
Li8 0.00095 0.00073 -0.00146
O1 -0.00419 0.00477 -0.01117
O2 -0.00328 0.00124 0.00252
O3 0.00026 -0.00195 0.00043
F1 0.00121 -0.00159 0.00092
F2 0.00175 -0.00013 -0.00085
F3 -0.00115 0.00102 0.00159
F4 -0.00004 -0.00128 0.00030
F5 -0.00062 -0.01007 0.05755
F6 -0.00095 -0.00142 -0.00087
F7 0.00698 0.01809 0.00688
F8 0.00192 0.00153 0.00393
F9 -0.00060 0.00113 0.00005
F10 0.00498 -0.00045 -0.00345
F11 0.00143 -0.00076 -0.00080
F12 -0.00131 -0.00167 -0.00038
F13 0.00007 0.00073 -0.00218
F14 -0.07500 0.05536 -0.16044
F15 -0.00053 0.00152 0.00097
F16 -0.00104 -0.00118 0.00017
F17 -0.00005 -0.00147 0.00151
F18 0.00154 0.00319 -0.00006
F19 0.00100 -0.00039 0.00118
F20 -0.00108 -0.00016 0.00142
F21 0.00083 -0.00424 0.00388
F22 -0.00065 -0.00099 0.00207
F23 0.00000 -0.00144 0.00089
F24 -0.00045 0.00048 0.00179
F25 -0.00087 0.00020 0.00072
F26 -0.00024 -0.00015 -0.00157
F27 0.00482 0.00217 0.00298
F28 0.00139 -0.00099 -0.00008
F29 0.00087 -0.00009 -0.00058
F30 -0.00032 -0.00131 -0.00094
F31 -0.00045 0.00096 -0.00106
F32 -0.00223 0.00187 0.00377
F33 0.02948 -0.02502 0.01014
F34 0.00019 -0.00021 -0.00079
F35 0.00024 -0.00133 0.00075
F36 0.00071 0.00124 -0.00121
Na1 -0.00010 -0.00001 -0.00029
Na2 -0.00150 -0.00752 0.00626
Na3 -0.00419 -0.00025 -0.00466
Na4 -0.00058 -0.00376 -0.00288
Na5 0.00354 0.00034 0.00065
Na6 0.00038 -0.00169 0.00006
Na7 -0.00007 -0.00176 0.00214
Si1 0.00151 0.00571 0.00054
Si2 -0.00043 0.00372 0.00001
Si3 0.00263 -0.00528 -0.00448
Si4 -0.00205 -0.00068 0.00584
Si5 0.03890 -0.02958 0.08829
Si6 -0.00089 -0.00350 -0.00311
K1 -0.00035 -0.00434 0.00222
K2 -0.00173 0.00396 -0.00393
K3 0.00007 -0.00070 0.00000

F14 moved by 0.00004 0.00700 -0.01327
Li1 0.00082 0.00250 0.00109
Li2 -0.00034 -0.00020 0.00122
Li3 -0.00096 0.00167 -0.00014
Li4 0.00008 -0.00034 0.00235
Li5 0.00054 0.00056 0.00144
Li6 -0.00156 -0.00154 0.00168
Li7 0.00098 -0.00195 0.00007
Li8 0.00104 -0.00003 0.00097
O1 0.00381 -0.00538 0.01050
O2 -0.00121 -0.00189 0.00068
O3 0.00067 0.00042 0.00206
F1 0.00359 0.00161 0.00172
F2 -0.00084 0.00135 0.00124
F3 -0.00104 0.00082 -0.00191
F4 -0.00027 -0.00271 -0.00090
F5 -0.00020 0.01073 -0.05836
F6 -0.00047 0.00034 0.00011
F7 -0.00641 -0.01643 -0.00403
F8 0.00134 -0.00004 0.00331
F9 -0.00021 -0.00129 -0.00290
F10 -0.00250 0.00113 -0.00049
F11 0.00090 0.00047 0.00059
F12 -0.00094 0.00101 0.00180
F13 0.00143 -0.00037 0.00309
F14 0.08081 -0.05710 0.16857
F15 0.00083 -0.00148 -0.00190
F16 -0.00151 0.00213 0.00209
F17 -0.00010 0.00028 0.00087
F18 0.00085 0.00164 -0.00139
F19 0.00062 0.00096 -0.00039
F20 0.00026 -0.00064 -0.00113
F21 -0.00020 0.00446 -0.00308
F22 -0.00067 0.00089 -0.00178
F23 -0.00084 -0.00019 -0.00187
F24 -0.00016 0.00030 -0.00172
F25 0.00006 0.00043 -0.00247
F26 0.00048 0.00028 0.00005
F27 -0.00469 -0.00254 0.00003
F28 0.00141 -0.00223 -0.00129
F29 0.00007 0.00038 0.00121
F30 -0.00030 0.00138 0.00001
F31 -0.00125 -0.00092 -0.00370
F32 0.00139 -0.00126 -0.00368
F33 -0.03004 0.02304 -0.00982
F34 0.00020 0.00124 0.00133
F35 -0.00074 0.00070 0.00030
F36 -0.00068 0.00162 0.00127
Na1 -0.00002 -0.00162 -0.00071
Na2 0.00128 0.00591 -0.00601
Na3 0.00243 -0.00076 0.00659
Na4 0.00077 0.00166 0.00327
Na5 -0.00420 0.00044 -0.00164
Na6 0.00087 0.00007 -0.00012
Na7 -0.00010 0.00214 -0.00263
Si1 0.00113 -0.00052 -0.00263
Si2 -0.00025 -0.00432 -0.00521
Si3 -0.00038 0.00212 0.00865
Si4 0.00407 -0.00225 -0.00589
Si5 -0.04743 0.03007 -0.10026
Si6 -0.00070 0.00159 0.00167
K1 -0.00087 0.00543 -0.00281
K2 -0.00065 -0.00248 0.00167
K3 -0.00009 -0.00123 -0.00072

F15 moved by 0.01500 0.00001 0.00005
Li1 -0.00107 0.00129 0.00029
Li2 -0.00088 0.00016 -0.00010
Li3 0.00250 0.00711 -0.00269
Li4 -0.00036 -0.00154 0.00116
Li5 0.00083 -0.00265 -0.00093
Li6 -0.00049 0.00015 -0.00026
Li7 0.00000 -0.00026 -0.00025
Li8 -0.00033 -0.00039 0.00031
O1 -0.00086 -0.00074 0.00023
O2 0.07727 -0.00935 -0.01771
O3 0.00089 -0.00051 0.00125
F1 0.00280 0.00025 0.00087
F2 0.00076 0.00071 0.00016
F3 -0.00835 -0.00880 0.00909
F4 0.00316 -0.00545 -0.00023
F5 -0.00067 -0.00015 0.00034
F6 -0.00179 0.00006 -0.00086
F7 0.00014 0.00000 0.00058
F8 0.00996 0.00052 0.00723
F9 -0.00318 -0.00042 -0.01348
F10 0.00206 0.00003 -0.00190
F11 0.00199 0.00050 -0.00085
F12 -0.00135 0.00007 0.00035
F13 0.00093 0.00002 0.00046
F14 -0.00157 -0.00196 -0.00100
F15 -0.18383 -0.06807 0.08137
F16 -0.00190 0.00087 0.00090
F17 0.00035 -0.00013 0.00063
F18 0.00891 0.00511 -0.00115
F19 0.00127 0.00111 0.00049
F20 -0.00022 0.00010 0.00040
F21 -0.00020 -0.00008 0.00047
F22 -0.00073 0.00046 -0.00010
F23 0.00064 -0.00030 -0.00052
F24 -0.00210 0.00019 0.00043
F25 -0.00049 0.00319 -0.00415
F26 0.00065 0.00038 0.00000
F27 -0.00002 -0.00055 0.00118
F28 0.01148 0.00150 0.00390
F29 0.00123 0.00036 -0.00001
F30 -0.00065 0.00001 -0.00021
F31 0.00274 -0.00206 -0.00558
F32 0.00885 0.02647 0.00031
F33 -0.00060 -0.00162 -0.00018
F34 -0.00046 -0.00156 0.00273
F35 0.00011 -0.00004 0.00001
F36 0.00021 0.00141 -0.00005
Na1 -0.00059 -0.00124 -0.00061
Na2 0.00060 -0.00031 -0.00026
Na3 -0.00334 0.00393 0.00032
Na4 0.00062 0.00065 0.00108
Na5 -0.00063 0.00062 -0.00009
Na6 0.00023 -0.00099 0.00132
Na7 -0.00146 0.00012 -0.00353
Si1 -0.00049 0.00158 0.00054
Si2 0.00182 -0.00017 -0.00281
Si3 0.10387 0.04199 -0.05381
Si4 -0.00019 -0.00097 -0.00069
Si5 0.00087 0.00215 -0.00160
Si6 -0.03002 0.00770 0.00004
K1 0.00127 0.00030 -0.00196
K2 -0.00065 0.00057 -0.00060
K3 0.00040 -0.00126 -0.00034

F15 moved by -0.01500 -0.00001 -0.00005
Li1 0.00097 0.00109 0.00137
Li2 0.00000 0.00095 -0.00017
Li3 -0.00434 -0.00491 0.00209
Li4 0.00200 0.00303 0.00069
Li5 0.00088 0.00316 0.00147
Li6 -0.00146 0.00008 -0.00003
Li7 0.00001 0.00050 -0.00023
Li8 0.00231 0.00112 -0.00080
O1 -0.00017 -0.00014 -0.00084
O2 -0.08452 0.00884 0.02170
O3 0.00006 -0.00102 0.00125
F1 0.00199 -0.00022 0.00174
F2 0.00012 0.00049 0.00026
F3 0.00598 0.01103 -0.00975
F4 -0.00344 0.00154 -0.00037
F5 -0.00025 0.00041 0.00127
F6 0.00035 -0.00113 0.00011
F7 0.00039 0.00159 0.00194
F8 -0.00664 0.00100 -0.00003
F9 0.00257 0.00021 0.01038
F10 0.00035 0.00064 -0.00197
F11 0.00035 -0.00076 0.00063
F12 -0.00089 -0.00072 0.00109
F13 0.00053 0.00031 0.00042
F14 0.00071 0.00005 0.00159
F15 0.19073 0.07225 -0.08835
F16 -0.00066 0.00009 0.00135
F17 -0.00050 -0.00107 0.00174
F18 -0.00655 -0.00038 -0.00025
F19 0.00033 -0.00052 0.00031
F20 -0.00062 -0.00088 -0.00012
F21 0.00082 0.00039 0.00030
F22 -0.00056 -0.00054 0.00040
F23 -0.00148 -0.00133 -0.00046
F24 0.00149 0.00056 -0.00036
F25 -0.00025 -0.00258 0.00239
F26 -0.00039 -0.00028 -0.00147
F27 0.00018 0.00022 0.00178
F28 -0.00851 -0.00456 -0.00511
F29 -0.00028 -0.00004 0.00062
F30 0.00004 0.00008 -0.00071
F31 -0.00443 0.00212 0.00090
F32 -0.00958 -0.02625 -0.00029
F33 0.00073 -0.00084 0.00054
F34 0.00087 0.00258 -0.00217
F35 -0.00060 -0.00058 0.00102
F36 -0.00019 0.00141 0.00012
Na1 0.00046 -0.00040 -0.00040
Na2 -0.00055 -0.00047 0.00028
Na3 0.00168 -0.00486 0.00166
Na4 -0.00048 -0.00276 -0.00067
Na5 -0.00003 0.00014 -0.00083
Na6 0.00100 -0.00059 -0.00136
Na7 0.00124 0.00025 0.00302
Si1 0.00311 0.00359 -0.00257
Si2 -0.00250 -0.00042 -0.00243
Si3 -0.10556 -0.04971 0.06377
Si4 0.00235 -0.00176 0.00049
Si5 -0.00300 -0.00126 -0.00469
Si6 0.02836 -0.00970 -0.00154
K1 -0.00245 0.00080 0.00121
K2 -0.00175 0.00091 -0.00163
K3 -0.00040 -0.00066 -0.00036

F15 moved by -0.00222 0.01484 -0.00003
Li1 -0.00029 0.00086 -0.00024
Li2 -0.00089 -0.00096 -0.00015
Li3 0.00902 -0.00546 0.00107
Li4 -0.00132 -0.00292 0.00132
Li5 -0.00187 -0.00350 -0.00153
Li6 -0.00011 -0.00281 0.00007
Li7 -0.00004 -0.00181 -0.00013
Li8 0.00059 0.00051 0.00053
O1 -0.00050 -0.00055 0.00122
O2 -0.02052 -0.01174 0.00614
O3 -0.00061 -0.00032 -0.00066
F1 0.00208 0.00022 0.00035
F2 0.00075 0.00117 0.00036
F3 -0.00443 0.03201 -0.03707
F4 -0.00066 -0.00216 0.00010
F5 -0.00062 0.00029 0.00137
F6 -0.00093 0.00091 -0.00174
F7 0.00013 0.00119 0.00196
F8 0.00157 -0.00036 0.00320
F9 -0.00165 -0.00813 0.00699
F10 0.00120 0.00043 -0.00114
F11 0.00147 0.00000 -0.00102
F12 -0.00116 0.00047 0.00004
F13 0.00096 0.00019 0.00118
F14 -0.00022 -0.00138 0.00186
F15 -0.04050 -0.12089 0.05899
F16 -0.00085 0.00058 -0.00084
F17 -0.00030 -0.00045 0.00013
F18 -0.00155 -0.00140 0.00003
F19 0.00154 0.00206 0.00028
F20 0.00007 0.00057 0.00083
F21 -0.00023 0.00287 0.00087
F22 -0.00066 0.00227 0.00000
F23 -0.00010 0.00033 -0.00084
F24 -0.00240 0.00768 0.00213
F25 0.00321 -0.00155 -0.00356
F26 0.00077 0.00106 0.00051
F27 0.00015 -0.00004 0.00211
F28 0.00654 -0.00219 0.00174
F29 0.00052 0.00008 -0.00040
F30 -0.00093 0.00152 -0.00081
F31 -0.00045 -0.00054 -0.00101
F32 0.02911 0.03223 0.00053
F33 0.00005 -0.00203 -0.00007
F34 -0.00255 0.00418 -0.00543
F35 0.00006 -0.00026 -0.00044
F36 -0.00008 0.00182 0.00047
Na1 -0.00013 -0.00184 -0.00015
Na2 0.00026 -0.00187 -0.00125
Na3 0.00331 -0.00284 -0.00028
Na4 0.00109 -0.00156 -0.00201
Na5 -0.00036 0.00033 -0.00066
Na6 0.00062 -0.00025 0.00023
Na7 -0.00044 0.00317 -0.00071
Si1 0.00172 0.00275 0.00233
Si2 0.00064 -0.00488 0.00293
Si3 0.02322 0.07967 -0.03026
Si4 0.00016 -0.00239 -0.00259
Si5 -0.00114 0.00125 -0.00574
Si6 -0.00013 0.00307 -0.00237
K1 -0.00080 0.00259 -0.00041
K2 -0.00156 -0.00115 0.00072
K3 0.00012 -0.00005 0.00086

F15 moved by 0.00222 -0.01484 0.00003
Li1 0.00018 0.00155 0.00193
Li2 0.00002 0.00207 -0.00013
Li3 -0.01059 0.00764 -0.00169
Li4 0.00299 0.00442 0.00053
Li5 0.00348 0.00399 0.00204
Li6 -0.00180 0.00302 -0.00035
Li7 0.00003 0.00204 -0.00033
Li8 0.00140 0.00017 -0.00100
O1 -0.00053 -0.00032 -0.00184
O2 0.01666 0.01079 -0.00307
O3 0.00153 -0.00120 0.00312
F1 0.00271 -0.00019 0.00227
F2 0.00014 0.00004 0.00006
F3 0.00239 -0.03095 0.03789
F4 0.00035 -0.00189 -0.00068
F5 -0.00030 -0.00004 0.00025
F6 -0.00051 -0.00197 0.00096
F7 0.00040 0.00040 0.00056
F8 0.00173 0.00182 0.00409
F9 0.00096 0.00784 -0.01021
F10 0.00118 0.00026 -0.00271
F11 0.00087 -0.00027 0.00080
F12 -0.00108 -0.00112 0.00138
F13 0.00051 0.00015 -0.00031
F14 -0.00062 -0.00053 -0.00127
F15 0.04341 0.12336 -0.06283
F16 -0.00170 0.00038 0.00308
F17 0.00015 -0.00073 0.00222
F18 0.00397 0.00624 -0.00150
F19 0.00008 -0.00148 0.00052
F20 -0.00089 -0.00136 -0.00054
F21 0.00085 -0.00255 -0.00012
F22 -0.00065 -0.00236 0.00030
F23 -0.00075 -0.00195 -0.00014
F24 0.00172 -0.00670 -0.00199
F25 -0.00401 0.00223 0.00178
F26 -0.00051 -0.00096 -0.00199
F27 0.00000 -0.00030 0.00085
F28 -0.00367 -0.00107 -0.00310
F29 0.00042 0.00023 0.00102
F30 0.00030 -0.00142 -0.00011
F31 -0.00123 0.00055 -0.00381
F32 -0.03081 -0.03248 -0.00058
F33 0.00008 -0.00044 0.00043
F34 0.00287 -0.00312 0.00588
F35 -0.00055 -0.00037 0.00146
F36 0.00010 0.00100 -0.00041
Na1 0.00001 0.00020 -0.00085
Na2 -0.00021 0.00108 0.00129
Na3 -0.00500 0.00180 0.00228
Na4 -0.00091 -0.00054 0.00240
Na5 -0.00030 0.00043 -0.00027
Na6 0.00063 -0.00135 -0.00025
Na7 0.00026 -0.00280 0.00016
Si1 0.00092 0.00243 -0.00436
Si2 -0.00130 0.00421 -0.00808
Si3 -0.02341 -0.08356 0.03680
Si4 0.00202 -0.00036 0.00241
Si5 -0.00099 -0.00033 -0.00055
Si6 -0.00165 -0.00482 0.00097
K1 -0.00045 -0.00151 -0.00019
K2 -0.00083 0.00264 -0.00297
K3 -0.00013 -0.00188 -0.00155

F15 moved by -0.00004 -0.00700 0.01327
Li1 0.00008 0.00059 0.00096
Li2 -0.00008 0.00153 0.00010
Li3 -0.00958 0.00582 0.00477
Li4 0.00207 0.00300 0.00159
Li5 0.00211 0.00222 0.00301
Li6 -0.00150 0.00181 0.00042
Li7 0.00011 0.00173 0.00002
Li8 0.00182 0.00121 -0.00087
O1 0.00024 0.00100 -0.00036
O2 -0.01603 0.00767 -0.00636
O3 0.00165 -0.00214 0.00409
F1 0.00253 -0.00060 0.00312
F2 0.00025 0.00047 0.00056
F3 0.00505 -0.04515 0.03562
F4 -0.00032 -0.00054 -0.00157
F5 -0.00054 0.00052 0.00190
F6 -0.00027 -0.00305 0.00087
F7 -0.00013 0.00263 0.00278
F8 -0.00250 0.00133 -0.00003
F9 -0.01541 0.00701 0.03416
F10 0.00079 0.00102 -0.00215
F11 0.00015 -0.00135 0.00179
F12 -0.00121 -0.00185 0.00241
F13 0.00093 0.00059 0.00097
F14 0.00051 0.00109 0.00203
F15 0.11339 0.13209 -0.18830
F16 -0.00151 -0.00059 0.00406
F17 0.00021 -0.00172 0.00318
F18 0.00121 0.00408 -0.00183
F19 0.00018 -0.00111 -0.00017
F20 -0.00061 -0.00050 -0.00018
F21 0.00067 -0.00131 -0.00066
F22 -0.00076 -0.00157 -0.00015
F23 -0.00065 -0.00192 -0.00084
F24 0.00108 -0.00252 -0.00277
F25 -0.00572 -0.00186 0.00086
F26 -0.00023 -0.00027 -0.00160
F27 0.00023 0.00042 0.00216
F28 0.00090 0.00013 -0.00314
F29 -0.00007 -0.00044 0.00184
F30 0.00051 -0.00184 -0.00060
F31 -0.00213 0.00096 -0.00298
F32 -0.01215 -0.01222 -0.00848
F33 0.00058 0.00017 0.00208
F34 0.00470 -0.00658 0.00718
F35 -0.00077 -0.00073 0.00211
F36 0.00003 0.00163 0.00046
Na1 0.00016 0.00030 -0.00059
Na2 -0.00025 -0.00035 0.00042
Na3 -0.00237 -0.00115 0.00483
Na4 0.00067 -0.00384 0.00099
Na5 -0.00003 -0.00009 -0.00146
Na6 0.00230 -0.00058 -0.00252
Na7 -0.00283 -0.00237 -0.00002
Si1 0.00179 0.00446 -0.00727
Si2 -0.00190 0.00833 -0.00989
Si3 -0.06712 -0.08372 0.11728
Si4 0.00126 -0.00268 -0.00010
Si5 -0.00236 -0.00404 -0.00711
Si6 0.00609 -0.00626 0.00438
K1 -0.00284 -0.00117 0.00659
K2 -0.00083 0.00326 -0.00370
K3 -0.00161 -0.00091 -0.00398

F15 moved by 0.00004 0.00700 -0.01327
Li1 -0.00018 0.00182 0.00075
Li2 -0.00080 -0.00042 -0.00037
Li3 0.00797 -0.00366 -0.00552
Li4 -0.00043 -0.00153 0.00027
Li5 -0.00045 -0.00165 -0.00249
Li6 -0.00044 -0.00158 -0.00072
Li7 -0.00011 -0.00150 -0.00051
Li8 0.00017 -0.00053 0.00043
O1 -0.00130 -0.00189 -0.00024
O2 0.01234 -0.00843 0.00932
O3 -0.00073 0.00064 -0.00162
F1 0.00228 0.00063 -0.00051
F2 0.00065 0.00075 -0.00014
F3 -0.00691 0.04522 -0.03473
F4 0.00002 -0.00351 0.00099
F5 -0.00037 -0.00027 -0.00029
F6 -0.00116 0.00202 -0.00163
F7 0.00064 -0.00103 -0.00025
F8 0.00581 0.00012 0.00736
F9 0.01417 -0.00690 -0.03602
F10 0.00160 -0.00033 -0.00169
F11 0.00221 0.00109 -0.00202
F12 -0.00104 0.00121 -0.00097
F13 0.00053 -0.00025 -0.00009
F14 -0.00136 -0.00302 -0.00144
F15 -0.10426 -0.12411 0.17853
F16 -0.00105 0.00156 -0.00182
F17 -0.00036 0.00054 -0.00084
F18 0.00122 0.00078 0.00034
F19 0.00144 0.00168 0.00099
F20 -0.00022 -0.00031 0.00044
F21 -0.00005 0.00163 0.00142
F22 -0.00055 0.00148 0.00043
F23 -0.00019 0.00030 -0.00016
F24 -0.00170 0.00329 0.00287
F25 0.00488 0.00250 -0.00268
F26 0.00050 0.00038 0.00015
F27 -0.00009 -0.00076 0.00078
F28 0.00183 -0.00340 0.00172
F29 0.00103 0.00074 -0.00123
F30 -0.00114 0.00195 -0.00029
F31 0.00043 -0.00095 -0.00188
F32 0.01146 0.01308 0.00836
F33 -0.00045 -0.00267 -0.00174
F34 -0.00446 0.00778 -0.00680
F35 0.00028 0.00010 -0.00110
F36 -0.00001 0.00120 -0.00038
Na1 -0.00029 -0.00194 -0.00043
Na2 0.00031 -0.00044 -0.00041
Na3 0.00071 0.00007 -0.00282
Na4 -0.00049 0.00172 -0.00054
Na5 -0.00064 0.00086 0.00054
Na6 -0.00103 -0.00102 0.00249
Na7 0.00269 0.00278 -0.00056
Si1 0.00082 0.00070 0.00527
Si2 0.00126 -0.00907 0.00470
Si3 0.05960 0.07350 -0.10484
Si4 0.00092 -0.00007 -0.00012
Si5 0.00025 0.00499 0.00084
Si6 -0.00781 0.00450 -0.00581
K1 0.00201 0.00245 -0.00812
K2 -0.00155 -0.00176 0.00147
K3 0.00157 -0.00103 0.00328

F16 moved by 0.01500 0.00001 0.00005
Li1 -0.00031 0.00119 0.00088
Li2 -0.00051 0.00054 -0.00010
Li3 -0.00005 0.00118 0.00173
Li4 0.00090 0.00080 0.00123
Li5 0.00082 0.00023 0.00023
Li6 -0.00054 0.00062 0.00093
Li7 0.00011 -0.00051 -0.00037
Li8 0.00050 0.00026 -0.00083
O1 -0.00070 -0.00097 -0.00011
O2 -0.00238 0.00022 0.00084
O3 0.06374 -0.00874 -0.00582
F1 0.00856 -0.00058 0.00101
F2 0.00084 0.00096 0.00039
F3 -0.00175 0.00147 -0.00113
F4 0.00022 -0.00173 -0.00078
F5 -0.00095 -0.00077 0.00110
F6 -0.00655 0.00730 0.01664
F7 0.00023 -0.00033 0.00152
F8 0.00241 0.00096 0.00370
F9 -0.00109 0.00011 -0.00175
F10 0.00142 0.00036 -0.00189
F11 0.01862 0.00067 0.00069
F12 -0.00428 -0.01736 -0.00412
F13 0.00121 0.00017 0.00087
F14 -0.00085 -0.00160 0.00021
F15 -0.00047 0.00033 -0.00054
F16 -0.16461 0.05722 0.08603
F17 0.00371 -0.00077 0.00393
F18 0.00151 0.00256 -0.00073
F19 0.00125 0.00037 0.00035
F20 -0.00022 -0.00044 0.00004
F21 -0.00005 -0.00010 -0.00013
F22 -0.00103 -0.00049 -0.00082
F23 -0.00021 -0.00079 -0.00051
F24 -0.00082 0.00021 -0.00025
F25 -0.00116 0.00039 -0.00047
F26 0.00047 -0.00035 -0.00085
F27 -0.00010 -0.00047 0.00158
F28 0.00181 -0.00158 -0.00085
F29 0.00350 0.00271 0.00068
F30 -0.00142 -0.00214 -0.00433
F31 -0.00059 -0.00005 -0.00233
F32 -0.00077 0.00032 -0.00021
F33 -0.00169 0.00015 0.00069
F34 0.00309 0.00595 -0.01778
F35 0.00131 0.00181 0.00332
F36 0.00129 0.00001 0.00006
Na1 -0.00267 -0.00006 0.00086
Na2 0.00011 0.00092 0.00055
Na3 -0.00105 -0.00037 0.00123
Na4 0.00031 -0.00083 0.00035
Na5 -0.00117 0.00083 -0.00059
Na6 0.00054 0.00134 -0.00243
Na7 -0.00036 -0.00125 -0.00007
Si1 -0.02418 -0.01037 -0.01230
Si2 0.10170 -0.03843 -0.06758
Si3 0.00345 -0.00237 0.00315
Si4 -0.00053 -0.00038 -0.00027
Si5 0.00025 0.00251 -0.00373
Si6 -0.00208 -0.00156 -0.00034
K1 0.00061 0.00081 -0.00143
K2 0.00013 0.00220 0.00114
K3 0.00047 -0.00222 -0.00055

F16 moved by -0.01500 -0.00001 -0.00005
Li1 0.00021 0.00119 0.00080
Li2 -0.00037 0.00058 -0.00016
Li3 -0.00157 0.00085 -0.00231
Li4 0.00076 0.00072 0.00062
Li5 0.00086 0.00030 0.00034
Li6 -0.00140 -0.00038 -0.00121
Li7 -0.00008 0.00080 -0.00009
Li8 0.00148 0.00044 0.00038
O1 -0.00033 0.00011 -0.00052
O2 -0.00209 -0.00088 0.00235
O3 -0.06487 0.00774 0.00875
F1 -0.00366 0.00054 0.00156
F2 0.00003 0.00024 0.00004
F3 -0.00044 0.00036 0.00079
F4 -0.00052 -0.00225 0.00018
F5 0.00002 0.00102 0.00052
F6 0.00485 -0.00857 -0.01780
F7 0.00030 0.00192 0.00102
F8 0.00086 0.00053 0.00356
F9 0.00028 -0.00028 -0.00111
F10 0.00097 0.00031 -0.00197
F11 -0.01601 -0.00094 -0.00081
F12 0.00231 0.01650 0.00552
F13 0.00026 0.00017 0.00001
F14 0.00000 -0.00031 0.00037
F15 0.00077 -0.00032 -0.00039
F16 0.16669 -0.06008 -0.09030
F17 -0.00386 -0.00041 -0.00162
F18 0.00089 0.00226 -0.00073
F19 0.00034 0.00020 0.00043
F20 -0.00061 -0.00035 0.00023
F21 0.00067 0.00039 0.00087
F22 -0.00026 0.00040 0.00111
F23 -0.00063 -0.00085 -0.00048
F24 0.00021 0.00059 0.00030
F25 0.00036 0.00023 -0.00129
F26 -0.00021 0.00045 -0.00061
F27 0.00025 0.00014 0.00138
F28 0.00099 -0.00163 -0.00054
F29 -0.00253 -0.00245 -0.00005
F30 0.00086 0.00223 0.00342
F31 -0.00111 0.00009 -0.00245
F32 -0.00003 0.00025 0.00024
F33 0.00184 -0.00254 -0.00033
F34 -0.00257 -0.00495 0.01845
F35 -0.00176 -0.00246 -0.00233
F36 -0.00127 0.00283 0.00002
Na1 0.00254 -0.00160 -0.00191
Na2 -0.00007 -0.00168 -0.00051
Na3 -0.00063 -0.00063 0.00078
Na4 -0.00014 -0.00130 0.00006
Na5 0.00051 -0.00005 -0.00033
Na6 0.00067 -0.00293 0.00238
Na7 0.00018 0.00162 -0.00045
Si1 0.02673 0.01572 0.01042
Si2 -0.10567 0.04131 0.06848
Si3 -0.00122 -0.00073 0.00108
Si4 0.00271 -0.00237 0.00005
Si5 -0.00237 -0.00164 -0.00256
Si6 0.00047 -0.00035 -0.00109
K1 -0.00173 0.00018 0.00083
K2 -0.00249 -0.00063 -0.00326
K3 -0.00039 0.00037 -0.00021

F16 moved by -0.00222 0.01484 -0.00003
Li1 -0.00035 0.00038 0.00094
Li2 -0.00081 0.00023 -0.00094
Li3 -0.00059 0.00234 0.00034
Li4 0.00066 0.00062 0.00020
Li5 0.00065 0.00043 -0.00044
Li6 -0.00056 -0.00045 -0.00209
Li7 -0.00121 -0.00130 -0.00212
Li8 0.00104 0.00107 -0.00027
O1 0.00112 0.00342 -0.00115
O2 -0.00220 -0.00037 0.00065
O3 -0.02176 -0.01101 0.00284
F1 -0.00168 -0.00082 0.00143
F2 0.00183 0.00210 0.00041
F3 -0.00090 0.00012 -0.00018
F4 -0.00019 -0.00234 -0.00033
F5 -0.00091 0.00240 0.00119
F6 0.00513 -0.00040 0.02457
F7 -0.00058 0.00476 0.00082
F8 0.00112 0.00054 0.00264
F9 -0.00060 -0.00047 -0.00308
F10 0.00122 0.00147 -0.00174
F11 -0.00287 -0.00261 -0.00064
F12 -0.02243 0.05494 0.01912
F13 0.00096 0.00136 0.00022
F14 -0.00103 0.00154 -0.00027
F15 0.00063 0.00012 -0.00158
F16 0.08325 -0.15312 -0.10675
F17 -0.00079 -0.00224 0.00028
F18 0.00121 0.00238 -0.00108
F19 0.00155 0.00044 0.00158
F20 -0.00038 0.00010 0.00061
F21 0.00025 0.00118 0.00200
F22 -0.00001 0.00067 0.00214
F23 -0.00034 -0.00076 0.00005
F24 -0.00055 0.00022 0.00115
F25 -0.00031 -0.00040 -0.00152
F26 0.00021 0.00100 -0.00042
F27 0.00054 0.00172 0.00220
F28 0.00147 -0.00169 -0.00103
F29 -0.00043 -0.00196 0.00011
F30 -0.00230 -0.00123 0.00341
F31 -0.00094 0.00021 -0.00309
F32 -0.00026 0.00050 -0.00008
F33 0.00253 0.01462 -0.00010
F34 0.00849 -0.00219 -0.01345
F35 0.00053 -0.00222 -0.00058
F36 -0.00056 0.00295 0.00027
Na1 0.00052 -0.00049 -0.00130
Na2 0.00111 -0.00367 -0.00165
Na3 -0.00075 -0.00103 0.00080
Na4 0.00024 -0.00201 0.00021
Na5 0.00032 -0.00083 -0.00059
Na6 0.00329 -0.00173 0.00320
Na7 -0.00109 -0.00060 0.00073
Si1 0.00891 0.01326 0.00553
Si2 -0.05792 0.08600 0.05750
Si3 0.00055 -0.00072 0.00440
Si4 -0.00054 -0.00646 -0.00036
Si5 0.00001 -0.01230 -0.00415
Si6 -0.00082 -0.00036 0.00121
K1 0.00015 0.00262 0.00090
K2 -0.00207 0.00706 0.00664
K3 -0.00080 0.00309 0.00061

F16 moved by 0.00222 -0.01484 0.00003
Li1 0.00026 0.00202 0.00075
Li2 -0.00006 0.00089 0.00068
Li3 -0.00103 -0.00030 -0.00090
Li4 0.00100 0.00089 0.00165
Li5 0.00102 0.00010 0.00101
Li6 -0.00137 0.00070 0.00182
Li7 0.00121 0.00159 0.00165
Li8 0.00096 -0.00038 -0.00022
O1 -0.00220 -0.00434 0.00055
O2 -0.00227 -0.00029 0.00253
O3 0.02297 0.00927 -0.00033
F1 0.00655 0.00087 0.00119
F2 -0.00095 -0.00091 0.00001
F3 -0.00128 0.00172 -0.00015
F4 -0.00011 -0.00164 -0.00027
F5 0.00001 -0.00215 0.00041
F6 -0.00653 -0.00099 -0.02536
F7 0.00109 -0.00315 0.00169
F8 0.00215 0.00095 0.00462
F9 -0.00021 0.00029 0.00021
F10 0.00117 -0.00078 -0.00211
F11 0.00521 0.00238 0.00043
F12 0.01932 -0.05323 -0.01692
F13 0.00050 -0.00103 0.00066
F14 0.00019 -0.00345 0.00087
F15 -0.00033 -0.00010 0.00064
F16 -0.08219 0.15189 0.10458
F17 0.00066 0.00105 0.00212
F18 0.00118 0.00243 -0.00037
F19 0.00005 0.00012 -0.00080
F20 -0.00045 -0.00089 -0.00035
F21 0.00038 -0.00089 -0.00124
F22 -0.00130 -0.00078 -0.00187
F23 -0.00051 -0.00087 -0.00104
F24 -0.00007 0.00058 -0.00110
F25 -0.00050 0.00102 -0.00024
F26 0.00004 -0.00092 -0.00104
F27 -0.00041 -0.00207 0.00073
F28 0.00132 -0.00153 -0.00035
F29 0.00139 0.00231 0.00051
F30 0.00169 0.00126 -0.00434
F31 -0.00077 -0.00018 -0.00170
F32 -0.00054 0.00009 0.00012
F33 -0.00256 -0.01767 0.00049
F34 -0.00803 0.00340 0.01381
F35 -0.00102 0.00163 0.00164
F36 0.00057 -0.00016 -0.00020
Na1 -0.00065 -0.00112 0.00031
Na2 -0.00105 0.00290 0.00166
Na3 -0.00094 0.00002 0.00120
Na4 -0.00007 -0.00011 0.00022
Na5 -0.00100 0.00159 -0.00033
Na6 -0.00201 0.00018 -0.00323
Na7 0.00093 0.00094 -0.00127
Si1 -0.00643 -0.00828 -0.00773
Si2 0.05407 -0.08570 -0.05849
Si3 0.00169 -0.00239 -0.00017
Si4 0.00275 0.00377 0.00016
Si5 -0.00214 0.01329 -0.00212
Si6 -0.00078 -0.00154 -0.00263
K1 -0.00124 -0.00171 -0.00143
K2 -0.00033 -0.00569 -0.00926
K3 0.00091 -0.00481 -0.00141

F16 moved by -0.00004 -0.00700 0.01327
Li1 0.00009 0.00147 0.00044
Li2 -0.00088 -0.00023 -0.00097
Li3 -0.00031 0.00098 -0.00507
Li4 0.00063 0.00057 0.00002
Li5 0.00031 0.00031 -0.00134
Li6 -0.00027 -0.00138 -0.00179
Li7 -0.00102 -0.00353 -0.00082
Li8 0.00043 0.00038 -0.00107
O1 -0.00094 -0.00167 -0.00066
O2 -0.00199 -0.00235 0.00455
O3 -0.00143 0.00468 -0.00974
F1 0.00007 0.00090 -0.00012
F2 0.00064 0.00093 -0.00093
F3 -0.00074 -0.00032 0.00231
F4 -0.00061 -0.00236 0.00084
F5 -0.00001 0.00056 -0.00026
F6 0.00824 0.02731 0.03541
F7 0.00063 -0.00018 0.00086
F8 0.00187 0.00034 0.00508
F9 0.00013 -0.00110 0.00064
F10 0.00126 -0.00008 -0.00216
F11 0.00152 0.00029 -0.00259
F12 0.00545 -0.01478 -0.01424
F13 0.00037 -0.00033 -0.00026
F14 -0.00051 -0.00193 -0.00032
F15 -0.00023 -0.00185 0.00206
F16 0.05141 -0.01592 -0.15263
F17 -0.00116 -0.00018 -0.00025
F18 0.00089 0.00142 0.00019
F19 0.00209 0.00130 0.00179
F20 -0.00034 -0.00011 0.00076
F21 0.00001 0.00149 0.00102
F22 -0.00002 0.00111 0.00201
F23 -0.00024 -0.00043 0.00026
F24 -0.00052 0.00088 0.00230
F25 0.00026 -0.00105 0.00207
F26 0.00007 0.00017 -0.00084
F27 0.00005 -0.00035 0.00080
F28 0.00128 -0.00197 0.00027
F29 -0.00008 0.00092 -0.00164
F30 -0.00290 0.00378 -0.00050
F31 -0.00081 -0.00038 -0.00126
F32 -0.00025 -0.00025 0.00135
F33 -0.00053 -0.00800 -0.00221
F34 -0.02195 -0.00865 0.03482
F35 0.00081 -0.00023 -0.00089
F36 -0.00008 0.00096 -0.00075
Na1 -0.00019 -0.00165 0.00017
Na2 -0.00006 -0.00034 0.00083
Na3 -0.00067 -0.00032 0.00005
Na4 -0.00001 -0.00079 -0.00065
Na5 -0.00023 0.00011 0.00019
Na6 -0.00218 0.00148 -0.00006
Na7 0.00117 0.00287 -0.00033
Si1 0.00376 0.00317 0.00635
Si2 -0.04005 0.00229 0.09279
Si3 0.00029 0.00338 -0.00580
Si4 0.00139 -0.00022 0.00169
Si5 -0.00210 0.00377 -0.00007
Si6 -0.00009 0.00102 -0.00475
K1 -0.00121 -0.00040 0.00380
K2 -0.00203 0.00503 0.00784
K3 0.00146 -0.00052 0.00131

F16 moved by 0.00004 0.00700 -0.01327
Li1 -0.00019 0.00091 0.00124
Li2 0.00001 0.00135 0.00070
Li3 -0.00131 0.00103 0.00445
Li4 0.00104 0.00095 0.00184
Li5 0.00136 0.00021 0.00189
Li6 -0.00166 0.00162 0.00152
Li7 0.00103 0.00379 0.00036
Li8 0.00157 0.00033 0.00058
O1 -0.00009 0.00080 0.00004
O2 -0.00250 0.00169 -0.00136
O3 0.00298 -0.00623 0.01219
F1 0.00475 -0.00087 0.00278
F2 0.00024 0.00027 0.00136
F3 -0.00144 0.00216 -0.00268
F4 0.00031 -0.00162 -0.00144
F5 -0.00091 -0.00030 0.00190
F6 -0.00944 -0.02771 -0.03563
F7 -0.00011 0.00177 0.00168
F8 0.00139 0.00115 0.00216
F9 -0.00094 0.00094 -0.00352
F10 0.00114 0.00075 -0.00170
F11 0.00084 -0.00055 0.00238
F12 -0.00760 0.01376 0.01580
F13 0.00110 0.00067 0.00116
F14 -0.00034 0.00003 0.00090
F15 0.00054 0.00186 -0.00301
F16 -0.05168 0.01499 0.15115
F17 0.00103 -0.00104 0.00268
F18 0.00150 0.00340 -0.00165
F19 -0.00048 -0.00073 -0.00100
F20 -0.00049 -0.00068 -0.00048
F21 0.00062 -0.00120 -0.00029
F22 -0.00129 -0.00121 -0.00174
F23 -0.00061 -0.00121 -0.00125
F24 -0.00009 -0.00008 -0.00223
F25 -0.00109 0.00167 -0.00387
F26 0.00019 -0.00008 -0.00063
F27 0.00010 0.00001 0.00217
F28 0.00151 -0.00125 -0.00166
F29 0.00104 -0.00057 0.00225
F30 0.00229 -0.00369 -0.00048
F31 -0.00090 0.00042 -0.00352
F32 -0.00055 0.00082 -0.00134
F33 0.00065 0.00549 0.00254
F34 0.02152 0.00934 -0.03308
F35 -0.00131 -0.00038 0.00197
F36 0.00011 0.00184 0.00083
Na1 0.00005 0.00003 -0.00115
Na2 0.00010 -0.00041 -0.00078
Na3 -0.00102 -0.00068 0.00197
Na4 0.00018 -0.00135 0.00106
Na5 -0.00043 0.00064 -0.00112
Na6 0.00347 -0.00308 -0.00004
Na7 -0.00132 -0.00248 -0.00017
Si1 -0.00128 0.00183 -0.00862
Si2 0.03668 -0.00040 -0.09578
Si3 0.00194 -0.00651 0.01009
Si4 0.00077 -0.00250 -0.00189
Si5 -0.00003 -0.00289 -0.00624
Si6 -0.00148 -0.00293 0.00332
K1 0.00020 0.00121 -0.00418
K2 -0.00035 -0.00380 -0.01035
K3 -0.00137 -0.00123 -0.00213

F17 moved by 0.01500 0.00001 0.00005
Li1 0.00056 0.00174 0.00062
Li2 0.00008 0.00110 0.00051
Li3 -0.00108 0.00111 -0.00098
Li4 0.00090 0.00095 0.00159
Li5 0.00073 0.00044 0.00021
Li6 -0.00134 -0.00009 -0.00056
Li7 -0.00036 0.00007 0.00012
Li8 0.01144 -0.00516 -0.01129
O1 -0.00088 -0.00081 -0.00031
O2 -0.00270 0.00021 0.00131
O3 0.02521 -0.00701 0.03966
F1 0.00787 0.03221 -0.00497
F2 -0.00002 -0.00002 -0.00053
F3 0.00176 0.00039 0.00085
F4 -0.00052 -0.00214 -0.00019
F5 0.00045 0.00061 0.00062
F6 0.00090 -0.00031 -0.00023
F7 0.00057 0.00123 0.00135
F8 0.00121 0.00057 0.00381
F9 0.00122 0.00056 -0.00059
F10 0.00100 0.00009 -0.00215
F11 0.00174 0.00747 -0.02386
F12 0.00170 0.00150 0.00023
F13 0.00013 -0.00035 -0.00002
F14 -0.00009 -0.00092 0.00034
F15 0.00058 -0.00016 -0.00024
F16 0.00251 0.00030 -0.00019
F17 -0.12830 0.02633 -0.00099
F18 -0.00088 0.00103 0.00116
F19 0.00069 0.00013 0.00014
F20 -0.00096 -0.00079 0.00023
F21 0.00065 0.00044 0.00048
F22 -0.00037 -0.00021 -0.00012
F23 -0.00174 -0.00117 -0.00136
F24 0.00000 0.00038 0.00032
F25 0.00672 0.00219 -0.00766
F26 -0.00029 0.00010 -0.00111
F27 0.00035 -0.00052 0.00164
F28 0.00092 -0.00188 -0.00043
F29 -0.00319 -0.00074 0.00070
F30 0.00063 0.00197 0.00234
F31 -0.00178 0.00060 -0.00295
F32 0.00027 0.00034 -0.00067
F33 0.00074 -0.00186 0.00025
F34 0.00263 -0.00173 0.00292
F35 0.01069 -0.03566 0.00126
F36 -0.00161 0.00161 -0.00015
Na1 0.00197 -0.00080 -0.00023
Na2 -0.00019 -0.00085 0.00005
Na3 -0.00075 -0.00074 0.00033
Na4 -0.00028 -0.00114 0.00008
Na5 0.00094 -0.00011 -0.00050
Na6 0.01306 0.00552 0.00252
Na7 0.00018 0.00073 -0.00043
Si1 0.05399 -0.00957 0.00671
Si2 -0.01503 -0.00357 -0.00649
Si3 -0.00434 -0.00425 0.00408
Si4 0.00300 -0.00049 0.00105
Si5 -0.00234 0.00091 -0.00322
Si6 0.00176 0.00026 -0.00067
K1 -0.00158 -0.00009 0.00052
K2 -0.00476 0.00057 -0.00124
K3 0.01560 -0.01049 -0.00374

F17 moved by -0.01500 -0.00001 -0.00005
Li1 -0.00067 0.00063 0.00106
Li2 -0.00095 0.00001 -0.00078
Li3 -0.00054 0.00092 0.00038
Li4 0.00077 0.00057 0.00026
Li5 0.00094 0.00008 0.00035
Li6 -0.00059 0.00031 0.00028
Li7 0.00036 0.00018 -0.00061
Li8 -0.00964 0.00584 0.01055
O1 -0.00016 -0.00006 -0.00031
O2 -0.00179 -0.00087 0.00187
O3 -0.02416 0.00528 -0.03644
F1 -0.00287 -0.03246 0.00764
F2 0.00092 0.00124 0.00097
F3 -0.00394 0.00144 -0.00121
F4 0.00022 -0.00184 -0.00041
F5 -0.00136 -0.00034 0.00099
F6 -0.00232 -0.00077 -0.00052
F7 -0.00006 0.00039 0.00118
F8 0.00205 0.00092 0.00342
F9 -0.00204 -0.00073 -0.00230
F10 0.00139 0.00060 -0.00170
F11 0.00079 -0.00777 0.02369
F12 -0.00397 -0.00219 0.00124
F13 0.00134 0.00070 0.00091
F14 -0.00076 -0.00098 0.00024
F15 -0.00027 0.00018 -0.00072
F16 -0.00508 0.00064 0.00246
F17 0.12820 -0.02792 0.00232
F18 0.00329 0.00377 -0.00260
F19 0.00093 0.00044 0.00066
F20 0.00013 0.00002 0.00004
F21 -0.00002 -0.00014 0.00028
F22 -0.00094 0.00011 0.00041
F23 0.00090 -0.00046 0.00039
F24 -0.00061 0.00043 -0.00025
F25 -0.00737 -0.00157 0.00573
F26 0.00055 -0.00001 -0.00036
F27 -0.00020 0.00019 0.00132
F28 0.00188 -0.00133 -0.00096
F29 0.00413 0.00109 -0.00012
F30 -0.00124 -0.00188 -0.00325
F31 0.00007 -0.00056 -0.00184
F32 -0.00107 0.00023 0.00068
F33 -0.00060 -0.00059 0.00011
F34 -0.00224 0.00275 -0.00238
F35 -0.01123 0.03446 -0.00025
F36 0.00165 0.00118 0.00021
Na1 -0.00209 -0.00082 -0.00076
Na2 0.00024 0.00007 -0.00002
Na3 -0.00094 -0.00026 0.00168
Na4 0.00045 -0.00101 0.00033
Na5 -0.00160 0.00082 -0.00043
Na6 -0.01099 -0.00628 -0.00240
Na7 -0.00034 -0.00037 -0.00008
Si1 -0.05162 0.01464 -0.00858
Si2 0.01441 0.00300 0.00128
Si3 0.00657 0.00113 0.00022
Si4 -0.00085 -0.00226 -0.00127
Si5 0.00021 -0.00006 -0.00307
Si6 -0.00335 -0.00217 -0.00072
K1 0.00033 0.00116 -0.00116
K2 0.00237 0.00094 -0.00101
K3 -0.01668 0.00938 0.00328

F17 moved by -0.00222 0.01484 -0.00003
Li1 0.00047 -0.00244 0.00095
Li2 -0.00043 -0.00072 -0.00222
Li3 -0.00106 0.00041 0.00081
Li4 0.00112 0.00147 -0.00013
Li5 0.00102 -0.00103 0.00023
Li6 -0.00080 -0.00016 -0.00043
Li7 0.00019 0.00057 -0.00096
Li8 -0.00812 0.01663 0.01576
O1 0.00064 0.00269 -0.00036
O2 -0.00080 -0.00027 -0.00042
O3 -0.01212 -0.00965 -0.01260
F1 0.02851 0.04205 -0.00914
F2 -0.00030 0.00102 0.00182
F3 -0.00161 -0.00013 -0.00082
F4 0.00031 -0.00044 -0.00179
F5 0.00078 0.00240 0.00041
F6 -0.00075 -0.00143 -0.00050
F7 0.00042 0.00335 0.00175
F8 0.00137 0.00152 0.00087
F9 -0.00080 -0.00040 -0.00308
F10 0.00099 0.00128 -0.00166
F11 0.00564 -0.00609 -0.00941
F12 -0.00268 -0.00323 0.00263
F13 0.00028 0.00249 0.00071
F14 -0.00022 0.00025 -0.00005
F15 0.00056 0.00024 -0.00166
F16 -0.00204 -0.00117 0.00094
F17 0.04476 -0.20502 0.05509
F18 0.00172 0.00455 -0.00976
F19 0.00082 0.00050 0.00073
F20 -0.00053 0.00233 0.00096
F21 0.00020 -0.00016 0.00093
F22 -0.00101 0.00030 0.00153
F23 -0.00020 -0.00195 0.00188
F24 -0.00022 0.00123 -0.00007
F25 0.00030 -0.00255 -0.00122
F26 0.00047 0.00042 0.00126
F27 0.00018 0.00191 0.00150
F28 0.00051 0.00003 -0.00199
F29 -0.00010 0.00265 -0.00503
F30 -0.00075 -0.00139 -0.00196
F31 0.00058 0.00500 -0.00714
F32 -0.00049 -0.00041 -0.00058
F33 -0.00024 0.00075 -0.00053
F34 -0.00045 0.00114 -0.00121
F35 -0.03392 0.04701 -0.00059
F36 -0.00044 0.00910 0.00738
Na1 -0.00032 0.00086 -0.00102
Na2 -0.00034 -0.00056 -0.00076
Na3 -0.00073 0.00074 0.00140
Na4 -0.00053 -0.00308 0.00024
Na5 -0.00047 -0.00437 0.00021
Na6 0.00318 0.00554 -0.00063
Na7 0.00019 -0.00078 0.00145
Si1 -0.01591 0.09381 -0.03056
Si2 0.00587 0.00503 -0.00069
Si3 0.00082 0.00055 0.00501
Si4 0.00269 -0.00837 -0.00483
Si5 -0.00227 -0.00640 -0.00177
Si6 -0.00211 -0.00625 0.00908
K1 -0.00140 -0.00004 0.00201
K2 -0.00046 0.00162 -0.00275
K3 -0.01005 0.00717 0.00067

F17 moved by 0.00222 -0.01484 0.00003
Li1 -0.00056 0.00480 0.00074
Li2 -0.00044 0.00183 0.00197
Li3 -0.00055 0.00163 -0.00139
Li4 0.00055 0.00004 0.00197
Li5 0.00065 0.00155 0.00034
Li6 -0.00113 0.00039 0.00015
Li7 -0.00019 -0.00031 0.00048
Li8 0.01030 -0.01582 -0.01685
O1 -0.00167 -0.00354 -0.00024
O2 -0.00366 -0.00041 0.00360
O3 0.01265 0.00824 0.01475
F1 -0.02472 -0.04328 0.01208
F2 0.00117 0.00018 -0.00137
F3 -0.00057 0.00195 0.00048
F4 -0.00061 -0.00354 0.00117
F5 -0.00170 -0.00214 0.00121
F6 -0.00068 0.00035 -0.00026
F7 0.00011 -0.00174 0.00078
F8 0.00188 -0.00004 0.00636
F9 -0.00002 0.00020 0.00019
F10 0.00140 -0.00059 -0.00218
F11 -0.00315 0.00601 0.00880
F12 0.00040 0.00253 -0.00116
F13 0.00118 -0.00213 0.00018
F14 -0.00063 -0.00215 0.00065
F15 -0.00025 -0.00023 0.00072
F16 -0.00055 0.00212 0.00134
F17 -0.04683 0.21306 -0.05941
F18 0.00066 0.00017 0.00825
F19 0.00079 0.00008 0.00006
F20 -0.00031 -0.00311 -0.00070
F21 0.00043 0.00046 -0.00018
F22 -0.00030 -0.00039 -0.00125
F23 -0.00066 0.00036 -0.00283
F24 -0.00040 -0.00042 0.00013
F25 -0.00119 0.00313 -0.00048
F26 -0.00021 -0.00033 -0.00269
F27 -0.00002 -0.00224 0.00146
F28 0.00228 -0.00325 0.00058
F29 0.00104 -0.00229 0.00568
F30 0.00013 0.00145 0.00101
F31 -0.00223 -0.00484 0.00223
F32 -0.00031 0.00099 0.00062
F33 0.00038 -0.00320 0.00090
F34 0.00081 -0.00006 0.00171
F35 0.03488 -0.04947 0.00159
F36 0.00047 -0.00610 -0.00711
Na1 0.00019 -0.00246 0.00002
Na2 0.00038 -0.00021 0.00077
Na3 -0.00096 -0.00175 0.00058
Na4 0.00069 0.00094 0.00018
Na5 -0.00019 0.00513 -0.00114
Na6 -0.00155 -0.00686 0.00064
Na7 -0.00035 0.00114 -0.00198
Si1 0.02023 -0.09598 0.03587
Si2 -0.00637 -0.00556 -0.00448
Si3 0.00142 -0.00358 -0.00080
Si4 -0.00048 0.00558 0.00455
Si5 0.00012 0.00727 -0.00454
Si6 0.00052 0.00441 -0.01037
K1 0.00016 0.00109 -0.00267
K2 -0.00195 -0.00016 0.00051
K3 0.00943 -0.00884 -0.00126

F17 moved by -0.00004 -0.00700 0.01327
Li1 -0.00064 0.00406 0.00162
Li2 -0.00025 -0.00022 0.00064
Li3 -0.00045 0.00229 -0.00268
Li4 0.00155 -0.00077 -0.00009
Li5 0.00047 0.00151 -0.00042
Li6 -0.00110 -0.00034 -0.00112
Li7 -0.00011 -0.00126 -0.00111
Li8 -0.00454 0.00003 0.01879
O1 -0.00101 -0.00162 -0.00012
O2 -0.00450 -0.00233 0.00469
O3 0.04259 -0.00205 0.03640
F1 -0.01423 -0.02999 -0.00165
F2 0.00082 0.00140 -0.00038
F3 -0.00045 0.00099 0.00087
F4 -0.00072 -0.00419 0.00164
F5 -0.00126 -0.00133 0.00064
F6 -0.00098 0.00044 0.00053
F7 0.00010 -0.00056 0.00039
F8 0.00215 -0.00134 0.00847
F9 -0.00086 -0.00122 -0.00131
F10 0.00109 0.00025 -0.00121
F11 -0.01823 -0.01318 0.04492
F12 0.00113 0.00356 -0.00086
F13 0.00074 -0.00067 -0.00035
F14 -0.00055 -0.00191 0.00057
F15 -0.00057 -0.00110 0.00155
F16 0.00127 0.00081 -0.00039
F17 -0.01495 0.15310 -0.20102
F18 0.00005 -0.00714 0.01627
F19 0.00076 0.00090 0.00174
F20 -0.00013 -0.00189 -0.00058
F21 0.00067 0.00132 0.00106
F22 -0.00103 0.00061 -0.00014
F23 -0.00089 0.00339 0.00143
F24 -0.00033 -0.00031 0.00087
F25 -0.00720 0.00045 0.00324
F26 -0.00004 0.00056 -0.00058
F27 -0.00032 -0.00155 0.00070
F28 0.00271 -0.00433 0.00055
F29 0.00142 -0.00530 0.00276
F30 0.00033 0.00268 0.00351
F31 -0.00236 -0.00582 0.00062
F32 -0.00058 0.00097 0.00207
F33 0.00025 -0.00299 0.00001
F34 0.00218 -0.00277 0.00468
F35 0.01328 -0.01689 -0.00927
F36 -0.00004 0.00176 -0.00228
Na1 -0.00011 -0.00388 -0.00344
Na2 0.00011 -0.00126 -0.00013
Na3 -0.00192 -0.00198 -0.00178
Na4 0.00077 0.00077 0.00047
Na5 -0.00049 0.00352 -0.00002
Na6 0.00253 -0.00247 0.00587
Na7 -0.00023 0.00177 -0.00267
Si1 0.01253 -0.07598 0.09023
Si2 -0.01381 -0.00660 -0.00852
Si3 0.00412 0.00155 -0.00378
Si4 0.00109 -0.00081 0.00101
Si5 -0.00031 0.00499 -0.00259
Si6 0.00207 0.01213 -0.01221
K1 0.00061 0.00307 -0.00315
K2 -0.00109 -0.00042 0.00146
K3 -0.00118 -0.00231 0.00351

F17 moved by 0.00004 0.00700 -0.01327
Li1 0.00055 -0.00169 0.00004
Li2 -0.00062 0.00133 -0.00093
Li3 -0.00117 -0.00026 0.00208
Li4 0.00010 0.00229 0.00194
Li5 0.00120 -0.00099 0.00096
Li6 -0.00083 0.00056 0.00083
Li7 0.00011 0.00150 0.00063
Li8 0.00711 -0.00006 -0.02044
O1 -0.00003 0.00073 -0.00051
O2 0.00007 0.00166 -0.00150
O3 -0.04072 0.00044 -0.03319
F1 0.01879 0.02971 0.00403
F2 0.00007 -0.00019 0.00078
F3 -0.00173 0.00083 -0.00120
F4 0.00042 0.00022 -0.00224
F5 0.00035 0.00159 0.00098
F6 -0.00046 -0.00150 -0.00129
F7 0.00042 0.00216 0.00214
F8 0.00112 0.00285 -0.00125
F9 0.00006 0.00105 -0.00153
F10 0.00130 0.00042 -0.00266
F11 0.01972 0.01247 -0.04345
F12 -0.00336 -0.00420 0.00228
F13 0.00073 0.00100 0.00123
F14 -0.00031 0.00000 0.00001
F15 0.00087 0.00110 -0.00249
F16 -0.00380 0.00014 0.00262
F17 0.01165 -0.14145 0.19399
F18 0.00234 0.01220 -0.01837
F19 0.00085 -0.00032 -0.00093
F20 -0.00070 0.00112 0.00086
F21 -0.00005 -0.00102 -0.00031
F22 -0.00027 -0.00070 0.00044
F23 0.00004 -0.00505 -0.00241
F24 -0.00028 0.00112 -0.00079
F25 0.00647 0.00013 -0.00501
F26 0.00030 -0.00046 -0.00091
F27 0.00047 0.00123 0.00227
F28 0.00006 0.00114 -0.00192
F29 -0.00047 0.00559 -0.00218
F30 -0.00095 -0.00257 -0.00442
F31 0.00070 0.00599 -0.00543
F32 -0.00022 -0.00040 -0.00205
F33 -0.00012 0.00053 0.00034
F34 -0.00178 0.00379 -0.00414
F35 -0.01385 0.01650 0.01009
F36 0.00007 0.00098 0.00228
Na1 -0.00003 0.00221 0.00245
Na2 -0.00005 0.00048 0.00017
Na3 0.00025 0.00100 0.00380
Na4 -0.00061 -0.00290 -0.00007
Na5 -0.00018 -0.00278 -0.00090
Na6 -0.00128 0.00089 -0.00594
Na7 0.00006 -0.00139 0.00216
Si1 -0.00731 0.06961 -0.08290
Si2 0.01316 0.00595 0.00336
Si3 -0.00192 -0.00463 0.00798
Si4 0.00106 -0.00186 -0.00115
Si5 -0.00181 -0.00409 -0.00369
Si6 -0.00372 -0.01418 0.01083
K1 -0.00182 -0.00197 0.00250
K2 -0.00130 0.00191 -0.00372
K3 0.00126 0.00032 -0.00425

F18 moved by 0.01500 0.00001 0.00005
Li1 0.00205 0.00087 0.00161
Li2 -0.00006 0.00046 -0.00011
Li3 -0.00219 -0.00190 0.00095
Li4 0.00110 0.00186 0.00115
Li5 -0.00043 0.00158 -0.00018
Li6 -0.00126 -0.00054 -0.00005
Li7 -0.00002 -0.00026 -0.00041
Li8 0.01067 -0.00496 0.00442
O1 -0.00086 -0.00062 -0.00016
O2 0.04387 0.02394 -0.01291
O3 -0.00018 -0.00078 0.00078
F1 0.00213 0.00020 0.00089
F2 0.00022 0.00058 0.00028
F3 0.01046 0.00106 -0.00035
F4 -0.00299 0.00065 -0.00079
F5 -0.00017 0.00035 0.00086
F6 -0.00033 -0.00027 -0.00036
F7 0.00047 0.00121 0.00182
F8 -0.00760 -0.00028 0.00512
F9 0.00324 -0.00050 0.00081
F10 0.00048 0.00047 -0.00146
F11 0.00104 -0.00010 -0.00032
F12 -0.00088 -0.00031 0.00075
F13 0.00045 0.00014 0.00044
F14 -0.00003 -0.00090 0.00071
F15 0.00789 -0.00162 -0.00133
F16 -0.00096 0.00054 0.00082
F17 -0.00215 -0.00038 0.00001
F18 -0.11938 -0.06059 0.00720
F19 0.00065 0.00015 0.00062
F20 -0.00052 -0.00112 -0.00035
F21 0.00086 0.00115 0.00073
F22 -0.00069 0.00012 0.00013
F23 -0.00330 -0.00142 -0.00030
F24 0.00072 0.00131 0.00012
F25 0.00858 -0.00315 0.00191
F26 -0.00011 0.00000 -0.00072
F27 0.00011 0.00040 0.00191
F28 0.00449 -0.02909 -0.00172
F29 0.00019 0.00022 0.00015
F30 -0.00024 0.00040 -0.00061
F31 -0.00035 0.01668 0.00825
F32 0.00204 -0.00211 -0.00038
F33 0.00024 -0.00124 0.00014
F34 0.00059 0.00156 -0.00098
F35 -0.00070 -0.00036 0.00072
F36 -0.00034 0.00137 0.00029
Na1 0.00022 -0.00090 -0.00043
Na2 -0.00028 -0.00043 -0.00025
Na3 0.00209 0.00088 0.00193
Na4 -0.00097 -0.00245 -0.00060
Na5 -0.00030 0.00032 -0.00036
Na6 0.00050 -0.00042 -0.00186
Na7 0.00056 0.00071 0.00164
Si1 0.00269 0.00200 -0.00001
Si2 -0.00082 -0.00137 -0.00170
Si3 -0.02292 0.01042 -0.00316
Si4 0.00234 -0.00146 -0.00056
Si5 -0.00172 -0.00010 -0.00401
Si6 0.06600 0.04720 -0.01098
K1 -0.00119 0.00086 -0.00078
K2 -0.00195 0.00051 -0.00088
K3 -0.00108 -0.00046 0.00182

F18 moved by -0.01500 -0.00001 -0.00005
Li1 -0.00215 0.00154 0.00009
Li2 -0.00082 0.00067 -0.00016
Li3 0.00060 0.00392 -0.00155
Li4 0.00057 -0.00034 0.00070
Li5 0.00207 -0.00103 0.00073
Li6 -0.00067 0.00078 -0.00024
Li7 0.00001 0.00051 -0.00006
Li8 -0.00876 0.00542 -0.00474
O1 -0.00019 -0.00025 -0.00046
O2 -0.04708 -0.02374 0.01553
O3 0.00110 -0.00075 0.00170
F1 0.00267 -0.00017 0.00174
F2 0.00067 0.00063 0.00014
F3 -0.01295 0.00070 0.00003
F4 0.00264 -0.00466 0.00019
F5 -0.00075 -0.00009 0.00075
F6 -0.00109 -0.00080 -0.00040
F7 0.00004 0.00039 0.00070
F8 0.01083 0.00148 0.00250
F9 -0.00405 0.00036 -0.00364
F10 0.00191 0.00022 -0.00240
F11 0.00130 -0.00018 0.00012
F12 -0.00137 -0.00035 0.00069
F13 0.00101 0.00020 0.00044
F14 -0.00082 -0.00100 -0.00013
F15 -0.00757 0.00165 0.00036
F16 -0.00159 0.00042 0.00144
F17 0.00200 -0.00078 0.00230
F18 0.12083 0.06324 -0.00812
F19 0.00097 0.00041 0.00018
F20 -0.00030 0.00032 0.00061
F21 -0.00023 -0.00086 0.00002
F22 -0.00062 -0.00023 0.00016
F23 0.00246 -0.00017 -0.00068
F24 -0.00133 -0.00050 -0.00004
F25 -0.00916 0.00368 -0.00356
F26 0.00037 0.00010 -0.00075
F27 0.00003 -0.00074 0.00104
F28 -0.00148 0.02597 0.00034
F29 0.00076 0.00009 0.00048
F30 -0.00038 -0.00032 -0.00031
F31 -0.00153 -0.01658 -0.01297
F32 -0.00287 0.00268 0.00038
F33 -0.00010 -0.00123 0.00022
F34 -0.00020 -0.00052 0.00151
F35 0.00020 -0.00027 0.00032
F36 0.00036 0.00145 -0.00023
Na1 -0.00035 -0.00072 -0.00058
Na2 0.00033 -0.00035 0.00028
Na3 -0.00389 -0.00211 -0.00008
Na4 0.00115 0.00032 0.00101
Na5 -0.00036 0.00044 -0.00056
Na6 0.00078 -0.00118 0.00182
Na7 -0.00070 -0.00034 -0.00216
Si1 -0.00005 0.00317 -0.00207
Si2 0.00016 0.00074 -0.00353
Si3 0.02524 -0.01354 0.00740
Si4 -0.00016 -0.00128 0.00037
Si5 -0.00040 0.00100 -0.00226
Si6 -0.06773 -0.04710 0.00910
K1 -0.00006 0.00022 0.00012
K2 -0.00044 0.00100 -0.00138
K3 0.00104 -0.00147 -0.00256

F18 moved by -0.00222 0.01484 -0.00003
Li1 0.00043 -0.00259 -0.00325
Li2 0.00023 -0.00475 0.00055
Li3 -0.00223 0.00009 0.00096
Li4 0.00449 -0.00095 -0.00122
Li5 0.00360 -0.00500 0.00157
Li6 -0.00119 -0.00216 0.00005
Li7 0.00004 -0.00179 -0.00076
Li8 0.00127 0.00712 0.00138
O1 -0.00129 -0.00081 0.00118
O2 0.01621 -0.00629 -0.00130
O3 -0.00109 -0.00089 -0.00146
F1 0.00266 0.00121 -0.00041
F2 0.00030 0.00087 0.00095
F3 0.00382 -0.00236 0.00050
F4 0.00393 0.00243 -0.00200
F5 -0.00016 0.00087 0.00108
F6 -0.00079 0.00001 -0.00095
F7 0.00058 0.00145 0.00259
F8 0.00567 0.01449 -0.02725
F9 0.00029 -0.00338 -0.00077
F10 0.00033 0.00057 0.00050
F11 0.00181 0.00017 -0.00234
F12 -0.00112 -0.00043 0.00055
F13 0.00074 0.00021 0.00248
F14 -0.00013 -0.00109 0.00103
F15 0.00171 -0.00317 -0.00028
F16 -0.00118 0.00047 0.00007
F17 -0.00110 0.00140 -0.00845
F18 -0.04554 -0.27474 0.05158
F19 0.00059 0.00403 -0.00005
F20 -0.00087 0.00408 0.00112
F21 0.00142 0.00228 0.00137
F22 -0.00190 0.00253 0.00018
F23 -0.00572 0.01806 0.00137
F24 -0.00051 0.00224 -0.00037
F25 -0.00738 -0.00312 -0.00107
F26 -0.00018 0.00045 0.00089
F27 0.00080 0.00128 0.00309
F28 -0.02175 0.05389 0.00097
F29 0.00047 0.00110 -0.00199
F30 -0.00019 0.00079 -0.00121
F31 0.01587 0.02143 0.01773
F32 -0.00058 -0.00301 0.00078
F33 0.00007 -0.00097 0.00018
F34 0.00049 0.00163 -0.00128
F35 -0.00064 0.00095 -0.00211
F36 -0.00024 0.00115 0.00108
Na1 -0.00003 -0.00222 0.00043
Na2 -0.00018 -0.00059 -0.00098
Na3 -0.00208 0.00374 -0.00065
Na4 -0.00156 -0.00255 -0.00068
Na5 -0.00025 -0.00069 -0.00064
Na6 0.00062 0.00253 -0.00046
Na7 -0.00057 0.00254 0.00037
Si1 0.00192 -0.00138 0.00817
Si2 0.00028 -0.00136 0.00053
Si3 -0.00274 0.01711 -0.00537
Si4 0.00212 -0.00179 -0.00507
Si5 -0.00173 -0.00080 -0.00602
Si6 0.03347 0.15420 -0.02842
K1 0.00043 0.00094 0.00155
K2 -0.00128 -0.00067 -0.00002
K3 -0.00053 0.00133 -0.00008

F18 moved by 0.00222 -0.01484 0.00003
Li1 -0.00054 0.00498 0.00490
Li2 -0.00112 0.00591 -0.00082
Li3 0.00062 0.00201 -0.00158
Li4 -0.00289 0.00245 0.00310
Li5 -0.00190 0.00551 -0.00100
Li6 -0.00075 0.00240 -0.00033
Li7 -0.00003 0.00205 0.00030
Li8 0.00133 -0.00768 -0.00108
O1 0.00025 -0.00006 -0.00180
O2 -0.02110 0.00533 0.00458
O3 0.00203 -0.00064 0.00396
F1 0.00213 -0.00117 0.00305
F2 0.00059 0.00034 -0.00054
F3 -0.00596 0.00426 -0.00085
F4 -0.00419 -0.00645 0.00138
F5 -0.00076 -0.00061 0.00055
F6 -0.00065 -0.00108 0.00019
F7 -0.00006 0.00016 -0.00006
F8 -0.00232 -0.01301 0.03402
F9 -0.00111 0.00320 -0.00215
F10 0.00205 0.00013 -0.00437
F11 0.00053 -0.00044 0.00213
F12 -0.00112 -0.00023 0.00089
F13 0.00073 0.00012 -0.00160
F14 -0.00072 -0.00081 -0.00044
F15 -0.00145 0.00318 -0.00064
F16 -0.00138 0.00049 0.00219
F17 0.00094 -0.00251 0.01081
F18 0.04154 0.26467 -0.04983
F19 0.00102 -0.00347 0.00083
F20 0.00004 -0.00486 -0.00083
F21 -0.00081 -0.00198 -0.00063
F22 0.00062 -0.00263 0.00011
F23 0.00504 -0.02026 -0.00242
F24 -0.00012 -0.00146 0.00044
F25 0.00663 0.00381 -0.00069
F26 0.00045 -0.00035 -0.00238
F27 -0.00064 -0.00161 -0.00011
F28 0.02352 -0.05495 -0.00227
F29 0.00047 -0.00079 0.00262
F30 -0.00043 -0.00072 0.00029
F31 -0.01716 -0.02103 -0.02202
F32 -0.00021 0.00365 -0.00073
F33 0.00007 -0.00149 0.00018
F34 -0.00010 -0.00061 0.00184
F35 0.00015 -0.00157 0.00319
F36 0.00026 0.00166 -0.00102
Na1 -0.00010 0.00060 -0.00143
Na2 0.00023 -0.00019 0.00101
Na3 0.00015 -0.00512 0.00238
Na4 0.00173 0.00044 0.00110
Na5 -0.00041 0.00144 -0.00030
Na6 0.00064 -0.00411 0.00044
Na7 0.00041 -0.00219 -0.00093
Si1 0.00072 0.00652 -0.01028
Si2 -0.00096 0.00077 -0.00576
Si3 0.00505 -0.02041 0.00970
Si4 0.00005 -0.00095 0.00490
Si5 -0.00041 0.00169 -0.00029
Si6 -0.02840 -0.14131 0.02308
K1 -0.00166 0.00015 -0.00223
K2 -0.00112 0.00215 -0.00224
K3 0.00049 -0.00324 -0.00059

F18 moved by -0.00004 -0.00700 0.01327
Li1 0.00078 0.00123 0.00275
Li2 -0.00076 0.00331 0.00003
Li3 0.00056 0.00290 -0.00103
Li4 -0.00075 0.00100 0.00264
Li5 -0.00039 0.00292 0.00031
Li6 -0.00090 0.00140 -0.00008
Li7 -0.00001 0.00103 -0.00019
Li8 0.00210 -0.00488 0.00567
O1 -0.00058 0.00036 0.00004
O2 -0.03033 -0.00534 -0.00227
O3 0.00280 -0.00131 0.00514
F1 0.00182 -0.00203 0.00302
F2 0.00047 0.00108 0.00049
F3 -0.00547 0.00282 -0.00260
F4 -0.00237 -0.00600 -0.00252
F5 -0.00055 -0.00014 0.00102
F6 -0.00060 -0.00117 0.00036
F7 0.00026 0.00127 0.00143
F8 -0.00306 -0.03611 0.04786
F9 -0.00155 0.00180 -0.00428
F10 0.00074 0.00198 -0.00134
F11 0.00020 -0.00110 0.00328
F12 -0.00112 -0.00048 0.00150
F13 0.00067 0.00069 0.00055
F14 -0.00010 -0.00055 0.00077
F15 -0.00156 0.00225 -0.00124
F16 -0.00135 0.00016 0.00241
F17 0.00222 -0.00945 0.01935
F18 0.03544 0.17642 -0.11742
F19 0.00100 -0.00188 0.00040
F20 -0.00035 -0.00249 -0.00067
F21 -0.00004 -0.00046 -0.00019
F22 -0.00001 -0.00148 -0.00028
F23 0.00229 -0.00887 -0.00403
F24 -0.00041 -0.00093 -0.00017
F25 0.00692 0.00241 -0.00295
F26 0.00014 0.00028 -0.00110
F27 0.00000 -0.00018 0.00144
F28 0.01086 -0.02340 -0.00992
F29 0.00044 -0.00156 0.00358
F30 -0.00039 -0.00049 0.00055
F31 0.00277 0.01205 -0.00455
F32 -0.00093 0.00287 -0.00136
F33 0.00015 -0.00121 0.00081
F34 -0.00016 -0.00123 0.00226
F35 0.00059 -0.00238 0.00255
F36 -0.00012 0.00245 0.00078
Na1 -0.00003 0.00061 -0.00180
Na2 0.00001 -0.00063 0.00000
Na3 0.00200 0.00007 0.00771
Na4 0.00007 -0.00080 0.00161
Na5 -0.00033 0.00100 -0.00102
Na6 -0.00144 -0.00277 -0.00182
Na7 0.00213 -0.00157 -0.00288
Si1 -0.00005 0.01165 -0.01323
Si2 -0.00131 0.00177 -0.00714
Si3 0.00682 -0.01782 0.01465
Si4 0.00188 -0.00427 -0.00101
Si5 -0.00111 -0.00009 -0.00418
Si6 -0.02667 -0.09496 0.06377
K1 -0.00255 0.00101 -0.00314
K2 -0.00112 0.00194 -0.00167
K3 0.00232 -0.00269 -0.00273

F18 moved by 0.00004 0.00700 -0.01327
Li1 -0.00090 0.00120 -0.00104
Li2 -0.00011 -0.00218 -0.00029
Li3 -0.00217 -0.00083 0.00040
Li4 0.00240 0.00049 -0.00078
Li5 0.00205 -0.00236 0.00023
Li6 -0.00103 -0.00116 -0.00021
Li7 0.00001 -0.00078 -0.00030
Li8 0.00046 0.00446 -0.00549
O1 -0.00046 -0.00124 -0.00066
O2 0.02590 0.00460 0.00567
O3 -0.00180 -0.00021 -0.00260
F1 0.00296 0.00202 -0.00039
F2 0.00042 0.00014 -0.00007
F3 0.00328 -0.00095 0.00222
F4 0.00207 0.00199 0.00198
F5 -0.00037 0.00039 0.00060
F6 -0.00083 0.00011 -0.00111
F7 0.00026 0.00032 0.00109
F8 0.00646 0.03922 -0.04262
F9 0.00073 -0.00196 0.00139
F10 0.00164 -0.00129 -0.00250
F11 0.00212 0.00082 -0.00345
F12 -0.00112 -0.00017 -0.00006
F13 0.00079 -0.00035 0.00032
F14 -0.00075 -0.00136 -0.00018
F15 0.00184 -0.00223 0.00031
F16 -0.00120 0.00079 -0.00015
F17 -0.00229 0.00798 -0.01632
F18 -0.03701 -0.17904 0.11710
F19 0.00061 0.00245 0.00042
F20 -0.00047 0.00168 0.00094
F21 0.00067 0.00077 0.00094
F22 -0.00129 0.00138 0.00056
F23 -0.00310 0.00723 0.00296
F24 -0.00020 0.00172 0.00026
F25 -0.00765 -0.00177 0.00114
F26 0.00013 -0.00018 -0.00036
F27 0.00014 -0.00017 0.00150
F28 -0.00807 0.02011 0.00877
F29 0.00051 0.00185 -0.00297
F30 -0.00023 0.00058 -0.00145
F31 -0.00463 -0.01227 -0.00053
F32 0.00012 -0.00227 0.00138
F33 -0.00001 -0.00127 -0.00046
F34 0.00056 0.00225 -0.00170
F35 -0.00105 0.00172 -0.00151
F36 0.00014 0.00038 -0.00071
Na1 -0.00010 -0.00226 0.00077
Na2 0.00004 -0.00015 0.00002
Na3 -0.00368 -0.00113 -0.00561
Na4 0.00012 -0.00130 -0.00119
Na5 -0.00032 -0.00022 0.00010
Na6 0.00268 0.00113 0.00179
Na7 -0.00231 0.00196 0.00233
Si1 0.00264 -0.00635 0.01107
Si2 0.00060 -0.00241 0.00187
Si3 -0.00451 0.01459 -0.01031
Si4 0.00030 0.00150 0.00080
Si5 -0.00101 0.00102 -0.00209
Si6 0.02822 0.10071 -0.06582
K1 0.00135 0.00009 0.00247
K2 -0.00127 -0.00044 -0.00056
K3 -0.00232 0.00073 0.00201

F19 moved by 0.01500 0.00001 0.00005
Li1 0.00073 0.00132 0.00003
Li2 0.01202 0.00494 0.00704
Li3 -0.00413 -0.00031 -0.00053
Li4 0.00019 -0.00292 0.00061
Li5 0.01964 0.01189 -0.01238
Li6 -0.00826 0.00095 0.00030
Li7 0.03535 -0.01586 0.02091
Li8 0.00123 0.00021 -0.00033
O1 0.00015 0.00050 -0.00115
O2 -0.00044 -0.00152 0.00163
O3 0.00183 -0.00094 0.00092
F1 0.00209 -0.00023 0.00108
F2 -0.00243 -0.00079 0.00127
F3 -0.00084 0.00099 -0.00027
F4 0.00408 -0.00828 0.00235
F5 -0.00004 0.00009 0.00051
F6 0.00951 0.00327 0.00919
F7 0.00066 0.00065 0.00124
F8 0.00121 -0.00029 0.00343
F9 -0.00006 0.00041 -0.00136
F10 0.00040 0.00049 -0.00210
F11 0.00053 -0.00059 -0.00083
F12 0.00015 -0.00084 0.00163
F13 0.00032 0.00011 0.00044
F14 -0.00008 -0.00099 0.00049
F15 0.00063 0.00081 -0.00076
F16 -0.00083 0.00130 0.00302
F17 -0.00020 -0.00060 0.00114
F18 0.00103 0.00217 -0.00063
F19 -0.09946 -0.00273 -0.00042
F20 -0.00549 0.00011 -0.00105
F21 0.00548 -0.00412 0.00098
F22 0.00666 0.00414 0.00407
F23 -0.00382 -0.00013 -0.00025
F24 0.00939 0.00497 -0.00386
F25 -0.00015 0.00055 -0.00077
F26 0.00042 0.00457 -0.00512
F27 0.00044 -0.00021 0.00191
F28 -0.00081 -0.00168 -0.00011
F29 0.00039 0.00003 0.00024
F30 0.00403 -0.00085 -0.00179
F31 -0.00093 -0.00055 -0.00163
F32 0.00021 0.00074 0.00005
F33 0.00036 -0.00098 0.00030
F34 0.00184 0.00150 0.00028
F35 -0.00047 -0.00022 0.00075
F36 -0.00046 0.00172 -0.00071
Na1 0.01878 -0.00302 -0.02152
Na2 -0.00183 -0.00023 -0.00028
Na3 -0.00028 0.00092 0.00128
Na4 -0.00158 -0.00135 0.00064
Na5 -0.00004 0.00051 -0.00016
Na6 0.00019 -0.00079 -0.00009
Na7 -0.00037 0.00005 -0.00012
Si1 0.00165 0.00306 -0.00048
Si2 -0.00984 -0.00092 -0.00559
Si3 -0.00077 -0.00262 0.00193
Si4 0.00536 -0.00268 0.00334
Si5 -0.00280 0.00022 -0.00323
Si6 0.00077 0.00478 -0.00246
K1 0.00018 -0.00028 -0.00071
K2 -0.00202 0.00054 -0.00165
K3 0.00048 -0.00096 -0.00072

F19 moved by -0.01500 -0.00001 -0.00005
Li1 -0.00080 0.00105 0.00166
Li2 -0.01288 -0.00362 -0.00700
Li3 0.00252 0.00238 -0.00006
Li4 0.00151 0.00441 0.00124
Li5 -0.01809 -0.01198 0.01356
Li6 0.00634 -0.00073 -0.00059
Li7 -0.03711 0.01762 -0.02328
Li8 0.00077 0.00050 -0.00013
O1 -0.00120 -0.00138 0.00053
O2 -0.00404 0.00083 0.00157
O3 -0.00091 -0.00059 0.00155
F1 0.00271 0.00026 0.00154
F2 0.00333 0.00196 -0.00082
F3 -0.00134 0.00084 -0.00007
F4 -0.00434 0.00416 -0.00289
F5 -0.00087 0.00016 0.00111
F6 -0.01104 -0.00441 -0.01014
F7 -0.00014 0.00096 0.00129
F8 0.00203 0.00177 0.00382
F9 -0.00075 -0.00059 -0.00151
F10 0.00198 0.00019 -0.00177
F11 0.00179 0.00032 0.00063
F12 -0.00239 0.00019 -0.00020
F13 0.00113 0.00022 0.00043
F14 -0.00077 -0.00091 0.00009
F15 -0.00032 -0.00081 -0.00018
F16 -0.00173 -0.00035 -0.00077
F17 0.00004 -0.00060 0.00123
F18 0.00135 0.00265 -0.00082
F19 0.10243 0.00253 0.00364
F20 0.00467 -0.00087 0.00116
F21 -0.00488 0.00449 -0.00025
F22 -0.00787 -0.00413 -0.00368
F23 0.00295 -0.00158 -0.00077
F24 -0.01017 -0.00430 0.00405
F25 -0.00066 0.00007 -0.00100
F26 -0.00018 -0.00442 0.00361
F27 -0.00030 -0.00013 0.00106
F28 0.00358 -0.00150 -0.00129
F29 0.00055 0.00028 0.00037
F30 -0.00463 0.00092 0.00084
F31 -0.00079 0.00058 -0.00315
F32 -0.00101 -0.00015 -0.00001
F33 -0.00022 -0.00149 0.00006
F34 -0.00145 -0.00048 0.00025
F35 -0.00003 -0.00041 0.00028
F36 0.00047 0.00110 0.00079
Na1 -0.01832 0.00125 0.01925
Na2 0.00188 -0.00056 0.00032
Na3 -0.00142 -0.00193 0.00072
Na4 0.00175 -0.00078 -0.00024
Na5 -0.00062 0.00024 -0.00076
Na6 0.00107 -0.00080 0.00005
Na7 0.00021 0.00032 -0.00040
Si1 0.00100 0.00212 -0.00157
Si2 0.00917 0.00032 0.00041
Si3 0.00299 -0.00048 0.00230
Si4 -0.00313 -0.00004 -0.00353
Si5 0.00068 0.00067 -0.00306
Si6 -0.00228 -0.00664 0.00103
K1 -0.00142 0.00135 0.00004
K2 -0.00038 0.00095 -0.00061
K3 -0.00051 -0.00096 0.00001

F19 moved by -0.00222 0.01484 -0.00003
Li1 0.00032 0.00172 0.00352
Li2 0.00197 0.01628 0.00867
Li3 -0.00051 0.00054 -0.00079
Li4 -0.00284 -0.00213 0.00049
Li5 0.01034 0.02423 -0.01536
Li6 0.00016 0.00359 -0.00043
Li7 -0.02328 0.02186 -0.01776
Li8 0.00078 -0.00210 -0.00228
O1 0.00070 0.00115 -0.00210
O2 -0.00392 0.00268 0.00116
O3 0.00019 -0.00100 0.00225
F1 0.00251 0.00033 0.00242
F2 0.00091 0.00267 -0.00497
F3 -0.00141 0.00221 -0.00014
F4 -0.00522 0.00211 -0.00272
F5 -0.00040 0.00005 0.00055
F6 0.00375 -0.00231 0.00316
F7 0.00040 0.00064 0.00056
F8 0.00058 0.00345 0.00384
F9 -0.00032 0.00079 -0.00184
F10 0.00118 0.00211 -0.00272
F11 0.00049 0.00008 0.00199
F12 -0.00114 -0.00172 0.00110
F13 0.00072 0.00083 -0.00150
F14 -0.00043 -0.00024 -0.00013
F15 0.00089 0.00178 -0.00098
F16 -0.00126 0.00053 0.00208
F17 -0.00022 -0.00041 0.00197
F18 0.00109 0.00617 -0.00119
F19 0.01395 -0.07293 0.02233
F20 0.00071 -0.00518 -0.00343
F21 -0.00470 0.00140 -0.00046
F22 0.00229 -0.00187 0.00176
F23 0.00161 0.01124 0.00641
F24 0.00215 -0.00253 -0.00067
F25 0.00008 0.00178 -0.00085
F26 0.00313 0.00341 -0.00559
F27 -0.00015 -0.00037 0.00059
F28 -0.00075 0.00324 -0.00413
F29 0.00025 0.00044 0.00112
F30 -0.00042 -0.00167 -0.00044
F31 -0.00185 0.00100 -0.00429
F32 0.00008 0.00265 0.00070
F33 0.00021 -0.00057 0.00025
F34 0.00034 0.00039 0.00096
F35 -0.00049 0.00000 0.00196
F36 0.00089 0.00057 -0.00167
Na1 -0.00542 0.00437 0.00578
Na2 0.00019 -0.00026 0.00131
Na3 0.00046 -0.00432 0.00097
Na4 0.00026 -0.00070 0.00143
Na5 -0.00028 0.00036 -0.00035
Na6 0.00060 -0.00089 0.00042
Na7 0.00011 -0.00137 -0.00070
Si1 0.00258 0.00140 -0.00494
Si2 -0.00170 0.00164 -0.00501
Si3 0.00089 -0.00718 0.00284
Si4 -0.00101 -0.00574 0.00769
Si5 -0.00168 -0.00059 -0.00121
Si6 0.00448 -0.01170 0.00247
K1 -0.00161 -0.00178 -0.00239
K2 -0.00130 0.00064 -0.00224
K3 0.00001 -0.00071 0.00041

F19 moved by 0.00222 -0.01484 0.00003
Li1 -0.00040 0.00064 -0.00184
Li2 -0.00256 -0.01503 -0.00841
Li3 -0.00111 0.00148 0.00019
Li4 0.00447 0.00366 0.00137
Li5 -0.00950 -0.02439 0.01700
Li6 -0.00209 -0.00334 0.00014
Li7 0.02206 -0.02135 0.01628
Li8 0.00121 0.00280 0.00179
O1 -0.00174 -0.00202 0.00147
O2 -0.00054 -0.00334 0.00204
O3 0.00076 -0.00052 0.00025
F1 0.00228 -0.00031 0.00020
F2 -0.00003 -0.00148 0.00535
F3 -0.00077 -0.00038 -0.00020
F4 0.00502 -0.00612 0.00216
F5 -0.00052 0.00021 0.00106
F6 -0.00511 0.00129 -0.00387
F7 0.00012 0.00097 0.00196
F8 0.00270 -0.00199 0.00341
F9 -0.00048 -0.00096 -0.00102
F10 0.00121 -0.00144 -0.00116
F11 0.00184 -0.00034 -0.00220
F12 -0.00110 0.00105 0.00035
F13 0.00074 -0.00049 0.00237
F14 -0.00042 -0.00166 0.00071
F15 -0.00059 -0.00177 0.00005
F16 -0.00129 0.00043 0.00019
F17 0.00006 -0.00079 0.00041
F18 0.00131 -0.00136 -0.00026
F19 -0.01065 0.07337 -0.02228
F20 -0.00155 0.00446 0.00354
F21 0.00527 -0.00111 0.00120
F22 -0.00362 0.00172 -0.00148
F23 -0.00240 -0.01261 -0.00722
F24 -0.00272 0.00339 0.00073
F25 -0.00088 -0.00116 -0.00091
F26 -0.00281 -0.00329 0.00408
F27 0.00029 0.00004 0.00236
F28 0.00356 -0.00654 0.00283
F29 0.00070 -0.00012 -0.00051
F30 -0.00020 0.00176 -0.00047
F31 0.00016 -0.00096 -0.00047
F32 -0.00087 -0.00208 -0.00068
F33 -0.00007 -0.00190 0.00010
F34 0.00006 0.00066 -0.00043
F35 0.00001 -0.00063 -0.00093
F36 -0.00087 0.00224 0.00175
Na1 0.00520 -0.00589 -0.00670
Na2 -0.00014 -0.00051 -0.00128
Na3 -0.00213 0.00330 0.00104
Na4 -0.00010 -0.00144 -0.00102
Na5 -0.00039 0.00040 -0.00056
Na6 0.00066 -0.00069 -0.00047
Na7 -0.00028 0.00174 0.00018
Si1 0.00005 0.00377 0.00288
Si2 0.00098 -0.00228 -0.00025
Si3 0.00132 0.00409 0.00138
Si4 0.00319 0.00302 -0.00786
Si5 -0.00045 0.00148 -0.00506
Si6 -0.00615 0.00983 -0.00393
K1 0.00040 0.00287 0.00176
K2 -0.00110 0.00086 0.00000
K3 -0.00003 -0.00120 -0.00113

F19 moved by -0.00004 -0.00700 0.01327
Li1 -0.00224 0.00386 -0.00320
Li2 0.00231 0.00005 0.01969
Li3 -0.00091 0.00147 0.00207
Li4 0.00205 0.00183 0.00387
Li5 -0.01692 -0.02720 0.03567
Li6 -0.00097 -0.00187 0.00280
Li7 0.02480 -0.01895 0.02922
Li8 0.00103 0.00048 -0.00030
O1 -0.00204 -0.00278 0.00220
O2 -0.00109 -0.00240 0.00118
O3 0.00030 0.00060 0.00260
F1 0.00262 0.00137 0.00253
F2 -0.00035 -0.00632 0.00777
F3 -0.00101 0.00035 -0.00022
F4 0.00363 -0.00559 -0.00066
F5 -0.00127 0.00003 0.00232
F6 0.00686 0.00371 0.00342
F7 0.00020 0.00004 0.00250
F8 0.00184 -0.00049 0.00156
F9 -0.00050 -0.00102 -0.00102
F10 0.00131 -0.00225 -0.00174
F11 0.00019 0.00205 0.00229
F12 -0.00053 -0.00034 0.00178
F13 0.00114 -0.00217 0.00476
F14 -0.00032 -0.00148 0.00116
F15 -0.00015 -0.00098 -0.00084
F16 -0.00136 0.00146 0.00250
F17 -0.00023 -0.00042 0.00229
F18 0.00145 0.00027 -0.00072
F19 0.00239 0.05508 -0.13743
F20 -0.00162 -0.00218 0.02407
F21 0.00337 -0.00097 -0.00243
F22 0.00088 0.00242 -0.00218
F23 -0.00059 -0.00128 -0.00474
F24 -0.00569 0.00006 -0.00161
F25 -0.00049 -0.00022 -0.00068
F26 -0.00357 -0.00570 0.00252
F27 0.00140 -0.00035 0.00397
F28 0.00438 -0.00729 0.00045
F29 0.00042 0.00113 0.00064
F30 -0.00050 0.00085 -0.00155
F31 0.00031 -0.00113 -0.00087
F32 -0.00059 -0.00112 -0.00091
F33 -0.00013 -0.00116 0.00107
F34 0.00099 0.00245 -0.00075
F35 -0.00044 0.00087 0.00159
F36 -0.00112 0.00072 0.00249
Na1 -0.01563 -0.00089 0.02427
Na2 0.00007 0.00055 -0.00058
Na3 -0.00121 0.00126 0.00224
Na4 0.00052 -0.00038 -0.00112
Na5 0.00011 -0.00022 -0.00344
Na6 0.00072 -0.00040 -0.00155
Na7 -0.00010 0.00080 0.00023
Si1 0.00238 -0.00139 -0.00549
Si2 -0.00377 -0.00370 -0.00490
Si3 0.00105 0.00171 0.00248
Si4 0.00479 0.00904 -0.00948
Si5 -0.00038 0.00199 -0.00846
Si6 -0.00586 0.00737 0.00075
K1 -0.00051 -0.00041 0.00055
K2 -0.00127 -0.00017 -0.00169
K3 -0.00019 -0.00064 -0.00298

F19 moved by 0.00004 0.00700 -0.01327
Li1 0.00211 -0.00145 0.00487
Li2 -0.00286 0.00160 -0.01935
Li3 -0.00070 0.00055 -0.00268
Li4 -0.00037 -0.00029 -0.00204
Li5 0.01654 0.02518 -0.03273
Li6 -0.00096 0.00210 -0.00309
Li7 -0.02703 0.02027 -0.03093
Li8 0.00096 0.00024 -0.00016
O1 0.00101 0.00192 -0.00282
O2 -0.00339 0.00173 0.00201
O3 0.00065 -0.00213 -0.00010
F1 0.00217 -0.00134 0.00009
F2 0.00121 0.00767 -0.00752
F3 -0.00117 0.00148 -0.00012
F4 -0.00389 0.00161 0.00004
F5 0.00035 0.00024 -0.00071
F6 -0.00831 -0.00482 -0.00414
F7 0.00032 0.00157 0.00003
F8 0.00142 0.00198 0.00568
F9 -0.00032 0.00084 -0.00186
F10 0.00108 0.00295 -0.00210
F11 0.00214 -0.00234 -0.00250
F12 -0.00171 -0.00033 -0.00032
F13 0.00033 0.00251 -0.00388
F14 -0.00052 -0.00042 -0.00056
F15 0.00045 0.00099 -0.00011
F16 -0.00120 -0.00050 -0.00024
F17 0.00008 -0.00078 0.00007
F18 0.00094 0.00452 -0.00074
F19 0.00215 -0.05321 0.13722
F20 0.00072 0.00138 -0.02311
F21 -0.00274 0.00125 0.00323
F22 -0.00223 -0.00254 0.00243
F23 -0.00026 -0.00045 0.00373
F24 0.00508 0.00077 0.00164
F25 -0.00032 0.00083 -0.00109
F26 0.00393 0.00588 -0.00400
F27 -0.00123 0.00002 -0.00101
F28 -0.00156 0.00400 -0.00182
F29 0.00053 -0.00082 -0.00002
F30 -0.00012 -0.00076 0.00065
F31 -0.00201 0.00116 -0.00392
F32 -0.00021 0.00170 0.00094
F33 0.00027 -0.00130 -0.00071
F34 -0.00060 -0.00141 0.00130
F35 -0.00004 -0.00150 -0.00057
F36 0.00116 0.00209 -0.00242
Na1 0.01665 -0.00110 -0.02646
Na2 -0.00002 -0.00132 0.00060
Na3 -0.00048 -0.00225 -0.00025
Na4 -0.00035 -0.00176 0.00155
Na5 -0.00077 0.00096 0.00250
Na6 0.00054 -0.00118 0.00151
Na7 -0.00006 -0.00044 -0.00075
Si1 0.00025 0.00657 0.00344
Si2 0.00307 0.00308 -0.00037
Si3 0.00118 -0.00479 0.00176
Si4 -0.00270 -0.01186 0.00929
Si5 -0.00176 -0.00112 0.00217
Si6 0.00423 -0.00926 -0.00212
K1 -0.00072 0.00148 -0.00122
K2 -0.00113 0.00166 -0.00054
K3 0.00017 -0.00126 0.00228

F20 moved by 0.01500 0.00001 0.00005
Li1 0.02525 -0.01908 0.01183
Li2 0.01441 0.00796 -0.00842
Li3 -0.00265 -0.00011 -0.00098
Li4 0.00096 -0.00020 0.00154
Li5 0.01408 0.00433 0.00770
Li6 -0.00399 0.00141 -0.00076
Li7 0.00064 0.00052 -0.00121
Li8 0.00146 0.00019 -0.00024
O1 -0.00060 -0.00101 0.00129
O2 -0.00073 -0.00094 0.00143
O3 0.00064 -0.00056 0.00173
F1 0.00106 -0.00183 0.00015
F2 0.00006 0.00040 0.00031
F3 -0.00097 0.00107 -0.00008
F4 0.00161 -0.00427 -0.00219
F5 0.00713 0.00103 -0.00315
F6 -0.00057 -0.00055 0.00020
F7 0.00228 0.00025 0.00151
F8 0.00138 0.00035 0.00315
F9 0.00027 0.00106 -0.00101
F10 0.00081 0.00044 -0.00188
F11 0.00096 -0.00044 -0.00042
F12 -0.00094 -0.00038 0.00083
F13 -0.00156 0.00001 0.00063
F14 0.00026 -0.00071 -0.00032
F15 0.00035 0.00052 -0.00042
F16 -0.00108 0.00055 0.00125
F17 -0.00062 -0.00078 0.00140
F18 0.00108 0.00194 -0.00091
F19 -0.00428 0.00065 -0.00058
F20 -0.06469 0.01372 -0.00360
F21 0.00086 -0.00053 0.00103
F22 0.00275 0.00200 -0.00198
F23 -0.00210 -0.00024 -0.00057
F24 0.00615 0.00252 0.00581
F25 0.00002 0.00067 -0.00090
F26 -0.00010 -0.00003 -0.00088
F27 0.01332 -0.00153 0.01181
F28 -0.00223 -0.00428 -0.00202
F29 -0.00023 0.00005 0.00021
F30 0.00029 -0.00008 -0.00021
F31 -0.00011 -0.00192 -0.00343
F32 -0.00010 0.00054 0.00005
F33 0.00161 -0.00083 0.00069
F34 0.00046 0.00067 0.00047
F35 -0.00139 0.00150 0.00196
F36 -0.00019 0.00126 0.00017
Na1 0.00009 -0.00071 -0.00001
Na2 -0.00041 -0.00034 -0.00002
Na3 -0.00057 -0.00015 0.00092
Na4 -0.00635 -0.00227 0.00082
Na5 0.00702 -0.00255 -0.01049
Na6 0.00016 -0.00055 -0.00022
Na7 -0.00009 0.00002 -0.00036
Si1 0.00470 0.00293 -0.00171
Si2 -0.00136 -0.00046 -0.00339
Si3 -0.00051 -0.00288 0.00132
Si4 0.00265 -0.00081 -0.00056
Si5 -0.01182 -0.00087 -0.00748
Si6 -0.00060 0.00337 0.00176
K1 -0.00060 0.00053 -0.00012
K2 -0.00380 0.00068 -0.00135
K3 0.00039 -0.00120 -0.00019

F20 moved by -0.01500 -0.00001 -0.00005
Li1 -0.02465 0.02000 -0.00942
Li2 -0.01516 -0.00634 0.00769
Li3 0.00104 0.00216 0.00039
Li4 0.00071 0.00170 0.00032
Li5 -0.01245 -0.00399 -0.00749
Li6 0.00206 -0.00119 0.00049
Li7 -0.00066 -0.00027 0.00073
Li8 0.00054 0.00052 -0.00023
O1 -0.00047 0.00012 -0.00189
O2 -0.00375 0.00026 0.00176
O3 0.00028 -0.00098 0.00076
F1 0.00375 0.00186 0.00247
F2 0.00083 0.00081 0.00010
F3 -0.00120 0.00076 -0.00026
F4 -0.00192 0.00024 0.00157
F5 -0.00809 -0.00077 0.00484
F6 -0.00085 -0.00052 -0.00095
F7 -0.00175 0.00133 0.00104
F8 0.00187 0.00113 0.00411
F9 -0.00107 -0.00125 -0.00186
F10 0.00158 0.00024 -0.00199
F11 0.00138 0.00016 0.00021
F12 -0.00130 -0.00028 0.00062
F13 0.00299 0.00037 0.00016
F14 -0.00110 -0.00120 0.00093
F15 -0.00004 -0.00052 -0.00052
F16 -0.00147 0.00041 0.00101
F17 0.00047 -0.00041 0.00096
F18 0.00130 0.00288 -0.00054
F19 0.00588 -0.00009 0.00155
F20 0.06286 -0.01343 0.00355
F21 -0.00022 0.00084 -0.00028
F22 -0.00406 -0.00206 0.00224
F23 0.00124 -0.00141 -0.00041
F24 -0.00684 -0.00177 -0.00587
F25 -0.00083 -0.00006 -0.00087
F26 0.00035 0.00012 -0.00059
F27 -0.01290 0.00114 -0.00862
F28 0.00494 0.00119 0.00071
F29 0.00117 0.00025 0.00040
F30 -0.00091 0.00017 -0.00071
F31 -0.00162 0.00195 -0.00137
F32 -0.00070 0.00004 -0.00002
F33 -0.00148 -0.00161 -0.00030
F34 -0.00007 0.00037 0.00007
F35 0.00089 -0.00214 -0.00093
F36 0.00019 0.00156 -0.00010
Na1 -0.00020 -0.00092 -0.00101
Na2 0.00045 -0.00044 0.00005
Na3 -0.00112 -0.00085 0.00108
Na4 0.00654 0.00018 -0.00040
Na5 -0.00757 0.00335 0.00969
Na6 0.00110 -0.00102 0.00017
Na7 -0.00007 0.00035 -0.00016
Si1 -0.00207 0.00228 -0.00033
Si2 0.00068 -0.00017 -0.00182
Si3 0.00272 -0.00021 0.00292
Si4 -0.00041 -0.00193 0.00040
Si5 0.00970 0.00178 0.00107
Si6 -0.00088 -0.00525 -0.00319
K1 -0.00064 0.00054 -0.00054
K2 0.00141 0.00079 -0.00090
K3 -0.00043 -0.00072 -0.00052

F20 moved by -0.00222 0.01484 -0.00003
Li1 -0.02164 0.03673 -0.01274
Li2 0.00411 0.01920 -0.01018
Li3 -0.00042 0.00132 -0.00128
Li4 -0.00049 -0.00048 0.00248
Li5 0.00272 0.01697 0.00888
Li6 -0.00074 0.00170 0.00059
Li7 0.00031 0.00048 0.00136
Li8 0.00071 -0.00359 0.00006
O1 -0.00152 -0.00113 -0.00139
O2 -0.00351 0.00134 0.00233
O3 0.00138 0.00072 0.00274
F1 0.00233 0.00314 0.00433
F2 0.00088 0.00157 -0.00136
F3 -0.00137 0.00244 -0.00036
F4 -0.00281 -0.00254 0.00174
F5 -0.00250 -0.00194 0.00180
F6 -0.00086 -0.00065 -0.00029
F7 0.00014 -0.00008 0.00064
F8 0.00077 0.00188 0.00662
F9 0.00026 0.00165 -0.00090
F10 0.00136 0.00003 -0.00333
F11 0.00088 0.00096 0.00105
F12 -0.00087 0.00039 0.00039
F13 -0.00112 0.00190 -0.00869
F14 -0.00066 -0.00145 0.00040
F15 0.00060 0.00097 -0.00004
F16 -0.00135 0.00095 0.00169
F17 -0.00040 0.00209 0.00087
F18 0.00050 0.00683 -0.00073
F19 0.00207 -0.00455 -0.00389
F20 0.02110 -0.09254 0.00329
F21 -0.00017 0.00030 -0.00094
F22 0.00193 -0.00062 -0.00118
F23 0.00058 0.00402 -0.00376
F24 0.00051 -0.00284 0.00066
F25 0.00032 0.00227 -0.00144
F26 -0.00007 0.00038 -0.00227
F27 -0.00287 -0.00282 -0.00081
F28 -0.00618 0.01600 0.01058
F29 0.00079 0.00001 0.00240
F30 -0.00023 -0.00021 -0.00022
F31 -0.00370 0.00235 -0.00209
F32 -0.00017 0.00165 0.00007
F33 -0.00005 -0.00225 0.00035
F34 0.00019 0.00007 0.00106
F35 0.00027 0.00380 0.00377
F36 -0.00058 0.00223 -0.00104
Na1 -0.00019 -0.00060 -0.00041
Na2 0.00014 -0.00058 0.00079
Na3 -0.00039 -0.00241 0.00174
Na4 -0.00008 0.00034 0.00037
Na5 -0.00471 0.00894 0.01055
Na6 0.00084 -0.00226 0.00071
Na7 -0.00006 0.00024 -0.00103
Si1 0.00092 -0.00396 -0.00748
Si2 -0.00108 -0.00096 -0.00389
Si3 0.00060 -0.00680 0.00197
Si4 0.00357 -0.00277 0.00718
Si5 0.00160 0.00393 -0.00226
Si6 0.00994 -0.00895 -0.00685
K1 -0.00051 0.00068 -0.00182
K2 -0.00089 0.00002 -0.00171
K3 -0.00021 -0.00345 0.00081

F20 moved by 0.00222 -0.01484 0.00003
Li1 0.02392 -0.03673 0.01597
Li2 -0.00433 -0.01740 0.00902
Li3 -0.00120 0.00070 0.00067
Li4 0.00213 0.00201 -0.00062
Li5 -0.00130 -0.01651 -0.00880
Li6 -0.00119 -0.00146 -0.00088
Li7 -0.00033 -0.00021 -0.00185
Li8 0.00127 0.00427 -0.00054
O1 0.00048 0.00026 0.00075
O2 -0.00095 -0.00200 0.00086
O3 -0.00044 -0.00224 -0.00024
F1 0.00245 -0.00308 -0.00166
F2 0.00001 -0.00037 0.00178
F3 -0.00082 -0.00060 0.00002
F4 0.00253 -0.00141 -0.00235
F5 0.00160 0.00219 -0.00020
F6 -0.00056 -0.00041 -0.00045
F7 0.00037 0.00170 0.00188
F8 0.00250 -0.00040 0.00060
F9 -0.00107 -0.00182 -0.00197
F10 0.00103 0.00064 -0.00054
F11 0.00146 -0.00123 -0.00125
F12 -0.00137 -0.00104 0.00106
F13 0.00258 -0.00155 0.00963
F14 -0.00019 -0.00046 0.00017
F15 -0.00030 -0.00096 -0.00091
F16 -0.00121 0.00000 0.00058
F17 0.00024 -0.00328 0.00151
F18 0.00190 -0.00203 -0.00072
F19 -0.00045 0.00506 0.00487
F20 -0.02477 0.09411 -0.00325
F21 0.00079 -0.00001 0.00169
F22 -0.00323 0.00050 0.00148
F23 -0.00140 -0.00562 0.00272
F24 -0.00107 0.00366 -0.00055
F25 -0.00111 -0.00165 -0.00033
F26 0.00033 -0.00029 0.00080
F27 0.00294 0.00252 0.00371
F28 0.00911 -0.01974 -0.01232
F29 0.00015 0.00029 -0.00177
F30 -0.00039 0.00030 -0.00068
F31 0.00202 -0.00231 -0.00270
F32 -0.00063 -0.00107 -0.00005
F33 0.00020 -0.00023 -0.00001
F34 0.00021 0.00097 -0.00052
F35 -0.00074 -0.00438 -0.00269
F36 0.00059 0.00060 0.00112
Na1 0.00007 -0.00104 -0.00061
Na2 -0.00009 -0.00020 -0.00076
Na3 -0.00129 0.00140 0.00028
Na4 0.00024 -0.00250 0.00004
Na5 0.00401 -0.00828 -0.01128
Na6 0.00041 0.00067 -0.00076
Na7 -0.00011 0.00014 0.00052
Si1 0.00170 0.00912 0.00535
Si2 0.00039 0.00033 -0.00136
Si3 0.00162 0.00369 0.00228
Si4 -0.00139 0.00002 -0.00737
Si5 -0.00372 -0.00304 -0.00396
Si6 -0.01166 0.00704 0.00547
K1 -0.00071 0.00040 0.00117
K2 -0.00150 0.00148 -0.00054
K3 0.00020 0.00154 -0.00154

F20 moved by -0.00004 -0.00700 0.01327
Li1 0.01740 -0.02493 0.02143
Li2 -0.00822 -0.01546 0.02355
Li3 -0.00109 -0.00021 -0.00066
Li4 0.00209 0.00273 -0.00060
Li5 0.00416 -0.00053 0.02189
Li6 -0.00138 -0.00003 -0.00096
Li7 -0.00212 0.00189 -0.00422
Li8 0.00121 0.00232 0.00121
O1 0.00092 -0.00080 0.00241
O2 -0.00232 0.00002 0.00088
O3 0.00079 -0.00053 0.00179
F1 0.00238 0.00115 0.00029
F2 -0.00059 -0.00227 0.00376
F3 -0.00087 0.00026 -0.00047
F4 -0.00025 0.00064 -0.00120
F5 -0.00220 0.00118 0.00130
F6 0.00065 0.00008 0.00139
F7 0.00042 -0.00021 0.00179
F8 0.00184 0.00123 0.00361
F9 -0.00082 -0.00115 -0.00271
F10 0.00100 0.00033 0.00105
F11 0.00086 0.00036 0.00064
F12 -0.00113 -0.00126 0.00182
F13 0.00486 -0.00745 0.01610
F14 -0.00026 -0.00085 0.00149
F15 0.00016 0.00016 -0.00064
F16 -0.00134 0.00066 0.00169
F17 0.00020 -0.00110 0.00099
F18 0.00110 0.00118 -0.00109
F19 -0.00043 -0.00070 0.02406
F20 -0.01046 0.04464 -0.12369
F21 0.00122 -0.00114 0.00201
F22 -0.00425 -0.00136 0.00012
F23 -0.00096 -0.00613 0.00073
F24 0.00307 0.00304 -0.00016
F25 -0.00077 -0.00052 -0.00122
F26 0.00042 -0.00156 0.00229
F27 0.00655 0.00011 0.00365
F28 0.00252 -0.00156 -0.00540
F29 0.00062 0.00232 0.00035
F30 -0.00050 0.00043 0.00093
F31 0.00010 -0.00159 -0.00533
F32 -0.00057 -0.00032 0.00034
F33 0.00007 0.00026 0.00107
F34 0.00041 0.00135 0.00074
F35 0.00013 -0.00021 -0.00130
F36 0.00118 -0.00066 0.00157
Na1 0.00109 -0.00077 -0.00338
Na2 -0.00013 0.00059 -0.00168
Na3 -0.00127 0.00102 -0.00007
Na4 0.00062 -0.00130 0.00305
Na5 -0.00826 0.00407 0.02861
Na6 0.00037 0.00035 0.00005
Na7 -0.00023 -0.00044 -0.00146
Si1 0.00078 0.00038 0.00010
Si2 -0.00124 -0.00093 -0.00605
Si3 0.00145 0.00025 0.00351
Si4 -0.00322 0.00471 -0.01433
Si5 -0.00266 -0.00035 -0.00792
Si6 -0.00186 -0.00232 0.00346
K1 -0.00054 -0.00074 -0.00134
K2 -0.00105 0.00042 0.00072
K3 0.00034 0.00132 -0.00068

F20 moved by 0.00004 0.00700 -0.01327
Li1 -0.01599 0.02571 -0.01925
Li2 0.00883 0.01857 -0.02569
Li3 -0.00052 0.00225 0.00004
Li4 -0.00045 -0.00123 0.00244
Li5 -0.00289 0.00046 -0.02209
Li6 -0.00055 0.00028 0.00066
Li7 0.00215 -0.00165 0.00375
Li8 0.00079 -0.00162 -0.00169
O1 -0.00192 -0.00005 -0.00304
O2 -0.00216 -0.00067 0.00231
O3 0.00015 -0.00101 0.00069
F1 0.00241 -0.00114 0.00231
F2 0.00147 0.00346 -0.00332
F3 -0.00131 0.00158 0.00013
F4 -0.00007 -0.00462 0.00062
F5 0.00129 -0.00090 0.00029
F6 -0.00209 -0.00116 -0.00215
F7 0.00010 0.00182 0.00072
F8 0.00142 0.00026 0.00366
F9 0.00001 0.00098 -0.00016
F10 0.00139 0.00037 -0.00488
F11 0.00148 -0.00064 -0.00086
F12 -0.00111 0.00060 -0.00037
F13 -0.00331 0.00757 -0.01483
F14 -0.00059 -0.00105 -0.00092
F15 0.00015 -0.00015 -0.00029
F16 -0.00121 0.00028 0.00056
F17 -0.00035 -0.00011 0.00137
F18 0.00128 0.00367 -0.00036
F19 0.00210 0.00127 -0.02396
F20 0.00744 -0.04585 0.12487
F21 -0.00061 0.00144 -0.00125
F22 0.00297 0.00125 0.00019
F23 0.00012 0.00455 -0.00170
F24 -0.00366 -0.00226 0.00028
F25 -0.00003 0.00114 -0.00055
F26 -0.00015 0.00166 -0.00376
F27 -0.00637 -0.00044 -0.00075
F28 0.00021 -0.00149 0.00409
F29 0.00032 -0.00200 0.00025
F30 -0.00011 -0.00035 -0.00184
F31 -0.00182 0.00163 0.00052
F32 -0.00022 0.00091 -0.00031
F33 0.00007 -0.00272 -0.00073
F34 -0.00002 -0.00032 -0.00020
F35 -0.00062 -0.00045 0.00231
F36 -0.00113 0.00346 -0.00150
Na1 -0.00123 -0.00085 0.00237
Na2 0.00018 -0.00137 0.00171
Na3 -0.00041 -0.00204 0.00206
Na4 -0.00046 -0.00085 -0.00262
Na5 0.00702 -0.00262 -0.02803
Na6 0.00088 -0.00193 -0.00009
Na7 0.00007 0.00080 0.00093
Si1 0.00185 0.00484 -0.00210
Si2 0.00058 0.00033 0.00083
Si3 0.00077 -0.00338 0.00072
Si4 0.00532 -0.00745 0.01404
Si5 0.00051 0.00121 0.00170
Si6 0.00036 0.00036 -0.00491
K1 -0.00069 0.00182 0.00068
K2 -0.00134 0.00108 -0.00297
K3 -0.00036 -0.00322 -0.00002

F21 moved by 0.01500 0.00001 0.00005
Li1 -0.00065 0.00114 0.00094
Li2 -0.00506 0.00118 -0.00178
Li3 -0.00036 0.00038 0.00000
Li4 -0.00671 0.00262 0.00201
Li5 0.00136 0.00213 -0.00091
Li6 0.01902 0.01149 -0.00604
Li7 0.03334 -0.01956 -0.01310
Li8 0.00001 -0.00061 -0.00156
O1 0.00143 -0.00067 0.00014
O2 -0.00119 -0.00094 0.00130
O3 0.00158 0.00009 0.00281
F1 0.00233 0.00000 0.00150
F2 0.00678 0.00166 -0.00539
F3 -0.00205 0.00032 -0.00072
F4 0.00063 -0.00135 -0.00044
F5 -0.00080 0.00013 0.00082
F6 -0.00390 -0.00232 -0.00183
F7 0.00022 0.00066 0.00164
F8 0.00203 0.00107 0.00374
F9 -0.00049 -0.00028 -0.00162
F10 0.00353 0.00110 -0.00327
F11 0.00164 -0.00039 -0.00032
F12 -0.00241 -0.00002 0.00157
F13 0.00141 0.00076 -0.00062
F14 -0.00113 -0.00148 0.00062
F15 -0.00035 -0.00061 -0.00040
F16 -0.00164 0.00036 0.00073
F17 0.00025 -0.00066 0.00156
F18 0.00174 0.00362 -0.00049
F19 0.00600 -0.00401 0.00161
F20 0.00012 -0.00080 0.00097
F21 -0.09265 -0.00330 0.00511
F22 0.00903 0.00243 -0.00642
F23 0.00690 0.00116 0.00343
F24 -0.00316 0.00051 0.00004
F25 0.00027 0.00025 -0.00139
F26 0.00515 -0.00066 0.00163
F27 0.00028 0.00001 0.00133
F28 0.00169 -0.00170 -0.00062
F29 0.00073 0.00040 0.00026
F30 0.00094 0.00911 0.00532
F31 -0.00048 0.00023 -0.00241
F32 0.00106 -0.00341 -0.00161
F33 0.00004 -0.00124 0.00013
F34 -0.00059 0.00125 0.00054
F35 0.00024 -0.00026 0.00088
F36 0.00197 0.00124 -0.00018
Na1 -0.00324 -0.00076 -0.00048
Na2 0.01391 -0.00304 0.01446
Na3 0.00871 0.00743 0.00279
Na4 0.00034 -0.00147 0.00043
Na5 -0.00019 0.00020 -0.00051
Na6 0.00036 -0.00081 -0.00027
Na7 -0.00093 0.00005 -0.00043
Si1 -0.00027 0.00222 -0.00157
Si2 0.00526 -0.00315 -0.00627
Si3 0.00138 0.00171 0.00469
Si4 -0.00907 -0.00328 0.00088
Si5 -0.00099 0.00097 -0.00363
Si6 -0.00287 -0.00247 -0.00061
K1 -0.00019 0.00079 -0.00019
K2 -0.00068 0.00122 0.00077
K3 0.00033 -0.00059 0.00035

F21 moved by -0.01500 -0.00001 -0.00005
Li1 0.00056 0.00125 0.00074
Li2 0.00420 -0.00005 0.00149
Li3 -0.00126 0.00165 -0.00061
Li4 0.00841 -0.00114 -0.00018
Li5 0.00034 -0.00160 0.00145
Li6 -0.02154 -0.01231 0.00632
Li7 -0.03156 0.01793 0.01147
Li8 0.00199 0.00130 0.00107
O1 -0.00245 -0.00019 -0.00078
O2 -0.00328 0.00028 0.00190
O3 -0.00064 -0.00161 -0.00032
F1 0.00246 0.00002 0.00112
F2 -0.00587 -0.00047 0.00572
F3 -0.00011 0.00150 0.00037
F4 -0.00093 -0.00265 -0.00016
F5 -0.00012 0.00012 0.00080
F6 0.00246 0.00128 0.00110
F7 0.00030 0.00095 0.00089
F8 0.00123 0.00041 0.00351
F9 -0.00032 0.00010 -0.00125
F10 -0.00115 -0.00040 -0.00060
F11 0.00070 0.00011 0.00011
F12 0.00018 -0.00062 -0.00011
F13 0.00005 -0.00043 0.00149
F14 0.00030 -0.00044 -0.00001
F15 0.00066 0.00062 -0.00054
F16 -0.00092 0.00060 0.00154
F17 -0.00041 -0.00054 0.00081
F18 0.00065 0.00120 -0.00097
F19 -0.00436 0.00452 -0.00081
F20 -0.00096 0.00001 -0.00069
F21 0.09230 0.00606 -0.00310
F22 -0.01045 -0.00260 0.00687
F23 -0.00768 -0.00274 -0.00434
F24 0.00256 0.00034 0.00001
F25 -0.00106 0.00037 -0.00038
F26 -0.00492 0.00076 -0.00315
F27 -0.00012 -0.00035 0.00163
F28 0.00110 -0.00152 -0.00076
F29 0.00022 -0.00008 0.00035
F30 -0.00153 -0.00913 -0.00629
F31 -0.00123 -0.00020 -0.00237
F32 -0.00186 0.00404 0.00166
F33 0.00010 -0.00123 0.00023
F34 0.00099 -0.00022 0.00000
F35 -0.00074 -0.00036 0.00016
F36 -0.00195 0.00157 0.00024
Na1 0.00310 -0.00085 -0.00052
Na2 -0.01417 0.00243 -0.01530
Na3 -0.01029 -0.00798 -0.00067
Na4 -0.00018 -0.00066 -0.00001
Na5 -0.00046 0.00056 -0.00042
Na6 0.00089 -0.00078 0.00023
Na7 0.00076 0.00031 -0.00008
Si1 0.00291 0.00296 -0.00049
Si2 -0.00598 0.00249 0.00103
Si3 0.00079 -0.00482 -0.00047
Si4 0.01124 0.00049 -0.00101
Si5 -0.00118 -0.00008 -0.00267
Si6 0.00128 0.00058 -0.00082
K1 -0.00103 0.00030 -0.00047
K2 -0.00174 0.00027 -0.00301
K3 -0.00035 -0.00133 -0.00105

F21 moved by -0.00222 0.01484 -0.00003
Li1 0.00021 0.00078 0.00158
Li2 0.00064 0.00243 0.00113
Li3 -0.00165 -0.00266 -0.00017
Li4 0.00333 0.00303 0.00006
Li5 0.00304 -0.00230 0.00229
Li6 0.00707 0.02489 -0.00631
Li7 -0.02251 0.02861 0.01034
Li8 0.00067 0.00051 -0.00144
O1 -0.00130 -0.00076 -0.00189
O2 -0.00331 0.00283 0.00176
O3 0.00208 0.00056 0.00387
F1 0.00255 0.00014 0.00174
F2 -0.00096 -0.00271 0.00111
F3 -0.00295 0.00397 0.00218
F4 0.00054 0.00030 -0.00089
F5 -0.00008 0.00039 -0.00094
F6 -0.00027 0.00445 0.00412
F7 0.00025 0.00006 0.00006
F8 0.00179 0.00213 0.00368
F9 -0.00067 0.00171 -0.00060
F10 0.00295 -0.00078 -0.00380
F11 0.00087 0.00049 0.00079
F12 -0.00076 -0.00152 0.00338
F13 0.00049 -0.00039 -0.00035
F14 -0.00219 0.00072 -0.00381
F15 -0.00001 0.00278 -0.00071
F16 -0.00147 0.00149 0.00321
F17 0.00016 -0.00086 0.00229
F18 0.00211 0.00450 -0.00024
F19 -0.00420 0.00155 -0.00070
F20 -0.00117 -0.00027 -0.00140
F21 0.00860 -0.09406 -0.00281
F22 0.00015 -0.00426 -0.00016
F23 0.00126 -0.00350 0.00057
F24 0.00059 0.00812 -0.00411
F25 -0.00142 0.00069 0.00050
F26 -0.00074 -0.00175 -0.00118
F27 -0.00017 -0.00006 0.00039
F28 0.00094 -0.00016 -0.00085
F29 0.00060 0.00113 0.00020
F30 0.00546 0.00719 0.00564
F31 -0.00092 0.00083 -0.00242
F32 -0.00344 0.00445 0.00224
F33 -0.00038 -0.00011 -0.00033
F34 0.00069 0.00335 0.00051
F35 -0.00028 -0.00012 0.00120
F36 -0.00010 0.00043 -0.00009
Na1 -0.00006 -0.00033 -0.00163
Na2 -0.00465 0.00684 -0.00649
Na3 0.00603 0.01962 0.00406
Na4 -0.00054 -0.00211 0.00189
Na5 -0.00049 0.00016 0.00054
Na6 0.00049 -0.00054 -0.00082
Na7 0.00007 -0.00152 0.00030
Si1 0.00043 0.00086 -0.00346
Si2 -0.00294 -0.00625 -0.01306
Si3 0.00455 -0.01011 -0.00164
Si4 0.00192 0.00388 0.00234
Si5 0.00108 -0.00064 0.00269
Si6 -0.00090 -0.00694 -0.00057
K1 -0.00039 -0.00212 -0.00008
K2 -0.00095 0.00186 -0.00219
K3 0.00019 -0.00089 -0.00162

F21 moved by 0.00222 -0.01484 0.00003
Li1 -0.00031 0.00161 0.00009
Li2 -0.00152 -0.00133 -0.00139
Li3 0.00005 0.00471 -0.00043
Li4 -0.00167 -0.00148 0.00178
Li5 -0.00140 0.00283 -0.00175
Li6 -0.01016 -0.02581 0.00676
Li7 0.02453 -0.02954 -0.01184
Li8 0.00132 0.00021 0.00097
O1 0.00025 -0.00014 0.00127
O2 -0.00118 -0.00349 0.00143
O3 -0.00114 -0.00208 -0.00139
F1 0.00223 -0.00012 0.00087
F2 0.00178 0.00391 -0.00065
F3 0.00076 -0.00212 -0.00249
F4 -0.00085 -0.00428 0.00030
F5 -0.00083 -0.00013 0.00255
F6 -0.00115 -0.00559 -0.00495
F7 0.00027 0.00154 0.00247
F8 0.00147 -0.00065 0.00356
F9 -0.00014 -0.00188 -0.00226
F10 -0.00055 0.00144 -0.00006
F11 0.00147 -0.00076 -0.00101
F12 -0.00148 0.00089 -0.00193
F13 0.00097 0.00072 0.00123
F14 0.00133 -0.00262 0.00435
F15 0.00031 -0.00276 -0.00023
F16 -0.00108 -0.00054 -0.00097
F17 -0.00031 -0.00034 0.00008
F18 0.00029 0.00031 -0.00121
F19 0.00585 -0.00096 0.00150
F20 0.00034 -0.00050 0.00168
F21 -0.00959 0.09538 0.00350
F22 -0.00138 0.00419 0.00040
F23 -0.00214 0.00183 -0.00157
F24 -0.00123 -0.00742 0.00427
F25 0.00061 -0.00008 -0.00226
F26 0.00100 0.00183 -0.00028
F27 0.00032 -0.00027 0.00257
F28 0.00185 -0.00305 -0.00053
F29 0.00034 -0.00082 0.00041
F30 -0.00620 -0.00716 -0.00662
F31 -0.00079 -0.00079 -0.00236
F32 0.00258 -0.00384 -0.00218
F33 0.00051 -0.00235 0.00068
F34 -0.00031 -0.00232 0.00002
F35 -0.00021 -0.00051 -0.00018
F36 0.00011 0.00239 0.00017
Na1 -0.00007 -0.00132 0.00062
Na2 0.00469 -0.00770 0.00647
Na3 -0.00680 -0.01913 -0.00164
Na4 0.00072 -0.00003 -0.00149
Na5 -0.00017 0.00059 -0.00146
Na6 0.00077 -0.00105 0.00076
Na7 -0.00023 0.00189 -0.00081
Si1 0.00220 0.00433 0.00142
Si2 0.00230 0.00559 0.00789
Si3 -0.00230 0.00698 0.00583
Si4 0.00029 -0.00656 -0.00257
Si5 -0.00319 0.00155 -0.00895
Si6 -0.00069 0.00503 -0.00087
K1 -0.00084 0.00319 -0.00057
K2 -0.00145 -0.00035 -0.00003
K3 -0.00021 -0.00103 0.00089

F21 moved by -0.00004 -0.00700 0.01327
Li1 -0.00022 0.00197 -0.00067
Li2 -0.00087 0.00074 -0.00065
Li3 -0.00007 0.00311 0.00116
Li4 0.00096 -0.00128 0.00408
Li5 -0.00141 0.00268 -0.00022
Li6 -0.01277 -0.02031 0.01678
Li7 -0.00154 -0.00439 0.01039
Li8 0.00082 -0.00074 -0.00069
O1 0.00028 -0.00150 0.00133
O2 -0.00199 -0.00156 0.00121
O3 0.00105 0.00019 0.00135
F1 0.00297 0.00042 0.00251
F2 -0.00564 0.00119 0.00350
F3 -0.00170 0.00228 -0.00096
F4 -0.00079 -0.00366 -0.00030
F5 -0.00120 -0.00106 0.00365
F6 -0.00104 0.00043 -0.00236
F7 0.00063 0.00017 0.00350
F8 0.00137 -0.00001 0.00278
F9 -0.00045 -0.00021 -0.00091
F10 -0.00049 -0.00050 -0.00151
F11 0.00110 0.00025 0.00019
F12 -0.00041 0.00354 0.00162
F13 0.00078 -0.00049 0.00260
F14 0.00154 -0.00396 0.00446
F15 0.00034 -0.00081 -0.00116
F16 -0.00161 0.00139 0.00156
F17 -0.00012 0.00004 0.00159
F18 0.00104 0.00227 -0.00104
F19 0.00335 -0.00065 -0.00236
F20 0.00049 -0.00150 0.00186
F21 0.00800 0.04328 -0.05755
F22 -0.00790 0.00017 0.00152
F23 0.00142 0.00178 -0.00170
F24 -0.00074 -0.00799 0.00143
F25 -0.00032 0.00082 -0.00118
F26 0.00007 0.00076 -0.00261
F27 0.00050 -0.00086 0.00355
F28 0.00181 -0.00246 -0.00060
F29 0.00060 -0.00036 0.00099
F30 -0.00001 0.00113 -0.00414
F31 -0.00073 -0.00030 -0.00154
F32 0.00042 -0.00090 -0.00237
F33 0.00046 -0.00264 0.00136
F34 0.00023 0.00035 -0.00029
F35 -0.00057 0.00016 0.00156
F36 -0.00083 0.00207 0.00109
Na1 0.00007 -0.00186 0.00111
Na2 0.01319 -0.00737 0.02569
Na3 -0.00272 -0.00695 0.00575
Na4 0.00072 0.00045 -0.00200
Na5 -0.00033 0.00129 -0.00238
Na6 0.00040 -0.00143 -0.00124
Na7 -0.00008 0.00140 0.00012
Si1 0.00083 0.00140 -0.00353
Si2 -0.00115 -0.00476 0.00049
Si3 0.00152 -0.00069 0.00482
Si4 0.00509 -0.00015 -0.00265
Si5 -0.00338 0.00450 -0.01143
Si6 -0.00074 0.00167 -0.00047
K1 -0.00055 0.00190 -0.00020
K2 0.00005 -0.00047 -0.00512
K3 0.00023 -0.00191 -0.00185

F21 moved by 0.00004 0.00700 -0.01327
Li1 0.00012 0.00042 0.00235
Li2 0.00000 0.00036 0.00040
Li3 -0.00153 -0.00106 -0.00174
Li4 0.00069 0.00280 -0.00222
Li5 0.00305 -0.00214 0.00079
Li6 0.00957 0.01907 -0.01651
Li7 0.00127 0.00484 -0.01069
Li8 0.00118 0.00144 0.00022
O1 -0.00134 0.00062 -0.00194
O2 -0.00249 0.00088 0.00198
O3 -0.00010 -0.00171 0.00116
F1 0.00183 -0.00038 0.00012
F2 0.00659 -0.00002 -0.00309
F3 -0.00047 -0.00045 0.00060
F4 0.00048 -0.00033 -0.00030
F5 0.00028 0.00132 -0.00203
F6 -0.00038 -0.00145 0.00163
F7 -0.00012 0.00143 -0.00098
F8 0.00189 0.00149 0.00446
F9 -0.00036 0.00002 -0.00196
F10 0.00289 0.00118 -0.00234
F11 0.00123 -0.00052 -0.00040
F12 -0.00184 -0.00423 -0.00017
F13 0.00068 0.00082 -0.00172
F14 -0.00241 0.00209 -0.00391
F15 -0.00004 0.00081 0.00022
F16 -0.00095 -0.00043 0.00071
F17 -0.00003 -0.00124 0.00078
F18 0.00135 0.00254 -0.00042
F19 -0.00175 0.00124 0.00312
F20 -0.00130 0.00071 -0.00159
F21 -0.00441 -0.04197 0.05947
F22 0.00653 -0.00025 -0.00126
F23 -0.00228 -0.00341 0.00068
F24 0.00011 0.00867 -0.00136
F25 -0.00048 -0.00020 -0.00059
F26 0.00021 -0.00068 0.00117
F27 -0.00035 0.00053 -0.00059
F28 0.00098 -0.00076 -0.00079
F29 0.00035 0.00068 -0.00038
F30 -0.00055 -0.00094 0.00329
F31 -0.00098 0.00032 -0.00325
F32 -0.00121 0.00146 0.00240
F33 -0.00033 0.00019 -0.00101
F34 0.00017 0.00071 0.00083
F35 0.00008 -0.00078 -0.00053
F36 0.00085 0.00074 -0.00102
Na1 -0.00020 0.00023 -0.00213
Na2 -0.01457 0.00687 -0.02752
Na3 0.00104 0.00593 -0.00367
Na4 -0.00055 -0.00256 0.00241
Na5 -0.00033 -0.00054 0.00145
Na6 0.00086 -0.00015 0.00120
Na7 -0.00008 -0.00103 -0.00065
Si1 0.00179 0.00376 0.00146
Si2 0.00047 0.00410 -0.00581
Si3 0.00070 -0.00237 -0.00057
Si4 -0.00291 -0.00255 0.00241
Si5 0.00130 -0.00362 0.00516
Si6 -0.00085 -0.00355 -0.00095
K1 -0.00068 -0.00083 -0.00047
K2 -0.00243 0.00193 0.00285
K3 -0.00026 0.00000 0.00114

F22 moved by 0.01500 0.00001 0.00005
Li1 0.00054 -0.00015 0.00178
Li2 0.02122 0.00010 -0.00043
Li3 -0.00009 0.00262 0.00016
Li4 0.01832 -0.00856 0.00595
Li5 -0.00273 -0.00131 0.00025
Li6 0.03454 -0.01269 -0.01578
Li7 -0.00441 0.00118 -0.00057
Li8 0.00058 0.00359 0.00212
O1 -0.00178 -0.00132 0.00039
O2 -0.00330 -0.00051 0.00176
O3 -0.00093 -0.00158 -0.00014
F1 0.00390 0.00023 0.00135
F2 0.00160 0.00077 0.00044
F3 -0.00153 0.00238 -0.00032
F4 -0.00169 -0.00166 -0.00013
F5 -0.00059 -0.00064 0.00206
F6 0.00044 -0.00065 -0.00030
F7 -0.00018 0.00071 0.00134
F8 0.00151 0.00071 0.00382
F9 -0.00072 -0.00028 -0.00137
F10 0.00153 0.00002 -0.00138
F11 0.00126 -0.00003 -0.00002
F12 -0.00112 -0.00031 0.00015
F13 0.00071 0.00034 0.00020
F14 -0.00061 -0.00091 0.00034
F15 0.00007 -0.00002 -0.00060
F16 -0.00167 0.00108 0.00216
F17 0.00021 -0.00091 0.00059
F18 0.00116 0.00114 -0.00068
F19 0.00804 0.00434 0.00430
F20 0.00299 0.00270 -0.00228
F21 0.01010 0.00238 -0.00666
F22 -0.10862 0.02738 0.00800
F23 0.01520 -0.01233 0.00091
F24 0.00376 -0.00442 -0.00041
F25 -0.00197 -0.00065 -0.00094
F26 -0.00001 -0.00143 0.00398
F27 -0.00156 -0.00028 0.00109
F28 0.00132 -0.00117 -0.00058
F29 0.00063 0.00009 -0.00006
F30 -0.00074 -0.00171 -0.00340
F31 -0.00128 -0.00005 -0.00251
F32 -0.00226 0.00060 -0.00017
F33 -0.00048 -0.00174 0.00058
F34 0.00007 0.00002 0.00011
F35 0.00035 -0.00165 -0.00232
F36 -0.00016 0.00164 0.00065
Na1 0.00102 -0.00193 -0.00273
Na2 0.00112 -0.00109 0.00216
Na3 -0.00406 -0.00121 0.00037
Na4 0.00051 0.00133 -0.00115
Na5 -0.00151 0.00039 0.00026
Na6 0.00108 -0.00067 0.00021
Na7 0.00036 0.00053 -0.00036
Si1 0.00003 0.00365 0.00138
Si2 -0.00001 0.00091 -0.00061
Si3 0.00390 -0.00201 0.00197
Si4 0.00030 -0.00048 -0.00304
Si5 0.00159 0.00168 -0.00396
Si6 0.00065 -0.00051 -0.00103
K1 -0.00113 0.00046 -0.00056
K2 0.00507 0.00324 0.00403
K3 -0.00055 -0.00127 -0.00041

F22 moved by -0.01500 -0.00001 -0.00005
Li1 -0.00065 0.00254 -0.00010
Li2 -0.02528 0.00037 0.00064
Li3 -0.00150 -0.00057 -0.00075
Li4 -0.01671 0.01054 -0.00437
Li5 0.00439 0.00187 0.00030
Li6 -0.03417 0.01143 0.01384
Li7 0.00440 -0.00093 0.00012
Li8 0.00138 -0.00291 -0.00261
O1 0.00074 0.00044 -0.00100
O2 -0.00117 -0.00017 0.00143
O3 0.00187 0.00006 0.00264
F1 0.00089 -0.00020 0.00128
F2 -0.00069 0.00045 -0.00002
F3 -0.00067 -0.00054 -0.00002
F4 0.00139 -0.00229 -0.00047
F5 -0.00034 0.00090 -0.00043
F6 -0.00188 -0.00042 -0.00047
F7 0.00070 0.00090 0.00119
F8 0.00176 0.00078 0.00343
F9 -0.00009 0.00009 -0.00150
F10 0.00087 0.00066 -0.00248
F11 0.00108 -0.00024 -0.00019
F12 -0.00113 -0.00035 0.00130
F13 0.00076 -0.00001 0.00069
F14 -0.00024 -0.00100 0.00025
F15 0.00023 0.00002 -0.00034
F16 -0.00089 -0.00012 0.00009
F17 -0.00036 -0.00028 0.00178
F18 0.00124 0.00369 -0.00077
F19 -0.00648 -0.00383 -0.00356
F20 -0.00382 -0.00353 0.00259
F21 -0.00937 -0.00204 0.00726
F22 0.10849 -0.02610 -0.00631
F23 -0.01636 0.01100 -0.00192
F24 -0.00437 0.00516 0.00048
F25 0.00117 0.00124 -0.00084
F26 0.00033 0.00151 -0.00539
F27 0.00171 -0.00004 0.00185
F28 0.00148 -0.00205 -0.00081
F29 0.00031 0.00022 0.00068
F30 0.00008 0.00181 0.00252
F31 -0.00042 0.00009 -0.00227
F32 0.00146 -0.00007 0.00021
F33 0.00061 -0.00072 -0.00022
F34 0.00031 0.00102 0.00043
F35 -0.00083 0.00103 0.00336
F36 0.00019 0.00118 -0.00057
Na1 -0.00118 0.00028 0.00170
Na2 -0.00104 0.00032 -0.00214
Na3 0.00238 0.00018 0.00164
Na4 -0.00032 -0.00345 0.00156
Na5 0.00084 0.00037 -0.00120
Na6 0.00018 -0.00091 -0.00026
Na7 -0.00053 -0.00016 -0.00016
Si1 0.00259 0.00153 -0.00345
Si2 -0.00063 -0.00154 -0.00462
Si3 -0.00165 -0.00103 0.00228
Si4 0.00183 -0.00225 0.00280
Si5 -0.00369 -0.00078 -0.00232
Si6 -0.00227 -0.00141 -0.00039
K1 -0.00010 0.00063 -0.00010
K2 -0.00742 -0.00165 -0.00604
K3 0.00053 -0.00065 -0.00030

F22 moved by -0.00222 0.01484 -0.00003
Li1 -0.00116 -0.00033 0.00261
Li2 -0.00081 0.01242 -0.00079
Li3 0.00024 -0.00224 -0.00162
Li4 -0.01542 0.03551 -0.01401
Li5 0.00126 -0.00036 0.00037
Li6 -0.01881 0.01801 0.00864
Li7 0.00036 0.00214 -0.00077
Li8 0.00311 -0.00232 -0.00257
O1 0.00024 0.00028 -0.00272
O2 -0.00485 0.00499 0.00135
O3 0.00136 0.00019 0.00354
F1 0.00240 -0.00025 0.00205
F2 -0.00020 -0.00001 -0.00020
F3 -0.00033 0.00288 0.00025
F4 0.00172 0.00779 -0.00003
F5 -0.00071 -0.00046 -0.00062
F6 -0.00111 -0.00030 0.00077
F7 0.00011 0.00120 0.00037
F8 0.00205 0.00263 0.00440
F9 -0.00025 0.00226 -0.00093
F10 0.00109 0.00047 -0.00306
F11 0.00103 0.00012 0.00072
F12 -0.00146 -0.00063 0.00182
F13 0.00061 0.00040 -0.00069
F14 -0.00051 -0.00086 -0.00071
F15 0.00066 0.00240 -0.00090
F16 -0.00166 0.00104 0.00261
F17 -0.00028 -0.00024 0.00217
F18 0.00137 0.00520 -0.00096
F19 0.00383 -0.00148 0.00200
F20 0.00110 -0.00110 -0.00110
F21 0.00135 -0.00404 -0.00037
F22 0.04210 -0.07634 0.00400
F23 -0.01361 0.00289 -0.00156
F24 -0.00476 0.00386 0.00087
F25 -0.00013 0.00456 -0.00011
F26 -0.00132 -0.00057 -0.00573
F27 -0.00057 0.00048 -0.00290
F28 0.00205 0.00006 -0.00100
F29 0.00043 0.00000 0.00103
F30 -0.00211 0.00153 0.00477
F31 -0.00093 0.00201 -0.00308
F32 0.00057 0.00706 -0.00076
F33 0.00010 -0.00192 -0.00031
F34 0.00000 0.00139 0.00108
F35 -0.00142 -0.00002 0.00313
F36 0.00013 0.00113 -0.00083
Na1 -0.00130 -0.00008 -0.00336
Na2 -0.00063 0.00086 0.00131
Na3 -0.00062 -0.00130 0.00207
Na4 0.00182 -0.00508 0.00309
Na5 -0.00028 0.00112 0.00024
Na6 0.00073 -0.00179 -0.00058
Na7 0.00019 -0.00101 0.00031
Si1 0.00193 0.00142 -0.00502
Si2 0.00106 -0.00256 -0.00863
Si3 0.00017 -0.01379 0.00138
Si4 0.00217 -0.00188 0.00485
Si5 -0.00024 0.00062 0.00266
Si6 -0.00182 -0.01266 0.00015
K1 -0.00067 -0.00002 -0.00061
K2 0.00062 0.00633 0.00264
K3 -0.00004 -0.00159 -0.00080

F22 moved by 0.00222 -0.01484 0.00003
Li1 0.00107 0.00270 -0.00094
Li2 0.00004 -0.01128 0.00052
Li3 -0.00187 0.00429 0.00104
Li4 0.01558 -0.03139 0.01398
Li5 0.00040 0.00087 0.00018
Li6 0.01795 -0.01802 -0.00957
Li7 -0.00037 -0.00190 0.00029
Li8 -0.00109 0.00303 0.00208
O1 -0.00129 -0.00116 0.00210
O2 0.00038 -0.00567 0.00185
O3 -0.00042 -0.00172 -0.00105
F1 0.00239 0.00027 0.00057
F2 0.00109 0.00121 0.00062
F3 -0.00183 -0.00106 -0.00057
F4 -0.00207 -0.01195 -0.00058
F5 -0.00021 0.00073 0.00223
F6 -0.00031 -0.00076 -0.00153
F7 0.00041 0.00041 0.00216
F8 0.00120 -0.00116 0.00283
F9 -0.00055 -0.00243 -0.00192
F10 0.00130 0.00020 -0.00080
F11 0.00130 -0.00039 -0.00093
F12 -0.00078 -0.00002 -0.00038
F13 0.00085 -0.00007 0.00157
F14 -0.00034 -0.00105 0.00130
F15 -0.00035 -0.00238 -0.00005
F16 -0.00089 -0.00010 -0.00037
F17 0.00013 -0.00097 0.00020
F18 0.00102 -0.00039 -0.00050
F19 -0.00219 0.00210 -0.00118
F20 -0.00192 0.00034 0.00137
F21 -0.00079 0.00433 0.00116
F22 -0.04298 0.07395 -0.00119
F23 0.01258 -0.00453 0.00054
F24 0.00421 -0.00307 -0.00082
F25 -0.00067 -0.00390 -0.00163
F26 0.00160 0.00062 0.00431
F27 0.00072 -0.00080 0.00588
F28 0.00073 -0.00327 -0.00037
F29 0.00051 0.00031 -0.00042
F30 0.00150 -0.00143 -0.00570
F31 -0.00078 -0.00198 -0.00168
F32 -0.00136 -0.00641 0.00075
F33 0.00004 -0.00054 0.00066
F34 0.00040 -0.00035 -0.00055
F35 0.00094 -0.00062 -0.00210
F36 -0.00012 0.00169 0.00091
Na1 0.00117 -0.00158 0.00234
Na2 0.00068 -0.00162 -0.00130
Na3 -0.00106 0.00031 -0.00006
Na4 -0.00167 0.00297 -0.00271
Na5 -0.00038 -0.00036 -0.00116
Na6 0.00053 0.00020 0.00052
Na7 -0.00035 0.00138 -0.00082
Si1 0.00070 0.00377 0.00298
Si2 -0.00174 0.00192 0.00341
Si3 0.00200 0.01063 0.00283
Si4 0.00000 -0.00083 -0.00509
Si5 -0.00189 0.00026 -0.00895
Si6 0.00028 0.01082 -0.00159
K1 -0.00056 0.00110 -0.00003
K2 -0.00297 -0.00486 -0.00480
K3 0.00002 -0.00033 0.00008

F22 moved by -0.00004 -0.00700 0.01327
Li1 0.00126 0.00389 -0.00035
Li2 -0.00392 -0.00556 0.01013
Li3 -0.00108 0.00148 0.00082
Li4 0.01253 -0.02472 0.02286
Li5 0.00092 0.00040 0.00201
Li6 -0.00841 -0.00182 0.01331
Li7 0.00037 -0.00157 -0.00046
Li8 0.00107 0.00011 0.00190
O1 -0.00255 -0.00353 0.00433
O2 -0.00081 -0.00283 0.00087
O3 0.00109 0.00088 0.00317
F1 0.00300 0.00082 0.00207
F2 0.00153 0.00082 0.00186
F3 -0.00159 0.00063 -0.00176
F4 -0.00062 -0.00572 -0.00184
F5 0.00007 -0.00084 0.00307
F6 -0.00105 0.00046 0.00016
F7 0.00054 -0.00065 0.00277
F8 0.00149 -0.00005 0.00313
F9 -0.00038 -0.00098 -0.00195
F10 0.00187 -0.00109 -0.00072
F11 0.00105 0.00062 0.00064
F12 -0.00134 0.00032 0.00179
F13 0.00103 -0.00075 0.00251
F14 -0.00010 -0.00185 0.00224
F15 -0.00030 -0.00129 -0.00064
F16 -0.00193 0.00183 0.00311
F17 -0.00024 0.00046 0.00110
F18 0.00110 0.00120 -0.00103
F19 0.00231 0.00280 -0.00187
F20 -0.00325 -0.00175 0.00007
F21 -0.00673 0.00082 0.00203
F22 -0.00576 0.03524 -0.05853
F23 0.00455 -0.00205 -0.00486
F24 0.00138 -0.00027 -0.00271
F25 -0.00020 0.00002 -0.00264
F26 0.00592 -0.00433 0.01158
F27 0.00106 -0.00305 0.00782
F28 0.00126 -0.00252 -0.00110
F29 0.00044 0.00020 0.00129
F30 -0.00221 0.00372 0.00275
F31 -0.00086 -0.00122 -0.00273
F32 -0.00130 -0.00584 -0.00133
F33 -0.00002 -0.00179 0.00226
F34 0.00005 0.00141 0.00064
F35 -0.00214 0.00195 0.00260
F36 -0.00015 0.00170 0.00249
Na1 -0.00129 -0.00381 -0.00237
Na2 0.00170 0.00057 -0.00443
Na3 -0.00049 0.00094 0.00147
Na4 -0.00161 0.00291 -0.00054
Na5 -0.00017 0.00074 -0.00195
Na6 0.00069 -0.00071 -0.00053
Na7 -0.00020 0.00130 -0.00124
Si1 0.00205 -0.00102 -0.00467
Si2 0.00137 -0.00440 -0.00742
Si3 0.00161 0.00440 0.00703
Si4 -0.00171 0.00362 -0.01115
Si5 -0.00204 0.00440 -0.01353
Si6 -0.00083 0.00390 0.00044
K1 -0.00064 0.00061 -0.00112
K2 0.00268 0.00219 0.00797
K3 -0.00011 -0.00130 -0.00090

F22 moved by 0.00004 0.00700 -0.01327
Li1 -0.00133 -0.00148 0.00205
Li2 0.00298 0.00667 -0.01042
Li3 -0.00053 0.00055 -0.00143
Li4 -0.01223 0.02873 -0.02224
Li5 0.00075 0.00011 -0.00144
Li6 0.00642 0.00199 -0.01341
Li7 -0.00037 0.00182 -0.00004
Li8 0.00091 0.00061 -0.00235
O1 0.00151 0.00266 -0.00495
O2 -0.00367 0.00217 0.00233
O3 -0.00015 -0.00241 -0.00068
F1 0.00179 -0.00079 0.00055
F2 -0.00066 0.00037 -0.00144
F3 -0.00059 0.00120 0.00143
F4 0.00032 0.00176 0.00122
F5 -0.00097 0.00111 -0.00145
F6 -0.00037 -0.00153 -0.00090
F7 -0.00001 0.00224 -0.00024
F8 0.00177 0.00154 0.00413
F9 -0.00043 0.00079 -0.00092
F10 0.00051 0.00179 -0.00313
F11 0.00129 -0.00089 -0.00086
F12 -0.00090 -0.00098 -0.00033
F13 0.00043 0.00108 -0.00163
F14 -0.00075 -0.00005 -0.00165
F15 0.00060 0.00130 -0.00029
F16 -0.00063 -0.00087 -0.00084
F17 0.00008 -0.00166 0.00126
F18 0.00129 0.00361 -0.00043
F19 -0.00066 -0.00221 0.00270
F20 0.00239 0.00097 0.00018
F21 0.00744 -0.00054 -0.00125
F22 0.00572 -0.03805 0.05966
F23 -0.00531 0.00034 0.00392
F24 -0.00200 0.00109 0.00276
F25 -0.00061 0.00058 0.00088
F26 -0.00581 0.00452 -0.01331
F27 -0.00090 0.00266 -0.00477
F28 0.00154 -0.00070 -0.00029
F29 0.00050 0.00012 -0.00068
F30 0.00160 -0.00364 -0.00365
F31 -0.00085 0.00125 -0.00207
F32 0.00051 0.00647 0.00139
F33 0.00016 -0.00066 -0.00190
F34 0.00034 -0.00037 -0.00009
F35 0.00165 -0.00256 -0.00156
F36 0.00017 0.00110 -0.00244
Na1 0.00117 0.00219 0.00133
Na2 -0.00168 -0.00134 0.00448
Na3 -0.00120 -0.00194 0.00052
Na4 0.00176 -0.00501 0.00097
Na5 -0.00049 0.00001 0.00103
Na6 0.00057 -0.00087 0.00049
Na7 0.00004 -0.00094 0.00072
Si1 0.00058 0.00618 0.00262
Si2 -0.00204 0.00377 0.00216
Si3 0.00061 -0.00750 -0.00284
Si4 0.00394 -0.00637 0.01101
Si5 -0.00014 -0.00350 0.00719
Si6 -0.00077 -0.00581 -0.00185
K1 -0.00059 0.00047 0.00046
K2 -0.00486 -0.00046 -0.00990
K3 0.00009 -0.00062 0.00019

F23 moved by 0.01500 0.00001 0.00005
Li1 0.00045 0.00141 0.00088
Li2 0.01247 -0.00290 -0.00009
Li3 -0.00116 0.00087 -0.00021
Li4 0.04348 -0.00084 -0.01250
Li5 0.00101 -0.00054 0.00027
Li6 -0.00506 -0.00006 0.00129
Li7 0.00035 -0.00297 -0.00326
Li8 0.01168 0.00562 0.00525
O1 -0.00042 0.00013 -0.00106
O2 -0.00374 0.00119 0.00143
O3 0.00021 -0.00057 0.00149
F1 0.00136 -0.00019 -0.00084
F2 -0.00105 0.00036 0.00068
F3 0.00328 -0.00069 0.00007
F4 -0.00066 -0.00259 -0.00035
F5 0.00010 0.00023 0.00081
F6 -0.00029 -0.00015 -0.00005
F7 0.00052 0.00080 0.00136
F8 0.00105 0.00019 0.00382
F9 0.00061 0.00061 -0.00144
F10 -0.00069 0.00079 -0.00102
F11 0.00097 -0.00041 -0.00052
F12 -0.00086 -0.00016 0.00089
F13 0.00039 0.00020 0.00045
F14 0.00021 -0.00105 0.00072
F15 0.00121 0.00050 -0.00047
F16 -0.00107 0.00060 0.00141
F17 -0.00139 -0.00056 0.00067
F18 -0.00167 -0.00348 -0.00079
F19 -0.00257 0.00188 0.00102
F20 -0.00208 0.00037 -0.00009
F21 0.00756 0.00295 0.00393
F22 0.01528 -0.01106 0.00002
F23 -0.09405 0.01414 0.00171
F24 0.00067 0.00087 -0.00006
F25 0.00363 0.00636 0.00138
F26 -0.00023 -0.00021 -0.00692
F27 0.00024 -0.00044 0.00185
F28 0.00139 -0.00219 -0.00072
F29 -0.00021 0.00009 0.00042
F30 0.00047 0.00001 -0.00080
F31 -0.00150 -0.00042 -0.00267
F32 0.00347 0.00428 -0.00017
F33 0.00038 -0.00124 0.00030
F34 0.00036 0.00063 0.00022
F35 -0.00255 0.00033 0.00416
F36 -0.00034 0.00111 -0.00085
Na1 0.00055 0.00001 0.00007
Na2 -0.00170 -0.00031 -0.00010
Na3 0.01130 -0.00548 0.00500
Na4 -0.00032 -0.00088 0.00004
Na5 0.00005 -0.00002 0.00002
Na6 0.00094 -0.00114 -0.00047
Na7 0.00044 -0.00033 0.00023
Si1 0.00573 0.00221 -0.00059
Si2 -0.00138 -0.00062 -0.00290
Si3 -0.00632 -0.00736 0.00179
Si4 0.00549 -0.00295 0.00300
Si5 -0.00275 0.00043 -0.00355
Si6 0.00298 0.00223 -0.00134
K1 -0.00092 0.00063 -0.00038
K2 -0.00498 0.00053 -0.00244
K3 -0.00037 -0.00065 -0.00009

F23 moved by -0.01500 -0.00001 -0.00005
Li1 -0.00054 0.00098 0.00080
Li2 -0.01338 0.00385 -0.00015
Li3 -0.00045 0.00117 -0.00039
Li4 -0.03800 0.00237 0.01239
Li5 0.00064 0.00106 0.00029
Li6 0.00313 0.00033 -0.00157
Li7 -0.00040 0.00323 0.00278
Li8 -0.00991 -0.00520 -0.00603
O1 -0.00064 -0.00101 0.00044
O2 -0.00077 -0.00185 0.00177
O3 0.00071 -0.00097 0.00098
F1 0.00345 0.00021 0.00347
F2 0.00194 0.00085 -0.00026
F3 -0.00548 0.00255 -0.00041
F4 0.00035 -0.00140 -0.00025
F5 -0.00101 0.00003 0.00081
F6 -0.00113 -0.00093 -0.00071
F7 0.00000 0.00081 0.00117
F8 0.00221 0.00129 0.00343
F9 -0.00142 -0.00077 -0.00143
F10 0.00308 -0.00011 -0.00281
F11 0.00137 0.00014 0.00030
F12 -0.00139 -0.00050 0.00055
F13 0.00108 0.00013 0.00043
F14 -0.00106 -0.00085 -0.00014
F15 -0.00090 -0.00047 -0.00047
F16 -0.00149 0.00036 0.00085
F17 0.00125 -0.00064 0.00167
F18 0.00408 0.00822 -0.00067
F19 0.00420 -0.00122 -0.00019
F20 0.00126 -0.00113 0.00035
F21 -0.00702 -0.00269 -0.00327
F22 -0.01628 0.01069 0.00027
F23 0.09036 -0.01593 0.00026
F24 -0.00127 -0.00008 0.00014
F25 -0.00442 -0.00565 -0.00308
F26 0.00046 0.00031 0.00544
F27 -0.00009 0.00010 0.00111
F28 0.00141 -0.00103 -0.00067
F29 0.00116 0.00022 0.00019
F30 -0.00109 0.00007 -0.00012
F31 -0.00022 0.00045 -0.00211
F32 -0.00426 -0.00365 0.00020
F33 -0.00024 -0.00123 0.00005
F34 0.00003 0.00040 0.00032
F35 0.00204 -0.00096 -0.00318
F36 0.00036 0.00171 0.00092
Na1 -0.00066 -0.00164 -0.00108
Na2 0.00175 -0.00047 0.00015
Na3 -0.01397 0.00522 -0.00364
Na4 0.00049 -0.00125 0.00037
Na5 -0.00072 0.00077 -0.00093
Na6 0.00033 -0.00044 0.00043
Na7 -0.00059 0.00071 -0.00075
Si1 -0.00313 0.00299 -0.00141
Si2 0.00071 0.00001 -0.00231
Si3 0.00857 0.00418 0.00243
Si4 -0.00329 0.00020 -0.00322
Si5 0.00063 0.00047 -0.00274
Si6 -0.00453 -0.00407 -0.00010
K1 -0.00031 0.00045 -0.00028
K2 0.00260 0.00097 0.00016
K3 0.00033 -0.00127 -0.00062

F23 moved by -0.00222 0.01484 -0.00003
Li1 0.00079 -0.00128 0.00134
Li2 -0.00724 0.02095 -0.00125
Li3 -0.00111 -0.00097 -0.00022
Li4 -0.00429 0.01307 0.00178
Li5 -0.00032 -0.00391 0.00088
Li6 0.00016 -0.00069 -0.00142
Li7 -0.00294 0.00007 -0.00409
Li8 0.00540 0.03612 0.02783
O1 -0.00020 -0.00111 -0.00082
O2 -0.00045 0.00290 0.00090
O3 0.00111 -0.00080 0.00229
F1 0.00221 -0.00134 0.00125
F2 0.00035 -0.00057 0.00133
F3 -0.00202 0.00118 0.00008
F4 -0.00010 0.00137 -0.00056
F5 -0.00013 0.00034 -0.00007
F6 0.00025 0.00021 0.00079
F7 0.00020 0.00131 0.00120
F8 0.00151 0.00317 0.00200
F9 0.00017 0.00159 -0.00054
F10 0.00241 -0.00159 -0.00536
F11 0.00081 -0.00006 0.00090
F12 -0.00111 -0.00046 0.00156
F13 0.00059 0.00025 -0.00048
F14 -0.00075 -0.00099 -0.00050
F15 0.00050 0.00114 -0.00107
F16 -0.00128 0.00052 0.00155
F17 -0.00024 -0.00181 0.00534
F18 0.00095 0.02261 0.00037
F19 0.00199 0.01196 0.00613
F20 0.00041 0.00439 -0.00319
F21 0.00117 -0.00262 0.00151
F22 -0.01443 0.00355 -0.00014
F23 0.02795 -0.10630 -0.03092
F24 0.00051 0.00231 0.00015
F25 0.00364 0.00254 0.00094
F26 -0.00039 -0.00223 0.00330
F27 -0.00052 0.00044 0.00038
F28 -0.00047 0.00275 -0.00047
F29 0.00056 0.00033 -0.00026
F30 -0.00071 0.00085 0.00078
F31 -0.00037 0.00270 -0.00100
F32 0.00151 -0.00039 -0.00118
F33 0.00005 -0.00137 -0.00040
F34 0.00046 0.00152 0.00005
F35 0.00047 -0.00303 -0.00139
F36 -0.00019 0.00174 0.00111
Na1 0.00081 -0.00191 -0.00292
Na2 0.00034 0.00040 -0.00044
Na3 -0.00834 0.01065 -0.00226
Na4 -0.00014 -0.00281 0.00045
Na5 -0.00070 0.00037 0.00151
Na6 0.00029 -0.00153 -0.00166
Na7 -0.00072 -0.00057 0.00149
Si1 0.00011 0.00625 -0.00321
Si2 -0.00105 -0.00190 -0.00501
Si3 -0.00224 -0.00562 0.00328
Si4 -0.00077 0.00328 -0.00081
Si5 -0.00059 -0.00025 -0.00060
Si6 -0.00351 -0.01764 0.00142
K1 -0.00039 -0.00033 0.00030
K2 -0.00041 0.00285 -0.00017
K3 0.00039 -0.00151 -0.00187

F23 moved by 0.00222 -0.01484 0.00003
Li1 -0.00089 0.00368 0.00032
Li2 0.00733 -0.02283 0.00167
Li3 -0.00051 0.00302 -0.00038
Li4 0.00571 -0.01151 0.00017
Li5 0.00201 0.00446 -0.00033
Li6 -0.00210 0.00090 0.00114
Li7 0.00296 0.00013 0.00362
Li8 -0.00295 -0.03414 -0.02616
O1 -0.00084 0.00023 0.00021
O2 -0.00398 -0.00358 0.00229
O3 -0.00018 -0.00074 0.00019
F1 0.00258 0.00137 0.00135
F2 0.00053 0.00178 -0.00090
F3 -0.00017 0.00064 -0.00043
F4 -0.00019 -0.00536 -0.00004
F5 -0.00079 -0.00007 0.00169
F6 -0.00169 -0.00128 -0.00156
F7 0.00032 0.00029 0.00134
F8 0.00175 -0.00168 0.00522
F9 -0.00098 -0.00178 -0.00233
F10 -0.00002 0.00225 0.00152
F11 0.00152 -0.00022 -0.00112
F12 -0.00113 -0.00020 -0.00011
F13 0.00087 0.00008 0.00137
F14 -0.00010 -0.00092 0.00109
F15 -0.00020 -0.00114 0.00013
F16 -0.00127 0.00044 0.00070
F17 0.00009 0.00060 -0.00296
F18 0.00137 -0.01725 -0.00175
F19 -0.00040 -0.01165 -0.00547
F20 -0.00126 -0.00520 0.00352
F21 -0.00051 0.00296 -0.00074
F22 0.01332 -0.00364 0.00045
F23 -0.02938 0.10584 0.02737
F24 -0.00113 -0.00150 -0.00007
F25 -0.00443 -0.00196 -0.00269
F26 0.00064 0.00235 -0.00473
F27 0.00068 -0.00077 0.00260
F28 0.00325 -0.00594 -0.00091
F29 0.00039 -0.00001 0.00086
F30 0.00010 -0.00076 -0.00170
F31 -0.00133 -0.00265 -0.00376
F32 -0.00231 0.00093 0.00120
F33 0.00009 -0.00109 0.00075
F34 -0.00007 -0.00048 0.00048
F35 -0.00096 0.00240 0.00234
F36 0.00021 0.00109 -0.00102
Na1 -0.00095 0.00027 0.00193
Na2 -0.00029 -0.00118 0.00046
Na3 0.00598 -0.01133 0.00388
Na4 0.00030 0.00068 -0.00005
Na5 0.00005 0.00038 -0.00245
Na6 0.00096 -0.00005 0.00161
Na7 0.00055 0.00096 -0.00200
Si1 0.00250 -0.00103 0.00121
Si2 0.00039 0.00127 -0.00020
Si3 0.00446 0.00260 0.00095
Si4 0.00294 -0.00602 0.00052
Si5 -0.00154 0.00115 -0.00572
Si6 0.00184 0.01566 -0.00281
K1 -0.00084 0.00142 -0.00095
K2 -0.00198 -0.00137 -0.00206
K3 -0.00041 -0.00041 0.00115

F23 moved by -0.00004 -0.00700 0.01327
Li1 -0.00068 0.00300 0.00002
Li2 0.00308 -0.01293 0.01053
Li3 -0.00069 0.00184 -0.00030
Li4 -0.01190 -0.00474 0.01593
Li5 0.00124 0.00211 0.00161
Li6 -0.00154 -0.00029 0.00144
Li7 -0.00102 -0.00332 0.00000
Li8 0.00379 0.01052 0.02252
O1 -0.00278 -0.00195 0.00272
O2 -0.00281 -0.00202 0.00067
O3 0.00176 0.00113 0.00384
F1 0.00153 0.00056 0.00443
F2 0.00102 0.00206 0.00185
F3 -0.00107 0.00124 -0.00187
F4 -0.00016 -0.00337 -0.00054
F5 -0.00112 -0.00073 0.00198
F6 -0.00067 -0.00011 -0.00017
F7 0.00002 0.00054 0.00212
F8 0.00166 -0.00062 0.00376
F9 -0.00046 -0.00018 -0.00209
F10 0.00016 0.00002 0.00451
F11 0.00071 0.00071 0.00133
F12 -0.00084 0.00062 0.00096
F13 0.00105 -0.00016 0.00313
F14 -0.00006 -0.00159 0.00166
F15 -0.00012 -0.00089 -0.00069
F16 -0.00131 0.00094 0.00192
F17 -0.00069 0.00197 0.00221
F18 0.00167 -0.00487 -0.00379
F19 0.00072 0.00078 -0.00337
F20 -0.00075 -0.00564 0.00141
F21 0.00283 0.00273 -0.00080
F22 0.00598 -0.00169 -0.00451
F23 -0.00653 0.02223 -0.06088
F24 -0.00067 -0.00032 -0.00063
F25 0.00080 0.00222 -0.00369
F26 -0.00365 0.00236 0.00569
F27 0.00059 -0.00107 0.00300
F28 0.00225 -0.00347 -0.00126
F29 0.00036 -0.00119 0.00302
F30 -0.00029 0.00079 -0.00007
F31 -0.00101 -0.00088 -0.00327
F32 -0.00324 -0.00207 -0.00169
F33 0.00010 -0.00235 0.00120
F34 0.00029 0.00005 0.00099
F35 0.00061 0.00204 0.01134
F36 -0.00039 0.00248 0.00188
Na1 0.00007 -0.00237 -0.00061
Na2 0.00044 -0.00104 -0.00084
Na3 0.00573 -0.00780 0.00997
Na4 0.00027 -0.00015 0.00019
Na5 0.00017 0.00245 -0.00325
Na6 0.00047 -0.00183 -0.00013
Na7 0.00064 0.00244 -0.00195
Si1 0.00351 -0.00229 -0.01150
Si2 -0.00155 -0.00175 -0.00494
Si3 0.00215 0.00039 0.00789
Si4 0.00312 -0.00329 -0.01149
Si5 -0.00014 0.00331 -0.00814
Si6 -0.00025 0.00564 0.00036
K1 -0.00059 0.00145 -0.00149
K2 -0.00204 0.00029 -0.00153
K3 0.00020 -0.00192 -0.00066

F23 moved by 0.00004 0.00700 -0.01327
Li1 0.00058 -0.00060 0.00167
Li2 -0.00358 0.01281 -0.01068
Li3 -0.00092 0.00020 -0.00031
Li4 0.01404 0.00617 -0.01413
Li5 0.00042 -0.00158 -0.00103
Li6 -0.00038 0.00051 -0.00174
Li7 0.00102 0.00357 -0.00052
Li8 -0.00177 -0.00936 -0.02298
O1 0.00176 0.00107 -0.00335
O2 -0.00167 0.00134 0.00254
O3 -0.00082 -0.00264 -0.00134
F1 0.00325 -0.00052 -0.00178
F2 -0.00014 -0.00087 -0.00143
F3 -0.00111 0.00058 0.00153
F4 -0.00014 -0.00061 -0.00005
F5 0.00020 0.00099 -0.00036
F6 -0.00075 -0.00096 -0.00058
F7 0.00050 0.00106 0.00040
F8 0.00161 0.00211 0.00351
F9 -0.00035 -0.00001 -0.00079
F10 0.00224 0.00067 -0.00849
F11 0.00163 -0.00098 -0.00154
F12 -0.00140 -0.00128 0.00048
F13 0.00042 0.00049 -0.00226
F14 -0.00079 -0.00031 -0.00108
F15 0.00042 0.00090 -0.00024
F16 -0.00125 0.00002 0.00034
F17 0.00054 -0.00315 0.00012
F18 0.00070 0.00964 0.00238
F19 0.00090 -0.00012 0.00419
F20 -0.00008 0.00480 -0.00115
F21 -0.00219 -0.00243 0.00159
F22 -0.00735 0.00165 0.00476
F23 0.00543 -0.02343 0.06006
F24 0.00006 0.00112 0.00070
F25 -0.00165 -0.00166 0.00190
F26 0.00401 -0.00233 -0.00723
F27 -0.00044 0.00073 -0.00004
F28 0.00055 0.00024 -0.00013
F29 0.00058 0.00151 -0.00239
F30 -0.00033 -0.00070 -0.00083
F31 -0.00070 0.00090 -0.00152
F32 0.00246 0.00265 0.00174
F33 0.00004 -0.00011 -0.00084
F34 0.00011 0.00099 -0.00045
F35 -0.00105 -0.00262 -0.01009
F36 0.00042 0.00033 -0.00181
Na1 -0.00020 0.00074 -0.00041
Na2 -0.00039 0.00026 0.00086
Na3 -0.00812 0.00719 -0.00825
Na4 -0.00010 -0.00197 0.00024
Na5 -0.00082 -0.00168 0.00232
Na6 0.00079 0.00025 0.00010
Na7 -0.00081 -0.00209 0.00142
Si1 -0.00084 0.00739 0.00941
Si2 0.00086 0.00111 -0.00030
Si3 0.00009 -0.00344 -0.00371
Si4 -0.00098 0.00061 0.01135
Si5 -0.00200 -0.00242 0.00186
Si6 -0.00133 -0.00750 -0.00181
K1 -0.00063 -0.00037 0.00082
K2 -0.00036 0.00120 -0.00069
K3 -0.00022 0.00001 -0.00004

F24 moved by 0.01500 0.00001 0.00005
Li1 -0.00318 0.00216 0.00025
Li2 -0.00481 -0.00161 -0.00053
Li3 0.01731 0.01339 0.00842
Li4 -0.00024 0.00128 0.00045
Li5 0.04526 -0.00206 0.00420
Li6 0.01478 -0.00837 0.00375
Li7 0.00094 -0.00328 0.00358
Li8 0.00063 0.00000 -0.00033
O1 -0.00004 -0.00026 -0.00055
O2 -0.00308 0.00389 0.00123
O3 0.00137 -0.00010 0.00268
F1 0.00248 0.00032 0.00152
F2 0.00078 0.00109 -0.00017
F3 -0.00135 0.00056 0.00001
F4 0.01585 0.00827 -0.00021
F5 -0.00159 -0.00008 0.00045
F6 -0.00429 -0.00056 -0.00512
F7 0.00012 0.00072 0.00059
F8 0.00354 0.00171 0.00430
F9 -0.00197 -0.00054 -0.00157
F10 0.00138 0.00056 -0.00177
F11 0.00171 -0.00022 -0.00039
F12 -0.00219 -0.00026 0.00119
F13 0.00127 -0.00008 0.00125
F14 -0.00064 -0.00107 0.00007
F15 -0.00165 -0.00232 -0.00015
F16 -0.00179 0.00016 0.00073
F17 0.00023 -0.00046 0.00123
F18 0.00223 0.00235 -0.00087
F19 0.01066 0.00424 -0.00365
F20 0.00611 0.00141 0.00495
F21 -0.00255 0.00061 0.00015
F22 0.00342 -0.00394 -0.00001
F23 0.00055 0.00017 -0.00039
F24 -0.12029 -0.00959 -0.00648
F25 -0.00059 0.00054 -0.00126
F26 0.00090 0.00009 -0.00059
F27 0.00092 -0.00039 0.00034
F28 0.00861 -0.00437 -0.00143
F29 0.00080 0.00034 0.00051
F30 0.00036 -0.00123 0.00826
F31 0.00096 0.00098 -0.00320
F32 -0.00105 0.00031 0.00018
F33 -0.00009 -0.00121 0.00006
F34 -0.00111 0.00060 0.00195
F35 0.00008 0.00004 0.00076
F36 0.00050 0.00122 -0.00002
Na1 -0.00260 -0.00051 -0.00034
Na2 0.00033 0.00022 -0.00028
Na3 -0.00073 -0.00072 0.00107
Na4 0.01372 0.00580 -0.01610
Na5 -0.00018 -0.00016 -0.00199
Na6 0.00063 -0.00099 0.00012
Na7 -0.00020 -0.00030 -0.00070
Si1 -0.00027 0.00185 -0.00158
Si2 0.00606 -0.00125 -0.00652
Si3 0.00588 -0.00172 0.00228
Si4 -0.00060 -0.00164 -0.00062
Si5 -0.00048 0.00085 -0.00154
Si6 -0.01159 -0.00864 0.00184
K1 -0.00057 0.00133 0.00062
K2 -0.00074 0.00158 -0.00024
K3 0.00004 -0.00065 -0.00045

F24 moved by -0.01500 -0.00001 -0.00005
Li1 0.00307 0.00023 0.00140
Li2 0.00392 0.00268 0.00025
Li3 -0.01907 -0.01211 -0.00957
Li4 0.00189 0.00022 0.00140
Li5 -0.03883 0.00216 -0.00312
Li6 -0.01707 0.00946 -0.00438
Li7 -0.00088 0.00352 -0.00405
Li8 0.00136 0.00070 -0.00015
O1 -0.00099 -0.00061 -0.00007
O2 -0.00133 -0.00457 0.00196
O3 -0.00042 -0.00143 -0.00019
F1 0.00230 -0.00030 0.00110
F2 0.00010 0.00012 0.00059
F3 -0.00083 0.00127 -0.00035
F4 -0.01657 -0.01251 -0.00042
F5 0.00069 0.00034 0.00114
F6 0.00283 -0.00051 0.00442
F7 0.00041 0.00089 0.00194
F8 -0.00028 -0.00025 0.00292
F9 0.00116 0.00040 -0.00131
F10 0.00100 0.00013 -0.00209
F11 0.00063 -0.00006 0.00018
F12 -0.00005 -0.00039 0.00026
F13 0.00019 0.00041 -0.00036
F14 -0.00021 -0.00083 0.00051
F15 0.00194 0.00236 -0.00079
F16 -0.00076 0.00080 0.00154
F17 -0.00038 -0.00074 0.00113
F18 0.00017 0.00245 -0.00059
F19 -0.00889 -0.00357 0.00436
F20 -0.00689 -0.00216 -0.00459
F21 0.00317 -0.00036 0.00062
F22 -0.00471 0.00390 0.00030
F23 -0.00140 -0.00179 -0.00059
F24 0.11566 0.01105 0.00633
F25 -0.00020 0.00009 -0.00050
F26 -0.00064 0.00001 -0.00089
F27 -0.00074 0.00006 0.00263
F28 -0.00580 0.00110 0.00007
F29 0.00015 -0.00002 0.00010
F30 -0.00095 0.00134 -0.00924
F31 -0.00265 -0.00096 -0.00156
F32 0.00026 0.00027 -0.00015
F33 0.00023 -0.00125 0.00030
F34 0.00151 0.00044 -0.00139
F35 -0.00057 -0.00067 0.00028
F36 -0.00047 0.00160 0.00010
Na1 0.00246 -0.00113 -0.00065
Na2 -0.00029 -0.00100 0.00030
Na3 -0.00094 -0.00028 0.00094
Na4 -0.01361 -0.00822 0.01719
Na5 -0.00046 0.00091 0.00106
Na6 0.00061 -0.00059 -0.00016
Na7 0.00003 0.00067 0.00018
Si1 0.00290 0.00333 -0.00048
Si2 -0.00679 0.00064 0.00124
Si3 -0.00369 -0.00143 0.00195
Si4 0.00278 -0.00110 0.00042
Si5 -0.00169 0.00003 -0.00474
Si6 0.00993 0.00691 -0.00327
K1 -0.00065 -0.00025 -0.00127
K2 -0.00167 -0.00008 -0.00200
K3 -0.00006 -0.00126 -0.00026

F24 moved by -0.00222 0.01484 -0.00003
Li1 0.00027 0.00293 0.00180
Li2 -0.00012 0.00114 -0.00079
Li3 0.00919 0.02769 0.01054
Li4 0.00139 -0.00175 0.00154
Li5 -0.00844 0.01153 -0.00068
Li6 -0.01304 0.02612 -0.00665
Li7 -0.00382 0.00006 0.00465
Li8 0.00074 -0.00136 -0.00033
O1 -0.00038 -0.00004 -0.00051
O2 0.00211 0.00353 0.00164
O3 0.00035 -0.00163 0.00078
F1 0.00291 0.00058 0.00209
F2 0.00099 0.00090 -0.00081
F3 -0.00218 0.00407 -0.00080
F4 0.00203 -0.00529 0.00022
F5 -0.00114 -0.00092 0.00273
F6 -0.00031 -0.00391 -0.00058
F7 0.00051 -0.00025 0.00032
F8 0.00193 0.00081 0.00472
F9 0.00027 0.00497 -0.00373
F10 0.00123 0.00110 -0.00200
F11 0.00102 -0.00021 0.00007
F12 -0.00071 -0.00052 -0.00040
F13 0.00061 0.00008 -0.00018
F14 -0.00050 -0.00062 0.00058
F15 0.00023 0.00744 0.00000
F16 -0.00139 0.00032 0.00162
F17 -0.00015 0.00020 0.00081
F18 0.00194 0.00440 -0.00114
F19 0.00394 -0.00259 -0.00058
F20 0.00071 -0.00360 0.00085
F21 0.00083 0.00792 -0.00485
F22 -0.00603 0.00329 0.00086
F23 -0.00010 0.00101 -0.00027
F24 0.00840 -0.07797 0.01033
F25 0.00040 0.00285 -0.00159
F26 -0.00038 0.00077 -0.00188
F27 -0.00003 -0.00103 0.00190
F28 -0.00168 -0.00098 -0.00094
F29 0.00051 -0.00007 0.00106
F30 -0.00133 -0.00262 -0.00632
F31 -0.00064 -0.00026 -0.00383
F32 0.00005 0.00383 0.00090
F33 -0.00014 -0.00079 0.00093
F34 0.00058 -0.00188 0.00360
F35 -0.00054 0.00018 0.00104
F36 0.00016 0.00127 -0.00079
Na1 0.00045 0.00020 0.00020
Na2 0.00066 -0.00133 0.00193
Na3 -0.00114 -0.00365 0.00069
Na4 0.00478 0.00853 -0.00929
Na5 -0.00070 0.00067 -0.00131
Na6 0.00017 -0.00124 0.00138
Na7 -0.00047 -0.00080 -0.00161
Si1 0.00138 0.00169 -0.00213
Si2 -0.00209 0.00596 -0.00136
Si3 -0.00123 -0.01544 0.00366
Si4 0.00099 -0.00273 0.00210
Si5 -0.00034 0.00180 -0.00444
Si6 -0.00285 -0.00120 -0.00048
K1 0.00011 0.00021 -0.00274
K2 -0.00042 -0.00182 -0.00366
K3 0.00041 -0.00149 0.00108

F24 moved by 0.00222 -0.01484 0.00003
Li1 -0.00037 -0.00056 -0.00011
Li2 -0.00074 0.00001 0.00052
Li3 -0.01192 -0.02679 -0.01228
Li4 0.00029 0.00326 0.00032
Li5 0.01011 -0.01085 0.00124
Li6 0.00948 -0.02368 0.00531
Li7 0.00378 0.00024 -0.00511
Li8 0.00126 0.00207 -0.00015
O1 -0.00066 -0.00083 -0.00012
O2 -0.00666 -0.00420 0.00154
O3 0.00059 0.00011 0.00171
F1 0.00189 -0.00055 0.00054
F2 -0.00010 0.00030 0.00123
F3 0.00001 -0.00225 0.00048
F4 -0.00224 0.00140 -0.00082
F5 0.00023 0.00117 -0.00113
F6 -0.00112 0.00283 -0.00009
F7 0.00001 0.00185 0.00219
F8 0.00133 0.00069 0.00253
F9 -0.00109 -0.00520 0.00092
F10 0.00116 -0.00042 -0.00186
F11 0.00131 -0.00006 -0.00028
F12 -0.00153 -0.00015 0.00185
F13 0.00085 0.00026 0.00105
F14 -0.00035 -0.00128 -0.00001
F15 0.00008 -0.00756 -0.00096
F16 -0.00116 0.00065 0.00066
F17 0.00000 -0.00140 0.00157
F18 0.00045 0.00043 -0.00031
F19 -0.00237 0.00311 0.00140
F20 -0.00159 0.00279 -0.00060
F21 -0.00020 -0.00750 0.00550
F22 0.00466 -0.00337 -0.00056
F23 -0.00074 -0.00265 -0.00072
F24 -0.00615 0.07746 -0.00811
F25 -0.00121 -0.00224 -0.00016
F26 0.00063 -0.00068 0.00040
F27 0.00018 0.00069 0.00104
F28 0.00450 -0.00221 -0.00045
F29 0.00043 0.00038 -0.00044
F30 0.00073 0.00266 0.00544
F31 -0.00107 0.00031 -0.00095
F32 -0.00086 -0.00326 -0.00087
F33 0.00028 -0.00168 -0.00058
F34 -0.00018 0.00293 -0.00307
F35 0.00004 -0.00080 0.00000
F36 -0.00014 0.00154 0.00086
Na1 -0.00057 -0.00183 -0.00122
Na2 -0.00061 0.00056 -0.00188
Na3 -0.00056 0.00264 0.00132
Na4 -0.00467 -0.01051 0.00977
Na5 0.00004 0.00010 0.00040
Na6 0.00109 -0.00035 -0.00143
Na7 0.00031 0.00117 0.00110
Si1 0.00125 0.00349 0.00006
Si2 0.00137 -0.00660 -0.00394
Si3 0.00350 0.01240 0.00054
Si4 0.00119 -0.00001 -0.00227
Si5 -0.00180 -0.00090 -0.00181
Si6 0.00128 -0.00081 -0.00095
K1 -0.00134 0.00086 0.00210
K2 -0.00196 0.00330 0.00138
K3 -0.00044 -0.00043 -0.00180

F24 moved by -0.00004 -0.00700 0.01327
Li1 -0.00044 0.00138 0.00007
Li2 -0.00068 -0.00024 0.00228
Li3 0.00213 0.00043 0.01119
Li4 0.00056 0.00200 0.00125
Li5 0.00438 -0.00504 0.00957
Li6 0.00655 -0.01569 0.01393
Li7 0.00471 0.00438 -0.00414
Li8 0.00120 0.00110 -0.00022
O1 -0.00134 -0.00112 0.00133
O2 -0.00406 -0.00183 -0.00084
O3 0.00231 0.00057 0.00421
F1 0.00269 0.00072 0.00184
F2 -0.00059 -0.00072 0.00160
F3 -0.00032 -0.00082 -0.00061
F4 -0.00148 -0.00049 -0.00360
F5 -0.00178 0.00135 0.00441
F6 -0.00167 0.00044 0.01127
F7 -0.00035 0.00044 0.00385
F8 0.00126 0.00076 0.00209
F9 -0.00101 -0.00640 -0.00144
F10 0.00100 -0.00028 -0.00143
F11 0.00083 0.00048 0.00093
F12 -0.00107 -0.00199 0.00378
F13 0.00120 -0.00052 0.00227
F14 -0.00013 -0.00108 0.00194
F15 0.00060 -0.00145 -0.00255
F16 -0.00144 0.00154 0.00370
F17 0.00019 -0.00104 0.00216
F18 0.00085 0.00113 -0.00092
F19 -0.00486 0.00019 -0.00107
F20 0.00374 0.00231 -0.00008
F21 0.00029 -0.00721 0.00225
F22 0.00119 -0.00066 -0.00253
F23 -0.00073 -0.00167 -0.00122
F24 0.00083 0.04481 -0.08207
F25 -0.00117 -0.00131 -0.00081
F26 0.00051 -0.00112 0.00020
F27 -0.00067 0.00046 0.00319
F28 0.00352 -0.00245 -0.00195
F29 0.00066 0.00103 0.00051
F30 0.00492 -0.00113 0.00994
F31 -0.00171 -0.00082 -0.00273
F32 -0.00038 -0.00131 -0.00071
F33 -0.00048 -0.00003 0.00136
F34 0.00108 0.00350 0.00085
F35 -0.00021 0.00023 0.00115
F36 -0.00005 0.00073 0.00107
Na1 -0.00066 -0.00091 -0.00123
Na2 -0.00059 0.00170 -0.00199
Na3 -0.00049 0.00134 0.00153
Na4 -0.01888 -0.01766 0.03755
Na5 -0.00109 -0.00079 -0.00200
Na6 0.00101 0.00054 -0.00183
Na7 -0.00017 -0.00034 0.00011
Si1 0.00009 0.00058 -0.00397
Si2 -0.00365 -0.00476 -0.01552
Si3 0.00191 0.00651 0.00644
Si4 0.00172 0.00181 -0.00396
Si5 0.00147 -0.00059 -0.00976
Si6 0.00003 0.00023 0.00291
K1 -0.00008 -0.00126 -0.00042
K2 -0.00096 -0.00015 -0.00078
K3 -0.00027 0.00024 -0.00237

F24 moved by 0.00004 0.00700 -0.01327
Li1 0.00035 0.00100 0.00163
Li2 -0.00019 0.00137 -0.00254
Li3 -0.00363 0.00173 -0.01159
Li4 0.00110 -0.00049 0.00059
Li5 -0.00295 0.00563 -0.00908
Li6 -0.00937 0.01717 -0.01455
Li7 -0.00477 -0.00415 0.00367
Li8 0.00080 -0.00039 -0.00025
O1 0.00029 0.00025 -0.00195
O2 -0.00042 0.00119 0.00401
O3 -0.00138 -0.00212 -0.00174
F1 0.00210 -0.00070 0.00078
F2 0.00148 0.00193 -0.00118
F3 -0.00185 0.00265 0.00026
F4 0.00127 -0.00343 0.00299
F5 0.00086 -0.00107 -0.00278
F6 0.00032 -0.00154 -0.01230
F7 0.00086 0.00117 -0.00131
F8 0.00200 0.00073 0.00517
F9 0.00019 0.00614 -0.00143
F10 0.00139 0.00096 -0.00242
F11 0.00151 -0.00076 -0.00115
F12 -0.00118 0.00133 -0.00235
F13 0.00026 0.00086 -0.00139
F14 -0.00072 -0.00081 -0.00134
F15 -0.00029 0.00150 0.00159
F16 -0.00112 -0.00060 -0.00146
F17 -0.00034 -0.00016 0.00021
F18 0.00155 0.00369 -0.00054
F19 0.00651 0.00037 0.00190
F20 -0.00456 -0.00307 0.00032
F21 0.00033 0.00762 -0.00151
F22 -0.00249 0.00053 0.00285
F23 -0.00011 0.00003 0.00024
F24 0.00140 -0.04449 0.08007
F25 0.00036 0.00193 -0.00097
F26 -0.00025 0.00122 -0.00167
F27 0.00081 -0.00079 -0.00023
F28 -0.00072 -0.00074 0.00055
F29 0.00029 -0.00072 0.00011
F30 -0.00571 0.00126 -0.01108
F31 -0.00001 0.00086 -0.00208
F32 -0.00041 0.00190 0.00074
F33 0.00061 -0.00243 -0.00100
F34 -0.00070 -0.00250 -0.00028
F35 -0.00027 -0.00086 -0.00012
F36 0.00007 0.00209 -0.00100
Na1 0.00054 -0.00072 0.00021
Na2 0.00064 -0.00249 0.00202
Na3 -0.00119 -0.00236 0.00047
Na4 0.01723 0.01445 -0.03441
Na5 0.00043 0.00154 0.00108
Na6 0.00025 -0.00212 0.00179
Na7 0.00001 0.00071 -0.00064
Si1 0.00255 0.00462 0.00193
Si2 0.00300 0.00422 0.01034
Si3 0.00031 -0.00962 -0.00212
Si4 0.00046 -0.00456 0.00376
Si5 -0.00358 0.00145 0.00345
Si6 -0.00163 -0.00220 -0.00429
K1 -0.00115 0.00234 -0.00026
K2 -0.00144 0.00165 -0.00145
K3 0.00024 -0.00216 0.00166

F25 moved by 0.01500 0.00001 0.00005
Li1 -0.00054 0.00139 0.00098
Li2 -0.00008 -0.00117 -0.00045
Li3 0.00038 0.00058 0.00039
Li4 0.00459 0.00021 -0.00225
Li5 0.00006 -0.00049 0.00042
Li6 -0.00057 0.00039 0.00004
Li7 -0.00054 0.00011 -0.00039
Li8 0.02581 0.00863 -0.00050
O1 -0.00109 -0.00073 -0.00073
O2 -0.01141 -0.00818 0.00888
O3 -0.00142 -0.00121 -0.00159
F1 0.00454 0.00115 0.00124
F2 0.00072 0.00060 0.00031
F3 0.06467 0.00090 -0.02176
F4 -0.00024 -0.00225 -0.00012
F5 -0.00045 0.00020 0.00096
F6 -0.00072 -0.00050 -0.00046
F7 -0.00029 0.00094 0.00152
F8 0.00161 0.00024 0.00421
F9 0.01069 0.03343 0.00093
F10 0.00113 0.00037 -0.00171
F11 0.00215 -0.00003 -0.00147
F12 -0.00183 -0.00083 0.00085
F13 0.00094 0.00017 0.00053
F14 -0.00052 -0.00086 -0.00017
F15 0.00000 0.00362 -0.00455
F16 -0.00204 0.00045 0.00188
F17 0.00688 0.00117 -0.00547
F18 0.00993 -0.00323 0.00440
F19 0.00106 0.00081 0.00058
F20 0.00001 0.00039 0.00013
F21 0.00098 -0.00077 -0.00002
F22 -0.00222 0.00000 0.00039
F23 0.00360 0.00384 0.00334
F24 -0.00051 0.00118 -0.00041
F25 -0.18894 -0.06506 0.06292
F26 -0.00027 -0.00030 -0.00070
F27 -0.00036 -0.00013 0.00119
F28 0.00338 -0.00263 -0.00077
F29 0.00091 0.00094 -0.00088
F30 -0.00065 -0.00030 -0.00101
F31 -0.00055 -0.00281 -0.00170
F32 -0.00486 -0.00156 -0.01544
F33 -0.00029 -0.00101 0.00011
F34 -0.00040 0.00096 -0.00023
F35 0.00207 0.00429 -0.00491
F36 0.00036 0.00060 -0.00049
Na1 -0.00015 -0.00058 -0.00018
Na2 0.00016 0.00024 0.00051
Na3 -0.00502 0.00044 0.00201
Na4 0.00173 -0.00228 0.00013
Na5 -0.00089 -0.00043 -0.00032
Na6 0.00438 0.00181 0.00152
Na7 0.00083 -0.00045 0.00015
Si1 -0.00194 -0.00071 0.00736
Si2 0.00271 -0.00002 -0.00147
Si3 0.07413 0.02253 -0.02583
Si4 0.00112 -0.00041 0.00004
Si5 -0.00001 -0.00009 -0.00253
Si6 -0.00094 0.00665 -0.00513
K1 -0.00126 0.00001 0.00044
K2 0.00229 0.00070 -0.00192
K3 -0.00285 -0.00086 -0.00283

F25 moved by -0.01500 -0.00001 -0.00005
Li1 0.00044 0.00099 0.00070
Li2 -0.00081 0.00231 0.00019
Li3 -0.00197 0.00150 -0.00100
Li4 -0.00299 0.00126 0.00410
Li5 0.00161 0.00103 0.00013
Li6 -0.00135 -0.00015 -0.00033
Li7 0.00054 0.00015 -0.00009
Li8 -0.02680 -0.00927 0.00010
O1 0.00006 -0.00014 0.00012
O2 0.00717 0.00712 -0.00538
O3 0.00240 -0.00031 0.00411
F1 0.00023 -0.00115 0.00140
F2 0.00016 0.00061 0.00011
F3 -0.06416 0.00091 0.02050
F4 -0.00003 -0.00179 -0.00049
F5 -0.00047 0.00006 0.00066
F6 -0.00071 -0.00058 -0.00030
F7 0.00081 0.00066 0.00100
F8 0.00170 0.00126 0.00303
F9 -0.01155 -0.03309 -0.00375
F10 0.00127 0.00031 -0.00215
F11 0.00018 -0.00025 0.00129
F12 -0.00041 0.00017 0.00059
F13 0.00052 0.00017 0.00035
F14 -0.00033 -0.00104 0.00076
F15 0.00024 -0.00360 0.00361
F16 -0.00052 0.00050 0.00037
F17 -0.00722 -0.00241 0.00803
F18 -0.00779 0.00828 -0.00605
F19 0.00055 -0.00024 0.00022
F20 -0.00084 -0.00119 0.00014
F21 -0.00036 0.00107 0.00076
F22 0.00093 -0.00009 -0.00010
F23 -0.00445 -0.00555 -0.00439
F24 -0.00012 -0.00039 0.00049
F25 0.18670 0.06386 -0.06070
F26 0.00054 0.00040 -0.00076
F27 0.00052 -0.00020 0.00178
F28 -0.00059 -0.00056 -0.00062
F29 0.00004 -0.00064 0.00152
F30 0.00004 0.00038 0.00010
F31 -0.00114 0.00289 -0.00311
F32 0.00384 0.00217 0.01569
F33 0.00043 -0.00146 0.00025
F34 0.00079 0.00006 0.00079
F35 -0.00255 -0.00500 0.00601
F36 -0.00034 0.00223 0.00057
Na1 0.00002 -0.00105 -0.00084
Na2 -0.00011 -0.00103 -0.00049
Na3 0.00335 -0.00143 0.00004
Na4 -0.00157 0.00017 0.00030
Na5 0.00023 0.00120 -0.00061
Na6 -0.00318 -0.00341 -0.00155
Na7 -0.00101 0.00082 -0.00070
Si1 0.00455 0.00596 -0.00956
Si2 -0.00341 -0.00059 -0.00377
Si3 -0.06944 -0.02250 0.02626
Si4 0.00104 -0.00234 -0.00025
Si5 -0.00212 0.00099 -0.00377
Si6 -0.00096 -0.00866 0.00385
K1 0.00004 0.00108 -0.00111
K2 -0.00462 0.00068 -0.00028
K3 0.00286 -0.00107 0.00210

F25 moved by -0.00222 0.01484 -0.00003
Li1 0.00037 -0.00056 0.00001
Li2 -0.00128 -0.00228 -0.00058
Li3 -0.00235 -0.00215 0.00152
Li4 0.00021 -0.00205 -0.00627
Li5 0.00039 -0.00151 0.00056
Li6 -0.00019 -0.00181 -0.00073
Li7 -0.00011 -0.00057 -0.00068
Li8 0.00313 0.00751 0.00002
O1 -0.00064 -0.00016 0.00025
O2 -0.00944 0.02718 -0.03024
O3 -0.00015 -0.00203 -0.00099
F1 0.00291 -0.00020 0.00028
F2 0.00048 0.00062 0.00075
F3 -0.01215 -0.01006 0.00323
F4 -0.00162 0.00218 -0.00024
F5 -0.00040 0.00168 0.00050
F6 -0.00061 -0.00037 -0.00085
F7 -0.00016 0.00248 0.00245
F8 -0.00140 0.00081 0.00146
F9 0.02981 0.03557 0.00095
F10 0.00124 -0.00003 -0.00162
F11 0.00157 -0.00054 -0.00086
F12 -0.00125 -0.00124 0.00123
F13 0.00089 0.00046 0.00109
F14 -0.00048 -0.00064 0.00041
F15 0.00304 -0.00202 -0.00306
F16 -0.00108 -0.00021 -0.00087
F17 0.00077 -0.00341 0.00098
F18 -0.00350 -0.00073 -0.00126
F19 0.00101 0.00171 0.00057
F20 -0.00012 0.00150 0.00027
F21 0.00015 0.00067 0.00120
F22 -0.00136 0.00400 0.00193
F23 0.00486 0.00163 0.00276
F24 -0.00005 0.00286 -0.00035
F25 -0.03778 -0.13165 0.04840
F26 0.00042 0.00006 0.00072
F27 0.00006 0.00112 0.00175
F28 0.00093 -0.00110 -0.00093
F29 0.00081 0.00090 -0.00185
F30 -0.00054 0.00056 -0.00075
F31 -0.00360 0.00267 -0.00105
F32 -0.00335 -0.00846 0.01213
F33 0.00000 -0.00043 -0.00052
F34 0.00061 0.00208 -0.00197
F35 0.00558 0.00338 -0.00742
F36 -0.00021 0.00157 0.00091
Na1 -0.00006 -0.00132 -0.00036
Na2 0.00014 -0.00052 -0.00089
Na3 -0.00090 0.00114 0.00026
Na4 0.00074 -0.00488 -0.00083
Na5 -0.00058 -0.00083 -0.00017
Na6 0.00049 0.00479 0.00042
Na7 -0.00021 0.00147 0.00188
Si1 -0.00262 0.00626 0.00610
Si2 0.00006 -0.00004 0.00078
Si3 0.01480 0.07166 -0.02268
Si4 0.00066 -0.00129 -0.00245
Si5 -0.00074 -0.00297 -0.00348
Si6 0.01422 -0.00401 -0.00182
K1 -0.00062 0.00039 0.00111
K2 0.00006 0.00036 0.00051
K3 -0.00092 0.00087 -0.00167

F25 moved by 0.00222 -0.01484 0.00003
Li1 -0.00047 0.00296 0.00167
Li2 0.00042 0.00342 0.00032
Li3 0.00073 0.00420 -0.00213
Li4 0.00145 0.00353 0.00823
Li5 0.00127 0.00204 0.00000
Li6 -0.00175 0.00204 0.00046
Li7 0.00011 0.00082 0.00021
Li8 -0.00108 -0.00679 -0.00047
O1 -0.00041 -0.00072 -0.00086
O2 0.00485 -0.02731 0.03258
O3 0.00109 0.00052 0.00348
F1 0.00188 0.00025 0.00235
F2 0.00041 0.00060 -0.00033
F3 0.00950 0.01203 -0.00345
F4 0.00131 -0.00619 -0.00035
F5 -0.00052 -0.00144 0.00113
F6 -0.00082 -0.00070 0.00009
F7 0.00068 -0.00088 0.00009
F8 0.00464 0.00067 0.00580
F9 -0.02959 -0.03477 -0.00369
F10 0.00115 0.00071 -0.00223
F11 0.00078 0.00027 0.00064
F12 -0.00099 0.00059 0.00021
F13 0.00058 -0.00013 -0.00020
F14 -0.00038 -0.00126 0.00019
F15 -0.00274 0.00198 0.00214
F16 -0.00148 0.00118 0.00314
F17 -0.00089 0.00225 0.00133
F18 0.00588 0.00550 -0.00019
F19 0.00060 -0.00114 0.00022
F20 -0.00071 -0.00230 0.00000
F21 0.00047 -0.00035 -0.00045
F22 0.00007 -0.00416 -0.00168
F23 -0.00580 -0.00326 -0.00380
F24 -0.00056 -0.00207 0.00042
F25 0.03451 0.12946 -0.04803
F26 -0.00016 0.00004 -0.00219
F27 0.00009 -0.00147 0.00123
F28 0.00187 -0.00214 -0.00046
F29 0.00013 -0.00058 0.00248
F30 -0.00008 -0.00047 -0.00017
F31 0.00185 -0.00258 -0.00374
F32 0.00245 0.00920 -0.01175
F33 0.00014 -0.00205 0.00088
F34 -0.00022 -0.00105 0.00251
F35 -0.00622 -0.00410 0.00864
F36 0.00023 0.00125 -0.00084
Na1 -0.00006 -0.00031 -0.00065
Na2 -0.00009 -0.00028 0.00091
Na3 -0.00076 -0.00217 0.00172
Na4 -0.00056 0.00276 0.00125
Na5 -0.00008 0.00159 -0.00077
Na6 0.00069 -0.00623 -0.00018
Na7 0.00004 -0.00109 -0.00242
Si1 0.00530 -0.00118 -0.00819
Si2 -0.00073 -0.00060 -0.00600
Si3 -0.01039 -0.07354 0.02456
Si4 0.00150 -0.00146 0.00225
Si5 -0.00138 0.00390 -0.00286
Si6 -0.01580 0.00224 0.00035
K1 -0.00061 0.00069 -0.00178
K2 -0.00233 0.00090 -0.00267
K3 0.00090 -0.00278 0.00098

F25 moved by -0.00004 -0.00700 0.01327
Li1 -0.00016 0.00203 0.00175
Li2 -0.00005 0.00211 0.00116
Li3 0.00103 0.00521 -0.00222
Li4 -0.00114 -0.00324 0.00442
Li5 0.00112 0.00158 0.00048
Li6 -0.00137 0.00076 0.00006
Li7 0.00009 -0.00004 -0.00068
Li8 0.00238 -0.00205 0.00660
O1 -0.00050 -0.00010 0.00159
O2 0.00869 -0.04053 0.02971
O3 0.00100 -0.00070 0.00701
F1 0.00076 -0.00102 0.00213
F2 0.00061 0.00125 0.00065
F3 -0.01600 0.00577 -0.00565
F4 0.00228 -0.00725 -0.00128
F5 -0.00055 -0.00110 0.00141
F6 -0.00042 -0.00068 0.00119
F7 0.00024 0.00119 0.00134
F8 0.00522 0.00029 0.00583
F9 -0.01072 -0.01225 -0.01190
F10 0.00128 0.00113 -0.00102
F11 -0.00001 -0.00023 0.00187
F12 -0.00060 0.00068 0.00233
F13 0.00081 0.00039 0.00070
F14 -0.00022 -0.00116 0.00183
F15 -0.00407 -0.00214 0.00134
F16 -0.00096 0.00030 0.00474
F17 -0.00697 -0.00058 0.00522
F18 0.00519 0.00444 -0.00276
F19 0.00079 -0.00038 0.00053
F20 -0.00060 -0.00185 -0.00053
F21 -0.00010 0.00115 0.00034
F22 -0.00025 -0.00129 -0.00213
F23 -0.00122 -0.00035 -0.00408
F24 -0.00074 -0.00151 -0.00003
F25 0.08174 0.11412 -0.15723
F26 0.00066 0.00101 0.00014
F27 -0.00001 -0.00108 0.00159
F28 0.00171 -0.00222 -0.00156
F29 -0.00014 -0.00190 0.00340
F30 -0.00024 0.00020 0.00153
F31 0.00011 -0.00005 -0.00722
F32 -0.01354 0.00765 0.03648
F33 0.00022 -0.00258 0.00136
F34 -0.00004 -0.00233 0.00405
F35 -0.00763 -0.00810 0.00944
F36 -0.00052 0.00297 0.00096
Na1 0.00012 -0.00096 -0.00185
Na2 0.00036 -0.00194 -0.00131
Na3 0.00049 -0.00211 0.00115
Na4 -0.00014 0.00087 0.00203
Na5 0.00006 0.00192 -0.00094
Na6 0.00086 -0.00630 0.00019
Na7 -0.00116 0.00074 -0.00463
Si1 0.00831 0.00482 -0.01261
Si2 -0.00214 0.00064 -0.01257
Si3 -0.03072 -0.05843 0.08859
Si4 0.00077 -0.00422 -0.00266
Si5 -0.00077 0.00258 -0.00614
Si6 -0.01906 0.00353 0.00811
K1 -0.00029 0.00175 -0.00285
K2 -0.00350 0.00274 0.00006
K3 -0.00043 -0.00311 0.00048

F25 moved by 0.00004 0.00700 -0.01327
Li1 0.00006 0.00038 -0.00006
Li2 -0.00082 -0.00102 -0.00142
Li3 -0.00267 -0.00318 0.00160
Li4 0.00283 0.00468 -0.00268
Li5 0.00055 -0.00104 0.00007
Li6 -0.00057 -0.00054 -0.00035
Li7 -0.00009 0.00028 0.00019
Li8 -0.00032 0.00275 -0.00698
O1 -0.00055 -0.00079 -0.00222
O2 -0.01347 0.04121 -0.02747
O3 -0.00008 -0.00082 -0.00448
F1 0.00401 0.00105 0.00049
F2 0.00027 -0.00004 -0.00023
F3 0.01341 -0.00399 0.00555
F4 -0.00262 0.00330 0.00070
F5 -0.00037 0.00134 0.00021
F6 -0.00100 -0.00038 -0.00193
F7 0.00028 0.00040 0.00117
F8 -0.00199 0.00118 0.00143
F9 0.00982 0.01183 0.00918
F10 0.00111 -0.00045 -0.00282
F11 0.00233 -0.00004 -0.00208
F12 -0.00164 -0.00132 -0.00087
F13 0.00065 -0.00006 0.00018
F14 -0.00062 -0.00074 -0.00125
F15 0.00441 0.00214 -0.00225
F16 -0.00158 0.00066 -0.00244
F17 0.00670 -0.00057 -0.00286
F18 -0.00279 0.00030 0.00137
F19 0.00082 0.00096 0.00028
F20 -0.00024 0.00106 0.00080
F21 0.00074 -0.00084 0.00043
F22 -0.00107 0.00122 0.00242
F23 0.00044 -0.00120 0.00312
F24 0.00014 0.00231 0.00011
F25 -0.08966 -0.12046 0.16415
F26 -0.00040 -0.00092 -0.00159
F27 0.00015 0.00073 0.00136
F28 0.00108 -0.00102 0.00019
F29 0.00107 0.00220 -0.00277
F30 -0.00037 -0.00010 -0.00242
F31 -0.00181 0.00004 0.00246
F32 0.01320 -0.00744 -0.03760
F33 -0.00008 0.00010 -0.00101
F34 0.00044 0.00336 -0.00350
F35 0.00693 0.00720 -0.00821
F36 0.00054 -0.00014 -0.00089
Na1 -0.00024 -0.00068 0.00083
Na2 -0.00031 0.00117 0.00134
Na3 -0.00218 0.00109 0.00081
Na4 0.00030 -0.00298 -0.00162
Na5 -0.00071 -0.00115 0.00001
Na6 0.00036 0.00477 -0.00006
Na7 0.00101 -0.00036 0.00411
Si1 -0.00557 0.00032 0.01052
Si2 0.00144 -0.00130 0.00727
Si3 0.04037 0.06189 -0.09174
Si4 0.00142 0.00149 0.00245
Si5 -0.00136 -0.00164 -0.00014
Si6 0.01762 -0.00528 -0.00973
K1 -0.00094 -0.00066 0.00218
K2 0.00118 -0.00137 -0.00221
K3 0.00040 0.00117 -0.00116

F26 moved by 0.01500 0.00001 0.00005
Li1 0.00079 0.00157 0.00012
Li2 0.00159 0.00060 0.00007
Li3 -0.00099 0.00149 -0.00049
Li4 0.00641 0.00013 0.00284
Li5 0.00034 0.00001 0.00051
Li6 -0.00341 0.00194 -0.00183
Li7 -0.00418 -0.00247 0.00324
Li8 0.00158 0.00054 0.00001
O1 -0.00686 0.01373 -0.01486
O2 -0.00332 0.00038 0.00178
O3 -0.00048 -0.00142 0.00011
F1 0.00254 0.00008 0.00153
F2 0.04606 0.01268 0.03095
F3 -0.00035 0.00117 0.00052
F4 -0.00071 -0.00260 -0.00017
F5 0.00008 0.00012 0.00080
F6 0.00140 0.00015 -0.00043
F7 0.00070 0.00064 0.00072
F8 0.00129 0.00016 0.00299
F9 -0.00019 0.00015 -0.00098
F10 0.01621 -0.02548 0.00750
F11 0.00065 0.00033 0.00008
F12 0.00060 -0.00024 -0.00023
F13 -0.00101 -0.00138 0.00425
F14 0.00106 -0.00041 0.00016
F15 0.00068 0.00073 -0.00050
F16 -0.00093 0.00061 0.00113
F17 -0.00050 -0.00031 0.00114
F18 0.00095 0.00206 -0.00091
F19 0.00111 0.00331 -0.00223
F20 -0.00064 -0.00064 0.00034
F21 0.00539 0.00002 0.00026
F22 -0.00085 -0.00156 0.00606
F23 -0.00077 -0.00138 -0.00508
F24 0.00047 0.00000 0.00026
F25 -0.00082 0.00055 -0.00015
F26 -0.11988 0.00746 -0.05512
F27 -0.00002 -0.00026 0.00039
F28 0.00126 -0.00166 -0.00065
F29 0.00015 -0.00060 0.00075
F30 0.00327 -0.00549 -0.00250
F31 -0.00117 -0.00011 -0.00206
F32 0.00043 0.00567 0.00386
F33 0.00068 -0.00041 0.00012
F34 0.00061 -0.00018 -0.00003
F35 -0.00069 -0.00029 0.00060
F36 -0.01060 0.00193 0.00048
Na1 0.00461 0.00161 0.00103
Na2 0.00566 0.00018 -0.00054
Na3 -0.00334 -0.00033 0.00268
Na4 -0.00013 -0.00075 0.00000
Na5 -0.00055 0.00115 -0.00140
Na6 0.00098 -0.00081 0.00014
Na7 0.00205 0.00082 -0.00005
Si1 0.00287 0.00289 -0.00144
Si2 -0.00394 0.00168 0.00110
Si3 0.00053 -0.00493 -0.00097
Si4 0.06071 -0.01109 0.01990
Si5 -0.00482 -0.00072 -0.00093
Si6 0.00082 0.00005 -0.00042
K1 -0.00136 0.00066 -0.00030
K2 -0.00156 0.00045 -0.00195
K3 -0.00047 -0.00216 -0.00227

F26 moved by -0.01500 -0.00001 -0.00005
Li1 -0.00089 0.00082 0.00154
Li2 -0.00245 0.00051 -0.00032
Li3 -0.00062 0.00056 -0.00012
Li4 -0.00475 0.00124 -0.00128
Li5 0.00132 0.00051 0.00004
Li6 0.00146 -0.00167 0.00150
Li7 0.00414 0.00274 -0.00374
Li8 0.00042 0.00017 -0.00048
O1 0.00543 -0.01485 0.01453
O2 -0.00116 -0.00104 0.00142
O3 0.00139 -0.00011 0.00235
F1 0.00225 -0.00006 0.00109
F2 -0.04680 -0.01197 -0.03178
F3 -0.00182 0.00066 -0.00086
F4 0.00040 -0.00139 -0.00042
F5 -0.00101 0.00013 0.00082
F6 -0.00281 -0.00123 -0.00032
F7 -0.00022 0.00099 0.00182
F8 0.00197 0.00132 0.00426
F9 -0.00062 -0.00033 -0.00188
F10 -0.01405 0.02677 -0.01156
F11 0.00169 -0.00060 -0.00030
F12 -0.00284 -0.00044 0.00165
F13 0.00252 0.00171 -0.00336
F14 -0.00195 -0.00148 0.00040
F15 -0.00037 -0.00072 -0.00044
F16 -0.00162 0.00033 0.00112
F17 0.00035 -0.00088 0.00123
F18 0.00144 0.00276 -0.00055
F19 0.00052 -0.00275 0.00304
F20 -0.00019 -0.00015 -0.00006
F21 -0.00470 0.00028 0.00053
F22 -0.00049 0.00145 -0.00569
F23 -0.00007 -0.00024 0.00413
F24 -0.00107 0.00080 -0.00017
F25 0.00001 0.00007 -0.00161
F26 0.12175 -0.00849 0.05751
F27 0.00016 -0.00008 0.00262
F28 0.00154 -0.00156 -0.00072
F29 0.00080 0.00090 -0.00013
F30 -0.00384 0.00545 0.00156
F31 -0.00054 0.00015 -0.00270
F32 -0.00124 -0.00502 -0.00379
F33 -0.00057 -0.00210 0.00024
F34 -0.00022 0.00120 0.00057
F35 0.00020 -0.00034 0.00043
F36 0.01064 0.00103 0.00011
Na1 -0.00467 -0.00320 -0.00202
Na2 -0.00444 -0.00090 0.00018
Na3 0.00163 -0.00070 -0.00069
Na4 0.00031 -0.00138 0.00040
Na5 -0.00012 -0.00039 0.00048
Na6 0.00030 -0.00079 -0.00019
Na7 -0.00222 -0.00043 -0.00045
Si1 -0.00023 0.00229 -0.00060
Si2 0.00327 -0.00223 -0.00627
Si3 0.00170 0.00181 0.00519
Si4 -0.05927 0.00954 -0.02278
Si5 0.00289 0.00163 -0.00543
Si6 -0.00241 -0.00194 -0.00103
K1 0.00013 0.00042 -0.00036
K2 -0.00083 0.00104 -0.00030
K3 0.00043 0.00024 0.00157

F26 moved by -0.00222 0.01484 -0.00003
Li1 0.00022 0.00168 0.00217
Li2 -0.00142 0.00121 0.00260
Li3 -0.00061 -0.00060 0.00020
Li4 0.00112 0.01168 0.01516
Li5 0.00046 -0.00084 0.00163
Li6 0.00125 -0.00037 0.00192
Li7 -0.00165 0.00133 -0.00069
Li8 0.00107 0.00044 -0.00093
O1 0.01978 0.02365 -0.03955
O2 -0.00275 0.00126 0.00226
O3 0.00077 0.00152 0.00323
F1 0.00247 0.00080 0.00140
F2 0.00670 -0.00889 0.00336
F3 -0.00054 0.00080 0.00069
F4 -0.00002 -0.00021 -0.00092
F5 0.00026 0.00040 -0.00035
F6 -0.00132 0.00033 0.00029
F7 0.00199 -0.00198 -0.00038
F8 0.00165 0.00208 0.00440
F9 -0.00029 0.00004 -0.00107
F10 -0.02625 0.02481 -0.01423
F11 0.00114 0.00147 0.00109
F12 -0.00192 -0.00061 0.00209
F13 -0.00019 -0.00273 -0.00268
F14 0.00107 -0.00082 0.00019
F15 0.00040 0.00095 -0.00027
F16 -0.00172 0.00136 0.00174
F17 0.00004 -0.00025 0.00196
F18 0.00118 0.00285 -0.00023
F19 0.00518 0.00384 -0.00353
F20 -0.00045 -0.00004 -0.00152
F21 -0.00113 -0.00171 0.00020
F22 -0.00206 -0.00063 -0.00609
F23 -0.00061 -0.00307 0.00155
F24 -0.00037 0.00119 -0.00091
F25 -0.00069 0.00023 0.00006
F26 0.02673 -0.12635 0.04092
F27 0.00017 0.00035 -0.00352
F28 0.00128 -0.00094 -0.00079
F29 0.00036 0.00272 -0.00051
F30 -0.00555 0.00614 0.00162
F31 -0.00104 0.00007 -0.00227
F32 0.00223 0.00420 0.00486
F33 0.00170 0.00257 -0.00070
F34 -0.00005 0.00312 0.00023
F35 -0.00021 0.00039 0.00071
F36 0.00285 -0.00306 0.02407
Na1 -0.00041 0.00671 -0.00048
Na2 0.00096 0.00472 -0.00166
Na3 0.00053 0.00044 -0.00091
Na4 -0.00004 -0.00114 0.00126
Na5 0.00005 -0.00054 0.00117
Na6 0.00131 -0.00049 -0.00132
Na7 -0.00082 -0.00398 -0.00103
Si1 0.00089 -0.00205 -0.00246
Si2 0.00299 -0.00555 -0.00770
Si3 0.00062 -0.00405 -0.00136
Si4 -0.02166 0.06295 -0.02727
Si5 -0.01302 -0.00149 0.00581
Si6 -0.00056 -0.00430 -0.00161
K1 -0.00056 -0.00150 -0.00047
K2 -0.00109 0.00054 -0.00034
K3 -0.00048 -0.00059 -0.00116

F26 moved by 0.00222 -0.01484 0.00003
Li1 -0.00031 0.00071 -0.00051
Li2 0.00056 -0.00011 -0.00290
Li3 -0.00101 0.00266 -0.00081
Li4 0.00060 -0.01048 -0.01320
Li5 0.00121 0.00138 -0.00109
Li6 -0.00321 0.00060 -0.00223
Li7 0.00165 -0.00113 0.00025
Li8 0.00093 0.00027 0.00046
O1 -0.02050 -0.02420 0.03817
O2 -0.00171 -0.00194 0.00094
O3 0.00017 -0.00305 -0.00077
F1 0.00232 -0.00077 0.00122
F2 -0.00538 0.01026 -0.00272
F3 -0.00163 0.00104 -0.00102
F4 -0.00029 -0.00379 0.00033
F5 -0.00118 -0.00015 0.00197
F6 -0.00009 -0.00140 -0.00106
F7 -0.00147 0.00357 0.00291
F8 0.00161 -0.00061 0.00286
F9 -0.00052 -0.00022 -0.00178
F10 0.02769 -0.02338 0.00999
F11 0.00119 -0.00175 -0.00133
F12 -0.00031 -0.00002 -0.00066
F13 0.00166 0.00303 0.00358
F14 -0.00193 -0.00109 0.00040
F15 -0.00009 -0.00094 -0.00067
F16 -0.00082 -0.00040 0.00051
F17 -0.00020 -0.00093 0.00040
F18 0.00121 0.00196 -0.00122
F19 -0.00366 -0.00331 0.00439
F20 -0.00038 -0.00075 0.00181
F21 0.00177 0.00204 0.00054
F22 0.00078 0.00055 0.00646
F23 -0.00022 0.00143 -0.00256
F24 -0.00024 -0.00040 0.00100
F25 -0.00012 0.00039 -0.00183
F26 -0.02495 0.12634 -0.03906
F27 -0.00003 -0.00069 0.00647
F28 0.00152 -0.00229 -0.00058
F29 0.00059 -0.00241 0.00112
F30 0.00509 -0.00621 -0.00257
F31 -0.00067 -0.00004 -0.00249
F32 -0.00297 -0.00356 -0.00476
F33 -0.00157 -0.00505 0.00106
F34 0.00045 -0.00211 0.00031
F35 -0.00028 -0.00101 0.00031
F36 -0.00287 0.00615 -0.02381
Na1 0.00011 -0.00968 -0.00069
Na2 -0.00095 -0.00555 0.00172
Na3 -0.00222 -0.00143 0.00291
Na4 0.00021 -0.00098 -0.00086
Na5 -0.00072 0.00130 -0.00209
Na6 -0.00004 -0.00111 0.00126
Na7 0.00064 0.00437 0.00051
Si1 0.00175 0.00723 0.00045
Si2 -0.00373 0.00494 0.00257
Si3 0.00160 0.00097 0.00559
Si4 0.02252 -0.06522 0.02440
Si5 0.01093 0.00242 -0.01217
Si6 -0.00103 0.00244 0.00015
K1 -0.00066 0.00258 -0.00019
K2 -0.00130 0.00094 -0.00191
K3 0.00044 -0.00134 0.00044

F26 moved by -0.00004 -0.00700 0.01327
Li1 -0.00055 0.00195 -0.00279
Li2 0.00198 0.00330 -0.00570
Li3 -0.00097 0.00217 -0.00013
Li4 0.00460 0.00447 0.02514
Li5 0.00138 0.00197 -0.00149
Li6 -0.00493 0.00284 -0.00110
Li7 0.00204 -0.00043 0.00415
Li8 0.00137 -0.00171 -0.00277
O1 -0.02558 -0.04432 0.04406
O2 -0.00281 0.00036 0.00186
O3 -0.00034 -0.00067 -0.00033
F1 0.00256 -0.00016 0.00216
F2 0.01997 0.00996 0.00111
F3 -0.00079 0.00179 0.00053
F4 -0.00049 -0.00397 0.00063
F5 -0.00172 -0.00096 0.00269
F6 -0.00037 -0.00086 -0.00192
F7 -0.00250 0.00215 0.00365
F8 0.00138 -0.00008 0.00254
F9 -0.00023 0.00085 -0.00014
F10 0.01813 -0.01530 -0.00249
F11 0.00119 -0.00019 -0.00089
F12 -0.00063 0.00137 -0.00109
F13 0.00428 -0.00081 0.00492
F14 -0.00345 -0.00178 -0.00083
F15 0.00064 0.00072 -0.00080
F16 -0.00120 0.00032 0.00087
F17 -0.00044 0.00094 0.00189
F18 0.00123 0.00369 -0.00055
F19 -0.00522 -0.00658 0.00313
F20 -0.00052 -0.00193 0.00321
F21 0.00275 0.00096 -0.00149
F22 0.00422 -0.00353 0.01326
F23 -0.00584 0.00311 0.00682
F24 -0.00020 -0.00095 0.00088
F25 -0.00021 0.00164 0.00016
F26 -0.04952 0.08353 -0.23779
F27 -0.00004 -0.00150 0.00845
F28 0.00161 -0.00215 0.00012
F29 0.00073 -0.00171 0.00114
F30 0.00360 -0.00472 -0.00464
F31 -0.00080 0.00033 0.00059
F32 0.00094 0.00508 0.00059
F33 -0.00276 -0.00731 0.00167
F34 0.00034 -0.00121 -0.00052
F35 -0.00078 -0.00023 0.00224
F36 0.00154 0.01886 0.04218
Na1 0.00093 -0.00146 0.00549
Na2 -0.00519 -0.00419 0.00867
Na3 -0.00068 -0.00251 0.00334
Na4 0.00039 -0.00051 -0.00217
Na5 -0.00090 0.00214 -0.00246
Na6 0.00243 -0.00295 -0.00190
Na7 0.00023 0.00277 0.00277
Si1 0.00194 0.00287 -0.00263
Si2 -0.00218 0.00164 0.00435
Si3 0.00012 -0.00655 -0.00053
Si4 0.02620 -0.04731 0.09576
Si5 0.01706 0.00643 -0.01581
Si6 -0.00040 0.00013 -0.00269
K1 -0.00052 0.00204 0.00061
K2 -0.00179 0.00096 -0.00416
K3 -0.00130 -0.00279 -0.00190

F26 moved by 0.00004 0.00700 -0.01327
Li1 0.00046 0.00045 0.00447
Li2 -0.00282 -0.00216 0.00539
Li3 -0.00064 -0.00012 -0.00047
Li4 -0.00266 -0.00212 -0.02147
Li5 0.00030 -0.00143 0.00204
Li6 0.00295 -0.00260 0.00084
Li7 -0.00204 0.00065 -0.00458
Li8 0.00062 0.00240 0.00230
O1 0.02519 0.04504 -0.04608
O2 -0.00165 -0.00105 0.00133
O3 0.00128 -0.00084 0.00284
F1 0.00223 0.00019 0.00047
F2 -0.01888 -0.00879 -0.00041
F3 -0.00140 0.00005 -0.00088
F4 0.00019 -0.00004 -0.00123
F5 0.00082 0.00121 -0.00107
F6 -0.00106 -0.00020 0.00115
F7 0.00304 -0.00058 -0.00112
F8 0.00188 0.00156 0.00470
F9 -0.00058 -0.00103 -0.00272
F10 -0.01594 0.01607 -0.00125
F11 0.00114 -0.00007 0.00068
F12 -0.00161 -0.00200 0.00254
F13 -0.00285 0.00113 -0.00402
F14 0.00264 -0.00014 0.00145
F15 -0.00035 -0.00072 -0.00015
F16 -0.00136 0.00065 0.00139
F17 0.00028 -0.00213 0.00048
F18 0.00116 0.00113 -0.00091
F19 0.00671 0.00702 -0.00231
F20 -0.00032 0.00114 -0.00292
F21 -0.00212 -0.00064 0.00220
F22 -0.00537 0.00338 -0.01264
F23 0.00491 -0.00466 -0.00772
F24 -0.00042 0.00174 -0.00081
F25 -0.00058 -0.00101 -0.00194
F26 0.05572 -0.09032 0.24829
F27 0.00019 0.00116 -0.00554
F28 0.00119 -0.00107 -0.00151
F29 0.00022 0.00202 -0.00051
F30 -0.00421 0.00482 0.00368
F31 -0.00090 -0.00030 -0.00537
F32 -0.00178 -0.00458 -0.00065
F33 0.00294 0.00491 -0.00131
F34 0.00005 0.00225 0.00106
F35 0.00028 -0.00039 -0.00120
F36 -0.00156 -0.01670 -0.04316
Na1 -0.00108 -0.00032 -0.00651
Na2 0.00539 0.00340 -0.00864
Na3 -0.00100 0.00151 -0.00131
Na4 -0.00023 -0.00160 0.00258
Na5 0.00024 -0.00138 0.00152
Na6 -0.00118 0.00136 0.00184
Na7 -0.00039 -0.00237 -0.00331
Si1 0.00069 0.00229 0.00054
Si2 0.00151 -0.00232 -0.00958
Si3 0.00210 0.00349 0.00482
Si4 -0.03081 0.04983 -0.10797
Si5 -0.01933 -0.00549 0.00952
Si6 -0.00119 -0.00199 0.00128
K1 -0.00071 -0.00096 -0.00127
K2 -0.00061 0.00051 0.00190
K3 0.00128 0.00086 0.00117

F27 moved by 0.01500 0.00001 0.00005
Li1 0.01571 0.00907 0.00618
Li2 -0.00083 0.00286 -0.00302
Li3 -0.00023 0.00101 -0.00054
Li4 0.00111 0.00114 0.00073
Li5 -0.00105 -0.00043 -0.00144
Li6 -0.00040 0.00005 0.00000
Li7 -0.00066 0.00016 -0.00061
Li8 0.00100 0.00058 -0.00014
O1 -0.01074 0.00094 -0.00940
O2 -0.00358 0.00029 0.00200
O3 -0.00047 -0.00118 0.00076
F1 0.00423 0.00102 0.00136
F2 0.00114 0.00147 -0.00065
F3 -0.00099 0.00093 -0.00032
F4 -0.00108 -0.00121 0.00098
F5 0.06914 0.01730 0.01461
F6 -0.00030 -0.00035 0.00014
F7 0.01615 -0.02575 0.01921
F8 0.00170 0.00113 0.00450
F9 -0.00037 -0.00090 -0.00236
F10 0.00124 -0.00010 -0.00271
F11 0.00137 0.00006 -0.00003
F12 -0.00111 -0.00194 0.00155
F13 0.00608 0.00458 -0.00681
F14 -0.00001 -0.00134 0.00548
F15 0.00005 0.00007 -0.00025
F16 -0.00145 0.00093 0.00134
F17 0.00021 -0.00045 0.00081
F18 0.00124 0.00314 -0.00042
F19 0.00117 0.00012 0.00179
F20 0.01254 -0.00136 0.00685
F21 0.00051 -0.00007 0.00074
F22 -0.00228 -0.00096 0.00080
F23 -0.00025 -0.00139 -0.00022
F24 0.00051 0.00042 -0.00078
F25 -0.00084 0.00023 -0.00102
F26 0.00005 0.00015 -0.00082
F27 -0.19063 -0.00939 -0.08855
F28 0.00137 -0.00034 0.00070
F29 0.00090 -0.00039 0.00002
F30 -0.00073 0.00011 0.00005
F31 -0.00264 0.00332 -0.00054
F32 -0.00071 0.00026 0.00014
F33 -0.00321 0.00745 0.01248
F34 -0.00014 0.00110 0.00076
F35 0.00041 -0.00209 -0.00044
F36 -0.00131 0.00213 -0.00044
Na1 0.00012 -0.00094 -0.00094
Na2 0.00082 0.00035 -0.00201
Na3 -0.00137 -0.00046 0.00060
Na4 0.01185 -0.00548 -0.00150
Na5 -0.00909 0.00191 0.00117
Na6 0.00225 0.00035 0.00089
Na7 0.00088 0.00055 -0.00056
Si1 -0.00055 0.00343 0.00026
Si2 0.00085 -0.00022 -0.00384
Si3 0.00222 -0.00132 0.00282
Si4 0.00347 -0.00351 0.00710
Si5 0.07787 0.00006 0.03907
Si6 0.00067 -0.00398 -0.00435
K1 -0.00156 -0.00053 -0.00162
K2 0.00094 -0.00105 0.00048
K3 -0.00123 -0.00146 -0.00011

F27 moved by -0.01500 -0.00001 -0.00005
Li1 -0.01720 -0.00784 -0.00527
Li2 -0.00007 -0.00178 0.00280
Li3 -0.00138 0.00103 -0.00006
Li4 0.00054 0.00037 0.00114
Li5 0.00274 0.00098 0.00204
Li6 -0.00152 0.00018 -0.00029
Li7 0.00066 0.00009 0.00013
Li8 0.00099 0.00011 -0.00033
O1 0.00992 -0.00161 0.00826
O2 -0.00089 -0.00096 0.00119
O3 0.00142 -0.00034 0.00173
F1 0.00057 -0.00096 0.00127
F2 -0.00025 -0.00027 0.00109
F3 -0.00119 0.00090 -0.00002
F4 0.00079 -0.00277 -0.00157
F5 -0.06721 -0.01625 -0.01243
F6 -0.00113 -0.00072 -0.00089
F7 -0.01548 0.02678 -0.01633
F8 0.00157 0.00035 0.00274
F9 -0.00045 0.00072 -0.00051
F10 0.00121 0.00078 -0.00114
F11 0.00096 -0.00033 -0.00017
F12 -0.00113 0.00128 -0.00010
F13 -0.00476 -0.00442 0.00792
F14 -0.00089 -0.00057 -0.00487
F15 0.00025 -0.00006 -0.00069
F16 -0.00110 0.00001 0.00092
F17 -0.00036 -0.00074 0.00155
F18 0.00116 0.00167 -0.00103
F19 0.00044 0.00046 -0.00102
F20 -0.01371 0.00058 -0.00683
F21 0.00010 0.00037 0.00000
F22 0.00100 0.00086 -0.00049
F23 -0.00059 -0.00023 -0.00078
F24 -0.00115 0.00038 0.00085
F25 0.00004 0.00039 -0.00075
F26 0.00023 0.00000 -0.00068
F27 0.18633 0.01071 0.08710
F28 0.00145 -0.00291 -0.00211
F29 0.00006 0.00071 0.00062
F30 0.00011 -0.00002 -0.00097
F31 0.00097 -0.00322 -0.00419
F32 -0.00009 0.00031 -0.00013
F33 0.00311 -0.01006 -0.01230
F34 0.00054 -0.00008 -0.00023
F35 -0.00089 0.00149 0.00148
F36 0.00136 0.00071 0.00053
Na1 -0.00025 -0.00070 -0.00007
Na2 -0.00075 -0.00115 0.00204
Na3 -0.00031 -0.00055 0.00141
Na4 -0.01114 0.00289 0.00145
Na5 0.00849 -0.00119 -0.00214
Na6 -0.00100 -0.00195 -0.00094
Na7 -0.00107 -0.00016 0.00005
Si1 0.00316 0.00171 -0.00234
Si2 -0.00153 -0.00039 -0.00139
Si3 0.00001 -0.00176 0.00144
Si4 -0.00160 0.00065 -0.00744
Si5 -0.07708 0.00071 -0.03986
Si6 -0.00232 0.00211 0.00291
K1 0.00035 0.00162 0.00096
K2 -0.00331 0.00257 -0.00273
K3 0.00121 -0.00044 -0.00060

F27 moved by -0.00222 0.01484 -0.00003
Li1 0.00854 0.01484 0.00456
Li2 0.00078 0.00058 0.00195
Li3 -0.00047 0.00114 -0.00125
Li4 0.00103 0.00003 0.00202
Li5 0.00089 0.00120 0.00053
Li6 -0.00148 0.00067 0.00072
Li7 -0.00002 -0.00016 0.00027
Li8 0.00124 -0.00108 0.00041
O1 0.00185 -0.00757 -0.01339
O2 -0.00309 0.00045 0.00312
O3 0.00081 0.00123 0.00189
F1 0.00235 0.00073 0.00156
F2 0.00075 0.00090 -0.00045
F3 -0.00134 0.00188 -0.00038
F4 -0.00022 -0.00266 0.00115
F5 0.00906 -0.00930 0.00202
F6 -0.00073 0.00020 -0.00032
F7 -0.02920 0.02296 -0.02106
F8 0.00191 0.00082 0.00465
F9 -0.00080 0.00130 -0.00016
F10 0.00216 -0.00019 -0.00262
F11 0.00101 0.00072 0.00013
F12 -0.00116 0.00245 -0.00026
F13 0.00294 -0.00059 -0.00079
F14 -0.00035 -0.00498 -0.00001
F15 -0.00021 0.00006 0.00019
F16 -0.00156 0.00226 0.00187
F17 -0.00047 0.00140 0.00075
F18 0.00175 0.00382 0.00002
F19 0.00071 0.00011 -0.00013
F20 -0.00371 -0.00313 -0.00209
F21 0.00046 0.00032 -0.00039
F22 -0.00051 0.00072 -0.00285
F23 -0.00071 -0.00016 -0.00125
F24 -0.00065 -0.00050 0.00038
F25 -0.00030 0.00162 -0.00120
F26 0.00006 0.00058 -0.00197
F27 0.01806 -0.09568 0.01064
F28 0.00249 -0.00207 0.00035
F29 -0.00010 0.00079 0.00107
F30 -0.00027 0.00055 -0.00055
F31 0.00115 0.00811 0.00535
F32 -0.00057 0.00063 -0.00024
F33 0.01357 0.01368 0.03023
F34 -0.00004 0.00156 0.00112
F35 -0.00211 0.00270 0.00141
F36 0.00086 0.00183 -0.00117
Na1 -0.00008 -0.00134 -0.00026
Na2 0.00020 -0.00080 0.00242
Na3 -0.00095 -0.00080 0.00129
Na4 -0.00475 0.00662 0.00198
Na5 0.00160 0.00178 -0.00128
Na6 0.00053 -0.00437 0.00009
Na7 0.00073 0.00125 -0.00203
Si1 0.00320 -0.00241 -0.00309
Si2 -0.00035 -0.00503 -0.00310
Si3 0.00197 -0.00422 0.00114
Si4 -0.00216 -0.00211 0.00351
Si5 -0.01732 0.05379 -0.01684
Si6 -0.00235 -0.00224 -0.00823
K1 -0.00153 0.00033 -0.00159
K2 -0.00330 -0.00276 0.00039
K3 0.00014 -0.00244 -0.00030

F27 moved by 0.00222 -0.01484 0.00003
Li1 -0.00908 -0.01246 -0.00310
Li2 -0.00163 0.00054 -0.00219
Li3 -0.00115 0.00089 0.00065
Li4 0.00064 0.00148 -0.00014
Li5 0.00078 -0.00067 0.00002
Li6 -0.00046 -0.00044 -0.00100
Li7 0.00001 0.00040 -0.00074
Li8 0.00076 0.00178 -0.00087
O1 -0.00283 0.00693 0.01248
O2 -0.00137 -0.00113 0.00006
O3 0.00013 -0.00274 0.00061
F1 0.00243 -0.00071 0.00106
F2 0.00014 0.00032 0.00087
F3 -0.00083 -0.00005 0.00003
F4 -0.00008 -0.00132 -0.00176
F5 -0.01049 0.00936 -0.00050
F6 -0.00070 -0.00127 -0.00043
F7 0.03069 -0.02199 0.02428
F8 0.00135 0.00066 0.00259
F9 0.00000 -0.00147 -0.00271
F10 0.00026 0.00087 -0.00126
F11 0.00132 -0.00100 -0.00034
F12 -0.00108 -0.00311 0.00171
F13 -0.00147 0.00095 0.00169
F14 -0.00053 0.00308 0.00057
F15 0.00052 -0.00006 -0.00113
F16 -0.00100 -0.00131 0.00039
F17 0.00031 -0.00259 0.00162
F18 0.00064 0.00098 -0.00149
F19 0.00090 0.00047 0.00093
F20 0.00283 0.00232 0.00236
F21 0.00017 -0.00001 0.00114
F22 -0.00078 -0.00080 0.00310
F23 -0.00014 -0.00146 0.00025
F24 0.00004 0.00130 -0.00030
F25 -0.00050 -0.00100 -0.00057
F26 0.00021 -0.00043 0.00046
F27 -0.01830 0.09576 -0.00752
F28 0.00029 -0.00114 -0.00174
F29 0.00104 -0.00049 -0.00044
F30 -0.00034 -0.00046 -0.00036
F31 -0.00291 -0.00833 -0.01033
F32 -0.00023 -0.00006 0.00025
F33 -0.01314 -0.01593 -0.02926
F34 0.00043 -0.00053 -0.00058
F35 0.00158 -0.00326 -0.00036
F36 -0.00084 0.00103 0.00126
Na1 -0.00005 -0.00031 -0.00075
Na2 -0.00013 0.00000 -0.00239
Na3 -0.00073 -0.00020 0.00073
Na4 0.00532 -0.00895 -0.00191
Na5 -0.00221 -0.00100 0.00034
Na6 0.00073 0.00279 -0.00015
Na7 -0.00090 -0.00085 0.00152
Si1 -0.00052 0.00758 0.00099
Si2 -0.00034 0.00441 -0.00214
Si3 0.00024 0.00112 0.00313
Si4 0.00419 -0.00078 -0.00371
Si5 0.01498 -0.05250 0.01028
Si6 0.00077 0.00035 0.00688
K1 0.00031 0.00077 0.00094
K2 0.00089 0.00429 -0.00265
K3 -0.00017 0.00051 -0.00042

F27 moved by -0.00004 -0.00700 0.01327
Li1 -0.00417 -0.00556 0.00541
Li2 -0.00318 0.00319 -0.00401
Li3 -0.00018 -0.00004 -0.00191
Li4 0.00043 0.00243 -0.00215
Li5 0.00025 -0.00059 -0.00143
Li6 0.00033 0.00088 -0.00314
Li7 0.00001 0.00105 -0.00182
Li8 0.00079 0.00106 -0.00033
O1 -0.01061 -0.01530 0.05284
O2 -0.00351 0.00158 0.00252
O3 -0.00011 -0.00177 0.00049
F1 0.00249 -0.00033 0.00033
F2 -0.00056 -0.00066 0.00079
F3 -0.00083 0.00052 0.00041
F4 0.00017 0.00145 0.00229
F5 -0.00118 0.00501 -0.01039
F6 -0.00040 -0.00071 0.00045
F7 0.02693 -0.02229 0.01123
F8 0.00199 0.00192 0.00523
F9 -0.00059 0.00008 -0.00226
F10 -0.00275 0.00071 0.00011
F11 0.00126 -0.00043 -0.00047
F12 -0.00108 -0.00277 0.00163
F13 -0.00399 -0.00073 -0.00247
F14 0.00362 0.00109 0.00158
F15 0.00006 0.00050 0.00017
F16 -0.00104 0.00027 0.00044
F17 0.00023 -0.00151 0.00065
F18 0.00131 0.00318 -0.00035
F19 0.00119 -0.00035 0.00265
F20 0.00912 0.00028 0.00259
F21 0.00010 -0.00090 0.00225
F22 -0.00093 -0.00427 0.00564
F23 0.00002 -0.00201 0.00087
F24 -0.00121 0.00105 0.00177
F25 -0.00068 -0.00010 -0.00051
F26 -0.00084 -0.00482 0.00441
F27 -0.07508 0.04204 -0.17835
F28 0.00161 -0.00018 -0.00005
F29 0.00025 0.00100 -0.00091
F30 -0.00060 -0.00023 0.00099
F31 -0.00111 0.00347 -0.00356
F32 -0.00020 0.00111 0.00239
F33 0.00632 0.01227 0.00540
F34 0.00002 0.00131 0.00090
F35 0.00116 -0.00249 -0.00151
F36 -0.00114 -0.00208 -0.00104
Na1 -0.00005 0.00036 -0.00193
Na2 -0.00152 0.00209 -0.00291
Na3 -0.00084 -0.00031 -0.00057
Na4 0.00139 -0.00368 0.00489
Na5 -0.00199 -0.00046 0.00290
Na6 0.00121 0.00116 0.00194
Na7 0.00106 -0.00278 -0.00223
Si1 0.00042 0.00444 0.00316
Si2 0.00014 0.00104 -0.00410
Si3 0.00174 -0.00276 0.00012
Si4 0.01895 0.01270 -0.00110
Si5 0.03749 -0.02565 0.10288
Si6 -0.00103 -0.00746 -0.00361
K1 -0.00140 -0.00069 -0.00091
K2 0.00103 0.00481 0.00088
K3 -0.00033 -0.00006 0.00077

F27 moved by 0.00004 0.00700 -0.01327
Li1 0.00423 0.00815 -0.00380
Li2 0.00237 -0.00209 0.00378
Li3 -0.00144 0.00209 0.00131
Li4 0.00124 -0.00094 0.00401
Li5 0.00142 0.00113 0.00197
Li6 -0.00229 -0.00064 0.00288
Li7 -0.00001 -0.00080 0.00135
Li8 0.00121 -0.00037 -0.00015
O1 0.00933 0.01407 -0.05154
O2 -0.00096 -0.00225 0.00069
O3 0.00104 0.00024 0.00199
F1 0.00229 0.00034 0.00230
F2 0.00144 0.00187 -0.00039
F3 -0.00135 0.00132 -0.00074
F4 -0.00048 -0.00550 -0.00292
F5 -0.00035 -0.00490 0.01194
F6 -0.00103 -0.00036 -0.00121
F7 -0.02572 0.02335 -0.00860
F8 0.00127 -0.00045 0.00202
F9 -0.00022 -0.00025 -0.00060
F10 0.00510 -0.00001 -0.00397
F11 0.00107 0.00015 0.00025
F12 -0.00116 0.00211 -0.00019
F13 0.00543 0.00109 0.00328
F14 -0.00445 -0.00296 -0.00102
F15 0.00024 -0.00049 -0.00111
F16 -0.00151 0.00068 0.00182
F17 -0.00039 0.00032 0.00171
F18 0.00108 0.00165 -0.00110
F19 0.00041 0.00092 -0.00186
F20 -0.01010 -0.00110 -0.00227
F21 0.00054 0.00121 -0.00150
F22 -0.00036 0.00426 -0.00546
F23 -0.00088 0.00040 -0.00185
F24 0.00061 -0.00026 -0.00169
F25 -0.00013 0.00073 -0.00125
F26 0.00108 0.00487 -0.00586
F27 0.06896 -0.04207 0.17179
F28 0.00119 -0.00305 -0.00131
F29 0.00070 -0.00070 0.00153
F30 -0.00001 0.00031 -0.00192
F31 -0.00059 -0.00336 -0.00112
F32 -0.00060 -0.00051 -0.00234
F33 -0.00621 -0.01474 -0.00530
F34 0.00037 -0.00029 -0.00036
F35 -0.00167 0.00187 0.00256
F36 0.00115 0.00489 0.00107
Na1 -0.00007 -0.00198 0.00094
Na2 0.00156 -0.00287 0.00295
Na3 -0.00084 -0.00070 0.00258
Na4 -0.00119 0.00153 -0.00453
Na5 0.00132 0.00124 -0.00383
Na6 0.00005 -0.00276 -0.00198
Na7 -0.00122 0.00313 0.00173
Si1 0.00223 0.00076 -0.00523
Si2 -0.00083 -0.00164 -0.00110
Si3 0.00048 -0.00037 0.00409
Si4 -0.01660 -0.01537 0.00110
Si5 -0.03330 0.02696 -0.10129
Si6 -0.00055 0.00561 0.00209
K1 0.00018 0.00178 0.00027
K2 -0.00344 -0.00331 -0.00319
K3 0.00030 -0.00187 -0.00148

F28 moved by 0.01500 0.00001 0.00005
Li1 0.01031 -0.00001 0.00253
Li2 0.00146 0.00199 -0.00080
Li3 -0.00762 0.00151 0.00026
Li4 0.00066 0.00112 0.00104
Li5 0.00642 -0.00208 -0.00110
Li6 -0.00286 -0.00041 -0.00044
Li7 -0.00035 0.00096 -0.00100
Li8 0.00039 0.00256 -0.00135
O1 -0.00072 -0.00046 -0.00030
O2 0.00910 -0.00558 0.00034
O3 0.00076 -0.00086 0.00121
F1 0.00196 -0.00053 0.00100
F2 0.00004 0.00031 0.00013
F3 -0.00078 0.00252 -0.00040
F4 0.04799 0.01931 -0.01889
F5 0.00059 0.00028 0.00022
F6 0.00041 -0.00053 0.00053
F7 0.00118 0.00161 0.00202
F8 0.00515 -0.00819 -0.01643
F9 0.00590 0.00253 -0.00131
F10 0.00129 -0.00046 -0.00272
F11 0.00063 0.00000 0.00001
F12 -0.00047 -0.00034 0.00072
F13 -0.00041 0.00035 -0.00138
F14 -0.00023 -0.00074 0.00040
F15 0.01005 0.00659 0.00247
F16 -0.00087 0.00061 0.00107
F17 -0.00057 -0.00157 0.00216
F18 0.00406 -0.01994 -0.00188
F19 -0.00137 -0.00224 0.00244
F20 -0.00393 -0.00868 -0.00295
F21 0.00061 -0.00026 0.00062
F22 -0.00074 0.00061 0.00034
F23 -0.00043 -0.00269 -0.00053
F24 0.00687 -0.00161 0.00137
F25 0.00157 0.00012 -0.00062
F26 -0.00001 -0.00009 -0.00057
F27 0.00003 0.00094 0.00230
F28 -0.26053 0.07170 0.02368
F29 0.00028 0.00031 -0.00066
F30 0.00074 0.00048 -0.00128
F31 0.05014 -0.01275 0.03774
F32 0.00147 0.00044 -0.00017
F33 0.00040 -0.00119 0.00014
F34 0.00135 0.00078 -0.00013
F35 -0.00018 -0.00086 0.00026
F36 -0.00078 0.00187 0.00081
Na1 0.00109 -0.00151 -0.00025
Na2 -0.00023 -0.00048 -0.00015
Na3 0.00063 0.00013 0.00133
Na4 -0.00595 -0.00234 -0.00033
Na5 -0.00035 0.00129 0.00105
Na6 -0.00108 0.00064 -0.00193
Na7 -0.00146 0.00096 0.00087
Si1 0.00209 0.00346 -0.00072
Si2 -0.00305 -0.00070 -0.00235
Si3 -0.01312 -0.00518 0.00168
Si4 0.00275 -0.00141 0.00111
Si5 -0.00254 -0.00082 -0.00369
Si6 0.13277 -0.03940 -0.02664
K1 0.00038 0.00001 -0.00180
K2 -0.00156 0.00077 -0.00105
K3 0.00063 -0.00277 0.00191

F28 moved by -0.01500 -0.00001 -0.00005
Li1 -0.01032 0.00251 -0.00062
Li2 -0.00232 -0.00084 0.00052
Li3 0.00602 0.00054 -0.00082
Li4 0.00101 0.00040 0.00081
Li5 -0.00517 0.00324 0.00152
Li6 0.00093 0.00061 0.00016
Li7 0.00034 -0.00072 0.00052
Li8 0.00163 -0.00188 0.00090
O1 -0.00033 -0.00041 -0.00032
O2 -0.01363 0.00488 0.00283
O3 0.00016 -0.00067 0.00127
F1 0.00284 0.00055 0.00162
F2 0.00085 0.00090 0.00029
F3 -0.00138 -0.00071 0.00006
F4 -0.04680 -0.02241 0.01759
F5 -0.00151 -0.00001 0.00140
F6 -0.00183 -0.00054 -0.00129
F7 -0.00067 0.00001 0.00053
F8 -0.00212 0.00967 0.02371
F9 -0.00680 -0.00278 -0.00154
F10 0.00110 0.00115 -0.00114
F11 0.00171 -0.00028 -0.00022
F12 -0.00177 -0.00032 0.00072
F13 0.00188 -0.00001 0.00224
F14 -0.00062 -0.00116 0.00019
F15 -0.00993 -0.00676 -0.00356
F16 -0.00169 0.00034 0.00118
F17 0.00041 0.00037 0.00019
F18 -0.00191 0.02483 0.00040
F19 0.00302 0.00278 -0.00162
F20 0.00322 0.00775 0.00315
F21 0.00002 0.00057 0.00013
F22 -0.00058 -0.00070 -0.00004
F23 -0.00042 0.00107 -0.00045
F24 -0.00752 0.00248 -0.00131
F25 -0.00239 0.00048 -0.00114
F26 0.00027 0.00019 -0.00090
F27 0.00010 -0.00128 0.00065
F28 0.24736 -0.06900 -0.02127
F29 0.00067 -0.00001 0.00129
F30 -0.00135 -0.00038 0.00035
F31 -0.05036 0.01233 -0.04101
F32 -0.00228 0.00011 0.00019
F33 -0.00026 -0.00127 0.00021
F34 -0.00096 0.00026 0.00066
F35 -0.00031 0.00023 0.00077
F36 0.00079 0.00096 -0.00073
Na1 -0.00120 -0.00011 -0.00077
Na2 0.00028 -0.00030 0.00018
Na3 -0.00234 -0.00115 0.00067
Na4 0.00615 0.00018 0.00072
Na5 -0.00032 -0.00053 -0.00196
Na6 0.00235 -0.00221 0.00188
Na7 0.00132 -0.00059 -0.00139
Si1 0.00055 0.00174 -0.00132
Si2 0.00238 0.00008 -0.00285
Si3 0.01541 0.00221 0.00256
Si4 -0.00055 -0.00134 -0.00130
Si5 0.00044 0.00169 -0.00260
Si6 -0.12044 0.03071 0.02071
K1 -0.00164 0.00108 0.00114
K2 -0.00083 0.00073 -0.00120
K3 -0.00068 0.00085 -0.00261

F28 moved by -0.00222 0.01484 -0.00003
Li1 -0.00649 0.00497 -0.00644
Li2 -0.00210 -0.00409 0.00079
Li3 0.00017 0.00377 0.00067
Li4 0.00117 -0.00112 0.00072
Li5 -0.00723 0.02020 -0.00140
Li6 -0.00051 -0.00109 0.00059
Li7 0.00094 -0.00132 0.00120
Li8 0.00292 -0.00429 0.00258
O1 -0.00050 -0.00037 0.00054
O2 -0.00848 -0.00261 0.00241
O3 -0.00018 -0.00091 0.00035
F1 0.00278 0.00118 0.00160
F2 0.00064 0.00102 -0.00005
F3 0.00016 0.00101 -0.00018
F4 0.01820 -0.00610 -0.00622
F5 -0.00127 0.00014 0.00195
F6 -0.00164 -0.00093 -0.00169
F7 -0.00001 -0.00014 0.00117
F8 -0.00960 0.00096 0.02597
F9 -0.00172 -0.00214 -0.00248
F10 0.00070 0.00159 -0.00055
F11 0.00152 -0.00025 -0.00072
F12 -0.00124 -0.00019 0.00002
F13 0.00142 -0.00056 0.00265
F14 -0.00026 -0.00095 0.00099
F15 0.00166 -0.00108 0.00101
F16 -0.00131 0.00038 0.00069
F17 -0.00028 0.00115 -0.00118
F18 -0.02595 0.05495 0.00153
F19 0.00105 0.00557 -0.00368
F20 -0.00267 0.01857 0.00992
F21 0.00017 0.00165 0.00014
F22 -0.00020 0.00158 0.00001
F23 -0.00099 0.00372 -0.00032
F24 -0.00412 0.00091 -0.00102
F25 -0.00171 0.00072 -0.00140
F26 0.00010 0.00074 -0.00102
F27 0.00135 -0.00062 0.00282
F28 0.10672 -0.15051 -0.01520
F29 0.00050 0.00009 0.00139
F30 -0.00030 -0.00015 -0.00155
F31 -0.02301 -0.00799 -0.01863
F32 -0.00067 0.00119 0.00074
F33 -0.00005 -0.00083 0.00081
F34 -0.00028 -0.00044 0.00028
F35 -0.00052 0.00094 0.00071
F36 0.00046 0.00083 -0.00062
Na1 -0.00080 -0.00073 0.00119
Na2 0.00008 -0.00074 0.00009
Na3 -0.00244 -0.00383 -0.00093
Na4 0.00213 0.00100 -0.00083
Na5 0.00011 -0.00078 -0.00307
Na6 0.00159 -0.00094 0.00178
Na7 0.00114 -0.00023 -0.00194
Si1 0.00143 0.00043 -0.00006
Si2 0.00094 0.00093 -0.00026
Si3 0.00377 -0.00074 0.00276
Si4 0.00038 -0.00194 -0.00184
Si5 -0.00114 0.00128 -0.00601
Si6 -0.04295 0.06631 0.00991
K1 -0.00151 0.00159 -0.00082
K2 -0.00118 -0.00056 -0.00116
K3 -0.00092 -0.00009 0.00124

F28 moved by 0.00222 -0.01484 0.00003
Li1 0.00636 -0.00240 0.00821
Li2 0.00119 0.00518 -0.00105
Li3 -0.00173 -0.00172 -0.00129
Li4 0.00047 0.00263 0.00114
Li5 0.00756 -0.01769 0.00148
Li6 -0.00140 0.00134 -0.00087
Li7 -0.00093 0.00156 -0.00165
Li8 -0.00094 0.00500 -0.00309
O1 -0.00054 -0.00050 -0.00117
O2 0.00398 0.00202 0.00078
O3 0.00113 -0.00061 0.00215
F1 0.00201 -0.00115 0.00104
F2 0.00025 0.00019 0.00046
F3 -0.00235 0.00084 -0.00016
F4 -0.01882 0.00179 0.00572
F5 0.00033 0.00012 -0.00032
F6 0.00020 -0.00015 0.00093
F7 0.00052 0.00173 0.00135
F8 0.01287 0.00077 -0.01879
F9 0.00091 0.00197 -0.00039
F10 0.00169 -0.00090 -0.00331
F11 0.00082 -0.00002 0.00052
F12 -0.00100 -0.00046 0.00142
F13 0.00005 0.00088 -0.00177
F14 -0.00059 -0.00096 -0.00040
F15 -0.00135 0.00112 -0.00195
F16 -0.00124 0.00058 0.00157
F17 0.00012 -0.00233 0.00356
F18 0.02950 -0.05237 -0.00309
F19 0.00057 -0.00492 0.00440
F20 0.00176 -0.01879 -0.00932
F21 0.00045 -0.00134 0.00061
F22 -0.00109 -0.00168 0.00028
F23 0.00016 -0.00536 -0.00067
F24 0.00341 -0.00012 0.00108
F25 0.00093 -0.00008 -0.00037
F26 0.00016 -0.00064 -0.00046
F27 -0.00119 0.00026 0.00014
F28 -0.10761 0.14765 0.01552
F29 0.00045 0.00022 -0.00076
F30 -0.00032 0.00023 0.00064
F31 0.02104 0.00837 0.01371
F32 -0.00012 -0.00058 -0.00070
F33 0.00019 -0.00164 -0.00045
F34 0.00067 0.00146 0.00028
F35 0.00004 -0.00155 0.00034
F36 -0.00044 0.00198 0.00067
Na1 0.00066 -0.00089 -0.00220
Na2 -0.00003 -0.00004 -0.00005
Na3 0.00078 0.00282 0.00296
Na4 -0.00190 -0.00310 0.00125
Na5 -0.00077 0.00153 0.00211
Na6 -0.00032 -0.00066 -0.00181
Na7 -0.00129 0.00059 0.00140
Si1 0.00120 0.00474 -0.00203
Si2 -0.00159 -0.00154 -0.00497
Si3 -0.00156 -0.00244 0.00149
Si4 0.00179 -0.00080 0.00167
Si5 -0.00098 -0.00037 -0.00028
Si6 0.04592 -0.06944 -0.01271
K1 0.00027 -0.00050 0.00014
K2 -0.00122 0.00204 -0.00109
K3 0.00089 -0.00184 -0.00193

F28 moved by -0.00004 -0.00700 0.01327
Li1 -0.00160 -0.00628 0.00048
Li2 -0.00031 0.00220 0.00136
Li3 0.00031 -0.00018 -0.00052
Li4 0.00068 0.00149 0.00114
Li5 0.00549 -0.01233 0.00814
Li6 -0.00076 0.00132 -0.00021
Li7 -0.00067 0.00142 -0.00132
Li8 0.00023 0.00244 -0.00080
O1 -0.00037 0.00021 0.00065
O2 -0.00294 0.00256 -0.00337
O3 0.00079 -0.00135 0.00283
F1 0.00239 -0.00044 0.00194
F2 0.00014 0.00017 0.00143
F3 -0.00185 0.00063 -0.00125
F4 -0.03053 -0.00872 0.00019
F5 -0.00023 0.00063 0.00082
F6 0.00004 -0.00090 0.00084
F7 0.00047 0.00191 0.00232
F8 -0.01736 0.01984 0.02815
F9 -0.00167 -0.00099 -0.00336
F10 0.00091 0.00111 -0.00110
F11 0.00090 -0.00060 0.00139
F12 -0.00129 -0.00124 0.00197
F13 0.00096 0.00081 0.00281
F14 -0.00006 -0.00038 0.00087
F15 0.00270 0.00279 -0.00234
F16 -0.00143 0.00019 0.00213
F17 0.00029 -0.00246 0.00287
F18 0.01318 -0.01997 -0.01052
F19 0.00137 -0.00498 0.00168
F20 -0.00031 0.00141 -0.00364
F21 0.00041 -0.00065 0.00049
F22 -0.00075 -0.00113 -0.00035
F23 -0.00017 -0.00261 -0.00103
F24 0.00027 -0.00001 -0.00099
F25 0.00001 -0.00008 -0.00166
F26 0.00018 -0.00036 0.00015
F27 0.00072 0.00108 0.00201
F28 -0.01093 0.05245 -0.08248
F29 0.00037 -0.00030 0.00175
F30 -0.00059 -0.00038 0.00075
F31 0.04597 -0.00388 0.01500
F32 -0.00035 0.00064 -0.00058
F33 0.00016 -0.00058 0.00070
F34 0.00008 0.00026 0.00119
F35 -0.00015 -0.00080 0.00103
F36 -0.00002 0.00158 0.00163
Na1 0.00043 0.00068 -0.00260
Na2 -0.00006 -0.00013 -0.00066
Na3 -0.00045 -0.00010 0.00232
Na4 -0.00058 -0.00307 0.00234
Na5 -0.00019 -0.00043 -0.00079
Na6 -0.00046 0.00062 -0.00198
Na7 0.00118 -0.00112 -0.00098
Si1 0.00119 0.00516 -0.00504
Si2 -0.00073 0.00109 -0.00656
Si3 0.00140 -0.00234 0.00849
Si4 0.00100 -0.00183 -0.00456
Si5 -0.00172 -0.00202 -0.00504
Si6 -0.00394 -0.02396 0.04926
K1 -0.00204 -0.00032 -0.00274
K2 -0.00116 0.00119 -0.00109
K3 0.00138 0.00111 -0.00367

F28 moved by 0.00004 0.00700 -0.01327
Li1 0.00149 0.00870 0.00134
Li2 -0.00058 -0.00109 -0.00164
Li3 -0.00188 0.00222 -0.00009
Li4 0.00098 0.00002 0.00071
Li5 -0.00430 0.01346 -0.00752
Li6 -0.00116 -0.00108 -0.00007
Li7 0.00068 -0.00118 0.00085
Li8 0.00178 -0.00176 0.00034
O1 -0.00067 -0.00108 -0.00127
O2 -0.00161 -0.00319 0.00656
O3 0.00014 -0.00018 -0.00034
F1 0.00240 0.00047 0.00068
F2 0.00075 0.00104 -0.00100
F3 -0.00034 0.00120 0.00090
F4 0.03045 0.00472 -0.00059
F5 -0.00069 -0.00037 0.00080
F6 -0.00148 -0.00017 -0.00160
F7 0.00004 -0.00030 0.00021
F8 0.02096 -0.01881 -0.02124
F9 0.00082 0.00079 0.00047
F10 0.00148 -0.00042 -0.00275
F11 0.00145 0.00032 -0.00161
F12 -0.00096 0.00057 -0.00052
F13 0.00051 -0.00047 -0.00191
F14 -0.00079 -0.00152 -0.00029
F15 -0.00240 -0.00279 0.00142
F16 -0.00113 0.00076 0.00013
F17 -0.00043 0.00126 -0.00052
F18 -0.01075 0.02478 0.00881
F19 0.00024 0.00567 -0.00091
F20 -0.00048 -0.00226 0.00388
F21 0.00021 0.00096 0.00026
F22 -0.00055 0.00104 0.00064
F23 -0.00067 0.00101 0.00005
F24 -0.00092 0.00082 0.00106
F25 -0.00082 0.00071 -0.00012
F26 0.00008 0.00045 -0.00162
F27 -0.00057 -0.00141 0.00095
F28 0.01315 -0.05608 0.08096
F29 0.00058 0.00061 -0.00113
F30 -0.00003 0.00047 -0.00165
F31 -0.04678 0.00399 -0.01971
F32 -0.00045 -0.00005 0.00062
F33 -0.00002 -0.00189 -0.00035
F34 0.00030 0.00077 -0.00064
F35 -0.00034 0.00017 0.00000
F36 0.00004 0.00124 -0.00155
Na1 -0.00058 -0.00230 0.00159
Na2 0.00011 -0.00065 0.00068
Na3 -0.00124 -0.00093 -0.00032
Na4 0.00078 0.00094 -0.00191
Na5 -0.00048 0.00118 -0.00013
Na6 0.00172 -0.00221 0.00195
Na7 -0.00134 0.00148 0.00044
Si1 0.00143 0.00003 0.00299
Si2 0.00008 -0.00170 0.00133
Si3 0.00089 -0.00076 -0.00421
Si4 0.00115 -0.00092 0.00433
Si5 -0.00040 0.00291 -0.00125
Si6 0.00191 0.02217 -0.05042
K1 0.00081 0.00141 0.00209
K2 -0.00123 0.00030 -0.00115
K3 -0.00139 -0.00300 0.00294

F29 moved by 0.01500 0.00001 0.00005
Li1 0.00042 0.00133 0.00107
Li2 0.00008 0.00084 0.00015
Li3 -0.00124 0.00094 -0.00133
Li4 0.00091 0.00082 0.00094
Li5 0.00073 0.00026 0.00032
Li6 -0.00125 -0.00007 -0.00057
Li7 -0.00032 0.00029 -0.00020
Li8 0.00259 -0.00020 0.00016
O1 -0.00025 -0.00228 -0.00019
O2 -0.00242 -0.00028 0.00210
O3 0.00659 0.02504 -0.00037
F1 0.02183 -0.01458 0.03917
F2 0.00025 0.00018 0.00018
F3 -0.00049 0.00070 0.00006
F4 -0.00051 -0.00216 -0.00022
F5 0.00172 0.00072 0.00017
F6 0.00138 -0.00036 -0.00012
F7 0.00075 0.00109 0.00112
F8 0.00006 0.00075 0.00205
F9 -0.00005 -0.00006 -0.00147
F10 0.00025 0.00037 -0.00189
F11 0.00861 -0.02755 0.00020
F12 0.00117 0.00119 0.00088
F13 0.00004 0.00030 0.00011
F14 0.00132 -0.00066 0.00091
F15 0.00090 0.00016 -0.00099
F16 0.00174 0.00001 0.00025
F17 -0.00373 -0.00176 0.00166
F18 0.00091 0.00236 -0.00078
F19 0.00073 0.00005 0.00021
F20 -0.00112 -0.00016 0.00043
F21 0.00057 0.00032 0.00061
F22 -0.00049 -0.00006 0.00011
F23 -0.00111 -0.00084 -0.00061
F24 0.00002 0.00050 0.00030
F25 0.00003 0.00071 -0.00133
F26 -0.00019 -0.00012 -0.00053
F27 0.00049 -0.00068 0.00095
F28 0.00120 -0.00161 -0.00081
F29 -0.09802 0.01886 -0.03055
F30 0.00014 0.00104 0.00117
F31 -0.00110 -0.00004 -0.00249
F32 -0.00005 0.00035 0.00028
F33 0.00597 -0.00428 -0.00085
F34 0.00436 0.00255 0.00232
F35 -0.00084 0.00793 -0.02115
F36 -0.00076 0.00133 -0.00005
Na1 0.00185 -0.00021 -0.00014
Na2 -0.00027 -0.00077 -0.00015
Na3 -0.00074 -0.00067 0.00091
Na4 -0.00020 -0.00119 0.00018
Na5 0.00542 0.00253 0.00348
Na6 0.00087 -0.00157 0.00089
Na7 0.00650 -0.00300 0.00474
Si1 0.05375 -0.00574 0.00672
Si2 -0.01165 -0.00366 -0.00614
Si3 -0.00066 -0.00185 0.00215
Si4 0.00342 -0.00006 -0.00021
Si5 -0.00614 0.00355 -0.00194
Si6 0.00075 -0.00069 -0.00025
K1 0.00020 -0.00056 -0.00009
K2 -0.00418 0.00059 -0.00098
K3 -0.00082 0.00018 -0.00068

F29 moved by -0.01500 -0.00001 -0.00005
Li1 -0.00051 0.00106 0.00062
Li2 -0.00095 0.00027 -0.00042
Li3 -0.00036 0.00110 0.00072
Li4 0.00075 0.00070 0.00090
Li5 0.00094 0.00026 0.00023
Li6 -0.00068 0.00030 0.00029
Li7 0.00032 -0.00004 -0.00028
Li8 -0.00060 0.00092 -0.00066
O1 -0.00079 0.00137 -0.00043
O2 -0.00205 -0.00039 0.00111
O3 -0.00586 -0.02641 0.00281
F1 -0.01724 0.01491 -0.03742
F2 0.00063 0.00102 0.00024
F3 -0.00168 0.00113 -0.00039
F4 0.00020 -0.00182 -0.00038
F5 -0.00262 -0.00046 0.00143
F6 -0.00280 -0.00069 -0.00065
F7 -0.00023 0.00050 0.00140
F8 0.00321 0.00074 0.00520
F9 -0.00076 -0.00012 -0.00139
F10 0.00214 0.00029 -0.00197
F11 -0.00626 0.02768 -0.00041
F12 -0.00344 -0.00188 0.00056
F13 0.00142 0.00003 0.00076
F14 -0.00217 -0.00127 -0.00032
F15 -0.00061 -0.00016 0.00007
F16 -0.00431 0.00096 0.00200
F17 0.00359 0.00052 0.00074
F18 0.00148 0.00245 -0.00067
F19 0.00088 0.00052 0.00058
F20 0.00029 -0.00061 -0.00015
F21 0.00006 -0.00002 0.00014
F22 -0.00081 -0.00003 0.00019
F23 0.00026 -0.00079 -0.00036
F24 -0.00063 0.00031 -0.00022
F25 -0.00084 -0.00010 -0.00041
F26 0.00046 0.00021 -0.00093
F27 -0.00035 0.00034 0.00200
F28 0.00159 -0.00160 -0.00057
F29 0.09926 -0.01841 0.03110
F30 -0.00076 -0.00095 -0.00211
F31 -0.00061 0.00007 -0.00229
F32 -0.00075 0.00022 -0.00024
F33 -0.00568 0.00174 0.00116
F34 -0.00390 -0.00140 -0.00174
F35 0.00016 -0.00858 0.02216
F36 0.00079 0.00147 0.00011
Na1 -0.00199 -0.00140 -0.00085
Na2 0.00032 0.00001 0.00018
Na3 -0.00094 -0.00033 0.00109
Na4 0.00037 -0.00094 0.00023
Na5 -0.00607 -0.00195 -0.00452
Na6 0.00039 0.00001 -0.00094
Na7 -0.00647 0.00309 -0.00486
Si1 -0.05091 0.01040 -0.00836
Si2 0.01111 0.00296 0.00104
Si3 0.00289 -0.00123 0.00204
Si4 -0.00124 -0.00262 0.00002
Si5 0.00401 -0.00258 -0.00430
Si6 -0.00234 -0.00121 -0.00120
K1 -0.00186 0.00166 -0.00036
K2 0.00179 0.00089 -0.00126
K3 0.00079 -0.00209 -0.00004

F29 moved by -0.00222 0.01484 -0.00003
Li1 0.00028 -0.00013 -0.00052
Li2 -0.00033 0.00128 -0.00056
Li3 -0.00063 0.00198 -0.00091
Li4 0.00092 0.00017 0.00192
Li5 0.00062 0.00040 -0.00069
Li6 -0.00113 -0.00020 -0.00102
Li7 -0.00016 -0.00117 -0.00086
Li8 0.00071 -0.00003 0.00237
O1 -0.00309 0.00431 0.00006
O2 -0.00294 -0.00037 -0.00006
O3 0.02805 0.03284 0.00012
F1 -0.01215 -0.00469 -0.01824
F2 0.00128 0.00416 0.00028
F3 -0.00140 0.00129 -0.00120
F4 -0.00056 -0.00288 -0.00021
F5 -0.00020 0.00008 0.00210
F6 -0.00106 -0.00090 0.00096
F7 -0.00051 0.00316 0.00214
F8 0.00167 -0.00133 -0.00004
F9 -0.00062 0.00042 -0.00226
F10 0.00013 0.00711 -0.00348
F11 -0.02464 0.03980 -0.00142
F12 0.00255 0.00416 0.00130
F13 0.00018 0.00375 0.00084
F14 -0.00002 -0.00018 0.00037
F15 0.00024 -0.00006 -0.00108
F16 0.00084 -0.00122 0.00118
F17 -0.00042 0.00188 -0.00377
F18 0.00131 0.00337 -0.00213
F19 0.00070 0.00058 0.00166
F20 -0.00042 -0.00057 0.00242
F21 0.00051 0.00114 0.00030
F22 -0.00074 -0.00021 0.00012
F23 -0.00039 -0.00065 -0.00189
F24 -0.00018 0.00019 0.00087
F25 0.00031 0.00110 -0.00265
F26 -0.00056 0.00251 -0.00155
F27 -0.00053 0.00047 0.00279
F28 0.00159 -0.00166 -0.00122
F29 0.03397 -0.21857 0.10163
F30 0.00037 0.00125 0.00315
F31 -0.00091 0.00069 -0.00284
F32 -0.00077 0.00028 -0.00152
F33 -0.00374 -0.00131 0.00133
F34 0.00084 -0.00434 0.00322
F35 0.00449 -0.00501 -0.00992
F36 -0.00095 0.00595 0.00081
Na1 -0.00001 -0.00360 -0.00408
Na2 0.00024 -0.00283 0.00005
Na3 -0.00141 -0.00127 0.00285
Na4 0.00018 -0.00161 -0.00044
Na5 0.00067 0.00770 0.00032
Na6 0.00028 -0.00383 0.00190
Na7 -0.00086 0.00499 -0.00118
Si1 -0.01105 0.13685 -0.05724
Si2 -0.01519 0.00260 -0.01566
Si3 0.00160 -0.00273 0.00608
Si4 0.00334 -0.01622 -0.00060
Si5 0.00267 -0.00327 -0.00685
Si6 -0.00012 -0.00061 0.00334
K1 -0.00294 0.00612 -0.00055
K2 -0.00074 0.00263 -0.00084
K3 0.00086 -0.00381 0.00103

F29 moved by 0.00222 -0.01484 0.00003
Li1 -0.00039 0.00253 0.00224
Li2 -0.00055 -0.00018 0.00028
Li3 -0.00098 0.00006 0.00032
Li4 0.00074 0.00134 -0.00009
Li5 0.00105 0.00013 0.00125
Li6 -0.00081 0.00043 0.00073
Li7 0.00016 0.00143 0.00036
Li8 0.00128 0.00077 -0.00287
O1 0.00212 -0.00522 -0.00068
O2 -0.00155 -0.00029 0.00325
O3 -0.02647 -0.03358 0.00222
F1 0.01709 0.00441 0.02100
F2 -0.00040 -0.00298 0.00015
F3 -0.00077 0.00053 0.00087
F4 0.00025 -0.00112 -0.00040
F5 -0.00071 0.00019 -0.00050
F6 -0.00038 -0.00019 -0.00171
F7 0.00104 -0.00156 0.00038
F8 0.00159 0.00283 0.00718
F9 -0.00020 -0.00061 -0.00062
F10 0.00227 -0.00655 -0.00031
F11 0.02589 -0.03861 0.00119
F12 -0.00477 -0.00481 0.00014
F13 0.00128 -0.00345 0.00002
F14 -0.00082 -0.00170 0.00021
F15 0.00007 0.00008 0.00013
F16 -0.00338 0.00214 0.00107
F17 0.00027 -0.00312 0.00610
F18 0.00108 0.00145 0.00067
F19 0.00092 -0.00001 -0.00085
F20 -0.00041 -0.00020 -0.00217
F21 0.00011 -0.00084 0.00046
F22 -0.00056 0.00012 0.00018
F23 -0.00046 -0.00098 0.00094
F24 -0.00043 0.00061 -0.00080
F25 -0.00113 -0.00050 0.00090
F26 0.00083 -0.00244 0.00010
F27 0.00069 -0.00080 0.00015
F28 0.00121 -0.00157 -0.00018
F29 -0.03191 0.20660 -0.09211
F30 -0.00098 -0.00118 -0.00405
F31 -0.00080 -0.00066 -0.00195
F32 -0.00002 0.00030 0.00157
F33 0.00391 -0.00111 -0.00098
F34 -0.00049 0.00533 -0.00268
F35 -0.00511 0.00414 0.01131
F36 0.00098 -0.00315 -0.00075
Na1 -0.00013 0.00199 0.00305
Na2 -0.00020 0.00206 -0.00003
Na3 -0.00026 0.00026 -0.00087
Na4 -0.00001 -0.00052 0.00086
Na5 -0.00162 -0.00740 -0.00169
Na6 0.00098 0.00226 -0.00193
Na7 0.00099 -0.00485 0.00102
Si1 0.01303 -0.12039 0.04621
Si2 0.01449 -0.00310 0.01036
Si3 0.00062 -0.00037 -0.00186
Si4 -0.00120 0.01360 0.00040
Si5 -0.00487 0.00411 0.00061
Si6 -0.00145 -0.00128 -0.00469
K1 0.00168 -0.00507 -0.00010
K2 -0.00165 -0.00115 -0.00141
K3 -0.00088 0.00190 -0.00172

F29 moved by -0.00004 -0.00700 0.01327
Li1 -0.00003 0.00088 0.00128
Li2 -0.00044 -0.00100 -0.00183
Li3 -0.00147 -0.00026 -0.00101
Li4 0.00100 0.00156 -0.00092
Li5 0.00104 -0.00074 -0.00014
Li6 -0.00079 -0.00028 -0.00031
Li7 0.00014 0.00054 -0.00029
Li8 0.00064 0.00366 -0.00493
O1 0.00177 -0.00375 -0.00192
O2 -0.00024 -0.00134 0.00489
O3 -0.01474 -0.01995 -0.00722
F1 0.03898 -0.01164 0.03702
F2 -0.00011 -0.00191 -0.00015
F3 -0.00065 -0.00024 0.00142
F4 0.00064 -0.00034 0.00087
F5 0.00035 0.00111 -0.00093
F6 -0.00055 0.00053 -0.00157
F7 0.00082 -0.00035 0.00018
F8 0.00144 0.00210 0.01847
F9 -0.00014 -0.00078 -0.00019
F10 0.00251 -0.00664 -0.00139
F11 0.01067 -0.01362 -0.00757
F12 -0.00344 -0.00298 -0.00002
F13 0.00077 -0.00160 -0.00100
F14 -0.00125 -0.00166 -0.00087
F15 -0.00022 -0.00065 0.00103
F16 -0.00217 0.00117 -0.00084
F17 0.00071 -0.00642 0.00347
F18 0.00101 -0.00013 0.00212
F19 0.00080 0.00088 0.00053
F20 -0.00045 0.00153 0.00007
F21 0.00016 -0.00043 0.00103
F22 -0.00095 0.00063 0.00146
F23 -0.00029 -0.00138 0.00263
F24 -0.00021 0.00119 0.00019
F25 -0.00183 -0.00218 0.00197
F26 0.00088 -0.00179 0.00011
F27 0.00007 0.00021 0.00001
F28 0.00045 -0.00074 0.00146
F29 -0.03431 0.17413 -0.19405
F30 -0.00089 -0.00008 -0.00311
F31 -0.00076 -0.00039 -0.00102
F32 -0.00005 -0.00041 0.00181
F33 0.00164 -0.00082 -0.00233
F34 0.00185 0.00636 -0.00218
F35 -0.01778 -0.01589 0.04097
F36 0.00066 -0.00158 -0.00083
Na1 -0.00027 -0.00090 0.00156
Na2 -0.00011 0.00123 0.00002
Na3 -0.00031 0.00112 -0.00136
Na4 -0.00013 -0.00133 0.00005
Na5 0.00321 0.00048 0.00960
Na6 0.00112 0.00192 -0.00093
Na7 0.00299 -0.00460 0.00608
Si1 0.00666 -0.09776 0.09919
Si2 0.00894 -0.00531 0.00987
Si3 0.00052 0.00258 -0.00427
Si4 -0.00130 0.00986 0.00268
Si5 -0.00357 0.00132 0.00323
Si6 -0.00306 -0.00131 -0.01215
K1 0.00182 -0.00268 0.00230
K2 -0.00108 -0.00054 -0.00175
K3 -0.00077 0.00149 -0.00063

F29 moved by 0.00004 0.00700 -0.01327
Li1 -0.00006 0.00149 0.00038
Li2 -0.00043 0.00214 0.00156
Li3 -0.00015 0.00229 0.00041
Li4 0.00065 -0.00004 0.00277
Li5 0.00063 0.00126 0.00069
Li6 -0.00115 0.00052 0.00003
Li7 -0.00014 -0.00028 -0.00018
Li8 0.00137 -0.00297 0.00446
O1 -0.00278 0.00287 0.00126
O2 -0.00421 0.00068 -0.00168
O3 0.01563 0.01841 0.00985
F1 -0.03544 0.01191 -0.03536
F2 0.00100 0.00309 0.00055
F3 -0.00152 0.00208 -0.00175
F4 -0.00094 -0.00362 -0.00146
F5 -0.00126 -0.00084 0.00255
F6 -0.00088 -0.00160 0.00080
F7 -0.00030 0.00195 0.00234
F8 0.00177 -0.00056 -0.01084
F9 -0.00066 0.00062 -0.00266
F10 -0.00011 0.00719 -0.00247
F11 -0.00827 0.01316 0.00751
F12 0.00117 0.00229 0.00145
F13 0.00069 0.00194 0.00186
F14 0.00039 -0.00023 0.00144
F15 0.00053 0.00066 -0.00197
F16 -0.00040 -0.00021 0.00310
F17 -0.00088 0.00524 -0.00107
F18 0.00138 0.00493 -0.00356
F19 0.00081 -0.00031 0.00027
F20 -0.00038 -0.00231 0.00023
F21 0.00047 0.00073 -0.00028
F22 -0.00034 -0.00073 -0.00118
F23 -0.00056 -0.00026 -0.00362
F24 -0.00040 -0.00039 -0.00012
F25 0.00104 0.00281 -0.00373
F26 -0.00061 0.00187 -0.00158
F27 0.00008 -0.00054 0.00295
F28 0.00233 -0.00246 -0.00281
F29 0.03615 -0.18812 0.20448
F30 0.00027 0.00016 0.00217
F31 -0.00095 0.00044 -0.00374
F32 -0.00075 0.00098 -0.00178
F33 -0.00155 -0.00161 0.00268
F34 -0.00145 -0.00530 0.00269
F35 0.01805 0.01575 -0.04149
F36 -0.00063 0.00438 0.00090
Na1 0.00014 -0.00071 -0.00254
Na2 0.00016 -0.00200 0.00001
Na3 -0.00136 -0.00211 0.00336
Na4 0.00030 -0.00081 0.00035
Na5 -0.00391 0.00018 -0.01049
Na6 0.00014 -0.00350 0.00086
Na7 -0.00238 0.00439 -0.00578
Si1 -0.00508 0.11735 -0.11017
Si2 -0.00951 0.00470 -0.01500
Si3 0.00167 -0.00569 0.00848
Si4 0.00344 -0.01252 -0.00279
Si5 0.00144 -0.00049 -0.00948
Si6 0.00144 -0.00063 0.01061
K1 -0.00310 0.00374 -0.00289
K2 -0.00132 0.00204 -0.00052
K3 0.00074 -0.00340 -0.00010

F30 moved by 0.01500 0.00001 0.00005
Li1 -0.00032 0.00118 0.00113
Li2 -0.00166 0.00069 0.00057
Li3 0.00313 0.00166 -0.00222
Li4 0.00064 0.00228 0.00179
Li5 -0.00084 0.00008 -0.00058
Li6 0.00793 0.00243 0.00619
Li7 -0.00431 -0.00376 -0.00243
Li8 0.00090 0.00055 -0.00036
O1 -0.00155 -0.00178 0.00058
O2 -0.00362 0.00033 0.00185
O3 -0.00162 0.00919 0.02137
F1 0.00304 0.00020 0.00134
F2 0.00312 0.00185 0.00020
F3 -0.00123 0.00075 -0.00019
F4 0.00092 0.00233 -0.00402
F5 -0.00048 0.00018 0.00068
F6 0.06477 -0.02047 -0.01561
F7 -0.00043 0.00165 0.00122
F8 0.00205 0.00148 0.00385
F9 -0.00068 -0.00028 -0.00179
F10 0.00198 -0.00016 -0.00168
F11 0.00376 0.00013 -0.00017
F12 0.00301 0.00723 -0.02480
F13 0.00126 0.00004 0.00059
F14 -0.00072 -0.00112 0.00019
F15 -0.00020 -0.00066 0.00010
F16 -0.00244 -0.00171 -0.00296
F17 0.00088 -0.00091 0.00177
F18 0.00126 0.00253 -0.00075
F19 0.00511 0.00083 0.00050
F20 0.00018 -0.00022 0.00002
F21 0.00155 0.00630 0.00391
F22 -0.00105 -0.00191 -0.00296
F23 0.00036 -0.00110 -0.00061
F24 0.00035 -0.00055 0.00560
F25 -0.00075 0.00002 -0.00095
F26 0.00365 -0.00474 0.00111
F27 -0.00034 -0.00020 0.00113
F28 0.00244 -0.00145 -0.00091
F29 0.00094 0.00093 0.00004
F30 -0.17536 0.02791 0.03385
F31 -0.00094 0.00055 -0.00304
F32 -0.00088 -0.00027 -0.00014
F33 -0.00019 -0.00210 -0.00027
F34 -0.00399 -0.01400 -0.00262
F35 0.00004 0.00084 0.00179
F36 0.00092 0.00023 0.00128
Na1 0.03406 -0.00204 0.00557
Na2 0.00396 0.00010 -0.00110
Na3 -0.00136 -0.00082 0.00084
Na4 0.00092 -0.00116 0.00040
Na5 -0.00066 0.00030 -0.00040
Na6 0.00231 -0.00042 0.00011
Na7 0.00070 0.00084 -0.00036
Si1 -0.00417 -0.00032 -0.00284
Si2 0.05959 -0.01278 -0.02189
Si3 0.00263 -0.00046 0.00226
Si4 -0.00301 0.00147 -0.00343
Si5 0.00056 0.00095 -0.00310
Si6 -0.00166 -0.00491 0.00007
K1 -0.00225 0.00248 -0.00015
K2 -0.00067 0.00112 -0.00038
K3 -0.00166 -0.00127 0.00073

F30 moved by -0.01500 -0.00001 -0.00005
Li1 0.00022 0.00121 0.00055
Li2 0.00079 0.00042 -0.00086
Li3 -0.00474 0.00033 0.00167
Li4 0.00101 -0.00079 0.00004
Li5 0.00252 0.00046 0.00111
Li6 -0.01007 -0.00218 -0.00644
Li7 0.00436 0.00397 0.00194
Li8 0.00109 0.00015 -0.00012
O1 0.00053 0.00093 -0.00122
O2 -0.00084 -0.00100 0.00134
O3 0.00292 -0.01057 -0.01868
F1 0.00176 -0.00017 0.00128
F2 -0.00225 -0.00063 0.00020
F3 -0.00095 0.00108 -0.00015
F4 -0.00121 -0.00636 0.00347
F5 -0.00044 0.00008 0.00094
F6 -0.06350 0.01849 0.01419
F7 0.00095 -0.00006 0.00131
F8 0.00121 0.00000 0.00340
F9 -0.00013 0.00011 -0.00108
F10 0.00041 0.00086 -0.00218
F11 -0.00137 -0.00043 -0.00010
F12 -0.00543 -0.00782 0.02605
F13 0.00020 0.00030 0.00028
F14 -0.00013 -0.00078 0.00040
F15 0.00050 0.00068 -0.00104
F16 -0.00016 0.00266 0.00521
F17 -0.00100 -0.00029 0.00062
F18 0.00113 0.00228 -0.00071
F19 -0.00354 -0.00024 0.00035
F20 -0.00102 -0.00056 0.00027
F21 -0.00094 -0.00593 -0.00313
F22 -0.00024 0.00184 0.00330
F23 -0.00121 -0.00052 -0.00036
F24 -0.00098 0.00134 -0.00548
F25 -0.00006 0.00060 -0.00080
F26 -0.00343 0.00493 -0.00260
F27 0.00050 -0.00014 0.00183
F28 0.00035 -0.00177 -0.00047
F29 0.00003 -0.00060 0.00057
F30 0.17508 -0.02595 -0.03116
F31 -0.00077 -0.00052 -0.00174
F32 0.00008 0.00086 0.00017
F33 0.00033 -0.00035 0.00064
F34 0.00417 0.01525 0.00320
F35 -0.00053 -0.00144 -0.00072
F36 -0.00090 0.00260 -0.00123
Na1 -0.03772 0.00052 -0.00724
Na2 -0.00394 -0.00084 0.00112
Na3 -0.00032 -0.00018 0.00116
Na4 -0.00075 -0.00097 0.00001
Na5 0.00000 0.00045 -0.00053
Na6 -0.00106 -0.00115 -0.00017
Na7 -0.00088 -0.00049 -0.00016
Si1 0.00661 0.00544 0.00078
Si2 -0.05939 0.01057 0.01413
Si3 -0.00041 -0.00265 0.00197
Si4 0.00520 -0.00427 0.00329
Si5 -0.00270 -0.00007 -0.00319
Si6 0.00005 0.00306 -0.00151
K1 0.00104 -0.00137 -0.00050
K2 -0.00173 0.00036 -0.00187
K3 0.00164 -0.00065 -0.00143

F30 moved by -0.00222 0.01484 -0.00003
Li1 -0.00011 0.00142 0.00137
Li2 0.00077 0.00106 -0.00140
Li3 0.00018 -0.00117 0.00743
Li4 0.00193 -0.00179 -0.00085
Li5 0.00134 0.00132 0.00064
Li6 -0.00245 0.00706 -0.00067
Li7 -0.00207 0.00404 0.00111
Li8 0.00099 -0.00026 -0.00156
O1 0.00029 0.00263 -0.00198
O2 -0.00207 0.00119 -0.00015
O3 0.01154 0.00234 0.02504
F1 0.00299 0.00043 0.00222
F2 -0.00043 0.00001 -0.00073
F3 -0.00136 0.00185 0.00001
F4 0.00151 -0.00172 -0.00331
F5 -0.00054 0.00079 0.00097
F6 -0.02908 -0.00472 0.00506
F7 0.00033 0.00145 0.00050
F8 0.00190 0.00113 0.00261
F9 -0.00060 -0.00006 -0.00213
F10 0.00043 0.00220 -0.00228
F11 0.00201 -0.00072 -0.00008
F12 0.00825 -0.00631 -0.01501
F13 0.00035 0.00071 -0.00038
F14 -0.00049 0.00080 -0.00029
F15 0.00017 0.00157 -0.00190
F16 -0.00328 -0.00074 0.00508
F17 0.00168 -0.00168 0.00345
F18 0.00154 0.00320 -0.00089
F19 -0.00071 -0.00165 0.00031
F20 -0.00063 -0.00070 0.00044
F21 0.00922 0.00783 0.00560
F22 -0.00235 0.00145 0.00540
F23 -0.00057 0.00003 0.00079
F24 -0.00169 -0.00227 -0.00365
F25 -0.00069 0.00082 -0.00045
F26 -0.00588 0.00619 -0.00355
F27 0.00020 0.00035 0.00149
F28 0.00167 -0.00176 -0.00120
F29 0.00139 0.00142 0.00093
F30 0.05098 -0.11509 -0.06120
F31 -0.00077 -0.00008 -0.00332
F32 -0.00031 0.00268 0.00088
F33 -0.00035 0.00179 0.00149
F34 -0.01601 0.04909 0.01277
F35 -0.00032 0.00141 0.00317
F36 -0.00085 0.00146 -0.00217
Na1 -0.00353 0.00273 0.00044
Na2 -0.00160 -0.00632 0.00402
Na3 -0.00135 -0.00266 0.00041
Na4 0.00000 -0.00061 0.00076
Na5 -0.00041 -0.00059 -0.00078
Na6 0.00097 0.00088 0.00086
Na7 -0.00140 -0.00384 -0.00002
Si1 -0.00627 -0.00162 -0.00593
Si2 -0.01748 0.06251 0.01558
Si3 0.00171 -0.00548 0.00297
Si4 0.00462 -0.00629 0.00620
Si5 -0.00130 -0.00477 -0.00221
Si6 -0.00207 -0.00178 0.00201
K1 0.00134 -0.00125 -0.00050
K2 -0.00114 -0.00005 -0.00335
K3 -0.00019 0.00022 -0.00014

F30 moved by 0.00222 -0.01484 0.00003
Li1 0.00002 0.00097 0.00032
Li2 -0.00163 0.00007 0.00112
Li3 -0.00177 0.00312 -0.00805
Li4 -0.00026 0.00328 0.00267
Li5 0.00034 -0.00079 -0.00008
Li6 0.00052 -0.00673 0.00054
Li7 0.00207 -0.00373 -0.00157
Li8 0.00101 0.00095 0.00107
O1 -0.00132 -0.00349 0.00133
O2 -0.00242 -0.00184 0.00336
O3 -0.01053 -0.00358 -0.02253
F1 0.00181 -0.00039 0.00041
F2 0.00128 0.00117 0.00114
F3 -0.00081 -0.00001 -0.00034
F4 -0.00182 -0.00223 0.00272
F5 -0.00037 -0.00053 0.00064
F6 0.02766 0.00395 -0.00582
F7 0.00020 0.00013 0.00202
F8 0.00136 0.00037 0.00464
F9 -0.00021 -0.00011 -0.00072
F10 0.00194 -0.00151 -0.00158
F11 0.00034 0.00046 -0.00012
F12 -0.01061 0.00537 0.01674
F13 0.00110 -0.00038 0.00125
F14 -0.00036 -0.00269 0.00087
F15 0.00014 -0.00156 0.00097
F16 0.00071 0.00174 -0.00282
F17 -0.00182 0.00048 -0.00106
F18 0.00085 0.00162 -0.00056
F19 0.00231 0.00220 0.00048
F20 -0.00021 -0.00009 -0.00017
F21 -0.00839 -0.00741 -0.00473
F22 0.00103 -0.00154 -0.00503
F23 -0.00027 -0.00166 -0.00176
F24 0.00105 0.00310 0.00369
F25 -0.00012 -0.00020 -0.00130
F26 0.00597 -0.00595 0.00203
F27 -0.00005 -0.00069 0.00145
F28 0.00112 -0.00145 -0.00018
F29 -0.00044 -0.00107 -0.00033
F30 -0.05450 0.11823 0.06395
F31 -0.00094 0.00012 -0.00146
F32 -0.00048 -0.00208 -0.00083
F33 0.00049 -0.00426 -0.00116
F34 0.01714 -0.05026 -0.01280
F35 -0.00016 -0.00200 -0.00210
F36 0.00085 0.00135 0.00220
Na1 0.00359 -0.00439 -0.00140
Na2 0.00165 0.00576 -0.00400
Na3 -0.00034 0.00164 0.00158
Na4 0.00017 -0.00152 -0.00034
Na5 -0.00025 0.00134 -0.00014
Na6 0.00027 -0.00244 -0.00093
Na7 0.00126 0.00422 -0.00050
Si1 0.00879 0.00671 0.00381
Si2 0.01886 -0.06482 -0.02447
Si3 0.00051 0.00235 0.00121
Si4 -0.00237 0.00354 -0.00629
Si5 -0.00085 0.00567 -0.00403
Si6 0.00048 -0.00016 -0.00344
K1 -0.00259 0.00231 -0.00016
K2 -0.00125 0.00153 0.00109
K3 0.00019 -0.00213 -0.00059

F30 moved by -0.00004 -0.00700 0.01327
Li1 0.00017 0.00156 -0.00091
Li2 0.00068 -0.00045 -0.00112
Li3 -0.00423 0.01105 -0.00335
Li4 0.00152 -0.00053 0.00178
Li5 -0.00090 0.00045 -0.00007
Li6 0.00043 -0.00135 0.00885
Li7 -0.00035 -0.00058 0.00289
Li8 0.00101 0.00030 -0.00191
O1 -0.00036 -0.00158 -0.00044
O2 -0.00130 -0.00340 0.00271
O3 0.01725 0.02439 0.02841
F1 0.00316 0.00091 0.00186
F2 -0.00003 0.00000 -0.00075
F3 -0.00101 0.00075 0.00057
F4 -0.00505 -0.01023 0.00634
F5 -0.00072 -0.00021 0.00188
F6 -0.00414 0.00542 -0.01001
F7 0.00087 -0.00166 0.00214
F8 0.00086 -0.00059 0.00261
F9 -0.00015 -0.00069 0.00041
F10 0.00140 -0.00024 -0.00251
F11 0.00327 0.00033 -0.00105
F12 -0.02853 -0.01130 0.04471
F13 0.00096 -0.00065 0.00105
F14 -0.00056 -0.00162 0.00017
F15 0.00039 -0.00097 -0.00015
F16 -0.00369 0.00417 0.00113
F17 0.00149 -0.00102 0.00356
F18 0.00089 0.00133 -0.00001
F19 0.00004 0.00100 -0.00077
F20 -0.00014 -0.00002 0.00152
F21 0.00118 0.00233 -0.00275
F22 -0.00247 0.00370 0.00338
F23 -0.00072 -0.00012 -0.00015
F24 0.00813 -0.00238 0.00988
F25 -0.00074 -0.00025 0.00072
F26 0.00089 -0.00087 -0.00287
F27 0.00049 -0.00043 0.00295
F28 0.00046 -0.00264 0.00019
F29 0.00146 0.00295 -0.00079
F30 0.01563 0.00175 -0.13784
F31 -0.00074 -0.00130 0.00046
F32 -0.00031 -0.00016 -0.00006
F33 0.00000 -0.00130 0.00005
F34 0.00628 -0.01370 -0.01311
F35 -0.00019 0.00263 0.00426
F36 0.00156 -0.00060 -0.00009
Na1 0.00746 -0.00106 0.00470
Na2 -0.00028 0.00266 0.00362
Na3 -0.00095 -0.00057 0.00124
Na4 0.00009 0.00011 -0.00296
Na5 -0.00051 -0.00003 -0.00121
Na6 -0.00086 0.00066 -0.00396
Na7 0.00031 0.00113 0.00087
Si1 -0.00964 -0.00533 -0.00491
Si2 -0.00977 -0.01457 0.06069
Si3 0.00022 0.00096 -0.00114
Si4 0.00009 0.00207 0.00176
Si5 -0.00140 0.00318 -0.00490
Si6 0.00181 0.00767 -0.00352
K1 -0.00107 0.00023 0.00105
K2 -0.00107 -0.00057 -0.00302
K3 0.00139 -0.00067 -0.00215

F30 moved by 0.00004 0.00700 -0.01327
Li1 -0.00026 0.00083 0.00258
Li2 -0.00154 0.00156 0.00085
Li3 0.00257 -0.00889 0.00280
Li4 0.00015 0.00203 0.00008
Li5 0.00254 0.00007 0.00064
Li6 -0.00217 0.00196 -0.00846
Li7 0.00037 0.00086 -0.00333
Li8 0.00098 0.00041 0.00143
O1 -0.00068 0.00071 -0.00017
O2 -0.00315 0.00269 0.00047
O3 -0.01646 -0.02635 -0.02616
F1 0.00163 -0.00088 0.00077
F2 0.00092 0.00120 0.00118
F3 -0.00117 0.00108 -0.00091
F4 0.00459 0.00603 -0.00674
F5 -0.00019 0.00048 -0.00025
F6 0.00211 -0.00636 0.00939
F7 -0.00036 0.00328 0.00040
F8 0.00239 0.00206 0.00461
F9 -0.00065 0.00050 -0.00329
F10 0.00099 0.00092 -0.00135
F11 -0.00094 -0.00059 0.00086
F12 0.02745 0.01110 -0.04493
F13 0.00051 0.00099 -0.00016
F14 -0.00028 -0.00028 0.00042
F15 -0.00008 0.00097 -0.00081
F16 0.00113 -0.00323 0.00118
F17 -0.00163 -0.00019 -0.00117
F18 0.00150 0.00347 -0.00144
F19 0.00156 -0.00042 0.00153
F20 -0.00069 -0.00076 -0.00123
F21 -0.00059 -0.00209 0.00344
F22 0.00115 -0.00374 -0.00306
F23 -0.00014 -0.00150 -0.00084
F24 -0.00849 0.00312 -0.00953
F25 -0.00007 0.00086 -0.00248
F26 -0.00062 0.00095 0.00141
F27 -0.00034 0.00010 0.00002
F28 0.00231 -0.00059 -0.00157
F29 -0.00051 -0.00263 0.00142
F30 -0.01858 -0.00054 0.13977
F31 -0.00098 0.00131 -0.00521
F32 -0.00048 0.00073 0.00009
F33 0.00013 -0.00115 0.00032
F34 -0.00593 0.01501 0.01349
F35 -0.00030 -0.00325 -0.00322
F36 -0.00155 0.00341 0.00016
Na1 -0.00739 -0.00061 -0.00554
Na2 0.00036 -0.00326 -0.00367
Na3 -0.00073 -0.00043 0.00077
Na4 0.00008 -0.00223 0.00335
Na5 -0.00015 0.00078 0.00027
Na6 0.00214 -0.00223 0.00392
Na7 -0.00048 -0.00078 -0.00138
Si1 0.01222 0.01044 0.00278
Si2 0.01067 0.01207 -0.06813
Si3 0.00198 -0.00403 0.00539
Si4 0.00208 -0.00479 -0.00200
Si5 -0.00072 -0.00233 -0.00143
Si6 -0.00336 -0.00944 0.00211
K1 -0.00014 0.00083 -0.00171
K2 -0.00133 0.00205 0.00076
K3 -0.00144 -0.00124 0.00143

F31 moved by 0.01500 0.00001 0.00005
Li1 0.01041 -0.00313 0.00078
Li2 0.00021 0.00132 -0.00030
Li3 -0.00172 -0.00071 0.00094
Li4 0.00145 0.00133 0.00098
Li5 -0.00220 0.00418 -0.00069
Li6 -0.00103 -0.00004 -0.00003
Li7 -0.00046 0.00025 -0.00051
Li8 0.00303 -0.00021 0.00063
O1 -0.00217 -0.00072 0.00015
O2 0.00546 -0.01135 -0.02577
O3 -0.00035 -0.00127 0.00125
F1 0.00253 0.00016 0.00122
F2 0.00050 0.00072 -0.00001
F3 0.00098 -0.00006 -0.00036
F4 -0.00960 0.00040 -0.00471
F5 0.00012 0.00108 0.00088
F6 -0.00012 -0.00050 0.00000
F7 0.00159 0.00441 0.00597
F8 -0.00166 0.00148 0.00643
F9 0.00805 -0.00315 -0.00380
F10 0.00082 0.00026 -0.00206
F11 0.00099 -0.00004 -0.00013
F12 -0.00073 -0.00095 0.00144
F13 0.00056 -0.00032 -0.00192
F14 -0.00003 -0.00032 0.00109
F15 0.00371 0.00093 -0.00143
F16 -0.00102 0.00042 0.00116
F17 -0.00100 0.00068 0.00011
F18 0.00186 0.01927 0.01235
F19 0.00074 -0.00074 0.00117
F20 0.00035 -0.00316 -0.00026
F21 0.00068 0.00014 0.00051
F22 -0.00108 -0.00019 0.00006
F23 -0.00107 -0.00041 -0.00047
F24 0.00149 0.00088 -0.00068
F25 -0.00011 -0.00241 -0.00125
F26 -0.00018 -0.00018 -0.00078
F27 -0.00174 0.00164 0.00212
F28 0.05083 -0.01608 0.04337
F29 0.00023 0.00006 0.00037
F30 -0.00040 0.00011 -0.00027
F31 -0.12758 0.01281 -0.05108
F32 0.00067 -0.00166 -0.00055
F33 0.00003 -0.00099 0.00033
F34 0.00043 0.00113 -0.00026
F35 -0.00069 -0.00035 0.00050
F36 -0.00110 0.00149 -0.00074
Na1 0.00037 -0.00070 -0.00076
Na2 0.00002 -0.00021 -0.00061
Na3 -0.00172 -0.00139 0.00031
Na4 0.00678 0.00175 0.00070
Na5 -0.00085 0.00077 0.00001
Na6 0.00818 -0.00772 0.00882
Na7 0.00075 0.00032 0.00061
Si1 0.00261 0.00232 -0.00028
Si2 -0.00074 -0.00007 -0.00321
Si3 -0.00854 0.00552 0.00481
Si4 0.00332 -0.00101 0.00184
Si5 0.00042 -0.00354 -0.00540
Si6 0.05311 -0.00121 0.00849
K1 -0.00131 0.00025 -0.00100
K2 -0.00143 0.00081 -0.00113
K3 -0.00274 -0.00202 0.00097

F31 moved by -0.01500 -0.00001 -0.00005
Li1 -0.01082 0.00616 0.00116
Li2 -0.00109 -0.00020 0.00004
Li3 0.00016 0.00276 -0.00154
Li4 0.00021 0.00018 0.00087
Li5 0.00386 -0.00368 0.00124
Li6 -0.00088 0.00028 -0.00026
Li7 0.00046 0.00000 0.00003
Li8 -0.00103 0.00089 -0.00109
O1 0.00112 -0.00015 -0.00076
O2 -0.01012 0.01062 0.02870
O3 0.00128 -0.00026 0.00125
F1 0.00227 -0.00013 0.00141
F2 0.00038 0.00048 0.00043
F3 -0.00314 0.00187 0.00000
F4 0.00920 -0.00463 0.00452
F5 -0.00103 -0.00080 0.00074
F6 -0.00131 -0.00057 -0.00075
F7 -0.00104 -0.00273 -0.00333
F8 0.00496 0.00000 0.00085
F9 -0.00859 0.00285 0.00081
F10 0.00157 0.00043 -0.00178
F11 0.00134 -0.00023 -0.00009
F12 -0.00151 0.00028 0.00002
F13 0.00091 0.00067 0.00282
F14 -0.00082 -0.00157 -0.00049
F15 -0.00344 -0.00093 0.00047
F16 -0.00154 0.00053 0.00110
F17 0.00085 -0.00187 0.00223
F18 0.00070 -0.01450 -0.01383
F19 0.00088 0.00132 -0.00037
F20 -0.00117 0.00239 0.00052
F21 -0.00006 0.00017 0.00024
F22 -0.00022 0.00009 0.00023
F23 0.00022 -0.00120 -0.00052
F24 -0.00212 -0.00007 0.00073
F25 -0.00070 0.00300 -0.00055
F26 0.00045 0.00028 -0.00067
F27 0.00186 -0.00199 0.00080
F28 -0.04964 0.01337 -0.04641
F29 0.00072 0.00025 0.00025
F30 -0.00023 -0.00003 -0.00063
F31 0.12665 -0.01368 0.04776
F32 -0.00148 0.00226 0.00058
F33 0.00011 -0.00147 0.00003
F34 -0.00005 -0.00010 0.00081
F35 0.00020 -0.00027 0.00053
F36 0.00112 0.00132 0.00082
Na1 -0.00051 -0.00092 -0.00026
Na2 0.00003 -0.00057 0.00062
Na3 0.00002 0.00036 0.00168
Na4 -0.00594 -0.00332 -0.00027
Na5 0.00019 -0.00002 -0.00094
Na6 -0.00690 0.00590 -0.00852
Na7 -0.00092 0.00004 -0.00115
Si1 0.00002 0.00286 -0.00177
Si2 0.00008 -0.00052 -0.00205
Si3 0.01089 -0.00861 -0.00041
Si4 -0.00114 -0.00173 -0.00207
Si5 -0.00251 0.00436 -0.00091
Si6 -0.05461 -0.00075 -0.01052
K1 0.00008 0.00083 0.00034
K2 -0.00097 0.00068 -0.00111
K3 0.00270 0.00012 -0.00170

F31 moved by -0.00222 0.01484 -0.00003
Li1 -0.00465 0.01339 0.00279
Li2 -0.00004 -0.00186 0.00052
Li3 -0.00229 0.00444 0.00060
Li4 0.00110 -0.00093 0.00040
Li5 0.00217 -0.00033 0.00136
Li6 -0.00156 -0.00112 0.00053
Li7 0.00024 -0.00032 0.00009
Li8 0.00132 -0.00407 0.00040
O1 -0.00103 -0.00094 0.00216
O2 -0.01449 -0.00164 0.02411
O3 -0.00027 -0.00045 -0.00048
F1 0.00301 0.00147 0.00113
F2 0.00034 0.00030 0.00046
F3 -0.00124 0.00117 -0.00006
F4 0.00470 0.00717 -0.03453
F5 0.00069 0.00086 0.00156
F6 -0.00090 -0.00073 -0.00097
F7 0.00185 -0.00024 0.00330
F8 0.00261 -0.00314 0.00423
F9 -0.00385 -0.00175 -0.00199
F10 0.00073 0.00095 -0.00058
F11 0.00156 0.00007 -0.00117
F12 -0.00130 -0.00051 -0.00018
F13 0.00036 -0.00034 0.00308
F14 0.00003 -0.00075 0.00138
F15 -0.00245 -0.00098 0.00028
F16 -0.00138 0.00067 0.00078
F17 0.00063 0.00418 -0.00260
F18 0.01721 0.02339 0.02318
F19 0.00025 0.00133 -0.00053
F20 -0.00245 0.00206 -0.00055
F21 0.00047 0.00100 0.00045
F22 -0.00066 0.00195 -0.00019
F23 -0.00076 0.00174 -0.00012
F24 0.00039 0.00018 -0.00087
F25 -0.00322 0.00288 0.00025
F26 0.00005 0.00012 -0.00035
F27 0.00358 0.00840 0.00991
F28 -0.01835 -0.00964 -0.01703
F29 0.00045 0.00084 0.00019
F30 0.00024 0.00001 -0.00195
F31 0.03140 -0.11232 0.00556
F32 -0.00102 0.00198 0.00134
F33 0.00040 0.00025 0.00173
F34 0.00007 -0.00012 0.00033
F35 -0.00073 0.00124 0.00028
F36 0.00044 -0.00027 -0.00029
Na1 0.00008 -0.00105 0.00081
Na2 -0.00005 -0.00027 -0.00041
Na3 -0.00171 -0.00217 -0.00061
Na4 0.00141 0.00506 0.00026
Na5 0.00009 -0.00083 -0.00131
Na6 -0.00784 0.01232 -0.01201
Na7 -0.00013 -0.00006 -0.00212
Si1 0.00169 -0.00190 0.00256
Si2 0.00018 0.00036 -0.00004
Si3 0.00978 -0.00339 0.00095
Si4 0.00128 0.00030 -0.00370
Si5 -0.00535 -0.00043 -0.01157
Si6 -0.01058 0.05287 -0.00016
K1 -0.00064 0.00061 -0.00063
K2 -0.00126 -0.00123 -0.00083
K3 -0.00064 0.00028 0.00077

F31 moved by 0.00222 -0.01484 0.00003
Li1 0.00360 -0.00983 -0.00059
Li2 -0.00083 0.00298 -0.00078
Li3 0.00069 -0.00237 -0.00122
Li4 0.00056 0.00244 0.00145
Li5 -0.00052 0.00091 -0.00079
Li6 -0.00037 0.00136 -0.00082
Li7 -0.00024 0.00057 -0.00057
Li8 0.00068 0.00478 -0.00086
O1 -0.00001 0.00006 -0.00275
O2 0.00997 0.00122 -0.02096
O3 0.00122 -0.00108 0.00298
F1 0.00178 -0.00145 0.00150
F2 0.00054 0.00091 -0.00003
F3 -0.00094 0.00068 -0.00029
F4 -0.00491 -0.01116 0.03337
F5 -0.00159 -0.00059 0.00006
F6 -0.00053 -0.00034 0.00022
F7 -0.00131 0.00183 -0.00076
F8 0.00066 0.00464 0.00307
F9 0.00305 0.00159 -0.00091
F10 0.00166 -0.00026 -0.00327
F11 0.00077 -0.00034 0.00096
F12 -0.00094 -0.00016 0.00163
F13 0.00110 0.00067 -0.00218
F14 -0.00088 -0.00115 -0.00079
F15 0.00273 0.00100 -0.00121
F16 -0.00117 0.00029 0.00149
F17 -0.00081 -0.00547 0.00502
F18 -0.01530 -0.01901 -0.02525
F19 0.00136 -0.00077 0.00133
F20 0.00160 -0.00285 0.00078
F21 0.00016 -0.00069 0.00030
F22 -0.00064 -0.00205 0.00047
F23 -0.00008 -0.00337 -0.00087
F24 -0.00101 0.00060 0.00094
F25 0.00251 -0.00232 -0.00208
F26 0.00022 -0.00003 -0.00111
F27 -0.00336 -0.00847 -0.00674
F28 0.02137 0.00607 0.01576
F29 0.00049 -0.00053 0.00043
F30 -0.00085 0.00008 0.00105
F31 -0.03272 0.11177 -0.01088
F32 0.00021 -0.00135 -0.00131
F33 -0.00025 -0.00270 -0.00135
F34 0.00032 0.00115 0.00022
F35 0.00024 -0.00187 0.00076
F36 -0.00043 0.00309 0.00037
Na1 -0.00021 -0.00057 -0.00184
Na2 0.00010 -0.00051 0.00043
Na3 0.00003 0.00115 0.00262
Na4 -0.00100 -0.00705 0.00019
Na5 -0.00074 0.00158 0.00038
Na6 0.00954 -0.01424 0.01277
Na7 -0.00004 0.00042 0.00156
Si1 0.00094 0.00710 -0.00465
Si2 -0.00086 -0.00097 -0.00522
Si3 -0.00748 0.00014 0.00340
Si4 0.00091 -0.00303 0.00346
Si5 0.00315 0.00133 0.00518
Si6 0.00894 -0.05472 -0.00124
K1 -0.00060 0.00047 -0.00005
K2 -0.00114 0.00272 -0.00141
K3 0.00062 -0.00220 -0.00147

F31 moved by -0.00004 -0.00700 0.01327
Li1 0.00554 -0.00748 0.00788
Li2 -0.00085 0.00205 0.00072
Li3 0.00332 0.00179 -0.00254
Li4 0.00055 0.00053 0.00051
Li5 -0.00088 0.00337 0.00072
Li6 -0.00010 0.00208 -0.00071
Li7 -0.00005 0.00103 -0.00170
Li8 0.00133 0.00171 0.00278
O1 -0.00066 0.00190 0.00183
O2 -0.02169 0.01778 0.01931
O3 0.00156 -0.00266 0.00426
F1 0.00181 -0.00128 0.00154
F2 -0.00086 0.00041 0.00206
F3 -0.00090 0.00136 -0.00169
F4 -0.00593 -0.03025 0.04768
F5 0.00034 0.00141 0.00008
F6 -0.00056 -0.00125 0.00106
F7 0.00336 0.00628 0.00583
F8 0.00359 0.00355 0.00811
F9 0.00094 -0.00080 -0.00713
F10 0.00057 0.00161 -0.00020
F11 0.00062 -0.00095 0.00158
F12 -0.00065 -0.00209 0.00312
F13 -0.00057 0.00200 0.00210
F14 0.00038 0.00040 0.00183
F15 -0.00175 0.00123 -0.00087
F16 -0.00119 -0.00022 0.00210
F17 -0.00085 -0.00728 0.00385
F18 0.00291 0.01053 -0.00482
F19 0.00174 -0.00174 0.00147
F20 -0.00041 -0.00124 -0.00237
F21 0.00019 -0.00027 0.00117
F22 -0.00072 -0.00162 -0.00035
F23 -0.00047 -0.00084 -0.00092
F24 -0.00148 -0.00094 -0.00054
F25 0.00157 0.00057 -0.00557
F26 0.00047 0.00019 0.00217
F27 0.00015 0.00293 0.00006
F28 0.04152 -0.00611 0.01635
F29 0.00041 -0.00058 0.00151
F30 -0.00113 -0.00086 0.00258
F31 -0.04927 0.05342 -0.20761
F32 -0.00142 0.00405 0.00026
F33 0.00021 -0.00013 0.00074
F34 -0.00024 -0.00095 0.00302
F35 0.00034 -0.00152 0.00028
F36 -0.00228 0.00316 0.00850
Na1 -0.00037 0.00121 -0.00389
Na2 -0.00043 -0.00040 -0.00220
Na3 -0.00099 -0.00154 0.00058
Na4 -0.00448 -0.00646 0.00666
Na5 -0.00024 -0.00023 -0.00006
Na6 0.01067 -0.01401 0.01866
Na7 0.00012 -0.00128 -0.00312
Si1 0.00103 0.00859 -0.00564
Si2 -0.00095 0.00347 -0.00993
Si3 0.00824 -0.01020 0.01636
Si4 0.00430 -0.00680 -0.00912
Si5 -0.00185 -0.00769 -0.00589
Si6 0.00582 -0.02058 0.08070
K1 -0.00098 0.00039 -0.00242
K2 -0.00125 0.00100 -0.00028
K3 0.00280 0.00034 -0.00051

F31 moved by 0.00004 0.00700 -0.01327
Li1 -0.00567 0.00981 -0.00608
Li2 -0.00002 -0.00093 -0.00100
Li3 -0.00497 0.00029 0.00191
Li4 0.00111 0.00097 0.00133
Li5 0.00254 -0.00282 -0.00018
Li6 -0.00185 -0.00186 0.00041
Li7 0.00005 -0.00078 0.00121
Li8 0.00068 -0.00102 -0.00320
O1 -0.00037 -0.00273 -0.00246
O2 0.01739 -0.01872 -0.01623
O3 -0.00061 0.00110 -0.00177
F1 0.00297 0.00128 0.00108
F2 0.00172 0.00081 -0.00163
F3 -0.00127 0.00048 0.00135
F4 0.00586 0.02771 -0.05040
F5 -0.00127 -0.00115 0.00152
F6 -0.00086 0.00017 -0.00180
F7 -0.00278 -0.00459 -0.00327
F8 -0.00034 -0.00211 -0.00085
F9 -0.00180 0.00066 0.00425
F10 0.00182 -0.00091 -0.00365
F11 0.00171 0.00067 -0.00179
F12 -0.00157 0.00143 -0.00166
F13 0.00202 -0.00163 -0.00123
F14 -0.00122 -0.00230 -0.00124
F15 0.00205 -0.00122 -0.00006
F16 -0.00136 0.00117 0.00015
F17 0.00067 0.00596 -0.00145
F18 -0.00036 -0.00538 0.00365
F19 -0.00014 0.00231 -0.00066
F20 -0.00040 0.00042 0.00265
F21 0.00044 0.00058 -0.00041
F22 -0.00058 0.00153 0.00066
F23 -0.00039 -0.00077 -0.00007
F24 0.00088 0.00173 0.00064
F25 -0.00236 0.00005 0.00377
F26 -0.00021 -0.00008 -0.00361
F27 -0.00003 -0.00335 0.00279
F28 -0.03946 0.00280 -0.01777
F29 0.00054 0.00087 -0.00089
F30 0.00053 0.00095 -0.00350
F31 0.04868 -0.05117 0.21241
F32 0.00063 -0.00346 -0.00023
F33 -0.00007 -0.00234 -0.00040
F34 0.00064 0.00196 -0.00246
F35 -0.00082 0.00087 0.00073
F36 0.00225 -0.00031 -0.00822
Na1 0.00026 -0.00285 0.00288
Na2 0.00047 -0.00039 0.00221
Na3 -0.00071 0.00051 0.00141
Na4 0.00477 0.00438 -0.00619
Na5 -0.00042 0.00100 -0.00085
Na6 -0.00828 0.01111 -0.01715
Na7 -0.00029 0.00166 0.00259
Si1 0.00161 -0.00332 0.00358
Si2 0.00023 -0.00405 0.00469
Si3 -0.00598 0.00701 -0.01213
Si4 -0.00208 0.00394 0.00886
Si5 -0.00025 0.00853 -0.00031
Si6 -0.00959 0.01666 -0.09164
K1 -0.00025 0.00070 0.00175
K2 -0.00115 0.00050 -0.00195
K3 -0.00279 -0.00226 -0.00018

F32 moved by 0.01500 0.00001 0.00005
Li1 -0.00040 0.00119 0.00074
Li2 -0.00058 -0.00054 0.00029
Li3 0.00207 0.00093 -0.00090
Li4 0.01483 0.01479 -0.00123
Li5 0.00026 -0.00062 0.00005
Li6 -0.00002 0.00072 -0.00031
Li7 -0.00102 0.00013 -0.00012
Li8 -0.00129 0.00041 0.00211
O1 -0.00233 -0.00078 0.00185
O2 0.00248 -0.02980 -0.00846
O3 0.00022 -0.00077 0.00105
F1 0.00303 -0.00004 0.00152
F2 0.00143 0.00132 0.00054
F3 0.02424 0.00749 0.04006
F4 0.00145 -0.00449 -0.00016
F5 -0.00060 0.00005 0.00049
F6 -0.00086 -0.00038 -0.00047
F7 -0.00034 0.00075 0.00122
F8 0.00347 0.00044 0.00412
F9 -0.00388 0.00164 -0.00005
F10 0.00252 0.00095 -0.00015
F11 0.00149 -0.00005 -0.00011
F12 -0.00139 -0.00033 0.00074
F13 0.00103 0.00031 0.00110
F14 -0.00108 -0.00117 -0.00187
F15 0.00936 0.03197 0.00290
F16 -0.00164 0.00057 0.00135
F17 0.00060 -0.00059 0.00099
F18 0.00366 0.00261 -0.00122
F19 0.00141 0.00086 0.00048
F20 -0.00011 -0.00012 0.00009
F21 0.00177 -0.00269 -0.00019
F22 -0.00250 0.00065 -0.00052
F23 0.00342 0.00165 -0.00237
F24 -0.00097 0.00076 0.00024
F25 -0.00464 -0.00329 -0.01784
F26 0.00096 0.00280 0.00226
F27 -0.00023 -0.00039 0.00159
F28 0.00327 -0.00160 -0.00063
F29 0.00083 -0.00017 0.00054
F30 -0.00079 0.00006 -0.00035
F31 0.00023 -0.00045 -0.00380
F32 -0.09792 -0.03500 -0.02229
F33 -0.00055 -0.00152 0.00012
F34 -0.00053 0.00054 0.00025
F35 -0.00002 -0.00028 -0.00003
F36 0.00007 0.00183 0.00074
Na1 -0.00019 -0.00135 -0.00078
Na2 0.00134 0.00066 0.00112
Na3 -0.00787 0.00088 0.00171
Na4 0.00085 -0.00089 0.00057
Na5 -0.00074 0.00050 -0.00051
Na6 0.00097 -0.00057 0.00045
Na7 0.00125 0.00236 -0.00280
Si1 0.00012 0.00289 -0.00083
Si2 0.00085 -0.00053 -0.00268
Si3 0.05420 0.00605 0.00786
Si4 -0.00021 -0.00277 -0.00475
Si5 0.00231 0.00140 -0.00244
Si6 -0.01132 0.00128 0.00104
K1 -0.00156 -0.00037 0.00119
K2 0.00001 0.00178 -0.00180
K3 -0.00052 -0.00161 -0.00178

F32 moved by -0.01500 -0.00001 -0.00005
Li1 0.00030 0.00121 0.00095
Li2 -0.00030 0.00167 -0.00057
Li3 -0.00367 0.00114 0.00029
Li4 -0.01338 -0.01413 0.00317
Li5 0.00141 0.00116 0.00050
Li6 -0.00191 -0.00048 0.00002
Li7 0.00102 0.00013 -0.00035
Li8 0.00325 0.00027 -0.00262
O1 0.00131 -0.00008 -0.00250
O2 -0.00664 0.02929 0.01171
O3 0.00072 -0.00076 0.00143
F1 0.00176 0.00007 0.00110
F2 -0.00055 -0.00012 -0.00013
F3 -0.02596 -0.00551 -0.03933
F4 -0.00174 0.00045 -0.00043
F5 -0.00032 0.00021 0.00112
F6 -0.00057 -0.00069 -0.00028
F7 0.00086 0.00084 0.00129
F8 -0.00018 0.00104 0.00315
F9 0.00304 -0.00184 -0.00285
F10 -0.00015 -0.00028 -0.00375
F11 0.00085 -0.00022 -0.00011
F12 -0.00086 -0.00034 0.00070
F13 0.00043 0.00002 -0.00023
F14 0.00022 -0.00073 0.00243
F15 -0.00905 -0.03143 -0.00379
F16 -0.00091 0.00039 0.00091
F17 -0.00074 -0.00061 0.00137
F18 -0.00124 0.00225 -0.00023
F19 0.00020 -0.00030 0.00032
F20 -0.00072 -0.00068 0.00018
F21 -0.00114 0.00295 0.00094
F22 0.00122 -0.00074 0.00082
F23 -0.00431 -0.00334 0.00144
F24 0.00035 0.00003 -0.00016
F25 0.00406 0.00388 0.01591
F26 -0.00071 -0.00276 -0.00376
F27 0.00038 0.00005 0.00136
F28 -0.00047 -0.00162 -0.00075
F29 0.00012 0.00049 0.00008
F30 0.00017 0.00002 -0.00056
F31 -0.00192 0.00047 -0.00101
F32 0.09671 0.03570 0.02136
F33 0.00069 -0.00094 0.00023
F34 0.00092 0.00048 0.00030
F35 -0.00046 -0.00034 0.00106
F36 -0.00004 0.00098 -0.00068
Na1 0.00006 -0.00026 -0.00023
Na2 -0.00130 -0.00143 -0.00108
Na3 0.00616 -0.00190 0.00028
Na4 -0.00068 -0.00123 -0.00015
Na5 0.00008 0.00025 -0.00041
Na6 0.00028 -0.00100 -0.00047
Na7 -0.00146 -0.00200 0.00223
Si1 0.00250 0.00228 -0.00121
Si2 -0.00152 -0.00007 -0.00254
Si3 -0.05218 -0.00908 -0.00362
Si4 0.00239 0.00006 0.00463
Si5 -0.00444 -0.00051 -0.00381
Si6 0.00957 -0.00318 -0.00246
K1 0.00033 0.00144 -0.00185
K2 -0.00239 -0.00030 -0.00043
K3 0.00050 -0.00030 0.00108

F32 moved by -0.00222 0.01484 -0.00003
Li1 0.00032 -0.00027 -0.00061
Li2 -0.00189 -0.00168 0.00091
Li3 -0.00126 -0.00421 0.00168
Li4 0.01018 0.02303 -0.00079
Li5 0.00046 -0.00229 0.00018
Li6 0.00006 -0.00423 0.00009
Li7 0.00036 -0.00192 -0.00074
Li8 0.00073 0.00328 0.00116
O1 -0.00081 -0.00222 0.00370
O2 -0.03881 0.04964 0.02336
O3 0.00033 -0.00015 0.00108
F1 0.00219 -0.00027 0.00079
F2 0.00149 0.00114 0.00155
F3 -0.00102 -0.01029 -0.00130
F4 -0.00292 0.00577 -0.00067
F5 -0.00054 0.00023 0.00121
F6 -0.00056 0.00087 -0.00040
F7 -0.00017 0.00167 0.00271
F8 -0.00098 0.00085 0.00131
F9 0.00130 0.00005 0.00373
F10 0.00228 -0.00122 -0.00125
F11 0.00125 0.00016 -0.00025
F12 -0.00121 0.00051 0.00130
F13 0.00128 0.00021 0.00195
F14 -0.00070 -0.00221 0.00167
F15 0.02525 0.03198 0.00417
F16 -0.00118 0.00067 0.00060
F17 -0.00011 -0.00129 0.00160
F18 -0.00155 -0.00133 0.00027
F19 0.00115 0.00263 0.00010
F20 -0.00021 0.00096 0.00019
F21 -0.00354 0.00413 0.00102
F22 -0.00005 0.00658 -0.00302
F23 0.00293 -0.00123 -0.00286
F24 -0.00019 0.00389 0.00009
F25 -0.00150 -0.00834 0.00494
F26 0.00519 0.00426 0.00663
F27 0.00010 0.00021 0.00255
F28 0.00128 -0.00071 0.00017
F29 0.00049 0.00020 -0.00051
F30 -0.00079 0.00233 0.00022
F31 -0.00297 0.00146 0.00277
F32 -0.02041 -0.19686 -0.08226
F33 0.00003 -0.00247 -0.00010
F34 0.00032 0.00298 -0.00200
F35 0.00009 -0.00091 -0.00028
F36 -0.00019 0.00247 0.00241
Na1 -0.00019 -0.00320 -0.00075
Na2 0.00198 -0.00320 -0.00523
Na3 0.00121 0.00309 0.00205
Na4 -0.00013 -0.00360 -0.00167
Na5 -0.00038 0.00060 -0.00051
Na6 0.00092 -0.00073 -0.00199
Na7 0.00018 0.00440 0.00261
Si1 0.00109 0.00333 0.00010
Si2 -0.00009 -0.00476 -0.00185
Si3 0.00626 0.09693 0.04658
Si4 -0.00320 0.00010 -0.00913
Si5 0.00023 0.00205 -0.00678
Si6 0.01874 -0.00370 -0.00469
K1 -0.00122 0.00053 0.00226
K2 -0.00062 0.00110 0.00162
K3 -0.00031 -0.00095 -0.00174

F32 moved by 0.00222 -0.01484 0.00003
Li1 -0.00041 0.00266 0.00228
Li2 0.00105 0.00280 -0.00120
Li3 -0.00036 0.00625 -0.00227
Li4 -0.00987 -0.02335 0.00296
Li5 0.00121 0.00283 0.00037
Li6 -0.00202 0.00450 -0.00038
Li7 -0.00037 0.00218 0.00027
Li8 0.00123 -0.00262 -0.00163
O1 -0.00022 0.00140 -0.00430
O2 0.03327 -0.04871 -0.01941
O3 0.00060 -0.00139 0.00138
F1 0.00260 0.00030 0.00183
F2 -0.00062 0.00007 -0.00115
F3 -0.00162 0.01209 0.00049
F4 0.00259 -0.00970 0.00006
F5 -0.00038 0.00004 0.00041
F6 -0.00087 -0.00195 -0.00036
F7 0.00069 -0.00007 -0.00018
F8 0.00422 0.00061 0.00592
F9 -0.00210 -0.00029 -0.00659
F10 0.00011 0.00194 -0.00259
F11 0.00109 -0.00044 0.00003
F12 -0.00103 -0.00118 0.00013
F13 0.00018 0.00013 -0.00107
F14 -0.00015 0.00033 -0.00107
F15 -0.02411 -0.03117 -0.00497
F16 -0.00137 0.00028 0.00164
F17 -0.00003 0.00010 0.00075
F18 0.00392 0.00610 -0.00172
F19 0.00045 -0.00206 0.00070
F20 -0.00062 -0.00175 0.00009
F21 0.00426 -0.00388 -0.00028
F22 -0.00128 -0.00678 0.00338
F23 -0.00379 -0.00034 0.00190
F24 -0.00041 -0.00309 0.00000
F25 0.00086 0.00883 -0.00716
F26 -0.00506 -0.00426 -0.00825
F27 0.00006 -0.00054 0.00042
F28 0.00151 -0.00252 -0.00155
F29 0.00046 0.00010 0.00112
F30 0.00019 -0.00226 -0.00116
F31 0.00124 -0.00143 -0.00749
F32 0.01994 0.19185 0.07561
F33 0.00011 0.00001 0.00047
F34 0.00007 -0.00196 0.00254
F35 -0.00057 0.00029 0.00131
F36 0.00022 0.00035 -0.00236
Na1 0.00007 0.00158 -0.00024
Na2 -0.00196 0.00243 0.00533
Na3 -0.00289 -0.00414 -0.00008
Na4 0.00029 0.00148 0.00207
Na5 -0.00028 0.00015 -0.00042
Na6 0.00033 -0.00083 0.00197
Na7 -0.00044 -0.00391 -0.00326
Si1 0.00154 0.00185 -0.00212
Si2 -0.00059 0.00417 -0.00332
Si3 -0.00232 -0.09478 -0.03592
Si4 0.00542 -0.00293 0.00902
Si5 -0.00236 -0.00118 0.00046
Si6 -0.02020 0.00191 0.00326
K1 0.00000 0.00056 -0.00292
K2 -0.00179 0.00036 -0.00389
K3 0.00029 -0.00095 0.00106

F32 moved by -0.00004 -0.00700 0.01327
Li1 -0.00019 0.00117 0.00031
Li2 0.00036 0.00194 -0.00014
Li3 -0.00133 0.00276 0.00008
Li4 -0.01047 -0.01925 0.01024
Li5 0.00101 0.00086 0.00058
Li6 -0.00165 0.00121 0.00070
Li7 -0.00007 0.00022 0.00028
Li8 0.00464 0.00102 -0.00067
O1 0.00088 0.00203 0.00521
O2 0.00660 -0.00824 -0.01276
O3 0.00080 -0.00103 0.00300
F1 0.00248 -0.00055 0.00234
F2 0.00094 0.00148 0.00030
F3 0.02765 0.01215 0.02233
F4 0.00015 -0.00322 -0.00038
F5 -0.00087 -0.00045 0.00226
F6 -0.00075 -0.00097 -0.00006
F7 -0.00032 0.00199 0.00262
F8 0.00184 0.00047 0.00265
F9 -0.00024 0.00417 -0.00254
F10 0.00223 0.00143 -0.00154
F11 0.00092 -0.00043 0.00077
F12 -0.00116 0.00001 0.00133
F13 0.00157 0.00069 0.00155
F14 -0.00104 -0.00079 0.00326
F15 -0.01185 -0.01671 -0.01090
F16 -0.00150 0.00026 0.00263
F17 -0.00071 -0.00089 0.00272
F18 0.00198 0.00478 -0.00221
F19 0.00062 -0.00024 -0.00006
F20 -0.00050 -0.00100 0.00047
F21 0.00060 0.00023 -0.00134
F22 -0.00097 -0.00397 -0.00003
F23 -0.00245 -0.00188 -0.00153
F24 -0.00016 -0.00047 -0.00030
F25 -0.01365 0.01353 0.03965
F26 0.00102 0.00263 -0.00129
F27 0.00020 -0.00053 0.00321
F28 0.00116 -0.00142 -0.00138
F29 0.00066 -0.00118 0.00176
F30 -0.00018 -0.00029 -0.00047
F31 -0.00044 0.00048 -0.00390
F32 -0.00256 0.02046 -0.11401
F33 -0.00012 -0.00220 0.00180
F34 0.00023 -0.00144 0.00143
F35 -0.00109 -0.00104 0.00232
F36 0.00008 0.00294 0.00072
Na1 -0.00003 -0.00095 -0.00043
Na2 0.00089 -0.00323 -0.00052
Na3 -0.00078 -0.00141 0.00432
Na4 0.00028 -0.00116 0.00017
Na5 -0.00027 0.00104 -0.00140
Na6 0.00134 -0.00289 -0.00208
Na7 -0.00367 0.00323 -0.00291
Si1 0.00199 0.00439 -0.00577
Si2 -0.00055 0.00138 -0.00558
Si3 0.00442 -0.00672 0.07047
Si4 -0.00232 -0.00678 -0.00168
Si5 0.00049 0.00107 -0.01052
Si6 -0.00426 -0.00235 0.00263
K1 0.00058 0.00230 -0.00169
K2 -0.00200 0.00348 -0.00410
K3 -0.00054 -0.00207 -0.00198

F32 moved by 0.00004 0.00700 -0.01327
Li1 0.00010 0.00123 0.00139
Li2 -0.00122 -0.00082 -0.00013
Li3 -0.00027 -0.00069 -0.00071
Li4 0.01156 0.02001 -0.00862
Li5 0.00066 -0.00032 -0.00003
Li6 -0.00029 -0.00097 -0.00099
Li7 0.00007 0.00003 -0.00076
Li8 -0.00263 -0.00032 0.00022
O1 -0.00195 -0.00296 -0.00595
O2 -0.01081 0.00715 0.01594
O3 0.00013 -0.00050 -0.00050
F1 0.00231 0.00058 0.00027
F2 -0.00006 -0.00029 0.00013
F3 -0.02924 -0.01002 -0.02242
F4 -0.00042 -0.00083 -0.00022
F5 -0.00004 0.00071 -0.00067
F6 -0.00068 -0.00010 -0.00069
F7 0.00085 -0.00040 -0.00011
F8 0.00144 0.00101 0.00464
F9 -0.00057 -0.00435 -0.00038
F10 0.00013 -0.00076 -0.00231
F11 0.00141 0.00015 -0.00098
F12 -0.00108 -0.00067 0.00012
F13 -0.00012 -0.00037 -0.00069
F14 0.00021 -0.00112 -0.00272
F15 0.01216 0.01661 0.01017
F16 -0.00105 0.00070 -0.00038
F17 0.00055 -0.00030 -0.00036
F18 0.00043 0.00006 0.00074
F19 0.00099 0.00081 0.00086
F20 -0.00033 0.00020 -0.00020
F21 0.00002 0.00008 0.00211
F22 -0.00034 0.00384 0.00031
F23 0.00160 0.00026 0.00054
F24 -0.00045 0.00125 0.00037
F25 0.01240 -0.01247 -0.04017
F26 -0.00076 -0.00256 -0.00017
F27 -0.00005 0.00019 -0.00028
F28 0.00164 -0.00180 -0.00001
F29 0.00027 0.00150 -0.00115
F30 -0.00044 0.00038 -0.00044
F31 -0.00126 -0.00045 -0.00092
F32 0.00188 -0.02063 0.11248
F33 0.00026 -0.00026 -0.00146
F34 0.00016 0.00248 -0.00087
F35 0.00060 0.00042 -0.00129
F36 -0.00007 -0.00014 -0.00065
Na1 -0.00010 -0.00067 -0.00059
Na2 -0.00086 0.00249 0.00054
Na3 -0.00088 0.00039 -0.00234
Na4 -0.00011 -0.00095 0.00027
Na5 -0.00039 -0.00029 0.00049
Na6 -0.00008 0.00130 0.00205
Na7 0.00346 -0.00279 0.00224
Si1 0.00066 0.00078 0.00372
Si2 -0.00014 -0.00200 0.00033
Si3 -0.00199 0.00494 -0.06579
Si4 0.00456 0.00411 0.00149
Si5 -0.00265 -0.00018 0.00434
Si6 0.00248 0.00048 -0.00402
K1 -0.00182 -0.00124 0.00101
K2 -0.00041 -0.00199 0.00186
K3 0.00052 0.00016 0.00129

F33 moved by 0.01500 0.00001 0.00005
Li1 -0.00130 0.00054 -0.00003
Li2 -0.00076 0.00042 -0.00042
Li3 -0.00034 0.00122 0.00034
Li4 0.00104 0.00078 0.00143
Li5 0.00039 0.00026 0.00045
Li6 -0.00052 0.00017 0.00026
Li7 -0.00035 0.00016 -0.00011
Li8 0.00077 0.00065 -0.00067
O1 0.00472 0.03175 -0.00975
O2 -0.00260 -0.00037 0.00114
O3 0.00000 -0.00213 0.00100
F1 0.00502 0.00109 0.00196
F2 0.00148 0.00094 0.00008
F3 -0.00126 0.00096 -0.00018
F4 -0.00015 -0.00196 -0.00025
F5 0.02320 -0.02461 -0.03009
F6 -0.00135 -0.00055 -0.00041
F7 -0.00330 -0.00151 0.00111
F8 0.00248 0.00064 0.00370
F9 -0.00062 -0.00041 -0.00158
F10 0.00344 0.00028 -0.00264
F11 0.00232 -0.00026 -0.00035
F12 -0.00158 -0.00065 0.00085
F13 0.00275 0.00033 0.00134
F14 0.01666 -0.03374 0.01711
F15 -0.00052 -0.00011 0.00006
F16 -0.00304 0.00279 0.00166
F17 0.00059 -0.00081 0.00127
F18 0.00136 0.00243 -0.00063
F19 0.00110 0.00048 0.00027
F20 0.00114 -0.00029 0.00020
F21 0.00028 -0.00030 0.00059
F22 -0.00120 -0.00011 0.00002
F23 -0.00011 -0.00079 -0.00044
F24 -0.00047 0.00016 -0.00070
F25 -0.00076 0.00018 -0.00078
F26 0.00076 0.00180 -0.00305
F27 -0.00299 0.01305 0.01557
F28 0.00173 -0.00168 -0.00062
F29 0.00621 -0.00279 0.00055
F30 -0.00057 -0.00041 -0.00077
F31 -0.00090 0.00035 -0.00205
F32 -0.00102 0.00015 -0.00027
F33 -0.10493 0.04971 0.01648
F34 -0.00112 -0.00275 -0.00189
F35 0.00205 -0.00253 0.00203
F36 0.00068 0.00378 0.00098
Na1 -0.00038 -0.00108 -0.00026
Na2 0.00210 0.00099 -0.00024
Na3 -0.00158 -0.00036 0.00030
Na4 0.00184 0.00012 0.00128
Na5 -0.00565 -0.00038 -0.00091
Na6 0.00117 -0.00049 -0.00022
Na7 0.00069 0.00075 0.00247
Si1 -0.00422 0.00644 -0.00244
Si2 0.00283 0.00212 -0.00330
Si3 0.00264 -0.00108 0.00225
Si4 -0.00842 -0.00608 0.00081
Si5 0.05717 -0.03631 -0.01070
Si6 -0.00146 -0.00098 -0.00101
K1 0.00356 0.00046 0.00200
K2 0.00173 0.00063 -0.00242
K3 -0.00047 -0.00098 -0.00046

F33 moved by -0.01500 -0.00001 -0.00005
Li1 0.00117 0.00184 0.00169
Li2 -0.00012 0.00071 0.00016
Li3 -0.00127 0.00082 -0.00096
Li4 0.00061 0.00073 0.00043
Li5 0.00127 0.00027 0.00010
Li6 -0.00141 0.00006 -0.00055
Li7 0.00035 0.00008 -0.00036
Li8 0.00123 0.00004 0.00021
O1 -0.00539 -0.03268 0.00916
O2 -0.00187 -0.00030 0.00206
O3 0.00095 0.00064 0.00149
F1 -0.00024 -0.00106 0.00065
F2 -0.00058 0.00028 0.00034
F3 -0.00092 0.00087 -0.00016
F4 -0.00016 -0.00202 -0.00034
F5 -0.02371 0.02426 0.03089
F6 -0.00008 -0.00050 -0.00034
F7 0.00379 0.00316 0.00143
F8 0.00078 0.00084 0.00357
F9 -0.00018 0.00024 -0.00128
F10 -0.00103 0.00038 -0.00124
F11 0.00001 0.00001 0.00013
F12 -0.00066 0.00001 0.00059
F13 -0.00126 0.00001 -0.00045
F14 -0.01729 0.03113 -0.01611
F15 0.00082 0.00012 -0.00099
F16 0.00049 -0.00184 0.00059
F17 -0.00075 -0.00037 0.00109
F18 0.00103 0.00239 -0.00083
F19 0.00051 0.00010 0.00053
F20 -0.00196 -0.00050 0.00008
F21 0.00034 0.00061 0.00016
F22 -0.00010 0.00001 0.00027
F23 -0.00073 -0.00084 -0.00055
F24 -0.00015 0.00064 0.00078
F25 -0.00003 0.00044 -0.00099
F26 -0.00049 -0.00168 0.00156
F27 0.00336 -0.01327 -0.01251
F28 0.00107 -0.00153 -0.00076
F29 -0.00543 0.00320 0.00008
F30 -0.00005 0.00051 -0.00014
F31 -0.00081 -0.00030 -0.00272
F32 0.00022 0.00042 0.00029
F33 0.10474 -0.05132 -0.01633
F34 0.00154 0.00379 0.00244
F35 -0.00257 0.00195 -0.00106
F36 -0.00065 -0.00092 -0.00090
Na1 0.00025 -0.00057 -0.00075
Na2 -0.00204 -0.00178 0.00028
Na3 -0.00010 -0.00064 0.00170
Na4 -0.00165 -0.00226 -0.00089
Na5 0.00500 0.00117 0.00001
Na6 0.00009 -0.00111 0.00018
Na7 -0.00100 -0.00036 -0.00282
Si1 0.00688 -0.00135 0.00043
Si2 -0.00352 -0.00282 -0.00194
Si3 -0.00042 -0.00201 0.00198
Si4 0.01047 0.00327 -0.00098
Si5 -0.06005 0.03733 0.00445
Si6 -0.00013 -0.00093 -0.00047
K1 -0.00449 0.00080 -0.00239
K2 -0.00416 0.00088 0.00019
K3 0.00044 -0.00095 -0.00025

F33 moved by -0.00222 0.01484 -0.00003
Li1 -0.00204 -0.00016 -0.00128
Li2 -0.00031 0.00139 -0.00006
Li3 -0.00061 0.00045 -0.00330
Li4 0.00094 0.00085 0.00287
Li5 0.00075 -0.00012 -0.00089
Li6 -0.00113 -0.00034 -0.00059
Li7 -0.00044 -0.00158 -0.00026
Li8 0.00131 -0.00027 0.00125
O1 0.02981 0.04380 -0.01481
O2 -0.00252 -0.00048 0.00290
O3 -0.00197 0.00293 0.00114
F1 0.00207 -0.00058 0.00043
F2 0.00159 0.00249 -0.00033
F3 -0.00127 0.00148 -0.00092
F4 -0.00032 -0.00158 0.00098
F5 -0.02240 0.00721 0.02163
F6 0.00064 0.00225 0.00143
F7 -0.00124 0.00634 0.00369
F8 0.00191 0.00053 0.00518
F9 -0.00041 0.00120 -0.00041
F10 0.00358 -0.00076 -0.00420
F11 0.00092 0.00103 -0.00012
F12 -0.00146 0.00449 0.00063
F13 0.00292 0.00118 0.00187
F14 -0.02903 0.02506 -0.01751
F15 -0.00013 -0.00083 0.00058
F16 0.00037 0.01677 0.00212
F17 -0.00081 0.00132 0.00019
F18 0.00117 0.00267 -0.00057
F19 0.00101 0.00096 0.00087
F20 -0.00026 -0.00136 0.00129
F21 0.00031 0.00134 -0.00065
F22 -0.00107 -0.00081 -0.00088
F23 -0.00047 -0.00096 -0.00183
F24 -0.00027 0.00089 0.00173
F25 -0.00012 0.00117 -0.00196
F26 0.00089 0.00371 -0.00513
F27 0.00902 0.01393 0.02283
F28 0.00139 -0.00118 0.00024
F29 -0.00338 0.00003 0.00043
F30 -0.00114 0.00301 0.00103
F31 -0.00062 0.00148 -0.00042
F32 -0.00059 -0.00097 -0.00172
F33 0.06325 -0.34352 -0.04647
F34 -0.00197 0.01143 0.00986
F35 -0.00352 0.00160 -0.00196
F36 0.00069 0.00713 0.00151
Na1 0.00024 -0.00302 -0.00095
Na2 0.00066 -0.00447 0.00188
Na3 -0.00071 -0.00017 0.00290
Na4 0.00058 -0.00266 -0.00284
Na5 0.00163 0.00428 -0.00012
Na6 0.00099 -0.00397 -0.00016
Na7 0.00221 0.00681 -0.00328
Si1 0.00681 -0.00186 0.00089
Si2 0.00272 -0.01680 -0.00763
Si3 0.00136 -0.00141 0.00270
Si4 -0.01319 -0.01156 0.00296
Si5 -0.04238 0.21870 0.02884
Si6 -0.00063 -0.00233 -0.00483
K1 -0.00298 0.00380 -0.00202
K2 -0.00184 0.00381 0.00150
K3 -0.00057 -0.00370 -0.00029

F33 moved by 0.00222 -0.01484 0.00003
Li1 0.00193 0.00254 0.00296
Li2 -0.00056 -0.00027 -0.00021
Li3 -0.00100 0.00160 0.00268
Li4 0.00072 0.00066 -0.00102
Li5 0.00092 0.00065 0.00144
Li6 -0.00080 0.00057 0.00029
Li7 0.00044 0.00182 -0.00022
Li8 0.00069 0.00097 -0.00172
O1 -0.03157 -0.04578 0.01462
O2 -0.00195 -0.00019 0.00029
O3 0.00286 -0.00444 0.00135
F1 0.00272 0.00059 0.00219
F2 -0.00071 -0.00128 0.00075
F3 -0.00091 0.00035 0.00057
F4 0.00001 -0.00241 -0.00158
F5 0.02174 -0.00685 -0.02027
F6 -0.00205 -0.00331 -0.00216
F7 0.00177 -0.00473 -0.00118
F8 0.00134 0.00095 0.00206
F9 -0.00040 -0.00137 -0.00246
F10 -0.00120 0.00146 0.00035
F11 0.00141 -0.00132 -0.00009
F12 -0.00079 -0.00512 0.00082
F13 -0.00146 -0.00083 -0.00101
F14 0.02906 -0.02757 0.01866
F15 0.00044 0.00084 -0.00153
F16 -0.00278 -0.01523 0.00012
F17 0.00065 -0.00251 0.00217
F18 0.00123 0.00215 -0.00089
F19 0.00060 -0.00039 -0.00006
F20 -0.00057 0.00058 -0.00101
F21 0.00032 -0.00103 0.00141
F22 -0.00023 0.00071 0.00117
F23 -0.00038 -0.00067 0.00084
F24 -0.00034 -0.00009 -0.00164
F25 -0.00068 -0.00055 0.00018
F26 -0.00063 -0.00363 0.00370
F27 -0.00903 -0.01435 -0.02023
F28 0.00141 -0.00203 -0.00162
F29 0.00429 0.00023 0.00020
F30 0.00052 -0.00291 -0.00193
F31 -0.00109 -0.00144 -0.00437
F32 -0.00021 0.00156 0.00173
F33 -0.06857 0.36697 0.05211
F34 0.00230 -0.01020 -0.00899
F35 0.00298 -0.00222 0.00294
F36 -0.00067 -0.00433 -0.00145
Na1 -0.00036 0.00139 -0.00007
Na2 -0.00061 0.00369 -0.00186
Na3 -0.00097 -0.00085 -0.00089
Na4 -0.00041 0.00052 0.00324
Na5 -0.00229 -0.00352 -0.00081
Na6 0.00027 0.00238 0.00013
Na7 -0.00244 -0.00640 0.00282
Si1 -0.00411 0.00709 -0.00294
Si2 -0.00336 0.01609 0.00231
Si3 0.00085 -0.00170 0.00157
Si4 0.01538 0.00877 -0.00314
Si5 0.04542 -0.24284 -0.04097
Si6 -0.00096 0.00044 0.00342
K1 0.00178 -0.00267 0.00138
K2 -0.00053 -0.00225 -0.00384
K3 0.00053 0.00177 -0.00041

F33 moved by -0.00004 -0.00700 0.01327
Li1 -0.00139 -0.00041 0.00143
Li2 -0.00096 0.00061 -0.00145
Li3 -0.00073 0.00032 -0.00088
Li4 0.00073 0.00150 -0.00119
Li5 0.00094 -0.00011 -0.00036
Li6 -0.00071 0.00024 -0.00142
Li7 0.00013 0.00092 -0.00079
Li8 0.00072 0.00120 -0.00136
O1 -0.02614 -0.04374 0.00295
O2 -0.00267 0.00017 0.00284
O3 0.00089 -0.00217 -0.00040
F1 0.00148 -0.00066 0.00029
F2 -0.00028 -0.00057 0.00023
F3 -0.00074 -0.00021 0.00124
F4 -0.00007 -0.00126 0.00016
F5 -0.01882 0.01777 0.00755
F6 -0.00083 -0.00081 -0.00128
F7 0.00106 0.00056 -0.00343
F8 0.00172 0.00125 0.00439
F9 -0.00038 -0.00022 -0.00105
F10 -0.00044 0.00024 -0.00086
F11 0.00146 -0.00053 -0.00105
F12 -0.00090 -0.00227 0.00028
F13 -0.00144 0.00015 -0.00278
F14 0.02852 -0.03012 0.00774
F15 0.00001 0.00014 0.00075
F16 -0.00142 -0.00736 -0.00183
F17 0.00028 -0.00211 0.00115
F18 0.00116 0.00228 -0.00018
F19 0.00079 0.00004 0.00112
F20 -0.00017 0.00028 0.00061
F21 0.00027 -0.00083 0.00179
F22 -0.00007 -0.00007 0.00251
F23 -0.00032 -0.00125 0.00089
F24 -0.00042 0.00085 0.00083
F25 -0.00057 -0.00071 0.00046
F26 -0.00032 -0.00259 0.00258
F27 0.00693 0.02043 0.01068
F28 0.00134 -0.00124 -0.00032
F29 0.00098 0.00130 -0.00178
F30 -0.00030 -0.00019 -0.00067
F31 -0.00083 0.00071 -0.00203
F32 -0.00032 0.00064 0.00234
F33 -0.00875 0.12124 -0.07063
F34 -0.00025 0.00525 -0.00001
F35 0.00307 -0.00301 0.00076
F36 -0.00069 -0.00328 -0.00181
Na1 -0.00011 0.00011 -0.00062
Na2 -0.00048 0.00274 -0.00083
Na3 -0.00104 -0.00015 -0.00095
Na4 0.00038 -0.00290 -0.00042
Na5 0.00008 -0.00109 0.00162
Na6 0.00033 0.00030 0.00056
Na7 0.00077 -0.00335 0.00125
Si1 -0.00094 0.00569 0.00359
Si2 -0.00220 0.00218 0.00361
Si3 0.00101 -0.00088 -0.00255
Si4 0.01246 0.00649 -0.00007
Si5 0.00979 -0.07794 0.03385
Si6 -0.00050 -0.00218 -0.00260
K1 0.00095 -0.00123 0.00309
K2 -0.00246 -0.00038 0.00229
K3 0.00037 0.00029 0.00012

F33 moved by 0.00004 0.00700 -0.01327
Li1 0.00127 0.00278 0.00024
Li2 0.00009 0.00052 0.00117
Li3 -0.00088 0.00172 0.00027
Li4 0.00094 0.00001 0.00306
Li5 0.00073 0.00064 0.00090
Li6 -0.00123 0.00000 0.00113
Li7 -0.00013 -0.00067 0.00032
Li8 0.00128 -0.00051 0.00090
O1 0.02468 0.04209 -0.00367
O2 -0.00181 -0.00082 0.00035
O3 0.00003 0.00065 0.00290
F1 0.00331 0.00067 0.00234
F2 0.00117 0.00179 0.00019
F3 -0.00144 0.00207 -0.00160
F4 -0.00024 -0.00272 -0.00075
F5 0.01782 -0.01756 -0.00564
F6 -0.00059 -0.00025 0.00054
F7 -0.00055 0.00110 0.00595
F8 0.00153 0.00024 0.00286
F9 -0.00043 0.00006 -0.00181
F10 0.00283 0.00045 -0.00301
F11 0.00087 0.00026 0.00085
F12 -0.00134 0.00164 0.00116
F13 0.00290 0.00020 0.00364
F14 -0.02862 0.02762 -0.00712
F15 0.00029 -0.00013 -0.00170
F16 -0.00111 0.00846 0.00414
F17 -0.00044 0.00093 0.00122
F18 0.00123 0.00254 -0.00128
F19 0.00082 0.00053 -0.00032
F20 -0.00067 -0.00108 -0.00033
F21 0.00036 0.00113 -0.00104
F22 -0.00124 -0.00004 -0.00224
F23 -0.00053 -0.00039 -0.00188
F24 -0.00019 -0.00005 -0.00074
F25 -0.00023 0.00135 -0.00223
F26 0.00059 0.00270 -0.00406
F27 -0.00676 -0.02082 -0.00753
F28 0.00145 -0.00197 -0.00106
F29 -0.00002 -0.00102 0.00241
F30 -0.00032 0.00028 -0.00024
F31 -0.00087 -0.00066 -0.00274
F32 -0.00048 -0.00006 -0.00232
F33 0.00850 -0.12215 0.07216
F34 0.00064 -0.00422 0.00054
F35 -0.00364 0.00243 0.00024
F36 0.00071 0.00608 0.00187
Na1 -0.00001 -0.00175 -0.00039
Na2 0.00053 -0.00353 0.00087
Na3 -0.00064 -0.00086 0.00297
Na4 -0.00020 0.00074 0.00080
Na5 -0.00071 0.00187 -0.00255
Na6 0.00092 -0.00191 -0.00060
Na7 -0.00117 0.00371 -0.00149
Si1 0.00362 -0.00051 -0.00570
Si2 0.00154 -0.00284 -0.00890
Si3 0.00121 -0.00227 0.00680
Si4 -0.01034 -0.00930 -0.00012
Si5 -0.01173 0.07822 -0.04127
Si6 -0.00108 0.00026 0.00116
K1 -0.00214 0.00237 -0.00374
K2 0.00025 0.00225 -0.00518
K3 -0.00039 -0.00222 -0.00083

F34 moved by 0.01500 0.00001 0.00005
Li1 -0.00027 0.00136 0.00102
Li2 -0.00076 0.00038 -0.00048
Li3 0.00392 0.00207 0.00041
Li4 0.00086 0.00069 0.00094
Li5 0.00010 0.00026 -0.00094
Li6 0.00036 0.00035 0.00059
Li7 -0.00079 -0.00302 -0.00192
Li8 0.00095 0.00014 -0.00079
O1 -0.00124 -0.00062 0.00003
O2 -0.00405 0.00169 -0.00156
O3 0.01221 -0.01812 0.02874
F1 0.00405 0.00020 0.00173
F2 0.00169 0.00188 -0.00025
F3 -0.00122 0.00055 0.00012
F4 0.00059 -0.00194 -0.00222
F5 -0.00044 -0.00005 0.00062
F6 0.02706 0.04462 -0.00066
F7 -0.00002 0.00062 0.00111
F8 0.00409 0.00158 0.00247
F9 -0.00115 -0.00015 -0.00146
F10 0.00145 0.00098 -0.00173
F11 0.00495 -0.00049 -0.00133
F12 -0.00472 0.00073 -0.00025
F13 0.00097 0.00028 0.00036
F14 -0.00085 -0.00163 -0.00008
F15 -0.00051 -0.00286 0.00324
F16 0.00152 0.00920 -0.01883
F17 0.00236 -0.00087 0.00331
F18 0.00158 0.00275 -0.00094
F19 0.00245 0.00068 0.00151
F20 -0.00015 -0.00036 0.00039
F21 -0.00048 0.00054 0.00061
F22 -0.00077 -0.00027 -0.00014
F23 -0.00025 -0.00052 -0.00023
F24 -0.00162 0.00060 0.00114
F25 -0.00100 0.00063 -0.00097
F26 0.00055 -0.00015 -0.00067
F27 -0.00026 -0.00046 0.00113
F28 0.00255 -0.00191 -0.00096
F29 0.00456 0.00146 0.00281
F30 -0.00429 -0.01734 -0.00275
F31 -0.00061 -0.00007 -0.00292
F32 -0.00113 0.00030 0.00007
F33 -0.00127 -0.00354 -0.00155
F34 -0.09966 -0.02614 0.00324
F35 -0.00038 0.00084 0.00225
F36 0.00071 0.00057 -0.00025
Na1 -0.00324 0.00067 -0.00004
Na2 0.00073 0.00004 -0.00014
Na3 -0.00127 -0.00060 0.00080
Na4 0.00059 -0.00080 0.00041
Na5 -0.00097 0.00004 -0.00058
Na6 0.00152 0.00016 -0.00048
Na7 0.00444 0.00420 -0.00065
Si1 -0.00952 -0.00158 -0.00678
Si2 0.04979 0.00653 -0.00658
Si3 0.00605 -0.00127 0.00099
Si4 -0.00041 -0.00188 0.00010
Si5 0.00025 0.00204 -0.00257
Si6 -0.00337 -0.00204 0.00259
K1 0.00538 -0.00051 -0.00147
K2 -0.00067 0.00113 -0.00020
K3 -0.00097 -0.00154 0.00050

F34 moved by -0.01500 -0.00001 -0.00005
Li1 0.00018 0.00103 0.00066
Li2 -0.00012 0.00073 0.00022
Li3 -0.00555 -0.00015 -0.00140
Li4 0.00080 0.00083 0.00092
Li5 0.00158 0.00026 0.00149
Li6 -0.00228 -0.00011 -0.00085
Li7 0.00080 0.00328 0.00144
Li8 0.00104 0.00056 0.00031
O1 0.00020 -0.00027 -0.00066
O2 -0.00041 -0.00237 0.00479
O3 -0.01116 0.01687 -0.02657
F1 0.00073 -0.00016 0.00088
F2 -0.00080 -0.00068 0.00067
F3 -0.00096 0.00127 -0.00045
F4 -0.00089 -0.00202 0.00165
F5 -0.00048 0.00031 0.00099
F6 -0.02795 -0.04450 -0.00008
F7 0.00054 0.00098 0.00142
F8 -0.00086 -0.00011 0.00483
F9 0.00034 -0.00003 -0.00140
F10 0.00094 -0.00032 -0.00213
F11 -0.00259 0.00024 0.00110
F12 0.00246 -0.00142 0.00171
F13 0.00049 0.00005 0.00052
F14 -0.00001 -0.00028 0.00066
F15 0.00082 0.00284 -0.00414
F16 -0.00415 -0.00818 0.02091
F17 -0.00251 -0.00033 -0.00092
F18 0.00081 0.00205 -0.00050
F19 -0.00084 -0.00010 -0.00072
F20 -0.00068 -0.00042 -0.00012
F21 0.00110 -0.00025 0.00014
F22 -0.00053 0.00017 0.00042
F23 -0.00059 -0.00111 -0.00075
F24 0.00100 0.00021 -0.00108
F25 0.00020 -0.00002 -0.00079
F26 -0.00028 0.00023 -0.00080
F27 0.00041 0.00012 0.00183
F28 0.00024 -0.00130 -0.00041
F29 -0.00369 -0.00115 -0.00231
F30 0.00388 0.01724 0.00181
F31 -0.00110 0.00010 -0.00185
F32 0.00033 0.00027 -0.00003
F33 0.00139 0.00111 0.00192
F34 0.09898 0.02702 -0.00193
F35 -0.00010 -0.00145 -0.00121
F36 -0.00068 0.00223 0.00032
Na1 0.00309 -0.00233 -0.00097
Na2 -0.00068 -0.00079 0.00016
Na3 -0.00041 -0.00039 0.00120
Na4 -0.00042 -0.00133 0.00000
Na5 0.00031 0.00072 -0.00033
Na6 -0.00026 -0.00174 0.00041
Na7 -0.00464 -0.00407 0.00015
Si1 0.01205 0.00662 0.00472
Si2 -0.05067 -0.00755 0.00154
Si3 -0.00383 -0.00181 0.00321
Si4 0.00257 -0.00081 -0.00030
Si5 -0.00237 -0.00115 -0.00370
Si6 0.00177 0.00014 -0.00410
K1 -0.00586 0.00129 0.00070
K2 -0.00172 0.00035 -0.00205
K3 0.00095 -0.00037 -0.00122

F34 moved by -0.00222 0.01484 -0.00003
Li1 -0.00042 0.00121 0.00093
Li2 -0.00034 0.00047 -0.00099
Li3 -0.00079 0.01118 0.01149
Li4 0.00075 -0.00121 0.00077
Li5 0.00061 0.00179 -0.00071
Li6 -0.00182 -0.00113 -0.00508
Li7 -0.00165 -0.00311 -0.00220
Li8 0.00075 -0.00023 0.00109
O1 0.00098 0.00404 -0.00015
O2 0.00096 0.00138 -0.00725
O3 -0.02108 0.00443 -0.02769
F1 0.00214 -0.00153 0.00168
F2 0.00160 0.00298 -0.00034
F3 -0.00176 0.00250 -0.00186
F4 -0.00021 -0.00512 0.00007
F5 -0.00183 0.00095 0.00245
F6 0.03450 0.02773 -0.00045
F7 -0.00017 0.00286 0.00142
F8 0.00276 -0.00009 0.00193
F9 -0.00096 -0.00037 -0.00425
F10 0.00131 0.00278 -0.00147
F11 -0.00052 -0.00268 -0.00011
F12 0.00022 0.00356 -0.00333
F13 0.00094 0.00137 0.00031
F14 -0.00099 0.00119 0.00062
F15 -0.00176 0.00376 -0.00725
F16 0.00370 -0.00288 -0.00694
F17 -0.00264 -0.00029 -0.00267
F18 0.00217 0.00363 -0.00197
F19 0.00153 0.00024 0.00241
F20 -0.00031 -0.00083 0.00080
F21 0.00116 0.00304 0.00170
F22 -0.00113 0.00078 0.00161
F23 -0.00034 0.00016 -0.00052
F24 -0.00005 -0.00204 0.00195
F25 0.00014 0.00189 -0.00319
F26 -0.00062 0.00259 -0.00136
F27 0.00070 0.00100 0.00301
F28 0.00149 -0.00247 -0.00142
F29 0.00181 -0.00456 0.00407
F30 -0.01455 0.05117 0.00909
F31 -0.00028 -0.00051 -0.00423
F32 -0.00026 0.00276 -0.00087
F33 -0.00297 0.00934 0.01099
F34 -0.01205 -0.24340 0.06690
F35 -0.00031 -0.00286 -0.00097
F36 -0.00049 0.00394 -0.00016
Na1 0.00257 -0.00070 -0.00112
Na2 0.00016 -0.00486 0.00074
Na3 -0.00068 -0.00242 0.00123
Na4 0.00025 -0.00051 0.00021
Na5 -0.00018 0.00032 -0.00139
Na6 0.00062 -0.00267 0.00271
Na7 0.00148 0.00642 -0.00141
Si1 0.01088 0.01895 0.00235
Si2 0.00069 0.12502 -0.04968
Si3 0.00154 -0.00816 0.01167
Si4 -0.00029 -0.00961 0.00059
Si5 0.00043 -0.00937 -0.00692
Si6 -0.00553 0.00313 0.00455
K1 -0.00035 0.00519 -0.00160
K2 -0.00120 0.00173 -0.00151
K3 -0.00038 -0.00182 0.00164

F34 moved by 0.00222 -0.01484 0.00003
Li1 0.00032 0.00118 0.00076
Li2 -0.00053 0.00066 0.00071
Li3 -0.00078 -0.00939 -0.01226
Li4 0.00092 0.00273 0.00107
Li5 0.00107 -0.00125 0.00127
Li6 -0.00014 0.00139 0.00475
Li7 0.00165 0.00338 0.00173
Li8 0.00124 0.00093 -0.00157
O1 -0.00204 -0.00495 -0.00049
O2 -0.00549 -0.00201 0.01053
O3 0.02187 -0.00600 0.02984
F1 0.00265 0.00157 0.00095
F2 -0.00072 -0.00179 0.00075
F3 -0.00042 -0.00067 0.00154
F4 -0.00007 0.00114 -0.00070
F5 0.00093 -0.00069 -0.00085
F6 -0.03511 -0.02849 -0.00030
F7 0.00069 -0.00127 0.00110
F8 0.00050 0.00160 0.00532
F9 0.00015 0.00019 0.00140
F10 0.00107 -0.00211 -0.00239
F11 0.00287 0.00241 -0.00010
F12 -0.00245 -0.00425 0.00475
F13 0.00052 -0.00104 0.00056
F14 0.00015 -0.00310 -0.00004
F15 0.00212 -0.00376 0.00642
F16 -0.00638 0.00365 0.00948
F17 0.00250 -0.00090 0.00505
F18 0.00022 0.00119 0.00051
F19 0.00007 0.00032 -0.00161
F20 -0.00052 0.00004 -0.00053
F21 -0.00052 -0.00274 -0.00093
F22 -0.00017 -0.00088 -0.00130
F23 -0.00051 -0.00179 -0.00046
F24 -0.00057 0.00280 -0.00190
F25 -0.00094 -0.00127 0.00144
F26 0.00087 -0.00249 -0.00012
F27 -0.00056 -0.00135 -0.00008
F28 0.00131 -0.00074 0.00003
F29 -0.00085 0.00491 -0.00345
F30 0.01330 -0.04896 -0.00952
F31 -0.00144 0.00056 -0.00055
F32 -0.00054 -0.00218 0.00093
F33 0.00318 -0.01202 -0.01098
F34 0.01128 0.23254 -0.05849
F35 -0.00018 0.00225 0.00201
F36 0.00051 -0.00115 0.00022
Na1 -0.00268 -0.00089 0.00012
Na2 -0.00012 0.00408 -0.00070
Na3 -0.00100 0.00141 0.00077
Na4 -0.00009 -0.00162 0.00022
Na5 -0.00048 0.00043 0.00047
Na6 0.00063 0.00111 -0.00276
Na7 -0.00222 -0.00706 0.00093
Si1 -0.00832 -0.01384 -0.00447
Si2 0.00021 -0.11443 0.03659
Si3 0.00069 0.00505 -0.00752
Si4 0.00250 0.00691 -0.00076
Si5 -0.00258 0.01034 0.00069
Si6 0.00393 -0.00510 -0.00595
K1 -0.00075 -0.00418 0.00093
K2 -0.00119 -0.00026 -0.00074
K3 0.00036 -0.00008 -0.00235

F34 moved by -0.00004 -0.00700 0.01327
Li1 0.00026 0.00075 -0.00040
Li2 -0.00041 0.00001 -0.00028
Li3 -0.00213 -0.00098 0.03189
Li4 0.00116 0.00223 0.00089
Li5 -0.00013 -0.00143 0.00026
Li6 -0.00043 -0.00126 0.00209
Li7 0.00065 0.00188 0.00192
Li8 0.00129 0.00136 -0.00283
O1 -0.00072 -0.00232 -0.00137
O2 -0.00622 -0.00650 0.01410
O3 0.03435 -0.02145 0.03495
F1 0.00255 0.00150 0.00161
F2 -0.00030 -0.00109 0.00001
F3 -0.00018 -0.00143 0.00238
F4 -0.00246 -0.00021 0.00187
F5 -0.00034 0.00049 0.00077
F6 -0.01875 -0.01664 -0.01089
F7 0.00055 -0.00040 0.00153
F8 -0.00094 0.00049 0.00400
F9 0.00055 -0.00030 0.00256
F10 0.00121 -0.00142 -0.00284
F11 0.00402 0.00157 -0.00118
F12 -0.00219 -0.00603 0.00112
F13 0.00071 -0.00070 0.00066
F14 -0.00061 -0.00157 -0.00072
F15 0.00334 -0.00635 0.00707
F16 -0.01957 -0.01292 0.03210
F17 0.00328 -0.00167 0.00675
F18 -0.00041 0.00024 0.00102
F19 0.00035 0.00090 -0.00134
F20 -0.00031 0.00055 0.00067
F21 0.00021 -0.00099 -0.00069
F22 -0.00056 0.00028 0.00021
F23 -0.00052 -0.00150 0.00012
F24 0.00114 0.00476 0.00130
F25 -0.00107 -0.00254 0.00291
F26 0.00019 -0.00122 -0.00128
F27 0.00024 0.00013 0.00185
F28 0.00092 -0.00122 0.00056
F29 0.00136 0.00519 -0.00252
F30 0.00403 -0.01145 -0.01211
F31 -0.00163 0.00027 0.00126
F32 -0.00043 -0.00293 0.00050
F33 -0.00033 0.00209 -0.00081
F34 0.01514 0.16396 -0.17781
F35 0.00001 0.00224 0.00330
F36 0.00074 -0.00123 -0.00030
Na1 -0.00094 -0.00091 0.00244
Na2 -0.00022 0.00208 0.00067
Na3 -0.00109 0.00118 0.00094
Na4 0.00003 -0.00193 -0.00208
Na5 -0.00046 -0.00044 -0.00032
Na6 0.00066 0.00232 -0.00361
Na7 -0.00012 -0.00142 0.00398
Si1 -0.01284 -0.01396 -0.00795
Si2 -0.00635 -0.08225 0.08146
Si3 -0.00108 0.00966 -0.01032
Si4 0.00144 0.00436 0.00133
Si5 -0.00144 0.00127 -0.00132
Si6 0.00818 -0.00095 -0.00827
K1 -0.00297 -0.00239 0.00467
K2 -0.00109 -0.00095 -0.00385
K3 0.00062 0.00124 -0.00270

F34 moved by 0.00004 0.00700 -0.01327
Li1 -0.00036 0.00162 0.00207
Li2 -0.00046 0.00111 0.00002
Li3 0.00045 0.00363 -0.02958
Li4 0.00050 -0.00070 0.00097
Li5 0.00179 0.00194 0.00030
Li6 -0.00150 0.00149 -0.00233
Li7 -0.00064 -0.00160 -0.00238
Li8 0.00071 -0.00064 0.00236
O1 -0.00031 0.00147 0.00074
O2 0.00163 0.00572 -0.01063
O3 -0.03438 0.02065 -0.03326
F1 0.00225 -0.00149 0.00103
F2 0.00117 0.00229 0.00042
F3 -0.00198 0.00324 -0.00271
F4 0.00213 -0.00374 -0.00247
F5 -0.00059 -0.00022 0.00086
F6 0.01717 0.01529 0.01037
F7 -0.00004 0.00201 0.00101
F8 0.00417 0.00100 0.00321
F9 -0.00135 0.00013 -0.00539
F10 0.00118 0.00210 -0.00103
F11 -0.00172 -0.00186 0.00100
F12 -0.00005 0.00539 0.00037
F13 0.00076 0.00104 0.00022
F14 -0.00024 -0.00032 0.00130
F15 -0.00290 0.00623 -0.00785
F16 0.01777 0.01433 -0.03094
F17 -0.00345 0.00047 -0.00441
F18 0.00278 0.00456 -0.00248
F19 0.00125 -0.00033 0.00212
F20 -0.00052 -0.00133 -0.00039
F21 0.00041 0.00127 0.00143
F22 -0.00074 -0.00038 0.00007
F23 -0.00032 -0.00014 -0.00111
F24 -0.00174 -0.00391 -0.00123
F25 0.00027 0.00313 -0.00466
F26 0.00008 0.00130 -0.00019
F27 -0.00008 -0.00045 0.00113
F28 0.00187 -0.00198 -0.00194
F29 -0.00038 -0.00489 0.00319
F30 -0.00457 0.01119 0.01129
F31 -0.00009 -0.00022 -0.00601
F32 -0.00037 0.00347 -0.00048
F33 0.00044 -0.00446 0.00126
F34 -0.01567 -0.17648 0.18329
F35 -0.00050 -0.00289 -0.00226
F36 -0.00073 0.00406 0.00039
Na1 0.00079 -0.00071 -0.00346
Na2 0.00027 -0.00284 -0.00065
Na3 -0.00060 -0.00217 0.00108
Na4 0.00014 -0.00022 0.00248
Na5 -0.00020 0.00119 -0.00061
Na6 0.00060 -0.00392 0.00355
Na7 -0.00019 0.00150 -0.00449
Si1 0.01550 0.01930 0.00583
Si2 0.00707 0.09428 -0.09355
Si3 0.00326 -0.01265 0.01447
Si4 0.00074 -0.00710 -0.00154
Si5 -0.00068 -0.00048 -0.00500
Si6 -0.00964 -0.00100 0.00685
K1 0.00171 0.00346 -0.00529
K2 -0.00130 0.00247 0.00160
K3 -0.00065 -0.00317 0.00197

F35 moved by 0.01500 0.00001 0.00005
Li1 0.00064 0.00198 0.00084
Li2 0.00209 0.00163 0.00140
Li3 -0.00083 0.00110 -0.00017
Li4 0.00159 0.00040 0.00264
Li5 0.00067 0.00039 0.00025
Li6 -0.00167 0.00065 0.00055
Li7 -0.00025 0.00023 0.00007
Li8 0.00904 -0.00170 -0.00210
O1 -0.00149 -0.00143 0.00028
O2 -0.00324 0.00066 0.00086
O3 -0.00847 0.00565 0.00899
F1 0.06838 0.00263 -0.01276
F2 0.00047 0.00043 -0.00009
F3 0.00025 0.00135 -0.00033
F4 -0.00052 -0.00245 -0.00039
F5 0.00158 0.00034 0.00093
F6 -0.00003 -0.00046 -0.00004
F7 0.00056 0.00043 0.00144
F8 0.00124 0.00058 0.00264
F9 0.00019 0.00078 -0.00115
F10 0.00083 0.00077 -0.00202
F11 0.00163 -0.00294 -0.00455
F12 -0.00105 -0.00008 0.00070
F13 0.00039 0.00011 0.00039
F14 0.00049 -0.00123 0.00071
F15 0.00051 0.00037 -0.00087
F16 0.00025 0.00153 0.00291
F17 0.01093 -0.03346 -0.00093
F18 0.00074 0.00193 -0.00004
F19 0.00059 0.00001 0.00003
F20 -0.00154 -0.00003 0.00074
F21 0.00081 0.00019 0.00003
F22 -0.00007 -0.00117 -0.00260
F23 -0.00270 -0.00044 0.00071
F24 0.00002 0.00015 -0.00006
F25 0.00189 0.00662 -0.00579
F26 -0.00032 0.00001 -0.00135
F27 0.00072 -0.00194 0.00215
F28 0.00146 -0.00188 -0.00073
F29 0.00008 0.00488 -0.01737
F30 -0.00003 0.00000 -0.00043
F31 -0.00130 -0.00054 -0.00203
F32 -0.00019 0.00065 -0.00075
F33 0.00239 -0.00421 0.00246
F34 0.00004 0.00044 0.00052
F35 -0.18070 0.05647 0.08612
F36 -0.00022 0.00050 -0.00071
Na1 0.00062 -0.00021 0.00033
Na2 -0.00004 -0.00035 0.00028
Na3 -0.00125 -0.00075 0.00084
Na4 -0.00019 -0.00063 0.00019
Na5 0.00038 -0.00397 -0.00063
Na6 0.00267 -0.00138 -0.00029
Na7 0.00130 -0.00030 0.00004
Si1 0.09508 -0.02916 -0.05325
Si2 -0.00085 -0.00205 -0.00546
Si3 -0.00149 -0.00497 0.00498
Si4 0.00232 -0.00060 0.00071
Si5 -0.00383 0.00426 -0.00474
Si6 0.00102 0.00008 -0.00055
K1 -0.00263 0.00000 0.00105
K2 0.00318 -0.00013 -0.00434
K3 -0.00220 0.00031 -0.00033

F35 moved by -0.01500 -0.00001 -0.00005
Li1 -0.00073 0.00041 0.00084
Li2 -0.00292 -0.00053 -0.00170
Li3 -0.00078 0.00094 -0.00043
Li4 0.00010 0.00111 -0.00077
Li5 0.00099 0.00014 0.00030
Li6 -0.00026 -0.00040 -0.00081
Li7 0.00024 0.00002 -0.00055
Li8 -0.00704 0.00252 0.00148
O1 0.00042 0.00053 -0.00089
O2 -0.00124 -0.00131 0.00232
O3 0.00915 -0.00750 -0.00693
F1 -0.06639 -0.00273 0.01602
F2 0.00041 0.00077 0.00051
F3 -0.00243 0.00051 -0.00002
F4 0.00021 -0.00154 -0.00022
F5 -0.00249 -0.00012 0.00070
F6 -0.00141 -0.00060 -0.00070
F7 -0.00004 0.00115 0.00109
F8 0.00202 0.00090 0.00460
F9 -0.00100 -0.00095 -0.00171
F10 0.00155 -0.00008 -0.00184
F11 0.00077 0.00268 0.00435
F12 -0.00124 -0.00060 0.00075
F13 0.00107 0.00023 0.00049
F14 -0.00133 -0.00069 -0.00011
F15 -0.00020 -0.00035 -0.00007
F16 -0.00283 -0.00051 -0.00056
F17 -0.01100 0.03275 0.00332
F18 0.00165 0.00287 -0.00141
F19 0.00102 0.00057 0.00077
F20 0.00072 -0.00073 -0.00046
F21 -0.00017 0.00011 0.00071
F22 -0.00124 0.00105 0.00283
F23 0.00186 -0.00119 -0.00163
F24 -0.00063 0.00064 0.00012
F25 -0.00272 -0.00593 0.00398
F26 0.00058 0.00008 -0.00012
F27 -0.00058 0.00158 0.00082
F28 0.00134 -0.00134 -0.00065
F29 0.00110 -0.00452 0.01791
F30 -0.00061 0.00006 -0.00056
F31 -0.00041 0.00057 -0.00275
F32 -0.00062 -0.00007 0.00077
F33 -0.00222 0.00167 -0.00204
F34 0.00032 0.00062 0.00001
F35 0.18517 -0.06057 -0.09077
F36 0.00025 0.00230 0.00078
Na1 -0.00076 -0.00141 -0.00132
Na2 0.00009 -0.00041 -0.00025
Na3 -0.00046 -0.00026 0.00117
Na4 0.00036 -0.00148 0.00023
Na5 -0.00112 0.00469 -0.00029
Na6 -0.00139 -0.00018 0.00023
Na7 -0.00144 0.00066 -0.00055
Si1 -0.09575 0.03775 0.05701
Si2 0.00048 0.00138 0.00025
Si3 0.00373 0.00182 -0.00072
Si4 -0.00013 -0.00212 -0.00091
Si5 0.00172 -0.00327 -0.00159
Si6 -0.00259 -0.00196 -0.00086
K1 0.00138 0.00108 -0.00174
K2 -0.00471 0.00152 0.00188
K3 0.00216 -0.00224 -0.00038

F35 moved by -0.00222 0.01484 -0.00003
Li1 0.00013 -0.00192 0.00063
Li2 -0.00136 -0.00086 -0.00578
Li3 -0.00095 0.00087 -0.00092
Li4 0.00084 0.00187 0.00001
Li5 0.00045 -0.00074 -0.00104
Li6 -0.00061 -0.00057 -0.00171
Li7 -0.00024 -0.00023 -0.00110
Li8 -0.00106 0.00705 0.00482
O1 0.00013 0.00192 -0.00153
O2 -0.00227 0.00040 0.00072
O3 0.00958 0.01198 0.03238
F1 -0.00168 -0.01189 0.00252
F2 0.00053 0.00155 0.00055
F3 -0.00084 0.00034 -0.00061
F4 -0.00026 -0.00118 -0.00007
F5 -0.00098 0.00076 0.00049
F6 -0.00012 -0.00066 0.00029
F7 -0.00029 0.00294 0.00109
F8 0.00148 0.00092 0.00278
F9 -0.00020 0.00068 -0.00184
F10 0.00129 0.00091 -0.00223
F11 -0.00126 -0.00237 0.00275
F12 0.00040 0.00111 0.00109
F13 0.00052 0.00191 -0.00036
F14 -0.00097 -0.00015 -0.00050
F15 0.00037 0.00005 -0.00083
F16 0.00060 -0.00129 0.00011
F17 -0.03720 0.04831 0.00549
F18 0.00122 0.00373 -0.00247
F19 0.00092 0.00066 0.00194
F20 0.00151 0.00387 0.00247
F21 0.00029 0.00035 0.00105
F22 -0.00206 0.00022 0.00310
F23 0.00054 -0.00347 0.00057
F24 -0.00001 0.00098 0.00094
F25 0.00390 0.00383 -0.00642
F26 0.00022 0.00076 -0.00018
F27 -0.00176 0.00277 0.00038
F28 0.00085 -0.00041 -0.00062
F29 0.00885 -0.00378 -0.01671
F30 0.00076 0.00192 0.00380
F31 -0.00083 0.00165 -0.00297
F32 -0.00040 -0.00036 -0.00100
F33 -0.00246 0.00078 -0.00234
F34 0.00134 -0.00185 0.00184
F35 0.08677 -0.13745 -0.07069
F36 -0.00062 0.00434 0.00129
Na1 0.00093 -0.00168 -0.00251
Na2 0.00001 -0.00154 -0.00027
Na3 -0.00085 0.00005 0.00154
Na4 0.00024 -0.00257 -0.00025
Na5 -0.00515 -0.00274 0.00171
Na6 -0.00152 -0.00458 0.00016
Na7 0.00019 0.00040 0.00147
Si1 -0.04863 0.08664 0.04966
Si2 -0.01309 0.00141 -0.00832
Si3 -0.00073 -0.00238 0.00535
Si4 0.00115 -0.00643 -0.00022
Si5 0.00201 -0.00547 0.00046
Si6 -0.00038 -0.00405 0.00111
K1 -0.00069 0.00169 0.00006
K2 -0.00049 0.00349 -0.00060
K3 0.00190 -0.00244 -0.00065

F35 moved by 0.00222 -0.01484 0.00003
Li1 -0.00022 0.00434 0.00106
Li2 0.00051 0.00197 0.00559
Li3 -0.00066 0.00118 0.00033
Li4 0.00083 -0.00038 0.00185
Li5 0.00122 0.00128 0.00161
Li6 -0.00133 0.00081 0.00143
Li7 0.00024 0.00048 0.00063
Li8 0.00289 -0.00605 -0.00562
O1 -0.00117 -0.00280 0.00094
O2 -0.00220 -0.00108 0.00247
O3 -0.00858 -0.01348 -0.02944
F1 0.00705 0.01189 0.00001
F2 0.00035 -0.00035 -0.00013
F3 -0.00134 0.00149 0.00027
F4 -0.00004 -0.00281 -0.00054
F5 0.00009 -0.00049 0.00113
F6 -0.00131 -0.00041 -0.00106
F7 0.00082 -0.00135 0.00145
F8 0.00178 0.00056 0.00444
F9 -0.00061 -0.00087 -0.00103
F10 0.00109 -0.00021 -0.00162
F11 0.00361 0.00205 -0.00297
F12 -0.00266 -0.00179 0.00036
F13 0.00094 -0.00158 0.00126
F14 0.00014 -0.00175 0.00109
F15 -0.00006 -0.00004 -0.00012
F16 -0.00316 0.00223 0.00213
F17 0.03550 -0.04761 -0.00302
F18 0.00117 0.00108 0.00100
F19 0.00068 -0.00009 -0.00116
F20 -0.00240 -0.00474 -0.00224
F21 0.00034 -0.00005 -0.00030
F22 0.00078 -0.00031 -0.00285
F23 -0.00139 0.00187 -0.00150
F24 -0.00061 -0.00018 -0.00088
F25 -0.00466 -0.00317 0.00458
F26 0.00004 -0.00066 -0.00128
F27 0.00196 -0.00317 0.00261
F28 0.00195 -0.00282 -0.00077
F29 -0.00783 0.00433 0.01709
F30 -0.00138 -0.00184 -0.00473
F31 -0.00088 -0.00162 -0.00183
F32 -0.00040 0.00094 0.00104
F33 0.00265 -0.00325 0.00275
F34 -0.00095 0.00288 -0.00131
F35 -0.08330 0.13345 0.06784
F36 0.00065 -0.00153 -0.00121
Na1 -0.00106 0.00006 0.00151
Na2 0.00004 0.00077 0.00029
Na3 -0.00083 -0.00105 0.00046
Na4 -0.00008 0.00045 0.00067
Na5 0.00455 0.00346 -0.00269
Na6 0.00276 0.00301 -0.00022
Na7 -0.00033 -0.00005 -0.00199
Si1 0.04810 -0.08041 -0.04774
Si2 0.01247 -0.00200 0.00318
Si3 0.00296 -0.00070 -0.00113
Si4 0.00104 0.00370 -0.00002
Si5 -0.00421 0.00639 -0.00682
Si6 -0.00121 0.00218 -0.00249
K1 -0.00056 -0.00062 -0.00070
K2 -0.00194 -0.00202 -0.00167
K3 -0.00191 0.00054 -0.00007

F35 moved by -0.00004 -0.00700 0.01327
Li1 -0.00004 0.00162 0.00165
Li2 -0.00098 -0.00389 -0.00245
Li3 -0.00086 0.00130 -0.00173
Li4 0.00222 0.00047 -0.00231
Li5 0.00070 0.00001 0.00000
Li6 -0.00057 -0.00088 -0.00129
Li7 -0.00031 -0.00073 -0.00134
Li8 -0.00264 0.00590 -0.00411
O1 -0.00065 -0.00202 0.00016
O2 -0.00152 -0.00261 0.00385
O3 0.00542 0.02062 0.01367
F1 -0.01111 0.00528 -0.00694
F2 0.00044 0.00050 0.00054
F3 -0.00205 0.00040 0.00043
F4 -0.00002 -0.00217 0.00039
F5 -0.00044 -0.00010 -0.00022
F6 -0.00019 0.00012 0.00017
F7 0.00036 0.00029 0.00074
F8 0.00209 0.00041 0.00701
F9 -0.00114 -0.00188 -0.00172
F10 0.00127 -0.00083 -0.00094
F11 -0.00126 0.00330 -0.00104
F12 0.00061 0.00154 0.00026
F13 0.00070 -0.00050 0.00017
F14 -0.00029 -0.00183 0.00059
F15 -0.00042 -0.00095 0.00084
F16 0.00022 0.00061 -0.00027
F17 0.01696 -0.02177 -0.01068
F18 0.00139 -0.00051 0.00084
F19 0.00097 0.00145 0.00147
F20 0.00002 0.00063 -0.00118
F21 0.00060 0.00072 0.00148
F22 -0.00253 0.00186 0.00204
F23 0.00246 -0.00075 0.00892
F24 -0.00026 0.00064 0.00051
F25 -0.00732 -0.00953 0.00661
F26 0.00019 -0.00010 0.00086
F27 0.00006 -0.00078 0.00027
F28 0.00142 -0.00202 -0.00013
F29 -0.02314 -0.01078 0.04507
F30 0.00025 0.00167 0.00257
F31 -0.00085 -0.00093 -0.00248
F32 -0.00090 -0.00021 0.00193
F33 0.00249 -0.00396 0.00044
F34 0.00118 0.00056 0.00170
F35 0.05299 0.00764 -0.13272
F36 -0.00030 0.00139 -0.00032
Na1 0.00069 -0.00223 -0.00197
Na2 0.00002 -0.00066 -0.00075
Na3 -0.00166 0.00027 -0.00079
Na4 0.00010 -0.00069 0.00066
Na5 0.00189 0.00359 0.00228
Na6 0.00125 0.00067 0.00281
Na7 -0.00177 0.00223 -0.00357
Si1 -0.02884 -0.00077 0.08475
Si2 -0.00986 -0.00302 -0.00660
Si3 0.00524 0.00454 -0.00407
Si4 0.00112 0.00074 -0.00173
Si5 -0.00200 0.00420 -0.00131
Si6 -0.00159 0.00245 -0.00472
K1 0.00098 0.00068 -0.00175
K2 -0.00034 -0.00035 0.00222
K3 -0.00055 -0.00080 0.00112

F35 moved by 0.00004 0.00700 -0.01327
Li1 -0.00006 0.00076 0.00002
Li2 0.00012 0.00506 0.00219
Li3 -0.00076 0.00073 0.00114
Li4 -0.00059 0.00105 0.00420
Li5 0.00097 0.00052 0.00055
Li6 -0.00136 0.00112 0.00102
Li7 0.00032 0.00099 0.00088
Li8 0.00448 -0.00481 0.00310
O1 -0.00038 0.00115 -0.00080
O2 -0.00296 0.00197 -0.00067
O3 -0.00455 -0.02202 -0.01141
F1 0.01636 -0.00516 0.00936
F2 0.00044 0.00070 -0.00013
F3 -0.00010 0.00143 -0.00076
F4 -0.00028 -0.00181 -0.00099
F5 -0.00047 0.00038 0.00184
F6 -0.00125 -0.00119 -0.00094
F7 0.00016 0.00131 0.00178
F8 0.00117 0.00108 0.00025
F9 0.00035 0.00173 -0.00113
F10 0.00113 0.00150 -0.00293
F11 0.00361 -0.00357 0.00078
F12 -0.00286 -0.00222 0.00118
F13 0.00076 0.00083 0.00070
F14 -0.00057 -0.00007 -0.00001
F15 0.00073 0.00097 -0.00179
F16 -0.00279 0.00034 0.00252
F17 -0.01712 0.02043 0.01330
F18 0.00099 0.00536 -0.00229
F19 0.00064 -0.00089 -0.00068
F20 -0.00085 -0.00141 0.00147
F21 0.00002 -0.00043 -0.00073
F22 0.00126 -0.00198 -0.00177
F23 -0.00339 -0.00089 -0.01013
F24 -0.00035 0.00016 -0.00044
F25 0.00671 0.01046 -0.00857
F26 0.00007 0.00018 -0.00235
F27 0.00009 0.00045 0.00269
F28 0.00137 -0.00119 -0.00125
F29 0.02314 0.01065 -0.04274
F30 -0.00088 -0.00161 -0.00354
F31 -0.00086 0.00096 -0.00229
F32 0.00011 0.00079 -0.00192
F33 -0.00232 0.00148 -0.00007
F34 -0.00080 0.00051 -0.00119
F35 -0.05064 -0.01066 0.13127
F36 0.00033 0.00141 0.00038
Na1 -0.00083 0.00061 0.00099
Na2 0.00002 -0.00011 0.00079
Na3 -0.00001 -0.00128 0.00280
Na4 0.00007 -0.00145 -0.00025
Na5 -0.00256 -0.00287 -0.00317
Na6 0.00002 -0.00224 -0.00289
Na7 0.00158 -0.00185 0.00305
Si1 0.02919 0.00802 -0.08498
Si2 0.00931 0.00242 0.00147
Si3 -0.00310 -0.00771 0.00835
Si4 0.00105 -0.00344 0.00157
Si5 -0.00013 -0.00333 -0.00495
Si6 0.00000 -0.00438 0.00327
K1 -0.00219 0.00039 0.00112
K2 -0.00213 0.00184 -0.00449
K3 0.00051 -0.00110 -0.00184

F36 moved by 0.01500 0.00001 0.00005
Li1 0.00284 0.00104 -0.00127
Li2 0.00003 0.00077 0.00010
Li3 -0.00103 0.00107 -0.00056
Li4 0.00121 0.00093 0.00117
Li5 0.00054 -0.00011 0.00015
Li6 -0.00146 -0.00036 -0.00055
Li7 -0.00209 -0.00262 0.00328
Li8 0.00129 0.00076 0.00040
O1 -0.00650 0.01697 0.00386
O2 -0.00216 -0.00047 0.00127
O3 0.00100 -0.00704 0.00123
F1 0.00211 -0.00032 0.00135
F2 0.05201 -0.00631 -0.03716
F3 -0.00064 0.00078 -0.00005
F4 -0.00041 -0.00183 -0.00052
F5 0.00083 0.00144 0.00023
F6 0.00130 0.00019 0.00047
F7 0.00782 0.00963 -0.00131
F8 0.00141 0.00059 0.00352
F9 0.00045 -0.00025 -0.00161
F10 -0.00054 -0.00352 -0.00418
F11 -0.00024 0.00124 0.00034
F12 0.00417 -0.00259 0.00159
F13 0.01928 -0.03369 0.01179
F14 0.00107 -0.00034 0.00140
F15 0.00035 -0.00006 -0.00048
F16 0.00001 0.00008 0.00082
F17 -0.00171 -0.00126 0.00076
F18 0.00085 0.00210 -0.00104
F19 0.00035 0.00111 -0.00045
F20 -0.00060 -0.00102 0.00112
F21 0.00227 0.00034 -0.00045
F22 -0.00083 0.00005 0.00001
F23 -0.00076 -0.00107 -0.00109
F24 0.00018 0.00062 0.00009
F25 -0.00005 0.00014 -0.00157
F26 -0.01052 0.00134 0.00159
F27 -0.00127 0.00049 0.00053
F28 0.00062 -0.00127 -0.00055
F29 -0.00030 -0.00094 0.00046
F30 0.00060 -0.00069 0.00094
F31 -0.00197 0.00029 -0.00478
F32 -0.00035 0.00009 -0.00001
F33 0.00072 -0.00046 -0.00019
F34 0.00089 0.00010 0.00089
F35 -0.00048 -0.00099 -0.00020
F36 -0.14463 0.07003 0.05932
Na1 0.00419 -0.00104 -0.00184
Na2 -0.00538 -0.00270 -0.00462
Na3 -0.00133 0.00016 0.00188
Na4 -0.00055 -0.00162 0.00124
Na5 -0.00103 0.00258 -0.00083
Na6 0.01036 -0.00536 -0.00715
Na7 0.00071 0.00056 -0.00054
Si1 0.00606 0.00572 -0.00028
Si2 -0.00618 0.00320 -0.00570
Si3 0.00002 -0.00132 0.00267
Si4 0.07120 -0.03582 -0.02095
Si5 -0.00277 -0.00724 -0.00269
Si6 0.00077 -0.00073 0.00103
K1 -0.00101 0.00053 -0.00043
K2 -0.00147 0.00073 -0.00078
K3 0.00074 -0.00257 -0.00177

F36 moved by -0.01500 -0.00001 -0.00005
Li1 -0.00295 0.00136 0.00293
Li2 -0.00091 0.00034 -0.00037
Li3 -0.00058 0.00097 -0.00004
Li4 0.00046 0.00059 0.00073
Li5 0.00112 0.00064 0.00040
Li6 -0.00046 0.00058 0.00025
Li7 0.00207 0.00289 -0.00379
Li8 0.00071 -0.00005 -0.00087
O1 0.00516 -0.01817 -0.00451
O2 -0.00231 -0.00020 0.00192
O3 -0.00009 0.00542 0.00126
F1 0.00268 0.00034 0.00127
F2 -0.05295 0.00779 0.03906
F3 -0.00154 0.00105 -0.00030
F4 0.00010 -0.00215 -0.00008
F5 -0.00174 -0.00115 0.00139
F6 -0.00272 -0.00128 -0.00121
F7 -0.00706 -0.00771 0.00373
F8 0.00185 0.00089 0.00373
F9 -0.00126 0.00007 -0.00128
F10 0.00298 0.00421 0.00032
F11 0.00257 -0.00150 -0.00055
F12 -0.00629 0.00184 -0.00012
F13 -0.01807 0.03482 -0.01120
F14 -0.00196 -0.00155 -0.00080
F15 -0.00004 0.00006 -0.00047
F16 -0.00255 0.00084 0.00143
F17 0.00154 0.00009 0.00162
F18 0.00154 0.00271 -0.00042
F19 0.00128 -0.00053 0.00125
F20 -0.00022 0.00023 -0.00084
F21 -0.00165 -0.00003 0.00123
F22 -0.00048 -0.00014 0.00026
F23 -0.00007 -0.00056 0.00009
F24 -0.00079 0.00018 -0.00001
F25 -0.00075 0.00047 -0.00021
F26 0.01074 -0.00142 -0.00363
F27 0.00140 -0.00082 0.00246
F28 0.00218 -0.00195 -0.00084
F29 0.00125 0.00123 0.00016
F30 -0.00122 0.00076 -0.00182
F31 0.00024 -0.00025 0.00001
F32 -0.00046 0.00047 0.00002
F33 -0.00062 -0.00205 0.00057
F34 -0.00050 0.00091 -0.00034
F35 -0.00001 0.00036 0.00122
F36 0.14683 -0.07013 -0.06061
Na1 -0.00429 -0.00063 0.00083
Na2 0.00548 0.00187 0.00461
Na3 -0.00036 -0.00117 0.00012
Na4 0.00073 -0.00052 -0.00081
Na5 0.00036 -0.00181 -0.00010
Na6 -0.00856 0.00336 0.00646
Na7 -0.00088 -0.00016 0.00003
Si1 -0.00337 -0.00051 -0.00176
Si2 0.00550 -0.00369 0.00042
Si3 0.00221 -0.00176 0.00161
Si4 -0.06966 0.03583 0.02253
Si5 0.00088 0.00805 -0.00379
Si6 -0.00236 -0.00116 -0.00245
K1 -0.00021 0.00056 -0.00023
K2 -0.00092 0.00077 -0.00146
K3 -0.00103 0.00056 0.00094

F36 moved by -0.00222 0.01484 -0.00003
Li1 -0.00138 0.00268 0.00510
Li2 -0.00044 0.00034 0.00015
Li3 -0.00061 0.00057 0.00041
Li4 0.00063 0.00063 -0.00125
Li5 0.00093 0.00057 0.00122
Li6 -0.00077 0.00094 0.00086
Li7 0.00049 0.00216 -0.00062
Li8 0.00142 -0.00075 -0.00268
O1 0.01798 0.04702 0.01099
O2 -0.00261 0.00018 0.00257
O3 -0.00552 0.01095 0.00035
F1 0.00349 0.00288 0.00195
F2 -0.01162 -0.00990 0.00890
F3 -0.00085 0.00106 0.00082
F4 -0.00008 -0.00206 -0.00050
F5 -0.00002 0.00062 -0.00020
F6 -0.00155 -0.00052 -0.00141
F7 0.00369 -0.00338 -0.00146
F8 0.00166 0.00128 0.00394
F9 -0.00050 -0.00060 -0.00057
F10 -0.00195 0.00197 0.00224
F11 0.00243 0.00507 -0.00034
F12 -0.00461 -0.00046 -0.00022
F13 -0.03312 0.03280 -0.01385
F14 0.00274 -0.00027 0.00034
F15 0.00012 0.00042 -0.00001
F16 -0.00285 0.00188 0.00139
F17 0.00034 0.00704 0.00563
F18 0.00121 0.00219 0.00033
F19 0.00118 -0.00061 -0.00066
F20 -0.00053 0.00048 -0.00191
F21 -0.00014 -0.00088 0.00071
F22 -0.00040 -0.00030 0.00036
F23 -0.00067 -0.00050 0.00093
F24 -0.00056 0.00021 -0.00081
F25 -0.00126 0.00038 0.00097
F26 0.00210 -0.00485 0.01611
F27 0.00098 0.00022 -0.00202
F28 0.00197 -0.00217 -0.00079
F29 0.00052 0.00484 -0.00065
F30 -0.00160 0.00004 -0.00295
F31 -0.00061 -0.00168 -0.00095
F32 0.00000 0.00143 0.00233
F33 0.00230 0.00474 -0.00180
F34 -0.00072 0.00299 -0.00149
F35 -0.00110 0.00258 0.00207
F36 0.09430 -0.21844 -0.09363
Na1 -0.00188 -0.00043 0.00561
Na2 0.00026 0.00492 0.00106
Na3 -0.00048 -0.00078 -0.00065
Na4 0.00021 0.00004 0.00116
Na5 0.00060 -0.00343 0.00056
Na6 -0.00294 0.00447 0.00285
Na7 0.00062 -0.00353 -0.00204
Si1 -0.00041 -0.01316 -0.00344
Si2 0.00831 -0.00405 0.00319
Si3 0.00143 -0.00261 -0.00198
Si4 -0.04637 0.12918 0.04786
Si5 -0.01709 -0.00308 0.01153
Si6 -0.00112 -0.00061 -0.00276
K1 -0.00122 -0.00185 -0.00018
K2 -0.00123 -0.00085 -0.00136
K3 -0.00312 0.00200 -0.00138

F36 moved by 0.00222 -0.01484 0.00003
Li1 0.00125 -0.00024 -0.00344
Li2 -0.00043 0.00077 -0.00041
Li3 -0.00100 0.00147 -0.00102
Li4 0.00104 0.00090 0.00315
Li5 0.00073 -0.00004 -0.00067
Li6 -0.00116 -0.00072 -0.00114
Li7 -0.00051 -0.00195 0.00017
Li8 0.00057 0.00145 0.00224
O1 -0.01848 -0.04647 -0.01109
O2 -0.00187 -0.00085 0.00064
O3 0.00664 -0.01277 0.00215
F1 0.00129 -0.00287 0.00066
F2 0.01296 0.01093 -0.00872
F3 -0.00133 0.00077 -0.00116
F4 -0.00023 -0.00193 -0.00008
F5 -0.00090 -0.00038 0.00182
F6 0.00013 -0.00053 0.00066
F7 -0.00323 0.00486 0.00399
F8 0.00160 0.00020 0.00332
F9 -0.00030 0.00043 -0.00229
F10 0.00432 -0.00133 -0.00607
F11 -0.00013 -0.00544 0.00014
F12 0.00241 -0.00015 0.00167
F13 0.03336 -0.03151 0.01419
F14 -0.00356 -0.00165 0.00024
F15 0.00019 -0.00041 -0.00092
F16 0.00032 -0.00092 0.00086
F17 -0.00052 -0.00841 -0.00342
F18 0.00119 0.00263 -0.00179
F19 0.00043 0.00121 0.00146
F20 -0.00029 -0.00128 0.00217
F21 0.00077 0.00118 0.00003
F22 -0.00090 0.00021 -0.00008
F23 -0.00017 -0.00114 -0.00194
F24 -0.00005 0.00060 0.00089
F25 0.00047 0.00025 -0.00274
F26 -0.00183 0.00466 -0.01790
F27 -0.00083 -0.00059 0.00496
F28 0.00084 -0.00105 -0.00058
F29 0.00042 -0.00456 0.00127
F30 0.00100 0.00007 0.00207
F31 -0.00111 0.00173 -0.00375
F32 -0.00081 -0.00087 -0.00231
F33 -0.00214 -0.00718 0.00213
F34 0.00112 -0.00196 0.00206
F35 0.00062 -0.00323 -0.00107
F36 -0.08815 0.20988 0.08678
Na1 0.00175 -0.00138 -0.00651
Na2 -0.00015 -0.00568 -0.00099
Na3 -0.00120 -0.00022 0.00266
Na4 -0.00003 -0.00216 -0.00077
Na5 -0.00125 0.00419 -0.00148
Na6 0.00455 -0.00621 -0.00322
Na7 -0.00078 0.00391 0.00150
Si1 0.00308 0.01846 0.00144
Si2 -0.00911 0.00336 -0.00849
Si3 0.00079 -0.00050 0.00622
Si4 0.04229 -0.12164 -0.04045
Si5 0.01487 0.00412 -0.01767
Si6 -0.00048 -0.00130 0.00126
K1 0.00000 0.00294 -0.00049
K2 -0.00117 0.00235 -0.00087
K3 0.00308 -0.00397 0.00066

F36 moved by -0.00004 -0.00700 0.01327
Li1 -0.00056 0.00424 -0.00357
Li2 -0.00014 0.00135 -0.00195
Li3 -0.00070 0.00174 -0.00114
Li4 0.00023 -0.00103 -0.00275
Li5 0.00077 0.00112 -0.00115
Li6 -0.00151 0.00077 -0.00144
Li7 0.00140 0.00118 -0.00180
Li8 0.00110 -0.00063 -0.00091
O1 -0.00436 -0.01137 -0.01414
O2 -0.00304 0.00032 0.00301
O3 0.00200 -0.00501 -0.00118
F1 0.00233 -0.00041 0.00074
F2 -0.02873 0.01004 0.00687
F3 -0.00109 0.00141 0.00028
F4 -0.00050 -0.00320 0.00127
F5 -0.00072 -0.00094 0.00098
F6 -0.00093 -0.00138 -0.00070
F7 -0.00471 -0.00254 0.00089
F8 0.00172 0.00064 0.00441
F9 -0.00051 0.00062 -0.00054
F10 0.00095 0.00330 -0.00479
F11 0.00112 -0.00269 -0.00168
F12 -0.00023 -0.00020 -0.00097
F13 0.02757 -0.02774 0.00151
F14 -0.00158 -0.00124 -0.00100
F15 0.00008 0.00019 -0.00006
F16 -0.00060 0.00005 0.00035
F17 -0.00033 0.00225 0.00021
F18 0.00144 0.00350 0.00005
F19 -0.00001 -0.00096 0.00256
F20 -0.00023 -0.00171 0.00207
F21 0.00020 0.00049 0.00125
F22 -0.00022 -0.00062 0.00215
F23 -0.00108 -0.00011 0.00116
F24 -0.00027 -0.00027 0.00108
F25 -0.00049 0.00100 -0.00041
F26 -0.00004 0.02409 0.04563
F27 -0.00067 -0.00155 0.00156
F28 0.00186 -0.00184 0.00069
F29 0.00044 -0.00131 0.00025
F30 0.00136 -0.00169 -0.00043
F31 -0.00159 0.00041 0.00517
F32 0.00003 0.00199 0.00078
F33 -0.00021 -0.00268 0.00007
F34 0.00033 -0.00084 0.00060
F35 -0.00048 -0.00062 0.00001
F36 0.02116 0.02439 -0.09855
Na1 0.00020 0.00205 -0.00052
Na2 -0.00249 -0.00307 0.00183
Na3 -0.00058 -0.00159 0.00056
Na4 0.00077 -0.00038 -0.00123
Na5 -0.00081 0.00255 -0.00055
Na6 -0.00376 0.00013 0.00672
Na7 -0.00039 0.00052 0.00033
Si1 0.00229 0.00475 0.00386
Si2 -0.00315 0.00244 -0.00054
Si3 0.00142 -0.00397 -0.00005
Si4 -0.00279 -0.01999 0.05223
Si5 0.00242 0.00581 -0.00197
Si6 -0.00126 -0.00153 -0.00733
K1 -0.00043 0.00146 -0.00023
K2 -0.00129 0.00111 -0.00159
K3 -0.00076 -0.00277 0.00200

F36 moved by 0.00004 0.00700 -0.01327
Li1 0.00049 -0.00191 0.00527
Li2 -0.00073 -0.00023 0.00168
Li3 -0.00092 0.00030 0.00054
Li4 0.00143 0.00254 0.00461
Li5 0.00090 -0.00059 0.00170
Li6 -0.00043 -0.00055 0.00115
Li7 -0.00140 -0.00096 0.00135
Li8 0.00090 0.00134 0.00045
O1 0.00322 0.01013 0.01361
O2 -0.00142 -0.00100 0.00016
O3 -0.00104 0.00343 0.00365
F1 0.00246 0.00043 0.00189
F2 0.02948 -0.00864 -0.00669
F3 -0.00109 0.00042 -0.00063
F4 0.00020 -0.00078 -0.00188
F5 -0.00021 0.00120 0.00065
F6 -0.00049 0.00032 -0.00006
F7 0.00531 0.00422 0.00168
F8 0.00153 0.00083 0.00283
F9 -0.00030 -0.00080 -0.00233
F10 0.00147 -0.00264 0.00090
F11 0.00121 0.00238 0.00146
F12 -0.00200 -0.00045 0.00241
F13 -0.02668 0.02853 -0.00047
F14 0.00070 -0.00067 0.00159
F15 0.00023 -0.00019 -0.00088
F16 -0.00195 0.00090 0.00191
F17 0.00017 -0.00347 0.00217
F18 0.00095 0.00131 -0.00151
F19 0.00161 0.00155 -0.00176
F20 -0.00061 0.00092 -0.00179
F21 0.00043 -0.00018 -0.00051
F22 -0.00108 0.00053 -0.00186
F23 0.00023 -0.00152 -0.00214
F24 -0.00034 0.00107 -0.00101
F25 -0.00031 -0.00038 -0.00136
F26 0.00030 -0.02323 -0.04589
F27 0.00083 0.00123 0.00145
F28 0.00092 -0.00138 -0.00208
F29 0.00051 0.00160 0.00037
F30 -0.00195 0.00177 -0.00047
F31 -0.00009 -0.00038 -0.01015
F32 -0.00082 -0.00141 -0.00075
F33 0.00032 0.00015 0.00031
F34 0.00007 0.00186 -0.00006
F35 -0.00001 -0.00001 0.00102
F36 -0.02090 -0.02165 0.09768
Na1 -0.00036 -0.00399 -0.00014
Na2 0.00256 0.00226 -0.00178
Na3 -0.00110 0.00059 0.00146
Na4 -0.00061 -0.00176 0.00164
Na5 0.00015 -0.00178 -0.00039
Na6 0.00513 -0.00186 -0.00680
Na7 0.00022 -0.00013 -0.00083
Si1 0.00035 0.00048 -0.00591
Si2 0.00243 -0.00305 -0.00468
Si3 0.00078 0.00088 0.00430
Si4 0.00516 0.01686 -0.05284
Si5 -0.00440 -0.00491 -0.00451
Si6 -0.00032 -0.00034 0.00599
K1 -0.00079 -0.00036 -0.00042
K2 -0.00111 0.00038 -0.00066
K3 0.00074 0.00083 -0.00273

Na1 moved by 0.01500 0.00001 0.00005
Li1 -0.00073 0.00136 0.00088
Li2 -0.00255 -0.00060 -0.00218
Li3 0.00134 -0.00082 0.00144
Li4 -0.00046 0.00134 0.00126
Li5 0.00259 0.00163 -0.00255
Li6 0.00295 0.00170 0.00388
Li7 0.01239 -0.00516 -0.00423
Li8 0.00061 0.00022 -0.00065
O1 0.00013 -0.00077 -0.00015
O2 -0.00233 0.00037 0.00134
O3 0.00535 0.00339 0.00749
F1 0.00264 -0.00073 0.00034
F2 0.00270 0.00697 -0.00259
F3 -0.00136 0.00087 -0.00024
F4 0.00147 0.00001 -0.00208
F5 -0.00079 0.00003 0.00084
F6 -0.01112 -0.00190 -0.00265
F7 0.00017 0.00028 0.00136
F8 0.00285 0.00071 0.00408
F9 -0.00077 -0.00014 -0.00153
F10 0.00217 0.00167 -0.00144
F11 0.01265 0.00872 0.01001
F12 -0.00504 -0.00101 0.00262
F13 0.00170 0.00078 -0.00052
F14 -0.00087 -0.00119 0.00012
F15 -0.00038 -0.00014 -0.00030
F16 -0.00387 0.00068 0.00111
F17 0.00196 -0.00055 0.00115
F18 0.00148 0.00249 -0.00065
F19 0.01905 -0.00225 -0.01846
F20 -0.00028 -0.00050 0.00139
F21 -0.00286 -0.00033 0.00027
F22 0.00046 -0.00115 -0.00183
F23 0.00018 0.00016 0.00018
F24 -0.00284 0.00054 -0.00059
F25 -0.00049 0.00030 -0.00069
F26 0.00476 0.00046 0.00066
F27 0.00026 -0.00016 0.00149
F28 0.00254 -0.00217 -0.00042
F29 0.00240 0.00049 0.00027
F30 0.03735 0.00177 0.00931
F31 -0.00041 0.00023 -0.00264
F32 -0.00052 0.00014 -0.00002
F33 -0.00024 -0.00097 0.00025
F34 -0.00297 0.00272 0.00045
F35 0.00045 0.00079 0.00196
F36 0.00424 0.00024 -0.00026
Na1 -0.09263 -0.00669 0.00685
Na2 0.00289 0.00364 -0.00073
Na3 -0.00041 -0.00082 0.00074
Na4 0.00045 -0.00110 0.00053
Na5 -0.00039 0.00019 -0.00052
Na6 0.00066 -0.00005 -0.00184
Na7 -0.00047 -0.00067 -0.00024
Si1 -0.01261 0.00062 -0.00156
Si2 0.02719 -0.00821 -0.01159
Si3 0.00221 -0.00140 0.00219
Si4 -0.00992 -0.00655 0.00118
Si5 -0.00056 0.00082 -0.00310
Si6 -0.00389 -0.00288 -0.00067
K1 0.00098 0.00314 0.00005
K2 -0.00069 0.00077 -0.00099
K3 0.00119 -0.00123 0.00214

Na1 moved by -0.01500 -0.00001 -0.00005
Li1 0.00064 0.00103 0.00080
Li2 0.00167 0.00170 0.00188
Li3 -0.00295 0.00284 -0.00202
Li4 0.00210 0.00015 0.00058
Li5 -0.00090 -0.00109 0.00312
Li6 -0.00486 -0.00146 -0.00412
Li7 -0.01255 0.00555 0.00387
Li8 0.00138 0.00048 0.00017
O1 -0.00115 -0.00008 -0.00049
O2 -0.00213 -0.00104 0.00185
O3 -0.00417 -0.00494 -0.00505
F1 0.00215 0.00075 0.00226
F2 -0.00195 -0.00574 0.00301
F3 -0.00082 0.00096 -0.00010
F4 -0.00176 -0.00400 0.00149
F5 -0.00013 0.00023 0.00077
F6 0.00982 0.00087 0.00192
F7 0.00036 0.00132 0.00117
F8 0.00041 0.00076 0.00318
F9 -0.00004 -0.00004 -0.00134
F10 0.00021 -0.00099 -0.00242
F11 -0.01023 -0.00931 -0.01061
F12 0.00279 0.00035 -0.00113
F13 -0.00025 -0.00045 0.00141
F14 0.00002 -0.00071 0.00047
F15 0.00068 0.00016 -0.00064
F16 0.00132 0.00029 0.00118
F17 -0.00210 -0.00065 0.00121
F18 0.00091 0.00233 -0.00081
F19 -0.01804 0.00299 0.02050
F20 -0.00056 -0.00029 -0.00110
F21 0.00348 0.00061 0.00046
F22 -0.00173 0.00105 0.00212
F23 -0.00103 -0.00178 -0.00116
F24 0.00222 0.00026 0.00064
F25 -0.00031 0.00032 -0.00108
F26 -0.00452 -0.00041 -0.00215
F27 -0.00010 -0.00018 0.00147
F28 0.00025 -0.00105 -0.00096
F29 -0.00144 -0.00018 0.00034
F30 -0.03440 -0.00179 -0.00963
F31 -0.00130 -0.00020 -0.00214
F32 -0.00027 0.00045 0.00006
F33 0.00039 -0.00148 0.00010
F34 0.00337 -0.00164 0.00010
F35 -0.00093 -0.00141 -0.00092
F36 -0.00423 0.00261 0.00032
Na1 0.08918 0.00534 -0.00934
Na2 -0.00284 -0.00436 0.00075
Na3 -0.00126 -0.00018 0.00127
Na4 -0.00028 -0.00103 -0.00011
Na5 -0.00027 0.00057 -0.00040
Na6 0.00058 -0.00153 0.00178
Na7 0.00029 0.00103 -0.00028
Si1 0.01513 0.00461 -0.00041
Si2 -0.02772 0.00743 0.00616
Si3 0.00000 -0.00171 0.00204
Si4 0.01222 0.00371 -0.00134
Si5 -0.00159 0.00006 -0.00319
Si6 0.00229 0.00101 -0.00078
K1 -0.00219 -0.00208 -0.00072
K2 -0.00171 0.00072 -0.00126
K3 -0.00119 -0.00069 -0.00287

Na1 moved by -0.00222 0.01484 -0.00003
Li1 0.00022 0.00113 -0.00101
Li2 -0.00089 -0.00030 0.00244
Li3 -0.00282 0.00139 -0.00183
Li4 0.00175 0.00377 0.00531
Li5 0.00124 -0.00132 -0.00047
Li6 -0.00036 -0.00242 -0.00007
Li7 -0.00736 -0.00228 0.00248
Li8 0.00088 0.00109 0.00109
O1 -0.00353 -0.00571 0.00267
O2 -0.00038 -0.00250 0.00274
O3 0.00433 0.00277 -0.00230
F1 0.00161 -0.00114 -0.00070
F2 0.00379 -0.00192 0.00305
F3 -0.00115 0.00044 -0.00040
F4 0.00054 -0.00347 0.00344
F5 -0.00071 -0.00059 0.00106
F6 -0.00017 0.00189 -0.00004
F7 -0.00041 0.00049 0.00218
F8 0.00211 -0.00246 0.00670
F9 -0.00014 -0.00004 -0.00070
F10 0.00276 -0.00412 -0.00223
F11 0.01003 0.01230 0.01222
F12 -0.00003 0.00317 0.00038
F13 0.00153 -0.00197 0.00311
F14 -0.00092 -0.00236 0.00046
F15 -0.00018 -0.00106 0.00018
F16 -0.00013 0.00087 0.00042
F17 -0.00036 0.00105 -0.00135
F18 0.00106 0.00098 0.00011
F19 -0.00396 0.00544 0.00581
F20 -0.00033 -0.00014 0.00014
F21 0.00083 0.00074 -0.00052
F22 -0.00189 0.00071 -0.00260
F23 0.00031 -0.00192 -0.00285
F24 0.00037 0.00143 0.00059
F25 -0.00016 -0.00016 -0.00132
F26 0.00189 0.00922 0.00302
F27 -0.00007 -0.00070 0.00251
F28 0.00054 -0.00156 0.00092
F29 0.00079 -0.00261 -0.00120
F30 -0.00698 0.00319 -0.00038
F31 -0.00082 -0.00023 -0.00020
F32 -0.00091 -0.00216 -0.00144
F33 -0.00014 -0.00352 0.00003
F34 0.00213 0.00050 0.00031
F35 0.00025 -0.00126 -0.00169
F36 -0.00083 0.00210 0.00366
Na1 0.00768 -0.04711 -0.02873
Na2 0.00341 0.00049 -0.00069
Na3 -0.00130 0.00118 0.00194
Na4 -0.00019 -0.00131 -0.00091
Na5 -0.00040 0.00215 -0.00031
Na6 0.00138 -0.00282 -0.00100
Na7 -0.00081 0.00367 -0.00003
Si1 -0.00001 0.00871 0.01538
Si2 -0.01156 -0.00705 -0.00146
Si3 0.00044 0.00187 0.00223
Si4 -0.00240 0.02278 -0.01416
Si5 0.00156 0.00498 -0.00580
Si6 -0.00154 0.00383 -0.00853
K1 0.00205 0.00382 0.00017
K2 -0.00106 0.00134 0.00005
K3 -0.00062 -0.00319 -0.00192

Na1 moved by 0.00222 -0.01484 0.00003
Li1 -0.00032 0.00126 0.00269
Li2 0.00001 0.00139 -0.00273
Li3 0.00122 0.00067 0.00124
Li4 -0.00007 -0.00224 -0.00342
Li5 0.00044 0.00188 0.00100
Li6 -0.00160 0.00263 -0.00024
Li7 0.00733 0.00245 -0.00294
Li8 0.00112 -0.00039 -0.00155
O1 0.00247 0.00482 -0.00326
O2 -0.00410 0.00184 0.00044
O3 -0.00333 -0.00443 0.00468
F1 0.00318 0.00114 0.00331
F2 -0.00292 0.00324 -0.00263
F3 -0.00103 0.00140 0.00005
F4 -0.00085 -0.00055 -0.00406
F5 -0.00021 0.00085 0.00056
F6 -0.00127 -0.00298 -0.00072
F7 0.00092 0.00112 0.00035
F8 0.00114 0.00398 0.00049
F9 -0.00068 -0.00014 -0.00218
F10 -0.00037 0.00479 -0.00162
F11 -0.00805 -0.01285 -0.01311
F12 -0.00220 -0.00381 0.00104
F13 -0.00007 0.00230 -0.00221
F14 0.00007 0.00046 0.00013
F15 0.00049 0.00106 -0.00113
F16 -0.00242 0.00007 0.00183
F17 0.00021 -0.00225 0.00370
F18 0.00133 0.00385 -0.00158
F19 0.00568 -0.00496 -0.00513
F20 -0.00050 -0.00065 0.00016
F21 -0.00020 -0.00041 0.00127
F22 0.00059 -0.00078 0.00290
F23 -0.00115 0.00030 0.00185
F24 -0.00098 -0.00064 -0.00050
F25 -0.00064 0.00078 -0.00046
F26 -0.00146 -0.00776 -0.00429
F27 0.00023 0.00036 0.00046
F28 0.00227 -0.00167 -0.00231
F29 0.00016 0.00290 0.00186
F30 0.00618 -0.00302 -0.00060
F31 -0.00090 0.00027 -0.00459
F32 0.00011 0.00274 0.00146
F33 0.00028 0.00104 0.00034
F34 -0.00177 0.00050 0.00025
F35 -0.00074 0.00062 0.00272
F36 0.00085 0.00087 -0.00366
Na1 -0.00749 0.04397 0.02883
Na2 -0.00334 -0.00128 0.00072
Na3 -0.00039 -0.00219 0.00007
Na4 0.00036 -0.00081 0.00132
Na5 -0.00026 -0.00139 -0.00063
Na6 -0.00013 0.00123 0.00097
Na7 0.00067 -0.00331 -0.00049
Si1 0.00261 -0.00343 -0.01753
Si2 0.01088 0.00656 -0.00372
Si3 0.00179 -0.00498 0.00202
Si4 0.00456 -0.02522 0.01375
Si5 -0.00367 -0.00408 -0.00052
Si6 -0.00003 -0.00571 0.00720
K1 -0.00331 -0.00274 -0.00084
K2 -0.00133 0.00016 -0.00230
K3 0.00060 0.00125 0.00123

Na1 moved by -0.00004 -0.00700 0.01327
Li1 -0.00011 0.00036 0.00402
Li2 -0.00119 0.00367 0.00412
Li3 0.00151 -0.00045 -0.00073
Li4 0.00078 0.00232 -0.00107
Li5 -0.00179 -0.00077 0.00368
Li6 0.00154 0.00198 -0.00024
Li7 -0.00136 0.00362 -0.00544
Li8 0.00081 0.00064 0.00136
O1 0.00131 0.00354 -0.00055
O2 -0.00450 0.00267 0.00058
O3 0.00398 -0.00466 0.00419
F1 0.00190 -0.00129 0.00043
F2 -0.00241 0.00304 0.00228
F3 -0.00115 0.00111 -0.00070
F4 -0.00143 0.00364 -0.00497
F5 -0.00022 0.00052 -0.00004
F6 -0.00001 -0.00110 0.00238
F7 0.00078 0.00199 0.00038
F8 0.00150 0.00421 0.00306
F9 -0.00079 0.00014 -0.00290
F10 0.00055 0.00275 -0.00067
F11 0.00697 0.00620 0.01060
F12 -0.00028 -0.00162 0.00240
F13 -0.00067 0.00291 -0.00167
F14 0.00004 -0.00023 0.00046
F15 0.00026 0.00081 -0.00071
F16 -0.00040 -0.00026 0.00184
F17 0.00015 -0.00179 -0.00081
F18 0.00131 0.00393 -0.00197
F19 -0.01695 0.00115 0.02667
F20 -0.00001 -0.00036 -0.00274
F21 0.00031 -0.00108 0.00190
F22 -0.00209 -0.00318 -0.00177
F23 -0.00030 -0.00245 -0.00063
F24 -0.00031 0.00054 -0.00054
F25 -0.00022 0.00071 -0.00195
F26 0.00033 -0.00362 0.00359
F27 -0.00025 0.00024 -0.00036
F28 0.00196 -0.00005 -0.00276
F29 0.00050 -0.00172 0.00142
F30 0.00575 0.00014 0.00476
F31 -0.00112 0.00127 -0.00619
F32 -0.00039 0.00120 0.00065
F33 0.00041 -0.00054 -0.00006
F34 -0.00009 -0.00015 0.00294
F35 0.00021 -0.00164 -0.00092
F36 -0.00106 0.00657 0.00072
Na1 0.01103 -0.00403 -0.04688
Na2 -0.00222 -0.00161 -0.00183
Na3 -0.00084 -0.00075 0.00034
Na4 0.00057 -0.00156 0.00241
Na5 -0.00022 0.00013 0.00046
Na6 -0.00147 -0.00098 0.00369
Na7 0.00031 -0.00129 -0.00160
Si1 0.00062 0.01372 0.00453
Si2 -0.00543 0.00292 -0.01413
Si3 0.00216 -0.00397 0.00426
Si4 0.00485 -0.02329 -0.00240
Si5 -0.00269 -0.00266 -0.00025
Si6 -0.00031 -0.01141 0.00658
K1 -0.00160 -0.00051 -0.00258
K2 -0.00102 0.00141 0.00013
K3 0.00249 -0.00095 0.00320

Na1 moved by 0.00004 0.00700 -0.01327
Li1 0.00000 0.00204 -0.00232
Li2 0.00029 -0.00252 -0.00438
Li3 -0.00309 0.00250 0.00010
Li4 0.00088 -0.00083 0.00290
Li5 0.00342 0.00133 -0.00312
Li6 -0.00346 -0.00174 -0.00009
Li7 0.00144 -0.00341 0.00495
Li8 0.00119 0.00005 -0.00183
O1 -0.00236 -0.00444 -0.00009
O2 0.00000 -0.00330 0.00262
O3 -0.00298 0.00310 -0.00186
F1 0.00289 0.00130 0.00217
F2 0.00329 -0.00176 -0.00194
F3 -0.00103 0.00073 0.00037
F4 0.00110 -0.00756 0.00432
F5 -0.00070 -0.00027 0.00166
F6 -0.00142 0.00002 -0.00314
F7 -0.00026 -0.00039 0.00214
F8 0.00176 -0.00269 0.00421
F9 -0.00003 -0.00031 0.00003
F10 0.00184 -0.00206 -0.00320
F11 -0.00471 -0.00671 -0.01086
F12 -0.00195 0.00099 -0.00099
F13 0.00215 -0.00259 0.00254
F14 -0.00089 -0.00168 0.00012
F15 0.00005 -0.00080 -0.00022
F16 -0.00214 0.00121 0.00041
F17 -0.00031 0.00064 0.00315
F18 0.00109 0.00091 0.00052
F19 0.01739 -0.00020 -0.02466
F20 -0.00081 -0.00044 0.00302
F21 0.00032 0.00140 -0.00114
F22 0.00078 0.00306 0.00207
F23 -0.00055 0.00083 -0.00034
F24 -0.00032 0.00024 0.00064
F25 -0.00058 -0.00008 0.00018
F26 -0.00008 0.00382 -0.00508
F27 0.00040 -0.00058 0.00331
F28 0.00085 -0.00316 0.00136
F29 0.00045 0.00201 -0.00081
F30 -0.00653 -0.00003 -0.00580
F31 -0.00059 -0.00122 0.00140
F32 -0.00041 -0.00060 -0.00061
F33 -0.00027 -0.00193 0.00042
F34 0.00048 0.00115 -0.00238
F35 -0.00070 0.00101 0.00194
F36 0.00114 -0.00350 -0.00102
Na1 -0.00970 0.00166 0.04528
Na2 0.00227 0.00082 0.00189
Na3 -0.00084 -0.00027 0.00166
Na4 -0.00039 -0.00057 -0.00199
Na5 -0.00044 0.00064 -0.00138
Na6 0.00276 -0.00062 -0.00375
Na7 -0.00047 0.00166 0.00107
Si1 0.00200 -0.00857 -0.00645
Si2 0.00465 -0.00351 0.00902
Si3 0.00007 0.00084 -0.00003
Si4 -0.00272 0.02077 0.00235
Si5 0.00057 0.00358 -0.00602
Si6 -0.00128 0.00938 -0.00797
K1 0.00038 0.00161 0.00191
K2 -0.00138 0.00009 -0.00237
K3 -0.00255 -0.00098 -0.00392

Na2 moved by 0.01500 0.00001 0.00005
Li1 0.00044 0.00106 0.00145
Li2 0.00035 0.00076 -0.00048
Li3 -0.00127 0.00083 -0.00033
Li4 0.00251 -0.00035 -0.00454
Li5 0.00126 0.00008 0.00051
Li6 -0.00457 -0.00097 0.00033
Li7 0.00688 -0.00452 0.00330
Li8 0.00126 0.00037 -0.00020
O1 0.00433 0.00285 -0.00309
O2 -0.00229 0.00015 0.00179
O3 0.00219 -0.00090 0.00113
F1 0.00207 -0.00017 0.00120
F2 -0.00974 -0.00108 0.00113
F3 -0.00022 0.00057 0.00000
F4 -0.00018 -0.00204 -0.00035
F5 0.00017 -0.00008 0.00167
F6 -0.00012 0.00158 -0.00044
F7 0.00431 0.00014 0.00094
F8 0.00134 0.00066 0.00352
F9 -0.00012 0.00002 -0.00112
F10 -0.00378 0.00143 -0.00139
F11 0.00074 -0.00040 -0.00010
F12 0.00349 -0.00352 -0.00334
F13 -0.00252 0.00042 -0.00027
F14 0.00696 0.00379 0.00120
F15 0.00073 0.00033 -0.00061
F16 -0.00118 0.00157 0.00162
F17 -0.00030 -0.00100 0.00106
F18 0.00089 0.00215 -0.00088
F19 -0.00105 0.00019 0.00038
F20 -0.00084 -0.00034 -0.00001
F21 0.01452 -0.00255 0.01524
F22 0.00042 -0.00054 0.00178
F23 -0.00215 -0.00075 -0.00001
F24 0.00000 0.00109 -0.00029
F25 -0.00027 0.00045 -0.00044
F26 0.00461 0.00173 -0.00560
F27 0.00085 0.00012 -0.00012
F28 0.00114 -0.00159 -0.00078
F29 0.00018 0.00033 0.00025
F30 0.00363 -0.00102 -0.00134
F31 -0.00086 -0.00007 -0.00295
F32 0.00090 0.00247 0.00215
F33 0.00213 -0.00028 0.00011
F34 0.00090 0.00076 0.00013
F35 -0.00031 -0.00034 0.00050
F36 -0.00545 0.00081 -0.00312
Na1 0.00281 0.00299 -0.00101
Na2 -0.04777 0.01069 -0.01750
Na3 0.00165 0.00209 0.00433
Na4 -0.00044 -0.00110 0.00018
Na5 0.00055 0.00059 -0.00068
Na6 -0.00118 0.00021 0.00130
Na7 0.00044 -0.00133 -0.00057
Si1 0.00194 0.00322 -0.00093
Si2 -0.00669 -0.00560 -0.00083
Si3 -0.00076 -0.00325 0.00017
Si4 0.03406 -0.00695 0.00787
Si5 -0.01626 -0.00514 0.00106
Si6 -0.00003 -0.00062 -0.00019
K1 -0.00050 0.00095 -0.00033
K2 -0.00168 0.00061 -0.00108
K3 0.00181 -0.00147 -0.00142

Na2 moved by -0.01500 -0.00001 -0.00005
Li1 -0.00053 0.00133 0.00022
Li2 -0.00122 0.00035 0.00022
Li3 -0.00034 0.00122 -0.00028
Li4 -0.00083 0.00187 0.00645
Li5 0.00040 0.00045 0.00005
Li6 0.00264 0.00124 -0.00067
Li7 -0.00685 0.00468 -0.00367
Li8 0.00074 0.00033 -0.00026
O1 -0.00580 -0.00352 0.00236
O2 -0.00219 -0.00081 0.00140
O3 -0.00129 -0.00064 0.00135
F1 0.00273 0.00019 0.00142
F2 0.01054 0.00228 -0.00069
F3 -0.00196 0.00127 -0.00034
F4 -0.00013 -0.00195 -0.00024
F5 -0.00108 0.00036 -0.00007
F6 -0.00127 -0.00263 -0.00030
F7 -0.00382 0.00148 0.00163
F8 0.00191 0.00082 0.00372
F9 -0.00069 -0.00020 -0.00175
F10 0.00615 -0.00078 -0.00246
F11 0.00158 0.00014 -0.00010
F12 -0.00578 0.00273 0.00472
F13 0.00398 -0.00011 0.00118
F14 -0.00785 -0.00555 -0.00066
F15 -0.00043 -0.00032 -0.00033
F16 -0.00136 -0.00063 0.00064
F17 0.00014 -0.00019 0.00131
F18 0.00150 0.00266 -0.00058
F19 0.00266 0.00040 0.00040
F20 0.00001 -0.00045 0.00029
F21 -0.01356 0.00267 -0.01363
F22 -0.00174 0.00044 -0.00149
F23 0.00131 -0.00088 -0.00099
F24 -0.00061 -0.00029 0.00037
F25 -0.00054 0.00017 -0.00133
F26 -0.00552 -0.00168 0.00449
F27 -0.00072 -0.00045 0.00308
F28 0.00165 -0.00162 -0.00060
F29 0.00077 -0.00002 0.00037
F30 -0.00426 0.00107 0.00043
F31 -0.00085 0.00010 -0.00183
F32 -0.00173 -0.00189 -0.00212
F33 -0.00201 -0.00219 0.00024
F34 -0.00051 0.00027 0.00041
F35 -0.00018 -0.00029 0.00053
F36 0.00543 0.00202 0.00325
Na1 -0.00293 -0.00469 0.00002
Na2 0.04953 -0.01153 0.01638
Na3 -0.00336 -0.00308 -0.00229
Na4 0.00061 -0.00103 0.00024
Na5 -0.00121 0.00018 -0.00025
Na6 0.00247 -0.00179 -0.00133
Na7 -0.00059 0.00172 0.00005
Si1 0.00071 0.00196 -0.00113
Si2 0.00598 0.00510 -0.00439
Si3 0.00298 0.00014 0.00406
Si4 -0.03218 0.00446 -0.00825
Si5 0.01430 0.00589 -0.00725
Si6 -0.00155 -0.00127 -0.00123
K1 -0.00074 0.00012 -0.00033
K2 -0.00071 0.00088 -0.00117
K3 -0.00185 -0.00047 0.00069

Na2 moved by -0.00222 0.01484 -0.00003
Li1 -0.00046 0.00072 -0.00019
Li2 -0.00034 0.00030 -0.00086
Li3 -0.00106 0.00347 -0.00175
Li4 -0.00055 -0.00188 0.00302
Li5 0.00047 0.00075 -0.00072
Li6 -0.00132 0.00090 -0.00709
Li7 -0.00547 0.00012 -0.00334
Li8 0.00083 0.00028 0.00052
O1 0.00361 0.00540 0.00069
O2 -0.00113 -0.00237 0.00104
O3 -0.00370 -0.00571 -0.00233
F1 0.00201 -0.00100 0.00109
F2 0.00331 0.00385 -0.00028
F3 -0.00175 0.00088 -0.00160
F4 -0.00058 -0.00352 0.00061
F5 -0.00108 -0.00089 0.00422
F6 0.00204 -0.00394 0.00043
F7 -0.00055 0.00660 0.00350
F8 0.00148 -0.00009 0.00336
F9 -0.00051 -0.00021 -0.00234
F10 0.00220 0.00188 -0.00265
F11 0.00077 -0.00127 -0.00060
F12 -0.00645 0.01159 0.00894
F13 0.00212 0.00230 0.00153
F14 0.00482 0.01220 -0.00063
F15 0.00015 -0.00151 -0.00117
F16 0.00000 -0.00279 -0.00053
F17 -0.00049 -0.00079 0.00010
F18 0.00120 0.00224 -0.00108
F19 0.00123 0.00044 0.00152
F20 -0.00031 -0.00058 0.00116
F21 -0.00449 0.00744 -0.00615
F22 -0.00152 0.00115 0.00158
F23 -0.00008 -0.00002 -0.00086
F24 0.00024 -0.00056 0.00197
F25 0.00021 0.00026 -0.00270
F26 -0.00006 0.00502 -0.00153
F27 0.00070 -0.00050 0.00434
F28 0.00135 -0.00197 -0.00058
F29 0.00013 -0.00237 0.00081
F30 -0.00043 -0.00588 -0.00015
F31 -0.00068 0.00017 -0.00224
F32 0.00046 -0.00269 -0.00492
F33 0.00113 -0.00525 0.00166
F34 0.00051 -0.00392 0.00072
F35 -0.00020 -0.00146 -0.00039
F36 -0.00145 0.00646 0.00012
Na1 0.00345 0.00010 -0.00099
Na2 0.01788 -0.06247 0.01937
Na3 0.00120 -0.00150 0.00376
Na4 0.00023 -0.00125 -0.00129
Na5 0.00038 0.00141 -0.00164
Na6 0.00191 -0.00170 0.00384
Na7 -0.00156 0.00340 0.00023
Si1 0.00435 0.00792 0.00176
Si2 -0.00315 0.02377 0.00322
Si3 0.00109 0.00280 0.00824
Si4 -0.01056 -0.01673 -0.00107
Si5 -0.00762 0.01511 -0.03112
Si6 -0.00114 0.00144 -0.00060
K1 -0.00025 0.00431 -0.00029
K2 -0.00126 0.00158 -0.00127
K3 -0.00132 -0.00140 0.00150

Na2 moved by 0.00222 -0.01484 0.00003
Li1 0.00036 0.00167 0.00188
Li2 -0.00054 0.00082 0.00059
Li3 -0.00056 -0.00143 0.00116
Li4 0.00223 0.00335 -0.00120
Li5 0.00120 -0.00022 0.00128
Li6 -0.00061 -0.00062 0.00686
Li7 0.00552 0.00018 0.00290
Li8 0.00117 0.00042 -0.00100
O1 -0.00494 -0.00589 -0.00152
O2 -0.00333 0.00170 0.00214
O3 0.00467 0.00421 0.00486
F1 0.00278 0.00102 0.00154
F2 -0.00243 -0.00266 0.00069
F3 -0.00044 0.00096 0.00125
F4 0.00028 -0.00047 -0.00121
F5 0.00016 0.00116 -0.00260
F6 -0.00349 0.00290 -0.00119
F7 0.00105 -0.00495 -0.00092
F8 0.00178 0.00158 0.00388
F9 -0.00030 0.00003 -0.00053
F10 0.00020 -0.00118 -0.00121
F11 0.00157 0.00100 0.00039
F12 0.00467 -0.01342 -0.00839
F13 -0.00065 -0.00196 -0.00065
F14 -0.00523 -0.01284 0.00073
F15 0.00016 0.00151 0.00022
F16 -0.00256 0.00373 0.00280
F17 0.00034 -0.00041 0.00227
F18 0.00119 0.00258 -0.00038
F19 0.00038 0.00011 -0.00073
F20 -0.00053 -0.00021 -0.00089
F21 0.00511 -0.00706 0.00692
F22 0.00021 -0.00126 -0.00128
F23 -0.00076 -0.00160 -0.00011
F24 -0.00086 0.00136 -0.00191
F25 -0.00101 0.00036 0.00093
F26 0.00036 -0.00490 0.00000
F27 -0.00055 0.00017 -0.00138
F28 0.00145 -0.00125 -0.00081
F29 0.00082 0.00269 -0.00019
F30 -0.00020 0.00577 -0.00072
F31 -0.00103 -0.00014 -0.00256
F32 -0.00125 0.00327 0.00490
F33 -0.00099 0.00279 -0.00129
F34 -0.00011 0.00497 -0.00018
F35 -0.00028 0.00084 0.00143
F36 0.00145 -0.00365 -0.00007
Na1 -0.00361 -0.00171 -0.00002
Na2 -0.01852 0.06135 -0.01737
Na3 -0.00288 0.00045 -0.00176
Na4 -0.00006 -0.00088 0.00172
Na5 -0.00104 -0.00066 0.00071
Na6 -0.00066 0.00014 -0.00389
Na7 0.00137 -0.00302 -0.00075
Si1 -0.00174 -0.00275 -0.00385
Si2 0.00254 -0.02463 -0.00861
Si3 0.00113 -0.00589 -0.00396
Si4 0.01279 0.01386 0.00093
Si5 0.00542 -0.01409 0.02443
Si6 -0.00046 -0.00333 -0.00080
K1 -0.00097 -0.00323 -0.00037
K2 -0.00114 -0.00010 -0.00098
K3 0.00130 -0.00050 -0.00221

Na2 moved by -0.00004 -0.00700 0.01327
Li1 0.00072 0.00108 0.00277
Li2 -0.00122 -0.00021 0.00145
Li3 -0.00071 -0.00069 0.00040
Li4 -0.00345 0.00320 0.00342
Li5 0.00124 -0.00065 0.00153
Li6 -0.00043 -0.00683 0.00860
Li7 0.00582 -0.00234 -0.00122
Li8 0.00097 0.00104 0.00074
O1 -0.00653 -0.00307 0.00524
O2 -0.00187 -0.00083 0.00086
O3 0.00135 -0.00017 0.00395
F1 0.00255 0.00053 0.00099
F2 -0.00006 -0.00084 0.00353
F3 -0.00073 -0.00037 -0.00104
F4 0.00040 -0.00066 -0.00140
F5 0.00085 0.00350 -0.00232
F6 -0.00162 0.00120 0.00172
F7 -0.00137 0.00166 0.00448
F8 0.00184 0.00108 0.00400
F9 -0.00030 -0.00149 -0.00331
F10 0.00019 -0.00082 0.00079
F11 0.00117 0.00024 0.00043
F12 -0.00252 -0.00136 0.00683
F13 -0.00013 -0.00047 0.00018
F14 -0.00299 -0.00850 0.00567
F15 -0.00012 -0.00048 -0.00033
F16 -0.00142 0.00052 0.00194
F17 0.00017 -0.00116 0.00120
F18 0.00099 0.00159 -0.00105
F19 0.00048 0.00133 -0.00013
F20 -0.00046 0.00038 -0.00166
F21 0.01535 -0.00702 0.02798
F22 0.00161 0.00086 -0.00436
F23 -0.00055 -0.00162 -0.00142
F24 -0.00085 0.00247 -0.00198
F25 -0.00025 -0.00042 -0.00177
F26 -0.00052 -0.00395 0.00782
F27 -0.00205 0.00184 -0.00169
F28 0.00130 -0.00140 -0.00139
F29 0.00051 0.00136 0.00009
F30 -0.00155 0.00626 0.00499
F31 -0.00148 -0.00051 -0.00487
F32 0.00009 -0.00304 -0.00075
F33 -0.00081 0.00222 -0.00051
F34 -0.00014 0.00323 0.00106
F35 -0.00002 0.00002 0.00007
F36 -0.00300 -0.00061 0.00215
Na1 -0.00259 -0.00224 -0.00250
Na2 -0.02046 0.04138 -0.06969
Na3 0.00118 0.00289 0.00086
Na4 -0.00006 -0.00172 0.00401
Na5 -0.00117 -0.00104 0.00064
Na6 0.00156 0.00328 0.00238
Na7 0.00042 -0.00108 -0.00194
Si1 0.00031 0.00116 -0.00131
Si2 0.00322 -0.00572 -0.01590
Si3 0.00108 0.00282 0.00524
Si4 0.01041 0.00665 -0.01301
Si5 0.00917 -0.03018 0.01578
Si6 -0.00106 -0.00140 0.00176
K1 -0.00086 -0.00155 -0.00129
K2 -0.00109 0.00010 0.00121
K3 -0.00057 0.00061 0.00005

Na2 moved by 0.00004 0.00700 -0.01327
Li1 -0.00082 0.00131 -0.00108
Li2 0.00032 0.00133 -0.00172
Li3 -0.00090 0.00272 -0.00100
Li4 0.00505 -0.00165 -0.00158
Li5 0.00043 0.00118 -0.00098
Li6 -0.00145 0.00693 -0.00872
Li7 -0.00579 0.00260 0.00073
Li8 0.00102 -0.00034 -0.00121
O1 0.00533 0.00244 -0.00606
O2 -0.00261 0.00017 0.00235
O3 -0.00042 -0.00138 -0.00146
F1 0.00224 -0.00050 0.00163
F2 0.00096 0.00205 -0.00312
F3 -0.00146 0.00221 0.00070
F4 -0.00070 -0.00332 0.00081
F5 -0.00178 -0.00327 0.00394
F6 0.00018 -0.00227 -0.00246
F7 0.00190 0.00019 -0.00288
F8 0.00142 0.00041 0.00326
F9 -0.00051 0.00131 0.00044
F10 0.00220 0.00152 -0.00466
F11 0.00117 -0.00052 -0.00065
F12 0.00023 0.00076 -0.00528
F13 0.00159 0.00081 0.00068
F14 0.00234 0.00732 -0.00532
F15 0.00043 0.00049 -0.00060
F16 -0.00114 0.00042 0.00032
F17 -0.00032 -0.00004 0.00117
F18 0.00141 0.00324 -0.00041
F19 0.00114 -0.00076 0.00094
F20 -0.00037 -0.00117 0.00194
F21 -0.01332 0.00701 -0.02535
F22 -0.00287 -0.00096 0.00460
F23 -0.00028 -0.00002 0.00044
F24 0.00022 -0.00166 0.00205
F25 -0.00055 0.00104 0.00001
F26 0.00068 0.00407 -0.00929
F27 0.00223 -0.00219 0.00466
F28 0.00150 -0.00182 0.00001
F29 0.00044 -0.00104 0.00052
F30 0.00091 -0.00627 -0.00578
F31 -0.00023 0.00055 0.00009
F32 -0.00088 0.00362 0.00081
F33 0.00096 -0.00470 0.00085
F34 0.00053 -0.00218 -0.00052
F35 -0.00047 -0.00064 0.00096
F36 0.00301 0.00345 -0.00212
Na1 0.00245 0.00063 0.00146
Na2 0.01928 -0.04353 0.06924
Na3 -0.00287 -0.00391 0.00112
Na4 0.00023 -0.00041 -0.00361
Na5 0.00052 0.00180 -0.00156
Na6 -0.00031 -0.00490 -0.00241
Na7 -0.00059 0.00143 0.00142
Si1 0.00232 0.00404 -0.00073
Si2 -0.00386 0.00518 0.01057
Si3 0.00115 -0.00595 -0.00103
Si4 -0.00818 -0.00948 0.01292
Si5 -0.01150 0.03170 -0.02236
Si6 -0.00054 -0.00052 -0.00319
K1 -0.00037 0.00263 0.00064
K2 -0.00130 0.00140 -0.00344
K3 0.00055 -0.00254 -0.00075

Na3 moved by 0.01500 0.00001 0.00005
Li1 0.00015 0.00132 0.00081
Li2 0.00101 -0.00225 0.00067
Li3 0.00030 0.00066 -0.00027
Li4 0.00904 0.00037 0.00093
Li5 -0.00010 -0.00013 0.00014
Li6 0.00047 0.00236 -0.00053
Li7 -0.00346 -0.00077 -0.00038
Li8 0.00500 0.00134 0.00727
O1 -0.00461 -0.00134 0.00070
O2 -0.00788 0.00024 0.00165
O3 -0.00048 -0.00115 0.00063
F1 0.00319 0.00014 0.00125
F2 0.00145 0.00252 0.00108
F3 0.00025 0.00216 -0.00179
F4 -0.00081 -0.00244 -0.00043
F5 -0.00034 0.00017 0.00018
F6 -0.00041 -0.00063 -0.00047
F7 -0.00036 0.00063 0.00092
F8 0.00151 -0.00171 0.00384
F9 -0.00191 0.00174 -0.00020
F10 0.00019 0.00251 0.00237
F11 0.00144 -0.00010 -0.00027
F12 -0.00124 -0.00064 0.00051
F13 0.00058 0.00057 0.00208
F14 -0.00193 -0.00055 -0.00326
F15 -0.00237 0.00380 -0.00019
F16 -0.00149 0.00054 0.00136
F17 0.00002 -0.00047 0.00002
F18 0.00425 0.00185 0.00224
F19 0.00138 0.00168 0.00073
F20 -0.00014 0.00010 -0.00009
F21 0.00976 0.00785 0.00242
F22 -0.00387 -0.00030 0.00039
F23 0.01271 -0.00652 0.00491
F24 -0.00020 0.00012 0.00029
F25 -0.00459 -0.00039 0.00024
F26 -0.00235 0.00107 0.00000
F27 -0.00046 -0.00036 0.00137
F28 0.00289 -0.00302 -0.00098
F29 0.00057 -0.00041 0.00060
F30 -0.00083 -0.00055 -0.00089
F31 -0.00172 -0.00099 -0.00309
F32 -0.00739 0.00129 0.00058
F33 -0.00068 -0.00121 -0.00004
F34 -0.00024 0.00061 0.00004
F35 -0.00063 -0.00038 -0.00046
F36 -0.00047 0.00170 0.00048
Na1 0.00036 -0.00121 -0.00071
Na2 0.00254 0.00205 0.00359
Na3 -0.04251 -0.00676 -0.01333
Na4 0.00054 -0.00109 0.00018
Na5 -0.00100 0.00050 -0.00068
Na6 0.00145 -0.00073 0.00009
Na7 0.00301 0.00148 -0.00091
Si1 0.00107 0.00295 0.00016
Si2 0.00062 0.00017 -0.00200
Si3 0.01802 -0.01089 -0.00263
Si4 0.00719 -0.00631 -0.00717
Si5 0.00296 0.00102 -0.00093
Si6 0.00359 0.00820 0.00038
K1 -0.00197 -0.00069 0.00055
K2 -0.00013 0.00178 -0.00284
K3 -0.00096 -0.00144 -0.00118

Na3 moved by -0.01500 -0.00001 -0.00005
Li1 -0.00025 0.00106 0.00087
Li2 -0.00189 0.00337 -0.00093
Li3 -0.00191 0.00139 -0.00033
Li4 -0.00735 0.00107 0.00095
Li5 0.00177 0.00066 0.00041
Li6 -0.00238 -0.00214 0.00023
Li7 0.00344 0.00105 -0.00008
Li8 -0.00302 -0.00065 -0.00766
O1 0.00358 0.00047 -0.00130
O2 0.00344 -0.00095 0.00152
O3 0.00142 -0.00038 0.00186
F1 0.00160 -0.00011 0.00137
F2 -0.00053 -0.00130 -0.00067
F3 -0.00278 -0.00015 0.00178
F4 0.00051 -0.00155 -0.00017
F5 -0.00058 0.00009 0.00143
F6 -0.00102 -0.00044 -0.00029
F7 0.00088 0.00098 0.00161
F8 0.00178 0.00320 0.00342
F9 0.00109 -0.00192 -0.00267
F10 0.00234 -0.00183 -0.00634
F11 0.00090 -0.00018 0.00005
F12 -0.00101 -0.00002 0.00093
F13 0.00088 -0.00023 -0.00120
F14 0.00105 -0.00136 0.00385
F15 0.00265 -0.00383 -0.00075
F16 -0.00107 0.00041 0.00090
F17 -0.00017 -0.00073 0.00235
F18 -0.00172 0.00320 -0.00352
F19 0.00024 -0.00111 0.00007
F20 -0.00069 -0.00089 0.00036
F21 -0.00924 -0.00800 -0.00177
F22 0.00257 0.00022 -0.00011
F23 -0.01255 0.00418 -0.00526
F24 -0.00041 0.00068 -0.00021
F25 0.00378 0.00100 -0.00203
F26 0.00262 -0.00096 -0.00143
F27 0.00061 0.00002 0.00159
F28 -0.00009 -0.00019 -0.00040
F29 0.00038 0.00071 0.00001
F30 0.00021 0.00063 -0.00002
F31 0.00002 0.00104 -0.00169
F32 0.00664 -0.00077 -0.00059
F33 0.00081 -0.00126 0.00040
F34 0.00062 0.00042 0.00050
F35 0.00015 -0.00024 0.00149
F36 0.00049 0.00112 -0.00040
Na1 -0.00049 -0.00043 -0.00030
Na2 -0.00247 -0.00286 -0.00359
Na3 0.03999 0.00656 0.01422
Na4 -0.00037 -0.00104 0.00024
Na5 0.00034 0.00026 -0.00025
Na6 -0.00020 -0.00085 -0.00013
Na7 -0.00317 -0.00108 0.00036
Si1 0.00155 0.00223 -0.00222
Si2 -0.00129 -0.00079 -0.00322
Si3 -0.01580 0.00794 0.00704
Si4 -0.00505 0.00356 0.00691
Si5 -0.00506 -0.00012 -0.00537
Si6 -0.00526 -0.01011 -0.00179
K1 0.00075 0.00176 -0.00121
K2 -0.00226 -0.00029 0.00060
K3 0.00094 -0.00048 0.00047

Na3 moved by -0.00222 0.01484 -0.00003
Li1 -0.00032 0.00260 0.00166
Li2 -0.00220 0.00353 -0.00176
Li3 -0.00099 0.00367 -0.00063
Li4 -0.00211 -0.00151 0.00118
Li5 0.00045 0.00353 -0.00016
Li6 0.00142 0.00420 -0.00085
Li7 -0.00113 0.00838 0.00382
Li8 0.00071 -0.00555 -0.00158
O1 0.00054 0.00100 -0.00085
O2 -0.00326 -0.00115 0.00093
O3 0.00001 -0.00149 0.00094
F1 0.00271 0.00040 0.00254
F2 0.00254 0.00108 -0.00287
F3 -0.00160 0.00478 0.00054
F4 -0.00113 -0.00490 -0.00056
F5 -0.00073 -0.00009 0.00158
F6 -0.00112 -0.00254 -0.00119
F7 0.00036 0.00093 0.00098
F8 -0.00108 -0.00342 0.00347
F9 0.00010 -0.00094 -0.00356
F10 0.00092 0.00467 -0.00224
F11 0.00109 -0.00064 0.00007
F12 -0.00127 -0.00109 -0.00029
F13 0.00086 0.00059 -0.00048
F14 0.00061 0.00054 0.00192
F15 0.00492 -0.00223 -0.00209
F16 -0.00112 -0.00004 0.00103
F17 -0.00032 0.00059 0.00033
F18 0.00236 0.00735 0.00211
F19 0.00212 -0.00351 0.00042
F20 -0.00011 -0.00232 0.00090
F21 0.00607 0.01873 0.00349
F22 -0.00086 -0.00093 0.00124
F23 -0.00724 0.00999 -0.00409
F24 -0.00053 -0.00273 0.00039
F25 0.00114 0.00221 -0.00189
F26 0.00068 0.00085 -0.00258
F27 0.00020 -0.00043 0.00156
F28 0.00181 -0.00463 -0.00190
F29 0.00028 -0.00055 0.00166
F30 -0.00054 -0.00207 -0.00163
F31 -0.00158 -0.00162 -0.00438
F32 0.00200 0.00398 0.00094
F33 0.00032 -0.00087 0.00080
F34 0.00016 -0.00143 0.00117
F35 -0.00043 0.00021 0.00180
F36 0.00074 0.00119 -0.00134
Na1 -0.00044 0.00088 0.00011
Na2 0.00220 -0.00133 0.00299
Na3 -0.00122 -0.04736 -0.00553
Na4 0.00030 0.00035 0.00044
Na5 -0.00017 0.00037 -0.00142
Na6 0.00067 -0.00083 0.00135
Na7 0.00070 -0.00053 -0.00205
Si1 0.00173 0.00204 -0.00276
Si2 0.00009 0.00400 -0.00113
Si3 -0.00890 -0.00434 0.00757
Si4 -0.00209 -0.00563 0.00506
Si5 -0.00236 -0.00042 -0.00455
Si6 0.00636 0.01171 0.00427
K1 -0.00163 0.00369 -0.00402
K2 -0.00065 -0.00024 -0.00275
K3 -0.00007 -0.00063 0.00182

Na3 moved by 0.00222 -0.01484 0.00003
Li1 0.00022 -0.00021 0.00003
Li2 0.00136 -0.00240 0.00151
Li3 -0.00063 -0.00162 0.00003
Li4 0.00377 0.00304 0.00068
Li5 0.00121 -0.00300 0.00072
Li6 -0.00337 -0.00396 0.00055
Li7 0.00111 -0.00824 -0.00437
Li8 0.00124 0.00625 0.00105
O1 -0.00156 -0.00187 0.00021
O2 -0.00120 0.00051 0.00225
O3 0.00093 -0.00004 0.00156
F1 0.00208 -0.00038 0.00008
F2 -0.00167 0.00010 0.00332
F3 -0.00070 -0.00288 -0.00078
F4 0.00082 0.00091 -0.00005
F5 -0.00019 0.00035 0.00003
F6 -0.00030 0.00147 0.00044
F7 0.00016 0.00067 0.00154
F8 0.00429 0.00487 0.00377
F9 -0.00090 0.00078 0.00068
F10 0.00151 -0.00402 -0.00166
F11 0.00124 0.00036 -0.00027
F12 -0.00097 0.00043 0.00174
F13 0.00060 -0.00026 0.00134
F14 -0.00147 -0.00243 -0.00136
F15 -0.00453 0.00224 0.00111
F16 -0.00144 0.00099 0.00123
F17 0.00017 -0.00179 0.00204
F18 0.00032 -0.00217 -0.00328
F19 -0.00053 0.00410 0.00038
F20 -0.00072 0.00153 -0.00064
F21 -0.00633 -0.01995 -0.00315
F22 -0.00044 0.00081 -0.00095
F23 0.00708 -0.01198 0.00350
F24 -0.00007 0.00353 -0.00032
F25 -0.00195 -0.00158 0.00013
F26 -0.00042 -0.00078 0.00112
F27 -0.00005 0.00010 0.00139
F28 0.00097 0.00141 0.00050
F29 0.00066 0.00087 -0.00104
F30 -0.00008 0.00215 0.00071
F31 -0.00013 0.00166 -0.00040
F32 -0.00281 -0.00336 -0.00090
F33 -0.00018 -0.00158 -0.00045
F34 0.00024 0.00246 -0.00062
F35 -0.00006 -0.00084 -0.00076
F36 -0.00073 0.00163 0.00141
Na1 0.00032 -0.00251 -0.00113
Na2 -0.00214 0.00058 -0.00294
Na3 -0.00038 0.04794 0.00720
Na4 -0.00013 -0.00248 -0.00001
Na5 -0.00049 0.00038 0.00051
Na6 0.00058 -0.00076 -0.00139
Na7 -0.00087 0.00087 0.00153
Si1 0.00091 0.00314 0.00067
Si2 -0.00078 -0.00461 -0.00411
Si3 0.01107 0.00109 -0.00326
Si4 0.00425 0.00300 -0.00522
Si5 0.00024 0.00130 -0.00170
Si6 -0.00786 -0.01362 -0.00558
K1 0.00039 -0.00259 0.00331
K2 -0.00175 0.00174 0.00050
K3 0.00005 -0.00130 -0.00254

Na3 moved by -0.00004 -0.00700 0.01327
Li1 0.00001 0.00096 0.00183
Li2 0.00102 -0.00257 0.00037
Li3 -0.00075 0.00021 -0.00078
Li4 0.00248 0.00159 -0.00223
Li5 0.00092 -0.00096 0.00012
Li6 -0.00186 -0.00181 -0.00112
Li7 0.00045 -0.00037 -0.00354
Li8 0.00747 0.00312 0.00498
O1 0.00077 -0.00110 -0.00211
O2 -0.00239 -0.00114 0.00369
O3 0.00005 -0.00069 0.00002
F1 0.00165 0.00052 -0.00140
F2 0.00043 -0.00232 0.00003
F3 0.00055 -0.00272 0.00575
F4 0.00029 -0.00099 0.00037
F5 -0.00003 0.00108 -0.00158
F6 -0.00077 -0.00003 -0.00015
F7 0.00020 -0.00038 -0.00044
F8 0.00386 0.00348 0.00731
F9 0.00018 -0.00209 -0.00139
F10 0.00551 -0.00438 -0.00406
F11 0.00149 0.00008 -0.00140
F12 -0.00118 -0.00095 0.00069
F13 0.00080 -0.00062 -0.00220
F14 -0.00449 -0.00066 -0.00529
F15 -0.00250 -0.00043 0.00342
F16 -0.00113 0.00056 0.00012
F17 -0.00056 -0.00090 -0.00097
F18 0.00137 -0.00099 0.00379
F19 0.00038 0.00198 0.00162
F20 -0.00065 0.00113 -0.00093
F21 -0.00179 -0.00675 0.00481
F22 -0.00088 0.00125 0.00056
F23 0.00619 -0.00797 0.00905
F24 -0.00015 0.00163 0.00024
F25 0.00004 -0.00106 -0.00058
F26 0.00153 -0.00188 0.00163
F27 -0.00030 0.00017 -0.00002
F28 0.00138 -0.00177 0.00032
F29 0.00047 0.00217 -0.00184
F30 -0.00030 0.00053 0.00007
F31 -0.00105 -0.00066 -0.00262
F32 -0.00042 -0.00045 0.00342
F33 -0.00060 0.00019 -0.00122
F34 0.00007 0.00160 -0.00011
F35 -0.00028 -0.00010 -0.00157
F36 0.00048 0.00013 -0.00051
Na1 -0.00015 -0.00078 -0.00102
Na2 0.00174 0.00278 -0.00021
Na3 -0.01014 0.01500 -0.02208
Na4 -0.00006 -0.00120 0.00084
Na5 -0.00052 -0.00101 0.00206
Na6 0.00071 0.00020 0.00082
Na7 -0.00191 -0.00145 -0.00016
Si1 0.00225 0.00106 0.00552
Si2 0.00001 -0.00111 -0.00190
Si3 -0.00238 0.00640 -0.00692
Si4 -0.00549 0.00840 0.00483
Si5 0.00215 -0.00071 0.00494
Si6 -0.00174 0.00088 -0.00824
K1 0.00050 -0.00384 0.00198
K2 -0.00286 -0.00070 0.00194
K3 -0.00015 0.00050 0.00137

Na3 moved by 0.00004 0.00700 -0.01327
Li1 -0.00010 0.00142 -0.00016
Li2 -0.00188 0.00369 -0.00065
Li3 -0.00086 0.00182 0.00018
Li4 -0.00083 -0.00006 0.00408
Li5 0.00074 0.00148 0.00043
Li6 -0.00007 0.00205 0.00081
Li7 -0.00046 0.00067 0.00308
Li8 -0.00538 -0.00237 -0.00546
O1 -0.00179 0.00024 0.00148
O2 -0.00208 0.00049 -0.00050
O3 0.00088 -0.00085 0.00246
F1 0.00312 -0.00050 0.00400
F2 0.00046 0.00355 0.00037
F3 -0.00290 0.00465 -0.00594
F4 -0.00060 -0.00300 -0.00098
F5 -0.00088 -0.00082 0.00321
F6 -0.00066 -0.00105 -0.00062
F7 0.00033 0.00200 0.00298
F8 -0.00062 -0.00201 -0.00012
F9 -0.00099 0.00193 -0.00147
F10 -0.00299 0.00509 -0.00002
F11 0.00085 -0.00037 0.00118
F12 -0.00106 0.00029 0.00075
F13 0.00066 0.00097 0.00308
F14 0.00370 -0.00123 0.00593
F15 0.00280 0.00047 -0.00439
F16 -0.00141 0.00039 0.00214
F17 0.00040 -0.00031 0.00333
F18 0.00103 0.00583 -0.00528
F19 0.00123 -0.00142 -0.00081
F20 -0.00019 -0.00190 0.00121
F21 0.00241 0.00707 -0.00411
F22 -0.00041 -0.00135 -0.00025
F23 -0.00632 0.00594 -0.00974
F24 -0.00046 -0.00083 -0.00016
F25 -0.00085 0.00167 -0.00117
F26 -0.00128 0.00199 -0.00312
F27 0.00045 -0.00050 0.00298
F28 0.00141 -0.00143 -0.00170
F29 0.00046 -0.00187 0.00246
F30 -0.00032 -0.00046 -0.00100
F31 -0.00065 0.00072 -0.00214
F32 -0.00040 0.00105 -0.00339
F33 0.00075 -0.00266 0.00158
F34 0.00032 -0.00057 0.00065
F35 -0.00022 -0.00053 0.00260
F36 -0.00046 0.00269 0.00058
Na1 0.00002 -0.00084 0.00002
Na2 -0.00169 -0.00358 0.00028
Na3 0.00768 -0.01579 0.02393
Na4 0.00022 -0.00094 -0.00044
Na5 -0.00013 0.00176 -0.00299
Na6 0.00055 -0.00178 -0.00087
Na7 0.00176 0.00182 -0.00034
Si1 0.00042 0.00416 -0.00756
Si2 -0.00069 0.00052 -0.00330
Si3 0.00466 -0.00957 0.01112
Si4 0.00769 -0.01120 -0.00501
Si5 -0.00435 0.00158 -0.01128
Si6 0.00013 -0.00288 0.00687
K1 -0.00175 0.00497 -0.00264
K2 0.00043 0.00219 -0.00418
K3 0.00012 -0.00241 -0.00209

Na4 moved by 0.01500 0.00001 0.00005
Li1 0.01140 0.00028 -0.00104
Li2 0.00162 0.00019 -0.00013
Li3 -0.00624 0.00016 -0.00173
Li4 0.00094 0.00046 0.00099
Li5 0.00788 0.00140 -0.00406
Li6 -0.00407 0.00079 -0.00035
Li7 0.00047 0.00055 -0.00078
Li8 0.00094 0.00097 -0.00029
O1 -0.00086 -0.00108 0.00181
O2 0.00358 -0.00365 0.00046
O3 0.00080 -0.00079 0.00142
F1 0.00181 -0.00061 0.00102
F2 -0.00015 0.00042 0.00018
F3 -0.00158 0.00226 0.00027
F4 0.00015 -0.00442 -0.00350
F5 0.00695 0.00293 0.00061
F6 -0.00047 -0.00049 0.00026
F7 0.00396 0.00046 0.00090
F8 0.00068 -0.00035 0.00254
F9 0.00630 -0.00400 0.00058
F10 0.00078 0.00023 -0.00200
F11 0.00091 -0.00018 -0.00018
F12 -0.00066 -0.00024 0.00060
F13 -0.00139 0.00030 -0.00018
F14 0.00036 -0.00062 -0.00029
F15 0.00071 0.00110 0.00076
F16 -0.00105 0.00067 0.00112
F17 -0.00045 -0.00127 0.00161
F18 0.00013 0.00058 -0.00172
F19 -0.00086 0.00022 0.00086
F20 -0.00688 -0.00155 0.00015
F21 0.00058 -0.00044 0.00077
F22 -0.00025 0.00178 -0.00079
F23 -0.00083 -0.00110 -0.00043
F24 0.01341 0.00730 -0.01696
F25 0.00124 0.00120 -0.00065
F26 -0.00009 -0.00011 -0.00048
F27 0.01128 -0.00332 0.00144
F28 -0.00467 -0.00046 -0.00086
F29 0.00019 0.00020 0.00009
F30 0.00053 0.00008 -0.00044
F31 0.00516 0.00192 -0.00643
F32 0.00037 0.00019 0.00018
F33 0.00181 -0.00048 0.00091
F34 0.00070 0.00077 0.00033
F35 -0.00052 -0.00020 0.00059
F36 -0.00064 0.00144 0.00082
Na1 0.00030 -0.00104 -0.00008
Na2 -0.00050 -0.00033 -0.00012
Na3 -0.00039 -0.00022 0.00100
Na4 -0.04564 -0.00659 0.03234
Na5 0.00207 0.00193 0.00131
Na6 -0.00146 0.00175 -0.00162
Na7 -0.00023 0.00018 -0.00012
Si1 0.00226 0.00319 -0.00113
Si2 -0.00179 -0.00075 -0.00293
Si3 -0.00535 -0.00671 -0.00407
Si4 0.00386 -0.00109 -0.00047
Si5 -0.01506 -0.00333 -0.01313
Si6 0.00894 0.01103 0.01191
K1 -0.00034 0.00054 -0.00035
K2 -0.00245 0.00026 -0.00120
K3 0.00177 -0.00226 0.00060

Na4 moved by -0.01500 -0.00001 -0.00005
Li1 -0.01164 0.00211 0.00280
Li2 -0.00249 0.00096 -0.00016
Li3 0.00463 0.00190 0.00123
Li4 0.00072 0.00105 0.00086
Li5 -0.00618 -0.00083 0.00450
Li6 0.00215 -0.00059 0.00010
Li7 -0.00048 -0.00030 0.00031
Li8 0.00107 -0.00027 -0.00018
O1 -0.00022 0.00020 -0.00243
O2 -0.00811 0.00297 0.00272
O3 0.00013 -0.00074 0.00106
F1 0.00299 0.00063 0.00160
F2 0.00104 0.00079 0.00023
F3 -0.00058 -0.00044 -0.00062
F4 -0.00064 0.00041 0.00279
F5 -0.00788 -0.00259 0.00108
F6 -0.00096 -0.00058 -0.00102
F7 -0.00345 0.00121 0.00148
F8 0.00256 0.00184 0.00472
F9 -0.00707 0.00351 -0.00350
F10 0.00161 0.00045 -0.00187
F11 0.00143 -0.00010 -0.00004
F12 -0.00158 -0.00043 0.00085
F13 0.00284 0.00004 0.00101
F14 -0.00120 -0.00128 0.00090
F15 -0.00039 -0.00108 -0.00171
F16 -0.00150 0.00029 0.00114
F17 0.00029 0.00007 0.00075
F18 0.00225 0.00425 0.00027
F19 0.00248 0.00035 -0.00004
F20 0.00601 0.00070 0.00013
F21 0.00005 0.00075 -0.00002
F22 -0.00108 -0.00188 0.00108
F23 -0.00002 -0.00054 -0.00055
F24 -0.01393 -0.00623 0.01637
F25 -0.00205 -0.00059 -0.00111
F26 0.00035 0.00020 -0.00099
F27 -0.01171 0.00340 0.00198
F28 0.00743 -0.00272 -0.00049
F29 0.00076 0.00010 0.00052
F30 -0.00115 0.00000 -0.00047
F31 -0.00758 -0.00242 0.00167
F32 -0.00117 0.00039 -0.00016
F33 -0.00168 -0.00198 -0.00055
F34 -0.00031 0.00027 0.00021
F35 0.00003 -0.00043 0.00044
F36 0.00065 0.00138 -0.00076
Na1 -0.00042 -0.00059 -0.00094
Na2 0.00055 -0.00045 0.00014
Na3 -0.00130 -0.00079 0.00101
Na4 0.04726 0.00465 -0.03142
Na5 -0.00274 -0.00115 -0.00220
Na6 0.00276 -0.00331 0.00156
Na7 0.00008 0.00019 -0.00039
Si1 0.00038 0.00199 -0.00092
Si2 0.00112 0.00013 -0.00229
Si3 0.00755 0.00366 0.00836
Si4 -0.00166 -0.00165 0.00032
Si5 0.01310 0.00414 0.00672
Si6 -0.01049 -0.01308 -0.01348
K1 -0.00090 0.00054 -0.00031
K2 0.00006 0.00122 -0.00105
K3 -0.00181 0.00032 -0.00130

Na4 moved by -0.00222 0.01484 -0.00003
Li1 -0.00213 -0.00403 0.00048
Li2 -0.00190 0.00143 -0.00105
Li3 -0.00071 -0.00374 0.00389
Li4 0.00054 0.00298 0.00044
Li5 0.00185 -0.00297 -0.00007
Li6 -0.00026 0.00252 -0.00629
Li7 0.00021 0.00028 -0.00119
Li8 0.00153 0.00248 -0.00045
O1 0.00004 0.00164 -0.00231
O2 -0.00641 -0.00262 -0.00442
O3 0.00033 -0.00165 0.00172
F1 0.00140 -0.00159 0.00075
F2 0.00048 0.00085 0.00074
F3 0.00063 -0.00277 -0.00085
F4 0.00038 0.00434 -0.00097
F5 0.00239 0.00818 0.00098
F6 -0.00052 -0.00049 0.00037
F7 -0.00100 0.01008 -0.00332
F8 0.00070 0.00163 0.00232
F9 -0.00793 0.01218 -0.00452
F10 0.00139 0.00017 -0.00232
F11 0.00118 -0.00075 -0.00006
F12 -0.00132 -0.00135 0.00229
F13 0.00112 0.00146 0.00035
F14 -0.00041 0.00056 -0.00182
F15 0.00176 -0.00042 -0.00388
F16 -0.00108 -0.00047 0.00096
F17 -0.00009 -0.00252 0.00210
F18 -0.00001 0.00097 -0.00121
F19 0.00077 0.00063 0.00128
F20 -0.00067 0.00103 0.00053
F21 -0.00013 -0.00086 0.00143
F22 0.00167 -0.00401 0.00280
F23 -0.00018 -0.00249 -0.00039
F24 0.00469 0.00989 -0.00995
F25 -0.00185 -0.00381 -0.00088
F26 0.00047 0.00003 -0.00017
F27 -0.00597 0.00761 0.00255
F28 0.00105 0.00009 -0.00193
F29 0.00039 -0.00041 -0.00024
F30 -0.00053 0.00049 0.00109
F31 0.00059 0.00603 -0.00447
F32 -0.00034 -0.00221 -0.00145
F33 0.00099 -0.00275 -0.00271
F34 0.00038 0.00107 -0.00038
F35 0.00022 -0.00178 0.00016
F36 -0.00044 0.00241 0.00123
Na1 -0.00015 -0.00104 -0.00126
Na2 0.00007 -0.00058 -0.00082
Na3 -0.00094 0.00086 0.00159
Na4 0.00115 -0.05386 -0.00167
Na5 0.00115 0.00054 0.00104
Na6 0.00357 0.00398 -0.00518
Na7 -0.00018 0.00053 0.00165
Si1 0.00174 0.00657 -0.00062
Si2 -0.00040 0.00055 -0.00454
Si3 -0.00033 0.01537 0.01438
Si4 0.00025 -0.00353 -0.00068
Si5 -0.00354 -0.00926 0.01861
Si6 0.00813 -0.00520 0.00813
K1 -0.00048 0.00079 0.00112
K2 -0.00162 0.00649 -0.00034
K3 -0.00174 0.00048 -0.00265

Na4 moved by 0.00222 -0.01484 0.00003
Li1 0.00207 0.00641 0.00119
Li2 0.00100 -0.00033 0.00078
Li3 -0.00091 0.00586 -0.00442
Li4 0.00111 -0.00146 0.00140
Li5 -0.00023 0.00349 0.00064
Li6 -0.00164 -0.00230 0.00593
Li7 -0.00021 -0.00004 0.00072
Li8 0.00046 -0.00178 -0.00002
O1 -0.00109 -0.00251 0.00171
O2 0.00200 0.00192 0.00768
O3 0.00061 0.00012 0.00075
F1 0.00338 0.00162 0.00187
F2 0.00040 0.00035 -0.00032
F3 -0.00281 0.00459 0.00051
F4 -0.00072 -0.00837 0.00035
F5 -0.00314 -0.00752 0.00107
F6 -0.00091 -0.00058 -0.00113
F7 0.00150 -0.00839 0.00582
F8 0.00257 -0.00016 0.00493
F9 0.00795 -0.01409 0.00152
F10 0.00100 0.00051 -0.00154
F11 0.00116 0.00047 -0.00016
F12 -0.00092 0.00068 -0.00086
F13 0.00035 -0.00113 0.00054
F14 -0.00044 -0.00245 0.00241
F15 -0.00147 0.00042 0.00297
F16 -0.00147 0.00142 0.00129
F17 -0.00006 0.00132 0.00026
F18 0.00241 0.00383 -0.00025
F19 0.00085 -0.00004 -0.00048
F20 -0.00014 -0.00179 -0.00026
F21 0.00075 0.00116 -0.00066
F22 -0.00293 0.00388 -0.00247
F23 -0.00066 0.00087 -0.00059
F24 -0.00525 -0.00923 0.00996
F25 0.00106 0.00445 -0.00088
F26 -0.00021 0.00006 -0.00128
F27 0.00572 -0.00771 0.00078
F28 0.00174 -0.00332 0.00054
F29 0.00055 0.00073 0.00085
F30 -0.00008 -0.00039 -0.00201
F31 -0.00254 -0.00617 -0.00032
F32 -0.00046 0.00279 0.00149
F33 -0.00085 0.00030 0.00306
F34 0.00001 -0.00004 0.00091
F35 -0.00071 0.00115 0.00087
F36 0.00046 0.00039 -0.00115
Na1 0.00002 -0.00059 0.00025
Na2 -0.00002 -0.00019 0.00083
Na3 -0.00074 -0.00187 0.00041
Na4 -0.00143 0.05326 0.00139
Na5 -0.00181 0.00019 -0.00196
Na6 -0.00237 -0.00561 0.00521
Na7 0.00002 -0.00016 -0.00217
Si1 0.00089 -0.00139 -0.00142
Si2 -0.00028 -0.00117 -0.00065
Si3 0.00260 -0.01860 -0.01024
Si4 0.00193 0.00081 0.00045
Si5 0.00142 0.00999 -0.02492
Si6 -0.00977 0.00345 -0.00953
K1 -0.00075 0.00029 -0.00177
K2 -0.00078 -0.00495 -0.00188
K3 0.00174 -0.00240 0.00195

Na4 moved by -0.00004 -0.00700 0.01327
Li1 -0.00196 0.00293 -0.00271
Li2 0.00053 -0.00048 -0.00083
Li3 -0.00123 0.00723 0.01166
Li4 0.00123 -0.00055 0.00191
Li5 -0.00424 0.00074 0.00020
Li6 -0.00072 -0.00637 0.00632
Li7 -0.00060 -0.00123 0.00194
Li8 0.00087 -0.00035 -0.00097
O1 0.00291 -0.00143 -0.00361
O2 -0.00162 -0.00565 0.00394
O3 0.00027 -0.00004 -0.00022
F1 0.00241 0.00005 0.00155
F2 0.00079 0.00124 -0.00117
F3 -0.00170 0.00206 0.00075
F4 -0.00440 -0.00866 0.00109
F5 -0.00135 -0.00264 0.00592
F6 -0.00099 -0.00019 -0.00263
F7 0.00072 -0.00990 0.02251
F8 0.00076 -0.00104 0.00252
F9 0.00275 -0.00509 0.00425
F10 0.00180 0.00012 -0.00316
F11 0.00131 0.00001 -0.00072
F12 -0.00106 0.00263 -0.00186
F13 0.00056 0.00004 -0.00011
F14 -0.00145 -0.00329 -0.00258
F15 0.00013 -0.00173 0.00084
F16 -0.00126 0.00093 0.00036
F17 -0.00016 0.00037 0.00099
F18 0.00113 0.00231 0.00049
F19 0.00134 0.00129 -0.00078
F20 0.00071 -0.00073 0.00291
F21 0.00069 0.00220 -0.00153
F22 -0.00295 0.00407 -0.00052
F23 -0.00065 0.00020 -0.00047
F24 -0.01757 -0.01473 0.03484
F25 0.00008 0.00125 0.00043
F26 -0.00019 0.00098 -0.00291
F27 0.00070 -0.00200 0.00662
F28 0.00154 -0.00349 0.00149
F29 0.00051 -0.00016 0.00012
F30 -0.00008 0.00035 -0.00406
F31 -0.00168 -0.00293 0.00534
F32 -0.00016 -0.00015 -0.00021
F33 0.00047 -0.00314 -0.00047
F34 0.00026 0.00026 -0.00169
F35 -0.00046 -0.00004 0.00092
F36 0.00118 0.00193 -0.00149
Na1 0.00023 -0.00164 0.00151
Na2 0.00000 -0.00164 0.00352
Na3 -0.00086 -0.00097 0.00147
Na4 0.03052 0.02701 -0.09651
Na5 0.00042 0.00173 -0.00143
Na6 -0.00213 -0.00813 0.00214
Na7 -0.00028 0.00131 0.00092
Si1 0.00145 0.00174 -0.00043
Si2 -0.00052 -0.00274 0.00436
Si3 -0.00105 -0.00200 -0.00662
Si4 -0.00124 -0.00281 0.00494
Si5 -0.00890 0.02250 0.01300
Si6 0.00341 0.01049 -0.00981
K1 -0.00056 0.00159 0.00083
K2 -0.00115 -0.00068 -0.00328
K3 0.00142 -0.00291 0.00007

Na4 moved by 0.00004 0.00700 -0.01327
Li1 0.00190 -0.00054 0.00437
Li2 -0.00142 0.00159 0.00057
Li3 -0.00035 -0.00530 -0.01242
Li4 0.00042 0.00207 -0.00007
Li5 0.00592 -0.00022 0.00036
Li6 -0.00119 0.00669 -0.00671
Li7 0.00060 0.00147 -0.00241
Li8 0.00113 0.00106 0.00049
O1 -0.00394 0.00053 0.00299
O2 -0.00286 0.00498 -0.00078
O3 0.00068 -0.00147 0.00271
F1 0.00239 -0.00002 0.00108
F2 0.00009 -0.00004 0.00159
F3 -0.00048 -0.00024 -0.00109
F4 0.00401 0.00471 -0.00187
F5 0.00041 0.00288 -0.00428
F6 -0.00045 -0.00087 0.00187
F7 -0.00036 0.01107 -0.01766
F8 0.00250 0.00253 0.00473
F9 -0.00348 0.00475 -0.00720
F10 0.00059 0.00055 -0.00070
F11 0.00103 -0.00028 0.00050
F12 -0.00119 -0.00327 0.00330
F13 0.00090 0.00028 0.00100
F14 0.00060 0.00137 0.00317
F15 0.00018 0.00174 -0.00179
F16 -0.00130 0.00004 0.00190
F17 0.00000 -0.00156 0.00138
F18 0.00126 0.00250 -0.00195
F19 0.00028 -0.00071 0.00157
F20 -0.00153 -0.00004 -0.00264
F21 -0.00008 -0.00191 0.00229
F22 0.00169 -0.00421 0.00081
F23 -0.00019 -0.00183 -0.00052
F24 0.01874 0.01661 -0.03752
F25 -0.00089 -0.00064 -0.00219
F26 0.00045 -0.00089 0.00144
F27 -0.00050 0.00164 -0.00363
F28 0.00127 0.00027 -0.00289
F29 0.00044 0.00048 0.00049
F30 -0.00054 -0.00026 0.00316
F31 -0.00010 0.00292 -0.01016
F32 -0.00064 0.00072 0.00024
F33 -0.00034 0.00069 0.00085
F34 0.00013 0.00078 0.00224
F35 -0.00003 -0.00058 0.00012
F36 -0.00115 0.00089 0.00156
Na1 -0.00036 0.00001 -0.00253
Na2 0.00004 0.00087 -0.00348
Na3 -0.00083 -0.00003 0.00054
Na4 -0.03197 -0.02969 0.09772
Na5 -0.00108 -0.00098 0.00049
Na6 0.00334 0.00644 -0.00217
Na7 0.00012 -0.00095 -0.00144
Si1 0.00118 0.00342 -0.00163
Si2 -0.00014 0.00209 -0.00960
Si3 0.00327 -0.00102 0.01090
Si4 0.00340 0.00009 -0.00514
Si5 0.00670 -0.02134 -0.01925
Si6 -0.00496 -0.01240 0.00849
K1 -0.00067 -0.00051 -0.00149
K2 -0.00125 0.00216 0.00105
K3 -0.00143 0.00098 -0.00079

Na5 moved by 0.01500 0.00001 0.00005
Li1 0.00276 -0.00511 -0.00378
Li2 -0.00025 0.00102 -0.00271
Li3 -0.00038 0.00118 -0.00005
Li4 0.00121 0.00087 0.00097
Li5 -0.00048 -0.00002 -0.00010
Li6 -0.00043 0.00004 0.00043
Li7 -0.00048 0.00004 -0.00014
Li8 0.00049 0.00108 -0.00078
O1 -0.00635 0.00045 -0.00134
O2 -0.00283 -0.00032 0.00150
O3 -0.00079 -0.00245 0.00024
F1 0.00986 -0.00424 0.00384
F2 0.00126 0.00159 -0.00054
F3 -0.00124 0.00105 -0.00028
F4 -0.00051 -0.00195 -0.00019
F5 0.01859 0.00206 0.00751
F6 -0.00080 -0.00032 -0.00033
F7 -0.00293 -0.00175 0.00175
F8 0.00189 0.00074 0.00347
F9 -0.00057 -0.00060 -0.00175
F10 0.00202 0.00089 -0.00349
F11 0.00237 -0.00028 0.00044
F12 -0.00144 -0.00078 0.00085
F13 0.00432 -0.00585 0.00025
F14 -0.00482 -0.00292 0.00359
F15 -0.00015 -0.00007 -0.00017
F16 -0.00212 0.00101 0.00153
F17 0.00120 -0.00055 0.00104
F18 0.00123 0.00249 -0.00069
F19 0.00109 0.00039 0.00093
F20 0.00682 -0.00372 -0.01018
F21 0.00045 0.00001 0.00030
F22 -0.00182 -0.00017 0.00026
F23 -0.00004 -0.00113 -0.00010
F24 -0.00017 0.00004 -0.00101
F25 -0.00096 -0.00003 -0.00063
F26 -0.00008 0.00041 -0.00119
F27 -0.00875 0.00046 -0.00009
F28 0.00139 -0.00118 -0.00030
F29 0.00623 0.00230 0.00554
F30 -0.00063 -0.00008 -0.00073
F31 -0.00137 0.00036 -0.00211
F32 -0.00081 0.00018 0.00002
F33 -0.00526 -0.00004 0.00123
F34 -0.00045 0.00056 0.00015
F35 0.00054 -0.00511 0.00051
F36 -0.00067 0.00224 -0.00007
Na1 -0.00013 -0.00089 -0.00042
Na2 0.00091 0.00045 -0.00048
Na3 -0.00151 -0.00044 0.00082
Na4 0.00249 0.00079 0.00203
Na5 -0.04796 0.01385 0.00083
Na6 0.00120 -0.00026 -0.00005
Na7 0.00158 0.00057 0.00208
Si1 -0.00828 0.01220 -0.00161
Si2 0.00206 -0.00010 -0.00241
Si3 0.00234 -0.00108 0.00220
Si4 0.00300 -0.00699 0.00556
Si5 0.02665 0.00515 -0.00711
Si6 -0.00020 -0.00133 -0.00108
K1 -0.00055 -0.00200 -0.00354
K2 0.00281 -0.00133 0.00005
K3 -0.00062 -0.00134 -0.00051

Na5 moved by -0.01500 -0.00001 -0.00005
Li1 -0.00292 0.00743 0.00541
Li2 -0.00066 0.00008 0.00245
Li3 -0.00123 0.00086 -0.00055
Li4 0.00045 0.00065 0.00088
Li5 0.00216 0.00056 0.00067
Li6 -0.00150 0.00019 -0.00072
Li7 0.00048 0.00020 -0.00033
Li8 0.00150 -0.00039 0.00031
O1 0.00534 -0.00126 0.00068
O2 -0.00163 -0.00035 0.00170
O3 0.00175 0.00093 0.00225
F1 -0.00500 0.00429 -0.00122
F2 -0.00037 -0.00039 0.00098
F3 -0.00094 0.00079 -0.00007
F4 0.00021 -0.00203 -0.00040
F5 -0.02210 -0.00228 -0.00634
F6 -0.00064 -0.00075 -0.00042
F7 0.00345 0.00339 0.00078
F8 0.00137 0.00074 0.00379
F9 -0.00025 0.00043 -0.00112
F10 0.00041 -0.00022 -0.00035
F11 -0.00004 0.00003 -0.00064
F12 -0.00080 0.00012 0.00059
F13 -0.00285 0.00598 0.00070
F14 0.00398 0.00105 -0.00305
F15 0.00045 0.00007 -0.00077
F16 -0.00043 -0.00007 0.00073
F17 -0.00134 -0.00064 0.00132
F18 0.00117 0.00233 -0.00076
F19 0.00052 0.00019 -0.00015
F20 -0.00777 0.00289 0.01033
F21 0.00017 0.00029 0.00046
F22 0.00053 0.00008 0.00005
F23 -0.00080 -0.00050 -0.00088
F24 -0.00045 0.00076 0.00109
F25 0.00016 0.00065 -0.00113
F26 0.00035 -0.00031 -0.00028
F27 0.00881 -0.00076 0.00305
F28 0.00141 -0.00205 -0.00109
F29 -0.00525 -0.00177 -0.00477
F30 0.00002 0.00017 -0.00018
F31 -0.00033 -0.00032 -0.00267
F32 0.00001 0.00040 0.00001
F33 0.00540 -0.00243 -0.00090
F34 0.00084 0.00046 0.00039
F35 -0.00097 0.00446 0.00050
F36 0.00072 0.00058 0.00015
Na1 0.00000 -0.00074 -0.00059
Na2 -0.00085 -0.00124 0.00052
Na3 -0.00017 -0.00056 0.00118
Na4 -0.00232 -0.00294 -0.00164
Na5 0.05020 -0.01248 -0.00132
Na6 0.00005 -0.00133 0.00000
Na7 -0.00177 -0.00019 -0.00258
Si1 0.01077 -0.00714 -0.00042
Si2 -0.00275 -0.00051 -0.00281
Si3 -0.00012 -0.00202 0.00204
Si4 -0.00097 0.00422 -0.00580
Si5 -0.02885 -0.00436 0.00087
Si6 -0.00142 -0.00056 -0.00036
K1 -0.00064 0.00310 0.00290
K2 -0.00521 0.00286 -0.00232
K3 0.00060 -0.00057 -0.00020

Na5 moved by -0.00222 0.01484 -0.00003
Li1 -0.00722 0.00576 0.00795
Li2 -0.00037 -0.00192 -0.00085
Li3 -0.00080 0.00130 0.00069
Li4 0.00092 0.00071 -0.00041
Li5 0.00112 0.00043 0.00265
Li6 -0.00085 -0.00014 -0.00021
Li7 0.00047 0.00097 -0.00081
Li8 0.00170 0.00231 -0.00266
O1 0.00386 0.00124 0.00148
O2 -0.00225 -0.00081 0.00103
O3 -0.00243 -0.00455 -0.00094
F1 -0.00622 0.02272 -0.00297
F2 -0.00031 -0.00246 0.00281
F3 -0.00063 0.00002 0.00036
F4 0.00009 -0.00225 -0.00114
F5 0.00047 0.00406 0.00084
F6 -0.00080 -0.00161 -0.00100
F7 -0.00021 0.00105 0.00115
F8 0.00139 0.00067 0.00188
F9 -0.00080 -0.00165 -0.00253
F10 0.00165 0.00124 0.00234
F11 0.00187 -0.00425 -0.00301
F12 -0.00171 -0.00265 0.00091
F13 -0.00292 0.01754 0.00198
F14 -0.00120 0.00131 0.00080
F15 0.00043 0.00000 -0.00105
F16 -0.00071 -0.00075 0.00017
F17 -0.00072 -0.00543 0.00219
F18 0.00114 0.00132 -0.00061
F19 0.00090 0.00027 -0.00034
F20 -0.00441 0.00831 0.00956
F21 0.00011 -0.00007 0.00129
F22 -0.00047 0.00072 0.00092
F23 -0.00088 -0.00083 0.00173
F24 -0.00085 0.00065 -0.00100
F25 -0.00113 -0.00097 0.00010
F26 0.00092 -0.00081 0.00088
F27 0.00289 0.00135 0.00162
F28 0.00230 -0.00270 -0.00218
F29 0.00193 0.00794 0.00403
F30 -0.00033 -0.00091 -0.00138
F31 -0.00039 -0.00118 -0.00372
F32 -0.00022 0.00055 0.00089
F33 0.00009 0.00238 0.00036
F34 -0.00004 0.00041 -0.00068
F35 -0.00467 -0.00334 0.00215
F36 0.00229 -0.00221 0.00064
Na1 -0.00024 0.00094 0.00012
Na2 0.00010 0.00055 -0.00094
Na3 -0.00062 -0.00050 -0.00052
Na4 0.00124 -0.00093 0.00167
Na5 0.01962 -0.08371 -0.02074
Na6 0.00077 0.00153 0.00014
Na7 0.00047 -0.00242 0.00040
Si1 0.01384 0.03042 0.00693
Si2 0.00141 0.00387 0.00040
Si3 0.00110 0.00054 0.00181
Si4 -0.00903 0.00777 -0.01586
Si5 -0.00316 -0.00732 -0.00317
Si6 -0.00146 0.00147 0.00269
K1 -0.00327 0.00022 0.00397
K2 -0.00354 0.00040 -0.00281
K3 -0.00029 0.00345 -0.00005

Na5 moved by 0.00222 -0.01484 0.00003
Li1 0.00723 -0.00339 -0.00638
Li2 -0.00051 0.00302 0.00061
Li3 -0.00081 0.00074 -0.00129
Li4 0.00075 0.00080 0.00226
Li5 0.00055 0.00012 -0.00208
Li6 -0.00108 0.00037 -0.00007
Li7 -0.00047 -0.00072 0.00034
Li8 0.00030 -0.00160 0.00217
O1 -0.00493 -0.00214 -0.00211
O2 -0.00222 0.00014 0.00217
O3 0.00336 0.00302 0.00341
F1 0.01042 -0.02025 0.00526
F2 0.00119 0.00368 -0.00240
F3 -0.00154 0.00181 -0.00069
F4 -0.00040 -0.00175 0.00054
F5 -0.00124 -0.00378 0.00083
F6 -0.00063 0.00054 0.00024
F7 0.00073 0.00052 0.00138
F8 0.00187 0.00081 0.00537
F9 0.00000 0.00147 -0.00033
F10 0.00075 -0.00059 -0.00622
F11 0.00046 0.00396 0.00279
F12 -0.00053 0.00199 0.00053
F13 0.00520 -0.01917 -0.00062
F14 0.00033 -0.00324 -0.00019
F15 -0.00013 0.00001 0.00011
F16 -0.00184 0.00170 0.00208
F17 0.00057 0.00423 0.00018
F18 0.00126 0.00349 -0.00084
F19 0.00071 0.00031 0.00112
F20 0.00361 -0.00901 -0.00942
F21 0.00051 0.00037 -0.00054
F22 -0.00082 -0.00080 -0.00064
F23 0.00003 -0.00079 -0.00271
F24 0.00024 0.00014 0.00107
F25 0.00032 0.00159 -0.00186
F26 -0.00067 0.00091 -0.00235
F27 -0.00276 -0.00172 0.00134
F28 0.00049 -0.00053 0.00081
F29 -0.00076 -0.00722 -0.00308
F30 -0.00029 0.00100 0.00046
F31 -0.00132 0.00121 -0.00106
F32 -0.00058 0.00003 -0.00086
F33 0.00004 -0.00483 0.00001
F34 0.00043 0.00063 0.00122
F35 0.00413 0.00272 -0.00110
F36 -0.00226 0.00502 -0.00057
Na1 0.00012 -0.00257 -0.00112
Na2 -0.00005 -0.00132 0.00097
Na3 -0.00106 -0.00050 0.00252
Na4 -0.00108 -0.00118 -0.00126
Na5 -0.02121 0.08327 0.01935
Na6 0.00049 -0.00311 -0.00018
Na7 -0.00064 0.00279 -0.00094
Si1 -0.01104 -0.02490 -0.00886
Si2 -0.00209 -0.00450 -0.00560
Si3 0.00112 -0.00364 0.00241
Si4 0.01130 -0.01056 0.01575
Si5 0.00112 0.00829 -0.00318
Si6 -0.00013 -0.00335 -0.00413
K1 0.00203 0.00084 -0.00461
K2 0.00113 0.00107 0.00055
K3 0.00027 -0.00539 -0.00066

Na5 moved by -0.00004 -0.00700 0.01327
Li1 -0.00144 0.00537 -0.00363
Li2 -0.00322 -0.00028 0.00509
Li3 -0.00065 0.00179 0.00041
Li4 0.00060 -0.00008 0.00297
Li5 0.00111 0.00255 0.00353
Li6 -0.00069 -0.00008 0.00128
Li7 -0.00008 -0.00090 0.00160
Li8 0.00048 -0.00188 0.00104
O1 -0.00411 0.00006 0.00043
O2 -0.00222 -0.00068 0.00079
O3 0.00092 -0.00032 0.00320
F1 0.00840 -0.01208 0.00828
F2 0.00092 0.00360 -0.00113
F3 -0.00145 0.00159 -0.00089
F4 -0.00010 -0.00304 -0.00074
F5 -0.00025 -0.00176 0.00570
F6 -0.00076 -0.00052 -0.00066
F7 0.00055 0.00069 0.00343
F8 0.00131 -0.00015 0.00173
F9 -0.00041 0.00007 -0.00126
F10 -0.00154 0.00393 -0.00601
F11 0.00127 0.00061 0.00242
F12 -0.00093 0.00082 0.00060
F13 0.00404 -0.01203 0.00501
F14 0.00434 -0.00079 0.00158
F15 0.00037 -0.00012 -0.00128
F16 -0.00160 0.00088 0.00214
F17 0.00011 0.00228 0.00147
F18 0.00131 0.00277 -0.00142
F19 0.00101 0.00042 -0.00219
F20 -0.00778 0.00389 0.02836
F21 0.00037 0.00116 -0.00149
F22 0.00000 0.00033 -0.00133
F23 0.00018 0.00104 -0.00338
F24 -0.00140 -0.00066 -0.00145
F25 0.00011 0.00122 -0.00169
F26 -0.00106 0.00177 -0.00275
F27 0.00083 -0.00144 0.00463
F28 0.00231 -0.00325 -0.00146
F29 0.00293 -0.00209 0.00905
F30 -0.00022 0.00023 -0.00088
F31 -0.00062 -0.00014 -0.00176
F32 -0.00050 0.00012 -0.00137
F33 0.00003 -0.00277 0.00224
F34 0.00025 -0.00028 0.00043
F35 0.00161 0.00341 0.00347
F36 -0.00133 0.00392 0.00014
Na1 -0.00003 -0.00151 0.00019
Na2 -0.00027 -0.00197 0.00103
Na3 -0.00110 -0.00139 0.00379
Na4 0.00092 0.00032 -0.00073
Na5 -0.00574 0.02124 -0.04394
Na6 0.00056 -0.00193 -0.00077
Na7 0.00200 0.00218 0.00198
Si1 -0.00410 -0.00425 -0.01749
Si2 -0.00071 -0.00100 -0.00336
Si3 0.00105 -0.00232 0.00457
Si4 0.01056 -0.01468 0.00639
Si5 -0.00286 0.00436 -0.01519
Si6 -0.00166 0.00082 0.00144
K1 -0.00239 0.00432 0.00064
K2 0.00059 -0.00028 -0.00142
K3 0.00008 -0.00305 -0.00140

Na5 moved by 0.00004 0.00700 -0.01327
Li1 0.00130 -0.00293 0.00535
Li2 0.00238 0.00136 -0.00541
Li3 -0.00096 0.00025 -0.00102
Li4 0.00107 0.00159 -0.00112
Li5 0.00058 -0.00203 -0.00297
Li6 -0.00125 0.00030 -0.00157
Li7 0.00008 0.00113 -0.00208
Li8 0.00153 0.00260 -0.00150
O1 0.00303 -0.00094 -0.00101
O2 -0.00225 0.00000 0.00240
O3 0.00003 -0.00119 -0.00072
F1 -0.00381 0.01288 -0.00563
F2 -0.00004 -0.00237 0.00157
F3 -0.00072 0.00023 0.00055
F4 -0.00021 -0.00095 0.00014
F5 -0.00052 0.00202 -0.00401
F6 -0.00067 -0.00055 -0.00008
F7 -0.00004 0.00090 -0.00087
F8 0.00195 0.00162 0.00551
F9 -0.00040 -0.00026 -0.00161
F10 0.00387 -0.00319 0.00212
F11 0.00106 -0.00087 -0.00262
F12 -0.00131 -0.00147 0.00085
F13 -0.00224 0.01161 -0.00403
F14 -0.00514 -0.00113 -0.00095
F15 -0.00007 0.00012 0.00034
F16 -0.00096 0.00008 0.00012
F17 -0.00025 -0.00347 0.00088
F18 0.00108 0.00204 -0.00005
F19 0.00059 0.00017 0.00299
F20 0.00755 -0.00540 -0.02965
F21 0.00027 -0.00084 0.00225
F22 -0.00130 -0.00042 0.00162
F23 -0.00104 -0.00268 0.00240
F24 0.00079 0.00147 0.00153
F25 -0.00092 -0.00061 -0.00008
F26 0.00131 -0.00166 0.00128
F27 -0.00068 0.00109 -0.00167
F28 0.00049 0.00002 0.00007
F29 -0.00197 0.00247 -0.00847
F30 -0.00040 -0.00014 -0.00002
F31 -0.00109 0.00017 -0.00303
F32 -0.00030 0.00045 0.00139
F33 0.00010 0.00030 -0.00186
F34 0.00014 0.00132 0.00012
F35 -0.00210 -0.00404 -0.00250
F36 0.00136 -0.00110 -0.00005
Na1 -0.00010 -0.00014 -0.00120
Na2 0.00031 0.00118 -0.00101
Na3 -0.00060 0.00039 -0.00177
Na4 -0.00075 -0.00244 0.00117
Na5 0.00412 -0.01978 0.04450
Na6 0.00070 0.00034 0.00073
Na7 -0.00214 -0.00178 -0.00250
Si1 0.00667 0.00930 0.01553
Si2 0.00002 0.00035 -0.00189
Si3 0.00117 -0.00075 -0.00032
Si4 -0.00826 0.01178 -0.00669
Si5 0.00076 -0.00339 0.00874
Si6 0.00006 -0.00269 -0.00285
K1 0.00116 -0.00321 -0.00133
K2 -0.00300 0.00177 -0.00080
K3 -0.00010 0.00113 0.00069

Na6 moved by 0.01500 0.00001 0.00005
Li1 0.00122 -0.00160 0.00170
Li2 -0.00058 0.00061 -0.00003
Li3 -0.00145 0.00117 -0.00053
Li4 0.00027 0.00031 0.00034
Li5 0.00166 0.00036 0.00035
Li6 -0.00125 0.00020 0.00005
Li7 0.00105 0.00052 0.00009
Li8 -0.00092 0.00340 0.00340
O1 0.00247 0.00211 -0.00063
O2 0.00207 -0.00154 0.00208
O3 0.00991 0.00116 0.00365
F1 0.00078 -0.00225 0.00145
F2 -0.00263 0.00013 0.00130
F3 -0.00260 0.00244 0.00090
F4 0.00054 -0.00126 -0.00164
F5 -0.00073 -0.00094 0.00099
F6 -0.00207 0.00025 -0.00218
F7 0.00477 -0.00025 0.00079
F8 0.00191 0.00084 0.00316
F9 0.00012 0.00103 0.00472
F10 0.00097 0.00072 -0.00161
F11 0.00026 -0.00125 0.00184
F12 0.01335 0.00209 0.01294
F13 -0.00110 0.00184 0.00036
F14 -0.00035 -0.00167 -0.00036
F15 -0.00023 -0.00005 0.00137
F16 -0.00133 0.00316 -0.00067
F17 0.01150 0.00321 0.00552
F18 0.00105 0.00237 -0.00308
F19 0.00036 0.00019 0.00044
F20 -0.00089 -0.00025 -0.00008
F21 0.00005 -0.00003 0.00002
F22 -0.00020 0.00012 0.00030
F23 -0.00012 -0.00111 -0.00083
F24 -0.00029 -0.00006 0.00022
F25 0.00340 0.00078 -0.00037
F26 0.00046 0.00078 0.00168
F27 0.00170 -0.00002 0.00223
F28 -0.00033 -0.00090 -0.00155
F29 0.00071 -0.00016 0.00070
F30 0.00139 0.00065 -0.00184
F31 0.00666 -0.00751 0.00415
F32 -0.00005 0.00064 0.00099
F33 0.00061 -0.00078 0.00008
F34 0.00109 0.00065 0.00037
F35 0.00177 -0.00218 0.00024
F36 0.00917 -0.00074 -0.00585
Na1 -0.00002 -0.00006 -0.00247
Na2 -0.00181 0.00065 0.00162
Na3 -0.00001 -0.00033 0.00119
Na4 -0.00204 0.00160 -0.00147
Na5 0.00024 0.00061 -0.00042
Na6 -0.06121 0.00110 -0.02140
Na7 -0.00049 0.00001 -0.00051
Si1 -0.00080 0.01588 -0.00950
Si2 -0.00706 -0.01156 0.00730
Si3 -0.00065 -0.00561 -0.01015
Si4 0.00600 -0.00992 -0.00676
Si5 -0.00580 0.00423 -0.00160
Si6 -0.00209 -0.00205 0.00866
K1 0.00015 0.00053 -0.00040
K2 -0.00092 -0.00068 -0.00142
K3 0.01231 -0.00150 0.00006

Na6 moved by -0.01500 -0.00001 -0.00005
Li1 -0.00130 0.00401 -0.00004
Li2 -0.00030 0.00051 -0.00024
Li3 -0.00017 0.00087 -0.00008
Li4 0.00139 0.00120 0.00152
Li5 0.00000 0.00018 0.00020
Li6 -0.00069 0.00003 -0.00034
Li7 -0.00106 -0.00027 -0.00057
Li8 0.00296 -0.00270 -0.00387
O1 -0.00353 -0.00299 0.00001
O2 -0.00653 0.00088 0.00110
O3 -0.00899 -0.00267 -0.00120
F1 0.00401 0.00228 0.00117
F2 0.00350 0.00107 -0.00089
F3 0.00045 -0.00060 -0.00122
F4 -0.00085 -0.00272 0.00103
F5 -0.00018 0.00121 0.00062
F6 0.00065 -0.00133 0.00142
F7 -0.00425 0.00195 0.00177
F8 0.00134 0.00064 0.00409
F9 -0.00075 -0.00116 -0.00767
F10 0.00142 -0.00004 -0.00226
F11 0.00206 0.00100 -0.00206
F12 -0.01501 -0.00282 -0.01052
F13 0.00255 -0.00152 0.00050
F14 -0.00049 -0.00022 0.00096
F15 0.00054 0.00006 -0.00231
F16 -0.00120 -0.00219 0.00289
F17 -0.01253 -0.00520 -0.00332
F18 0.00132 0.00244 0.00163
F19 0.00125 0.00038 0.00035
F20 0.00005 -0.00054 0.00035
F21 0.00058 0.00033 0.00074
F22 -0.00110 -0.00021 -0.00001
F23 -0.00073 -0.00052 -0.00015
F24 -0.00031 0.00086 -0.00014
F25 -0.00417 -0.00016 -0.00145
F26 -0.00020 -0.00069 -0.00315
F27 -0.00155 -0.00030 0.00074
F28 0.00310 -0.00232 0.00018
F29 0.00022 0.00046 -0.00008
F30 -0.00200 -0.00057 0.00093
F31 -0.00844 0.00783 -0.00931
F32 -0.00074 -0.00006 -0.00097
F33 -0.00047 -0.00168 0.00027
F34 -0.00069 0.00038 0.00017
F35 -0.00228 0.00155 0.00078
F36 -0.00974 0.00401 0.00660
Na1 -0.00009 -0.00158 0.00147
Na2 0.00185 -0.00144 -0.00161
Na3 -0.00167 -0.00068 0.00081
Na4 0.00218 -0.00374 0.00190
Na5 -0.00090 0.00015 -0.00050
Na6 0.06322 -0.00259 0.02032
Na7 0.00033 0.00036 -0.00001
Si1 0.00355 -0.01075 0.00747
Si2 0.00627 0.01098 -0.01251
Si3 0.00276 0.00245 0.01436
Si4 -0.00379 0.00720 0.00661
Si5 0.00369 -0.00339 -0.00471
Si6 0.00056 0.00019 -0.01005
K1 -0.00137 0.00055 -0.00025
K2 -0.00149 0.00216 -0.00083
K3 -0.01230 -0.00044 -0.00075

Na6 moved by -0.00222 0.01484 -0.00003
Li1 -0.00302 0.00413 -0.00078
Li2 -0.00041 0.00182 0.00002
Li3 -0.00053 0.00100 -0.00191
Li4 0.00083 0.00149 0.00266
Li5 0.00069 0.00070 -0.00048
Li6 -0.00110 0.00034 -0.00068
Li7 -0.00042 -0.00058 -0.00020
Li8 0.00430 0.00269 0.00514
O1 0.00146 -0.00341 -0.00327
O2 -0.00413 0.00290 0.00281
O3 0.00050 0.00333 0.00330
F1 0.00090 -0.00198 0.00134
F2 0.00239 0.00159 -0.00109
F3 0.00002 0.00200 -0.00128
F4 -0.00053 -0.00270 0.00208
F5 -0.00188 -0.00356 0.00156
F6 0.00001 0.00021 0.00099
F7 0.00253 0.00270 0.00034
F8 0.00173 0.00103 0.00462
F9 -0.00088 0.00530 0.00045
F10 0.00205 -0.00025 -0.00315
F11 -0.00122 -0.00018 0.00158
F12 -0.00251 0.00463 -0.00147
F13 0.00195 -0.00068 -0.00017
F14 -0.00155 -0.00342 -0.00196
F15 0.00001 0.00053 -0.00022
F16 0.00083 -0.00057 0.00359
F17 0.00381 0.00574 0.00238
F18 0.00160 0.00579 -0.00078
F19 0.00088 0.00020 0.00079
F20 -0.00011 -0.00184 0.00069
F21 0.00034 0.00043 -0.00015
F22 -0.00060 -0.00105 -0.00030
F23 -0.00080 -0.00157 -0.00202
F24 -0.00051 -0.00001 0.00126
F25 0.00166 0.00604 -0.00416
F26 0.00008 0.00025 -0.00333
F27 0.00097 -0.00361 0.00176
F28 0.00305 -0.00164 0.00107
F29 -0.00035 -0.00297 0.00161
F30 -0.00021 0.00167 0.00228
F31 -0.00895 0.01364 -0.01143
F32 -0.00023 0.00031 -0.00243
F33 0.00030 -0.00443 -0.00022
F34 0.00100 -0.00125 0.00283
F35 -0.00111 -0.00392 0.00011
F36 -0.00585 0.00652 0.00468
Na1 0.00067 -0.00284 -0.00144
Na2 0.00127 -0.00133 0.00394
Na3 -0.00091 -0.00055 0.00207
Na4 0.00294 0.00373 -0.00500
Na5 0.00011 0.00274 -0.00047
Na6 0.01226 -0.06046 0.01495
Na7 -0.00023 0.00161 -0.00022
Si1 0.01334 0.01737 -0.00666
Si2 -0.00910 -0.00071 -0.01941
Si3 -0.00282 -0.01153 0.00862
Si4 -0.00500 0.00170 0.00767
Si5 -0.00208 0.01773 0.00182
Si6 -0.00271 -0.00588 -0.01257
K1 -0.00056 0.00196 -0.00104
K2 -0.00251 0.00415 -0.00031
K3 -0.00171 -0.00500 -0.00050

Na6 moved by 0.00222 -0.01484 0.00003
Li1 0.00289 -0.00173 0.00243
Li2 -0.00047 -0.00070 -0.00030
Li3 -0.00108 0.00103 0.00131
Li4 0.00083 0.00003 -0.00082
Li5 0.00098 -0.00018 0.00103
Li6 -0.00083 -0.00011 0.00038
Li7 0.00041 0.00083 -0.00029
Li8 -0.00235 -0.00197 -0.00566
O1 -0.00247 0.00254 0.00261
O2 -0.00035 -0.00357 0.00037
O3 0.00033 -0.00539 -0.00040
F1 0.00389 0.00199 0.00128
F2 -0.00151 -0.00037 0.00151
F3 -0.00220 -0.00018 0.00094
F4 0.00023 -0.00127 -0.00268
F5 0.00096 0.00381 0.00005
F6 -0.00143 -0.00130 -0.00175
F7 -0.00174 -0.00028 0.00240
F8 0.00153 0.00046 0.00262
F9 0.00008 -0.00548 -0.00336
F10 0.00035 0.00094 -0.00072
F11 0.00356 -0.00011 -0.00179
F12 0.00014 -0.00529 0.00282
F13 -0.00049 0.00103 0.00104
F14 0.00069 0.00151 0.00253
F15 0.00030 -0.00053 -0.00073
F16 -0.00341 0.00151 -0.00138
F17 -0.00427 -0.00717 -0.00003
F18 0.00079 -0.00097 -0.00069
F19 0.00074 0.00037 0.00002
F20 -0.00071 0.00106 -0.00041
F21 0.00029 -0.00012 0.00091
F22 -0.00070 0.00095 0.00060
F23 -0.00004 -0.00007 0.00105
F24 -0.00011 0.00081 -0.00117
F25 -0.00240 -0.00561 0.00215
F26 0.00018 -0.00015 0.00187
F27 -0.00082 0.00325 0.00120
F28 -0.00027 -0.00157 -0.00245
F29 0.00129 0.00327 -0.00101
F30 -0.00041 -0.00159 -0.00318
F31 0.00675 -0.01318 0.00580
F32 -0.00056 0.00026 0.00245
F33 -0.00016 0.00196 0.00057
F34 -0.00060 0.00229 -0.00230
F35 0.00067 0.00331 0.00090
F36 0.00556 -0.00358 -0.00429
Na1 -0.00079 0.00122 0.00041
Na2 -0.00121 0.00052 -0.00391
Na3 -0.00078 -0.00045 -0.00006
Na4 -0.00272 -0.00582 0.00534
Na5 -0.00077 -0.00199 -0.00045
Na6 -0.00988 0.05836 -0.01482
Na7 0.00007 -0.00124 -0.00029
Si1 -0.01089 -0.01222 0.00472
Si2 0.00843 0.00020 0.01432
Si3 0.00502 0.00850 -0.00431
Si4 0.00714 -0.00453 -0.00784
Si5 -0.00001 -0.01674 -0.00804
Si6 0.00113 0.00396 0.01118
K1 -0.00067 -0.00088 0.00039
K2 0.00013 -0.00267 -0.00196
K3 0.00168 0.00309 -0.00021

Na6 moved by -0.00004 -0.00700 0.01327
Li1 0.00256 -0.00214 -0.00057
Li2 -0.00039 0.00017 0.00013
Li3 -0.00134 -0.00080 0.00279
Li4 0.00099 0.00214 0.00213
Li5 0.00097 -0.00120 0.00133
Li6 -0.00084 -0.00013 0.00177
Li7 0.00053 0.00053 0.00140
Li8 0.00279 0.00439 -0.00208
O1 -0.00190 -0.00221 0.00083
O2 -0.00165 -0.00046 -0.00418
O3 0.00246 -0.00067 0.00621
F1 0.00317 0.00090 0.00230
F2 0.00073 -0.00053 -0.00026
F3 0.00075 -0.00120 -0.00052
F4 0.00014 0.00073 -0.00344
F5 -0.00016 0.00118 0.00147
F6 -0.00242 0.00039 -0.00284
F7 -0.00039 -0.00018 0.00517
F8 0.00070 0.00107 0.00078
F9 0.00273 -0.00225 -0.00385
F10 0.00136 -0.00057 -0.00237
F11 0.00356 0.00087 -0.00002
F12 0.00974 -0.00146 0.01552
F13 0.00153 -0.00115 0.00259
F14 -0.00027 -0.00051 0.00109
F15 0.00144 0.00015 -0.00302
F16 -0.00442 0.00334 0.00142
F17 -0.00065 -0.00416 0.00610
F18 -0.00059 0.00018 -0.00269
F19 0.00075 0.00072 -0.00111
F20 -0.00070 0.00091 0.00029
F21 0.00010 -0.00071 -0.00096
F22 -0.00050 -0.00005 -0.00041
F23 -0.00066 -0.00196 -0.00066
F24 -0.00009 0.00190 -0.00169
F25 -0.00025 -0.00202 0.00088
F26 0.00029 -0.00124 -0.00214
F27 0.00033 0.00167 0.00336
F28 -0.00095 -0.00030 -0.00272
F29 0.00165 0.00348 -0.00027
F30 -0.00035 0.00004 -0.00516
F31 0.00936 -0.01501 0.01308
F32 -0.00009 -0.00145 -0.00187
F33 -0.00026 0.00009 0.00087
F34 -0.00063 0.00373 -0.00327
F35 -0.00021 0.00166 0.00365
F36 -0.00409 0.00110 0.00611
Na1 -0.00204 -0.00103 0.00321
Na2 0.00073 0.00362 0.00236
Na3 -0.00078 0.00075 0.00198
Na4 -0.00248 -0.00831 0.00235
Na5 -0.00060 -0.00061 -0.00114
Na6 -0.01822 0.03723 -0.07371
Na7 0.00000 -0.00042 0.00161
Si1 -0.01069 -0.01086 -0.00770
Si2 0.01188 -0.01467 0.01764
Si3 -0.00545 0.00559 0.01487
Si4 -0.00132 0.00653 0.00091
Si5 -0.00014 -0.00381 -0.00821
Si6 0.00559 -0.00325 0.01698
K1 -0.00051 -0.00084 0.00119
K2 -0.00105 0.00029 -0.00297
K3 0.00015 0.00089 -0.00463

Na6 moved by 0.00004 0.00700 -0.01327
Li1 -0.00267 0.00454 0.00226
Li2 -0.00048 0.00095 -0.00040
Li3 -0.00027 0.00285 -0.00340
Li4 0.00067 -0.00062 -0.00027
Li5 0.00070 0.00173 -0.00078
Li6 -0.00109 0.00037 -0.00205
Li7 -0.00053 -0.00028 -0.00188
Li8 -0.00078 -0.00368 0.00166
O1 0.00086 0.00136 -0.00144
O2 -0.00284 -0.00019 0.00742
O3 -0.00159 -0.00161 -0.00301
F1 0.00162 -0.00089 0.00033
F2 0.00014 0.00174 0.00069
F3 -0.00293 0.00305 0.00017
F4 -0.00043 -0.00472 0.00283
F5 -0.00075 -0.00091 0.00014
F6 0.00099 -0.00147 0.00209
F7 0.00089 0.00181 -0.00263
F8 0.00257 0.00041 0.00648
F9 -0.00347 0.00214 0.00085
F10 0.00102 0.00126 -0.00148
F11 -0.00121 -0.00114 -0.00017
F12 -0.01116 0.00075 -0.01321
F13 -0.00008 0.00149 -0.00171
F14 -0.00057 -0.00138 -0.00049
F15 -0.00114 -0.00014 0.00208
F16 0.00183 -0.00237 0.00085
F17 0.00059 0.00300 -0.00369
F18 0.00300 0.00466 0.00124
F19 0.00087 -0.00015 0.00191
F20 -0.00013 -0.00170 -0.00002
F21 0.00052 0.00101 0.00171
F22 -0.00080 -0.00005 0.00069
F23 -0.00019 0.00033 -0.00033
F24 -0.00053 -0.00110 0.00176
F25 -0.00050 0.00259 -0.00278
F26 -0.00002 0.00133 0.00069
F27 -0.00019 -0.00200 -0.00042
F28 0.00373 -0.00292 0.00133
F29 -0.00070 -0.00316 0.00089
F30 -0.00028 0.00004 0.00423
F31 -0.01224 0.01636 -0.01945
F32 -0.00071 0.00205 0.00189
F33 0.00039 -0.00254 -0.00051
F34 0.00103 -0.00269 0.00381
F35 -0.00027 -0.00229 -0.00260
F36 0.00396 0.00187 -0.00596
Na1 0.00188 -0.00060 -0.00419
Na2 -0.00067 -0.00437 -0.00234
Na3 -0.00090 -0.00176 0.00002
Na4 0.00269 0.00628 -0.00195
Na5 -0.00006 0.00137 0.00021
Na6 0.01973 -0.03939 0.07367
Na7 -0.00017 0.00078 -0.00214
Si1 0.01324 0.01599 0.00554
Si2 -0.01235 0.01387 -0.02263
Si3 0.00774 -0.00882 -0.01067
Si4 0.00353 -0.00931 -0.00116
Si5 -0.00197 0.00462 0.00193
Si6 -0.00728 0.00142 -0.01848
K1 -0.00072 0.00191 -0.00185
K2 -0.00135 0.00121 0.00073
K3 -0.00019 -0.00281 0.00392

Na7 moved by 0.01500 0.00001 0.00005
Li1 -0.00073 0.00091 0.00064
Li2 -0.00079 0.00062 -0.00017
Li3 -0.00229 0.00384 0.00244
Li4 -0.00109 -0.00019 0.00093
Li5 0.00166 0.00015 0.00034
Li6 -0.00103 0.00011 -0.00007
Li7 0.00066 0.00070 -0.00035
Li8 0.00031 0.00045 -0.00050
O1 0.00830 0.00071 -0.00252
O2 0.00606 -0.00197 0.00139
O3 0.00411 0.00072 0.00260
F1 0.00068 0.00040 -0.00034
F2 0.00002 -0.00162 -0.00019
F3 -0.00236 0.00140 -0.00148
F4 0.00161 -0.00089 0.00091
F5 -0.00223 0.00058 0.00236
F6 -0.00202 -0.00180 -0.00057
F7 0.00021 0.00158 0.00175
F8 0.00681 0.00098 0.00755
F9 -0.00009 -0.00034 -0.00205
F10 0.00984 0.00021 -0.00433
F11 0.00023 0.00141 -0.00030
F12 -0.00091 -0.00042 0.00086
F13 0.00202 -0.00062 -0.00080
F14 -0.00323 0.00087 0.00129
F15 -0.00119 -0.00056 -0.00393
F16 -0.00154 -0.00058 0.00198
F17 0.00018 -0.00028 0.00118
F18 0.00182 0.00202 0.00156
F19 0.00052 0.00043 0.00046
F20 -0.00043 -0.00037 -0.00003
F21 -0.00053 0.00018 0.00039
F22 -0.00021 0.00030 0.00019
F23 0.00009 -0.00137 0.00003
F24 -0.00042 -0.00002 -0.00028
F25 0.00053 0.00032 -0.00211
F26 0.00226 -0.00038 -0.00058
F27 0.00105 0.00080 0.00327
F28 0.00000 -0.00059 0.00126
F29 0.00685 0.00033 0.00320
F30 0.00049 -0.00118 -0.00065
F31 -0.00002 0.00009 -0.00212
F32 0.00100 0.00079 -0.00371
F33 0.00100 0.00125 0.00250
F34 0.00477 0.00322 0.00166
F35 0.00113 0.00016 -0.00114
F36 0.00080 0.00222 0.00012
Na1 -0.00044 -0.00162 -0.00050
Na2 0.00053 -0.00180 -0.00016
Na3 0.00225 0.00073 -0.00040
Na4 -0.00007 -0.00119 -0.00008
Na5 0.00135 0.00119 0.00231
Na6 0.00022 -0.00100 -0.00003
Na7 -0.03775 -0.00499 -0.00161
Si1 0.00034 -0.00611 0.00514
Si2 -0.00201 0.00667 -0.00643
Si3 -0.00039 0.00049 0.01298
Si4 -0.01043 0.00561 0.00587
Si5 0.00204 -0.01019 -0.01300
Si6 -0.00752 -0.00416 -0.01455
K1 0.00833 0.00161 -0.00032
K2 -0.00099 0.00109 -0.00179
K3 0.00056 -0.00082 -0.00018

Na7 moved by -0.01500 -0.00001 -0.00005
Li1 0.00063 0.00148 0.00105
Li2 -0.00009 0.00050 -0.00010
Li3 0.00063 -0.00181 -0.00306
Li4 0.00275 0.00171 0.00091
Li5 0.00001 0.00039 0.00021
Li6 -0.00090 0.00012 -0.00022
Li7 -0.00066 -0.00045 -0.00012
Li8 0.00169 0.00025 0.00003
O1 -0.00932 -0.00163 0.00185
O2 -0.01053 0.00131 0.00184
O3 -0.00319 -0.00224 -0.00012
F1 0.00410 -0.00038 0.00296
F2 0.00086 0.00282 0.00061
F3 0.00019 0.00044 0.00113
F4 -0.00193 -0.00310 -0.00151
F5 0.00133 -0.00032 -0.00073
F6 0.00061 0.00074 -0.00018
F7 0.00032 0.00003 0.00078
F8 -0.00399 0.00075 -0.00004
F9 -0.00070 0.00016 -0.00082
F10 -0.00780 0.00003 0.00043
F11 0.00209 -0.00169 0.00009
F12 -0.00133 -0.00024 0.00058
F13 -0.00057 0.00096 0.00168
F14 0.00240 -0.00273 -0.00064
F15 0.00152 0.00057 0.00292
F16 -0.00100 0.00153 0.00028
F17 -0.00034 -0.00092 0.00119
F18 0.00056 0.00280 -0.00303
F19 0.00109 0.00014 0.00034
F20 -0.00041 -0.00042 0.00030
F21 0.00116 0.00013 0.00036
F22 -0.00109 -0.00039 0.00010
F23 -0.00094 -0.00026 -0.00101
F24 -0.00019 0.00082 0.00036
F25 -0.00133 0.00029 0.00035
F26 -0.00201 0.00047 -0.00088
F27 -0.00089 -0.00113 -0.00031
F28 0.00279 -0.00263 -0.00265
F29 -0.00613 0.00025 -0.00297
F30 -0.00110 0.00128 -0.00026
F31 -0.00170 -0.00006 -0.00265
F32 -0.00171 -0.00025 0.00381
F33 -0.00069 -0.00370 -0.00232
F34 -0.00430 -0.00187 -0.00115
F35 -0.00162 -0.00079 0.00217
F36 -0.00079 0.00059 -0.00005
Na1 0.00032 -0.00001 -0.00051
Na2 -0.00050 0.00101 0.00019
Na3 -0.00394 -0.00177 0.00242
Na4 0.00024 -0.00095 0.00049
Na5 -0.00199 -0.00044 -0.00326
Na6 0.00104 -0.00058 -0.00001
Na7 0.03838 0.00495 0.00159
Si1 0.00233 0.01128 -0.00720
Si2 0.00129 -0.00734 0.00123
Si3 0.00248 -0.00362 -0.00870
Si4 0.01269 -0.00828 -0.00605
Si5 -0.00430 0.01102 0.00661
Si6 0.00605 0.00227 0.01316
K1 -0.00955 -0.00046 -0.00036
K2 -0.00141 0.00040 -0.00046
K3 -0.00058 -0.00110 -0.00053

Na7 moved by -0.00222 0.01484 -0.00003
Li1 0.00001 0.00162 0.00289
Li2 -0.00036 0.00135 -0.00043
Li3 0.00218 0.00442 0.00566
Li4 0.00072 0.00390 -0.00245
Li5 0.00088 0.00098 0.00094
Li6 -0.00095 0.00185 0.00030
Li7 0.00060 0.00234 -0.00039
Li8 0.00129 0.00000 -0.00175
O1 0.00040 0.00664 -0.00112
O2 -0.00546 0.00621 -0.00130
O3 0.00109 -0.00472 0.00440
F1 0.00388 0.00005 0.00331
F2 -0.00107 -0.00267 -0.00013
F3 -0.00001 0.00169 0.00130
F4 -0.00017 -0.00272 -0.00258
F5 0.00003 0.00113 -0.00011
F6 -0.00280 -0.00349 -0.00065
F7 0.00207 -0.00091 -0.00103
F8 -0.00018 0.00441 0.00118
F9 -0.00096 0.00010 -0.00227
F10 0.00289 0.00412 -0.00254
F11 0.00227 -0.00166 0.00056
F12 -0.00169 -0.00294 0.00128
F13 -0.00095 -0.00100 -0.00299
F14 0.00162 0.00045 -0.00114
F15 0.00030 0.00306 -0.00127
F16 -0.00267 -0.00035 0.00347
F17 0.00043 -0.00152 0.00250
F18 0.00162 0.00490 -0.00174
F19 0.00072 -0.00131 0.00025
F20 -0.00057 -0.00037 -0.00052
F21 0.00031 -0.00158 0.00082
F22 -0.00038 -0.00125 0.00078
F23 -0.00102 -0.00158 0.00151
F24 -0.00076 -0.00059 -0.00106
F25 -0.00117 0.00149 0.00055
F26 0.00044 -0.00396 -0.00003
F27 0.00029 0.00078 -0.00150
F28 0.00237 -0.00205 -0.00258
F29 -0.00363 0.00471 -0.00300
F30 0.00024 -0.00371 -0.00144
F31 -0.00084 -0.00021 -0.00418
F32 0.00156 0.00463 0.00634
F33 0.00048 0.00507 -0.00059
F34 0.00389 0.00800 0.00228
F35 -0.00093 -0.00022 0.00313
F36 0.00025 -0.00238 -0.00154
Na1 -0.00086 0.00267 -0.00038
Na2 -0.00155 0.00279 0.00020
Na3 -0.00002 -0.00119 -0.00089
Na4 0.00010 -0.00071 0.00169
Na5 -0.00020 -0.00229 0.00000
Na6 0.00052 0.00064 0.00004
Na7 0.00070 -0.05558 -0.00913
Si1 -0.00243 0.00840 -0.01085
Si2 0.00412 0.01521 -0.00867
Si3 0.00197 -0.01319 -0.00372
Si4 0.00667 0.01980 0.00944
Si5 -0.01090 -0.00513 0.01009
Si6 -0.00188 -0.00287 0.01231
K1 -0.00134 -0.00188 -0.00079
K2 -0.00118 0.00022 -0.00221
K3 0.00013 0.00036 -0.00023

Na7 moved by 0.00222 -0.01484 0.00003
Li1 -0.00011 0.00077 -0.00121
Li2 -0.00052 -0.00023 0.00017
Li3 -0.00375 -0.00237 -0.00620
Li4 0.00095 -0.00241 0.00435
Li5 0.00079 -0.00046 -0.00038
Li6 -0.00098 -0.00162 -0.00058
Li7 -0.00060 -0.00209 -0.00009
Li8 0.00071 0.00071 0.00128
O1 -0.00122 -0.00836 -0.00005
O2 0.00098 -0.00684 0.00454
O3 -0.00015 0.00318 -0.00188
F1 0.00091 -0.00002 -0.00070
F2 0.00196 0.00387 0.00055
F3 -0.00216 0.00014 -0.00164
F4 -0.00013 -0.00124 0.00196
F5 -0.00094 -0.00088 0.00171
F6 0.00137 0.00243 -0.00010
F7 -0.00155 0.00251 0.00356
F8 0.00324 -0.00280 0.00622
F9 0.00016 -0.00028 -0.00058
F10 -0.00081 -0.00387 -0.00139
F11 0.00007 0.00140 -0.00076
F12 -0.00056 0.00228 0.00017
F13 0.00242 0.00133 0.00389
F14 -0.00248 -0.00238 0.00174
F15 0.00001 -0.00306 0.00034
F16 0.00011 0.00131 -0.00121
F17 -0.00058 0.00033 -0.00012
F18 0.00077 -0.00009 0.00030
F19 0.00090 0.00189 0.00054
F20 -0.00026 -0.00041 0.00079
F21 0.00032 0.00188 -0.00007
F22 -0.00093 0.00115 -0.00050
F23 0.00018 -0.00006 -0.00251
F24 0.00015 0.00140 0.00113
F25 0.00037 -0.00088 -0.00231
F26 -0.00017 0.00408 -0.00142
F27 -0.00014 -0.00113 0.00446
F28 0.00042 -0.00115 0.00121
F29 0.00432 -0.00422 0.00328
F30 -0.00086 0.00380 0.00052
F31 -0.00088 0.00025 -0.00059
F32 -0.00231 -0.00418 -0.00625
F33 -0.00035 -0.00758 0.00096
F34 -0.00293 -0.00596 -0.00180
F35 0.00044 -0.00040 -0.00210
F36 -0.00023 0.00519 0.00163
Na1 0.00072 -0.00430 -0.00063
Na2 0.00162 -0.00358 -0.00019
Na3 -0.00166 0.00020 0.00289
Na4 0.00007 -0.00143 -0.00128
Na5 -0.00045 0.00305 -0.00091
Na6 0.00074 -0.00222 -0.00009
Na7 -0.00084 0.05611 0.00957
Si1 0.00501 -0.00328 0.00874
Si2 -0.00471 -0.01578 0.00342
Si3 0.00021 0.01017 0.00789
Si4 -0.00459 -0.02270 -0.00982
Si5 0.00878 0.00612 -0.01642
Si6 0.00032 0.00089 -0.01375
K1 0.00010 0.00294 0.00013
K2 -0.00121 0.00126 -0.00002
K3 -0.00015 -0.00228 -0.00048

Na7 moved by -0.00004 -0.00700 0.01327
Li1 0.00002 0.00259 0.00204
Li2 -0.00050 -0.00009 0.00093
Li3 0.00010 0.00446 -0.00349
Li4 0.00065 -0.00411 0.00270
Li5 0.00072 0.00108 0.00044
Li6 -0.00093 -0.00046 -0.00054
Li7 -0.00026 -0.00095 -0.00089
Li8 0.00050 -0.00129 0.00289
O1 -0.00317 -0.00475 0.00595
O2 -0.00188 -0.00501 -0.00005
O3 0.00129 0.00383 0.00018
F1 0.00060 0.00107 -0.00134
F2 0.00091 0.00183 0.00100
F3 -0.00283 0.00143 -0.00262
F4 0.00028 -0.00496 -0.00013
F5 0.00083 -0.00137 -0.00064
F6 0.00052 0.00109 0.00050
F7 0.00036 -0.00022 0.00100
F8 0.00271 -0.00146 0.00745
F9 -0.00169 -0.00095 -0.00417
F10 -0.00140 -0.00125 0.00290
F11 -0.00045 0.00238 -0.00003
F12 -0.00052 0.00124 0.00064
F13 0.00059 -0.00062 0.00158
F14 0.00096 -0.00294 0.00265
F15 -0.00272 -0.00223 0.00000
F16 -0.00044 0.00186 0.00036
F17 -0.00048 0.00132 -0.00106
F18 0.00264 0.00207 -0.00258
F19 0.00099 0.00066 0.00076
F20 -0.00042 -0.00111 -0.00111
F21 0.00022 0.00144 0.00080
F22 -0.00090 0.00099 -0.00088
F23 0.00027 0.00122 -0.00231
F24 -0.00047 -0.00037 0.00028
F25 0.00028 0.00172 -0.00480
F26 0.00001 0.00132 0.00164
F27 -0.00036 -0.00231 -0.00009
F28 0.00204 -0.00282 -0.00135
F29 0.00577 -0.00204 0.00696
F30 -0.00072 0.00211 0.00125
F31 -0.00013 -0.00142 -0.00522
F32 -0.00360 0.00040 -0.00398
F33 0.00225 -0.00674 0.00035
F34 -0.00203 -0.00391 0.00287
F35 0.00025 0.00119 -0.00307
F36 -0.00041 0.00150 0.00050
Na1 0.00036 -0.00219 -0.00178
Na2 0.00046 -0.00139 -0.00155
Na3 -0.00201 -0.00195 0.00118
Na4 0.00020 0.00050 0.00162
Na5 0.00153 0.00248 0.00185
Na6 0.00049 -0.00145 0.00182
Na7 0.00125 0.01777 -0.03167
Si1 0.00563 -0.01059 0.00999
Si2 -0.00393 -0.01019 -0.00325
Si3 0.01085 0.00140 0.01830
Si4 0.00379 -0.00320 -0.00969
Si5 -0.00627 0.01539 -0.00095
Si6 -0.00933 0.00896 0.00663
K1 -0.00121 0.00122 -0.00366
K2 -0.00146 -0.00043 0.00184
K3 0.00013 -0.00166 0.00093

Na7 moved by 0.00004 0.00700 -0.01327
Li1 -0.00012 -0.00021 -0.00035
Li2 -0.00037 0.00120 -0.00120
Li3 -0.00173 -0.00245 0.00284
Li4 0.00102 0.00557 -0.00084
Li5 0.00095 -0.00055 0.00011
Li6 -0.00100 0.00069 0.00025
Li7 0.00026 0.00119 0.00040
Li8 0.00149 0.00199 -0.00335
O1 0.00214 0.00390 -0.00657
O2 -0.00255 0.00437 0.00361
O3 -0.00037 -0.00539 0.00229
F1 0.00419 -0.00104 0.00395
F2 -0.00002 -0.00064 -0.00058
F3 0.00064 0.00039 0.00227
F4 -0.00058 0.00097 -0.00045
F5 -0.00175 0.00163 0.00225
F6 -0.00194 -0.00214 -0.00126
F7 0.00017 0.00182 0.00151
F8 0.00055 0.00296 -0.00015
F9 0.00088 0.00076 0.00130
F10 0.00374 0.00185 -0.00679
F11 0.00280 -0.00266 -0.00019
F12 -0.00173 -0.00191 0.00080
F13 0.00086 0.00095 -0.00072
F14 -0.00181 0.00104 -0.00208
F15 0.00301 0.00221 -0.00091
F16 -0.00212 -0.00091 0.00188
F17 0.00033 -0.00252 0.00342
F18 -0.00024 0.00271 0.00112
F19 0.00062 -0.00008 0.00004
F20 -0.00041 0.00033 0.00139
F21 0.00040 -0.00113 -0.00004
F22 -0.00040 -0.00107 0.00117
F23 -0.00110 -0.00283 0.00132
F24 -0.00014 0.00118 -0.00020
F25 -0.00108 -0.00111 0.00302
F26 0.00027 -0.00122 -0.00307
F27 0.00051 0.00200 0.00304
F28 0.00075 -0.00040 -0.00002
F29 -0.00552 0.00288 -0.00709
F30 0.00010 -0.00201 -0.00217
F31 -0.00158 0.00144 0.00044
F32 0.00285 0.00006 0.00416
F33 -0.00191 0.00434 -0.00028
F34 0.00256 0.00521 -0.00231
F35 -0.00073 -0.00182 0.00410
F36 0.00043 0.00129 -0.00043
Na1 -0.00049 0.00056 0.00078
Na2 -0.00041 0.00062 0.00156
Na3 0.00032 0.00094 0.00080
Na4 -0.00003 -0.00263 -0.00121
Na5 -0.00221 -0.00175 -0.00277
Na6 0.00077 -0.00013 -0.00186
Na7 -0.00094 -0.01834 0.03161
Si1 -0.00309 0.01583 -0.01207
Si2 0.00330 0.00957 -0.00189
Si3 -0.00853 -0.00439 -0.01393
Si4 -0.00161 0.00062 0.00951
Si5 0.00413 -0.01460 -0.00523
Si6 0.00770 -0.01075 -0.00811
K1 -0.00002 -0.00016 0.00302
K2 -0.00093 0.00192 -0.00409
K3 -0.00016 -0.00025 -0.00163

Si1 moved by 0.01500 0.00001 0.00005
Li1 -0.00143 0.00026 0.00073
Li2 -0.00354 -0.00213 -0.00351
Li3 0.00045 0.00031 0.00339
Li4 0.00049 0.00098 -0.00068
Li5 0.00139 0.00036 0.00002
Li6 0.00082 0.00113 0.00260
Li7 0.00244 -0.00086 -0.00105
Li8 -0.01346 0.00746 -0.00509
O1 0.00018 0.00086 -0.00068
O2 -0.00104 -0.00078 0.00137
O3 0.14695 0.06433 0.06115
F1 0.08487 0.01692 0.02137
F2 0.00103 0.00322 0.00080
F3 -0.00506 0.00228 -0.00167
F4 0.00127 -0.00100 -0.00105
F5 -0.00695 -0.00396 0.00251
F6 -0.01189 -0.00066 -0.00226
F7 -0.00057 -0.00165 0.00152
F8 0.00406 0.00055 0.00468
F9 -0.00251 -0.00087 -0.00160
F10 0.00214 0.00079 -0.00167
F11 0.10732 -0.03216 -0.04629
F12 -0.01441 -0.01050 0.00026
F13 0.00232 0.00015 0.00124
F14 -0.00294 -0.00198 -0.00004
F15 -0.00164 0.00015 0.00012
F16 -0.02677 0.00441 0.00596
F17 0.05285 -0.01134 0.00761
F18 0.00257 0.00326 -0.00185
F19 0.00112 0.00161 0.00228
F20 0.00297 -0.00032 -0.00042
F21 -0.00128 -0.00100 -0.00079
F22 -0.00192 0.00037 0.00118
F23 0.00400 -0.00137 0.00164
F24 -0.00189 0.00022 -0.00147
F25 -0.00363 -0.00415 0.00458
F26 0.00168 -0.00016 -0.00014
F27 -0.00177 0.00144 0.00132
F28 0.00216 -0.00137 -0.00071
F29 0.05268 -0.00351 0.00453
F30 -0.00564 -0.00842 -0.01728
F31 0.00045 0.00060 -0.00243
F32 -0.00158 -0.00011 0.00055
F33 -0.00549 0.00352 0.00008
F34 -0.01058 0.00860 -0.01160
F35 0.09678 -0.03637 -0.05247
F36 0.00473 0.00034 0.00060
Na1 -0.01393 -0.00417 -0.00307
Na2 0.00063 0.00280 0.00056
Na3 -0.00107 -0.00013 0.00225
Na4 0.00102 -0.00049 0.00067
Na5 -0.00980 0.01159 -0.00072
Na6 -0.00159 0.01114 -0.00734
Na7 -0.00110 -0.00375 0.00262
Si1 -0.55612 -0.02109 0.01114
Si2 0.08152 0.01579 0.03510
Si3 0.00940 0.00115 -0.00087
Si4 -0.00457 -0.00327 -0.00129
Si5 0.00879 -0.00170 -0.00480
Si6 -0.00599 -0.00327 -0.00076
K1 0.01141 0.00931 -0.01224
K2 0.01941 -0.00041 -0.00136
K3 0.01023 -0.01289 0.00270

Si1 moved by -0.01500 -0.00001 -0.00005
Li1 0.00133 0.00213 0.00095
Li2 0.00266 0.00326 0.00326
Li3 -0.00208 0.00173 -0.00397
Li4 0.00116 0.00053 0.00254
Li5 0.00029 0.00018 0.00054
Li6 -0.00276 -0.00090 -0.00288
Li7 -0.00242 0.00112 0.00058
Li8 0.01537 -0.00676 0.00475
O1 -0.00117 -0.00171 0.00004
O2 -0.00340 0.00011 0.00183
O3 -0.13632 -0.05805 -0.05169
F1 -0.08783 -0.02158 -0.02349
F2 -0.00016 -0.00202 -0.00038
F3 0.00289 -0.00045 0.00135
F4 -0.00156 -0.00298 0.00045
F5 0.00601 0.00424 -0.00088
F6 0.01043 -0.00045 0.00146
F7 0.00110 0.00326 0.00101
F8 -0.00081 0.00094 0.00260
F9 0.00171 0.00069 -0.00126
F10 0.00026 -0.00014 -0.00219
F11 -0.11114 0.03608 0.05238
F12 0.01227 0.00988 0.00113
F13 -0.00085 0.00017 -0.00036
F14 0.00208 0.00010 0.00062
F15 0.00195 -0.00014 -0.00107
F16 0.02426 -0.00355 -0.00383
F17 -0.05277 0.00941 -0.00458
F18 -0.00018 0.00158 0.00037
F19 0.00048 -0.00103 -0.00149
F20 -0.00380 -0.00049 0.00069
F21 0.00190 0.00130 0.00154
F22 0.00064 -0.00046 -0.00088
F23 -0.00485 -0.00027 -0.00265
F24 0.00127 0.00058 0.00154
F25 0.00285 0.00476 -0.00631
F26 -0.00142 0.00026 -0.00133
F27 0.00194 -0.00176 0.00166
F28 0.00062 -0.00184 -0.00067
F29 -0.05198 0.00529 -0.00495
F30 0.00503 0.00852 0.01643
F31 -0.00215 -0.00055 -0.00236
F32 0.00079 0.00069 -0.00051
F33 0.00562 -0.00587 0.00027
F34 0.01097 -0.00757 0.01205
F35 -0.09403 0.03273 0.04843
F36 -0.00471 0.00249 -0.00052
Na1 0.01380 0.00253 0.00205
Na2 -0.00059 -0.00358 -0.00053
Na3 -0.00060 -0.00088 -0.00025
Na4 -0.00085 -0.00164 -0.00026
Na5 0.00925 -0.01081 -0.00018
Na6 0.00276 -0.01265 0.00725
Na7 0.00087 0.00411 -0.00314
Si1 0.55940 0.02058 -0.01682
Si2 -0.08188 -0.01581 -0.03968
Si3 -0.00721 -0.00424 0.00508
Si4 0.00673 0.00054 0.00109
Si5 -0.01094 0.00246 -0.00151
Si6 0.00436 0.00134 -0.00066
K1 -0.01264 -0.00831 0.01174
K2 -0.02181 0.00184 -0.00099
K3 -0.01023 0.01110 -0.00345

Si1 moved by -0.00222 0.01484 -0.00003
Li1 -0.00110 0.00849 0.00173
Li2 -0.00058 0.00304 0.00778
Li3 -0.00090 -0.00018 0.00048
Li4 0.00035 0.00035 0.00304
Li5 0.00115 0.00192 0.00358
Li6 -0.00099 0.00174 0.00392
Li7 -0.00044 0.00242 0.00325
Li8 0.00995 -0.02101 -0.01166
O1 -0.00133 -0.01178 0.00086
O2 -0.00230 -0.00051 0.00567
O3 0.04523 0.08995 0.03326
F1 0.00751 0.06319 0.00858
F2 0.00046 -0.00586 -0.00171
F3 -0.00022 0.00236 0.00177
F4 0.00019 -0.00211 0.00035
F5 -0.00320 -0.00456 0.00062
F6 0.00078 0.00129 -0.00294
F7 0.00090 -0.00711 0.00054
F8 0.00192 0.00179 0.01341
F9 0.00039 -0.00047 0.00198
F10 0.00247 -0.00738 -0.00139
F11 -0.05323 0.07778 0.03726
F12 -0.00390 -0.00410 -0.00135
F13 0.00254 -0.00835 0.00170
F14 -0.00094 -0.00459 0.00181
F15 -0.00058 -0.00001 0.00156
F16 -0.01040 0.00873 0.00576
F17 -0.02069 0.09780 -0.03559
F18 0.00039 -0.00175 0.00738
F19 0.00124 -0.00102 -0.00490
F20 -0.00057 -0.00689 -0.00567
F21 0.00019 -0.00146 -0.00171
F22 0.00060 -0.00114 -0.00457
F23 -0.00146 0.00284 -0.00434
F24 -0.00079 -0.00059 -0.00252
F25 -0.00325 0.00420 0.00253
F26 0.00021 -0.00452 -0.00294
F27 0.00119 -0.00526 0.00100
F28 0.00213 -0.00366 0.00113
F29 -0.01484 0.12248 -0.04931
F30 -0.00233 -0.00327 -0.00917
F31 -0.00132 -0.00460 0.00191
F32 0.00007 0.00113 0.00237
F33 0.00471 -0.00583 0.00160
F34 -0.00223 0.01506 -0.00825
F35 -0.04620 0.08281 0.04257
F36 0.00243 -0.01386 -0.00579
Na1 -0.00004 0.00543 0.01543
Na2 0.00056 0.00456 0.00120
Na3 -0.00045 -0.00106 -0.00118
Na4 0.00053 0.00292 0.00134
Na5 0.01048 0.02762 0.00734
Na6 0.01424 0.01427 -0.00511
Na7 -0.00850 0.00531 -0.01306
Si1 0.06374 -0.55562 -0.03613
Si2 0.02315 -0.00914 0.01591
Si3 0.00117 -0.00253 -0.00631
Si4 -0.00263 0.02926 0.00492
Si5 -0.00272 0.02025 -0.00550
Si6 -0.00130 0.00455 -0.01638
K1 0.00705 -0.00833 -0.00615
K2 -0.00463 -0.00407 0.00161
K3 -0.01393 0.00915 -0.00359

Si1 moved by 0.00222 -0.01484 0.00003
Li1 0.00101 -0.00611 -0.00008
Li2 -0.00028 -0.00189 -0.00806
Li3 -0.00072 0.00223 -0.00110
Li4 0.00130 0.00116 -0.00116
Li5 0.00052 -0.00140 -0.00305
Li6 -0.00094 -0.00151 -0.00420
Li7 0.00042 -0.00219 -0.00371
Li8 -0.00796 0.02159 0.01125
O1 0.00026 0.01089 -0.00151
O2 -0.00217 -0.00015 -0.00247
O3 -0.04228 -0.09113 -0.02959
F1 -0.00328 -0.06335 -0.00626
F2 0.00045 0.00707 0.00210
F3 -0.00196 -0.00051 -0.00212
F4 -0.00050 -0.00188 -0.00093
F5 0.00228 0.00479 0.00101
F6 -0.00222 -0.00234 0.00220
F7 -0.00040 0.00870 0.00199
F8 0.00134 -0.00032 -0.00616
F9 -0.00119 0.00031 -0.00482
F10 -0.00007 0.00805 -0.00250
F11 0.05255 -0.07704 -0.03474
F12 0.00168 0.00355 0.00277
F13 -0.00107 0.00869 -0.00083
F14 0.00008 0.00268 -0.00123
F15 0.00089 0.00002 -0.00249
F16 0.00787 -0.00778 -0.00351
F17 0.01889 -0.09148 0.03112
F18 0.00200 0.00658 -0.00885
F19 0.00038 0.00160 0.00571
F20 -0.00026 0.00611 0.00600
F21 0.00043 0.00177 0.00245
F22 -0.00190 0.00103 0.00484
F23 0.00061 -0.00448 0.00331
F24 0.00018 0.00138 0.00261
F25 0.00245 -0.00355 -0.00431
F26 0.00005 0.00462 0.00143
F27 -0.00107 0.00493 0.00197
F28 0.00066 0.00045 -0.00249
F29 0.01650 -0.13366 0.05866
F30 0.00170 0.00342 0.00833
F31 -0.00039 0.00464 -0.00665
F32 -0.00087 -0.00056 -0.00236
F33 -0.00464 0.00336 -0.00125
F34 0.00262 -0.01408 0.00881
F35 0.04831 -0.08455 -0.04484
F36 -0.00239 0.01654 0.00579
Na1 -0.00009 -0.00711 -0.01630
Na2 -0.00049 -0.00535 -0.00115
Na3 -0.00123 0.00005 0.00321
Na4 -0.00036 -0.00505 -0.00095
Na5 -0.01138 -0.02724 -0.00838
Na6 -0.01279 -0.01574 0.00497
Na7 0.00837 -0.00496 0.01263
Si1 -0.06119 0.56501 0.03181
Si2 -0.02371 0.00847 -0.02110
Si3 0.00105 -0.00060 0.01054
Si4 0.00475 -0.03191 -0.00498
Si5 0.00066 -0.01935 -0.00080
Si6 -0.00029 -0.00646 0.01490
K1 -0.00825 0.00949 0.00545
K2 0.00225 0.00560 -0.00386
K3 0.01376 -0.01104 0.00284

Si1 moved by -0.00004 -0.00700 0.01327
Li1 0.00047 -0.00121 -0.00052
Li2 -0.00045 0.00617 0.00433
Li3 -0.00024 0.00074 0.00491
Li4 -0.00082 0.00164 0.00596
Li5 0.00097 0.00049 0.00285
Li6 -0.00125 0.00222 0.00259
Li7 -0.00021 0.00288 0.00205
Li8 -0.00750 -0.00063 0.03821
O1 -0.00187 0.00573 0.00114
O2 -0.00328 0.00465 -0.00690
O3 0.01973 -0.01482 0.06376
F1 0.01322 -0.02136 0.05798
F2 -0.00015 0.00096 0.00170
F3 -0.00245 0.00325 -0.00440
F4 -0.00049 -0.00113 -0.00477
F5 -0.00110 -0.00034 0.00428
F6 0.00059 -0.00352 -0.00047
F7 0.00001 0.00349 0.00398
F8 -0.00016 0.00286 -0.01283
F9 -0.00012 0.00300 -0.00361
F10 -0.00002 0.00642 -0.00332
F11 -0.02994 -0.00879 0.07194
F12 -0.00624 -0.00763 0.00361
F13 0.00043 0.00382 0.00311
F14 0.00100 0.00181 0.00171
F15 0.00202 0.00319 -0.00605
F16 -0.00517 0.00073 0.00838
F17 0.01078 -0.06725 0.08307
F18 0.00240 0.01265 -0.01219
F19 0.00109 -0.00262 -0.00350
F20 -0.00119 -0.00318 0.00094
F21 0.00002 -0.00126 -0.00224
F22 0.00100 -0.00283 -0.00308
F23 0.00013 -0.00441 -0.01028
F24 -0.00044 -0.00019 -0.00215
F25 0.00862 0.00628 -0.01044
F26 -0.00038 0.00086 -0.00204
F27 0.00082 0.00047 0.00505
F28 0.00128 0.00024 -0.00508
F29 0.01108 -0.11223 0.11093
F30 -0.00055 -0.00236 -0.00134
F31 -0.00006 0.00546 -0.00727
F32 -0.00036 0.00093 -0.00534
F33 -0.00303 0.00213 0.00497
F34 -0.00296 -0.00472 -0.00051
F35 -0.03309 -0.00162 0.08668
F36 -0.00083 0.00658 0.00650
Na1 0.00037 0.01115 0.00538
Na2 -0.00018 -0.00044 0.00046
Na3 0.00002 -0.00165 0.00775
Na4 -0.00029 -0.00263 0.00042
Na5 -0.00529 -0.00638 -0.01703
Na6 -0.01299 -0.01488 -0.00700
Na7 0.00944 -0.00993 0.01247
Si1 0.02688 0.24092 -0.49504
Si2 0.01598 0.01469 -0.00204
Si3 -0.00274 -0.01457 0.02073
Si4 0.00486 -0.01461 -0.00492
Si5 0.00093 -0.00785 -0.01393
Si6 -0.00017 -0.01432 0.02682
K1 -0.01576 -0.00387 0.00619
K2 -0.00376 0.00452 -0.00368
K3 0.01135 -0.00766 -0.00896

Si1 moved by 0.00004 0.00700 -0.01327
Li1 -0.00057 0.00363 0.00221
Li2 -0.00041 -0.00507 -0.00456
Li3 -0.00136 0.00132 -0.00551
Li4 0.00250 -0.00015 -0.00412
Li5 0.00070 0.00006 -0.00229
Li6 -0.00069 -0.00198 -0.00288
Li7 0.00021 -0.00264 -0.00254
Li8 0.00965 0.00136 -0.03933
O1 0.00082 -0.00659 -0.00175
O2 -0.00122 -0.00533 0.01008
O3 -0.02034 0.01248 -0.06247
F1 -0.00785 0.02169 -0.05490
F2 0.00105 0.00027 -0.00128
F3 0.00027 -0.00141 0.00406
F4 0.00017 -0.00289 0.00416
F5 0.00017 0.00057 -0.00265
F6 -0.00203 0.00243 -0.00024
F7 0.00051 -0.00190 -0.00146
F8 0.00341 -0.00137 0.01997
F9 -0.00070 -0.00319 0.00073
F10 0.00240 -0.00571 -0.00052
F11 0.03140 0.00926 -0.07191
F12 0.00406 0.00707 -0.00218
F13 0.00103 -0.00349 -0.00223
F14 -0.00184 -0.00371 -0.00110
F15 -0.00171 -0.00318 0.00511
F16 0.00268 0.00021 -0.00612
F17 -0.01342 0.07768 -0.09043
F18 -0.00001 -0.00789 0.01074
F19 0.00053 0.00319 0.00431
F20 0.00036 0.00236 -0.00069
F21 0.00061 0.00158 0.00300
F22 -0.00231 0.00274 0.00334
F23 -0.00100 0.00284 0.00935
F24 -0.00018 0.00097 0.00222
F25 -0.00952 -0.00569 0.00874
F26 0.00064 -0.00075 0.00058
F27 -0.00067 -0.00082 -0.00209
F28 0.00153 -0.00349 0.00368
F29 -0.00903 0.09813 -0.10097
F30 -0.00007 0.00246 0.00052
F31 -0.00165 -0.00545 0.00248
F32 -0.00045 -0.00034 0.00539
F33 0.00315 -0.00459 -0.00458
F34 0.00332 0.00564 0.00114
F35 0.03424 -0.00052 -0.08708
F36 0.00085 -0.00375 -0.00645
Na1 -0.00050 -0.01271 -0.00645
Na2 0.00024 -0.00035 -0.00044
Na3 -0.00172 0.00062 -0.00577
Na4 0.00046 0.00052 0.00000
Na5 0.00462 0.00720 0.01600
Na6 0.01437 0.01344 0.00703
Na7 -0.00953 0.01019 -0.01294
Si1 -0.02287 -0.23194 0.49587
Si2 -0.01659 -0.01521 -0.00340
Si3 0.00502 0.01150 -0.01653
Si4 -0.00269 0.01182 0.00469
Si5 -0.00304 0.00877 0.00758
Si6 -0.00139 0.01252 -0.02815
K1 0.01437 0.00495 -0.00686
K2 0.00138 -0.00305 0.00149
K3 -0.01141 0.00574 0.00832

Si2 moved by 0.01500 0.00001 0.00005
Li1 0.00080 0.00105 0.00085
Li2 0.00138 0.00215 0.00191
Li3 -0.01159 0.00197 -0.00275
Li4 0.00099 0.00002 0.00059
Li5 0.00308 -0.00023 0.00614
Li6 -0.00944 -0.00234 -0.00714
Li7 0.00716 0.01865 0.01118
Li8 0.00136 0.00011 0.00455
O1 0.00157 0.00177 -0.00114
O2 0.00016 -0.00128 0.00223
O3 0.19195 0.02228 0.08119
F1 -0.00674 -0.00187 -0.00033
F2 -0.00824 -0.00651 0.00242
F3 -0.00032 0.00084 0.00074
F4 -0.00163 -0.00435 0.00274
F5 -0.00048 0.00059 0.00091
F6 0.11580 0.00865 0.04155
F7 0.00202 -0.00036 0.00186
F8 -0.00070 -0.00007 0.00452
F9 0.00125 0.00034 -0.00028
F10 0.00008 -0.00145 -0.00239
F11 -0.02895 0.00251 0.00617
F12 0.05125 0.01400 -0.00557
F13 -0.00124 -0.00017 0.00067
F14 0.00058 0.00005 0.00074
F15 0.00232 0.00131 -0.00157
F16 0.10398 -0.04212 -0.06602
F17 -0.01480 0.00340 -0.01206
F18 0.00071 0.00297 -0.00153
F19 -0.00868 -0.00250 -0.00499
F20 -0.00143 -0.00129 -0.00138
F21 0.00595 -0.00169 -0.00149
F22 -0.00035 0.00140 0.00283
F23 -0.00147 -0.00171 -0.00234
F24 0.00614 -0.00039 -0.00416
F25 0.00266 0.00117 -0.00248
F26 -0.00347 0.00288 -0.00132
F27 0.00125 0.00000 0.00212
F28 -0.00132 -0.00073 -0.00071
F29 -0.01090 -0.01653 0.00192
F30 0.05872 -0.00879 -0.01565
F31 -0.00127 0.00049 -0.00283
F32 0.00079 0.00072 0.00001
F33 0.00325 0.00227 -0.00006
F34 0.05054 0.00886 -0.00327
F35 -0.00085 -0.01337 -0.01719
F36 -0.00584 0.00931 0.00107
Na1 0.02728 -0.00798 -0.00988
Na2 -0.00629 -0.00421 0.00194
Na3 0.00010 0.00008 0.00172
Na4 -0.00137 -0.00135 -0.00014
Na5 0.00207 0.00250 0.00025
Na6 -0.00597 -0.01066 0.00848
Na7 -0.00171 0.00440 -0.00213
Si1 0.08270 0.03847 0.03626
Si2 -0.61435 -0.00188 -0.03774
Si3 -0.00554 -0.00338 0.00206
Si4 0.01333 -0.00319 -0.00187
Si5 -0.00550 -0.00219 -0.00353
Si6 0.00242 0.00104 -0.00201
K1 0.01104 -0.01575 0.00288
K2 -0.00487 -0.00274 -0.00703
K3 0.01060 0.00492 -0.00957

Si2 moved by -0.01500 -0.00001 -0.00005
Li1 -0.00089 0.00134 0.00082
Li2 -0.00224 -0.00103 -0.00218
Li3 0.00998 0.00010 0.00201
Li4 0.00068 0.00149 0.00127
Li5 -0.00143 0.00076 -0.00557
Li6 0.00749 0.00256 0.00681
Li7 -0.00715 -0.01829 -0.01155
Li8 0.00065 0.00060 -0.00505
O1 -0.00265 -0.00267 0.00052
O2 -0.00467 0.00060 0.00100
O3 -0.21021 -0.02730 -0.09094
F1 0.01156 0.00193 0.00300
F2 0.00911 0.00765 -0.00200
F3 -0.00185 0.00100 -0.00108
F4 0.00129 0.00035 -0.00334
F5 -0.00042 -0.00032 0.00071
F6 -0.10604 -0.00764 -0.03472
F7 -0.00152 0.00201 0.00066
F8 0.00394 0.00156 0.00269
F9 -0.00205 -0.00052 -0.00259
F10 0.00230 0.00212 -0.00147
F11 0.03116 -0.00269 -0.00621
F12 -0.05384 -0.01574 0.00749
F13 0.00271 0.00049 0.00022
F14 -0.00141 -0.00194 -0.00015
F15 -0.00200 -0.00132 0.00064
F16 -0.10337 0.03993 0.06274
F17 0.01459 -0.00454 0.01438
F18 0.00168 0.00185 0.00007
F19 0.01031 0.00308 0.00577
F20 0.00060 0.00051 0.00166
F21 -0.00528 0.00201 0.00225
F22 -0.00097 -0.00149 -0.00252
F23 0.00062 0.00008 0.00136
F24 -0.00671 0.00119 0.00425
F25 -0.00347 -0.00056 0.00071
F26 0.00371 -0.00280 -0.00017
F27 -0.00111 -0.00034 0.00084
F28 0.00411 -0.00249 -0.00068
F29 0.01188 0.01696 -0.00128
F30 -0.06025 0.01000 0.01657
F31 -0.00045 -0.00045 -0.00195
F32 -0.00159 -0.00014 0.00003
F33 -0.00310 -0.00477 0.00040
F34 -0.04992 -0.00648 0.00300
F35 0.00037 0.01278 0.01830
F36 0.00587 -0.00659 -0.00100
Na1 -0.02764 0.00653 0.00909
Na2 0.00638 0.00336 -0.00193
Na3 -0.00180 -0.00109 0.00029
Na4 0.00154 -0.00078 0.00056
Na5 -0.00274 -0.00177 -0.00119
Na6 0.00735 0.00912 -0.00855
Na7 0.00160 -0.00401 0.00163
Si1 -0.08067 -0.03361 -0.03909
Si2 0.62026 0.00434 0.04164
Si3 0.00775 0.00031 0.00217
Si4 -0.01111 0.00057 0.00170
Si5 0.00339 0.00308 -0.00277
Si6 -0.00395 -0.00293 0.00061
K1 -0.01227 0.01664 -0.00349
K2 0.00247 0.00423 0.00479
K3 -0.01066 -0.00677 0.00875

Si2 moved by -0.00222 0.01484 -0.00003
Li1 0.00024 0.00225 -0.00067
Li2 -0.00102 0.00087 0.00234
Li3 0.00192 -0.01099 -0.02263
Li4 0.00029 0.00416 0.00373
Li5 0.00067 -0.00208 0.00019
Li6 0.00144 0.00190 0.01436
Li7 0.00878 -0.00206 0.00682
Li8 0.00116 0.00016 0.00074
O1 -0.00253 -0.01227 0.00069
O2 -0.00453 -0.00308 0.01117
O3 -0.00296 0.05816 0.00268
F1 0.00448 0.00114 -0.00056
F2 -0.00446 -0.00343 -0.00016
F3 -0.00077 0.00021 0.00071
F4 -0.00034 0.00324 0.00077
F5 0.00052 -0.00549 -0.00046
F6 -0.00601 0.05575 0.00073
F7 0.00350 -0.01254 0.00334
F8 0.00091 0.00093 0.00861
F9 0.00025 0.00174 0.00584
F10 0.00180 -0.00543 -0.00315
F11 0.00364 0.00396 0.00044
F12 0.00929 0.14294 -0.03618
F13 0.00068 -0.00350 0.00203
F14 0.00048 -0.00923 0.00043
F15 -0.00006 -0.00471 0.00703
F16 -0.05470 0.08605 0.05218
F17 -0.00117 0.00363 -0.00139
F18 0.00022 0.00110 0.00108
F19 0.00162 0.00259 -0.00159
F20 -0.00040 -0.00093 -0.00068
F21 -0.00328 -0.00590 -0.00769
F22 0.00053 -0.00231 -0.00589
F23 -0.00057 -0.00231 -0.00268
F24 -0.00218 0.00665 -0.00108
F25 -0.00057 0.00051 0.00061
F26 0.00261 -0.00532 -0.00106
F27 0.00000 -0.00489 0.00043
F28 0.00140 -0.00056 0.00150
F29 -0.00109 0.00494 -0.00429
F30 -0.02158 0.06421 0.02104
F31 -0.00058 0.00065 0.00227
F32 -0.00080 -0.00428 -0.00048
F33 0.00206 -0.01775 -0.00543
F34 -0.00092 0.11441 -0.03066
F35 -0.00183 0.00304 0.00085
F36 0.00432 -0.00297 0.00128
Na1 -0.01186 -0.00775 0.00030
Na2 -0.00439 0.02372 0.00603
Na3 -0.00051 0.00379 0.00231
Na4 -0.00013 -0.00023 -0.00205
Na5 -0.00049 0.00428 0.00089
Na6 -0.00953 -0.00149 -0.01852
Na7 0.00706 0.01606 -0.00226
Si1 0.00476 -0.00911 0.00676
Si2 0.08631 -0.53078 0.00650
Si3 0.00083 0.00459 -0.01013
Si4 0.00153 0.01854 -0.00147
Si5 -0.00518 0.03530 0.00072
Si6 0.00324 -0.00570 -0.01380
K1 -0.01823 0.00962 -0.00435
K2 -0.00134 0.00434 0.00940
K3 0.00743 -0.00830 -0.00753

Si2 moved by 0.00222 -0.01484 0.00003
Li1 -0.00035 0.00013 0.00233
Li2 0.00014 0.00024 -0.00262
Li3 -0.00354 0.01313 0.02209
Li4 0.00137 -0.00266 -0.00185
Li5 0.00099 0.00262 0.00033
Li6 -0.00339 -0.00172 -0.01463
Li7 -0.00872 0.00219 -0.00726
Li8 0.00083 0.00054 -0.00119
O1 0.00154 0.01142 -0.00131
O2 0.00006 0.00240 -0.00799
O3 0.00671 -0.05925 0.00140
F1 0.00030 -0.00115 0.00318
F2 0.00534 0.00466 0.00057
F3 -0.00141 0.00163 -0.00107
F4 0.00002 -0.00725 -0.00135
F5 -0.00147 0.00575 0.00212
F6 0.00309 -0.05709 -0.00241
F7 -0.00299 0.01414 -0.00078
F8 0.00234 0.00054 -0.00138
F9 -0.00106 -0.00190 -0.00871
F10 0.00060 0.00612 -0.00071
F11 -0.00139 -0.00427 -0.00065
F12 -0.00863 -0.12968 0.03099
F13 0.00080 0.00384 -0.00113
F14 -0.00134 0.00734 0.00016
F15 0.00037 0.00472 -0.00800
F16 0.05495 -0.08598 -0.05356
F17 0.00096 -0.00479 0.00367
F18 0.00217 0.00372 -0.00255
F19 0.00002 -0.00198 0.00242
F20 -0.00043 0.00014 0.00097
F21 0.00388 0.00621 0.00837
F22 -0.00183 0.00223 0.00619
F23 -0.00028 0.00069 0.00168
F24 0.00157 -0.00585 0.00121
F25 -0.00022 0.00012 -0.00241
F26 -0.00232 0.00542 -0.00043
F27 0.00017 0.00457 0.00258
F28 0.00139 -0.00266 -0.00288
F29 0.00205 -0.00475 0.00495
F30 0.01925 -0.06245 -0.01894
F31 -0.00112 -0.00061 -0.00703
F32 0.00000 0.00485 0.00048
F33 -0.00195 0.01546 0.00586
F34 -0.00012 -0.12489 0.03871
F35 0.00135 -0.00375 0.00013
F36 -0.00424 0.00579 -0.00120
Na1 0.01169 0.00602 -0.00129
Na2 0.00440 -0.02421 -0.00591
Na3 -0.00116 -0.00479 -0.00028
Na4 0.00030 -0.00190 0.00244
Na5 -0.00017 -0.00351 -0.00183
Na6 0.01073 -0.00016 0.01830
Na7 -0.00729 -0.01577 0.00180
Si1 -0.00212 0.01452 -0.00879
Si2 -0.09083 0.52670 -0.01277
Si3 0.00137 -0.00771 0.01442
Si4 0.00057 -0.02128 0.00129
Si5 0.00307 -0.03454 -0.00711
Si6 -0.00484 0.00384 0.01237
K1 0.01722 -0.00857 0.00375
K2 -0.00104 -0.00281 -0.01167
K3 -0.00745 0.00631 0.00683

Si2 moved by -0.00004 -0.00700 0.01327
Li1 -0.00016 0.00011 0.00456
Li2 -0.00064 0.00313 0.00319
Li3 -0.00296 -0.00864 0.03400
Li4 -0.00001 0.00203 0.00176
Li5 0.00434 0.00053 0.00555
Li6 -0.00082 0.01002 0.01066
Li7 0.00333 0.01173 -0.00412
Li8 0.00184 0.00040 0.00534
O1 -0.00145 0.00435 0.00289
O2 -0.00141 0.00801 -0.01018
O3 0.06127 -0.01873 0.08666
F1 0.00277 -0.00313 0.00195
F2 0.00277 0.00140 0.00540
F3 -0.00156 0.00302 -0.00557
F4 0.00436 0.00210 -0.00736
F5 -0.00058 0.00167 0.00044
F6 0.03187 -0.02212 0.06492
F7 -0.00291 0.01199 0.00004
F8 0.00368 0.00324 0.00110
F9 -0.00144 0.00113 -0.01127
F10 0.00106 0.00271 0.00046
F11 -0.01091 -0.00151 0.00747
F12 -0.01536 -0.09078 0.07660
F13 0.00105 0.00277 0.00081
F14 0.00012 0.00291 0.00283
F15 -0.00006 0.00704 -0.00865
F16 -0.04236 0.00496 0.09669
F17 -0.00193 -0.00167 -0.00203
F18 0.00251 0.00592 -0.00447
F19 -0.00152 -0.00312 -0.00185
F20 -0.00103 -0.00132 -0.00346
F21 -0.00161 -0.00669 0.00226
F22 0.00057 -0.00421 -0.00467
F23 -0.00052 -0.00223 -0.00280
F24 -0.00330 -0.00191 -0.01176
F25 0.00050 0.00333 -0.00969
F26 0.00246 -0.00171 0.00426
F27 -0.00105 0.00145 0.00011
F28 0.00182 -0.00004 -0.00454
F29 -0.00115 -0.01304 0.00843
F30 -0.01170 -0.01285 0.06475
F31 -0.00144 0.00191 -0.01068
F32 -0.00036 0.00307 -0.00236
F33 -0.00172 0.00181 0.00672
F34 -0.00770 -0.10178 0.08731
F35 -0.00194 -0.00650 -0.00535
F36 -0.00429 0.00772 0.00396
Na1 -0.00429 0.00277 -0.01190
Na2 0.00415 -0.00592 -0.01323
Na3 -0.00053 -0.00117 0.00178
Na4 -0.00001 -0.00320 0.00734
Na5 -0.00025 0.00110 -0.00046
Na6 0.01448 -0.01338 0.02080
Na7 -0.00673 -0.01358 -0.00299
Si1 0.02669 0.02700 0.00473
Si2 -0.03134 0.25300 -0.51518
Si3 0.00206 -0.01479 0.02664
Si4 0.00093 -0.01118 -0.01159
Si5 0.00264 -0.01491 -0.00776
Si6 -0.00761 -0.01137 0.01663
K1 0.01166 -0.00530 -0.00973
K2 -0.00192 0.00809 0.00693
K3 -0.01242 -0.00561 0.00760

Si2 moved by 0.00004 0.00700 -0.01327
Li1 0.00005 0.00230 -0.00287
Li2 -0.00023 -0.00201 -0.00347
Li3 0.00129 0.01046 -0.03413
Li4 0.00167 -0.00054 0.00008
Li5 -0.00264 0.00003 -0.00501
Li6 -0.00115 -0.00972 -0.01099
Li7 -0.00335 -0.01152 0.00359
Li8 0.00014 0.00028 -0.00581
O1 0.00041 -0.00522 -0.00352
O2 -0.00304 -0.00864 0.01338
O3 -0.06196 0.01650 -0.08417
F1 0.00204 0.00315 0.00065
F2 -0.00186 -0.00016 -0.00501
F3 -0.00063 -0.00116 0.00523
F4 -0.00462 -0.00609 0.00673
F5 -0.00034 -0.00143 0.00117
F6 -0.03171 0.02151 -0.06506
F7 0.00342 -0.01041 0.00246
F8 -0.00040 -0.00175 0.00617
F9 0.00062 -0.00131 0.00843
F10 0.00133 -0.00202 -0.00432
F11 0.01318 0.00122 -0.00767
F12 0.01522 0.10115 -0.07944
F13 0.00041 -0.00244 0.00006
F14 -0.00097 -0.00482 -0.00225
F15 0.00036 -0.00699 0.00771
F16 0.04192 -0.00593 -0.09618
F17 0.00178 0.00053 0.00433
F18 -0.00011 -0.00109 0.00302
F19 0.00314 0.00369 0.00270
F20 0.00019 0.00052 0.00373
F21 0.00225 0.00702 -0.00147
F22 -0.00187 0.00412 0.00499
F23 -0.00032 0.00061 0.00182
F24 0.00265 0.00264 0.01176
F25 -0.00129 -0.00269 0.00797
F26 -0.00222 0.00183 -0.00574
F27 0.00120 -0.00180 0.00283
F28 0.00098 -0.00318 0.00316
F29 0.00209 0.01329 -0.00778
F30 0.00997 0.01424 -0.06384
F31 -0.00025 -0.00188 0.00590
F32 -0.00044 -0.00246 0.00242
F33 0.00186 -0.00429 -0.00635
F34 0.00674 0.09010 -0.07961
F35 0.00146 0.00586 0.00632
F36 0.00433 -0.00491 -0.00393
Na1 0.00420 -0.00440 0.01085
Na2 -0.00411 0.00512 0.01332
Na3 -0.00116 0.00014 0.00021
Na4 0.00018 0.00109 -0.00690
Na5 -0.00041 -0.00034 -0.00046
Na6 -0.01348 0.01205 -0.02112
Na7 0.00653 0.01387 0.00245
Si1 -0.02421 -0.02192 -0.00671
Si2 0.02932 -0.25099 0.50634
Si3 0.00018 0.01162 -0.02246
Si4 0.00124 0.00842 0.01145
Si5 -0.00478 0.01586 0.00150
Si6 0.00595 0.00945 -0.01806
K1 -0.01286 0.00642 0.00898
K2 -0.00046 -0.00661 -0.00915
K3 0.01250 0.00370 -0.00831

Si3 moved by 0.01500 0.00001 0.00005
Li1 0.00355 -0.00011 0.00008
Li2 0.00060 0.00168 -0.00019
Li3 -0.02036 -0.00433 0.00395
Li4 0.00012 0.01091 0.00550
Li5 0.00353 0.00485 0.00091
Li6 -0.00350 -0.00178 -0.00029
Li7 0.00131 -0.00015 -0.00028
Li8 0.01950 0.00929 -0.00481
O1 0.00098 -0.00047 -0.00186
O2 0.13602 -0.05382 0.03140
O3 0.00110 -0.00067 0.00321
F1 -0.00122 -0.00029 0.00000
F2 -0.00112 -0.00044 -0.00031
F3 0.11781 -0.04552 0.02536
F4 -0.01013 0.01513 -0.00014
F5 0.00030 0.00049 0.00099
F6 0.00076 -0.00087 0.00021
F7 0.00211 0.00074 0.00135
F8 -0.01579 0.00265 -0.00404
F9 0.05453 0.00900 0.01038
F10 -0.00037 -0.00091 -0.00321
F11 -0.00090 -0.00032 0.00034
F12 0.00064 0.00019 0.00049
F13 -0.00041 -0.00022 -0.00020
F14 0.00138 0.00006 0.00251
F15 0.10677 0.04116 -0.05333
F16 0.00107 0.00026 0.00007
F17 -0.00554 -0.00168 0.00395
F18 -0.02290 -0.00518 0.00165
F19 -0.00107 -0.00022 0.00006
F20 -0.00203 -0.00116 0.00012
F21 0.00062 0.00365 0.00270
F22 0.00212 -0.00058 0.00047
F23 -0.00788 -0.00528 -0.00170
F24 0.00448 -0.00127 0.00009
F25 0.07021 0.02238 -0.02656
F26 -0.00047 -0.00056 -0.00219
F27 0.00117 0.00087 0.00273
F28 -0.01289 -0.00109 -0.00012
F29 -0.00130 0.00039 -0.00023
F30 0.00121 0.00088 -0.00102
F31 -0.01060 0.00726 0.00946
F32 0.05296 0.01314 0.01098
F33 0.00160 -0.00074 0.00031
F34 0.00513 0.00171 -0.00157
F35 -0.00287 -0.00255 0.00403
F36 -0.00109 0.00156 0.00046
Na1 0.00104 -0.00132 0.00041
Na2 -0.00186 -0.00066 -0.00016
Na3 0.01611 -0.00815 -0.00699
Na4 -0.00635 -0.00348 -0.00355
Na5 0.00089 0.00055 -0.00043
Na6 -0.00104 -0.00502 -0.00964
Na7 -0.00148 0.00085 0.01107
Si1 0.00964 0.00385 -0.00465
Si2 -0.00698 -0.00160 -0.00219
Si3 -0.56418 0.02589 0.00039
Si4 0.00406 0.00001 0.00252
Si5 -0.00686 -0.00100 -0.00515
Si6 0.08919 -0.02986 -0.00731
K1 0.00310 0.00341 -0.00742
K2 -0.00863 -0.00245 0.00172
K3 0.00414 0.00101 0.00963

Si3 moved by -0.01500 -0.00001 -0.00005
Li1 -0.00366 0.00254 0.00163
Li2 -0.00145 -0.00057 -0.00007
Li3 0.01885 0.00637 -0.00453
Li4 0.00166 -0.00939 -0.00368
Li5 -0.00190 -0.00429 -0.00036
Li6 0.00156 0.00201 0.00001
Li7 -0.00131 0.00039 -0.00021
Li8 -0.01754 -0.00875 0.00448
O1 -0.00204 -0.00041 0.00122
O2 -0.15190 0.06174 -0.03307
O3 -0.00019 -0.00086 -0.00072
F1 0.00601 0.00033 0.00262
F2 0.00200 0.00165 0.00073
F3 -0.11063 0.04007 -0.02169
F4 0.00980 -0.01905 -0.00041
F5 -0.00121 -0.00023 0.00063
F6 -0.00218 -0.00020 -0.00096
F7 -0.00161 0.00088 0.00119
F8 0.01894 -0.00123 0.01128
F9 -0.05565 -0.00970 -0.01386
F10 0.00274 0.00161 -0.00062
F11 0.00324 0.00004 -0.00056
F12 -0.00288 -0.00085 0.00096
F13 0.00187 0.00055 0.00107
F14 -0.00222 -0.00196 -0.00192
F15 -0.10263 -0.03704 0.04725
F16 -0.00362 0.00070 0.00220
F17 0.00537 0.00052 -0.00164
F18 0.02529 0.00992 -0.00311
F19 0.00268 0.00079 0.00075
F20 0.00121 0.00036 0.00015
F21 0.00003 -0.00334 -0.00194
F22 -0.00343 0.00046 -0.00017
F23 0.00701 0.00373 0.00072
F24 -0.00510 0.00209 -0.00002
F25 -0.07337 -0.02442 0.02800
F26 0.00071 0.00064 0.00070
F27 -0.00104 -0.00121 0.00021
F28 0.01565 -0.00222 -0.00125
F29 0.00224 -0.00009 0.00086
F30 -0.00183 -0.00079 0.00011
F31 0.00889 -0.00732 -0.01432
F32 -0.05339 -0.01182 -0.01020
F33 -0.00146 -0.00172 0.00004
F34 -0.00476 -0.00067 0.00212
F35 0.00235 0.00192 -0.00299
F36 0.00110 0.00125 -0.00040
Na1 -0.00117 -0.00030 -0.00143
Na2 0.00189 -0.00010 0.00020
Na3 -0.01773 0.00698 0.00889
Na4 0.00658 0.00133 0.00397
Na5 -0.00156 0.00020 -0.00049
Na6 0.00238 0.00343 0.00964
Na7 0.00139 -0.00050 -0.01165
Si1 -0.00697 0.00131 0.00262
Si2 0.00631 0.00099 -0.00306
Si3 0.56723 -0.03229 0.00681
Si4 -0.00182 -0.00276 -0.00271
Si5 0.00474 0.00188 -0.00111
Si6 -0.09119 0.02877 0.00555
K1 -0.00435 -0.00232 0.00673
K2 0.00622 0.00395 -0.00397
K3 -0.00421 -0.00292 -0.01028

Si3 moved by -0.00222 0.01484 -0.00003
Li1 -0.00087 0.00548 0.00475
Li2 0.00156 0.00772 -0.00068
Li3 -0.00427 0.02534 -0.01639
Li4 0.01375 0.02107 0.00689
Li5 0.00442 0.00817 -0.00030
Li6 -0.00274 0.01042 -0.00018
Li7 -0.00068 0.00496 0.00060
Li8 0.01187 -0.00112 -0.00262
O1 0.00013 -0.00037 -0.00776
O2 -0.08400 0.10720 -0.03056
O3 0.00244 -0.00055 0.00697
F1 0.00359 -0.00077 0.00502
F2 -0.00032 -0.00030 -0.00186
F3 -0.06106 0.08896 -0.01970
F4 0.00483 -0.01387 0.00068
F5 -0.00028 -0.00320 -0.00041
F6 -0.00102 -0.00293 0.00168
F7 0.00244 -0.00428 -0.00456
F8 0.01388 0.00037 0.01275
F9 0.00449 0.08552 0.03608
F10 0.00021 0.00150 -0.00459
F11 0.00016 -0.00008 0.00278
F12 -0.00075 0.00033 0.00006
F13 -0.00063 -0.00024 -0.00351
F14 -0.00019 -0.00017 -0.00368
F15 0.03100 0.08287 -0.03516
F16 -0.00246 0.00123 0.00721
F17 -0.00195 0.00122 0.00512
F18 0.01665 0.02407 -0.00837
F19 0.00002 -0.00543 0.00103
F20 -0.00149 -0.00573 -0.00071
F21 0.00349 -0.00842 -0.00325
F22 -0.00152 -0.01222 0.00027
F23 -0.00500 -0.00513 -0.00082
F24 -0.00117 -0.01335 0.00170
F25 0.01053 0.07222 -0.02323
F26 -0.00308 -0.00289 -0.00772
F27 0.00014 -0.00296 -0.00144
F28 -0.00014 -0.00137 -0.00152
F29 0.00042 -0.00110 0.00437
F30 0.00055 -0.00383 0.00047
F31 0.00763 -0.00178 -0.01418
F32 -0.00172 0.09284 0.04006
F33 0.00030 -0.00109 0.00105
F34 -0.00029 -0.00622 0.00960
F35 -0.00324 -0.00133 0.00615
F36 0.00040 0.00037 -0.00327
Na1 -0.00008 0.00271 -0.00153
Na2 -0.00140 0.00375 0.00708
Na3 -0.01262 -0.00346 0.00891
Na4 -0.00413 0.01557 0.00884
Na5 -0.00005 0.00251 -0.00020
Na6 -0.00307 -0.01080 0.00382
Na7 0.00217 -0.01131 -0.00472
Si1 0.00280 0.00184 -0.01541
Si2 -0.00115 0.00576 -0.01444
Si3 0.11463 -0.56020 0.03959
Si4 0.00592 -0.00027 0.01341
Si5 -0.00369 0.00573 0.00690
Si6 -0.05624 0.00325 0.00881
K1 0.00048 -0.00009 -0.00748
K2 -0.00230 0.01295 -0.01233
K3 0.00263 -0.00903 -0.00014

Si3 moved by 0.00222 -0.01484 0.00003
Li1 0.00075 -0.00310 -0.00305
Li2 -0.00246 -0.00660 0.00042
Li3 0.00257 -0.02298 0.01545
Li4 -0.01225 -0.01967 -0.00518
Li5 -0.00270 -0.00764 0.00085
Li6 0.00080 -0.01019 -0.00014
Li7 0.00070 -0.00471 -0.00111
Li8 -0.00987 0.00188 0.00217
O1 -0.00117 -0.00052 0.00712
O2 0.07162 -0.10350 0.03059
O3 -0.00149 -0.00098 -0.00445
F1 0.00119 0.00078 -0.00241
F2 0.00120 0.00150 0.00229
F3 0.06572 -0.09120 0.02208
F4 -0.00505 0.00996 -0.00125
F5 -0.00063 0.00346 0.00200
F6 -0.00042 0.00186 -0.00241
F7 -0.00193 0.00590 0.00707
F8 -0.01068 0.00114 -0.00556
F9 -0.00409 -0.08233 -0.03423
F10 0.00218 -0.00084 0.00072
F11 0.00218 -0.00020 -0.00299
F12 -0.00149 -0.00100 0.00142
F13 0.00209 0.00058 0.00439
F14 -0.00066 -0.00174 0.00424
F15 -0.02900 -0.08235 0.03256
F16 -0.00010 -0.00028 -0.00495
F17 0.00179 -0.00244 -0.00273
F18 -0.01421 -0.01923 0.00690
F19 0.00158 0.00601 -0.00022
F20 0.00065 0.00494 0.00097
F21 -0.00290 0.00874 0.00405
F22 0.00026 0.01219 0.00003
F23 0.00419 0.00347 -0.00018
F24 0.00052 0.01404 -0.00160
F25 -0.01290 -0.07272 0.02325
F26 0.00335 0.00296 0.00627
F27 0.00001 0.00263 0.00437
F28 0.00294 -0.00181 0.00015
F29 0.00053 0.00142 -0.00377
F30 -0.00117 0.00392 -0.00134
F31 -0.00928 0.00184 0.00937
F32 -0.00057 -0.09744 -0.04591
F33 -0.00016 -0.00138 -0.00072
F34 0.00068 0.00726 -0.00901
F35 0.00275 0.00068 -0.00512
F36 -0.00038 0.00245 0.00335
Na1 -0.00005 -0.00434 0.00049
Na2 0.00144 -0.00452 -0.00708
Na3 0.01102 0.00251 -0.00694
Na4 0.00427 -0.01757 -0.00827
Na5 -0.00061 -0.00175 -0.00070
Na6 0.00435 0.00917 -0.00389
Na7 -0.00231 0.01165 0.00421
Si1 -0.00017 0.00338 0.01333
Si2 0.00047 -0.00637 0.00912
Si3 -0.11061 0.55883 -0.03348
Si4 -0.00374 -0.00245 -0.01361
Si5 0.00156 -0.00484 -0.01311
Si6 0.05411 -0.00516 -0.01039
K1 -0.00172 0.00115 0.00685
K2 -0.00008 -0.01149 0.01021
K3 -0.00268 0.00710 -0.00060

Si3 moved by -0.00004 -0.00700 0.01327
Li1 0.00064 0.00079 -0.00151
Li2 -0.00111 -0.00371 -0.00206
Li3 0.00720 -0.02547 0.00490
Li4 0.00282 0.00213 -0.01257
Li5 -0.00081 -0.00502 -0.00367
Li6 -0.00013 -0.00403 -0.00145
Li7 -0.00004 -0.00181 0.00025
Li8 -0.01758 -0.00482 -0.00378
O1 -0.00101 -0.00379 -0.00501
O2 0.04841 -0.06657 0.08082
O3 -0.00131 0.00158 -0.00901
F1 0.00222 0.00241 -0.00281
F2 -0.00037 -0.00108 -0.00162
F3 0.04501 -0.05494 0.06719
F4 -0.00522 0.01040 0.00166
F5 0.00018 0.00106 -0.00198
F6 -0.00116 0.00288 -0.00450
F7 0.00208 -0.00398 -0.00237
F8 -0.00417 0.00242 0.00104
F9 0.00854 -0.00514 0.07131
F10 0.00109 -0.00301 -0.00405
F11 0.00277 0.00166 -0.00522
F12 -0.00068 0.00098 -0.00504
F13 -0.00046 -0.00134 -0.00161
F14 -0.00168 -0.00333 -0.00558
F15 -0.06920 -0.07587 0.10600
F16 0.00004 0.00230 -0.00847
F17 0.00292 0.00146 -0.00523
F18 -0.00900 -0.01467 0.01125
F19 0.00114 0.00364 0.00082
F20 -0.00050 0.00194 0.00180
F21 0.00107 0.00093 0.00304
F22 -0.00058 0.00508 0.00467
F23 0.00199 0.00254 0.00608
F24 -0.00013 0.00839 0.00426
F25 -0.03801 -0.06333 0.09304
F26 -0.00102 -0.00206 -0.00188
F27 0.00058 0.00028 0.00036
F28 0.00275 -0.00123 0.00627
F29 0.00069 0.00428 -0.00607
F30 -0.00068 0.00259 -0.00369
F31 -0.00186 -0.00039 0.01616
F32 0.00079 -0.00795 0.06699
F33 -0.00002 -0.00080 -0.00464
F34 -0.00089 0.01197 -0.01190
F35 0.00390 0.00359 -0.00686
F36 0.00039 -0.00172 -0.00251
Na1 -0.00008 -0.00232 0.00211
Na2 -0.00092 0.00289 0.00258
Na3 -0.00076 0.00564 -0.00896
Na4 -0.00294 0.00144 -0.00696
Na5 -0.00049 -0.00090 0.00172
Na6 -0.00842 0.00845 0.01383
Na7 0.00843 0.00178 0.01512
Si1 -0.00267 -0.00504 0.02044
Si2 0.00042 -0.01396 0.02168
Si3 -0.01281 0.29075 -0.50016
Si4 0.00327 0.00728 0.00694
Si5 -0.00223 0.00474 0.00927
Si6 0.03610 -0.00399 -0.03039
K1 -0.00570 -0.00448 0.01354
K2 0.00173 -0.01423 0.00629
K3 0.00743 0.00273 0.01005

Si3 moved by 0.00004 0.00700 -0.01327
Li1 -0.00075 0.00159 0.00318
Li2 0.00023 0.00483 0.00178
Li3 -0.00892 0.02787 -0.00548
Li4 -0.00112 -0.00053 0.01438
Li5 0.00249 0.00553 0.00424
Li6 -0.00180 0.00428 0.00116
Li7 0.00004 0.00208 -0.00071
Li8 0.01947 0.00549 0.00328
O1 -0.00002 0.00295 0.00438
O2 -0.05743 0.06857 -0.07851
O3 0.00228 -0.00311 0.01150
F1 0.00257 -0.00238 0.00543
F2 0.00125 0.00228 0.00204
F3 -0.04335 0.05438 -0.06661
F4 0.00493 -0.01429 -0.00228
F5 -0.00110 -0.00078 0.00360
F6 -0.00029 -0.00398 0.00373
F7 -0.00157 0.00559 0.00492
F8 0.00739 -0.00092 0.00611
F9 -0.00904 0.00611 -0.07325
F10 0.00130 0.00370 0.00017
F11 -0.00043 -0.00194 0.00501
F12 -0.00156 -0.00166 0.00646
F13 0.00193 0.00168 0.00249
F14 0.00083 0.00145 0.00618
F15 0.07884 0.08297 -0.11521
F16 -0.00260 -0.00135 0.01069
F17 -0.00307 -0.00266 0.00761
F18 0.01144 0.01948 -0.01270
F19 0.00047 -0.00308 -0.00003
F20 -0.00033 -0.00272 -0.00152
F21 -0.00043 -0.00067 -0.00230
F22 -0.00072 -0.00519 -0.00434
F23 -0.00283 -0.00418 -0.00704
F24 -0.00049 -0.00761 -0.00423
F25 0.03007 0.05735 -0.08712
F26 0.00127 0.00213 0.00038
F27 -0.00043 -0.00060 0.00261
F28 0.00005 -0.00198 -0.00767
F29 0.00027 -0.00397 0.00669
F30 0.00008 -0.00254 0.00276
F31 0.00017 0.00041 -0.02093
F32 -0.00163 0.00813 -0.06693
F33 0.00015 -0.00162 0.00501
F34 0.00129 -0.01104 0.01251
F35 -0.00437 -0.00422 0.00791
F36 -0.00037 0.00452 0.00257
Na1 -0.00005 0.00071 -0.00311
Na2 0.00096 -0.00365 -0.00251
Na3 -0.00096 -0.00665 0.01099
Na4 0.00314 -0.00363 0.00737
Na5 -0.00018 0.00164 -0.00265
Na6 0.00960 -0.00994 -0.01380
Na7 -0.00874 -0.00148 -0.01577
Si1 0.00527 0.01021 -0.02253
Si2 -0.00111 0.01347 -0.02689
Si3 0.01371 -0.29576 0.50409
Si4 -0.00109 -0.01002 -0.00708
Si5 0.00010 -0.00393 -0.01558
Si6 -0.03789 0.00215 0.02898
K1 0.00453 0.00557 -0.01423
K2 -0.00410 0.01561 -0.00853
K3 -0.00740 -0.00459 -0.01075

Si4 moved by 0.01500 0.00001 0.00005
Li1 -0.01212 0.00026 0.00570
Li2 -0.00378 -0.00054 0.00026
Li3 -0.00020 0.00129 0.00003
Li4 -0.00263 0.00389 0.01152
Li5 0.00159 0.00095 0.00056
Li6 0.00278 0.00003 0.00016
Li7 0.00814 0.01148 -0.01588
Li8 -0.00015 0.00010 -0.00163
O1 0.16887 0.09289 -0.02392
O2 -0.00026 -0.00134 0.00169
O3 -0.00018 0.00262 0.00145
F1 0.00249 0.00070 0.00093
F2 0.09300 0.03104 -0.00732
F3 -0.00339 0.00095 -0.00134
F4 0.00107 -0.00135 0.00051
F5 -0.00777 -0.00162 0.00374
F6 -0.00676 -0.00527 -0.00128
F7 -0.01561 0.00598 0.01143
F8 0.00281 0.00283 0.00538
F9 -0.00208 -0.00019 -0.00195
F10 0.08581 -0.04010 -0.03408
F11 0.00392 -0.00091 -0.00131
F12 -0.00834 -0.00062 0.00012
F13 0.07255 -0.00976 0.03040
F14 -0.02211 -0.00359 -0.00454
F15 -0.00111 -0.00114 -0.00089
F16 -0.00289 -0.00143 0.00048
F17 0.00185 0.00126 0.00219
F18 0.00244 0.00363 0.00081
F19 0.00504 -0.00118 0.00385
F20 0.00112 0.00237 -0.00329
F21 -0.00985 -0.00050 0.00447
F22 -0.00140 0.00094 -0.00255
F23 0.00396 -0.00203 0.00117
F24 -0.00200 0.00006 0.00055
F25 -0.00036 -0.00012 -0.00149
F26 0.06045 -0.01372 0.02577
F27 0.00259 -0.00297 0.02017
F28 0.00305 -0.00208 -0.00104
F29 0.00280 0.00279 -0.00096
F30 -0.00442 0.00299 -0.00004
F31 0.00138 0.00054 0.00145
F32 -0.00168 -0.00431 -0.00632
F33 -0.00936 -0.01704 0.00468
F34 -0.00129 -0.00112 -0.00019
F35 0.00099 -0.00008 0.00068
F36 0.07070 -0.03356 -0.02263
Na1 -0.01115 -0.00598 0.00096
Na2 0.03334 -0.00732 0.00707
Na3 0.00530 -0.00278 -0.00760
Na4 0.00285 -0.00151 -0.00264
Na5 0.00169 -0.00962 0.00490
Na6 0.00550 -0.00621 -0.00560
Na7 -0.01167 0.00421 0.00485
Si1 -0.00435 -0.00193 0.00080
Si2 0.01185 0.00197 -0.00157
Si3 0.00403 0.00384 0.00746
Si4 -0.57999 -0.03938 0.02477
Si5 0.06719 0.03316 -0.04251
Si6 -0.00706 -0.00342 -0.00590
K1 0.00304 0.00093 0.00075
K2 0.00015 0.00250 -0.00205
K3 -0.00045 0.00861 0.00875

Si4 moved by -0.01500 -0.00001 -0.00005
Li1 0.01198 0.00210 -0.00398
Li2 0.00290 0.00167 -0.00055
Li3 -0.00142 0.00075 -0.00063
Li4 0.00424 -0.00239 -0.00971
Li5 0.00009 -0.00043 0.00000
Li6 -0.00474 0.00019 -0.00044
Li7 -0.00815 -0.01134 0.01547
Li8 0.00214 0.00060 0.00115
O1 -0.15772 -0.08264 0.02062
O2 -0.00419 0.00067 0.00151
O3 0.00117 -0.00415 0.00105
F1 0.00228 -0.00069 0.00169
F2 -0.09971 -0.03668 0.00982
F3 0.00122 0.00088 0.00100
F4 -0.00137 -0.00263 -0.00111
F5 0.00684 0.00184 -0.00209
F6 0.00531 0.00421 0.00052
F7 0.01610 -0.00441 -0.00879
F8 0.00045 -0.00134 0.00187
F9 0.00127 0.00003 -0.00090
F10 -0.08511 0.04411 0.03281
F11 -0.00159 0.00062 0.00110
F12 0.00610 0.00006 0.00132
F13 -0.07216 0.01086 -0.03228
F14 0.02138 0.00157 0.00520
F15 0.00142 0.00114 -0.00006
F16 0.00034 0.00239 0.00178
F17 -0.00200 -0.00249 0.00017
F18 -0.00005 0.00118 -0.00227
F19 -0.00346 0.00174 -0.00305
F20 -0.00195 -0.00313 0.00354
F21 0.01049 0.00085 -0.00379
F22 0.00013 -0.00104 0.00287
F23 -0.00483 0.00040 -0.00213
F24 0.00139 0.00075 -0.00047
F25 -0.00044 0.00074 -0.00028
F26 -0.05951 0.01297 -0.02537
F27 -0.00241 0.00260 -0.01712
F28 -0.00026 -0.00114 -0.00035
F29 -0.00186 -0.00247 0.00158
F30 0.00382 -0.00288 -0.00089
F31 -0.00307 -0.00050 -0.00624
F32 0.00091 0.00487 0.00632
F33 0.00953 0.01465 -0.00434
F34 0.00169 0.00216 0.00073
F35 -0.00147 -0.00055 0.00035
F36 -0.07017 0.03451 0.02148
Na1 0.01100 0.00442 -0.00199
Na2 -0.03291 0.00639 -0.00685
Na3 -0.00695 0.00181 0.00965
Na4 -0.00268 -0.00062 0.00302
Na5 -0.00229 0.01040 -0.00586
Na6 -0.00428 0.00458 0.00552
Na7 0.01144 -0.00384 -0.00536
Si1 0.00697 0.00714 -0.00285
Si2 -0.01257 -0.00268 -0.00364
Si3 -0.00183 -0.00693 -0.00321
Si4 0.57832 0.03056 -0.02489
Si5 -0.06895 -0.03153 0.03587
Si6 0.00544 0.00151 0.00447
K1 -0.00425 0.00018 -0.00140
K2 -0.00255 -0.00100 -0.00020
K3 0.00049 -0.01056 -0.00950

Si4 moved by -0.00222 0.01484 -0.00003
Li1 0.00313 -0.00486 -0.00655
Li2 0.00033 0.00103 -0.00593
Li3 -0.00065 0.00427 -0.00126
Li4 0.00210 -0.00925 -0.00581
Li5 0.00113 0.00207 -0.00375
Li6 -0.00256 0.00094 -0.00412
Li7 0.00838 0.00363 -0.01150
Li8 0.00076 0.00098 0.00265
O1 0.06422 0.11646 -0.01199
O2 -0.00296 -0.00253 -0.00264
O3 0.00189 -0.01350 -0.00036
F1 0.00196 -0.00568 0.00144
F2 0.02331 0.07527 -0.00564
F3 -0.00148 0.00098 -0.00263
F4 -0.00066 -0.00467 -0.00015
F5 -0.00134 0.00006 0.00438
F6 -0.00274 -0.00604 -0.00007
F7 -0.00605 0.01913 0.01010
F8 0.00124 -0.00397 -0.00112
F9 -0.00106 0.00044 -0.00432
F10 -0.06034 0.11897 0.04839
F11 0.00267 -0.01060 -0.00235
F12 -0.00033 -0.00383 -0.00009
F13 -0.02115 0.05934 -0.01756
F14 -0.00772 -0.00231 0.00093
F15 0.00074 -0.00078 -0.00237
F16 -0.00005 -0.00421 -0.00012
F17 0.00052 -0.00772 -0.00197
F18 0.00093 0.00180 -0.00440
F19 -0.00115 -0.00408 0.00915
F20 -0.00011 -0.00209 0.00677
F21 -0.00007 0.00518 0.00372
F22 0.00033 -0.00059 0.00597
F23 -0.00265 0.00379 -0.00055
F24 -0.00033 -0.00095 0.00279
F25 0.00055 0.00060 -0.00385
F26 -0.01847 0.06429 -0.02506
F27 -0.00241 -0.00069 0.01390
F28 0.00112 -0.00212 -0.00146
F29 0.00140 -0.01500 0.00528
F30 0.00313 -0.00489 0.00094
F31 -0.00081 0.00165 -0.00805
F32 -0.00159 0.00230 -0.00445
F33 -0.00318 -0.00971 0.00261
F34 -0.00012 -0.00759 0.00234
F35 0.00032 -0.00530 0.00024
F36 -0.04302 0.12133 0.04218
Na1 -0.00345 0.02304 -0.01299
Na2 -0.01051 -0.01548 -0.00048
Na3 -0.00664 -0.00521 0.01056
Na4 -0.00004 -0.00313 -0.00212
Na5 -0.00619 0.01020 -0.01175
Na6 -0.00855 0.00186 0.01058
Na7 0.00851 0.02199 0.00872
Si1 0.00025 0.03357 -0.00017
Si2 -0.00397 0.01900 -0.00335
Si3 0.00201 -0.00107 0.01167
Si4 0.05170 -0.58252 -0.01886
Si5 0.03289 0.00648 -0.03492
Si6 0.00107 0.00537 0.01050
K1 -0.00193 0.00913 -0.00016
K2 -0.00113 0.00373 -0.00279
K3 0.00877 0.00156 0.01187

Si4 moved by 0.00222 -0.01484 0.00003
Li1 -0.00326 0.00721 0.00832
Li2 -0.00120 0.00010 0.00566
Li3 -0.00096 -0.00223 0.00068
Li4 -0.00045 0.01074 0.00760
Li5 0.00053 -0.00154 0.00432
Li6 0.00062 -0.00068 0.00384
Li7 -0.00843 -0.00333 0.01104
Li8 0.00124 -0.00029 -0.00316
O1 -0.06058 -0.11498 0.01059
O2 -0.00152 0.00187 0.00581
O3 -0.00101 0.01198 0.00287
F1 0.00284 0.00571 0.00121
F2 -0.02551 -0.07615 0.00683
F3 -0.00069 0.00086 0.00230
F4 0.00036 0.00069 -0.00046
F5 0.00042 0.00022 -0.00276
F6 0.00131 0.00495 -0.00069
F7 0.00654 -0.01756 -0.00756
F8 0.00202 0.00545 0.00833
F9 0.00025 -0.00063 0.00145
F10 0.05627 -0.11056 -0.04534
F11 -0.00034 0.01037 0.00217
F12 -0.00194 0.00313 0.00153
F13 0.02241 -0.05916 0.01794
F14 0.00697 0.00046 -0.00032
F15 -0.00043 0.00080 0.00142
F16 -0.00251 0.00516 0.00238
F17 -0.00068 0.00651 0.00437
F18 0.00146 0.00302 0.00295
F19 0.00278 0.00464 -0.00840
F20 -0.00072 0.00134 -0.00651
F21 0.00068 -0.00490 -0.00295
F22 -0.00162 0.00048 -0.00565
F23 0.00179 -0.00541 -0.00039
F24 -0.00029 0.00175 -0.00273
F25 -0.00136 0.00002 0.00210
F26 0.01970 -0.06477 0.02548
F27 0.00256 0.00039 -0.01095
F28 0.00168 -0.00111 0.00005
F29 -0.00044 0.01521 -0.00461
F30 -0.00378 0.00497 -0.00187
F31 -0.00089 -0.00163 0.00325
F32 0.00079 -0.00168 0.00448
F33 0.00328 0.00732 -0.00224
F34 0.00050 0.00861 -0.00181
F35 -0.00082 0.00468 0.00083
F36 0.04919 -0.12898 -0.04948
Na1 0.00338 -0.02498 0.01222
Na2 0.01058 0.01477 0.00054
Na3 0.00495 0.00418 -0.00855
Na4 0.00021 0.00100 0.00255
Na5 0.00545 -0.00945 0.01069
Na6 0.00986 -0.00345 -0.01068
Na7 -0.00855 -0.02137 -0.00907
Si1 0.00240 -0.02836 -0.00203
Si2 0.00338 -0.01958 -0.00186
Si3 0.00022 -0.00205 -0.00744
Si4 -0.05183 0.58293 0.01757
Si5 -0.03476 -0.00561 0.02853
Si6 -0.00267 -0.00726 -0.01185
K1 0.00068 -0.00806 -0.00048
K2 -0.00126 -0.00224 0.00052
K3 -0.00886 -0.00343 -0.01264

Si4 moved by -0.00004 -0.00700 0.01327
Li1 -0.00692 -0.00042 0.02729
Li2 -0.00222 -0.00523 0.01089
Li3 -0.00087 -0.00078 0.00110
Li4 0.00687 0.00897 0.02611
Li5 0.00077 -0.00270 0.00774
Li6 0.00184 -0.00468 0.00455
Li7 -0.01114 -0.00998 0.00685
Li8 0.00084 0.00300 0.00433
O1 -0.06004 -0.07344 0.06457
O2 -0.00093 -0.00326 -0.00100
O3 0.00235 0.00236 0.00545
F1 0.00258 0.00326 0.00121
F2 -0.03020 -0.04638 0.05385
F3 -0.00133 -0.00104 -0.00239
F4 0.00084 0.00031 -0.00385
F5 -0.00011 0.00303 -0.00040
F6 0.00182 0.00415 0.00192
F7 0.00634 -0.00524 -0.00159
F8 0.00184 0.00019 0.00275
F9 -0.00114 -0.00362 -0.00489
F10 -0.00909 -0.01285 0.05636
F11 -0.00037 0.00384 0.00361
F12 0.00021 -0.00026 0.00563
F13 0.03622 -0.03947 0.09763
F14 0.01093 0.00083 0.00672
F15 -0.00055 -0.00185 -0.00075
F16 -0.00188 0.00257 0.00342
F17 0.00053 -0.00144 0.00154
F18 0.00083 -0.00191 -0.00239
F19 0.00450 0.00988 -0.00948
F20 -0.00105 0.00664 -0.01352
F21 0.00207 0.00013 -0.00278
F22 -0.00363 0.00417 -0.01134
F23 0.00311 -0.00312 -0.01213
F24 -0.00062 0.00294 -0.00417
F25 -0.00072 -0.00189 -0.00309
F26 0.02681 -0.05228 0.10671
F27 0.00742 0.00446 -0.00464
F28 0.00248 -0.00274 -0.00549
F29 -0.00024 0.00662 0.00055
F30 -0.00464 0.00731 0.00345
F31 0.00072 -0.00373 -0.01053
F32 -0.00387 -0.00908 -0.00363
F33 0.00306 0.00681 0.00021
F34 0.00062 0.00509 0.00110
F35 0.00012 0.00202 -0.00101
F36 -0.00323 -0.01784 0.05229
Na1 0.00353 -0.02420 -0.00357
Na2 0.00977 0.00740 -0.01316
Na3 -0.00481 0.00557 0.00393
Na4 -0.00041 -0.00062 0.00626
Na5 0.00724 -0.01684 0.00393
Na6 -0.00133 0.00440 -0.00040
Na7 0.00199 -0.00098 -0.00945
Si1 0.00118 -0.00738 -0.00414
Si2 -0.00103 -0.01105 -0.01467
Si3 0.00274 0.01028 0.01080
Si4 0.04176 0.26329 -0.45223
Si5 -0.03940 -0.02020 0.00713
Si6 -0.00304 0.00339 0.01114
K1 -0.00136 -0.00279 -0.00282
K2 -0.00085 -0.00202 0.00329
K3 0.00301 0.00843 -0.00488

Si4 moved by 0.00004 0.00700 -0.01327
Li1 0.00681 0.00280 -0.02590
Li2 0.00136 0.00635 -0.01113
Li3 -0.00074 0.00281 -0.00171
Li4 -0.00508 -0.00742 -0.02404
Li5 0.00087 0.00319 -0.00719
Li6 -0.00376 0.00491 -0.00485
Li7 0.01100 0.01017 -0.00738
Li8 0.00115 -0.00227 -0.00477
O1 0.06135 0.07404 -0.06466
O2 -0.00355 0.00260 0.00421
O3 -0.00141 -0.00393 -0.00295
F1 0.00220 -0.00326 0.00140
F2 0.02880 0.04586 -0.05319
F3 -0.00085 0.00287 0.00205
F4 -0.00115 -0.00427 0.00326
F5 -0.00082 -0.00276 0.00198
F6 -0.00324 -0.00523 -0.00264
F7 -0.00581 0.00686 0.00404
F8 0.00143 0.00132 0.00453
F9 0.00032 0.00344 0.00201
F10 0.01216 0.01270 -0.06113
F11 0.00271 -0.00413 -0.00381
F12 -0.00245 -0.00043 -0.00418
F13 -0.04170 0.04306 -0.10903
F14 -0.01169 -0.00271 -0.00614
F15 0.00085 0.00186 -0.00018
F16 -0.00067 -0.00163 -0.00116
F17 -0.00068 0.00020 0.00080
F18 0.00156 0.00673 0.00094
F19 -0.00284 -0.00922 0.01024
F20 0.00025 -0.00742 0.01382
F21 -0.00143 0.00016 0.00357
F22 0.00230 -0.00427 0.01164
F23 -0.00392 0.00145 0.01105
F24 0.00002 -0.00213 0.00425
F25 -0.00009 0.00249 0.00132
F26 -0.01989 0.04698 -0.09588
F27 -0.00740 -0.00482 0.00753
F28 0.00030 -0.00045 0.00412
F29 0.00118 -0.00633 0.00004
F30 0.00399 -0.00720 -0.00432
F31 -0.00245 0.00380 0.00577
F32 0.00305 0.00961 0.00366
F33 -0.00293 -0.00921 0.00008
F34 -0.00023 -0.00405 -0.00055
F35 -0.00060 -0.00268 0.00201
F36 0.00248 0.02194 -0.05125
Na1 -0.00360 0.02232 0.00248
Na2 -0.00969 -0.00815 0.01307
Na3 0.00311 -0.00654 -0.00198
Na4 0.00060 -0.00153 -0.00585
Na5 -0.00802 0.01772 -0.00488
Na6 0.00256 -0.00598 0.00041
Na7 -0.00219 0.00127 0.00893
Si1 0.00145 0.01265 0.00212
Si2 0.00036 0.01046 0.00937
Si3 -0.00051 -0.01336 -0.00656
Si4 -0.03958 -0.26403 0.45136
Si5 0.03766 0.02112 -0.01310
Si6 0.00146 -0.00534 -0.01264
K1 0.00013 0.00385 0.00216
K2 -0.00154 0.00353 -0.00552
K3 -0.00301 -0.01034 0.00424

Si5 moved by 0.01500 0.00001 0.00005
Li1 0.01377 0.00914 0.01180
Li2 0.00210 -0.00040 0.00141
Li3 -0.00263 0.00055 -0.00118
Li4 0.00004 0.00022 -0.00295
Li5 0.00370 0.00035 -0.00036
Li6 -0.00371 0.00020 -0.00112
Li7 0.00244 0.00005 -0.00065
Li8 0.00153 0.00011 -0.00037
O1 0.14150 0.04077 -0.07088
O2 0.00024 -0.00051 0.00247
O3 0.00180 0.00008 0.00148
F1 -0.00418 -0.00538 -0.00015
F2 -0.00675 -0.00242 0.00139
F3 -0.00040 0.00114 0.00017
F4 0.00032 -0.00314 -0.00193
F5 0.08337 0.01415 -0.02493
F6 -0.00029 -0.00059 -0.00052
F7 0.05974 -0.02523 -0.00588
F8 0.00003 0.00057 0.00295
F9 0.00026 0.00227 0.00088
F10 -0.01684 0.00304 0.00557
F11 -0.00032 -0.00157 -0.00059
F12 -0.00041 0.00370 -0.00077
F13 -0.01923 -0.00315 -0.00600
F14 0.10093 -0.00200 0.05269
F15 0.00210 0.00021 -0.00185
F16 0.00004 0.00176 0.00065
F17 -0.00135 -0.00200 0.00130
F18 0.00053 0.00163 -0.00121
F19 -0.00093 -0.00059 0.00069
F20 -0.01120 0.00068 -0.00110
F21 0.00041 0.00234 -0.00114
F22 0.00198 0.00120 -0.00030
F23 -0.00212 -0.00058 0.00067
F24 0.00030 0.00123 0.00330
F25 0.00065 0.00079 -0.00030
F26 -0.00376 -0.01261 0.01314
F27 0.07613 -0.00478 0.03719
F28 -0.00010 -0.00192 -0.00161
F29 -0.00459 0.00315 -0.00092
F30 0.00132 0.00006 -0.00084
F31 0.00060 -0.00409 -0.00548
F32 0.00296 0.00210 0.00273
F33 0.05909 -0.03717 -0.00613
F34 0.00150 0.00223 0.00075
F35 -0.00303 0.00241 0.00090
F36 -0.00181 -0.01494 -0.00475
Na1 0.00046 0.00189 -0.00090
Na2 -0.01529 -0.00930 0.00693
Na3 0.00316 -0.00122 0.00434
Na4 -0.01404 -0.00564 -0.01095
Na5 0.02746 0.00242 -0.00147
Na6 -0.00409 -0.00250 0.00006
Na7 0.00312 -0.00924 -0.01105
Si1 0.01119 0.00242 0.00108
Si2 -0.00478 -0.00512 -0.00099
Si3 -0.00468 -0.00504 -0.00102
Si4 0.06894 0.04261 -0.01978
Si5 -0.54187 -0.00037 0.02938
Si6 0.00074 0.00201 0.00360
K1 0.00027 0.01147 0.00445
K2 -0.00985 0.00355 -0.00221
K3 0.00345 -0.00093 0.00024

Si5 moved by -0.01500 -0.00001 -0.00005
Li1 -0.01387 -0.00679 -0.01030
Li2 -0.00295 0.00152 -0.00168
Li3 0.00101 0.00149 0.00058
Li4 0.00163 0.00129 0.00481
Li5 -0.00205 0.00017 0.00090
Li6 0.00178 0.00003 0.00085
Li7 -0.00245 0.00019 0.00018
Li8 0.00047 0.00060 -0.00011
O1 -0.15242 -0.04696 0.07933
O2 -0.00472 -0.00016 0.00073
O3 -0.00090 -0.00163 0.00099
F1 0.00897 0.00537 0.00279
F2 0.00764 0.00367 -0.00101
F3 -0.00178 0.00069 -0.00051
F4 -0.00064 -0.00086 0.00133
F5 -0.07812 -0.01117 0.02112
F6 -0.00113 -0.00047 -0.00023
F7 -0.05947 0.02669 0.00837
F8 0.00322 0.00091 0.00429
F9 -0.00105 -0.00245 -0.00376
F10 0.01912 -0.00229 -0.00947
F11 0.00267 0.00128 0.00037
F12 -0.00182 -0.00438 0.00223
F13 0.02069 0.00360 0.00683
F14 -0.09600 -0.00005 -0.04510
F15 -0.00180 -0.00020 0.00091
F16 -0.00259 -0.00078 0.00162
F17 0.00119 0.00079 0.00107
F18 0.00185 0.00319 -0.00025
F19 0.00254 0.00117 0.00011
F20 0.01034 -0.00148 0.00144
F21 0.00022 -0.00204 0.00189
F22 -0.00330 -0.00129 0.00058
F23 0.00127 -0.00105 -0.00165
F24 -0.00090 -0.00043 -0.00323
F25 -0.00146 -0.00017 -0.00146
F26 0.00402 0.01264 -0.01458
F27 -0.07884 0.00454 -0.03897
F28 0.00288 -0.00129 0.00024
F29 0.00554 -0.00292 0.00154
F30 -0.00195 0.00003 -0.00008
F31 -0.00234 0.00412 0.00069
F32 -0.00377 -0.00152 -0.00269
F33 -0.05811 0.03337 0.00624
F34 -0.00112 -0.00117 -0.00020
F35 0.00252 -0.00305 0.00014
F36 0.00180 0.01785 0.00481
Na1 -0.00058 -0.00353 -0.00010
Na2 0.01528 0.00858 -0.00700
Na3 -0.00486 0.00021 -0.00233
Na4 0.01411 0.00351 0.01144
Na5 -0.02802 -0.00154 0.00044
Na6 0.00538 0.00095 -0.00011
Na7 -0.00322 0.00969 0.01063
Si1 -0.00852 0.00286 -0.00315
Si2 0.00413 0.00447 -0.00424
Si3 0.00691 0.00195 0.00525
Si4 -0.06708 -0.04586 0.02024
Si5 0.54048 0.00554 -0.04181
Si6 -0.00230 -0.00389 -0.00501
K1 -0.00155 -0.01035 -0.00507
K2 0.00743 -0.00212 0.00001
K3 -0.00350 -0.00102 -0.00096

Si5 moved by -0.00222 0.01484 -0.00003
Li1 0.00110 -0.00558 0.00466
Li2 -0.00134 0.00018 -0.00281
Li3 -0.00128 0.00187 0.00385
Li4 0.00065 0.00126 -0.00291
Li5 0.00069 -0.00070 0.00045
Li6 -0.00031 0.00049 -0.00267
Li7 -0.00021 0.00282 -0.00240
Li8 0.00078 0.00326 -0.00231
O1 0.02413 0.07396 -0.02319
O2 -0.00239 -0.00066 -0.00320
O3 -0.00004 -0.01136 0.00032
F1 0.00017 -0.00352 0.00185
F2 -0.00043 -0.00049 0.00267
F3 -0.00009 -0.00198 0.00017
F4 -0.00007 -0.00088 -0.00241
F5 -0.00171 0.05731 -0.00346
F6 -0.00082 -0.00636 -0.00065
F7 -0.03245 0.12490 0.02016
F8 0.00065 0.00095 -0.00012
F9 0.00041 -0.00634 -0.01023
F10 -0.00563 0.00363 0.00337
F11 0.00130 -0.00465 -0.00053
F12 -0.00015 -0.01801 0.00594
F13 -0.00181 0.00272 -0.00308
F14 -0.01726 0.05699 -0.01058
F15 0.00156 0.00102 -0.00476
F16 0.00061 -0.01222 -0.00168
F17 0.00060 -0.00715 0.00268
F18 0.00076 0.00119 -0.00197
F19 0.00083 -0.00065 0.00153
F20 -0.00014 0.00274 0.00117
F21 0.00080 -0.00120 0.00461
F22 0.00017 0.00014 0.00484
F23 -0.00020 -0.00155 0.00219
F24 0.00001 0.00168 -0.00085
F25 -0.00110 -0.00328 -0.00044
F26 -0.00047 -0.00026 0.00279
F27 -0.01140 0.05356 -0.00525
F28 0.00039 -0.00093 -0.00297
F29 0.00427 -0.00352 -0.00021
F30 -0.00004 -0.00510 -0.00004
F31 -0.00493 -0.00085 -0.01175
F32 0.00004 0.00179 0.00128
F33 -0.04800 0.24207 0.03517
F34 0.00160 -0.00936 -0.00389
F35 0.00392 -0.00610 0.00185
F36 -0.00724 -0.00096 0.00417
Na1 0.00023 0.00338 -0.00151
Na2 -0.00307 0.01464 -0.02815
Na3 -0.00087 -0.00117 -0.00122
Na4 -0.00157 -0.01048 0.02093
Na5 0.00026 -0.00705 0.00031
Na6 0.00506 0.01720 0.00462
Na7 -0.01110 -0.00564 0.01434
Si1 -0.00225 0.02212 -0.00034
Si2 -0.00232 0.03491 -0.00180
Si3 0.00052 0.00402 0.01003
Si4 0.02305 0.00311 -0.01442
Si5 0.07660 -0.62050 -0.01056
Si6 0.00131 0.00013 0.01269
K1 0.00972 0.00500 0.01016
K2 0.00130 0.01316 -0.01725
K3 -0.00286 0.00637 0.00074

Si5 moved by 0.00222 -0.01484 0.00003
Li1 -0.00116 0.00807 -0.00294
Li2 0.00047 0.00092 0.00256
Li3 -0.00033 0.00017 -0.00442
Li4 0.00101 0.00026 0.00475
Li5 0.00097 0.00124 0.00013
Li6 -0.00162 -0.00026 0.00241
Li7 0.00022 -0.00256 0.00194
Li8 0.00121 -0.00255 0.00181
O1 -0.02429 -0.07389 0.02194
O2 -0.00208 -0.00001 0.00640
O3 0.00100 0.00985 0.00216
F1 0.00463 0.00357 0.00079
F2 0.00131 0.00165 -0.00225
F3 -0.00208 0.00381 -0.00049
F4 -0.00023 -0.00313 0.00180
F5 0.00030 -0.05732 0.00551
F6 -0.00062 0.00528 -0.00014
F7 0.03837 -0.14028 -0.02261
F8 0.00261 0.00054 0.00736
F9 -0.00122 0.00617 0.00739
F10 0.00794 -0.00294 -0.00717
F11 0.00104 0.00438 0.00032
F12 -0.00210 0.01743 -0.00452
F13 0.00322 -0.00246 0.00394
F14 0.01542 -0.05869 0.01013
F15 -0.00126 -0.00100 0.00382
F16 -0.00314 0.01315 0.00391
F17 -0.00074 0.00596 -0.00031
F18 0.00164 0.00362 0.00053
F19 0.00078 0.00123 -0.00075
F20 -0.00071 -0.00352 -0.00094
F21 -0.00018 0.00149 -0.00387
F22 -0.00146 -0.00021 -0.00455
F23 -0.00065 -0.00008 -0.00316
F24 -0.00062 -0.00089 0.00089
F25 0.00029 0.00389 -0.00129
F26 0.00074 0.00027 -0.00423
F27 0.01235 -0.05404 0.00926
F28 0.00242 -0.00230 0.00159
F29 -0.00329 0.00385 0.00082
F30 -0.00057 0.00519 -0.00090
F31 0.00325 0.00086 0.00702
F32 -0.00084 -0.00120 -0.00121
F33 0.04284 -0.21902 -0.02903
F34 -0.00121 0.01038 0.00442
F35 -0.00436 0.00546 -0.00080
F36 0.00736 0.00369 -0.00417
Na1 -0.00037 -0.00500 0.00052
Na2 0.00319 -0.01558 0.02867
Na3 -0.00082 0.00017 0.00319
Na4 0.00172 0.00853 -0.02059
Na5 -0.00097 0.00774 -0.00123
Na6 -0.00382 -0.01891 -0.00473
Na7 0.01085 0.00595 -0.01474
Si1 0.00481 -0.01695 -0.00172
Si2 0.00162 -0.03555 -0.00332
Si3 0.00170 -0.00715 -0.00587
Si4 -0.02105 -0.00554 0.01425
Si5 -0.07892 0.61214 0.00316
Si6 -0.00292 -0.00200 -0.01414
K1 -0.01087 -0.00394 -0.01074
K2 -0.00366 -0.01160 0.01484
K3 0.00285 -0.00828 -0.00146

Si5 moved by -0.00004 -0.00700 0.01327
Li1 0.01401 0.01595 0.00092
Li2 0.00176 -0.00336 0.00719
Li3 -0.00122 0.00365 0.00237
Li4 0.00066 -0.00281 0.00980
Li5 0.00001 0.00206 0.00519
Li6 -0.00200 -0.00320 0.00755
Li7 0.00021 -0.00423 0.00344
Li8 0.00124 -0.00168 0.00228
O1 -0.09246 -0.06837 0.12471
O2 0.00061 -0.00528 -0.00190
O3 0.00121 0.00432 0.00425
F1 0.00711 0.00588 0.00491
F2 0.00287 0.00490 0.00042
F3 -0.00206 0.00230 -0.00401
F4 -0.00092 -0.00658 -0.00403
F5 -0.02477 -0.03505 0.07021
F6 -0.00054 0.00156 -0.00069
F7 0.00507 -0.03920 0.04782
F8 0.00094 -0.00210 0.00044
F9 -0.00023 -0.00185 -0.00150
F10 0.01241 0.00011 -0.00969
F11 0.00052 0.00227 0.00260
F12 -0.00136 0.00681 0.00101
F13 0.01342 -0.00065 0.02220
F14 0.04813 -0.03099 0.09719
F15 0.00073 -0.00262 -0.00343
F16 -0.00278 0.00539 0.00503
F17 -0.00037 0.00382 0.00166
F18 0.00069 0.00035 -0.00257
F19 0.00085 0.00250 -0.00457
F20 -0.00354 -0.00175 -0.00500
F21 -0.00036 0.00576 -0.00711
F22 -0.00191 0.00484 -0.00970
F23 -0.00075 0.00174 -0.00566
F24 0.00093 -0.00123 -0.00689
F25 0.00041 0.00175 -0.00424
F26 0.00275 0.00940 -0.01164
F27 0.03171 -0.03197 0.09674
F28 0.00151 -0.00454 -0.00284
F29 0.00008 -0.00148 0.00531
F30 -0.00051 0.00330 -0.00192
F31 -0.00100 -0.00707 -0.00466
F32 -0.00021 -0.00374 -0.00990
F33 0.01034 -0.07721 0.03927
F34 -0.00006 0.00175 0.00229
F35 -0.00339 0.00525 0.00327
F36 0.00405 0.01684 0.00663
Na1 -0.00021 -0.00535 0.00164
Na2 0.00638 -0.03144 0.01936
Na3 0.00082 -0.00109 0.00939
Na4 -0.00694 0.02179 0.01684
Na5 -0.00611 0.00317 -0.01299
Na6 0.00027 -0.00455 -0.00487
Na7 -0.00385 0.01421 0.00133
Si1 0.00085 -0.00895 -0.01345
Si2 0.00059 -0.01317 -0.00591
Si3 -0.00003 0.00483 0.01563
Si4 -0.04910 -0.04022 0.00045
Si5 0.03679 0.28970 -0.50783
Si6 -0.00076 0.01033 0.00876
K1 -0.00087 0.00858 -0.00528
K2 -0.00161 -0.01942 0.00757
K3 -0.00004 -0.00391 -0.00348

Si5 moved by 0.00004 0.00700 -0.01327
Li1 -0.01415 -0.01359 0.00076
Li2 -0.00266 0.00446 -0.00746
Li3 -0.00039 -0.00162 -0.00299
Li4 0.00097 0.00433 -0.00793
Li5 0.00167 -0.00154 -0.00463
Li6 0.00007 0.00340 -0.00786
Li7 -0.00020 0.00447 -0.00393
Li8 0.00075 0.00239 -0.00274
O1 0.08187 0.06374 -0.11923
O2 -0.00506 0.00459 0.00509
O3 -0.00028 -0.00583 -0.00177
F1 -0.00233 -0.00585 -0.00231
F2 -0.00198 -0.00370 0.00002
F3 -0.00012 -0.00050 0.00367
F4 0.00063 0.00261 0.00343
F5 0.02949 0.03754 -0.07310
F6 -0.00088 -0.00261 -0.00005
F7 -0.00477 0.04161 -0.04526
F8 0.00233 0.00358 0.00682
F9 -0.00058 0.00165 -0.00140
F10 -0.01009 0.00059 0.00592
F11 0.00181 -0.00253 -0.00282
F12 -0.00088 -0.00746 0.00047
F13 -0.01190 0.00100 -0.02131
F14 -0.04318 0.02925 -0.09107
F15 -0.00043 0.00261 0.00250
F16 0.00023 -0.00442 -0.00280
F17 0.00022 -0.00502 0.00069
F18 0.00171 0.00445 0.00111
F19 0.00076 -0.00191 0.00538
F20 0.00270 0.00098 0.00525
F21 0.00095 -0.00544 0.00785
F22 0.00064 -0.00494 0.01003
F23 -0.00009 -0.00338 0.00467
F24 -0.00156 0.00206 0.00698
F25 -0.00121 -0.00116 0.00246
F26 -0.00240 -0.00931 0.01022
F27 -0.03750 0.03152 -0.10168
F28 0.00128 0.00133 0.00145
F29 0.00085 0.00182 -0.00471
F30 -0.00011 -0.00318 0.00103
F31 -0.00072 0.00711 -0.00016
F32 -0.00058 0.00426 0.00985
F33 -0.01016 0.07431 -0.03830
F34 0.00045 -0.00066 -0.00173
F35 0.00293 -0.00590 -0.00228
F36 -0.00400 -0.01399 -0.00651
Na1 0.00007 0.00370 -0.00266
Na2 -0.00613 0.03003 -0.01897
Na3 -0.00249 0.00011 -0.00740
Na4 0.00719 -0.02419 -0.01654
Na5 0.00546 -0.00243 0.01210
Na6 0.00100 0.00301 0.00483
Na7 0.00365 -0.01375 -0.00190
Si1 0.00178 0.01411 0.01147
Si2 -0.00126 0.01247 0.00066
Si3 0.00226 -0.00782 -0.01133
Si4 0.05072 0.03734 -0.00059
Si5 -0.03442 -0.28700 0.50138
Si6 -0.00085 -0.01223 -0.01017
K1 -0.00039 -0.00754 0.00457
K2 -0.00075 0.02113 -0.00986
K3 0.00001 0.00201 0.00277

Si6 moved by 0.01500 0.00001 0.00005
Li1 -0.01502 -0.00577 -0.01368
Li2 -0.00427 -0.00144 0.00062
Li3 0.02200 0.01946 -0.01346
Li4 -0.00266 -0.00319 0.00085
Li5 0.01636 -0.01974 0.00418
Li6 0.00111 0.00259 -0.00054
Li7 0.00188 -0.00040 0.00071
Li8 -0.00891 0.00309 -0.00338
O1 0.00149 0.00036 0.00037
O2 0.18345 -0.05063 -0.02650
O3 0.00399 0.00017 0.00317
F1 0.00223 0.00003 0.00126
F2 0.00087 0.00050 0.00033
F3 -0.01172 0.00282 -0.00172
F4 0.05855 0.02742 -0.00555
F5 -0.00204 -0.00062 0.00074
F6 -0.00417 -0.00123 -0.00130
F7 -0.00006 -0.00088 -0.00054
F8 0.06751 0.00385 0.04804
F9 -0.01995 -0.00231 -0.01638
F10 0.00352 -0.00086 -0.00255
F11 0.00195 0.00034 -0.00090
F12 -0.00200 -0.00007 0.00062
F13 0.00245 -0.00011 0.00353
F14 -0.00182 -0.00167 -0.00020
F15 -0.02890 -0.00352 0.00541
F16 -0.00255 0.00027 0.00179
F17 0.00247 -0.00153 0.00396
F18 0.06817 0.04301 -0.00954
F19 0.00231 0.00587 -0.00233
F20 -0.00030 0.01051 0.00464
F21 -0.00177 -0.00027 0.00022
F22 0.00082 -0.00088 -0.00033
F23 0.00334 -0.00299 -0.00100
F24 -0.01105 -0.00334 -0.00099
F25 -0.00036 0.01553 -0.01365
F26 0.00175 0.00052 -0.00003
F27 0.00158 -0.00153 0.00049
F28 0.12087 -0.02440 -0.01508
F29 0.00203 0.00107 -0.00181
F30 -0.00115 -0.00137 0.00171
F31 0.05293 -0.00178 0.00554
F32 -0.01089 0.01843 0.00574
F33 -0.00059 -0.00118 0.00053
F34 -0.00238 -0.00465 0.00764
F35 0.00157 0.00038 -0.00003
F36 0.00158 0.00132 -0.00055
Na1 -0.00315 -0.00208 -0.00060
Na2 0.00079 -0.00062 -0.00040
Na3 0.00361 0.00737 0.00409
Na4 0.00980 0.00956 0.01058
Na5 0.00029 -0.00019 -0.00172
Na6 -0.00072 -0.00295 0.00617
Na7 -0.00692 -0.00194 -0.01102
Si1 -0.00386 0.00127 -0.00096
Si2 0.00283 0.00423 -0.00785
Si3 0.09162 -0.04411 0.02179
Si4 -0.00517 -0.00038 -0.00210
Si5 0.00044 0.00285 -0.00180
Si6 -0.59423 0.00394 0.01340
K1 0.00658 0.00105 0.00525
K2 0.00016 0.00006 -0.00025
K3 0.00367 0.00080 -0.00469

Si6 moved by -0.01500 -0.00001 -0.00005
Li1 0.01508 0.00815 0.01538
Li2 0.00342 0.00255 -0.00089
Li3 -0.02341 -0.01709 0.01261
Li4 0.00429 0.00467 0.00100
Li5 -0.01478 0.02045 -0.00360
Li6 -0.00308 -0.00237 0.00025
Li7 -0.00188 0.00066 -0.00119
Li8 0.01083 -0.00234 0.00288
O1 -0.00251 -0.00123 -0.00098
O2 -0.16728 0.04204 0.02537
O3 -0.00302 -0.00169 -0.00068
F1 0.00255 -0.00001 0.00136
F2 0.00000 0.00070 0.00009
F3 0.00953 -0.00091 0.00136
F4 -0.05897 -0.03093 0.00489
F5 0.00114 0.00088 0.00087
F6 0.00274 0.00015 0.00056
F7 0.00060 0.00249 0.00307
F8 -0.06380 -0.00242 -0.04131
F9 0.01906 0.00219 0.01340
F10 -0.00113 0.00152 -0.00133
F11 0.00038 -0.00062 0.00069
F12 -0.00023 -0.00058 0.00082
F13 -0.00100 0.00045 -0.00265
F14 0.00097 -0.00023 0.00080
F15 0.02950 0.00366 -0.00638
F16 0.00000 0.00068 0.00047
F17 -0.00262 0.00031 -0.00156
F18 -0.06557 -0.03933 0.00833
F19 -0.00074 -0.00533 0.00314
F20 -0.00055 -0.01133 -0.00439
F21 0.00239 0.00058 0.00054
F22 -0.00210 0.00082 0.00062
F23 -0.00417 0.00131 0.00001
F24 0.01045 0.00405 0.00107
F25 -0.00041 -0.01476 0.01178
F26 -0.00148 -0.00043 -0.00143
F27 -0.00140 0.00123 0.00250
F28 -0.13230 0.02772 0.01796
F29 -0.00108 -0.00075 0.00239
F30 0.00057 0.00145 -0.00264
F31 -0.05480 0.00174 -0.01084
F32 0.01006 -0.01781 -0.00570
F33 0.00074 -0.00128 -0.00016
F34 0.00278 0.00563 -0.00702
F35 -0.00204 -0.00100 0.00105
F36 -0.00156 0.00151 0.00065
Na1 0.00304 0.00042 -0.00039
Na2 -0.00074 -0.00017 0.00041
Na3 -0.00522 -0.00840 -0.00209
Na4 -0.00965 -0.01154 -0.01003
Na5 -0.00094 0.00095 0.00080
Na6 0.00190 0.00138 -0.00621
Na7 0.00666 0.00229 0.01043
Si1 0.00648 0.00392 -0.00108
Si2 -0.00356 -0.00479 0.00260
Si3 -0.08862 0.04037 -0.01765
Si4 0.00735 -0.00236 0.00189
Si5 -0.00262 -0.00198 -0.00453
Si6 0.58469 -0.00388 -0.01349
K1 -0.00776 0.00003 -0.00596
K2 -0.00256 0.00141 -0.00199
K3 -0.00365 -0.00273 0.00403

Si6 moved by -0.00222 0.01484 -0.00003
Li1 -0.00281 0.00656 0.02467
Li2 -0.00306 0.01406 0.00079
Li3 0.01787 -0.01768 -0.00804
Li4 -0.00204 0.01042 0.00253
Li5 -0.01211 0.00968 -0.00063
Li6 0.00377 0.00976 -0.00245
Li7 -0.00155 0.00466 -0.00242
Li8 -0.00510 0.02195 -0.01401
O1 0.00076 -0.00118 -0.00509
O2 -0.07041 0.08544 0.01142
O3 0.00330 0.00079 0.00763
F1 0.00149 -0.00260 0.00265
F2 0.00021 -0.00133 0.00026
F3 -0.00450 0.00134 0.00076
F4 0.01235 0.14300 -0.01654
F5 -0.00062 -0.00105 -0.00204
F6 -0.00009 0.00043 0.00281
F7 -0.00026 0.00143 -0.00105
F8 -0.00314 0.05510 0.01078
F9 0.00787 0.00874 0.01000
F10 0.00314 -0.00394 -0.00793
F11 0.00014 0.00044 0.00404
F12 -0.00172 -0.00085 0.00365
F13 0.00028 0.00047 -0.00500
F14 -0.00131 -0.00124 -0.00269
F15 0.01313 0.00576 -0.00460
F16 -0.00170 0.00101 0.00351
F17 0.00072 -0.00561 0.01277
F18 0.03485 0.14358 -0.02538
F19 0.00626 -0.01049 0.00492
F20 0.00388 -0.00936 -0.00594
F21 -0.00088 -0.00600 0.00005
F22 -0.00043 -0.01160 -0.00051
F23 0.00216 -0.01666 -0.00160
F24 -0.00642 -0.00038 0.00080
F25 0.00710 -0.00395 0.00489
F26 0.00088 -0.00324 -0.00132
F27 -0.00314 -0.00170 -0.00662
F28 -0.05383 0.06550 0.00938
F29 0.00050 0.00039 0.00043
F30 -0.00416 -0.00113 0.00806
F31 -0.00924 0.05398 0.00320
F32 0.00334 -0.00490 -0.00372
F33 0.00015 -0.00263 -0.00197
F34 -0.00051 0.00524 0.00129
F35 0.00050 -0.00338 0.00284
F36 -0.00002 0.00181 -0.00031
Na1 -0.00150 0.00386 -0.00980
Na2 0.00023 0.00208 0.00085
Na3 0.00747 0.01233 0.01006
Na4 0.01053 -0.00521 0.01023
Na5 -0.00082 0.00282 0.00293
Na6 -0.00029 -0.00552 -0.00627
Na7 -0.00227 -0.00182 0.01107
Si1 -0.00017 0.00794 -0.01333
Si2 0.00120 -0.00548 -0.01588
Si3 -0.04098 0.00469 -0.00437
Si4 -0.00043 0.00442 0.00814
Si5 0.00159 0.00157 0.01006
Si6 0.09059 -0.56042 -0.01197
K1 -0.00094 -0.00300 -0.00027
K2 -0.00101 0.00610 -0.00177
K3 0.00114 -0.00492 -0.00405

Si6 moved by 0.00222 -0.01484 0.00003
Li1 0.00268 -0.00426 -0.02275
Li2 0.00218 -0.01290 -0.00103
Li3 -0.01941 0.01961 0.00740
Li4 0.00373 -0.00893 -0.00070
Li5 0.01361 -0.00918 0.00122
Li6 -0.00569 -0.00954 0.00215
Li7 0.00152 -0.00441 0.00192
Li8 0.00707 -0.02145 0.01369
O1 -0.00181 0.00031 0.00449
O2 0.06931 -0.08658 -0.00895
O3 -0.00236 -0.00231 -0.00515
F1 0.00330 0.00263 -0.00005
F2 0.00067 0.00254 0.00018
F3 0.00231 0.00045 -0.00110
F4 -0.00736 -0.13248 0.01331
F5 -0.00029 0.00132 0.00364
F6 -0.00132 -0.00148 -0.00355
F7 0.00079 0.00021 0.00361
F8 0.00704 -0.05331 -0.00142
F9 -0.00867 -0.00895 -0.01283
F10 -0.00075 0.00463 0.00411
F11 0.00220 -0.00071 -0.00426
F12 -0.00052 0.00019 -0.00219
F13 0.00118 -0.00012 0.00589
F14 0.00046 -0.00066 0.00328
F15 -0.01272 -0.00576 0.00362
F16 -0.00085 -0.00005 -0.00126
F17 -0.00086 0.00441 -0.01046
F18 -0.03885 -0.15371 0.02777
F19 -0.00458 0.01100 -0.00407
F20 -0.00465 0.00857 0.00615
F21 0.00152 0.00630 0.00072
F22 -0.00091 0.01150 0.00080
F23 -0.00299 0.01508 0.00060
F24 0.00580 0.00122 -0.00073
F25 -0.00803 0.00450 -0.00665
F26 -0.00062 0.00333 -0.00011
F27 0.00327 0.00138 0.00954
F28 0.05279 -0.06759 -0.00964
F29 0.00045 -0.00007 0.00014
F30 0.00352 0.00123 -0.00895
F31 0.00729 -0.05407 -0.00898
F32 -0.00419 0.00541 0.00374
F33 -0.00001 0.00016 0.00231
F34 0.00091 -0.00417 -0.00077
F35 -0.00098 0.00275 -0.00185
F36 0.00003 0.00102 0.00042
Na1 0.00138 -0.00548 0.00872
Na2 -0.00018 -0.00285 -0.00084
Na3 -0.00925 -0.01339 -0.00810
Na4 -0.01032 0.00299 -0.00976
Na5 0.00015 -0.00206 -0.00383
Na6 0.00153 0.00400 0.00621
Na7 0.00210 0.00227 -0.01161
Si1 0.00279 -0.00279 0.01137
Si2 -0.00187 0.00481 0.01063
Si3 0.04362 -0.00750 0.00855
Si4 0.00263 -0.00718 -0.00843
Si5 -0.00369 -0.00072 -0.01633
Si6 -0.09133 0.55841 0.00762
K1 -0.00026 0.00407 -0.00035
K2 -0.00137 -0.00461 -0.00045
K3 -0.00116 0.00303 0.00332

Si6 moved by -0.00004 -0.00700 0.01327
Li1 -0.00998 0.02182 0.00081
Li2 0.00173 -0.00530 -0.00322
Li3 -0.02321 0.00214 0.00037
Li4 0.00288 -0.00262 -0.00117
Li5 0.00435 0.00023 -0.00637
Li6 -0.00419 -0.00594 -0.00031
Li7 0.00067 -0.00334 0.00100
Li8 0.00603 -0.01830 0.00614
O1 0.00019 -0.00392 -0.00413
O2 -0.00196 -0.03310 0.05999
O3 -0.00156 0.00290 -0.00828
F1 0.00250 0.00295 -0.00283
F2 0.00156 0.00093 -0.00277
F3 0.00271 0.00068 0.00311
F4 -0.01091 -0.07738 0.05824
F5 -0.00160 -0.00187 0.00029
F6 -0.00091 0.00187 -0.00300
F7 -0.00152 -0.00467 -0.00415
F8 0.03847 -0.01626 0.15936
F9 -0.00149 0.00041 0.00671
F10 0.00282 -0.00468 -0.00449
F11 0.00241 0.00260 -0.00785
F12 -0.00063 0.00336 -0.00411
F13 0.00168 -0.00217 -0.00450
F14 -0.00217 -0.00373 -0.00223
F15 -0.00310 -0.00383 0.00538
F16 -0.00065 0.00200 -0.00314
F17 -0.00060 0.01057 -0.01146
F18 -0.03148 -0.09843 0.06478
F19 -0.00339 0.00757 0.00128
F20 -0.00025 -0.00210 0.00413
F21 0.00112 0.00322 0.00086
F22 -0.00116 0.00621 0.00202
F23 -0.00246 0.00862 0.00210
F24 0.00560 0.00162 0.00363
F25 -0.00801 -0.00036 0.00546
F26 -0.00007 0.00080 -0.00289
F27 -0.00170 -0.00658 -0.00130
F28 -0.00287 -0.02435 0.04923
F29 0.00080 0.00362 -0.00906
F30 0.00226 0.00323 -0.00611
F31 0.00835 -0.02259 0.08604
F32 0.00014 -0.00196 0.00293
F33 -0.00015 -0.00430 -0.00268
F34 0.00366 0.00380 -0.00559
F35 -0.00058 0.00272 -0.00368
F36 0.00148 -0.00037 -0.00724
Na1 0.00088 -0.00990 0.00743
Na2 0.00033 -0.00136 0.00221
Na3 -0.00413 -0.00259 -0.00866
Na4 0.00569 0.00967 -0.00935
Na5 -0.00048 0.00227 0.00176
Na6 0.00944 -0.00774 0.01536
Na7 -0.01082 0.01108 0.00767
Si1 0.00230 -0.01385 0.02490
Si2 -0.00245 -0.01004 0.01509
Si3 0.00894 0.00640 -0.02202
Si4 -0.00238 0.00518 0.01294
Si5 0.00133 0.01231 0.00663
Si6 0.01437 0.25565 -0.47955
K1 0.00836 0.00165 0.00747
K2 -0.00115 -0.00156 -0.00017
K3 -0.00510 -0.00281 0.00693

Si6 moved by 0.00004 0.00700 -0.01327
Li1 0.00983 -0.01935 0.00076
Li2 -0.00260 0.00640 0.00297
Li3 0.02180 -0.00009 -0.00084
Li4 -0.00122 0.00415 0.00302
Li5 -0.00267 0.00022 0.00699
Li6 0.00225 0.00615 0.00006
Li7 -0.00069 0.00360 -0.00147
Li8 -0.00405 0.01884 -0.00667
O1 -0.00123 0.00304 0.00351
O2 -0.00497 0.03328 -0.05627
O3 0.00246 -0.00443 0.01077
F1 0.00231 -0.00289 0.00547
F2 -0.00068 0.00026 0.00318
F3 -0.00490 0.00113 -0.00341
F4 0.01254 0.07888 -0.05929
F5 0.00068 0.00214 0.00134
F6 -0.00053 -0.00295 0.00223
F7 0.00205 0.00626 0.00669
F8 -0.04033 0.01538 -0.16653
F9 0.00069 -0.00060 -0.00947
F10 -0.00042 0.00535 0.00061
F11 -0.00007 -0.00287 0.00765
F12 -0.00162 -0.00403 0.00555
F13 -0.00021 0.00249 0.00539
F14 0.00132 0.00183 0.00280
F15 0.00348 0.00384 -0.00637
F16 -0.00191 -0.00104 0.00541
F17 0.00045 -0.01165 0.01375
F18 0.03094 0.09603 -0.06543
F19 0.00504 -0.00703 -0.00052
F20 -0.00059 0.00137 -0.00383
F21 -0.00050 -0.00293 -0.00012
F22 -0.00014 -0.00628 -0.00173
F23 0.00163 -0.01027 -0.00307
F24 -0.00621 -0.00079 -0.00358
F25 0.00711 0.00095 -0.00711
F26 0.00033 -0.00072 0.00140
F27 0.00186 0.00625 0.00428
F28 0.00725 0.02051 -0.05111
F29 0.00015 -0.00329 0.00969
F30 -0.00290 -0.00317 0.00518
F31 -0.00798 0.02422 -0.08126
F32 -0.00091 0.00244 -0.00291
F33 0.00028 0.00185 0.00304
F34 -0.00332 -0.00276 0.00614
F35 0.00008 -0.00331 0.00473
F36 -0.00145 0.00315 0.00729
Na1 -0.00101 0.00835 -0.00846
Na2 -0.00027 0.00060 -0.00217
Na3 0.00245 0.00161 0.01066
Na4 -0.00551 -0.01180 0.00970
Na5 -0.00018 -0.00153 -0.00270
Na6 -0.00808 0.00616 -0.01526
Na7 0.01072 -0.01083 -0.00821
Si1 0.00034 0.01891 -0.02695
Si2 0.00184 0.00946 -0.02032
Si3 -0.00667 -0.00933 0.02599
Si4 0.00455 -0.00786 -0.01310
Si5 -0.00345 -0.01143 -0.01294
Si6 -0.01136 -0.25515 0.48265
K1 -0.00963 -0.00061 -0.00814
K2 -0.00124 0.00304 -0.00209
K3 0.00502 0.00090 -0.00764

K1 moved by 0.01500 0.00001 0.00005
Li1 0.00048 0.00148 0.00127
Li2 -0.00009 0.00065 -0.00011
Li3 0.00278 -0.00051 -0.00426
Li4 0.00154 0.00102 0.00088
Li5 -0.00065 0.00047 0.00031
Li6 -0.00066 -0.00018 -0.00046
Li7 -0.00113 -0.00056 -0.00060
Li8 0.00164 0.00029 -0.00048
O1 -0.00385 -0.00302 0.00037
O2 -0.00743 0.00040 0.00179
O3 -0.00684 -0.00230 -0.00089
F1 0.00379 -0.00023 0.00457
F2 0.00086 0.00112 0.00023
F3 -0.00045 0.00016 0.00064
F4 -0.00203 -0.00319 -0.00133
F5 0.00149 -0.00032 -0.00065
F6 0.00223 0.00027 0.00005
F7 0.00012 0.00024 0.00086
F8 0.00733 0.00014 0.00501
F9 -0.00074 -0.00003 -0.00080
F10 -0.00076 0.00293 -0.00106
F11 0.00564 0.00620 -0.00267
F12 -0.00196 0.00075 0.00032
F13 0.00016 0.00054 0.00052
F14 0.00182 -0.00066 0.00073
F15 0.00199 0.00008 -0.00304
F16 -0.00017 0.00140 0.00078
F17 -0.00103 -0.00152 0.00206
F18 0.00064 0.00339 -0.00243
F19 0.00161 -0.00061 0.00005
F20 -0.00039 -0.00029 0.00027
F21 0.00073 0.00044 0.00060
F22 -0.00117 -0.00018 0.00004
F23 -0.00072 -0.00063 -0.00038
F24 -0.00027 0.00113 0.00102
F25 -0.00106 0.00021 -0.00057
F26 -0.00061 -0.00002 -0.00066
F27 -0.00088 -0.00124 0.00002
F28 0.00242 -0.00236 -0.00271
F29 0.00173 -0.00203 0.00187
F30 -0.00195 0.00177 -0.00007
F31 -0.00155 -0.00011 -0.00288
F32 -0.00135 -0.00046 0.00097
F33 0.00393 -0.00311 0.00087
F34 0.00542 0.00168 -0.00175
F35 -0.00225 -0.00067 0.00212
F36 -0.00039 0.00073 -0.00012
Na1 0.00151 0.00215 -0.00007
Na2 0.00015 0.00000 -0.00007
Na3 -0.00221 -0.00173 0.00162
Na4 0.00036 -0.00088 0.00037
Na5 -0.00031 -0.00229 -0.00387
Na6 0.00139 -0.00062 0.00019
Na7 0.00885 0.00076 -0.00059
Si1 0.01333 0.01214 -0.01309
Si2 0.01133 -0.01636 0.00269
Si3 0.00487 0.00009 -0.00275
Si4 0.00474 -0.00215 -0.00135
Si5 -0.00010 0.01101 0.00216
Si6 0.00636 -0.00020 0.00994
K1 -0.05556 -0.00481 0.00412
K2 -0.00147 0.00054 0.00071
K3 -0.00128 -0.00081 -0.00040

K1 moved by -0.01500 -0.00001 -0.00005
Li1 -0.00058 0.00091 0.00041
Li2 -0.00079 0.00047 -0.00016
Li3 -0.00439 0.00258 0.00371
Li4 0.00012 0.00049 0.00097
Li5 0.00231 0.00005 0.00023
Li6 -0.00126 0.00041 0.00018
Li7 0.00112 0.00079 0.00012
Li8 0.00035 0.00041 0.00001
O1 0.00279 0.00217 -0.00099
O2 0.00294 -0.00105 0.00138
O3 0.00777 0.00074 0.00340
F1 0.00105 0.00027 -0.00194
F2 0.00004 0.00009 0.00018
F3 -0.00173 0.00166 -0.00097
F4 0.00173 -0.00080 0.00071
F5 -0.00243 0.00057 0.00225
F6 -0.00373 -0.00130 -0.00082
F7 0.00038 0.00135 0.00166
F8 -0.00354 0.00132 0.00270
F9 -0.00008 -0.00014 -0.00206
F10 0.00315 -0.00222 -0.00280
F11 -0.00316 -0.00621 0.00227
F12 -0.00030 -0.00141 0.00112
F13 0.00131 -0.00020 0.00036
F14 -0.00270 -0.00124 -0.00018
F15 -0.00174 -0.00011 0.00228
F16 -0.00250 -0.00036 0.00142
F17 0.00088 0.00032 0.00031
F18 0.00176 0.00144 0.00096
F19 0.00001 0.00119 0.00075
F20 -0.00044 -0.00049 0.00001
F21 -0.00011 -0.00014 0.00015
F22 -0.00013 0.00009 0.00025
F23 -0.00012 -0.00100 -0.00060
F24 -0.00035 -0.00033 -0.00095
F25 0.00025 0.00041 -0.00119
F26 0.00088 0.00011 -0.00081
F27 0.00102 0.00091 0.00295
F28 0.00040 -0.00086 0.00132
F29 -0.00032 0.00232 -0.00141
F30 0.00133 -0.00171 -0.00085
F31 -0.00016 0.00014 -0.00191
F32 0.00054 0.00104 -0.00094
F33 -0.00414 0.00050 -0.00077
F34 -0.00582 -0.00039 0.00240
F35 0.00176 0.00004 -0.00107
F36 0.00041 0.00209 0.00019
Na1 -0.00166 -0.00375 -0.00094
Na2 -0.00009 -0.00077 0.00010
Na3 0.00051 0.00073 0.00037
Na4 -0.00019 -0.00125 0.00005
Na5 -0.00039 0.00304 0.00294
Na6 -0.00013 -0.00096 -0.00024
Na7 -0.00903 -0.00045 0.00009
Si1 -0.01072 -0.00682 0.01086
Si2 -0.01196 0.01599 -0.00798
Si3 -0.00257 -0.00318 0.00697
Si4 -0.00257 -0.00061 0.00115
Si5 -0.00191 -0.01017 -0.00844
Si6 -0.00795 -0.00169 -0.01128
K1 0.05447 0.00520 -0.00470
K2 -0.00090 0.00095 -0.00295
K3 0.00125 -0.00112 -0.00031

K1 moved by -0.00222 0.01484 -0.00003
Li1 0.00013 0.00149 0.00170
Li2 -0.00017 0.00111 0.00075
Li3 -0.00279 -0.00066 0.00270
Li4 0.00101 0.00185 0.00037
Li5 0.00115 0.00040 0.00333
Li6 -0.00128 0.00135 0.00086
Li7 0.00016 0.00428 0.00083
Li8 0.00107 0.00051 -0.00135
O1 -0.00317 -0.00282 -0.00094
O2 -0.00272 0.00101 0.00200
O3 0.00134 -0.00036 0.00271
F1 0.00211 0.00307 0.00274
F2 -0.00052 -0.00254 0.00054
F3 -0.00110 0.00064 0.00120
F4 0.00021 -0.00053 -0.00076
F5 -0.00106 0.00000 -0.00265
F6 0.00064 0.00289 0.00069
F7 -0.00017 -0.00202 -0.00051
F8 0.00087 0.00299 0.00359
F9 -0.00040 0.00002 -0.00044
F10 0.00358 -0.00319 -0.00265
F11 0.00549 0.01312 -0.00304
F12 0.00010 -0.00395 0.00226
F13 0.00085 -0.00133 -0.00034
F14 -0.00223 0.00604 -0.00143
F15 -0.00038 0.00200 -0.00105
F16 -0.00120 0.00264 0.00138
F17 -0.00057 -0.00112 0.00352
F18 0.00159 0.00269 0.00028
F19 -0.00011 -0.00203 -0.00191
F20 -0.00042 -0.00027 -0.00124
F21 0.00050 -0.00251 0.00048
F22 -0.00065 -0.00060 -0.00006
F23 -0.00029 -0.00171 0.00005
F24 0.00048 0.00009 -0.00224
F25 -0.00084 0.00009 0.00031
F26 0.00036 -0.00196 -0.00013
F27 -0.00084 -0.00039 0.00011
F28 0.00072 -0.00053 -0.00084
F29 -0.00077 0.00593 -0.00068
F30 0.00186 -0.00171 -0.00164
F31 -0.00104 0.00007 -0.00247
F32 -0.00116 0.00024 0.00177
F33 -0.00069 0.00223 -0.00027
F34 -0.00158 0.00496 -0.00031
F35 -0.00048 0.00082 0.00100
F36 0.00005 -0.00088 -0.00018
Na1 0.00229 0.00242 0.00019
Na2 0.00041 0.00338 -0.00029
Na3 -0.00184 0.00263 -0.00244
Na4 0.00004 -0.00085 0.00148
Na5 -0.00286 0.00010 0.00387
Na6 0.00051 0.00060 -0.00085
Na7 -0.00037 -0.00214 -0.00062
Si1 0.00829 -0.00648 -0.00817
Si2 -0.01822 0.00879 -0.00648
Si3 0.00344 -0.00194 -0.00293
Si4 0.00093 0.00739 0.00093
Si5 0.00949 0.00498 0.00828
Si6 -0.00137 -0.00453 -0.00291
K1 0.00283 -0.04620 0.00618
K2 -0.00136 -0.00086 -0.00210
K3 0.00010 0.00134 -0.00223

K1 moved by 0.00222 -0.01484 0.00003
Li1 -0.00023 0.00089 -0.00003
Li2 -0.00070 0.00001 -0.00101
Li3 0.00117 0.00266 -0.00330
Li4 0.00065 -0.00033 0.00149
Li5 0.00052 0.00011 -0.00276
Li6 -0.00066 -0.00113 -0.00114
Li7 -0.00016 -0.00401 -0.00129
Li8 0.00092 0.00020 0.00088
O1 0.00213 0.00193 0.00033
O2 -0.00176 -0.00169 0.00122
O3 -0.00039 -0.00114 -0.00022
F1 0.00269 -0.00301 -0.00013
F2 0.00140 0.00375 -0.00011
F3 -0.00107 0.00118 -0.00153
F4 -0.00051 -0.00344 0.00017
F5 0.00015 0.00024 0.00429
F6 -0.00228 -0.00335 -0.00137
F7 0.00070 0.00363 0.00305
F8 0.00240 -0.00148 0.00369
F9 -0.00041 -0.00020 -0.00241
F10 -0.00122 0.00388 -0.00121
F11 -0.00274 -0.01288 0.00248
F12 -0.00232 0.00328 -0.00080
F13 0.00061 0.00166 0.00123
F14 0.00117 -0.00873 0.00182
F15 0.00066 -0.00200 0.00013
F16 -0.00148 -0.00152 0.00076
F17 0.00041 -0.00008 -0.00116
F18 0.00080 0.00210 -0.00172
F19 0.00171 0.00260 0.00268
F20 -0.00041 -0.00052 0.00151
F21 0.00013 0.00281 0.00026
F22 -0.00065 0.00050 0.00035
F23 -0.00056 0.00007 -0.00105
F24 -0.00109 0.00073 0.00230
F25 0.00004 0.00052 -0.00207
F26 -0.00010 0.00206 -0.00134
F27 0.00099 0.00004 0.00285
F28 0.00207 -0.00268 -0.00052
F29 0.00173 -0.00558 0.00127
F30 -0.00245 0.00180 0.00072
F31 -0.00067 -0.00003 -0.00230
F32 0.00036 0.00032 -0.00175
F33 0.00085 -0.00474 0.00062
F34 0.00185 -0.00383 0.00084
F35 0.00000 -0.00144 0.00002
F36 -0.00004 0.00371 0.00026
Na1 -0.00239 -0.00404 -0.00120
Na2 -0.00037 -0.00417 0.00031
Na3 0.00017 -0.00365 0.00449
Na4 0.00013 -0.00129 -0.00108
Na5 0.00221 0.00069 -0.00481
Na6 0.00075 -0.00219 0.00080
Na7 0.00021 0.00255 0.00010
Si1 -0.00568 0.01154 0.00614
Si2 0.01726 -0.00940 0.00119
Si3 -0.00118 -0.00108 0.00711
Si4 0.00129 -0.01014 -0.00115
Si5 -0.01172 -0.00405 -0.01467
Si6 -0.00026 0.00262 0.00138
K1 -0.00355 0.04665 -0.00607
K2 -0.00104 0.00235 -0.00013
K3 -0.00012 -0.00325 0.00150

K1 moved by -0.00004 -0.00700 0.01327
Li1 0.00007 0.00224 0.00206
Li2 -0.00046 0.00082 0.00057
Li3 -0.00317 0.00425 -0.00117
Li4 0.00048 -0.00061 0.00131
Li5 0.00084 0.00313 0.00141
Li6 -0.00114 0.00026 -0.00054
Li7 -0.00011 -0.00120 -0.00154
Li8 0.00070 -0.00108 0.00227
O1 -0.00060 -0.00089 0.00142
O2 -0.00018 -0.00068 -0.00046
O3 0.00159 0.00053 0.00233
F1 0.00570 0.00045 -0.00175
F2 0.00083 0.00216 0.00064
F3 -0.00143 0.00342 -0.00337
F4 -0.00110 -0.00423 -0.00084
F5 -0.00145 -0.00253 0.00093
F6 -0.00104 -0.00119 0.00240
F7 0.00026 0.00088 0.00185
F8 0.00556 -0.00074 0.00731
F9 -0.00006 -0.00030 -0.00487
F10 -0.00036 0.00243 -0.00014
F11 -0.00396 -0.01092 0.00527
F12 -0.00163 0.00249 0.00099
F13 0.00085 0.00034 0.00090
F14 0.00108 -0.00372 0.00392
F15 -0.00139 -0.00135 0.00766
F16 -0.00254 0.00046 0.00532
F17 0.00097 0.00191 -0.00165
F18 0.00065 0.00381 -0.00303
F19 0.00085 -0.00046 0.00139
F20 -0.00023 -0.00177 -0.00092
F21 0.00032 0.00163 0.00057
F22 -0.00081 -0.00007 -0.00069
F23 -0.00051 0.00015 -0.00162
F24 0.00016 -0.00154 -0.00011
F25 0.00054 0.00181 -0.00325
F26 0.00010 0.00088 -0.00014
F27 -0.00057 -0.00130 0.00094
F28 0.00034 -0.00270 -0.00322
F29 0.00112 -0.00255 0.00312
F30 -0.00106 0.00063 0.00138
F31 -0.00131 -0.00035 -0.00459
F32 0.00138 0.00288 -0.00091
F33 0.00204 -0.00399 0.00308
F34 -0.00035 -0.00289 0.00499
F35 0.00124 -0.00029 -0.00099
F36 -0.00008 0.00266 0.00031
Na1 -0.00094 -0.00206 -0.00284
Na2 -0.00016 -0.00216 -0.00079
Na3 0.00052 -0.00508 0.00324
Na4 0.00006 0.00012 0.00144
Na5 -0.00199 0.00412 0.00054
Na6 0.00056 -0.00210 0.00154
Na7 -0.00056 0.00084 -0.00364
Si1 -0.01335 -0.00062 0.00616
Si2 0.01001 -0.00666 -0.01215
Si3 -0.00658 -0.00879 0.01487
Si4 0.00187 -0.00515 -0.00284
Si5 -0.00190 0.00756 -0.00854
Si6 0.00390 0.00150 0.00774
K1 0.00577 0.02840 -0.03872
K2 0.00040 0.00091 0.00335
K3 0.00018 -0.00366 0.00205

K1 moved by 0.00004 0.00700 -0.01327
Li1 -0.00017 0.00016 -0.00036
Li2 -0.00041 0.00029 -0.00084
Li3 0.00154 -0.00218 0.00053
Li4 0.00118 0.00211 0.00053
Li5 0.00083 -0.00258 -0.00087
Li6 -0.00079 -0.00004 0.00025
Li7 0.00011 0.00143 0.00106
Li8 0.00130 0.00178 -0.00274
O1 -0.00047 -0.00002 -0.00203
O2 -0.00425 -0.00001 0.00367
O3 -0.00065 -0.00204 0.00013
F1 -0.00093 -0.00039 0.00430
F2 0.00005 -0.00096 -0.00022
F3 -0.00074 -0.00158 0.00302
F4 0.00079 0.00023 0.00025
F5 0.00054 0.00280 0.00065
F6 -0.00041 0.00016 -0.00317
F7 0.00026 0.00071 0.00066
F8 -0.00199 0.00224 0.00016
F9 -0.00075 0.00012 0.00200
F10 0.00275 -0.00175 -0.00370
F11 0.00677 0.01129 -0.00577
F12 -0.00060 -0.00315 0.00044
F13 0.00061 -0.00001 -0.00003
F14 -0.00196 0.00178 -0.00337
F15 0.00125 0.00114 -0.00766
F16 -0.00021 0.00075 -0.00336
F17 -0.00113 -0.00311 0.00401
F18 0.00173 0.00099 0.00157
F19 0.00076 0.00104 -0.00058
F20 -0.00061 0.00098 0.00119
F21 0.00030 -0.00131 0.00019
F22 -0.00049 -0.00002 0.00098
F23 -0.00034 -0.00176 0.00064
F24 -0.00078 0.00234 0.00020
F25 -0.00134 -0.00119 0.00148
F26 0.00016 -0.00079 -0.00132
F27 0.00071 0.00095 0.00200
F28 0.00243 -0.00053 0.00183
F29 -0.00014 0.00292 -0.00256
F30 0.00043 -0.00053 -0.00229
F31 -0.00041 0.00038 -0.00020
F32 -0.00216 -0.00229 0.00094
F33 -0.00197 0.00147 -0.00278
F34 0.00078 0.00394 -0.00447
F35 -0.00174 -0.00032 0.00201
F36 0.00009 0.00015 -0.00024
Na1 0.00080 0.00041 0.00184
Na2 0.00021 0.00138 0.00081
Na3 -0.00218 0.00402 -0.00123
Na4 0.00010 -0.00224 -0.00102
Na5 0.00133 -0.00338 -0.00142
Na6 0.00070 0.00052 -0.00157
Na7 0.00040 -0.00045 0.00309
Si1 0.01618 0.00578 -0.00817
Si2 -0.01073 0.00600 0.00707
Si3 0.00870 0.00568 -0.01055
Si4 0.00032 0.00245 0.00264
Si5 -0.00017 -0.00658 0.00236
Si6 -0.00544 -0.00335 -0.00920
K1 -0.00721 -0.02809 0.03754
K2 -0.00282 0.00056 -0.00562
K3 -0.00020 0.00176 -0.00276

K2 moved by 0.01500 0.00001 0.00005
Li1 0.00088 0.00190 0.00090
Li2 0.00362 0.00223 0.00203
Li3 -0.00128 0.00086 -0.00043
Li4 0.00192 -0.00003 0.00451
Li5 0.00145 0.00002 0.00007
Li6 -0.00364 -0.00013 -0.00078
Li7 0.00042 -0.00002 -0.00044
Li8 0.00632 -0.00144 0.00081
O1 -0.00053 -0.00099 0.00019
O2 -0.00233 0.00053 0.00097
O3 0.00004 0.00080 0.00377
F1 -0.00072 -0.00195 0.00013
F2 0.00006 0.00040 0.00011
F3 0.00313 0.00020 0.00015
F4 -0.00028 -0.00236 -0.00040
F5 0.00477 -0.00143 0.00035
F6 -0.00033 -0.00059 -0.00042
F7 0.00127 0.00145 0.00124
F8 0.00126 0.00066 0.00342
F9 0.00076 0.00033 -0.00144
F10 0.00082 0.00041 -0.00198
F11 -0.00013 -0.00128 -0.00165
F12 -0.00051 -0.00020 0.00074
F13 0.00021 0.00013 0.00033
F14 0.00044 -0.00089 -0.00029
F15 0.00070 -0.00027 -0.00022
F16 0.00004 -0.00021 -0.00017
F17 -0.00365 -0.00041 0.00140
F18 0.00044 0.00221 -0.00075
F19 -0.00002 0.00006 0.00020
F20 -0.00302 -0.00046 0.00026
F21 0.00086 0.00049 0.00194
F22 0.00556 0.00267 0.00579
F23 -0.00422 -0.00059 -0.00131
F24 0.00016 0.00124 0.00075
F25 0.00301 0.00208 -0.00262
F26 -0.00024 0.00010 -0.00139
F27 0.00218 -0.00197 0.00308
F28 0.00103 -0.00164 -0.00067
F29 -0.00251 0.00018 0.00042
F30 0.00022 0.00017 -0.00026
F31 -0.00109 -0.00008 -0.00250
F32 0.00079 0.00107 -0.00048
F33 0.00302 -0.00146 -0.00144
F34 0.00072 0.00059 0.00043
F35 0.00319 0.00106 0.00237
F36 -0.00027 0.00133 -0.00011
Na1 0.00045 -0.00060 -0.00018
Na2 -0.00046 -0.00052 0.00007
Na3 0.00021 0.00021 -0.00048
Na4 -0.00117 -0.00166 -0.00007
Na5 0.00368 -0.00141 0.00066
Na6 0.00092 -0.00207 -0.00054
Na7 0.00013 0.00023 -0.00053
Si1 0.02193 0.00224 -0.00400
Si2 -0.00398 -0.00100 -0.00379
Si3 -0.00629 -0.00383 0.00422
Si4 0.00244 -0.00110 0.00045
Si5 -0.00969 0.00167 -0.00305
Si6 0.00058 -0.00055 -0.00045
K1 -0.00091 0.00033 0.00140
K2 -0.03236 0.00227 -0.01080
K3 -0.00009 0.00109 0.00033

K2 moved by -0.01500 -0.00001 -0.00005
Li1 -0.00096 0.00048 0.00078
Li2 -0.00449 -0.00115 -0.00236
Li3 -0.00033 0.00118 -0.00017
Li4 -0.00022 0.00154 -0.00268
Li5 0.00020 0.00051 0.00047
Li6 0.00170 0.00038 0.00054
Li7 -0.00043 0.00026 -0.00004
Li8 -0.00433 0.00221 -0.00132
O1 -0.00053 0.00010 -0.00081
O2 -0.00216 -0.00119 0.00222
O3 0.00084 -0.00237 -0.00134
F1 0.00602 0.00201 0.00270
F2 0.00083 0.00081 0.00031
F3 -0.00531 0.00168 -0.00052
F4 -0.00003 -0.00164 -0.00020
F5 -0.00567 0.00159 0.00131
F6 -0.00109 -0.00048 -0.00032
F7 -0.00075 0.00015 0.00129
F8 0.00199 0.00082 0.00382
F9 -0.00158 -0.00050 -0.00143
F10 0.00156 0.00028 -0.00188
F11 0.00247 0.00099 0.00140
F12 -0.00175 -0.00045 0.00070
F13 0.00124 0.00021 0.00054
F14 -0.00128 -0.00102 0.00088
F15 -0.00039 0.00029 -0.00073
F16 -0.00260 0.00110 0.00234
F17 0.00349 -0.00083 0.00095
F18 0.00194 0.00259 -0.00070
F19 0.00163 0.00052 0.00061
F20 0.00219 -0.00029 0.00003
F21 -0.00021 -0.00019 -0.00119
F22 -0.00693 -0.00289 -0.00576
F23 0.00337 -0.00105 0.00038
F24 -0.00076 -0.00044 -0.00067
F25 -0.00391 -0.00138 0.00082
F26 0.00049 0.00000 -0.00008
F27 -0.00207 0.00161 -0.00011
F28 0.00176 -0.00157 -0.00071
F29 0.00346 0.00014 0.00015
F30 -0.00084 -0.00009 -0.00067
F31 -0.00063 0.00011 -0.00229
F32 -0.00161 -0.00049 0.00050
F33 -0.00288 -0.00103 0.00181
F34 -0.00034 0.00044 0.00012
F35 -0.00467 -0.00159 -0.00110
F36 0.00029 0.00148 0.00018
Na1 -0.00057 -0.00103 -0.00083
Na2 0.00051 -0.00026 -0.00004
Na3 -0.00192 -0.00121 0.00247
Na4 0.00134 -0.00045 0.00049
Na5 -0.00434 0.00211 -0.00156
Na6 0.00035 0.00050 0.00050
Na7 -0.00028 0.00014 0.00001
Si1 -0.01931 0.00304 0.00212
Si2 0.00340 0.00034 -0.00147
Si3 0.00856 0.00068 0.00003
Si4 -0.00025 -0.00163 -0.00065
Si5 0.00759 -0.00068 -0.00329
Si6 -0.00215 -0.00133 -0.00098
K1 -0.00034 0.00074 -0.00205
K2 0.03059 -0.00079 0.00844
K3 0.00004 -0.00301 -0.00104

K2 moved by -0.00222 0.01484 -0.00003
Li1 0.00114 0.00373 0.00145
Li2 0.00104 -0.00069 0.00114
Li3 -0.00072 0.00252 0.00047
Li4 0.00037 -0.00219 -0.00059
Li5 0.00019 0.00152 0.00131
Li6 -0.00119 0.00094 0.00489
Li7 -0.00001 0.00034 0.00065
Li8 -0.00176 -0.00056 -0.00117
O1 -0.00243 -0.00255 0.00236
O2 -0.00061 -0.00330 0.00304
O3 0.00252 -0.00072 -0.00106
F1 0.00352 0.00344 0.00157
F2 0.00011 -0.00018 0.00005
F3 0.00016 0.00225 0.00072
F4 -0.00041 -0.00401 -0.00083
F5 -0.00498 0.00641 0.00059
F6 -0.00125 -0.00120 -0.00239
F7 0.00043 -0.00325 0.00215
F8 0.00186 0.00019 0.00397
F9 -0.00028 -0.00395 -0.00167
F10 0.00081 0.00037 -0.00113
F11 0.00119 0.00072 -0.00046
F12 -0.00064 -0.00215 -0.00059
F13 0.00062 -0.00110 0.00116
F14 0.00017 -0.00200 0.00343
F15 -0.00010 -0.00187 0.00130
F16 -0.00010 0.00723 0.00995
F17 0.00027 0.00025 0.00029
F18 0.00107 0.00100 -0.00015
F19 0.00073 0.00017 -0.00067
F20 -0.00009 -0.00113 -0.00064
F21 0.00071 0.00127 -0.00058
F22 0.00079 0.00550 0.00384
F23 -0.00008 0.00124 0.00021
F24 0.00045 -0.00216 -0.00234
F25 -0.00099 -0.00009 0.00148
F26 -0.00011 -0.00020 -0.00052
F27 -0.00203 -0.00371 0.00377
F28 0.00147 -0.00290 -0.00088
F29 0.00077 0.00201 -0.00015
F30 0.00000 -0.00071 -0.00233
F31 -0.00075 -0.00193 -0.00313
F32 0.00044 0.00071 0.00344
F33 -0.00050 0.00176 0.00056
F34 0.00050 0.00156 -0.00109
F35 -0.00164 0.00213 0.00043
F36 0.00003 -0.00018 -0.00038
Na1 -0.00012 -0.00026 0.00049
Na2 -0.00004 0.00045 -0.00029
Na3 0.00003 -0.00145 -0.00083
Na4 -0.00021 0.00465 0.00164
Na5 -0.00298 0.00001 -0.00211
Na6 -0.00083 0.00261 0.00123
Na7 0.00023 -0.00029 -0.00179
Si1 -0.00285 -0.00240 0.00099
Si2 -0.00325 0.00283 0.00737
Si3 -0.00093 0.01056 -0.00877
Si4 0.00263 0.00183 -0.00156
Si5 0.00303 0.01304 -0.01898
Si6 -0.00168 0.00424 -0.00057
K1 -0.00077 -0.00106 -0.00127
K2 0.00498 -0.04220 -0.00864
K3 0.00203 0.00298 0.00155

K2 moved by 0.00222 -0.01484 0.00003
Li1 -0.00125 -0.00134 0.00023
Li2 -0.00190 0.00184 -0.00140
Li3 -0.00090 -0.00048 -0.00109
Li4 0.00131 0.00368 0.00247
Li5 0.00149 -0.00099 -0.00077
Li6 -0.00076 -0.00067 -0.00519
Li7 0.00000 -0.00009 -0.00112
Li8 0.00374 0.00123 0.00071
O1 0.00140 0.00167 -0.00300
O2 -0.00385 0.00263 0.00016
O3 -0.00157 -0.00078 0.00355
F1 0.00127 -0.00341 0.00107
F2 0.00078 0.00139 0.00036
F3 -0.00228 -0.00013 -0.00124
F4 0.00010 0.00002 0.00024
F5 0.00439 -0.00690 0.00137
F6 -0.00018 0.00014 0.00165
F7 0.00008 0.00486 0.00036
F8 0.00140 0.00130 0.00329
F9 -0.00053 0.00376 -0.00118
F10 0.00158 0.00031 -0.00274
F11 0.00115 -0.00098 0.00026
F12 -0.00160 0.00151 0.00201
F13 0.00084 0.00143 -0.00029
F14 -0.00102 0.00009 -0.00286
F15 0.00040 0.00188 -0.00223
F16 -0.00244 -0.00613 -0.00721
F17 -0.00042 -0.00141 0.00206
F18 0.00133 0.00383 -0.00130
F19 0.00088 0.00039 0.00147
F20 -0.00076 0.00032 0.00092
F21 -0.00007 -0.00098 0.00131
F22 -0.00215 -0.00559 -0.00366
F23 -0.00077 -0.00285 -0.00121
F24 -0.00107 0.00297 0.00245
F25 0.00003 0.00096 -0.00334
F26 0.00036 0.00030 -0.00097
F27 0.00219 0.00333 -0.00082
F28 0.00132 -0.00031 -0.00050
F29 0.00018 -0.00171 0.00079
F30 -0.00061 0.00079 0.00142
F31 -0.00095 0.00197 -0.00164
F32 -0.00124 -0.00011 -0.00340
F33 0.00063 -0.00432 -0.00013
F34 -0.00012 -0.00053 0.00165
F35 0.00114 -0.00275 0.00062
F36 -0.00001 0.00300 0.00045
Na1 0.00000 -0.00138 -0.00150
Na2 0.00009 -0.00123 0.00033
Na3 -0.00172 0.00043 0.00285
Na4 0.00038 -0.00684 -0.00124
Na5 0.00235 0.00077 0.00120
Na6 0.00207 -0.00418 -0.00126
Na7 -0.00040 0.00066 0.00126
Si1 0.00547 0.00748 -0.00312
Si2 0.00259 -0.00349 -0.01259
Si3 0.00316 -0.01360 0.01288
Si4 -0.00045 -0.00458 0.00139
Si5 -0.00521 -0.01221 0.01292
Si6 0.00008 -0.00615 -0.00088
K1 -0.00046 0.00215 0.00059
K2 -0.00751 0.04394 0.00576
K3 -0.00202 -0.00488 -0.00224

K2 moved by -0.00004 -0.00700 0.01327
Li1 -0.00092 -0.00008 -0.00059
Li2 0.00175 0.00271 -0.00132
Li3 -0.00083 0.00076 0.00105
Li4 0.00450 0.00062 0.00636
Li5 0.00074 0.00032 -0.00019
Li6 -0.00185 0.00448 0.00328
Li7 -0.00053 0.00138 0.00125
Li8 0.00318 0.00028 -0.00239
O1 0.00237 0.00363 -0.00338
O2 -0.00376 0.00233 0.00019
O3 0.00209 -0.00255 0.00105
F1 0.00203 -0.00195 0.00334
F2 0.00062 0.00084 -0.00065
F3 -0.00335 0.00191 0.00066
F4 -0.00039 -0.00193 -0.00027
F5 0.00198 -0.00415 0.00444
F6 -0.00116 -0.00197 -0.00225
F7 0.00025 0.00371 0.00110
F8 0.00104 0.00106 0.00195
F9 -0.00061 0.00336 -0.00005
F10 0.00162 0.00073 -0.00337
F11 0.00093 -0.00118 -0.00030
F12 -0.00093 -0.00206 0.00027
F13 0.00093 0.00101 0.00007
F14 -0.00182 0.00157 -0.00288
F15 0.00069 0.00262 -0.00300
F16 -0.00003 0.00494 0.01034
F17 -0.00009 -0.00246 0.00339
F18 0.00153 0.00411 -0.00101
F19 0.00045 -0.00071 -0.00022
F20 -0.00058 -0.00060 0.00205
F21 0.00177 -0.00111 -0.00364
F22 0.00251 0.00103 0.00884
F23 -0.00145 -0.00111 -0.00085
F24 0.00008 -0.00060 0.00032
F25 -0.00118 0.00182 -0.00011
F26 -0.00045 0.00076 -0.00352
F27 0.00233 0.00319 0.00318
F28 0.00145 -0.00102 -0.00059
F29 0.00068 -0.00047 0.00007
F30 0.00018 -0.00150 -0.00247
F31 -0.00090 0.00120 -0.00106
F32 -0.00148 0.00239 -0.00329
F33 -0.00114 -0.00061 0.00538
F34 0.00084 -0.00022 -0.00193
F35 -0.00262 -0.00147 0.00382
F36 0.00032 0.00199 -0.00031
Na1 0.00004 -0.00003 0.00081
Na2 0.00012 -0.00090 0.00241
Na3 -0.00284 -0.00179 0.00414
Na4 0.00025 -0.00304 -0.00226
Na5 0.00169 -0.00065 -0.00079
Na6 0.00103 -0.00161 -0.00205
Na7 -0.00085 -0.00065 0.00288
Si1 0.00162 0.00735 -0.00314
Si2 -0.00396 0.00691 0.00532
Si3 0.00511 -0.01670 0.00938
Si4 -0.00057 -0.00451 0.00411
Si5 -0.00337 -0.02021 0.00545
Si6 0.00029 -0.00389 -0.00009
K1 0.00110 0.00069 0.00415
K2 -0.01010 0.01335 -0.05031
K3 -0.00039 -0.00124 -0.00284

K2 moved by 0.00004 0.00700 -0.01327
Li1 0.00081 0.00247 0.00226
Li2 -0.00261 -0.00159 0.00108
Li3 -0.00078 0.00130 -0.00165
Li4 -0.00290 0.00087 -0.00455
Li5 0.00093 0.00022 0.00075
Li6 -0.00009 -0.00428 -0.00355
Li7 0.00053 -0.00115 -0.00173
Li8 -0.00119 0.00040 0.00195
O1 -0.00339 -0.00447 0.00276
O2 -0.00069 -0.00301 0.00299
O3 -0.00114 0.00103 0.00147
F1 0.00281 0.00198 -0.00068
F2 0.00026 0.00038 0.00108
F3 0.00128 0.00028 -0.00124
F4 0.00009 -0.00207 -0.00033
F5 -0.00275 0.00398 -0.00263
F6 -0.00026 0.00090 0.00151
F7 0.00026 -0.00209 0.00144
F8 0.00222 0.00042 0.00529
F9 -0.00020 -0.00355 -0.00283
F10 0.00077 -0.00004 -0.00048
F11 0.00140 0.00091 0.00011
F12 -0.00131 0.00142 0.00118
F13 0.00054 -0.00067 0.00082
F14 0.00097 -0.00345 0.00347
F15 -0.00039 -0.00262 0.00206
F16 -0.00254 -0.00369 -0.00777
F17 -0.00007 0.00129 -0.00103
F18 0.00086 0.00070 -0.00045
F19 0.00116 0.00129 0.00101
F20 -0.00025 -0.00020 -0.00178
F21 -0.00116 0.00145 0.00441
F22 -0.00403 -0.00136 -0.00889
F23 0.00061 -0.00050 -0.00016
F24 -0.00069 0.00138 -0.00026
F25 0.00031 -0.00106 -0.00174
F26 0.00072 -0.00065 0.00205
F27 -0.00217 -0.00354 -0.00016
F28 0.00134 -0.00220 -0.00080
F29 0.00028 0.00075 0.00058
F30 -0.00079 0.00159 0.00156
F31 -0.00081 -0.00117 -0.00372
F32 0.00069 -0.00185 0.00333
F33 0.00110 -0.00221 -0.00433
F34 -0.00045 0.00123 0.00248
F35 0.00214 0.00087 -0.00278
F36 -0.00030 0.00084 0.00039
Na1 -0.00017 -0.00161 -0.00182
Na2 -0.00007 0.00011 -0.00239
Na3 0.00119 0.00078 -0.00215
Na4 -0.00008 0.00093 0.00266
Na5 -0.00234 0.00142 -0.00016
Na6 0.00022 0.00001 0.00201
Na7 0.00067 0.00103 -0.00340
Si1 0.00101 -0.00220 0.00097
Si2 0.00329 -0.00751 -0.01060
Si3 -0.00293 0.01374 -0.00513
Si4 0.00273 0.00174 -0.00432
Si5 0.00123 0.02083 -0.01171
Si6 -0.00188 0.00202 -0.00133
K1 -0.00230 0.00041 -0.00478
K2 0.00789 -0.01144 0.04745
K3 0.00036 -0.00071 0.00213

K3 moved by 0.01500 0.00001 0.00005
Li1 0.00055 0.00419 -0.00040
Li2 -0.00019 0.00046 -0.00026
Li3 -0.00024 0.00093 -0.00019
Li4 0.00146 0.00109 0.00137
Li5 -0.00009 0.00019 0.00018
Li6 -0.00071 -0.00002 -0.00039
Li7 -0.00147 -0.00042 -0.00070
Li8 0.00380 -0.00108 -0.00270
O1 -0.00313 -0.00244 -0.00009
O2 -0.00567 0.00022 0.00083
O3 -0.00794 -0.00232 -0.00155
F1 0.00381 0.00298 0.00151
F2 0.00364 0.00125 -0.00010
F3 0.00053 -0.00047 -0.00178
F4 -0.00087 -0.00235 0.00029
F5 -0.00027 0.00086 0.00078
F6 0.00080 -0.00133 0.00207
F7 -0.00266 0.00409 0.00220
F8 0.00122 0.00060 0.00395
F9 0.00400 -0.00357 0.00038
F10 0.00131 -0.00014 -0.00247
F11 0.00179 0.00130 -0.00119
F12 0.00539 -0.00325 -0.00234
F13 0.00239 -0.00103 0.00000
F14 -0.00059 -0.00042 0.00066
F15 0.00055 0.00019 -0.00218
F16 -0.00090 -0.00036 0.00235
F17 0.01663 -0.00843 -0.00419
F18 0.00014 0.00174 0.00154
F19 0.00130 0.00038 0.00024
F20 0.00000 -0.00053 0.00045
F21 0.00065 0.00040 0.00078
F22 -0.00119 -0.00016 -0.00003
F23 -0.00077 -0.00046 -0.00007
F24 -0.00026 0.00084 -0.00003
F25 -0.00327 -0.00105 -0.00205
F26 -0.00031 -0.00049 -0.00249
F27 -0.00114 -0.00020 0.00111
F28 0.00207 -0.00242 0.00043
F29 -0.00033 0.00092 -0.00015
F30 -0.00196 -0.00039 0.00090
F31 -0.00358 -0.00103 0.00025
F32 -0.00092 -0.00010 -0.00080
F33 -0.00039 -0.00186 0.00028
F34 -0.00077 0.00001 0.00071
F35 -0.00243 0.00129 0.00076
F36 0.00104 -0.00158 -0.00234
Na1 0.00112 -0.00126 0.00214
Na2 0.00186 -0.00143 -0.00115
Na3 -0.00180 -0.00070 0.00076
Na4 0.00188 -0.00255 0.00103
Na5 -0.00094 0.00000 -0.00056
Na6 0.01292 -0.00066 0.00026
Na7 0.00048 0.00041 0.00003
Si1 0.01153 -0.00995 0.00530
Si2 0.01031 0.00871 -0.01181
Si3 0.00532 0.00178 0.01228
Si4 0.00055 0.00755 0.00800
Si5 0.00242 -0.00189 -0.00441
Si6 0.00284 0.00075 -0.00554
K1 -0.00188 0.00046 -0.00016
K2 -0.00126 0.00279 -0.00048
K3 -0.05644 0.01000 -0.00128

K3 moved by -0.01500 -0.00001 -0.00005
Li1 -0.00069 -0.00180 0.00208
Li2 -0.00069 0.00065 -0.00001
Li3 -0.00137 0.00111 -0.00041
Li4 0.00020 0.00043 0.00048
Li5 0.00176 0.00033 0.00038
Li6 -0.00122 0.00025 0.00011
Li7 0.00148 0.00067 0.00021
Li8 -0.00180 0.00176 0.00220
O1 0.00211 0.00155 -0.00054
O2 0.00118 -0.00089 0.00237
O3 0.00887 0.00083 0.00400
F1 0.00102 -0.00293 0.00111
F2 -0.00272 -0.00004 0.00051
F3 -0.00275 0.00231 0.00141
F4 0.00057 -0.00164 -0.00088
F5 -0.00065 -0.00061 0.00084
F6 -0.00226 0.00026 -0.00283
F7 0.00319 -0.00254 0.00032
F8 0.00204 0.00088 0.00329
F9 -0.00510 0.00354 -0.00364
F10 0.00109 0.00084 -0.00138
F11 0.00062 -0.00162 0.00099
F12 -0.00828 0.00259 0.00430
F13 -0.00088 0.00140 0.00091
F14 -0.00026 -0.00149 -0.00008
F15 -0.00025 -0.00018 0.00124
F16 -0.00175 0.00123 -0.00002
F17 -0.01565 0.00645 0.00629
F18 0.00226 0.00307 -0.00298
F19 0.00031 0.00019 0.00056
F20 -0.00082 -0.00024 -0.00018
F21 -0.00003 -0.00010 -0.00003
F22 -0.00011 0.00007 0.00032
F23 -0.00007 -0.00116 -0.00090
F24 -0.00036 -0.00004 0.00010
F25 0.00245 0.00167 0.00033
F26 0.00059 0.00058 0.00101
F27 0.00129 -0.00014 0.00185
F28 0.00076 -0.00080 -0.00183
F29 0.00129 -0.00060 0.00076
F30 0.00134 0.00048 -0.00182
F31 0.00187 0.00104 -0.00497
F32 0.00011 0.00068 0.00083
F33 0.00052 -0.00061 0.00008
F34 0.00115 0.00103 -0.00017
F35 0.00194 -0.00190 0.00028
F36 -0.00074 0.00444 0.00250
Na1 -0.00126 -0.00038 -0.00313
Na2 -0.00180 0.00066 0.00120
Na3 0.00011 -0.00031 0.00125
Na4 -0.00170 0.00044 -0.00063
Na5 0.00028 0.00074 -0.00036
Na6 -0.01169 -0.00091 -0.00031
Na7 -0.00065 -0.00004 -0.00055
Si1 -0.00892 0.01496 -0.00729
Si2 -0.01095 -0.00942 0.00669
Si3 -0.00302 -0.00488 -0.00809
Si4 0.00147 -0.01024 -0.00817
Si5 -0.00455 0.00283 -0.00186
Si6 -0.00448 -0.00262 0.00405
K1 0.00065 0.00062 -0.00050
K2 -0.00112 -0.00130 -0.00177
K3 0.05601 -0.01108 0.00043

K3 moved by -0.00222 0.01484 -0.00003
Li1 0.00319 0.00428 -0.00177
Li2 -0.00024 0.00167 -0.00012
Li3 -0.00078 0.00101 -0.00160
Li4 0.00089 0.00096 0.00205
Li5 0.00077 0.00111 -0.00127
Li6 -0.00114 0.00032 -0.00020
Li7 -0.00048 -0.00152 0.00072
Li8 -0.00090 0.00074 0.00252
O1 -0.00214 -0.00227 -0.00157
O2 -0.00152 0.00057 0.00268
O3 0.00334 0.00107 0.00374
F1 0.00437 -0.00444 0.00167
F2 -0.00011 0.00363 0.00089
F3 -0.00346 0.00403 -0.00205
F4 -0.00061 -0.00219 0.00056
F5 -0.00036 -0.00226 0.00098
F6 -0.00140 0.00106 0.00145
F7 0.00253 -0.00190 0.00045
F8 0.00175 0.00102 0.00471
F9 -0.00268 0.00510 -0.00157
F10 0.00123 -0.00127 -0.00413
F11 0.00191 0.00055 0.00027
F12 -0.00193 0.00480 0.00089
F13 -0.00185 0.00051 -0.00263
F14 -0.00037 -0.00261 -0.00030
F15 -0.00020 0.00085 0.00031
F16 -0.00270 0.00425 0.00338
F17 -0.01197 0.00691 0.00385
F18 0.00185 0.00486 -0.00174
F19 0.00073 0.00052 0.00091
F20 -0.00072 -0.00291 0.00130
F21 0.00063 0.00024 -0.00068
F22 -0.00087 -0.00071 -0.00056
F23 -0.00006 -0.00137 -0.00189
F24 -0.00002 -0.00015 0.00114
F25 0.00013 0.00234 -0.00213
F26 -0.00098 0.00033 -0.00241
F27 -0.00025 -0.00171 0.00173
F28 -0.00050 -0.00087 0.00176
F29 0.00171 -0.00265 0.00169
F30 -0.00038 0.00124 0.00027
F31 -0.00152 0.00127 -0.00076
F32 -0.00097 0.00024 -0.00117
F33 0.00013 -0.00388 0.00012
F34 -0.00025 -0.00037 0.00217
F35 0.00133 -0.00186 -0.00004
F36 -0.00167 0.00463 -0.00017
Na1 -0.00051 -0.00300 -0.00208
Na2 -0.00074 -0.00077 0.00167
Na3 -0.00119 -0.00021 0.00280
Na4 -0.00147 0.00040 -0.00145
Na5 -0.00062 0.00480 -0.00048
Na6 -0.00171 -0.00494 -0.00016
Na7 -0.00003 0.00150 -0.00038
Si1 -0.01196 0.01275 -0.00505
Si2 0.00393 -0.00804 -0.00985
Si3 0.00245 -0.00981 0.00063
Si4 0.01061 0.00118 0.01134
Si5 -0.00156 0.00812 -0.00238
Si6 0.00044 -0.00493 -0.00403
K1 -0.00027 0.00287 -0.00216
K2 0.00081 0.00467 0.00072
K3 0.01829 -0.02970 -0.00266

K3 moved by 0.00222 -0.01484 0.00003
Li1 -0.00324 -0.00189 0.00342
Li2 -0.00063 -0.00055 -0.00016
Li3 -0.00083 0.00103 0.00100
Li4 0.00077 0.00056 -0.00020
Li5 0.00090 -0.00059 0.00181
Li6 -0.00079 -0.00009 -0.00010
Li7 0.00048 0.00177 -0.00122
Li8 0.00292 -0.00002 -0.00301
O1 0.00110 0.00141 0.00093
O2 -0.00297 -0.00123 0.00049
O3 -0.00244 -0.00263 -0.00126
F1 0.00037 0.00450 0.00094
F2 0.00103 -0.00235 -0.00037
F3 0.00127 -0.00224 0.00166
F4 0.00030 -0.00179 -0.00116
F5 -0.00054 0.00252 0.00063
F6 -0.00002 -0.00216 -0.00220
F7 -0.00198 0.00351 0.00208
F8 0.00151 0.00047 0.00253
F9 0.00178 -0.00529 -0.00141
F10 0.00115 0.00196 0.00026
F11 0.00056 -0.00102 -0.00034
F12 -0.00029 -0.00551 0.00055
F13 0.00337 0.00010 0.00355
F14 -0.00048 0.00070 0.00088
F15 0.00051 -0.00083 -0.00127
F16 0.00001 -0.00351 -0.00101
F17 0.01246 -0.00837 -0.00159
F18 0.00055 -0.00005 0.00027
F19 0.00088 0.00006 -0.00010
F20 -0.00012 0.00211 -0.00101
F21 0.00000 0.00007 0.00144
F22 -0.00043 0.00061 0.00086
F23 -0.00079 -0.00026 0.00092
F24 -0.00059 0.00096 -0.00106
F25 -0.00094 -0.00174 0.00036
F26 0.00125 -0.00022 0.00095
F27 0.00040 0.00138 0.00123
F28 0.00329 -0.00233 -0.00314
F29 -0.00078 0.00295 -0.00109
F30 -0.00025 -0.00116 -0.00117
F31 -0.00019 -0.00121 -0.00403
F32 0.00016 0.00033 0.00119
F33 0.00002 0.00141 0.00023
F34 0.00064 0.00140 -0.00163
F35 -0.00184 0.00122 0.00107
F36 0.00169 -0.00177 0.00026
Na1 0.00038 0.00138 0.00106
Na2 0.00079 -0.00003 -0.00164
Na3 -0.00050 -0.00079 -0.00079
Na4 0.00162 -0.00254 0.00184
Na5 -0.00004 -0.00404 -0.00044
Na6 0.00298 0.00334 0.00012
Na7 -0.00013 -0.00112 -0.00013
Si1 0.01480 -0.00757 0.00306
Si2 -0.00458 0.00752 0.00460
Si3 -0.00018 0.00673 0.00368
Si4 -0.00837 -0.00401 -0.01145
Si5 -0.00060 -0.00723 -0.00388
Si6 -0.00202 0.00300 0.00264
K1 -0.00096 -0.00179 0.00152
K2 -0.00324 -0.00319 -0.00298
K3 -0.01923 0.02816 0.00175

K3 moved by -0.00004 -0.00700 0.01327
Li1 -0.00256 -0.00291 0.00022
Li2 -0.00049 0.00023 0.00056
Li3 -0.00092 -0.00043 0.00219
Li4 0.00111 0.00189 0.00185
Li5 0.00108 -0.00219 0.00250
Li6 -0.00104 -0.00008 0.00127
Li7 -0.00032 0.00115 0.00376
Li8 0.00067 0.00225 -0.00162
O1 -0.00074 -0.00111 0.00056
O2 -0.00336 0.00012 -0.00114
O3 0.00085 0.00008 0.00219
F1 0.00174 0.00193 0.00339
F2 -0.00144 -0.00128 0.00535
F3 -0.00245 -0.00151 -0.00209
F4 0.00084 -0.00029 -0.00179
F5 -0.00072 0.00104 0.00154
F6 0.00147 0.00097 -0.00372
F7 -0.00056 0.00137 0.00319
F8 0.00143 0.00104 0.00055
F9 0.00327 -0.00444 0.00272
F10 0.00104 -0.00146 -0.00209
F11 -0.00055 0.00063 0.00392
F12 -0.00567 -0.00118 0.00546
F13 0.00182 -0.00134 0.00534
F14 -0.00029 -0.00069 0.00065
F15 0.00032 0.00067 -0.00378
F16 -0.00089 -0.00050 0.00225
F17 0.00135 -0.00324 0.00438
F18 0.00290 0.00182 -0.00252
F19 0.00049 0.00080 -0.00212
F20 -0.00016 0.00186 -0.00020
F21 0.00077 -0.00094 -0.00119
F22 -0.00055 -0.00013 -0.00027
F23 -0.00033 -0.00189 -0.00087
F24 -0.00052 0.00189 -0.00182
F25 -0.00262 -0.00206 -0.00020
F26 -0.00100 -0.00102 -0.00185
F27 0.00053 0.00065 0.00255
F28 0.00422 -0.00019 -0.00431
F29 -0.00034 0.00261 0.00005
F30 0.00081 -0.00015 -0.00250
F31 0.00083 0.00069 -0.00291
F32 -0.00135 -0.00110 -0.00177
F33 -0.00002 0.00010 0.00069
F34 0.00124 0.00287 -0.00198
F35 -0.00081 0.00003 0.00210
F36 -0.00046 -0.00095 0.00212
Na1 0.00228 -0.00082 0.00305
Na2 -0.00068 0.00138 0.00051
Na3 -0.00135 0.00121 0.00287
Na4 0.00151 -0.00358 0.00035
Na5 -0.00028 -0.00143 -0.00135
Na6 0.00121 0.00106 -0.00428
Na7 0.00000 -0.00031 0.00113
Si1 0.00966 -0.00376 -0.00958
Si2 -0.01130 -0.00491 0.00535
Si3 0.00891 0.00361 0.01331
Si4 0.00469 0.00890 -0.00424
Si5 -0.00055 -0.00196 -0.00596
Si6 -0.00547 -0.00307 0.00643
K1 -0.00073 -0.00224 0.00204
K2 -0.00153 0.00053 -0.00358
K3 -0.00506 0.00981 -0.02674

K3 moved by 0.00004 0.00700 -0.01327
Li1 0.00248 0.00532 0.00150
Li2 -0.00038 0.00090 -0.00082
Li3 -0.00070 0.00247 -0.00279
Li4 0.00055 -0.00038 0.00000
Li5 0.00059 0.00275 -0.00195
Li6 -0.00090 0.00032 -0.00155
Li7 0.00032 -0.00087 -0.00421
Li8 0.00131 -0.00155 0.00118
O1 -0.00028 0.00026 -0.00118
O2 -0.00111 -0.00078 0.00433
O3 0.00009 -0.00162 0.00033
F1 0.00304 -0.00191 -0.00074
F2 0.00236 0.00262 -0.00467
F3 0.00025 0.00336 0.00169
F4 -0.00116 -0.00371 0.00119
F5 -0.00020 -0.00078 0.00007
F6 -0.00285 -0.00202 0.00295
F7 0.00107 0.00025 -0.00066
F8 0.00182 0.00045 0.00671
F9 -0.00453 0.00440 -0.00602
F10 0.00135 0.00215 -0.00176
F11 0.00305 -0.00117 -0.00388
F12 0.00317 0.00051 -0.00387
F13 -0.00034 0.00172 -0.00444
F14 -0.00056 -0.00120 -0.00006
F15 0.00000 -0.00065 0.00285
F16 -0.00180 0.00128 0.00012
F17 -0.00160 0.00207 -0.00198
F18 -0.00052 0.00302 0.00105
F19 0.00112 -0.00024 0.00292
F20 -0.00068 -0.00267 0.00046
F21 -0.00014 0.00124 0.00195
F22 -0.00075 0.00003 0.00055
F23 -0.00051 0.00026 -0.00012
F24 -0.00008 -0.00110 0.00190
F25 0.00183 0.00269 -0.00159
F26 0.00126 0.00111 0.00041
F27 -0.00038 -0.00098 0.00040
F28 -0.00148 -0.00303 0.00295
F29 0.00128 -0.00229 0.00057
F30 -0.00141 0.00023 0.00160
F31 -0.00255 -0.00065 -0.00191
F32 0.00055 0.00169 0.00180
F33 0.00016 -0.00256 -0.00033
F34 -0.00084 -0.00183 0.00253
F35 0.00033 -0.00068 -0.00107
F36 0.00049 0.00380 -0.00200
Na1 -0.00237 -0.00080 -0.00405
Na2 0.00073 -0.00216 -0.00050
Na3 -0.00033 -0.00223 -0.00087
Na4 -0.00136 0.00146 0.00008
Na5 -0.00037 0.00218 0.00044
Na6 0.00004 -0.00266 0.00426
Na7 -0.00017 0.00067 -0.00166
Si1 -0.00699 0.00899 0.00738
Si2 0.01046 0.00430 -0.01062
Si3 -0.00677 -0.00679 -0.00911
Si4 -0.00254 -0.01169 0.00392
Si5 -0.00158 0.00282 -0.00032
Si6 0.00396 0.00116 -0.00787
K1 -0.00050 0.00329 -0.00271
K2 -0.00086 0.00098 0.00134
K3 0.00585 -0.01168 0.02582
```

### The stretched cell

Its vectors, as rows in Å, are:

```
 7.6265  -0.0049   0.0118
-1.5724  10.3835  -0.0145
-0.0365  -4.9735   9.4435
```

It returned this stress in GPa, positive in tension:

```
 0.4527   0.0003   0.0002
 0.0003   0.4517  -0.0001
 0.0002  -0.0001   0.4518
```

So its pressure is -0.4519 GPa from the relaxed cell's -0.0002, at a volume +1.20% from it. The largest force left on an atom is 3.8 meV/Å. Its displaced cells returned these forces in eV/Å, with the shifts in Å:

```
at rest
Li1 -0.00013 0.00121 0.00067
Li2 -0.00042 0.00049 -0.00008
Li3 -0.00078 0.00106 -0.00026
Li4 0.00072 0.00074 0.00104
Li5 0.00083 0.00030 0.00023
Li6 -0.00099 0.00019 -0.00005
Li7 -0.00011 0.00019 -0.00008
Li8 0.00097 0.00035 -0.00023
O1 -0.00059 -0.00051 -0.00030
O2 -0.00224 -0.00046 0.00146
O3 0.00050 -0.00074 0.00112
F1 0.00216 0.00005 0.00123
F2 0.00047 0.00066 0.00018
F3 -0.00107 0.00089 -0.00010
F4 -0.00014 -0.00196 -0.00023
F5 -0.00049 0.00012 0.00068
F6 -0.00072 -0.00057 -0.00032
F7 0.00029 0.00084 0.00132
F8 0.00144 0.00084 0.00346
F9 -0.00031 -0.00008 -0.00136
F10 0.00099 0.00031 -0.00172
F11 0.00102 -0.00012 -0.00007
F12 -0.00110 -0.00028 0.00078
F13 0.00068 0.00006 0.00055
F14 -0.00036 -0.00092 0.00022
F15 0.00028 -0.00004 -0.00043
F16 -0.00115 0.00047 0.00107
F17 -0.00003 -0.00067 0.00121
F18 0.00113 0.00237 -0.00084
F19 0.00078 0.00026 0.00040
F20 -0.00034 -0.00048 0.00017
F21 0.00029 0.00006 0.00037
F22 -0.00057 -0.00011 0.00008
F23 -0.00038 -0.00074 -0.00054
F24 -0.00029 0.00039 0.00001
F25 -0.00047 0.00030 -0.00093
F26 0.00009 0.00008 -0.00079
F27 -0.00001 -0.00017 0.00151
F28 0.00150 -0.00158 -0.00055
F29 0.00047 0.00023 0.00024
F30 -0.00028 0.00003 -0.00039
F31 -0.00083 -0.00005 -0.00217
F32 -0.00029 0.00031 -0.00004
F33 0.00002 -0.00123 0.00012
F34 0.00020 0.00052 0.00015
F35 -0.00013 -0.00035 0.00054
F36 0.00003 0.00140 0.00004
Na1 -0.00011 -0.00082 -0.00059
Na2 0.00003 -0.00039 0.00004
Na3 -0.00061 -0.00038 0.00073
Na4 0.00000 -0.00106 0.00013
Na5 -0.00018 0.00038 -0.00031
Na6 0.00062 -0.00083 -0.00002
Na7 -0.00014 0.00014 -0.00015
Si1 0.00133 0.00254 -0.00106
Si2 -0.00035 -0.00036 -0.00258
Si3 0.00113 -0.00155 0.00205
Si4 0.00108 -0.00140 -0.00015
Si5 -0.00104 0.00043 -0.00307
Si6 -0.00081 -0.00086 -0.00064
K1 -0.00055 0.00052 -0.00032
K2 -0.00096 0.00081 -0.00106
K3 0.00000 -0.00087 -0.00042

Li1 moved by 0.01500 -0.00001 0.00002
Li1 -0.07441 0.02203 -0.00966
Li2 -0.00415 -0.00127 0.00147
Li3 0.00067 0.00130 -0.00077
Li4 0.00013 0.00065 0.00099
Li5 0.00411 -0.00046 0.00803
Li6 0.00002 0.00042 -0.00046
Li7 0.00049 0.00014 0.00014
Li8 0.00059 -0.00054 -0.00036
O1 0.00421 0.00161 -0.00478
O2 -0.00456 0.00143 0.00352
O3 0.00085 -0.00046 0.00113
F1 0.00217 0.00082 0.00157
F2 0.00055 -0.00068 0.00174
F3 -0.00154 0.00075 -0.00023
F4 0.00117 -0.00046 0.00394
F5 -0.00664 -0.00110 0.00110
F6 -0.00135 -0.00082 -0.00068
F7 -0.00313 0.00201 -0.00147
F8 0.00304 0.00075 0.00295
F9 -0.00248 -0.00053 -0.00185
F10 0.00189 0.00110 0.00018
F11 0.00130 -0.00014 -0.00005
F12 -0.00162 0.00004 0.00058
F13 0.01109 -0.00144 0.00498
F14 -0.00160 -0.00111 -0.00092
F15 -0.00072 -0.00041 -0.00047
F16 -0.00139 0.00013 0.00102
F17 0.00055 -0.00009 0.00089
F18 0.00318 0.00330 0.00052
F19 0.00147 0.00074 -0.00180
F20 0.02369 -0.01803 0.00848
F21 -0.00032 0.00024 0.00027
F22 0.00005 -0.00110 0.00099
F23 0.00011 0.00020 -0.00076
F24 -0.00336 0.00024 -0.00047
F25 -0.00093 0.00065 -0.00087
F26 0.00095 0.00048 -0.00115
F27 0.01660 0.01122 0.00281
F28 0.01120 -0.00663 -0.00503
F29 0.00091 0.00065 0.00047
F30 -0.00053 -0.00006 -0.00023
F31 0.00989 -0.00269 0.00266
F32 -0.00062 0.00064 -0.00003
F33 -0.00116 -0.00344 -0.00259
F34 -0.00001 0.00012 0.00027
F35 0.00054 -0.00005 0.00071
F36 0.00296 0.00050 -0.00101
Na1 -0.00080 -0.00065 -0.00055
Na2 0.00050 -0.00075 0.00076
Na3 -0.00041 -0.00064 0.00067
Na4 0.01131 -0.00155 -0.00229
Na5 0.00289 -0.00644 -0.00532
Na6 0.00179 -0.00369 0.00147
Na7 -0.00084 0.00009 -0.00009
Si1 0.00001 0.00128 -0.00116
Si2 0.00043 0.00004 -0.00243
Si3 0.00463 -0.00188 0.00265
Si4 -0.01108 0.00012 -0.00732
Si5 0.01252 0.00362 0.01482
Si6 -0.01526 -0.00553 -0.01427
K1 -0.00001 0.00081 -0.00002
K2 -0.00011 0.00224 -0.00134
K3 0.00065 0.00224 -0.00142

Li1 moved by -0.01500 0.00001 -0.00002
Li1 0.07303 -0.02173 0.01083
Li2 0.00331 0.00221 -0.00160
Li3 -0.00223 0.00080 0.00024
Li4 0.00130 0.00083 0.00110
Li5 -0.00242 0.00108 -0.00765
Li6 -0.00200 -0.00002 0.00034
Li7 -0.00070 0.00024 -0.00030
Li8 0.00136 0.00123 -0.00010
O1 -0.00534 -0.00261 0.00417
O2 0.00011 -0.00234 -0.00059
O3 0.00016 -0.00102 0.00111
F1 0.00213 -0.00072 0.00089
F2 0.00039 0.00198 -0.00137
F3 -0.00061 0.00104 0.00003
F4 -0.00143 -0.00344 -0.00437
F5 0.00568 0.00131 0.00024
F6 -0.00010 -0.00033 0.00004
F7 0.00370 -0.00034 0.00406
F8 -0.00014 0.00093 0.00396
F9 0.00189 0.00039 -0.00085
F10 0.00009 -0.00047 -0.00361
F11 0.00074 -0.00010 -0.00010
F12 -0.00058 -0.00059 0.00098
F13 -0.00986 0.00156 -0.00358
F14 0.00088 -0.00074 0.00134
F15 0.00127 0.00033 -0.00038
F16 -0.00091 0.00082 0.00112
F17 -0.00062 -0.00126 0.00154
F18 -0.00092 0.00145 -0.00221
F19 0.00008 -0.00021 0.00260
F20 -0.02509 0.01842 -0.00883
F21 0.00089 -0.00011 0.00048
F22 -0.00118 0.00087 -0.00083
F23 -0.00087 -0.00168 -0.00032
F24 0.00277 0.00053 0.00051
F25 0.00001 -0.00004 -0.00099
F26 -0.00076 -0.00031 -0.00042
F27 -0.01520 -0.01038 0.00100
F28 -0.00827 0.00344 0.00387
F29 0.00002 -0.00019 0.00001
F30 -0.00004 0.00012 -0.00055
F31 -0.01116 0.00206 -0.00720
F32 0.00003 -0.00001 -0.00005
F33 0.00121 0.00097 0.00282
F34 0.00041 0.00093 0.00002
F35 -0.00079 -0.00065 0.00038
F36 -0.00289 0.00230 0.00111
Na1 0.00058 -0.00099 -0.00063
Na2 -0.00044 -0.00004 -0.00067
Na3 -0.00080 -0.00012 0.00080
Na4 -0.01117 -0.00059 0.00249
Na5 -0.00321 0.00726 0.00474
Na6 -0.00058 0.00200 -0.00150
Na7 0.00056 0.00018 -0.00021
Si1 0.00266 0.00380 -0.00097
Si2 -0.00113 -0.00077 -0.00273
Si3 -0.00238 -0.00124 0.00142
Si4 0.01320 -0.00291 0.00691
Si5 -0.01460 -0.00266 -0.02085
Si6 0.01352 0.00386 0.01306
K1 -0.00108 0.00024 -0.00061
K2 -0.00181 -0.00062 -0.00078
K3 -0.00063 -0.00399 0.00058

Li1 moved by -0.00225 0.01483 -0.00002
Li1 0.03296 -0.07553 0.00726
Li2 0.00026 0.00612 -0.00643
Li3 -0.00161 -0.00026 0.00030
Li4 0.00085 0.00216 0.00041
Li5 -0.00073 -0.00580 -0.00468
Li6 -0.00087 -0.00025 -0.00119
Li7 -0.00043 0.00041 -0.00123
Li8 0.00067 0.00349 -0.00045
O1 0.00045 0.00275 -0.00269
O2 0.00102 -0.00204 -0.00227
O3 0.00049 -0.00222 0.00111
F1 0.00191 -0.00224 0.00048
F2 0.00001 0.00125 0.00084
F3 -0.00110 -0.00024 -0.00029
F4 0.00139 0.00297 -0.00310
F5 -0.00137 0.00047 -0.00074
F6 -0.00043 -0.00053 0.00013
F7 -0.00018 0.00549 0.00174
F8 0.00165 0.00056 0.00074
F9 0.00015 -0.00052 -0.00181
F10 0.00121 0.00049 -0.00190
F11 0.00115 -0.00119 -0.00008
F12 -0.00118 -0.00080 0.00156
F13 -0.00064 0.00775 -0.00087
F14 -0.00058 -0.00024 -0.00069
F15 0.00058 -0.00028 -0.00125
F16 -0.00110 -0.00028 0.00093
F17 0.00041 -0.00421 0.00258
F18 0.00049 -0.00156 -0.00299
F19 0.00082 0.00073 0.00394
F20 -0.02326 0.03577 -0.01220
F21 0.00032 -0.00036 0.00103
F22 -0.00197 -0.00161 0.00204
F23 -0.00024 -0.00331 0.00021
F24 0.00111 0.00226 0.00124
F25 -0.00019 -0.00144 -0.00091
F26 0.00034 0.00056 0.00041
F27 0.00563 0.01280 0.00140
F28 -0.00142 0.00201 -0.00682
F29 0.00054 -0.00112 -0.00081
F30 -0.00026 0.00026 0.00009
F31 -0.00652 0.01059 -0.00701
F32 -0.00025 -0.00120 -0.00082
F33 -0.00043 -0.00229 -0.00200
F34 0.00040 0.00063 -0.00033
F35 0.00057 -0.00338 -0.00059
F36 -0.00058 0.00296 0.00447
Na1 0.00017 -0.00090 -0.00155
Na2 -0.00018 -0.00082 -0.00047
Na3 -0.00052 0.00110 0.00120
Na4 -0.00264 -0.00623 -0.00038
Na5 -0.00685 0.00496 0.00675
Na6 -0.00236 0.00216 -0.00265
Na7 -0.00032 0.00052 0.00159
Si1 0.00060 0.00971 0.00004
Si2 -0.00063 0.00060 -0.00322
Si3 -0.00079 0.00251 0.00355
Si4 0.00204 -0.00778 -0.00429
Si5 0.00462 -0.00576 0.00764
Si6 -0.00505 0.00433 0.02587
K1 -0.00034 0.00081 0.00095
K2 -0.00033 0.00323 -0.00103
K3 0.00264 0.00194 -0.00281

Li1 moved by 0.00225 -0.01483 0.00002
Li1 -0.03236 0.07677 -0.00399
Li2 -0.00112 -0.00512 0.00620
Li3 0.00005 0.00238 -0.00082
Li4 0.00058 -0.00068 0.00167
Li5 0.00241 0.00636 0.00517
Li6 -0.00110 0.00063 0.00109
Li7 0.00021 -0.00002 0.00107
Li8 0.00128 -0.00280 -0.00001
O1 -0.00160 -0.00376 0.00213
O2 -0.00551 0.00112 0.00521
O3 0.00050 0.00074 0.00111
F1 0.00241 0.00234 0.00198
F2 0.00094 0.00004 -0.00046
F3 -0.00104 0.00202 0.00010
F4 -0.00167 -0.00693 0.00264
F5 0.00042 -0.00023 0.00210
F6 -0.00101 -0.00062 -0.00077
F7 0.00076 -0.00383 0.00089
F8 0.00124 0.00111 0.00618
F9 -0.00076 0.00034 -0.00091
F10 0.00077 0.00014 -0.00152
F11 0.00090 0.00095 -0.00007
F12 -0.00102 0.00024 0.00000
F13 0.00205 -0.00762 0.00197
F14 -0.00013 -0.00160 0.00113
F15 -0.00003 0.00019 0.00039
F16 -0.00120 0.00122 0.00120
F17 -0.00048 0.00288 -0.00017
F18 0.00177 0.00631 0.00132
F19 0.00074 -0.00020 -0.00313
F20 0.02038 -0.03440 0.01110
F21 0.00025 0.00049 -0.00028
F22 0.00082 0.00139 -0.00186
F23 -0.00052 0.00182 -0.00127
F24 -0.00169 -0.00148 -0.00123
F25 -0.00075 0.00204 -0.00094
F26 -0.00015 -0.00041 -0.00198
F27 -0.00521 -0.01300 0.00183
F28 0.00447 -0.00529 0.00571
F29 0.00039 0.00158 0.00128
F30 -0.00031 -0.00020 -0.00088
F31 0.00585 -0.01191 0.00221
F32 -0.00034 0.00183 0.00075
F33 0.00048 -0.00015 0.00226
F34 0.00000 0.00042 0.00062
F35 -0.00082 0.00265 0.00167
F36 0.00066 -0.00020 -0.00444
Na1 -0.00038 -0.00074 0.00037
Na2 0.00025 0.00005 0.00055
Na3 -0.00070 -0.00186 0.00026
Na4 0.00261 0.00413 0.00064
Na5 0.00638 -0.00419 -0.00729
Na6 0.00364 -0.00385 0.00263
Na7 0.00004 -0.00025 -0.00188
Si1 0.00206 -0.00463 -0.00212
Si2 -0.00006 -0.00132 -0.00192
Si3 0.00305 -0.00560 0.00053
Si4 0.00004 0.00511 0.00386
Si5 -0.00678 0.00659 -0.01386
Si6 0.00344 -0.00598 -0.02736
K1 -0.00075 0.00023 -0.00159
K2 -0.00158 -0.00162 -0.00108
K3 -0.00269 -0.00368 0.00199

Li1 moved by -0.00005 -0.00699 0.01327
Li1 -0.01777 0.03835 -0.04060
Li2 -0.00030 -0.00664 0.00424
Li3 -0.00179 0.00203 0.00099
Li4 0.00077 -0.00022 0.00277
Li5 0.00739 0.00023 0.00664
Li6 -0.00151 -0.00081 0.00138
Li7 0.00002 -0.00124 0.00241
Li8 0.00100 -0.00041 -0.00099
O1 -0.00565 -0.00379 -0.00292
O2 -0.00112 -0.00258 0.00270
O3 0.00024 0.00034 0.00074
F1 0.00229 0.00083 0.00202
F2 0.00228 0.00349 -0.00379
F3 -0.00114 0.00088 0.00022
F4 0.00290 -0.00664 -0.00317
F5 -0.00133 -0.00090 0.00241
F6 -0.00105 -0.00021 -0.00147
F7 -0.00082 -0.00052 0.00202
F8 0.00177 -0.00119 0.00103
F9 -0.00019 -0.00013 0.00013
F10 0.00158 -0.00126 -0.00602
F11 0.00103 0.00060 -0.00037
F12 -0.00094 0.00112 -0.00018
F13 -0.00361 -0.00235 0.00294
F14 -0.00112 -0.00201 0.00007
F15 -0.00021 -0.00089 -0.00046
F16 -0.00112 0.00094 0.00079
F17 -0.00048 0.00103 0.00140
F18 0.00189 0.00067 0.00011
F19 0.00002 0.00221 -0.00390
F20 0.01664 -0.02614 0.01937
F21 0.00040 0.00092 -0.00108
F22 0.00086 0.00236 -0.00127
F23 -0.00044 0.00087 -0.00145
F24 -0.00124 0.00024 -0.00092
F25 -0.00043 0.00038 -0.00042
F26 -0.00070 0.00093 -0.00438
F27 0.00102 -0.00314 0.00842
F28 0.00327 -0.00959 -0.00207
F29 0.00060 -0.00036 0.00055
F30 -0.00004 0.00042 -0.00205
F31 0.00089 -0.00356 0.00727
F32 -0.00037 -0.00028 -0.00088
F33 -0.00044 -0.00255 0.00088
F34 0.00028 0.00061 -0.00080
F35 -0.00051 0.00086 0.00178
F36 -0.00173 0.00428 -0.00458
Na1 -0.00016 -0.00243 0.00214
Na2 0.00067 -0.00101 0.00168
Na3 -0.00068 -0.00035 0.00185
Na4 -0.00132 0.00084 -0.00319
Na5 -0.00115 0.00423 -0.00499
Na6 0.00274 -0.00337 -0.00106
Na7 -0.00020 0.00177 0.00116
Si1 0.00169 0.00003 -0.00251
Si2 -0.00025 -0.00216 0.00062
Si3 0.00102 -0.00012 0.00076
Si4 0.00564 -0.00450 0.02570
Si5 0.00503 0.00793 -0.00695
Si6 -0.01010 0.01542 -0.00222
K1 -0.00030 0.00118 0.00068
K2 -0.00127 0.00012 -0.00219
K3 -0.00234 -0.00476 -0.00107

Li1 moved by 0.00005 0.00699 -0.01327
Li1 0.02006 -0.03740 0.04137
Li2 -0.00058 0.00772 -0.00442
Li3 0.00025 0.00007 -0.00151
Li4 0.00066 0.00171 -0.00068
Li5 -0.00585 0.00035 -0.00621
Li6 -0.00045 0.00120 -0.00149
Li7 -0.00025 0.00163 -0.00257
Li8 0.00095 0.00112 0.00053
O1 0.00441 0.00271 0.00233
O2 -0.00334 0.00167 0.00019
O3 0.00076 -0.00181 0.00151
F1 0.00202 -0.00073 0.00045
F2 -0.00131 -0.00219 0.00414
F3 -0.00100 0.00090 -0.00043
F4 -0.00323 0.00282 0.00274
F5 0.00038 0.00114 -0.00104
F6 -0.00039 -0.00093 0.00083
F7 0.00140 0.00217 0.00065
F8 0.00112 0.00288 0.00588
F9 -0.00042 -0.00005 -0.00285
F10 0.00040 0.00188 0.00257
F11 0.00102 -0.00083 0.00023
F12 -0.00126 -0.00167 0.00175
F13 0.00442 0.00237 -0.00067
F14 0.00040 0.00015 0.00038
F15 0.00077 0.00080 -0.00040
F16 -0.00118 0.00002 0.00135
F17 0.00041 -0.00236 0.00103
F18 0.00036 0.00405 -0.00182
F19 0.00155 -0.00169 0.00472
F20 -0.01884 0.02680 -0.01957
F21 0.00018 -0.00079 0.00182
F22 -0.00203 -0.00261 0.00143
F23 -0.00031 -0.00236 0.00036
F24 0.00064 0.00054 0.00092
F25 -0.00050 0.00022 -0.00143
F26 0.00089 -0.00078 0.00279
F27 -0.00120 0.00267 -0.00541
F28 -0.00028 0.00646 0.00083
F29 0.00034 0.00082 -0.00007
F30 -0.00053 -0.00035 0.00127
F31 -0.00259 0.00347 -0.01169
F32 -0.00021 0.00090 0.00079
F33 0.00049 0.00010 -0.00061
F34 0.00011 0.00044 0.00110
F35 0.00026 -0.00156 -0.00069
F36 0.00178 -0.00145 0.00459
Na1 -0.00005 0.00078 -0.00332
Na2 -0.00059 0.00024 -0.00160
Na3 -0.00054 -0.00040 -0.00037
Na4 0.00129 -0.00298 0.00348
Na5 0.00084 -0.00352 0.00430
Na6 -0.00148 0.00170 0.00098
Na7 -0.00008 -0.00149 -0.00145
Si1 0.00098 0.00502 0.00037
Si2 -0.00044 0.00141 -0.00580
Si3 0.00124 -0.00294 0.00336
Si4 -0.00354 0.00179 -0.02576
Si5 -0.00714 -0.00700 0.00058
Si6 0.00847 -0.01723 0.00118
K1 -0.00079 -0.00014 -0.00133
K2 -0.00064 0.00148 0.00008
K3 0.00231 0.00301 0.00020

Li2 moved by 0.01500 -0.00001 0.00002
Li1 -0.00387 0.00135 0.00087
Li2 -0.06636 -0.02578 0.00368
Li3 0.00036 0.00087 -0.00033
Li4 -0.00232 0.01218 -0.00546
Li5 0.00458 0.01139 0.00232
Li6 0.00689 -0.00187 -0.00290
Li7 0.00277 -0.00007 0.00444
Li8 -0.00112 -0.00093 -0.00137
O1 -0.00002 -0.00037 -0.00051
O2 -0.00234 0.00001 0.00140
O3 0.00110 -0.00057 0.00140
F1 0.00239 0.00097 0.00243
F2 0.00120 0.00121 -0.00031
F3 -0.00172 0.00042 -0.00011
F4 0.00074 0.00164 0.00009
F5 -0.00217 0.00016 0.00081
F6 -0.00231 -0.00099 -0.00126
F7 -0.00018 0.00117 0.00113
F8 0.00212 0.00121 0.00362
F9 -0.00064 -0.00051 -0.00153
F10 0.00162 0.00023 -0.00186
F11 0.00133 -0.00003 -0.00006
F12 -0.00146 -0.00032 0.00088
F13 0.00143 -0.00039 0.00165
F14 -0.00073 -0.00091 0.00010
F15 -0.00016 -0.00057 -0.00029
F16 -0.00121 0.00007 0.00034
F17 0.00044 -0.00058 0.00146
F18 0.00151 0.00310 -0.00082
F19 0.01345 0.00431 0.00545
F20 0.01376 0.00459 -0.00469
F21 -0.00431 0.00048 0.00008
F22 0.02055 0.00246 -0.00179
F23 0.01237 -0.00534 0.00010
F24 -0.00463 0.00009 -0.00041
F25 -0.00007 -0.00043 -0.00093
F26 0.00211 -0.00063 0.00162
F27 -0.00037 0.00096 -0.00096
F28 0.00340 -0.00294 -0.00109
F29 0.00095 0.00040 0.00035
F30 -0.00153 0.00108 0.00144
F31 -0.00018 0.00046 -0.00237
F32 -0.00038 -0.00122 0.00002
F33 -0.00027 -0.00115 -0.00044
F34 -0.00012 0.00057 0.00020
F35 0.00220 -0.00082 -0.00019
F36 0.00050 0.00147 0.00042
Na1 -0.00234 -0.00163 -0.00190
Na2 0.00083 -0.00018 -0.00072
Na3 0.00090 -0.00202 0.00153
Na4 0.00200 -0.00222 0.00062
Na5 0.00011 0.00045 -0.00340
Na6 0.00047 -0.00084 0.00003
Na7 -0.00049 0.00017 -0.00021
Si1 -0.00152 0.00194 -0.00145
Si2 0.00145 -0.00069 -0.00300
Si3 0.00207 0.00062 0.00248
Si4 -0.00228 -0.00113 -0.00207
Si5 0.00134 -0.00012 -0.00089
Si6 -0.00463 -0.00404 0.00013
K1 -0.00020 0.00087 -0.00015
K2 0.00280 0.00297 0.00267
K3 0.00025 -0.00064 -0.00034

Li2 moved by -0.01500 0.00001 -0.00002
Li1 0.00358 0.00111 0.00044
Li2 0.06261 0.02661 -0.00330
Li3 -0.00192 0.00123 -0.00020
Li4 0.00362 -0.01065 0.00751
Li5 -0.00284 -0.01094 -0.00188
Li6 -0.00883 0.00225 0.00275
Li7 -0.00295 0.00044 -0.00465
Li8 0.00307 0.00158 0.00089
O1 -0.00114 -0.00063 -0.00009
O2 -0.00213 -0.00092 0.00153
O3 -0.00008 -0.00091 0.00085
F1 0.00190 -0.00088 0.00002
F2 -0.00026 0.00010 0.00067
F3 -0.00042 0.00135 -0.00009
F4 -0.00100 -0.00553 -0.00054
F5 0.00119 0.00008 0.00053
F6 0.00085 -0.00016 0.00061
F7 0.00075 0.00052 0.00150
F8 0.00077 0.00047 0.00329
F9 0.00003 0.00034 -0.00119
F10 0.00036 0.00040 -0.00159
F11 0.00072 -0.00021 -0.00008
F12 -0.00075 -0.00023 0.00069
F13 -0.00007 0.00051 -0.00055
F14 0.00001 -0.00093 0.00033
F15 0.00071 0.00049 -0.00056
F16 -0.00109 0.00088 0.00179
F17 -0.00051 -0.00077 0.00097
F18 0.00075 0.00166 -0.00086
F19 -0.01194 -0.00397 -0.00495
F20 -0.01460 -0.00598 0.00543
F21 0.00489 -0.00036 0.00070
F22 -0.01871 -0.00203 0.00145
F23 -0.01308 0.00400 -0.00120
F24 0.00404 0.00073 0.00044
F25 -0.00085 0.00104 -0.00093
F26 -0.00190 0.00079 -0.00320
F27 0.00035 -0.00129 0.00396
F28 -0.00038 -0.00024 -0.00002
F29 -0.00002 0.00006 0.00013
F30 0.00096 -0.00101 -0.00220
F31 -0.00148 -0.00054 -0.00197
F32 -0.00019 0.00184 -0.00010
F33 0.00032 -0.00131 0.00067
F34 0.00052 0.00048 0.00009
F35 -0.00245 0.00013 0.00131
F36 -0.00044 0.00134 -0.00033
Na1 0.00210 -0.00001 0.00074
Na2 -0.00076 -0.00060 0.00080
Na3 -0.00209 0.00128 -0.00006
Na4 -0.00198 0.00007 -0.00035
Na5 -0.00044 0.00029 0.00277
Na6 0.00076 -0.00083 -0.00007
Na7 0.00020 0.00010 -0.00008
Si1 0.00421 0.00314 -0.00069
Si2 -0.00215 -0.00004 -0.00218
Si3 0.00019 -0.00371 0.00162
Si4 0.00443 -0.00167 0.00177
Si5 -0.00343 0.00096 -0.00522
Si6 0.00296 0.00230 -0.00141
K1 -0.00089 0.00018 -0.00048
K2 -0.00471 -0.00132 -0.00474
K3 -0.00025 -0.00109 -0.00050

Li2 moved by -0.00225 0.01483 -0.00002
Li1 -0.00129 0.00654 -0.00453
Li2 -0.01574 -0.08063 0.01138
Li3 -0.00158 0.00227 0.00063
Li4 0.01267 0.00757 -0.00843
Li5 0.01085 0.00830 0.00296
Li6 -0.00183 -0.00248 0.00038
Li7 0.00086 -0.00372 -0.00037
Li8 0.00106 0.00864 0.00455
O1 -0.00120 -0.00107 0.00177
O2 -0.00078 -0.00442 0.00171
O3 -0.00032 -0.00176 -0.00104
F1 0.00287 0.00043 -0.00048
F2 0.00068 0.00138 0.00074
F3 -0.00073 -0.00041 -0.00012
F4 0.00159 -0.00733 -0.00108
F5 -0.00055 0.00076 0.00150
F6 -0.00170 -0.00077 -0.00152
F7 0.00049 0.00043 0.00211
F8 0.00143 -0.00124 0.00260
F9 -0.00061 -0.00191 -0.00174
F10 0.00061 0.00040 0.00046
F11 0.00151 -0.00063 -0.00147
F12 -0.00124 -0.00029 0.00038
F13 0.00115 -0.00069 0.00318
F14 -0.00016 -0.00099 0.00103
F15 -0.00006 -0.00152 -0.00018
F16 -0.00116 0.00020 0.00014
F17 0.00042 -0.00180 -0.00031
F18 0.00097 -0.00303 -0.00057
F19 0.00282 0.01554 0.00650
F20 0.00321 0.01648 -0.00617
F21 0.00154 0.00197 0.00165
F22 -0.00438 0.01142 -0.00012
F23 -0.00541 0.02102 -0.00347
F24 -0.00172 0.00067 -0.00066
F25 -0.00219 -0.00263 -0.00085
F26 -0.00017 0.00084 0.00226
F27 0.00224 0.00002 0.00493
F28 0.00266 -0.00577 -0.00095
F29 0.00067 0.00093 -0.00106
F30 0.00003 0.00038 -0.00147
F31 -0.00017 -0.00241 -0.00173
F32 -0.00143 -0.00195 0.00018
F33 -0.00007 -0.00048 0.00066
F34 0.00009 0.00039 -0.00053
F35 0.00060 -0.00142 -0.00472
F36 0.00017 0.00122 0.00078
Na1 -0.00097 -0.00173 0.00259
Na2 0.00012 -0.00066 -0.00081
Na3 -0.00373 0.00242 -0.00151
Na4 -0.00066 -0.00010 -0.00066
Na5 0.00028 -0.00204 -0.00199
Na6 0.00067 0.00040 0.00020
Na7 -0.00003 0.00093 -0.00044
Si1 -0.00077 0.00456 0.00605
Si2 0.00090 0.00022 0.00053
Si3 0.00213 0.00540 0.00118
Si4 0.00049 -0.00114 -0.00613
Si5 -0.00229 0.00005 -0.00788
Si6 -0.00228 0.01257 -0.00046
K1 -0.00051 0.00104 0.00024
K2 0.00018 -0.00052 0.00030
K3 -0.00013 0.00013 -0.00021

Li2 moved by 0.00225 -0.01483 0.00002
Li1 0.00101 -0.00414 0.00595
Li2 0.01686 0.07921 -0.01119
Li3 0.00005 -0.00015 -0.00116
Li4 -0.01106 -0.00608 0.01038
Li5 -0.00940 -0.00773 -0.00254
Li6 -0.00016 0.00289 -0.00048
Li7 -0.00105 0.00409 0.00024
Li8 0.00088 -0.00784 -0.00496
O1 0.00002 0.00006 -0.00236
O2 -0.00372 0.00352 0.00122
O3 0.00132 0.00028 0.00327
F1 0.00145 -0.00032 0.00294
F2 0.00027 -0.00006 -0.00039
F3 -0.00142 0.00220 -0.00008
F4 -0.00192 0.00348 0.00064
F5 -0.00044 -0.00053 -0.00013
F6 0.00024 -0.00039 0.00087
F7 0.00009 0.00125 0.00052
F8 0.00146 0.00293 0.00434
F9 0.00000 0.00174 -0.00099
F10 0.00137 0.00023 -0.00389
F11 0.00054 0.00039 0.00132
F12 -0.00096 -0.00027 0.00117
F13 0.00022 0.00081 -0.00208
F14 -0.00055 -0.00085 -0.00059
F15 0.00061 0.00144 -0.00067
F16 -0.00114 0.00075 0.00199
F17 -0.00048 0.00045 0.00271
F18 0.00128 0.00778 -0.00111
F19 -0.00152 -0.01513 -0.00610
F20 -0.00449 -0.01808 0.00727
F21 -0.00095 -0.00182 -0.00091
F22 0.00307 -0.01162 0.00030
F23 0.00382 -0.01955 0.00176
F24 0.00111 0.00008 0.00067
F25 0.00124 0.00323 -0.00101
F26 0.00035 -0.00065 -0.00384
F27 -0.00227 -0.00037 -0.00192
F28 0.00036 0.00263 -0.00015
F29 0.00027 -0.00047 0.00153
F30 -0.00060 -0.00033 0.00068
F31 -0.00150 0.00232 -0.00264
F32 0.00083 0.00259 -0.00025
F33 0.00011 -0.00198 -0.00042
F34 0.00031 0.00064 0.00083
F35 -0.00086 0.00073 0.00576
F36 -0.00011 0.00158 -0.00070
Na1 0.00075 0.00011 -0.00376
Na2 -0.00006 -0.00013 0.00090
Na3 0.00248 -0.00317 0.00296
Na4 0.00069 -0.00202 0.00092
Na5 -0.00063 0.00279 0.00133
Na6 0.00057 -0.00206 -0.00022
Na7 -0.00025 -0.00065 0.00014
Si1 0.00343 0.00052 -0.00814
Si2 -0.00158 -0.00092 -0.00568
Si3 0.00016 -0.00850 0.00292
Si4 0.00168 -0.00166 0.00583
Si5 0.00021 0.00081 0.00174
Si6 0.00066 -0.01438 -0.00084
K1 -0.00059 0.00001 -0.00089
K2 -0.00211 0.00210 -0.00243
K3 0.00012 -0.00186 -0.00063

Li2 moved by -0.00005 -0.00699 0.01327
Li1 0.00204 -0.00681 0.00460
Li2 0.01618 0.05123 -0.06506
Li3 -0.00055 0.00109 -0.00087
Li4 -0.01014 -0.01235 0.00562
Li5 -0.00261 -0.00172 -0.00962
Li6 -0.00204 0.00207 -0.00094
Li7 0.00388 0.00125 0.00389
Li8 0.00060 -0.00102 -0.00484
O1 0.00074 0.00173 -0.00405
O2 -0.00272 0.00108 0.00195
O3 -0.00016 -0.00229 -0.00061
F1 0.00264 -0.00177 0.00038
F2 0.00046 0.00170 -0.00246
F3 -0.00122 0.00155 0.00048
F4 -0.00087 -0.00121 0.00169
F5 0.00000 0.00013 -0.00064
F6 -0.00187 -0.00157 -0.00150
F7 -0.00007 0.00215 0.00014
F8 0.00141 0.00144 0.00400
F9 -0.00007 0.00108 -0.00070
F10 0.00103 0.00138 -0.00386
F11 0.00146 -0.00121 -0.00129
F12 -0.00126 -0.00031 -0.00005
F13 -0.00007 0.00203 -0.00361
F14 -0.00068 -0.00045 -0.00124
F15 0.00049 0.00068 -0.00032
F16 -0.00111 -0.00009 0.00035
F17 0.00026 -0.00184 0.00171
F18 0.00119 0.00541 -0.00051
F19 0.00469 0.00051 0.02008
F20 -0.01007 -0.01829 0.02315
F21 -0.00138 0.00007 -0.00025
F22 -0.00044 -0.00622 0.01039
F23 0.00050 -0.01010 0.01045
F24 0.00037 -0.00034 0.00241
F25 0.00003 0.00129 0.00003
F26 0.00029 0.00227 -0.00661
F27 -0.00359 0.00108 -0.00307
F28 0.00026 0.00119 0.00154
F29 0.00058 -0.00049 -0.00094
F30 0.00028 -0.00123 -0.00152
F31 -0.00136 0.00163 -0.00122
F32 0.00061 0.00248 0.00038
F33 -0.00015 -0.00158 -0.00137
F34 -0.00002 -0.00022 -0.00008
F35 0.00074 -0.00443 -0.00156
F36 0.00014 0.00178 -0.00198
Na1 -0.00142 0.00177 0.00341
Na2 -0.00038 -0.00097 0.00170
Na3 0.00140 -0.00289 0.00142
Na4 0.00021 -0.00224 -0.00063
Na5 -0.00272 0.00063 0.00535
Na6 0.00069 -0.00128 0.00024
Na7 -0.00019 -0.00049 0.00088
Si1 -0.00031 0.00797 0.00323
Si2 0.00068 0.00186 0.00050
Si3 0.00055 -0.00546 0.00029
Si4 0.00195 -0.00665 0.01101
Si5 0.00068 -0.00148 0.00511
Si6 0.00086 -0.00606 -0.00340
K1 -0.00056 0.00105 0.00047
K2 0.00029 0.00274 -0.00229
K3 -0.00007 -0.00135 0.00018

Li2 moved by 0.00005 0.00699 -0.01327
Li1 -0.00230 0.00913 -0.00324
Li2 -0.01511 -0.04894 0.06380
Li3 -0.00101 0.00104 0.00035
Li4 0.01179 0.01408 -0.00350
Li5 0.00430 0.00240 0.01002
Li6 0.00003 -0.00168 0.00086
Li7 -0.00414 -0.00091 -0.00405
Li8 0.00135 0.00168 0.00436
O1 -0.00192 -0.00276 0.00346
O2 -0.00175 -0.00201 0.00098
O3 0.00117 0.00080 0.00284
F1 0.00168 0.00185 0.00208
F2 0.00050 -0.00037 0.00283
F3 -0.00093 0.00024 -0.00068
F4 0.00058 -0.00274 -0.00213
F5 -0.00100 0.00010 0.00201
F6 0.00041 0.00042 0.00085
F7 0.00064 -0.00046 0.00249
F8 0.00148 0.00024 0.00292
F9 -0.00054 -0.00124 -0.00201
F10 0.00096 -0.00077 0.00041
F11 0.00059 0.00097 0.00114
F12 -0.00094 -0.00024 0.00161
F13 0.00143 -0.00189 0.00470
F14 -0.00004 -0.00140 0.00168
F15 0.00007 -0.00077 -0.00054
F16 -0.00119 0.00104 0.00178
F17 -0.00033 0.00049 0.00072
F18 0.00106 -0.00065 -0.00117
F19 -0.00348 -0.00048 -0.01986
F20 0.00796 0.01535 -0.02099
F21 0.00197 0.00007 0.00097
F22 -0.00067 0.00601 -0.01024
F23 -0.00155 0.00965 -0.01169
F24 -0.00096 0.00110 -0.00238
F25 -0.00096 -0.00067 -0.00188
F26 -0.00011 -0.00213 0.00511
F27 0.00351 -0.00141 0.00605
F28 0.00274 -0.00435 -0.00263
F29 0.00036 0.00094 0.00142
F30 -0.00085 0.00129 0.00072
F31 -0.00031 -0.00171 -0.00311
F32 -0.00120 -0.00186 -0.00047
F33 0.00019 -0.00090 0.00160
F34 0.00042 0.00126 0.00036
F35 -0.00100 0.00368 0.00266
F36 -0.00008 0.00104 0.00208
Na1 0.00121 -0.00346 -0.00460
Na2 0.00046 0.00018 -0.00160
Na3 -0.00263 0.00213 0.00006
Na4 -0.00020 0.00011 0.00086
Na5 0.00232 0.00012 -0.00594
Na6 0.00055 -0.00039 -0.00028
Na7 -0.00009 0.00078 -0.00117
Si1 0.00297 -0.00286 -0.00535
Si2 -0.00137 -0.00258 -0.00564
Si3 0.00171 0.00236 0.00382
Si4 0.00018 0.00387 -0.01137
Si5 -0.00270 0.00234 -0.01121
Si6 -0.00248 0.00436 0.00209
K1 -0.00053 0.00000 -0.00110
K2 -0.00221 -0.00112 0.00014
K3 0.00006 -0.00039 -0.00103

Li3 moved by 0.01500 -0.00001 0.00002
Li1 0.00133 0.00060 -0.00079
Li2 0.00072 -0.00016 -0.00015
Li3 -0.04029 -0.03124 -0.00277
Li4 0.00060 0.00065 0.00113
Li5 0.00850 0.00294 0.00331
Li6 -0.00567 0.00004 -0.00114
Li7 0.00099 0.00199 -0.00052
Li8 0.00114 0.00098 -0.00047
O1 -0.00013 -0.00039 -0.00029
O2 0.01490 -0.00042 0.00063
O3 0.00113 -0.00097 0.00041
F1 0.00167 -0.00012 0.00109
F2 -0.00011 0.00017 0.00036
F3 -0.00109 0.00291 -0.00181
F4 0.00065 -0.00677 0.00341
F5 -0.00002 0.00021 0.00034
F6 0.00133 -0.00264 0.00396
F7 0.00071 0.00098 0.00148
F8 -0.00284 -0.00224 0.00222
F9 0.00257 0.00136 -0.00218
F10 0.00089 -0.00012 -0.00198
F11 0.00016 -0.00010 0.00001
F12 0.00013 -0.00064 0.00095
F13 0.00045 0.00007 0.00062
F14 -0.00004 -0.00056 0.00060
F15 0.00424 0.01033 -0.00500
F16 -0.00038 0.00081 0.00172
F17 -0.00030 -0.00096 0.00145
F18 -0.00029 0.00072 -0.00015
F19 -0.00245 0.00002 0.00021
F20 -0.00217 -0.00036 -0.00008
F21 0.00071 -0.00071 0.00078
F22 0.00012 0.00104 0.00039
F23 -0.00071 -0.00111 -0.00059
F24 0.01726 0.01269 0.00942
F25 0.00074 -0.00109 0.00045
F26 -0.00008 0.00026 -0.00088
F27 0.00054 0.00025 0.00240
F28 -0.00541 -0.00160 0.00064
F29 0.00004 0.00034 -0.00045
F30 0.00340 0.00153 -0.00326
F31 -0.00181 -0.00158 0.00167
F32 0.00261 0.00029 -0.00066
F33 0.00048 -0.00098 0.00034
F34 0.00518 0.00131 -0.00045
F35 -0.00014 -0.00050 0.00040
F36 -0.00019 0.00157 0.00025
Na1 0.00196 -0.00253 0.00107
Na2 -0.00043 -0.00071 -0.00002
Na3 0.00048 -0.00035 0.00079
Na4 -0.00532 -0.00181 -0.00079
Na5 0.00024 0.00046 -0.00008
Na6 -0.00002 -0.00066 -0.00054
Na7 -0.00159 0.00288 0.00234
Si1 0.00258 0.00264 -0.00034
Si2 -0.01064 0.00051 -0.00403
Si3 -0.01892 -0.00781 0.00793
Si4 0.00165 -0.00116 -0.00008
Si5 -0.00282 -0.00032 -0.00392
Si6 0.02172 0.02086 -0.01412
K1 0.00300 -0.00090 -0.00374
K2 -0.00142 0.00082 -0.00107
K3 0.00055 -0.00077 -0.00047

Li3 moved by -0.01500 0.00001 -0.00002
Li1 -0.00158 0.00183 0.00215
Li2 -0.00156 0.00114 0.00000
Li3 0.03984 0.03289 0.00073
Li4 0.00083 0.00083 0.00095
Li5 -0.00681 -0.00226 -0.00278
Li6 0.00371 0.00027 0.00103
Li7 -0.00122 -0.00159 0.00037
Li8 0.00081 -0.00029 0.00002
O1 -0.00104 -0.00063 -0.00030
O2 -0.01954 -0.00072 0.00242
O3 -0.00017 -0.00050 0.00179
F1 0.00265 0.00022 0.00138
F2 0.00106 0.00114 0.00000
F3 -0.00105 -0.00112 0.00160
F4 -0.00204 0.00310 -0.00346
F5 -0.00097 0.00002 0.00103
F6 -0.00270 0.00148 -0.00454
F7 -0.00014 0.00070 0.00115
F8 0.00574 0.00398 0.00469
F9 -0.00316 -0.00155 -0.00055
F10 0.00109 0.00074 -0.00147
F11 0.00188 -0.00014 -0.00014
F12 -0.00232 0.00009 0.00061
F13 0.00091 0.00005 0.00047
F14 -0.00067 -0.00129 -0.00016
F15 -0.00348 -0.01045 0.00413
F16 -0.00190 0.00015 0.00039
F17 0.00023 -0.00038 0.00097
F18 0.00252 0.00404 -0.00154
F19 0.00400 0.00047 0.00060
F20 0.00149 -0.00061 0.00041
F21 -0.00013 0.00085 -0.00004
F22 -0.00128 -0.00127 -0.00023
F23 -0.00004 -0.00038 -0.00048
F24 -0.01768 -0.01125 -0.00892
F25 -0.00167 0.00168 -0.00230
F26 0.00026 -0.00009 -0.00070
F27 -0.00058 -0.00059 0.00061
F28 0.00839 -0.00156 -0.00177
F29 0.00089 0.00012 0.00094
F30 -0.00401 -0.00143 0.00244
F31 0.00012 0.00152 -0.00604
F32 -0.00318 0.00034 0.00058
F33 -0.00043 -0.00150 -0.00011
F34 -0.00479 -0.00016 0.00101
F35 -0.00011 -0.00021 0.00069
F36 0.00024 0.00124 -0.00016
Na1 -0.00216 0.00092 -0.00228
Na2 0.00049 -0.00008 0.00011
Na3 -0.00171 -0.00041 0.00067
Na4 0.00536 -0.00034 0.00094
Na5 -0.00060 0.00029 -0.00055
Na6 0.00126 -0.00101 0.00051
Na7 0.00135 -0.00259 -0.00263
Si1 0.00012 0.00245 -0.00179
Si2 0.00986 -0.00141 -0.00096
Si3 0.02105 0.00481 -0.00384
Si4 0.00052 -0.00163 -0.00023
Si5 0.00074 0.00118 -0.00223
Si6 -0.02347 -0.02293 0.01313
K1 -0.00410 0.00192 0.00304
K2 -0.00049 0.00079 -0.00104
K3 -0.00056 -0.00097 -0.00037

Li3 moved by -0.00225 0.01483 -0.00002
Li1 -0.00010 0.00002 0.00130
Li2 -0.00077 0.00176 0.00058
Li3 -0.02654 -0.06438 -0.01458
Li4 0.00088 0.00376 0.00102
Li5 0.00459 -0.00233 0.00110
Li6 -0.00138 0.01237 0.00159
Li7 0.00145 0.00220 -0.00127
Li8 0.00151 0.00193 -0.00096
O1 -0.00079 -0.00165 -0.00107
O2 -0.00330 0.01972 -0.00104
O3 0.00138 0.00172 0.00348
F1 0.00205 -0.00010 0.00109
F2 -0.00001 -0.00027 0.00073
F3 0.00020 -0.00227 0.00232
F4 -0.00045 0.01273 -0.00091
F5 -0.00004 0.00000 -0.00079
F6 -0.00190 0.00108 0.00330
F7 0.00034 0.00091 0.00111
F8 -0.00057 0.00368 0.00322
F9 0.00098 0.00107 0.00411
F10 0.00114 -0.00102 -0.00239
F11 0.00105 0.00058 0.00050
F12 -0.00183 -0.00101 0.00374
F13 0.00056 -0.00008 0.00030
F14 -0.00050 -0.00154 -0.00084
F15 0.00552 -0.00718 0.00269
F16 -0.00112 0.00172 0.00167
F17 0.00009 -0.00122 0.00227
F18 -0.00155 0.00126 0.00038
F19 -0.00008 -0.00038 0.00062
F20 -0.00118 -0.00035 -0.00106
F21 -0.00040 -0.00349 0.00067
F22 0.00092 -0.00330 -0.00099
F23 -0.00048 -0.00269 -0.00067
F24 0.00878 0.02674 0.01225
F25 -0.00111 -0.00267 0.00185
F26 0.00056 -0.00147 -0.00032
F27 -0.00009 -0.00011 0.00026
F28 0.00302 0.00121 -0.00063
F29 0.00046 0.00114 -0.00054
F30 -0.00022 -0.00212 0.00977
F31 -0.00240 0.00337 -0.00030
F32 -0.00090 -0.00491 -0.00075
F33 0.00015 -0.00180 -0.00097
F34 0.00046 0.01071 0.00242
F35 -0.00005 -0.00047 0.00083
F36 0.00010 0.00096 0.00057
Na1 -0.00219 -0.00046 -0.00241
Na2 -0.00009 0.00199 -0.00058
Na3 -0.00111 0.00216 0.00118
Na4 -0.00010 -0.00580 0.00467
Na5 -0.00008 0.00067 0.00066
Na6 0.00087 -0.00087 -0.00195
Na7 0.00278 0.00335 0.00526
Si1 0.00044 0.00126 -0.00222
Si2 0.00202 -0.01186 -0.01868
Si3 -0.00084 0.02261 -0.01651
Si4 0.00126 0.00174 -0.00040
Si5 -0.00125 0.00128 0.00035
Si6 0.01370 -0.02015 -0.00518
K1 -0.00255 -0.00114 0.00271
K2 -0.00106 0.00224 -0.00061
K3 -0.00017 -0.00090 -0.00203

Li3 moved by 0.00225 -0.01483 0.00002
Li1 -0.00015 0.00240 0.00002
Li2 -0.00008 -0.00080 -0.00074
Li3 0.02495 0.06705 0.01174
Li4 0.00054 -0.00228 0.00107
Li5 -0.00296 0.00290 -0.00065
Li6 -0.00057 -0.01176 -0.00163
Li7 -0.00166 -0.00182 0.00111
Li8 0.00044 -0.00123 0.00051
O1 -0.00039 0.00063 0.00049
O2 -0.00193 -0.02219 0.00470
O3 -0.00038 -0.00316 -0.00125
F1 0.00226 0.00020 0.00137
F2 0.00096 0.00159 -0.00037
F3 -0.00235 0.00407 -0.00254
F4 -0.00003 -0.01662 0.00056
F5 -0.00095 0.00024 0.00216
F6 0.00044 -0.00217 -0.00393
F7 0.00024 0.00077 0.00153
F8 0.00345 -0.00203 0.00370
F9 -0.00159 -0.00126 -0.00686
F10 0.00084 0.00164 -0.00105
F11 0.00099 -0.00082 -0.00065
F12 -0.00039 0.00047 -0.00215
F13 0.00080 0.00020 0.00079
F14 -0.00021 -0.00032 0.00129
F15 -0.00498 0.00699 -0.00357
F16 -0.00117 -0.00076 0.00044
F17 -0.00016 -0.00013 0.00015
F18 0.00379 0.00348 -0.00207
F19 0.00164 0.00092 0.00018
F20 0.00050 -0.00060 0.00141
F21 0.00096 0.00361 0.00008
F22 -0.00204 0.00306 0.00113
F23 -0.00028 0.00120 -0.00041
F24 -0.00840 -0.02481 -0.01118
F25 0.00019 0.00326 -0.00370
F26 -0.00037 0.00162 -0.00124
F27 0.00007 -0.00023 0.00276
F28 -0.00003 -0.00439 -0.00047
F29 0.00047 -0.00068 0.00101
F30 -0.00036 0.00220 -0.01037
F31 0.00074 -0.00348 -0.00404
F32 0.00034 0.00556 0.00065
F33 -0.00010 -0.00067 0.00121
F34 -0.00007 -0.00953 -0.00192
F35 -0.00020 -0.00024 0.00025
F36 -0.00004 0.00185 -0.00047
Na1 0.00195 -0.00120 0.00122
Na2 0.00016 -0.00276 0.00065
Na3 -0.00009 -0.00292 0.00029
Na4 0.00012 0.00363 -0.00450
Na5 -0.00028 0.00009 -0.00129
Na6 0.00036 -0.00080 0.00191
Na7 -0.00311 -0.00307 -0.00561
Si1 0.00223 0.00382 0.00012
Si2 -0.00265 0.01083 0.01349
Si3 0.00301 -0.02600 0.02091
Si4 0.00089 -0.00452 0.00007
Si5 -0.00083 -0.00042 -0.00651
Si6 -0.01522 0.01860 0.00383
K1 0.00145 0.00222 -0.00336
K2 -0.00086 -0.00063 -0.00150
K3 0.00017 -0.00084 0.00119

Li3 moved by -0.00005 -0.00699 0.01327
Li1 -0.00069 0.00226 0.00195
Li2 -0.00040 0.00072 -0.00058
Li3 0.01333 0.02346 -0.08249
Li4 0.00054 -0.00095 0.00042
Li5 0.00181 0.00250 -0.00162
Li6 -0.00160 -0.00325 -0.00544
Li7 -0.00155 -0.00205 -0.00151
Li8 0.00045 -0.00113 0.00115
O1 -0.00056 -0.00068 -0.00061
O2 -0.00532 -0.01393 0.01426
O3 -0.00405 -0.00043 -0.00541
F1 0.00188 -0.00019 0.00023
F2 0.00111 0.00176 -0.00028
F3 -0.00227 0.00330 -0.00092
F4 0.00302 -0.00714 0.00509
F5 -0.00023 -0.00064 -0.00035
F6 0.00368 0.00342 -0.00273
F7 0.00043 0.00056 -0.00020
F8 0.00372 0.00008 0.00791
F9 -0.00193 0.00309 -0.00545
F10 0.00086 0.00088 -0.00128
F11 0.00077 -0.00038 -0.00111
F12 -0.00052 0.00241 -0.00259
F13 0.00048 0.00031 -0.00041
F14 -0.00026 -0.00138 0.00016
F15 -0.00466 0.00341 0.00431
F16 0.00058 0.00069 -0.00359
F17 -0.00066 0.00048 -0.00119
F18 0.00362 0.00432 -0.00152
F19 0.00121 0.00016 0.00235
F20 -0.00041 -0.00147 -0.00004
F21 0.00083 0.00197 0.00169
F22 -0.00093 0.00025 0.00110
F23 -0.00022 0.00029 -0.00043
F24 0.00131 -0.00252 0.01040
F25 0.00038 0.00356 -0.00337
F26 -0.00027 0.00120 -0.00061
F27 -0.00020 -0.00109 0.00002
F28 0.00174 -0.00203 -0.00027
F29 -0.00041 -0.00087 -0.00041
F30 -0.00227 0.00734 -0.00450
F31 0.00114 -0.00067 -0.00497
F32 -0.00074 0.00450 0.00163
F33 0.00051 -0.00353 -0.00127
F34 0.00048 0.00535 0.03117
F35 -0.00004 -0.00081 -0.00127
F36 -0.00020 0.00217 -0.00073
Na1 0.00221 -0.00197 -0.00089
Na2 0.00011 -0.00275 0.00035
Na3 -0.00043 -0.00187 -0.00008
Na4 -0.00092 0.00483 0.01158
Na5 -0.00003 0.00114 0.00039
Na6 0.00033 -0.00227 0.00322
Na7 0.00101 0.00404 -0.00299
Si1 0.00490 0.00428 0.00515
Si2 -0.00258 -0.01518 0.02747
Si3 0.00733 -0.02655 0.00842
Si4 0.00124 -0.00365 0.00090
Si5 -0.00161 0.00362 -0.00019
Si6 -0.02072 -0.00134 -0.00148
K1 -0.00335 0.00351 -0.00122
K2 -0.00101 0.00078 0.00042
K3 0.00012 -0.00199 0.00219

Li3 moved by 0.00005 0.00699 -0.01327
Li1 0.00044 0.00017 -0.00063
Li2 -0.00044 0.00024 0.00042
Li3 -0.01402 -0.01898 0.08457
Li4 0.00089 0.00243 0.00167
Li5 -0.00021 -0.00191 0.00205
Li6 -0.00036 0.00358 0.00542
Li7 0.00134 0.00244 0.00138
Li8 0.00149 0.00183 -0.00162
O1 -0.00062 -0.00034 0.00001
O2 0.00015 0.01161 -0.01077
O3 0.00509 -0.00103 0.00769
F1 0.00244 0.00030 0.00224
F2 -0.00017 -0.00046 0.00063
F3 0.00012 -0.00151 0.00074
F4 -0.00330 0.00312 -0.00549
F5 -0.00076 0.00087 0.00171
F6 -0.00519 -0.00460 0.00212
F7 0.00015 0.00110 0.00282
F8 -0.00084 0.00158 -0.00100
F9 0.00130 -0.00317 0.00271
F10 0.00112 -0.00026 -0.00217
F11 0.00128 0.00015 0.00097
F12 -0.00169 -0.00298 0.00418
F13 0.00087 -0.00019 0.00150
F14 -0.00045 -0.00047 0.00027
F15 0.00519 -0.00356 -0.00506
F16 -0.00288 0.00028 0.00574
F17 0.00060 -0.00183 0.00363
F18 -0.00138 0.00042 -0.00015
F19 0.00034 0.00038 -0.00158
F20 -0.00027 0.00052 0.00040
F21 -0.00026 -0.00184 -0.00097
F22 -0.00022 -0.00046 -0.00095
F23 -0.00053 -0.00178 -0.00064
F24 -0.00197 0.00320 -0.01052
F25 -0.00130 -0.00295 0.00155
F26 0.00046 -0.00105 -0.00097
F27 0.00019 0.00075 0.00301
F28 0.00125 -0.00116 -0.00081
F29 0.00135 0.00134 0.00088
F30 0.00174 -0.00739 0.00375
F31 -0.00278 0.00057 0.00066
F32 0.00015 -0.00388 -0.00171
F33 -0.00046 0.00106 0.00150
F34 -0.00005 -0.00487 -0.03378
F35 -0.00021 0.00011 0.00237
F36 0.00026 0.00062 0.00081
Na1 -0.00245 0.00033 -0.00027
Na2 -0.00004 0.00200 -0.00026
Na3 -0.00079 0.00112 0.00155
Na4 0.00091 -0.00681 -0.01119
Na5 -0.00033 -0.00039 -0.00102
Na6 0.00089 0.00060 -0.00326
Na7 -0.00128 -0.00374 0.00274
Si1 -0.00226 0.00077 -0.00730
Si2 0.00191 0.01448 -0.03310
Si3 -0.00507 0.02315 -0.00445
Si4 0.00092 0.00089 -0.00120
Si5 -0.00048 -0.00275 -0.00596
Si6 0.01906 -0.00029 0.00004
K1 0.00226 -0.00248 0.00061
K2 -0.00091 0.00082 -0.00255
K3 -0.00012 0.00026 -0.00304

Li4 moved by 0.01500 -0.00001 0.00002
Li1 -0.00070 0.00126 0.00075
Li2 -0.00332 0.01199 -0.00637
Li3 -0.00090 0.00121 -0.00038
Li4 -0.07752 -0.00866 0.01328
Li5 0.00174 0.00132 -0.00003
Li6 0.00260 -0.00485 -0.00031
Li7 0.00323 0.00123 0.00103
Li8 0.00041 -0.00486 -0.00761
O1 0.00193 0.00053 -0.00050
O2 0.00149 -0.00273 0.00069
O3 0.00152 -0.00027 0.00200
F1 0.00160 -0.00002 0.00180
F2 0.00033 0.00010 -0.00073
F3 -0.00321 -0.00060 -0.00202
F4 0.00062 -0.00163 -0.00017
F5 -0.00081 0.00021 0.00065
F6 -0.00154 -0.00068 -0.00049
F7 0.00044 0.00088 0.00136
F8 0.00185 0.00148 0.00353
F9 -0.00012 -0.00076 -0.00204
F10 0.00143 0.00047 -0.00540
F11 0.00098 -0.00015 0.00010
F12 -0.00121 -0.00011 0.00105
F13 0.00098 -0.00001 -0.00026
F14 -0.00050 -0.00111 0.00097
F15 -0.00082 -0.00232 -0.00025
F16 -0.00107 0.00031 0.00076
F17 0.00001 -0.00038 0.00216
F18 0.00141 0.00602 -0.00066
F19 0.00006 -0.00349 -0.00022
F20 -0.00019 -0.00177 0.00090
F21 -0.00700 0.00139 0.00122
F22 0.01682 -0.01236 0.00673
F23 0.03643 0.00007 -0.01332
F24 -0.00136 0.00077 -0.00008
F25 0.00315 0.00033 -0.00314
F26 0.00589 0.00104 0.00354
F27 0.00027 0.00007 0.00118
F28 0.00135 -0.00127 -0.00055
F29 0.00055 0.00034 0.00049
F30 -0.00049 0.00112 0.00096
F31 -0.00022 0.00032 -0.00231
F32 0.01339 0.01281 -0.00545
F33 0.00024 -0.00109 0.00007
F34 0.00023 0.00045 0.00047
F35 0.00057 -0.00022 0.00220
F36 0.00042 0.00126 -0.00068
Na1 -0.00142 -0.00010 -0.00030
Na2 0.00168 -0.00155 -0.00523
Na3 0.00750 -0.00211 0.00162
Na4 0.00011 -0.00134 0.00044
Na5 0.00021 0.00053 -0.00052
Na6 0.00006 -0.00093 0.00010
Na7 -0.00202 -0.00029 -0.00057
Si1 0.00102 0.00199 -0.00318
Si2 -0.00020 -0.00091 -0.00381
Si3 0.00020 0.01101 0.01088
Si4 -0.00253 -0.00052 0.00689
Si5 -0.00183 0.00013 -0.00341
Si6 -0.00424 -0.00421 -0.00016
K1 0.00015 0.00081 -0.00055
K2 -0.00016 0.00053 0.00283
K3 0.00062 -0.00071 -0.00001

Li4 moved by -0.01500 0.00001 -0.00002
Li1 0.00046 0.00117 0.00058
Li2 0.00261 -0.01107 0.00625
Li3 -0.00066 0.00090 -0.00014
Li4 0.08227 0.00978 -0.01373
Li5 -0.00009 -0.00074 0.00049
Li6 -0.00461 0.00515 0.00023
Li7 -0.00344 -0.00088 -0.00122
Li8 0.00158 0.00557 0.00719
O1 -0.00309 -0.00152 -0.00012
O2 -0.00598 0.00183 0.00223
O3 -0.00050 -0.00122 0.00024
F1 0.00271 0.00011 0.00066
F2 0.00056 0.00120 0.00109
F3 0.00110 0.00235 0.00182
F4 -0.00091 -0.00229 -0.00029
F5 -0.00017 0.00002 0.00071
F6 0.00010 -0.00046 -0.00014
F7 0.00014 0.00080 0.00128
F8 0.00102 0.00019 0.00339
F9 -0.00048 0.00059 -0.00068
F10 0.00051 0.00017 0.00201
F11 0.00106 -0.00009 -0.00025
F12 -0.00099 -0.00044 0.00052
F13 0.00037 0.00014 0.00136
F14 -0.00019 -0.00074 -0.00052
F15 0.00140 0.00226 -0.00061
F16 -0.00123 0.00064 0.00138
F17 -0.00008 -0.00096 0.00026
F18 0.00084 -0.00130 -0.00103
F19 0.00146 0.00405 0.00103
F20 -0.00050 0.00082 -0.00057
F21 0.00751 -0.00120 -0.00044
F22 -0.01792 0.01162 -0.00625
F23 -0.04086 -0.00163 0.01422
F24 0.00078 0.00001 0.00009
F25 -0.00406 0.00030 0.00131
F26 -0.00567 -0.00077 -0.00493
F27 -0.00029 -0.00041 0.00184
F28 0.00165 -0.00190 -0.00055
F29 0.00039 0.00012 -0.00001
F30 -0.00006 -0.00105 -0.00174
F31 -0.00145 -0.00041 -0.00204
F32 -0.01373 -0.01125 0.00529
F33 -0.00018 -0.00137 0.00017
F34 0.00017 0.00060 -0.00018
F35 -0.00083 -0.00049 -0.00111
F36 -0.00037 0.00153 0.00073
Na1 0.00122 -0.00151 -0.00087
Na2 -0.00163 0.00076 0.00523
Na3 -0.00876 0.00141 -0.00014
Na4 -0.00011 -0.00079 -0.00019
Na5 -0.00057 0.00022 -0.00011
Na6 0.00117 -0.00074 -0.00014
Na7 0.00175 0.00055 0.00029
Si1 0.00165 0.00310 0.00106
Si2 -0.00051 0.00017 -0.00136
Si3 0.00195 -0.01413 -0.00685
Si4 0.00485 -0.00235 -0.00710
Si5 -0.00029 0.00072 -0.00273
Si6 0.00266 0.00252 -0.00114
K1 -0.00124 0.00024 -0.00009
K2 -0.00178 0.00108 -0.00492
K3 -0.00062 -0.00103 -0.00083

Li4 moved by -0.00225 0.01483 -0.00002
Li1 -0.00012 0.00261 0.00032
Li2 0.01125 0.00729 -0.00928
Li3 -0.00084 0.00404 -0.00055
Li4 0.00193 -0.08989 0.00797
Li5 0.00125 0.00233 -0.00043
Li6 -0.00745 0.00466 0.00131
Li7 0.00075 -0.00010 0.00096
Li8 -0.00319 -0.00088 0.00566
O1 -0.00021 0.00207 0.00073
O2 0.00067 -0.00755 0.00046
O3 0.00003 -0.00151 -0.00018
F1 0.00245 0.00038 0.00130
F2 -0.00056 0.00163 -0.00105
F3 -0.00480 0.00150 -0.00316
F4 -0.00005 -0.00636 0.00006
F5 -0.00052 -0.00015 0.00168
F6 -0.00082 -0.00146 -0.00108
F7 0.00033 0.00069 0.00148
F8 0.00213 -0.00081 0.00383
F9 -0.00121 -0.00220 -0.00298
F10 0.00055 0.00350 0.00160
F11 0.00115 -0.00056 -0.00068
F12 -0.00087 -0.00023 -0.00036
F13 0.00068 0.00054 0.00111
F14 -0.00022 -0.00069 0.00139
F15 -0.00183 -0.00376 -0.00004
F16 -0.00112 0.00036 0.00085
F17 0.00014 -0.00001 -0.00019
F18 0.00216 0.00036 -0.00141
F19 -0.00271 -0.00256 -0.00012
F20 -0.00131 -0.00166 0.00153
F21 0.00314 0.00227 -0.00066
F22 -0.01102 0.03035 -0.01150
F23 -0.00764 0.01128 0.00182
F24 0.00038 -0.00207 0.00014
F25 -0.00127 -0.00226 -0.00637
F26 -0.00159 0.01095 0.00685
F27 0.00032 -0.00085 0.00307
F28 0.00189 -0.00342 -0.00068
F29 0.00052 -0.00038 0.00078
F30 0.00124 -0.00241 -0.00320
F31 -0.00035 -0.00169 -0.00326
F32 0.01240 0.02523 -0.00747
F33 0.00001 -0.00115 0.00101
F34 0.00014 -0.00143 0.00069
F35 -0.00056 0.00061 0.00049
F36 0.00014 0.00132 -0.00192
Na1 0.00065 0.00222 0.00275
Na2 -0.00133 -0.00287 0.00209
Na3 -0.00223 -0.00246 0.00036
Na4 -0.00030 0.00112 -0.00023
Na5 -0.00013 0.00032 -0.00122
Na6 0.00025 -0.00018 0.00180
Na7 -0.00078 0.00320 -0.00389
Si1 0.00159 0.00237 0.00005
Si2 -0.00109 0.00301 0.00070
Si3 0.01087 0.01825 0.01425
Si4 0.00482 -0.01121 0.00293
Si5 -0.00141 0.00085 -0.00672
Si6 -0.00421 0.00854 0.00027
K1 -0.00039 0.00159 -0.00120
K2 -0.00179 -0.00211 -0.00343
K3 0.00023 -0.00065 0.00090

Li4 moved by 0.00225 -0.01483 0.00002
Li1 -0.00013 -0.00019 0.00103
Li2 -0.01227 -0.00633 0.00929
Li3 -0.00070 -0.00192 0.00003
Li4 -0.00359 0.09189 -0.00726
Li5 0.00040 -0.00173 0.00090
Li6 0.00555 -0.00430 -0.00140
Li7 -0.00097 0.00051 -0.00112
Li8 0.00510 0.00149 -0.00609
O1 -0.00096 -0.00306 -0.00134
O2 -0.00516 0.00660 0.00246
O3 0.00099 0.00003 0.00242
F1 0.00186 -0.00028 0.00117
F2 0.00148 -0.00032 0.00139
F3 0.00264 0.00030 0.00296
F4 -0.00024 0.00243 -0.00052
F5 -0.00046 0.00038 -0.00033
F6 -0.00063 0.00031 0.00045
F7 0.00025 0.00099 0.00115
F8 0.00077 0.00248 0.00309
F9 0.00059 0.00202 0.00026
F10 0.00142 -0.00283 -0.00503
F11 0.00090 0.00033 0.00054
F12 -0.00133 -0.00033 0.00193
F13 0.00067 -0.00041 -0.00002
F14 -0.00049 -0.00115 -0.00096
F15 0.00239 0.00370 -0.00081
F16 -0.00118 0.00059 0.00129
F17 -0.00020 -0.00133 0.00262
F18 0.00012 0.00439 -0.00029
F19 0.00432 0.00310 0.00093
F20 0.00063 0.00069 -0.00121
F21 -0.00257 -0.00217 0.00140
F22 0.01129 -0.03314 0.01339
F23 0.00711 -0.01285 -0.00297
F24 -0.00098 0.00284 -0.00013
F25 0.00031 0.00287 0.00446
F26 0.00174 -0.01066 -0.00861
F27 -0.00034 0.00051 -0.00005
F28 0.00112 0.00025 -0.00043
F29 0.00042 0.00083 -0.00029
F30 -0.00183 0.00248 0.00244
F31 -0.00131 0.00159 -0.00111
F32 -0.01152 -0.02259 0.00708
F33 0.00004 -0.00131 -0.00077
F34 0.00026 0.00247 -0.00039
F35 0.00031 -0.00132 0.00061
F36 -0.00008 0.00147 0.00196
Na1 -0.00088 -0.00387 -0.00398
Na2 0.00137 0.00211 -0.00199
Na3 0.00101 0.00166 0.00111
Na4 0.00031 -0.00324 0.00049
Na5 -0.00023 0.00044 0.00059
Na6 0.00098 -0.00149 -0.00183
Na7 0.00050 -0.00290 0.00356
Si1 0.00107 0.00271 -0.00220
Si2 0.00040 -0.00373 -0.00589
Si3 -0.00842 -0.02126 -0.01013
Si4 -0.00258 0.00832 -0.00310
Si5 -0.00068 -0.00001 0.00059
Si6 0.00255 -0.01022 -0.00154
K1 -0.00071 -0.00055 0.00055
K2 -0.00014 0.00373 0.00129
K3 -0.00023 -0.00108 -0.00174

Li4 moved by -0.00005 -0.00699 0.01327
Li1 -0.00014 -0.00002 0.00225
Li2 -0.01159 -0.01297 0.00441
Li3 -0.00066 -0.00037 -0.00075
Li4 0.01692 0.05412 -0.08088
Li5 0.00058 -0.00093 -0.00001
Li6 0.00298 -0.00188 -0.00415
Li7 0.00039 0.00128 -0.00225
Li8 -0.00261 0.00599 0.00284
O1 0.00227 0.00260 -0.00694
O2 -0.00426 0.00267 0.00380
O3 0.00026 -0.00170 -0.00013
F1 0.00215 -0.00015 -0.00003
F2 -0.00298 -0.00147 -0.00111
F3 0.00066 -0.00061 0.00309
F4 -0.00007 0.00064 -0.00006
F5 -0.00009 0.00117 -0.00113
F6 -0.00063 -0.00071 -0.00002
F7 0.00098 0.00083 -0.00029
F8 0.00126 0.00179 0.00434
F9 -0.00055 -0.00066 -0.00081
F10 -0.00192 0.00161 -0.00481
F11 0.00122 -0.00055 -0.00077
F12 -0.00113 -0.00145 0.00080
F13 -0.00024 0.00033 -0.00223
F14 0.00015 -0.00007 -0.00127
F15 0.00152 0.00218 0.00021
F16 -0.00090 -0.00007 0.00000
F17 0.00044 -0.00184 0.00038
F18 0.00081 0.00114 0.00008
F19 0.00220 0.00145 0.00342
F20 0.00064 0.00166 -0.00129
F21 0.00037 -0.00166 0.00354
F22 0.00797 -0.02568 0.02165
F23 -0.01086 -0.00731 0.01415
F24 -0.00094 0.00199 0.00051
F25 -0.00291 -0.00490 0.00175
F26 0.00150 0.00670 0.02236
F27 -0.00036 0.00107 -0.00177
F28 0.00143 -0.00092 -0.00036
F29 0.00046 0.00138 -0.00135
F30 -0.00022 -0.00033 0.00093
F31 -0.00107 0.00025 -0.00234
F32 -0.00828 -0.01311 0.01190
F33 0.00046 0.00051 -0.00145
F34 0.00024 0.00131 -0.00022
F35 0.00149 -0.00142 -0.00300
F36 0.00016 -0.00046 -0.00368
Na1 -0.00008 0.00164 -0.00217
Na2 -0.00421 0.00202 0.00240
Na3 -0.00054 0.00100 -0.00217
Na4 0.00019 -0.00247 0.00105
Na5 -0.00020 -0.00078 0.00153
Na6 0.00030 0.00030 0.00105
Na7 0.00029 -0.00422 0.00175
Si1 -0.00012 0.00431 0.00430
Si2 -0.00034 0.00051 -0.00200
Si3 0.00037 -0.00589 -0.01384
Si4 0.00876 -0.00153 0.02046
Si5 -0.00429 -0.00367 0.00534
Si6 0.00098 -0.00359 -0.00240
K1 -0.00071 -0.00048 0.00020
K2 0.00236 0.00132 0.00476
K3 0.00024 0.00008 0.00039

Li4 moved by 0.00005 0.00699 -0.01327
Li1 -0.00012 0.00244 -0.00092
Li2 0.01054 0.01372 -0.00458
Li3 -0.00090 0.00249 0.00023
Li4 -0.01635 -0.04990 0.08347
Li5 0.00108 0.00153 0.00046
Li6 -0.00497 0.00229 0.00403
Li7 -0.00060 -0.00088 0.00211
Li8 0.00453 -0.00526 -0.00335
O1 -0.00345 -0.00360 0.00640
O2 -0.00023 -0.00357 -0.00088
O3 0.00075 0.00021 0.00236
F1 0.00217 0.00024 0.00250
F2 0.00393 0.00281 0.00146
F3 -0.00280 0.00240 -0.00328
F4 -0.00022 -0.00456 -0.00039
F5 -0.00090 -0.00093 0.00249
F6 -0.00082 -0.00044 -0.00062
F7 -0.00041 0.00086 0.00293
F8 0.00163 -0.00011 0.00257
F9 -0.00006 0.00050 -0.00190
F10 0.00394 -0.00097 0.00141
F11 0.00083 0.00031 0.00062
F12 -0.00108 0.00089 0.00077
F13 0.00160 -0.00019 0.00333
F14 -0.00087 -0.00178 0.00171
F15 -0.00095 -0.00223 -0.00107
F16 -0.00140 0.00101 0.00213
F17 -0.00050 0.00048 0.00206
F18 0.00145 0.00363 -0.00177
F19 -0.00065 -0.00095 -0.00260
F20 -0.00132 -0.00260 0.00164
F21 0.00022 0.00178 -0.00280
F22 -0.00792 0.02313 -0.02034
F23 0.00966 0.00584 -0.01515
F24 0.00036 -0.00122 -0.00049
F25 0.00197 0.00548 -0.00357
F26 -0.00159 -0.00738 -0.02569
F27 0.00033 -0.00141 0.00480
F28 0.00157 -0.00224 -0.00074
F29 0.00049 -0.00093 0.00183
F30 -0.00034 0.00038 -0.00173
F31 -0.00060 -0.00034 -0.00200
F32 0.00823 0.01450 -0.01186
F33 -0.00042 -0.00298 0.00168
F34 0.00016 -0.00027 0.00051
F35 -0.00172 0.00069 0.00406
F36 -0.00010 0.00327 0.00374
Na1 -0.00013 -0.00326 0.00101
Na2 0.00430 -0.00284 -0.00231
Na3 -0.00067 -0.00177 0.00367
Na4 -0.00018 0.00034 -0.00081
Na5 -0.00016 0.00153 -0.00217
Na6 0.00093 -0.00197 -0.00109
Na7 -0.00057 0.00455 -0.00205
Si1 0.00276 0.00082 -0.00641
Si2 -0.00037 -0.00122 -0.00314
Si3 0.00186 0.00268 0.01787
Si4 -0.00663 -0.00143 -0.02088
Si5 0.00225 0.00453 -0.01152
Si6 -0.00260 0.00186 0.00112
K1 -0.00039 0.00153 -0.00083
K2 -0.00422 0.00031 -0.00684
K3 -0.00024 -0.00182 -0.00124

Li5 moved by 0.01500 -0.00001 0.00002
Li1 0.00312 0.00012 0.00764
Li2 0.00325 0.01136 0.00171
Li3 0.00685 0.00602 0.00350
Li4 0.00163 0.00130 0.00106
Li5 -0.08689 -0.01160 -0.00425
Li6 0.00470 -0.00486 0.00244
Li7 -0.00473 -0.00130 0.00139
Li8 0.00135 0.00029 0.00012
O1 -0.00146 -0.00081 -0.00023
O2 -0.00660 -0.00030 0.00143
O3 -0.00078 -0.00109 0.00028
F1 0.00262 0.00009 0.00131
F2 0.00093 0.00054 0.00047
F3 -0.00056 0.00026 0.00013
F4 -0.00713 -0.00154 0.00032
F5 -0.00133 0.00031 0.00239
F6 -0.00027 -0.00013 -0.00269
F7 -0.00039 0.00094 0.00180
F8 -0.00006 0.00258 0.00531
F9 -0.00103 -0.00268 -0.00117
F10 0.00096 0.00026 -0.00174
F11 0.00101 0.00001 0.00035
F12 -0.00130 0.00000 0.00018
F13 0.00063 0.00034 -0.00052
F14 -0.00042 -0.00096 0.00051
F15 0.00015 -0.00278 -0.00039
F16 -0.00117 0.00027 0.00037
F17 -0.00014 -0.00050 0.00089
F18 -0.00015 0.00500 -0.00091
F19 0.01861 0.01168 -0.01025
F20 0.01290 0.00332 0.00589
F21 0.00083 0.00234 -0.00092
F22 -0.00410 -0.00021 0.00013
F23 -0.00021 -0.00187 -0.00067
F24 0.03323 -0.00178 0.00160
F25 -0.00125 -0.00026 -0.00089
F26 -0.00039 -0.00035 -0.00043
F27 -0.00189 -0.00038 0.00072
F28 0.00649 -0.00677 0.00113
F29 0.00036 -0.00001 0.00034
F30 -0.00191 0.00027 -0.00216
F31 -0.00389 0.00085 -0.00365
F32 -0.00087 -0.00018 -0.00010
F33 -0.00041 -0.00139 0.00014
F34 -0.00055 0.00019 -0.00114
F35 -0.00027 -0.00078 0.00017
F36 -0.00026 0.00147 -0.00001
Na1 0.00169 -0.00016 -0.00316
Na2 0.00047 -0.00070 0.00034
Na3 -0.00155 -0.00092 0.00056
Na4 0.00678 0.00097 -0.00440
Na5 -0.00156 0.00047 0.00004
Na6 0.00145 -0.00087 0.00014
Na7 0.00068 0.00032 -0.00018
Si1 0.00189 0.00295 -0.00069
Si2 0.00190 -0.00018 0.00142
Si3 0.00393 0.00246 0.00225
Si4 0.00186 -0.00101 0.00006
Si5 0.00179 0.00071 -0.00378
Si6 0.01479 -0.01123 -0.00230
K1 -0.00203 0.00063 -0.00025
K2 -0.00031 0.00031 -0.00143
K3 -0.00091 -0.00106 -0.00028

Li5 moved by -0.01500 0.00001 -0.00002
Li1 -0.00341 0.00229 -0.00623
Li2 -0.00416 -0.01025 -0.00185
Li3 -0.00845 -0.00396 -0.00408
Li4 -0.00021 0.00018 0.00103
Li5 0.09270 0.01163 0.00518
Li6 -0.00672 0.00529 -0.00257
Li7 0.00456 0.00166 -0.00151
Li8 0.00059 0.00039 -0.00058
O1 0.00029 -0.00020 -0.00036
O2 0.00213 -0.00058 0.00149
O3 0.00180 -0.00039 0.00196
F1 0.00169 0.00001 0.00115
F2 0.00002 0.00078 -0.00012
F3 -0.00159 0.00153 -0.00033
F4 0.00681 -0.00230 -0.00078
F5 0.00034 -0.00008 -0.00105
F6 -0.00121 -0.00102 0.00206
F7 0.00097 0.00075 0.00082
F8 0.00297 -0.00089 0.00161
F9 0.00041 0.00253 -0.00155
F10 0.00102 0.00037 -0.00170
F11 0.00104 -0.00025 -0.00049
F12 -0.00090 -0.00055 0.00139
F13 0.00074 -0.00022 0.00162
F14 -0.00029 -0.00089 -0.00007
F15 0.00038 0.00271 -0.00046
F16 -0.00113 0.00067 0.00176
F17 0.00007 -0.00084 0.00153
F18 0.00242 -0.00027 -0.00078
F19 -0.01696 -0.01059 0.01051
F20 -0.01355 -0.00412 -0.00527
F21 -0.00027 -0.00222 0.00167
F22 0.00298 -0.00004 0.00003
F23 -0.00053 0.00040 -0.00040
F24 -0.03820 0.00296 -0.00204
F25 0.00032 0.00088 -0.00097
F26 0.00059 0.00052 -0.00114
F27 0.00187 0.00004 0.00229
F28 -0.00312 0.00299 -0.00211
F29 0.00058 0.00047 0.00014
F30 0.00134 -0.00021 0.00139
F31 0.00226 -0.00092 -0.00070
F32 0.00029 0.00081 0.00002
F33 0.00046 -0.00108 0.00009
F34 0.00095 0.00085 0.00145
F35 0.00002 0.00007 0.00092
F36 0.00033 0.00134 0.00009
Na1 -0.00192 -0.00147 0.00196
Na2 -0.00040 -0.00008 -0.00026
Na3 0.00033 0.00017 0.00091
Na4 -0.00683 -0.00313 0.00472
Na5 0.00121 0.00027 -0.00069
Na6 -0.00022 -0.00080 -0.00018
Na7 -0.00096 -0.00005 -0.00012
Si1 0.00077 0.00213 -0.00144
Si2 -0.00258 -0.00054 -0.00661
Si3 -0.00164 -0.00559 0.00184
Si4 0.00029 -0.00179 -0.00036
Si5 -0.00388 0.00015 -0.00234
Si6 -0.01653 0.00935 0.00106
K1 0.00094 0.00043 -0.00037
K2 -0.00161 0.00131 -0.00068
K3 0.00091 -0.00067 -0.00057

Li5 moved by -0.00225 0.01483 -0.00002
Li1 -0.00139 -0.00479 -0.00372
Li2 0.01017 0.00856 0.00252
Li3 0.00065 -0.00189 0.00048
Li4 0.00160 0.00283 0.00082
Li5 0.00143 -0.06916 0.01343
Li6 -0.00431 0.00016 -0.00127
Li7 -0.00187 0.00333 -0.00722
Li8 0.00093 0.00291 -0.00021
O1 -0.00085 -0.00090 -0.00017
O2 -0.00173 -0.00109 0.00124
O3 0.00060 -0.00052 0.00135
F1 0.00183 -0.00086 0.00037
F2 -0.00001 -0.00029 0.00167
F3 -0.00091 -0.00133 0.00039
F4 0.00476 0.00238 -0.00165
F5 0.00052 0.00065 -0.00061
F6 0.00044 0.00135 0.00121
F7 0.00019 0.00178 0.00176
F8 0.00388 -0.00087 -0.00029
F9 -0.00186 -0.00166 -0.00042
F10 0.00114 -0.00074 -0.00188
F11 0.00103 0.00014 -0.00004
F12 -0.00110 -0.00036 0.00164
F13 0.00057 0.00068 0.00093
F14 -0.00044 -0.00119 -0.00027
F15 -0.00256 -0.00369 -0.00043
F16 -0.00118 0.00068 0.00131
F17 0.00015 -0.00192 0.00197
F18 0.00261 -0.00306 -0.00046
F19 0.00887 0.02342 -0.01229
F20 0.00141 0.01567 0.00671
F21 0.00207 -0.00254 0.00208
F22 -0.00159 -0.00090 -0.00020
F23 -0.00121 -0.00482 -0.00076
F24 -0.00711 0.01185 -0.00041
F25 -0.00109 -0.00146 -0.00045
F26 -0.00009 -0.00098 0.00045
F27 -0.00041 0.00066 0.00111
F28 0.00078 0.01366 -0.00418
F29 0.00048 0.00040 -0.00080
F30 -0.00021 0.00101 0.00060
F31 0.00343 -0.00013 0.00152
F32 -0.00108 -0.00226 -0.00077
F33 0.00008 -0.00160 -0.00050
F34 0.00030 0.00208 -0.00075
F35 0.00003 -0.00126 -0.00020
F36 -0.00031 0.00165 0.00113
Na1 0.00103 -0.00234 -0.00209
Na2 -0.00022 0.00010 -0.00080
Na3 -0.00086 0.00292 0.00107
Na4 0.00003 -0.00434 -0.00023
Na5 -0.00028 0.00049 0.00227
Na6 0.00058 -0.00039 -0.00143
Na7 -0.00038 0.00081 0.00113
Si1 0.00133 0.00409 -0.00002
Si2 -0.00119 -0.00281 -0.00413
Si3 0.00510 0.00621 0.00063
Si4 0.00169 0.00042 -0.00243
Si5 -0.00136 -0.00052 -0.00154
Si6 -0.02269 0.00706 0.00282
K1 -0.00013 0.00069 0.00293
K2 -0.00126 0.00204 -0.00032
K3 0.00006 -0.00005 -0.00267

Li5 moved by 0.00225 -0.01483 0.00002
Li1 0.00112 0.00728 0.00504
Li2 -0.01080 -0.00757 -0.00265
Li3 -0.00219 0.00407 -0.00099
Li4 -0.00017 -0.00137 0.00126
Li5 -0.00236 0.07094 -0.01270
Li6 0.00230 0.00018 0.00116
Li7 0.00167 -0.00296 0.00698
Li8 0.00103 -0.00222 -0.00024
O1 -0.00032 -0.00012 -0.00041
O2 -0.00273 0.00015 0.00168
O3 0.00040 -0.00096 0.00087
F1 0.00248 0.00096 0.00209
F2 0.00096 0.00161 -0.00132
F3 -0.00123 0.00313 -0.00060
F4 -0.00509 -0.00637 0.00121
F5 -0.00151 -0.00041 0.00198
F6 -0.00190 -0.00250 -0.00188
F7 0.00039 -0.00010 0.00088
F8 -0.00102 0.00255 0.00723
F9 0.00127 0.00149 -0.00232
F10 0.00083 0.00138 -0.00156
F11 0.00102 -0.00038 -0.00011
F12 -0.00110 -0.00019 -0.00009
F13 0.00079 -0.00056 0.00018
F14 -0.00027 -0.00066 0.00071
F15 0.00317 0.00364 -0.00042
F16 -0.00112 0.00026 0.00081
F17 -0.00021 0.00058 0.00044
F18 -0.00036 0.00781 -0.00123
F19 -0.00658 -0.02222 0.01213
F20 -0.00189 -0.01655 -0.00604
F21 -0.00147 0.00266 -0.00130
F22 0.00045 0.00070 0.00036
F23 0.00042 0.00332 -0.00031
F24 0.00650 -0.01116 0.00041
F25 0.00016 0.00207 -0.00142
F26 0.00028 0.00115 -0.00202
F27 0.00040 -0.00101 0.00192
F28 0.00358 -0.01870 0.00352
F29 0.00045 0.00006 0.00128
F30 -0.00036 -0.00095 -0.00140
F31 -0.00511 0.00003 -0.00588
F32 0.00051 0.00291 0.00070
F33 -0.00003 -0.00087 0.00074
F34 0.00009 -0.00104 0.00104
F35 -0.00028 0.00055 0.00128
F36 0.00036 0.00115 -0.00104
Na1 -0.00125 0.00070 0.00092
Na2 0.00029 -0.00088 0.00088
Na3 -0.00036 -0.00368 0.00038
Na4 0.00001 0.00224 0.00046
Na5 -0.00007 0.00025 -0.00291
Na6 0.00066 -0.00127 0.00140
Na7 0.00010 -0.00053 -0.00143
Si1 0.00134 0.00100 -0.00209
Si2 0.00052 0.00210 -0.00099
Si3 -0.00290 -0.00935 0.00350
Si4 0.00047 -0.00322 0.00211
Si5 -0.00073 0.00137 -0.00464
Si6 0.02123 -0.00879 -0.00410
K1 -0.00097 0.00036 -0.00360
K2 -0.00067 -0.00043 -0.00179
K3 -0.00007 -0.00169 0.00184

Li5 moved by -0.00005 -0.00699 0.01327
Li1 0.00721 0.00080 0.00692
Li2 -0.00378 -0.00143 -0.00978
Li3 0.00070 0.00329 -0.00206
Li4 0.00000 -0.00092 0.00058
Li5 0.00100 0.04386 -0.07101
Li6 0.00119 -0.00008 -0.00110
Li7 0.00303 -0.00716 0.00725
Li8 0.00102 -0.00070 -0.00055
O1 -0.00034 0.00019 -0.00196
O2 -0.00239 -0.00046 0.00296
O3 -0.00011 -0.00137 -0.00050
F1 0.00208 -0.00087 0.00047
F2 0.00147 0.00297 -0.00244
F3 -0.00118 0.00207 0.00033
F4 -0.00245 -0.00521 0.00256
F5 0.00075 -0.00046 -0.00070
F6 -0.00537 -0.00160 -0.00506
F7 0.00057 0.00106 0.00012
F8 0.00098 0.00086 0.00726
F9 0.00141 0.00279 -0.00040
F10 0.00106 0.00112 -0.00255
F11 0.00188 -0.00103 -0.00212
F12 -0.00163 0.00094 -0.00118
F13 -0.00034 0.00118 -0.00335
F14 -0.00057 -0.00093 -0.00078
F15 0.00056 0.00017 0.00139
F16 -0.00119 -0.00026 -0.00089
F17 -0.00016 -0.00016 0.00016
F18 0.00016 0.00572 -0.00046
F19 -0.01335 -0.02446 0.02999
F20 0.00405 -0.00033 0.02176
F21 -0.00164 0.00276 0.00002
F22 0.00015 0.00036 0.00194
F23 -0.00002 0.00175 0.00117
F24 0.00280 -0.00511 0.00951
F25 0.00002 0.00145 -0.00083
F26 0.00044 0.00184 -0.00250
F27 -0.00118 -0.00055 0.00007
F28 0.00062 -0.00988 0.00803
F29 0.00051 -0.00069 -0.00012
F30 -0.00092 -0.00024 -0.00098
F31 -0.00339 0.00077 -0.00284
F32 -0.00007 0.00146 0.00055
F33 0.00018 -0.00205 -0.00073
F34 -0.00085 -0.00118 0.00011
F35 -0.00019 -0.00106 0.00002
F36 0.00010 0.00210 -0.00144
Na1 -0.00329 -0.00113 0.00308
Na2 0.00032 -0.00144 0.00121
Na3 -0.00054 -0.00232 0.00019
Na4 -0.00416 -0.00051 0.00007
Na5 -0.00041 0.00244 0.00276
Na6 0.00064 -0.00170 0.00132
Na7 -0.00003 0.00040 -0.00027
Si1 0.00102 0.00467 0.00247
Si2 0.00489 0.00148 0.00332
Si3 -0.00043 -0.00599 -0.00143
Si4 0.00098 -0.00583 0.00644
Si5 -0.00163 0.00091 0.00108
Si6 0.01154 -0.00409 -0.00854
K1 -0.00060 0.00314 0.00069
K2 -0.00099 0.00115 -0.00135
K3 -0.00006 -0.00258 0.00210

Li5 moved by 0.00005 0.00699 -0.01327
Li1 -0.00734 0.00166 -0.00554
Li2 0.00290 0.00231 0.00966
Li3 -0.00222 -0.00115 0.00159
Li4 0.00143 0.00240 0.00151
Li5 -0.00243 -0.04586 0.07298
Li6 -0.00317 0.00043 0.00104
Li7 -0.00326 0.00768 -0.00751
Li8 0.00093 0.00140 0.00009
O1 -0.00084 -0.00121 0.00137
O2 -0.00208 -0.00047 -0.00003
O3 0.00112 -0.00011 0.00274
F1 0.00223 0.00097 0.00200
F2 -0.00053 -0.00166 0.00279
F3 -0.00096 -0.00028 -0.00053
F4 0.00216 0.00126 -0.00301
F5 -0.00173 0.00068 0.00207
F6 0.00400 0.00047 0.00448
F7 0.00002 0.00061 0.00251
F8 0.00191 0.00081 -0.00034
F9 -0.00200 -0.00293 -0.00228
F10 0.00092 -0.00051 -0.00090
F11 0.00016 0.00080 0.00199
F12 -0.00056 -0.00150 0.00275
F13 0.00168 -0.00106 0.00442
F14 -0.00014 -0.00092 0.00122
F15 -0.00002 -0.00029 -0.00223
F16 -0.00111 0.00122 0.00304
F17 0.00009 -0.00118 0.00227
F18 0.00210 -0.00099 -0.00122
F19 0.01681 0.02752 -0.03151
F20 -0.00433 -0.00011 -0.02072
F21 0.00224 -0.00264 0.00072
F22 -0.00130 -0.00057 -0.00179
F23 -0.00074 -0.00324 -0.00225
F24 -0.00321 0.00588 -0.00945
F25 -0.00095 -0.00084 -0.00102
F26 -0.00025 -0.00168 0.00091
F27 0.00116 0.00020 0.00296
F28 0.00282 0.00616 -0.00909
F29 0.00042 0.00116 0.00060
F30 0.00037 0.00031 0.00017
F31 0.00174 -0.00087 -0.00148
F32 -0.00052 -0.00084 -0.00063
F33 -0.00013 -0.00042 0.00097
F34 0.00126 0.00224 0.00017
F35 -0.00007 0.00036 0.00107
F36 -0.00005 0.00071 0.00153
Na1 0.00312 -0.00050 -0.00427
Na2 -0.00026 0.00067 -0.00112
Na3 -0.00068 0.00157 0.00129
Na4 0.00413 -0.00160 0.00014
Na5 0.00006 -0.00166 -0.00339
Na6 0.00059 0.00003 -0.00136
Na7 -0.00026 -0.00012 -0.00002
Si1 0.00165 0.00040 -0.00461
Si2 -0.00567 -0.00223 -0.00849
Si3 0.00269 0.00290 0.00546
Si4 0.00121 0.00305 -0.00672
Si5 -0.00046 -0.00005 -0.00723
Si6 -0.01321 0.00244 0.00724
K1 -0.00049 -0.00212 -0.00131
K2 -0.00092 0.00046 -0.00077
K3 0.00006 0.00083 -0.00294

Li6 moved by 0.01500 -0.00001 0.00002
Li1 0.00089 0.00147 0.00022
Li2 0.00743 0.00085 -0.00101
Li3 -0.00546 -0.00003 -0.00158
Li4 0.00432 -0.00525 0.00238
Li5 0.00654 -0.00221 0.00143
Li6 -0.07688 0.01137 0.01542
Li7 0.01048 0.00117 -0.00797
Li8 0.00175 0.00000 -0.00021
O1 -0.00011 0.00001 -0.00063
O2 -0.00064 -0.00106 0.00157
O3 0.00023 -0.00134 0.00003
F1 0.00172 -0.00024 0.00094
F2 -0.00177 -0.00011 0.00093
F3 -0.00031 0.00085 -0.00035
F4 -0.00112 -0.00734 0.00085
F5 0.00044 0.00002 0.00014
F6 0.00192 0.00141 0.00335
F7 0.00080 0.00075 0.00137
F8 0.00084 0.00003 0.00304
F9 0.00014 0.00076 -0.00141
F10 -0.00002 0.00058 -0.00167
F11 0.00047 -0.00017 -0.00007
F12 0.00036 0.00042 0.00038
F13 0.00026 0.00004 0.00057
F14 0.00025 -0.00121 0.00076
F15 0.00078 0.00090 -0.00055
F16 -0.00071 0.00096 0.00211
F17 -0.00040 -0.00057 0.00111
F18 0.00083 0.00211 -0.00091
F19 -0.00644 0.00035 0.00043
F20 -0.00334 -0.00070 -0.00041
F21 0.01990 0.01076 -0.00553
F22 0.02934 -0.01083 -0.01203
F23 -0.00444 -0.00018 -0.00089
F24 0.01473 -0.00707 0.00376
F25 -0.00010 0.00111 -0.00093
F26 -0.00231 0.00195 -0.00421
F27 0.00053 -0.00059 0.00272
F28 -0.00037 -0.00140 -0.00025
F29 0.00019 0.00002 0.00032
F30 0.00871 -0.00047 0.00034
F31 -0.00091 -0.00063 -0.00154
F32 0.00058 0.00158 -0.00014
F33 0.00046 -0.00134 0.00037
F34 0.00154 -0.00015 0.00041
F35 -0.00081 -0.00013 0.00106
F36 -0.00047 0.00153 -0.00050
Na1 0.00385 0.00039 0.00282
Na2 -0.00359 -0.00135 0.00019
Na3 0.00082 0.00231 0.00119
Na4 -0.00303 -0.00082 0.00051
Na5 0.00035 0.00057 0.00014
Na6 0.00035 -0.00101 0.00004
Na7 -0.00020 0.00015 -0.00009
Si1 0.00313 0.00284 -0.00117
Si2 -0.00894 0.00098 -0.00158
Si3 -0.00135 -0.00376 0.00180
Si4 0.00480 -0.00245 0.00244
Si5 -0.00373 0.00068 -0.00410
Si6 0.00125 0.00409 -0.00166
K1 -0.00025 0.00025 -0.00066
K2 -0.00342 0.00012 -0.00257
K3 0.00024 -0.00101 -0.00058

Li6 moved by -0.01500 0.00001 -0.00002
Li1 -0.00113 0.00094 0.00112
Li2 -0.00829 0.00016 0.00091
Li3 0.00391 0.00223 0.00106
Li4 -0.00289 0.00679 -0.00027
Li5 -0.00489 0.00273 -0.00094
Li6 0.07603 -0.01277 -0.01659
Li7 -0.01058 -0.00071 0.00763
Li8 0.00020 0.00070 -0.00024
O1 -0.00108 -0.00103 0.00005
O2 -0.00385 0.00015 0.00135
O3 0.00076 -0.00016 0.00217
F1 0.00260 0.00034 0.00152
F2 0.00272 0.00142 -0.00056
F3 -0.00183 0.00094 0.00014
F4 0.00082 0.00348 -0.00131
F5 -0.00142 0.00021 0.00122
F6 -0.00332 -0.00253 -0.00395
F7 -0.00022 0.00094 0.00127
F8 0.00204 0.00166 0.00389
F9 -0.00076 -0.00093 -0.00131
F10 0.00200 0.00004 -0.00177
F11 0.00157 -0.00006 -0.00007
F12 -0.00255 -0.00097 0.00116
F13 0.00110 0.00008 0.00052
F14 -0.00097 -0.00063 -0.00032
F15 -0.00022 -0.00099 -0.00031
F16 -0.00159 -0.00001 0.00003
F17 0.00033 -0.00078 0.00131
F18 0.00142 0.00264 -0.00078
F19 0.00797 0.00019 0.00039
F20 0.00265 -0.00025 0.00072
F21 -0.01870 -0.00962 0.00572
F22 -0.03271 0.01202 0.01369
F23 0.00367 -0.00133 -0.00019
F24 -0.01492 0.00706 -0.00343
F25 -0.00084 -0.00050 -0.00093
F26 0.00250 -0.00181 0.00267
F27 -0.00057 0.00025 0.00029
F28 0.00338 -0.00175 -0.00085
F29 0.00075 0.00044 0.00015
F30 -0.00923 0.00047 -0.00125
F31 -0.00076 0.00055 -0.00282
F32 -0.00117 -0.00096 0.00005
F33 -0.00042 -0.00113 -0.00013
F34 -0.00113 0.00118 -0.00012
F35 0.00055 -0.00058 0.00002
F36 0.00052 0.00128 0.00059
Na1 -0.00406 -0.00205 -0.00408
Na2 0.00368 0.00054 -0.00006
Na3 -0.00206 -0.00306 0.00027
Na4 0.00305 -0.00128 -0.00028
Na5 -0.00072 0.00018 -0.00076
Na6 0.00089 -0.00066 -0.00008
Na7 -0.00008 0.00013 -0.00020
Si1 -0.00044 0.00226 -0.00095
Si2 0.00813 -0.00164 -0.00349
Si3 0.00363 0.00067 0.00230
Si4 -0.00263 -0.00032 -0.00279
Si5 0.00167 0.00017 -0.00204
Si6 -0.00287 -0.00586 0.00038
K1 -0.00085 0.00079 0.00002
K2 0.00151 0.00147 0.00042
K3 -0.00025 -0.00073 -0.00026

Li6 moved by -0.00225 0.01483 -0.00002
Li1 -0.00006 0.00077 -0.00061
Li2 -0.00362 -0.00256 0.00058
Li3 -0.00018 0.01316 0.00245
Li4 -0.00481 0.00537 0.00047
Li5 -0.00503 -0.00010 -0.00066
Li6 0.02155 -0.07966 0.00326
Li7 0.00054 -0.00701 -0.00012
Li8 0.00082 0.00173 0.00072
O1 -0.00095 -0.00139 0.00136
O2 -0.00146 -0.00504 0.00178
O3 -0.00091 -0.00163 -0.00164
F1 0.00177 -0.00014 0.00036
F2 0.00019 0.00126 0.00150
F3 -0.00024 -0.00201 -0.00051
F4 -0.00414 -0.00722 0.00109
F5 -0.00089 0.00071 0.00185
F6 0.00051 0.00005 -0.00331
F7 0.00004 0.00123 0.00257
F8 0.00086 -0.00076 0.00259
F9 -0.00016 -0.00250 -0.00127
F10 0.00090 -0.00043 -0.00094
F11 0.00109 -0.00031 -0.00078
F12 -0.00047 0.00169 -0.00073
F13 0.00091 -0.00005 0.00174
F14 -0.00005 -0.00175 0.00154
F15 0.00023 -0.00307 -0.00004
F16 -0.00073 -0.00009 -0.00098
F17 -0.00018 -0.00097 0.00057
F18 0.00053 0.00009 -0.00064
F19 0.00269 0.00378 0.00007
F20 0.00138 0.00129 0.00097
F21 0.00815 0.02414 -0.00584
F22 -0.01570 0.01731 0.00749
F23 0.00008 -0.00164 -0.00137
F24 -0.00867 0.02150 -0.00504
F25 -0.00026 -0.00163 -0.00118
F26 0.00220 -0.00041 0.00261
F27 -0.00017 0.00041 0.00244
F28 0.00131 -0.00286 0.00003
F29 0.00032 -0.00009 -0.00038
F30 0.00040 0.00701 0.00065
F31 -0.00100 -0.00115 -0.00077
F32 0.00014 -0.00405 -0.00106
F33 0.00001 -0.00168 -0.00001
F34 0.00022 -0.00058 -0.00209
F35 0.00047 -0.00098 -0.00093
F36 -0.00035 0.00214 0.00126
Na1 0.00088 -0.00328 -0.00027
Na2 -0.00054 0.00027 -0.00736
Na3 0.00146 0.00363 0.00094
Na4 0.00122 0.00129 -0.00574
Na5 -0.00034 0.00007 -0.00073
Na6 0.00075 -0.00059 -0.00019
Na7 -0.00013 0.00185 0.00012
Si1 0.00209 0.00423 0.00216
Si2 -0.00143 0.00090 0.00889
Si3 -0.00034 0.00861 0.00269
Si4 0.00045 -0.00046 -0.00539
Si5 -0.00055 0.00081 -0.00638
Si6 0.00128 0.00809 -0.00204
K1 -0.00089 0.00174 0.00051
K2 -0.00095 0.00159 0.00414
K3 -0.00018 -0.00069 -0.00050

Li6 moved by 0.00225 -0.01483 0.00002
Li1 -0.00020 0.00167 0.00194
Li2 0.00281 0.00353 -0.00074
Li3 -0.00136 -0.01127 -0.00301
Li4 0.00614 -0.00388 0.00164
Li5 0.00671 0.00070 0.00112
Li6 -0.02505 0.08100 -0.00404
Li7 -0.00084 0.00740 0.00001
Li8 0.00113 -0.00105 -0.00117
O1 -0.00022 0.00038 -0.00195
O2 -0.00301 0.00413 0.00114
O3 0.00190 0.00012 0.00384
F1 0.00254 0.00024 0.00211
F2 0.00076 0.00006 -0.00115
F3 -0.00190 0.00378 0.00029
F4 0.00392 0.00334 -0.00156
F5 -0.00010 -0.00048 -0.00049
F6 -0.00194 -0.00123 0.00269
F7 0.00053 0.00045 0.00006
F8 0.00203 0.00244 0.00434
F9 -0.00046 0.00233 -0.00146
F10 0.00109 0.00106 -0.00250
F11 0.00095 0.00006 0.00064
F12 -0.00172 -0.00224 0.00227
F13 0.00045 0.00018 -0.00065
F14 -0.00067 -0.00010 -0.00110
F15 0.00032 0.00299 -0.00082
F16 -0.00157 0.00104 0.00312
F17 0.00011 -0.00037 0.00185
F18 0.00173 0.00467 -0.00105
F19 -0.00114 -0.00328 0.00074
F20 -0.00207 -0.00226 -0.00063
F21 -0.00652 -0.02290 0.00589
F22 0.01358 -0.01722 -0.00676
F23 -0.00084 0.00018 0.00029
F24 0.00953 -0.02282 0.00597
F25 -0.00067 0.00225 -0.00069
F26 -0.00199 0.00058 -0.00417
F27 0.00014 -0.00076 0.00059
F28 0.00170 -0.00030 -0.00114
F29 0.00062 0.00054 0.00086
F30 -0.00096 -0.00703 -0.00162
F31 -0.00066 0.00106 -0.00359
F32 -0.00072 0.00465 0.00097
F33 0.00003 -0.00079 0.00025
F34 0.00019 0.00160 0.00241
F35 -0.00072 0.00027 0.00201
F36 0.00041 0.00068 -0.00117
Na1 -0.00106 0.00165 -0.00090
Na2 0.00062 -0.00108 0.00739
Na3 -0.00266 -0.00438 0.00052
Na4 -0.00122 -0.00341 0.00604
Na5 -0.00002 0.00068 0.00010
Na6 0.00048 -0.00108 0.00017
Na7 -0.00015 -0.00157 -0.00042
Si1 0.00059 0.00086 -0.00428
Si2 0.00066 -0.00152 -0.01402
Si3 0.00260 -0.01170 0.00144
Si4 0.00170 -0.00235 0.00508
Si5 -0.00153 0.00004 0.00022
Si6 -0.00294 -0.00985 0.00077
K1 -0.00020 -0.00070 -0.00116
K2 -0.00097 0.00000 -0.00625
K3 0.00017 -0.00105 -0.00034

Li6 moved by -0.00005 -0.00699 0.01327
Li1 -0.00059 0.00033 0.00217
Li2 -0.00196 0.00191 -0.00124
Li3 -0.00166 -0.00331 -0.00622
Li4 0.00280 0.00016 -0.00222
Li5 0.00539 -0.00008 -0.00091
Li6 0.00695 0.04258 -0.06144
Li7 -0.00772 0.00298 0.00012
Li8 0.00073 0.00031 -0.00023
O1 0.00006 0.00121 -0.00261
O2 -0.00273 0.00228 0.00202
O3 -0.00179 -0.00350 -0.00274
F1 0.00150 -0.00082 0.00040
F2 0.00149 0.00128 -0.00125
F3 -0.00152 0.00172 0.00051
F4 0.00264 0.00256 0.00090
F5 0.00025 0.00070 -0.00289
F6 0.00189 -0.00359 -0.00048
F7 0.00030 0.00212 -0.00061
F8 0.00198 0.00192 0.00495
F9 -0.00043 0.00155 -0.00166
F10 0.00109 0.00137 -0.00223
F11 0.00085 -0.00083 -0.00069
F12 -0.00026 -0.00070 -0.00237
F13 0.00035 0.00091 -0.00130
F14 -0.00077 0.00022 -0.00186
F15 0.00016 0.00150 0.00006
F16 -0.00045 -0.00091 -0.00051
F17 -0.00031 -0.00084 0.00039
F18 0.00152 0.00367 -0.00080
F19 0.00082 -0.00162 0.00335
F20 -0.00148 -0.00074 -0.00066
F21 -0.00890 -0.01691 0.01619
F22 -0.00679 -0.00234 0.01308
F23 0.00093 -0.00131 0.00089
F24 0.00615 -0.01390 0.01405
F25 -0.00042 0.00070 -0.00092
F26 -0.00214 0.00176 -0.00219
F27 0.00015 0.00035 -0.00159
F28 0.00145 -0.00039 -0.00059
F29 0.00017 -0.00045 -0.00007
F30 0.00379 -0.00383 0.00603
F31 -0.00063 0.00114 -0.00310
F32 -0.00068 0.00240 0.00134
F33 0.00035 -0.00135 -0.00126
F34 0.00071 -0.00318 0.00119
F35 0.00022 -0.00136 -0.00061
F36 -0.00010 0.00189 -0.00131
Na1 0.00267 0.00083 -0.00084
Na2 0.00105 -0.00668 0.00881
Na3 -0.00200 -0.00310 -0.00078
Na4 -0.00059 -0.00756 0.00648
Na5 0.00038 0.00054 0.00128
Na6 0.00075 -0.00140 0.00172
Na7 -0.00007 -0.00026 -0.00047
Si1 0.00330 0.00566 0.00218
Si2 -0.00527 0.01106 0.00894
Si3 0.00185 -0.00624 0.00057
Si4 0.00133 -0.00520 0.00486
Si5 -0.00195 -0.00213 0.00487
Si6 -0.00231 -0.00749 -0.00116
K1 -0.00069 0.00081 -0.00066
K2 -0.00155 0.00464 0.00209
K3 -0.00017 -0.00101 0.00099

Li6 moved by 0.00005 0.00699 -0.01327
Li1 0.00033 0.00209 -0.00084
Li2 0.00116 -0.00092 0.00106
Li3 0.00011 0.00546 0.00567
Li4 -0.00136 0.00129 0.00437
Li5 -0.00373 0.00068 0.00134
Li6 -0.01087 -0.04203 0.06242
Li7 0.00753 -0.00262 -0.00022
Li8 0.00122 0.00037 -0.00023
O1 -0.00123 -0.00223 0.00201
O2 -0.00175 -0.00319 0.00091
O3 0.00280 0.00201 0.00496
F1 0.00281 0.00091 0.00207
F2 -0.00054 0.00004 0.00161
F3 -0.00062 0.00007 -0.00071
F4 -0.00291 -0.00647 -0.00132
F5 -0.00123 -0.00047 0.00422
F6 -0.00334 0.00245 -0.00017
F7 0.00028 -0.00043 0.00324
F8 0.00091 -0.00023 0.00197
F9 -0.00018 -0.00171 -0.00105
F10 0.00089 -0.00075 -0.00122
F11 0.00120 0.00059 0.00055
F12 -0.00194 0.00018 0.00393
F13 0.00101 -0.00079 0.00239
F14 0.00006 -0.00207 0.00229
F15 0.00040 -0.00158 -0.00092
F16 -0.00185 0.00186 0.00264
F17 0.00024 -0.00050 0.00204
F18 0.00074 0.00109 -0.00089
F19 0.00073 0.00214 -0.00256
F20 0.00078 -0.00022 0.00102
F21 0.01063 0.01839 -0.01603
F22 0.00567 0.00217 -0.01305
F23 -0.00170 -0.00015 -0.00197
F24 -0.00588 0.01343 -0.01366
F25 -0.00052 -0.00009 -0.00094
F26 0.00236 -0.00161 0.00061
F27 -0.00016 -0.00069 0.00459
F28 0.00156 -0.00277 -0.00051
F29 0.00076 0.00091 0.00055
F30 -0.00452 0.00354 -0.00752
F31 -0.00103 -0.00122 -0.00124
F32 0.00010 -0.00177 -0.00143
F33 -0.00030 -0.00112 0.00149
F34 -0.00031 0.00423 -0.00091
F35 -0.00048 0.00065 0.00171
F36 0.00016 0.00092 0.00140
Na1 -0.00289 -0.00248 -0.00031
Na2 -0.00098 0.00602 -0.00888
Na3 0.00078 0.00233 0.00226
Na4 0.00061 0.00530 -0.00615
Na5 -0.00073 0.00022 -0.00191
Na6 0.00048 -0.00028 -0.00176
Na7 -0.00021 0.00054 0.00018
Si1 -0.00063 -0.00057 -0.00431
Si2 0.00454 -0.01182 -0.01408
Si3 0.00042 0.00313 0.00353
Si4 0.00081 0.00241 -0.00517
Si5 -0.00015 0.00299 -0.01097
Si6 0.00067 0.00576 -0.00014
K1 -0.00040 0.00024 0.00003
K2 -0.00038 -0.00298 -0.00422
K3 0.00017 -0.00073 -0.00183

Li7 moved by 0.01500 -0.00001 0.00002
Li1 0.00046 0.00098 0.00070
Li2 0.00243 0.00189 0.00523
Li3 0.00033 0.00278 -0.00098
Li4 0.00405 0.00213 0.00235
Li5 -0.00382 -0.00219 0.00244
Li6 0.00948 0.00248 -0.00735
Li7 -0.10245 0.03352 -0.00391
Li8 0.00111 0.00092 0.00037
O1 -0.00309 -0.00202 0.00063
O2 -0.00324 -0.00033 0.00161
O3 -0.00274 -0.00198 -0.00047
F1 0.00250 0.00029 0.00154
F2 0.00740 0.00228 -0.00488
F3 -0.00145 0.00153 0.00022
F4 -0.00158 -0.00158 -0.00027
F5 -0.00041 0.00013 0.00063
F6 0.00641 0.00410 0.00247
F7 -0.00033 0.00142 0.00107
F8 0.00117 0.00118 0.00345
F9 -0.00035 -0.00007 -0.00126
F10 0.00118 -0.00248 -0.00203
F11 0.00025 0.00124 0.00136
F12 -0.00245 -0.00154 -0.00271
F13 0.00025 -0.00133 0.00234
F14 -0.00089 -0.00036 -0.00064
F15 0.00025 -0.00009 -0.00031
F16 -0.00109 -0.00081 -0.00083
F17 -0.00041 -0.00053 0.00118
F18 0.00111 0.00245 -0.00084
F19 0.03570 -0.01650 0.02027
F20 0.00025 -0.00008 -0.00200
F21 0.03045 -0.01652 -0.00992
F22 -0.00489 -0.00041 0.00030
F23 0.00000 -0.00352 -0.00312
F24 0.00059 -0.00305 0.00326
F25 -0.00098 0.00012 -0.00094
F26 -0.00408 -0.00218 0.00026
F27 -0.00067 -0.00028 0.00146
F28 0.00112 -0.00067 -0.00084
F29 0.00014 0.00002 0.00029
F30 -0.00460 -0.00257 -0.00212
F31 -0.00130 0.00013 -0.00214
F32 -0.00126 0.00045 -0.00004
F33 -0.00033 -0.00174 -0.00001
F34 -0.00069 -0.00133 -0.00002
F35 -0.00037 -0.00063 0.00005
F36 -0.00211 0.00161 0.00174
Na1 0.01228 -0.00631 -0.00477
Na2 0.00693 -0.00481 0.00412
Na3 -0.00401 -0.00204 0.00029
Na4 0.00047 -0.00080 -0.00037
Na5 -0.00067 0.00079 -0.00019
Na6 0.00170 -0.00111 0.00045
Na7 0.00052 0.00087 -0.00007
Si1 0.00383 0.00245 -0.00137
Si2 0.00730 0.00947 0.00629
Si3 0.00244 -0.00200 0.00180
Si4 0.00948 0.00835 -0.00738
Si5 0.00146 0.00057 -0.00272
Si6 0.00104 -0.00213 -0.00057
K1 -0.00169 0.00053 -0.00046
K2 -0.00052 0.00090 -0.00152
K3 -0.00153 -0.00159 -0.00115

Li7 moved by -0.01500 0.00001 -0.00002
Li1 -0.00072 0.00144 0.00063
Li2 -0.00329 -0.00093 -0.00536
Li3 -0.00188 -0.00069 0.00046
Li4 -0.00261 -0.00063 -0.00024
Li5 0.00547 0.00282 -0.00203
Li6 -0.01158 -0.00209 0.00741
Li7 0.10217 -0.03341 0.00141
Li8 0.00083 -0.00023 -0.00083
O1 0.00192 0.00098 -0.00120
O2 -0.00124 -0.00058 0.00132
O3 0.00375 0.00052 0.00274
F1 0.00182 -0.00019 0.00092
F2 -0.00626 -0.00072 0.00488
F3 -0.00070 0.00026 -0.00043
F4 0.00130 -0.00233 -0.00019
F5 -0.00058 0.00011 0.00073
F6 -0.00794 -0.00549 -0.00326
F7 0.00091 0.00026 0.00157
F8 0.00172 0.00050 0.00347
F9 -0.00026 -0.00010 -0.00145
F10 0.00083 0.00312 -0.00141
F11 0.00181 -0.00147 -0.00150
F12 0.00022 0.00102 0.00431
F13 0.00112 0.00147 -0.00127
F14 0.00017 -0.00149 0.00108
F15 0.00030 0.00001 -0.00055
F16 -0.00123 0.00175 0.00294
F17 0.00034 -0.00082 0.00125
F18 0.00115 0.00230 -0.00085
F19 -0.03245 0.01560 -0.01770
F20 -0.00093 -0.00088 0.00234
F21 -0.03163 0.01842 0.01177
F22 0.00375 0.00017 -0.00017
F23 -0.00073 0.00203 0.00203
F24 -0.00122 0.00385 -0.00327
F25 0.00005 0.00048 -0.00091
F26 0.00426 0.00228 -0.00177
F27 0.00065 -0.00006 0.00157
F28 0.00189 -0.00249 -0.00026
F29 0.00080 0.00044 0.00018
F30 0.00404 0.00272 0.00140
F31 -0.00037 -0.00022 -0.00220
F32 0.00067 0.00017 -0.00004
F33 0.00038 -0.00073 0.00024
F34 0.00105 0.00237 0.00032
F35 0.00012 -0.00007 0.00104
F36 0.00221 0.00118 -0.00164
Na1 -0.01232 0.00454 0.00350
Na2 -0.00691 0.00412 -0.00409
Na3 0.00280 0.00125 0.00116
Na4 -0.00046 -0.00133 0.00063
Na5 0.00031 -0.00004 -0.00044
Na6 -0.00046 -0.00056 -0.00049
Na7 -0.00080 -0.00059 -0.00022
Si1 -0.00119 0.00262 -0.00076
Si2 -0.00781 -0.01034 -0.01152
Si3 -0.00017 -0.00110 0.00230
Si4 -0.00747 -0.01111 0.00696
Si5 -0.00353 0.00029 -0.00343
Si6 -0.00268 0.00041 -0.00072
K1 0.00059 0.00053 -0.00017
K2 -0.00139 0.00072 -0.00059
K3 0.00153 -0.00014 0.00032

Li7 moved by -0.00225 0.01483 -0.00002
Li1 -0.00026 0.00145 -0.00084
Li2 -0.00112 -0.00368 -0.00177
Li3 0.00082 0.00308 -0.00145
Li4 0.00126 0.00038 0.00198
Li5 0.00008 0.00360 -0.00684
Li6 -0.00159 -0.00720 0.00044
Li7 0.04891 -0.08104 0.00452
Li8 0.00124 0.00124 0.00129
O1 -0.00186 -0.00167 0.00126
O2 -0.00196 -0.00239 0.00186
O3 -0.00024 -0.00054 -0.00040
F1 0.00204 -0.00054 0.00013
F2 0.00064 0.00875 -0.00503
F3 -0.00034 -0.00048 -0.00065
F4 -0.00001 -0.00325 0.00048
F5 -0.00064 -0.00027 0.00147
F6 -0.00326 0.01736 0.00248
F7 0.00029 0.00105 0.00238
F8 0.00175 -0.00054 0.00367
F9 -0.00028 -0.00082 -0.00125
F10 -0.00103 -0.00178 -0.00019
F11 0.00292 -0.00136 -0.00273
F12 -0.00219 0.00488 -0.00136
F13 0.00038 -0.00086 0.00314
F14 0.00059 -0.00261 0.00183
F15 -0.00010 -0.00194 0.00031
F16 -0.00183 -0.00095 -0.00351
F17 -0.00003 -0.00026 -0.00007
F18 0.00076 0.00048 -0.00087
F19 -0.01902 0.02116 -0.01329
F20 -0.00006 -0.00018 0.00266
F21 -0.02241 0.02860 0.01068
F22 0.00114 0.00202 -0.00067
F23 -0.00327 -0.00067 -0.00402
F24 -0.00360 0.00042 0.00375
F25 -0.00039 -0.00032 -0.00146
F26 -0.00183 0.00128 -0.00118
F27 0.00012 -0.00043 0.00240
F28 0.00239 -0.00302 0.00023
F29 0.00068 -0.00102 0.00003
F30 -0.00345 0.00374 0.00088
F31 -0.00064 -0.00046 -0.00139
F32 -0.00019 -0.00167 -0.00100
F33 0.00013 -0.00286 0.00014
F34 -0.00276 -0.00287 0.00022
F35 0.00002 -0.00065 -0.00048
F36 -0.00238 0.00301 0.00184
Na1 -0.00710 -0.00305 0.00214
Na2 -0.00554 -0.00052 -0.00365
Na3 -0.00095 0.00768 0.00471
Na4 0.00034 -0.00090 -0.00115
Na5 -0.00017 0.00114 -0.00102
Na6 0.00085 -0.00146 0.00002
Na7 0.00033 0.00231 -0.00013
Si1 -0.00003 0.00473 0.00314
Si2 0.01676 -0.00114 0.00906
Si3 0.00068 0.00310 0.00243
Si4 0.01111 0.00217 -0.00733
Si5 -0.00151 0.00309 -0.00656
Si6 -0.00161 0.00362 -0.00214
K1 -0.00104 0.00453 0.00033
K2 -0.00115 0.00102 0.00045
K3 -0.00033 -0.00254 0.00000

Li7 moved by 0.00225 -0.01483 0.00002
Li1 0.00001 0.00097 0.00217
Li2 0.00026 0.00463 0.00157
Li3 -0.00240 -0.00096 0.00094
Li4 0.00018 0.00109 0.00010
Li5 0.00160 -0.00299 0.00737
Li6 -0.00031 0.00760 -0.00059
Li7 -0.04774 0.08196 -0.00538
Li8 0.00071 -0.00055 -0.00174
O1 0.00069 0.00067 -0.00185
O2 -0.00252 0.00146 0.00106
O3 0.00124 -0.00095 0.00263
F1 0.00227 0.00064 0.00233
F2 0.00051 -0.00731 0.00509
F3 -0.00180 0.00226 0.00044
F4 -0.00028 -0.00068 -0.00094
F5 -0.00035 0.00050 -0.00010
F6 0.00109 -0.02004 -0.00398
F7 0.00028 0.00064 0.00026
F8 0.00113 0.00222 0.00324
F9 -0.00033 0.00065 -0.00148
F10 0.00297 0.00243 -0.00321
F11 -0.00090 0.00113 0.00261
F12 -0.00002 -0.00546 0.00292
F13 0.00098 0.00101 -0.00207
F14 -0.00128 0.00076 -0.00137
F15 0.00066 0.00186 -0.00117
F16 -0.00047 0.00190 0.00565
F17 -0.00004 -0.00109 0.00249
F18 0.00149 0.00427 -0.00082
F19 0.02163 -0.02098 0.01500
F20 -0.00063 -0.00078 -0.00230
F21 0.02108 -0.02729 -0.00899
F22 -0.00228 -0.00224 0.00084
F23 0.00248 -0.00079 0.00292
F24 0.00303 0.00033 -0.00376
F25 -0.00054 0.00092 -0.00040
F26 0.00204 -0.00109 -0.00039
F27 -0.00014 0.00010 0.00063
F28 0.00060 -0.00015 -0.00133
F29 0.00025 0.00148 0.00045
F30 0.00289 -0.00371 -0.00168
F31 -0.00102 0.00037 -0.00297
F32 -0.00040 0.00230 0.00092
F33 -0.00008 0.00040 0.00010
F34 0.00316 0.00391 0.00008
F35 -0.00027 -0.00006 0.00157
F36 0.00246 -0.00020 -0.00177
Na1 0.00692 0.00148 -0.00332
Na2 0.00556 -0.00030 0.00372
Na3 -0.00030 -0.00833 -0.00317
Na4 -0.00033 -0.00123 0.00140
Na5 -0.00018 -0.00039 0.00038
Na6 0.00038 -0.00020 -0.00004
Na7 -0.00061 -0.00203 -0.00016
Si1 0.00271 0.00036 -0.00527
Si2 -0.01750 0.00047 -0.01424
Si3 0.00157 -0.00620 0.00168
Si4 -0.00898 -0.00510 0.00699
Si5 -0.00059 -0.00225 0.00039
Si6 -0.00001 -0.00531 0.00086
K1 -0.00006 -0.00351 -0.00098
K2 -0.00076 0.00059 -0.00257
K3 0.00033 0.00081 -0.00082

Li7 moved by -0.00005 -0.00699 0.01327
Li1 0.00009 0.00012 0.00334
Li2 0.00374 0.00269 0.00448
Li3 -0.00202 -0.00115 -0.00170
Li4 0.00121 0.00188 -0.00110
Li5 0.00285 -0.00729 0.00760
Li6 -0.00839 0.00244 -0.00022
Li7 -0.01954 0.04010 -0.06464
Li8 0.00103 0.00115 0.00076
O1 0.00139 0.00136 -0.00120
O2 -0.00248 0.00085 0.00131
O3 -0.00005 -0.00218 0.00150
F1 0.00194 -0.00049 0.00049
F2 -0.00051 -0.00514 0.01700
F3 -0.00107 0.00088 -0.00038
F4 -0.00017 -0.00007 -0.00061
F5 0.00001 0.00074 -0.00087
F6 0.00092 -0.00376 0.00523
F7 0.00006 0.00190 0.00007
F8 0.00136 0.00190 0.00430
F9 -0.00050 0.00033 -0.00252
F10 0.00235 0.00519 -0.00026
F11 0.00143 -0.00135 0.00007
F12 -0.00365 -0.00472 0.00054
F13 0.00145 0.00325 -0.00412
F14 -0.00089 0.00033 -0.00046
F15 0.00046 0.00096 -0.00050
F16 -0.00099 -0.00044 0.00192
F17 0.00032 -0.00147 0.00067
F18 0.00114 0.00281 -0.00105
F19 0.02721 -0.02060 0.02965
F20 -0.00136 0.00062 -0.00410
F21 -0.00187 -0.00405 0.01138
F22 -0.00135 -0.00161 -0.00004
F23 -0.00156 -0.00421 -0.00047
F24 0.00448 0.00527 -0.00335
F25 -0.00058 0.00022 -0.00135
F26 0.00432 -0.00031 0.00366
F27 -0.00034 0.00036 -0.00025
F28 0.00041 0.00020 -0.00135
F29 0.00043 0.00029 0.00001
F30 -0.00039 -0.00056 0.00268
F31 -0.00112 0.00038 -0.00385
F32 -0.00019 0.00081 0.00068
F33 0.00012 -0.00043 -0.00041
F34 0.00019 0.00030 0.00126
F35 0.00010 -0.00091 -0.00039
F36 0.00444 0.00074 -0.00242
Na1 -0.00096 0.00240 -0.00586
Na2 0.00507 -0.00225 -0.00079
Na3 -0.00034 -0.00030 -0.00223
Na4 -0.00066 -0.00206 0.00243
Na5 -0.00007 -0.00050 0.00157
Na6 0.00071 -0.00044 0.00158
Na7 -0.00051 -0.00109 -0.00087
Si1 0.00106 0.00447 0.00072
Si2 0.00097 0.00680 -0.00861
Si3 0.00121 -0.00299 0.00283
Si4 -0.01794 -0.01573 0.00424
Si5 -0.00140 -0.00278 0.00105
Si6 0.00029 -0.00467 0.00035
K1 -0.00056 -0.00049 -0.00147
K2 -0.00105 0.00144 0.00010
K3 -0.00015 0.00083 0.00389

Li7 moved by 0.00005 0.00699 -0.01327
Li1 -0.00034 0.00230 -0.00200
Li2 -0.00452 -0.00170 -0.00464
Li3 0.00045 0.00325 0.00114
Li4 0.00022 -0.00041 0.00319
Li5 -0.00110 0.00775 -0.00704
Li6 0.00636 -0.00199 0.00004
Li7 0.01537 -0.03983 0.06523
Li8 0.00092 -0.00046 -0.00122
O1 -0.00257 -0.00238 0.00059
O2 -0.00199 -0.00176 0.00162
O3 0.00106 0.00070 0.00072
F1 0.00237 0.00059 0.00197
F2 0.00268 0.00765 -0.01858
F3 -0.00108 0.00092 0.00019
F4 -0.00011 -0.00386 0.00016
F5 -0.00099 -0.00052 0.00222
F6 -0.00232 0.00276 -0.00584
F7 0.00052 -0.00023 0.00256
F8 0.00153 -0.00023 0.00262
F9 -0.00011 -0.00048 -0.00019
F10 -0.00038 -0.00459 -0.00321
F11 0.00062 0.00111 -0.00023
F12 0.00148 0.00424 0.00101
F13 -0.00010 -0.00312 0.00521
F14 0.00018 -0.00218 0.00089
F15 0.00010 -0.00103 -0.00035
F16 -0.00132 0.00139 0.00017
F17 -0.00039 0.00013 0.00175
F18 0.00111 0.00195 -0.00063
F19 -0.02342 0.01999 -0.02756
F20 0.00064 -0.00157 0.00443
F21 0.00271 0.00404 -0.01080
F22 0.00020 0.00137 0.00022
F23 0.00081 0.00272 -0.00058
F24 -0.00497 -0.00441 0.00333
F25 -0.00035 0.00039 -0.00051
F26 -0.00416 0.00048 -0.00529
F27 0.00032 -0.00070 0.00326
F28 0.00258 -0.00336 0.00025
F29 0.00051 0.00016 0.00046
F30 -0.00021 0.00061 -0.00348
F31 -0.00055 -0.00047 -0.00049
F32 -0.00040 -0.00017 -0.00075
F33 -0.00007 -0.00204 0.00065
F34 0.00019 0.00071 -0.00096
F35 -0.00036 0.00020 0.00147
F36 -0.00440 0.00207 0.00251
Na1 0.00067 -0.00402 0.00472
Na2 -0.00505 0.00147 0.00092
Na3 -0.00088 -0.00051 0.00369
Na4 0.00065 -0.00007 -0.00217
Na5 -0.00029 0.00126 -0.00219
Na6 0.00053 -0.00123 -0.00162
Na7 0.00023 0.00137 0.00058
Si1 0.00161 0.00063 -0.00283
Si2 -0.00154 -0.00753 0.00362
Si3 0.00105 -0.00015 0.00125
Si4 0.02024 0.01300 -0.00456
Si5 -0.00070 0.00366 -0.00717
Si6 -0.00191 0.00294 -0.00166
K1 -0.00055 0.00156 0.00083
K2 -0.00087 0.00018 -0.00222
K3 0.00016 -0.00259 -0.00477

Li8 moved by 0.01500 -0.00001 0.00002
Li1 -0.00051 0.00084 0.00050
Li2 -0.00253 0.00028 -0.00063
Li3 -0.00062 0.00162 -0.00055
Li4 0.00009 -0.00356 -0.00528
Li5 0.00121 0.00031 0.00029
Li6 -0.00021 0.00015 -0.00035
Li7 0.00004 0.00049 0.00015
Li8 -0.06457 -0.01096 0.00447
O1 -0.00013 -0.00017 -0.00019
O2 0.00257 -0.00483 0.00426
O3 0.00312 -0.00123 0.00113
F1 0.00338 -0.00207 0.00518
F2 0.00060 0.00076 0.00023
F3 -0.00971 0.00273 -0.00003
F4 0.00080 -0.00217 -0.00026
F5 -0.00104 -0.00002 0.00068
F6 -0.00114 -0.00070 -0.00054
F7 0.00033 0.00055 0.00110
F8 0.00248 0.00206 0.00197
F9 -0.00324 -0.00386 -0.00169
F10 0.00150 0.00021 -0.00204
F11 0.00098 -0.00007 0.00187
F12 -0.00132 -0.00031 0.00037
F13 0.00082 0.00019 0.00061
F14 -0.00065 -0.00095 0.00015
F15 -0.00101 -0.00071 0.00024
F16 -0.00160 0.00042 0.00034
F17 0.01056 -0.00769 -0.00754
F18 0.01065 0.00484 0.00016
F19 0.00098 0.00009 0.00034
F20 0.00010 -0.00069 0.00029
F21 -0.00066 -0.00041 -0.00008
F22 -0.00089 0.00184 0.00125
F23 0.01067 0.00436 0.00494
F24 -0.00065 0.00005 0.00006
F25 0.02691 0.00711 0.00397
F26 0.00065 0.00024 -0.00029
F27 0.00000 0.00008 0.00141
F28 0.00084 0.00032 -0.00049
F29 0.00204 0.00016 -0.00018
F30 -0.00036 0.00001 -0.00039
F31 0.00119 0.00065 -0.00147
F32 -0.00245 -0.00027 0.00382
F33 -0.00019 -0.00094 -0.00006
F34 0.00018 0.00026 0.00034
F35 0.00809 -0.00125 -0.00373
F36 0.00031 0.00190 0.00042
Na1 -0.00049 -0.00100 -0.00091
Na2 0.00028 -0.00051 -0.00004
Na3 0.00353 0.00007 0.00823
Na4 -0.00009 -0.00052 0.00025
Na5 -0.00067 0.00104 -0.00059
Na6 -0.00153 0.00222 0.00355
Na7 -0.00084 0.00033 -0.00061
Si1 -0.01268 0.00966 -0.00752
Si2 -0.00014 -0.00014 -0.00145
Si3 0.01926 0.01240 -0.01193
Si4 -0.00003 -0.00185 -0.00056
Si5 -0.00055 0.00028 -0.00286
Si6 -0.01073 -0.00865 0.00124
K1 0.00011 0.00069 -0.00057
K2 0.00419 -0.00140 0.00047
K3 0.00283 -0.00229 -0.00149

Li8 moved by -0.01500 0.00001 -0.00002
Li1 0.00026 0.00158 0.00083
Li2 0.00167 0.00074 0.00048
Li3 -0.00094 0.00050 0.00003
Li4 0.00126 0.00500 0.00731
Li5 0.00045 0.00029 0.00017
Li6 -0.00177 0.00023 0.00024
Li7 -0.00024 -0.00010 -0.00030
Li8 0.06297 0.00955 -0.00508
O1 -0.00103 -0.00084 -0.00040
O2 -0.00699 0.00387 -0.00131
O3 -0.00207 -0.00024 0.00114
F1 0.00088 0.00216 -0.00278
F2 0.00034 0.00055 0.00012
F3 0.00762 -0.00099 -0.00015
F4 -0.00109 -0.00176 -0.00019
F5 0.00006 0.00026 0.00068
F6 -0.00031 -0.00045 -0.00010
F7 0.00025 0.00113 0.00153
F8 0.00041 -0.00037 0.00493
F9 0.00263 0.00367 -0.00104
F10 0.00048 0.00042 -0.00141
F11 0.00105 -0.00018 -0.00199
F12 -0.00088 -0.00024 0.00119
F13 0.00054 -0.00006 0.00048
F14 -0.00006 -0.00090 0.00029
F15 0.00156 0.00061 -0.00108
F16 -0.00069 0.00052 0.00178
F17 -0.01052 0.00646 0.01027
F18 -0.00843 0.00017 -0.00200
F19 0.00056 0.00042 0.00046
F20 -0.00080 -0.00028 0.00005
F21 0.00123 0.00055 0.00084
F22 -0.00023 -0.00204 -0.00107
F23 -0.01122 -0.00557 -0.00573
F24 0.00006 0.00072 -0.00005
F25 -0.02476 -0.00507 -0.00591
F26 -0.00045 -0.00008 -0.00129
F27 -0.00002 -0.00041 0.00161
F28 0.00214 -0.00346 -0.00061
F29 -0.00111 0.00029 0.00067
F30 -0.00020 0.00005 -0.00039
F31 -0.00284 -0.00073 -0.00288
F32 0.00187 0.00089 -0.00385
F33 0.00024 -0.00152 0.00029
F34 0.00023 0.00078 -0.00004
F35 -0.00827 0.00049 0.00491
F36 -0.00025 0.00091 -0.00033
Na1 0.00028 -0.00063 -0.00027
Na2 -0.00021 -0.00027 0.00012
Na3 -0.00473 -0.00083 -0.00688
Na4 0.00009 -0.00161 0.00000
Na5 0.00032 -0.00028 -0.00004
Na6 0.00271 -0.00389 -0.00359
Na7 0.00055 -0.00005 0.00032
Si1 0.01546 -0.00447 0.00519
Si2 -0.00060 -0.00058 -0.00370
Si3 -0.01694 -0.01531 0.01594
Si4 0.00219 -0.00095 0.00027
Si5 -0.00155 0.00056 -0.00328
Si6 0.00905 0.00684 -0.00249
K1 -0.00120 0.00035 -0.00007
K2 -0.00610 0.00297 -0.00254
K3 -0.00282 0.00058 0.00067

Li8 moved by -0.00225 0.01483 -0.00002
Li1 -0.00094 0.00428 0.00143
Li2 -0.00134 0.00852 0.00270
Li3 -0.00017 0.00265 -0.00099
Li4 -0.00435 -0.00055 0.00720
Li5 0.00072 0.00286 0.00039
Li6 -0.00145 0.00154 0.00065
Li7 0.00043 0.00113 0.00130
Li8 0.00089 -0.06564 -0.04279
O1 -0.00049 -0.00093 -0.00049
O2 -0.00714 -0.00260 0.00408
O3 -0.00033 0.00247 0.00163
F1 0.00056 0.00284 0.00437
F2 0.00056 0.00052 -0.00081
F3 -0.00129 0.00236 0.00041
F4 -0.00068 -0.00488 0.00060
F5 -0.00091 -0.00081 0.00112
F6 -0.00089 -0.00083 -0.00053
F7 0.00035 -0.00053 0.00074
F8 0.00162 -0.00150 0.00785
F9 -0.00100 -0.00049 -0.00180
F10 0.00088 0.00095 -0.00206
F11 0.00138 0.00158 -0.00116
F12 -0.00095 0.00023 -0.00003
F13 0.00082 -0.00070 0.00020
F14 -0.00027 -0.00117 0.00051
F15 -0.00032 0.00012 0.00047
F16 -0.00116 0.00119 0.00158
F17 -0.00649 0.01524 0.00890
F18 -0.00496 0.00776 -0.00207
F19 0.00059 -0.00214 -0.00074
F20 -0.00055 -0.00433 0.00024
F21 -0.00047 0.00012 -0.00074
F22 0.00257 -0.00252 -0.00150
F23 0.00235 0.03177 0.02508
F24 -0.00060 -0.00130 -0.00009
F25 0.00446 0.00799 0.00016
F26 0.00019 0.00017 -0.00303
F27 0.00021 -0.00158 0.00158
F28 0.00379 -0.00615 -0.00040
F29 -0.00036 -0.00025 0.00375
F30 -0.00007 -0.00052 -0.00074
F31 -0.00166 -0.00462 -0.00311
F32 0.00013 0.00342 0.00169
F33 0.00035 -0.00184 0.00078
F34 0.00001 -0.00004 0.00092
F35 -0.00355 0.00590 0.01058
F36 0.00040 0.00029 -0.00165
Na1 -0.00019 -0.00008 0.00014
Na2 0.00002 -0.00042 0.00079
Na3 -0.00011 -0.00622 -0.00022
Na4 0.00063 0.00105 0.00050
Na5 0.00065 0.00236 -0.00168
Na6 0.00392 0.00165 0.00558
Na7 0.00006 -0.00022 -0.00205
Si1 0.01065 -0.01840 -0.01181
Si2 -0.00067 -0.00067 -0.00284
Si3 0.00750 -0.00378 -0.00185
Si4 0.00096 -0.00068 0.00308
Si5 -0.00134 0.00327 -0.00382
Si6 0.00333 0.02197 -0.01017
K1 -0.00070 0.00064 -0.00177
K2 -0.00374 0.00007 -0.00200
K3 -0.00175 -0.00056 0.00187

Li8 moved by 0.00225 -0.01483 0.00002
Li1 0.00069 -0.00186 -0.00008
Li2 0.00051 -0.00764 -0.00294
Li3 -0.00138 -0.00053 0.00046
Li4 0.00578 0.00210 -0.00514
Li5 0.00093 -0.00226 0.00006
Li6 -0.00052 -0.00115 -0.00077
Li7 -0.00065 -0.00074 -0.00146
Li8 0.00199 0.06675 0.04456
O1 -0.00068 -0.00009 -0.00011
O2 0.00260 0.00171 -0.00114
O3 0.00135 -0.00396 0.00062
F1 0.00376 -0.00278 -0.00191
F2 0.00039 0.00080 0.00116
F3 -0.00083 -0.00057 -0.00063
F4 0.00038 0.00095 -0.00104
F5 -0.00007 0.00104 0.00023
F6 -0.00055 -0.00032 -0.00011
F7 0.00023 0.00222 0.00189
F8 0.00127 0.00317 -0.00092
F9 0.00040 0.00036 -0.00091
F10 0.00110 -0.00032 -0.00139
F11 0.00066 -0.00182 0.00104
F12 -0.00125 -0.00078 0.00160
F13 0.00054 0.00082 0.00088
F14 -0.00045 -0.00068 -0.00007
F15 0.00088 -0.00018 -0.00134
F16 -0.00114 -0.00025 0.00056
F17 0.00631 -0.01661 -0.00606
F18 0.00664 -0.00183 -0.00035
F19 0.00096 0.00265 0.00156
F20 -0.00013 0.00340 0.00009
F21 0.00104 0.00000 0.00148
F22 -0.00374 0.00230 0.00169
F23 -0.00348 -0.03451 -0.02814
F24 0.00001 0.00208 0.00011
F25 -0.00541 -0.00744 -0.00206
F26 0.00000 -0.00001 0.00145
F27 -0.00025 0.00124 0.00143
F28 -0.00078 0.00298 -0.00069
F29 0.00130 0.00070 -0.00327
F30 -0.00050 0.00058 -0.00004
F31 -0.00002 0.00449 -0.00122
F32 -0.00071 -0.00278 -0.00180
F33 -0.00030 -0.00063 -0.00055
F34 0.00039 0.00108 -0.00061
F35 0.00344 -0.00697 -0.00925
F36 -0.00035 0.00253 0.00173
Na1 -0.00002 -0.00156 -0.00133
Na2 0.00005 -0.00036 -0.00070
Na3 -0.00107 0.00545 0.00174
Na4 -0.00061 -0.00318 -0.00024
Na5 -0.00102 -0.00161 0.00107
Na6 -0.00264 -0.00333 -0.00556
Na7 -0.00034 0.00050 0.00176
Si1 -0.00801 0.02366 0.00954
Si2 -0.00004 -0.00006 -0.00235
Si3 -0.00527 0.00052 0.00606
Si4 0.00120 -0.00211 -0.00337
Si5 -0.00073 -0.00242 -0.00230
Si6 -0.00496 -0.02354 0.00871
K1 -0.00039 0.00041 0.00113
K2 0.00185 0.00157 -0.00011
K3 0.00173 -0.00119 -0.00271

Li8 moved by -0.00005 -0.00699 0.01327
Li1 0.00017 -0.00042 -0.00055
Li2 -0.00082 0.00082 -0.00382
Li3 -0.00129 -0.00042 0.00112
Li4 -0.00340 0.00592 0.00394
Li5 0.00116 -0.00085 -0.00014
Li6 -0.00081 0.00042 0.00008
Li7 0.00015 0.00117 0.00100
Li8 0.01086 -0.00664 -0.07479
O1 0.00006 0.00001 -0.00176
O2 0.00218 0.00333 0.00030
O3 -0.00401 -0.00384 -0.00609
F1 0.00688 0.00269 -0.00199
F2 0.00042 -0.00008 -0.00066
F3 -0.00103 0.00032 0.00122
F4 0.00016 0.00024 -0.00056
F5 -0.00003 0.00119 0.00049
F6 -0.00104 -0.00092 -0.00143
F7 0.00035 0.00116 0.00141
F8 0.00110 0.00339 -0.00088
F9 0.00064 0.00085 0.00047
F10 0.00154 -0.00041 -0.00396
F11 0.00267 -0.00083 -0.00375
F12 -0.00184 -0.00162 0.00036
F13 0.00064 0.00014 0.00003
F14 -0.00071 -0.00038 -0.00087
F15 0.00119 0.00070 -0.00116
F16 -0.00169 0.00003 0.00002
F17 -0.00647 0.00393 0.02141
F18 0.00643 0.00304 0.00506
F19 0.00074 -0.00040 -0.00011
F20 -0.00030 0.00158 0.00171
F21 -0.00040 -0.00116 -0.00020
F22 0.00006 -0.00089 0.00181
F23 0.00168 0.00582 0.02020
F24 -0.00020 0.00112 0.00001
F25 -0.00509 -0.00368 0.00516
F26 0.00022 -0.00055 -0.00255
F27 -0.00003 0.00105 0.00171
F28 -0.00052 0.00278 -0.00004
F29 0.00113 0.00285 -0.00481
F30 -0.00049 -0.00092 -0.00253
F31 0.00014 0.00281 0.00147
F32 0.00183 0.00054 -0.00079
F33 -0.00049 0.00028 -0.00062
F34 -0.00020 0.00191 -0.00224
F35 -0.00039 0.00079 -0.00482
F36 0.00039 -0.00020 -0.00095
Na1 -0.00041 -0.00003 0.00127
Na2 0.00005 0.00031 0.00101
Na3 0.00548 0.00223 0.00562
Na4 -0.00034 -0.00231 -0.00089
Na5 -0.00104 -0.00285 0.00036
Na6 0.00238 0.00316 -0.00200
Na7 -0.00039 -0.00108 0.00315
Si1 -0.00682 0.00138 0.03702
Si2 0.00410 0.00130 0.00379
Si3 -0.00743 -0.00446 -0.00001
Si4 0.00001 0.00068 0.00402
Si5 -0.00106 -0.00272 -0.00126
Si6 -0.00474 -0.02354 0.00362
K1 -0.00075 -0.00055 0.00231
K2 0.00103 0.00059 -0.00326
K3 -0.00151 0.00116 -0.00171

Li8 moved by 0.00005 0.00699 -0.01327
Li1 -0.00042 0.00284 0.00188
Li2 -0.00002 0.00021 0.00363
Li3 -0.00026 0.00254 -0.00164
Li4 0.00483 -0.00450 -0.00180
Li5 0.00049 0.00145 0.00059
Li6 -0.00117 -0.00002 -0.00018
Li7 -0.00037 -0.00077 -0.00115
Li8 -0.00776 0.00649 0.07295
O1 -0.00123 -0.00102 0.00116
O2 -0.00671 -0.00427 0.00260
O3 0.00501 0.00231 0.00829
F1 -0.00251 -0.00259 0.00443
F2 0.00053 0.00140 0.00101
F3 -0.00108 0.00147 -0.00145
F4 -0.00045 -0.00417 0.00010
F5 -0.00095 -0.00095 0.00087
F6 -0.00040 -0.00023 0.00079
F7 0.00023 0.00053 0.00123
F8 0.00179 -0.00172 0.00779
F9 -0.00124 -0.00098 -0.00319
F10 0.00044 0.00105 0.00053
F11 -0.00062 0.00056 0.00361
F12 -0.00037 0.00106 0.00121
F13 0.00072 -0.00001 0.00106
F14 0.00000 -0.00146 0.00131
F15 -0.00063 -0.00078 0.00029
F16 -0.00062 0.00091 0.00212
F17 0.00597 -0.00474 -0.01801
F18 -0.00472 0.00278 -0.00739
F19 0.00081 0.00090 0.00091
F20 -0.00039 -0.00253 -0.00135
F21 0.00097 0.00129 0.00094
F22 -0.00118 0.00064 -0.00165
F23 -0.00248 -0.00764 -0.02126
F24 -0.00039 -0.00035 0.00000
F25 0.00405 0.00424 -0.00700
F26 -0.00003 0.00071 0.00096
F27 0.00001 -0.00138 0.00131
F28 0.00352 -0.00595 -0.00106
F29 -0.00019 -0.00238 0.00527
F30 -0.00008 0.00097 0.00173
F31 -0.00181 -0.00290 -0.00584
F32 -0.00244 0.00009 0.00068
F33 0.00053 -0.00273 0.00086
F34 0.00060 -0.00087 0.00253
F35 0.00030 -0.00189 0.00643
F36 -0.00033 0.00302 0.00104
Na1 0.00019 -0.00160 -0.00244
Na2 0.00001 -0.00110 -0.00092
Na3 -0.00677 -0.00304 -0.00415
Na4 0.00035 0.00017 0.00114
Na5 0.00067 0.00358 -0.00099
Na6 -0.00115 -0.00485 0.00191
Na7 0.00012 0.00135 -0.00344
Si1 0.00932 0.00381 -0.03858
Si2 -0.00476 -0.00200 -0.00893
Si3 0.00972 0.00126 0.00431
Si4 0.00216 -0.00350 -0.00432
Si5 -0.00101 0.00355 -0.00488
Si6 0.00308 0.02196 -0.00489
K1 -0.00036 0.00159 -0.00294
K2 -0.00294 0.00104 0.00110
K3 0.00151 -0.00290 0.00085

O1 moved by 0.01500 -0.00001 0.00002
Li1 0.00461 0.00294 -0.00408
Li2 0.00013 -0.00004 0.00114
Li3 -0.00032 0.00092 -0.00029
Li4 0.00321 0.00150 0.00469
Li5 -0.00005 -0.00010 0.00030
Li6 -0.00050 -0.00010 0.00052
Li7 -0.00262 -0.00147 0.00126
Li8 0.00142 0.00052 0.00059
O1 -0.49603 -0.22380 0.17798
O2 -0.00375 -0.00071 0.00088
O3 -0.00162 -0.00017 0.00107
F1 0.00354 0.00084 0.00167
F2 0.00622 0.00814 -0.00146
F3 -0.00065 0.00063 -0.00008
F4 -0.00072 -0.00224 -0.00070
F5 0.00457 0.00329 -0.00627
F6 0.00021 0.00042 0.00037
F7 0.02799 -0.02124 -0.03290
F8 0.00159 -0.00019 0.00276
F9 0.00003 -0.00121 -0.00244
F10 0.05774 -0.00025 -0.03629
F11 0.00129 0.00087 0.00013
F12 -0.00088 -0.00222 0.00166
F13 0.03895 0.01478 0.03041
F14 0.06333 0.01705 0.00535
F15 -0.00013 -0.00009 0.00043
F16 -0.00138 0.00211 0.00148
F17 -0.00039 0.00046 0.00125
F18 0.00081 0.00159 -0.00130
F19 0.00148 0.00158 -0.00061
F20 -0.00044 -0.00148 0.00126
F21 0.00224 -0.00048 0.00106
F22 -0.00184 0.00046 -0.00191
F23 -0.00027 -0.00044 -0.00287
F24 0.00018 0.00059 -0.00079
F25 -0.00102 0.00010 -0.00105
F26 -0.00576 0.01944 -0.01929
F27 -0.01031 0.00066 -0.00919
F28 0.00132 -0.00159 -0.00041
F29 0.00075 -0.00225 0.00139
F30 -0.00133 0.00066 0.00013
F31 -0.00248 -0.00081 -0.00274
F32 -0.00213 -0.00035 0.00093
F33 0.00473 0.03060 -0.01166
F34 -0.00052 0.00189 0.00063
F35 -0.00105 0.00013 0.00067
F36 -0.00559 0.01948 0.00522
Na1 0.00054 -0.00376 -0.00004
Na2 0.00490 0.00502 -0.00408
Na3 -0.00452 0.00006 0.00233
Na4 -0.00032 -0.00053 0.00429
Na5 -0.00585 0.00384 -0.00235
Na6 0.00370 0.00158 -0.00031
Na7 0.00851 0.00285 -0.00156
Si1 0.00195 0.00182 -0.00289
Si2 0.00182 -0.00200 -0.00455
Si3 0.00274 -0.00052 0.00209
Si4 0.15714 0.07794 -0.02029
Si5 0.15101 0.04930 -0.08005
Si6 0.00111 0.00068 0.00100
K1 -0.00375 -0.00272 -0.00206
K2 -0.00087 -0.00114 0.00120
K3 -0.00259 -0.00287 -0.00172

O1 moved by -0.01500 0.00001 -0.00002
Li1 -0.00495 -0.00056 0.00542
Li2 -0.00099 0.00101 -0.00130
Li3 -0.00123 0.00119 -0.00022
Li4 -0.00180 -0.00002 -0.00257
Li5 0.00170 0.00069 0.00016
Li6 -0.00147 0.00049 -0.00063
Li7 0.00239 0.00187 -0.00143
Li8 0.00052 0.00018 -0.00105
O1 0.49690 0.22905 -0.17169
O2 -0.00072 -0.00022 0.00203
O3 0.00262 -0.00130 0.00116
F1 0.00078 -0.00074 0.00080
F2 -0.00525 -0.00691 0.00183
F3 -0.00150 0.00115 -0.00013
F4 0.00043 -0.00167 0.00025
F5 -0.00560 -0.00303 0.00758
F6 -0.00166 -0.00157 -0.00101
F7 -0.02697 0.02239 0.03472
F8 0.00132 0.00189 0.00417
F9 -0.00065 0.00103 -0.00029
F10 -0.05755 0.00100 0.03414
F11 0.00076 -0.00111 -0.00027
F12 -0.00133 0.00165 -0.00009
F13 -0.03862 -0.01514 -0.03027
F14 -0.06190 -0.01825 -0.00465
F15 0.00067 0.00000 -0.00129
F16 -0.00093 -0.00117 0.00065
F17 0.00033 -0.00180 0.00118
F18 0.00145 0.00317 -0.00038
F19 0.00008 -0.00105 0.00141
F20 -0.00022 0.00054 -0.00093
F21 -0.00168 0.00059 -0.00029
F22 0.00070 -0.00069 0.00207
F23 -0.00047 -0.00105 0.00180
F24 -0.00078 0.00018 0.00081
F25 0.00009 0.00050 -0.00081
F26 0.00634 -0.01915 0.01754
F27 0.01011 -0.00110 0.01278
F28 0.00169 -0.00157 -0.00069
F29 0.00020 0.00272 -0.00092
F30 0.00075 -0.00060 -0.00092
F31 0.00082 0.00072 -0.00160
F32 0.00153 0.00096 -0.00107
F33 -0.00504 -0.03290 0.01180
F34 0.00092 -0.00086 -0.00034
F35 0.00081 -0.00085 0.00041
F36 0.00594 -0.01633 -0.00503
Na1 -0.00077 0.00210 -0.00114
Na2 -0.00446 -0.00606 0.00429
Na3 0.00332 -0.00080 -0.00091
Na4 0.00036 -0.00161 -0.00404
Na5 0.00547 -0.00314 0.00176
Na6 -0.00243 -0.00324 0.00026
Na7 -0.00883 -0.00252 0.00133
Si1 0.00069 0.00325 0.00077
Si2 -0.00249 0.00131 -0.00061
Si3 -0.00045 -0.00253 0.00206
Si4 -0.16732 -0.09266 0.02271
Si5 -0.14298 -0.04268 0.06396
Si6 -0.00277 -0.00242 -0.00231
K1 0.00267 0.00372 0.00142
K2 -0.00103 0.00277 -0.00332
K3 0.00258 0.00117 0.00088

O1 moved by -0.00225 0.01483 -0.00002
Li1 0.00124 0.00451 -0.00037
Li2 -0.00038 0.00002 0.00195
Li3 -0.00073 -0.00004 -0.00104
Li4 0.00134 0.00334 0.00540
Li5 0.00065 -0.00008 0.00077
Li6 -0.00055 -0.00057 0.00135
Li7 -0.00122 -0.00095 0.00107
Li8 0.00124 -0.00005 0.00004
O1 -0.14806 -0.27415 0.05809
O2 -0.00246 -0.00011 0.00353
O3 0.00003 0.00411 0.00146
F1 0.00232 0.00165 0.00069
F2 0.00606 0.00035 -0.00114
F3 -0.00088 0.00105 0.00032
F4 -0.00024 -0.00153 -0.00002
F5 0.00303 -0.00362 -0.00221
F6 -0.00041 0.00156 -0.00012
F7 -0.02175 0.00069 0.02138
F8 0.00131 0.00136 0.00517
F9 -0.00012 0.00055 0.00040
F10 -0.00522 -0.01212 0.00339
F11 0.00073 0.00290 0.00024
F12 -0.00178 0.00309 0.00061
F13 0.00763 -0.00901 0.00419
F14 0.01295 -0.00958 0.00224
F15 0.00003 -0.00018 0.00098
F16 -0.00169 0.00399 0.00165
F17 -0.00034 0.00220 0.00148
F18 0.00099 0.00211 -0.00010
F19 0.00160 0.00175 -0.00113
F20 -0.00090 -0.00108 -0.00081
F21 -0.00024 -0.00020 -0.00105
F22 -0.00124 0.00038 -0.00277
F23 0.00013 -0.00136 -0.00212
F24 -0.00019 0.00077 -0.00040
F25 -0.00068 0.00059 -0.00041
F26 0.01508 0.02266 -0.03340
F27 0.00290 -0.00727 -0.01698
F28 0.00151 -0.00150 0.00015
F29 -0.00130 0.00491 -0.00120
F30 -0.00146 0.00276 -0.00024
F31 -0.00088 -0.00048 0.00015
F32 -0.00040 -0.00138 0.00148
F33 0.03148 0.04404 -0.01976
F34 0.00011 0.00468 0.00028
F35 -0.00095 0.00175 -0.00003
F36 0.01811 0.04695 0.01330
Na1 -0.00052 -0.00560 0.00095
Na2 0.00307 0.00427 0.00114
Na3 -0.00088 0.00080 0.00046
Na4 -0.00057 0.00083 -0.00055
Na5 0.00138 0.00162 0.00143
Na6 0.00269 -0.00379 -0.00334
Na7 0.00017 0.00611 -0.00154
Si1 0.00246 -0.00822 0.00014
Si2 0.00155 -0.01142 -0.00301
Si3 0.00093 -0.00162 -0.00159
Si4 0.05876 0.11104 -0.01023
Si5 0.02061 0.07380 -0.02340
Si6 -0.00035 -0.00176 -0.00500
K1 -0.00261 -0.00173 -0.00199
K2 -0.00147 -0.00112 0.00201
K3 -0.00156 -0.00270 -0.00204

O1 moved by 0.00225 -0.01483 0.00002
Li1 -0.00152 -0.00211 0.00168
Li2 -0.00046 0.00096 -0.00213
Li3 -0.00083 0.00216 0.00050
Li4 0.00008 -0.00188 -0.00334
Li5 0.00100 0.00067 -0.00032
Li6 -0.00143 0.00095 -0.00148
Li7 0.00101 0.00133 -0.00124
Li8 0.00071 0.00074 -0.00049
O1 0.15174 0.27626 -0.06022
O2 -0.00201 -0.00081 -0.00059
O3 0.00100 -0.00560 0.00077
F1 0.00198 -0.00157 0.00176
F2 -0.00517 0.00099 0.00150
F3 -0.00127 0.00074 -0.00053
F4 -0.00005 -0.00239 -0.00042
F5 -0.00403 0.00381 0.00359
F6 -0.00103 -0.00271 -0.00052
F7 0.02246 0.00118 -0.01885
F8 0.00157 0.00032 0.00175
F9 -0.00049 -0.00071 -0.00311
F10 0.00736 0.01280 -0.00693
F11 0.00131 -0.00315 -0.00038
F12 -0.00041 -0.00362 0.00094
F13 -0.00605 0.00932 -0.00301
F14 -0.01391 0.00750 -0.00180
F15 0.00053 0.00009 -0.00183
F16 -0.00060 -0.00304 0.00048
F17 0.00028 -0.00356 0.00093
F18 0.00126 0.00265 -0.00159
F19 -0.00006 -0.00123 0.00195
F20 0.00021 0.00012 0.00116
F21 0.00082 0.00034 0.00180
F22 0.00011 -0.00061 0.00295
F23 -0.00090 -0.00012 0.00105
F24 -0.00040 0.00001 0.00043
F25 -0.00025 0.00003 -0.00146
F26 -0.01522 -0.02300 0.03274
F27 -0.00294 0.00673 0.02017
F28 0.00149 -0.00166 -0.00124
F29 0.00222 -0.00444 0.00167
F30 0.00090 -0.00270 -0.00054
F31 -0.00078 0.00040 -0.00449
F32 -0.00019 0.00200 -0.00158
F33 -0.03055 -0.04517 0.01945
F34 0.00030 -0.00364 0.00002
F35 0.00070 -0.00247 0.00111
F36 -0.01868 -0.04581 -0.01380
Na1 0.00032 0.00399 -0.00216
Na2 -0.00268 -0.00541 -0.00082
Na3 -0.00034 -0.00156 0.00102
Na4 0.00058 -0.00297 0.00075
Na5 -0.00172 -0.00083 -0.00205
Na6 -0.00149 0.00210 0.00333
Na7 -0.00072 -0.00509 0.00178
Si1 0.00021 0.01332 -0.00222
Si2 -0.00228 0.01068 -0.00215
Si3 0.00132 -0.00148 0.00568
Si4 -0.06216 -0.11614 0.01109
Si5 -0.02214 -0.07329 0.01705
Si6 -0.00127 0.00004 0.00368
K1 0.00151 0.00280 0.00135
K2 -0.00045 0.00275 -0.00411
K3 0.00158 0.00095 0.00121

O1 moved by -0.00005 -0.00699 0.01327
Li1 -0.00504 -0.00320 -0.00261
Li2 -0.00065 0.00256 -0.00393
Li3 -0.00083 0.00089 -0.00057
Li4 0.00008 0.00034 -0.00750
Li5 0.00104 0.00062 -0.00164
Li6 -0.00154 0.00201 -0.00231
Li7 0.00141 0.00236 -0.00081
Li8 0.00092 0.00035 -0.00196
O1 0.25830 0.22137 -0.27189
O2 -0.00307 0.00194 0.00287
O3 0.00087 -0.00324 -0.00009
F1 0.00154 -0.00145 0.00110
F2 -0.00493 -0.00208 -0.00301
F3 -0.00045 0.00130 0.00149
F4 -0.00011 -0.00128 0.00118
F5 -0.00709 -0.00075 0.00232
F6 -0.00114 -0.00204 -0.00108
F7 -0.01633 0.01589 0.00616
F8 0.00126 0.00186 0.00389
F9 -0.00035 0.00153 0.00010
F10 -0.03405 0.00728 0.00596
F11 0.00125 -0.00185 -0.00089
F12 -0.00076 -0.00099 -0.00075
F13 0.01438 0.01011 -0.00306
F14 -0.00755 0.00379 -0.01081
F15 0.00088 0.00142 -0.00045
F16 -0.00068 -0.00202 0.00003
F17 0.00014 -0.00214 0.00123
F18 0.00134 0.00388 -0.00013
F19 -0.00041 -0.00221 0.00277
F20 0.00129 -0.00087 0.00287
F21 0.00080 -0.00107 0.00187
F22 0.00046 -0.00239 0.00508
F23 -0.00129 -0.00100 0.00305
F24 -0.00058 0.00000 0.00177
F25 -0.00069 0.00062 0.00091
F26 -0.01997 -0.04911 0.04212
F27 -0.00851 -0.00949 0.05464
F28 0.00151 -0.00089 0.00044
F29 0.00136 -0.00144 -0.00053
F30 0.00115 -0.00266 -0.00138
F31 -0.00029 0.00247 0.00012
F32 0.00163 0.00495 0.00639
F33 -0.02284 -0.03830 0.00574
F34 0.00059 -0.00134 -0.00085
F35 0.00083 -0.00237 0.00073
F36 -0.00435 -0.01107 -0.01509
Na1 0.00019 0.00433 -0.00021
Na2 -0.00418 -0.00235 0.00582
Na3 0.00066 -0.00129 -0.00119
Na4 0.00215 -0.00349 -0.00393
Na5 -0.00128 0.00101 0.00038
Na6 -0.00087 -0.00231 0.00129
Na7 -0.00254 -0.00448 0.00593
Si1 0.00047 0.00861 0.00048
Si2 -0.00216 0.00574 0.00137
Si3 -0.00023 -0.00830 -0.00434
Si4 -0.06078 -0.07478 0.06389
Si5 -0.08231 -0.06518 0.11327
Si6 -0.00059 -0.00462 -0.00467
K1 0.00122 0.00138 0.00202
K2 -0.00031 0.00433 -0.00440
K3 0.00110 -0.00089 0.00075

O1 moved by 0.00005 0.00699 -0.01327
Li1 0.00487 0.00569 0.00390
Li2 -0.00017 -0.00159 0.00377
Li3 -0.00073 0.00123 0.00005
Li4 0.00136 0.00112 0.00956
Li5 0.00062 -0.00002 0.00209
Li6 -0.00046 -0.00162 0.00222
Li7 -0.00163 -0.00198 0.00067
Li8 0.00104 0.00033 0.00150
O1 -0.26641 -0.22367 0.27792
O2 -0.00140 -0.00286 0.00005
O3 0.00012 0.00178 0.00232
F1 0.00278 0.00155 0.00137
F2 0.00590 0.00343 0.00331
F3 -0.00169 0.00050 -0.00169
F4 -0.00018 -0.00266 -0.00164
F5 0.00619 0.00097 -0.00095
F6 -0.00030 0.00090 0.00044
F7 0.01691 -0.01437 -0.00330
F8 0.00162 -0.00019 0.00302
F9 -0.00026 -0.00169 -0.00281
F10 0.03576 -0.00642 -0.00961
F11 0.00079 0.00162 0.00075
F12 -0.00144 0.00046 0.00230
F13 -0.01275 -0.00996 0.00448
F14 0.00663 -0.00579 0.01136
F15 -0.00032 -0.00150 -0.00041
F16 -0.00162 0.00299 0.00212
F17 -0.00021 0.00082 0.00120
F18 0.00091 0.00087 -0.00156
F19 0.00195 0.00272 -0.00197
F20 -0.00201 -0.00011 -0.00252
F21 -0.00020 0.00121 -0.00114
F22 -0.00160 0.00218 -0.00492
F23 0.00051 -0.00046 -0.00412
F24 0.00000 0.00077 -0.00176
F25 -0.00024 -0.00001 -0.00276
F26 0.01948 0.04755 -0.04226
F27 0.00876 0.00951 -0.05376
F28 0.00148 -0.00229 -0.00154
F29 -0.00042 0.00188 0.00103
F30 -0.00171 0.00272 0.00057
F31 -0.00138 -0.00259 -0.00446
F32 -0.00221 -0.00429 -0.00642
F33 0.02341 0.03686 -0.00549
F34 -0.00019 0.00239 0.00115
F35 -0.00110 0.00168 0.00037
F36 0.00447 0.01422 0.01509
Na1 -0.00040 -0.00596 -0.00093
Na2 0.00452 0.00131 -0.00559
Na3 -0.00189 0.00053 0.00268
Na4 -0.00218 0.00140 0.00418
Na5 0.00092 -0.00022 -0.00104
Na6 0.00212 0.00062 -0.00135
Na7 0.00229 0.00479 -0.00624
Si1 0.00221 -0.00355 -0.00264
Si2 0.00147 -0.00649 -0.00651
Si3 0.00248 0.00518 0.00844
Si4 0.05928 0.06976 -0.06478
Si5 0.09044 0.06972 -0.12520
Si6 -0.00103 0.00294 0.00339
K1 -0.00234 -0.00033 -0.00267
K2 -0.00163 -0.00276 0.00229
K3 -0.00113 -0.00087 -0.00161

O2 moved by 0.01500 -0.00001 0.00002
Li1 -0.00247 0.00415 0.00346
Li2 -0.00053 0.00195 0.00015
Li3 0.01647 0.00317 -0.00233
Li4 0.00444 0.00424 0.00063
Li5 -0.00352 0.00012 -0.00004
Li6 0.00062 0.00123 -0.00006
Li7 -0.00111 0.00033 -0.00029
Li8 0.00570 -0.00383 0.00259
O1 -0.00210 -0.00096 -0.00148
O2 -0.56860 0.20126 -0.01232
O3 -0.00152 -0.00101 0.00093
F1 0.00290 0.00031 0.00164
F2 0.00086 0.00107 0.00019
F3 0.00627 -0.00608 0.00407
F4 0.00963 -0.04567 -0.00251
F5 -0.00070 0.00017 0.00047
F6 -0.00034 -0.00003 -0.00030
F7 -0.00098 0.00137 0.00117
F8 0.04957 -0.00927 0.03341
F9 0.02504 0.00166 0.03981
F10 0.00010 0.00184 -0.00075
F11 0.00145 -0.00034 0.00040
F12 -0.00166 -0.00068 0.00154
F13 0.00091 0.00011 -0.00008
F14 -0.00033 -0.00106 -0.00096
F15 0.08274 -0.00679 -0.02107
F16 -0.00133 0.00048 0.00139
F17 -0.00047 0.00068 -0.00063
F18 0.04536 0.02739 -0.01862
F19 0.00255 -0.00113 0.00094
F20 0.00117 -0.00156 -0.00047
F21 0.00128 -0.00077 0.00017
F22 -0.00162 -0.00290 0.00020
F23 -0.00194 0.00076 -0.00035
F24 -0.00118 0.00475 0.00018
F25 -0.00987 -0.00825 0.00702
F26 -0.00094 -0.00059 -0.00180
F27 -0.00135 -0.00124 -0.00048
F28 0.01292 -0.00629 -0.00355
F29 0.00027 -0.00052 0.00209
F30 -0.00166 -0.00001 0.00064
F31 0.00740 -0.01181 -0.03028
F32 0.00357 -0.03532 -0.00905
F33 -0.00034 -0.00159 -0.00055
F34 -0.00166 0.00329 -0.00252
F35 -0.00113 -0.00053 0.00125
F36 0.00010 0.00103 -0.00107
Na1 -0.00023 0.00104 -0.00217
Na2 0.00000 0.00065 0.00096
Na3 -0.00610 -0.00237 -0.00039
Na4 0.00589 -0.00447 -0.00094
Na5 -0.00078 0.00027 -0.00037
Na6 0.00494 -0.00214 0.00009
Na7 0.00799 -0.00186 -0.00092
Si1 0.00249 0.00267 -0.00217
Si2 0.00214 -0.00221 -0.00277
Si3 0.15094 -0.06342 0.03448
Si4 0.00300 -0.00180 0.00112
Si5 0.00140 0.00065 0.00018
Si6 0.16451 -0.04137 -0.01765
K1 -0.00569 -0.00067 0.00130
K2 -0.00099 0.00244 -0.00192
K3 -0.00338 -0.00060 -0.00166

O2 moved by -0.01500 0.00001 -0.00002
Li1 0.00220 -0.00174 -0.00214
Li2 -0.00032 -0.00099 -0.00031
Li3 -0.01797 -0.00060 0.00165
Li4 -0.00303 -0.00280 0.00145
Li5 0.00520 0.00043 0.00050
Li6 -0.00260 -0.00084 -0.00005
Li7 0.00089 0.00006 0.00014
Li8 -0.00385 0.00455 -0.00307
O1 0.00093 -0.00004 0.00090
O2 0.57302 -0.20143 0.00581
O3 0.00256 -0.00047 0.00132
F1 0.00141 -0.00022 0.00082
F2 0.00009 0.00024 0.00017
F3 -0.00849 0.00783 -0.00426
F4 -0.00958 0.04229 0.00212
F5 -0.00029 0.00006 0.00088
F6 -0.00112 -0.00113 -0.00035
F7 0.00156 0.00031 0.00147
F8 -0.04806 0.01128 -0.02764
F9 -0.02540 -0.00180 -0.04174
F10 0.00190 -0.00121 -0.00270
F11 0.00060 0.00010 -0.00055
F12 -0.00055 0.00012 0.00003
F13 0.00045 0.00001 0.00118
F14 -0.00039 -0.00080 0.00139
F15 -0.07930 0.00652 0.01938
F16 -0.00099 0.00046 0.00076
F17 0.00043 -0.00204 0.00307
F18 -0.04445 -0.02351 0.01756
F19 -0.00100 0.00166 -0.00014
F20 -0.00186 0.00062 0.00082
F21 -0.00071 0.00089 0.00058
F22 0.00048 0.00269 -0.00004
F23 0.00122 -0.00226 -0.00073
F24 0.00056 -0.00399 -0.00017
F25 0.00881 0.00928 -0.00931
F26 0.00114 0.00076 0.00024
F27 0.00133 0.00091 0.00350
F28 -0.00996 0.00321 0.00250
F29 0.00068 0.00098 -0.00163
F30 0.00110 0.00005 -0.00142
F31 -0.00890 0.01185 0.02623
F32 -0.00451 0.03590 0.00898
F33 0.00038 -0.00087 0.00079
F34 0.00201 -0.00233 0.00291
F35 0.00089 -0.00018 -0.00018
F36 -0.00004 0.00178 0.00116
Na1 0.00000 -0.00269 0.00100
Na2 0.00007 -0.00143 -0.00088
Na3 0.00489 0.00167 0.00188
Na4 -0.00586 0.00238 0.00125
Na5 0.00042 0.00048 -0.00026
Na6 -0.00372 0.00049 -0.00010
Na7 -0.00834 0.00212 0.00056
Si1 0.00012 0.00242 0.00006
Si2 -0.00282 0.00156 -0.00244
Si3 -0.13712 0.05074 -0.02486
Si4 -0.00087 -0.00100 -0.00144
Si5 -0.00346 0.00019 -0.00633
Si6 -0.18682 0.04766 0.02088
K1 0.00463 0.00170 -0.00189
K2 -0.00091 -0.00084 -0.00018
K3 0.00339 -0.00113 0.00080

O2 moved by -0.00225 0.01483 -0.00002
Li1 0.00209 -0.00051 -0.00280
Li2 0.00007 -0.00364 -0.00044
Li3 -0.00274 0.02250 -0.00358
Li4 -0.00208 -0.00717 0.00068
Li5 0.00162 -0.00027 -0.00005
Li6 -0.00184 -0.00464 0.00054
Li7 0.00016 -0.00173 0.00041
Li8 -0.00401 -0.00186 0.00210
O1 -0.00061 -0.00013 0.00272
O2 0.27949 -0.31859 0.04337
O3 -0.00018 -0.00075 -0.00194
F1 0.00213 0.00041 0.00038
F2 0.00074 0.00136 0.00043
F3 -0.00721 0.00150 -0.00316
F4 -0.04211 0.06607 0.00075
F5 -0.00043 0.00067 0.00176
F6 -0.00029 -0.00003 -0.00150
F7 0.00058 0.00112 0.00278
F8 -0.02046 -0.00712 -0.00970
F9 -0.00197 -0.01260 -0.00651
F10 0.00139 0.00076 -0.00021
F11 0.00115 -0.00018 -0.00144
F12 -0.00078 0.00034 -0.00050
F13 0.00082 0.00016 0.00224
F14 -0.00034 -0.00104 0.00199
F15 -0.02103 -0.01152 0.00511
F16 -0.00058 0.00049 -0.00119
F17 0.00056 -0.00070 -0.00065
F18 0.01782 -0.00364 -0.00479
F19 -0.00061 0.00322 -0.00046
F20 -0.00117 0.00126 0.00146
F21 -0.00039 0.00310 0.00066
F22 -0.00060 0.00554 0.00008
F23 0.00136 0.00250 -0.00060
F24 0.00404 0.00415 0.00065
F25 -0.00646 0.02683 -0.03328
F26 0.00090 0.00185 0.00102
F27 0.00079 0.00088 0.00435
F28 -0.00544 -0.00395 0.00142
F29 0.00055 0.00032 -0.00117
F30 0.00059 0.00156 -0.00306
F31 -0.01351 -0.00085 0.02144
F32 -0.02928 0.05006 0.01601
F33 0.00004 -0.00129 0.00070
F34 0.00235 0.00189 -0.00494
F35 0.00099 0.00052 -0.00163
F36 -0.00011 0.00192 0.00119
Na1 0.00062 -0.00318 0.00195
Na2 0.00049 -0.00240 -0.00157
Na3 0.00070 -0.00089 -0.00038
Na4 -0.00414 -0.00329 -0.00704
Na5 -0.00008 -0.00011 -0.00092
Na6 -0.00126 0.00244 0.00140
Na7 -0.00297 0.00639 -0.00243
Si1 0.00072 0.00228 0.00448
Si2 -0.00166 -0.00278 0.00513
Si3 -0.07285 0.10128 -0.02498
Si4 -0.00013 -0.00360 -0.00477
Si5 -0.00154 0.00000 -0.00910
Si6 -0.07560 0.08513 0.00640
K1 0.00093 0.00209 -0.00020
K2 -0.00014 -0.00225 0.00052
K3 0.00105 0.00003 0.00082

O2 moved by 0.00225 -0.01483 0.00002
Li1 -0.00234 0.00297 0.00413
Li2 -0.00089 0.00460 0.00028
Li3 0.00206 -0.01889 0.00230
Li4 0.00356 0.00871 0.00141
Li5 0.00004 0.00089 0.00050
Li6 -0.00016 0.00502 -0.00064
Li7 -0.00038 0.00212 -0.00056
Li8 0.00604 0.00250 -0.00255
O1 -0.00057 -0.00088 -0.00333
O2 -0.28869 0.31971 -0.04391
O3 0.00118 -0.00074 0.00417
F1 0.00219 -0.00031 0.00209
F2 0.00021 -0.00005 -0.00008
F3 0.00515 0.00031 0.00300
F4 0.04032 -0.06745 -0.00123
F5 -0.00055 -0.00044 -0.00040
F6 -0.00115 -0.00113 0.00085
F7 0.00000 0.00055 -0.00016
F8 0.02347 0.00848 0.01667
F9 0.00104 0.01252 0.00349
F10 0.00058 -0.00012 -0.00323
F11 0.00090 -0.00006 0.00130
F12 -0.00142 -0.00089 0.00206
F13 0.00053 -0.00003 -0.00116
F14 -0.00037 -0.00081 -0.00156
F15 0.02155 0.01178 -0.00599
F16 -0.00172 0.00046 0.00333
F17 -0.00064 -0.00063 0.00305
F18 -0.01521 0.00876 0.00296
F19 0.00214 -0.00270 0.00126
F20 0.00047 -0.00223 -0.00111
F21 0.00099 -0.00298 0.00008
F22 -0.00054 -0.00577 0.00009
F23 -0.00215 -0.00397 -0.00046
F24 -0.00460 -0.00336 -0.00063
F25 0.00566 -0.02689 0.03245
F26 -0.00073 -0.00170 -0.00263
F27 -0.00081 -0.00123 -0.00133
F28 0.00846 0.00071 -0.00251
F29 0.00039 0.00012 0.00167
F30 -0.00115 -0.00151 0.00225
F31 0.01182 0.00051 -0.02571
F32 0.02980 -0.05126 -0.01687
F33 0.00000 -0.00117 -0.00045
F34 -0.00195 -0.00089 0.00525
F35 -0.00126 -0.00123 0.00273
F36 0.00017 0.00088 -0.00112
Na1 -0.00083 0.00154 -0.00310
Na2 -0.00043 0.00163 0.00168
Na3 -0.00196 0.00008 0.00182
Na4 0.00413 0.00121 0.00727
Na5 -0.00028 0.00086 0.00028
Na6 0.00251 -0.00414 -0.00141
Na7 0.00272 -0.00616 0.00207
Si1 0.00197 0.00280 -0.00663
Si2 0.00096 0.00210 -0.01028
Si3 0.08390 -0.10870 0.03252
Si4 0.00233 0.00080 0.00451
Si5 -0.00054 0.00086 0.00297
Si6 0.06908 -0.08625 -0.00675
K1 -0.00204 -0.00105 -0.00046
K2 -0.00179 0.00387 -0.00266
K3 -0.00106 -0.00178 -0.00165

O2 moved by -0.00005 -0.00699 0.01327
Li1 0.00081 -0.00124 0.00175
Li2 -0.00069 0.00254 0.00067
Li3 -0.00134 -0.01079 0.01211
Li4 0.00108 0.00323 0.00307
Li5 0.00074 0.00039 0.00176
Li6 -0.00061 0.00270 0.00038
Li7 -0.00004 0.00147 -0.00025
Li8 0.00550 0.00438 -0.00123
O1 -0.00098 0.00111 0.00070
O2 -0.10529 0.17365 -0.18610
O3 0.00203 -0.00225 0.00568
F1 0.00219 -0.00072 0.00268
F2 0.00033 0.00078 0.00090
F3 0.00312 -0.00041 -0.00273
F4 0.01946 -0.03531 -0.01265
F5 -0.00054 0.00054 0.00114
F6 -0.00174 -0.00249 0.00069
F7 -0.00010 0.00274 0.00284
F8 0.03735 -0.00093 0.01409
F9 0.02902 0.00595 0.02001
F10 0.00079 0.00200 -0.00105
F11 0.00084 -0.00087 0.00191
F12 -0.00139 -0.00176 0.00301
F13 0.00079 0.00068 0.00163
F14 -0.00011 0.00001 0.00084
F15 -0.01349 0.00757 -0.00856
F16 -0.00205 -0.00042 0.00451
F17 -0.00055 -0.00253 0.00431
F18 -0.02268 -0.00111 -0.00401
F19 0.00135 -0.00143 0.00019
F20 -0.00021 -0.00061 -0.00080
F21 0.00030 -0.00123 -0.00005
F22 -0.00034 -0.00278 -0.00076
F23 -0.00122 -0.00302 -0.00181
F24 -0.00262 -0.00175 -0.00272
F25 0.00957 -0.03941 0.02890
F26 -0.00007 -0.00012 -0.00097
F27 0.00006 0.00080 0.00195
F28 0.00297 0.00035 -0.00595
F29 0.00086 -0.00116 0.00326
F30 -0.00040 -0.00216 0.00116
F31 -0.01978 0.01831 0.01460
F32 0.00450 -0.00308 -0.01223
F33 -0.00036 -0.00010 0.00167
F34 -0.00322 -0.00812 0.01010
F35 -0.00124 -0.00162 0.00328
F36 -0.00021 0.00200 0.00140
Na1 -0.00067 0.00113 -0.00218
Na2 -0.00001 0.00005 -0.00023
Na3 -0.00081 -0.00054 0.00310
Na4 0.00054 -0.00525 0.00307
Na5 -0.00027 0.00011 -0.00106
Na6 0.00170 -0.00121 -0.00587
Na7 0.00029 -0.00571 -0.00399
Si1 0.00139 0.00618 -0.01005
Si2 0.00061 0.00922 -0.01335
Si3 0.05728 -0.07045 0.08037
Si4 0.00166 -0.00397 -0.00260
Si5 -0.00023 -0.00344 -0.00601
Si6 -0.00020 -0.03308 0.05737
K1 -0.00074 0.00026 -0.00235
K2 -0.00188 0.00334 -0.00249
K3 -0.00095 -0.00045 -0.00314

O2 moved by 0.00005 0.00699 -0.01327
Li1 -0.00108 0.00369 -0.00039
Li2 -0.00014 -0.00155 -0.00083
Li3 0.00057 0.01435 -0.01315
Li4 0.00035 -0.00175 -0.00096
Li5 0.00090 0.00022 -0.00131
Li6 -0.00136 -0.00231 -0.00049
Li7 -0.00019 -0.00109 0.00008
Li8 -0.00347 -0.00371 0.00081
O1 -0.00020 -0.00214 -0.00130
O2 0.09354 -0.17267 0.18880
O3 -0.00104 0.00078 -0.00345
F1 0.00212 0.00082 -0.00022
F2 0.00062 0.00054 -0.00054
F3 -0.00521 0.00219 0.00250
F4 -0.01984 0.03164 0.01256
F5 -0.00045 -0.00031 0.00022
F6 0.00032 0.00136 -0.00132
F7 0.00067 -0.00105 -0.00021
F8 -0.03504 0.00254 -0.00730
F9 -0.02897 -0.00585 -0.02230
F10 0.00118 -0.00137 -0.00238
F11 0.00120 0.00063 -0.00204
F12 -0.00081 0.00122 -0.00144
F13 0.00057 -0.00055 -0.00054
F14 -0.00060 -0.00186 -0.00040
F15 0.01401 -0.00758 0.00770
F16 -0.00024 0.00138 -0.00238
F17 0.00047 0.00120 -0.00190
F18 0.02486 0.00596 0.00215
F19 0.00020 0.00194 0.00062
F20 -0.00047 -0.00036 0.00114
F21 0.00028 0.00136 0.00080
F22 -0.00080 0.00254 0.00091
F23 0.00045 0.00155 0.00072
F24 0.00202 0.00252 0.00276
F25 -0.01019 0.03855 -0.02967
F26 0.00026 0.00028 -0.00060
F27 -0.00009 -0.00115 0.00106
F28 0.00009 -0.00354 0.00484
F29 0.00007 0.00161 -0.00278
F30 -0.00018 0.00224 -0.00192
F31 0.01790 -0.01813 -0.01890
F32 -0.00519 0.00384 0.01206
F33 0.00041 -0.00238 -0.00144
F34 0.00370 0.00932 -0.00999
F35 0.00097 0.00090 -0.00219
F36 0.00027 0.00081 -0.00132
Na1 0.00046 -0.00277 0.00098
Na2 0.00008 -0.00084 0.00031
Na3 -0.00043 -0.00024 -0.00164
Na4 -0.00049 0.00316 -0.00277
Na5 -0.00009 0.00065 0.00043
Na6 -0.00043 -0.00050 0.00581
Na7 -0.00059 0.00593 0.00339
Si1 0.00131 -0.00110 0.00792
Si2 -0.00131 -0.01002 0.00820
Si3 -0.04985 0.06471 -0.07602
Si4 0.00051 0.00118 0.00229
Si5 -0.00184 0.00432 -0.00012
Si6 -0.00020 0.03108 -0.05928
K1 -0.00037 0.00079 0.00169
K2 -0.00005 -0.00170 0.00037
K3 0.00093 -0.00130 0.00230

O3 moved by 0.01500 -0.00001 0.00002
Li1 0.00022 0.00126 0.00040
Li2 0.00017 -0.00027 -0.00123
Li3 -0.00011 0.00204 -0.00492
Li4 0.00173 0.00041 0.00059
Li5 -0.00047 0.00020 -0.00053
Li6 -0.00125 -0.00127 -0.00342
Li7 -0.00336 -0.00107 -0.00139
Li8 0.00356 -0.00010 -0.00559
O1 -0.00271 -0.00133 -0.00031
O2 -0.00429 -0.00147 0.00268
O3 -0.56601 -0.14599 -0.24513
F1 0.00892 0.00568 0.00620
F2 0.00302 0.00110 -0.00044
F3 -0.00035 0.00044 0.00016
F4 -0.00156 -0.00307 0.00047
F5 0.00075 0.00082 0.00025
F6 0.00895 0.00080 0.00591
F7 -0.00091 0.00335 0.00081
F8 0.00065 0.00063 0.00192
F9 -0.00027 -0.00046 -0.00200
F10 0.00064 0.00134 -0.00186
F11 0.07802 0.00788 -0.00742
F12 0.03114 0.03886 0.00480
F13 0.00101 0.00017 0.00038
F14 0.00006 -0.00037 0.00028
F15 0.00065 -0.00109 0.00043
F16 0.06308 -0.01280 -0.00841
F17 0.02419 -0.00936 0.04305
F18 0.00047 0.00066 0.00088
F19 0.00218 0.00016 0.00017
F20 -0.00018 0.00046 0.00104
F21 0.00143 0.00189 0.00199
F22 -0.00197 0.00058 0.00112
F23 -0.00068 -0.00013 0.00127
F24 0.00059 0.00040 0.00211
F25 -0.00239 -0.00060 -0.00081
F26 -0.00087 0.00024 -0.00163
F27 -0.00095 0.00002 0.00095
F28 0.00180 -0.00221 -0.00050
F29 0.00666 0.02863 -0.00179
F30 -0.00257 0.01137 0.02464
F31 -0.00164 -0.00089 -0.00143
F32 -0.00055 0.00012 0.00024
F33 -0.00042 -0.00373 -0.00071
F34 0.01196 -0.01936 0.02869
F35 -0.00896 0.00786 0.01079
F36 0.00048 -0.00435 -0.00142
Na1 0.00437 0.00395 0.00609
Na2 0.00179 -0.00441 -0.00105
Na3 -0.00157 -0.00099 -0.00011
Na4 0.00035 -0.00116 -0.00015
Na5 -0.00144 -0.00278 -0.00151
Na6 0.01006 0.00050 0.00316
Na7 0.00354 0.00132 0.00143
Si1 0.13704 0.06238 0.05182
Si2 0.20820 0.02650 0.08517
Si3 0.00186 0.00055 0.00112
Si4 0.00055 -0.00001 0.00268
Si5 0.00027 0.00010 -0.00238
Si6 0.00272 0.00256 -0.00112
K1 -0.00783 0.00035 0.00080
K2 -0.00121 0.00285 0.00187
K3 -0.00849 0.00077 0.00087

O3 moved by -0.01500 0.00001 -0.00002
Li1 -0.00047 0.00116 0.00094
Li2 -0.00101 0.00123 0.00105
Li3 -0.00143 0.00007 0.00440
Li4 -0.00029 0.00108 0.00149
Li5 0.00212 0.00039 0.00098
Li6 -0.00072 0.00166 0.00332
Li7 0.00313 0.00142 0.00120
Li8 -0.00165 0.00083 0.00509
O1 0.00152 0.00030 -0.00028
O2 -0.00020 0.00054 0.00026
O3 0.55816 0.14917 0.24241
F1 -0.00453 -0.00563 -0.00377
F2 -0.00204 0.00024 0.00080
F3 -0.00181 0.00134 -0.00037
F4 0.00127 -0.00085 -0.00092
F5 -0.00173 -0.00059 0.00111
F6 -0.01038 -0.00192 -0.00645
F7 0.00147 -0.00166 0.00181
F8 0.00225 0.00105 0.00500
F9 -0.00036 0.00029 -0.00073
F10 0.00134 -0.00071 -0.00158
F11 -0.07872 -0.00841 0.00764
F12 -0.03273 -0.03826 -0.00318
F13 0.00036 -0.00005 0.00072
F14 -0.00078 -0.00149 0.00016
F15 -0.00010 0.00100 -0.00128
F16 -0.06322 0.01322 0.01014
F17 -0.02443 0.00822 -0.04150
F18 0.00179 0.00408 -0.00257
F19 -0.00062 0.00037 0.00065
F20 -0.00050 -0.00140 -0.00069
F21 -0.00086 -0.00176 -0.00124
F22 0.00082 -0.00081 -0.00096
F23 -0.00007 -0.00136 -0.00232
F24 -0.00119 0.00038 -0.00209
F25 0.00142 0.00119 -0.00101
F26 0.00107 -0.00009 0.00005
F27 0.00091 -0.00036 0.00206
F28 0.00121 -0.00095 -0.00059
F29 -0.00548 -0.02826 0.00224
F30 0.00166 -0.01136 -0.02549
F31 -0.00002 0.00079 -0.00291
F32 -0.00004 0.00050 -0.00031
F33 0.00044 0.00125 0.00094
F34 -0.01168 0.02016 -0.02804
F35 0.00890 -0.00818 -0.00918
F36 -0.00036 0.00710 0.00149
Na1 -0.00479 -0.00551 -0.00711
Na2 -0.00169 0.00363 0.00112
Na3 0.00034 0.00024 0.00157
Na4 -0.00033 -0.00097 0.00040
Na5 0.00105 0.00351 0.00088
Na6 -0.00878 -0.00213 -0.00321
Na7 -0.00381 -0.00105 -0.00171
Si1 -0.14431 -0.06599 -0.06156
Si2 -0.18988 -0.02382 -0.07792
Si3 0.00045 -0.00362 0.00296
Si4 0.00156 -0.00276 -0.00295
Si5 -0.00231 0.00076 -0.00375
Si6 -0.00435 -0.00428 -0.00018
K1 0.00671 0.00076 -0.00147
K2 -0.00065 -0.00122 -0.00395
K3 0.00845 -0.00256 -0.00167

O3 moved by -0.00225 0.01483 -0.00002
Li1 0.00010 -0.00023 0.00116
Li2 -0.00034 -0.00039 -0.00215
Li3 -0.00111 0.00332 0.00206
Li4 0.00103 0.00009 -0.00032
Li5 0.00068 0.00048 -0.00027
Li6 -0.00153 -0.00055 -0.00312
Li7 -0.00085 0.00041 -0.00149
Li8 0.00010 0.00355 -0.00121
O1 0.00030 0.00456 -0.00049
O2 -0.00219 -0.00035 -0.00045
O3 -0.05876 -0.20011 -0.04807
F1 0.00587 -0.00218 0.00333
F2 0.00008 0.00203 0.00101
F3 -0.00102 0.00063 -0.00035
F4 -0.00034 -0.00291 -0.00055
F5 -0.00023 0.00195 0.00085
F6 0.00090 -0.00559 0.00026
F7 -0.00009 0.00476 0.00112
F8 0.00135 0.00061 0.00093
F9 -0.00033 -0.00057 -0.00323
F10 0.00034 0.00296 -0.00135
F11 -0.00237 -0.01243 0.00026
F12 0.03342 0.02119 0.00438
F13 -0.00051 0.00290 -0.00040
F14 -0.00025 0.00119 0.00008
F15 0.00047 0.00058 -0.00184
F16 -0.01894 -0.00865 0.00256
F17 -0.00978 -0.00920 -0.01172
F18 0.00121 0.00251 -0.00178
F19 0.00040 0.00000 0.00178
F20 -0.00019 0.00084 0.00109
F21 0.00098 0.00124 0.00193
F22 -0.00115 0.00061 0.00215
F23 -0.00017 -0.00082 0.00128
F24 0.00021 -0.00039 0.00075
F25 -0.00060 -0.00087 -0.00161
F26 -0.00045 0.00223 0.00053
F27 -0.00028 0.00168 0.00147
F28 0.00137 -0.00168 -0.00128
F29 0.02451 0.03219 -0.00102
F30 0.01002 0.00314 0.02671
F31 -0.00118 0.00031 -0.00420
F32 -0.00026 0.00094 -0.00007
F33 -0.00123 0.00253 0.00050
F34 -0.01841 0.00562 -0.02553
F35 0.00750 0.01183 0.02966
F36 -0.00588 0.01266 0.00124
Na1 0.00344 0.00254 -0.00385
Na2 -0.00037 -0.00475 -0.00172
Na3 -0.00086 -0.00104 0.00051
Na4 -0.00008 -0.00191 0.00050
Na5 -0.00164 -0.00314 -0.00183
Na6 0.00091 0.00240 0.00340
Na7 0.00079 -0.00377 0.00278
Si1 0.03746 0.09120 0.02584
Si2 -0.00617 0.05849 -0.00188
Si3 0.00111 -0.00164 0.00490
Si4 0.00450 -0.01358 -0.00339
Si5 -0.00045 -0.00975 -0.00302
Si6 -0.00044 0.00034 0.00432
K1 -0.00094 0.00072 0.00100
K2 0.00070 0.00070 -0.00336
K3 -0.00031 0.00054 0.00111

O3 moved by 0.00225 -0.01483 0.00002
Li1 -0.00035 0.00266 0.00018
Li2 -0.00050 0.00137 0.00200
Li3 -0.00045 -0.00121 -0.00255
Li4 0.00039 0.00139 0.00240
Li5 0.00098 0.00012 0.00074
Li6 -0.00045 0.00094 0.00304
Li7 0.00064 0.00000 0.00133
Li8 0.00186 -0.00287 0.00075
O1 -0.00146 -0.00556 -0.00009
O2 -0.00228 -0.00056 0.00336
O3 0.06402 0.19867 0.05287
F1 -0.00159 0.00231 -0.00088
F2 0.00085 -0.00073 -0.00064
F3 -0.00112 0.00116 0.00014
F4 0.00006 -0.00101 0.00008
F5 -0.00076 -0.00172 0.00051
F6 -0.00237 0.00441 -0.00093
F7 0.00067 -0.00308 0.00151
F8 0.00154 0.00107 0.00600
F9 -0.00028 0.00039 0.00050
F10 0.00164 -0.00234 -0.00209
F11 0.00460 0.01226 -0.00034
F12 -0.03492 -0.02135 -0.00281
F13 0.00185 -0.00276 0.00148
F14 -0.00046 -0.00304 0.00037
F15 0.00009 -0.00066 0.00097
F16 0.01650 0.00977 -0.00042
F17 0.00974 0.00784 0.01413
F18 0.00104 0.00224 0.00010
F19 0.00115 0.00052 -0.00098
F20 -0.00050 -0.00180 -0.00076
F21 -0.00041 -0.00112 -0.00119
F22 0.00002 -0.00083 -0.00200
F23 -0.00059 -0.00066 -0.00236
F24 -0.00080 0.00116 -0.00074
F25 -0.00033 0.00148 -0.00024
F26 0.00064 -0.00207 -0.00209
F27 0.00026 -0.00202 0.00154
F28 0.00163 -0.00149 0.00018
F29 -0.02432 -0.03273 0.00162
F30 -0.01055 -0.00319 -0.02726
F31 -0.00048 -0.00040 -0.00016
F32 -0.00032 -0.00030 -0.00001
F33 0.00129 -0.00499 -0.00026
F34 0.01905 -0.00454 0.02617
F35 -0.00786 -0.01273 -0.02922
F36 0.00580 -0.00961 -0.00115
Na1 -0.00376 -0.00408 0.00280
Na2 0.00042 0.00397 0.00179
Na3 -0.00036 0.00028 0.00095
Na4 0.00008 -0.00021 -0.00024
Na5 0.00129 0.00390 0.00122
Na6 0.00040 -0.00361 -0.00385
Na7 -0.00110 0.00404 -0.00310
Si1 -0.03766 -0.08637 -0.02959
Si2 0.00407 -0.05912 -0.00400
Si3 0.00115 -0.00146 -0.00080
Si4 -0.00231 0.01075 0.00303
Si5 -0.00165 0.01059 -0.00312
Si6 -0.00119 -0.00206 -0.00560
K1 -0.00012 0.00029 -0.00164
K2 -0.00263 0.00089 0.00123
K3 0.00031 -0.00225 -0.00196

O3 moved by -0.00005 -0.00699 0.01327
Li1 -0.00025 0.00189 0.00007
Li2 -0.00026 -0.00094 -0.00174
Li3 -0.00128 0.00193 -0.00651
Li4 0.00127 0.00003 -0.00007
Li5 0.00025 0.00031 -0.00105
Li6 -0.00166 -0.00195 -0.00358
Li7 -0.00094 -0.00139 0.00024
Li8 0.00121 -0.00067 -0.00632
O1 -0.00088 -0.00253 -0.00125
O2 -0.00229 -0.00319 0.00539
O3 -0.14561 0.02527 -0.20515
F1 0.00457 0.00375 -0.00181
F2 0.00110 0.00072 -0.00119
F3 -0.00115 0.00030 0.00145
F4 -0.00106 -0.00353 0.00235
F5 -0.00030 -0.00015 0.00020
F6 0.00350 0.00251 -0.00198
F7 0.00031 -0.00102 0.00066
F8 0.00114 -0.00033 0.00621
F9 -0.00057 -0.00100 0.00065
F10 0.00115 -0.00060 -0.00206
F11 -0.00367 0.00454 -0.01285
F12 -0.01296 -0.00675 -0.01134
F13 0.00107 -0.00104 0.00017
F14 -0.00061 -0.00177 -0.00043
F15 0.00014 -0.00194 0.00214
F16 -0.00395 0.00621 -0.00956
F17 0.03536 -0.00302 0.03428
F18 0.00072 -0.00005 0.00201
F19 0.00059 0.00122 0.00150
F20 -0.00003 0.00020 0.00096
F21 0.00128 0.00191 0.00093
F22 -0.00140 0.00133 0.00186
F23 -0.00029 0.00022 0.00156
F24 0.00064 0.00054 0.00231
F25 -0.00279 -0.00145 0.00381
F26 -0.00058 0.00068 -0.00209
F27 -0.00023 -0.00055 0.00110
F28 0.00150 -0.00229 0.00093
F29 -0.01285 -0.01822 -0.00820
F30 0.01283 0.02210 0.02442
F31 -0.00063 -0.00162 0.00087
F32 -0.00045 -0.00014 0.00158
F33 0.00045 -0.00294 -0.00166
F34 0.03294 -0.02233 0.03294
F35 0.00385 0.02169 0.01361
F36 0.00275 -0.00426 -0.00317
Na1 0.00361 -0.00516 0.00198
Na2 -0.00002 -0.00124 0.00200
Na3 -0.00098 -0.00040 -0.00053
Na4 0.00018 -0.00022 -0.00124
Na5 -0.00030 0.00015 0.00130
Na6 0.00208 0.00107 0.00244
Na7 0.00035 0.00485 -0.00108
Si1 0.02196 -0.00926 0.06326
Si2 0.06227 -0.01733 0.08140
Si3 0.00283 0.00363 -0.00652
Si4 -0.00029 0.00289 0.00461
Si5 -0.00123 0.00445 -0.00061
Si6 0.00050 0.00426 -0.00919
K1 -0.00171 0.00144 0.00059
K2 0.00059 -0.00102 -0.00130
K3 -0.00168 0.00017 0.00064

O3 moved by 0.00005 0.00699 -0.01327
Li1 0.00000 0.00053 0.00126
Li2 -0.00058 0.00191 0.00157
Li3 -0.00028 0.00018 0.00595
Li4 0.00016 0.00146 0.00216
Li5 0.00140 0.00027 0.00150
Li6 -0.00032 0.00233 0.00346
Li7 0.00071 0.00177 -0.00039
Li8 0.00075 0.00140 0.00587
O1 -0.00029 0.00152 0.00065
O2 -0.00219 0.00227 -0.00246
O3 0.14341 -0.02846 0.20670
F1 -0.00024 -0.00365 0.00432
F2 -0.00016 0.00059 0.00155
F3 -0.00098 0.00148 -0.00165
F4 0.00076 -0.00039 -0.00280
F5 -0.00068 0.00040 0.00116
F6 -0.00491 -0.00364 0.00130
F7 0.00027 0.00271 0.00198
F8 0.00173 0.00201 0.00070
F9 -0.00003 0.00084 -0.00337
F10 0.00083 0.00123 -0.00139
F11 0.00608 -0.00473 0.01270
F12 0.01070 0.00613 0.01292
F13 0.00028 0.00117 0.00092
F14 -0.00010 -0.00007 0.00086
F15 0.00042 0.00185 -0.00299
F16 0.00134 -0.00524 0.01168
F17 -0.03644 0.00178 -0.03275
F18 0.00153 0.00479 -0.00370
F19 0.00096 -0.00069 -0.00070
F20 -0.00066 -0.00114 -0.00061
F21 -0.00070 -0.00177 -0.00018
F22 0.00026 -0.00155 -0.00169
F23 -0.00047 -0.00171 -0.00263
F24 -0.00122 0.00024 -0.00229
F25 0.00187 0.00205 -0.00569
F26 0.00076 -0.00052 0.00052
F27 0.00021 0.00022 0.00193
F28 0.00150 -0.00087 -0.00203
F29 0.01372 0.01862 0.00854
F30 -0.01321 -0.02154 -0.02477
F31 -0.00104 0.00154 -0.00522
F32 -0.00013 0.00076 -0.00167
F33 -0.00041 0.00049 0.00189
F34 -0.03148 0.02256 -0.03167
F35 -0.00408 -0.02266 -0.01249
F36 -0.00272 0.00710 0.00328
Na1 -0.00386 0.00358 -0.00305
Na2 0.00008 0.00046 -0.00190
Na3 -0.00025 -0.00035 0.00200
Na4 -0.00017 -0.00192 0.00148
Na5 -0.00007 0.00058 -0.00194
Na6 -0.00075 -0.00202 -0.00308
Na7 -0.00061 -0.00456 0.00082
Si1 -0.01916 0.01440 -0.06490
Si2 -0.06016 0.01794 -0.08626
Si3 -0.00059 -0.00672 0.01063
Si4 0.00247 -0.00568 -0.00492
Si5 -0.00085 -0.00363 -0.00554
Si6 -0.00210 -0.00598 0.00791
K1 0.00058 -0.00041 -0.00119
K2 -0.00251 0.00264 -0.00085
K3 0.00168 -0.00189 -0.00151

F1 moved by 0.01500 -0.00001 0.00002
Li1 -0.00010 0.00096 0.00069
Li2 -0.00015 0.00124 0.00086
Li3 -0.00127 0.00087 -0.00068
Li4 0.00017 0.00095 0.00115
Li5 0.00129 0.00003 0.00000
Li6 -0.00143 -0.00026 -0.00103
Li7 0.00023 0.00013 -0.00035
Li8 0.00227 -0.00107 0.00431
O1 0.00078 -0.00014 -0.00079
O2 -0.00150 -0.00038 0.00154
O3 0.00718 0.00407 0.00640
F1 -0.18384 -0.04484 -0.05542
F2 0.00012 0.00062 0.00022
F3 0.00039 -0.00056 0.00090
F4 0.00002 -0.00163 -0.00003
F5 0.00390 0.00567 -0.00076
F6 -0.00061 -0.00091 -0.00080
F7 0.00103 0.00240 0.00098
F8 0.00114 0.00096 0.00451
F9 0.00026 -0.00001 -0.00132
F10 0.00100 -0.00028 -0.00178
F11 -0.00840 0.00271 0.00302
F12 0.00026 -0.00012 0.00066
F13 0.00037 0.00015 0.00025
F14 0.00008 -0.00027 -0.00076
F15 0.00069 -0.00029 -0.00042
F16 0.00465 -0.00251 -0.00293
F17 0.00523 0.02706 -0.00292
F18 0.00085 0.00260 -0.00136
F19 0.00046 0.00033 0.00069
F20 -0.00163 -0.00070 0.00004
F21 0.00024 0.00023 0.00107
F22 0.00078 0.00006 0.00080
F23 -0.00141 -0.00108 -0.00169
F24 -0.00020 0.00090 0.00061
F25 0.00165 0.00118 -0.00232
F26 0.00023 0.00018 -0.00057
F27 0.00179 0.00007 0.00175
F28 0.00106 -0.00126 -0.00038
F29 0.02042 -0.01198 0.03678
F30 0.00036 0.00074 0.00083
F31 -0.00071 0.00056 -0.00246
F32 0.00034 0.00021 -0.00001
F33 0.00260 -0.00117 -0.00085
F34 0.00185 0.00051 0.00034
F35 0.06742 0.00525 -0.01211
F36 -0.00026 0.00246 0.00053
Na1 0.00015 -0.00156 -0.00153
Na2 -0.00030 -0.00084 -0.00001
Na3 0.00019 0.00007 0.00009
Na4 -0.00058 -0.00213 -0.00044
Na5 0.00726 -0.00681 0.00250
Na6 -0.00095 -0.00261 -0.00006
Na7 -0.00186 0.00141 -0.00153
Si1 0.09071 0.02259 0.02268
Si2 -0.00945 0.00029 -0.00197
Si3 -0.00247 -0.00096 0.00225
Si4 0.00118 -0.00182 -0.00014
Si5 -0.00753 -0.00276 0.00044
Si6 -0.00096 -0.00178 -0.00108
K1 0.00068 0.00042 0.00348
K2 -0.00689 0.00127 -0.00201
K3 0.00131 0.00151 0.00004

F1 moved by -0.01500 0.00001 -0.00002
Li1 -0.00014 0.00146 0.00064
Li2 -0.00065 -0.00026 -0.00103
Li3 -0.00029 0.00124 0.00016
Li4 0.00128 0.00053 0.00095
Li5 0.00036 0.00055 0.00045
Li6 -0.00055 0.00066 0.00093
Li7 -0.00046 0.00026 0.00020
Li8 -0.00024 0.00177 -0.00480
O1 -0.00198 -0.00090 0.00020
O2 -0.00299 -0.00053 0.00138
O3 -0.00627 -0.00554 -0.00414
F1 0.17852 0.04029 0.05322
F2 0.00083 0.00069 0.00014
F3 -0.00253 0.00236 -0.00112
F4 -0.00032 -0.00230 -0.00043
F5 -0.00490 -0.00553 0.00213
F6 -0.00081 -0.00023 0.00018
F7 -0.00046 -0.00073 0.00166
F8 0.00174 0.00072 0.00241
F9 -0.00087 -0.00015 -0.00140
F10 0.00097 0.00090 -0.00166
F11 0.01037 -0.00341 -0.00374
F12 -0.00247 -0.00042 0.00091
F13 0.00098 -0.00002 0.00083
F14 -0.00078 -0.00158 0.00121
F15 -0.00014 0.00021 -0.00044
F16 -0.00706 0.00354 0.00517
F17 -0.00552 -0.02824 0.00534
F18 0.00140 0.00214 -0.00032
F19 0.00109 0.00019 0.00011
F20 0.00093 -0.00022 0.00033
F21 0.00035 -0.00010 -0.00033
F22 -0.00194 -0.00030 -0.00068
F23 0.00063 -0.00041 0.00064
F24 -0.00038 -0.00013 -0.00060
F25 -0.00259 -0.00055 0.00045
F26 -0.00005 -0.00002 -0.00101
F27 -0.00183 -0.00043 0.00127
F28 0.00194 -0.00190 -0.00071
F29 -0.01936 0.01219 -0.03555
F30 -0.00093 -0.00067 -0.00162
F31 -0.00096 -0.00066 -0.00189
F32 -0.00093 0.00042 -0.00008
F33 -0.00257 -0.00133 0.00110
F34 -0.00146 0.00053 -0.00004
F35 -0.06497 -0.00578 0.01263
F36 0.00031 0.00033 -0.00045
Na1 -0.00034 -0.00006 0.00037
Na2 0.00037 0.00006 0.00009
Na3 -0.00143 -0.00083 0.00137
Na4 0.00058 0.00001 0.00070
Na5 -0.00775 0.00749 -0.00311
Na6 0.00221 0.00094 0.00002
Na7 0.00160 -0.00114 0.00124
Si1 -0.08033 -0.01243 -0.01975
Si2 0.00881 -0.00106 -0.00327
Si3 0.00474 -0.00218 0.00187
Si4 0.00101 -0.00096 -0.00015
Si5 0.00547 0.00370 -0.00662
Si6 -0.00065 0.00007 -0.00021
K1 -0.00183 0.00061 -0.00411
K2 0.00466 0.00033 -0.00020
K3 -0.00136 -0.00324 -0.00090

F1 moved by -0.00225 0.01483 -0.00002
Li1 0.00063 -0.00092 0.00039
Li2 0.00045 0.00088 -0.00197
Li3 -0.00087 0.00091 -0.00056
Li4 0.00074 0.00103 0.00098
Li5 0.00080 -0.00056 -0.00123
Li6 -0.00120 0.00003 -0.00099
Li7 0.00008 -0.00035 -0.00093
Li8 -0.00131 0.00308 0.00334
O1 -0.00001 0.00117 -0.00098
O2 -0.00208 -0.00008 0.00080
O3 0.00506 -0.00289 0.00374
F1 -0.01407 -0.13600 -0.02109
F2 0.00063 0.00215 0.00035
F3 -0.00172 0.00105 -0.00100
F4 -0.00013 -0.00155 -0.00015
F5 0.00480 0.00458 -0.00041
F6 -0.00136 -0.00068 0.00038
F7 0.00061 0.00326 0.00116
F8 0.00139 0.00082 0.00246
F9 -0.00047 0.00057 -0.00176
F10 0.00080 0.00129 -0.00217
F11 0.00832 0.02068 0.04093
F12 -0.00114 0.00043 0.00120
F13 -0.00019 0.00242 -0.00047
F14 0.00015 -0.00015 -0.00092
F15 0.00045 0.00022 -0.00098
F16 -0.00240 -0.00004 0.00205
F17 0.03175 0.04306 -0.00679
F18 0.00137 0.00356 -0.00241
F19 0.00058 0.00055 0.00199
F20 -0.00189 0.00215 0.00283
F21 0.00029 0.00018 0.00078
F22 -0.00058 -0.00035 0.00074
F23 -0.00042 -0.00205 -0.00047
F24 -0.00002 0.00092 0.00100
F25 0.00035 0.00013 -0.00190
F26 0.00014 0.00086 -0.00059
F27 0.00069 0.00065 0.00157
F28 0.00106 -0.00060 -0.00053
F29 -0.01740 -0.00456 -0.02220
F30 -0.00019 0.00037 0.00063
F31 -0.00070 0.00129 -0.00273
F32 -0.00045 0.00004 -0.00081
F33 0.00068 -0.00163 -0.00068
F34 0.00014 -0.00097 0.00098
F35 -0.00772 -0.01256 0.00220
F36 -0.00025 0.00406 0.00100
Na1 -0.00088 -0.00197 -0.00255
Na2 -0.00010 -0.00136 0.00007
Na3 -0.00061 0.00000 0.00159
Na4 -0.00051 -0.00258 -0.00063
Na5 -0.00488 0.01999 -0.00295
Na6 -0.00139 -0.00290 -0.00024
Na7 0.00052 0.00002 0.00130
Si1 0.00699 0.06574 0.00638
Si2 -0.00093 0.00042 -0.00564
Si3 0.00135 -0.00244 0.00424
Si4 0.00173 -0.00689 0.00051
Si5 -0.00531 -0.00340 0.00052
Si6 -0.00080 -0.00324 0.00132
K1 -0.00101 0.00349 0.00118
K2 -0.00219 0.00385 -0.00150
K3 0.00275 -0.00518 -0.00048

F1 moved by 0.00225 -0.01483 0.00002
Li1 -0.00089 0.00335 0.00094
Li2 -0.00130 0.00008 0.00181
Li3 -0.00068 0.00121 0.00005
Li4 0.00070 0.00045 0.00110
Li5 0.00085 0.00116 0.00170
Li6 -0.00077 0.00035 0.00089
Li7 -0.00029 0.00074 0.00078
Li8 0.00326 -0.00233 -0.00382
O1 -0.00116 -0.00218 0.00040
O2 -0.00239 -0.00085 0.00212
O3 -0.00409 0.00134 -0.00153
F1 0.01571 0.13629 0.02183
F2 0.00031 -0.00084 0.00001
F3 -0.00042 0.00073 0.00080
F4 -0.00016 -0.00237 -0.00031
F5 -0.00589 -0.00444 0.00178
F6 -0.00008 -0.00048 -0.00103
F7 -0.00004 -0.00159 0.00148
F8 0.00149 0.00086 0.00443
F9 -0.00014 -0.00075 -0.00097
F10 0.00118 -0.00066 -0.00127
F11 -0.00611 -0.02073 -0.04019
F12 -0.00107 -0.00100 0.00037
F13 0.00157 -0.00231 0.00158
F14 -0.00087 -0.00169 0.00138
F15 0.00011 -0.00031 0.00011
F16 0.00009 0.00098 0.00008
F17 -0.03071 -0.04305 0.00891
F18 0.00089 0.00118 0.00071
F19 0.00098 -0.00002 -0.00119
F20 0.00123 -0.00313 -0.00253
F21 0.00029 -0.00005 -0.00003
F22 -0.00057 0.00013 -0.00058
F23 -0.00033 0.00057 -0.00059
F24 -0.00058 -0.00015 -0.00100
F25 -0.00128 0.00046 0.00005
F26 0.00005 -0.00070 -0.00097
F27 -0.00073 -0.00099 0.00145
F28 0.00195 -0.00257 -0.00058
F29 0.01827 0.00534 0.02263
F30 -0.00038 -0.00031 -0.00142
F31 -0.00096 -0.00138 -0.00163
F32 -0.00014 0.00059 0.00073
F33 -0.00066 -0.00081 0.00093
F34 0.00025 0.00201 -0.00070
F35 0.00692 0.01191 -0.00102
F36 0.00031 -0.00126 -0.00090
Na1 0.00067 0.00034 0.00138
Na2 0.00017 0.00058 0.00001
Na3 -0.00061 -0.00076 -0.00013
Na4 0.00052 0.00046 0.00090
Na5 0.00511 -0.02158 0.00262
Na6 0.00262 0.00125 0.00020
Na7 -0.00079 0.00023 -0.00158
Si1 -0.00285 -0.06022 -0.00769
Si2 0.00026 -0.00111 0.00051
Si3 0.00092 -0.00065 -0.00013
Si4 0.00042 0.00410 -0.00085
Si5 0.00330 0.00424 -0.00673
Si6 -0.00083 0.00153 -0.00257
K1 -0.00010 -0.00247 -0.00180
K2 0.00033 -0.00226 -0.00062
K3 -0.00274 0.00345 -0.00038

F1 moved by -0.00005 -0.00699 0.01327
Li1 -0.00018 0.00161 0.00125
Li2 0.00021 -0.00112 -0.00083
Li3 -0.00082 0.00099 -0.00116
Li4 0.00125 0.00072 -0.00013
Li5 0.00087 -0.00004 -0.00023
Li6 -0.00111 -0.00052 -0.00080
Li7 0.00005 -0.00048 -0.00089
Li8 0.00544 0.00250 -0.00370
O1 -0.00058 -0.00175 -0.00030
O2 -0.00200 -0.00135 0.00285
O3 0.00223 0.00244 -0.00224
F1 -0.02613 0.04076 -0.09414
F2 0.00042 0.00049 0.00018
F3 0.00044 -0.00069 0.00129
F4 -0.00003 -0.00195 0.00042
F5 -0.00194 -0.00112 -0.00086
F6 -0.00123 0.00011 -0.00033
F7 0.00025 0.00001 0.00084
F8 0.00191 0.00061 0.00646
F9 -0.00014 -0.00092 -0.00117
F10 0.00124 -0.00087 -0.00116
F11 0.00460 0.02609 0.01460
F12 -0.00077 0.00034 0.00029
F13 0.00093 -0.00094 0.00027
F14 -0.00096 -0.00183 0.00015
F15 -0.00020 -0.00103 0.00111
F16 -0.00108 0.00093 -0.00052
F17 -0.02050 -0.03305 -0.00290
F18 0.00066 0.00021 0.00080
F19 0.00068 0.00106 0.00133
F20 -0.00049 0.00064 -0.00075
F21 0.00045 0.00041 0.00150
F22 -0.00065 0.00062 0.00078
F23 -0.00212 -0.00039 0.00228
F24 -0.00025 0.00081 0.00039
F25 -0.00109 -0.00059 -0.00004
F26 0.00026 -0.00018 -0.00005
F27 -0.00043 -0.00034 0.00062
F28 0.00148 -0.00188 0.00016
F29 0.04208 -0.00930 0.03810
F30 -0.00034 0.00062 -0.00003
F31 -0.00098 -0.00089 -0.00174
F32 -0.00009 0.00002 0.00110
F33 0.00008 -0.00174 -0.00079
F34 0.00050 0.00161 0.00021
F35 -0.01452 0.00413 -0.00764
F36 0.00022 0.00063 -0.00072
Na1 -0.00061 -0.00214 -0.00147
Na2 0.00002 -0.00012 -0.00038
Na3 -0.00071 0.00049 -0.00178
Na4 0.00003 -0.00080 0.00047
Na5 0.00376 -0.01210 0.00582
Na6 0.00180 0.00033 0.00107
Na7 -0.00179 0.00167 -0.00251
Si1 0.01176 -0.01895 0.05515
Si2 -0.00096 -0.00262 -0.00146
Si3 0.00017 0.00186 -0.00138
Si4 0.00042 0.00125 -0.00046
Si5 0.00015 0.00271 -0.00137
Si6 -0.00084 0.00152 -0.00502
K1 0.00243 0.00079 -0.00342
K2 -0.00190 -0.00068 0.00098
K3 -0.00123 0.00136 0.00181

F1 moved by 0.00005 0.00699 -0.01327
Li1 -0.00007 0.00081 0.00008
Li2 -0.00106 0.00210 0.00066
Li3 -0.00073 0.00112 0.00065
Li4 0.00018 0.00076 0.00222
Li5 0.00078 0.00063 0.00069
Li6 -0.00086 0.00091 0.00070
Li7 -0.00028 0.00088 0.00074
Li8 -0.00358 -0.00184 0.00322
O1 -0.00060 0.00073 -0.00030
O2 -0.00247 0.00044 0.00008
O3 -0.00129 -0.00394 0.00443
F1 0.02870 -0.04067 0.09535
F2 0.00053 0.00081 0.00018
F3 -0.00260 0.00250 -0.00151
F4 -0.00026 -0.00197 -0.00088
F5 0.00095 0.00134 0.00221
F6 -0.00020 -0.00125 -0.00032
F7 0.00033 0.00167 0.00179
F8 0.00098 0.00108 0.00046
F9 -0.00047 0.00075 -0.00154
F10 0.00074 0.00149 -0.00229
F11 -0.00256 -0.02611 -0.01494
F12 -0.00144 -0.00090 0.00127
F13 0.00043 0.00106 0.00082
F14 0.00024 -0.00002 0.00028
F15 0.00076 0.00095 -0.00197
F16 -0.00122 0.00001 0.00265
F17 0.02078 0.03214 0.00563
F18 0.00161 0.00455 -0.00248
F19 0.00087 -0.00055 -0.00054
F20 -0.00019 -0.00159 0.00110
F21 0.00012 -0.00029 -0.00077
F22 -0.00049 -0.00084 -0.00062
F23 0.00140 -0.00110 -0.00338
F24 -0.00034 -0.00004 -0.00038
F25 0.00014 0.00118 -0.00179
F26 -0.00007 0.00034 -0.00153
F27 0.00040 0.00000 0.00240
F28 0.00153 -0.00129 -0.00126
F29 -0.03977 0.00950 -0.03656
F30 -0.00024 -0.00056 -0.00077
F31 -0.00068 0.00080 -0.00260
F32 -0.00050 0.00061 -0.00118
F33 -0.00004 -0.00072 0.00102
F34 -0.00010 -0.00055 0.00007
F35 0.01381 -0.00494 0.00894
F36 -0.00016 0.00217 0.00080
Na1 0.00041 0.00052 0.00031
Na2 0.00005 -0.00066 0.00047
Na3 -0.00051 -0.00125 0.00327
Na4 -0.00002 -0.00133 -0.00022
Na5 -0.00396 0.01222 -0.00654
Na6 -0.00056 -0.00198 -0.00111
Na7 0.00151 -0.00139 0.00222
Si1 -0.00868 0.02444 -0.05728
Si2 0.00029 0.00189 -0.00366
Si3 0.00213 -0.00497 0.00546
Si4 0.00174 -0.00402 0.00017
Si5 -0.00221 -0.00186 -0.00477
Si6 -0.00079 -0.00325 0.00372
K1 -0.00354 0.00023 0.00285
K2 0.00003 0.00229 -0.00311
K3 0.00121 -0.00309 -0.00269

F2 moved by 0.01500 -0.00001 0.00002
Li1 -0.00004 0.00075 0.00243
Li2 0.00032 0.00081 0.00007
Li3 -0.00136 0.00048 0.00015
Li4 0.00062 -0.00032 -0.00343
Li5 0.00127 -0.00013 0.00114
Li6 -0.00323 -0.00042 0.00074
Li7 0.00660 0.00118 -0.00106
Li8 0.00111 0.00045 -0.00023
O1 0.00511 0.00605 -0.00296
O2 -0.00186 -0.00013 0.00147
O3 0.00301 -0.00076 0.00183
F1 0.00180 0.00015 0.00123
F2 -0.19935 -0.08303 0.03600
F3 -0.00048 0.00073 0.00028
F4 -0.00002 -0.00164 -0.00057
F5 -0.00005 0.00024 0.00069
F6 0.00325 0.00482 -0.00070
F7 0.00301 0.00049 0.00109
F8 0.00130 0.00114 0.00357
F9 0.00020 -0.00005 -0.00088
F10 -0.00584 0.01261 0.00122
F11 -0.00002 0.00001 0.00032
F12 0.00521 0.00374 0.00238
F13 -0.00467 0.00772 -0.00830
F14 0.00211 -0.00167 0.00124
F15 0.00060 0.00032 -0.00046
F16 -0.00069 0.00190 0.00203
F17 -0.00053 -0.00149 0.00122
F18 0.00089 0.00219 -0.00091
F19 -0.00211 0.00041 -0.00067
F20 -0.00073 -0.00011 -0.00080
F21 0.00638 -0.00040 -0.00634
F22 0.00054 -0.00062 0.00112
F23 -0.00182 -0.00105 -0.00007
F24 0.00006 0.00096 -0.00082
F25 -0.00018 0.00038 -0.00069
F26 0.04659 0.01303 0.02863
F27 0.00068 0.00026 0.00059
F28 0.00108 -0.00143 -0.00082
F29 0.00026 0.00104 0.00005
F30 0.00238 -0.00049 -0.00114
F31 -0.00077 -0.00015 -0.00369
F32 0.00065 0.00155 0.00119
F33 0.00105 0.00010 -0.00001
F34 0.00144 0.00187 0.00002
F35 -0.00010 -0.00026 0.00059
F36 0.05353 -0.00337 -0.03612
Na1 0.00219 0.00292 -0.00184
Na2 -0.00982 0.00093 0.00017
Na3 0.00032 0.00177 0.00189
Na4 -0.00061 -0.00110 0.00049
Na5 0.00062 -0.00024 -0.00009
Na6 -0.00243 0.00072 0.00119
Na7 -0.00055 -0.00148 -0.00047
Si1 0.00202 0.00261 -0.00171
Si2 -0.00899 -0.00617 -0.00333
Si3 -0.00045 -0.00260 0.00055
Si4 0.09753 0.03841 -0.01256
Si5 -0.00825 -0.00160 -0.00133
Si6 -0.00036 -0.00101 0.00053
K1 -0.00017 -0.00039 -0.00035
K2 -0.00134 0.00039 -0.00110
K3 0.00313 -0.00106 -0.00269

F2 moved by -0.01500 0.00001 -0.00002
Li1 -0.00019 0.00167 -0.00112
Li2 -0.00114 0.00017 -0.00022
Li3 -0.00019 0.00164 -0.00068
Li4 0.00084 0.00179 0.00549
Li5 0.00037 0.00071 -0.00068
Li6 0.00126 0.00083 -0.00087
Li7 -0.00705 -0.00099 0.00124
Li8 0.00085 0.00024 -0.00022
O1 -0.00635 -0.00703 0.00236
O2 -0.00263 -0.00078 0.00145
O3 -0.00205 -0.00076 0.00040
F1 0.00252 -0.00006 0.00124
F2 0.19033 0.07802 -0.03377
F3 -0.00166 0.00106 -0.00048
F4 -0.00028 -0.00228 0.00012
F5 -0.00093 0.00001 0.00066
F6 -0.00468 -0.00605 0.00009
F7 -0.00245 0.00123 0.00153
F8 0.00158 0.00053 0.00334
F9 -0.00080 -0.00012 -0.00184
F10 0.00759 -0.01247 -0.00481
F11 0.00204 -0.00022 -0.00044
F12 -0.00755 -0.00443 -0.00086
F13 0.00583 -0.00782 0.00970
F14 -0.00283 -0.00015 -0.00081
F15 -0.00004 -0.00040 -0.00040
F16 -0.00160 -0.00097 0.00009
F17 0.00045 0.00014 0.00121
F18 0.00136 0.00256 -0.00078
F19 0.00367 0.00016 0.00139
F20 0.00005 -0.00085 0.00115
F21 -0.00586 0.00053 0.00724
F22 -0.00170 0.00039 -0.00094
F23 0.00105 -0.00044 -0.00102
F24 -0.00064 -0.00019 0.00084
F25 -0.00075 0.00023 -0.00117
F26 -0.04487 -0.01240 -0.02907
F27 -0.00072 -0.00059 0.00242
F28 0.00192 -0.00173 -0.00028
F29 0.00067 -0.00060 0.00044
F30 -0.00296 0.00053 0.00036
F31 -0.00090 0.00006 -0.00067
F32 -0.00123 -0.00090 -0.00126
F33 -0.00101 -0.00256 0.00024
F34 -0.00105 -0.00084 0.00028
F35 -0.00015 -0.00045 0.00050
F36 -0.05171 0.00594 0.03479
Na1 -0.00224 -0.00466 0.00071
Na2 0.00997 -0.00174 -0.00009
Na3 -0.00158 -0.00254 -0.00042
Na4 0.00062 -0.00103 -0.00024
Na5 -0.00100 0.00101 -0.00055
Na6 0.00367 -0.00238 -0.00120
Na7 0.00029 0.00177 0.00018
Si1 0.00069 0.00250 -0.00043
Si2 0.00832 0.00558 -0.00185
Si3 0.00271 -0.00051 0.00355
Si4 -0.08802 -0.03405 0.01011
Si5 0.00621 0.00240 -0.00479
Si6 -0.00124 -0.00071 -0.00180
K1 -0.00094 0.00143 -0.00029
K2 -0.00057 0.00123 -0.00102
K3 -0.00317 -0.00067 0.00186

F2 moved by -0.00225 0.01483 -0.00002
Li1 -0.00146 0.00169 0.00378
Li2 0.00002 0.00123 0.00149
Li3 -0.00117 0.00014 0.00038
Li4 0.00019 0.00180 -0.00019
Li5 0.00064 -0.00061 0.00216
Li6 -0.00141 0.00076 0.00077
Li7 0.00029 0.00823 -0.00259
Li8 0.00106 0.00021 -0.00111
O1 0.00600 -0.00072 -0.00252
O2 -0.00188 0.00026 0.00201
O3 0.00056 0.00071 0.00184
F1 0.00218 0.00152 0.00183
F2 -0.05193 -0.14273 0.01536
F3 -0.00084 0.00098 0.00067
F4 -0.00005 -0.00105 -0.00062
F5 -0.00061 0.00049 0.00001
F6 0.00475 0.00447 -0.00061
F7 0.00067 -0.00101 0.00044
F8 0.00142 0.00225 0.00431
F9 0.00010 -0.00024 -0.00071
F10 0.01977 0.06021 0.01584
F11 -0.00123 0.00385 0.00207
F12 0.00133 -0.00012 0.00180
F13 0.01239 0.01647 -0.03023
F14 -0.00096 -0.00032 -0.00042
F15 0.00036 0.00047 -0.00028
F16 -0.00084 0.00179 0.00206
F17 -0.00061 -0.00021 0.00225
F18 0.00112 0.00262 -0.00019
F19 -0.00006 0.00209 -0.00624
F20 -0.00049 0.00038 -0.00239
F21 0.00051 -0.00293 0.00033
F22 -0.00058 -0.00062 -0.00013
F23 -0.00041 -0.00187 0.00035
F24 0.00012 0.00067 -0.00111
F25 -0.00051 0.00030 -0.00024
F26 0.00486 -0.00970 0.00117
F27 0.00076 0.00019 0.00046
F28 0.00126 -0.00121 -0.00078
F29 0.00007 0.00358 -0.00065
F30 0.00052 -0.00029 -0.00112
F31 -0.00073 -0.00033 -0.00235
F32 0.00030 0.00079 0.00112
F33 0.00022 0.00047 -0.00015
F34 0.00123 0.00283 -0.00039
F35 -0.00031 0.00056 0.00091
F36 -0.01469 -0.00936 0.00966
Na1 0.00593 -0.00319 0.00157
Na2 -0.00018 0.00233 -0.00003
Na3 0.00103 0.00010 -0.00213
Na4 -0.00010 -0.00083 0.00089
Na5 0.00069 -0.00241 0.00142
Na6 0.00063 -0.00015 -0.00095
Na7 -0.00226 -0.00325 -0.00061
Si1 0.00385 -0.00352 -0.00373
Si2 -0.00585 -0.00434 -0.00419
Si3 0.00029 -0.00243 -0.00016
Si4 0.01930 0.07261 -0.00699
Si5 -0.00310 -0.00077 0.00057
Si6 -0.00096 -0.00273 -0.00150
K1 -0.00014 -0.00231 -0.00020
K2 -0.00110 0.00004 -0.00121
K3 0.00013 0.00213 -0.00087

F2 moved by 0.00225 -0.01483 0.00002
Li1 0.00121 0.00074 -0.00246
Li2 -0.00086 -0.00028 -0.00164
Li3 -0.00038 0.00197 -0.00091
Li4 0.00124 -0.00030 0.00232
Li5 0.00102 0.00121 -0.00172
Li6 -0.00056 -0.00039 -0.00088
Li7 -0.00066 -0.00797 0.00265
Li8 0.00088 0.00049 0.00066
O1 -0.00717 -0.00037 0.00193
O2 -0.00258 -0.00118 0.00093
O3 0.00047 -0.00217 0.00039
F1 0.00213 -0.00143 0.00062
F2 0.04921 0.13966 -0.01438
F3 -0.00130 0.00080 -0.00088
F4 -0.00023 -0.00287 0.00018
F5 -0.00038 -0.00026 0.00135
F6 -0.00632 -0.00573 -0.00001
F7 -0.00009 0.00268 0.00220
F8 0.00147 -0.00057 0.00262
F9 -0.00071 0.00007 -0.00200
F10 -0.01707 -0.05735 -0.01851
F11 0.00332 -0.00417 -0.00226
F12 -0.00356 -0.00039 -0.00025
F13 -0.01080 -0.01618 0.03068
F14 0.00025 -0.00155 0.00085
F15 0.00020 -0.00056 -0.00058
F16 -0.00147 -0.00085 0.00006
F17 0.00055 -0.00112 0.00016
F18 0.00113 0.00213 -0.00149
F19 0.00162 -0.00156 0.00714
F20 -0.00020 -0.00134 0.00274
F21 0.00010 0.00309 0.00037
F22 -0.00056 0.00041 0.00027
F23 -0.00035 0.00038 -0.00144
F24 -0.00072 0.00011 0.00114
F25 -0.00042 0.00031 -0.00162
F26 -0.00514 0.00973 -0.00301
F27 -0.00078 -0.00053 0.00256
F28 0.00175 -0.00195 -0.00031
F29 0.00087 -0.00312 0.00112
F30 -0.00110 0.00038 0.00034
F31 -0.00094 0.00024 -0.00198
F32 -0.00088 -0.00018 -0.00121
F33 -0.00017 -0.00296 0.00039
F34 -0.00085 -0.00179 0.00068
F35 0.00006 -0.00127 0.00017
F36 0.01435 0.01242 -0.00935
Na1 -0.00614 0.00144 -0.00273
Na2 0.00025 -0.00311 0.00011
Na3 -0.00225 -0.00083 0.00360
Na4 0.00011 -0.00130 -0.00065
Na5 -0.00105 0.00318 -0.00204
Na6 0.00062 -0.00154 0.00089
Na7 0.00195 0.00353 0.00032
Si1 -0.00125 0.00862 0.00167
Si2 0.00524 0.00359 -0.00093
Si3 0.00197 -0.00064 0.00426
Si4 -0.01334 -0.07310 0.00575
Si5 0.00103 0.00168 -0.00673
Si6 -0.00068 0.00102 0.00017
K1 -0.00095 0.00338 -0.00044
K2 -0.00081 0.00158 -0.00089
K3 -0.00016 -0.00392 -0.00006

F2 moved by -0.00005 -0.00699 0.01327
Li1 0.00186 0.00182 -0.00447
Li2 -0.00112 0.00053 -0.00325
Li3 -0.00038 0.00206 -0.00078
Li4 0.00016 -0.00089 0.00007
Li5 0.00116 0.00215 -0.00265
Li6 0.00005 0.00125 -0.00125
Li7 -0.00576 -0.00945 0.01719
Li8 0.00097 -0.00047 -0.00111
O1 -0.00559 -0.00234 -0.00293
O2 -0.00243 -0.00060 0.00205
O3 -0.00025 -0.00077 -0.00031
F1 0.00221 -0.00050 0.00103
F2 0.06862 0.09020 -0.11510
F3 -0.00117 0.00145 0.00046
F4 -0.00027 -0.00318 0.00068
F5 -0.00036 -0.00063 0.00107
F6 -0.00578 -0.00548 -0.00191
F7 -0.00019 0.00068 0.00148
F8 0.00151 0.00020 0.00338
F9 -0.00001 0.00047 -0.00026
F10 -0.00328 -0.01246 -0.01651
F11 0.00223 -0.00154 -0.00211
F12 -0.00229 0.00069 -0.00172
F13 -0.01537 -0.03619 0.04041
F14 -0.00078 -0.00133 -0.00068
F15 0.00017 -0.00020 -0.00009
F16 -0.00117 -0.00008 -0.00051
F17 -0.00038 0.00049 0.00082
F18 0.00120 0.00291 -0.00052
F19 0.00224 -0.00512 0.00902
F20 -0.00016 -0.00226 0.00423
F21 -0.00500 0.00161 0.00395
F22 -0.00043 -0.00015 0.00154
F23 0.00013 0.00085 0.00114
F24 -0.00086 -0.00072 0.00147
F25 -0.00039 0.00077 -0.00058
F26 0.02162 0.01049 0.00036
F27 -0.00118 -0.00106 0.00228
F28 0.00161 -0.00202 0.00062
F29 0.00065 -0.00138 0.00035
F30 -0.00087 -0.00060 -0.00138
F31 -0.00108 0.00029 -0.00004
F32 -0.00034 0.00121 0.00006
F33 -0.00026 -0.00264 0.00001
F34 -0.00078 -0.00121 -0.00008
F35 -0.00031 -0.00053 0.00082
F36 -0.03089 0.00964 0.00663
Na1 -0.00567 0.00221 0.00162
Na2 0.00164 -0.00206 0.00316
Na3 -0.00071 -0.00328 0.00044
Na4 0.00009 -0.00071 -0.00138
Na5 -0.00133 0.00391 -0.00139
Na6 0.00185 -0.00230 -0.00069
Na7 0.00053 0.00151 0.00070
Si1 0.00060 0.00382 0.00095
Si2 0.00485 0.00198 0.00334
Si3 0.00118 -0.00291 0.00041
Si4 -0.01877 -0.04319 0.05343
Si5 0.00155 0.00347 -0.00349
Si6 -0.00070 0.00010 -0.00323
K1 -0.00075 0.00223 0.00020
K2 -0.00095 0.00106 -0.00189
K3 -0.00058 -0.00184 0.00485

F2 moved by 0.00005 0.00699 -0.01327
Li1 -0.00214 0.00063 0.00583
Li2 0.00026 0.00041 0.00307
Li3 -0.00117 0.00007 0.00026
Li4 0.00126 0.00237 0.00208
Li5 0.00051 -0.00152 0.00309
Li6 -0.00200 -0.00087 0.00114
Li7 0.00441 0.00870 -0.01554
Li8 0.00098 0.00116 0.00065
O1 0.00437 0.00128 0.00240
O2 -0.00205 -0.00033 0.00088
O3 0.00126 -0.00071 0.00254
F1 0.00211 0.00060 0.00144
F2 -0.06991 -0.09054 0.11528
F3 -0.00097 0.00034 -0.00067
F4 -0.00001 -0.00076 -0.00113
F5 -0.00063 0.00086 0.00030
F6 0.00425 0.00425 0.00124
F7 0.00076 0.00099 0.00117
F8 0.00138 0.00146 0.00352
F9 -0.00060 -0.00064 -0.00245
F10 0.00518 0.01261 0.01313
F11 -0.00018 0.00131 0.00195
F12 0.00009 -0.00121 0.00327
F13 0.01738 0.03787 -0.04094
F14 0.00007 -0.00053 0.00112
F15 0.00038 0.00011 -0.00077
F16 -0.00114 0.00103 0.00263
F17 0.00031 -0.00182 0.00160
F18 0.00105 0.00183 -0.00117
F19 -0.00065 0.00551 -0.00801
F20 -0.00053 0.00131 -0.00389
F21 0.00549 -0.00143 -0.00318
F22 -0.00071 -0.00006 -0.00139
F23 -0.00087 -0.00231 -0.00222
F24 0.00026 0.00149 -0.00145
F25 -0.00054 -0.00017 -0.00128
F26 -0.02159 -0.01024 -0.00226
F27 0.00118 0.00072 0.00076
F28 0.00140 -0.00116 -0.00172
F29 0.00029 0.00182 0.00013
F30 0.00028 0.00067 0.00058
F31 -0.00057 -0.00039 -0.00429
F32 -0.00025 -0.00059 -0.00015
F33 0.00030 0.00016 0.00024
F34 0.00116 0.00224 0.00037
F35 0.00006 -0.00017 0.00027
F36 0.03103 -0.00701 -0.00627
Na1 0.00544 -0.00392 -0.00272
Na2 -0.00155 0.00127 -0.00306
Na3 -0.00052 0.00250 0.00105
Na4 -0.00008 -0.00141 0.00162
Na5 0.00098 -0.00318 0.00074
Na6 -0.00060 0.00062 0.00064
Na7 -0.00080 -0.00120 -0.00099
Si1 0.00206 0.00126 -0.00308
Si2 -0.00547 -0.00271 -0.00843
Si3 0.00109 -0.00017 0.00370
Si4 0.02394 0.04261 -0.05393
Si5 -0.00362 -0.00257 -0.00272
Si6 -0.00094 -0.00177 0.00194
K1 -0.00035 -0.00117 -0.00083
K2 -0.00097 0.00055 -0.00023
K3 0.00053 -0.00005 -0.00590

F3 moved by 0.01500 -0.00001 0.00002
Li1 -0.00059 0.00111 0.00053
Li2 -0.00107 0.00075 -0.00011
Li3 -0.00082 0.00236 -0.00094
Li4 -0.00147 -0.00335 0.00084
Li5 0.00135 0.00054 0.00023
Li6 -0.00023 0.00115 -0.00006
Li7 -0.00048 0.00088 0.00029
Li8 -0.00771 -0.00118 -0.00105
O1 -0.00015 -0.00024 0.00054
O2 0.00520 -0.00557 0.00348
O3 0.00125 -0.00058 0.00113
F1 0.00361 -0.00040 0.00274
F2 0.00106 0.00098 0.00024
F3 -0.20557 0.07408 -0.03564
F4 0.00101 -0.00288 -0.00017
F5 -0.00082 -0.00037 0.00082
F6 -0.00101 -0.00086 -0.00031
F7 0.00038 0.00021 0.00082
F8 0.00303 0.00150 0.00314
F9 0.00334 -0.02346 -0.00973
F10 0.00203 0.00032 -0.00201
F11 0.00132 -0.00010 0.00050
F12 -0.00148 -0.00013 0.00046
F13 0.00097 0.00025 0.00066
F14 -0.00091 -0.00098 0.00008
F15 -0.00672 -0.00517 0.00440
F16 -0.00181 0.00057 0.00150
F17 0.00273 -0.00076 0.00187
F18 0.01182 0.00853 -0.00203
F19 0.00103 -0.00001 0.00035
F20 -0.00022 -0.00073 0.00028
F21 -0.00060 -0.00198 -0.00138
F22 -0.00104 0.00057 -0.00013
F23 0.00393 -0.00092 -0.00064
F24 -0.00055 -0.00079 0.00026
F25 0.06116 -0.00135 -0.01832
F26 0.00079 0.00074 -0.00008
F27 0.00008 -0.00042 0.00167
F28 0.00187 -0.00029 -0.00074
F29 0.00107 -0.00001 0.00062
F30 -0.00042 -0.00027 -0.00047
F31 0.00120 0.00009 -0.00193
F32 0.02563 0.00459 0.03434
F33 -0.00016 -0.00143 0.00040
F34 0.00008 -0.00019 0.00081
F35 0.00121 0.00008 -0.00029
F36 0.00047 0.00171 0.00021
Na1 -0.00037 -0.00092 -0.00072
Na2 0.00089 -0.00086 0.00024
Na3 -0.00011 -0.00011 0.00344
Na4 -0.00050 0.00062 0.00033
Na5 -0.00034 0.00083 -0.00050
Na6 -0.00095 0.00007 0.00249
Na7 -0.00139 0.00104 -0.00169
Si1 -0.00261 0.00280 -0.00246
Si2 0.00040 0.00009 -0.00287
Si3 0.10937 -0.04368 0.02420
Si4 -0.00115 -0.00218 -0.00087
Si5 -0.00031 0.00152 -0.00354
Si6 -0.01149 -0.00556 0.00099
K1 0.00011 0.00058 -0.00067
K2 0.00313 0.00220 -0.00241
K3 0.00162 -0.00302 -0.00322

F3 moved by -0.01500 0.00001 -0.00002
Li1 0.00034 0.00131 0.00080
Li2 0.00022 0.00024 -0.00005
Li3 -0.00078 -0.00022 0.00041
Li4 0.00285 0.00484 0.00124
Li5 0.00032 0.00006 0.00023
Li6 -0.00175 -0.00076 -0.00006
Li7 0.00027 -0.00049 -0.00044
Li8 0.00963 0.00191 0.00058
O1 -0.00101 -0.00077 -0.00114
O2 -0.00957 0.00470 -0.00058
O3 -0.00021 -0.00091 0.00114
F1 0.00070 0.00048 -0.00026
F2 -0.00012 0.00033 0.00012
F3 0.21461 -0.07949 0.03954
F4 -0.00129 -0.00103 -0.00029
F5 -0.00017 0.00061 0.00053
F6 -0.00044 -0.00029 -0.00033
F7 0.00020 0.00147 0.00181
F8 -0.00015 0.00019 0.00376
F9 -0.00370 0.02333 0.00700
F10 -0.00005 0.00030 -0.00144
F11 0.00072 -0.00014 -0.00062
F12 -0.00072 -0.00042 0.00111
F13 0.00038 -0.00012 0.00042
F14 0.00019 -0.00086 0.00036
F15 0.00743 0.00466 -0.00488
F16 -0.00048 0.00037 0.00063
F17 -0.00280 -0.00060 0.00061
F18 -0.00931 -0.00360 0.00028
F19 0.00052 0.00053 0.00045
F20 -0.00047 -0.00023 0.00006
F21 0.00116 0.00211 0.00213
F22 -0.00008 -0.00078 0.00029
F23 -0.00465 -0.00060 -0.00045
F24 -0.00003 0.00155 -0.00025
F25 -0.06462 0.00202 0.01733
F26 -0.00059 -0.00058 -0.00149
F27 -0.00010 0.00008 0.00135
F28 0.00111 -0.00284 -0.00037
F29 -0.00013 0.00046 -0.00014
F30 -0.00014 0.00033 -0.00031
F31 -0.00285 -0.00015 -0.00241
F32 -0.02664 -0.00407 -0.03537
F33 0.00021 -0.00103 -0.00017
F34 0.00033 0.00123 -0.00051
F35 -0.00145 -0.00081 0.00139
F36 -0.00042 0.00110 -0.00012
Na1 0.00016 -0.00072 -0.00047
Na2 -0.00083 0.00008 -0.00015
Na3 -0.00077 -0.00079 -0.00224
Na4 0.00049 -0.00273 -0.00008
Na5 -0.00002 -0.00007 -0.00013
Na6 0.00215 -0.00176 -0.00254
Na7 0.00110 -0.00077 0.00140
Si1 0.00526 0.00233 0.00026
Si2 -0.00114 -0.00079 -0.00230
Si3 -0.11635 0.04826 -0.02421
Si4 0.00331 -0.00061 0.00058
Si5 -0.00178 -0.00068 -0.00260
Si6 0.00981 0.00369 -0.00223
K1 -0.00118 0.00047 0.00001
K2 -0.00503 -0.00063 0.00033
K3 -0.00157 0.00129 0.00239

F3 moved by -0.00225 0.01483 -0.00002
Li1 -0.00020 0.00008 0.00006
Li2 -0.00078 -0.00092 -0.00006
Li3 0.00122 -0.00200 0.00102
Li4 -0.00042 0.00170 -0.00041
Li5 0.00011 -0.00206 0.00031
Li6 -0.00114 -0.00284 -0.00065
Li7 0.00057 -0.00118 -0.00082
Li8 0.00408 0.00230 0.00018
O1 -0.00092 -0.00043 0.00009
O2 -0.01022 -0.00017 -0.00055
O3 -0.00005 -0.00110 0.00028
F1 0.00051 0.00006 -0.00080
F2 0.00023 0.00068 0.00082
F3 0.11001 -0.15208 0.03454
F4 -0.00038 -0.00032 -0.00055
F5 -0.00037 0.00162 0.00026
F6 -0.00070 0.00005 -0.00068
F7 -0.00031 0.00252 0.00262
F8 0.00081 0.00052 0.00266
F9 -0.02825 0.04490 0.01933
F10 0.00059 0.00013 -0.00114
F11 0.00118 -0.00042 -0.00095
F12 -0.00116 -0.00078 0.00143
F13 0.00083 0.00023 0.00120
F14 -0.00022 -0.00096 0.00037
F15 -0.00866 0.03086 -0.03598
F16 -0.00050 -0.00023 -0.00073
F17 -0.00096 -0.00172 0.00063
F18 -0.00071 -0.00183 -0.00023
F19 0.00082 0.00158 0.00046
F20 -0.00019 0.00106 0.00022
F21 -0.00018 0.00318 0.00353
F22 0.00093 0.00200 0.00094
F23 -0.00248 -0.00069 -0.00020
F24 -0.00060 0.00365 -0.00034
F25 -0.00997 -0.01043 0.00145
F26 0.00025 -0.00010 0.00003
F27 -0.00003 0.00082 0.00154
F28 0.00300 -0.00152 -0.00066
F29 0.00016 0.00060 -0.00090
F30 -0.00043 0.00097 -0.00009
F31 -0.00209 0.00004 -0.00167
F32 0.00239 -0.01061 0.00182
F33 0.00008 -0.00067 -0.00085
F34 -0.00014 0.00216 -0.00177
F35 0.00008 -0.00092 -0.00016
F36 -0.00018 0.00148 0.00062
Na1 -0.00011 -0.00129 -0.00062
Na2 -0.00042 -0.00043 -0.00147
Na3 0.00113 0.00326 -0.00218
Na4 0.00144 -0.00478 -0.00045
Na5 -0.00004 -0.00057 -0.00001
Na6 0.00235 0.00030 -0.00203
Na7 0.00053 0.00085 0.00109
Si1 0.00323 0.00408 0.00253
Si2 -0.00054 -0.00115 -0.00059
Si3 -0.06076 0.09058 -0.01929
Si4 0.00145 -0.00120 -0.00215
Si5 -0.00090 -0.00248 -0.00303
Si6 0.00284 0.00069 -0.00079
K1 -0.00142 0.00016 0.00227
K2 -0.00279 0.00041 0.00153
K3 -0.00156 0.00234 -0.00112

F3 moved by 0.00225 -0.01483 0.00002
Li1 -0.00005 0.00236 0.00127
Li2 -0.00005 0.00190 -0.00009
Li3 -0.00277 0.00413 -0.00154
Li4 0.00185 -0.00029 0.00252
Li5 0.00153 0.00266 0.00014
Li6 -0.00083 0.00325 0.00056
Li7 -0.00080 0.00157 0.00067
Li8 -0.00219 -0.00166 -0.00063
O1 -0.00027 -0.00058 -0.00066
O2 0.00574 -0.00082 0.00348
O3 0.00105 -0.00038 0.00195
F1 0.00383 0.00005 0.00329
F2 0.00073 0.00064 -0.00047
F3 -0.10447 0.14783 -0.03199
F4 0.00009 -0.00363 0.00009
F5 -0.00062 -0.00140 0.00111
F6 -0.00075 -0.00120 0.00003
F7 0.00088 -0.00083 0.00003
F8 0.00207 0.00115 0.00427
F9 0.02662 -0.04349 -0.02119
F10 0.00139 0.00051 -0.00229
F11 0.00086 0.00019 0.00081
F12 -0.00104 0.00023 0.00013
F13 0.00053 -0.00010 -0.00011
F14 -0.00049 -0.00089 0.00009
F15 0.00904 -0.03023 0.03404
F16 -0.00180 0.00119 0.00287
F17 0.00090 0.00040 0.00178
F18 0.00291 0.00655 -0.00145
F19 0.00073 -0.00106 0.00034
F20 -0.00050 -0.00203 0.00012
F21 0.00076 -0.00308 -0.00284
F22 -0.00210 -0.00224 -0.00080
F23 0.00177 -0.00077 -0.00089
F24 0.00002 -0.00289 0.00035
F25 0.00958 0.01095 -0.00346
F26 -0.00006 0.00027 -0.00160
F27 -0.00001 -0.00117 0.00149
F28 0.00000 -0.00167 -0.00044
F29 0.00078 -0.00015 0.00138
F30 -0.00014 -0.00091 -0.00071
F31 0.00041 -0.00016 -0.00269
F32 -0.00253 0.01136 -0.00144
F33 -0.00004 -0.00181 0.00111
F34 0.00053 -0.00112 0.00206
F35 -0.00033 0.00022 0.00124
F36 0.00024 0.00133 -0.00054
Na1 -0.00010 -0.00035 -0.00056
Na2 0.00050 -0.00036 0.00156
Na3 -0.00226 -0.00412 0.00357
Na4 -0.00142 0.00265 0.00071
Na5 -0.00033 0.00133 -0.00063
Na6 -0.00111 -0.00194 0.00201
Na7 -0.00082 -0.00055 -0.00141
Si1 -0.00060 0.00097 -0.00465
Si2 -0.00015 0.00043 -0.00456
Si3 0.05554 -0.08959 0.02049
Si4 0.00071 -0.00160 0.00183
Si5 -0.00116 0.00335 -0.00316
Si6 -0.00444 -0.00231 -0.00051
K1 0.00032 0.00089 -0.00292
K2 0.00085 0.00101 -0.00355
K3 0.00157 -0.00406 0.00034

F3 moved by -0.00005 -0.00699 0.01327
Li1 -0.00018 0.00157 0.00119
Li2 -0.00021 0.00112 0.00049
Li3 -0.00321 0.00435 -0.00064
Li4 -0.00030 -0.00243 0.00334
Li5 0.00132 0.00187 0.00087
Li6 -0.00119 0.00117 0.00064
Li7 -0.00012 0.00034 -0.00027
Li8 0.00016 -0.00001 0.00124
O1 -0.00045 -0.00018 0.00126
O2 0.00467 -0.00246 -0.00147
O3 0.00094 -0.00076 0.00297
F1 0.00374 -0.00059 0.00315
F2 0.00088 0.00137 0.00083
F3 -0.06668 0.08879 -0.10577
F4 0.00013 -0.00335 -0.00044
F5 -0.00069 -0.00106 0.00167
F6 -0.00054 -0.00101 0.00088
F7 0.00019 0.00090 0.00161
F8 0.00147 0.00056 0.00353
F9 0.00250 -0.00018 -0.01241
F10 0.00103 0.00106 -0.00091
F11 0.00094 -0.00033 0.00137
F12 -0.00148 0.00008 0.00170
F13 0.00099 0.00043 0.00108
F14 0.00002 -0.00083 0.00190
F15 0.01313 -0.04503 0.03289
F16 -0.00226 0.00068 0.00425
F17 0.00106 -0.00060 0.00221
F18 0.00114 0.00451 -0.00304
F19 0.00065 -0.00032 0.00035
F20 -0.00035 -0.00134 -0.00024
F21 0.00011 0.00064 -0.00072
F22 -0.00136 -0.00078 -0.00168
F23 0.00054 -0.00048 -0.00223
F24 0.00002 -0.00162 -0.00057
F25 -0.01943 0.00587 -0.00594
F26 0.00055 0.00094 -0.00008
F27 -0.00014 -0.00082 0.00195
F28 0.00055 -0.00176 -0.00152
F29 0.00077 -0.00081 0.00183
F30 -0.00023 -0.00024 0.00028
F31 -0.00053 -0.00005 -0.00389
F32 0.03143 0.00954 0.02068
F33 0.00001 -0.00214 0.00160
F34 0.00061 -0.00166 0.00276
F35 -0.00047 -0.00053 0.00132
F36 0.00020 0.00223 0.00066
Na1 -0.00015 -0.00080 -0.00120
Na2 0.00033 -0.00154 -0.00073
Na3 -0.00212 -0.00219 0.00693
Na4 -0.00024 0.00000 0.00100
Na5 -0.00033 0.00124 -0.00089
Na6 0.00083 -0.00228 -0.00002
Na7 -0.00149 0.00085 -0.00246
Si1 -0.00056 0.00327 -0.00598
Si2 0.00049 0.00087 -0.00834
Si3 0.03747 -0.05400 0.06735
Si4 0.00006 -0.00373 -0.00253
Si5 -0.00087 0.00203 -0.00663
Si6 -0.00310 -0.00061 0.00277
K1 0.00052 0.00199 -0.00395
K2 0.00012 0.00236 -0.00111
K3 -0.00082 -0.00414 -0.00293

F3 moved by 0.00005 0.00699 -0.01327
Li1 -0.00008 0.00086 0.00015
Li2 -0.00063 -0.00014 -0.00064
Li3 0.00168 -0.00224 0.00009
Li4 0.00172 0.00388 -0.00127
Li5 0.00033 -0.00127 -0.00042
Li6 -0.00079 -0.00078 -0.00074
Li7 -0.00010 0.00004 0.00011
Li8 0.00173 0.00067 -0.00167
O1 -0.00073 -0.00084 -0.00184
O2 -0.00913 0.00149 0.00445
O3 0.00006 -0.00071 -0.00073
F1 0.00061 0.00068 -0.00066
F2 0.00007 -0.00005 -0.00047
F3 0.06940 -0.09042 0.10796
F4 -0.00042 -0.00059 0.00000
F5 -0.00030 0.00127 -0.00030
F6 -0.00090 -0.00013 -0.00151
F7 0.00040 0.00077 0.00101
F8 0.00143 0.00112 0.00341
F9 -0.00288 -0.00048 0.00955
F10 0.00094 -0.00043 -0.00252
F11 0.00111 0.00009 -0.00150
F12 -0.00073 -0.00062 -0.00014
F13 0.00037 -0.00030 0.00001
F14 -0.00073 -0.00102 -0.00145
F15 -0.01301 0.04673 -0.03499
F16 -0.00006 0.00028 -0.00208
F17 -0.00109 -0.00073 0.00020
F18 0.00109 0.00021 0.00136
F19 0.00090 0.00085 0.00046
F20 -0.00034 0.00037 0.00057
F21 0.00046 -0.00048 0.00147
F22 0.00021 0.00056 0.00182
F23 -0.00129 -0.00099 0.00115
F24 -0.00062 0.00239 0.00060
F25 0.01889 -0.00516 0.00379
F26 -0.00036 -0.00078 -0.00149
F27 0.00011 0.00047 0.00107
F28 0.00245 -0.00142 0.00043
F29 0.00018 0.00126 -0.00135
F30 -0.00034 0.00031 -0.00106
F31 -0.00112 -0.00006 -0.00046
F32 -0.03259 -0.00920 -0.02097
F33 0.00004 -0.00035 -0.00136
F34 -0.00023 0.00271 -0.00246
F35 0.00022 -0.00017 -0.00024
F36 -0.00014 0.00058 -0.00058
Na1 -0.00007 -0.00084 0.00002
Na2 -0.00026 0.00075 0.00081
Na3 0.00105 0.00132 -0.00553
Na4 0.00024 -0.00209 -0.00075
Na5 -0.00003 -0.00047 0.00026
Na6 0.00040 0.00060 0.00003
Na7 0.00121 -0.00056 0.00216
Si1 0.00318 0.00179 0.00384
Si2 -0.00116 -0.00163 0.00314
Si3 -0.03972 0.05360 -0.06401
Si4 0.00210 0.00093 0.00221
Si5 -0.00121 -0.00112 0.00047
Si6 0.00146 -0.00105 -0.00409
K1 -0.00163 -0.00093 0.00330
K2 -0.00208 -0.00097 -0.00084
K3 0.00083 0.00238 0.00214

F4 moved by 0.01500 -0.00001 0.00002
Li1 0.00115 0.00297 0.00505
Li2 0.00044 0.00239 0.00011
Li3 0.00110 0.00091 0.00313
Li4 0.00148 0.00095 0.00124
Li5 -0.00616 0.00421 -0.00033
Li6 -0.00196 -0.00406 0.00086
Li7 -0.00156 0.00010 -0.00015
Li8 0.00192 -0.00005 -0.00008
O1 -0.00116 -0.00069 -0.00036
O2 0.00716 -0.04082 0.00247
O3 -0.00092 -0.00116 -0.00014
F1 0.00233 0.00009 0.00138
F2 0.00061 0.00077 0.00009
F3 0.00007 0.00083 0.00018
F4 -0.12065 -0.03601 0.01587
F5 -0.00039 0.00022 0.00128
F6 0.00066 -0.00035 -0.00067
F7 0.00007 0.00081 0.00160
F8 0.00432 0.02237 0.01717
F9 0.00141 -0.00020 -0.00016
F10 0.00058 0.00079 -0.00160
F11 0.00080 -0.00022 0.00028
F12 -0.00075 0.00003 -0.00003
F13 0.00046 0.00008 -0.00025
F14 -0.00015 -0.00083 0.00040
F15 0.00355 -0.00014 -0.00064
F16 -0.00078 0.00049 0.00054
F17 -0.00040 -0.00027 0.00079
F18 -0.00170 0.00605 -0.00152
F19 0.00456 -0.00385 0.00202
F20 0.00131 -0.00286 -0.00118
F21 0.00106 0.00087 0.00009
F22 -0.00210 0.00149 0.00041
F23 -0.00089 -0.00076 -0.00056
F24 0.01528 0.00478 0.00105
F25 -0.00058 -0.00123 0.00109
F26 -0.00045 0.00014 -0.00115
F27 -0.00090 -0.00038 0.00174
F28 0.04845 0.02343 -0.02107
F29 0.00011 -0.00024 0.00088
F30 0.00072 0.00179 -0.00469
F31 -0.01000 0.00336 -0.00729
F32 0.00125 -0.00228 -0.00109
F33 0.00003 -0.00140 0.00012
F34 0.00101 0.00057 -0.00255
F35 -0.00049 -0.00053 0.00059
F36 -0.00022 0.00144 -0.00033
Na1 0.00155 0.00018 -0.00157
Na2 0.00002 -0.00084 0.00042
Na3 -0.00126 -0.00148 0.00068
Na4 -0.00007 -0.00049 -0.00482
Na5 -0.00055 0.00057 -0.00017
Na6 0.00133 -0.00114 0.00017
Na7 0.00163 0.00042 0.00044
Si1 0.00277 0.00311 -0.00115
Si2 -0.00176 -0.00085 0.00230
Si3 -0.00872 0.00202 -0.00175
Si4 0.00228 -0.00174 0.00077
Si5 -0.00057 0.00060 -0.00382
Si6 0.05794 0.01622 -0.00367
K1 -0.00244 0.00060 -0.00137
K2 -0.00105 0.00056 -0.00146
K3 -0.00072 -0.00139 0.00034

F4 moved by -0.01500 0.00001 -0.00002
Li1 -0.00145 -0.00052 -0.00371
Li2 -0.00129 -0.00142 -0.00027
Li3 -0.00159 0.00095 -0.00402
Li4 -0.00005 0.00052 0.00085
Li5 0.00778 -0.00363 0.00079
Li6 -0.00003 0.00438 -0.00095
Li7 0.00133 0.00027 0.00001
Li8 0.00003 0.00073 -0.00037
O1 -0.00001 -0.00032 -0.00024
O2 -0.01205 0.03969 0.00037
O3 0.00191 -0.00032 0.00236
F1 0.00199 0.00001 0.00108
F2 0.00035 0.00055 0.00026
F3 -0.00223 0.00096 -0.00039
F4 0.12064 0.03480 -0.01651
F5 -0.00060 0.00001 0.00009
F6 -0.00211 -0.00080 0.00001
F7 0.00050 0.00087 0.00103
F8 -0.00125 -0.02081 -0.01035
F9 -0.00206 0.00001 -0.00258
F10 0.00140 -0.00016 -0.00185
F11 0.00125 -0.00002 -0.00042
F12 -0.00145 -0.00058 0.00158
F13 0.00090 0.00004 0.00134
F14 -0.00056 -0.00102 0.00004
F15 -0.00304 0.00003 -0.00020
F16 -0.00152 0.00046 0.00159
F17 0.00034 -0.00106 0.00162
F18 0.00400 -0.00127 -0.00018
F19 -0.00304 0.00445 -0.00125
F20 -0.00198 0.00191 0.00155
F21 -0.00048 -0.00072 0.00065
F22 0.00094 -0.00169 -0.00025
F23 0.00014 -0.00071 -0.00051
F24 -0.01542 -0.00385 -0.00101
F25 -0.00036 0.00186 -0.00296
F26 0.00064 0.00003 -0.00043
F27 0.00086 0.00003 0.00127
F28 -0.04709 -0.02764 0.02078
F29 0.00083 0.00069 -0.00039
F30 -0.00129 -0.00171 0.00383
F31 0.00842 -0.00318 0.00254
F32 -0.00185 0.00294 0.00102
F33 0.00001 -0.00106 0.00011
F34 -0.00062 0.00046 0.00281
F35 0.00024 -0.00018 0.00049
F36 0.00028 0.00137 0.00041
Na1 -0.00177 -0.00181 0.00038
Na2 0.00005 0.00005 -0.00033
Na3 0.00004 0.00070 0.00079
Na4 0.00022 -0.00159 0.00512
Na5 0.00019 0.00018 -0.00047
Na6 -0.00008 -0.00055 -0.00018
Na7 -0.00190 -0.00015 -0.00075
Si1 -0.00010 0.00197 -0.00096
Si2 0.00107 0.00014 -0.00739
Si3 0.01114 -0.00515 0.00591
Si4 -0.00012 -0.00106 -0.00106
Si5 -0.00149 0.00027 -0.00232
Si6 -0.05965 -0.01953 0.00268
K1 0.00133 0.00045 0.00073
K2 -0.00086 0.00104 -0.00066
K3 0.00071 -0.00034 -0.00119

F4 moved by -0.00225 0.01483 -0.00002
Li1 0.00115 0.00616 -0.00252
Li2 0.00303 -0.00470 -0.00182
Li3 -0.00568 0.01498 0.00071
Li4 0.00093 -0.00365 0.00164
Li5 0.00226 0.00417 -0.00097
Li6 -0.00626 -0.00527 0.00164
Li7 0.00048 -0.00102 0.00141
Li8 0.00063 -0.00255 0.00066
O1 -0.00078 -0.00009 0.00068
O2 -0.04639 0.06455 -0.00454
O3 -0.00038 -0.00181 -0.00104
F1 0.00247 0.00050 0.00146
F2 0.00077 0.00160 -0.00065
F3 -0.00215 0.00242 -0.00089
F4 -0.01538 -0.24491 0.03122
F5 -0.00046 0.00002 0.00192
F6 -0.00046 -0.00167 -0.00159
F7 0.00033 -0.00017 0.00127
F8 0.01818 0.02016 0.02084
F9 -0.00284 -0.00149 -0.00496
F10 0.00046 0.00206 -0.00077
F11 0.00108 -0.00070 -0.00090
F12 -0.00057 0.00030 -0.00123
F13 0.00077 -0.00018 0.00078
F14 -0.00010 -0.00073 0.00105
F15 -0.00371 -0.00071 0.00096
F16 -0.00094 0.00015 0.00055
F17 -0.00012 0.00072 -0.00039
F18 0.00415 0.00661 -0.00278
F19 -0.00558 0.00382 -0.00195
F20 -0.00277 -0.00104 0.00280
F21 0.00083 0.00227 -0.00016
F22 -0.00006 0.00923 0.00108
F23 -0.00090 0.00251 -0.00033
F24 0.00723 -0.00213 0.00069
F25 -0.00068 0.00467 -0.00501
F26 -0.00043 0.00179 -0.00205
F27 0.00081 -0.00072 0.00477
F28 0.01519 -0.00637 -0.00538
F29 0.00036 -0.00064 0.00146
F30 0.00383 0.00061 -0.00817
F31 0.00294 0.00747 -0.02748
F32 -0.00288 0.00803 0.00266
F33 0.00004 -0.00082 0.00111
F34 0.00015 -0.00259 0.00083
F35 -0.00050 0.00036 0.00067
F36 0.00022 0.00138 -0.00124
Na1 0.00172 -0.00228 0.00540
Na2 -0.00002 -0.00185 0.00069
Na3 -0.00097 -0.00320 0.00032
Na4 -0.00229 0.00471 -0.00339
Na5 -0.00009 0.00011 -0.00160
Na6 0.00118 -0.00138 0.00268
Na7 0.00075 -0.00046 -0.00381
Si1 0.00208 0.00264 0.00007
Si2 -0.00254 0.00459 0.00386
Si3 0.01954 -0.01143 0.01128
Si4 0.00155 -0.00399 0.00091
Si5 -0.00212 0.00132 -0.00731
Si6 0.01594 0.12895 -0.01248
K1 -0.00143 0.00182 -0.00196
K2 -0.00125 -0.00116 -0.00200
K3 -0.00021 -0.00104 0.00121

F4 moved by 0.00225 -0.01483 0.00002
Li1 -0.00141 -0.00367 0.00389
Li2 -0.00379 0.00561 0.00163
Li3 0.00446 -0.01290 -0.00139
Li4 0.00051 0.00511 0.00046
Li5 -0.00058 -0.00351 0.00142
Li6 0.00417 0.00564 -0.00172
Li7 -0.00069 0.00141 -0.00156
Li8 0.00133 0.00323 -0.00112
O1 -0.00039 -0.00092 -0.00128
O2 0.04338 -0.06785 0.00753
O3 0.00139 0.00031 0.00329
F1 0.00185 -0.00041 0.00100
F2 0.00017 -0.00029 0.00100
F3 0.00002 -0.00063 0.00070
F4 0.01912 0.25729 -0.03438
F5 -0.00052 0.00021 -0.00057
F6 -0.00099 0.00051 0.00095
F7 0.00025 0.00185 0.00134
F8 -0.01568 -0.01876 -0.01429
F9 0.00225 0.00136 0.00228
F10 0.00151 -0.00143 -0.00268
F11 0.00097 0.00046 0.00076
F12 -0.00163 -0.00085 0.00278
F13 0.00058 0.00030 0.00030
F14 -0.00061 -0.00111 -0.00062
F15 0.00433 0.00066 -0.00184
F16 -0.00137 0.00080 0.00160
F17 0.00005 -0.00206 0.00281
F18 -0.00192 -0.00183 0.00110
F19 0.00697 -0.00325 0.00271
F20 0.00204 0.00006 -0.00243
F21 -0.00024 -0.00214 0.00090
F22 -0.00105 -0.00925 -0.00089
F23 0.00013 -0.00398 -0.00074
F24 -0.00788 0.00279 -0.00068
F25 -0.00026 -0.00408 0.00321
F26 0.00061 -0.00163 0.00045
F27 -0.00083 0.00037 -0.00174
F28 -0.01182 0.00345 0.00414
F29 0.00058 0.00110 -0.00097
F30 -0.00434 -0.00058 0.00730
F31 -0.00469 -0.00749 0.02343
F32 0.00233 -0.00747 -0.00278
F33 0.00001 -0.00164 -0.00087
F34 0.00022 0.00361 -0.00049
F35 0.00024 -0.00107 0.00043
F36 -0.00016 0.00142 0.00132
Na1 -0.00192 0.00068 -0.00653
Na2 0.00009 0.00107 -0.00059
Na3 -0.00025 0.00243 0.00115
Na4 0.00234 -0.00678 0.00372
Na5 -0.00027 0.00065 0.00097
Na6 0.00007 -0.00030 -0.00270
Na7 -0.00102 0.00071 0.00352
Si1 0.00058 0.00243 -0.00222
Si2 0.00184 -0.00524 -0.00905
Si3 -0.01740 0.00826 -0.00726
Si4 0.00062 0.00119 -0.00117
Si5 0.00003 -0.00046 0.00118
Si6 -0.02311 -0.14472 0.01412
K1 0.00034 -0.00078 0.00131
K2 -0.00067 0.00277 -0.00014
K3 0.00021 -0.00070 -0.00205

F4 moved by -0.00005 -0.00699 0.01327
Li1 0.00286 -0.00327 -0.00212
Li2 -0.00181 0.00205 0.00224
Li3 0.00458 -0.00567 0.00411
Li4 0.00062 0.00305 0.00105
Li5 0.00115 -0.00299 0.00297
Li6 0.00247 0.00439 0.00088
Li7 -0.00032 0.00140 -0.00083
Li8 0.00103 0.00246 -0.00060
O1 -0.00087 -0.00056 0.00072
O2 0.01612 -0.02806 -0.00826
O3 0.00163 -0.00041 0.00469
F1 0.00217 -0.00008 0.00181
F2 0.00002 -0.00019 0.00127
F3 -0.00059 -0.00010 -0.00012
F4 0.03255 0.15401 -0.09332
F5 -0.00009 0.00079 0.00069
F6 -0.00173 -0.00047 0.00061
F7 0.00071 0.00174 0.00278
F8 0.00635 0.01406 0.00140
F9 0.00091 -0.00051 -0.00092
F10 0.00090 0.00004 -0.00145
F11 0.00103 0.00007 0.00158
F12 -0.00180 -0.00164 0.00329
F13 0.00053 0.00019 0.00197
F14 -0.00011 -0.00061 0.00060
F15 0.00206 0.00067 -0.00216
F16 -0.00172 0.00054 0.00245
F17 0.00013 -0.00263 0.00325
F18 -0.00056 -0.00158 -0.00289
F19 0.00552 -0.00272 0.00008
F20 -0.00091 0.00150 -0.00105
F21 -0.00014 -0.00158 0.00036
F22 -0.00055 -0.00439 -0.00175
F23 -0.00014 -0.00252 -0.00099
F24 -0.00486 0.00171 -0.00333
F25 -0.00020 -0.00162 0.00001
F26 0.00049 -0.00127 0.00045
F27 0.00070 0.00150 0.00303
F28 -0.02479 -0.00883 -0.00057
F29 0.00063 0.00078 0.00082
F30 -0.00537 -0.00333 0.00801
F31 -0.00630 -0.03415 0.04408
F32 0.00100 -0.00363 -0.00155
F33 0.00003 -0.00030 0.00066
F34 -0.00166 0.00206 0.00233
F35 -0.00001 -0.00050 0.00129
F36 -0.00024 0.00121 0.00213
Na1 -0.00268 0.00301 -0.00633
Na2 0.00001 0.00113 -0.00095
Na3 -0.00050 0.00083 0.00150
Na4 -0.00213 -0.00485 0.00246
Na5 -0.00011 -0.00023 -0.00052
Na6 -0.00086 0.00141 -0.00344
Na7 0.00038 -0.00147 0.00077
Si1 0.00021 0.00290 -0.00582
Si2 0.00348 -0.00119 -0.01222
Si3 -0.00706 0.00384 0.00005
Si4 0.00148 0.00007 -0.00406
Si5 -0.00187 -0.00208 -0.00562
Si6 -0.02051 -0.08472 0.05774
K1 -0.00087 -0.00064 -0.00024
K2 -0.00090 0.00128 -0.00084
K3 0.00064 0.00007 -0.00227

F4 moved by 0.00005 0.00699 -0.01327
Li1 -0.00310 0.00565 0.00351
Li2 0.00098 -0.00107 -0.00243
Li3 -0.00608 0.00785 -0.00476
Li4 0.00081 -0.00159 0.00103
Li5 0.00050 0.00362 -0.00254
Li6 -0.00450 -0.00404 -0.00103
Li7 0.00010 -0.00102 0.00066
Li8 0.00091 -0.00177 0.00016
O1 -0.00030 -0.00043 -0.00131
O2 -0.02070 0.02725 0.01083
O3 -0.00063 -0.00110 -0.00249
F1 0.00214 0.00016 0.00065
F2 0.00093 0.00152 -0.00091
F3 -0.00156 0.00189 -0.00009
F4 -0.03042 -0.15063 0.09080
F5 -0.00089 -0.00056 0.00066
F6 0.00031 -0.00069 -0.00125
F7 -0.00012 -0.00004 -0.00015
F8 -0.00328 -0.01211 0.00584
F9 -0.00153 0.00034 -0.00184
F10 0.00107 0.00061 -0.00198
F11 0.00101 -0.00033 -0.00173
F12 -0.00038 0.00110 -0.00176
F13 0.00082 -0.00005 -0.00088
F14 -0.00060 -0.00123 -0.00016
F15 -0.00152 -0.00074 0.00131
F16 -0.00057 0.00040 -0.00032
F17 -0.00020 0.00127 -0.00084
F18 0.00282 0.00636 0.00115
F19 -0.00406 0.00328 0.00076
F20 0.00023 -0.00248 0.00138
F21 0.00073 0.00173 0.00040
F22 -0.00059 0.00420 0.00196
F23 -0.00062 0.00105 -0.00008
F24 0.00421 -0.00099 0.00340
F25 -0.00073 0.00227 -0.00191
F26 -0.00030 0.00146 -0.00203
F27 -0.00073 -0.00183 -0.00003
F28 0.02760 0.00569 -0.00075
F29 0.00031 -0.00034 -0.00033
F30 0.00497 0.00352 -0.00903
F31 0.00437 0.03258 -0.04634
F32 -0.00160 0.00430 0.00149
F33 0.00001 -0.00217 -0.00043
F34 0.00210 -0.00105 -0.00206
F35 -0.00024 -0.00022 -0.00021
F36 0.00029 0.00161 -0.00203
Na1 0.00252 -0.00469 0.00521
Na2 0.00005 -0.00194 0.00104
Na3 -0.00072 -0.00160 -0.00003
Na4 0.00227 0.00272 -0.00203
Na5 -0.00025 0.00099 -0.00011
Na6 0.00208 -0.00306 0.00341
Na7 -0.00065 0.00175 -0.00109
Si1 0.00247 0.00224 0.00373
Si2 -0.00427 0.00053 0.00716
Si3 0.00946 -0.00704 0.00413
Si4 0.00070 -0.00292 0.00375
Si5 -0.00021 0.00292 -0.00051
Si6 0.01654 0.07662 -0.05872
K1 -0.00024 0.00171 -0.00042
K2 -0.00102 0.00034 -0.00127
K3 -0.00063 -0.00181 0.00145

F5 moved by 0.01500 -0.00001 0.00002
Li1 -0.00629 -0.00060 -0.00128
Li2 -0.00211 0.00016 0.00033
Li3 -0.00031 0.00159 0.00031
Li4 0.00039 0.00066 0.00146
Li5 0.00001 0.00120 0.00212
Li6 -0.00006 -0.00006 0.00064
Li7 -0.00002 0.00006 0.00041
Li8 0.00042 -0.00016 0.00003
O1 0.00454 0.00382 -0.00549
O2 -0.00244 -0.00043 0.00143
O3 0.00175 -0.00028 0.00158
F1 0.00656 0.00616 0.00282
F2 0.00091 0.00060 0.00032
F3 -0.00140 0.00097 -0.00028
F4 -0.00003 -0.00192 0.00025
F5 -0.19283 -0.03808 0.05082
F6 -0.00127 -0.00071 -0.00080
F7 -0.00087 0.02354 -0.00563
F8 0.00171 0.00082 0.00352
F9 -0.00083 -0.00044 -0.00140
F10 0.00257 0.00003 -0.00178
F11 0.00118 0.00084 0.00100
F12 -0.00133 0.00069 0.00032
F13 0.00504 -0.00125 0.00232
F14 -0.01012 -0.00097 -0.00094
F15 0.00008 -0.00024 -0.00065
F16 -0.00160 -0.00008 0.00126
F17 0.00087 0.00072 0.00103
F18 0.00142 0.00274 -0.00076
F19 0.00118 0.00038 -0.00041
F20 0.00677 -0.00141 -0.00206
F21 -0.00005 0.00039 -0.00030
F22 -0.00070 -0.00035 0.00052
F23 0.00019 -0.00034 -0.00105
F24 -0.00142 -0.00047 -0.00192
F25 -0.00045 0.00034 -0.00099
F26 0.00066 0.00089 -0.00179
F27 0.06635 0.01932 0.01199
F28 0.00252 -0.00220 -0.00062
F29 0.00262 0.00084 0.00145
F30 -0.00030 -0.00004 -0.00072
F31 -0.00026 0.00120 -0.00058
F32 -0.00041 0.00021 -0.00057
F33 0.02339 -0.01967 -0.02985
F34 0.00024 -0.00082 -0.00040
F35 0.00191 -0.00055 0.00041
F36 0.00133 0.00205 0.00009
Na1 -0.00044 -0.00113 -0.00049
Na2 0.00066 -0.00097 0.00126
Na3 -0.00049 -0.00065 0.00110
Na4 0.00734 0.00240 0.00089
Na5 0.01800 0.00395 0.00114
Na6 0.00033 -0.00234 -0.00046
Na7 -0.00198 0.00039 0.00141
Si1 -0.00511 -0.00129 -0.00373
Si2 -0.00045 0.00059 -0.00219
Si3 0.00188 -0.00123 0.00293
Si4 -0.00633 -0.00337 -0.00082
Si5 0.07374 0.00874 -0.02199
Si6 -0.00236 -0.00128 -0.00219
K1 0.00143 0.00023 -0.00159
K2 0.00418 -0.00241 -0.00076
K3 0.00020 -0.00077 -0.00065

F5 moved by -0.01500 0.00001 -0.00002
Li1 0.00602 0.00308 0.00263
Li2 0.00125 0.00079 -0.00046
Li3 -0.00125 0.00052 -0.00084
Li4 0.00103 0.00082 0.00063
Li5 0.00167 -0.00059 -0.00162
Li6 -0.00192 0.00045 -0.00076
Li7 -0.00019 0.00032 -0.00057
Li8 0.00152 0.00085 -0.00048
O1 -0.00563 -0.00484 0.00492
O2 -0.00202 -0.00049 0.00150
O3 -0.00072 -0.00119 0.00067
F1 -0.00223 -0.00598 -0.00034
F2 0.00003 0.00070 0.00005
F3 -0.00075 0.00081 0.00008
F4 -0.00025 -0.00201 -0.00070
F5 0.19818 0.04067 -0.05508
F6 -0.00018 -0.00043 0.00016
F7 0.00176 -0.02168 0.00822
F8 0.00117 0.00086 0.00340
F9 0.00021 0.00028 -0.00131
F10 -0.00059 0.00059 -0.00165
F11 0.00086 -0.00106 -0.00113
F12 -0.00087 -0.00122 0.00124
F13 -0.00364 0.00133 -0.00116
F14 0.00942 -0.00074 0.00079
F15 0.00048 0.00015 -0.00022
F16 -0.00069 0.00102 0.00087
F17 -0.00093 -0.00205 0.00139
F18 0.00084 0.00201 -0.00093
F19 0.00037 0.00014 0.00120
F20 -0.00740 0.00045 0.00232
F21 0.00062 -0.00025 0.00104
F22 -0.00042 0.00013 -0.00035
F23 -0.00094 -0.00114 -0.00003
F24 0.00081 0.00125 0.00195
F25 -0.00048 0.00026 -0.00087
F26 -0.00046 -0.00074 0.00022
F27 -0.06917 -0.02049 -0.00950
F28 0.00049 -0.00098 -0.00049
F29 -0.00167 -0.00035 -0.00096
F30 -0.00027 0.00011 -0.00006
F31 -0.00138 -0.00131 -0.00377
F32 -0.00016 0.00042 0.00048
F33 -0.02369 0.01771 0.03083
F34 0.00017 0.00187 0.00070
F35 -0.00214 -0.00014 0.00067
F36 -0.00125 0.00074 0.00000
Na1 0.00023 -0.00051 -0.00069
Na2 -0.00060 0.00016 -0.00115
Na3 -0.00072 -0.00011 0.00037
Na4 -0.00731 -0.00461 -0.00071
Na5 -0.01608 -0.00277 -0.00146
Na6 0.00089 0.00065 0.00042
Na7 0.00168 -0.00011 -0.00171
Si1 0.00774 0.00631 0.00160
Si2 -0.00027 -0.00133 -0.00296
Si3 0.00037 -0.00186 0.00116
Si4 0.00843 0.00062 0.00043
Si5 -0.08185 -0.01078 0.02162
Si6 0.00070 -0.00042 0.00091
K1 -0.00251 0.00083 0.00096
K2 -0.00610 0.00415 -0.00140
K3 -0.00020 -0.00096 -0.00019

F5 moved by -0.00225 0.01483 -0.00002
Li1 -0.00041 0.00164 -0.00011
Li2 -0.00012 0.00119 0.00023
Li3 -0.00075 0.00087 -0.00124
Li4 0.00086 0.00050 0.00203
Li5 0.00114 0.00072 -0.00039
Li6 -0.00122 0.00081 0.00081
Li7 -0.00011 -0.00017 0.00035
Li8 0.00092 -0.00052 0.00044
O1 0.00181 -0.00437 -0.00219
O2 -0.00215 0.00011 0.00224
O3 0.00102 0.00113 0.00177
F1 0.00709 0.00454 0.00247
F2 0.00052 0.00106 -0.00047
F3 -0.00150 0.00233 -0.00063
F4 -0.00006 -0.00205 0.00042
F5 -0.00937 -0.11124 0.01717
F6 -0.00076 0.00039 -0.00004
F7 0.02660 0.05010 -0.01784
F8 0.00163 0.00091 0.00419
F9 -0.00035 0.00208 0.00049
F10 0.00127 -0.00018 -0.00249
F11 0.00104 0.00111 0.00084
F12 -0.00131 0.00319 -0.00026
F13 -0.00020 0.00003 -0.00016
F14 0.00230 -0.00712 -0.01520
F15 0.00004 0.00010 0.00011
F16 -0.00198 0.00269 0.00263
F17 0.00031 0.00143 0.00084
F18 0.00130 0.00309 -0.00075
F19 0.00068 0.00018 0.00036
F20 -0.00052 -0.00216 0.00064
F21 0.00034 0.00029 -0.00071
F22 -0.00127 -0.00075 -0.00144
F23 -0.00036 -0.00059 -0.00129
F24 -0.00034 -0.00053 0.00106
F25 -0.00038 0.00184 -0.00144
F26 0.00002 0.00025 -0.00170
F27 0.00656 -0.00994 0.00203
F28 0.00150 -0.00146 0.00003
F29 0.00076 0.00017 0.00117
F30 -0.00023 0.00071 -0.00038
F31 0.00000 0.00062 -0.00052
F32 -0.00035 0.00042 -0.00054
F33 -0.02747 0.00464 0.02587
F34 0.00001 0.00147 0.00101
F35 -0.00021 0.00034 0.00066
F36 0.00111 0.00198 -0.00077
Na1 -0.00015 -0.00150 -0.00056
Na2 -0.00029 -0.00143 0.00306
Na3 -0.00059 -0.00057 0.00163
Na4 0.00102 0.00551 0.00020
Na5 -0.00125 0.00425 -0.00055
Na6 -0.00042 -0.00441 -0.00081
Na7 0.00057 0.00117 -0.00147
Si1 -0.00176 -0.00212 -0.00395
Si2 0.00011 -0.00597 -0.00382
Si3 0.00134 -0.00478 0.00123
Si4 0.00040 -0.00148 0.00290
Si5 -0.00160 0.05776 -0.00817
Si6 -0.00131 -0.00208 -0.00329
K1 -0.00124 0.00038 -0.00319
K2 -0.00277 0.00657 -0.00186
K3 0.00066 -0.00312 -0.00056

F5 moved by 0.00225 -0.01483 0.00002
Li1 0.00013 0.00075 0.00142
Li2 -0.00071 -0.00021 -0.00039
Li3 -0.00080 0.00124 0.00072
Li4 0.00057 0.00098 0.00007
Li5 0.00051 -0.00013 0.00085
Li6 -0.00076 -0.00042 -0.00091
Li7 -0.00011 0.00055 -0.00051
Li8 0.00103 0.00121 -0.00088
O1 -0.00294 0.00341 0.00157
O2 -0.00232 -0.00102 0.00068
O3 -0.00001 -0.00261 0.00047
F1 -0.00267 -0.00435 0.00001
F2 0.00043 0.00026 0.00083
F3 -0.00064 -0.00053 0.00041
F4 -0.00023 -0.00187 -0.00087
F5 0.01024 0.11246 -0.01626
F6 -0.00068 -0.00154 -0.00059
F7 -0.02702 -0.05015 0.02119
F8 0.00125 0.00077 0.00273
F9 -0.00026 -0.00225 -0.00322
F10 0.00071 0.00081 -0.00097
F11 0.00100 -0.00134 -0.00096
F12 -0.00089 -0.00375 0.00183
F13 0.00158 0.00011 0.00125
F14 -0.00300 0.00550 0.01534
F15 0.00052 -0.00018 -0.00098
F16 -0.00033 -0.00174 -0.00047
F17 -0.00037 -0.00276 0.00158
F18 0.00096 0.00167 -0.00094
F19 0.00087 0.00035 0.00045
F20 -0.00015 0.00120 -0.00028
F21 0.00024 -0.00015 0.00145
F22 0.00011 0.00051 0.00158
F23 -0.00039 -0.00090 0.00021
F24 -0.00026 0.00130 -0.00104
F25 -0.00056 -0.00122 -0.00043
F26 0.00017 -0.00007 0.00012
F27 -0.00603 0.00980 0.00107
F28 0.00150 -0.00170 -0.00112
F29 0.00018 0.00026 -0.00067
F30 -0.00034 -0.00065 -0.00040
F31 -0.00166 -0.00070 -0.00382
F32 -0.00024 0.00021 0.00044
F33 0.02712 -0.00720 -0.02524
F34 0.00039 -0.00044 -0.00072
F35 -0.00004 -0.00106 0.00043
F36 -0.00106 0.00085 0.00087
Na1 -0.00006 -0.00014 -0.00062
Na2 0.00035 0.00061 -0.00298
Na3 -0.00063 -0.00019 -0.00014
Na4 -0.00117 -0.00796 -0.00034
Na5 0.00070 -0.00349 -0.00014
Na6 0.00166 0.00274 0.00077
Na7 -0.00086 -0.00088 0.00119
Si1 0.00438 0.00719 0.00177
Si2 -0.00081 0.00526 -0.00138
Si3 0.00093 0.00166 0.00292
Si4 0.00174 -0.00138 -0.00320
Si5 -0.00097 -0.05686 0.00236
Si6 -0.00031 0.00035 0.00200
K1 0.00015 0.00069 0.00253
K2 0.00059 -0.00435 -0.00053
K3 -0.00067 0.00138 -0.00029

F5 moved by -0.00005 -0.00699 0.01327
Li1 0.00082 -0.00009 0.00224
Li2 -0.00031 0.00093 -0.00119
Li3 -0.00112 -0.00026 -0.00159
Li4 0.00065 0.00175 -0.00078
Li5 0.00225 -0.00089 -0.00149
Li6 -0.00142 0.00090 -0.00353
Li7 -0.00016 0.00107 -0.00149
Li8 0.00105 0.00119 -0.00054
O1 -0.00822 -0.00250 0.00070
O2 -0.00245 0.00022 0.00205
O3 -0.00021 -0.00157 0.00035
F1 -0.00173 -0.00367 -0.00160
F2 0.00044 -0.00012 0.00054
F3 -0.00072 -0.00013 0.00095
F4 0.00033 -0.00073 0.00009
F5 0.06878 0.07918 -0.13763
F6 -0.00045 -0.00074 0.00032
F7 -0.01883 -0.04079 0.00518
F8 0.00173 0.00142 0.00441
F9 -0.00016 0.00003 -0.00190
F10 0.00078 -0.00001 -0.00101
F11 0.00109 -0.00074 -0.00126
F12 -0.00091 -0.00290 0.00159
F13 -0.00001 0.00030 -0.00157
F14 -0.00690 -0.01381 0.05813
F15 -0.00001 0.00034 0.00063
F16 -0.00050 -0.00014 -0.00051
F17 -0.00043 -0.00215 0.00104
F18 0.00108 0.00225 -0.00056
F19 0.00054 0.00003 0.00182
F20 -0.00393 0.00073 0.00075
F21 0.00032 -0.00160 0.00292
F22 0.00081 -0.00088 0.00242
F23 -0.00043 -0.00161 0.00059
F24 -0.00049 0.00250 0.00398
F25 -0.00039 -0.00065 -0.00025
F26 0.00005 -0.00108 0.00101
F27 0.00440 0.00599 -0.00898
F28 0.00092 -0.00070 -0.00031
F29 -0.00036 0.00124 -0.00144
F30 -0.00043 -0.00017 0.00071
F31 -0.00118 0.00024 -0.00338
F32 -0.00052 0.00059 0.00179
F33 -0.01558 0.01190 0.00420
F34 0.00012 0.00156 0.00046
F35 -0.00014 -0.00094 -0.00063
F36 -0.00110 0.00012 0.00005
Na1 -0.00002 -0.00025 -0.00133
Na2 0.00091 0.00331 -0.00287
Na3 -0.00115 0.00034 -0.00171
Na4 -0.00172 -0.00549 0.00421
Na5 0.00411 -0.00089 0.00486
Na6 0.00130 0.00164 0.00140
Na7 0.00104 -0.00098 -0.00134
Si1 0.00473 0.00514 0.00389
Si2 -0.00043 0.00114 -0.00294
Si3 0.00115 -0.00115 -0.00087
Si4 0.00462 0.00226 -0.00076
Si5 -0.02769 -0.03439 0.06895
Si6 -0.00054 -0.00272 -0.00113
K1 -0.00161 -0.00262 -0.00043
K2 -0.00130 -0.00121 0.00240
K3 -0.00036 0.00033 0.00044

F5 moved by 0.00005 0.00699 -0.01327
Li1 -0.00110 0.00248 -0.00094
Li2 -0.00053 0.00005 0.00102
Li3 -0.00043 0.00238 0.00108
Li4 0.00079 -0.00027 0.00288
Li5 -0.00062 0.00150 0.00194
Li6 -0.00055 -0.00050 0.00347
Li7 -0.00007 -0.00068 0.00135
Li8 0.00091 -0.00050 0.00008
O1 0.00703 0.00152 -0.00136
O2 -0.00203 -0.00113 0.00087
O3 0.00121 0.00008 0.00189
F1 0.00607 0.00377 0.00411
F2 0.00052 0.00144 -0.00020
F3 -0.00143 0.00194 -0.00116
F4 -0.00062 -0.00320 -0.00054
F5 -0.06346 -0.07588 0.13282
F6 -0.00100 -0.00041 -0.00096
F7 0.01897 0.04157 -0.00266
F8 0.00115 0.00026 0.00250
F9 -0.00045 -0.00019 -0.00081
F10 0.00121 0.00064 -0.00246
F11 0.00096 0.00050 0.00112
F12 -0.00129 0.00235 -0.00003
F13 0.00135 -0.00015 0.00263
F14 0.00601 0.01150 -0.05530
F15 0.00056 -0.00042 -0.00149
F16 -0.00181 0.00109 0.00266
F17 0.00036 0.00081 0.00139
F18 0.00118 0.00251 -0.00112
F19 0.00102 0.00049 -0.00102
F20 0.00330 -0.00171 -0.00038
F21 0.00027 0.00173 -0.00218
F22 -0.00198 0.00065 -0.00228
F23 -0.00032 0.00013 -0.00166
F24 -0.00009 -0.00177 -0.00401
F25 -0.00055 0.00128 -0.00161
F26 0.00014 0.00125 -0.00261
F27 -0.00378 -0.00619 0.01218
F28 0.00208 -0.00247 -0.00078
F29 0.00130 -0.00081 0.00192
F30 -0.00014 0.00022 -0.00151
F31 -0.00048 -0.00031 -0.00094
F32 -0.00008 0.00004 -0.00187
F33 0.01576 -0.01436 -0.00429
F34 0.00028 -0.00053 -0.00017
F35 -0.00012 0.00023 0.00173
F36 0.00115 0.00270 0.00003
Na1 -0.00019 -0.00139 0.00015
Na2 -0.00083 -0.00408 0.00297
Na3 -0.00008 -0.00110 0.00318
Na4 0.00174 0.00336 -0.00403
Na5 -0.00462 0.00168 -0.00559
Na6 -0.00006 -0.00332 -0.00144
Na7 -0.00132 0.00125 0.00108
Si1 -0.00208 -0.00003 -0.00605
Si2 -0.00026 -0.00184 -0.00220
Si3 0.00113 -0.00199 0.00496
Si4 -0.00245 -0.00509 0.00053
Si5 0.01946 0.03307 -0.07070
Si6 -0.00108 0.00100 -0.00018
K1 0.00051 0.00367 -0.00017
K2 -0.00076 0.00318 -0.00467
K3 0.00035 -0.00208 -0.00129

F6 moved by 0.01500 -0.00001 0.00002
Li1 -0.00075 0.00141 0.00039
Li2 -0.00200 -0.00075 -0.00203
Li3 0.00120 0.00017 0.00431
Li4 -0.00011 0.00051 0.00103
Li5 0.00133 0.00155 -0.00442
Li6 0.00158 0.00184 0.00378
Li7 0.00715 -0.00084 0.00125
Li8 0.00056 0.00011 -0.00072
O1 0.00036 -0.00005 -0.00053
O2 -0.00184 0.00003 0.00057
O3 0.01020 0.00238 0.00753
F1 0.00225 -0.00059 0.00030
F2 0.00444 0.00689 -0.00222
F3 -0.00135 0.00087 0.00010
F4 0.00125 -0.00150 -0.00112
F5 -0.00104 0.00000 0.00092
F6 -0.22150 -0.02796 -0.07464
F7 0.00061 -0.00068 0.00147
F8 0.00281 0.00063 0.00373
F9 -0.00068 -0.00020 -0.00101
F10 0.00162 0.00150 -0.00149
F11 0.01193 -0.00448 -0.00806
F12 0.00817 -0.01807 0.02531
F13 0.00117 0.00056 -0.00014
F14 -0.00105 -0.00138 -0.00030
F15 -0.00077 -0.00038 -0.00015
F16 -0.00679 0.00607 0.01446
F17 0.00159 -0.00051 0.00107
F18 0.00151 0.00236 -0.00072
F19 0.01069 0.00603 0.01182
F20 -0.00018 -0.00060 0.00165
F21 -0.00296 0.00008 0.00001
F22 0.00059 -0.00036 -0.00044
F23 0.00005 0.00029 0.00008
F24 -0.00377 0.00025 -0.00098
F25 -0.00048 0.00039 -0.00051
F26 0.00221 -0.00023 -0.00054
F27 0.00040 -0.00012 0.00189
F28 0.00266 -0.00236 -0.00010
F29 0.00254 0.00023 0.00040
F30 0.06201 -0.01862 -0.01367
F31 -0.00023 -0.00015 -0.00205
F32 -0.00042 0.00046 0.00000
F33 -0.00060 0.00001 0.00060
F34 0.02683 0.03877 0.00001
F35 0.00057 0.00035 0.00153
F36 0.00206 0.00084 -0.00051
Na1 -0.01039 -0.00172 -0.00037
Na2 0.00062 0.00252 0.00057
Na3 -0.00031 -0.00077 0.00047
Na4 0.00025 -0.00083 -0.00007
Na5 -0.00025 0.00026 -0.00044
Na6 -0.00078 -0.00029 -0.00168
Na7 -0.00144 -0.00217 0.00001
Si1 -0.00982 0.00233 0.00026
Si2 0.10253 0.01050 0.03380
Si3 0.00256 -0.00164 0.00150
Si4 -0.00501 -0.00437 0.00113
Si5 -0.00065 0.00040 -0.00288
Si6 -0.00424 -0.00078 -0.00075
K1 0.00228 0.00280 0.00042
K2 -0.00060 0.00030 -0.00186
K3 0.00153 -0.00135 0.00197

F6 moved by -0.01500 0.00001 -0.00002
Li1 0.00050 0.00101 0.00094
Li2 0.00116 0.00171 0.00185
Li3 -0.00283 0.00190 -0.00481
Li4 0.00153 0.00096 0.00105
Li5 0.00038 -0.00095 0.00485
Li6 -0.00366 -0.00143 -0.00387
Li7 -0.00721 0.00141 -0.00130
Li8 0.00139 0.00058 0.00026
O1 -0.00152 -0.00096 -0.00007
O2 -0.00262 -0.00095 0.00236
O3 -0.00913 -0.00387 -0.00533
F1 0.00205 0.00067 0.00214
F2 -0.00350 -0.00550 0.00256
F3 -0.00079 0.00091 -0.00030
F4 -0.00152 -0.00244 0.00068
F5 0.00006 0.00024 0.00043
F6 0.23322 0.02870 0.08097
F7 -0.00003 0.00235 0.00117
F8 0.00008 0.00104 0.00320
F9 0.00008 0.00004 -0.00170
F10 0.00036 -0.00087 -0.00195
F11 -0.00963 0.00412 0.00768
F12 -0.01022 0.01771 -0.02400
F13 0.00018 -0.00043 0.00122
F14 0.00034 -0.00048 0.00074
F15 0.00133 0.00030 -0.00071
F16 0.00472 -0.00491 -0.01186
F17 -0.00165 -0.00083 0.00132
F18 0.00075 0.00239 -0.00097
F19 -0.00899 -0.00535 -0.01070
F20 -0.00052 -0.00036 -0.00130
F21 0.00354 -0.00002 0.00071
F22 -0.00171 0.00015 0.00062
F23 -0.00081 -0.00176 -0.00115
F24 0.00322 0.00054 0.00088
F25 -0.00045 0.00021 -0.00134
F26 -0.00202 0.00041 -0.00104
F27 -0.00041 -0.00022 0.00113
F28 0.00034 -0.00081 -0.00099
F29 -0.00159 0.00021 0.00007
F30 -0.06516 0.01957 0.01354
F31 -0.00143 0.00006 -0.00229
F32 -0.00015 0.00017 -0.00008
F33 0.00065 -0.00246 -0.00037
F34 -0.02688 -0.03877 0.00028
F35 -0.00081 -0.00107 -0.00045
F36 -0.00200 0.00198 0.00059
Na1 0.01010 0.00006 -0.00080
Na2 -0.00060 -0.00329 -0.00048
Na3 -0.00090 0.00002 0.00100
Na4 -0.00025 -0.00130 0.00033
Na5 -0.00011 0.00050 -0.00019
Na6 0.00200 -0.00138 0.00163
Na7 0.00115 0.00245 -0.00031
Si1 0.01241 0.00280 -0.00230
Si2 -0.11420 -0.01356 -0.04682
Si3 -0.00031 -0.00146 0.00259
Si4 0.00718 0.00154 -0.00141
Si5 -0.00145 0.00045 -0.00325
Si6 0.00260 -0.00091 -0.00056
K1 -0.00332 -0.00180 -0.00106
K2 -0.00132 0.00131 -0.00027
K3 -0.00150 -0.00038 -0.00281

F6 moved by -0.00225 0.01483 -0.00002
Li1 -0.00027 0.00119 0.00111
Li2 -0.00059 0.00042 -0.00104
Li3 -0.00312 0.00249 0.00424
Li4 0.00073 -0.00012 0.00042
Li5 0.00120 0.00210 0.00081
Li6 0.00058 0.00090 -0.00349
Li7 0.00395 0.02047 0.00676
Li8 0.00091 0.00011 -0.00069
O1 0.00026 0.00170 -0.00070
O2 -0.00175 0.00010 -0.00022
O3 0.00044 -0.00599 0.00110
F1 0.00180 0.00000 0.00205
F2 0.00530 0.00569 -0.00178
F3 -0.00131 0.00148 -0.00031
F4 -0.00012 -0.00308 -0.00053
F5 -0.00055 0.00108 0.00095
F6 0.00539 -0.11942 -0.01651
F7 -0.00014 0.00294 0.00097
F8 0.00103 0.00093 0.00205
F9 -0.00042 -0.00035 -0.00272
F10 0.00107 0.00240 -0.00136
F11 -0.00197 -0.00088 0.00202
F12 -0.02522 0.01289 -0.03323
F13 0.00088 0.00112 -0.00046
F14 -0.00019 0.00111 0.00034
F15 0.00101 0.00150 -0.00247
F16 0.00782 0.00206 0.03127
F17 -0.00003 -0.00155 0.00186
F18 0.00133 0.00295 -0.00126
F19 0.00293 -0.00187 0.00266
F20 -0.00037 -0.00059 0.00056
F21 -0.00102 0.00499 0.00414
F22 -0.00088 0.00013 0.00137
F23 -0.00006 -0.00011 0.00026
F24 0.00019 -0.00278 -0.00056
F25 -0.00043 0.00043 -0.00106
F26 0.00045 0.00106 -0.00068
F27 0.00010 0.00058 0.00165
F28 0.00134 -0.00185 -0.00121
F29 0.00035 -0.00007 0.00118
F30 -0.02885 -0.00442 0.00440
F31 -0.00089 -0.00022 -0.00308
F32 -0.00012 0.00168 0.00022
F33 0.00007 0.00136 0.00115
F34 0.03900 0.02878 0.00007
F35 -0.00013 -0.00057 0.00106
F36 0.00046 0.00160 -0.00074
Na1 0.00012 0.00149 -0.00011
Na2 0.00208 -0.00390 0.00030
Na3 -0.00078 -0.00230 0.00023
Na4 0.00001 -0.00106 0.00057
Na5 0.00003 -0.00061 -0.00080
Na6 0.00161 -0.00006 0.00169
Na7 -0.00120 -0.00266 -0.00005
Si1 0.00277 0.00430 -0.00357
Si2 -0.00870 0.05546 -0.00282
Si3 0.00061 -0.00390 0.00462
Si4 -0.00262 -0.00698 0.00158
Si5 -0.00111 -0.00533 -0.00375
Si6 -0.00101 -0.00007 0.00240
K1 0.00020 0.00227 0.00030
K2 -0.00106 0.00017 -0.00292
K3 -0.00101 0.00077 0.00168

F6 moved by 0.00225 -0.01483 0.00002
Li1 0.00002 0.00123 0.00022
Li2 -0.00025 0.00055 0.00087
Li3 0.00158 -0.00041 -0.00474
Li4 0.00070 0.00161 0.00166
Li5 0.00046 -0.00151 -0.00037
Li6 -0.00253 -0.00048 0.00340
Li7 -0.00340 -0.01870 -0.00605
Li8 0.00104 0.00059 0.00022
O1 -0.00143 -0.00272 0.00010
O2 -0.00273 -0.00101 0.00315
O3 0.00066 0.00454 0.00118
F1 0.00251 0.00011 0.00042
F2 -0.00427 -0.00428 0.00210
F3 -0.00084 0.00031 0.00012
F4 -0.00016 -0.00083 0.00007
F5 -0.00044 -0.00084 0.00040
F6 -0.00678 0.11754 0.01560
F7 0.00072 -0.00127 0.00166
F8 0.00187 0.00075 0.00489
F9 -0.00019 0.00018 0.00000
F10 0.00092 -0.00177 -0.00209
F11 0.00405 0.00066 -0.00219
F12 0.02256 -0.01336 0.03408
F13 0.00048 -0.00100 0.00154
F14 -0.00054 -0.00297 0.00008
F15 -0.00047 -0.00159 0.00163
F16 -0.01016 -0.00080 -0.02918
F17 -0.00002 0.00020 0.00057
F18 0.00093 0.00181 -0.00042
F19 -0.00136 0.00239 -0.00184
F20 -0.00031 -0.00037 -0.00021
F21 0.00156 -0.00477 -0.00332
F22 -0.00026 -0.00036 -0.00121
F23 -0.00069 -0.00137 -0.00133
F24 -0.00079 0.00356 0.00054
F25 -0.00050 0.00017 -0.00079
F26 -0.00024 -0.00091 -0.00089
F27 -0.00012 -0.00092 0.00137
F28 0.00167 -0.00132 0.00012
F29 0.00060 0.00055 -0.00072
F30 0.02829 0.00416 -0.00520
F31 -0.00078 0.00012 -0.00127
F32 -0.00047 -0.00105 -0.00029
F33 -0.00003 -0.00381 -0.00092
F34 -0.03957 -0.02815 0.00021
F35 -0.00011 -0.00013 0.00004
F36 -0.00038 0.00119 0.00082
Na1 -0.00039 -0.00313 -0.00107
Na2 -0.00198 0.00313 -0.00020
Na3 -0.00045 0.00154 0.00123
Na4 0.00000 -0.00107 -0.00031
Na5 -0.00039 0.00136 0.00018
Na6 -0.00039 -0.00159 -0.00175
Na7 0.00091 0.00293 -0.00024
Si1 -0.00017 0.00073 0.00143
Si2 0.00827 -0.05620 -0.00212
Si3 0.00167 0.00080 -0.00055
Si4 0.00473 0.00418 -0.00187
Si5 -0.00096 0.00618 -0.00236
Si6 -0.00064 -0.00166 -0.00371
K1 -0.00109 -0.00174 -0.00100
K2 -0.00085 0.00143 0.00078
K3 0.00102 -0.00248 -0.00254

F6 moved by -0.00005 -0.00699 0.01327
Li1 -0.00033 0.00156 -0.00050
Li2 -0.00105 -0.00060 -0.00130
Li3 0.00400 0.00426 -0.00311
Li4 0.00061 0.00046 0.00126
Li5 -0.00150 0.00040 -0.00395
Li6 0.00133 -0.00246 0.00002
Li7 0.00013 -0.00580 0.00408
Li8 0.00084 0.00026 -0.00120
O1 -0.00045 -0.00131 -0.00070
O2 -0.00248 -0.00180 0.00277
O3 0.00532 0.00287 -0.00021
F1 0.00188 0.00069 0.00121
F2 -0.00241 -0.00246 -0.00047
F3 -0.00093 0.00030 0.00101
F4 -0.00056 -0.00264 0.00028
F5 -0.00086 -0.00014 0.00127
F6 -0.05368 0.03268 -0.12136
F7 0.00093 -0.00179 0.00186
F8 0.00174 0.00026 0.00368
F9 -0.00019 -0.00060 0.00061
F10 0.00108 -0.00069 -0.00237
F11 -0.00033 0.00157 -0.00050
F12 0.03291 -0.02809 0.03617
F13 0.00063 -0.00074 0.00108
F14 -0.00074 -0.00185 -0.00031
F15 -0.00043 -0.00199 0.00112
F16 0.01026 0.02442 0.03352
F17 -0.00002 -0.00034 0.00174
F18 0.00102 0.00160 -0.00018
F19 0.00722 0.00503 0.00429
F20 0.00016 -0.00028 0.00168
F21 -0.00016 0.00172 -0.00128
F22 -0.00047 0.00080 0.00056
F23 -0.00027 -0.00005 -0.00017
F24 -0.00420 0.00103 0.01090
F25 -0.00056 -0.00021 0.00045
F26 -0.00026 0.00022 -0.00206
F27 0.00035 -0.00041 0.00228
F28 0.00231 -0.00244 0.00037
F29 0.00062 0.00157 -0.00076
F30 -0.00455 0.00634 -0.00983
F31 -0.00053 -0.00042 -0.00060
F32 -0.00044 -0.00037 0.00015
F33 0.00000 -0.00096 -0.00048
F34 -0.02106 -0.01634 -0.01053
F35 0.00014 0.00033 0.00109
F36 0.00042 0.00054 -0.00029
Na1 -0.00141 -0.00181 0.00182
Na2 -0.00102 0.00177 0.00236
Na3 -0.00064 -0.00021 0.00078
Na4 0.00055 -0.00035 -0.00189
Na5 -0.00024 0.00031 -0.00066
Na6 -0.00134 -0.00027 -0.00263
Na7 0.00029 0.00137 0.00052
Si1 -0.00030 -0.00075 -0.00131
Si2 0.02600 -0.02152 0.06125
Si3 0.00179 0.00144 -0.00225
Si4 0.00244 0.00162 0.00127
Si5 -0.00115 0.00289 -0.00313
Si6 -0.00129 0.00141 -0.00324
K1 -0.00066 0.00029 0.00258
K2 -0.00097 -0.00067 -0.00294
K3 0.00258 0.00033 -0.00389

F6 moved by 0.00005 0.00699 -0.01327
Li1 0.00008 0.00087 0.00182
Li2 0.00021 0.00156 0.00114
Li3 -0.00545 -0.00211 0.00261
Li4 0.00082 0.00102 0.00083
Li5 0.00311 0.00018 0.00435
Li6 -0.00328 0.00282 -0.00007
Li7 -0.00039 0.00594 -0.00423
Li8 0.00111 0.00044 0.00074
O1 -0.00073 0.00030 0.00011
O2 -0.00200 0.00088 0.00015
O3 -0.00429 -0.00435 0.00250
F1 0.00243 -0.00059 0.00126
F2 0.00338 0.00380 0.00084
F3 -0.00121 0.00148 -0.00121
F4 0.00027 -0.00128 -0.00075
F5 -0.00013 0.00038 0.00010
F6 0.05550 -0.03334 0.12326
F7 -0.00036 0.00350 0.00078
F8 0.00115 0.00142 0.00324
F9 -0.00042 0.00042 -0.00333
F10 0.00090 0.00131 -0.00107
F11 0.00237 -0.00180 0.00038
F12 -0.03642 0.02863 -0.03581
F13 0.00073 0.00086 0.00002
F14 0.00002 0.00000 0.00075
F15 0.00097 0.00189 -0.00197
F16 -0.01279 -0.02412 -0.03188
F17 -0.00005 -0.00101 0.00070
F18 0.00123 0.00314 -0.00150
F19 -0.00555 -0.00441 -0.00344
F20 -0.00084 -0.00067 -0.00133
F21 0.00073 -0.00161 0.00200
F22 -0.00067 -0.00102 -0.00041
F23 -0.00049 -0.00143 -0.00090
F24 0.00348 -0.00022 -0.01054
F25 -0.00037 0.00081 -0.00231
F26 0.00046 -0.00007 0.00048
F27 -0.00037 0.00007 0.00075
F28 0.00071 -0.00073 -0.00147
F29 0.00032 -0.00110 0.00123
F30 0.00454 -0.00640 0.00888
F31 -0.00113 0.00032 -0.00374
F32 -0.00015 0.00099 -0.00023
F33 0.00004 -0.00150 0.00072
F34 0.02144 0.01752 0.01052
F35 -0.00039 -0.00103 0.00000
F36 -0.00037 0.00227 0.00039
Na1 0.00118 0.00017 -0.00299
Na2 0.00108 -0.00253 -0.00230
Na3 -0.00058 -0.00054 0.00069
Na4 -0.00053 -0.00178 0.00213
Na5 -0.00013 0.00044 0.00003
Na6 0.00258 -0.00139 0.00259
Na7 -0.00058 -0.00111 -0.00081
Si1 0.00295 0.00581 -0.00086
Si2 -0.02904 0.01997 -0.06721
Si3 0.00049 -0.00451 0.00634
Si4 -0.00026 -0.00438 -0.00159
Si5 -0.00091 -0.00206 -0.00303
Si6 -0.00036 -0.00311 0.00196
K1 -0.00041 0.00072 -0.00320
K2 -0.00094 0.00228 0.00081
K3 -0.00260 -0.00205 0.00304

F7 moved by 0.01500 -0.00001 0.00002
Li1 -0.00356 0.00021 -0.00112
Li2 -0.00088 0.00062 -0.00041
Li3 -0.00036 0.00117 -0.00004
Li4 0.00087 0.00080 0.00186
Li5 0.00015 0.00009 0.00043
Li6 -0.00048 0.00002 -0.00013
Li7 -0.00073 0.00011 -0.00040
Li8 0.00101 0.00042 -0.00013
O1 0.02669 -0.01845 -0.02821
O2 -0.00351 -0.00035 0.00107
O3 -0.00069 -0.00131 0.00084
F1 0.00290 0.00049 0.00142
F2 0.00321 0.00146 0.00008
F3 -0.00098 0.00030 -0.00053
F4 -0.00036 -0.00195 0.00025
F5 -0.00195 0.02695 -0.00651
F6 -0.00040 -0.00096 0.00022
F7 -0.10279 0.03724 0.01588
F8 0.00157 0.00077 0.00340
F9 -0.00072 -0.00271 -0.00495
F10 0.00565 0.00047 -0.00352
F11 0.00125 -0.00004 0.00002
F12 -0.00226 -0.00697 0.00400
F13 0.00502 0.00046 0.00243
F14 -0.00378 0.01371 0.01545
F15 0.00015 -0.00020 -0.00095
F16 -0.00119 -0.00037 0.00104
F17 0.00027 -0.00045 0.00114
F18 0.00133 0.00273 -0.00066
F19 0.00118 0.00046 0.00044
F20 0.00162 -0.00031 0.00048
F21 0.00026 0.00004 0.00081
F22 -0.00100 -0.00031 0.00025
F23 -0.00012 -0.00077 -0.00081
F24 -0.00044 0.00061 -0.00057
F25 -0.00101 -0.00020 -0.00121
F26 0.00056 0.00190 -0.00295
F27 0.01551 -0.02788 0.01641
F28 0.00239 -0.00171 -0.00036
F29 0.00095 -0.00045 0.00050
F30 -0.00097 0.00000 0.00027
F31 0.00033 0.00168 0.00205
F32 -0.00086 -0.00021 -0.00097
F33 -0.00352 -0.00328 -0.00008
F34 -0.00007 0.00006 0.00023
F35 0.00017 -0.00085 0.00038
F36 0.00714 0.00580 -0.00300
Na1 -0.00019 -0.00150 -0.00037
Na2 0.00415 -0.00057 -0.00192
Na3 -0.00121 -0.00037 0.00067
Na4 0.00379 -0.00181 0.00050
Na5 -0.00330 -0.00055 -0.00046
Na6 0.00513 0.00164 0.00067
Na7 -0.00023 0.00198 0.00092
Si1 0.00052 0.00304 -0.00105
Si2 0.00139 0.00313 -0.00429
Si3 0.00299 0.00092 0.00538
Si4 -0.01465 -0.01010 0.00212
Si5 0.05866 -0.02533 -0.01126
Si6 -0.00108 -0.00148 -0.00294
K1 -0.00066 0.00006 -0.00056
K2 0.00006 0.00118 -0.00090
K3 -0.00281 0.00091 -0.00040

F7 moved by -0.01500 0.00001 -0.00002
Li1 0.00329 0.00220 0.00246
Li2 0.00005 0.00035 0.00025
Li3 -0.00120 0.00094 -0.00048
Li4 0.00056 0.00068 0.00023
Li5 0.00151 0.00049 0.00003
Li6 -0.00150 0.00036 0.00002
Li7 0.00051 0.00028 0.00023
Li8 0.00094 0.00028 -0.00033
O1 -0.02826 0.01796 0.02834
O2 -0.00097 -0.00056 0.00185
O3 0.00169 -0.00018 0.00139
F1 0.00141 -0.00040 0.00104
F2 -0.00225 -0.00014 0.00029
F3 -0.00116 0.00148 0.00032
F4 0.00007 -0.00197 -0.00070
F5 0.00067 -0.02672 0.00788
F6 -0.00104 -0.00019 -0.00085
F7 0.10442 -0.03735 -0.01397
F8 0.00132 0.00090 0.00351
F9 0.00010 0.00250 0.00217
F10 -0.00368 0.00017 0.00008
F11 0.00080 -0.00021 -0.00016
F12 0.00001 0.00637 -0.00241
F13 -0.00362 -0.00032 -0.00133
F14 0.00285 -0.01566 -0.01512
F15 0.00041 0.00011 0.00008
F16 -0.00111 0.00130 0.00110
F17 -0.00033 -0.00090 0.00128
F18 0.00092 0.00201 -0.00103
F19 0.00037 0.00007 0.00037
F20 -0.00231 -0.00064 -0.00013
F21 0.00032 0.00009 -0.00006
F22 -0.00013 0.00008 -0.00009
F23 -0.00063 -0.00071 -0.00026
F24 -0.00015 0.00017 0.00059
F25 0.00008 0.00080 -0.00065
F26 -0.00036 -0.00174 0.00138
F27 -0.01572 0.02821 -0.01377
F28 0.00062 -0.00146 -0.00075
F29 -0.00002 0.00091 -0.00002
F30 0.00040 0.00006 -0.00104
F31 -0.00202 -0.00178 -0.00645
F32 0.00028 0.00084 0.00089
F33 0.00359 0.00078 0.00031
F34 0.00047 0.00098 0.00006
F35 -0.00042 0.00014 0.00071
F36 -0.00729 -0.00312 0.00321
Na1 -0.00003 -0.00014 -0.00081
Na2 -0.00405 -0.00024 0.00198
Na3 0.00000 -0.00038 0.00080
Na4 -0.00377 -0.00040 -0.00013
Na5 0.00295 0.00128 -0.00017
Na6 -0.00383 -0.00337 -0.00072
Na7 -0.00006 -0.00170 -0.00121
Si1 0.00215 0.00208 -0.00107
Si2 -0.00209 -0.00381 -0.00088
Si3 -0.00072 -0.00399 -0.00124
Si4 0.01675 0.00726 -0.00245
Si5 -0.06050 0.02729 0.00543
Si6 -0.00055 -0.00024 0.00166
K1 -0.00043 0.00100 -0.00007
K2 -0.00199 0.00045 -0.00122
K3 0.00278 -0.00260 -0.00044

F7 moved by -0.00225 0.01483 -0.00002
Li1 0.00154 0.00621 0.00197
Li2 -0.00003 0.00010 0.00124
Li3 -0.00070 0.00113 -0.00055
Li4 0.00073 0.00059 0.00084
Li5 0.00102 0.00128 0.00095
Li6 -0.00117 0.00060 0.00158
Li7 0.00055 0.00049 0.00131
Li8 0.00068 -0.00108 -0.00063
O1 -0.02626 -0.00136 0.01896
O2 -0.00153 -0.00010 0.00383
O3 0.00315 0.00362 0.00135
F1 0.00360 0.00264 0.00168
F2 -0.00029 -0.00135 -0.00098
F3 -0.00171 0.00256 0.00086
F4 -0.00014 -0.00298 0.00017
F5 0.02260 0.05042 -0.01632
F6 -0.00225 0.00135 -0.00235
F7 0.05528 -0.27119 -0.03150
F8 0.00192 0.00109 0.00469
F9 -0.00139 0.00406 0.00634
F10 -0.00209 -0.00111 -0.00010
F11 0.00129 0.00147 0.00000
F12 -0.00396 0.02070 -0.00991
F13 -0.00124 -0.00328 -0.00033
F14 0.01005 0.01546 0.02718
F15 -0.00047 0.00025 0.00180
F16 -0.00226 0.00433 0.00196
F17 0.00035 0.00186 0.00106
F18 0.00150 0.00301 0.00001
F19 0.00056 0.00005 -0.00053
F20 -0.00121 -0.00145 -0.00149
F21 0.00014 -0.00070 -0.00081
F22 -0.00059 0.00026 -0.00135
F23 -0.00042 -0.00022 -0.00052
F24 -0.00036 -0.00070 -0.00083
F25 -0.00027 0.00205 0.00044
F26 -0.00014 -0.00296 -0.00041
F27 -0.02894 0.02334 -0.01705
F28 0.00216 -0.00233 0.00022
F29 0.00070 0.00268 0.00019
F30 0.00064 0.00080 -0.00279
F31 0.00237 -0.00084 0.00283
F32 -0.00024 0.00127 0.00183
F33 -0.00177 0.00420 0.00260
F34 0.00007 0.00258 -0.00015
F35 -0.00052 0.00177 0.00110
F36 0.00736 -0.00220 -0.00467
Na1 -0.00061 -0.00109 0.00047
Na2 -0.00124 0.00524 0.00433
Na3 -0.00068 -0.00030 -0.00044
Na4 -0.00086 0.00808 -0.00653
Na5 -0.00227 0.00042 -0.00043
Na6 -0.00165 -0.00122 -0.00092
Na7 0.00066 -0.00171 -0.00225
Si1 -0.00097 -0.00562 -0.00241
Si2 -0.00174 -0.01410 0.00304
Si3 0.00080 -0.00690 -0.00629
Si4 0.00850 0.01877 0.00284
Si5 -0.03777 0.13932 0.02348
Si6 -0.00242 -0.00054 -0.00612
K1 -0.00106 -0.00225 -0.00171
K2 -0.00044 -0.00318 0.00007
K3 0.00353 -0.00331 -0.00092

F7 moved by 0.00225 -0.01483 0.00002
Li1 -0.00181 -0.00376 -0.00066
Li2 -0.00081 0.00087 -0.00139
Li3 -0.00085 0.00098 0.00002
Li4 0.00070 0.00089 0.00126
Li5 0.00063 -0.00069 -0.00050
Li6 -0.00082 -0.00021 -0.00169
Li7 -0.00078 -0.00012 -0.00148
Li8 0.00127 0.00178 0.00019
O1 0.02507 0.00020 -0.01945
O2 -0.00295 -0.00081 -0.00091
O3 -0.00217 -0.00514 0.00089
F1 0.00072 -0.00255 0.00078
F2 0.00125 0.00269 0.00134
F3 -0.00043 -0.00078 -0.00107
F4 -0.00014 -0.00095 -0.00061
F5 -0.02266 -0.04858 0.01703
F6 0.00083 -0.00252 0.00175
F7 -0.04936 0.25581 0.02941
F8 0.00097 0.00059 0.00223
F9 0.00080 -0.00424 -0.00915
F10 0.00409 0.00174 -0.00337
F11 0.00075 -0.00171 -0.00013
F12 0.00192 -0.02190 0.01186
F13 0.00260 0.00341 0.00143
F14 -0.01054 -0.01722 -0.02627
F15 0.00103 -0.00033 -0.00267
F16 -0.00003 -0.00342 0.00017
F17 -0.00042 -0.00321 0.00136
F18 0.00076 0.00175 -0.00169
F19 0.00099 0.00047 0.00134
F20 0.00052 0.00049 0.00183
F21 0.00043 0.00084 0.00155
F22 -0.00055 -0.00049 0.00150
F23 -0.00033 -0.00126 -0.00057
F24 -0.00023 0.00147 0.00086
F25 -0.00067 -0.00145 -0.00232
F26 0.00033 0.00314 -0.00118
F27 0.02806 -0.02309 0.01948
F28 0.00085 -0.00083 -0.00131
F29 0.00024 -0.00224 0.00029
F30 -0.00123 -0.00074 0.00204
F31 -0.00402 0.00079 -0.00713
F32 -0.00035 -0.00064 -0.00193
F33 0.00180 -0.00668 -0.00234
F34 0.00033 -0.00155 0.00046
F35 0.00027 -0.00249 -0.00001
F36 -0.00733 0.00507 0.00476
Na1 0.00040 -0.00056 -0.00166
Na2 0.00132 -0.00608 -0.00417
Na3 -0.00055 -0.00046 0.00192
Na4 0.00088 -0.01030 0.00675
Na5 0.00190 0.00037 -0.00022
Na6 0.00263 -0.00122 0.00068
Na7 -0.00094 0.00201 0.00197
Si1 0.00365 0.01074 0.00028
Si2 0.00107 0.01350 -0.00829
Si3 0.00147 0.00381 0.01045
Si4 -0.00645 -0.02169 -0.00310
Si5 0.03027 -0.12207 -0.02444
Si6 0.00079 -0.00119 0.00480
K1 -0.00004 0.00331 0.00106
K2 -0.00147 0.00480 -0.00217
K3 -0.00358 0.00157 0.00008

F7 moved by -0.00005 -0.00699 0.01327
Li1 -0.00311 -0.00105 0.00085
Li2 -0.00073 0.00134 -0.00149
Li3 -0.00069 0.00085 -0.00174
Li4 0.00074 0.00096 -0.00044
Li5 0.00122 0.00031 -0.00108
Li6 -0.00090 0.00115 -0.00215
Li7 -0.00060 0.00096 -0.00148
Li8 0.00092 0.00047 -0.00024
O1 -0.02037 0.01474 0.00432
O2 -0.00261 0.00066 0.00258
O3 -0.00111 -0.00302 0.00024
F1 0.00112 -0.00140 0.00043
F2 0.00045 0.00074 0.00046
F3 -0.00122 0.00124 0.00034
F4 0.00012 -0.00148 0.00102
F5 -0.01697 -0.04309 0.00333
F6 0.00012 -0.00175 0.00101
F7 -0.00325 0.09610 -0.09898
F8 0.00168 0.00129 0.00438
F9 -0.00081 0.00242 -0.00011
F10 -0.00066 0.00070 -0.00069
F11 0.00097 -0.00084 -0.00058
F12 0.00149 -0.01590 0.00590
F13 -0.00050 0.00124 -0.00271
F14 0.00547 0.02068 0.00802
F15 0.00004 0.00036 0.00032
F16 -0.00041 -0.00164 0.00007
F17 -0.00016 -0.00145 0.00066
F18 0.00143 0.00330 -0.00046
F19 0.00082 -0.00028 0.00173
F20 0.00014 -0.00055 0.00119
F21 0.00070 -0.00060 0.00258
F22 -0.00047 -0.00105 0.00182
F23 -0.00030 -0.00103 0.00028
F24 -0.00085 -0.00001 0.00252
F25 -0.00030 0.00060 -0.00092
F26 -0.00034 -0.00014 0.00073
F27 0.02761 -0.02682 0.00940
F28 0.00179 -0.00120 0.00015
F29 0.00020 -0.00014 -0.00041
F30 -0.00071 -0.00102 0.00117
F31 0.00152 0.00257 0.00088
F32 -0.00030 0.00118 0.00113
F33 0.00098 -0.00149 -0.00458
F34 0.00015 -0.00031 0.00061
F35 0.00020 -0.00145 -0.00028
F36 -0.00613 0.00006 0.00058
Na1 0.00023 0.00018 -0.00155
Na2 0.00004 -0.00116 0.00303
Na3 -0.00083 -0.00072 -0.00051
Na4 -0.00015 -0.00876 0.01864
Na5 0.00149 0.00043 0.00177
Na6 0.00076 -0.00225 0.00366
Na7 -0.00006 -0.00110 -0.00051
Si1 0.00270 0.00577 0.00190
Si2 0.00068 0.00777 -0.00530
Si3 0.00123 -0.00432 -0.00047
Si4 0.00769 -0.00113 0.00039
Si5 0.00415 -0.04097 0.04291
Si6 -0.00160 -0.00332 -0.00449
K1 -0.00065 0.00024 0.00007
K2 -0.00130 0.00346 -0.00133
K3 -0.00069 -0.00041 0.00136

F7 moved by 0.00005 0.00699 -0.01327
Li1 0.00285 0.00348 0.00047
Li2 -0.00011 -0.00037 0.00133
Li3 -0.00086 0.00127 0.00122
Li4 0.00070 0.00052 0.00253
Li5 0.00043 0.00029 0.00153
Li6 -0.00108 -0.00076 0.00204
Li7 0.00037 -0.00058 0.00132
Li8 0.00103 0.00022 -0.00021
O1 0.01931 -0.01565 -0.00518
O2 -0.00186 -0.00159 0.00034
O3 0.00210 0.00151 0.00199
F1 0.00319 0.00149 0.00203
F2 0.00052 0.00059 -0.00010
F3 -0.00093 0.00054 -0.00055
F4 -0.00041 -0.00245 -0.00148
F5 0.01643 0.04430 -0.00187
F6 -0.00155 0.00059 -0.00163
F7 0.00396 -0.09595 0.10281
F8 0.00120 0.00038 0.00254
F9 0.00020 -0.00260 -0.00261
F10 0.00269 -0.00006 -0.00278
F11 0.00107 0.00059 0.00044
F12 -0.00357 0.01488 -0.00420
F13 0.00187 -0.00110 0.00381
F14 -0.00619 -0.02247 -0.00782
F15 0.00052 -0.00045 -0.00119
F16 -0.00188 0.00255 0.00205
F17 0.00009 0.00010 0.00177
F18 0.00082 0.00145 -0.00123
F19 0.00073 0.00080 -0.00092
F20 -0.00083 -0.00041 -0.00084
F21 -0.00011 0.00074 -0.00182
F22 -0.00067 0.00083 -0.00166
F23 -0.00046 -0.00046 -0.00136
F24 0.00027 0.00080 -0.00251
F25 -0.00063 0.00001 -0.00094
F26 0.00053 0.00034 -0.00233
F27 -0.02836 0.02710 -0.00650
F28 0.00121 -0.00197 -0.00125
F29 0.00073 0.00058 0.00089
F30 0.00013 0.00107 -0.00194
F31 -0.00321 -0.00267 -0.00524
F32 -0.00029 -0.00056 -0.00122
F33 -0.00093 -0.00103 0.00483
F34 0.00025 0.00133 -0.00031
F35 -0.00045 0.00073 0.00137
F36 0.00607 0.00277 -0.00049
Na1 -0.00043 -0.00182 0.00037
Na2 0.00003 0.00014 -0.00200
Na3 -0.00039 -0.00005 0.00199
Na4 0.00029 0.00704 -0.02053
Na5 -0.00184 0.00033 -0.00241
Na6 0.00051 0.00059 -0.00369
Na7 -0.00023 0.00140 0.00023
Si1 -0.00003 -0.00065 -0.00402
Si2 -0.00136 -0.00837 0.00010
Si3 0.00103 0.00124 0.00460
Si4 -0.00565 -0.00186 -0.00069
Si5 -0.00629 0.04196 -0.04863
Si6 -0.00002 0.00162 0.00321
K1 -0.00044 0.00083 -0.00071
K2 -0.00061 -0.00184 -0.00079
K3 0.00067 -0.00132 -0.00220

F8 moved by 0.01500 -0.00001 0.00002
Li1 0.00147 0.00167 0.00129
Li2 0.00025 0.00058 -0.00007
Li3 -0.00506 -0.00165 0.00088
Li4 0.00114 0.00149 0.00123
Li5 -0.00070 0.00255 0.00087
Li6 -0.00159 -0.00048 0.00019
Li7 -0.00039 0.00046 -0.00004
Li8 0.00203 0.00067 -0.00043
O1 -0.00046 -0.00062 -0.00056
O2 0.04717 -0.01541 0.03534
O3 -0.00030 -0.00096 0.00067
F1 0.00186 -0.00005 0.00170
F2 0.00033 0.00062 0.00023
F3 0.00053 0.00049 -0.00028
F4 0.00254 0.01567 0.01451
F5 -0.00022 0.00035 0.00113
F6 0.00064 -0.00079 -0.00009
F7 0.00041 0.00134 0.00185
F8 -0.11330 -0.00082 -0.06569
F9 0.00416 0.00054 0.00285
F10 -0.00004 0.00061 -0.00167
F11 0.00013 -0.00068 0.00113
F12 -0.00086 -0.00049 0.00089
F13 0.00046 0.00016 0.00044
F14 0.00059 -0.00014 0.00099
F15 0.00810 0.00093 -0.00428
F16 -0.00040 0.00010 0.00110
F17 -0.00045 -0.00097 0.00159
F18 -0.00810 0.00509 -0.00515
F19 0.00040 -0.00081 0.00009
F20 -0.00057 -0.00142 -0.00009
F21 0.00069 0.00032 0.00021
F22 -0.00070 0.00027 0.00014
F23 -0.00098 -0.00094 -0.00062
F24 0.00157 0.00101 -0.00008
F25 -0.00054 -0.00276 0.00156
F26 -0.00024 0.00006 -0.00108
F27 0.00004 0.00011 0.00203
F28 0.00558 -0.01327 -0.02798
F29 -0.00107 0.00002 0.00007
F30 0.00011 0.00036 -0.00105
F31 -0.00423 0.00051 0.00022
F32 0.00146 -0.00211 -0.00103
F33 0.00083 -0.00086 0.00042
F34 0.00251 0.00204 -0.00189
F35 -0.00052 -0.00056 0.00094
F36 -0.00019 0.00140 0.00014
Na1 0.00107 -0.00017 -0.00036
Na2 -0.00025 -0.00059 0.00016
Na3 -0.00076 -0.00311 0.00185
Na4 -0.00087 -0.00218 -0.00140
Na5 0.00005 0.00019 -0.00076
Na6 0.00094 -0.00070 -0.00099
Na7 0.00532 -0.00079 0.00042
Si1 0.00372 0.00321 -0.00267
Si2 -0.00251 -0.00145 -0.00085
Si3 -0.01609 0.00861 0.00054
Si4 0.00224 -0.00162 -0.00002
Si5 -0.00259 -0.00073 -0.00446
Si6 0.06428 0.00489 0.04571
K1 0.00318 0.00058 0.00240
K2 -0.00130 0.00099 -0.00160
K3 -0.00043 -0.00080 -0.00062

F8 moved by -0.01500 0.00001 -0.00002
Li1 -0.00171 0.00077 0.00008
Li2 -0.00109 0.00040 -0.00009
Li3 0.00354 0.00372 -0.00142
Li4 0.00031 -0.00001 0.00085
Li5 0.00233 -0.00194 -0.00044
Li6 -0.00038 0.00088 -0.00030
Li7 0.00016 -0.00008 -0.00013
Li8 -0.00005 -0.00001 0.00000
O1 -0.00073 -0.00041 -0.00004
O2 -0.05044 0.01419 -0.03132
O3 0.00130 -0.00052 0.00156
F1 0.00246 0.00015 0.00075
F2 0.00062 0.00070 0.00012
F3 -0.00265 0.00128 0.00009
F4 -0.00303 -0.01948 -0.01489
F5 -0.00076 -0.00012 0.00022
F6 -0.00209 -0.00034 -0.00054
F7 0.00016 0.00034 0.00078
F8 0.11529 0.00241 0.07086
F9 -0.00473 -0.00069 -0.00550
F10 0.00202 0.00002 -0.00177
F11 0.00193 0.00045 -0.00129
F12 -0.00134 -0.00006 0.00067
F13 0.00090 -0.00004 0.00064
F14 -0.00131 -0.00173 -0.00057
F15 -0.00759 -0.00103 0.00346
F16 -0.00191 0.00086 0.00103
F17 0.00038 -0.00035 0.00080
F18 0.01037 -0.00003 0.00303
F19 0.00116 0.00133 0.00073
F20 -0.00011 0.00044 0.00042
F21 -0.00011 -0.00019 0.00054
F22 -0.00044 -0.00051 0.00002
F23 0.00022 -0.00053 -0.00046
F24 -0.00217 -0.00023 0.00010
F25 -0.00042 0.00333 -0.00339
F26 0.00043 0.00010 -0.00049
F27 -0.00007 -0.00046 0.00098
F28 -0.00236 0.01014 0.02702
F29 0.00202 0.00044 0.00042
F30 -0.00069 -0.00029 0.00028
F31 0.00253 -0.00060 -0.00460
F32 -0.00205 0.00271 0.00095
F33 -0.00080 -0.00162 -0.00020
F34 -0.00211 -0.00096 0.00217
F35 0.00027 -0.00014 0.00014
F36 0.00025 0.00140 -0.00006
Na1 -0.00129 -0.00146 -0.00083
Na2 0.00032 -0.00018 -0.00008
Na3 -0.00050 0.00236 -0.00041
Na4 0.00089 0.00004 0.00167
Na5 -0.00042 0.00057 0.00015
Na6 0.00031 -0.00097 0.00096
Na7 -0.00525 0.00084 -0.00100
Si1 -0.00108 0.00185 0.00060
Si2 0.00185 0.00068 -0.00431
Si3 0.01836 -0.01163 0.00351
Si4 -0.00006 -0.00116 -0.00028
Si5 0.00053 0.00162 -0.00163
Si6 -0.06624 -0.00643 -0.04547
K1 -0.00465 0.00049 -0.00340
K2 -0.00061 0.00062 -0.00050
K3 0.00041 -0.00094 -0.00021

F8 moved by -0.00225 0.01483 -0.00002
Li1 -0.00045 0.00087 -0.00183
Li2 -0.00016 -0.00156 -0.00048
Li3 -0.00320 0.00386 -0.00004
Li4 0.00128 -0.00092 0.00126
Li5 0.00276 -0.00147 -0.00062
Li6 -0.00171 -0.00143 0.00020
Li7 0.00027 -0.00118 0.00040
Li8 0.00202 -0.00187 0.00154
O1 -0.00163 -0.00013 0.00107
O2 -0.01985 -0.00743 -0.01049
O3 0.00043 -0.00096 -0.00027
F1 0.00232 0.00006 0.00089
F2 0.00080 0.00211 0.00023
F3 -0.00066 0.00074 -0.00050
F4 0.02100 0.01831 0.02453
F5 -0.00055 0.00015 0.00129
F6 -0.00113 -0.00048 -0.00097
F7 0.00020 0.00100 0.00186
F8 0.01694 -0.07647 -0.00914
F9 -0.00193 -0.00119 -0.00348
F10 -0.00068 0.00451 0.00152
F11 0.00140 -0.00028 -0.00196
F12 -0.00098 0.00021 0.00020
F13 0.00077 0.00033 0.00204
F14 -0.00002 -0.00104 0.00097
F15 -0.00121 -0.00131 0.00026
F16 -0.00105 0.00036 0.00053
F17 -0.00013 0.00010 -0.00073
F18 0.00185 0.01411 -0.03415
F19 -0.00013 0.00284 0.00036
F20 -0.00070 0.00078 0.00132
F21 0.00056 0.00145 0.00032
F22 -0.00060 0.00170 0.00017
F23 -0.00085 0.00157 -0.00084
F24 0.00040 0.00051 0.00015
F25 -0.00096 0.00070 -0.00177
F26 -0.00043 0.00133 -0.00100
F27 0.00036 -0.00008 0.00279
F28 -0.00865 -0.00027 0.02544
F29 0.00071 -0.00176 0.00057
F30 0.00037 0.00046 -0.00150
F31 0.00045 -0.00384 -0.00121
F32 -0.00088 0.00067 -0.00021
F33 -0.00020 -0.00151 0.00051
F34 0.00066 -0.00037 -0.00023
F35 -0.00022 -0.00018 0.00018
F36 -0.00009 0.00192 0.00022
Na1 -0.00029 -0.00403 0.00146
Na2 -0.00001 -0.00119 -0.00005
Na3 -0.00298 -0.00442 0.00137
Na4 -0.00092 -0.00021 -0.00125
Na5 -0.00021 0.00033 -0.00126
Na6 0.00068 -0.00054 0.00063
Na7 -0.00054 0.00378 -0.00090
Si1 0.00079 0.00347 0.00203
Si2 -0.00083 -0.00017 -0.00008
Si3 0.00559 -0.00291 0.00403
Si4 0.00297 -0.00571 -0.00314
Si5 -0.00096 0.00078 -0.00591
Si6 -0.00689 0.05349 0.00584
K1 -0.00180 0.00281 -0.00131
K2 -0.00098 0.00024 -0.00093
K3 -0.00007 -0.00065 0.00005

F8 moved by 0.00225 -0.01483 0.00002
Li1 0.00020 0.00158 0.00319
Li2 -0.00068 0.00253 0.00032
Li3 0.00166 -0.00171 -0.00050
Li4 0.00014 0.00240 0.00082
Li5 -0.00111 0.00209 0.00105
Li6 -0.00027 0.00181 -0.00031
Li7 -0.00048 0.00156 -0.00056
Li8 -0.00007 0.00254 -0.00199
O1 0.00047 -0.00089 -0.00168
O2 0.01512 0.00680 0.01331
O3 0.00059 -0.00051 0.00249
F1 0.00199 0.00004 0.00157
F2 0.00015 -0.00081 0.00012
F3 -0.00149 0.00106 0.00030
F4 -0.02078 -0.02183 -0.02441
F5 -0.00043 0.00009 0.00006
F6 -0.00032 -0.00067 0.00033
F7 0.00037 0.00068 0.00076
F8 -0.01420 0.07816 0.01598
F9 0.00129 0.00102 0.00073
F10 0.00269 -0.00397 -0.00503
F11 0.00065 0.00005 0.00179
F12 -0.00122 -0.00076 0.00136
F13 0.00058 -0.00021 -0.00098
F14 -0.00070 -0.00081 -0.00054
F15 0.00173 0.00123 -0.00109
F16 -0.00125 0.00058 0.00161
F17 0.00006 -0.00144 0.00314
F18 0.00031 -0.00937 0.03307
F19 0.00168 -0.00231 0.00046
F20 0.00001 -0.00176 -0.00098
F21 0.00001 -0.00132 0.00044
F22 -0.00054 -0.00193 -0.00001
F23 0.00010 -0.00305 -0.00022
F24 -0.00099 0.00025 -0.00013
F25 0.00003 -0.00006 -0.00011
F26 0.00063 -0.00118 -0.00057
F27 -0.00038 -0.00027 0.00022
F28 0.01159 -0.00311 -0.02638
F29 0.00023 0.00223 -0.00010
F30 -0.00093 -0.00040 0.00071
F31 -0.00212 0.00373 -0.00318
F32 0.00029 0.00000 0.00016
F33 0.00025 -0.00095 -0.00028
F34 -0.00026 0.00141 0.00054
F35 -0.00003 -0.00052 0.00089
F36 0.00015 0.00089 -0.00014
Na1 0.00007 0.00236 -0.00263
Na2 0.00008 0.00041 0.00013
Na3 0.00178 0.00368 0.00006
Na4 0.00093 -0.00191 0.00151
Na5 -0.00015 0.00043 0.00064
Na6 0.00056 -0.00113 -0.00064
Na7 0.00038 -0.00356 0.00048
Si1 0.00187 0.00160 -0.00411
Si2 0.00013 -0.00055 -0.00508
Si3 -0.00322 -0.00031 0.00008
Si4 -0.00084 0.00296 0.00289
Si5 -0.00113 0.00008 -0.00020
Si6 0.00501 -0.05546 -0.00804
K1 0.00076 -0.00180 0.00069
K2 -0.00094 0.00137 -0.00118
K3 0.00007 -0.00109 -0.00088

F8 moved by -0.00005 -0.00699 0.01327
Li1 -0.00054 -0.00116 -0.00193
Li2 -0.00045 0.00070 0.00025
Li3 -0.00040 -0.00043 0.00377
Li4 0.00047 0.00181 0.00200
Li5 0.00166 -0.00213 0.00274
Li6 -0.00098 0.00018 0.00085
Li7 -0.00028 0.00101 0.00063
Li8 -0.00091 0.00510 -0.00342
O1 -0.00073 0.00076 0.00027
O2 0.02947 -0.00363 0.01130
O3 -0.00074 -0.00307 0.00325
F1 0.00302 -0.00069 0.00395
F2 0.00043 0.00075 0.00049
F3 -0.00166 0.00024 -0.00025
F4 0.00186 0.00467 -0.00592
F5 -0.00043 0.00074 0.00166
F6 -0.00040 -0.00183 -0.00045
F7 0.00027 0.00183 0.00251
F8 -0.05979 0.01582 -0.25870
F9 0.00142 0.00013 0.00119
F10 0.00033 0.00247 -0.00166
F11 0.00082 -0.00209 0.00330
F12 -0.00143 -0.00150 0.00152
F13 0.00079 0.00056 0.00200
F14 0.00031 0.00029 0.00080
F15 0.00362 0.00053 -0.00405
F16 -0.00121 -0.00028 0.00227
F17 0.00020 -0.00342 0.00566
F18 0.00232 -0.03078 0.04812
F19 0.00107 -0.00065 -0.00144
F20 -0.00057 0.00156 0.00100
F21 0.00024 -0.00051 -0.00038
F22 -0.00037 -0.00031 -0.00010
F23 0.00007 -0.00319 -0.00102
F24 -0.00020 0.00133 -0.00098
F25 0.00033 -0.00150 0.00050
F26 -0.00020 0.00013 -0.00142
F27 0.00055 0.00077 0.00297
F28 -0.01227 0.01712 0.02238
F29 -0.00082 -0.00240 0.01221
F30 -0.00042 -0.00104 -0.00123
F31 0.00123 0.00277 0.00208
F32 0.00025 -0.00169 -0.00195
F33 0.00008 0.00020 0.00137
F34 -0.00120 -0.00085 0.00000
F35 -0.00092 -0.00130 0.00356
F36 -0.00001 0.00148 0.00089
Na1 0.00027 0.00326 -0.00061
Na2 -0.00001 -0.00027 0.00029
Na3 0.00071 0.00169 0.00400
Na4 -0.00042 -0.00271 -0.00086
Na5 -0.00032 -0.00109 -0.00253
Na6 0.00015 -0.00019 -0.00266
Na7 0.00324 -0.00326 0.00282
Si1 0.00229 0.01092 -0.01384
Si2 0.00088 0.00407 -0.00400
Si3 -0.00653 0.00560 0.00249
Si4 0.00173 -0.00345 -0.00179
Si5 -0.00150 -0.00294 -0.00654
Si6 0.03703 -0.01110 0.16566
K1 -0.00057 -0.00034 0.00257
K2 -0.00108 0.00134 -0.00256
K3 0.00035 -0.00002 -0.00308

F8 moved by 0.00005 0.00699 -0.01327
Li1 0.00028 0.00359 0.00328
Li2 -0.00039 0.00029 -0.00041
Li3 -0.00112 0.00256 -0.00433
Li4 0.00096 -0.00033 0.00010
Li5 -0.00001 0.00275 -0.00228
Li6 -0.00099 0.00022 -0.00097
Li7 0.00006 -0.00063 -0.00079
Li8 0.00283 -0.00437 0.00297
O1 -0.00046 -0.00177 -0.00085
O2 -0.03373 0.00287 -0.00846
O3 0.00179 0.00162 -0.00101
F1 0.00127 0.00078 -0.00152
F2 0.00052 0.00058 -0.00013
F3 -0.00049 0.00156 0.00003
F4 -0.00238 -0.00893 0.00516
F5 -0.00055 -0.00052 -0.00031
F6 -0.00105 0.00069 -0.00018
F7 0.00030 -0.00014 0.00012
F8 0.05805 -0.01583 0.25059
F9 -0.00205 -0.00030 -0.00394
F10 0.00163 -0.00180 -0.00175
F11 0.00122 0.00188 -0.00348
F12 -0.00076 0.00096 0.00004
F13 0.00057 -0.00043 -0.00090
F14 -0.00102 -0.00214 -0.00035
F15 -0.00305 -0.00061 0.00318
F16 -0.00109 0.00123 -0.00013
F17 -0.00026 0.00207 -0.00323
F18 -0.00011 0.03410 -0.04776
F19 0.00048 0.00118 0.00226
F20 -0.00011 -0.00253 -0.00067
F21 0.00034 0.00064 0.00113
F22 -0.00076 0.00007 0.00026
F23 -0.00083 0.00170 -0.00007
F24 -0.00041 -0.00057 0.00100
F25 -0.00124 0.00213 -0.00239
F26 0.00039 0.00004 -0.00015
F27 -0.00058 -0.00111 0.00004
F28 0.01504 -0.01990 -0.02327
F29 0.00182 0.00286 -0.01208
F30 -0.00015 0.00111 0.00046
F31 -0.00288 -0.00282 -0.00646
F32 -0.00084 0.00234 0.00187
F33 -0.00004 -0.00268 -0.00114
F34 0.00162 0.00189 0.00031
F35 0.00068 0.00060 -0.00250
F36 0.00006 0.00134 -0.00079
Na1 -0.00049 -0.00495 -0.00059
Na2 0.00008 -0.00052 -0.00022
Na3 -0.00195 -0.00250 -0.00248
Na4 0.00044 0.00058 0.00114
Na5 -0.00004 0.00187 0.00191
Na6 0.00107 -0.00149 0.00264
Na7 -0.00347 0.00354 -0.00320
Si1 0.00035 -0.00589 0.01182
Si2 -0.00161 -0.00483 -0.00119
Si3 0.00887 -0.00880 0.00168
Si4 0.00046 0.00061 0.00145
Si5 -0.00057 0.00383 0.00040
Si6 -0.03370 0.01233 -0.15322
K1 -0.00074 0.00141 -0.00339
K2 -0.00083 0.00028 0.00046
K3 -0.00034 -0.00173 0.00224

F9 moved by 0.01500 -0.00001 0.00002
Li1 -0.00232 0.00133 0.00086
Li2 -0.00075 0.00012 0.00000
Li3 0.00208 0.00281 -0.00118
Li4 0.00089 -0.00015 0.00029
Li5 0.00011 -0.00140 0.00127
Li6 -0.00054 0.00041 -0.00008
Li7 -0.00015 0.00021 -0.00029
Li8 -0.00197 -0.00081 0.00022
O1 -0.00025 -0.00026 -0.00021
O2 0.02287 0.00184 0.03519
O3 0.00055 -0.00077 0.00081
F1 0.00272 -0.00003 0.00138
F2 0.00098 0.00115 0.00078
F3 0.00235 -0.02641 -0.01143
F4 0.00161 -0.00428 -0.00007
F5 -0.00101 0.00000 0.00078
F6 -0.00110 -0.00075 -0.00028
F7 -0.00013 -0.00031 0.00014
F8 0.00589 -0.00012 0.00494
F9 -0.10060 -0.01122 -0.03523
F10 0.00116 0.00086 -0.00122
F11 0.00172 -0.00065 0.00006
F12 -0.00198 -0.00045 0.00091
F13 0.00147 0.00046 0.00136
F14 -0.00063 -0.00107 -0.00007
F15 -0.00304 -0.00172 -0.01752
F16 -0.00183 0.00018 0.00150
F17 0.00156 -0.00081 0.00062
F18 0.00477 0.00362 -0.00151
F19 0.00112 0.00040 0.00037
F20 0.00035 0.00030 0.00009
F21 0.00021 -0.00019 0.00020
F22 -0.00088 -0.00002 0.00016
F23 0.00060 0.00002 -0.00020
F24 -0.00189 0.00084 -0.00046
F25 0.01095 0.03198 0.00379
F26 0.00030 0.00023 -0.00051
F27 0.00002 -0.00055 0.00110
F28 0.00746 -0.00208 -0.00203
F29 0.00081 0.00007 0.00045
F30 -0.00056 -0.00020 -0.00023
F31 0.00662 -0.00216 -0.00191
F32 -0.00372 0.00162 0.00082
F33 -0.00019 -0.00126 0.00013
F34 -0.00053 -0.00014 0.00085
F35 0.00047 -0.00006 -0.00014
F36 0.00085 0.00141 -0.00006
Na1 -0.00047 -0.00060 -0.00091
Na2 0.00032 -0.00045 0.00012
Na3 -0.00212 -0.00011 0.00150
Na4 0.00654 -0.00726 0.00005
Na5 -0.00034 -0.00008 -0.00055
Na6 0.00051 -0.00133 0.00361
Na7 0.00018 -0.00038 -0.00189
Si1 -0.00074 0.00303 -0.00048
Si2 0.00128 0.00056 -0.00327
Si3 0.05697 0.01130 0.01929
Si4 -0.00057 -0.00228 -0.00148
Si5 -0.00038 0.00128 -0.00242
Si6 -0.02031 0.00469 0.00113
K1 -0.00089 0.00050 0.00003
K2 0.00019 0.00105 -0.00111
K3 0.00349 -0.00193 0.00191

F9 moved by -0.01500 0.00001 -0.00002
Li1 0.00205 0.00107 0.00047
Li2 -0.00009 0.00084 -0.00015
Li3 -0.00366 -0.00067 0.00064
Li4 0.00053 0.00162 0.00179
Li5 0.00156 0.00197 -0.00080
Li6 -0.00144 -0.00003 -0.00003
Li7 -0.00006 0.00017 0.00013
Li8 0.00390 0.00150 -0.00067
O1 -0.00092 -0.00074 -0.00037
O2 -0.02759 -0.00285 -0.03308
O3 0.00046 -0.00072 0.00143
F1 0.00159 0.00013 0.00109
F2 -0.00003 0.00017 -0.00041
F3 -0.00470 0.02803 0.01116
F4 -0.00187 0.00035 -0.00040
F5 0.00002 0.00024 0.00058
F6 -0.00034 -0.00040 -0.00036
F7 0.00070 0.00201 0.00250
F8 -0.00300 0.00179 0.00197
F9 0.10039 0.01184 0.03314
F10 0.00082 -0.00023 -0.00221
F11 0.00033 0.00040 -0.00020
F12 -0.00023 -0.00011 0.00067
F13 -0.00010 -0.00033 -0.00025
F14 -0.00008 -0.00077 0.00052
F15 0.00344 0.00166 0.01683
F16 -0.00047 0.00076 0.00064
F17 -0.00162 -0.00055 0.00180
F18 -0.00251 0.00110 -0.00019
F19 0.00043 0.00013 0.00043
F20 -0.00104 -0.00124 0.00025
F21 0.00036 0.00033 0.00056
F22 -0.00025 -0.00019 0.00000
F23 -0.00136 -0.00150 -0.00087
F24 0.00129 -0.00009 0.00047
F25 -0.01186 -0.03194 -0.00571
F26 -0.00011 -0.00006 -0.00105
F27 -0.00004 0.00022 0.00192
F28 -0.00438 -0.00107 0.00087
F29 0.00013 0.00039 0.00003
F30 -0.00001 0.00026 -0.00055
F31 -0.00849 0.00212 -0.00247
F32 0.00316 -0.00095 -0.00087
F33 0.00024 -0.00120 0.00011
F34 0.00093 0.00117 -0.00055
F35 -0.00072 -0.00065 0.00122
F36 -0.00079 0.00140 0.00016
Na1 0.00025 -0.00104 -0.00028
Na2 -0.00025 -0.00033 -0.00004
Na3 0.00092 -0.00065 -0.00004
Na4 -0.00652 0.00538 0.00025
Na5 -0.00002 0.00082 -0.00008
Na6 0.00060 -0.00036 -0.00355
Na7 -0.00047 0.00066 0.00158
Si1 0.00339 0.00208 -0.00163
Si2 -0.00198 -0.00126 -0.00192
Si3 -0.05441 -0.01464 -0.01545
Si4 0.00272 -0.00053 0.00113
Si5 -0.00170 -0.00045 -0.00374
Si6 0.01859 -0.00633 -0.00232
K1 -0.00020 0.00056 -0.00068
K2 -0.00210 0.00055 -0.00099
K3 -0.00330 0.00011 -0.00248

F9 moved by -0.00225 0.01483 -0.00002
Li1 -0.00026 0.00070 0.00033
Li2 -0.00079 -0.00135 0.00022
Li3 0.00024 0.00221 0.00414
Li4 0.00002 -0.00134 -0.00066
Li5 -0.00167 -0.00141 0.00224
Li6 -0.00022 -0.00213 0.00058
Li7 -0.00009 -0.00055 0.00003
Li8 -0.00230 -0.00048 0.00019
O1 -0.00176 -0.00008 0.00174
O2 -0.00412 -0.01316 -0.00337
O3 0.00013 -0.00127 -0.00015
F1 0.00214 0.00074 0.00063
F2 0.00043 0.00043 0.00063
F3 -0.02425 0.04486 0.02267
F4 -0.00051 -0.00309 -0.00150
F5 -0.00078 0.00225 0.00191
F6 -0.00078 -0.00084 -0.00105
F7 -0.00225 0.00479 0.00631
F8 0.00141 -0.00004 0.00296
F9 0.00442 -0.16462 -0.07092
F10 0.00064 0.00061 -0.00064
F11 0.00115 -0.00020 -0.00064
F12 -0.00110 -0.00155 0.00085
F13 0.00129 -0.00010 0.00203
F14 0.00008 -0.00009 0.00204
F15 0.00039 -0.00782 0.00596
F16 -0.00085 0.00017 -0.00031
F17 0.00035 -0.00083 -0.00006
F18 0.00021 -0.00108 -0.00039
F19 0.00122 0.00116 -0.00013
F20 0.00070 0.00126 -0.00002
F21 0.00012 0.00182 0.00117
F22 -0.00071 0.00214 0.00029
F23 0.00017 0.00093 0.00025
F24 -0.00051 0.00533 -0.00437
F25 0.03058 0.03506 0.00537
F26 0.00029 0.00022 0.00029
F27 -0.00082 0.00114 0.00242
F28 0.00299 -0.00318 -0.00207
F29 0.00045 0.00077 -0.00029
F30 -0.00043 0.00004 -0.00107
F31 -0.00478 -0.00182 -0.00421
F32 0.00201 0.00059 0.00479
F33 -0.00027 0.00001 0.00062
F34 0.00025 0.00032 -0.00036
F35 0.00064 0.00048 -0.00087
F36 -0.00024 0.00087 0.00055
Na1 -0.00010 -0.00081 -0.00027
Na2 0.00011 -0.00047 -0.00155
Na3 0.00147 -0.00109 -0.00184
Na4 -0.00428 0.01173 0.00124
Na5 -0.00068 -0.00121 -0.00095
Na6 0.00158 0.00467 0.00002
Na7 -0.00043 0.00035 -0.00077
Si1 0.00087 0.00196 0.00198
Si2 -0.00017 0.00139 -0.00014
Si3 0.00126 0.07944 0.03439
Si4 0.00122 -0.00075 -0.00358
Si5 0.00121 -0.00549 -0.00821
Si6 -0.00015 0.00671 0.00400
K1 -0.00044 0.00065 -0.00056
K2 -0.00074 -0.00296 0.00077
K3 -0.00347 0.00394 -0.00272

F9 moved by 0.00225 -0.01483 0.00002
Li1 0.00000 0.00174 0.00101
Li2 -0.00005 0.00232 -0.00037
Li3 -0.00177 -0.00003 -0.00460
Li4 0.00141 0.00281 0.00275
Li5 0.00328 0.00201 -0.00175
Li6 -0.00175 0.00250 -0.00067
Li7 -0.00013 0.00093 -0.00017
Li8 0.00426 0.00115 -0.00065
O1 0.00057 -0.00093 -0.00231
O2 0.00013 0.01215 0.00667
O3 0.00088 -0.00021 0.00238
F1 0.00218 -0.00063 0.00184
F2 0.00052 0.00088 -0.00027
F3 0.02308 -0.04467 -0.02377
F4 0.00022 -0.00090 0.00102
F5 -0.00022 -0.00200 -0.00052
F6 -0.00066 -0.00032 0.00040
F7 0.00278 -0.00307 -0.00359
F8 0.00154 0.00170 0.00399
F9 -0.00296 0.16855 0.07344
F10 0.00133 0.00003 -0.00279
F11 0.00090 -0.00003 0.00050
F12 -0.00110 0.00100 0.00069
F13 0.00007 0.00022 -0.00092
F14 -0.00078 -0.00175 -0.00157
F15 0.00006 0.00783 -0.00643
F16 -0.00145 0.00078 0.00244
F17 -0.00042 -0.00050 0.00248
F18 0.00207 0.00586 -0.00131
F19 0.00034 -0.00064 0.00092
F20 -0.00137 -0.00221 0.00036
F21 0.00046 -0.00168 -0.00043
F22 -0.00044 -0.00236 -0.00014
F23 -0.00093 -0.00240 -0.00133
F24 -0.00008 -0.00446 0.00429
F25 -0.03251 -0.03537 -0.00736
F26 -0.00010 -0.00006 -0.00187
F27 0.00078 -0.00147 0.00062
F28 0.00002 -0.00001 0.00095
F29 0.00048 -0.00031 0.00078
F30 -0.00014 0.00001 0.00027
F31 0.00309 0.00167 -0.00018
F32 -0.00261 0.00010 -0.00488
F33 0.00031 -0.00246 -0.00037
F34 0.00014 0.00070 0.00067
F35 -0.00090 -0.00118 0.00197
F36 0.00030 0.00193 -0.00047
Na1 -0.00011 -0.00082 -0.00091
Na2 -0.00004 -0.00031 0.00163
Na3 -0.00270 0.00031 0.00332
Na4 0.00354 -0.01229 -0.00085
Na5 0.00031 0.00195 0.00031
Na6 -0.00038 -0.00631 -0.00002
Na7 0.00015 -0.00009 0.00044
Si1 0.00180 0.00310 -0.00413
Si2 -0.00053 -0.00209 -0.00500
Si3 -0.00050 -0.08597 -0.03562
Si4 0.00095 -0.00203 0.00325
Si5 -0.00326 0.00629 0.00199
Si6 -0.00168 -0.00828 -0.00516
K1 -0.00065 0.00040 -0.00010
K2 -0.00117 0.00456 -0.00290
K3 0.00355 -0.00563 0.00196

F9 moved by -0.00005 -0.00699 0.01327
Li1 -0.00035 0.00098 0.00206
Li2 -0.00037 0.00101 0.00024
Li3 -0.00217 0.00520 -0.00380
Li4 0.00043 0.00024 0.00163
Li5 0.00221 0.00211 0.00060
Li6 -0.00142 0.00134 -0.00061
Li7 -0.00003 0.00065 -0.00122
Li8 0.00243 0.00037 0.00115
O1 -0.00102 0.00071 0.00095
O2 0.03263 0.00621 0.02297
O3 0.00011 -0.00225 0.00282
F1 0.00215 -0.00062 0.00150
F2 0.00088 0.00138 0.00137
F3 0.00233 -0.00096 -0.01221
F4 0.00097 -0.00436 -0.00080
F5 -0.00036 0.00078 0.00042
F6 -0.00036 -0.00161 0.00138
F7 -0.00166 0.00556 0.00372
F8 0.00483 0.00000 0.00548
F9 -0.02435 0.01091 -0.11536
F10 0.00073 0.00141 -0.00071
F11 0.00109 -0.00117 0.00093
F12 -0.00188 -0.00226 0.00439
F13 0.00116 0.00091 0.00104
F14 0.00012 0.00014 0.00160
F15 -0.00960 0.00968 0.03591
F16 -0.00153 -0.00085 0.00294
F17 0.00038 -0.00186 0.00128
F18 0.00328 0.00485 -0.00333
F19 0.00061 -0.00052 0.00089
F20 -0.00050 -0.00083 -0.00072
F21 0.00021 -0.00004 0.00091
F22 -0.00042 -0.00072 -0.00029
F23 -0.00070 -0.00079 -0.00117
F24 -0.00020 -0.00401 0.00093
F25 -0.01428 -0.01664 -0.01384
F26 0.00037 0.00037 0.00015
F27 -0.00045 0.00025 0.00083
F28 0.00051 -0.00172 -0.00202
F29 0.00042 -0.00073 0.00129
F30 -0.00052 -0.00062 0.00140
F31 -0.00138 0.00006 -0.00725
F32 0.00017 0.00488 -0.00097
F33 0.00003 -0.00092 0.00074
F34 0.00022 -0.00184 0.00296
F35 -0.00029 -0.00108 0.00082
F36 -0.00007 0.00238 0.00105
Na1 -0.00016 -0.00021 -0.00182
Na2 0.00027 -0.00109 -0.00146
Na3 -0.00040 -0.00174 0.00107
Na4 0.00319 -0.00869 0.00423
Na5 -0.00022 0.00014 -0.00033
Na6 0.00593 -0.00087 -0.00149
Na7 -0.00057 -0.00075 -0.00287
Si1 0.00156 0.00568 -0.00310
Si2 0.00051 0.00536 -0.00996
Si3 0.00700 -0.01006 0.07228
Si4 0.00067 -0.00419 -0.00316
Si5 -0.00008 -0.00426 -0.00473
Si6 -0.01293 0.00340 0.00902
K1 0.00001 0.00142 -0.00313
K2 -0.00116 0.00234 -0.00067
K3 0.00215 -0.00243 0.00400

F9 moved by 0.00005 0.00699 -0.01327
Li1 0.00010 0.00145 -0.00071
Li2 -0.00046 -0.00005 -0.00040
Li3 0.00063 -0.00308 0.00329
Li4 0.00100 0.00123 0.00044
Li5 -0.00056 -0.00150 -0.00016
Li6 -0.00055 -0.00097 0.00050
Li7 -0.00019 -0.00027 0.00105
Li8 -0.00052 0.00031 -0.00159
O1 -0.00016 -0.00171 -0.00153
O2 -0.03769 -0.00740 -0.02034
O3 0.00089 0.00075 -0.00059
F1 0.00216 0.00071 0.00095
F2 0.00007 -0.00005 -0.00099
F3 -0.00468 0.00321 0.01211
F4 -0.00125 0.00042 0.00035
F5 -0.00062 -0.00054 0.00093
F6 -0.00108 0.00046 -0.00201
F7 0.00221 -0.00381 -0.00106
F8 -0.00194 0.00168 0.00145
F9 0.02435 -0.00923 0.11492
F10 0.00125 -0.00077 -0.00272
F11 0.00097 0.00092 -0.00107
F12 -0.00034 0.00168 -0.00276
F13 0.00021 -0.00077 0.00005
F14 -0.00083 -0.00198 -0.00115
F15 0.01056 -0.01014 -0.03789
F16 -0.00077 0.00177 -0.00080
F17 -0.00043 0.00050 0.00112
F18 -0.00103 -0.00011 0.00165
F19 0.00095 0.00105 -0.00008
F20 -0.00019 -0.00012 0.00105
F21 0.00036 0.00019 -0.00015
F22 -0.00072 0.00051 0.00045
F23 -0.00005 -0.00068 0.00011
F24 -0.00039 0.00484 -0.00093
F25 0.01342 0.01744 0.01176
F26 -0.00017 -0.00020 -0.00171
F27 0.00042 -0.00058 0.00217
F28 0.00249 -0.00145 0.00092
F29 0.00052 0.00119 -0.00082
F30 -0.00006 0.00068 -0.00216
F31 -0.00024 -0.00016 0.00289
F32 -0.00074 -0.00425 0.00094
F33 0.00002 -0.00155 -0.00050
F34 0.00018 0.00288 -0.00265
F35 0.00005 0.00037 0.00025
F36 0.00013 0.00044 -0.00095
Na1 -0.00005 -0.00143 0.00062
Na2 -0.00020 0.00030 0.00152
Na3 -0.00080 0.00098 0.00036
Na4 -0.00325 0.00668 -0.00384
Na5 -0.00014 0.00061 -0.00029
Na6 -0.00474 -0.00082 0.00158
Na7 0.00029 0.00103 0.00256
Si1 0.00110 -0.00055 0.00102
Si2 -0.00118 -0.00601 0.00474
Si3 -0.00526 0.00505 -0.06960
Si4 0.00149 0.00137 0.00282
Si5 -0.00198 0.00507 -0.00140
Si6 0.01126 -0.00510 -0.01034
K1 -0.00111 -0.00037 0.00248
K2 -0.00076 -0.00073 -0.00141
K3 -0.00182 0.00059 -0.00450

F10 moved by 0.01500 -0.00001 0.00002
Li1 0.00079 0.00158 0.00150
Li2 0.00022 0.00020 -0.00019
Li3 -0.00088 0.00119 -0.00033
Li4 0.00119 0.00036 -0.00246
Li5 0.00080 0.00045 0.00039
Li6 -0.00200 -0.00005 -0.00008
Li7 0.00004 -0.00180 0.00044
Li8 0.00148 0.00031 0.00037
O1 0.05786 0.00177 -0.03890
O2 -0.00314 -0.00018 0.00138
O3 0.00015 -0.00145 0.00092
F1 0.00218 -0.00014 0.00141
F2 -0.00611 0.01848 0.00466
F3 -0.00003 0.00065 -0.00017
F4 -0.00055 -0.00255 -0.00064
F5 0.00109 0.00064 0.00071
F6 -0.00009 -0.00040 -0.00013
F7 0.00498 -0.00161 -0.00186
F8 0.00042 -0.00102 0.00174
F9 -0.00014 -0.00041 -0.00181
F10 -0.14863 0.05916 0.06216
F11 0.00080 -0.00047 0.00003
F12 -0.00059 -0.00059 0.00093
F13 -0.00657 0.00078 0.00264
F14 0.00964 0.00023 0.00457
F15 0.00105 0.00012 -0.00075
F16 -0.00094 0.00055 0.00117
F17 -0.00023 -0.00091 0.00098
F18 0.00046 0.00145 -0.00182
F19 -0.00001 0.00017 0.00043
F20 -0.00073 -0.00038 0.00002
F21 0.00262 0.00209 -0.00038
F22 -0.00025 -0.00019 0.00084
F23 -0.00220 0.00019 -0.00126
F24 -0.00010 0.00045 -0.00018
F25 -0.00056 0.00034 -0.00080
F26 0.01535 -0.02559 0.00545
F27 -0.00001 0.00081 -0.00245
F28 0.00160 -0.00207 -0.00112
F29 -0.00043 -0.00105 0.00108
F30 0.00050 -0.00062 -0.00051
F31 -0.00121 -0.00057 -0.00315
F32 0.00094 0.00163 0.00187
F33 0.00218 0.00158 -0.00030
F34 0.00043 0.00069 0.00024
F35 -0.00049 -0.00032 0.00066
F36 -0.00183 -0.00199 -0.00207
Na1 0.00089 0.00088 -0.00040
Na2 -0.00480 0.00000 -0.00093
Na3 -0.00247 -0.00085 0.00619
Na4 -0.00041 -0.00092 0.00089
Na5 0.00050 0.00097 -0.00297
Na6 0.00041 0.00000 0.00060
Na7 0.00870 0.00360 -0.00128
Si1 0.00226 0.00400 -0.00171
Si2 -0.00143 0.00006 -0.00249
Si3 -0.00024 -0.00281 0.00121
Si4 0.08853 -0.05073 -0.03925
Si5 -0.01867 -0.00907 0.00478
Si6 0.00145 0.00143 0.00241
K1 -0.00245 0.00244 -0.00091
K2 -0.00130 0.00035 -0.00081
K3 0.00008 -0.00086 -0.00062

F10 moved by -0.01500 0.00001 -0.00002
Li1 -0.00101 0.00086 -0.00020
Li2 -0.00105 0.00077 0.00004
Li3 -0.00068 0.00092 -0.00019
Li4 0.00027 0.00111 0.00457
Li5 0.00085 0.00014 0.00007
Li6 0.00003 0.00044 -0.00003
Li7 -0.00030 0.00219 -0.00055
Li8 0.00047 0.00039 -0.00083
O1 -0.05744 -0.00289 0.03711
O2 -0.00134 -0.00074 0.00154
O3 0.00085 -0.00003 0.00132
F1 0.00215 0.00024 0.00105
F2 0.00733 -0.01672 -0.00422
F3 -0.00212 0.00114 -0.00002
F4 0.00027 -0.00137 0.00019
F5 -0.00207 -0.00040 0.00062
F6 -0.00135 -0.00074 -0.00051
F7 -0.00436 0.00323 0.00444
F8 0.00248 0.00271 0.00519
F9 -0.00047 0.00024 -0.00090
F10 0.14666 -0.05480 -0.06191
F11 0.00124 0.00024 -0.00017
F12 -0.00161 0.00003 0.00063
F13 0.00790 -0.00054 -0.00113
F14 -0.01045 -0.00205 -0.00420
F15 -0.00051 -0.00020 -0.00010
F16 -0.00136 0.00040 0.00097
F17 0.00016 -0.00043 0.00145
F18 0.00181 0.00331 0.00014
F19 0.00157 0.00036 0.00036
F20 0.00004 -0.00058 0.00033
F21 -0.00205 -0.00201 0.00114
F22 -0.00090 -0.00004 -0.00068
F23 0.00146 -0.00167 0.00016
F24 -0.00049 0.00033 0.00019
F25 -0.00038 0.00027 -0.00105
F26 -0.01496 0.02517 -0.00687
F27 -0.00004 -0.00114 0.00542
F28 0.00140 -0.00109 0.00003
F29 0.00138 0.00149 -0.00060
F30 -0.00107 0.00068 -0.00028
F31 -0.00046 0.00048 -0.00119
F32 -0.00153 -0.00100 -0.00195
F33 -0.00215 -0.00400 0.00053
F34 -0.00003 0.00036 0.00005
F35 0.00024 -0.00039 0.00043
F36 0.00183 0.00481 0.00216
Na1 -0.00108 -0.00254 -0.00077
Na2 0.00490 -0.00074 0.00102
Na3 0.00117 0.00011 -0.00471
Na4 0.00042 -0.00120 -0.00063
Na5 -0.00089 -0.00019 0.00235
Na6 0.00083 -0.00166 -0.00065
Na7 -0.00875 -0.00290 0.00102
Si1 0.00040 0.00108 -0.00042
Si2 0.00072 -0.00079 -0.00266
Si3 0.00253 -0.00029 0.00288
Si4 -0.08464 0.04390 0.03579
Si5 0.01666 0.00988 -0.01082
Si6 -0.00309 -0.00316 -0.00372
K1 0.00136 -0.00144 0.00028
K2 -0.00061 0.00126 -0.00130
K3 -0.00010 -0.00090 -0.00025

F10 moved by -0.00225 0.01483 -0.00002
Li1 0.00052 0.00145 -0.00107
Li2 -0.00060 0.00059 0.00117
Li3 -0.00119 -0.00036 -0.00035
Li4 0.00082 0.00397 0.00470
Li5 0.00078 -0.00080 0.00055
Li6 -0.00057 -0.00048 0.00076
Li7 -0.00291 -0.00205 0.00395
Li8 0.00080 0.00098 -0.00079
O1 -0.01011 -0.01340 0.00659
O2 -0.00059 0.00016 0.00373
O3 0.00158 0.00218 0.00161
F1 0.00157 0.00096 0.00033
F2 0.01356 0.05760 0.01715
F3 -0.00122 0.00074 0.00064
F4 0.00039 -0.00005 0.00049
F5 -0.00101 -0.00051 0.00003
F6 0.00035 0.00166 -0.00027
F7 -0.00028 -0.00018 0.00150
F8 0.00189 0.00545 0.00841
F9 0.00021 0.00034 0.00013
F10 0.07596 -0.19115 -0.08243
F11 0.00012 0.00254 0.00039
F12 -0.00028 0.00128 0.00109
F13 0.00039 -0.00389 0.01336
F14 -0.00451 -0.00257 -0.00199
F15 -0.00007 -0.00001 0.00036
F16 -0.00114 0.00156 0.00118
F17 -0.00026 0.00026 0.00161
F18 0.00132 0.00270 0.00118
F19 0.00107 0.00204 -0.00156
F20 -0.00020 -0.00077 0.00003
F21 0.00066 -0.00122 -0.00093
F22 -0.00094 -0.00002 -0.00162
F23 0.00035 -0.00272 -0.00167
F24 -0.00011 0.00116 -0.00023
F25 -0.00043 -0.00005 -0.00024
F26 -0.02793 0.02426 -0.00860
F27 -0.00044 -0.00091 0.00219
F28 0.00067 -0.00037 0.00096
F29 0.00058 0.00706 -0.00386
F30 -0.00091 0.00189 -0.00007
F31 -0.00087 0.00062 -0.00033
F32 0.00020 -0.00130 0.00021
F33 -0.00031 -0.00280 -0.00053
F34 0.00081 0.00302 -0.00050
F35 0.00035 0.00027 -0.00043
F36 -0.00350 0.00296 0.00425
Na1 0.00102 -0.00529 -0.00015
Na2 0.00192 0.00117 -0.00024
Na3 0.00169 0.00416 -0.00277
Na4 -0.00004 -0.00127 -0.00032
Na5 0.00023 0.00126 0.00439
Na6 0.00105 -0.00150 -0.00141
Na7 -0.00125 0.00386 0.00043
Si1 0.00167 -0.00527 0.00171
Si2 -0.00191 -0.00631 -0.00313
Si3 0.00002 -0.00049 -0.00104
Si4 -0.05148 0.11202 0.04657
Si5 0.00413 0.00551 -0.00267
Si6 -0.00227 -0.00563 -0.00900
K1 0.00214 -0.00274 0.00039
K2 -0.00086 0.00091 -0.00065
K3 -0.00051 -0.00256 -0.00323

F10 moved by 0.00225 -0.01483 0.00002
Li1 -0.00076 0.00097 0.00236
Li2 -0.00024 0.00037 -0.00134
Li3 -0.00037 0.00247 -0.00018
Li4 0.00066 -0.00252 -0.00260
Li5 0.00088 0.00138 -0.00010
Li6 -0.00141 0.00085 -0.00088
Li7 0.00270 0.00239 -0.00415
Li8 0.00115 -0.00027 0.00035
O1 0.00831 0.01240 -0.00685
O2 -0.00386 -0.00109 -0.00078
O3 -0.00055 -0.00365 0.00062
F1 0.00273 -0.00087 0.00211
F2 -0.01328 -0.05844 -0.01752
F3 -0.00092 0.00104 -0.00085
F4 -0.00067 -0.00386 -0.00092
F5 0.00001 0.00073 0.00134
F6 -0.00181 -0.00281 -0.00037
F7 0.00081 0.00190 0.00118
F8 0.00100 -0.00368 -0.00139
F9 -0.00081 -0.00050 -0.00284
F10 -0.08085 0.20122 0.08625
F11 0.00192 -0.00277 -0.00054
F12 -0.00193 -0.00182 0.00047
F13 0.00095 0.00420 -0.01203
F14 0.00374 0.00067 0.00242
F15 0.00062 -0.00008 -0.00121
F16 -0.00116 -0.00061 0.00095
F17 0.00020 -0.00160 0.00080
F18 0.00093 0.00203 -0.00285
F19 0.00048 -0.00150 0.00238
F20 -0.00049 -0.00019 0.00033
F21 -0.00006 0.00138 0.00167
F22 -0.00020 -0.00020 0.00178
F23 -0.00111 0.00125 0.00054
F24 -0.00048 -0.00037 0.00025
F25 -0.00051 0.00064 -0.00162
F26 0.02905 -0.02482 0.00732
F27 0.00041 0.00055 0.00087
F28 0.00232 -0.00279 -0.00203
F29 0.00037 -0.00649 0.00426
F30 0.00035 -0.00182 -0.00071
F31 -0.00079 -0.00071 -0.00399
F32 -0.00080 0.00191 -0.00031
F33 0.00035 0.00028 0.00077
F34 -0.00040 -0.00196 0.00079
F35 -0.00059 -0.00098 0.00149
F36 0.00357 -0.00010 -0.00418
Na1 -0.00124 0.00366 -0.00103
Na2 -0.00186 -0.00199 0.00034
Na3 -0.00295 -0.00484 0.00428
Na4 0.00005 -0.00087 0.00055
Na5 -0.00059 -0.00046 -0.00498
Na6 0.00019 -0.00018 0.00137
Na7 0.00131 -0.00313 -0.00067
Si1 0.00099 0.01030 -0.00375
Si2 0.00121 0.00557 -0.00202
Si3 0.00223 -0.00257 0.00514
Si4 0.06041 -0.12239 -0.05428
Si5 -0.00607 -0.00450 -0.00361
Si6 0.00062 0.00389 0.00758
K1 -0.00318 0.00377 -0.00102
K2 -0.00106 0.00071 -0.00146
K3 0.00051 0.00081 0.00241

F10 moved by -0.00005 -0.00699 0.01327
Li1 0.00118 0.00115 -0.00283
Li2 -0.00050 0.00239 -0.00178
Li3 -0.00080 0.00108 -0.00010
Li4 -0.00265 0.00172 -0.00223
Li5 0.00084 0.00065 -0.00084
Li6 -0.00107 0.00123 -0.00057
Li7 0.00092 0.00270 0.00017
Li8 0.00074 -0.00029 -0.00244
O1 -0.03162 0.00520 0.00710
O2 -0.00208 0.00071 0.00185
O3 -0.00009 -0.00174 0.00073
F1 0.00238 -0.00078 0.00198
F2 -0.00263 -0.01202 -0.01487
F3 -0.00134 0.00146 0.00061
F4 -0.00025 -0.00194 0.00020
F5 -0.00043 -0.00032 0.00135
F6 -0.00107 -0.00128 -0.00082
F7 -0.00141 0.00274 0.00317
F8 0.00135 0.00177 0.00287
F9 -0.00012 0.00077 -0.00047
F10 0.02980 0.02156 -0.07879
F11 0.00142 -0.00106 -0.00041
F12 -0.00131 -0.00017 0.00012
F13 -0.00270 0.01626 0.03132
F14 -0.00212 -0.00145 -0.00118
F15 0.00047 0.00063 -0.00064
F16 -0.00113 0.00012 0.00087
F17 -0.00011 -0.00088 0.00184
F18 0.00146 0.00441 -0.00006
F19 0.00055 -0.00129 0.00112
F20 -0.00034 -0.00158 0.00256
F21 -0.00123 -0.00128 0.00046
F22 0.00007 -0.00109 0.00152
F23 0.00015 -0.00269 0.00484
F24 -0.00025 -0.00001 0.00061
F25 -0.00030 0.00077 -0.00019
F26 0.02107 -0.01943 -0.00330
F27 -0.00052 -0.00062 0.00315
F28 0.00119 -0.00100 0.00016
F29 0.00053 -0.00410 0.00181
F30 0.00017 -0.00107 -0.00126
F31 -0.00093 0.00086 -0.00063
F32 0.00109 0.00192 0.00070
F33 -0.00061 -0.00285 0.00038
F34 0.00008 -0.00022 -0.00022
F35 -0.00040 -0.00092 0.00181
F36 -0.00018 0.00437 -0.00280
Na1 -0.00028 0.00096 0.00034
Na2 -0.00003 -0.00175 0.00263
Na3 0.00299 -0.00209 -0.00104
Na4 0.00001 -0.00134 -0.00113
Na5 -0.00177 0.00343 -0.00433
Na6 0.00074 -0.00164 -0.00040
Na7 -0.00232 -0.00264 0.00410
Si1 0.00136 0.00653 -0.00332
Si2 0.00005 0.00128 -0.00057
Si3 0.00052 -0.00459 0.00005
Si4 -0.01012 -0.01385 0.05942
Si5 0.00464 0.00449 -0.00855
Si6 -0.00078 -0.00412 -0.00237
K1 -0.00090 0.00140 0.00082
K2 -0.00103 0.00151 -0.00232
K3 -0.00026 -0.00205 -0.00028

F10 moved by 0.00005 0.00699 -0.01327
Li1 -0.00144 0.00127 0.00416
Li2 -0.00034 -0.00140 0.00162
Li3 -0.00075 0.00103 -0.00041
Li4 0.00403 -0.00021 0.00433
Li5 0.00082 -0.00006 0.00130
Li6 -0.00091 -0.00084 0.00047
Li7 -0.00115 -0.00231 -0.00027
Li8 0.00120 0.00098 0.00196
O1 0.03050 -0.00643 -0.00742
O2 -0.00238 -0.00162 0.00107
O3 0.00111 0.00028 0.00151
F1 0.00193 0.00088 0.00048
F2 0.00364 0.01375 0.01513
F3 -0.00081 0.00033 -0.00081
F4 -0.00003 -0.00198 -0.00065
F5 -0.00057 0.00055 0.00001
F6 -0.00037 0.00014 0.00018
F7 0.00196 -0.00105 -0.00051
F8 0.00154 -0.00008 0.00405
F9 -0.00049 -0.00094 -0.00224
F10 -0.02811 -0.02052 0.07532
F11 0.00061 0.00084 0.00027
F12 -0.00089 -0.00037 0.00144
F13 0.00410 -0.01665 -0.03100
F14 0.00137 -0.00041 0.00161
F15 0.00008 -0.00071 -0.00022
F16 -0.00117 0.00084 0.00127
F17 0.00004 -0.00046 0.00060
F18 0.00080 0.00036 -0.00162
F19 0.00100 0.00181 -0.00034
F20 -0.00034 0.00062 -0.00222
F21 0.00179 0.00138 0.00027
F22 -0.00120 0.00086 -0.00136
F23 -0.00089 0.00115 -0.00581
F24 -0.00034 0.00079 -0.00059
F25 -0.00063 -0.00016 -0.00166
F26 -0.02059 0.01936 0.00158
F27 0.00050 0.00027 -0.00009
F28 0.00181 -0.00215 -0.00126
F29 0.00041 0.00463 -0.00135
F30 -0.00074 0.00114 0.00046
F31 -0.00073 -0.00095 -0.00371
F32 -0.00166 -0.00128 -0.00078
F33 0.00064 0.00035 -0.00014
F34 0.00032 0.00127 0.00051
F35 0.00015 0.00022 -0.00071
F36 0.00022 -0.00154 0.00292
Na1 0.00008 -0.00263 -0.00151
Na2 0.00011 0.00097 -0.00253
Na3 -0.00425 0.00133 0.00260
Na4 0.00000 -0.00079 0.00137
Na5 0.00142 -0.00268 0.00374
Na6 0.00050 -0.00004 0.00035
Na7 0.00205 0.00295 -0.00433
Si1 0.00131 -0.00149 0.00119
Si2 -0.00076 -0.00202 -0.00459
Si3 0.00174 0.00148 0.00404
Si4 0.01214 0.01105 -0.05930
Si5 -0.00661 -0.00356 0.00233
Si6 -0.00086 0.00236 0.00107
K1 -0.00018 -0.00037 -0.00146
K2 -0.00089 0.00011 0.00019
K3 0.00025 0.00031 -0.00060

F11 moved by 0.01500 -0.00001 0.00002
Li1 0.00015 0.00138 0.00076
Li2 -0.00011 0.00102 0.00069
Li3 -0.00163 0.00096 -0.00061
Li4 0.00068 0.00086 0.00132
Li5 0.00081 0.00030 0.00119
Li6 -0.00154 0.00017 -0.00027
Li7 -0.00090 0.00199 0.00132
Li8 0.00095 0.00070 0.00180
O1 -0.00033 -0.00076 -0.00017
O2 -0.00182 -0.00027 0.00136
O3 0.08022 0.00774 0.00010
F1 -0.00716 0.00619 0.00862
F2 -0.00054 -0.00179 0.00024
F3 -0.00077 0.00110 -0.00009
F4 -0.00037 -0.00194 -0.00021
F5 -0.00033 0.00017 0.00077
F6 0.00992 -0.00195 -0.00247
F7 0.00051 0.00115 0.00142
F8 0.00055 0.00109 0.00336
F9 0.00039 0.00015 -0.00117
F10 0.00077 -0.00063 -0.00176
F11 -0.20718 0.03270 0.07691
F12 0.00390 0.00294 0.00177
F13 0.00029 -0.00049 0.00068
F14 0.00022 -0.00033 0.00083
F15 0.00110 0.00037 -0.00132
F16 0.01442 -0.00119 0.00042
F17 0.00018 0.00366 -0.01728
F18 0.00099 0.00300 -0.00158
F19 0.00019 -0.00055 -0.00117
F20 -0.00055 -0.00079 -0.00035
F21 0.00078 -0.00015 0.00020
F22 -0.00050 -0.00022 -0.00010
F23 -0.00057 -0.00113 -0.00126
F24 0.00025 0.00032 -0.00036
F25 0.00051 0.00085 -0.00196
F26 -0.00043 -0.00002 -0.00081
F27 0.00018 -0.00029 0.00155
F28 0.00095 -0.00130 -0.00073
F29 0.00774 -0.02410 -0.00211
F30 0.00220 0.00133 0.00268
F31 -0.00101 0.00031 -0.00258
F32 0.00002 0.00044 -0.00024
F33 0.00115 -0.00132 0.00041
F34 0.00391 -0.00068 0.00287
F35 0.00024 -0.00275 -0.00350
F36 -0.00138 0.00241 0.00056
Na1 0.01087 0.00930 0.01088
Na2 -0.00037 -0.00089 -0.00022
Na3 -0.00035 -0.00040 0.00107
Na4 -0.00025 -0.00110 0.00025
Na5 0.00101 0.00124 0.00032
Na6 -0.00020 -0.00338 0.00134
Na7 -0.00106 0.00114 -0.00146
Si1 0.11136 -0.03532 -0.05637
Si2 -0.03000 -0.00261 -0.01751
Si3 -0.00092 -0.00285 0.00314
Si4 0.00380 0.00055 -0.00086
Si5 -0.00248 0.00032 -0.00382
Si6 0.00000 -0.00175 0.00024
K1 0.00339 0.00435 -0.00331
K2 -0.00228 0.00068 -0.00134
K3 0.00046 0.00005 -0.00218

F11 moved by -0.01500 0.00001 -0.00002
Li1 -0.00041 0.00104 0.00057
Li2 -0.00072 -0.00005 -0.00085
Li3 0.00009 0.00116 0.00007
Li4 0.00076 0.00062 0.00076
Li5 0.00083 0.00029 -0.00075
Li6 -0.00044 0.00021 0.00015
Li7 0.00066 -0.00163 -0.00150
Li8 0.00102 -0.00001 -0.00228
O1 -0.00086 -0.00026 -0.00042
O2 -0.00267 -0.00065 0.00157
O3 -0.07651 -0.00895 0.00178
F1 0.01163 -0.00568 -0.00566
F2 0.00152 0.00312 0.00011
F3 -0.00137 0.00068 -0.00012
F4 0.00007 -0.00198 -0.00025
F5 -0.00064 0.00008 0.00058
F6 -0.01162 0.00088 0.00200
F7 0.00006 0.00054 0.00121
F8 0.00234 0.00060 0.00354
F9 -0.00101 -0.00032 -0.00156
F10 0.00121 0.00126 -0.00168
F11 0.20133 -0.02890 -0.07086
F12 -0.00608 -0.00340 -0.00020
F13 0.00107 0.00062 0.00041
F14 -0.00093 -0.00152 -0.00040
F15 -0.00055 -0.00046 0.00047
F16 -0.01692 0.00209 0.00166
F17 -0.00047 -0.00503 0.01975
F18 0.00126 0.00175 -0.00010
F19 0.00139 0.00107 0.00197
F20 -0.00014 -0.00016 0.00070
F21 -0.00020 0.00029 0.00056
F22 -0.00064 0.00000 0.00026
F23 -0.00019 -0.00035 0.00019
F24 -0.00084 0.00046 0.00040
F25 -0.00145 -0.00024 0.00011
F26 0.00062 0.00017 -0.00076
F27 -0.00021 -0.00005 0.00147
F28 0.00206 -0.00187 -0.00037
F29 -0.00687 0.02423 0.00255
F30 -0.00282 -0.00124 -0.00342
F31 -0.00066 -0.00040 -0.00177
F32 -0.00061 0.00019 0.00016
F33 -0.00110 -0.00116 -0.00018
F34 -0.00353 0.00168 -0.00252
F35 -0.00055 0.00203 0.00456
F36 0.00143 0.00035 -0.00047
Na1 -0.01117 -0.01067 -0.01174
Na2 0.00045 0.00010 0.00030
Na3 -0.00088 -0.00035 0.00039
Na4 0.00026 -0.00104 0.00000
Na5 -0.00136 -0.00052 -0.00094
Na6 0.00147 0.00170 -0.00136
Na7 0.00080 -0.00086 0.00118
Si1 -0.10265 0.03598 0.04751
Si2 0.02937 0.00184 0.01213
Si3 0.00320 -0.00024 0.00096
Si4 -0.00166 -0.00331 0.00057
Si5 0.00040 0.00054 -0.00230
Si6 -0.00161 0.00004 -0.00152
K1 -0.00463 -0.00355 0.00282
K2 0.00035 0.00095 -0.00075
K3 -0.00055 -0.00173 0.00129

F11 moved by -0.00225 0.01483 -0.00002
Li1 -0.00020 0.00011 0.00089
Li2 -0.00037 -0.00009 -0.00168
Li3 -0.00062 0.00178 -0.00013
Li4 0.00069 0.00027 0.00028
Li5 0.00096 0.00057 -0.00079
Li6 -0.00096 0.00000 -0.00092
Li7 0.00136 -0.00112 -0.00223
Li8 0.00104 0.00199 -0.00043
O1 0.00037 0.00271 -0.00059
O2 -0.00252 -0.00058 0.00059
O3 -0.00354 -0.01315 0.00058
F1 0.00646 0.02023 0.04004
F2 0.00074 0.00509 0.00071
F3 -0.00110 0.00056 -0.00050
F4 -0.00021 -0.00256 -0.00032
F5 0.00043 0.00148 0.00070
F6 -0.00663 -0.00180 0.00114
F7 0.00034 0.00240 0.00134
F8 0.00102 0.00055 0.00111
F9 -0.00094 -0.00029 -0.00265
F10 0.00068 0.00307 -0.00140
F11 0.06013 -0.13979 -0.07670
F12 -0.00292 -0.00152 0.00051
F13 0.00039 0.00242 -0.00017
F14 0.00007 0.00036 0.00017
F15 0.00075 0.00011 -0.00147
F16 -0.00278 -0.00149 0.00038
F17 0.00729 -0.00637 -0.01241
F18 0.00120 0.00259 -0.00163
F19 0.00040 0.00054 0.00318
F20 -0.00060 0.00057 0.00134
F21 -0.00004 0.00069 0.00113
F22 -0.00047 0.00017 0.00107
F23 -0.00062 -0.00063 0.00052
F24 -0.00046 0.00031 0.00068
F25 -0.00052 -0.00016 -0.00107
F26 0.00064 0.00177 0.00001
F27 0.00016 0.00072 0.00163
F28 0.00173 -0.00175 -0.00107
F29 -0.02716 0.03774 0.00433
F30 -0.00037 -0.00072 -0.00068
F31 -0.00071 0.00010 -0.00287
F32 -0.00026 0.00060 -0.00016
F33 -0.00026 -0.00006 0.00023
F34 -0.00072 -0.00182 0.00028
F35 -0.00297 -0.00261 0.00361
F36 0.00153 0.00649 -0.00001
Na1 0.00620 0.01068 0.01102
Na2 -0.00018 -0.00145 -0.00010
Na3 -0.00062 -0.00083 0.00064
Na4 0.00000 -0.00166 -0.00005
Na5 -0.00047 -0.00383 -0.00180
Na6 -0.00037 -0.00064 0.00078
Na7 0.00153 -0.00133 0.00216
Si1 -0.04510 0.07903 0.03194
Si2 0.00664 0.00440 0.00060
Si3 0.00130 -0.00131 0.00384
Si4 -0.00016 -0.01213 -0.00110
Si5 -0.00225 -0.00418 -0.00272
Si6 -0.00046 -0.00001 0.00256
K1 0.00406 0.01225 -0.00407
K2 -0.00179 0.00147 -0.00179
K3 0.00137 0.00004 0.00143

F11 moved by 0.00225 -0.01483 0.00002
Li1 -0.00006 0.00231 0.00046
Li2 -0.00047 0.00106 0.00151
Li3 -0.00093 0.00034 -0.00038
Li4 0.00074 0.00121 0.00180
Li5 0.00070 0.00003 0.00125
Li6 -0.00102 0.00039 0.00082
Li7 -0.00155 0.00150 0.00204
Li8 0.00092 -0.00132 -0.00007
O1 -0.00152 -0.00370 -0.00001
O2 -0.00196 -0.00034 0.00233
O3 0.00382 0.01161 0.00160
F1 -0.00230 -0.02031 -0.03843
F2 0.00020 -0.00369 -0.00034
F3 -0.00105 0.00122 0.00029
F4 -0.00008 -0.00136 -0.00013
F5 -0.00141 -0.00124 0.00066
F6 0.00509 0.00061 -0.00177
F7 0.00024 -0.00071 0.00128
F8 0.00187 0.00113 0.00580
F9 0.00031 0.00011 -0.00008
F10 0.00130 -0.00243 -0.00203
F11 -0.06173 0.14231 0.07965
F12 0.00067 0.00090 0.00105
F13 0.00097 -0.00228 0.00124
F14 -0.00078 -0.00220 0.00026
F15 -0.00019 -0.00019 0.00061
F16 0.00043 0.00244 0.00176
F17 -0.00746 0.00481 0.01515
F18 0.00106 0.00215 -0.00005
F19 0.00115 -0.00002 -0.00236
F20 -0.00008 -0.00152 -0.00100
F21 0.00061 -0.00056 -0.00037
F22 -0.00067 -0.00039 -0.00091
F23 -0.00014 -0.00084 -0.00158
F24 -0.00013 0.00047 -0.00066
F25 -0.00043 0.00076 -0.00077
F26 -0.00043 -0.00160 -0.00157
F27 -0.00018 -0.00106 0.00138
F28 0.00128 -0.00142 -0.00004
F29 0.02924 -0.03878 -0.00398
F30 -0.00020 0.00076 -0.00015
F31 -0.00095 -0.00020 -0.00148
F32 -0.00032 0.00004 0.00009
F33 0.00031 -0.00239 0.00000
F34 0.00110 0.00289 -0.00002
F35 0.00271 0.00195 -0.00251
F36 -0.00141 -0.00359 0.00008
Na1 -0.00606 -0.01203 -0.01158
Na2 0.00024 0.00068 0.00018
Na3 -0.00061 0.00007 0.00082
Na4 0.00000 -0.00047 0.00031
Na5 0.00013 0.00457 0.00119
Na6 0.00161 -0.00098 -0.00082
Na7 -0.00183 0.00159 -0.00247
Si1 0.05135 -0.07498 -0.03736
Si2 -0.00711 -0.00503 -0.00555
Si3 0.00098 -0.00177 0.00025
Si4 0.00228 0.00925 0.00077
Si5 0.00015 0.00500 -0.00340
Si6 -0.00116 -0.00169 -0.00384
K1 -0.00556 -0.01161 0.00375
K2 -0.00013 0.00013 -0.00034
K3 -0.00147 -0.00160 -0.00239

F11 moved by -0.00005 -0.00699 0.01327
Li1 -0.00009 0.00171 0.00025
Li2 -0.00045 -0.00054 -0.00127
Li3 -0.00072 0.00124 -0.00106
Li4 0.00089 0.00043 0.00041
Li5 0.00115 0.00025 -0.00138
Li6 -0.00096 -0.00035 -0.00058
Li7 0.00053 -0.00153 -0.00018
Li8 0.00266 -0.00117 -0.00435
O1 -0.00087 -0.00170 -0.00083
O2 -0.00171 -0.00158 0.00325
O3 -0.01052 0.00366 -0.01175
F1 0.00375 0.02671 0.01645
F2 0.00076 0.00076 -0.00105
F3 -0.00059 0.00032 0.00115
F4 0.00022 -0.00237 0.00111
F5 0.00001 0.00043 -0.00002
F6 -0.00576 0.00094 -0.00088
F7 0.00033 0.00015 0.00082
F8 0.00279 -0.00057 0.00718
F9 0.00005 -0.00050 -0.00002
F10 0.00125 -0.00048 -0.00198
F11 0.05219 0.00453 -0.12898
F12 -0.00128 0.00025 -0.00076
F13 0.00067 -0.00066 -0.00003
F14 -0.00098 -0.00198 -0.00072
F15 -0.00065 -0.00104 0.00151
F16 -0.00125 0.00114 -0.00109
F17 -0.02369 -0.00909 0.04551
F18 0.00089 0.00020 0.00186
F19 0.00031 0.00202 0.00256
F20 -0.00048 0.00000 0.00094
F21 0.00020 0.00056 0.00072
F22 -0.00053 0.00050 0.00075
F23 -0.00063 0.00008 0.00088
F24 -0.00051 0.00055 0.00079
F25 -0.00172 -0.00038 0.00072
F26 0.00005 0.00041 -0.00139
F27 -0.00004 -0.00036 0.00121
F28 0.00156 -0.00208 0.00092
F29 0.01333 -0.01680 -0.00973
F30 -0.00042 0.00025 -0.00151
F31 -0.00088 -0.00105 -0.00064
F32 -0.00032 0.00004 0.00082
F33 -0.00014 -0.00182 -0.00092
F34 -0.00070 0.00160 -0.00133
F35 -0.00277 0.00285 -0.00043
F36 -0.00015 -0.00124 -0.00161
Na1 0.00406 0.00440 0.00923
Na2 0.00015 -0.00028 0.00046
Na3 -0.00077 -0.00005 -0.00049
Na4 -0.00004 -0.00075 -0.00039
Na5 0.00037 -0.00030 0.00143
Na6 0.00285 0.00106 0.00046
Na7 -0.00102 0.00129 -0.00072
Si1 -0.02518 -0.00685 0.07055
Si2 0.00407 -0.00107 0.00527
Si3 0.00159 0.00104 -0.00254
Si4 0.00037 0.00135 0.00290
Si5 -0.00083 0.00214 -0.00075
Si6 -0.00174 0.00243 -0.00799
K1 -0.00511 -0.00776 0.00569
K2 -0.00171 -0.00001 -0.00114
K3 -0.00176 -0.00100 0.00261

F11 moved by 0.00005 0.00699 -0.01327
Li1 -0.00016 0.00070 0.00107
Li2 -0.00039 0.00150 0.00109
Li3 -0.00084 0.00086 0.00055
Li4 0.00055 0.00106 0.00168
Li5 0.00051 0.00033 0.00181
Li6 -0.00102 0.00073 0.00047
Li7 -0.00074 0.00190 0.00002
Li8 -0.00072 0.00191 0.00390
O1 -0.00030 0.00069 0.00024
O2 -0.00275 0.00065 -0.00032
O3 0.01088 -0.00527 0.01402
F1 0.00056 -0.02684 -0.01378
F2 0.00018 0.00055 0.00141
F3 -0.00155 0.00146 -0.00135
F4 -0.00050 -0.00155 -0.00156
F5 -0.00099 -0.00018 0.00138
F6 0.00423 -0.00207 0.00022
F7 0.00025 0.00153 0.00181
F8 0.00012 0.00222 -0.00023
F9 -0.00066 0.00033 -0.00269
F10 0.00073 0.00111 -0.00147
F11 -0.05157 -0.00349 0.13104
F12 -0.00097 -0.00086 0.00231
F13 0.00069 0.00079 0.00113
F14 0.00026 0.00013 0.00114
F15 0.00120 0.00095 -0.00236
F16 -0.00109 -0.00018 0.00322
F17 0.02457 0.00810 -0.04485
F18 0.00136 0.00455 -0.00355
F19 0.00124 -0.00147 -0.00174
F20 -0.00021 -0.00095 -0.00058
F21 0.00037 -0.00043 0.00003
F22 -0.00060 -0.00072 -0.00058
F23 -0.00012 -0.00158 -0.00195
F24 -0.00008 0.00023 -0.00077
F25 0.00080 0.00097 -0.00257
F26 0.00014 -0.00024 -0.00019
F27 0.00001 0.00002 0.00181
F28 0.00144 -0.00108 -0.00201
F29 -0.01238 0.01734 0.01001
F30 -0.00016 -0.00020 0.00068
F31 -0.00078 0.00096 -0.00369
F32 -0.00026 0.00058 -0.00091
F33 0.00017 -0.00064 0.00114
F34 0.00108 -0.00053 0.00158
F35 0.00251 -0.00357 0.00157
F36 0.00022 0.00405 0.00170
Na1 -0.00422 -0.00582 -0.01036
Na2 -0.00009 -0.00049 -0.00037
Na3 -0.00045 -0.00069 0.00196
Na4 0.00005 -0.00138 0.00064
Na5 -0.00073 0.00101 -0.00207
Na6 -0.00163 -0.00272 -0.00053
Na7 0.00075 -0.00102 0.00045
Si1 0.02948 0.01062 -0.07342
Si2 -0.00455 0.00038 -0.01019
Si3 0.00068 -0.00411 0.00662
Si4 0.00179 -0.00413 -0.00319
Si5 -0.00124 -0.00130 -0.00537
Si6 0.00008 -0.00415 0.00665
K1 0.00360 0.00827 -0.00607
K2 -0.00022 0.00162 -0.00100
K3 0.00160 -0.00050 -0.00367

F12 moved by 0.01500 -0.00001 0.00002
Li1 -0.00065 0.00105 0.00076
Li2 -0.00078 0.00029 -0.00037
Li3 0.00044 0.00051 0.00012
Li4 0.00060 0.00095 0.00112
Li5 0.00063 0.00026 -0.00039
Li6 0.00046 0.00105 0.00136
Li7 -0.00143 -0.00110 -0.00369
Li8 0.00075 0.00046 -0.00100
O1 -0.00035 -0.00116 -0.00026
O2 -0.00279 -0.00022 0.00125
O3 0.03220 0.03820 0.00858
F1 0.00352 0.00022 0.00171
F2 0.00691 0.00413 0.00069
F3 -0.00146 0.00077 -0.00059
F4 0.00021 -0.00137 -0.00072
F5 -0.00073 -0.00013 0.00076
F6 0.00840 -0.02352 0.02714
F7 -0.00084 -0.00233 0.00252
F8 0.00169 0.00100 0.00316
F9 -0.00118 -0.00022 -0.00231
F10 0.00150 0.00123 -0.00148
F11 0.00601 -0.00118 -0.00078
F12 -0.11613 -0.01472 0.00244
F13 0.00186 0.00040 0.00059
F14 -0.00080 -0.00097 -0.00002
F15 0.00005 -0.00011 -0.00058
F16 -0.00463 -0.02070 -0.00266
F17 0.00279 -0.00176 0.00316
F18 0.00137 0.00241 -0.00082
F19 0.00204 0.00044 0.00117
F20 -0.00016 -0.00020 0.00031
F21 -0.00100 0.00026 0.00131
F22 -0.00055 -0.00045 -0.00036
F23 -0.00012 -0.00069 -0.00019
F24 -0.00133 0.00063 0.00021
F25 -0.00120 0.00006 -0.00045
F26 0.00174 -0.00049 -0.00056
F27 -0.00001 -0.00022 0.00153
F28 0.00214 -0.00162 -0.00073
F29 0.00276 0.00429 -0.00019
F30 0.00369 0.00964 -0.02620
F31 -0.00046 -0.00017 -0.00171
F32 -0.00056 0.00019 -0.00015
F33 -0.00043 -0.00164 0.00014
F34 -0.00341 0.00131 -0.00065
F35 -0.00005 0.00120 0.00332
F36 0.00500 -0.00132 -0.00043
Na1 -0.00392 -0.00030 0.00064
Na2 0.00464 -0.00459 -0.00362
Na3 -0.00074 -0.00054 0.00058
Na4 0.00047 -0.00120 0.00013
Na5 -0.00050 -0.00027 -0.00046
Na6 0.01419 -0.00025 0.01119
Na7 0.00008 -0.00040 0.00025
Si1 -0.01200 -0.00233 -0.00954
Si2 0.05254 0.01545 -0.01044
Si3 0.00291 -0.00090 0.00289
Si4 -0.00589 -0.00154 0.00113
Si5 -0.00031 0.00150 -0.00277
Si6 -0.00165 -0.00158 -0.00049
K1 -0.00139 0.00161 -0.00032
K2 -0.00033 0.00137 -0.00055
K3 0.00629 -0.00072 -0.00477

F12 moved by -0.01500 0.00001 -0.00002
Li1 0.00039 0.00137 0.00058
Li2 -0.00006 0.00068 0.00021
Li3 -0.00200 0.00159 -0.00062
Li4 0.00082 0.00053 0.00096
Li5 0.00103 0.00032 0.00086
Li6 -0.00244 -0.00065 -0.00144
Li7 0.00123 0.00152 0.00350
Li8 0.00119 0.00024 0.00054
O1 -0.00080 0.00017 -0.00033
O2 -0.00168 -0.00069 0.00166
O3 -0.03166 -0.04061 -0.00639
F1 0.00079 -0.00013 0.00076
F2 -0.00584 -0.00275 -0.00028
F3 -0.00069 0.00101 0.00038
F4 -0.00049 -0.00254 0.00026
F5 -0.00026 0.00037 0.00059
F6 -0.00997 0.02207 -0.02742
F7 0.00142 0.00402 0.00011
F8 0.00120 0.00068 0.00375
F9 0.00056 0.00004 -0.00043
F10 0.00048 -0.00059 -0.00196
F11 -0.00397 0.00094 0.00065
F12 0.11411 0.01508 -0.00009
F13 -0.00050 -0.00025 0.00050
F14 0.00009 -0.00086 0.00046
F15 0.00051 0.00004 -0.00029
F16 0.00209 0.02182 0.00482
F17 -0.00283 0.00039 -0.00073
F18 0.00089 0.00234 -0.00088
F19 -0.00049 0.00008 -0.00037
F20 -0.00053 -0.00075 0.00002
F21 0.00156 -0.00015 -0.00056
F22 -0.00058 0.00022 0.00051
F23 -0.00063 -0.00080 -0.00088
F24 0.00074 0.00015 -0.00021
F25 0.00026 0.00054 -0.00140
F26 -0.00152 0.00064 -0.00099
F27 -0.00001 -0.00011 0.00149
F28 0.00086 -0.00154 -0.00038
F29 -0.00184 -0.00386 0.00068
F30 -0.00409 -0.00966 0.02564
F31 -0.00120 0.00008 -0.00265
F32 -0.00003 0.00044 0.00007
F33 0.00047 -0.00080 0.00009
F34 0.00383 -0.00022 0.00092
F35 -0.00019 -0.00192 -0.00225
F36 -0.00502 0.00417 0.00052
Na1 0.00369 -0.00132 -0.00184
Na2 -0.00448 0.00390 0.00373
Na3 -0.00047 -0.00021 0.00089
Na4 -0.00046 -0.00094 0.00013
Na5 0.00015 0.00102 -0.00017
Na6 -0.01348 -0.00132 -0.01213
Na7 -0.00037 0.00066 -0.00055
Si1 0.01464 0.00740 0.00739
Si2 -0.05293 -0.01618 0.00530
Si3 -0.00063 -0.00219 0.00123
Si4 0.00801 -0.00133 -0.00148
Si5 -0.00177 -0.00069 -0.00337
Si6 0.00001 -0.00015 -0.00077
K1 0.00031 -0.00059 -0.00031
K2 -0.00159 0.00024 -0.00158
K3 -0.00574 -0.00098 0.00347

F12 moved by -0.00225 0.01483 -0.00002
Li1 0.00026 0.00077 0.00197
Li2 -0.00041 0.00050 -0.00008
Li3 -0.00133 0.00033 0.00228
Li4 0.00089 0.00079 -0.00024
Li5 0.00113 0.00026 0.00167
Li6 -0.00052 0.00215 0.00035
Li7 -0.00115 0.00538 -0.00191
Li8 0.00097 0.00082 -0.00135
O1 -0.00256 0.00265 0.00051
O2 -0.00255 0.00007 0.00012
O3 0.03363 0.02035 0.00723
F1 0.00211 0.00077 0.00224
F2 0.00355 0.00087 0.00159
F3 -0.00087 0.00043 0.00012
F4 0.00011 -0.00143 -0.00137
F5 0.00050 0.00378 -0.00038
F6 -0.01958 0.01325 -0.03039
F7 -0.00623 0.02194 -0.00557
F8 0.00120 0.00127 0.00236
F9 -0.00034 -0.00138 -0.00410
F10 0.00060 0.00168 -0.00086
F11 0.00341 -0.00069 0.00028
F12 0.00249 -0.24784 0.06238
F13 0.00070 0.00100 -0.00007
F14 -0.00026 0.00284 0.00077
F15 0.00070 0.00080 -0.00168
F16 -0.01693 0.05363 0.01186
F17 0.00133 -0.00307 0.00388
F18 0.00110 0.00225 -0.00107
F19 0.00009 -0.00119 -0.00048
F20 -0.00042 0.00017 -0.00051
F21 0.00080 -0.00114 0.00391
F22 -0.00056 -0.00038 0.00069
F23 -0.00026 -0.00085 0.00039
F24 -0.00008 0.00019 -0.00194
F25 -0.00085 -0.00067 -0.00042
F26 -0.00013 -0.00013 0.00088
F27 -0.00159 0.00238 0.00012
F28 0.00138 -0.00145 -0.00144
F29 0.00167 0.00432 -0.00012
F30 0.00641 -0.00637 -0.01134
F31 -0.00150 -0.00029 -0.00436
F32 -0.00025 0.00113 0.00075
F33 -0.00027 0.00355 0.00044
F34 0.00177 0.00439 -0.00402
F35 0.00013 0.00089 0.00301
F36 -0.00296 0.00141 0.00005
Na1 -0.00022 0.00241 -0.00042
Na2 -0.00328 0.01145 0.00510
Na3 -0.00089 -0.00110 -0.00033
Na4 0.00002 -0.00205 0.00289
Na5 -0.00059 -0.00186 -0.00029
Na6 0.00091 0.00441 -0.00027
Na7 -0.00025 -0.00239 0.00017
Si1 -0.00690 -0.00206 -0.01089
Si2 0.00422 0.12464 -0.03154
Si3 0.00140 -0.00083 0.00385
Si4 0.00207 -0.00472 -0.00218
Si5 0.00287 -0.01671 -0.00421
Si6 -0.00043 -0.00119 0.00316
K1 0.00063 -0.00301 0.00099
K2 -0.00091 -0.00112 -0.00400
K3 -0.00388 0.00395 0.00168

F12 moved by 0.00225 -0.01483 0.00002
Li1 -0.00051 0.00166 -0.00062
Li2 -0.00042 0.00047 -0.00008
Li3 -0.00022 0.00176 -0.00279
Li4 0.00054 0.00069 0.00232
Li5 0.00053 0.00033 -0.00121
Li6 -0.00145 -0.00173 -0.00043
Li7 0.00095 -0.00497 0.00178
Li8 0.00097 -0.00014 0.00089
O1 0.00134 -0.00367 -0.00108
O2 -0.00193 -0.00098 0.00281
O3 -0.03304 -0.02193 -0.00495
F1 0.00222 -0.00066 0.00022
F2 -0.00261 0.00040 -0.00123
F3 -0.00127 0.00136 -0.00031
F4 -0.00039 -0.00249 0.00090
F5 -0.00147 -0.00352 0.00171
F6 0.01851 -0.01448 0.03037
F7 0.00659 -0.01961 0.00787
F8 0.00169 0.00041 0.00456
F9 -0.00027 0.00119 0.00140
F10 0.00137 -0.00105 -0.00258
F11 -0.00136 0.00047 -0.00042
F12 -0.00191 0.26097 -0.06797
F13 0.00066 -0.00088 0.00116
F14 -0.00045 -0.00466 -0.00032
F15 -0.00014 -0.00088 0.00083
F16 0.01538 -0.05497 -0.01028
F17 -0.00140 0.00175 -0.00146
F18 0.00115 0.00249 -0.00062
F19 0.00147 0.00171 0.00128
F20 -0.00027 -0.00113 0.00084
F21 -0.00022 0.00125 -0.00314
F22 -0.00058 0.00014 -0.00054
F23 -0.00050 -0.00063 -0.00146
F24 -0.00052 0.00058 0.00194
F25 -0.00008 0.00128 -0.00141
F26 0.00031 0.00027 -0.00245
F27 0.00153 -0.00270 0.00287
F28 0.00162 -0.00171 0.00034
F29 -0.00072 -0.00384 0.00060
F30 -0.00682 0.00665 0.01019
F31 -0.00017 0.00019 0.00001
F32 -0.00034 -0.00049 -0.00081
F33 0.00030 -0.00601 -0.00020
F34 -0.00139 -0.00332 0.00434
F35 -0.00039 -0.00158 -0.00191
F36 0.00298 0.00137 0.00002
Na1 -0.00001 -0.00404 -0.00076
Na2 0.00290 -0.01115 -0.00415
Na3 -0.00033 0.00034 0.00178
Na4 -0.00002 -0.00007 -0.00261
Na5 0.00022 0.00261 -0.00034
Na6 0.00037 -0.00607 0.00029
Na7 -0.00002 0.00266 -0.00047
Si1 0.00948 0.00707 0.00873
Si2 -0.00784 -0.13851 0.03309
Si3 0.00087 -0.00228 0.00019
Si4 0.00015 0.00198 0.00186
Si5 -0.00489 0.01744 -0.00195
Si6 -0.00120 -0.00053 -0.00446
K1 -0.00174 0.00404 -0.00165
K2 -0.00100 0.00273 0.00191
K3 0.00387 -0.00564 -0.00251

F12 moved by -0.00005 -0.00699 0.01327
Li1 -0.00044 0.00210 -0.00057
Li2 -0.00031 0.00015 -0.00107
Li3 -0.00045 0.00409 -0.00347
Li4 0.00088 -0.00029 0.00114
Li5 0.00016 0.00100 -0.00201
Li6 -0.00167 -0.00220 -0.00423
Li7 -0.00260 -0.00455 -0.00042
Li8 0.00063 -0.00067 -0.00049
O1 0.00108 -0.00198 -0.00219
O2 -0.00139 -0.00177 0.00378
O3 -0.01385 -0.00971 -0.01246
F1 0.00197 0.00006 0.00042
F2 -0.00004 0.00140 -0.00241
F3 -0.00142 0.00165 0.00103
F4 -0.00101 -0.00416 0.00187
F5 -0.00134 -0.00256 0.00145
F6 0.02993 -0.03274 0.03449
F7 0.00613 -0.01776 0.00451
F8 0.00164 0.00012 0.00447
F9 -0.00012 0.00062 0.00359
F10 0.00126 -0.00011 -0.00265
F11 0.00043 0.00011 -0.00178
F12 0.00910 0.18492 -0.16018
F13 0.00032 -0.00072 0.00002
F14 -0.00079 -0.00303 -0.00126
F15 -0.00024 -0.00109 0.00152
F16 0.00262 -0.00861 -0.01095
F17 -0.00129 0.00213 -0.00092
F18 0.00115 0.00227 -0.00005
F19 0.00183 0.00140 0.00203
F20 -0.00023 -0.00108 0.00140
F21 0.00091 0.00307 0.00076
F22 -0.00110 0.00096 0.00135
F23 -0.00031 0.00007 -0.00037
F24 0.00008 -0.00048 0.00343
F25 -0.00013 0.00124 0.00071
F26 -0.00076 0.00132 -0.00283
F27 0.00143 -0.00211 0.00264
F28 0.00153 -0.00226 0.00076
F29 -0.00013 -0.00149 0.00000
F30 -0.02656 -0.01484 0.04311
F31 0.00007 -0.00061 0.00080
F32 -0.00027 0.00045 0.00048
F33 0.00030 -0.00353 -0.00050
F34 -0.00115 -0.00512 0.00063
F35 -0.00026 -0.00075 -0.00115
F36 0.00182 0.00085 -0.00195
Na1 0.00194 -0.00242 0.00085
Na2 -0.00203 0.00095 0.00752
Na3 -0.00065 -0.00095 0.00071
Na4 -0.00014 0.00080 -0.00299
Na5 0.00015 0.00166 -0.00036
Na6 0.00858 -0.00388 0.01214
Na7 0.00002 0.00189 -0.00014
Si1 0.00581 0.00322 0.00614
Si2 -0.01391 -0.09925 0.07714
Si3 0.00070 -0.00252 -0.00496
Si4 0.00065 -0.00051 0.00504
Si5 -0.00423 0.01277 0.00001
Si6 -0.00105 0.00193 -0.00584
K1 -0.00141 0.00342 -0.00001
K2 -0.00100 0.00052 -0.00072
K3 -0.00075 -0.00342 0.00289

F12 moved by 0.00005 0.00699 -0.01327
Li1 0.00020 0.00032 0.00190
Li2 -0.00053 0.00081 0.00091
Li3 -0.00110 -0.00196 0.00295
Li4 0.00056 0.00177 0.00096
Li5 0.00149 -0.00042 0.00246
Li6 -0.00033 0.00255 0.00412
Li7 0.00242 0.00490 0.00032
Li8 0.00132 0.00137 0.00002
O1 -0.00228 0.00096 0.00163
O2 -0.00309 0.00084 -0.00087
O3 0.01521 0.00858 0.01468
F1 0.00235 0.00004 0.00205
F2 0.00093 -0.00012 0.00278
F3 -0.00071 0.00012 -0.00124
F4 0.00071 0.00023 -0.00232
F5 0.00037 0.00283 -0.00009
F6 -0.03017 0.03052 -0.03400
F7 -0.00573 0.01997 -0.00196
F8 0.00124 0.00155 0.00244
F9 -0.00049 -0.00080 -0.00638
F10 0.00071 0.00072 -0.00079
F11 0.00167 -0.00036 0.00163
F12 -0.00858 -0.17369 0.15642
F13 0.00105 0.00084 0.00109
F14 0.00008 0.00118 0.00173
F15 0.00080 0.00100 -0.00240
F16 -0.00505 0.00997 0.01305
F17 0.00124 -0.00351 0.00338
F18 0.00110 0.00247 -0.00164
F19 -0.00027 -0.00085 -0.00123
F20 -0.00046 0.00014 -0.00106
F21 -0.00033 -0.00294 -0.00005
F22 -0.00004 -0.00117 -0.00119
F23 -0.00045 -0.00155 -0.00071
F24 -0.00067 0.00127 -0.00341
F25 -0.00081 -0.00066 -0.00258
F26 0.00095 -0.00116 0.00124
F27 -0.00147 0.00180 0.00038
F28 0.00147 -0.00091 -0.00187
F29 0.00110 0.00201 0.00047
F30 0.02493 0.01443 -0.04233
F31 -0.00174 0.00052 -0.00516
F32 -0.00031 0.00017 -0.00058
F33 -0.00025 0.00110 0.00074
F34 0.00153 0.00616 -0.00038
F35 0.00001 0.00005 0.00227
F36 -0.00175 0.00193 0.00206
Na1 -0.00215 0.00078 -0.00199
Na2 0.00211 -0.00173 -0.00754
Na3 -0.00057 0.00021 0.00077
Na4 0.00015 -0.00295 0.00325
Na5 -0.00052 -0.00092 -0.00027
Na6 -0.00825 0.00222 -0.01308
Na7 -0.00030 -0.00162 -0.00014
Si1 -0.00330 0.00180 -0.00842
Si2 0.01105 0.08716 -0.07826
Si3 0.00157 -0.00052 0.00913
Si4 0.00153 -0.00222 -0.00538
Si5 0.00218 -0.01203 -0.00623
Si6 -0.00056 -0.00363 0.00459
K1 0.00031 -0.00238 -0.00060
K2 -0.00091 0.00109 -0.00142
K3 0.00091 0.00169 -0.00386

F13 moved by 0.01500 -0.00001 0.00002
Li1 0.01037 0.00144 -0.00387
Li2 0.00034 0.00107 -0.00062
Li3 -0.00100 0.00090 -0.00056
Li4 0.00103 0.00079 0.00003
Li5 0.00077 0.00018 -0.00098
Li6 -0.00141 0.00036 -0.00035
Li7 -0.00056 -0.00018 0.00061
Li8 0.00112 0.00051 -0.00018
O1 0.03866 0.01253 0.02236
O2 -0.00202 -0.00028 0.00169
O3 0.00083 -0.00189 0.00096
F1 0.00185 -0.00089 0.00102
F2 -0.00467 0.01161 -0.01264
F3 -0.00077 0.00109 0.00035
F4 -0.00036 -0.00190 -0.00036
F5 0.00383 -0.00012 -0.00021
F6 -0.00022 -0.00029 -0.00023
F7 0.00459 -0.00045 -0.00069
F8 0.00123 0.00090 0.00362
F9 0.00048 0.00065 -0.00044
F10 -0.00623 -0.00110 -0.00645
F11 0.00063 -0.00048 -0.00027
F12 0.00008 -0.00008 0.00048
F13 -0.12687 0.02877 -0.06311
F14 0.00664 -0.00016 -0.00011
F15 0.00047 0.00022 -0.00006
F16 -0.00069 0.00076 0.00084
F17 -0.00060 -0.00125 0.00094
F18 0.00085 0.00234 -0.00094
F19 0.00039 0.00020 0.00081
F20 -0.00260 -0.00259 0.00362
F21 0.00098 -0.00008 0.00036
F22 -0.00060 -0.00025 0.00037
F23 -0.00072 -0.00094 -0.00029
F24 0.00025 0.00035 0.00052
F25 -0.00026 0.00049 -0.00075
F26 -0.00173 -0.00114 0.00259
F27 0.00528 0.00282 -0.00220
F28 0.00039 -0.00106 -0.00006
F29 -0.00021 -0.00048 -0.00006
F30 0.00023 -0.00028 -0.00030
F31 -0.00103 -0.00044 -0.00380
F32 -0.00003 0.00091 0.00119
F33 0.00199 0.00133 -0.00101
F34 0.00043 0.00077 0.00025
F35 -0.00046 -0.00064 0.00038
F36 0.01818 -0.02933 0.01415
Na1 0.00085 0.00010 -0.00165
Na2 -0.00316 0.00058 -0.00049
Na3 -0.00076 -0.00027 0.00085
Na4 -0.00208 -0.00099 0.00001
Na5 0.00316 -0.00173 0.00105
Na6 -0.00116 0.00017 0.00141
Na7 0.00121 -0.00136 -0.00107
Si1 0.00288 0.00466 -0.00036
Si2 -0.00225 -0.00066 -0.00243
Si3 0.00002 -0.00308 -0.00006
Si4 0.07363 -0.01331 0.03897
Si5 -0.02082 -0.00530 0.00842
Si6 0.00087 -0.00104 0.00033
K1 -0.00113 0.00053 -0.00018
K2 -0.00145 0.00060 -0.00092
K3 0.00142 -0.00361 -0.00053

F13 moved by -0.01500 0.00001 -0.00002
Li1 -0.01061 0.00101 0.00487
Li2 -0.00117 -0.00010 0.00047
Li3 -0.00055 0.00121 0.00005
Li4 0.00042 0.00069 0.00207
Li5 0.00088 0.00041 0.00145
Li6 -0.00057 0.00002 0.00024
Li7 0.00031 0.00054 -0.00074
Li8 0.00083 0.00018 -0.00027
O1 -0.03893 -0.01315 -0.02211
O2 -0.00247 -0.00064 0.00123
O3 0.00018 0.00040 0.00128
F1 0.00247 0.00099 0.00144
F2 0.00582 -0.01010 0.01277
F3 -0.00136 0.00069 -0.00056
F4 0.00007 -0.00202 -0.00009
F5 -0.00486 0.00037 0.00157
F6 -0.00121 -0.00084 -0.00041
F7 -0.00406 0.00213 0.00332
F8 0.00166 0.00077 0.00330
F9 -0.00110 -0.00083 -0.00230
F10 0.00822 0.00162 0.00264
F11 0.00141 0.00024 0.00014
F12 -0.00228 -0.00048 0.00109
F13 0.12576 -0.02763 0.06065
F14 -0.00735 -0.00167 0.00056
F15 0.00009 -0.00030 -0.00080
F16 -0.00161 0.00019 0.00130
F17 0.00054 -0.00009 0.00148
F18 0.00140 0.00241 -0.00076
F19 0.00116 0.00034 -0.00002
F20 0.00195 0.00164 -0.00327
F21 -0.00039 0.00021 0.00038
F22 -0.00054 0.00003 -0.00021
F23 -0.00004 -0.00054 -0.00080
F24 -0.00084 0.00043 -0.00051
F25 -0.00068 0.00011 -0.00111
F26 0.00187 0.00130 -0.00417
F27 -0.00521 -0.00307 0.00515
F28 0.00262 -0.00211 -0.00104
F29 0.00115 0.00093 0.00054
F30 -0.00080 0.00034 -0.00049
F31 -0.00064 0.00035 -0.00054
F32 -0.00056 -0.00028 -0.00127
F33 -0.00196 -0.00378 0.00124
F34 -0.00003 0.00028 0.00004
F35 0.00021 -0.00007 0.00071
F36 -0.01789 0.03137 -0.01376
Na1 -0.00105 -0.00176 0.00047
Na2 0.00324 -0.00134 0.00056
Na3 -0.00048 -0.00048 0.00063
Na4 0.00211 -0.00113 0.00027
Na5 -0.00355 0.00263 -0.00173
Na6 0.00241 -0.00183 -0.00144
Na7 -0.00146 0.00165 0.00078
Si1 -0.00022 0.00042 -0.00177
Si2 0.00154 -0.00006 -0.00274
Si3 0.00225 0.00000 0.00418
Si4 -0.07047 0.00951 -0.03587
Si5 0.01883 0.00612 -0.01452
Si6 -0.00249 -0.00067 -0.00161
K1 0.00003 0.00051 -0.00047
K2 -0.00046 0.00101 -0.00119
K3 -0.00146 0.00188 -0.00034

F13 moved by -0.00225 0.01483 -0.00002
Li1 -0.00323 0.00868 0.00263
Li2 -0.00098 -0.00043 0.00177
Li3 -0.00074 0.00094 0.00000
Li4 0.00060 0.00119 0.00174
Li5 0.00111 0.00098 0.00202
Li6 -0.00095 0.00005 0.00088
Li7 -0.00144 -0.00090 0.00278
Li8 0.00108 -0.00042 -0.00053
O1 0.00813 -0.00945 0.00392
O2 -0.00222 -0.00039 0.00217
O3 0.00057 0.00228 0.00142
F1 0.00229 0.00258 0.00139
F2 0.00891 0.01645 -0.02980
F3 -0.00094 0.00106 0.00034
F4 -0.00009 -0.00221 -0.00020
F5 -0.00245 -0.00008 0.00095
F6 -0.00031 0.00052 -0.00063
F7 0.00001 -0.00225 0.00121
F8 0.00158 0.00111 0.00414
F9 -0.00004 -0.00030 -0.00061
F10 0.00270 -0.00351 0.01517
F11 0.00053 0.00220 0.00034
F12 -0.00095 0.00069 0.00048
F13 0.04715 -0.11671 0.06025
F14 -0.00099 -0.00130 0.00077
F15 0.00011 -0.00009 -0.00004
F16 -0.00123 0.00159 0.00121
F17 -0.00044 0.00163 0.00148
F18 0.00114 0.00240 -0.00024
F19 0.00078 0.00094 -0.00195
F20 -0.00012 0.00138 -0.00774
F21 0.00077 -0.00036 -0.00060
F22 -0.00040 0.00016 -0.00087
F23 -0.00029 -0.00060 -0.00092
F24 -0.00062 0.00027 -0.00090
F25 -0.00050 0.00056 -0.00057
F26 -0.00118 -0.00277 -0.00409
F27 0.00357 -0.00080 0.00113
F28 0.00187 -0.00233 -0.00031
F29 0.00068 0.00396 0.00024
F30 -0.00049 0.00060 -0.00101
F31 -0.00126 -0.00058 -0.00027
F32 -0.00019 0.00028 0.00034
F33 -0.00013 -0.00070 0.00084
F34 0.00028 0.00167 -0.00019
F35 -0.00014 0.00143 0.00074
F36 -0.03553 0.03261 -0.01866
Na1 0.00036 -0.00299 0.00154
Na2 0.00082 0.00155 0.00055
Na3 -0.00023 0.00005 0.00018
Na4 0.00045 0.00022 0.00069
Na5 -0.00553 0.01525 -0.00406
Na6 0.00260 -0.00164 -0.00205
Na7 -0.00113 -0.00086 -0.00159
Si1 0.00110 -0.00624 -0.00159
Si2 -0.00039 -0.00395 -0.00175
Si3 0.00095 -0.00174 0.00057
Si4 -0.01959 0.05829 -0.02062
Si5 -0.00119 0.00353 -0.00501
Si6 -0.00136 -0.00060 -0.00318
K1 -0.00010 -0.00085 -0.00089
K2 -0.00094 -0.00040 -0.00080
K3 -0.00179 -0.00170 -0.00229

F13 moved by 0.00225 -0.01483 0.00002
Li1 0.00288 -0.00619 -0.00124
Li2 0.00014 0.00139 -0.00191
Li3 -0.00082 0.00117 -0.00052
Li4 0.00084 0.00028 0.00037
Li5 0.00055 -0.00038 -0.00155
Li6 -0.00103 0.00034 -0.00099
Li7 0.00122 0.00128 -0.00293
Li8 0.00087 0.00111 0.00009
O1 -0.00972 0.00824 -0.00467
O2 -0.00225 -0.00054 0.00076
O3 0.00045 -0.00376 0.00083
F1 0.00202 -0.00246 0.00107
F2 -0.00818 -0.01528 0.03075
F3 -0.00121 0.00073 -0.00055
F4 -0.00019 -0.00172 -0.00025
F5 0.00141 0.00031 0.00043
F6 -0.00113 -0.00166 -0.00001
F7 0.00054 0.00394 0.00145
F8 0.00131 0.00056 0.00278
F9 -0.00057 0.00013 -0.00211
F10 -0.00070 0.00397 -0.01872
F11 0.00151 -0.00243 -0.00048
F12 -0.00124 -0.00123 0.00108
F13 -0.04629 0.11669 -0.06087
F14 0.00020 -0.00057 -0.00032
F15 0.00044 0.00000 -0.00082
F16 -0.00107 -0.00064 0.00093
F17 0.00037 -0.00297 0.00094
F18 0.00112 0.00234 -0.00145
F19 0.00077 -0.00041 0.00274
F20 -0.00056 -0.00231 0.00795
F21 -0.00019 0.00050 0.00134
F22 -0.00074 -0.00038 0.00102
F23 -0.00047 -0.00087 -0.00017
F24 0.00002 0.00051 0.00091
F25 -0.00043 0.00005 -0.00130
F26 0.00136 0.00298 0.00250
F27 -0.00358 0.00042 0.00192
F28 0.00114 -0.00085 -0.00078
F29 0.00026 -0.00347 0.00025
F30 -0.00007 -0.00054 0.00023
F31 -0.00040 0.00049 -0.00408
F32 -0.00040 0.00035 -0.00044
F33 0.00016 -0.00181 -0.00059
F34 0.00012 -0.00063 0.00049
F35 -0.00011 -0.00213 0.00034
F36 0.03686 -0.03081 0.01935
Na1 -0.00057 0.00134 -0.00273
Na2 -0.00075 -0.00236 -0.00047
Na3 -0.00100 -0.00081 0.00131
Na4 -0.00044 -0.00234 -0.00044
Na5 0.00447 -0.01291 0.00296
Na6 -0.00137 -0.00004 0.00202
Na7 0.00084 0.00117 0.00128
Si1 0.00155 0.01128 -0.00053
Si2 -0.00033 0.00323 -0.00344
Si3 0.00131 -0.00135 0.00356
Si4 0.02238 -0.06097 0.02175
Si5 -0.00071 -0.00257 -0.00134
Si6 -0.00027 -0.00111 0.00189
K1 -0.00099 0.00190 0.00024
K2 -0.00098 0.00202 -0.00131
K3 0.00173 -0.00022 0.00141

F13 moved by -0.00005 -0.00699 0.01327
Li1 0.00456 -0.00292 0.00098
Li2 0.00076 0.00335 -0.00373
Li3 -0.00071 0.00092 -0.00142
Li4 0.00003 0.00091 -0.00177
Li5 -0.00023 0.00018 -0.00429
Li6 -0.00095 0.00132 -0.00175
Li7 0.00217 0.00330 -0.00479
Li8 0.00097 0.00039 -0.00076
O1 0.01901 0.00998 -0.00391
O2 -0.00281 0.00092 0.00295
O3 0.00030 -0.00294 0.00016
F1 0.00186 -0.00202 0.00040
F2 -0.01147 -0.03680 0.04183
F3 -0.00105 0.00141 0.00051
F4 -0.00086 -0.00175 0.00125
F5 0.00163 -0.00018 -0.00167
F6 -0.00156 -0.00210 -0.00017
F7 0.00176 0.00185 -0.00200
F8 0.00131 0.00204 0.00528
F9 0.00022 0.00139 -0.00052
F10 0.00234 0.01404 0.02822
F11 0.00140 -0.00180 -0.00116
F12 -0.00121 -0.00128 0.00012
F13 -0.07003 0.10046 -0.20937
F14 0.00170 0.00044 -0.00190
F15 0.00036 0.00061 0.00021
F16 -0.00079 -0.00023 0.00027
F17 -0.00017 -0.00158 0.00042
F18 0.00114 0.00413 -0.00009
F19 0.00080 -0.00176 0.00485
F20 -0.00013 -0.00887 0.01440
F21 -0.00091 -0.00055 0.00250
F22 -0.00086 -0.00126 0.00202
F23 -0.00040 -0.00161 0.00184
F24 0.00052 0.00003 0.00197
F25 -0.00039 0.00074 -0.00057
F26 0.00418 -0.00081 0.00373
F27 -0.00847 -0.00208 -0.00205
F28 -0.00012 0.00041 0.00239
F29 0.00014 -0.00119 -0.00097
F30 -0.00009 -0.00091 0.00010
F31 -0.00269 0.00229 -0.00020
F32 0.00024 0.00172 0.00154
F33 0.00073 -0.00029 -0.00257
F34 0.00007 -0.00016 0.00046
F35 -0.00013 -0.00192 -0.00018
F36 0.02578 -0.02218 0.00293
Na1 -0.00123 0.00234 -0.00244
Na2 -0.00078 -0.00051 0.00006
Na3 0.00060 -0.00115 -0.00186
Na4 -0.00054 -0.00185 -0.00075
Na5 0.00130 -0.00398 0.00623
Na6 -0.00021 -0.00109 0.00267
Na7 -0.00087 -0.00252 0.00009
Si1 0.00198 0.00780 0.00239
Si2 0.00002 0.00276 -0.00188
Si3 0.00074 -0.00491 -0.00093
Si4 0.03575 -0.04190 0.10867
Si5 -0.00512 -0.00462 0.01632
Si6 0.00194 -0.00535 -0.00666
K1 -0.00065 0.00052 0.00002
K2 -0.00100 0.00204 -0.00121
K3 0.00023 -0.00326 0.00374

F13 moved by 0.00005 0.00699 -0.01327
Li1 -0.00432 0.00550 -0.00074
Li2 -0.00162 -0.00241 0.00359
Li3 -0.00084 0.00120 0.00091
Li4 0.00139 0.00056 0.00387
Li5 0.00191 0.00043 0.00479
Li6 -0.00102 -0.00093 0.00165
Li7 -0.00236 -0.00291 0.00461
Li8 0.00097 0.00029 0.00030
O1 -0.02049 -0.01103 0.00308
O2 -0.00165 -0.00185 -0.00003
O3 0.00071 0.00146 0.00208
F1 0.00245 0.00213 0.00208
F2 0.01186 0.03662 -0.03990
F3 -0.00109 0.00038 -0.00072
F4 0.00058 -0.00219 -0.00171
F5 -0.00263 0.00040 0.00306
F6 0.00010 0.00094 -0.00048
F7 -0.00119 -0.00017 0.00467
F8 0.00158 -0.00037 0.00163
F9 -0.00083 -0.00156 -0.00218
F10 -0.00035 -0.01299 -0.03104
F11 0.00065 0.00156 0.00101
F12 -0.00099 0.00074 0.00143
F13 0.06428 -0.09677 0.19840
F14 -0.00245 -0.00231 0.00234
F15 0.00019 -0.00070 -0.00108
F16 -0.00151 0.00118 0.00185
F17 0.00010 0.00024 0.00200
F18 0.00112 0.00061 -0.00160
F19 0.00075 0.00228 -0.00406
F20 -0.00056 0.00815 -0.01444
F21 0.00147 0.00069 -0.00175
F22 -0.00027 0.00104 -0.00187
F23 -0.00036 0.00014 -0.00291
F24 -0.00112 0.00075 -0.00196
F25 -0.00054 -0.00014 -0.00129
F26 -0.00395 0.00100 -0.00532
F27 0.00857 0.00175 0.00512
F28 0.00315 -0.00361 -0.00351
F29 0.00080 0.00164 0.00146
F30 -0.00048 0.00097 -0.00090
F31 0.00104 -0.00239 -0.00412
F32 -0.00082 -0.00109 -0.00163
F33 -0.00070 -0.00220 0.00283
F34 0.00032 0.00120 -0.00017
F35 -0.00013 0.00122 0.00128
F36 -0.02529 0.02469 -0.00299
Na1 0.00100 -0.00397 0.00127
Na2 0.00086 -0.00031 0.00005
Na3 -0.00181 0.00039 0.00334
Na4 0.00055 -0.00027 0.00098
Na5 -0.00193 0.00540 -0.00700
Na6 0.00145 -0.00059 -0.00271
Na7 0.00058 0.00282 -0.00035
Si1 0.00068 -0.00272 -0.00453
Si2 -0.00070 -0.00348 -0.00325
Si3 0.00152 0.00183 0.00503
Si4 -0.02646 0.03588 -0.09703
Si5 0.00314 0.00559 -0.02270
Si6 -0.00360 0.00368 0.00538
K1 -0.00044 0.00054 -0.00065
K2 -0.00092 -0.00043 -0.00092
K3 -0.00025 0.00148 -0.00461

F14 moved by 0.01500 -0.00001 0.00002
Li1 -0.00138 0.00079 -0.00041
Li2 -0.00079 0.00063 -0.00038
Li3 -0.00047 0.00096 -0.00021
Li4 0.00055 0.00086 0.00168
Li5 0.00077 0.00020 -0.00007
Li6 -0.00038 0.00060 -0.00031
Li7 -0.00063 0.00107 -0.00024
Li8 0.00068 0.00039 -0.00061
O1 0.06103 0.02226 0.00390
O2 -0.00220 -0.00044 0.00175
O3 0.00093 -0.00057 0.00092
F1 0.00258 0.00063 0.00085
F2 0.00295 0.00040 -0.00041
F3 -0.00163 0.00095 0.00036
F4 0.00007 -0.00167 0.00021
F5 -0.01031 0.00122 -0.00565
F6 -0.00142 -0.00051 -0.00072
F7 -0.00290 0.01089 0.01323
F8 0.00240 0.00134 0.00448
F9 -0.00058 0.00032 -0.00061
F10 0.01108 -0.00236 -0.00502
F11 0.00160 0.00039 -0.00050
F12 -0.00155 -0.00024 0.00030
F13 0.00765 0.00050 0.00311
F14 -0.16619 -0.00305 -0.08814
F15 -0.00083 -0.00001 0.00058
F16 -0.00155 -0.00022 0.00062
F17 0.00029 -0.00041 0.00121
F18 0.00152 0.00273 -0.00030
F19 0.00112 0.00030 0.00054
F20 0.00033 -0.00061 0.00033
F21 -0.00040 -0.00188 0.00164
F22 -0.00077 -0.00021 0.00038
F23 0.00025 -0.00097 -0.00027
F24 -0.00051 0.00027 0.00028
F25 -0.00057 0.00024 -0.00073
F26 0.00156 0.00186 -0.00333
F27 0.00035 -0.00004 0.00615
F28 0.00170 -0.00138 -0.00003
F29 0.00216 0.00088 -0.00032
F30 -0.00058 -0.00009 -0.00061
F31 -0.00045 0.00048 -0.00098
F32 -0.00093 -0.00006 -0.00086
F33 0.01665 -0.02772 0.01796
F34 -0.00019 -0.00010 -0.00038
F35 0.00075 -0.00076 0.00046
F36 0.00153 0.00486 0.00058
Na1 -0.00053 -0.00139 -0.00036
Na2 0.00738 0.00541 0.00045
Na3 -0.00207 0.00042 -0.00327
Na4 0.00079 -0.00094 -0.00094
Na5 -0.00432 -0.00095 0.00406
Na6 0.00069 -0.00196 -0.00045
Na7 -0.00292 0.00180 0.00225
Si1 -0.00110 0.00164 0.00004
Si2 0.00058 0.00072 -0.00143
Si3 0.00289 -0.00108 0.00093
Si4 -0.02040 -0.01231 0.00683
Si5 0.09659 -0.00139 0.04664
Si6 -0.00218 -0.00198 -0.00320
K1 0.00171 -0.00144 0.00051
K2 -0.00012 0.00156 -0.00227
K3 -0.00018 -0.00084 -0.00026

F14 moved by -0.01500 0.00001 -0.00002
Li1 0.00110 0.00163 0.00176
Li2 -0.00005 0.00035 0.00021
Li3 -0.00109 0.00115 -0.00032
Li4 0.00086 0.00062 0.00040
Li5 0.00090 0.00040 0.00053
Li6 -0.00160 -0.00021 0.00020
Li7 0.00043 -0.00067 0.00007
Li8 0.00127 0.00030 0.00015
O1 -0.06421 -0.02391 -0.00481
O2 -0.00226 -0.00048 0.00118
O3 0.00009 -0.00090 0.00132
F1 0.00172 -0.00053 0.00160
F2 -0.00200 0.00087 0.00077
F3 -0.00052 0.00084 -0.00056
F4 -0.00035 -0.00225 -0.00065
F5 0.00921 -0.00113 0.00755
F6 -0.00003 -0.00064 0.00008
F7 0.00373 -0.00902 -0.01040
F8 0.00050 0.00036 0.00246
F9 -0.00003 -0.00048 -0.00210
F10 -0.00902 0.00295 0.00164
F11 0.00044 -0.00063 0.00036
F12 -0.00066 -0.00029 0.00126
F13 -0.00633 -0.00042 -0.00211
F14 0.17310 0.00114 0.09613
F15 0.00138 -0.00008 -0.00145
F16 -0.00076 0.00117 0.00151
F17 -0.00036 -0.00094 0.00121
F18 0.00074 0.00203 -0.00138
F19 0.00042 0.00022 0.00027
F20 -0.00103 -0.00034 0.00000
F21 0.00096 0.00201 -0.00089
F22 -0.00036 -0.00001 -0.00021
F23 -0.00100 -0.00052 -0.00079
F24 -0.00008 0.00050 -0.00025
F25 -0.00036 0.00037 -0.00113
F26 -0.00133 -0.00173 0.00179
F27 -0.00032 -0.00029 -0.00314
F28 0.00130 -0.00178 -0.00106
F29 -0.00121 -0.00039 0.00078
F30 0.00002 0.00015 -0.00017
F31 -0.00120 -0.00057 -0.00335
F32 0.00036 0.00069 0.00076
F33 -0.01675 0.02585 -0.01811
F34 0.00059 0.00114 0.00068
F35 -0.00100 0.00005 0.00062
F36 -0.00144 -0.00211 -0.00051
Na1 0.00032 -0.00024 -0.00082
Na2 -0.00725 -0.00633 -0.00033
Na3 0.00087 -0.00116 0.00468
Na4 -0.00080 -0.00120 0.00116
Na5 0.00397 0.00166 -0.00460
Na6 0.00053 0.00027 0.00041
Na7 0.00258 -0.00154 -0.00256
Si1 0.00376 0.00341 -0.00213
Si2 -0.00129 -0.00145 -0.00373
Si3 -0.00063 -0.00201 0.00319
Si4 0.02248 0.00971 -0.00716
Si5 -0.10438 0.00245 -0.06038
Si6 0.00052 0.00025 0.00188
K1 -0.00277 0.00248 -0.00114
K2 -0.00180 0.00008 0.00015
K3 0.00019 -0.00088 -0.00058

F14 moved by -0.00225 0.01483 -0.00002
Li1 -0.00012 0.00192 -0.00004
Li2 -0.00035 0.00040 0.00046
Li3 -0.00046 0.00051 -0.00107
Li4 0.00055 0.00092 0.00201
Li5 0.00080 0.00004 0.00012
Li6 -0.00137 -0.00074 0.00080
Li7 0.00052 -0.00153 0.00050
Li8 0.00100 0.00009 0.00030
O1 0.00774 -0.00973 0.00138
O2 -0.00237 -0.00060 0.00240
O3 0.00099 0.00144 0.00136
F1 0.00274 0.00083 0.00073
F2 -0.00063 0.00120 0.00008
F3 -0.00105 0.00084 -0.00009
F4 -0.00008 -0.00180 0.00017
F5 0.00089 -0.00650 -0.01572
F6 -0.00106 0.00139 -0.00026
F7 0.01509 0.01781 0.03315
F8 0.00209 0.00077 0.00468
F9 -0.00041 0.00067 0.00014
F10 0.00064 -0.00074 -0.00258
F11 0.00153 0.00117 -0.00047
F12 -0.00109 0.00345 0.00046
F13 0.00040 -0.00025 0.00157
F14 0.02348 -0.10446 0.02132
F15 -0.00053 -0.00058 0.00136
F16 -0.00173 0.00296 0.00133
F17 -0.00005 0.00047 0.00080
F18 0.00112 0.00221 -0.00054
F19 0.00068 0.00095 0.00016
F20 -0.00022 -0.00090 0.00002
F21 -0.00015 0.00193 -0.00232
F22 -0.00048 0.00000 -0.00092
F23 -0.00056 -0.00076 -0.00130
F24 -0.00038 0.00071 -0.00002
F25 -0.00037 0.00064 -0.00101
F26 0.00043 0.00004 -0.00120
F27 -0.00046 -0.00431 0.00090
F28 0.00169 -0.00157 0.00001
F29 0.00050 0.00094 -0.00003
F30 -0.00040 0.00175 -0.00020
F31 -0.00029 0.00017 -0.00071
F32 -0.00042 -0.00086 -0.00038
F33 -0.03515 0.02487 -0.02403
F34 -0.00038 0.00263 0.00058
F35 -0.00051 0.00046 0.00001
F36 0.00042 0.00164 0.00006
Na1 -0.00028 -0.00214 -0.00058
Na2 0.00285 0.01041 -0.00134
Na3 -0.00002 0.00095 0.00241
Na4 0.00022 0.00046 -0.00148
Na5 -0.00143 0.00243 0.00021
Na6 -0.00012 -0.00320 -0.00083
Na7 0.00205 0.00154 -0.00182
Si1 0.00068 -0.00104 -0.00023
Si2 0.00046 -0.00850 -0.00275
Si3 0.00184 -0.00076 0.00005
Si4 0.00153 -0.00159 -0.00018
Si5 -0.01716 0.05839 -0.01439
Si6 -0.00129 -0.00113 -0.00349
K1 -0.00095 0.00641 -0.00005
K2 -0.00101 -0.00034 0.00138
K3 0.00052 -0.00241 -0.00096

F14 moved by 0.00225 -0.01483 0.00002
Li1 -0.00013 0.00049 0.00136
Li2 -0.00048 0.00058 -0.00063
Li3 -0.00109 0.00160 0.00054
Li4 0.00088 0.00056 0.00008
Li5 0.00085 0.00055 0.00032
Li6 -0.00061 0.00113 -0.00092
Li7 -0.00075 0.00193 -0.00067
Li8 0.00095 0.00060 -0.00076
O1 -0.00837 0.00897 -0.00196
O2 -0.00210 -0.00032 0.00053
O3 0.00001 -0.00292 0.00087
F1 0.00157 -0.00074 0.00172
F2 0.00161 0.00013 0.00027
F3 -0.00109 0.00095 -0.00011
F4 -0.00020 -0.00212 -0.00061
F5 -0.00186 0.00651 0.01738
F6 -0.00039 -0.00253 -0.00038
F7 -0.01482 -0.01630 -0.03116
F8 0.00081 0.00091 0.00226
F9 -0.00020 -0.00083 -0.00285
F10 0.00141 0.00136 -0.00090
F11 0.00053 -0.00141 0.00031
F12 -0.00112 -0.00401 0.00109
F13 0.00101 0.00039 -0.00046
F14 -0.02321 0.10304 -0.02066
F15 0.00108 0.00050 -0.00221
F16 -0.00057 -0.00201 0.00079
F17 -0.00002 -0.00181 0.00162
F18 0.00114 0.00254 -0.00114
F19 0.00088 -0.00043 0.00066
F20 -0.00047 -0.00006 0.00033
F21 0.00073 -0.00182 0.00311
F22 -0.00066 -0.00023 0.00109
F23 -0.00019 -0.00072 0.00023
F24 -0.00021 0.00007 0.00006
F25 -0.00056 -0.00003 -0.00085
F26 -0.00024 0.00015 -0.00041
F27 0.00047 0.00396 0.00216
F28 0.00131 -0.00159 -0.00110
F29 0.00044 -0.00049 0.00051
F30 -0.00017 -0.00170 -0.00058
F31 -0.00138 -0.00025 -0.00362
F32 -0.00017 0.00148 0.00029
F33 0.03413 -0.02663 0.02353
F34 0.00078 -0.00159 -0.00028
F35 0.00026 -0.00117 0.00107
F36 -0.00036 0.00121 0.00002
Na1 0.00007 0.00049 -0.00060
Na2 -0.00326 -0.01243 0.00187
Na3 -0.00121 -0.00171 -0.00096
Na4 -0.00022 -0.00261 0.00170
Na5 0.00109 -0.00166 -0.00083
Na6 0.00136 0.00152 0.00080
Na7 -0.00234 -0.00123 0.00154
Si1 0.00198 0.00613 -0.00186
Si2 -0.00114 0.00778 -0.00240
Si3 0.00044 -0.00233 0.00403
Si4 0.00046 -0.00138 -0.00004
Si5 0.01525 -0.05781 0.00840
Si6 -0.00034 -0.00059 0.00216
K1 0.00002 -0.00476 -0.00041
K2 -0.00092 0.00198 -0.00349
K3 -0.00053 0.00067 0.00012

F14 moved by -0.00005 -0.00699 0.01327
Li1 -0.00103 -0.00006 0.00040
Li2 -0.00052 0.00123 -0.00140
Li3 -0.00061 0.00042 -0.00041
Li4 0.00148 0.00180 -0.00034
Li5 0.00110 0.00003 -0.00092
Li6 -0.00037 0.00187 -0.00185
Li7 -0.00114 0.00227 -0.00032
Li8 0.00093 0.00071 -0.00141
O1 -0.00425 0.00479 -0.01119
O2 -0.00323 0.00104 0.00237
O3 0.00029 -0.00190 0.00031
F1 0.00098 -0.00152 0.00082
F2 0.00174 0.00000 -0.00087
F3 -0.00117 0.00103 0.00160
F4 -0.00003 -0.00129 0.00035
F5 -0.00121 -0.01041 0.05721
F6 -0.00097 -0.00147 -0.00083
F7 0.00701 0.01806 0.00709
F8 0.00176 0.00162 0.00380
F9 -0.00050 0.00112 0.00010
F10 0.00435 -0.00038 -0.00323
F11 0.00128 -0.00073 -0.00076
F12 -0.00129 -0.00159 -0.00030
F13 0.00003 0.00063 -0.00200
F14 -0.07664 0.05442 -0.16227
F15 -0.00041 0.00140 0.00097
F16 -0.00090 -0.00118 0.00010
F17 -0.00001 -0.00152 0.00152
F18 0.00147 0.00314 -0.00019
F19 0.00098 -0.00041 0.00116
F20 -0.00094 -0.00026 0.00142
F21 0.00087 -0.00432 0.00383
F22 -0.00059 -0.00103 0.00198
F23 0.00003 -0.00134 0.00080
F24 -0.00044 0.00046 0.00174
F25 -0.00091 0.00019 0.00060
F26 -0.00031 -0.00008 -0.00165
F27 0.00472 0.00214 0.00304
F28 0.00150 -0.00099 0.00004
F29 0.00083 -0.00001 -0.00063
F30 -0.00031 -0.00132 -0.00089
F31 -0.00042 0.00090 -0.00083
F32 -0.00192 0.00183 0.00337
F33 0.02928 -0.02505 0.00998
F34 0.00019 -0.00019 -0.00087
F35 0.00034 -0.00134 0.00074
F36 0.00071 0.00126 -0.00118
Na1 -0.00014 -0.00003 -0.00038
Na2 -0.00109 -0.00668 0.00607
Na3 -0.00378 -0.00011 -0.00465
Na4 -0.00064 -0.00372 -0.00295
Na5 0.00358 0.00038 0.00070
Na6 0.00036 -0.00174 0.00007
Na7 -0.00017 -0.00173 0.00223
Si1 0.00156 0.00557 0.00052
Si2 -0.00044 0.00362 0.00004
Si3 0.00264 -0.00512 -0.00427
Si4 -0.00184 -0.00089 0.00560
Si5 0.04089 -0.02970 0.09049
Si6 -0.00094 -0.00334 -0.00303
K1 -0.00019 -0.00385 0.00241
K2 -0.00155 0.00397 -0.00381
K3 0.00007 -0.00059 -0.00008

F14 moved by 0.00005 0.00699 -0.01327
Li1 0.00078 0.00249 0.00091
Li2 -0.00032 -0.00025 0.00124
Li3 -0.00094 0.00170 -0.00011
Li4 -0.00003 -0.00031 0.00243
Li5 0.00055 0.00057 0.00137
Li6 -0.00160 -0.00146 0.00175
Li7 0.00090 -0.00187 0.00018
Li8 0.00102 -0.00002 0.00094
O1 0.00374 -0.00554 0.01055
O2 -0.00126 -0.00194 0.00056
O3 0.00071 0.00042 0.00193
F1 0.00334 0.00162 0.00166
F2 -0.00076 0.00133 0.00120
F3 -0.00098 0.00077 -0.00179
F4 -0.00026 -0.00264 -0.00080
F5 0.00034 0.01107 -0.05827
F6 -0.00047 0.00031 0.00018
F7 -0.00638 -0.01633 -0.00414
F8 0.00112 0.00006 0.00311
F9 -0.00012 -0.00127 -0.00279
F10 -0.00229 0.00101 -0.00029
F11 0.00076 0.00048 0.00062
F12 -0.00092 0.00103 0.00185
F13 0.00137 -0.00048 0.00312
F14 0.08268 -0.05617 0.17040
F15 0.00096 -0.00146 -0.00183
F16 -0.00140 0.00212 0.00204
F17 -0.00006 0.00018 0.00091
F18 0.00079 0.00163 -0.00149
F19 0.00057 0.00093 -0.00037
F20 0.00026 -0.00071 -0.00107
F21 -0.00028 0.00437 -0.00304
F22 -0.00057 0.00080 -0.00182
F23 -0.00078 -0.00014 -0.00187
F24 -0.00015 0.00030 -0.00173
F25 -0.00003 0.00042 -0.00244
F26 0.00049 0.00027 0.00002
F27 -0.00477 -0.00251 0.00003
F28 0.00151 -0.00217 -0.00114
F29 0.00010 0.00045 0.00112
F30 -0.00026 0.00137 0.00009
F31 -0.00123 -0.00098 -0.00349
F32 0.00130 -0.00117 -0.00341
F33 -0.02993 0.02308 -0.00977
F34 0.00021 0.00123 0.00116
F35 -0.00060 0.00063 0.00036
F36 -0.00064 0.00160 0.00126
Na1 -0.00007 -0.00161 -0.00079
Na2 0.00091 0.00510 -0.00577
Na3 0.00249 -0.00065 0.00605
Na4 0.00066 0.00163 0.00317
Na5 -0.00394 0.00040 -0.00140
Na6 0.00087 0.00005 -0.00012
Na7 -0.00012 0.00202 -0.00249
Si1 0.00111 -0.00047 -0.00267
Si2 -0.00026 -0.00432 -0.00518
Si3 -0.00035 0.00195 0.00831
Si4 0.00385 -0.00209 -0.00577
Si5 -0.04953 0.03015 -0.10244
Si6 -0.00068 0.00161 0.00172
K1 -0.00090 0.00490 -0.00298
K2 -0.00036 -0.00237 0.00168
K3 -0.00007 -0.00115 -0.00078

F15 moved by 0.01500 -0.00001 0.00002
Li1 -0.00112 0.00136 0.00018
Li2 -0.00085 0.00008 -0.00006
Li3 0.00295 0.00705 -0.00269
Li4 -0.00040 -0.00157 0.00122
Li5 0.00073 -0.00263 -0.00098
Li6 -0.00049 0.00023 -0.00017
Li7 -0.00013 -0.00019 -0.00008
Li8 -0.00032 -0.00044 0.00036
O1 -0.00098 -0.00082 0.00021
O2 0.07740 -0.00966 -0.01827
O3 0.00089 -0.00049 0.00110
F1 0.00257 0.00028 0.00081
F2 0.00079 0.00078 0.00013
F3 -0.00825 -0.00899 0.00927
F4 0.00316 -0.00549 -0.00007
F5 -0.00070 -0.00016 0.00021
F6 -0.00178 0.00001 -0.00081
F7 0.00016 0.00006 0.00064
F8 0.00930 0.00056 0.00708
F9 -0.00345 -0.00043 -0.01299
F10 0.00178 0.00007 -0.00163
F11 0.00185 0.00048 -0.00080
F12 -0.00133 0.00011 0.00040
F13 0.00087 -0.00007 0.00057
F14 -0.00147 -0.00191 -0.00108
F15 -0.18047 -0.06441 0.08021
F16 -0.00177 0.00085 0.00084
F17 0.00039 -0.00021 0.00064
F18 0.00864 0.00513 -0.00141
F19 0.00125 0.00108 0.00049
F20 -0.00013 0.00000 0.00044
F21 -0.00017 -0.00019 0.00045
F22 -0.00067 0.00039 -0.00016
F23 0.00067 -0.00018 -0.00058
F24 -0.00215 0.00026 0.00043
F25 -0.00065 0.00316 -0.00420
F26 0.00057 0.00040 -0.00007
F27 -0.00013 -0.00056 0.00119
F28 0.01118 0.00097 0.00341
F29 0.00119 0.00041 -0.00005
F30 -0.00064 0.00000 -0.00015
F31 0.00275 -0.00222 -0.00545
F32 0.00882 0.02603 0.00005
F33 -0.00064 -0.00162 -0.00026
F34 -0.00054 -0.00144 0.00247
F35 0.00022 -0.00009 0.00004
F36 0.00022 0.00139 -0.00005
Na1 -0.00063 -0.00122 -0.00070
Na2 0.00059 -0.00028 -0.00018
Na3 -0.00310 0.00369 0.00001
Na4 0.00058 0.00063 0.00099
Na5 -0.00046 0.00060 0.00003
Na6 0.00025 -0.00102 0.00132
Na7 -0.00140 0.00007 -0.00338
Si1 -0.00043 0.00158 0.00047
Si2 0.00177 -0.00027 -0.00274
Si3 0.10170 0.04019 -0.05236
Si4 -0.00008 -0.00106 -0.00076
Si5 0.00089 0.00212 -0.00148
Si6 -0.02976 0.00797 -0.00004
K1 0.00109 0.00013 -0.00114
K2 -0.00042 0.00064 -0.00056
K3 0.00037 -0.00117 -0.00040

F15 moved by -0.01500 0.00001 -0.00002
Li1 0.00087 0.00105 0.00113
Li2 0.00001 0.00088 -0.00010
Li3 -0.00475 -0.00476 0.00218
Li4 0.00182 0.00303 0.00086
Li5 0.00096 0.00320 0.00143
Li6 -0.00150 0.00016 0.00006
Li7 -0.00008 0.00057 -0.00008
Li8 0.00225 0.00116 -0.00084
O1 -0.00018 -0.00019 -0.00080
O2 -0.08464 0.00891 0.02202
O3 0.00013 -0.00099 0.00114
F1 0.00174 -0.00018 0.00164
F2 0.00015 0.00052 0.00023
F3 0.00591 0.01116 -0.00979
F4 -0.00342 0.00164 -0.00039
F5 -0.00029 0.00039 0.00114
F6 0.00032 -0.00116 0.00016
F7 0.00043 0.00161 0.00199
F8 -0.00637 0.00115 -0.00020
F9 0.00304 0.00022 0.01002
F10 0.00021 0.00054 -0.00182
F11 0.00020 -0.00071 0.00065
F12 -0.00087 -0.00066 0.00116
F13 0.00049 0.00020 0.00052
F14 0.00074 0.00006 0.00151
F15 0.18751 0.06833 -0.08699
F16 -0.00054 0.00010 0.00129
F17 -0.00045 -0.00114 0.00179
F18 -0.00643 -0.00046 -0.00022
F19 0.00029 -0.00054 0.00031
F20 -0.00057 -0.00094 -0.00009
F21 0.00074 0.00032 0.00030
F22 -0.00046 -0.00060 0.00032
F23 -0.00142 -0.00131 -0.00049
F24 0.00156 0.00047 -0.00042
F25 -0.00022 -0.00256 0.00235
F26 -0.00037 -0.00024 -0.00149
F27 0.00011 0.00022 0.00183
F28 -0.00802 -0.00399 -0.00436
F29 -0.00025 0.00006 0.00051
F30 0.00007 0.00006 -0.00064
F31 -0.00440 0.00216 0.00120
F32 -0.00934 -0.02576 -0.00014
F33 0.00068 -0.00084 0.00050
F34 0.00096 0.00246 -0.00215
F35 -0.00047 -0.00062 0.00104
F36 -0.00016 0.00141 0.00014
Na1 0.00042 -0.00043 -0.00047
Na2 -0.00052 -0.00050 0.00026
Na3 0.00191 -0.00437 0.00144
Na4 -0.00061 -0.00274 -0.00074
Na5 0.00011 0.00016 -0.00065
Na6 0.00096 -0.00064 -0.00135
Na7 0.00105 0.00021 0.00309
Si1 0.00308 0.00349 -0.00257
Si2 -0.00247 -0.00042 -0.00244
Si3 -0.10317 -0.04773 0.06205
Si4 0.00223 -0.00172 0.00045
Si5 -0.00297 -0.00127 -0.00466
Si6 0.02806 -0.00978 -0.00132
K1 -0.00212 0.00093 0.00041
K2 -0.00150 0.00096 -0.00154
K3 -0.00035 -0.00056 -0.00042

F15 moved by -0.00225 0.01483 -0.00002
Li1 -0.00034 0.00090 -0.00036
Li2 -0.00088 -0.00102 -0.00010
Li3 0.00892 -0.00527 0.00111
Li4 -0.00139 -0.00299 0.00132
Li5 -0.00190 -0.00336 -0.00151
Li6 -0.00013 -0.00271 0.00017
Li7 -0.00016 -0.00167 0.00003
Li8 0.00051 0.00051 0.00053
O1 -0.00058 -0.00060 0.00118
O2 -0.02062 -0.01186 0.00621
O3 -0.00059 -0.00032 -0.00077
F1 0.00185 0.00024 0.00030
F2 0.00078 0.00121 0.00031
F3 -0.00473 0.03183 -0.03658
F4 -0.00072 -0.00216 0.00018
F5 -0.00066 0.00027 0.00124
F6 -0.00090 0.00084 -0.00164
F7 0.00015 0.00122 0.00200
F8 0.00126 -0.00025 0.00299
F9 -0.00143 -0.00816 0.00695
F10 0.00103 0.00041 -0.00095
F11 0.00131 0.00001 -0.00097
F12 -0.00114 0.00050 0.00010
F13 0.00090 0.00008 0.00127
F14 -0.00016 -0.00131 0.00173
F15 -0.03680 -0.11869 0.05716
F16 -0.00072 0.00056 -0.00089
F17 -0.00026 -0.00053 0.00018
F18 -0.00152 -0.00135 -0.00003
F19 0.00152 0.00200 0.00028
F20 0.00015 0.00046 0.00084
F21 -0.00022 0.00269 0.00086
F22 -0.00060 0.00221 -0.00005
F23 0.00002 0.00040 -0.00090
F24 -0.00233 0.00765 0.00212
F25 0.00312 -0.00158 -0.00362
F26 0.00069 0.00105 0.00043
F27 0.00006 -0.00005 0.00213
F28 0.00615 -0.00234 0.00151
F29 0.00050 0.00015 -0.00045
F30 -0.00089 0.00148 -0.00075
F31 -0.00048 -0.00055 -0.00080
F32 0.02868 0.03156 0.00014
F33 0.00001 -0.00201 -0.00012
F34 -0.00246 0.00420 -0.00553
F35 0.00018 -0.00030 -0.00040
F36 -0.00005 0.00180 0.00047
Na1 -0.00016 -0.00182 -0.00024
Na2 0.00026 -0.00181 -0.00114
Na3 0.00334 -0.00259 -0.00045
Na4 0.00100 -0.00153 -0.00209
Na5 -0.00021 0.00030 -0.00052
Na6 0.00061 -0.00030 0.00023
Na7 -0.00048 0.00308 -0.00061
Si1 0.00176 0.00273 0.00222
Si2 0.00060 -0.00489 0.00295
Si3 0.02123 0.07829 -0.02886
Si4 0.00017 -0.00239 -0.00257
Si5 -0.00109 0.00120 -0.00562
Si6 0.00007 0.00298 -0.00224
K1 -0.00092 0.00261 -0.00002
K2 -0.00133 -0.00104 0.00075
K3 0.00013 0.00000 0.00082

F15 moved by 0.00225 -0.01483 0.00002
Li1 0.00009 0.00154 0.00170
Li2 0.00004 0.00199 -0.00006
Li3 -0.01046 0.00755 -0.00165
Li4 0.00282 0.00446 0.00076
Li5 0.00350 0.00392 0.00193
Li6 -0.00184 0.00308 -0.00027
Li7 -0.00006 0.00204 -0.00018
Li8 0.00144 0.00017 -0.00099
O1 -0.00059 -0.00041 -0.00178
O2 0.01676 0.01065 -0.00340
O3 0.00158 -0.00116 0.00299
F1 0.00247 -0.00014 0.00216
F2 0.00017 0.00011 0.00004
F3 0.00273 -0.03081 0.03752
F4 0.00043 -0.00183 -0.00062
F5 -0.00033 -0.00004 0.00013
F6 -0.00055 -0.00197 0.00098
F7 0.00043 0.00045 0.00062
F8 0.00166 0.00191 0.00396
F9 0.00093 0.00788 -0.01002
F10 0.00095 0.00022 -0.00249
F11 0.00074 -0.00025 0.00082
F12 -0.00107 -0.00104 0.00145
F13 0.00045 0.00005 -0.00018
F14 -0.00055 -0.00054 -0.00128
F15 0.03988 0.12100 -0.06087
F16 -0.00158 0.00038 0.00301
F17 0.00019 -0.00081 0.00223
F18 0.00381 0.00612 -0.00167
F19 0.00005 -0.00147 0.00052
F20 -0.00083 -0.00142 -0.00049
F21 0.00080 -0.00254 -0.00012
F22 -0.00055 -0.00243 0.00021
F23 -0.00078 -0.00187 -0.00017
F24 0.00168 -0.00670 -0.00204
F25 -0.00405 0.00224 0.00175
F26 -0.00050 -0.00089 -0.00201
F27 -0.00008 -0.00030 0.00089
F28 -0.00309 -0.00087 -0.00259
F29 0.00044 0.00030 0.00093
F30 0.00032 -0.00141 -0.00005
F31 -0.00115 0.00043 -0.00358
F32 -0.03014 -0.03174 -0.00029
F33 0.00004 -0.00046 0.00036
F34 0.00280 -0.00312 0.00573
F35 -0.00043 -0.00040 0.00148
F36 0.00011 0.00101 -0.00039
Na1 -0.00005 0.00018 -0.00093
Na2 -0.00019 0.00102 0.00124
Na3 -0.00457 0.00181 0.00192
Na4 -0.00098 -0.00056 0.00232
Na5 -0.00015 0.00045 -0.00012
Na6 0.00062 -0.00138 -0.00024
Na7 0.00019 -0.00280 0.00028
Si1 0.00091 0.00235 -0.00433
Si2 -0.00127 0.00413 -0.00803
Si3 -0.02130 -0.08217 0.03523
Si4 0.00199 -0.00041 0.00229
Si5 -0.00099 -0.00033 -0.00053
Si6 -0.00188 -0.00456 0.00097
K1 -0.00020 -0.00156 -0.00058
K2 -0.00058 0.00265 -0.00287
K3 -0.00012 -0.00175 -0.00164

F15 moved by -0.00005 -0.00699 0.01327
Li1 0.00001 0.00062 0.00078
Li2 -0.00005 0.00146 0.00017
Li3 -0.00968 0.00591 0.00502
Li4 0.00194 0.00301 0.00173
Li5 0.00214 0.00225 0.00293
Li6 -0.00153 0.00188 0.00051
Li7 0.00002 0.00176 0.00015
Li8 0.00187 0.00121 -0.00087
O1 0.00019 0.00093 -0.00032
O2 -0.01689 0.00773 -0.00644
O3 0.00173 -0.00209 0.00396
F1 0.00228 -0.00054 0.00297
F2 0.00028 0.00053 0.00053
F3 0.00543 -0.04467 0.03504
F4 -0.00031 -0.00043 -0.00151
F5 -0.00059 0.00052 0.00175
F6 -0.00032 -0.00305 0.00093
F7 -0.00010 0.00265 0.00281
F8 -0.00243 0.00144 -0.00012
F9 -0.01497 0.00715 0.03455
F10 0.00062 0.00094 -0.00195
F11 0.00004 -0.00126 0.00178
F12 -0.00120 -0.00180 0.00249
F13 0.00089 0.00047 0.00105
F14 0.00053 0.00106 0.00193
F15 0.11060 0.12920 -0.18510
F16 -0.00140 -0.00056 0.00398
F17 0.00025 -0.00177 0.00318
F18 0.00102 0.00397 -0.00189
F19 0.00014 -0.00112 -0.00015
F20 -0.00054 -0.00059 -0.00016
F21 0.00063 -0.00135 -0.00064
F22 -0.00066 -0.00164 -0.00023
F23 -0.00065 -0.00185 -0.00086
F24 0.00109 -0.00257 -0.00286
F25 -0.00577 -0.00186 0.00091
F26 -0.00023 -0.00023 -0.00163
F27 0.00015 0.00041 0.00220
F28 0.00064 -0.00002 -0.00299
F29 0.00001 -0.00034 0.00172
F30 0.00053 -0.00185 -0.00052
F31 -0.00212 0.00091 -0.00273
F32 -0.01209 -0.01230 -0.00830
F33 0.00051 0.00018 0.00203
F34 0.00462 -0.00665 0.00711
F35 -0.00064 -0.00076 0.00212
F36 0.00005 0.00164 0.00046
Na1 0.00010 0.00026 -0.00067
Na2 -0.00023 -0.00036 0.00040
Na3 -0.00214 -0.00087 0.00438
Na4 0.00059 -0.00386 0.00091
Na5 0.00009 -0.00005 -0.00125
Na6 0.00228 -0.00064 -0.00248
Na7 -0.00300 -0.00242 0.00003
Si1 0.00172 0.00432 -0.00716
Si2 -0.00187 0.00829 -0.00993
Si3 -0.06453 -0.08200 0.11616
Si4 0.00117 -0.00267 -0.00014
Si5 -0.00227 -0.00403 -0.00701
Si6 0.00621 -0.00622 0.00420
K1 -0.00190 -0.00079 0.00460
K2 -0.00058 0.00327 -0.00360
K3 -0.00157 -0.00076 -0.00401

F15 moved by 0.00005 0.00699 -0.01327
Li1 -0.00026 0.00182 0.00057
Li2 -0.00079 -0.00049 -0.00032
Li3 0.00811 -0.00366 -0.00569
Li4 -0.00052 -0.00157 0.00036
Li5 -0.00048 -0.00162 -0.00250
Li6 -0.00044 -0.00150 -0.00062
Li7 -0.00024 -0.00140 -0.00032
Li8 0.00007 -0.00054 0.00044
O1 -0.00138 -0.00195 -0.00026
O2 0.01320 -0.00875 0.00912
O3 -0.00074 0.00063 -0.00174
F1 0.00204 0.00064 -0.00052
F2 0.00067 0.00080 -0.00017
F3 -0.00725 0.04472 -0.03404
F4 0.00002 -0.00356 0.00107
F5 -0.00039 -0.00029 -0.00040
F6 -0.00113 0.00194 -0.00157
F7 0.00067 -0.00096 -0.00018
F8 0.00537 0.00022 0.00712
F9 0.01393 -0.00703 -0.03625
F10 0.00135 -0.00031 -0.00148
F11 0.00202 0.00104 -0.00193
F12 -0.00101 0.00126 -0.00093
F13 0.00047 -0.00034 0.00003
F14 -0.00124 -0.00293 -0.00148
F15 -0.10130 -0.12135 0.17520
F16 -0.00091 0.00153 -0.00186
F17 -0.00031 0.00044 -0.00079
F18 0.00127 0.00082 0.00018
F19 0.00142 0.00165 0.00097
F20 -0.00014 -0.00038 0.00049
F21 -0.00005 0.00149 0.00139
F22 -0.00048 0.00142 0.00038
F23 -0.00010 0.00038 -0.00023
F24 -0.00168 0.00331 0.00290
F25 0.00480 0.00249 -0.00281
F26 0.00043 0.00040 0.00008
F27 -0.00018 -0.00076 0.00080
F28 0.00230 -0.00318 0.00187
F29 0.00095 0.00079 -0.00125
F30 -0.00111 0.00194 -0.00024
F31 0.00046 -0.00103 -0.00169
F32 0.01161 0.01320 0.00807
F33 -0.00047 -0.00268 -0.00181
F34 -0.00437 0.00785 -0.00697
F35 0.00040 0.00005 -0.00105
F36 0.00001 0.00118 -0.00038
Na1 -0.00031 -0.00191 -0.00053
Na2 0.00030 -0.00043 -0.00033
Na3 0.00094 0.00005 -0.00290
Na4 -0.00058 0.00175 -0.00062
Na5 -0.00046 0.00081 0.00063
Na6 -0.00103 -0.00103 0.00246
Na7 0.00274 0.00273 -0.00038
Si1 0.00092 0.00076 0.00510
Si2 0.00121 -0.00912 0.00481
Si3 0.05718 0.07181 -0.10376
Si4 0.00099 -0.00013 -0.00019
Si5 0.00021 0.00494 0.00089
Si6 -0.00798 0.00464 -0.00549
K1 0.00115 0.00201 -0.00598
K2 -0.00133 -0.00164 0.00150
K3 0.00155 -0.00099 0.00318

F16 moved by 0.01500 -0.00001 0.00002
Li1 -0.00037 0.00122 0.00071
Li2 -0.00048 0.00047 -0.00004
Li3 -0.00003 0.00120 0.00178
Li4 0.00079 0.00079 0.00134
Li5 0.00081 0.00026 0.00017
Li6 -0.00056 0.00069 0.00100
Li7 -0.00003 -0.00047 -0.00024
Li8 0.00051 0.00027 -0.00087
O1 -0.00080 -0.00109 -0.00008
O2 -0.00240 0.00009 0.00073
O3 0.06265 -0.00884 -0.00584
F1 0.00806 -0.00035 0.00111
F2 0.00092 0.00104 0.00037
F3 -0.00174 0.00145 -0.00105
F4 0.00023 -0.00168 -0.00073
F5 -0.00096 -0.00079 0.00094
F6 -0.00662 0.00761 0.01689
F7 0.00025 -0.00030 0.00155
F8 0.00220 0.00105 0.00351
F9 -0.00099 0.00011 -0.00168
F10 0.00120 0.00035 -0.00167
F11 0.01679 0.00063 0.00032
F12 -0.00432 -0.01724 -0.00381
F13 0.00114 0.00005 0.00095
F14 -0.00076 -0.00157 0.00015
F15 -0.00034 0.00030 -0.00053
F16 -0.15988 0.05666 0.08384
F17 0.00373 -0.00088 0.00401
F18 0.00144 0.00252 -0.00085
F19 0.00123 0.00035 0.00038
F20 -0.00016 -0.00051 0.00008
F21 -0.00008 -0.00017 -0.00011
F22 -0.00091 -0.00055 -0.00088
F23 -0.00018 -0.00071 -0.00053
F24 -0.00081 0.00019 -0.00028
F25 -0.00124 0.00038 -0.00051
F26 0.00044 -0.00033 -0.00089
F27 -0.00020 -0.00050 0.00159
F28 0.00192 -0.00156 -0.00069
F29 0.00345 0.00284 0.00061
F30 -0.00147 -0.00219 -0.00425
F31 -0.00058 -0.00012 -0.00212
F32 -0.00066 0.00036 -0.00026
F33 -0.00175 -0.00024 0.00063
F34 0.00295 0.00590 -0.01815
F35 0.00139 0.00177 0.00337
F36 0.00128 0.00002 0.00006
Na1 -0.00267 -0.00002 0.00081
Na2 0.00013 0.00092 0.00058
Na3 -0.00083 -0.00025 0.00096
Na4 0.00023 -0.00083 0.00028
Na5 -0.00102 0.00078 -0.00044
Na6 0.00052 0.00126 -0.00238
Na7 -0.00038 -0.00131 0.00004
Si1 -0.02378 -0.01044 -0.01248
Si2 0.10037 -0.03802 -0.06539
Si3 0.00346 -0.00237 0.00307
Si4 -0.00051 -0.00042 -0.00031
Si5 0.00023 0.00262 -0.00362
Si6 -0.00206 -0.00149 -0.00025
K1 0.00039 0.00109 -0.00173
K2 0.00052 0.00232 0.00127
K3 0.00034 -0.00234 -0.00052

F16 moved by -0.01500 0.00001 -0.00002
Li1 0.00011 0.00120 0.00063
Li2 -0.00036 0.00051 -0.00011
Li3 -0.00154 0.00091 -0.00228
Li4 0.00064 0.00070 0.00074
Li5 0.00086 0.00033 0.00030
Li6 -0.00143 -0.00030 -0.00110
Li7 -0.00016 0.00090 0.00010
Li8 0.00142 0.00043 0.00043
O1 -0.00035 0.00009 -0.00052
O2 -0.00206 -0.00100 0.00220
O3 -0.06367 0.00789 0.00851
F1 -0.00364 0.00039 0.00130
F2 0.00001 0.00027 0.00000
F3 -0.00042 0.00034 0.00084
F4 -0.00051 -0.00223 0.00027
F5 -0.00004 0.00101 0.00042
F6 0.00489 -0.00897 -0.01793
F7 0.00033 0.00196 0.00108
F8 0.00070 0.00063 0.00342
F9 0.00037 -0.00028 -0.00104
F10 0.00078 0.00027 -0.00177
F11 -0.01455 -0.00087 -0.00040
F12 0.00239 0.01649 0.00534
F13 0.00022 0.00008 0.00015
F14 0.00003 -0.00028 0.00028
F15 0.00089 -0.00038 -0.00033
F16 0.16219 -0.05953 -0.08809
F17 -0.00379 -0.00045 -0.00164
F18 0.00082 0.00224 -0.00085
F19 0.00030 0.00017 0.00042
F20 -0.00053 -0.00045 0.00025
F21 0.00066 0.00028 0.00084
F22 -0.00023 0.00032 0.00104
F23 -0.00057 -0.00078 -0.00055
F24 0.00022 0.00058 0.00028
F25 0.00032 0.00022 -0.00134
F26 -0.00025 0.00049 -0.00068
F27 0.00018 0.00016 0.00143
F28 0.00109 -0.00160 -0.00041
F29 -0.00249 -0.00244 -0.00012
F30 0.00096 0.00225 0.00346
F31 -0.00108 0.00003 -0.00223
F32 0.00007 0.00027 0.00018
F33 0.00181 -0.00216 -0.00039
F34 -0.00242 -0.00488 0.01857
F35 -0.00161 -0.00250 -0.00232
F36 -0.00122 0.00281 0.00004
Na1 0.00246 -0.00164 -0.00203
Na2 -0.00007 -0.00169 -0.00048
Na3 -0.00039 -0.00049 0.00051
Na4 -0.00022 -0.00130 -0.00002
Na5 0.00066 -0.00001 -0.00019
Na6 0.00067 -0.00293 0.00234
Na7 0.00008 0.00158 -0.00033
Si1 0.02636 0.01570 0.01052
Si2 -0.10432 0.04082 0.06625
Si3 -0.00118 -0.00072 0.00103
Si4 0.00267 -0.00238 -0.00002
Si5 -0.00230 -0.00178 -0.00253
Si6 0.00042 -0.00024 -0.00104
K1 -0.00139 -0.00012 0.00115
K2 -0.00239 -0.00063 -0.00327
K3 -0.00024 0.00068 -0.00037

F16 moved by -0.00225 0.01483 -0.00002
Li1 -0.00043 0.00041 0.00075
Li2 -0.00081 0.00016 -0.00089
Li3 -0.00057 0.00233 0.00038
Li4 0.00055 0.00060 0.00032
Li5 0.00064 0.00048 -0.00049
Li6 -0.00057 -0.00036 -0.00200
Li7 -0.00138 -0.00129 -0.00193
Li8 0.00099 0.00106 -0.00025
O1 0.00105 0.00332 -0.00113
O2 -0.00220 -0.00052 0.00057
O3 -0.02168 -0.01075 0.00268
F1 -0.00167 -0.00085 0.00124
F2 0.00182 0.00212 0.00035
F3 -0.00088 0.00012 -0.00011
F4 -0.00018 -0.00232 -0.00025
F5 -0.00096 0.00238 0.00107
F6 0.00553 0.00027 0.02534
F7 -0.00053 0.00476 0.00090
F8 0.00096 0.00064 0.00252
F9 -0.00049 -0.00047 -0.00296
F10 0.00103 0.00140 -0.00155
F11 -0.00294 -0.00242 -0.00055
F12 -0.02204 0.05455 0.01830
F13 0.00089 0.00122 0.00031
F14 -0.00097 0.00154 -0.00036
F15 0.00074 0.00006 -0.00151
F16 0.08218 -0.15256 -0.10596
F17 -0.00076 -0.00228 0.00029
F18 0.00114 0.00235 -0.00119
F19 0.00153 0.00042 0.00159
F20 -0.00029 -0.00001 0.00065
F21 0.00023 0.00112 0.00197
F22 0.00000 0.00060 0.00208
F23 -0.00028 -0.00069 0.00000
F24 -0.00053 0.00019 0.00111
F25 -0.00037 -0.00041 -0.00156
F26 0.00016 0.00103 -0.00050
F27 0.00045 0.00173 0.00222
F28 0.00157 -0.00168 -0.00087
F29 -0.00041 -0.00189 0.00003
F30 -0.00230 -0.00116 0.00350
F31 -0.00092 0.00014 -0.00284
F32 -0.00015 0.00050 -0.00014
F33 0.00220 0.01413 -0.00009
F34 0.00831 -0.00245 -0.01341
F35 0.00073 -0.00228 -0.00059
F36 -0.00055 0.00295 0.00027
Na1 0.00050 -0.00052 -0.00139
Na2 0.00111 -0.00369 -0.00163
Na3 -0.00052 -0.00088 0.00051
Na4 0.00016 -0.00200 0.00012
Na5 0.00046 -0.00078 -0.00045
Na6 0.00321 -0.00175 0.00316
Na7 -0.00116 -0.00063 0.00085
Si1 0.00885 0.01316 0.00557
Si2 -0.05750 0.08639 0.05703
Si3 0.00057 -0.00070 0.00427
Si4 -0.00052 -0.00641 -0.00037
Si5 0.00004 -0.01225 -0.00406
Si6 -0.00082 -0.00026 0.00118
K1 0.00050 0.00225 0.00131
K2 -0.00175 0.00679 0.00592
K3 -0.00087 0.00305 0.00058

F16 moved by 0.00225 -0.01483 0.00002
Li1 0.00019 0.00202 0.00059
Li2 -0.00002 0.00082 0.00074
Li3 -0.00099 -0.00021 -0.00085
Li4 0.00089 0.00088 0.00176
Li5 0.00102 0.00011 0.00096
Li6 -0.00141 0.00077 0.00191
Li7 0.00116 0.00172 0.00177
Li8 0.00096 -0.00038 -0.00022
O1 -0.00226 -0.00438 0.00056
O2 -0.00227 -0.00039 0.00235
O3 0.02294 0.00907 -0.00042
F1 0.00606 0.00097 0.00122
F2 -0.00088 -0.00083 0.00001
F3 -0.00127 0.00168 -0.00009
F4 -0.00010 -0.00160 -0.00021
F5 -0.00001 -0.00215 0.00028
F6 -0.00694 -0.00174 -0.02599
F7 0.00110 -0.00307 0.00171
F8 0.00194 0.00104 0.00440
F9 -0.00012 0.00029 0.00024
F10 0.00094 -0.00078 -0.00189
F11 0.00500 0.00222 0.00042
F12 0.01899 -0.05275 -0.01602
F13 0.00046 -0.00110 0.00078
F14 0.00028 -0.00341 0.00081
F15 -0.00019 -0.00014 0.00065
F16 -0.08078 0.15117 0.10355
F17 0.00072 0.00093 0.00217
F18 0.00111 0.00240 -0.00050
F19 0.00001 0.00010 -0.00080
F20 -0.00040 -0.00095 -0.00032
F21 0.00035 -0.00100 -0.00122
F22 -0.00115 -0.00083 -0.00194
F23 -0.00048 -0.00080 -0.00107
F24 -0.00006 0.00058 -0.00111
F25 -0.00057 0.00102 -0.00028
F26 0.00002 -0.00088 -0.00107
F27 -0.00049 -0.00208 0.00077
F28 0.00144 -0.00149 -0.00024
F29 0.00137 0.00239 0.00046
F30 0.00174 0.00116 -0.00430
F31 -0.00074 -0.00024 -0.00152
F32 -0.00044 0.00014 0.00007
F33 -0.00229 -0.01716 0.00036
F34 -0.00783 0.00367 0.01351
F35 -0.00098 0.00161 0.00170
F36 0.00060 -0.00017 -0.00019
Na1 -0.00071 -0.00110 0.00023
Na2 -0.00103 0.00291 0.00169
Na3 -0.00070 0.00012 0.00095
Na4 -0.00015 -0.00012 0.00015
Na5 -0.00083 0.00153 -0.00018
Na6 -0.00196 0.00012 -0.00318
Na7 0.00088 0.00088 -0.00116
Si1 -0.00635 -0.00827 -0.00783
Si2 0.05352 -0.08606 -0.05784
Si3 0.00171 -0.00240 -0.00018
Si4 0.00272 0.00366 0.00006
Si5 -0.00212 0.01320 -0.00206
Si6 -0.00082 -0.00146 -0.00246
K1 -0.00148 -0.00137 -0.00183
K2 -0.00017 -0.00531 -0.00839
K3 0.00099 -0.00460 -0.00152

F16 moved by -0.00005 -0.00699 0.01327
Li1 -0.00001 0.00146 0.00028
Li2 -0.00087 -0.00028 -0.00090
Li3 -0.00034 0.00107 -0.00503
Li4 0.00052 0.00057 0.00018
Li5 0.00031 0.00034 -0.00132
Li6 -0.00030 -0.00127 -0.00166
Li7 -0.00118 -0.00339 -0.00060
Li8 0.00037 0.00037 -0.00105
O1 -0.00098 -0.00170 -0.00065
O2 -0.00198 -0.00244 0.00434
O3 -0.00153 0.00461 -0.00971
F1 -0.00002 0.00084 -0.00017
F2 0.00066 0.00095 -0.00094
F3 -0.00073 -0.00032 0.00231
F4 -0.00062 -0.00234 0.00092
F5 -0.00006 0.00053 -0.00036
F6 0.00846 0.02753 0.03445
F7 0.00065 -0.00013 0.00093
F8 0.00164 0.00044 0.00484
F9 0.00021 -0.00108 0.00067
F10 0.00104 -0.00009 -0.00195
F11 0.00120 0.00023 -0.00239
F12 0.00556 -0.01509 -0.01396
F13 0.00034 -0.00039 -0.00011
F14 -0.00043 -0.00186 -0.00038
F15 -0.00009 -0.00188 0.00207
F16 0.04970 -0.01559 -0.14960
F17 -0.00109 -0.00027 -0.00021
F18 0.00083 0.00140 0.00006
F19 0.00203 0.00124 0.00173
F20 -0.00026 -0.00020 0.00078
F21 -0.00001 0.00141 0.00100
F22 -0.00002 0.00101 0.00191
F23 -0.00018 -0.00036 0.00020
F24 -0.00048 0.00086 0.00221
F25 0.00017 -0.00108 0.00203
F26 0.00003 0.00021 -0.00090
F27 -0.00003 -0.00032 0.00083
F28 0.00141 -0.00193 0.00038
F29 -0.00010 0.00097 -0.00166
F30 -0.00283 0.00376 -0.00048
F31 -0.00078 -0.00042 -0.00106
F32 -0.00014 -0.00021 0.00127
F33 -0.00045 -0.00769 -0.00225
F34 -0.02196 -0.00849 0.03534
F35 0.00098 -0.00029 -0.00087
F36 -0.00004 0.00095 -0.00072
Na1 -0.00017 -0.00162 0.00005
Na2 -0.00005 -0.00034 0.00089
Na3 -0.00044 -0.00023 -0.00020
Na4 -0.00008 -0.00079 -0.00073
Na5 -0.00007 0.00009 0.00029
Na6 -0.00205 0.00131 -0.00006
Na7 0.00111 0.00281 -0.00019
Si1 0.00371 0.00319 0.00619
Si2 -0.03857 0.00181 0.09094
Si3 0.00037 0.00333 -0.00573
Si4 0.00137 -0.00027 0.00157
Si5 -0.00205 0.00365 -0.00005
Si6 -0.00013 0.00110 -0.00456
K1 -0.00144 -0.00001 0.00334
K2 -0.00167 0.00455 0.00721
K3 0.00161 -0.00025 0.00120

F16 moved by 0.00005 0.00699 -0.01327
Li1 -0.00025 0.00096 0.00105
Li2 0.00004 0.00126 0.00075
Li3 -0.00122 0.00102 0.00450
Li4 0.00092 0.00092 0.00193
Li5 0.00135 0.00025 0.00179
Li6 -0.00168 0.00166 0.00157
Li7 0.00097 0.00379 0.00046
Li8 0.00159 0.00033 0.00058
O1 -0.00019 0.00068 0.00006
O2 -0.00251 0.00153 -0.00142
O3 0.00314 -0.00613 0.01190
F1 0.00436 -0.00075 0.00267
F2 0.00028 0.00035 0.00130
F3 -0.00141 0.00211 -0.00254
F4 0.00033 -0.00157 -0.00137
F5 -0.00093 -0.00030 0.00173
F6 -0.00968 -0.02802 -0.03461
F7 -0.00007 0.00180 0.00172
F8 0.00124 0.00124 0.00207
F9 -0.00082 0.00093 -0.00339
F10 0.00094 0.00071 -0.00150
F11 0.00088 -0.00045 0.00226
F12 -0.00768 0.01419 0.01565
F13 0.00102 0.00051 0.00121
F14 -0.00029 0.00001 0.00081
F15 0.00065 0.00180 -0.00294
F16 -0.04978 0.01466 0.14812
F17 0.00105 -0.00109 0.00270
F18 0.00142 0.00335 -0.00175
F19 -0.00048 -0.00072 -0.00094
F20 -0.00043 -0.00075 -0.00044
F21 0.00059 -0.00129 -0.00027
F22 -0.00112 -0.00124 -0.00177
F23 -0.00058 -0.00113 -0.00128
F24 -0.00011 -0.00008 -0.00220
F25 -0.00113 0.00170 -0.00392
F26 0.00016 -0.00005 -0.00068
F27 0.00001 -0.00002 0.00220
F28 0.00160 -0.00123 -0.00148
F29 0.00105 -0.00047 0.00214
F30 0.00227 -0.00370 -0.00037
F31 -0.00088 0.00033 -0.00328
F32 -0.00045 0.00084 -0.00137
F33 0.00047 0.00518 0.00247
F34 0.02154 0.00919 -0.03381
F35 -0.00125 -0.00040 0.00201
F36 0.00011 0.00183 0.00081
Na1 -0.00005 0.00000 -0.00120
Na2 0.00011 -0.00041 -0.00078
Na3 -0.00079 -0.00051 0.00168
Na4 0.00009 -0.00134 0.00097
Na5 -0.00029 0.00065 -0.00093
Na6 0.00331 -0.00299 -0.00003
Na7 -0.00138 -0.00252 -0.00008
Si1 -0.00120 0.00172 -0.00853
Si2 0.03531 -0.00009 -0.09398
Si3 0.00191 -0.00645 0.00989
Si4 0.00078 -0.00249 -0.00188
Si5 -0.00003 -0.00280 -0.00611
Si6 -0.00147 -0.00283 0.00327
K1 0.00054 0.00082 -0.00373
K2 -0.00023 -0.00318 -0.00958
K3 -0.00151 -0.00134 -0.00215

F17 moved by 0.01500 -0.00001 0.00002
Li1 0.00046 0.00174 0.00045
Li2 0.00006 0.00101 0.00053
Li3 -0.00104 0.00115 -0.00093
Li4 0.00077 0.00092 0.00167
Li5 0.00072 0.00046 0.00017
Li6 -0.00136 -0.00001 -0.00048
Li7 -0.00049 0.00014 0.00029
Li8 0.01144 -0.00456 -0.00990
O1 -0.00094 -0.00088 -0.00030
O2 -0.00270 0.00008 0.00117
O3 0.02488 -0.00700 0.03896
F1 0.00764 0.03225 -0.00500
F2 -0.00001 0.00000 -0.00055
F3 0.00169 0.00037 0.00084
F4 -0.00051 -0.00210 -0.00011
F5 0.00041 0.00060 0.00049
F6 0.00090 -0.00034 -0.00017
F7 0.00058 0.00129 0.00141
F8 0.00102 0.00068 0.00364
F9 0.00128 0.00054 -0.00058
F10 0.00080 0.00005 -0.00195
F11 0.00145 0.00733 -0.02329
F12 0.00170 0.00152 0.00032
F13 0.00012 -0.00043 0.00014
F14 -0.00003 -0.00088 0.00026
F15 0.00070 -0.00020 -0.00020
F16 0.00260 0.00028 -0.00022
F17 -0.12547 0.02478 -0.00243
F18 -0.00092 0.00108 0.00087
F19 0.00067 0.00010 0.00013
F20 -0.00087 -0.00088 0.00025
F21 0.00062 0.00035 0.00048
F22 -0.00032 -0.00026 -0.00016
F23 -0.00166 -0.00110 -0.00143
F24 0.00000 0.00037 0.00029
F25 0.00625 0.00218 -0.00737
F26 -0.00033 0.00013 -0.00117
F27 0.00027 -0.00050 0.00167
F28 0.00104 -0.00184 -0.00031
F29 -0.00324 -0.00065 0.00062
F30 0.00065 0.00197 0.00237
F31 -0.00173 0.00043 -0.00267
F32 0.00035 0.00036 -0.00071
F33 0.00068 -0.00185 0.00018
F34 0.00263 -0.00169 0.00279
F35 0.01087 -0.03591 0.00127
F36 -0.00157 0.00153 -0.00016
Na1 0.00192 -0.00079 -0.00031
Na2 -0.00017 -0.00086 0.00007
Na3 -0.00050 -0.00062 0.00003
Na4 -0.00035 -0.00115 0.00001
Na5 0.00112 -0.00013 -0.00037
Na6 0.01258 0.00524 0.00225
Na7 0.00012 0.00069 -0.00031
Si1 0.05429 -0.00964 0.00651
Si2 -0.01496 -0.00364 -0.00642
Si3 -0.00416 -0.00417 0.00407
Si4 0.00295 -0.00047 0.00095
Si5 -0.00228 0.00084 -0.00315
Si6 0.00166 0.00030 -0.00063
K1 -0.00152 -0.00011 0.00054
K2 -0.00443 0.00071 -0.00112
K3 0.01374 -0.00893 -0.00337

F17 moved by -0.01500 0.00001 -0.00002
Li1 -0.00072 0.00066 0.00088
Li2 -0.00089 -0.00004 -0.00070
Li3 -0.00051 0.00096 0.00042
Li4 0.00067 0.00057 0.00042
Li5 0.00093 0.00012 0.00029
Li6 -0.00062 0.00040 0.00037
Li7 0.00026 0.00025 -0.00046
Li8 -0.00964 0.00522 0.00915
O1 -0.00023 -0.00013 -0.00030
O2 -0.00179 -0.00099 0.00174
O3 -0.02376 0.00531 -0.03601
F1 -0.00312 -0.03244 0.00751
F2 0.00097 0.00132 0.00092
F3 -0.00384 0.00141 -0.00107
F4 0.00022 -0.00181 -0.00035
F5 -0.00139 -0.00035 0.00086
F6 -0.00234 -0.00082 -0.00047
F7 -0.00001 0.00042 0.00123
F8 0.00186 0.00100 0.00327
F9 -0.00190 -0.00071 -0.00217
F10 0.00118 0.00058 -0.00150
F11 0.00078 -0.00759 0.02319
F12 -0.00393 -0.00210 0.00127
F13 0.00125 0.00057 0.00097
F14 -0.00068 -0.00096 0.00017
F15 -0.00014 0.00013 -0.00067
F16 -0.00493 0.00065 0.00236
F17 0.12542 -0.02639 0.00388
F18 0.00320 0.00365 -0.00255
F19 0.00089 0.00042 0.00067
F20 0.00018 -0.00006 0.00009
F21 -0.00004 -0.00022 0.00027
F22 -0.00083 0.00003 0.00033
F23 0.00090 -0.00039 0.00037
F24 -0.00059 0.00041 -0.00028
F25 -0.00705 -0.00157 0.00536
F26 0.00052 0.00003 -0.00041
F27 -0.00029 0.00017 0.00135
F28 0.00197 -0.00132 -0.00080
F29 0.00416 0.00115 -0.00018
F30 -0.00122 -0.00191 -0.00315
F31 0.00006 -0.00052 -0.00169
F32 -0.00093 0.00026 0.00061
F33 -0.00064 -0.00061 0.00006
F34 -0.00223 0.00273 -0.00250
F35 -0.01118 0.03463 -0.00020
F36 0.00164 0.00124 0.00024
Na1 -0.00212 -0.00083 -0.00085
Na2 0.00024 0.00008 0.00001
Na3 -0.00073 -0.00013 0.00144
Na4 0.00036 -0.00100 0.00025
Na5 -0.00148 0.00084 -0.00026
Na6 -0.01058 -0.00612 -0.00214
Na7 -0.00040 -0.00042 0.00003
Si1 -0.05189 0.01459 -0.00843
Si2 0.01431 0.00297 0.00128
Si3 0.00644 0.00105 0.00010
Si4 -0.00081 -0.00233 -0.00127
Si5 0.00020 -0.00003 -0.00300
Si6 -0.00328 -0.00202 -0.00062
K1 0.00041 0.00114 -0.00116
K2 0.00252 0.00092 -0.00101
K3 -0.01473 0.00792 0.00275

F17 moved by -0.00225 0.01483 -0.00002
Li1 0.00036 -0.00234 0.00078
Li2 -0.00039 -0.00071 -0.00205
Li3 -0.00103 0.00045 0.00083
Li4 0.00100 0.00142 0.00002
Li5 0.00101 -0.00096 0.00017
Li6 -0.00083 -0.00006 -0.00032
Li7 0.00009 0.00064 -0.00080
Li8 -0.00750 0.01600 0.01354
O1 0.00059 0.00261 -0.00034
O2 -0.00081 -0.00038 -0.00049
O3 -0.01207 -0.00960 -0.01260
F1 0.02825 0.04177 -0.00914
F2 -0.00027 0.00109 0.00177
F3 -0.00157 -0.00011 -0.00074
F4 0.00031 -0.00049 -0.00167
F5 0.00075 0.00235 0.00027
F6 -0.00080 -0.00147 -0.00042
F7 0.00047 0.00335 0.00179
F8 0.00120 0.00158 0.00073
F9 -0.00068 -0.00037 -0.00291
F10 0.00078 0.00125 -0.00144
F11 0.00538 -0.00608 -0.00902
F12 -0.00261 -0.00314 0.00266
F13 0.00019 0.00236 0.00076
F14 -0.00014 0.00025 -0.00011
F15 0.00068 0.00019 -0.00160
F16 -0.00195 -0.00113 0.00087
F17 0.04287 -0.20140 0.05573
F18 0.00171 0.00455 -0.00963
F19 0.00079 0.00045 0.00073
F20 -0.00046 0.00216 0.00098
F21 0.00017 -0.00024 0.00091
F22 -0.00089 0.00020 0.00138
F23 -0.00018 -0.00187 0.00180
F24 -0.00020 0.00119 -0.00010
F25 0.00028 -0.00245 -0.00130
F26 0.00044 0.00045 0.00118
F27 0.00010 0.00185 0.00153
F28 0.00064 0.00001 -0.00182
F29 -0.00012 0.00270 -0.00508
F30 -0.00074 -0.00142 -0.00188
F31 0.00043 0.00437 -0.00654
F32 -0.00039 -0.00038 -0.00063
F33 -0.00026 0.00072 -0.00056
F34 -0.00047 0.00113 -0.00133
F35 -0.03406 0.04725 -0.00041
F36 -0.00043 0.00906 0.00724
Na1 -0.00036 0.00083 -0.00109
Na2 -0.00034 -0.00056 -0.00072
Na3 -0.00051 0.00089 0.00111
Na4 -0.00060 -0.00302 0.00016
Na5 -0.00032 -0.00437 0.00027
Na6 0.00285 0.00537 -0.00068
Na7 0.00014 -0.00084 0.00155
Si1 -0.01568 0.09237 -0.02941
Si2 0.00592 0.00497 -0.00070
Si3 0.00082 0.00044 0.00487
Si4 0.00271 -0.00844 -0.00485
Si5 -0.00230 -0.00628 -0.00172
Si6 -0.00219 -0.00608 0.00884
K1 -0.00132 -0.00002 0.00197
K2 -0.00010 0.00161 -0.00263
K3 -0.00825 0.00630 0.00021

F17 moved by 0.00225 -0.01483 0.00002
Li1 -0.00061 0.00474 0.00057
Li2 -0.00044 0.00167 0.00191
Li3 -0.00053 0.00166 -0.00134
Li4 0.00044 0.00006 0.00205
Li5 0.00065 0.00155 0.00030
Li6 -0.00115 0.00044 0.00022
Li7 -0.00031 -0.00025 0.00063
Li8 0.00964 -0.01521 -0.01456
O1 -0.00175 -0.00359 -0.00024
O2 -0.00365 -0.00056 0.00340
O3 0.01267 0.00824 0.01450
F1 -0.02493 -0.04292 0.01191
F2 0.00120 0.00022 -0.00139
F3 -0.00058 0.00188 0.00054
F4 -0.00059 -0.00343 0.00120
F5 -0.00174 -0.00212 0.00108
F6 -0.00064 0.00031 -0.00022
F7 0.00011 -0.00166 0.00085
F8 0.00168 0.00009 0.00618
F9 0.00006 0.00018 0.00017
F10 0.00119 -0.00062 -0.00199
F11 -0.00318 0.00602 0.00849
F12 0.00038 0.00254 -0.00108
F13 0.00116 -0.00222 0.00034
F14 -0.00057 -0.00210 0.00056
F15 -0.00012 -0.00028 0.00073
F16 -0.00039 0.00208 0.00128
F17 -0.04491 0.20925 -0.05992
F18 0.00055 0.00012 0.00789
F19 0.00076 0.00008 0.00007
F20 -0.00023 -0.00311 -0.00065
F21 0.00040 0.00036 -0.00016
F22 -0.00025 -0.00042 -0.00123
F23 -0.00059 0.00042 -0.00284
F24 -0.00039 -0.00041 0.00010
F25 -0.00129 0.00302 -0.00049
F26 -0.00025 -0.00029 -0.00272
F27 -0.00012 -0.00218 0.00150
F28 0.00236 -0.00318 0.00069
F29 0.00105 -0.00220 0.00558
F30 0.00017 0.00145 0.00106
F31 -0.00205 -0.00437 0.00208
F32 -0.00020 0.00101 0.00056
F33 0.00031 -0.00317 0.00081
F34 0.00084 -0.00005 0.00158
F35 0.03527 -0.04982 0.00146
F36 0.00051 -0.00608 -0.00697
Na1 0.00015 -0.00243 -0.00007
Na2 0.00040 -0.00021 0.00079
Na3 -0.00072 -0.00165 0.00034
Na4 0.00060 0.00089 0.00010
Na5 -0.00003 0.00512 -0.00091
Na6 -0.00124 -0.00676 0.00069
Na7 -0.00042 0.00110 -0.00184
Si1 0.02000 -0.09453 0.03455
Si2 -0.00643 -0.00560 -0.00440
Si3 0.00147 -0.00346 -0.00079
Si4 -0.00051 0.00559 0.00446
Si5 0.00020 0.00711 -0.00445
Si6 0.00057 0.00441 -0.01001
K1 0.00022 0.00104 -0.00261
K2 -0.00183 -0.00001 0.00052
K3 0.00773 -0.00782 -0.00095

F17 moved by -0.00005 -0.00699 0.01327
Li1 -0.00068 0.00402 0.00143
Li2 -0.00025 -0.00031 0.00060
Li3 -0.00042 0.00231 -0.00261
Li4 0.00142 -0.00072 0.00004
Li5 0.00047 0.00151 -0.00046
Li6 -0.00113 -0.00026 -0.00103
Li7 -0.00021 -0.00117 -0.00091
Li8 -0.00341 -0.00144 0.01589
O1 -0.00108 -0.00170 -0.00013
O2 -0.00449 -0.00244 0.00450
O3 0.04233 -0.00198 0.03564
F1 -0.01453 -0.03004 -0.00174
F2 0.00086 0.00144 -0.00042
F3 -0.00049 0.00096 0.00091
F4 -0.00070 -0.00412 0.00170
F5 -0.00130 -0.00133 0.00052
F6 -0.00092 0.00039 0.00053
F7 0.00012 -0.00052 0.00046
F8 0.00193 -0.00116 0.00827
F9 -0.00076 -0.00121 -0.00124
F10 0.00090 0.00022 -0.00105
F11 -0.01787 -0.01280 0.04391
F12 0.00112 0.00359 -0.00082
F13 0.00071 -0.00078 -0.00021
F14 -0.00048 -0.00185 0.00048
F15 -0.00045 -0.00113 0.00156
F16 0.00145 0.00078 -0.00044
F17 -0.01551 0.15166 -0.19406
F18 -0.00009 -0.00715 0.01567
F19 0.00073 0.00088 0.00174
F20 -0.00006 -0.00192 -0.00052
F21 0.00065 0.00121 0.00106
F22 -0.00096 0.00055 -0.00014
F23 -0.00092 0.00337 0.00133
F24 -0.00032 -0.00031 0.00082
F25 -0.00704 0.00037 0.00305
F26 -0.00008 0.00058 -0.00068
F27 -0.00041 -0.00151 0.00074
F28 0.00280 -0.00428 0.00072
F29 0.00145 -0.00520 0.00264
F30 0.00039 0.00269 0.00352
F31 -0.00220 -0.00538 0.00057
F32 -0.00046 0.00098 0.00197
F33 0.00019 -0.00296 -0.00006
F34 0.00223 -0.00271 0.00454
F35 0.01347 -0.01686 -0.00944
F36 0.00001 0.00157 -0.00236
Na1 -0.00016 -0.00386 -0.00352
Na2 0.00012 -0.00125 -0.00008
Na3 -0.00170 -0.00191 -0.00204
Na4 0.00068 0.00073 0.00038
Na5 -0.00035 0.00351 0.00019
Na6 0.00257 -0.00242 0.00586
Na7 -0.00031 0.00172 -0.00251
Si1 0.01193 -0.07397 0.08872
Si2 -0.01397 -0.00670 -0.00833
Si3 0.00417 0.00150 -0.00377
Si4 0.00101 -0.00074 0.00101
Si5 -0.00025 0.00489 -0.00252
Si6 0.00212 0.01207 -0.01198
K1 0.00068 0.00299 -0.00310
K2 -0.00087 -0.00029 0.00145
K3 -0.00154 -0.00215 0.00368

F17 moved by 0.00005 0.00699 -0.01327
Li1 0.00044 -0.00161 -0.00012
Li2 -0.00059 0.00128 -0.00078
Li3 -0.00114 -0.00021 0.00209
Li4 0.00001 0.00221 0.00205
Li5 0.00119 -0.00093 0.00090
Li6 -0.00085 0.00064 0.00092
Li7 -0.00001 0.00155 0.00076
Li8 0.00589 0.00150 -0.01743
O1 -0.00010 0.00066 -0.00047
O2 0.00006 0.00152 -0.00158
O3 -0.04041 0.00042 -0.03270
F1 0.01861 0.02982 0.00395
F2 0.00009 -0.00012 0.00076
F3 -0.00166 0.00081 -0.00110
F4 0.00042 0.00021 -0.00216
F5 0.00032 0.00156 0.00084
F6 -0.00054 -0.00153 -0.00117
F7 0.00046 0.00219 0.00218
F8 0.00096 0.00286 -0.00139
F9 0.00016 0.00105 -0.00145
F10 0.00109 0.00040 -0.00241
F11 0.01911 0.01213 -0.04241
F12 -0.00332 -0.00412 0.00237
F13 0.00065 0.00089 0.00130
F14 -0.00024 0.00000 -0.00005
F15 0.00101 0.00104 -0.00242
F16 -0.00373 0.00016 0.00255
F17 0.01237 -0.14043 0.18712
F18 0.00234 0.01214 -0.01797
F19 0.00082 -0.00034 -0.00093
F20 -0.00063 0.00098 0.00087
F21 -0.00007 -0.00108 -0.00032
F22 -0.00018 -0.00077 0.00031
F23 0.00016 -0.00489 -0.00240
F24 -0.00027 0.00110 -0.00080
F25 0.00617 0.00020 -0.00490
F26 0.00027 -0.00042 -0.00092
F27 0.00038 0.00118 0.00229
F28 0.00019 0.00115 -0.00181
F29 -0.00050 0.00563 -0.00219
F30 -0.00096 -0.00261 -0.00430
F31 0.00057 0.00539 -0.00493
F32 -0.00012 -0.00036 -0.00205
F33 -0.00015 0.00050 0.00029
F34 -0.00182 0.00374 -0.00424
F35 -0.01381 0.01639 0.01031
F36 0.00006 0.00115 0.00238
Na1 -0.00006 0.00219 0.00235
Na2 -0.00005 0.00047 0.00017
Na3 0.00049 0.00118 0.00352
Na4 -0.00068 -0.00287 -0.00014
Na5 -0.00001 -0.00277 -0.00082
Na6 -0.00133 0.00076 -0.00592
Na7 0.00002 -0.00144 0.00224
Si1 -0.00672 0.06765 -0.08156
Si2 0.01330 0.00595 0.00323
Si3 -0.00193 -0.00458 0.00784
Si4 0.00113 -0.00199 -0.00126
Si5 -0.00182 -0.00403 -0.00361
Si6 -0.00381 -0.01394 0.01074
K1 -0.00176 -0.00193 0.00247
K2 -0.00103 0.00190 -0.00358
K3 0.00163 0.00036 -0.00456

F18 moved by 0.01500 -0.00001 0.00002
Li1 0.00192 0.00088 0.00137
Li2 -0.00004 0.00040 -0.00006
Li3 -0.00218 -0.00186 0.00103
Li4 0.00101 0.00182 0.00125
Li5 -0.00047 0.00162 -0.00019
Li6 -0.00128 -0.00046 0.00004
Li7 -0.00013 -0.00017 -0.00026
Li8 0.01047 -0.00419 0.00385
O1 -0.00091 -0.00069 -0.00015
O2 0.04328 0.02345 -0.01315
O3 -0.00016 -0.00076 0.00065
F1 0.00189 0.00025 0.00081
F2 0.00024 0.00062 0.00024
F3 0.00936 0.00063 -0.00015
F4 -0.00302 0.00066 -0.00076
F5 -0.00021 0.00033 0.00074
F6 -0.00034 -0.00031 -0.00030
F7 0.00049 0.00124 0.00187
F8 -0.00782 0.00002 0.00474
F9 0.00333 -0.00046 0.00089
F10 0.00031 0.00041 -0.00130
F11 0.00089 -0.00007 -0.00030
F12 -0.00087 -0.00027 0.00082
F13 0.00040 0.00003 0.00054
F14 0.00003 -0.00088 0.00063
F15 0.00782 -0.00158 -0.00138
F16 -0.00084 0.00053 0.00077
F17 -0.00208 -0.00039 -0.00002
F18 -0.11612 -0.05705 0.00883
F19 0.00063 0.00011 0.00062
F20 -0.00046 -0.00118 -0.00031
F21 0.00082 0.00105 0.00074
F22 -0.00061 0.00005 0.00007
F23 -0.00316 -0.00135 -0.00037
F24 0.00074 0.00131 0.00008
F25 0.00826 -0.00310 0.00180
F26 -0.00014 0.00002 -0.00078
F27 0.00003 0.00039 0.00194
F28 0.00455 -0.02872 -0.00085
F29 0.00018 0.00030 0.00007
F30 -0.00022 0.00038 -0.00054
F31 -0.00058 0.01646 0.00802
F32 0.00206 -0.00213 -0.00048
F33 0.00018 -0.00124 0.00009
F34 0.00057 0.00154 -0.00108
F35 -0.00060 -0.00039 0.00075
F36 -0.00032 0.00135 0.00028
Na1 0.00019 -0.00090 -0.00051
Na2 -0.00027 -0.00043 -0.00022
Na3 0.00188 0.00012 0.00095
Na4 -0.00103 -0.00244 -0.00068
Na5 -0.00015 0.00031 -0.00021
Na6 0.00055 -0.00048 -0.00189
Na7 0.00049 0.00064 0.00170
Si1 0.00273 0.00190 0.00001
Si2 -0.00080 -0.00139 -0.00168
Si3 -0.02246 0.01032 -0.00308
Si4 0.00229 -0.00144 -0.00057
Si5 -0.00168 -0.00011 -0.00394
Si6 0.06536 0.04419 -0.01119
K1 -0.00112 0.00082 -0.00075
K2 -0.00168 0.00062 -0.00084
K3 -0.00112 -0.00040 0.00172

F18 moved by -0.01500 0.00001 -0.00002
Li1 -0.00218 0.00156 -0.00002
Li2 -0.00080 0.00058 -0.00010
Li3 0.00064 0.00395 -0.00155
Li4 0.00044 -0.00033 0.00084
Li5 0.00210 -0.00100 0.00064
Li6 -0.00069 0.00085 -0.00015
Li7 -0.00010 0.00056 0.00010
Li8 -0.00859 0.00464 -0.00417
O1 -0.00027 -0.00033 -0.00045
O2 -0.04652 -0.02352 0.01552
O3 0.00116 -0.00073 0.00159
F1 0.00244 -0.00015 0.00167
F2 0.00071 0.00070 0.00012
F3 -0.01176 0.00109 -0.00004
F4 0.00268 -0.00460 0.00031
F5 -0.00078 -0.00010 0.00062
F6 -0.00111 -0.00084 -0.00034
F7 0.00008 0.00044 0.00076
F8 0.01067 0.00138 0.00257
F9 -0.00394 0.00031 -0.00359
F10 0.00167 0.00022 -0.00214
F11 0.00116 -0.00017 0.00016
F12 -0.00134 -0.00029 0.00075
F13 0.00096 0.00009 0.00055
F14 -0.00075 -0.00097 -0.00020
F15 -0.00725 0.00152 0.00049
F16 -0.00146 0.00041 0.00137
F17 0.00203 -0.00092 0.00240
F18 0.11737 0.05966 -0.00997
F19 0.00093 0.00040 0.00018
F20 -0.00022 0.00020 0.00065
F21 -0.00025 -0.00094 0.00000
F22 -0.00053 -0.00028 0.00009
F23 0.00241 -0.00010 -0.00071
F24 -0.00132 -0.00052 -0.00006
F25 -0.00897 0.00362 -0.00355
F26 0.00033 0.00014 -0.00080
F27 -0.00006 -0.00073 0.00107
F28 -0.00133 0.02564 -0.00025
F29 0.00075 0.00015 0.00042
F30 -0.00035 -0.00032 -0.00025
F31 -0.00126 -0.01649 -0.01233
F32 -0.00268 0.00275 0.00037
F33 -0.00014 -0.00123 0.00015
F34 -0.00017 -0.00049 0.00136
F35 0.00034 -0.00032 0.00035
F36 0.00037 0.00145 -0.00020
Na1 -0.00040 -0.00072 -0.00067
Na2 0.00034 -0.00035 0.00031
Na3 -0.00320 -0.00107 0.00039
Na4 0.00106 0.00031 0.00093
Na5 -0.00021 0.00044 -0.00042
Na6 0.00071 -0.00120 0.00186
Na7 -0.00074 -0.00037 -0.00199
Si1 -0.00007 0.00318 -0.00215
Si2 0.00012 0.00067 -0.00348
Si3 0.02482 -0.01343 0.00718
Si4 -0.00013 -0.00136 0.00027
Si5 -0.00039 0.00096 -0.00219
Si6 -0.06711 -0.04397 0.00944
K1 0.00000 0.00022 0.00011
K2 -0.00023 0.00102 -0.00129
K3 0.00110 -0.00135 -0.00260

F18 moved by -0.00225 0.01483 -0.00002
Li1 0.00048 -0.00253 -0.00333
Li2 0.00023 -0.00478 0.00051
Li3 -0.00221 0.00017 0.00100
Li4 0.00427 -0.00090 -0.00112
Li5 0.00364 -0.00495 0.00141
Li6 -0.00121 -0.00204 0.00014
Li7 -0.00003 -0.00163 -0.00056
Li8 0.00212 0.00557 0.00237
O1 -0.00132 -0.00087 0.00115
O2 0.01601 -0.00651 -0.00145
O3 -0.00108 -0.00086 -0.00159
F1 0.00243 0.00125 -0.00047
F2 0.00032 0.00088 0.00088
F3 0.00336 -0.00233 0.00060
F4 0.00393 0.00240 -0.00206
F5 -0.00018 0.00085 0.00094
F6 -0.00079 -0.00005 -0.00088
F7 0.00061 0.00146 0.00263
F8 0.00547 0.01305 -0.02681
F9 0.00039 -0.00331 -0.00067
F10 0.00016 0.00050 0.00057
F11 0.00167 0.00018 -0.00231
F12 -0.00110 -0.00039 0.00060
F13 0.00068 0.00009 0.00253
F14 -0.00007 -0.00104 0.00094
F15 0.00189 -0.00312 -0.00026
F16 -0.00105 0.00046 0.00002
F17 -0.00098 0.00135 -0.00834
F18 -0.04248 -0.26245 0.05242
F19 0.00057 0.00392 -0.00007
F20 -0.00081 0.00391 0.00115
F21 0.00135 0.00216 0.00138
F22 -0.00179 0.00242 0.00014
F23 -0.00567 0.01708 0.00139
F24 -0.00049 0.00218 -0.00038
F25 -0.00744 -0.00315 -0.00100
F26 -0.00020 0.00046 0.00077
F27 0.00071 0.00128 0.00312
F28 -0.02147 0.05313 -0.00056
F29 0.00046 0.00121 -0.00204
F30 -0.00017 0.00074 -0.00114
F31 0.01598 0.02216 0.01788
F32 -0.00053 -0.00301 0.00069
F33 0.00002 -0.00095 0.00013
F34 0.00047 0.00162 -0.00141
F35 -0.00052 0.00092 -0.00208
F36 -0.00021 0.00112 0.00106
Na1 -0.00007 -0.00218 0.00036
Na2 -0.00017 -0.00057 -0.00092
Na3 -0.00257 0.00294 -0.00169
Na4 -0.00171 -0.00253 -0.00075
Na5 -0.00010 -0.00073 -0.00047
Na6 0.00063 0.00254 -0.00046
Na7 -0.00066 0.00239 0.00053
Si1 0.00197 -0.00147 0.00812
Si2 0.00031 -0.00137 0.00056
Si3 -0.00260 0.01691 -0.00539
Si4 0.00207 -0.00173 -0.00493
Si5 -0.00172 -0.00082 -0.00592
Si6 0.03038 0.14727 -0.02849
K1 0.00046 0.00088 0.00154
K2 -0.00099 -0.00058 0.00001
K3 -0.00055 0.00134 -0.00008

F18 moved by 0.00225 -0.01483 0.00002
Li1 -0.00074 0.00496 0.00464
Li2 -0.00108 0.00578 -0.00068
Li3 0.00066 0.00201 -0.00153
Li4 -0.00289 0.00237 0.00324
Li5 -0.00195 0.00552 -0.00093
Li6 -0.00077 0.00243 -0.00025
Li7 -0.00018 0.00203 0.00042
Li8 0.00038 -0.00605 -0.00214
O1 0.00015 -0.00014 -0.00174
O2 -0.02090 0.00530 0.00446
O3 0.00210 -0.00062 0.00383
F1 0.00189 -0.00114 0.00295
F2 0.00062 0.00043 -0.00053
F3 -0.00547 0.00417 -0.00081
F4 -0.00417 -0.00635 0.00159
F5 -0.00081 -0.00062 0.00043
F6 -0.00066 -0.00111 0.00024
F7 -0.00003 0.00021 0.00000
F8 -0.00249 -0.01142 0.03331
F9 -0.00101 0.00314 -0.00209
F10 0.00181 0.00014 -0.00402
F11 0.00038 -0.00042 0.00217
F12 -0.00110 -0.00016 0.00096
F13 0.00067 0.00003 -0.00144
F14 -0.00064 -0.00080 -0.00050
F15 -0.00138 0.00305 -0.00059
F16 -0.00125 0.00049 0.00212
F17 0.00092 -0.00261 0.01077
F18 0.03863 0.25279 -0.05070
F19 0.00098 -0.00341 0.00085
F20 0.00012 -0.00486 -0.00079
F21 -0.00079 -0.00203 -0.00065
F22 0.00068 -0.00266 0.00002
F23 0.00506 -0.01909 -0.00253
F24 -0.00012 -0.00143 0.00039
F25 0.00656 0.00382 -0.00085
F26 0.00039 -0.00029 -0.00237
F27 -0.00073 -0.00162 -0.00010
F28 0.02346 -0.05418 -0.00053
F29 0.00048 -0.00075 0.00253
F30 -0.00040 -0.00069 0.00035
F31 -0.01721 -0.02185 -0.02172
F32 -0.00004 0.00370 -0.00076
F33 0.00002 -0.00151 0.00011
F34 -0.00008 -0.00060 0.00172
F35 0.00026 -0.00162 0.00321
F36 0.00027 0.00168 -0.00098
Na1 -0.00014 0.00055 -0.00154
Na2 0.00024 -0.00021 0.00101
Na3 0.00113 -0.00405 0.00292
Na4 0.00171 0.00042 0.00102
Na5 -0.00026 0.00148 -0.00017
Na6 0.00061 -0.00420 0.00045
Na7 0.00038 -0.00213 -0.00085
Si1 0.00070 0.00651 -0.01029
Si2 -0.00101 0.00068 -0.00573
Si3 0.00495 -0.02020 0.00958
Si4 0.00009 -0.00107 0.00465
Si5 -0.00036 0.00167 -0.00024
Si6 -0.02562 -0.13477 0.02313
K1 -0.00156 0.00017 -0.00220
K2 -0.00093 0.00219 -0.00214
K3 0.00053 -0.00307 -0.00073

F18 moved by -0.00005 -0.00699 0.01327
Li1 0.00063 0.00128 0.00256
Li2 -0.00074 0.00323 0.00010
Li3 0.00062 0.00291 -0.00102
Li4 -0.00083 0.00094 0.00273
Li5 -0.00046 0.00302 0.00026
Li6 -0.00092 0.00147 -0.00002
Li7 -0.00013 0.00106 -0.00006
Li8 0.00106 -0.00318 0.00461
O1 -0.00063 0.00028 0.00004
O2 -0.03022 -0.00534 -0.00223
O3 0.00285 -0.00129 0.00500
F1 0.00158 -0.00201 0.00294
F2 0.00050 0.00114 0.00047
F3 -0.00495 0.00285 -0.00244
F4 -0.00243 -0.00606 -0.00228
F5 -0.00060 -0.00016 0.00088
F6 -0.00061 -0.00120 0.00042
F7 0.00028 0.00130 0.00145
F8 -0.00336 -0.03468 0.04832
F9 -0.00149 0.00179 -0.00419
F10 0.00056 0.00190 -0.00117
F11 0.00006 -0.00107 0.00330
F12 -0.00109 -0.00041 0.00156
F13 0.00062 0.00058 0.00064
F14 -0.00004 -0.00053 0.00068
F15 -0.00159 0.00218 -0.00113
F16 -0.00122 0.00017 0.00233
F17 0.00209 -0.00935 0.01894
F18 0.03538 0.17147 -0.11753
F19 0.00096 -0.00187 0.00044
F20 -0.00027 -0.00259 -0.00066
F21 -0.00006 -0.00056 -0.00018
F22 0.00006 -0.00153 -0.00034
F23 0.00235 -0.00846 -0.00403
F24 -0.00040 -0.00094 -0.00020
F25 0.00689 0.00247 -0.00310
F26 0.00010 0.00032 -0.00112
F27 -0.00009 -0.00021 0.00145
F28 0.01139 -0.02435 -0.00898
F29 0.00045 -0.00152 0.00351
F30 -0.00036 -0.00047 0.00062
F31 0.00234 0.01125 -0.00505
F32 -0.00081 0.00293 -0.00138
F33 0.00009 -0.00121 0.00074
F34 -0.00015 -0.00122 0.00215
F35 0.00071 -0.00244 0.00259
F36 -0.00010 0.00247 0.00079
Na1 -0.00008 0.00056 -0.00188
Na2 0.00002 -0.00063 0.00003
Na3 0.00203 -0.00006 0.00731
Na4 0.00002 -0.00078 0.00152
Na5 -0.00019 0.00104 -0.00084
Na6 -0.00152 -0.00290 -0.00188
Na7 0.00206 -0.00159 -0.00275
Si1 -0.00007 0.01160 -0.01325
Si2 -0.00135 0.00168 -0.00709
Si3 0.00688 -0.01775 0.01446
Si4 0.00184 -0.00426 -0.00107
Si5 -0.00108 -0.00008 -0.00405
Si6 -0.02545 -0.09168 0.06453
K1 -0.00244 0.00102 -0.00308
K2 -0.00092 0.00198 -0.00159
K3 0.00233 -0.00253 -0.00279

F18 moved by 0.00005 0.00699 -0.01327
Li1 -0.00090 0.00118 -0.00120
Li2 -0.00010 -0.00225 -0.00026
Li3 -0.00217 -0.00077 0.00048
Li4 0.00226 0.00052 -0.00064
Li5 0.00210 -0.00240 0.00019
Li6 -0.00106 -0.00108 -0.00010
Li7 -0.00008 -0.00068 -0.00010
Li8 0.00139 0.00286 -0.00447
O1 -0.00055 -0.00130 -0.00063
O2 0.02579 0.00436 0.00536
O3 -0.00178 -0.00019 -0.00271
F1 0.00271 0.00207 -0.00047
F2 0.00045 0.00019 -0.00011
F3 0.00281 -0.00103 0.00220
F4 0.00215 0.00211 0.00188
F5 -0.00040 0.00038 0.00047
F6 -0.00083 0.00006 -0.00105
F7 0.00029 0.00038 0.00117
F8 0.00640 0.03792 -0.04344
F9 0.00087 -0.00194 0.00145
F10 0.00142 -0.00127 -0.00226
F11 0.00196 0.00083 -0.00341
F12 -0.00111 -0.00013 0.00001
F13 0.00074 -0.00045 0.00044
F14 -0.00067 -0.00132 -0.00024
F15 0.00212 -0.00226 0.00028
F16 -0.00108 0.00078 -0.00019
F17 -0.00208 0.00774 -0.01588
F18 -0.03705 -0.17443 0.11735
F19 0.00059 0.00239 0.00038
F20 -0.00041 0.00161 0.00100
F21 0.00064 0.00069 0.00093
F22 -0.00120 0.00130 0.00050
F23 -0.00308 0.00697 0.00288
F24 -0.00019 0.00170 0.00022
F25 -0.00774 -0.00184 0.00120
F26 0.00009 -0.00015 -0.00045
F27 0.00006 -0.00015 0.00155
F28 -0.00842 0.02116 0.00813
F29 0.00049 0.00196 -0.00303
F30 -0.00021 0.00054 -0.00139
F31 -0.00416 -0.01161 0.00041
F32 0.00022 -0.00227 0.00130
F33 -0.00005 -0.00127 -0.00050
F34 0.00055 0.00225 -0.00183
F35 -0.00093 0.00169 -0.00150
F36 0.00016 0.00035 -0.00071
Na1 -0.00013 -0.00222 0.00069
Na2 0.00004 -0.00015 0.00005
Na3 -0.00325 -0.00075 -0.00575
Na4 0.00000 -0.00133 -0.00126
Na5 -0.00017 -0.00027 0.00022
Na6 0.00273 0.00118 0.00185
Na7 -0.00236 0.00189 0.00243
Si1 0.00270 -0.00640 0.01102
Si2 0.00062 -0.00241 0.00189
Si3 -0.00453 0.01453 -0.01026
Si4 0.00033 0.00144 0.00076
Si5 -0.00099 0.00096 -0.00208
Si6 0.02702 0.09779 -0.06669
K1 0.00138 0.00004 0.00243
K2 -0.00099 -0.00036 -0.00051
K3 -0.00230 0.00076 0.00194

F19 moved by 0.01500 -0.00001 0.00002
Li1 0.00058 0.00135 -0.00012
Li2 0.01229 0.00473 0.00697
Li3 -0.00401 -0.00029 -0.00049
Li4 0.00003 -0.00294 0.00073
Li5 0.01856 0.01047 -0.01086
Li6 -0.00819 0.00103 0.00042
Li7 0.03314 -0.01451 0.01971
Li8 0.00119 0.00019 -0.00035
O1 0.00011 0.00043 -0.00113
O2 -0.00046 -0.00160 0.00153
O3 0.00190 -0.00091 0.00082
F1 0.00184 -0.00020 0.00100
F2 -0.00242 -0.00066 0.00115
F3 -0.00082 0.00098 -0.00019
F4 0.00367 -0.00779 0.00218
F5 -0.00009 0.00008 0.00039
F6 0.00907 0.00307 0.00878
F7 0.00069 0.00068 0.00129
F8 0.00106 -0.00014 0.00327
F9 0.00004 0.00041 -0.00129
F10 0.00020 0.00049 -0.00189
F11 0.00042 -0.00059 -0.00083
F12 0.00016 -0.00078 0.00170
F13 0.00029 0.00001 0.00055
F14 0.00000 -0.00097 0.00043
F15 0.00076 0.00077 -0.00073
F16 -0.00069 0.00132 0.00292
F17 -0.00015 -0.00067 0.00116
F18 0.00098 0.00214 -0.00075
F19 -0.09500 -0.00211 -0.00240
F20 -0.00538 -0.00006 -0.00064
F21 0.00554 -0.00432 0.00106
F22 0.00659 0.00385 0.00378
F23 -0.00365 0.00013 -0.00021
F24 0.00898 0.00476 -0.00378
F25 -0.00021 0.00054 -0.00081
F26 0.00040 0.00444 -0.00508
F27 0.00036 -0.00021 0.00192
F28 -0.00063 -0.00172 0.00002
F29 0.00040 0.00011 0.00017
F30 0.00396 -0.00082 -0.00166
F31 -0.00088 -0.00058 -0.00144
F32 0.00029 0.00080 0.00001
F33 0.00031 -0.00098 0.00024
F34 0.00182 0.00149 0.00016
F35 -0.00033 -0.00027 0.00077
F36 -0.00042 0.00170 -0.00070
Na1 0.01820 -0.00294 -0.01957
Na2 -0.00184 -0.00022 -0.00027
Na3 -0.00002 0.00109 0.00106
Na4 -0.00162 -0.00134 0.00058
Na5 0.00012 0.00050 -0.00002
Na6 0.00017 -0.00083 -0.00009
Na7 -0.00042 -0.00001 -0.00001
Si1 0.00160 0.00302 -0.00049
Si2 -0.00975 -0.00104 -0.00554
Si3 -0.00074 -0.00264 0.00186
Si4 0.00523 -0.00277 0.00329
Si5 -0.00277 0.00020 -0.00317
Si6 0.00059 0.00467 -0.00237
K1 0.00025 -0.00029 -0.00070
K2 -0.00174 0.00058 -0.00162
K3 0.00050 -0.00086 -0.00080

F19 moved by -0.01500 0.00001 -0.00002
Li1 -0.00081 0.00106 0.00146
Li2 -0.01309 -0.00353 -0.00678
Li3 0.00245 0.00243 -0.00002
Li4 0.00143 0.00439 0.00136
Li5 -0.01701 -0.01044 0.01188
Li6 0.00622 -0.00066 -0.00053
Li7 -0.03500 0.01631 -0.02167
Li8 0.00077 0.00051 -0.00010
O1 -0.00129 -0.00145 0.00054
O2 -0.00402 0.00066 0.00140
O3 -0.00090 -0.00058 0.00140
F1 0.00247 0.00030 0.00147
F2 0.00337 0.00193 -0.00075
F3 -0.00132 0.00081 -0.00001
F4 -0.00392 0.00375 -0.00259
F5 -0.00089 0.00015 0.00097
F6 -0.01061 -0.00429 -0.00960
F7 -0.00011 0.00100 0.00135
F8 0.00182 0.00182 0.00365
F9 -0.00065 -0.00058 -0.00143
F10 0.00178 0.00013 -0.00156
F11 0.00162 0.00035 0.00070
F12 -0.00237 0.00023 -0.00015
F13 0.00106 0.00012 0.00053
F14 -0.00071 -0.00087 0.00001
F15 -0.00020 -0.00085 -0.00014
F16 -0.00161 -0.00037 -0.00080
F17 0.00008 -0.00067 0.00126
F18 0.00127 0.00261 -0.00093
F19 0.09769 0.00187 0.00551
F20 0.00470 -0.00087 0.00082
F21 -0.00499 0.00452 -0.00034
F22 -0.00765 -0.00399 -0.00352
F23 0.00287 -0.00169 -0.00090
F24 -0.00971 -0.00411 0.00390
F25 -0.00073 0.00006 -0.00104
F26 -0.00023 -0.00423 0.00346
F27 -0.00039 -0.00013 0.00110
F28 0.00360 -0.00141 -0.00114
F29 0.00053 0.00035 0.00031
F30 -0.00452 0.00087 0.00084
F31 -0.00080 0.00049 -0.00290
F32 -0.00088 -0.00016 -0.00009
F33 -0.00027 -0.00149 0.00000
F34 -0.00142 -0.00046 0.00013
F35 0.00008 -0.00044 0.00031
F36 0.00047 0.00111 0.00079
Na1 -0.01777 0.00115 0.01716
Na2 0.00191 -0.00057 0.00037
Na3 -0.00122 -0.00184 0.00041
Na4 0.00162 -0.00078 -0.00035
Na5 -0.00048 0.00025 -0.00060
Na6 0.00106 -0.00084 0.00005
Na7 0.00015 0.00029 -0.00028
Si1 0.00109 0.00208 -0.00163
Si2 0.00905 0.00034 0.00043
Si3 0.00299 -0.00045 0.00224
Si4 -0.00301 0.00000 -0.00359
Si5 0.00069 0.00065 -0.00297
Si6 -0.00214 -0.00635 0.00107
K1 -0.00136 0.00133 0.00006
K2 -0.00018 0.00103 -0.00051
K3 -0.00051 -0.00088 -0.00005

F19 moved by -0.00225 0.01483 -0.00002
Li1 0.00025 0.00171 0.00325
Li2 0.00190 0.01588 0.00808
Li3 -0.00052 0.00056 -0.00071
Li4 -0.00293 -0.00210 0.00062
Li5 0.00884 0.02287 -0.01367
Li6 0.00017 0.00361 -0.00036
Li7 -0.02163 0.02130 -0.01660
Li8 0.00078 -0.00205 -0.00222
O1 0.00062 0.00104 -0.00204
O2 -0.00387 0.00246 0.00102
O3 0.00019 -0.00099 0.00209
F1 0.00227 0.00037 0.00232
F2 0.00104 0.00269 -0.00496
F3 -0.00138 0.00215 -0.00007
F4 -0.00477 0.00181 -0.00240
F5 -0.00043 0.00006 0.00042
F6 0.00344 -0.00238 0.00295
F7 0.00042 0.00069 0.00062
F8 0.00045 0.00339 0.00373
F9 -0.00022 0.00077 -0.00176
F10 0.00102 0.00204 -0.00251
F11 0.00031 0.00012 0.00207
F12 -0.00112 -0.00163 0.00115
F13 0.00067 0.00074 -0.00137
F14 -0.00037 -0.00022 -0.00020
F15 0.00101 0.00169 -0.00095
F16 -0.00114 0.00052 0.00198
F17 -0.00017 -0.00051 0.00199
F18 0.00101 0.00605 -0.00131
F19 0.01393 -0.06975 0.02133
F20 0.00069 -0.00517 -0.00348
F21 -0.00489 0.00135 -0.00052
F22 0.00221 -0.00196 0.00158
F23 0.00167 0.01042 0.00610
F24 0.00216 -0.00244 -0.00072
F25 -0.00001 0.00173 -0.00090
F26 0.00296 0.00314 -0.00540
F27 -0.00023 -0.00035 0.00064
F28 -0.00083 0.00335 -0.00390
F29 0.00024 0.00052 0.00102
F30 -0.00041 -0.00166 -0.00041
F31 -0.00184 0.00087 -0.00406
F32 0.00020 0.00265 0.00064
F33 0.00016 -0.00057 0.00019
F34 0.00034 0.00038 0.00083
F35 -0.00038 -0.00005 0.00196
F36 0.00092 0.00058 -0.00164
Na1 -0.00528 0.00470 0.00515
Na2 0.00023 -0.00025 0.00134
Na3 0.00070 -0.00421 0.00061
Na4 0.00016 -0.00071 0.00131
Na5 -0.00014 0.00038 -0.00020
Na6 0.00059 -0.00092 0.00043
Na7 0.00003 -0.00138 -0.00057
Si1 0.00263 0.00136 -0.00492
Si2 -0.00164 0.00158 -0.00486
Si3 0.00091 -0.00704 0.00275
Si4 -0.00112 -0.00568 0.00744
Si5 -0.00165 -0.00063 -0.00116
Si6 0.00450 -0.01125 0.00238
K1 -0.00154 -0.00181 -0.00237
K2 -0.00107 0.00070 -0.00214
K3 0.00002 -0.00059 0.00030

F19 moved by 0.00225 -0.01483 0.00002
Li1 -0.00049 0.00068 -0.00192
Li2 -0.00247 -0.01479 -0.00775
Li3 -0.00104 0.00153 0.00019
Li4 0.00433 0.00360 0.00146
Li5 -0.00796 -0.02296 0.01516
Li6 -0.00215 -0.00322 0.00025
Li7 0.02026 -0.02064 0.01547
Li8 0.00117 0.00274 0.00175
O1 -0.00179 -0.00205 0.00144
O2 -0.00059 -0.00338 0.00191
O3 0.00082 -0.00049 0.00015
F1 0.00205 -0.00028 0.00014
F2 -0.00010 -0.00139 0.00527
F3 -0.00077 -0.00037 -0.00013
F4 0.00457 -0.00575 0.00198
F5 -0.00055 0.00018 0.00093
F6 -0.00482 0.00128 -0.00354
F7 0.00015 0.00100 0.00201
F8 0.00245 -0.00173 0.00318
F9 -0.00039 -0.00093 -0.00096
F10 0.00096 -0.00143 -0.00095
F11 0.00173 -0.00034 -0.00221
F12 -0.00109 0.00107 0.00042
F13 0.00068 -0.00061 0.00245
F14 -0.00035 -0.00163 0.00063
F15 -0.00046 -0.00178 0.00009
F16 -0.00116 0.00043 0.00017
F17 0.00011 -0.00084 0.00044
F18 0.00125 -0.00131 -0.00037
F19 -0.01081 0.07019 -0.02117
F20 -0.00139 0.00428 0.00366
F21 0.00541 -0.00123 0.00125
F22 -0.00338 0.00169 -0.00143
F23 -0.00238 -0.01167 -0.00701
F24 -0.00271 0.00327 0.00072
F25 -0.00092 -0.00112 -0.00095
F26 -0.00272 -0.00297 0.00378
F27 0.00020 0.00002 0.00237
F28 0.00385 -0.00659 0.00289
F29 0.00070 -0.00006 -0.00055
F30 -0.00016 0.00172 -0.00037
F31 0.00019 -0.00096 -0.00027
F32 -0.00078 -0.00202 -0.00072
F33 -0.00012 -0.00190 0.00004
F34 0.00007 0.00069 -0.00055
F35 0.00013 -0.00066 -0.00087
F36 -0.00086 0.00222 0.00173
Na1 0.00499 -0.00623 -0.00627
Na2 -0.00016 -0.00052 -0.00125
Na3 -0.00190 0.00344 0.00086
Na4 -0.00016 -0.00143 -0.00106
Na5 -0.00022 0.00038 -0.00041
Na6 0.00064 -0.00075 -0.00047
Na7 -0.00032 0.00166 0.00029
Si1 0.00003 0.00372 0.00279
Si2 0.00091 -0.00232 -0.00034
Si3 0.00135 0.00395 0.00133
Si4 0.00328 0.00291 -0.00771
Si5 -0.00043 0.00148 -0.00496
Si6 -0.00620 0.00957 -0.00370
K1 0.00046 0.00286 0.00176
K2 -0.00084 0.00092 0.00003
K3 -0.00002 -0.00115 -0.00116

F19 moved by -0.00005 -0.00699 0.01327
Li1 -0.00230 0.00383 -0.00330
Li2 0.00235 -0.00043 0.01930
Li3 -0.00084 0.00155 0.00202
Li4 0.00193 0.00182 0.00396
Li5 -0.01464 -0.02480 0.03324
Li6 -0.00099 -0.00177 0.00285
Li7 0.02290 -0.01810 0.02866
Li8 0.00100 0.00046 -0.00033
O1 -0.00210 -0.00281 0.00216
O2 -0.00112 -0.00245 0.00109
O3 0.00034 0.00059 0.00242
F1 0.00238 0.00138 0.00244
F2 -0.00051 -0.00625 0.00772
F3 -0.00099 0.00033 -0.00014
F4 0.00324 -0.00518 -0.00071
F5 -0.00127 0.00001 0.00216
F6 0.00654 0.00353 0.00324
F7 0.00023 0.00010 0.00253
F8 0.00166 -0.00038 0.00144
F9 -0.00040 -0.00100 -0.00094
F10 0.00106 -0.00226 -0.00153
F11 0.00001 0.00207 0.00232
F12 -0.00051 -0.00029 0.00182
F13 0.00108 -0.00228 0.00483
F14 -0.00026 -0.00145 0.00106
F15 -0.00002 -0.00101 -0.00077
F16 -0.00121 0.00146 0.00241
F17 -0.00020 -0.00049 0.00232
F18 0.00139 0.00027 -0.00080
F19 0.00018 0.05233 -0.13045
F20 -0.00109 -0.00230 0.02350
F21 0.00341 -0.00105 -0.00242
F22 0.00091 0.00227 -0.00225
F23 -0.00054 -0.00094 -0.00458
F24 -0.00563 0.00002 -0.00155
F25 -0.00055 -0.00022 -0.00071
F26 -0.00349 -0.00533 0.00226
F27 0.00129 -0.00036 0.00397
F28 0.00460 -0.00726 0.00052
F29 0.00041 0.00120 0.00057
F30 -0.00044 0.00081 -0.00144
F31 0.00033 -0.00116 -0.00069
F32 -0.00049 -0.00106 -0.00094
F33 -0.00017 -0.00118 0.00099
F34 0.00097 0.00241 -0.00090
F35 -0.00033 0.00081 0.00162
F36 -0.00113 0.00074 0.00246
Na1 -0.01400 -0.00122 0.02157
Na2 0.00007 0.00052 -0.00055
Na3 -0.00095 0.00134 0.00201
Na4 0.00044 -0.00039 -0.00119
Na5 0.00030 -0.00025 -0.00329
Na6 0.00070 -0.00045 -0.00153
Na7 -0.00015 0.00075 0.00034
Si1 0.00243 -0.00136 -0.00547
Si2 -0.00379 -0.00373 -0.00477
Si3 0.00108 0.00164 0.00237
Si4 0.00495 0.00891 -0.00935
Si5 -0.00037 0.00198 -0.00828
Si6 -0.00593 0.00715 0.00076
K1 -0.00045 -0.00041 0.00059
K2 -0.00105 -0.00008 -0.00164
K3 -0.00019 -0.00060 -0.00303

F19 moved by 0.00005 0.00699 -0.01327
Li1 0.00202 -0.00139 0.00463
Li2 -0.00285 0.00192 -0.01886
Li3 -0.00072 0.00055 -0.00254
Li4 -0.00048 -0.00030 -0.00191
Li5 0.01440 0.02296 -0.03048
Li6 -0.00099 0.00216 -0.00296
Li7 -0.02530 0.01956 -0.03009
Li8 0.00095 0.00025 -0.00011
O1 0.00094 0.00181 -0.00275
O2 -0.00336 0.00153 0.00183
O3 0.00068 -0.00208 -0.00017
F1 0.00193 -0.00128 0.00002
F2 0.00144 0.00771 -0.00753
F3 -0.00115 0.00144 -0.00006
F4 -0.00350 0.00126 0.00022
F5 0.00028 0.00023 -0.00080
F6 -0.00801 -0.00471 -0.00385
F7 0.00035 0.00159 0.00010
F8 0.00122 0.00207 0.00547
F9 -0.00022 0.00082 -0.00178
F10 0.00091 0.00291 -0.00190
F11 0.00204 -0.00232 -0.00246
F12 -0.00170 -0.00028 -0.00024
F13 0.00029 0.00242 -0.00374
F14 -0.00045 -0.00039 -0.00062
F15 0.00058 0.00093 -0.00009
F16 -0.00109 -0.00051 -0.00026
F17 0.00014 -0.00086 0.00010
F18 0.00087 0.00447 -0.00089
F19 0.00416 -0.05064 0.13024
F20 0.00035 0.00132 -0.02250
F21 -0.00283 0.00116 0.00321
F22 -0.00210 -0.00252 0.00237
F23 -0.00023 -0.00064 0.00348
F24 0.00504 0.00079 0.00152
F25 -0.00039 0.00082 -0.00115
F26 0.00377 0.00557 -0.00385
F27 -0.00130 0.00002 -0.00095
F28 -0.00157 0.00403 -0.00161
F29 0.00053 -0.00074 -0.00009
F30 -0.00013 -0.00075 0.00068
F31 -0.00198 0.00106 -0.00367
F32 -0.00010 0.00168 0.00086
F33 0.00022 -0.00128 -0.00075
F34 -0.00057 -0.00137 0.00120
F35 0.00008 -0.00151 -0.00054
F36 0.00120 0.00206 -0.00238
Na1 0.01483 -0.00075 -0.02378
Na2 0.00000 -0.00129 0.00062
Na3 -0.00027 -0.00208 -0.00055
Na4 -0.00043 -0.00174 0.00145
Na5 -0.00065 0.00098 0.00266
Na6 0.00053 -0.00122 0.00150
Na7 -0.00013 -0.00048 -0.00064
Si1 0.00023 0.00645 0.00335
Si2 0.00307 0.00301 -0.00044
Si3 0.00119 -0.00472 0.00174
Si4 -0.00287 -0.01178 0.00905
Si5 -0.00172 -0.00114 0.00213
Si6 0.00426 -0.00886 -0.00200
K1 -0.00065 0.00144 -0.00124
K2 -0.00087 0.00170 -0.00046
K3 0.00019 -0.00112 0.00219

F20 moved by 0.01500 -0.00001 0.00002
Li1 0.02460 -0.01787 0.01155
Li2 0.01382 0.00672 -0.00719
Li3 -0.00260 -0.00006 -0.00093
Li4 0.00088 -0.00021 0.00165
Li5 0.01402 0.00387 0.00681
Li6 -0.00398 0.00148 -0.00065
Li7 0.00047 0.00058 -0.00102
Li8 0.00143 0.00021 -0.00025
O1 -0.00071 -0.00109 0.00128
O2 -0.00072 -0.00106 0.00130
O3 0.00066 -0.00056 0.00156
F1 0.00088 -0.00173 0.00012
F2 0.00008 0.00045 0.00028
F3 -0.00095 0.00107 -0.00002
F4 0.00150 -0.00416 -0.00203
F5 0.00658 0.00100 -0.00288
F6 -0.00055 -0.00057 0.00025
F7 0.00226 0.00025 0.00158
F8 0.00120 0.00045 0.00300
F9 0.00039 0.00106 -0.00093
F10 0.00060 0.00040 -0.00167
F11 0.00082 -0.00041 -0.00038
F12 -0.00092 -0.00032 0.00089
F13 -0.00160 -0.00005 0.00070
F14 0.00033 -0.00070 -0.00032
F15 0.00050 0.00049 -0.00037
F16 -0.00096 0.00056 0.00121
F17 -0.00056 -0.00087 0.00143
F18 0.00100 0.00189 -0.00103
F19 -0.00427 0.00054 -0.00016
F20 -0.06264 0.01386 -0.00468
F21 0.00084 -0.00061 0.00103
F22 0.00278 0.00193 -0.00208
F23 -0.00206 -0.00017 -0.00060
F24 0.00600 0.00239 0.00543
F25 -0.00005 0.00066 -0.00094
F26 -0.00015 0.00000 -0.00093
F27 0.01247 -0.00144 0.01150
F28 -0.00204 -0.00409 -0.00190
F29 -0.00022 0.00011 0.00012
F30 0.00030 -0.00010 -0.00018
F31 -0.00009 -0.00205 -0.00325
F32 0.00000 0.00058 0.00000
F33 0.00149 -0.00081 0.00068
F34 0.00046 0.00067 0.00035
F35 -0.00130 0.00130 0.00190
F36 -0.00018 0.00125 0.00019
Na1 0.00007 -0.00072 -0.00008
Na2 -0.00040 -0.00033 0.00000
Na3 -0.00035 0.00000 0.00064
Na4 -0.00629 -0.00217 0.00075
Na5 0.00745 -0.00243 -0.00958
Na6 0.00016 -0.00057 -0.00023
Na7 -0.00013 -0.00003 -0.00024
Si1 0.00459 0.00295 -0.00168
Si2 -0.00135 -0.00051 -0.00334
Si3 -0.00051 -0.00289 0.00126
Si4 0.00268 -0.00084 -0.00058
Si5 -0.01140 -0.00073 -0.00754
Si6 -0.00062 0.00344 0.00186
K1 -0.00054 0.00050 -0.00014
K2 -0.00349 0.00055 -0.00132
K3 0.00037 -0.00111 -0.00026

F20 moved by -0.01500 0.00001 -0.00002
Li1 -0.02417 0.01889 -0.00947
Li2 -0.01455 -0.00530 0.00661
Li3 0.00105 0.00219 0.00042
Li4 0.00057 0.00169 0.00044
Li5 -0.01243 -0.00349 -0.00671
Li6 0.00200 -0.00110 0.00057
Li7 -0.00071 -0.00019 0.00085
Li8 0.00053 0.00049 -0.00021
O1 -0.00050 0.00006 -0.00185
O2 -0.00376 0.00013 0.00163
O3 0.00034 -0.00093 0.00066
F1 0.00344 0.00182 0.00234
F2 0.00087 0.00087 0.00007
F3 -0.00119 0.00072 -0.00019
F4 -0.00180 0.00020 0.00155
F5 -0.00760 -0.00076 0.00430
F6 -0.00089 -0.00057 -0.00089
F7 -0.00167 0.00141 0.00107
F8 0.00167 0.00123 0.00393
F9 -0.00100 -0.00124 -0.00179
F10 0.00137 0.00022 -0.00178
F11 0.00123 0.00017 0.00023
F12 -0.00129 -0.00023 0.00068
F13 0.00293 0.00021 0.00030
F14 -0.00104 -0.00115 0.00078
F15 0.00006 -0.00058 -0.00049
F16 -0.00134 0.00039 0.00093
F17 0.00049 -0.00048 0.00099
F18 0.00124 0.00287 -0.00066
F19 0.00581 -0.00003 0.00113
F20 0.06102 -0.01375 0.00465
F21 -0.00025 0.00074 -0.00029
F22 -0.00393 -0.00212 0.00221
F23 0.00129 -0.00133 -0.00046
F24 -0.00666 -0.00166 -0.00553
F25 -0.00089 -0.00006 -0.00091
F26 0.00033 0.00016 -0.00064
F27 -0.01225 0.00105 -0.00826
F28 0.00496 0.00104 0.00087
F29 0.00116 0.00034 0.00035
F30 -0.00087 0.00016 -0.00062
F31 -0.00160 0.00194 -0.00111
F32 -0.00059 0.00005 -0.00008
F33 -0.00146 -0.00163 -0.00042
F34 -0.00006 0.00038 -0.00006
F35 0.00103 -0.00202 -0.00082
F36 0.00022 0.00156 -0.00010
Na1 -0.00027 -0.00092 -0.00110
Na2 0.00047 -0.00045 0.00008
Na3 -0.00088 -0.00076 0.00083
Na4 0.00632 0.00008 -0.00050
Na5 -0.00774 0.00324 0.00911
Na6 0.00108 -0.00109 0.00019
Na7 -0.00014 0.00030 -0.00005
Si1 -0.00193 0.00215 -0.00043
Si2 0.00065 -0.00021 -0.00181
Si3 0.00277 -0.00020 0.00285
Si4 -0.00046 -0.00195 0.00031
Si5 0.00933 0.00160 0.00128
Si6 -0.00090 -0.00514 -0.00315
K1 -0.00056 0.00054 -0.00051
K2 0.00158 0.00104 -0.00080
K3 -0.00039 -0.00063 -0.00059

F20 moved by -0.00225 0.01483 -0.00002
Li1 -0.02065 0.03519 -0.01279
Li2 0.00302 0.01798 -0.00873
Li3 -0.00038 0.00136 -0.00120
Li4 -0.00060 -0.00048 0.00261
Li5 0.00240 0.01638 0.00764
Li6 -0.00076 0.00175 0.00066
Li7 0.00019 0.00051 0.00148
Li8 0.00070 -0.00354 0.00002
O1 -0.00156 -0.00117 -0.00137
O2 -0.00353 0.00122 0.00217
O3 0.00141 0.00070 0.00258
F1 0.00210 0.00293 0.00404
F2 0.00090 0.00161 -0.00134
F3 -0.00134 0.00237 -0.00028
F4 -0.00274 -0.00252 0.00178
F5 -0.00246 -0.00184 0.00161
F6 -0.00087 -0.00070 -0.00026
F7 0.00016 -0.00001 0.00070
F8 0.00056 0.00203 0.00639
F9 0.00035 0.00160 -0.00084
F10 0.00115 0.00002 -0.00311
F11 0.00074 0.00092 0.00104
F12 -0.00086 0.00042 0.00045
F13 -0.00106 0.00162 -0.00819
F14 -0.00060 -0.00140 0.00031
F15 0.00071 0.00089 -0.00003
F16 -0.00120 0.00093 0.00160
F17 -0.00036 0.00193 0.00091
F18 0.00047 0.00672 -0.00091
F19 0.00194 -0.00447 -0.00392
F20 0.02119 -0.08828 0.00440
F21 -0.00019 0.00021 -0.00092
F22 0.00198 -0.00068 -0.00125
F23 0.00062 0.00413 -0.00374
F24 0.00047 -0.00275 0.00058
F25 0.00024 0.00223 -0.00148
F26 -0.00010 0.00042 -0.00231
F27 -0.00283 -0.00278 -0.00071
F28 -0.00573 0.01502 0.01025
F29 0.00077 0.00010 0.00227
F30 -0.00021 -0.00022 -0.00018
F31 -0.00364 0.00228 -0.00181
F32 -0.00004 0.00169 0.00003
F33 -0.00010 -0.00223 0.00028
F34 0.00019 0.00007 0.00093
F35 0.00027 0.00360 0.00374
F36 -0.00053 0.00219 -0.00103
Na1 -0.00025 -0.00057 -0.00049
Na2 0.00016 -0.00058 0.00081
Na3 -0.00012 -0.00232 0.00149
Na4 -0.00006 0.00032 0.00030
Na5 -0.00447 0.00903 0.00965
Na6 0.00085 -0.00229 0.00072
Na7 -0.00012 0.00019 -0.00090
Si1 0.00108 -0.00376 -0.00731
Si2 -0.00109 -0.00097 -0.00381
Si3 0.00065 -0.00671 0.00191
Si4 0.00348 -0.00282 0.00697
Si5 0.00159 0.00378 -0.00217
Si6 0.00972 -0.00885 -0.00659
K1 -0.00046 0.00066 -0.00177
K2 -0.00086 0.00014 -0.00167
K3 -0.00020 -0.00324 0.00069

F20 moved by 0.00225 -0.01483 0.00002
Li1 0.02266 -0.03502 0.01565
Li2 -0.00326 -0.01636 0.00774
Li3 -0.00118 0.00074 0.00067
Li4 0.00202 0.00197 -0.00052
Li5 -0.00098 -0.01586 -0.00761
Li6 -0.00122 -0.00134 -0.00077
Li7 -0.00043 -0.00010 -0.00164
Li8 0.00124 0.00421 -0.00047
O1 0.00040 0.00016 0.00076
O2 -0.00093 -0.00213 0.00074
O3 -0.00039 -0.00217 -0.00033
F1 0.00220 -0.00281 -0.00154
F2 0.00004 -0.00030 0.00171
F3 -0.00081 -0.00059 0.00007
F4 0.00247 -0.00136 -0.00224
F5 0.00149 0.00206 -0.00027
F6 -0.00057 -0.00044 -0.00037
F7 0.00042 0.00171 0.00193
F8 0.00234 -0.00035 0.00050
F9 -0.00096 -0.00176 -0.00188
F10 0.00083 0.00060 -0.00034
F11 0.00131 -0.00116 -0.00116
F12 -0.00134 -0.00097 0.00112
F13 0.00242 -0.00147 0.00932
F14 -0.00012 -0.00045 0.00011
F15 -0.00016 -0.00097 -0.00084
F16 -0.00110 0.00002 0.00054
F17 0.00029 -0.00327 0.00152
F18 0.00179 -0.00199 -0.00078
F19 -0.00038 0.00494 0.00490
F20 -0.02454 0.08950 -0.00440
F21 0.00077 -0.00009 0.00166
F22 -0.00311 0.00043 0.00141
F23 -0.00136 -0.00558 0.00261
F24 -0.00102 0.00354 -0.00053
F25 -0.00117 -0.00163 -0.00037
F26 0.00029 -0.00026 0.00073
F27 0.00273 0.00247 0.00367
F28 0.00885 -0.01866 -0.01169
F29 0.00017 0.00034 -0.00178
F30 -0.00036 0.00029 -0.00060
F31 0.00199 -0.00237 -0.00254
F32 -0.00054 -0.00106 -0.00011
F33 0.00015 -0.00025 -0.00006
F34 0.00021 0.00097 -0.00064
F35 -0.00050 -0.00427 -0.00261
F36 0.00059 0.00063 0.00113
Na1 0.00004 -0.00107 -0.00070
Na2 -0.00009 -0.00020 -0.00073
Na3 -0.00109 0.00156 -0.00001
Na4 0.00005 -0.00248 -0.00004
Na5 0.00406 -0.00835 -0.01006
Na6 0.00038 0.00061 -0.00076
Na7 -0.00017 0.00009 0.00062
Si1 0.00158 0.00883 0.00512
Si2 0.00037 0.00023 -0.00138
Si3 0.00161 0.00361 0.00220
Si4 -0.00132 0.00002 -0.00726
Si5 -0.00366 -0.00294 -0.00391
Si6 -0.01147 0.00713 0.00535
K1 -0.00063 0.00039 0.00114
K2 -0.00106 0.00149 -0.00045
K3 0.00020 0.00151 -0.00155

F20 moved by -0.00005 -0.00699 0.01327
Li1 0.01665 -0.02401 0.02148
Li2 -0.00678 -0.01379 0.02194
Li3 -0.00105 -0.00014 -0.00059
Li4 0.00196 0.00271 -0.00051
Li5 0.00376 -0.00137 0.02043
Li6 -0.00137 0.00002 -0.00086
Li7 -0.00220 0.00194 -0.00400
Li8 0.00118 0.00227 0.00123
O1 0.00087 -0.00087 0.00240
O2 -0.00231 -0.00013 0.00073
O3 0.00083 -0.00049 0.00167
F1 0.00215 0.00119 0.00031
F2 -0.00057 -0.00220 0.00368
F3 -0.00086 0.00024 -0.00040
F4 -0.00025 0.00063 -0.00111
F5 -0.00202 0.00110 0.00111
F6 0.00063 0.00003 0.00141
F7 0.00047 -0.00015 0.00184
F8 0.00165 0.00131 0.00348
F9 -0.00073 -0.00114 -0.00262
F10 0.00081 0.00030 0.00124
F11 0.00071 0.00039 0.00070
F12 -0.00110 -0.00119 0.00186
F13 0.00473 -0.00730 0.01582
F14 -0.00015 -0.00083 0.00139
F15 0.00030 0.00012 -0.00061
F16 -0.00122 0.00067 0.00163
F17 0.00023 -0.00115 0.00103
F18 0.00102 0.00118 -0.00121
F19 -0.00006 -0.00081 0.02346
F20 -0.01152 0.04341 -0.11674
F21 0.00121 -0.00120 0.00199
F22 -0.00415 -0.00143 0.00013
F23 -0.00090 -0.00605 0.00059
F24 0.00290 0.00290 -0.00034
F25 -0.00083 -0.00051 -0.00126
F26 0.00038 -0.00152 0.00223
F27 0.00621 0.00016 0.00366
F28 0.00242 -0.00130 -0.00501
F29 0.00060 0.00234 0.00030
F30 -0.00047 0.00042 0.00096
F31 0.00011 -0.00168 -0.00516
F32 -0.00048 -0.00032 0.00026
F33 0.00005 0.00022 0.00100
F34 0.00041 0.00133 0.00061
F35 0.00026 -0.00019 -0.00119
F36 0.00118 -0.00065 0.00157
Na1 0.00109 -0.00079 -0.00347
Na2 -0.00013 0.00058 -0.00163
Na3 -0.00106 0.00117 -0.00028
Na4 0.00050 -0.00129 0.00289
Na5 -0.00741 0.00321 0.02560
Na6 0.00034 0.00030 0.00005
Na7 -0.00029 -0.00048 -0.00134
Si1 0.00080 0.00032 -0.00007
Si2 -0.00127 -0.00099 -0.00595
Si3 0.00147 0.00026 0.00346
Si4 -0.00320 0.00471 -0.01425
Si5 -0.00275 -0.00035 -0.00778
Si6 -0.00175 -0.00219 0.00350
K1 -0.00049 -0.00072 -0.00130
K2 -0.00076 0.00045 0.00076
K3 0.00035 0.00132 -0.00077

F20 moved by 0.00005 0.00699 -0.01327
Li1 -0.01540 0.02483 -0.01960
Li2 0.00732 0.01666 -0.02390
Li3 -0.00051 0.00225 0.00006
Li4 -0.00055 -0.00124 0.00259
Li5 -0.00249 0.00141 -0.02069
Li6 -0.00061 0.00038 0.00074
Li7 0.00201 -0.00156 0.00385
Li8 0.00077 -0.00158 -0.00169
O1 -0.00200 -0.00012 -0.00300
O2 -0.00217 -0.00077 0.00220
O3 0.00018 -0.00100 0.00055
F1 0.00216 -0.00112 0.00213
F2 0.00151 0.00350 -0.00330
F3 -0.00129 0.00155 0.00020
F4 -0.00005 -0.00455 0.00068
F5 0.00104 -0.00085 0.00022
F6 -0.00209 -0.00118 -0.00205
F7 0.00010 0.00184 0.00078
F8 0.00124 0.00038 0.00347
F9 0.00012 0.00098 -0.00011
F10 0.00117 0.00034 -0.00466
F11 0.00134 -0.00064 -0.00086
F12 -0.00110 0.00063 -0.00030
F13 -0.00329 0.00723 -0.01436
F14 -0.00056 -0.00101 -0.00096
F15 0.00026 -0.00019 -0.00024
F16 -0.00108 0.00027 0.00050
F17 -0.00030 -0.00021 0.00139
F18 0.00123 0.00360 -0.00048
F19 0.00165 0.00133 -0.02332
F20 0.00872 -0.04470 0.11799
F21 -0.00064 0.00133 -0.00123
F22 0.00304 0.00119 0.00006
F23 0.00015 0.00461 -0.00165
F24 -0.00347 -0.00214 0.00040
F25 -0.00010 0.00112 -0.00059
F26 -0.00018 0.00168 -0.00380
F27 -0.00620 -0.00048 -0.00070
F28 0.00052 -0.00171 0.00398
F29 0.00034 -0.00187 0.00017
F30 -0.00010 -0.00036 -0.00175
F31 -0.00178 0.00159 0.00079
F32 -0.00011 0.00096 -0.00034
F33 0.00000 -0.00268 -0.00077
F34 -0.00001 -0.00029 -0.00031
F35 -0.00051 -0.00055 0.00226
F36 -0.00109 0.00343 -0.00148
Na1 -0.00132 -0.00083 0.00229
Na2 0.00020 -0.00136 0.00172
Na3 -0.00015 -0.00194 0.00174
Na4 -0.00051 -0.00086 -0.00263
Na5 0.00651 -0.00182 -0.02489
Na6 0.00089 -0.00197 -0.00008
Na7 0.00001 0.00075 0.00104
Si1 0.00186 0.00480 -0.00200
Si2 0.00058 0.00029 0.00080
Si3 0.00079 -0.00338 0.00064
Si4 0.00528 -0.00750 0.01386
Si5 0.00066 0.00117 0.00171
Si6 0.00021 0.00041 -0.00482
K1 -0.00060 0.00177 0.00066
K2 -0.00115 0.00118 -0.00288
K3 -0.00035 -0.00303 -0.00006

F21 moved by 0.01500 -0.00001 0.00002
Li1 -0.00073 0.00116 0.00076
Li2 -0.00501 0.00105 -0.00171
Li3 -0.00037 0.00043 0.00003
Li4 -0.00652 0.00251 0.00204
Li5 0.00139 0.00217 -0.00098
Li6 0.01802 0.00999 -0.00527
Li7 0.03179 -0.01802 -0.01221
Li8 0.00003 -0.00057 -0.00149
O1 0.00138 -0.00074 0.00014
O2 -0.00124 -0.00100 0.00119
O3 0.00166 0.00014 0.00271
F1 0.00210 0.00004 0.00141
F2 0.00660 0.00178 -0.00516
F3 -0.00194 0.00028 -0.00063
F4 0.00063 -0.00131 -0.00037
F5 -0.00083 0.00011 0.00071
F6 -0.00398 -0.00235 -0.00178
F7 0.00026 0.00069 0.00170
F8 0.00184 0.00117 0.00358
F9 -0.00038 -0.00027 -0.00154
F10 0.00332 0.00104 -0.00304
F11 0.00151 -0.00038 -0.00030
F12 -0.00238 0.00006 0.00166
F13 0.00136 0.00065 -0.00049
F14 -0.00102 -0.00148 0.00060
F15 -0.00017 -0.00063 -0.00036
F16 -0.00152 0.00036 0.00067
F17 0.00030 -0.00074 0.00158
F18 0.00166 0.00354 -0.00062
F19 0.00605 -0.00419 0.00163
F20 0.00020 -0.00088 0.00101
F21 -0.08853 -0.00201 0.00507
F22 0.00879 0.00216 -0.00615
F23 0.00636 0.00101 0.00309
F24 -0.00310 0.00061 -0.00003
F25 0.00018 0.00026 -0.00139
F26 0.00502 -0.00061 0.00150
F27 0.00020 -0.00001 0.00138
F28 0.00181 -0.00169 -0.00048
F29 0.00072 0.00048 0.00020
F30 0.00101 0.00904 0.00542
F31 -0.00046 0.00016 -0.00219
F32 0.00101 -0.00292 -0.00153
F33 0.00001 -0.00125 0.00007
F34 -0.00058 0.00127 0.00041
F35 0.00033 -0.00028 0.00093
F36 0.00198 0.00123 -0.00018
Na1 -0.00330 -0.00077 -0.00055
Na2 0.01345 -0.00278 0.01304
Na3 0.00853 0.00632 0.00247
Na4 0.00025 -0.00147 0.00034
Na5 -0.00003 0.00020 -0.00038
Na6 0.00033 -0.00085 -0.00029
Na7 -0.00097 -0.00002 -0.00030
Si1 -0.00026 0.00215 -0.00161
Si2 0.00524 -0.00334 -0.00630
Si3 0.00127 0.00151 0.00440
Si4 -0.00897 -0.00324 0.00083
Si5 -0.00104 0.00097 -0.00362
Si6 -0.00285 -0.00235 -0.00054
K1 -0.00013 0.00078 -0.00017
K2 -0.00057 0.00126 0.00075
K3 0.00035 -0.00049 0.00028

F21 moved by -0.01500 0.00001 -0.00002
Li1 0.00048 0.00127 0.00058
Li2 0.00418 -0.00006 0.00153
Li3 -0.00120 0.00167 -0.00056
Li4 0.00799 -0.00106 0.00003
Li5 0.00030 -0.00157 0.00143
Li6 -0.02058 -0.01061 0.00571
Li7 -0.03029 0.01661 0.01092
Li8 0.00192 0.00125 0.00103
O1 -0.00253 -0.00026 -0.00075
O2 -0.00323 0.00009 0.00174
O3 -0.00064 -0.00162 -0.00047
F1 0.00221 0.00006 0.00105
F2 -0.00564 -0.00048 0.00544
F3 -0.00018 0.00149 0.00042
F4 -0.00092 -0.00262 -0.00008
F5 -0.00015 0.00012 0.00065
F6 0.00252 0.00124 0.00116
F7 0.00032 0.00099 0.00093
F8 0.00105 0.00050 0.00334
F9 -0.00023 0.00010 -0.00118
F10 -0.00135 -0.00040 -0.00041
F11 0.00053 0.00013 0.00016
F12 0.00019 -0.00060 -0.00008
F13 -0.00001 -0.00052 0.00157
F14 0.00033 -0.00038 -0.00014
F15 0.00073 0.00055 -0.00050
F16 -0.00078 0.00059 0.00147
F17 -0.00036 -0.00061 0.00084
F18 0.00059 0.00121 -0.00107
F19 -0.00448 0.00464 -0.00082
F20 -0.00090 -0.00008 -0.00066
F21 0.08821 0.00451 -0.00308
F22 -0.01004 -0.00246 0.00645
F23 -0.00706 -0.00245 -0.00409
F24 0.00252 0.00022 0.00002
F25 -0.00111 0.00035 -0.00046
F26 -0.00486 0.00079 -0.00312
F27 -0.00022 -0.00034 0.00164
F28 0.00119 -0.00147 -0.00062
F29 0.00021 -0.00002 0.00028
F30 -0.00156 -0.00908 -0.00625
F31 -0.00120 -0.00026 -0.00216
F32 -0.00159 0.00359 0.00146
F33 0.00004 -0.00121 0.00017
F34 0.00099 -0.00023 -0.00012
F35 -0.00059 -0.00042 0.00016
F36 -0.00191 0.00157 0.00025
Na1 0.00309 -0.00084 -0.00062
Na2 -0.01372 0.00217 -0.01380
Na3 -0.00965 -0.00666 -0.00089
Na4 -0.00025 -0.00067 -0.00008
Na5 -0.00032 0.00055 -0.00025
Na6 0.00089 -0.00082 0.00025
Na7 0.00069 0.00029 0.00001
Si1 0.00293 0.00293 -0.00052
Si2 -0.00599 0.00257 0.00112
Si3 0.00095 -0.00462 -0.00032
Si4 0.01113 0.00041 -0.00106
Si5 -0.00109 -0.00012 -0.00254
Si6 0.00123 0.00064 -0.00075
K1 -0.00096 0.00026 -0.00047
K2 -0.00137 0.00035 -0.00286
K3 -0.00034 -0.00124 -0.00112

F21 moved by -0.00225 0.01483 -0.00002
Li1 0.00014 0.00082 0.00140
Li2 0.00068 0.00235 0.00119
Li3 -0.00161 -0.00251 -0.00011
Li4 0.00309 0.00291 0.00024
Li5 0.00298 -0.00224 0.00224
Li6 0.00570 0.02317 -0.00540
Li7 -0.02105 0.02755 0.00990
Li8 0.00064 0.00048 -0.00141
O1 -0.00141 -0.00083 -0.00183
O2 -0.00321 0.00254 0.00159
O3 0.00213 0.00058 0.00370
F1 0.00232 0.00019 0.00167
F2 -0.00093 -0.00259 0.00106
F3 -0.00296 0.00381 0.00210
F4 0.00053 0.00027 -0.00082
F5 -0.00012 0.00039 -0.00105
F6 -0.00019 0.00455 0.00430
F7 0.00027 0.00009 0.00010
F8 0.00164 0.00221 0.00355
F9 -0.00056 0.00165 -0.00056
F10 0.00267 -0.00080 -0.00353
F11 0.00073 0.00051 0.00082
F12 -0.00071 -0.00147 0.00340
F13 0.00043 -0.00049 -0.00024
F14 -0.00218 0.00074 -0.00389
F15 0.00010 0.00263 -0.00067
F16 -0.00132 0.00152 0.00317
F17 0.00020 -0.00092 0.00230
F18 0.00203 0.00445 -0.00039
F19 -0.00436 0.00156 -0.00070
F20 -0.00109 -0.00037 -0.00134
F21 0.00946 -0.08850 -0.00387
F22 0.00013 -0.00422 -0.00019
F23 0.00125 -0.00333 0.00047
F24 0.00060 0.00771 -0.00405
F25 -0.00143 0.00068 0.00038
F26 -0.00077 -0.00168 -0.00121
F27 -0.00026 -0.00007 0.00043
F28 0.00104 -0.00015 -0.00071
F29 0.00060 0.00120 0.00014
F30 0.00541 0.00685 0.00554
F31 -0.00089 0.00074 -0.00222
F32 -0.00289 0.00394 0.00198
F33 -0.00044 -0.00010 -0.00038
F34 0.00073 0.00332 0.00037
F35 -0.00016 -0.00014 0.00124
F36 -0.00009 0.00043 -0.00008
Na1 -0.00009 -0.00033 -0.00168
Na2 -0.00430 0.00693 -0.00569
Na3 0.00501 0.01772 0.00373
Na4 -0.00062 -0.00205 0.00179
Na5 -0.00034 0.00018 0.00066
Na6 0.00047 -0.00057 -0.00078
Na7 -0.00001 -0.00152 0.00037
Si1 0.00043 0.00079 -0.00349
Si2 -0.00319 -0.00625 -0.01288
Si3 0.00449 -0.00966 -0.00139
Si4 0.00197 0.00375 0.00223
Si5 0.00118 -0.00066 0.00273
Si6 -0.00097 -0.00670 -0.00047
K1 -0.00031 -0.00213 -0.00009
K2 -0.00070 0.00178 -0.00208
K3 0.00021 -0.00079 -0.00169

F21 moved by 0.00225 -0.01483 0.00002
Li1 -0.00039 0.00160 -0.00007
Li2 -0.00153 -0.00139 -0.00135
Li3 0.00006 0.00463 -0.00041
Li4 -0.00165 -0.00139 0.00184
Li5 -0.00135 0.00283 -0.00180
Li6 -0.00875 -0.02384 0.00598
Li7 0.02275 -0.02829 -0.01106
Li8 0.00130 0.00023 0.00096
O1 0.00023 -0.00020 0.00124
O2 -0.00128 -0.00345 0.00134
O3 -0.00112 -0.00206 -0.00147
F1 0.00199 -0.00010 0.00079
F2 0.00182 0.00390 -0.00066
F3 0.00081 -0.00201 -0.00227
F4 -0.00082 -0.00419 0.00037
F5 -0.00087 -0.00015 0.00240
F6 -0.00125 -0.00576 -0.00501
F7 0.00031 0.00159 0.00253
F8 0.00125 -0.00053 0.00337
F9 -0.00006 -0.00182 -0.00215
F10 -0.00069 0.00140 0.00008
F11 0.00132 -0.00074 -0.00097
F12 -0.00149 0.00095 -0.00183
F13 0.00092 0.00060 0.00133
F14 0.00145 -0.00259 0.00428
F15 0.00046 -0.00270 -0.00019
F16 -0.00098 -0.00057 -0.00105
F17 -0.00026 -0.00043 0.00012
F18 0.00023 0.00031 -0.00129
F19 0.00595 -0.00102 0.00150
F20 0.00041 -0.00058 0.00169
F21 -0.01043 0.08963 0.00458
F22 -0.00120 0.00403 0.00030
F23 -0.00204 0.00181 -0.00157
F24 -0.00122 -0.00703 0.00414
F25 0.00049 -0.00008 -0.00223
F26 0.00096 0.00183 -0.00035
F27 0.00024 -0.00027 0.00258
F28 0.00197 -0.00301 -0.00039
F29 0.00033 -0.00074 0.00033
F30 -0.00611 -0.00684 -0.00638
F31 -0.00077 -0.00083 -0.00212
F32 0.00226 -0.00328 -0.00205
F33 0.00048 -0.00237 0.00061
F34 -0.00033 -0.00227 -0.00008
F35 -0.00009 -0.00057 -0.00016
F36 0.00014 0.00238 0.00019
Na1 -0.00013 -0.00132 0.00050
Na2 0.00435 -0.00778 0.00573
Na3 -0.00540 -0.01710 -0.00183
Na4 0.00063 -0.00008 -0.00154
Na5 -0.00002 0.00058 -0.00129
Na6 0.00076 -0.00110 0.00074
Na7 -0.00026 0.00180 -0.00065
Si1 0.00223 0.00430 0.00138
Si2 0.00253 0.00549 0.00777
Si3 -0.00219 0.00654 0.00545
Si4 0.00023 -0.00648 -0.00257
Si5 -0.00324 0.00153 -0.00885
Si6 -0.00066 0.00497 -0.00083
K1 -0.00079 0.00317 -0.00054
K2 -0.00122 -0.00016 -0.00001
K3 -0.00022 -0.00095 0.00083

F21 moved by -0.00005 -0.00699 0.01327
Li1 -0.00030 0.00197 -0.00083
Li2 -0.00087 0.00067 -0.00058
Li3 -0.00005 0.00311 0.00116
Li4 0.00086 -0.00121 0.00410
Li5 -0.00139 0.00270 -0.00028
Li6 -0.01143 -0.01833 0.01624
Li7 -0.00181 -0.00424 0.01085
Li8 0.00079 -0.00070 -0.00070
O1 0.00024 -0.00153 0.00128
O2 -0.00204 -0.00161 0.00112
O3 0.00108 0.00019 0.00120
F1 0.00271 0.00044 0.00239
F2 -0.00531 0.00117 0.00321
F3 -0.00166 0.00217 -0.00082
F4 -0.00077 -0.00357 -0.00023
F5 -0.00124 -0.00106 0.00348
F6 -0.00104 0.00044 -0.00230
F7 0.00068 0.00021 0.00353
F8 0.00118 0.00009 0.00261
F9 -0.00034 -0.00020 -0.00083
F10 -0.00064 -0.00049 -0.00134
F11 0.00096 0.00025 0.00021
F12 -0.00037 0.00354 0.00162
F13 0.00073 -0.00060 0.00266
F14 0.00165 -0.00391 0.00435
F15 0.00047 -0.00081 -0.00110
F16 -0.00146 0.00136 0.00146
F17 -0.00007 -0.00006 0.00162
F18 0.00099 0.00226 -0.00113
F19 0.00343 -0.00071 -0.00237
F20 0.00055 -0.00157 0.00187
F21 0.00722 0.03948 -0.05500
F22 -0.00749 0.00020 0.00128
F23 0.00130 0.00172 -0.00166
F24 -0.00073 -0.00770 0.00140
F25 -0.00040 0.00078 -0.00116
F26 0.00001 0.00080 -0.00266
F27 0.00041 -0.00086 0.00355
F28 0.00192 -0.00242 -0.00047
F29 0.00060 -0.00027 0.00090
F30 0.00001 0.00109 -0.00406
F31 -0.00072 -0.00034 -0.00132
F32 0.00035 -0.00065 -0.00220
F33 0.00043 -0.00264 0.00128
F34 0.00024 0.00038 -0.00043
F35 -0.00043 0.00009 0.00156
F36 -0.00078 0.00205 0.00107
Na1 0.00002 -0.00183 0.00103
Na2 0.01189 -0.00698 0.02344
Na3 -0.00196 -0.00591 0.00577
Na4 0.00064 0.00040 -0.00207
Na5 -0.00020 0.00127 -0.00222
Na6 0.00038 -0.00146 -0.00123
Na7 -0.00013 0.00132 0.00026
Si1 0.00084 0.00141 -0.00348
Si2 -0.00120 -0.00475 0.00053
Si3 0.00153 -0.00082 0.00445
Si4 0.00496 -0.00024 -0.00258
Si5 -0.00342 0.00443 -0.01123
Si6 -0.00074 0.00166 -0.00042
K1 -0.00049 0.00185 -0.00016
K2 0.00025 -0.00028 -0.00478
K3 0.00025 -0.00182 -0.00189

F21 moved by 0.00005 0.00699 -0.01327
Li1 0.00005 0.00046 0.00217
Li2 0.00003 0.00030 0.00044
Li3 -0.00150 -0.00099 -0.00166
Li4 0.00056 0.00269 -0.00200
Li5 0.00302 -0.00210 0.00075
Li6 0.00824 0.01733 -0.01580
Li7 0.00135 0.00481 -0.01084
Li8 0.00116 0.00139 0.00025
O1 -0.00144 0.00051 -0.00186
O2 -0.00244 0.00068 0.00180
O3 -0.00007 -0.00166 0.00105
F1 0.00161 -0.00034 0.00008
F2 0.00632 0.00012 -0.00287
F3 -0.00047 -0.00040 0.00061
F4 0.00047 -0.00035 -0.00023
F5 0.00025 0.00130 -0.00212
F6 -0.00040 -0.00155 0.00169
F7 -0.00011 0.00146 -0.00091
F8 0.00171 0.00159 0.00431
F9 -0.00027 0.00002 -0.00190
F10 0.00263 0.00111 -0.00210
F11 0.00108 -0.00049 -0.00034
F12 -0.00184 -0.00412 -0.00005
F13 0.00063 0.00072 -0.00157
F14 -0.00238 0.00209 -0.00394
F15 0.00009 0.00072 0.00024
F16 -0.00084 -0.00041 0.00069
F17 0.00001 -0.00129 0.00081
F18 0.00126 0.00247 -0.00056
F19 -0.00189 0.00125 0.00313
F20 -0.00123 0.00061 -0.00153
F21 -0.00384 -0.03838 0.05678
F22 0.00628 -0.00041 -0.00115
F23 -0.00208 -0.00320 0.00055
F24 0.00013 0.00836 -0.00139
F25 -0.00053 -0.00017 -0.00070
F26 0.00018 -0.00065 0.00112
F27 -0.00044 0.00052 -0.00053
F28 0.00109 -0.00075 -0.00063
F29 0.00034 0.00073 -0.00042
F30 -0.00053 -0.00093 0.00333
F31 -0.00095 0.00024 -0.00303
F32 -0.00092 0.00126 0.00212
F33 -0.00040 0.00019 -0.00104
F34 0.00017 0.00069 0.00073
F35 0.00018 -0.00080 -0.00047
F36 0.00084 0.00075 -0.00098
Na1 -0.00023 0.00019 -0.00222
Na2 -0.01316 0.00646 -0.02507
Na3 0.00072 0.00512 -0.00426
Na4 -0.00063 -0.00252 0.00232
Na5 -0.00017 -0.00052 0.00159
Na6 0.00086 -0.00020 0.00120
Na7 -0.00015 -0.00105 -0.00055
Si1 0.00181 0.00365 0.00134
Si2 0.00050 0.00399 -0.00578
Si3 0.00073 -0.00224 -0.00033
Si4 -0.00280 -0.00252 0.00224
Si5 0.00138 -0.00359 0.00511
Si6 -0.00088 -0.00336 -0.00086
K1 -0.00061 -0.00082 -0.00049
K2 -0.00215 0.00187 0.00265
K3 -0.00026 0.00010 0.00105

F22 moved by 0.01500 -0.00001 0.00002
Li1 0.00048 -0.00010 0.00160
Li2 0.01775 -0.00061 -0.00007
Li3 -0.00007 0.00266 0.00019
Li4 0.01805 -0.00769 0.00543
Li5 -0.00271 -0.00125 0.00021
Li6 0.03113 -0.01063 -0.01305
Li7 -0.00443 0.00126 -0.00039
Li8 0.00063 0.00348 0.00213
O1 -0.00186 -0.00139 0.00042
O2 -0.00328 -0.00066 0.00161
O3 -0.00089 -0.00154 -0.00025
F1 0.00352 0.00025 0.00126
F2 0.00160 0.00082 0.00043
F3 -0.00156 0.00235 -0.00023
F4 -0.00166 -0.00167 -0.00007
F5 -0.00064 -0.00060 0.00189
F6 0.00042 -0.00072 -0.00028
F7 -0.00015 0.00076 0.00139
F8 0.00132 0.00079 0.00366
F9 -0.00062 -0.00028 -0.00129
F10 0.00132 -0.00002 -0.00118
F11 0.00109 -0.00001 0.00003
F12 -0.00109 -0.00027 0.00019
F13 0.00065 0.00023 0.00031
F14 -0.00056 -0.00087 0.00024
F15 0.00017 -0.00009 -0.00056
F16 -0.00149 0.00101 0.00197
F17 0.00023 -0.00096 0.00063
F18 0.00109 0.00113 -0.00079
F19 0.00787 0.00414 0.00415
F20 0.00301 0.00258 -0.00224
F21 0.00975 0.00218 -0.00634
F22 -0.09987 0.02630 0.00713
F23 0.01491 -0.01224 0.00042
F24 0.00371 -0.00439 -0.00039
F25 -0.00198 -0.00062 -0.00097
F26 -0.00009 -0.00144 0.00399
F27 -0.00160 -0.00029 0.00116
F28 0.00141 -0.00114 -0.00043
F29 0.00061 0.00015 -0.00011
F30 -0.00068 -0.00177 -0.00341
F31 -0.00127 -0.00012 -0.00229
F32 -0.00217 0.00050 -0.00023
F33 -0.00050 -0.00172 0.00050
F34 0.00008 0.00001 -0.00003
F35 0.00035 -0.00155 -0.00204
F36 -0.00015 0.00164 0.00067
Na1 0.00102 -0.00199 -0.00289
Na2 0.00113 -0.00111 0.00224
Na3 -0.00392 -0.00111 0.00010
Na4 0.00044 0.00127 -0.00123
Na5 -0.00136 0.00039 0.00040
Na6 0.00106 -0.00071 0.00022
Na7 0.00029 0.00049 -0.00025
Si1 0.00022 0.00353 0.00123
Si2 -0.00010 0.00095 -0.00046
Si3 0.00394 -0.00191 0.00195
Si4 0.00032 -0.00047 -0.00311
Si5 0.00156 0.00160 -0.00385
Si6 0.00064 -0.00040 -0.00098
K1 -0.00105 0.00043 -0.00053
K2 0.00463 0.00252 0.00260
K3 -0.00053 -0.00116 -0.00048

F22 moved by -0.01500 0.00001 -0.00002
Li1 -0.00075 0.00253 -0.00028
Li2 -0.02151 0.00100 0.00035
Li3 -0.00147 -0.00054 -0.00071
Li4 -0.01670 0.00965 -0.00362
Li5 0.00437 0.00188 0.00024
Li6 -0.03092 0.00964 0.01144
Li7 0.00421 -0.00087 0.00026
Li8 0.00129 -0.00281 -0.00260
O1 0.00069 0.00037 -0.00100
O2 -0.00119 -0.00027 0.00131
O3 0.00190 0.00006 0.00249
F1 0.00079 -0.00015 0.00121
F2 -0.00063 0.00050 -0.00007
F3 -0.00060 -0.00057 0.00002
F4 0.00138 -0.00221 -0.00039
F5 -0.00036 0.00084 -0.00052
F6 -0.00188 -0.00044 -0.00037
F7 0.00072 0.00093 0.00125
F8 0.00158 0.00089 0.00326
F9 0.00001 0.00010 -0.00143
F10 0.00067 0.00064 -0.00227
F11 0.00096 -0.00023 -0.00017
F12 -0.00112 -0.00029 0.00138
F13 0.00071 -0.00011 0.00079
F14 -0.00015 -0.00098 0.00020
F15 0.00038 -0.00001 -0.00030
F16 -0.00081 -0.00006 0.00016
F17 -0.00029 -0.00039 0.00180
F18 0.00117 0.00364 -0.00089
F19 -0.00637 -0.00368 -0.00341
F20 -0.00370 -0.00358 0.00262
F21 -0.00908 -0.00201 0.00695
F22 0.09977 -0.02530 -0.00565
F23 -0.01598 0.01105 -0.00151
F24 -0.00430 0.00510 0.00039
F25 0.00105 0.00121 -0.00089
F26 0.00033 0.00158 -0.00551
F27 0.00157 -0.00003 0.00184
F28 0.00160 -0.00203 -0.00067
F29 0.00033 0.00030 0.00059
F30 0.00007 0.00185 0.00265
F31 -0.00039 0.00003 -0.00206
F32 0.00158 0.00008 0.00015
F33 0.00054 -0.00074 -0.00027
F34 0.00031 0.00104 0.00032
F35 -0.00059 0.00084 0.00313
F36 0.00022 0.00117 -0.00057
Na1 -0.00127 0.00033 0.00169
Na2 -0.00103 0.00033 -0.00217
Na3 0.00271 0.00033 0.00138
Na4 -0.00041 -0.00340 0.00148
Na5 0.00100 0.00037 -0.00104
Na6 0.00017 -0.00095 -0.00025
Na7 -0.00058 -0.00021 -0.00005
Si1 0.00242 0.00155 -0.00336
Si2 -0.00058 -0.00167 -0.00471
Si3 -0.00165 -0.00113 0.00217
Si4 0.00180 -0.00230 0.00276
Si5 -0.00361 -0.00074 -0.00229
Si6 -0.00230 -0.00134 -0.00030
K1 -0.00004 0.00061 -0.00010
K2 -0.00652 -0.00083 -0.00453
K3 0.00053 -0.00058 -0.00037

F22 moved by -0.00225 0.01483 -0.00002
Li1 -0.00119 -0.00025 0.00243
Li2 -0.00110 0.01247 -0.00065
Li3 0.00025 -0.00219 -0.00151
Li4 -0.01445 0.03324 -0.01209
Li5 0.00127 -0.00030 0.00031
Li6 -0.01640 0.01713 0.00710
Li7 0.00025 0.00211 -0.00060
Li8 0.00296 -0.00224 -0.00256
O1 0.00018 0.00020 -0.00265
O2 -0.00484 0.00481 0.00122
O3 0.00140 0.00020 0.00337
F1 0.00213 -0.00020 0.00193
F2 -0.00020 0.00004 -0.00022
F3 -0.00032 0.00289 0.00034
F4 0.00164 0.00740 -0.00006
F5 -0.00071 -0.00043 -0.00071
F6 -0.00115 -0.00035 0.00079
F7 0.00016 0.00120 0.00044
F8 0.00184 0.00271 0.00420
F9 -0.00017 0.00221 -0.00086
F10 0.00087 0.00044 -0.00285
F11 0.00090 0.00013 0.00074
F12 -0.00144 -0.00059 0.00189
F13 0.00055 0.00029 -0.00058
F14 -0.00042 -0.00083 -0.00076
F15 0.00079 0.00236 -0.00086
F16 -0.00153 0.00104 0.00252
F17 -0.00022 -0.00035 0.00219
F18 0.00130 0.00513 -0.00108
F19 0.00359 -0.00154 0.00188
F20 0.00117 -0.00117 -0.00106
F21 0.00114 -0.00403 -0.00025
F22 0.04008 -0.07289 0.00458
F23 -0.01344 0.00303 -0.00127
F24 -0.00469 0.00381 0.00076
F25 -0.00026 0.00422 -0.00016
F26 -0.00137 -0.00053 -0.00584
F27 -0.00064 0.00037 -0.00264
F28 0.00214 0.00005 -0.00085
F29 0.00044 0.00011 0.00092
F30 -0.00209 0.00155 0.00484
F31 -0.00090 0.00190 -0.00283
F32 0.00062 0.00726 -0.00066
F33 0.00006 -0.00189 -0.00035
F34 -0.00001 0.00140 0.00095
F35 -0.00120 -0.00010 0.00296
F36 0.00015 0.00111 -0.00083
Na1 -0.00141 -0.00008 -0.00353
Na2 -0.00063 0.00088 0.00131
Na3 -0.00037 -0.00113 0.00177
Na4 0.00167 -0.00495 0.00297
Na5 -0.00012 0.00110 0.00037
Na6 0.00071 -0.00178 -0.00055
Na7 0.00013 -0.00106 0.00043
Si1 0.00186 0.00142 -0.00492
Si2 0.00107 -0.00264 -0.00854
Si3 0.00032 -0.01367 0.00105
Si4 0.00219 -0.00190 0.00480
Si5 -0.00034 0.00057 0.00254
Si6 -0.00179 -0.01234 0.00032
K1 -0.00061 -0.00004 -0.00059
K2 0.00027 0.00611 0.00184
K3 -0.00003 -0.00145 -0.00088

F22 moved by 0.00225 -0.01483 0.00002
Li1 0.00095 0.00266 -0.00110
Li2 0.00034 -0.01148 0.00049
Li3 -0.00182 0.00431 0.00100
Li4 0.01443 -0.02925 0.01242
Li5 0.00037 0.00087 0.00014
Li6 0.01542 -0.01701 -0.00779
Li7 -0.00047 -0.00174 0.00044
Li8 -0.00098 0.00294 0.00209
O1 -0.00136 -0.00123 0.00206
O2 0.00037 -0.00573 0.00171
O3 -0.00039 -0.00169 -0.00113
F1 0.00218 0.00029 0.00053
F2 0.00114 0.00127 0.00059
F3 -0.00180 -0.00111 -0.00054
F4 -0.00197 -0.01148 -0.00041
F5 -0.00027 0.00068 0.00207
F6 -0.00029 -0.00079 -0.00143
F7 0.00041 0.00048 0.00220
F8 0.00103 -0.00105 0.00270
F9 -0.00043 -0.00238 -0.00185
F10 0.00111 0.00018 -0.00060
F11 0.00114 -0.00037 -0.00088
F12 -0.00076 0.00004 -0.00033
F13 0.00081 -0.00017 0.00167
F14 -0.00029 -0.00102 0.00120
F15 -0.00022 -0.00244 0.00000
F16 -0.00077 -0.00010 -0.00040
F17 0.00015 -0.00100 0.00025
F18 0.00095 -0.00038 -0.00061
F19 -0.00201 0.00211 -0.00107
F20 -0.00185 0.00025 0.00139
F21 -0.00062 0.00415 0.00104
F22 -0.04073 0.07047 -0.00207
F23 0.01250 -0.00452 0.00017
F24 0.00416 -0.00304 -0.00076
F25 -0.00067 -0.00358 -0.00167
F26 0.00159 0.00064 0.00431
F27 0.00061 -0.00070 0.00568
F28 0.00085 -0.00321 -0.00024
F29 0.00050 0.00035 -0.00045
F30 0.00153 -0.00147 -0.00565
F31 -0.00077 -0.00199 -0.00149
F32 -0.00120 -0.00656 0.00055
F33 -0.00001 -0.00058 0.00058
F34 0.00041 -0.00035 -0.00067
F35 0.00096 -0.00063 -0.00188
F36 -0.00010 0.00170 0.00093
Na1 0.00120 -0.00158 0.00233
Na2 0.00070 -0.00165 -0.00125
Na3 -0.00085 0.00040 -0.00030
Na4 -0.00168 0.00284 -0.00275
Na5 -0.00025 -0.00035 -0.00099
Na6 0.00053 0.00011 0.00050
Na7 -0.00041 0.00134 -0.00071
Si1 0.00080 0.00369 0.00281
Si2 -0.00178 0.00191 0.00338
Si3 0.00190 0.01051 0.00302
Si4 -0.00004 -0.00087 -0.00513
Si5 -0.00174 0.00027 -0.00868
Si6 0.00020 0.01068 -0.00162
K1 -0.00049 0.00108 -0.00004
K2 -0.00214 -0.00450 -0.00388
K3 0.00002 -0.00028 0.00002

F22 moved by -0.00005 -0.00699 0.01327
Li1 0.00115 0.00387 -0.00060
Li2 -0.00301 -0.00550 0.01030
Li3 -0.00104 0.00156 0.00084
Li4 0.01130 -0.02242 0.02153
Li5 0.00092 0.00044 0.00194
Li6 -0.00718 -0.00247 0.01289
Li7 0.00025 -0.00144 -0.00029
Li8 0.00109 0.00007 0.00177
O1 -0.00262 -0.00359 0.00427
O2 -0.00083 -0.00291 0.00074
O3 0.00111 0.00087 0.00300
F1 0.00272 0.00084 0.00196
F2 0.00160 0.00088 0.00179
F3 -0.00156 0.00058 -0.00165
F4 -0.00058 -0.00549 -0.00170
F5 0.00001 -0.00086 0.00291
F6 -0.00107 0.00042 0.00021
F7 0.00054 -0.00058 0.00281
F8 0.00131 0.00005 0.00296
F9 -0.00028 -0.00095 -0.00186
F10 0.00169 -0.00113 -0.00053
F11 0.00091 0.00062 0.00066
F12 -0.00133 0.00036 0.00183
F13 0.00099 -0.00086 0.00261
F14 -0.00005 -0.00183 0.00213
F15 -0.00016 -0.00131 -0.00060
F16 -0.00180 0.00184 0.00304
F17 -0.00018 0.00033 0.00117
F18 0.00104 0.00122 -0.00113
F19 0.00218 0.00267 -0.00189
F20 -0.00321 -0.00185 0.00016
F21 -0.00636 0.00076 0.00182
F22 -0.00592 0.03426 -0.05502
F23 0.00421 -0.00176 -0.00500
F24 0.00139 -0.00033 -0.00266
F25 -0.00025 0.00012 -0.00262
F26 0.00591 -0.00434 0.01160
F27 0.00097 -0.00286 0.00759
F28 0.00137 -0.00247 -0.00095
F29 0.00045 0.00029 0.00118
F30 -0.00219 0.00372 0.00283
F31 -0.00084 -0.00129 -0.00250
F32 -0.00113 -0.00579 -0.00151
F33 -0.00008 -0.00183 0.00218
F34 0.00005 0.00141 0.00049
F35 -0.00190 0.00174 0.00243
F36 -0.00013 0.00169 0.00250
Na1 -0.00139 -0.00388 -0.00244
Na2 0.00174 0.00055 -0.00440
Na3 -0.00025 0.00099 0.00128
Na4 -0.00165 0.00283 -0.00066
Na5 -0.00004 0.00070 -0.00177
Na6 0.00068 -0.00075 -0.00055
Na7 -0.00025 0.00124 -0.00109
Si1 0.00198 -0.00092 -0.00458
Si2 0.00139 -0.00447 -0.00733
Si3 0.00159 0.00426 0.00696
Si4 -0.00178 0.00363 -0.01117
Si5 -0.00187 0.00437 -0.01323
Si6 -0.00088 0.00388 0.00046
K1 -0.00058 0.00058 -0.00107
K2 0.00206 0.00142 0.00685
K3 -0.00011 -0.00122 -0.00097

F22 moved by 0.00005 0.00699 -0.01327
Li1 -0.00138 -0.00143 0.00194
Li2 0.00209 0.00645 -0.01046
Li3 -0.00051 0.00054 -0.00137
Li4 -0.01116 0.02622 -0.02057
Li5 0.00074 0.00014 -0.00146
Li6 0.00516 0.00280 -0.01285
Li7 -0.00047 0.00183 0.00011
Li8 0.00085 0.00064 -0.00221
O1 0.00145 0.00259 -0.00486
O2 -0.00366 0.00201 0.00219
O3 -0.00010 -0.00236 -0.00075
F1 0.00160 -0.00074 0.00050
F2 -0.00068 0.00041 -0.00143
F3 -0.00057 0.00119 0.00145
F4 0.00030 0.00159 0.00122
F5 -0.00098 0.00110 -0.00155
F6 -0.00037 -0.00156 -0.00084
F7 0.00005 0.00225 -0.00018
F8 0.00158 0.00164 0.00396
F9 -0.00033 0.00078 -0.00086
F10 0.00027 0.00177 -0.00291
F11 0.00113 -0.00086 -0.00080
F12 -0.00087 -0.00092 -0.00026
F13 0.00036 0.00098 -0.00153
F14 -0.00066 -0.00002 -0.00168
F15 0.00072 0.00124 -0.00026
F16 -0.00051 -0.00089 -0.00089
F17 0.00012 -0.00168 0.00125
F18 0.00122 0.00352 -0.00056
F19 -0.00059 -0.00213 0.00272
F20 0.00250 0.00090 0.00015
F21 0.00701 -0.00066 -0.00104
F22 0.00600 -0.03701 0.05594
F23 -0.00487 0.00020 0.00398
F24 -0.00198 0.00113 0.00266
F25 -0.00069 0.00046 0.00077
F26 -0.00587 0.00460 -0.01343
F27 -0.00098 0.00248 -0.00449
F28 0.00163 -0.00069 -0.00016
F29 0.00049 0.00017 -0.00070
F30 0.00163 -0.00367 -0.00360
F31 -0.00083 0.00119 -0.00186
F32 0.00056 0.00647 0.00145
F33 0.00013 -0.00062 -0.00193
F34 0.00035 -0.00036 -0.00019
F35 0.00164 -0.00243 -0.00135
F36 0.00018 0.00110 -0.00243
Na1 0.00118 0.00226 0.00123
Na2 -0.00171 -0.00132 0.00450
Na3 -0.00098 -0.00173 0.00017
Na4 0.00163 -0.00493 0.00093
Na5 -0.00032 0.00004 0.00114
Na6 0.00055 -0.00091 0.00052
Na7 -0.00002 -0.00097 0.00080
Si1 0.00068 0.00600 0.00246
Si2 -0.00208 0.00374 0.00214
Si3 0.00067 -0.00736 -0.00290
Si4 0.00400 -0.00643 0.01092
Si5 -0.00026 -0.00352 0.00704
Si6 -0.00075 -0.00561 -0.00174
K1 -0.00052 0.00045 0.00043
K2 -0.00379 0.00042 -0.00864
K3 0.00011 -0.00051 0.00013

F23 moved by 0.01500 -0.00001 0.00002
Li1 0.00037 0.00143 0.00071
Li2 0.01230 -0.00234 -0.00029
Li3 -0.00111 0.00091 -0.00017
Li4 0.04115 -0.00090 -0.01224
Li5 0.00098 -0.00051 0.00022
Li6 -0.00505 0.00006 0.00134
Li7 0.00023 -0.00266 -0.00292
Li8 0.01182 0.00484 0.00449
O1 -0.00050 0.00002 -0.00103
O2 -0.00383 0.00108 0.00132
O3 0.00020 -0.00058 0.00130
F1 0.00115 -0.00015 -0.00086
F2 -0.00096 0.00041 0.00061
F3 0.00321 -0.00059 0.00016
F4 -0.00066 -0.00256 -0.00027
F5 0.00007 0.00021 0.00068
F6 -0.00029 -0.00019 0.00001
F7 0.00054 0.00083 0.00141
F8 0.00084 0.00027 0.00367
F9 0.00067 0.00063 -0.00135
F10 -0.00084 0.00078 -0.00087
F11 0.00083 -0.00039 -0.00050
F12 -0.00085 -0.00012 0.00094
F13 0.00034 0.00010 0.00055
F14 0.00027 -0.00102 0.00063
F15 0.00132 0.00053 -0.00045
F16 -0.00096 0.00061 0.00137
F17 -0.00131 -0.00066 0.00060
F18 -0.00165 -0.00352 -0.00087
F19 -0.00247 0.00186 0.00104
F20 -0.00201 0.00028 -0.00004
F21 0.00697 0.00273 0.00368
F22 0.01502 -0.01103 -0.00042
F23 -0.09030 0.01337 0.00375
F24 0.00069 0.00083 -0.00008
F25 0.00326 0.00619 0.00126
F26 -0.00046 -0.00010 -0.00653
F27 0.00015 -0.00044 0.00188
F28 0.00151 -0.00219 -0.00056
F29 -0.00020 0.00017 0.00033
F30 0.00048 -0.00004 -0.00078
F31 -0.00149 -0.00051 -0.00245
F32 0.00364 0.00455 -0.00024
F33 0.00032 -0.00124 0.00025
F34 0.00036 0.00063 0.00009
F35 -0.00252 0.00028 0.00396
F36 -0.00031 0.00111 -0.00081
Na1 0.00051 0.00001 0.00000
Na2 -0.00163 -0.00031 -0.00004
Na3 0.01106 -0.00484 0.00420
Na4 -0.00039 -0.00088 -0.00004
Na5 0.00019 -0.00006 0.00021
Na6 0.00096 -0.00116 -0.00044
Na7 0.00040 -0.00037 0.00035
Si1 0.00564 0.00216 -0.00046
Si2 -0.00134 -0.00064 -0.00282
Si3 -0.00601 -0.00756 0.00157
Si4 0.00530 -0.00293 0.00286
Si5 -0.00269 0.00042 -0.00347
Si6 0.00303 0.00246 -0.00136
K1 -0.00087 0.00060 -0.00036
K2 -0.00460 0.00065 -0.00260
K3 -0.00038 -0.00056 -0.00016

F23 moved by -0.01500 0.00001 -0.00002
Li1 -0.00061 0.00099 0.00062
Li2 -0.01316 0.00315 0.00015
Li3 -0.00044 0.00121 -0.00035
Li4 -0.03613 0.00238 0.01237
Li5 0.00066 0.00109 0.00024
Li6 0.00307 0.00036 -0.00144
Li7 -0.00049 0.00306 0.00276
Li8 -0.01006 -0.00441 -0.00523
O1 -0.00069 -0.00104 0.00043
O2 -0.00067 -0.00199 0.00161
O3 0.00080 -0.00091 0.00092
F1 0.00319 0.00025 0.00333
F2 0.00191 0.00090 -0.00025
F3 -0.00537 0.00240 -0.00035
F4 0.00037 -0.00137 -0.00018
F5 -0.00105 0.00002 0.00068
F6 -0.00115 -0.00096 -0.00065
F7 0.00003 0.00085 0.00122
F8 0.00204 0.00141 0.00326
F9 -0.00129 -0.00078 -0.00136
F10 0.00282 -0.00015 -0.00254
F11 0.00122 0.00016 0.00036
F12 -0.00136 -0.00044 0.00062
F13 0.00102 0.00003 0.00054
F14 -0.00098 -0.00083 -0.00020
F15 -0.00077 -0.00059 -0.00042
F16 -0.00135 0.00034 0.00077
F17 0.00125 -0.00070 0.00180
F18 0.00393 0.00820 -0.00082
F19 0.00404 -0.00126 -0.00021
F20 0.00133 -0.00120 0.00037
F21 -0.00646 -0.00265 -0.00302
F22 -0.01587 0.01054 0.00057
F23 0.08694 -0.01502 -0.00190
F24 -0.00127 -0.00007 0.00010
F25 -0.00418 -0.00550 -0.00305
F26 0.00061 0.00027 0.00494
F27 -0.00018 0.00010 0.00114
F28 0.00150 -0.00098 -0.00054
F29 0.00115 0.00029 0.00014
F30 -0.00106 0.00009 -0.00002
F31 -0.00018 0.00042 -0.00190
F32 -0.00421 -0.00387 0.00015
F33 -0.00028 -0.00122 -0.00001
F34 0.00004 0.00041 0.00020
F35 0.00225 -0.00100 -0.00293
F36 0.00036 0.00170 0.00090
Na1 -0.00071 -0.00165 -0.00119
Na2 0.00171 -0.00046 0.00014
Na3 -0.01329 0.00481 -0.00335
Na4 0.00040 -0.00124 0.00029
Na5 -0.00056 0.00081 -0.00083
Na6 0.00028 -0.00051 0.00041
Na7 -0.00067 0.00065 -0.00064
Si1 -0.00300 0.00293 -0.00161
Si2 0.00064 -0.00007 -0.00232
Si3 0.00831 0.00439 0.00252
Si4 -0.00311 0.00013 -0.00318
Si5 0.00062 0.00043 -0.00267
Si6 -0.00462 -0.00413 0.00006
K1 -0.00023 0.00044 -0.00028
K2 0.00269 0.00097 0.00045
K3 0.00037 -0.00118 -0.00069

F23 moved by -0.00225 0.01483 -0.00002
Li1 0.00073 -0.00125 0.00118
Li2 -0.00649 0.01903 -0.00053
Li3 -0.00109 -0.00092 -0.00017
Li4 -0.00430 0.01320 0.00199
Li5 -0.00031 -0.00381 0.00077
Li6 0.00019 -0.00062 -0.00134
Li7 -0.00289 0.00024 -0.00372
Li8 0.00443 0.03416 0.02544
O1 -0.00030 -0.00116 -0.00078
O2 -0.00049 0.00276 0.00076
O3 0.00115 -0.00076 0.00216
F1 0.00198 -0.00128 0.00121
F2 0.00039 -0.00047 0.00127
F3 -0.00188 0.00113 0.00015
F4 -0.00009 0.00137 -0.00050
F5 -0.00018 0.00032 -0.00018
F6 0.00022 0.00015 0.00081
F7 0.00022 0.00136 0.00126
F8 0.00134 0.00320 0.00188
F9 0.00030 0.00158 -0.00048
F10 0.00219 -0.00161 -0.00496
F11 0.00067 -0.00003 0.00094
F12 -0.00109 -0.00040 0.00161
F13 0.00053 0.00016 -0.00037
F14 -0.00067 -0.00096 -0.00054
F15 0.00068 0.00109 -0.00103
F16 -0.00115 0.00051 0.00148
F17 -0.00020 -0.00188 0.00529
F18 0.00091 0.02148 0.00004
F19 0.00215 0.01110 0.00597
F20 0.00048 0.00433 -0.00313
F21 0.00100 -0.00263 0.00142
F22 -0.01430 0.00353 0.00009
F23 0.02664 -0.10056 -0.02990
F24 0.00050 0.00227 0.00012
F25 0.00357 0.00257 0.00085
F26 -0.00030 -0.00211 0.00305
F27 -0.00061 0.00043 0.00041
F28 -0.00035 0.00270 -0.00038
F29 0.00055 0.00038 -0.00030
F30 -0.00069 0.00085 0.00085
F31 -0.00037 0.00264 -0.00081
F32 0.00181 -0.00025 -0.00126
F33 0.00001 -0.00138 -0.00045
F34 0.00046 0.00150 -0.00006
F35 0.00065 -0.00306 -0.00123
F36 -0.00018 0.00174 0.00110
Na1 0.00077 -0.00194 -0.00298
Na2 0.00035 0.00036 -0.00043
Na3 -0.00749 0.01031 -0.00196
Na4 -0.00021 -0.00280 0.00036
Na5 -0.00058 0.00039 0.00167
Na6 0.00028 -0.00160 -0.00166
Na7 -0.00075 -0.00058 0.00158
Si1 0.00014 0.00610 -0.00330
Si2 -0.00107 -0.00194 -0.00494
Si3 -0.00241 -0.00569 0.00316
Si4 -0.00069 0.00308 -0.00089
Si5 -0.00055 -0.00025 -0.00058
Si6 -0.00340 -0.01726 0.00158
K1 -0.00032 -0.00033 0.00029
K2 -0.00014 0.00288 -0.00004
K3 0.00039 -0.00140 -0.00191

F23 moved by 0.00225 -0.01483 0.00002
Li1 -0.00099 0.00367 0.00013
Li2 0.00656 -0.02097 0.00095
Li3 -0.00047 0.00303 -0.00035
Li4 0.00552 -0.01168 0.00019
Li5 0.00199 0.00443 -0.00032
Li6 -0.00217 0.00098 0.00124
Li7 0.00269 0.00010 0.00357
Li8 -0.00207 -0.03221 -0.02385
O1 -0.00088 0.00014 0.00021
O2 -0.00395 -0.00370 0.00216
O3 -0.00015 -0.00073 0.00006
F1 0.00234 0.00138 0.00123
F2 0.00056 0.00179 -0.00090
F3 -0.00027 0.00065 -0.00036
F4 -0.00019 -0.00530 0.00005
F5 -0.00081 -0.00008 0.00154
F6 -0.00167 -0.00130 -0.00146
F7 0.00035 0.00033 0.00138
F8 0.00155 -0.00152 0.00501
F9 -0.00091 -0.00177 -0.00223
F10 -0.00021 0.00222 0.00153
F11 0.00138 -0.00021 -0.00109
F12 -0.00112 -0.00015 -0.00005
F13 0.00083 -0.00004 0.00148
F14 -0.00004 -0.00088 0.00099
F15 -0.00013 -0.00119 0.00017
F16 -0.00115 0.00043 0.00065
F17 0.00013 0.00052 -0.00285
F18 0.00129 -0.01625 -0.00166
F19 -0.00062 -0.01080 -0.00530
F20 -0.00118 -0.00532 0.00351
F21 -0.00039 0.00279 -0.00066
F22 0.01335 -0.00376 0.00008
F23 -0.02792 0.10023 0.02645
F24 -0.00110 -0.00150 -0.00010
F25 -0.00449 -0.00200 -0.00269
F26 0.00048 0.00230 -0.00458
F27 0.00060 -0.00077 0.00262
F28 0.00334 -0.00584 -0.00072
F29 0.00039 0.00008 0.00076
F30 0.00012 -0.00078 -0.00164
F31 -0.00128 -0.00272 -0.00352
F32 -0.00240 0.00083 0.00117
F33 0.00004 -0.00108 0.00069
F34 -0.00006 -0.00045 0.00035
F35 -0.00090 0.00235 0.00224
F36 0.00024 0.00107 -0.00100
Na1 -0.00099 0.00029 0.00182
Na2 -0.00028 -0.00114 0.00051
Na3 0.00562 -0.01076 0.00308
Na4 0.00022 0.00067 -0.00012
Na5 0.00023 0.00036 -0.00231
Na6 0.00095 -0.00006 0.00161
Na7 0.00047 0.00087 -0.00186
Si1 0.00250 -0.00097 0.00124
Si2 0.00038 0.00121 -0.00020
Si3 0.00468 0.00267 0.00094
Si4 0.00285 -0.00587 0.00050
Si5 -0.00153 0.00111 -0.00559
Si6 0.00170 0.01546 -0.00284
K1 -0.00077 0.00138 -0.00092
K2 -0.00177 -0.00128 -0.00207
K3 -0.00039 -0.00033 0.00105

F23 moved by -0.00005 -0.00699 0.01327
Li1 -0.00076 0.00299 -0.00015
Li2 0.00243 -0.01151 0.01021
Li3 -0.00066 0.00187 -0.00027
Li4 -0.01173 -0.00472 0.01625
Li5 0.00124 0.00208 0.00158
Li6 -0.00155 -0.00021 0.00146
Li7 -0.00110 -0.00308 0.00006
Li8 0.00333 0.00912 0.02148
O1 -0.00279 -0.00196 0.00266
O2 -0.00277 -0.00214 0.00053
O3 0.00181 0.00114 0.00371
F1 0.00128 0.00060 0.00417
F2 0.00103 0.00206 0.00177
F3 -0.00109 0.00118 -0.00177
F4 -0.00015 -0.00331 -0.00045
F5 -0.00114 -0.00072 0.00182
F6 -0.00066 -0.00015 -0.00009
F7 0.00006 0.00058 0.00215
F8 0.00147 -0.00052 0.00356
F9 -0.00037 -0.00018 -0.00202
F10 -0.00007 0.00011 0.00444
F11 0.00056 0.00071 0.00134
F12 -0.00082 0.00065 0.00102
F13 0.00099 -0.00029 0.00319
F14 -0.00002 -0.00154 0.00154
F15 -0.00003 -0.00095 -0.00063
F16 -0.00116 0.00093 0.00185
F17 -0.00066 0.00186 0.00221
F18 0.00157 -0.00433 -0.00374
F19 0.00067 0.00093 -0.00321
F20 -0.00067 -0.00568 0.00137
F21 0.00264 0.00253 -0.00070
F22 0.00563 -0.00153 -0.00467
F23 -0.00426 0.02079 -0.05871
F24 -0.00066 -0.00031 -0.00064
F25 0.00075 0.00223 -0.00373
F26 -0.00324 0.00219 0.00509
F27 0.00050 -0.00106 0.00300
F28 0.00233 -0.00338 -0.00110
F29 0.00035 -0.00109 0.00291
F30 -0.00026 0.00077 0.00001
F31 -0.00097 -0.00095 -0.00304
F32 -0.00335 -0.00222 -0.00176
F33 0.00005 -0.00232 0.00112
F34 0.00030 0.00006 0.00087
F35 0.00053 0.00202 0.01133
F36 -0.00037 0.00243 0.00182
Na1 0.00004 -0.00234 -0.00071
Na2 0.00044 -0.00103 -0.00080
Na3 0.00529 -0.00711 0.00927
Na4 0.00019 -0.00018 0.00012
Na5 0.00037 0.00244 -0.00307
Na6 0.00046 -0.00186 -0.00011
Na7 0.00054 0.00235 -0.00183
Si1 0.00365 -0.00227 -0.01137
Si2 -0.00160 -0.00177 -0.00491
Si3 0.00225 0.00054 0.00790
Si4 0.00306 -0.00327 -0.01118
Si5 -0.00012 0.00323 -0.00794
Si6 -0.00036 0.00554 0.00041
K1 -0.00052 0.00139 -0.00145
K2 -0.00202 0.00039 -0.00150
K3 0.00021 -0.00181 -0.00072

F23 moved by 0.00005 0.00699 -0.01327
Li1 0.00050 -0.00056 0.00149
Li2 -0.00294 0.01138 -0.01028
Li3 -0.00090 0.00024 -0.00025
Li4 0.01370 0.00611 -0.01425
Li5 0.00042 -0.00149 -0.00110
Li6 -0.00042 0.00058 -0.00158
Li7 0.00088 0.00347 -0.00025
Li8 -0.00135 -0.00799 -0.02191
O1 0.00164 0.00095 -0.00326
O2 -0.00171 0.00121 0.00241
O3 -0.00079 -0.00260 -0.00145
F1 0.00302 -0.00049 -0.00169
F2 -0.00009 -0.00077 -0.00141
F3 -0.00105 0.00060 0.00157
F4 -0.00014 -0.00061 0.00000
F5 0.00015 0.00096 -0.00046
F6 -0.00078 -0.00099 -0.00054
F7 0.00052 0.00109 0.00048
F8 0.00142 0.00220 0.00337
F9 -0.00025 -0.00001 -0.00071
F10 0.00206 0.00053 -0.00800
F11 0.00148 -0.00094 -0.00148
F12 -0.00138 -0.00120 0.00055
F13 0.00036 0.00041 -0.00211
F14 -0.00069 -0.00030 -0.00110
F15 0.00059 0.00087 -0.00022
F16 -0.00114 0.00002 0.00029
F17 0.00059 -0.00318 0.00018
F18 0.00067 0.00904 0.00210
F19 0.00088 -0.00033 0.00403
F20 -0.00002 0.00467 -0.00103
F21 -0.00206 -0.00241 0.00148
F22 -0.00684 0.00136 0.00479
F23 0.00320 -0.02191 0.05780
F24 0.00007 0.00109 0.00065
F25 -0.00173 -0.00167 0.00185
F26 0.00351 -0.00208 -0.00672
F27 -0.00052 0.00072 0.00001
F28 0.00068 0.00021 0.00000
F29 0.00059 0.00155 -0.00242
F30 -0.00031 -0.00070 -0.00079
F31 -0.00070 0.00084 -0.00132
F32 0.00279 0.00285 0.00170
F33 0.00000 -0.00014 -0.00088
F34 0.00010 0.00099 -0.00057
F35 -0.00073 -0.00268 -0.01003
F36 0.00043 0.00036 -0.00174
Na1 -0.00024 0.00070 -0.00049
Na2 -0.00038 0.00025 0.00087
Na3 -0.00716 0.00671 -0.00804
Na4 -0.00018 -0.00195 0.00014
Na5 -0.00072 -0.00168 0.00243
Na6 0.00078 0.00020 0.00009
Na7 -0.00084 -0.00209 0.00154
Si1 -0.00095 0.00728 0.00921
Si2 0.00088 0.00104 -0.00027
Si3 0.00003 -0.00359 -0.00385
Si4 -0.00094 0.00054 0.01094
Si5 -0.00197 -0.00237 0.00181
Si6 -0.00126 -0.00722 -0.00173
K1 -0.00057 -0.00035 0.00080
K2 0.00010 0.00122 -0.00059
K3 -0.00021 0.00008 -0.00012

F24 moved by 0.01500 -0.00001 0.00002
Li1 -0.00319 0.00217 0.00008
Li2 -0.00476 -0.00162 -0.00044
Li3 0.01662 0.01204 0.00740
Li4 -0.00035 0.00126 0.00058
Li5 0.03870 -0.00138 0.00323
Li6 0.01367 -0.00638 0.00301
Li7 0.00082 -0.00302 0.00357
Li8 0.00062 -0.00001 -0.00032
O1 -0.00010 -0.00033 -0.00053
O2 -0.00308 0.00377 0.00107
O3 0.00141 -0.00009 0.00252
F1 0.00225 0.00035 0.00144
F2 0.00082 0.00113 -0.00020
F3 -0.00133 0.00054 0.00007
F4 0.01502 0.00789 -0.00007
F5 -0.00160 -0.00009 0.00033
F6 -0.00423 -0.00061 -0.00465
F7 0.00015 0.00075 0.00064
F8 0.00332 0.00181 0.00409
F9 -0.00189 -0.00054 -0.00150
F10 0.00118 0.00053 -0.00156
F11 0.00156 -0.00020 -0.00036
F12 -0.00213 -0.00022 0.00124
F13 0.00122 -0.00018 0.00135
F14 -0.00057 -0.00104 -0.00001
F15 -0.00158 -0.00234 -0.00009
F16 -0.00166 0.00016 0.00070
F17 0.00027 -0.00054 0.00126
F18 0.00216 0.00233 -0.00098
F19 0.01019 0.00418 -0.00360
F20 0.00602 0.00126 0.00474
F21 -0.00252 0.00053 0.00015
F22 0.00345 -0.00396 -0.00004
F23 0.00060 0.00022 -0.00044
F24 -0.10950 -0.01002 -0.00496
F25 -0.00066 0.00054 -0.00131
F26 0.00086 0.00012 -0.00063
F27 0.00080 -0.00039 0.00037
F28 0.00867 -0.00433 -0.00130
F29 0.00079 0.00041 0.00045
F30 0.00018 -0.00108 0.00775
F31 0.00100 0.00090 -0.00296
F32 -0.00094 0.00035 0.00013
F33 -0.00013 -0.00122 -0.00001
F34 -0.00108 0.00060 0.00182
F35 0.00018 0.00000 0.00080
F36 0.00051 0.00122 -0.00002
Na1 -0.00264 -0.00050 -0.00045
Na2 0.00034 0.00021 -0.00024
Na3 -0.00050 -0.00062 0.00080
Na4 0.01300 0.00499 -0.01455
Na5 -0.00003 -0.00018 -0.00187
Na6 0.00061 -0.00104 0.00013
Na7 -0.00026 -0.00034 -0.00059
Si1 -0.00023 0.00182 -0.00161
Si2 0.00581 -0.00124 -0.00645
Si3 0.00592 -0.00176 0.00221
Si4 -0.00061 -0.00165 -0.00069
Si5 -0.00047 0.00083 -0.00148
Si6 -0.01153 -0.00840 0.00197
K1 -0.00051 0.00132 0.00065
K2 -0.00058 0.00162 -0.00019
K3 0.00006 -0.00057 -0.00051

F24 moved by -0.01500 0.00001 -0.00002
Li1 0.00293 0.00026 0.00123
Li2 0.00391 0.00256 0.00027
Li3 -0.01833 -0.01064 -0.00843
Li4 0.00178 0.00021 0.00151
Li5 -0.03273 0.00161 -0.00233
Li6 -0.01598 0.00754 -0.00343
Li7 -0.00098 0.00340 -0.00372
Li8 0.00133 0.00070 -0.00014
O1 -0.00106 -0.00068 -0.00006
O2 -0.00134 -0.00470 0.00186
O3 -0.00038 -0.00139 -0.00028
F1 0.00206 -0.00025 0.00102
F2 0.00012 0.00018 0.00055
F3 -0.00081 0.00125 -0.00028
F4 -0.01569 -0.01205 -0.00042
F5 0.00063 0.00032 0.00100
F6 0.00275 -0.00054 0.00406
F7 0.00044 0.00093 0.00199
F8 -0.00043 -0.00016 0.00280
F9 0.00128 0.00040 -0.00122
F10 0.00080 0.00010 -0.00189
F11 0.00048 -0.00004 0.00021
F12 -0.00006 -0.00034 0.00033
F13 0.00014 0.00030 -0.00025
F14 -0.00014 -0.00081 0.00044
F15 0.00213 0.00229 -0.00077
F16 -0.00064 0.00079 0.00144
F17 -0.00033 -0.00081 0.00116
F18 0.00010 0.00240 -0.00071
F19 -0.00849 -0.00356 0.00432
F20 -0.00665 -0.00218 -0.00432
F21 0.00310 -0.00045 0.00062
F22 -0.00457 0.00378 0.00020
F23 -0.00136 -0.00169 -0.00063
F24 0.10530 0.01140 0.00480
F25 -0.00026 0.00007 -0.00055
F26 -0.00067 0.00005 -0.00095
F27 -0.00080 0.00005 0.00266
F28 -0.00565 0.00111 0.00022
F29 0.00015 0.00005 0.00003
F30 -0.00073 0.00116 -0.00859
F31 -0.00264 -0.00101 -0.00136
F32 0.00036 0.00029 -0.00021
F33 0.00018 -0.00124 0.00025
F34 0.00149 0.00045 -0.00151
F35 -0.00044 -0.00070 0.00029
F36 -0.00045 0.00159 0.00010
Na1 0.00242 -0.00115 -0.00070
Na2 -0.00028 -0.00099 0.00032
Na3 -0.00071 -0.00013 0.00067
Na4 -0.01306 -0.00738 0.01544
Na5 -0.00032 0.00094 0.00123
Na6 0.00061 -0.00063 -0.00016
Na7 -0.00004 0.00062 0.00030
Si1 0.00289 0.00326 -0.00051
Si2 -0.00655 0.00053 0.00123
Si3 -0.00369 -0.00138 0.00188
Si4 0.00277 -0.00114 0.00039
Si5 -0.00165 0.00002 -0.00466
Si6 0.00984 0.00684 -0.00327
K1 -0.00057 -0.00027 -0.00128
K2 -0.00135 0.00000 -0.00192
K3 -0.00005 -0.00116 -0.00034

F24 moved by -0.00225 0.01483 -0.00002
Li1 0.00019 0.00291 0.00157
Li2 -0.00007 0.00106 -0.00070
Li3 0.00790 0.02636 0.00938
Li4 0.00126 -0.00174 0.00165
Li5 -0.00683 0.01173 -0.00047
Li6 -0.01093 0.02337 -0.00524
Li7 -0.00368 0.00023 0.00453
Li8 0.00070 -0.00134 -0.00032
O1 -0.00046 -0.00012 -0.00048
O2 0.00218 0.00332 0.00147
O3 0.00038 -0.00161 0.00067
F1 0.00265 0.00061 0.00200
F2 0.00099 0.00095 -0.00081
F3 -0.00218 0.00404 -0.00073
F4 0.00186 -0.00522 0.00032
F5 -0.00117 -0.00090 0.00255
F6 -0.00034 -0.00377 -0.00063
F7 0.00053 -0.00020 0.00040
F8 0.00177 0.00093 0.00455
F9 0.00039 0.00493 -0.00364
F10 0.00102 0.00105 -0.00179
F11 0.00087 -0.00020 0.00011
F12 -0.00071 -0.00045 -0.00034
F13 0.00056 -0.00003 -0.00005
F14 -0.00044 -0.00060 0.00050
F15 0.00046 0.00740 0.00000
F16 -0.00127 0.00030 0.00153
F17 -0.00010 0.00010 0.00084
F18 0.00188 0.00433 -0.00127
F19 0.00375 -0.00254 -0.00056
F20 0.00067 -0.00359 0.00081
F21 0.00092 0.00744 -0.00472
F22 -0.00589 0.00319 0.00070
F23 -0.00008 0.00107 -0.00030
F24 0.00645 -0.07396 0.00887
F25 0.00035 0.00281 -0.00167
F26 -0.00041 0.00080 -0.00192
F27 -0.00013 -0.00101 0.00196
F28 -0.00149 -0.00097 -0.00077
F29 0.00052 0.00001 0.00097
F30 -0.00119 -0.00259 -0.00604
F31 -0.00059 -0.00037 -0.00360
F32 0.00020 0.00383 0.00082
F33 -0.00019 -0.00078 0.00087
F34 0.00062 -0.00188 0.00347
F35 -0.00040 0.00012 0.00104
F36 0.00018 0.00127 -0.00077
Na1 0.00041 0.00019 0.00011
Na2 0.00067 -0.00131 0.00194
Na3 -0.00092 -0.00350 0.00041
Na4 0.00394 0.00827 -0.00819
Na5 -0.00058 0.00067 -0.00119
Na6 0.00016 -0.00126 0.00137
Na7 -0.00053 -0.00083 -0.00149
Si1 0.00138 0.00167 -0.00213
Si2 -0.00200 0.00588 -0.00130
Si3 -0.00131 -0.01530 0.00368
Si4 0.00100 -0.00272 0.00199
Si5 -0.00032 0.00173 -0.00437
Si6 -0.00295 -0.00100 -0.00041
K1 0.00018 0.00019 -0.00271
K2 -0.00016 -0.00164 -0.00349
K3 0.00042 -0.00138 0.00098

F24 moved by 0.00225 -0.01483 0.00002
Li1 -0.00044 -0.00050 -0.00022
Li2 -0.00074 -0.00005 0.00054
Li3 -0.01053 -0.02537 -0.01098
Li4 0.00019 0.00322 0.00045
Li5 0.00851 -0.01102 0.00093
Li6 0.00748 -0.02092 0.00415
Li7 0.00343 0.00021 -0.00468
Li8 0.00125 0.00203 -0.00015
O1 -0.00072 -0.00089 -0.00012
O2 -0.00672 -0.00423 0.00144
O3 0.00063 0.00013 0.00158
F1 0.00166 -0.00052 0.00047
F2 -0.00005 0.00036 0.00116
F3 0.00004 -0.00226 0.00054
F4 -0.00206 0.00139 -0.00077
F5 0.00020 0.00112 -0.00121
F6 -0.00110 0.00261 0.00007
F7 0.00005 0.00188 0.00222
F8 0.00112 0.00077 0.00238
F9 -0.00102 -0.00514 0.00098
F10 0.00096 -0.00043 -0.00166
F11 0.00117 -0.00004 -0.00024
F12 -0.00149 -0.00011 0.00192
F13 0.00080 0.00015 0.00113
F14 -0.00028 -0.00124 -0.00007
F15 0.00011 -0.00761 -0.00088
F16 -0.00103 0.00066 0.00062
F17 0.00003 -0.00145 0.00159
F18 0.00037 0.00043 -0.00041
F19 -0.00223 0.00301 0.00138
F20 -0.00141 0.00261 -0.00049
F21 -0.00033 -0.00721 0.00537
F22 0.00468 -0.00340 -0.00054
F23 -0.00068 -0.00255 -0.00077
F24 -0.00442 0.07361 -0.00683
F25 -0.00129 -0.00221 -0.00018
F26 0.00059 -0.00065 0.00034
F27 0.00010 0.00067 0.00105
F28 0.00451 -0.00217 -0.00033
F29 0.00042 0.00045 -0.00049
F30 0.00064 0.00260 0.00528
F31 -0.00107 0.00030 -0.00074
F32 -0.00079 -0.00320 -0.00091
F33 0.00024 -0.00169 -0.00064
F34 -0.00021 0.00295 -0.00319
F35 0.00015 -0.00083 0.00005
F36 -0.00012 0.00154 0.00085
Na1 -0.00061 -0.00182 -0.00130
Na2 -0.00060 0.00053 -0.00184
Na3 -0.00031 0.00273 0.00106
Na4 -0.00399 -0.01027 0.00849
Na5 0.00022 0.00009 0.00057
Na6 0.00108 -0.00042 -0.00142
Na7 0.00026 0.00110 0.00121
Si1 0.00129 0.00341 -0.00002
Si2 0.00127 -0.00662 -0.00393
Si3 0.00362 0.01226 0.00039
Si4 0.00117 -0.00007 -0.00227
Si5 -0.00177 -0.00087 -0.00173
Si6 0.00134 -0.00084 -0.00089
K1 -0.00128 0.00084 0.00208
K2 -0.00174 0.00324 0.00134
K3 -0.00042 -0.00035 -0.00183

F24 moved by -0.00005 -0.00699 0.01327
Li1 -0.00048 0.00137 -0.00008
Li2 -0.00063 -0.00026 0.00229
Li3 0.00174 -0.00020 0.01111
Li4 0.00046 0.00198 0.00134
Li5 0.00329 -0.00505 0.00975
Li6 0.00499 -0.01355 0.01328
Li7 0.00436 0.00421 -0.00384
Li8 0.00118 0.00109 -0.00022
O1 -0.00140 -0.00117 0.00132
O2 -0.00411 -0.00195 -0.00096
O3 0.00235 0.00056 0.00403
F1 0.00245 0.00073 0.00176
F2 -0.00053 -0.00063 0.00154
F3 -0.00030 -0.00084 -0.00055
F4 -0.00125 -0.00036 -0.00347
F5 -0.00181 0.00130 0.00417
F6 -0.00145 0.00031 0.01042
F7 -0.00034 0.00051 0.00387
F8 0.00108 0.00085 0.00198
F9 -0.00094 -0.00640 -0.00141
F10 0.00080 -0.00029 -0.00123
F11 0.00071 0.00047 0.00093
F12 -0.00103 -0.00190 0.00380
F13 0.00115 -0.00062 0.00234
F14 -0.00007 -0.00106 0.00184
F15 0.00071 -0.00147 -0.00254
F16 -0.00131 0.00153 0.00358
F17 0.00023 -0.00110 0.00217
F18 0.00076 0.00113 -0.00102
F19 -0.00470 0.00011 -0.00099
F20 0.00355 0.00210 -0.00019
F21 0.00017 -0.00704 0.00222
F22 0.00129 -0.00077 -0.00252
F23 -0.00067 -0.00158 -0.00126
F24 0.00222 0.04201 -0.07712
F25 -0.00125 -0.00132 -0.00082
F26 0.00046 -0.00107 0.00015
F27 -0.00075 0.00045 0.00319
F28 0.00350 -0.00235 -0.00181
F29 0.00066 0.00109 0.00044
F30 0.00451 -0.00100 0.00936
F31 -0.00174 -0.00087 -0.00256
F32 -0.00030 -0.00126 -0.00076
F33 -0.00052 -0.00006 0.00127
F34 0.00110 0.00346 0.00082
F35 -0.00010 0.00018 0.00117
F36 -0.00004 0.00074 0.00106
Na1 -0.00072 -0.00092 -0.00130
Na2 -0.00058 0.00167 -0.00195
Na3 -0.00026 0.00145 0.00129
Na4 -0.01693 -0.01615 0.03443
Na5 -0.00097 -0.00082 -0.00183
Na6 0.00100 0.00048 -0.00180
Na7 -0.00023 -0.00040 0.00022
Si1 0.00009 0.00058 -0.00396
Si2 -0.00363 -0.00467 -0.01526
Si3 0.00199 0.00646 0.00636
Si4 0.00170 0.00172 -0.00395
Si5 0.00145 -0.00059 -0.00955
Si6 0.00013 0.00014 0.00291
K1 -0.00001 -0.00125 -0.00042
K2 -0.00072 -0.00007 -0.00076
K3 -0.00025 0.00030 -0.00240

F24 moved by 0.00005 0.00699 -0.01327
Li1 0.00022 0.00105 0.00143
Li2 -0.00020 0.00125 -0.00245
Li3 -0.00318 0.00243 -0.01145
Li4 0.00097 -0.00049 0.00073
Li5 -0.00183 0.00568 -0.00934
Li6 -0.00780 0.01513 -0.01373
Li7 -0.00464 -0.00385 0.00369
Li8 0.00077 -0.00039 -0.00023
O1 0.00022 0.00016 -0.00191
O2 -0.00037 0.00106 0.00385
O3 -0.00135 -0.00206 -0.00180
F1 0.00186 -0.00064 0.00070
F2 0.00149 0.00195 -0.00118
F3 -0.00184 0.00263 0.00033
F4 0.00105 -0.00350 0.00301
F5 0.00081 -0.00105 -0.00279
F6 0.00007 -0.00149 -0.01133
F7 0.00090 0.00118 -0.00122
F8 0.00181 0.00084 0.00495
F9 0.00031 0.00615 -0.00132
F10 0.00118 0.00092 -0.00221
F11 0.00133 -0.00072 -0.00108
F12 -0.00117 0.00135 -0.00225
F13 0.00021 0.00075 -0.00125
F14 -0.00064 -0.00078 -0.00139
F15 -0.00015 0.00143 0.00166
F16 -0.00099 -0.00060 -0.00146
F17 -0.00029 -0.00025 0.00025
F18 0.00150 0.00363 -0.00067
F19 0.00629 0.00040 0.00183
F20 -0.00423 -0.00303 0.00049
F21 0.00040 0.00727 -0.00148
F22 -0.00242 0.00052 0.00270
F23 -0.00009 0.00009 0.00018
F24 -0.00019 -0.04171 0.07517
F25 0.00031 0.00192 -0.00104
F26 -0.00027 0.00123 -0.00172
F27 0.00071 -0.00078 -0.00018
F28 -0.00049 -0.00080 0.00069
F29 0.00027 -0.00063 0.00004
F30 -0.00524 0.00110 -0.01035
F31 0.00006 0.00078 -0.00181
F32 -0.00028 0.00190 0.00068
F33 0.00056 -0.00240 -0.00104
F34 -0.00071 -0.00245 -0.00050
F35 -0.00015 -0.00089 -0.00009
F36 0.00010 0.00207 -0.00097
Na1 0.00051 -0.00071 0.00010
Na2 0.00065 -0.00246 0.00203
Na3 -0.00097 -0.00222 0.00017
Na4 0.01526 0.01302 -0.03162
Na5 0.00061 0.00156 0.00120
Na6 0.00024 -0.00214 0.00177
Na7 -0.00005 0.00067 -0.00052
Si1 0.00258 0.00452 0.00185
Si2 0.00296 0.00403 0.01014
Si3 0.00028 -0.00957 -0.00217
Si4 0.00047 -0.00452 0.00364
Si5 -0.00351 0.00142 0.00339
Si6 -0.00177 -0.00193 -0.00416
K1 -0.00108 0.00230 -0.00024
K2 -0.00120 0.00169 -0.00134
K3 0.00024 -0.00203 0.00156

F25 moved by 0.01500 -0.00001 0.00002
Li1 -0.00060 0.00142 0.00082
Li2 -0.00004 -0.00118 -0.00040
Li3 0.00044 0.00061 0.00043
Li4 0.00429 0.00046 -0.00183
Li5 0.00004 -0.00045 0.00038
Li6 -0.00062 0.00046 0.00014
Li7 -0.00062 0.00019 -0.00021
Li8 0.02536 0.00859 -0.00056
O1 -0.00114 -0.00080 -0.00070
O2 -0.01146 -0.00825 0.00882
O3 -0.00137 -0.00116 -0.00172
F1 0.00427 0.00118 0.00115
F2 0.00076 0.00066 0.00027
F3 0.06312 0.00049 -0.02221
F4 -0.00023 -0.00223 -0.00006
F5 -0.00048 0.00021 0.00082
F6 -0.00074 -0.00054 -0.00041
F7 -0.00026 0.00096 0.00157
F8 0.00142 0.00034 0.00408
F9 0.01109 0.03380 0.00075
F10 0.00091 0.00034 -0.00152
F11 0.00200 -0.00002 -0.00142
F12 -0.00183 -0.00077 0.00090
F13 0.00089 0.00006 0.00063
F14 -0.00046 -0.00084 -0.00023
F15 0.00003 0.00355 -0.00451
F16 -0.00193 0.00046 0.00180
F17 0.00653 0.00109 -0.00519
F18 0.00962 -0.00328 0.00432
F19 0.00104 0.00076 0.00057
F20 0.00007 0.00029 0.00017
F21 0.00093 -0.00081 -0.00002
F22 -0.00208 -0.00013 0.00031
F23 0.00333 0.00386 0.00329
F24 -0.00050 0.00118 -0.00045
F25 -0.18403 -0.06340 0.06107
F26 -0.00029 -0.00026 -0.00079
F27 -0.00044 -0.00015 0.00123
F28 0.00346 -0.00264 -0.00059
F29 0.00090 0.00101 -0.00093
F30 -0.00063 -0.00032 -0.00095
F31 -0.00059 -0.00274 -0.00146
F32 -0.00501 -0.00157 -0.01494
F33 -0.00033 -0.00102 0.00005
F34 -0.00040 0.00097 -0.00037
F35 0.00209 0.00401 -0.00462
F36 0.00039 0.00058 -0.00050
Na1 -0.00019 -0.00058 -0.00026
Na2 0.00018 0.00021 0.00052
Na3 -0.00482 0.00057 0.00166
Na4 0.00167 -0.00229 0.00003
Na5 -0.00073 -0.00044 -0.00018
Na6 0.00432 0.00186 0.00164
Na7 0.00076 -0.00049 0.00028
Si1 -0.00189 -0.00075 0.00721
Si2 0.00272 -0.00007 -0.00140
Si3 0.07261 0.02066 -0.02458
Si4 0.00110 -0.00044 0.00005
Si5 -0.00002 -0.00008 -0.00247
Si6 -0.00086 0.00672 -0.00514
K1 -0.00120 0.00000 0.00045
K2 0.00237 0.00089 -0.00192
K3 -0.00281 -0.00075 -0.00289

F25 moved by -0.01500 0.00001 -0.00002
Li1 0.00034 0.00100 0.00052
Li2 -0.00082 0.00217 0.00025
Li3 -0.00197 0.00154 -0.00097
Li4 -0.00292 0.00098 0.00391
Li5 0.00162 0.00105 0.00008
Li6 -0.00136 -0.00007 -0.00025
Li7 0.00041 0.00020 0.00006
Li8 -0.02632 -0.00924 0.00018
O1 -0.00003 -0.00020 0.00012
O2 0.00722 0.00695 -0.00559
O3 0.00243 -0.00031 0.00399
F1 0.00003 -0.00111 0.00132
F2 0.00019 0.00066 0.00009
F3 -0.06267 0.00126 0.02107
F4 -0.00002 -0.00175 -0.00041
F5 -0.00051 0.00002 0.00054
F6 -0.00071 -0.00061 -0.00023
F7 0.00083 0.00072 0.00106
F8 0.00153 0.00136 0.00284
F9 -0.01174 -0.03344 -0.00342
F10 0.00108 0.00029 -0.00193
F11 0.00004 -0.00022 0.00131
F12 -0.00037 0.00022 0.00066
F13 0.00047 0.00007 0.00047
F14 -0.00025 -0.00101 0.00067
F15 0.00046 -0.00362 0.00365
F16 -0.00037 0.00049 0.00033
F17 -0.00677 -0.00249 0.00780
F18 -0.00761 0.00825 -0.00620
F19 0.00052 -0.00024 0.00023
F20 -0.00076 -0.00125 0.00017
F21 -0.00036 0.00093 0.00076
F22 0.00095 -0.00009 -0.00015
F23 -0.00410 -0.00543 -0.00443
F24 -0.00010 -0.00042 0.00047
F25 0.18174 0.06230 -0.05899
F26 0.00049 0.00043 -0.00077
F27 0.00042 -0.00019 0.00179
F28 -0.00046 -0.00050 -0.00051
F29 0.00004 -0.00056 0.00143
F30 0.00006 0.00038 0.00018
F31 -0.00105 0.00269 -0.00291
F32 0.00422 0.00223 0.01510
F33 0.00037 -0.00145 0.00019
F34 0.00080 0.00005 0.00069
F35 -0.00233 -0.00479 0.00577
F36 -0.00033 0.00224 0.00060
Na1 -0.00002 -0.00106 -0.00093
Na2 -0.00011 -0.00100 -0.00044
Na3 0.00361 -0.00131 -0.00014
Na4 -0.00167 0.00018 0.00024
Na5 0.00038 0.00120 -0.00045
Na6 -0.00314 -0.00353 -0.00165
Na7 -0.00106 0.00077 -0.00061
Si1 0.00453 0.00591 -0.00947
Si2 -0.00345 -0.00064 -0.00377
Si3 -0.06796 -0.02075 0.02495
Si4 0.00105 -0.00237 -0.00037
Si5 -0.00206 0.00094 -0.00368
Si6 -0.00109 -0.00855 0.00399
K1 0.00011 0.00105 -0.00110
K2 -0.00424 0.00063 -0.00016
K3 0.00284 -0.00100 0.00203

F25 moved by -0.00225 0.01483 -0.00002
Li1 0.00028 -0.00051 -0.00016
Li2 -0.00119 -0.00230 -0.00054
Li3 -0.00234 -0.00204 0.00160
Li4 0.00020 -0.00180 -0.00562
Li5 0.00038 -0.00144 0.00051
Li6 -0.00025 -0.00167 -0.00059
Li7 -0.00021 -0.00046 -0.00050
Li8 0.00313 0.00764 -0.00003
O1 -0.00070 -0.00021 0.00026
O2 -0.00951 0.02649 -0.03020
O3 -0.00010 -0.00198 -0.00111
F1 0.00269 -0.00015 0.00024
F2 0.00050 0.00066 0.00069
F3 -0.01236 -0.00993 0.00360
F4 -0.00166 0.00221 -0.00025
F5 -0.00045 0.00163 0.00040
F6 -0.00063 -0.00043 -0.00080
F7 -0.00013 0.00249 0.00249
F8 -0.00157 0.00083 0.00129
F9 0.03012 0.03536 0.00054
F10 0.00104 -0.00003 -0.00141
F11 0.00142 -0.00051 -0.00082
F12 -0.00123 -0.00121 0.00129
F13 0.00083 0.00035 0.00118
F14 -0.00040 -0.00061 0.00034
F15 0.00314 -0.00208 -0.00302
F16 -0.00095 -0.00023 -0.00096
F17 0.00085 -0.00337 0.00096
F18 -0.00349 -0.00077 -0.00133
F19 0.00097 0.00165 0.00057
F20 -0.00005 0.00139 0.00031
F21 0.00015 0.00058 0.00116
F22 -0.00124 0.00363 0.00182
F23 0.00479 0.00173 0.00273
F24 -0.00003 0.00281 -0.00040
F25 -0.03662 -0.12897 0.04650
F26 0.00037 0.00009 0.00060
F27 -0.00002 0.00111 0.00177
F28 0.00099 -0.00109 -0.00078
F29 0.00080 0.00096 -0.00186
F30 -0.00051 0.00051 -0.00070
F31 -0.00346 0.00245 -0.00086
F32 -0.00307 -0.00830 0.01208
F33 -0.00005 -0.00041 -0.00057
F34 0.00059 0.00204 -0.00206
F35 0.00545 0.00297 -0.00696
F36 -0.00019 0.00156 0.00090
Na1 -0.00010 -0.00132 -0.00042
Na2 0.00015 -0.00051 -0.00083
Na3 -0.00068 0.00121 -0.00002
Na4 0.00065 -0.00484 -0.00092
Na5 -0.00044 -0.00083 -0.00004
Na6 0.00047 0.00461 0.00027
Na7 -0.00028 0.00138 0.00195
Si1 -0.00254 0.00606 0.00593
Si2 0.00003 0.00001 0.00084
Si3 0.01327 0.07040 -0.02168
Si4 0.00068 -0.00134 -0.00243
Si5 -0.00070 -0.00296 -0.00343
Si6 0.01421 -0.00387 -0.00166
K1 -0.00054 0.00037 0.00110
K2 0.00050 -0.00002 0.00068
K3 -0.00086 0.00097 -0.00167

F25 moved by 0.00225 -0.01483 0.00002
Li1 -0.00054 0.00294 0.00149
Li2 0.00038 0.00329 0.00039
Li3 0.00078 0.00416 -0.00212
Li4 0.00123 0.00325 0.00781
Li5 0.00127 0.00204 -0.00005
Li6 -0.00174 0.00206 0.00050
Li7 -0.00001 0.00084 0.00034
Li8 -0.00113 -0.00693 -0.00040
O1 -0.00047 -0.00080 -0.00083
O2 0.00492 -0.02689 0.03228
O3 0.00110 0.00052 0.00335
F1 0.00161 0.00026 0.00223
F2 0.00044 0.00065 -0.00034
F3 0.00976 0.01184 -0.00368
F4 0.00137 -0.00615 -0.00020
F5 -0.00053 -0.00141 0.00098
F6 -0.00081 -0.00071 0.00016
F7 0.00070 -0.00082 0.00015
F8 0.00444 0.00083 0.00564
F9 -0.02970 -0.03456 -0.00314
F10 0.00094 0.00066 -0.00203
F11 0.00063 0.00028 0.00067
F12 -0.00097 0.00067 0.00027
F13 0.00053 -0.00022 -0.00008
F14 -0.00031 -0.00124 0.00012
F15 -0.00259 0.00195 0.00217
F16 -0.00135 0.00118 0.00311
F17 -0.00089 0.00208 0.00141
F18 0.00574 0.00548 -0.00035
F19 0.00057 -0.00113 0.00023
F20 -0.00064 -0.00235 0.00003
F21 0.00043 -0.00043 -0.00042
F22 0.00011 -0.00390 -0.00170
F23 -0.00564 -0.00321 -0.00386
F24 -0.00056 -0.00204 0.00041
F25 0.03332 0.12683 -0.04625
F26 -0.00018 0.00008 -0.00218
F27 0.00000 -0.00146 0.00125
F28 0.00202 -0.00209 -0.00033
F29 0.00013 -0.00051 0.00236
F30 -0.00006 -0.00045 -0.00009
F31 0.00176 -0.00250 -0.00349
F32 0.00239 0.00908 -0.01183
F33 0.00010 -0.00206 0.00082
F34 -0.00019 -0.00100 0.00235
F35 -0.00584 -0.00377 0.00821
F36 0.00025 0.00124 -0.00081
Na1 -0.00011 -0.00032 -0.00075
Na2 -0.00008 -0.00028 0.00091
Na3 -0.00052 -0.00199 0.00147
Na4 -0.00064 0.00272 0.00117
Na5 0.00008 0.00160 -0.00060
Na6 0.00069 -0.00613 -0.00003
Na7 -0.00001 -0.00109 -0.00226
Si1 0.00526 -0.00107 -0.00809
Si2 -0.00073 -0.00075 -0.00600
Si3 -0.00892 -0.07234 0.02349
Si4 0.00148 -0.00146 0.00211
Si5 -0.00137 0.00385 -0.00276
Si6 -0.01582 0.00227 0.00033
K1 -0.00055 0.00068 -0.00175
K2 -0.00231 0.00143 -0.00272
K3 0.00086 -0.00270 0.00084

F25 moved by -0.00005 -0.00699 0.01327
Li1 -0.00023 0.00204 0.00157
Li2 -0.00008 0.00199 0.00116
Li3 0.00107 0.00522 -0.00224
Li4 -0.00127 -0.00322 0.00431
Li5 0.00113 0.00161 0.00041
Li6 -0.00137 0.00083 0.00008
Li7 -0.00004 0.00002 -0.00055
Li8 0.00245 -0.00208 0.00672
O1 -0.00060 -0.00018 0.00155
O2 0.00888 -0.04010 0.02959
O3 0.00100 -0.00072 0.00683
F1 0.00051 -0.00100 0.00201
F2 0.00065 0.00130 0.00062
F3 -0.01645 0.00583 -0.00512
F4 0.00235 -0.00730 -0.00104
F5 -0.00057 -0.00108 0.00124
F6 -0.00040 -0.00070 0.00127
F7 0.00028 0.00125 0.00138
F8 0.00503 0.00046 0.00568
F9 -0.01107 -0.01285 -0.01176
F10 0.00108 0.00110 -0.00081
F11 -0.00016 -0.00021 0.00188
F12 -0.00057 0.00072 0.00245
F13 0.00075 0.00028 0.00079
F14 -0.00015 -0.00112 0.00169
F15 -0.00394 -0.00220 0.00147
F16 -0.00082 0.00029 0.00470
F17 -0.00662 -0.00071 0.00511
F18 0.00504 0.00453 -0.00296
F19 0.00077 -0.00039 0.00055
F20 -0.00053 -0.00192 -0.00049
F21 -0.00010 0.00100 0.00039
F22 -0.00018 -0.00121 -0.00211
F23 -0.00117 -0.00034 -0.00416
F24 -0.00074 -0.00153 -0.00003
F25 0.07942 0.11121 -0.15513
F26 0.00060 0.00103 0.00010
F27 -0.00010 -0.00108 0.00160
F28 0.00184 -0.00218 -0.00138
F29 -0.00013 -0.00181 0.00328
F30 -0.00023 0.00021 0.00161
F31 0.00017 -0.00019 -0.00699
F32 -0.01271 0.00789 0.03607
F33 0.00017 -0.00257 0.00128
F34 -0.00001 -0.00229 0.00391
F35 -0.00721 -0.00761 0.00900
F36 -0.00051 0.00296 0.00098
Na1 0.00008 -0.00096 -0.00195
Na2 0.00035 -0.00189 -0.00124
Na3 0.00069 -0.00199 0.00091
Na4 -0.00025 0.00088 0.00197
Na5 0.00021 0.00192 -0.00073
Na6 0.00097 -0.00653 0.00007
Na7 -0.00119 0.00071 -0.00448
Si1 0.00828 0.00484 -0.01247
Si2 -0.00214 0.00058 -0.01259
Si3 -0.02877 -0.05660 0.08708
Si4 0.00079 -0.00423 -0.00271
Si5 -0.00074 0.00251 -0.00596
Si6 -0.01926 0.00358 0.00793
K1 -0.00024 0.00171 -0.00282
K2 -0.00346 0.00321 0.00002
K3 -0.00047 -0.00300 0.00040

F25 moved by 0.00005 0.00699 -0.01327
Li1 -0.00002 0.00040 -0.00023
Li2 -0.00075 -0.00104 -0.00131
Li3 -0.00265 -0.00311 0.00171
Li4 0.00272 0.00465 -0.00233
Li5 0.00053 -0.00101 0.00004
Li6 -0.00061 -0.00045 -0.00020
Li7 -0.00018 0.00036 0.00038
Li8 -0.00044 0.00277 -0.00709
O1 -0.00058 -0.00085 -0.00215
O2 -0.01367 0.04051 -0.02760
O3 -0.00001 -0.00076 -0.00455
F1 0.00379 0.00110 0.00044
F2 0.00030 0.00001 -0.00026
F3 0.01392 -0.00410 0.00516
F4 -0.00267 0.00342 0.00061
F5 -0.00042 0.00130 0.00012
F6 -0.00104 -0.00044 -0.00189
F7 0.00030 0.00043 0.00124
F8 -0.00218 0.00121 0.00125
F9 0.01038 0.01244 0.00919
F10 0.00090 -0.00048 -0.00263
F11 0.00219 -0.00002 -0.00202
F12 -0.00163 -0.00125 -0.00088
F13 0.00061 -0.00016 0.00030
F14 -0.00056 -0.00073 -0.00126
F15 0.00453 0.00211 -0.00229
F16 -0.00147 0.00065 -0.00252
F17 0.00644 -0.00059 -0.00269
F18 -0.00277 0.00015 0.00133
F19 0.00079 0.00092 0.00026
F20 -0.00017 0.00096 0.00083
F21 0.00069 -0.00086 0.00037
F22 -0.00097 0.00101 0.00227
F23 0.00048 -0.00106 0.00311
F24 0.00016 0.00230 0.00006
F25 -0.08737 -0.11751 0.16206
F26 -0.00042 -0.00087 -0.00167
F27 0.00007 0.00073 0.00141
F28 0.00117 -0.00101 0.00030
F29 0.00106 0.00226 -0.00278
F30 -0.00034 -0.00014 -0.00238
F31 -0.00182 0.00005 0.00266
F32 0.01256 -0.00763 -0.03729
F33 -0.00012 0.00009 -0.00105
F34 0.00041 0.00333 -0.00361
F35 0.00675 0.00665 -0.00773
F36 0.00056 -0.00015 -0.00089
Na1 -0.00028 -0.00069 0.00076
Na2 -0.00029 0.00110 0.00132
Na3 -0.00192 0.00123 0.00052
Na4 0.00024 -0.00299 -0.00172
Na5 -0.00056 -0.00115 0.00011
Na6 0.00024 0.00492 0.00006
Na7 0.00091 -0.00042 0.00419
Si1 -0.00551 0.00021 0.01031
Si2 0.00142 -0.00133 0.00736
Si3 0.03837 0.05998 -0.09048
Si4 0.00139 0.00144 0.00240
Si5 -0.00134 -0.00162 -0.00018
Si6 0.01779 -0.00515 -0.00941
K1 -0.00086 -0.00066 0.00217
K2 0.00160 -0.00170 -0.00206
K3 0.00046 0.00125 -0.00122

F26 moved by 0.01500 -0.00001 0.00002
Li1 0.00072 0.00159 -0.00004
Li2 0.00160 0.00053 0.00018
Li3 -0.00094 0.00151 -0.00045
Li4 0.00651 -0.00013 0.00227
Li5 0.00034 0.00004 0.00048
Li6 -0.00341 0.00197 -0.00170
Li7 -0.00430 -0.00238 0.00333
Li8 0.00152 0.00052 0.00000
O1 -0.00684 0.01369 -0.01482
O2 -0.00328 0.00021 0.00163
O3 -0.00048 -0.00144 -0.00002
F1 0.00230 0.00012 0.00145
F2 0.04540 0.01246 0.03051
F3 -0.00038 0.00116 0.00055
F4 -0.00069 -0.00258 -0.00010
F5 0.00006 0.00013 0.00064
F6 0.00140 0.00009 -0.00037
F7 0.00073 0.00068 0.00074
F8 0.00111 0.00025 0.00281
F9 -0.00010 0.00015 -0.00093
F10 0.01603 -0.02591 0.00782
F11 0.00050 0.00035 0.00012
F12 0.00053 -0.00026 -0.00018
F13 -0.00110 -0.00149 0.00432
F14 0.00106 -0.00036 0.00005
F15 0.00075 0.00063 -0.00045
F16 -0.00080 0.00059 0.00106
F17 -0.00045 -0.00038 0.00116
F18 0.00089 0.00205 -0.00101
F19 0.00110 0.00316 -0.00215
F20 -0.00058 -0.00072 0.00037
F21 0.00526 -0.00007 0.00024
F22 -0.00080 -0.00165 0.00599
F23 -0.00091 -0.00121 -0.00458
F24 0.00047 -0.00001 0.00023
F25 -0.00086 0.00052 -0.00024
F26 -0.11727 0.00848 -0.05276
F27 -0.00011 -0.00025 0.00039
F28 0.00136 -0.00163 -0.00053
F29 0.00015 -0.00053 0.00067
F30 0.00322 -0.00540 -0.00242
F31 -0.00115 -0.00018 -0.00186
F32 0.00032 0.00521 0.00347
F33 0.00062 -0.00037 0.00006
F34 0.00060 -0.00018 -0.00014
F35 -0.00056 -0.00034 0.00061
F36 -0.01046 0.00193 0.00053
Na1 0.00459 0.00152 0.00085
Na2 0.00460 0.00005 -0.00010
Na3 -0.00300 -0.00024 0.00233
Na4 -0.00021 -0.00075 -0.00007
Na5 -0.00041 0.00114 -0.00122
Na6 0.00099 -0.00084 0.00017
Na7 0.00200 0.00082 0.00004
Si1 0.00290 0.00287 -0.00146
Si2 -0.00388 0.00175 0.00108
Si3 0.00059 -0.00476 -0.00085
Si4 0.05995 -0.01051 0.01771
Si5 -0.00480 -0.00080 -0.00076
Si6 0.00077 0.00015 -0.00032
K1 -0.00128 0.00062 -0.00029
K2 -0.00128 0.00051 -0.00187
K3 -0.00049 -0.00208 -0.00230

F26 moved by -0.01500 0.00001 -0.00002
Li1 -0.00098 0.00083 0.00136
Li2 -0.00243 0.00044 -0.00032
Li3 -0.00061 0.00062 -0.00008
Li4 -0.00506 0.00148 -0.00048
Li5 0.00131 0.00055 -0.00002
Li6 0.00141 -0.00155 0.00155
Li7 0.00405 0.00279 -0.00351
Li8 0.00043 0.00017 -0.00046
O1 0.00528 -0.01494 0.01450
O2 -0.00120 -0.00113 0.00130
O3 0.00146 -0.00005 0.00224
F1 0.00202 -0.00002 0.00101
F2 -0.04605 -0.01162 -0.03137
F3 -0.00176 0.00063 -0.00075
F4 0.00040 -0.00135 -0.00035
F5 -0.00106 0.00011 0.00072
F6 -0.00283 -0.00125 -0.00027
F7 -0.00019 0.00102 0.00190
F8 0.00178 0.00143 0.00411
F9 -0.00051 -0.00032 -0.00179
F10 -0.01428 0.02715 -0.01146
F11 0.00155 -0.00058 -0.00026
F12 -0.00274 -0.00031 0.00172
F13 0.00250 0.00162 -0.00323
F14 -0.00181 -0.00147 0.00036
F15 -0.00019 -0.00071 -0.00041
F16 -0.00149 0.00034 0.00107
F17 0.00039 -0.00095 0.00126
F18 0.00136 0.00270 -0.00067
F19 0.00047 -0.00265 0.00297
F20 -0.00010 -0.00024 -0.00002
F21 -0.00462 0.00019 0.00054
F22 -0.00038 0.00141 -0.00575
F23 0.00016 -0.00027 0.00353
F24 -0.00105 0.00078 -0.00020
F25 -0.00008 0.00008 -0.00161
F26 0.11910 -0.00943 0.05493
F27 0.00008 -0.00010 0.00268
F28 0.00164 -0.00153 -0.00057
F29 0.00079 0.00098 -0.00020
F30 -0.00374 0.00535 0.00161
F31 -0.00052 0.00009 -0.00247
F32 -0.00091 -0.00452 -0.00352
F33 -0.00061 -0.00214 0.00019
F34 -0.00020 0.00121 0.00043
F35 0.00031 -0.00037 0.00047
F36 0.01053 0.00101 0.00007
Na1 -0.00474 -0.00312 -0.00201
Na2 -0.00344 -0.00078 -0.00017
Na3 0.00176 -0.00053 -0.00087
Na4 0.00022 -0.00138 0.00031
Na5 0.00005 -0.00038 0.00059
Na6 0.00027 -0.00084 -0.00022
Na7 -0.00228 -0.00053 -0.00032
Si1 -0.00022 0.00221 -0.00066
Si2 0.00318 -0.00240 -0.00619
Si3 0.00168 0.00164 0.00494
Si4 -0.05852 0.00889 -0.02062
Si5 0.00292 0.00166 -0.00545
Si6 -0.00239 -0.00186 -0.00099
K1 0.00018 0.00043 -0.00034
K2 -0.00064 0.00111 -0.00026
K3 0.00046 0.00035 0.00146

F26 moved by -0.00225 0.01483 -0.00002
Li1 0.00014 0.00170 0.00201
Li2 -0.00142 0.00111 0.00267
Li3 -0.00058 -0.00052 0.00022
Li4 0.00076 0.01166 0.01449
Li5 0.00047 -0.00079 0.00156
Li6 0.00121 -0.00029 0.00196
Li7 -0.00169 0.00141 -0.00058
Li8 0.00105 0.00044 -0.00090
O1 0.01966 0.02322 -0.03890
O2 -0.00275 0.00111 0.00210
O3 0.00081 0.00154 0.00309
F1 0.00224 0.00083 0.00132
F2 0.00636 -0.00888 0.00318
F3 -0.00052 0.00077 0.00072
F4 -0.00001 -0.00016 -0.00086
F5 0.00023 0.00040 -0.00047
F6 -0.00135 0.00027 0.00034
F7 0.00202 -0.00192 -0.00033
F8 0.00147 0.00218 0.00428
F9 -0.00019 0.00004 -0.00102
F10 -0.02684 0.02541 -0.01420
F11 0.00100 0.00148 0.00113
F12 -0.00190 -0.00055 0.00215
F13 -0.00025 -0.00278 -0.00264
F14 0.00120 -0.00080 0.00017
F15 0.00052 0.00087 -0.00024
F16 -0.00161 0.00135 0.00168
F17 0.00008 -0.00033 0.00198
F18 0.00110 0.00278 -0.00036
F19 0.00498 0.00351 -0.00331
F20 -0.00039 -0.00012 -0.00147
F21 -0.00114 -0.00177 0.00022
F22 -0.00202 -0.00069 -0.00620
F23 -0.00047 -0.00290 0.00126
F24 -0.00037 0.00117 -0.00093
F25 -0.00075 0.00022 0.00001
F26 0.02735 -0.12473 0.04066
F27 0.00010 0.00037 -0.00345
F28 0.00137 -0.00091 -0.00065
F29 0.00035 0.00277 -0.00056
F30 -0.00545 0.00600 0.00170
F31 -0.00101 0.00000 -0.00209
F32 0.00207 0.00393 0.00455
F33 0.00165 0.00255 -0.00074
F34 -0.00005 0.00309 0.00009
F35 -0.00010 0.00035 0.00075
F36 0.00289 -0.00329 0.02336
Na1 -0.00056 0.00599 -0.00074
Na2 0.00107 0.00476 -0.00165
Na3 0.00070 0.00056 -0.00110
Na4 -0.00012 -0.00114 0.00118
Na5 0.00018 -0.00053 0.00128
Na6 0.00129 -0.00052 -0.00130
Na7 -0.00089 -0.00402 -0.00090
Si1 0.00089 -0.00208 -0.00252
Si2 0.00297 -0.00559 -0.00763
Si3 0.00060 -0.00400 -0.00133
Si4 -0.02089 0.06252 -0.02539
Si5 -0.01299 -0.00153 0.00576
Si6 -0.00059 -0.00417 -0.00153
K1 -0.00051 -0.00147 -0.00046
K2 -0.00087 0.00058 -0.00026
K3 -0.00045 -0.00051 -0.00121

F26 moved by 0.00225 -0.01483 0.00002
Li1 -0.00039 0.00073 -0.00069
Li2 0.00059 -0.00015 -0.00285
Li3 -0.00098 0.00265 -0.00075
Li4 0.00073 -0.01047 -0.01228
Li5 0.00119 0.00139 -0.00112
Li6 -0.00323 0.00067 -0.00209
Li7 0.00147 -0.00107 0.00046
Li8 0.00090 0.00026 0.00045
O1 -0.02052 -0.02392 0.03757
O2 -0.00172 -0.00204 0.00083
O3 0.00019 -0.00303 -0.00089
F1 0.00208 -0.00074 0.00113
F2 -0.00498 0.01035 -0.00259
F3 -0.00162 0.00102 -0.00092
F4 -0.00029 -0.00378 0.00042
F5 -0.00122 -0.00017 0.00183
F6 -0.00008 -0.00141 -0.00099
F7 -0.00144 0.00359 0.00296
F8 0.00142 -0.00050 0.00265
F9 -0.00042 -0.00021 -0.00169
F10 0.02785 -0.02401 0.01037
F11 0.00104 -0.00172 -0.00130
F12 -0.00029 0.00002 -0.00060
F13 0.00162 0.00287 0.00375
F14 -0.00192 -0.00106 0.00027
F15 0.00003 -0.00096 -0.00062
F16 -0.00069 -0.00040 0.00045
F17 -0.00015 -0.00100 0.00044
F18 0.00115 0.00196 -0.00132
F19 -0.00352 -0.00303 0.00417
F20 -0.00030 -0.00084 0.00183
F21 0.00173 0.00192 0.00052
F22 0.00090 0.00048 0.00644
F23 -0.00027 0.00142 -0.00236
F24 -0.00021 -0.00040 0.00095
F25 -0.00019 0.00038 -0.00186
F26 -0.02562 0.12465 -0.03895
F27 -0.00013 -0.00072 0.00646
F28 0.00163 -0.00226 -0.00044
F29 0.00059 -0.00232 0.00103
F30 0.00503 -0.00608 -0.00253
F31 -0.00065 -0.00010 -0.00224
F32 -0.00260 -0.00325 -0.00457
F33 -0.00161 -0.00503 0.00098
F34 0.00045 -0.00207 0.00020
F35 -0.00016 -0.00106 0.00033
F36 -0.00287 0.00637 -0.02308
Na1 0.00019 -0.00891 -0.00058
Na2 -0.00103 -0.00558 0.00177
Na3 -0.00193 -0.00130 0.00257
Na4 0.00013 -0.00099 -0.00094
Na5 -0.00054 0.00129 -0.00190
Na6 -0.00004 -0.00116 0.00126
Na7 0.00059 0.00431 0.00062
Si1 0.00178 0.00716 0.00044
Si2 -0.00373 0.00489 0.00257
Si3 0.00167 0.00092 0.00542
Si4 0.02173 -0.06479 0.02241
Si5 0.01095 0.00242 -0.01197
Si6 -0.00103 0.00249 0.00020
K1 -0.00058 0.00252 -0.00017
K2 -0.00105 0.00103 -0.00186
K3 0.00043 -0.00125 0.00035

F26 moved by -0.00005 -0.00699 0.01327
Li1 -0.00063 0.00198 -0.00297
Li2 0.00207 0.00324 -0.00567
Li3 -0.00094 0.00217 -0.00009
Li4 0.00412 0.00350 0.02349
Li5 0.00135 0.00198 -0.00152
Li6 -0.00492 0.00287 -0.00093
Li7 0.00184 -0.00042 0.00430
Li8 0.00135 -0.00166 -0.00270
O1 -0.02564 -0.04392 0.04337
O2 -0.00281 0.00024 0.00175
O3 -0.00030 -0.00070 -0.00048
F1 0.00231 -0.00012 0.00202
F2 0.02001 0.01001 0.00109
F3 -0.00076 0.00176 0.00060
F4 -0.00049 -0.00394 0.00069
F5 -0.00176 -0.00097 0.00253
F6 -0.00036 -0.00089 -0.00183
F7 -0.00247 0.00219 0.00369
F8 0.00119 0.00001 0.00236
F9 -0.00013 0.00084 -0.00009
F10 0.01811 -0.01562 -0.00232
F11 0.00105 -0.00020 -0.00088
F12 -0.00065 0.00139 -0.00103
F13 0.00422 -0.00099 0.00500
F14 -0.00344 -0.00173 -0.00094
F15 0.00076 0.00066 -0.00075
F16 -0.00106 0.00030 0.00080
F17 -0.00039 0.00085 0.00187
F18 0.00116 0.00361 -0.00066
F19 -0.00509 -0.00623 0.00294
F20 -0.00045 -0.00201 0.00322
F21 0.00265 0.00087 -0.00149
F22 0.00439 -0.00364 0.01326
F23 -0.00541 0.00300 0.00622
F24 -0.00017 -0.00095 0.00084
F25 -0.00031 0.00157 0.00011
F26 -0.04810 0.08298 -0.22983
F27 -0.00015 -0.00153 0.00844
F28 0.00173 -0.00214 0.00023
F29 0.00071 -0.00161 0.00103
F30 0.00355 -0.00463 -0.00456
F31 -0.00079 0.00028 0.00080
F32 0.00101 0.00509 0.00060
F33 -0.00280 -0.00730 0.00157
F34 0.00034 -0.00118 -0.00062
F35 -0.00066 -0.00028 0.00220
F36 0.00163 0.01842 0.04183
Na1 0.00090 -0.00120 0.00543
Na2 -0.00480 -0.00414 0.00855
Na3 -0.00041 -0.00236 0.00290
Na4 0.00031 -0.00053 -0.00225
Na5 -0.00071 0.00211 -0.00229
Na6 0.00243 -0.00300 -0.00189
Na7 0.00016 0.00274 0.00284
Si1 0.00197 0.00287 -0.00250
Si2 -0.00217 0.00165 0.00431
Si3 0.00016 -0.00649 -0.00063
Si4 0.02393 -0.04584 0.09149
Si5 0.01709 0.00642 -0.01556
Si6 -0.00040 0.00024 -0.00261
K1 -0.00044 0.00200 0.00062
K2 -0.00152 0.00105 -0.00411
K3 -0.00128 -0.00268 -0.00189

F26 moved by 0.00005 0.00699 -0.01327
Li1 0.00038 0.00045 0.00430
Li2 -0.00286 -0.00225 0.00546
Li3 -0.00062 -0.00005 -0.00043
Li4 -0.00243 -0.00123 -0.01966
Li5 0.00031 -0.00138 0.00198
Li6 0.00289 -0.00247 0.00085
Li7 -0.00206 0.00078 -0.00441
Li8 0.00060 0.00233 0.00224
O1 0.02511 0.04447 -0.04532
O2 -0.00165 -0.00117 0.00117
O3 0.00132 -0.00077 0.00273
F1 0.00201 0.00023 0.00045
F2 -0.01887 -0.00873 -0.00046
F3 -0.00139 0.00003 -0.00081
F4 0.00020 0.00000 -0.00115
F5 0.00079 0.00120 -0.00117
F6 -0.00109 -0.00025 0.00119
F7 0.00307 -0.00054 -0.00105
F8 0.00169 0.00166 0.00455
F9 -0.00048 -0.00101 -0.00263
F10 -0.01632 0.01634 -0.00100
F11 0.00099 -0.00003 0.00075
F12 -0.00156 -0.00191 0.00260
F13 -0.00289 0.00110 -0.00390
F14 0.00277 -0.00013 0.00141
F15 -0.00020 -0.00075 -0.00011
F16 -0.00125 0.00066 0.00135
F17 0.00032 -0.00219 0.00056
F18 0.00109 0.00114 -0.00104
F19 0.00652 0.00664 -0.00211
F20 -0.00025 0.00105 -0.00287
F21 -0.00207 -0.00073 0.00219
F22 -0.00538 0.00337 -0.01278
F23 0.00458 -0.00441 -0.00723
F24 -0.00042 0.00172 -0.00083
F25 -0.00061 -0.00095 -0.00198
F26 0.05405 -0.08959 0.23998
F27 0.00013 0.00118 -0.00546
F28 0.00128 -0.00103 -0.00133
F29 0.00022 0.00207 -0.00055
F30 -0.00411 0.00471 0.00373
F31 -0.00087 -0.00038 -0.00515
F32 -0.00162 -0.00453 -0.00077
F33 0.00288 0.00490 -0.00133
F34 0.00006 0.00223 0.00092
F35 0.00040 -0.00041 -0.00110
F36 -0.00162 -0.01626 -0.04280
Na1 -0.00113 -0.00060 -0.00661
Na2 0.00501 0.00335 -0.00847
Na3 -0.00081 0.00160 -0.00141
Na4 -0.00031 -0.00159 0.00250
Na5 0.00036 -0.00135 0.00165
Na6 -0.00120 0.00133 0.00184
Na7 -0.00044 -0.00244 -0.00315
Si1 0.00069 0.00220 0.00034
Si2 0.00148 -0.00243 -0.00947
Si3 0.00211 0.00343 0.00479
Si4 -0.02836 0.04827 -0.10351
Si5 -0.01931 -0.00551 0.00941
Si6 -0.00124 -0.00192 0.00133
K1 -0.00065 -0.00095 -0.00126
K2 -0.00040 0.00055 0.00198
K3 0.00128 0.00094 0.00102

F27 moved by 0.01500 -0.00001 0.00002
Li1 0.01508 0.00855 0.00578
Li2 -0.00079 0.00269 -0.00291
Li3 -0.00021 0.00106 -0.00048
Li4 0.00099 0.00112 0.00085
Li5 -0.00104 -0.00039 -0.00145
Li6 -0.00043 0.00012 0.00008
Li7 -0.00077 0.00022 -0.00044
Li8 0.00099 0.00058 -0.00012
O1 -0.01069 0.00096 -0.00951
O2 -0.00358 0.00015 0.00186
O3 -0.00042 -0.00115 0.00065
F1 0.00397 0.00106 0.00130
F2 0.00118 0.00153 -0.00067
F3 -0.00098 0.00089 -0.00024
F4 -0.00102 -0.00126 0.00096
F5 0.06867 0.01717 0.01460
F6 -0.00032 -0.00040 0.00018
F7 0.01597 -0.02593 0.01927
F8 0.00150 0.00122 0.00430
F9 -0.00028 -0.00089 -0.00228
F10 0.00102 -0.00012 -0.00252
F11 0.00122 0.00009 0.00001
F12 -0.00111 -0.00186 0.00159
F13 0.00586 0.00438 -0.00663
F14 -0.00005 -0.00134 0.00537
F15 0.00016 0.00001 -0.00022
F16 -0.00134 0.00091 0.00128
F17 0.00025 -0.00052 0.00084
F18 0.00117 0.00311 -0.00054
F19 0.00115 0.00011 0.00177
F20 0.01187 -0.00140 0.00662
F21 0.00050 -0.00015 0.00074
F22 -0.00214 -0.00099 0.00073
F23 -0.00021 -0.00133 -0.00027
F24 0.00049 0.00039 -0.00082
F25 -0.00090 0.00023 -0.00107
F26 0.00001 0.00020 -0.00090
F27 -0.18612 -0.00884 -0.08635
F28 0.00146 -0.00038 0.00077
F29 0.00091 -0.00031 -0.00004
F30 -0.00070 0.00009 0.00011
F31 -0.00260 0.00329 -0.00025
F32 -0.00060 0.00028 0.00007
F33 -0.00349 0.00723 0.01217
F34 -0.00013 0.00107 0.00061
F35 0.00053 -0.00205 -0.00040
F36 -0.00129 0.00214 -0.00043
Na1 0.00008 -0.00095 -0.00102
Na2 0.00085 0.00036 -0.00198
Na3 -0.00114 -0.00034 0.00035
Na4 0.01072 -0.00476 -0.00092
Na5 -0.00884 0.00183 0.00127
Na6 0.00226 0.00027 0.00089
Na7 0.00081 0.00052 -0.00041
Si1 -0.00054 0.00333 0.00018
Si2 0.00083 -0.00023 -0.00380
Si3 0.00226 -0.00130 0.00276
Si4 0.00343 -0.00363 0.00703
Si5 0.07628 -0.00021 0.03714
Si6 0.00062 -0.00380 -0.00425
K1 -0.00145 -0.00055 -0.00160
K2 0.00136 -0.00082 0.00050
K3 -0.00117 -0.00135 -0.00019

F27 moved by -0.01500 0.00001 -0.00002
Li1 -0.01670 -0.00725 -0.00520
Li2 -0.00007 -0.00176 0.00280
Li3 -0.00134 0.00106 -0.00004
Li4 0.00043 0.00036 0.00125
Li5 0.00272 0.00100 0.00195
Li6 -0.00154 0.00026 -0.00019
Li7 0.00055 0.00016 0.00028
Li8 0.00096 0.00011 -0.00033
O1 0.00973 -0.00178 0.00842
O2 -0.00090 -0.00107 0.00106
O3 0.00144 -0.00032 0.00159
F1 0.00035 -0.00093 0.00117
F2 -0.00022 -0.00023 0.00105
F3 -0.00116 0.00089 0.00004
F4 0.00074 -0.00267 -0.00141
F5 -0.06684 -0.01615 -0.01267
F6 -0.00113 -0.00075 -0.00083
F7 -0.01525 0.02703 -0.01629
F8 0.00139 0.00045 0.00261
F9 -0.00034 0.00072 -0.00044
F10 0.00101 0.00075 -0.00092
F11 0.00082 -0.00032 -0.00015
F12 -0.00110 0.00131 -0.00002
F13 -0.00464 -0.00442 0.00796
F14 -0.00072 -0.00051 -0.00492
F15 0.00040 -0.00010 -0.00064
F16 -0.00096 0.00002 0.00086
F17 -0.00031 -0.00082 0.00158
F18 0.00109 0.00164 -0.00114
F19 0.00040 0.00043 -0.00100
F20 -0.01286 0.00046 -0.00653
F21 0.00007 0.00029 0.00000
F22 0.00102 0.00076 -0.00056
F23 -0.00054 -0.00015 -0.00082
F24 -0.00111 0.00038 0.00082
F25 -0.00004 0.00038 -0.00079
F26 0.00020 0.00001 -0.00071
F27 0.18181 0.01010 0.08504
F28 0.00156 -0.00282 -0.00189
F29 0.00003 0.00078 0.00053
F30 0.00013 -0.00003 -0.00089
F31 0.00098 -0.00332 -0.00404
F32 0.00001 0.00034 -0.00017
F33 0.00330 -0.00985 -0.01212
F34 0.00053 -0.00004 -0.00032
F35 -0.00077 0.00136 0.00149
F36 0.00137 0.00068 0.00054
Na1 -0.00030 -0.00069 -0.00016
Na2 -0.00076 -0.00116 0.00207
Na3 -0.00008 -0.00042 0.00112
Na4 -0.01018 0.00218 0.00072
Na5 0.00854 -0.00112 -0.00195
Na6 -0.00103 -0.00195 -0.00093
Na7 -0.00112 -0.00022 0.00014
Si1 0.00318 0.00172 -0.00233
Si2 -0.00154 -0.00047 -0.00136
Si3 0.00001 -0.00178 0.00136
Si4 -0.00157 0.00072 -0.00748
Si5 -0.07557 0.00090 -0.03795
Si6 -0.00230 0.00210 0.00295
K1 0.00038 0.00160 0.00096
K2 -0.00324 0.00247 -0.00262
K3 0.00117 -0.00037 -0.00066

F27 moved by -0.00225 0.01483 -0.00002
Li1 0.00796 0.01455 0.00417
Li2 0.00076 0.00051 0.00195
Li3 -0.00045 0.00118 -0.00119
Li4 0.00091 0.00004 0.00214
Li5 0.00090 0.00120 0.00049
Li6 -0.00150 0.00072 0.00079
Li7 -0.00012 -0.00010 0.00042
Li8 0.00122 -0.00106 0.00040
O1 0.00187 -0.00746 -0.01339
O2 -0.00309 0.00034 0.00295
O3 0.00084 0.00121 0.00175
F1 0.00212 0.00075 0.00149
F2 0.00080 0.00096 -0.00046
F3 -0.00133 0.00185 -0.00031
F4 -0.00022 -0.00264 0.00114
F5 0.00876 -0.00937 0.00186
F6 -0.00073 0.00016 -0.00027
F7 -0.02927 0.02349 -0.02122
F8 0.00171 0.00092 0.00445
F9 -0.00069 0.00129 -0.00010
F10 0.00197 -0.00021 -0.00242
F11 0.00087 0.00072 0.00016
F12 -0.00115 0.00249 -0.00019
F13 0.00282 -0.00076 -0.00057
F14 -0.00030 -0.00497 -0.00014
F15 -0.00009 0.00002 0.00022
F16 -0.00145 0.00226 0.00185
F17 -0.00041 0.00127 0.00080
F18 0.00167 0.00379 -0.00012
F19 0.00068 0.00010 -0.00013
F20 -0.00346 -0.00316 -0.00194
F21 0.00042 0.00023 -0.00039
F22 -0.00045 0.00054 -0.00276
F23 -0.00067 -0.00009 -0.00129
F24 -0.00063 -0.00048 0.00036
F25 -0.00038 0.00160 -0.00125
F26 0.00005 0.00063 -0.00204
F27 0.01802 -0.09462 0.01156
F28 0.00258 -0.00205 0.00046
F29 -0.00008 0.00085 0.00098
F30 -0.00025 0.00054 -0.00050
F31 0.00121 0.00780 0.00555
F32 -0.00046 0.00065 -0.00029
F33 0.01323 0.01333 0.02999
F34 -0.00003 0.00153 0.00096
F35 -0.00192 0.00247 0.00143
F36 0.00090 0.00182 -0.00116
Na1 -0.00012 -0.00133 -0.00034
Na2 0.00021 -0.00083 0.00246
Na3 -0.00072 -0.00068 0.00103
Na4 -0.00395 0.00607 0.00130
Na5 0.00169 0.00173 -0.00108
Na6 0.00049 -0.00441 0.00007
Na7 0.00067 0.00120 -0.00189
Si1 0.00312 -0.00231 -0.00308
Si2 -0.00032 -0.00503 -0.00307
Si3 0.00199 -0.00420 0.00110
Si4 -0.00229 -0.00217 0.00335
Si5 -0.01717 0.05394 -0.01662
Si6 -0.00232 -0.00217 -0.00804
K1 -0.00146 0.00031 -0.00156
K2 -0.00298 -0.00269 0.00046
K3 0.00014 -0.00232 -0.00038

F27 moved by 0.00225 -0.01483 0.00002
Li1 -0.00862 -0.01213 -0.00305
Li2 -0.00157 0.00046 -0.00208
Li3 -0.00111 0.00093 0.00067
Li4 0.00053 0.00144 -0.00003
Li5 0.00076 -0.00061 -0.00003
Li6 -0.00049 -0.00034 -0.00089
Li7 -0.00010 0.00048 -0.00057
Li8 0.00074 0.00175 -0.00085
O1 -0.00299 0.00667 0.01251
O2 -0.00137 -0.00126 -0.00004
O3 0.00018 -0.00268 0.00050
F1 0.00217 -0.00067 0.00098
F2 0.00016 0.00037 0.00082
F3 -0.00081 -0.00006 0.00009
F4 -0.00007 -0.00128 -0.00161
F5 -0.01026 0.00940 -0.00059
F6 -0.00071 -0.00131 -0.00037
F7 0.03082 -0.02246 0.02455
F8 0.00117 0.00076 0.00246
F9 0.00008 -0.00145 -0.00262
F10 0.00004 0.00083 -0.00105
F11 0.00117 -0.00096 -0.00030
F12 -0.00105 -0.00305 0.00176
F13 -0.00145 0.00091 0.00168
F14 -0.00043 0.00313 0.00055
F15 0.00065 -0.00010 -0.00109
F16 -0.00085 -0.00132 0.00029
F17 0.00033 -0.00261 0.00163
F18 0.00058 0.00094 -0.00158
F19 0.00087 0.00043 0.00092
F20 0.00273 0.00219 0.00228
F21 0.00016 -0.00009 0.00113
F22 -0.00068 -0.00076 0.00287
F23 -0.00009 -0.00139 0.00020
F24 0.00004 0.00126 -0.00034
F25 -0.00055 -0.00099 -0.00062
F26 0.00016 -0.00042 0.00042
F27 -0.01845 0.09468 -0.00849
F28 0.00041 -0.00112 -0.00156
F29 0.00101 -0.00040 -0.00050
F30 -0.00032 -0.00048 -0.00029
F31 -0.00292 -0.00813 -0.01008
F32 -0.00012 -0.00003 0.00019
F33 -0.01290 -0.01559 -0.02915
F34 0.00043 -0.00048 -0.00066
F35 0.00163 -0.00313 -0.00032
F36 -0.00084 0.00103 0.00127
Na1 -0.00009 -0.00032 -0.00083
Na2 -0.00013 0.00003 -0.00237
Na3 -0.00050 -0.00007 0.00045
Na4 0.00435 -0.00841 -0.00139
Na5 -0.00200 -0.00096 0.00044
Na6 0.00075 0.00274 -0.00012
Na7 -0.00096 -0.00090 0.00161
Si1 -0.00042 0.00738 0.00092
Si2 -0.00038 0.00431 -0.00211
Si3 0.00026 0.00110 0.00302
Si4 0.00430 -0.00077 -0.00366
Si5 0.01491 -0.05270 0.01026
Si6 0.00071 0.00045 0.00683
K1 0.00036 0.00075 0.00093
K2 0.00105 0.00435 -0.00259
K3 -0.00015 0.00058 -0.00048

F27 moved by -0.00005 -0.00699 0.01327
Li1 -0.00435 -0.00563 0.00540
Li2 -0.00308 0.00303 -0.00393
Li3 -0.00018 0.00001 -0.00182
Li4 0.00032 0.00238 -0.00203
Li5 0.00024 -0.00054 -0.00147
Li6 0.00027 0.00094 -0.00301
Li7 -0.00010 0.00111 -0.00162
Li8 0.00078 0.00104 -0.00030
O1 -0.01090 -0.01550 0.05204
O2 -0.00350 0.00140 0.00237
O3 -0.00007 -0.00174 0.00038
F1 0.00225 -0.00028 0.00027
F2 -0.00054 -0.00060 0.00073
F3 -0.00081 0.00049 0.00047
F4 0.00016 0.00123 0.00211
F5 -0.00078 0.00509 -0.01051
F6 -0.00041 -0.00076 0.00047
F7 0.02697 -0.02262 0.01129
F8 0.00177 0.00200 0.00504
F9 -0.00049 0.00008 -0.00216
F10 -0.00297 0.00066 0.00029
F11 0.00112 -0.00041 -0.00042
F12 -0.00106 -0.00269 0.00167
F13 -0.00397 -0.00071 -0.00246
F14 0.00370 0.00109 0.00153
F15 0.00018 0.00044 0.00021
F16 -0.00092 0.00025 0.00035
F17 0.00026 -0.00156 0.00068
F18 0.00125 0.00316 -0.00046
F19 0.00115 -0.00037 0.00263
F20 0.00886 0.00020 0.00258
F21 0.00010 -0.00097 0.00222
F22 -0.00081 -0.00408 0.00537
F23 0.00006 -0.00194 0.00079
F24 -0.00120 0.00105 0.00172
F25 -0.00073 -0.00010 -0.00057
F26 -0.00091 -0.00478 0.00433
F27 -0.07363 0.04263 -0.17551
F28 0.00170 -0.00020 0.00012
F29 0.00025 0.00105 -0.00095
F30 -0.00056 -0.00025 0.00102
F31 -0.00104 0.00359 -0.00316
F32 -0.00010 0.00112 0.00226
F33 0.00625 0.01244 0.00563
F34 0.00003 0.00129 0.00075
F35 0.00125 -0.00242 -0.00144
F36 -0.00114 -0.00208 -0.00107
Na1 -0.00009 0.00035 -0.00201
Na2 -0.00151 0.00211 -0.00286
Na3 -0.00062 -0.00018 -0.00080
Na4 0.00177 -0.00405 0.00458
Na5 -0.00187 -0.00041 0.00297
Na6 0.00122 0.00110 0.00196
Na7 0.00103 -0.00280 -0.00209
Si1 0.00047 0.00434 0.00302
Si2 0.00011 0.00102 -0.00401
Si3 0.00175 -0.00273 0.00009
Si4 0.01905 0.01256 -0.00101
Si5 0.03557 -0.02601 0.10110
Si6 -0.00101 -0.00712 -0.00364
K1 -0.00133 -0.00071 -0.00091
K2 0.00120 0.00492 0.00103
K3 -0.00029 0.00003 0.00067

F27 moved by 0.00005 0.00699 -0.01327
Li1 0.00425 0.00824 -0.00414
Li2 0.00230 -0.00208 0.00380
Li3 -0.00138 0.00212 0.00131
Li4 0.00112 -0.00092 0.00411
Li5 0.00141 0.00115 0.00192
Li6 -0.00228 -0.00055 0.00293
Li7 -0.00012 -0.00072 0.00148
Li8 0.00118 -0.00036 -0.00016
O1 0.00948 0.01412 -0.05075
O2 -0.00098 -0.00231 0.00057
O3 0.00108 0.00025 0.00185
F1 0.00206 0.00036 0.00220
F2 0.00149 0.00192 -0.00040
F3 -0.00133 0.00130 -0.00067
F4 -0.00046 -0.00521 -0.00259
F5 -0.00082 -0.00500 0.01179
F6 -0.00103 -0.00039 -0.00112
F7 -0.02570 0.02375 -0.00857
F8 0.00111 -0.00032 0.00188
F9 -0.00012 -0.00024 -0.00055
F10 0.00491 -0.00002 -0.00375
F11 0.00093 0.00017 0.00028
F12 -0.00114 0.00213 -0.00011
F13 0.00530 0.00086 0.00348
F14 -0.00440 -0.00291 -0.00113
F15 0.00038 -0.00052 -0.00108
F16 -0.00138 0.00069 0.00179
F17 -0.00033 0.00022 0.00174
F18 0.00101 0.00161 -0.00122
F19 0.00039 0.00089 -0.00183
F20 -0.00970 -0.00119 -0.00220
F21 0.00049 0.00110 -0.00149
F22 -0.00032 0.00393 -0.00531
F23 -0.00084 0.00046 -0.00187
F24 0.00063 -0.00029 -0.00170
F25 -0.00021 0.00072 -0.00128
F26 0.00107 0.00489 -0.00589
F27 0.06741 -0.04258 0.16903
F28 0.00131 -0.00298 -0.00120
F29 0.00069 -0.00060 0.00143
F30 0.00000 0.00030 -0.00182
F31 -0.00061 -0.00361 -0.00108
F32 -0.00048 -0.00047 -0.00233
F33 -0.00624 -0.01491 -0.00564
F34 0.00037 -0.00026 -0.00047
F35 -0.00152 0.00172 0.00254
F36 0.00120 0.00488 0.00112
Na1 -0.00011 -0.00198 0.00085
Na2 0.00156 -0.00289 0.00295
Na3 -0.00060 -0.00059 0.00227
Na4 -0.00173 0.00190 -0.00439
Na5 0.00150 0.00119 -0.00360
Na6 0.00003 -0.00279 -0.00199
Na7 -0.00131 0.00305 0.00182
Si1 0.00221 0.00077 -0.00516
Si2 -0.00082 -0.00171 -0.00112
Si3 0.00051 -0.00041 0.00399
Si4 -0.01672 -0.01528 0.00091
Si5 -0.03141 0.02721 -0.09933
Si6 -0.00060 0.00544 0.00226
K1 0.00024 0.00176 0.00029
K2 -0.00313 -0.00329 -0.00320
K3 0.00028 -0.00177 -0.00151

F28 moved by 0.01500 -0.00001 0.00002
Li1 0.00965 -0.00025 0.00203
Li2 0.00148 0.00195 -0.00071
Li3 -0.00766 0.00156 0.00027
Li4 0.00057 0.00111 0.00115
Li5 0.00543 -0.00010 -0.00139
Li6 -0.00286 -0.00030 -0.00037
Li7 -0.00050 0.00104 -0.00086
Li8 0.00034 0.00255 -0.00134
O1 -0.00078 -0.00052 -0.00029
O2 0.00917 -0.00577 0.00033
O3 0.00079 -0.00083 0.00107
F1 0.00172 -0.00047 0.00093
F2 0.00006 0.00035 0.00013
F3 -0.00069 0.00245 -0.00035
F4 0.04837 0.01935 -0.01902
F5 0.00052 0.00028 0.00011
F6 0.00044 -0.00057 0.00059
F7 0.00117 0.00165 0.00208
F8 0.00529 -0.00879 -0.01700
F9 0.00557 0.00228 -0.00119
F10 0.00109 -0.00050 -0.00250
F11 0.00047 0.00002 0.00007
F12 -0.00046 -0.00030 0.00081
F13 -0.00043 0.00027 -0.00121
F14 -0.00016 -0.00070 0.00033
F15 0.00980 0.00601 0.00183
F16 -0.00073 0.00060 0.00103
F17 -0.00050 -0.00161 0.00219
F18 0.00396 -0.01989 -0.00139
F19 -0.00133 -0.00245 0.00248
F20 -0.00379 -0.00845 -0.00297
F21 0.00060 -0.00036 0.00062
F22 -0.00068 0.00053 0.00027
F23 -0.00038 -0.00261 -0.00059
F24 0.00684 -0.00153 0.00125
F25 0.00148 0.00007 -0.00066
F26 -0.00005 -0.00007 -0.00061
F27 -0.00007 0.00093 0.00230
F28 -0.25776 0.07067 0.02451
F29 0.00027 0.00040 -0.00072
F30 0.00075 0.00046 -0.00121
F31 0.04796 -0.01159 0.03753
F32 0.00156 0.00041 -0.00023
F33 0.00035 -0.00118 0.00009
F34 0.00138 0.00079 -0.00027
F35 -0.00006 -0.00090 0.00028
F36 -0.00074 0.00185 0.00081
Na1 0.00111 -0.00152 -0.00035
Na2 -0.00022 -0.00048 -0.00013
Na3 0.00086 0.00029 0.00105
Na4 -0.00585 -0.00235 -0.00040
Na5 -0.00022 0.00128 0.00119
Na6 -0.00102 0.00060 -0.00196
Na7 -0.00155 0.00091 0.00101
Si1 0.00212 0.00336 -0.00077
Si2 -0.00309 -0.00075 -0.00232
Si3 -0.01306 -0.00488 0.00179
Si4 0.00270 -0.00140 0.00099
Si5 -0.00245 -0.00085 -0.00363
Si6 0.13365 -0.04028 -0.02550
K1 0.00041 -0.00008 -0.00194
K2 -0.00130 0.00083 -0.00099
K3 0.00055 -0.00254 0.00167

F28 moved by -0.01500 0.00001 -0.00002
Li1 -0.00981 0.00278 -0.00048
Li2 -0.00230 -0.00095 0.00054
Li3 0.00613 0.00057 -0.00076
Li4 0.00088 0.00038 0.00093
Li5 -0.00420 0.00128 0.00174
Li6 0.00088 0.00066 0.00027
Li7 0.00026 -0.00066 0.00070
Li8 0.00163 -0.00188 0.00090
O1 -0.00041 -0.00049 -0.00030
O2 -0.01370 0.00482 0.00258
O3 0.00020 -0.00066 0.00115
F1 0.00260 0.00057 0.00153
F2 0.00089 0.00097 0.00023
F3 -0.00144 -0.00070 0.00015
F4 -0.04716 -0.02239 0.01786
F5 -0.00151 -0.00004 0.00125
F6 -0.00188 -0.00058 -0.00124
F7 -0.00060 0.00005 0.00057
F8 -0.00263 0.01046 0.02393
F9 -0.00626 -0.00251 -0.00152
F10 0.00089 0.00113 -0.00094
F11 0.00158 -0.00026 -0.00021
F12 -0.00174 -0.00025 0.00076
F13 0.00179 -0.00014 0.00228
F14 -0.00055 -0.00114 0.00011
F15 -0.00941 -0.00626 -0.00281
F16 -0.00156 0.00035 0.00110
F17 0.00043 0.00027 0.00023
F18 -0.00193 0.02470 -0.00032
F19 0.00291 0.00294 -0.00166
F20 0.00321 0.00736 0.00325
F21 -0.00002 0.00050 0.00012
F22 -0.00048 -0.00075 -0.00011
F23 -0.00039 0.00113 -0.00048
F24 -0.00747 0.00237 -0.00125
F25 -0.00244 0.00052 -0.00119
F26 0.00023 0.00023 -0.00096
F27 0.00002 -0.00126 0.00071
F28 0.24467 -0.06779 -0.02201
F29 0.00067 0.00005 0.00121
F30 -0.00132 -0.00039 0.00040
F31 -0.04822 0.01108 -0.04040
F32 -0.00216 0.00020 0.00015
F33 -0.00031 -0.00129 0.00014
F34 -0.00099 0.00025 0.00055
F35 -0.00020 0.00018 0.00080
F36 0.00079 0.00096 -0.00072
Na1 -0.00131 -0.00011 -0.00084
Na2 0.00029 -0.00031 0.00022
Na3 -0.00210 -0.00106 0.00041
Na4 0.00588 0.00020 0.00062
Na5 -0.00015 -0.00053 -0.00181
Na6 0.00227 -0.00226 0.00191
Na7 0.00129 -0.00063 -0.00130
Si1 0.00056 0.00174 -0.00135
Si2 0.00239 0.00004 -0.00282
Si3 0.01540 0.00190 0.00232
Si4 -0.00052 -0.00140 -0.00129
Si5 0.00040 0.00169 -0.00251
Si6 -0.12117 0.03160 0.01993
K1 -0.00153 0.00113 0.00130
K2 -0.00061 0.00079 -0.00113
K3 -0.00059 0.00081 -0.00251

F28 moved by -0.00225 0.01483 -0.00002
Li1 -0.00656 0.00441 -0.00695
Li2 -0.00206 -0.00415 0.00079
Li3 0.00026 0.00378 0.00064
Li4 0.00104 -0.00111 0.00083
Li5 -0.00533 0.01673 -0.00059
Li6 -0.00053 -0.00098 0.00067
Li7 0.00085 -0.00123 0.00136
Li8 0.00292 -0.00426 0.00255
O1 -0.00057 -0.00043 0.00052
O2 -0.00866 -0.00267 0.00219
O3 -0.00016 -0.00092 0.00023
F1 0.00254 0.00116 0.00150
F2 0.00069 0.00110 -0.00009
F3 0.00013 0.00093 -0.00011
F4 0.01781 -0.00634 -0.00600
F5 -0.00126 0.00012 0.00177
F6 -0.00167 -0.00096 -0.00162
F7 0.00003 -0.00005 0.00123
F8 -0.01071 0.00207 0.02690
F9 -0.00169 -0.00210 -0.00240
F10 0.00049 0.00158 -0.00037
F11 0.00139 -0.00027 -0.00072
F12 -0.00124 -0.00015 0.00009
F13 0.00136 -0.00063 0.00270
F14 -0.00019 -0.00091 0.00089
F15 0.00128 -0.00131 0.00081
F16 -0.00120 0.00036 0.00063
F17 -0.00022 0.00103 -0.00115
F18 -0.02560 0.05421 -0.00019
F19 0.00095 0.00565 -0.00365
F20 -0.00239 0.01742 0.00968
F21 0.00013 0.00154 0.00014
F22 -0.00011 0.00149 -0.00005
F23 -0.00097 0.00371 -0.00034
F24 -0.00410 0.00087 -0.00096
F25 -0.00181 0.00069 -0.00145
F26 0.00007 0.00078 -0.00109
F27 0.00120 -0.00062 0.00280
F28 0.10541 -0.14552 -0.01498
F29 0.00049 0.00011 0.00133
F30 -0.00029 -0.00017 -0.00145
F31 -0.02137 -0.00845 -0.01786
F32 -0.00060 0.00119 0.00065
F33 -0.00010 -0.00084 0.00073
F34 -0.00029 -0.00043 0.00014
F35 -0.00041 0.00085 0.00073
F36 0.00048 0.00084 -0.00059
Na1 -0.00090 -0.00076 0.00114
Na2 0.00009 -0.00073 0.00013
Na3 -0.00220 -0.00379 -0.00112
Na4 0.00200 0.00094 -0.00087
Na5 0.00028 -0.00079 -0.00287
Na6 0.00157 -0.00096 0.00178
Na7 0.00115 -0.00030 -0.00183
Si1 0.00144 0.00054 -0.00007
Si2 0.00096 0.00089 -0.00026
Si3 0.00408 -0.00069 0.00267
Si4 0.00038 -0.00202 -0.00185
Si5 -0.00112 0.00122 -0.00582
Si6 -0.04383 0.06716 0.00979
K1 -0.00146 0.00164 -0.00074
K2 -0.00095 -0.00045 -0.00111
K3 -0.00086 -0.00006 0.00110

F28 moved by 0.00225 -0.01483 0.00002
Li1 0.00627 -0.00183 0.00834
Li2 0.00119 0.00509 -0.00093
Li3 -0.00176 -0.00166 -0.00118
Li4 0.00037 0.00258 0.00126
Li5 0.00577 -0.01437 0.00067
Li6 -0.00143 0.00138 -0.00077
Li7 -0.00106 0.00161 -0.00150
Li8 -0.00099 0.00496 -0.00305
O1 -0.00060 -0.00059 -0.00112
O2 0.00416 0.00183 0.00073
O3 0.00117 -0.00056 0.00202
F1 0.00178 -0.00105 0.00098
F2 0.00026 0.00022 0.00044
F3 -0.00228 0.00087 -0.00009
F4 -0.01843 0.00209 0.00566
F5 0.00026 0.00011 -0.00040
F6 0.00021 -0.00020 0.00097
F7 0.00054 0.00172 0.00140
F8 0.01362 -0.00015 -0.02010
F9 0.00108 0.00193 -0.00032
F10 0.00149 -0.00094 -0.00308
F11 0.00066 0.00003 0.00058
F12 -0.00097 -0.00040 0.00147
F13 0.00000 0.00075 -0.00161
F14 -0.00052 -0.00093 -0.00045
F15 -0.00072 0.00125 -0.00167
F16 -0.00111 0.00059 0.00151
F17 0.00015 -0.00236 0.00358
F18 0.02898 -0.05165 -0.00153
F19 0.00061 -0.00504 0.00438
F20 0.00163 -0.01785 -0.00903
F21 0.00044 -0.00141 0.00059
F22 -0.00102 -0.00172 0.00021
F23 0.00023 -0.00521 -0.00075
F24 0.00342 -0.00010 0.00096
F25 0.00089 -0.00006 -0.00041
F26 0.00012 -0.00061 -0.00050
F27 -0.00122 0.00027 0.00022
F28 -0.10637 0.14305 0.01548
F29 0.00045 0.00034 -0.00083
F30 -0.00029 0.00023 0.00067
F31 0.01942 0.00869 0.01336
F32 0.00002 -0.00053 -0.00073
F33 0.00015 -0.00162 -0.00049
F34 0.00068 0.00146 0.00017
F35 0.00016 -0.00155 0.00037
F36 -0.00041 0.00196 0.00067
Na1 0.00067 -0.00086 -0.00231
Na2 -0.00002 -0.00005 -0.00004
Na3 0.00100 0.00302 0.00261
Na4 -0.00194 -0.00304 0.00114
Na5 -0.00063 0.00154 0.00221
Na6 -0.00032 -0.00073 -0.00180
Na7 -0.00142 0.00056 0.00153
Si1 0.00122 0.00453 -0.00209
Si2 -0.00165 -0.00160 -0.00490
Si3 -0.00183 -0.00248 0.00144
Si4 0.00177 -0.00077 0.00156
Si5 -0.00095 -0.00035 -0.00033
Si6 0.04695 -0.07019 -0.01242
K1 0.00036 -0.00059 0.00008
K2 -0.00097 0.00205 -0.00101
K3 0.00085 -0.00169 -0.00192

F28 moved by -0.00005 -0.00699 0.01327
Li1 -0.00176 -0.00634 -0.00050
Li2 -0.00028 0.00212 0.00141
Li3 0.00034 -0.00017 -0.00041
Li4 0.00057 0.00147 0.00127
Li5 0.00430 -0.00995 0.00755
Li6 -0.00079 0.00135 -0.00011
Li7 -0.00078 0.00145 -0.00114
Li8 0.00015 0.00248 -0.00087
O1 -0.00046 0.00010 0.00064
O2 -0.00277 0.00236 -0.00349
O3 0.00083 -0.00130 0.00268
F1 0.00216 -0.00039 0.00187
F2 0.00016 0.00023 0.00135
F3 -0.00183 0.00063 -0.00113
F4 -0.03060 -0.00859 0.00028
F5 -0.00027 0.00061 0.00071
F6 0.00002 -0.00093 0.00086
F7 0.00051 0.00191 0.00237
F8 -0.01732 0.02034 0.02676
F9 -0.00139 -0.00087 -0.00318
F10 0.00071 0.00105 -0.00092
F11 0.00073 -0.00055 0.00143
F12 -0.00124 -0.00116 0.00199
F13 0.00088 0.00066 0.00277
F14 0.00000 -0.00038 0.00079
F15 0.00253 0.00245 -0.00235
F16 -0.00129 0.00021 0.00204
F17 0.00031 -0.00249 0.00294
F18 0.01355 -0.02101 -0.00983
F19 0.00136 -0.00496 0.00163
F20 -0.00034 0.00140 -0.00345
F21 0.00040 -0.00073 0.00047
F22 -0.00067 -0.00118 -0.00041
F23 -0.00011 -0.00255 -0.00110
F24 0.00026 0.00001 -0.00104
F25 -0.00002 -0.00006 -0.00166
F26 0.00014 -0.00032 0.00007
F27 0.00060 0.00104 0.00207
F28 -0.00947 0.05055 -0.08042
F29 0.00036 -0.00022 0.00163
F30 -0.00055 -0.00038 0.00077
F31 0.04481 -0.00334 0.01557
F32 -0.00026 0.00061 -0.00065
F33 0.00011 -0.00059 0.00064
F34 0.00010 0.00027 0.00105
F35 -0.00004 -0.00083 0.00108
F36 -0.00002 0.00158 0.00161
Na1 0.00042 0.00068 -0.00266
Na2 -0.00005 -0.00013 -0.00061
Na3 -0.00020 0.00013 0.00209
Na4 -0.00073 -0.00302 0.00216
Na5 -0.00004 -0.00038 -0.00063
Na6 -0.00048 0.00057 -0.00201
Na7 0.00110 -0.00111 -0.00085
Si1 0.00124 0.00501 -0.00507
Si2 -0.00077 0.00097 -0.00641
Si3 0.00137 -0.00233 0.00809
Si4 0.00107 -0.00183 -0.00443
Si5 -0.00169 -0.00197 -0.00498
Si6 -0.00322 -0.02420 0.04894
K1 -0.00197 -0.00036 -0.00274
K2 -0.00094 0.00122 -0.00105
K3 0.00133 0.00106 -0.00357

F28 moved by 0.00005 0.00699 -0.01327
Li1 0.00149 0.00878 0.00195
Li2 -0.00057 -0.00116 -0.00158
Li3 -0.00185 0.00229 -0.00012
Li4 0.00086 0.00001 0.00082
Li5 -0.00305 0.01102 -0.00702
Li6 -0.00118 -0.00096 0.00000
Li7 0.00057 -0.00108 0.00099
Li8 0.00180 -0.00181 0.00043
O1 -0.00071 -0.00111 -0.00123
O2 -0.00179 -0.00324 0.00641
O3 0.00017 -0.00019 -0.00045
F1 0.00216 0.00049 0.00059
F2 0.00078 0.00109 -0.00099
F3 -0.00032 0.00114 0.00092
F4 0.03054 0.00465 -0.00054
F5 -0.00072 -0.00037 0.00065
F6 -0.00148 -0.00022 -0.00151
F7 0.00006 -0.00023 0.00026
F8 0.02052 -0.01910 -0.02012
F9 0.00075 0.00068 0.00044
F10 0.00127 -0.00041 -0.00251
F11 0.00132 0.00030 -0.00158
F12 -0.00097 0.00060 -0.00042
F13 0.00049 -0.00052 -0.00166
F14 -0.00072 -0.00147 -0.00035
F15 -0.00198 -0.00255 0.00151
F16 -0.00101 0.00073 0.00009
F17 -0.00037 0.00115 -0.00053
F18 -0.01123 0.02569 0.00789
F19 0.00019 0.00560 -0.00086
F20 -0.00032 -0.00241 0.00377
F21 0.00017 0.00087 0.00027
F22 -0.00047 0.00095 0.00057
F23 -0.00065 0.00108 0.00003
F24 -0.00089 0.00077 0.00105
F25 -0.00093 0.00067 -0.00021
F26 0.00006 0.00049 -0.00165
F27 -0.00062 -0.00138 0.00094
F28 0.01188 -0.05398 0.07915
F29 0.00057 0.00067 -0.00115
F30 -0.00002 0.00044 -0.00155
F31 -0.04559 0.00333 -0.01982
F32 -0.00033 0.00003 0.00057
F33 -0.00007 -0.00187 -0.00040
F34 0.00029 0.00077 -0.00075
F35 -0.00021 0.00012 0.00000
F36 0.00009 0.00122 -0.00152
Na1 -0.00065 -0.00231 0.00149
Na2 0.00012 -0.00065 0.00069
Na3 -0.00104 -0.00091 -0.00063
Na4 0.00077 0.00089 -0.00190
Na5 -0.00032 0.00112 0.00000
Na6 0.00172 -0.00224 0.00198
Na7 -0.00138 0.00138 0.00054
Si1 0.00142 0.00008 0.00295
Si2 0.00009 -0.00168 0.00125
Si3 0.00095 -0.00077 -0.00395
Si4 0.00108 -0.00097 0.00410
Si5 -0.00039 0.00281 -0.00116
Si6 0.00113 0.02262 -0.04997
K1 0.00088 0.00142 0.00211
K2 -0.00098 0.00039 -0.00107
K3 -0.00132 -0.00276 0.00270

F29 moved by 0.01500 -0.00001 0.00002
Li1 0.00032 0.00135 0.00090
Li2 0.00007 0.00075 0.00019
Li3 -0.00120 0.00098 -0.00130
Li4 0.00080 0.00080 0.00105
Li5 0.00072 0.00029 0.00028
Li6 -0.00127 0.00000 -0.00049
Li7 -0.00044 0.00036 -0.00004
Li8 0.00254 -0.00024 0.00019
O1 -0.00031 -0.00227 -0.00021
O2 -0.00244 -0.00041 0.00195
O3 0.00647 0.02492 -0.00042
F1 0.02194 -0.01480 0.03928
F2 0.00027 0.00021 0.00015
F3 -0.00047 0.00067 0.00013
F4 -0.00050 -0.00213 -0.00013
F5 0.00166 0.00074 0.00006
F6 0.00134 -0.00038 -0.00005
F7 0.00077 0.00114 0.00118
F8 -0.00010 0.00085 0.00199
F9 0.00004 -0.00005 -0.00139
F10 0.00009 0.00026 -0.00167
F11 0.00833 -0.02735 0.00004
F12 0.00118 0.00126 0.00091
F13 0.00000 0.00017 0.00022
F14 0.00133 -0.00065 0.00079
F15 0.00099 0.00009 -0.00087
F16 0.00181 0.00003 0.00018
F17 -0.00372 -0.00185 0.00171
F18 0.00084 0.00231 -0.00089
F19 0.00071 0.00002 0.00020
F20 -0.00103 -0.00027 0.00042
F21 0.00054 0.00024 0.00061
F22 -0.00043 -0.00012 0.00005
F23 -0.00105 -0.00076 -0.00067
F24 0.00003 0.00049 0.00028
F25 -0.00005 0.00070 -0.00137
F26 -0.00022 -0.00009 -0.00059
F27 0.00042 -0.00066 0.00100
F28 0.00130 -0.00159 -0.00067
F29 -0.09543 0.01952 -0.02943
F30 0.00016 0.00104 0.00124
F31 -0.00107 -0.00010 -0.00226
F32 0.00005 0.00037 0.00023
F33 0.00535 -0.00407 -0.00084
F34 0.00411 0.00250 0.00210
F35 -0.00080 0.00801 -0.02113
F36 -0.00072 0.00132 -0.00004
Na1 0.00181 -0.00020 -0.00022
Na2 -0.00025 -0.00078 -0.00012
Na3 -0.00051 -0.00053 0.00061
Na4 -0.00028 -0.00119 0.00010
Na5 0.00513 0.00146 0.00260
Na6 0.00088 -0.00161 0.00089
Na7 0.00609 -0.00267 0.00422
Si1 0.05406 -0.00578 0.00643
Si2 -0.01153 -0.00376 -0.00604
Si3 -0.00058 -0.00182 0.00206
Si4 0.00332 -0.00005 -0.00023
Si5 -0.00601 0.00333 -0.00187
Si6 0.00071 -0.00057 -0.00020
K1 -0.00095 -0.00044 0.00046
K2 -0.00389 0.00067 -0.00084
K3 -0.00085 0.00030 -0.00074

F29 moved by -0.01500 0.00001 -0.00002
Li1 -0.00057 0.00107 0.00044
Li2 -0.00090 0.00021 -0.00035
Li3 -0.00035 0.00113 0.00077
Li4 0.00064 0.00068 0.00103
Li5 0.00094 0.00030 0.00018
Li6 -0.00071 0.00039 0.00038
Li7 0.00022 0.00002 -0.00012
Li8 -0.00060 0.00094 -0.00068
O1 -0.00087 0.00122 -0.00039
O2 -0.00204 -0.00051 0.00100
O3 -0.00567 -0.02624 0.00261
F1 -0.01783 0.01522 -0.03770
F2 0.00068 0.00109 0.00021
F3 -0.00167 0.00111 -0.00032
F4 0.00022 -0.00179 -0.00032
F5 -0.00264 -0.00050 0.00128
F6 -0.00279 -0.00075 -0.00060
F7 -0.00019 0.00053 0.00145
F8 0.00299 0.00084 0.00493
F9 -0.00065 -0.00012 -0.00132
F10 0.00189 0.00035 -0.00177
F11 -0.00626 0.02750 -0.00018
F12 -0.00341 -0.00184 0.00065
F13 0.00135 -0.00005 0.00086
F14 -0.00204 -0.00122 -0.00036
F15 -0.00045 -0.00018 0.00004
F16 -0.00413 0.00093 0.00194
F17 0.00368 0.00047 0.00074
F18 0.00141 0.00243 -0.00079
F19 0.00084 0.00050 0.00060
F20 0.00035 -0.00068 -0.00008
F21 0.00004 -0.00011 0.00014
F22 -0.00071 -0.00010 0.00011
F23 0.00030 -0.00072 -0.00038
F24 -0.00062 0.00029 -0.00026
F25 -0.00090 -0.00011 -0.00046
F26 0.00041 0.00024 -0.00097
F27 -0.00045 0.00031 0.00200
F28 0.00170 -0.00158 -0.00043
F29 0.09663 -0.01897 0.02990
F30 -0.00074 -0.00098 -0.00205
F31 -0.00059 0.00001 -0.00208
F32 -0.00063 0.00026 -0.00029
F33 -0.00518 0.00153 0.00104
F34 -0.00365 -0.00136 -0.00178
F35 0.00035 -0.00874 0.02221
F36 0.00078 0.00147 0.00012
Na1 -0.00202 -0.00142 -0.00094
Na2 0.00032 0.00002 0.00021
Na3 -0.00071 -0.00022 0.00085
Na4 0.00028 -0.00093 0.00016
Na5 -0.00549 -0.00087 -0.00333
Na6 0.00036 -0.00004 -0.00093
Na7 -0.00620 0.00269 -0.00416
Si1 -0.05119 0.01034 -0.00815
Si2 0.01096 0.00297 0.00101
Si3 0.00285 -0.00125 0.00200
Si4 -0.00115 -0.00268 -0.00006
Si5 0.00392 -0.00240 -0.00422
Si6 -0.00233 -0.00114 -0.00111
K1 -0.00050 0.00149 -0.00093
K2 0.00199 0.00093 -0.00128
K3 0.00084 -0.00202 -0.00011

F29 moved by -0.00225 0.01483 -0.00002
Li1 0.00022 -0.00009 -0.00069
Li2 -0.00032 0.00116 -0.00054
Li3 -0.00060 0.00200 -0.00085
Li4 0.00081 0.00015 0.00201
Li5 0.00061 0.00044 -0.00074
Li6 -0.00115 -0.00012 -0.00093
Li7 -0.00026 -0.00111 -0.00069
Li8 0.00067 -0.00004 0.00236
O1 -0.00305 0.00404 0.00009
O2 -0.00295 -0.00048 -0.00017
O3 0.02807 0.03254 0.00015
F1 -0.01271 -0.00462 -0.01862
F2 0.00131 0.00419 0.00023
F3 -0.00139 0.00126 -0.00111
F4 -0.00055 -0.00288 -0.00012
F5 -0.00023 0.00008 0.00193
F6 -0.00103 -0.00092 0.00098
F7 -0.00045 0.00315 0.00217
F8 0.00147 -0.00118 -0.00040
F9 -0.00052 0.00042 -0.00216
F10 -0.00012 0.00685 -0.00311
F11 -0.02448 0.03935 -0.00101
F12 0.00260 0.00419 0.00130
F13 0.00009 0.00364 0.00091
F14 0.00002 -0.00015 0.00030
F15 0.00035 -0.00011 -0.00103
F16 0.00102 -0.00122 0.00109
F17 -0.00036 0.00179 -0.00372
F18 0.00125 0.00338 -0.00227
F19 0.00067 0.00057 0.00166
F20 -0.00036 -0.00064 0.00240
F21 0.00050 0.00105 0.00032
F22 -0.00067 -0.00024 0.00009
F23 -0.00033 -0.00060 -0.00191
F24 -0.00017 0.00018 0.00083
F25 0.00024 0.00109 -0.00268
F26 -0.00060 0.00253 -0.00158
F27 -0.00061 0.00045 0.00278
F28 0.00171 -0.00167 -0.00108
F29 0.03418 -0.21622 0.10188
F30 0.00042 0.00127 0.00321
F31 -0.00089 0.00061 -0.00259
F32 -0.00067 0.00030 -0.00155
F33 -0.00351 -0.00129 0.00122
F34 0.00082 -0.00431 0.00308
F35 0.00471 -0.00506 -0.01000
F36 -0.00092 0.00587 0.00081
Na1 -0.00007 -0.00357 -0.00414
Na2 0.00024 -0.00282 0.00007
Na3 -0.00114 -0.00113 0.00253
Na4 0.00010 -0.00160 -0.00051
Na5 -0.00026 0.00620 -0.00115
Na6 0.00028 -0.00387 0.00188
Na7 -0.00048 0.00465 -0.00051
Si1 -0.01122 0.13726 -0.05669
Si2 -0.01533 0.00254 -0.01546
Si3 0.00164 -0.00271 0.00596
Si4 0.00338 -0.01597 -0.00063
Si5 0.00253 -0.00323 -0.00663
Si6 -0.00010 -0.00043 0.00346
K1 -0.00267 0.00602 -0.00058
K2 -0.00051 0.00270 -0.00083
K3 0.00088 -0.00366 0.00095

F29 moved by 0.00225 -0.01483 0.00002
Li1 -0.00048 0.00252 0.00205
Li2 -0.00052 -0.00021 0.00037
Li3 -0.00096 0.00012 0.00034
Li4 0.00062 0.00134 0.00005
Li5 0.00104 0.00016 0.00120
Li6 -0.00083 0.00051 0.00082
Li7 0.00005 0.00150 0.00052
Li8 0.00128 0.00076 -0.00285
O1 0.00194 -0.00509 -0.00069
O2 -0.00153 -0.00044 0.00309
O3 -0.02642 -0.03324 0.00195
F1 0.01718 0.00440 0.02121
F2 -0.00037 -0.00289 0.00013
F3 -0.00075 0.00052 0.00092
F4 0.00026 -0.00105 -0.00035
F5 -0.00076 0.00017 -0.00058
F6 -0.00043 -0.00025 -0.00161
F7 0.00104 -0.00147 0.00045
F8 0.00142 0.00289 0.00722
F9 -0.00010 -0.00060 -0.00057
F10 0.00211 -0.00634 -0.00028
F11 0.02545 -0.03814 0.00086
F12 -0.00478 -0.00473 0.00027
F13 0.00127 -0.00355 0.00017
F14 -0.00073 -0.00168 0.00013
F15 0.00021 0.00003 0.00016
F16 -0.00331 0.00214 0.00104
F17 0.00030 -0.00318 0.00611
F18 0.00101 0.00138 0.00057
F19 0.00088 -0.00005 -0.00085
F20 -0.00033 -0.00031 -0.00208
F21 0.00008 -0.00092 0.00044
F22 -0.00048 0.00002 0.00008
F23 -0.00042 -0.00089 0.00086
F24 -0.00042 0.00059 -0.00081
F25 -0.00119 -0.00050 0.00084
F26 0.00080 -0.00239 0.00003
F27 0.00060 -0.00078 0.00022
F28 0.00130 -0.00150 -0.00003
F29 -0.03216 0.20426 -0.09261
F30 -0.00099 -0.00122 -0.00398
F31 -0.00077 -0.00071 -0.00177
F32 0.00009 0.00034 0.00149
F33 0.00359 -0.00113 -0.00099
F34 -0.00046 0.00531 -0.00279
F35 -0.00510 0.00411 0.01144
F36 0.00099 -0.00308 -0.00073
Na1 -0.00016 0.00196 0.00294
Na2 -0.00018 0.00204 0.00001
Na3 -0.00007 0.00037 -0.00108
Na4 -0.00009 -0.00053 0.00077
Na5 -0.00033 -0.00586 0.00013
Na6 0.00096 0.00221 -0.00191
Na7 0.00048 -0.00460 0.00055
Si1 0.01322 -0.12077 0.04561
Si2 0.01461 -0.00314 0.01023
Si3 0.00062 -0.00038 -0.00187
Si4 -0.00126 0.01331 0.00031
Si5 -0.00468 0.00404 0.00054
Si6 -0.00151 -0.00128 -0.00467
K1 0.00154 -0.00501 -0.00005
K2 -0.00140 -0.00109 -0.00130
K3 -0.00088 0.00194 -0.00177

F29 moved by -0.00005 -0.00699 0.01327
Li1 -0.00012 0.00090 0.00112
Li2 -0.00040 -0.00100 -0.00167
Li3 -0.00145 -0.00018 -0.00096
Li4 0.00089 0.00153 -0.00074
Li5 0.00102 -0.00069 -0.00017
Li6 -0.00082 -0.00019 -0.00020
Li7 0.00004 0.00062 -0.00011
Li8 0.00064 0.00365 -0.00490
O1 0.00160 -0.00367 -0.00188
O2 -0.00023 -0.00147 0.00470
O3 -0.01458 -0.01961 -0.00742
F1 0.03903 -0.01176 0.03674
F2 -0.00009 -0.00181 -0.00017
F3 -0.00063 -0.00024 0.00144
F4 0.00064 -0.00033 0.00091
F5 0.00030 0.00108 -0.00102
F6 -0.00059 0.00044 -0.00149
F7 0.00083 -0.00028 0.00026
F8 0.00135 0.00211 0.01783
F9 -0.00004 -0.00077 -0.00015
F10 0.00233 -0.00637 -0.00133
F11 0.01023 -0.01305 -0.00765
F12 -0.00341 -0.00289 0.00009
F13 0.00074 -0.00168 -0.00086
F14 -0.00115 -0.00162 -0.00091
F15 -0.00006 -0.00067 0.00102
F16 -0.00207 0.00115 -0.00085
F17 0.00074 -0.00646 0.00344
F18 0.00093 -0.00016 0.00202
F19 0.00077 0.00083 0.00052
F20 -0.00039 0.00139 0.00012
F21 0.00013 -0.00051 0.00099
F22 -0.00085 0.00051 0.00131
F23 -0.00027 -0.00127 0.00255
F24 -0.00019 0.00116 0.00016
F25 -0.00188 -0.00214 0.00188
F26 0.00083 -0.00173 0.00002
F27 -0.00001 0.00020 0.00008
F28 0.00055 -0.00069 0.00155
F29 -0.03355 0.17364 -0.19115
F30 -0.00088 -0.00014 -0.00304
F31 -0.00074 -0.00043 -0.00084
F32 0.00007 -0.00036 0.00173
F33 0.00155 -0.00087 -0.00229
F34 0.00178 0.00625 -0.00233
F35 -0.01780 -0.01612 0.04117
F36 0.00066 -0.00152 -0.00082
Na1 -0.00030 -0.00091 0.00143
Na2 -0.00010 0.00121 0.00006
Na3 -0.00013 0.00121 -0.00159
Na4 -0.00021 -0.00131 -0.00003
Na5 0.00301 -0.00015 0.00941
Na6 0.00110 0.00185 -0.00092
Na7 0.00213 -0.00407 0.00534
Si1 0.00665 -0.09778 0.09859
Si2 0.00893 -0.00525 0.00969
Si3 0.00050 0.00249 -0.00421
Si4 -0.00130 0.00955 0.00258
Si5 -0.00346 0.00130 0.00308
Si6 -0.00304 -0.00136 -0.01198
K1 0.00234 -0.00269 0.00204
K2 -0.00074 -0.00051 -0.00163
K3 -0.00076 0.00155 -0.00067

F29 moved by 0.00005 0.00699 -0.01327
Li1 -0.00013 0.00150 0.00020
Li2 -0.00043 0.00198 0.00151
Li3 -0.00012 0.00227 0.00045
Li4 0.00054 -0.00004 0.00283
Li5 0.00063 0.00127 0.00062
Li6 -0.00116 0.00058 0.00010
Li7 -0.00026 -0.00023 -0.00004
Li8 0.00132 -0.00297 0.00445
O1 -0.00275 0.00265 0.00125
O2 -0.00421 0.00055 -0.00175
O3 0.01554 0.01810 0.00979
F1 -0.03597 0.01211 -0.03522
F2 0.00103 0.00310 0.00052
F3 -0.00151 0.00202 -0.00164
F4 -0.00092 -0.00357 -0.00136
F5 -0.00127 -0.00084 0.00239
F6 -0.00086 -0.00159 0.00084
F7 -0.00025 0.00197 0.00236
F8 0.00150 -0.00039 -0.01055
F9 -0.00056 0.00061 -0.00255
F10 -0.00033 0.00688 -0.00212
F11 -0.00811 0.01261 0.00765
F12 0.00118 0.00231 0.00147
F13 0.00061 0.00182 0.00193
F14 0.00043 -0.00022 0.00133
F15 0.00062 0.00059 -0.00188
F16 -0.00025 -0.00020 0.00299
F17 -0.00082 0.00514 -0.00098
F18 0.00132 0.00490 -0.00369
F19 0.00078 -0.00031 0.00028
F20 -0.00030 -0.00233 0.00025
F21 0.00044 0.00063 -0.00025
F22 -0.00029 -0.00074 -0.00116
F23 -0.00049 -0.00022 -0.00363
F24 -0.00040 -0.00038 -0.00015
F25 0.00095 0.00276 -0.00374
F26 -0.00064 0.00187 -0.00160
F27 -0.00001 -0.00053 0.00294
F28 0.00243 -0.00245 -0.00262
F29 0.03543 -0.18742 0.20138
F30 0.00031 0.00019 0.00223
F31 -0.00092 0.00034 -0.00349
F32 -0.00065 0.00099 -0.00180
F33 -0.00154 -0.00156 0.00252
F34 -0.00137 -0.00518 0.00258
F35 0.01831 0.01591 -0.04165
F36 -0.00060 0.00431 0.00090
Na1 0.00009 -0.00071 -0.00258
Na2 0.00017 -0.00197 0.00003
Na3 -0.00108 -0.00195 0.00305
Na4 0.00022 -0.00082 0.00027
Na5 -0.00341 0.00079 -0.01003
Na6 0.00014 -0.00351 0.00085
Na7 -0.00172 0.00381 -0.00488
Si1 -0.00505 0.11722 -0.10946
Si2 -0.00952 0.00454 -0.01476
Si3 0.00174 -0.00560 0.00829
Si4 0.00343 -0.01226 -0.00280
Si5 0.00137 -0.00051 -0.00919
Si6 0.00138 -0.00040 0.01057
K1 -0.00347 0.00371 -0.00261
K2 -0.00118 0.00213 -0.00051
K3 0.00075 -0.00327 -0.00020

F30 moved by 0.01500 -0.00001 0.00002
Li1 -0.00037 0.00120 0.00093
Li2 -0.00166 0.00061 0.00061
Li3 0.00293 0.00168 -0.00215
Li4 0.00050 0.00225 0.00190
Li5 -0.00078 0.00013 -0.00061
Li6 0.00787 0.00225 0.00579
Li7 -0.00441 -0.00369 -0.00223
Li8 0.00089 0.00055 -0.00037
O1 -0.00162 -0.00185 0.00059
O2 -0.00361 0.00021 0.00169
O3 -0.00142 0.00948 0.02130
F1 0.00281 0.00024 0.00128
F2 0.00314 0.00189 0.00017
F3 -0.00121 0.00072 -0.00013
F4 0.00087 0.00228 -0.00377
F5 -0.00051 0.00017 0.00055
F6 0.06420 -0.02031 -0.01573
F7 -0.00039 0.00167 0.00129
F8 0.00184 0.00155 0.00369
F9 -0.00058 -0.00028 -0.00172
F10 0.00177 -0.00020 -0.00148
F11 0.00357 0.00016 -0.00008
F12 0.00269 0.00698 -0.02448
F13 0.00119 -0.00007 0.00070
F14 -0.00066 -0.00108 0.00011
F15 -0.00008 -0.00071 0.00014
F16 -0.00239 -0.00175 -0.00300
F17 0.00092 -0.00099 0.00183
F18 0.00120 0.00250 -0.00086
F19 0.00500 0.00079 0.00054
F20 0.00024 -0.00031 0.00006
F21 0.00157 0.00613 0.00387
F22 -0.00094 -0.00198 -0.00305
F23 0.00039 -0.00103 -0.00065
F24 0.00016 -0.00047 0.00510
F25 -0.00081 0.00002 -0.00101
F26 0.00354 -0.00464 0.00103
F27 -0.00042 -0.00020 0.00118
F28 0.00253 -0.00143 -0.00076
F29 0.00093 0.00103 -0.00002
F30 -0.17175 0.02774 0.03482
F31 -0.00091 0.00046 -0.00281
F32 -0.00075 -0.00026 -0.00020
F33 -0.00024 -0.00209 -0.00032
F34 -0.00395 -0.01387 -0.00262
F35 0.00015 0.00082 0.00186
F36 0.00093 0.00024 0.00126
Na1 0.03203 -0.00189 0.00455
Na2 0.00402 0.00010 -0.00108
Na3 -0.00112 -0.00071 0.00056
Na4 0.00081 -0.00117 0.00031
Na5 -0.00050 0.00029 -0.00026
Na6 0.00230 -0.00047 0.00008
Na7 0.00064 0.00081 -0.00023
Si1 -0.00418 -0.00039 -0.00293
Si2 0.05937 -0.01277 -0.02140
Si3 0.00265 -0.00046 0.00221
Si4 -0.00296 0.00145 -0.00346
Si5 0.00058 0.00093 -0.00304
Si6 -0.00165 -0.00474 0.00016
K1 -0.00217 0.00244 -0.00015
K2 -0.00043 0.00120 -0.00030
K3 -0.00167 -0.00117 0.00069

F30 moved by -0.01500 0.00001 -0.00002
Li1 0.00012 0.00122 0.00040
Li2 0.00083 0.00035 -0.00080
Li3 -0.00448 0.00039 0.00169
Li4 0.00093 -0.00079 0.00017
Li5 0.00246 0.00047 0.00105
Li6 -0.01005 -0.00184 -0.00585
Li7 0.00424 0.00404 0.00206
Li8 0.00105 0.00014 -0.00011
O1 0.00046 0.00085 -0.00120
O2 -0.00085 -0.00113 0.00123
O3 0.00280 -0.01082 -0.01887
F1 0.00151 -0.00015 0.00118
F2 -0.00221 -0.00056 0.00017
F3 -0.00093 0.00106 -0.00007
F4 -0.00114 -0.00625 0.00337
F5 -0.00048 0.00006 0.00082
F6 -0.06298 0.01826 0.01442
F7 0.00097 0.00000 0.00135
F8 0.00105 0.00012 0.00323
F9 -0.00003 0.00011 -0.00100
F10 0.00020 0.00084 -0.00197
F11 -0.00147 -0.00043 -0.00012
F12 -0.00507 -0.00747 0.02587
F13 0.00016 0.00020 0.00039
F14 -0.00006 -0.00076 0.00033
F15 0.00063 0.00063 -0.00101
F16 0.00004 0.00270 0.00513
F17 -0.00096 -0.00036 0.00062
F18 0.00106 0.00225 -0.00083
F19 -0.00348 -0.00025 0.00031
F20 -0.00093 -0.00065 0.00030
F21 -0.00101 -0.00593 -0.00309
F22 -0.00019 0.00179 0.00326
F23 -0.00115 -0.00045 -0.00041
F24 -0.00077 0.00124 -0.00506
F25 -0.00012 0.00058 -0.00084
F26 -0.00340 0.00490 -0.00263
F27 0.00040 -0.00014 0.00185
F28 0.00047 -0.00174 -0.00034
F29 0.00003 -0.00055 0.00049
F30 0.17142 -0.02579 -0.03213
F31 -0.00075 -0.00056 -0.00153
F32 0.00017 0.00089 0.00012
F33 0.00028 -0.00035 0.00056
F34 0.00415 0.01512 0.00295
F35 -0.00040 -0.00150 -0.00074
F36 -0.00087 0.00258 -0.00120
Na1 -0.03565 0.00034 -0.00630
Na2 -0.00399 -0.00084 0.00116
Na3 -0.00009 -0.00005 0.00091
Na4 -0.00081 -0.00096 -0.00006
Na5 0.00014 0.00045 -0.00037
Na6 -0.00108 -0.00118 -0.00014
Na7 -0.00094 -0.00055 -0.00006
Si1 0.00665 0.00541 0.00080
Si2 -0.05922 0.01047 0.01375
Si3 -0.00039 -0.00265 0.00188
Si4 0.00514 -0.00430 0.00321
Si5 -0.00267 -0.00009 -0.00310
Si6 0.00002 0.00307 -0.00146
K1 0.00109 -0.00137 -0.00048
K2 -0.00148 0.00041 -0.00183
K3 0.00168 -0.00056 -0.00152

F30 moved by -0.00225 0.01483 -0.00002
Li1 -0.00018 0.00143 0.00117
Li2 0.00081 0.00098 -0.00132
Li3 0.00013 -0.00103 0.00723
Li4 0.00182 -0.00178 -0.00070
Li5 0.00132 0.00134 0.00059
Li6 -0.00279 0.00689 -0.00133
Li7 -0.00207 0.00413 0.00134
Li8 0.00097 -0.00024 -0.00156
O1 0.00020 0.00253 -0.00196
O2 -0.00207 0.00098 -0.00022
O3 0.01202 0.00274 0.02506
F1 0.00276 0.00047 0.00212
F2 -0.00044 0.00005 -0.00075
F3 -0.00135 0.00181 0.00007
F4 0.00145 -0.00172 -0.00307
F5 -0.00056 0.00078 0.00083
F6 -0.02909 -0.00468 0.00523
F7 0.00036 0.00147 0.00054
F8 0.00171 0.00122 0.00248
F9 -0.00049 -0.00007 -0.00204
F10 0.00023 0.00215 -0.00208
F11 0.00192 -0.00071 -0.00010
F12 0.00785 -0.00657 -0.01434
F13 0.00029 0.00060 -0.00027
F14 -0.00042 0.00081 -0.00038
F15 0.00031 0.00150 -0.00187
F16 -0.00317 -0.00066 0.00505
F17 0.00174 -0.00177 0.00349
F18 0.00146 0.00313 -0.00100
F19 -0.00070 -0.00165 0.00029
F20 -0.00056 -0.00078 0.00048
F21 0.00914 0.00742 0.00540
F22 -0.00231 0.00141 0.00536
F23 -0.00056 0.00010 0.00074
F24 -0.00149 -0.00223 -0.00341
F25 -0.00076 0.00077 -0.00049
F26 -0.00581 0.00610 -0.00356
F27 0.00011 0.00035 0.00152
F28 0.00177 -0.00174 -0.00105
F29 0.00140 0.00153 0.00083
F30 0.05038 -0.11461 -0.06070
F31 -0.00075 -0.00017 -0.00309
F32 -0.00019 0.00266 0.00081
F33 -0.00039 0.00175 0.00137
F34 -0.01562 0.04848 0.01201
F35 -0.00019 0.00139 0.00323
F36 -0.00082 0.00145 -0.00213
Na1 -0.00315 0.00288 0.00050
Na2 -0.00162 -0.00617 0.00405
Na3 -0.00113 -0.00249 0.00009
Na4 -0.00009 -0.00061 0.00066
Na5 -0.00027 -0.00058 -0.00064
Na6 0.00095 0.00085 0.00085
Na7 -0.00144 -0.00386 0.00008
Si1 -0.00644 -0.00173 -0.00592
Si2 -0.01740 0.06255 0.01555
Si3 0.00168 -0.00536 0.00287
Si4 0.00464 -0.00625 0.00609
Si5 -0.00129 -0.00473 -0.00209
Si6 -0.00204 -0.00162 0.00200
K1 0.00137 -0.00126 -0.00046
K2 -0.00088 -0.00001 -0.00327
K3 -0.00016 0.00033 -0.00026

F30 moved by 0.00225 -0.01483 0.00002
Li1 -0.00007 0.00099 0.00017
Li2 -0.00163 0.00000 0.00116
Li3 -0.00167 0.00305 -0.00778
Li4 -0.00038 0.00324 0.00275
Li5 0.00035 -0.00074 -0.00012
Li6 0.00081 -0.00640 0.00136
Li7 0.00186 -0.00368 -0.00148
Li8 0.00098 0.00093 0.00109
O1 -0.00137 -0.00353 0.00134
O2 -0.00242 -0.00188 0.00316
O3 -0.01094 -0.00394 -0.02282
F1 0.00156 -0.00036 0.00035
F2 0.00136 0.00124 0.00110
F3 -0.00079 -0.00002 -0.00027
F4 -0.00174 -0.00217 0.00262
F5 -0.00042 -0.00054 0.00052
F6 0.02767 0.00384 -0.00588
F7 0.00022 0.00019 0.00207
F8 0.00118 0.00047 0.00445
F9 -0.00012 -0.00009 -0.00066
F10 0.00174 -0.00151 -0.00138
F11 0.00014 0.00048 -0.00004
F12 -0.01017 0.00574 0.01619
F13 0.00106 -0.00048 0.00134
F14 -0.00028 -0.00265 0.00080
F15 0.00025 -0.00158 0.00102
F16 0.00086 0.00166 -0.00291
F17 -0.00179 0.00042 -0.00105
F18 0.00079 0.00162 -0.00068
F19 0.00224 0.00214 0.00050
F20 -0.00013 -0.00018 -0.00014
F21 -0.00837 -0.00718 -0.00454
F22 0.00116 -0.00163 -0.00512
F23 -0.00020 -0.00159 -0.00179
F24 0.00088 0.00303 0.00339
F25 -0.00018 -0.00017 -0.00135
F26 0.00584 -0.00579 0.00194
F27 -0.00013 -0.00069 0.00149
F28 0.00124 -0.00142 -0.00005
F29 -0.00046 -0.00103 -0.00037
F30 -0.05386 0.11777 0.06368
F31 -0.00091 0.00008 -0.00126
F32 -0.00040 -0.00201 -0.00088
F33 0.00044 -0.00422 -0.00115
F34 0.01673 -0.04961 -0.01226
F35 -0.00006 -0.00207 -0.00210
F36 0.00087 0.00134 0.00219
Na1 0.00311 -0.00454 -0.00164
Na2 0.00169 0.00562 -0.00398
Na3 -0.00010 0.00172 0.00137
Na4 0.00009 -0.00152 -0.00040
Na5 -0.00010 0.00133 0.00001
Na6 0.00027 -0.00250 -0.00091
Na7 0.00118 0.00415 -0.00037
Si1 0.00898 0.00672 0.00373
Si2 0.01879 -0.06506 -0.02447
Si3 0.00059 0.00224 0.00118
Si4 -0.00241 0.00345 -0.00629
Si5 -0.00081 0.00559 -0.00400
Si6 0.00042 -0.00014 -0.00329
K1 -0.00249 0.00228 -0.00017
K2 -0.00104 0.00161 0.00114
K3 0.00017 -0.00206 -0.00060

F30 moved by -0.00005 -0.00699 0.01327
Li1 0.00006 0.00156 -0.00102
Li2 0.00072 -0.00048 -0.00103
Li3 -0.00402 0.01066 -0.00322
Li4 0.00141 -0.00053 0.00190
Li5 -0.00086 0.00047 -0.00011
Li6 -0.00002 -0.00178 0.00784
Li7 -0.00041 -0.00043 0.00299
Li8 0.00099 0.00029 -0.00189
O1 -0.00041 -0.00163 -0.00044
O2 -0.00130 -0.00344 0.00260
O3 0.01730 0.02427 0.02742
F1 0.00291 0.00092 0.00176
F2 0.00004 0.00008 -0.00076
F3 -0.00100 0.00074 0.00063
F4 -0.00482 -0.00997 0.00603
F5 -0.00075 -0.00023 0.00171
F6 -0.00435 0.00538 -0.00985
F7 0.00088 -0.00159 0.00215
F8 0.00070 -0.00048 0.00248
F9 -0.00006 -0.00066 0.00047
F10 0.00119 -0.00025 -0.00229
F11 0.00311 0.00032 -0.00104
F12 -0.02806 -0.01075 0.04474
F13 0.00090 -0.00073 0.00113
F14 -0.00049 -0.00158 0.00009
F15 0.00051 -0.00100 -0.00009
F16 -0.00352 0.00415 0.00102
F17 0.00150 -0.00108 0.00353
F18 0.00083 0.00132 -0.00013
F19 0.00004 0.00093 -0.00074
F20 -0.00010 -0.00013 0.00151
F21 0.00121 0.00226 -0.00271
F22 -0.00242 0.00363 0.00332
F23 -0.00069 -0.00005 -0.00017
F24 0.00756 -0.00230 0.00915
F25 -0.00081 -0.00025 0.00069
F26 0.00081 -0.00076 -0.00292
F27 0.00040 -0.00044 0.00294
F28 0.00058 -0.00258 0.00030
F29 0.00145 0.00301 -0.00084
F30 0.01654 0.00206 -0.13486
F31 -0.00072 -0.00128 0.00061
F32 -0.00021 -0.00011 -0.00009
F33 -0.00004 -0.00131 0.00000
F34 0.00623 -0.01385 -0.01301
F35 -0.00007 0.00253 0.00423
F36 0.00155 -0.00057 -0.00011
Na1 0.00657 -0.00112 0.00444
Na2 -0.00027 0.00254 0.00372
Na3 -0.00072 -0.00048 0.00093
Na4 0.00002 0.00009 -0.00297
Na5 -0.00036 -0.00004 -0.00106
Na6 -0.00091 0.00060 -0.00390
Na7 0.00025 0.00106 0.00097
Si1 -0.00951 -0.00515 -0.00483
Si2 -0.00957 -0.01452 0.06052
Si3 0.00028 0.00089 -0.00122
Si4 0.00009 0.00193 0.00173
Si5 -0.00139 0.00315 -0.00473
Si6 0.00172 0.00754 -0.00349
K1 -0.00100 0.00022 0.00104
K2 -0.00081 -0.00048 -0.00293
K3 0.00143 -0.00061 -0.00215

F30 moved by 0.00005 0.00699 -0.01327
Li1 -0.00031 0.00086 0.00234
Li2 -0.00154 0.00144 0.00088
Li3 0.00241 -0.00842 0.00275
Li4 0.00003 0.00201 0.00020
Li5 0.00249 0.00012 0.00058
Li6 -0.00178 0.00251 -0.00731
Li7 0.00021 0.00085 -0.00311
Li8 0.00096 0.00040 0.00143
O1 -0.00077 0.00062 -0.00014
O2 -0.00316 0.00249 0.00032
O3 -0.01643 -0.02616 -0.02538
F1 0.00141 -0.00082 0.00071
F2 0.00091 0.00122 0.00113
F3 -0.00114 0.00104 -0.00084
F4 0.00439 0.00585 -0.00630
F5 -0.00023 0.00047 -0.00034
F6 0.00232 -0.00641 0.00935
F7 -0.00031 0.00328 0.00049
F8 0.00218 0.00214 0.00441
F9 -0.00055 0.00048 -0.00319
F10 0.00079 0.00087 -0.00115
F11 -0.00107 -0.00054 0.00092
F12 0.02700 0.01064 -0.04484
F13 0.00046 0.00085 -0.00003
F14 -0.00022 -0.00026 0.00036
F15 0.00005 0.00092 -0.00079
F16 0.00121 -0.00322 0.00117
F17 -0.00155 -0.00028 -0.00107
F18 0.00142 0.00342 -0.00156
F19 0.00149 -0.00041 0.00150
F20 -0.00059 -0.00082 -0.00116
F21 -0.00067 -0.00219 0.00340
F22 0.00126 -0.00380 -0.00313
F23 -0.00008 -0.00143 -0.00091
F24 -0.00791 0.00302 -0.00889
F25 -0.00013 0.00085 -0.00254
F26 -0.00061 0.00090 0.00135
F27 -0.00042 0.00010 0.00010
F28 0.00241 -0.00059 -0.00140
F29 -0.00052 -0.00254 0.00133
F30 -0.01938 -0.00086 0.13692
F31 -0.00094 0.00117 -0.00493
F32 -0.00037 0.00073 0.00000
F33 0.00008 -0.00114 0.00025
F34 -0.00586 0.01516 0.01313
F35 -0.00018 -0.00323 -0.00313
F36 -0.00150 0.00337 0.00020
Na1 -0.00657 -0.00055 -0.00547
Na2 0.00037 -0.00314 -0.00371
Na3 -0.00050 -0.00027 0.00054
Na4 -0.00001 -0.00221 0.00319
Na5 0.00000 0.00078 0.00042
Na6 0.00217 -0.00225 0.00386
Na7 -0.00054 -0.00081 -0.00125
Si1 0.01211 0.01016 0.00264
Si2 0.01040 0.01194 -0.06783
Si3 0.00197 -0.00395 0.00534
Si4 0.00208 -0.00470 -0.00207
Si5 -0.00069 -0.00233 -0.00145
Si6 -0.00331 -0.00914 0.00221
K1 -0.00008 0.00080 -0.00167
K2 -0.00111 0.00208 0.00080
K3 -0.00145 -0.00110 0.00129

F31 moved by 0.01500 -0.00001 0.00002
Li1 0.01026 -0.00314 0.00037
Li2 0.00023 0.00126 -0.00026
Li3 -0.00172 -0.00067 0.00104
Li4 0.00133 0.00132 0.00108
Li5 -0.00225 0.00414 -0.00065
Li6 -0.00106 0.00001 0.00007
Li7 -0.00057 0.00032 -0.00034
Li8 0.00299 -0.00019 0.00062
O1 -0.00224 -0.00080 0.00016
O2 0.00582 -0.01207 -0.02602
O3 -0.00030 -0.00123 0.00110
F1 0.00228 0.00020 0.00114
F2 0.00053 0.00077 -0.00004
F3 0.00096 -0.00007 -0.00027
F4 -0.00941 0.00034 -0.00472
F5 0.00007 0.00105 0.00078
F6 -0.00013 -0.00054 0.00005
F7 0.00148 0.00430 0.00585
F8 -0.00192 0.00163 0.00620
F9 0.00737 -0.00299 -0.00353
F10 0.00061 0.00022 -0.00188
F11 0.00085 -0.00003 -0.00008
F12 -0.00074 -0.00091 0.00149
F13 0.00048 -0.00040 -0.00180
F14 0.00002 -0.00031 0.00101
F15 0.00383 0.00084 -0.00142
F16 -0.00090 0.00042 0.00110
F17 -0.00092 0.00044 0.00023
F18 0.00155 0.01923 0.01170
F19 0.00074 -0.00077 0.00116
F20 0.00041 -0.00321 -0.00020
F21 0.00066 0.00006 0.00051
F22 -0.00101 -0.00025 0.00000
F23 -0.00103 -0.00037 -0.00050
F24 0.00151 0.00090 -0.00074
F25 -0.00024 -0.00232 -0.00120
F26 -0.00022 -0.00015 -0.00085
F27 -0.00181 0.00164 0.00220
F28 0.04883 -0.01467 0.04295
F29 0.00023 0.00013 0.00029
F30 -0.00038 0.00010 -0.00022
F31 -0.12344 0.01128 -0.04595
F32 0.00076 -0.00173 -0.00061
F33 -0.00002 -0.00099 0.00028
F34 0.00043 0.00112 -0.00038
F35 -0.00056 -0.00040 0.00052
F36 -0.00106 0.00148 -0.00073
Na1 0.00034 -0.00070 -0.00084
Na2 0.00004 -0.00021 -0.00058
Na3 -0.00147 -0.00127 0.00006
Na4 0.00653 0.00148 0.00066
Na5 -0.00072 0.00077 0.00016
Na6 0.00742 -0.00654 0.00728
Na7 0.00069 0.00028 0.00075
Si1 0.00259 0.00228 -0.00035
Si2 -0.00072 -0.00012 -0.00314
Si3 -0.00848 0.00561 0.00445
Si4 0.00330 -0.00102 0.00182
Si5 0.00044 -0.00347 -0.00537
Si6 0.05283 -0.00133 0.00678
K1 -0.00125 0.00023 -0.00101
K2 -0.00115 0.00087 -0.00107
K3 -0.00259 -0.00188 0.00082

F31 moved by -0.01500 0.00001 -0.00002
Li1 -0.01080 0.00619 0.00123
Li2 -0.00107 -0.00029 0.00011
Li3 0.00021 0.00279 -0.00156
Li4 0.00010 0.00016 0.00100
Li5 0.00390 -0.00357 0.00112
Li6 -0.00091 0.00038 -0.00018
Li7 0.00035 0.00007 0.00018
Li8 -0.00103 0.00086 -0.00106
O1 0.00105 -0.00021 -0.00074
O2 -0.01048 0.01108 0.02866
O3 0.00131 -0.00027 0.00114
F1 0.00204 -0.00010 0.00132
F2 0.00041 0.00054 0.00041
F3 -0.00309 0.00184 0.00006
F4 0.00902 -0.00449 0.00466
F5 -0.00106 -0.00080 0.00059
F6 -0.00132 -0.00061 -0.00068
F7 -0.00087 -0.00255 -0.00312
F8 0.00484 0.00004 0.00074
F9 -0.00775 0.00270 0.00071
F10 0.00136 0.00041 -0.00155
F11 0.00120 -0.00021 -0.00006
F12 -0.00147 0.00034 0.00009
F13 0.00088 0.00053 0.00291
F14 -0.00073 -0.00153 -0.00056
F15 -0.00332 -0.00093 0.00055
F16 -0.00140 0.00052 0.00104
F17 0.00086 -0.00178 0.00218
F18 0.00088 -0.01451 -0.01340
F19 0.00082 0.00130 -0.00036
F20 -0.00109 0.00226 0.00053
F21 -0.00008 0.00007 0.00024
F22 -0.00013 0.00002 0.00016
F23 0.00027 -0.00110 -0.00057
F24 -0.00212 -0.00012 0.00074
F25 -0.00070 0.00290 -0.00069
F26 0.00041 0.00031 -0.00071
F27 0.00176 -0.00200 0.00078
F28 -0.04733 0.01195 -0.04566
F29 0.00071 0.00033 0.00019
F30 -0.00020 -0.00004 -0.00055
F31 0.12250 -0.01227 0.04305
F32 -0.00136 0.00238 0.00053
F33 0.00007 -0.00147 -0.00004
F34 -0.00003 -0.00008 0.00069
F35 0.00030 -0.00031 0.00056
F36 0.00112 0.00133 0.00083
Na1 -0.00056 -0.00093 -0.00035
Na2 0.00003 -0.00057 0.00065
Na3 0.00024 0.00050 0.00139
Na4 -0.00584 -0.00306 -0.00038
Na5 0.00036 -0.00002 -0.00079
Na6 -0.00617 0.00468 -0.00703
Na7 -0.00097 -0.00001 -0.00106
Si1 0.00008 0.00281 -0.00176
Si2 0.00003 -0.00057 -0.00205
Si3 0.01088 -0.00869 -0.00018
Si4 -0.00113 -0.00177 -0.00216
Si5 -0.00249 0.00425 -0.00080
Si6 -0.05438 -0.00046 -0.00866
K1 0.00015 0.00082 0.00037
K2 -0.00076 0.00075 -0.00104
K3 0.00258 0.00016 -0.00168

F31 moved by -0.00225 0.01483 -0.00002
Li1 -0.00453 0.01339 0.00279
Li2 -0.00002 -0.00192 0.00062
Li3 -0.00216 0.00452 0.00052
Li4 0.00098 -0.00093 0.00054
Li5 0.00216 -0.00021 0.00131
Li6 -0.00156 -0.00097 0.00062
Li7 0.00014 -0.00021 0.00023
Li8 0.00135 -0.00402 0.00050
O1 -0.00110 -0.00102 0.00218
O2 -0.01517 -0.00106 0.02451
O3 -0.00020 -0.00044 -0.00052
F1 0.00274 0.00145 0.00106
F2 0.00036 0.00034 0.00044
F3 -0.00126 0.00116 -0.00001
F4 0.00457 0.00562 -0.03289
F5 0.00067 0.00083 0.00143
F6 -0.00091 -0.00077 -0.00088
F7 0.00182 -0.00024 0.00328
F8 0.00250 -0.00297 0.00425
F9 -0.00355 -0.00171 -0.00202
F10 0.00053 0.00092 -0.00037
F11 0.00140 0.00007 -0.00108
F12 -0.00128 -0.00045 -0.00010
F13 0.00031 -0.00046 0.00321
F14 0.00011 -0.00073 0.00131
F15 -0.00243 -0.00099 0.00036
F16 -0.00126 0.00066 0.00074
F17 0.00057 0.00357 -0.00229
F18 0.01709 0.02409 0.02271
F19 0.00025 0.00125 -0.00051
F20 -0.00244 0.00196 -0.00055
F21 0.00044 0.00088 0.00046
F22 -0.00057 0.00184 -0.00028
F23 -0.00074 0.00181 -0.00017
F24 0.00038 0.00011 -0.00090
F25 -0.00314 0.00274 0.00003
F26 0.00001 0.00014 -0.00039
F27 0.00355 0.00815 0.01000
F28 -0.01682 -0.01003 -0.01632
F29 0.00045 0.00089 0.00015
F30 0.00023 -0.00003 -0.00181
F31 0.02944 -0.10951 0.00072
F32 -0.00092 0.00212 0.00127
F33 0.00035 0.00025 0.00169
F34 0.00009 -0.00012 0.00022
F35 -0.00059 0.00115 0.00030
F36 0.00045 -0.00027 -0.00025
Na1 0.00003 -0.00105 0.00069
Na2 -0.00005 -0.00025 -0.00038
Na3 -0.00149 -0.00211 -0.00086
Na4 0.00099 0.00482 0.00031
Na5 0.00024 -0.00084 -0.00116
Na6 -0.00662 0.01124 -0.01028
Na7 -0.00018 -0.00013 -0.00204
Si1 0.00166 -0.00174 0.00235
Si2 0.00015 0.00030 -0.00014
Si3 0.00998 -0.00371 0.00122
Si4 0.00129 0.00029 -0.00379
Si5 -0.00534 -0.00039 -0.01152
Si6 -0.01069 0.05299 0.00015
K1 -0.00057 0.00060 -0.00064
K2 -0.00102 -0.00118 -0.00076
K3 -0.00058 0.00028 0.00071

F31 moved by 0.00225 -0.01483 0.00002
Li1 0.00334 -0.00981 -0.00092
Li2 -0.00081 0.00289 -0.00076
Li3 0.00062 -0.00238 -0.00106
Li4 0.00045 0.00241 0.00155
Li5 -0.00051 0.00085 -0.00084
Li6 -0.00042 0.00136 -0.00072
Li7 -0.00035 0.00060 -0.00040
Li8 0.00061 0.00472 -0.00094
O1 -0.00008 0.00000 -0.00274
O2 0.01066 0.00039 -0.02167
O3 0.00122 -0.00104 0.00278
F1 0.00157 -0.00136 0.00141
F2 0.00058 0.00097 -0.00007
F3 -0.00088 0.00064 -0.00020
F4 -0.00478 -0.00958 0.03194
F5 -0.00164 -0.00059 -0.00007
F6 -0.00053 -0.00039 0.00025
F7 -0.00123 0.00190 -0.00064
F8 0.00040 0.00467 0.00272
F9 0.00294 0.00156 -0.00072
F10 0.00145 -0.00028 -0.00306
F11 0.00064 -0.00031 0.00095
F12 -0.00092 -0.00011 0.00167
F13 0.00103 0.00058 -0.00210
F14 -0.00081 -0.00112 -0.00086
F15 0.00296 0.00091 -0.00122
F16 -0.00104 0.00028 0.00140
F17 -0.00065 -0.00499 0.00477
F18 -0.01532 -0.01982 -0.02501
F19 0.00130 -0.00074 0.00132
F20 0.00172 -0.00291 0.00086
F21 0.00013 -0.00075 0.00029
F22 -0.00056 -0.00207 0.00043
F23 -0.00002 -0.00330 -0.00091
F24 -0.00097 0.00065 0.00091
F25 0.00229 -0.00219 -0.00195
F26 0.00018 0.00001 -0.00118
F27 -0.00350 -0.00823 -0.00677
F28 0.02005 0.00652 0.01535
F29 0.00049 -0.00043 0.00034
F30 -0.00080 0.00009 0.00103
F31 -0.03065 0.10889 -0.00548
F32 0.00033 -0.00144 -0.00135
F33 -0.00030 -0.00269 -0.00143
F34 0.00030 0.00116 0.00009
F35 0.00034 -0.00186 0.00079
F36 -0.00040 0.00307 0.00034
Na1 -0.00024 -0.00058 -0.00188
Na2 0.00012 -0.00052 0.00045
Na3 0.00027 0.00135 0.00233
Na4 -0.00076 -0.00682 -0.00001
Na5 -0.00059 0.00158 0.00052
Na6 0.00825 -0.01322 0.01098
Na7 -0.00010 0.00040 0.00172
Si1 0.00100 0.00684 -0.00452
Si2 -0.00086 -0.00101 -0.00506
Si3 -0.00764 0.00047 0.00300
Si4 0.00089 -0.00307 0.00344
Si5 0.00318 0.00125 0.00528
Si6 0.00899 -0.05467 -0.00154
K1 -0.00053 0.00044 -0.00002
K2 -0.00090 0.00278 -0.00135
K3 0.00058 -0.00202 -0.00154

F31 moved by -0.00005 -0.00699 0.01327
Li1 0.00528 -0.00740 0.00755
Li2 -0.00083 0.00194 0.00074
Li3 0.00334 0.00177 -0.00239
Li4 0.00043 0.00050 0.00059
Li5 -0.00088 0.00338 0.00073
Li6 -0.00015 0.00209 -0.00061
Li7 -0.00016 0.00108 -0.00152
Li8 0.00127 0.00169 0.00265
O1 -0.00072 0.00178 0.00185
O2 -0.02169 0.01794 0.01834
O3 0.00155 -0.00257 0.00405
F1 0.00161 -0.00116 0.00146
F2 -0.00082 0.00044 0.00201
F3 -0.00091 0.00133 -0.00159
F4 -0.00596 -0.02845 0.04720
F5 0.00033 0.00140 -0.00001
F6 -0.00057 -0.00128 0.00108
F7 0.00326 0.00616 0.00580
F8 0.00332 0.00377 0.00782
F9 0.00090 -0.00086 -0.00690
F10 0.00037 0.00155 -0.00001
F11 0.00049 -0.00090 0.00158
F12 -0.00063 -0.00204 0.00314
F13 -0.00059 0.00185 0.00220
F14 0.00045 0.00041 0.00175
F15 -0.00166 0.00114 -0.00084
F16 -0.00107 -0.00020 0.00202
F17 -0.00070 -0.00675 0.00365
F18 0.00255 0.01003 -0.00553
F19 0.00166 -0.00172 0.00144
F20 -0.00035 -0.00126 -0.00235
F21 0.00018 -0.00036 0.00116
F22 -0.00064 -0.00163 -0.00039
F23 -0.00041 -0.00079 -0.00096
F24 -0.00145 -0.00092 -0.00061
F25 0.00145 0.00061 -0.00554
F26 0.00042 0.00019 0.00208
F27 0.00012 0.00304 0.00024
F28 0.04069 -0.00548 0.01683
F29 0.00041 -0.00046 0.00141
F30 -0.00108 -0.00085 0.00255
F31 -0.04443 0.04822 -0.19769
F32 -0.00130 0.00407 0.00021
F33 0.00016 -0.00011 0.00070
F34 -0.00024 -0.00090 0.00285
F35 0.00043 -0.00150 0.00034
F36 -0.00220 0.00315 0.00821
Na1 -0.00043 0.00123 -0.00393
Na2 -0.00042 -0.00036 -0.00214
Na3 -0.00075 -0.00137 0.00037
Na4 -0.00446 -0.00624 0.00648
Na5 -0.00010 -0.00023 0.00010
Na6 0.00870 -0.01204 0.01627
Na7 0.00009 -0.00133 -0.00296
Si1 0.00107 0.00824 -0.00554
Si2 -0.00091 0.00336 -0.00973
Si3 0.00828 -0.01005 0.01612
Si4 0.00424 -0.00665 -0.00910
Si5 -0.00189 -0.00762 -0.00595
Si6 0.00474 -0.02074 0.07591
K1 -0.00093 0.00035 -0.00239
K2 -0.00102 0.00101 -0.00024
K3 0.00263 0.00045 -0.00062

F31 moved by 0.00005 0.00699 -0.01327
Li1 -0.00556 0.00975 -0.00610
Li2 0.00000 -0.00097 -0.00092
Li3 -0.00493 0.00039 0.00184
Li4 0.00101 0.00097 0.00148
Li5 0.00253 -0.00277 -0.00029
Li6 -0.00184 -0.00172 0.00049
Li7 -0.00006 -0.00070 0.00135
Li8 0.00069 -0.00101 -0.00306
O1 -0.00044 -0.00275 -0.00245
O2 0.01737 -0.01912 -0.01549
O3 -0.00054 0.00106 -0.00180
F1 0.00269 0.00124 0.00099
F2 0.00175 0.00088 -0.00164
F3 -0.00122 0.00046 0.00139
F4 0.00591 0.02588 -0.04975
F5 -0.00132 -0.00117 0.00135
F6 -0.00087 0.00013 -0.00171
F7 -0.00263 -0.00440 -0.00314
F8 -0.00044 -0.00213 -0.00088
F9 -0.00156 0.00072 0.00417
F10 0.00161 -0.00091 -0.00343
F11 0.00154 0.00065 -0.00172
F12 -0.00156 0.00148 -0.00156
F13 0.00193 -0.00169 -0.00112
F14 -0.00116 -0.00225 -0.00131
F15 0.00221 -0.00122 -0.00001
F16 -0.00122 0.00114 0.00011
F17 0.00061 0.00529 -0.00119
F18 -0.00013 -0.00494 0.00411
F19 -0.00013 0.00225 -0.00062
F20 -0.00032 0.00027 0.00270
F21 0.00040 0.00050 -0.00040
F22 -0.00051 0.00142 0.00056
F23 -0.00036 -0.00068 -0.00012
F24 0.00087 0.00168 0.00065
F25 -0.00237 0.00001 0.00366
F26 -0.00023 -0.00001 -0.00362
F27 -0.00018 -0.00346 0.00267
F28 -0.03842 0.00221 -0.01798
F29 0.00053 0.00091 -0.00093
F30 0.00053 0.00091 -0.00334
F31 0.04383 -0.04610 0.20255
F32 0.00071 -0.00343 -0.00028
F33 -0.00012 -0.00237 -0.00048
F34 0.00065 0.00192 -0.00255
F35 -0.00067 0.00077 0.00073
F36 0.00220 -0.00031 -0.00793
Na1 0.00023 -0.00287 0.00275
Na2 0.00048 -0.00043 0.00221
Na3 -0.00048 0.00059 0.00108
Na4 0.00458 0.00415 -0.00617
Na5 -0.00027 0.00099 -0.00072
Na6 -0.00645 0.00917 -0.01488
Na7 -0.00038 0.00160 0.00265
Si1 0.00160 -0.00307 0.00341
Si2 0.00017 -0.00404 0.00456
Si3 -0.00597 0.00687 -0.01201
Si4 -0.00203 0.00374 0.00874
Si5 -0.00016 0.00841 -0.00011
Si6 -0.00839 0.01695 -0.08622
K1 -0.00017 0.00070 0.00174
K2 -0.00090 0.00061 -0.00187
K3 -0.00261 -0.00218 -0.00021

F32 moved by 0.01500 -0.00001 0.00002
Li1 -0.00045 0.00121 0.00058
Li2 -0.00052 -0.00066 0.00033
Li3 0.00213 0.00088 -0.00086
Li4 0.01419 0.01445 -0.00075
Li5 0.00025 -0.00059 0.00001
Li6 -0.00012 0.00077 -0.00019
Li7 -0.00107 0.00016 0.00002
Li8 -0.00120 0.00043 0.00221
O1 -0.00241 -0.00088 0.00166
O2 0.00197 -0.02966 -0.00846
O3 0.00025 -0.00075 0.00093
F1 0.00279 -0.00001 0.00144
F2 0.00141 0.00139 0.00052
F3 0.02531 0.00748 0.04019
F4 0.00142 -0.00439 -0.00002
F5 -0.00062 0.00004 0.00039
F6 -0.00086 -0.00042 -0.00040
F7 -0.00028 0.00081 0.00128
F8 0.00321 0.00052 0.00392
F9 -0.00376 0.00173 0.00008
F10 0.00222 0.00100 0.00018
F11 0.00134 -0.00004 -0.00006
F12 -0.00137 -0.00027 0.00081
F13 0.00095 0.00021 0.00122
F14 -0.00100 -0.00115 -0.00173
F15 0.00936 0.03132 0.00260
F16 -0.00152 0.00056 0.00129
F17 0.00061 -0.00067 0.00102
F18 0.00351 0.00251 -0.00136
F19 0.00136 0.00084 0.00049
F20 -0.00005 -0.00019 0.00012
F21 0.00159 -0.00236 -0.00017
F22 -0.00244 0.00052 -0.00054
F23 0.00352 0.00194 -0.00253
F24 -0.00094 0.00078 0.00021
F25 -0.00498 -0.00317 -0.01708
F26 0.00071 0.00252 0.00198
F27 -0.00031 -0.00039 0.00160
F28 0.00336 -0.00161 -0.00052
F29 0.00081 -0.00010 0.00047
F30 -0.00075 0.00006 -0.00028
F31 0.00024 -0.00053 -0.00357
F32 -0.09745 -0.03500 -0.02368
F33 -0.00057 -0.00152 0.00005
F34 -0.00051 0.00058 0.00010
F35 0.00008 -0.00034 0.00000
F36 0.00007 0.00181 0.00072
Na1 -0.00021 -0.00134 -0.00087
Na2 0.00122 0.00060 0.00108
Na3 -0.00730 0.00100 0.00144
Na4 0.00077 -0.00091 0.00048
Na5 -0.00057 0.00050 -0.00037
Na6 0.00095 -0.00064 0.00043
Na7 0.00118 0.00236 -0.00271
Si1 0.00018 0.00286 -0.00087
Si2 0.00081 -0.00062 -0.00266
Si3 0.05422 0.00639 0.00825
Si4 0.00007 -0.00286 -0.00473
Si5 0.00213 0.00134 -0.00239
Si6 -0.01105 0.00147 0.00105
K1 -0.00149 -0.00034 0.00115
K2 0.00023 0.00182 -0.00171
K3 -0.00052 -0.00151 -0.00186

F32 moved by -0.01500 0.00001 -0.00002
Li1 0.00020 0.00122 0.00077
Li2 -0.00033 0.00165 -0.00050
Li3 -0.00367 0.00126 0.00032
Li4 -0.01293 -0.01375 0.00289
Li5 0.00141 0.00119 0.00044
Li6 -0.00186 -0.00037 0.00008
Li7 0.00086 0.00024 -0.00017
Li8 0.00312 0.00023 -0.00270
O1 0.00125 -0.00013 -0.00228
O2 -0.00612 0.02889 0.01143
O3 0.00076 -0.00073 0.00130
F1 0.00153 0.00011 0.00103
F2 -0.00047 -0.00009 -0.00017
F3 -0.02695 -0.00554 -0.03930
F4 -0.00169 0.00042 -0.00043
F5 -0.00037 0.00019 0.00096
F6 -0.00059 -0.00074 -0.00024
F7 0.00086 0.00087 0.00134
F8 -0.00030 0.00117 0.00302
F9 0.00312 -0.00192 -0.00283
F10 -0.00025 -0.00039 -0.00367
F11 0.00071 -0.00020 -0.00008
F12 -0.00084 -0.00029 0.00075
F13 0.00041 -0.00008 -0.00014
F14 0.00029 -0.00069 0.00215
F15 -0.00880 -0.03088 -0.00342
F16 -0.00079 0.00038 0.00084
F17 -0.00067 -0.00067 0.00140
F18 -0.00123 0.00228 -0.00033
F19 0.00019 -0.00033 0.00031
F20 -0.00064 -0.00078 0.00022
F21 -0.00100 0.00246 0.00092
F22 0.00132 -0.00074 0.00071
F23 -0.00433 -0.00349 0.00151
F24 0.00035 -0.00002 -0.00019
F25 0.00426 0.00375 0.01504
F26 -0.00052 -0.00241 -0.00359
F27 0.00029 0.00005 0.00141
F28 -0.00035 -0.00155 -0.00058
F29 0.00013 0.00057 0.00001
F30 0.00018 -0.00001 -0.00050
F31 -0.00188 0.00042 -0.00080
F32 0.09638 0.03567 0.02261
F33 0.00061 -0.00093 0.00018
F34 0.00091 0.00046 0.00020
F35 -0.00032 -0.00037 0.00108
F36 -0.00001 0.00099 -0.00065
Na1 0.00000 -0.00029 -0.00031
Na2 -0.00116 -0.00137 -0.00099
Na3 0.00607 -0.00176 0.00002
Na4 -0.00076 -0.00121 -0.00022
Na5 0.00021 0.00026 -0.00026
Na6 0.00027 -0.00102 -0.00044
Na7 -0.00150 -0.00209 0.00237
Si1 0.00247 0.00221 -0.00124
Si2 -0.00151 -0.00009 -0.00249
Si3 -0.05216 -0.00938 -0.00410
Si4 0.00209 0.00010 0.00450
Si5 -0.00421 -0.00050 -0.00372
Si6 0.00927 -0.00319 -0.00234
K1 0.00040 0.00138 -0.00180
K2 -0.00213 -0.00021 -0.00040
K3 0.00052 -0.00022 0.00102

F32 moved by -0.00225 0.01483 -0.00002
Li1 0.00025 -0.00026 -0.00075
Li2 -0.00190 -0.00184 0.00095
Li3 -0.00125 -0.00415 0.00176
Li4 0.00994 0.02338 -0.00040
Li5 0.00043 -0.00223 0.00013
Li6 0.00012 -0.00403 0.00011
Li7 0.00017 -0.00176 -0.00057
Li8 0.00070 0.00333 0.00124
O1 -0.00097 -0.00221 0.00363
O2 -0.03858 0.05007 0.02323
O3 0.00035 -0.00015 0.00094
F1 0.00196 -0.00023 0.00072
F2 0.00153 0.00122 0.00148
F3 -0.00099 -0.01044 -0.00127
F4 -0.00296 0.00578 -0.00083
F5 -0.00058 0.00022 0.00108
F6 -0.00056 0.00078 -0.00034
F7 -0.00015 0.00172 0.00275
F8 -0.00121 0.00085 0.00111
F9 0.00148 0.00005 0.00377
F10 0.00210 -0.00118 -0.00095
F11 0.00110 0.00017 -0.00022
F12 -0.00119 0.00051 0.00134
F13 0.00122 0.00010 0.00204
F14 -0.00063 -0.00211 0.00154
F15 0.02495 0.03122 0.00375
F16 -0.00105 0.00065 0.00054
F17 -0.00008 -0.00136 0.00162
F18 -0.00165 -0.00139 0.00017
F19 0.00116 0.00257 0.00013
F20 -0.00013 0.00089 0.00022
F21 -0.00308 0.00353 0.00102
F22 -0.00008 0.00668 -0.00298
F23 0.00319 -0.00103 -0.00299
F24 -0.00016 0.00384 0.00007
F25 -0.00157 -0.00822 0.00513
F26 0.00474 0.00399 0.00639
F27 0.00000 0.00021 0.00256
F28 0.00132 -0.00071 0.00024
F29 0.00048 0.00027 -0.00056
F30 -0.00078 0.00226 0.00029
F31 -0.00304 0.00150 0.00303
F32 -0.02059 -0.19627 -0.08193
F33 -0.00003 -0.00245 -0.00016
F34 0.00031 0.00294 -0.00212
F35 0.00021 -0.00095 -0.00027
F36 -0.00017 0.00245 0.00239
Na1 -0.00022 -0.00319 -0.00083
Na2 0.00194 -0.00304 -0.00488
Na3 0.00122 0.00301 0.00176
Na4 -0.00021 -0.00361 -0.00175
Na5 -0.00023 0.00057 -0.00035
Na6 0.00092 -0.00077 -0.00199
Na7 0.00019 0.00423 0.00274
Si1 0.00112 0.00330 0.00007
Si2 -0.00010 -0.00468 -0.00180
Si3 0.00675 0.09680 0.04599
Si4 -0.00311 -0.00006 -0.00913
Si5 0.00030 0.00196 -0.00667
Si6 0.01906 -0.00361 -0.00430
K1 -0.00114 0.00053 0.00220
K2 -0.00040 0.00115 0.00166
K3 -0.00031 -0.00085 -0.00176

F32 moved by 0.00225 -0.01483 0.00002
Li1 -0.00050 0.00268 0.00208
Li2 0.00110 0.00281 -0.00113
Li3 -0.00032 0.00627 -0.00226
Li4 -0.00986 -0.02384 0.00277
Li5 0.00123 0.00282 0.00032
Li6 -0.00212 0.00446 -0.00022
Li7 -0.00040 0.00216 0.00043
Li8 0.00121 -0.00267 -0.00169
O1 -0.00020 0.00125 -0.00421
O2 0.03305 -0.04937 -0.01954
O3 0.00065 -0.00134 0.00127
F1 0.00235 0.00034 0.00174
F2 -0.00060 0.00010 -0.00114
F3 -0.00162 0.01219 0.00060
F4 0.00265 -0.00965 0.00037
F5 -0.00041 0.00002 0.00029
F6 -0.00089 -0.00194 -0.00031
F7 0.00073 -0.00004 -0.00012
F8 0.00408 0.00081 0.00579
F9 -0.00208 -0.00028 -0.00648
F10 -0.00012 0.00184 -0.00248
F11 0.00094 -0.00041 0.00007
F12 -0.00101 -0.00107 0.00020
F13 0.00013 0.00003 -0.00095
F14 -0.00008 0.00027 -0.00109
F15 -0.02358 -0.03053 -0.00449
F16 -0.00125 0.00030 0.00158
F17 0.00001 0.00002 0.00079
F18 0.00389 0.00609 -0.00185
F19 0.00038 -0.00206 0.00068
F20 -0.00057 -0.00185 0.00013
F21 0.00374 -0.00344 -0.00028
F22 -0.00109 -0.00701 0.00321
F23 -0.00397 -0.00040 0.00194
F24 -0.00042 -0.00308 -0.00005
F25 0.00079 0.00871 -0.00744
F26 -0.00467 -0.00392 -0.00811
F27 -0.00002 -0.00054 0.00047
F28 0.00167 -0.00247 -0.00133
F29 0.00046 0.00018 0.00103
F30 0.00022 -0.00222 -0.00110
F31 0.00135 -0.00160 -0.00731
F32 0.02028 0.19138 0.07524
F33 0.00007 -0.00001 0.00041
F34 0.00009 -0.00191 0.00241
F35 -0.00046 0.00025 0.00135
F36 0.00023 0.00035 -0.00233
Na1 0.00002 0.00157 -0.00033
Na2 -0.00190 0.00227 0.00504
Na3 -0.00244 -0.00382 -0.00032
Na4 0.00021 0.00148 0.00199
Na5 -0.00012 0.00017 -0.00029
Na6 0.00030 -0.00087 0.00198
Na7 -0.00056 -0.00384 -0.00316
Si1 0.00154 0.00178 -0.00216
Si2 -0.00060 0.00399 -0.00331
Si3 -0.00267 -0.09463 -0.03550
Si4 0.00531 -0.00282 0.00891
Si5 -0.00238 -0.00113 0.00050
Si6 -0.02055 0.00200 0.00300
K1 0.00005 0.00053 -0.00283
K2 -0.00152 0.00043 -0.00380
K3 0.00031 -0.00086 0.00094

F32 moved by -0.00005 -0.00699 0.01327
Li1 -0.00027 0.00121 0.00015
Li2 0.00035 0.00187 -0.00006
Li3 -0.00132 0.00284 0.00011
Li4 -0.00997 -0.01898 0.00985
Li5 0.00101 0.00090 0.00053
Li6 -0.00167 0.00124 0.00078
Li7 -0.00017 0.00026 0.00041
Li8 0.00465 0.00100 -0.00072
O1 0.00059 0.00182 0.00486
O2 0.00651 -0.00845 -0.01295
O3 0.00083 -0.00101 0.00284
F1 0.00223 -0.00050 0.00223
F2 0.00098 0.00155 0.00028
F3 0.02792 0.01205 0.02168
F4 0.00015 -0.00316 -0.00027
F5 -0.00091 -0.00043 0.00207
F6 -0.00075 -0.00099 0.00001
F7 -0.00028 0.00198 0.00263
F8 0.00170 0.00056 0.00248
F9 -0.00014 0.00413 -0.00252
F10 0.00205 0.00146 -0.00122
F11 0.00078 -0.00040 0.00079
F12 -0.00114 0.00003 0.00140
F13 0.00148 0.00055 0.00164
F14 -0.00089 -0.00075 0.00289
F15 -0.01172 -0.01675 -0.01057
F16 -0.00136 0.00026 0.00255
F17 -0.00065 -0.00096 0.00271
F18 0.00190 0.00473 -0.00232
F19 0.00059 -0.00026 -0.00005
F20 -0.00043 -0.00108 0.00049
F21 0.00048 0.00020 -0.00121
F22 -0.00083 -0.00397 -0.00019
F23 -0.00253 -0.00191 -0.00155
F24 -0.00016 -0.00049 -0.00033
F25 -0.01313 0.01350 0.03912
F26 0.00092 0.00258 -0.00131
F27 0.00010 -0.00053 0.00318
F28 0.00128 -0.00140 -0.00122
F29 0.00066 -0.00108 0.00166
F30 -0.00016 -0.00029 -0.00039
F31 -0.00038 0.00035 -0.00371
F32 -0.00377 0.02038 -0.11122
F33 -0.00018 -0.00214 0.00172
F34 0.00024 -0.00142 0.00132
F35 -0.00097 -0.00106 0.00232
F36 0.00009 0.00290 0.00073
Na1 -0.00007 -0.00095 -0.00051
Na2 0.00087 -0.00304 -0.00047
Na3 -0.00066 -0.00119 0.00391
Na4 0.00020 -0.00116 0.00011
Na5 -0.00013 0.00102 -0.00122
Na6 0.00135 -0.00291 -0.00203
Na7 -0.00380 0.00333 -0.00309
Si1 0.00200 0.00429 -0.00570
Si2 -0.00056 0.00132 -0.00556
Si3 0.00474 -0.00698 0.06988
Si4 -0.00215 -0.00669 -0.00188
Si5 0.00055 0.00100 -0.01014
Si6 -0.00436 -0.00215 0.00266
K1 0.00060 0.00220 -0.00165
K2 -0.00171 0.00349 -0.00398
K3 -0.00054 -0.00193 -0.00202

F32 moved by 0.00005 0.00699 -0.01327
Li1 0.00002 0.00122 0.00120
Li2 -0.00118 -0.00090 -0.00009
Li3 -0.00023 -0.00069 -0.00067
Li4 0.01089 0.01977 -0.00802
Li5 0.00065 -0.00029 -0.00007
Li6 -0.00031 -0.00084 -0.00089
Li7 -0.00004 0.00013 -0.00058
Li8 -0.00269 -0.00031 0.00028
O1 -0.00179 -0.00289 -0.00556
O2 -0.01072 0.00711 0.01587
O3 0.00018 -0.00047 -0.00060
F1 0.00208 0.00060 0.00022
F2 -0.00004 -0.00024 0.00008
F3 -0.02948 -0.00997 -0.02166
F4 -0.00040 -0.00083 -0.00018
F5 -0.00007 0.00067 -0.00073
F6 -0.00069 -0.00015 -0.00064
F7 0.00087 -0.00032 -0.00002
F8 0.00121 0.00113 0.00448
F9 -0.00047 -0.00431 -0.00025
F10 -0.00010 -0.00084 -0.00222
F11 0.00126 0.00016 -0.00093
F12 -0.00106 -0.00059 0.00016
F13 -0.00014 -0.00043 -0.00057
F14 0.00020 -0.00110 -0.00250
F15 0.01229 0.01656 0.00992
F16 -0.00093 0.00069 -0.00042
F17 0.00058 -0.00038 -0.00029
F18 0.00038 0.00004 0.00062
F19 0.00096 0.00078 0.00086
F20 -0.00026 0.00012 -0.00016
F21 0.00009 -0.00007 0.00197
F22 -0.00031 0.00371 0.00035
F23 0.00177 0.00043 0.00047
F24 -0.00043 0.00124 0.00035
F25 0.01177 -0.01246 -0.03975
F26 -0.00073 -0.00244 -0.00026
F27 -0.00013 0.00018 -0.00019
F28 0.00173 -0.00177 0.00012
F29 0.00027 0.00155 -0.00119
F30 -0.00041 0.00035 -0.00039
F31 -0.00128 -0.00045 -0.00068
F32 0.00321 -0.02050 0.10964
F33 0.00023 -0.00031 -0.00150
F34 0.00016 0.00247 -0.00101
F35 0.00071 0.00035 -0.00124
F36 -0.00004 -0.00011 -0.00065
Na1 -0.00014 -0.00068 -0.00068
Na2 -0.00082 0.00229 0.00055
Na3 -0.00054 0.00042 -0.00246
Na4 -0.00020 -0.00095 0.00016
Na5 -0.00023 -0.00027 0.00060
Na6 -0.00012 0.00124 0.00200
Na7 0.00347 -0.00299 0.00267
Si1 0.00068 0.00078 0.00358
Si2 -0.00015 -0.00204 0.00038
Si3 -0.00226 0.00517 -0.06537
Si4 0.00437 0.00397 0.00159
Si5 -0.00267 -0.00015 0.00411
Si6 0.00254 0.00046 -0.00392
K1 -0.00171 -0.00117 0.00099
K2 -0.00022 -0.00188 0.00186
K3 0.00053 0.00020 0.00119

F33 moved by 0.01500 -0.00001 0.00002
Li1 -0.00133 0.00056 -0.00020
Li2 -0.00072 0.00035 -0.00035
Li3 -0.00032 0.00125 0.00039
Li4 0.00092 0.00076 0.00156
Li5 0.00039 0.00028 0.00039
Li6 -0.00055 0.00025 0.00034
Li7 -0.00046 0.00024 0.00005
Li8 0.00076 0.00064 -0.00065
O1 0.00448 0.03150 -0.00949
O2 -0.00259 -0.00049 0.00102
O3 0.00008 -0.00207 0.00090
F1 0.00473 0.00112 0.00186
F2 0.00151 0.00101 0.00005
F3 -0.00125 0.00092 -0.00010
F4 -0.00013 -0.00194 -0.00020
F5 0.02325 -0.02424 -0.03002
F6 -0.00135 -0.00061 -0.00036
F7 -0.00328 -0.00148 0.00115
F8 0.00226 0.00074 0.00349
F9 -0.00052 -0.00041 -0.00152
F10 0.00316 0.00030 -0.00243
F11 0.00214 -0.00023 -0.00030
F12 -0.00155 -0.00062 0.00090
F13 0.00267 0.00022 0.00144
F14 0.01645 -0.03381 0.01685
F15 -0.00038 -0.00016 0.00007
F16 -0.00293 0.00246 0.00159
F17 0.00062 -0.00086 0.00130
F18 0.00129 0.00240 -0.00075
F19 0.00107 0.00045 0.00028
F20 0.00114 -0.00038 0.00026
F21 0.00027 -0.00040 0.00060
F22 -0.00109 -0.00016 -0.00005
F23 -0.00008 -0.00072 -0.00049
F24 -0.00045 0.00015 -0.00072
F25 -0.00081 0.00017 -0.00083
F26 0.00072 0.00182 -0.00309
F27 -0.00330 0.01265 0.01533
F28 0.00183 -0.00165 -0.00048
F29 0.00566 -0.00252 0.00054
F30 -0.00054 -0.00042 -0.00070
F31 -0.00088 0.00028 -0.00183
F32 -0.00088 0.00017 -0.00035
F33 -0.10336 0.04923 0.01628
F34 -0.00099 -0.00254 -0.00177
F35 0.00198 -0.00239 0.00187
F36 0.00070 0.00378 0.00100
Na1 -0.00041 -0.00109 -0.00035
Na2 0.00211 0.00100 -0.00021
Na3 -0.00133 -0.00025 0.00008
Na4 0.00173 0.00012 0.00122
Na5 -0.00539 -0.00037 -0.00074
Na6 0.00115 -0.00054 -0.00022
Na7 0.00044 0.00065 0.00277
Si1 -0.00409 0.00620 -0.00242
Si2 0.00269 0.00211 -0.00324
Si3 0.00263 -0.00106 0.00221
Si4 -0.00832 -0.00611 0.00074
Si5 0.05736 -0.03551 -0.01048
Si6 -0.00146 -0.00088 -0.00090
K1 0.00316 0.00027 0.00158
K2 0.00196 0.00072 -0.00236
K3 -0.00044 -0.00089 -0.00053

F33 moved by -0.01500 0.00001 -0.00002
Li1 0.00105 0.00185 0.00152
Li2 -0.00013 0.00062 0.00019
Li3 -0.00124 0.00086 -0.00092
Li4 0.00051 0.00072 0.00054
Li5 0.00126 0.00031 0.00006
Li6 -0.00143 0.00013 -0.00045
Li7 0.00024 0.00014 -0.00021
Li8 0.00119 0.00005 0.00020
O1 -0.00529 -0.03257 0.00892
O2 -0.00188 -0.00043 0.00192
O3 0.00094 0.00062 0.00134
F1 -0.00043 -0.00102 0.00058
F2 -0.00055 0.00031 0.00031
F3 -0.00089 0.00086 -0.00010
F4 -0.00015 -0.00198 -0.00024
F5 -0.02382 0.02387 0.03057
F6 -0.00010 -0.00052 -0.00027
F7 0.00383 0.00321 0.00149
F8 0.00063 0.00094 0.00345
F9 -0.00009 0.00024 -0.00119
F10 -0.00116 0.00031 -0.00103
F11 -0.00011 0.00001 0.00016
F12 -0.00065 0.00009 0.00066
F13 -0.00128 -0.00009 -0.00034
F14 -0.01695 0.03126 -0.01601
F15 0.00094 0.00007 -0.00092
F16 0.00063 -0.00152 0.00054
F17 -0.00069 -0.00047 0.00112
F18 0.00097 0.00235 -0.00093
F19 0.00049 0.00008 0.00053
F20 -0.00181 -0.00058 0.00008
F21 0.00031 0.00053 0.00015
F22 -0.00005 -0.00007 0.00022
F23 -0.00068 -0.00077 -0.00059
F24 -0.00014 0.00063 0.00074
F25 -0.00011 0.00043 -0.00103
F26 -0.00052 -0.00164 0.00149
F27 0.00349 -0.01286 -0.01220
F28 0.00117 -0.00151 -0.00061
F29 -0.00487 0.00306 -0.00006
F30 -0.00003 0.00049 -0.00008
F31 -0.00079 -0.00036 -0.00249
F32 0.00030 0.00045 0.00026
F33 0.10305 -0.05078 -0.01623
F34 0.00141 0.00360 0.00208
F35 -0.00226 0.00173 -0.00083
F36 -0.00063 -0.00093 -0.00091
Na1 0.00020 -0.00057 -0.00083
Na2 -0.00203 -0.00180 0.00031
Na3 0.00011 -0.00050 0.00139
Na4 -0.00171 -0.00226 -0.00099
Na5 0.00504 0.00115 0.00013
Na6 0.00008 -0.00115 0.00018
Na7 -0.00086 -0.00036 -0.00290
Si1 0.00678 -0.00120 0.00034
Si2 -0.00340 -0.00290 -0.00194
Si3 -0.00037 -0.00203 0.00188
Si4 0.01037 0.00326 -0.00101
Si5 -0.06017 0.03643 0.00437
Si6 -0.00017 -0.00085 -0.00043
K1 -0.00399 0.00094 -0.00198
K2 -0.00391 0.00092 0.00026
K3 0.00044 -0.00085 -0.00032

F33 moved by -0.00225 0.01483 -0.00002
Li1 -0.00213 -0.00010 -0.00144
Li2 -0.00030 0.00127 -0.00002
Li3 -0.00059 0.00050 -0.00320
Li4 0.00082 0.00084 0.00298
Li5 0.00074 -0.00009 -0.00091
Li6 -0.00116 -0.00028 -0.00049
Li7 -0.00056 -0.00153 -0.00010
Li8 0.00129 -0.00026 0.00123
O1 0.02979 0.04352 -0.01459
O2 -0.00254 -0.00057 0.00274
O3 -0.00191 0.00285 0.00101
F1 0.00185 -0.00052 0.00036
F2 0.00164 0.00252 -0.00035
F3 -0.00124 0.00143 -0.00082
F4 -0.00032 -0.00158 0.00102
F5 -0.02236 0.00689 0.02132
F6 0.00060 0.00220 0.00147
F7 -0.00118 0.00633 0.00378
F8 0.00169 0.00063 0.00494
F9 -0.00030 0.00119 -0.00034
F10 0.00342 -0.00080 -0.00398
F11 0.00078 0.00104 -0.00009
F12 -0.00145 0.00451 0.00066
F13 0.00290 0.00098 0.00198
F14 -0.02888 0.02538 -0.01751
F15 -0.00001 -0.00086 0.00064
F16 0.00014 0.01625 0.00212
F17 -0.00074 0.00121 0.00024
F18 0.00110 0.00265 -0.00068
F19 0.00098 0.00094 0.00085
F20 -0.00016 -0.00142 0.00130
F21 0.00027 0.00127 -0.00064
F22 -0.00098 -0.00084 -0.00096
F23 -0.00043 -0.00090 -0.00184
F24 -0.00026 0.00088 0.00167
F25 -0.00020 0.00118 -0.00198
F26 0.00088 0.00373 -0.00518
F27 0.00883 0.01361 0.02286
F28 0.00150 -0.00117 0.00036
F29 -0.00310 0.00013 0.00031
F30 -0.00111 0.00296 0.00106
F31 -0.00059 0.00142 -0.00016
F32 -0.00049 -0.00093 -0.00169
F33 0.06213 -0.33587 -0.04472
F34 -0.00182 0.01052 0.00860
F35 -0.00316 0.00143 -0.00167
F36 0.00075 0.00710 0.00156
Na1 0.00019 -0.00300 -0.00102
Na2 0.00066 -0.00450 0.00187
Na3 -0.00049 -0.00005 0.00256
Na4 0.00050 -0.00265 -0.00290
Na5 0.00180 0.00418 0.00002
Na6 0.00097 -0.00398 -0.00019
Na7 0.00225 0.00671 -0.00323
Si1 0.00665 -0.00180 0.00079
Si2 0.00283 -0.01665 -0.00755
Si3 0.00140 -0.00144 0.00256
Si4 -0.01336 -0.01143 0.00289
Si5 -0.04158 0.21313 0.02809
Si6 -0.00065 -0.00223 -0.00471
K1 -0.00309 0.00364 -0.00211
K2 -0.00158 0.00394 0.00154
K3 -0.00058 -0.00357 -0.00035

F33 moved by 0.00225 -0.01483 0.00002
Li1 0.00187 0.00251 0.00277
Li2 -0.00054 -0.00029 -0.00015
Li3 -0.00097 0.00162 0.00267
Li4 0.00061 0.00063 -0.00089
Li5 0.00091 0.00068 0.00136
Li6 -0.00082 0.00066 0.00037
Li7 0.00033 0.00191 -0.00006
Li8 0.00066 0.00095 -0.00168
O1 -0.03169 -0.04563 0.01442
O2 -0.00193 -0.00036 0.00018
O3 0.00288 -0.00432 0.00122
F1 0.00246 0.00060 0.00210
F2 -0.00069 -0.00120 0.00071
F3 -0.00091 0.00036 0.00061
F4 0.00003 -0.00235 -0.00147
F5 0.02162 -0.00655 -0.02022
F6 -0.00203 -0.00334 -0.00208
F7 0.00177 -0.00464 -0.00117
F8 0.00119 0.00105 0.00197
F9 -0.00031 -0.00136 -0.00239
F10 -0.00146 0.00145 0.00055
F11 0.00127 -0.00130 -0.00005
F12 -0.00076 -0.00503 0.00091
F13 -0.00156 -0.00084 -0.00091
F14 0.02905 -0.02785 0.01851
F15 0.00057 0.00077 -0.00152
F16 -0.00231 -0.01474 0.00001
F17 0.00067 -0.00255 0.00218
F18 0.00116 0.00210 -0.00101
F19 0.00057 -0.00042 -0.00004
F20 -0.00053 0.00046 -0.00095
F21 0.00030 -0.00114 0.00139
F22 -0.00016 0.00061 0.00112
F23 -0.00032 -0.00059 0.00077
F24 -0.00033 -0.00010 -0.00165
F25 -0.00073 -0.00057 0.00011
F26 -0.00069 -0.00359 0.00364
F27 -0.00900 -0.01403 -0.02020
F28 0.00150 -0.00199 -0.00146
F29 0.00401 0.00029 0.00018
F30 0.00053 -0.00288 -0.00184
F31 -0.00108 -0.00150 -0.00418
F32 -0.00009 0.00156 0.00160
F33 -0.06747 0.35888 0.05022
F34 0.00217 -0.00930 -0.00802
F35 0.00286 -0.00213 0.00272
F36 -0.00070 -0.00431 -0.00148
Na1 -0.00040 0.00136 -0.00016
Na2 -0.00059 0.00372 -0.00179
Na3 -0.00073 -0.00071 -0.00109
Na4 -0.00049 0.00050 0.00314
Na5 -0.00216 -0.00343 -0.00066
Na6 0.00026 0.00231 0.00016
Na7 -0.00260 -0.00639 0.00301
Si1 -0.00392 0.00693 -0.00291
Si2 -0.00349 0.01584 0.00230
Si3 0.00086 -0.00166 0.00158
Si4 0.01553 0.00859 -0.00317
Si5 0.04459 -0.23684 -0.04002
Si6 -0.00098 0.00052 0.00343
K1 0.00203 -0.00255 0.00149
K2 -0.00032 -0.00224 -0.00376
K3 0.00057 0.00183 -0.00048

F33 moved by -0.00005 -0.00699 0.01327
Li1 -0.00150 -0.00040 0.00125
Li2 -0.00094 0.00055 -0.00136
Li3 -0.00070 0.00035 -0.00081
Li4 0.00061 0.00148 -0.00105
Li5 0.00092 -0.00007 -0.00039
Li6 -0.00072 0.00033 -0.00130
Li7 0.00001 0.00100 -0.00061
Li8 0.00069 0.00117 -0.00132
O1 -0.02601 -0.04337 0.00267
O2 -0.00267 0.00003 0.00267
O3 0.00093 -0.00210 -0.00047
F1 0.00125 -0.00063 0.00024
F2 -0.00026 -0.00050 0.00019
F3 -0.00073 -0.00019 0.00127
F4 -0.00006 -0.00126 0.00020
F5 -0.01874 0.01751 0.00732
F6 -0.00086 -0.00089 -0.00122
F7 0.00108 0.00063 -0.00340
F8 0.00153 0.00135 0.00422
F9 -0.00028 -0.00021 -0.00097
F10 -0.00068 0.00021 -0.00068
F11 0.00132 -0.00052 -0.00099
F12 -0.00089 -0.00220 0.00037
F13 -0.00151 0.00011 -0.00266
F14 0.02837 -0.03021 0.00751
F15 0.00013 0.00009 0.00080
F16 -0.00113 -0.00704 -0.00187
F17 0.00030 -0.00214 0.00118
F18 0.00110 0.00225 -0.00031
F19 0.00076 0.00001 0.00111
F20 -0.00006 0.00018 0.00065
F21 0.00025 -0.00092 0.00175
F22 -0.00001 -0.00014 0.00244
F23 -0.00026 -0.00117 0.00081
F24 -0.00041 0.00083 0.00079
F25 -0.00063 -0.00072 0.00039
F26 -0.00038 -0.00254 0.00249
F27 0.00677 0.02044 0.01091
F28 0.00145 -0.00122 -0.00018
F29 0.00093 0.00132 -0.00176
F30 -0.00027 -0.00024 -0.00061
F31 -0.00080 0.00067 -0.00180
F32 -0.00021 0.00065 0.00223
F33 -0.00855 0.11908 -0.07017
F34 -0.00016 0.00468 -0.00037
F35 0.00290 -0.00283 0.00058
F36 -0.00070 -0.00326 -0.00182
Na1 -0.00016 0.00010 -0.00072
Na2 -0.00046 0.00274 -0.00077
Na3 -0.00080 -0.00002 -0.00116
Na4 0.00031 -0.00289 -0.00050
Na5 0.00027 -0.00102 0.00164
Na6 0.00032 0.00024 0.00057
Na7 0.00092 -0.00330 0.00117
Si1 -0.00078 0.00554 0.00340
Si2 -0.00220 0.00217 0.00347
Si3 0.00107 -0.00088 -0.00253
Si4 0.01253 0.00633 -0.00011
Si5 0.00949 -0.07577 0.03455
Si6 -0.00055 -0.00206 -0.00251
K1 0.00078 -0.00129 0.00294
K2 -0.00221 -0.00045 0.00255
K3 0.00039 0.00037 0.00004

F33 moved by 0.00005 0.00699 -0.01327
Li1 0.00122 0.00280 0.00007
Li2 0.00011 0.00044 0.00120
Li3 -0.00086 0.00175 0.00028
Li4 0.00082 0.00000 0.00315
Li5 0.00073 0.00066 0.00084
Li6 -0.00126 0.00006 0.00119
Li7 -0.00024 -0.00061 0.00045
Li8 0.00126 -0.00049 0.00087
O1 0.02444 0.04160 -0.00337
O2 -0.00181 -0.00093 0.00026
O3 0.00007 0.00063 0.00272
F1 0.00306 0.00071 0.00223
F2 0.00121 0.00182 0.00017
F3 -0.00142 0.00200 -0.00149
F4 -0.00023 -0.00266 -0.00065
F5 0.01767 -0.01734 -0.00567
F6 -0.00058 -0.00026 0.00060
F7 -0.00051 0.00111 0.00603
F8 0.00135 0.00033 0.00270
F9 -0.00033 0.00005 -0.00174
F10 0.00267 0.00042 -0.00277
F11 0.00073 0.00028 0.00086
F12 -0.00132 0.00167 0.00120
F13 0.00286 0.00003 0.00373
F14 -0.02834 0.02776 -0.00704
F15 0.00043 -0.00017 -0.00167
F16 -0.00115 0.00813 0.00405
F17 -0.00038 0.00081 0.00125
F18 0.00116 0.00251 -0.00138
F19 0.00079 0.00051 -0.00030
F20 -0.00063 -0.00115 -0.00029
F21 0.00033 0.00105 -0.00101
F22 -0.00114 -0.00011 -0.00229
F23 -0.00050 -0.00032 -0.00189
F24 -0.00017 -0.00006 -0.00076
F25 -0.00031 0.00134 -0.00225
F26 0.00057 0.00271 -0.00408
F27 -0.00678 -0.02084 -0.00770
F28 0.00155 -0.00194 -0.00092
F29 0.00001 -0.00089 0.00225
F30 -0.00030 0.00031 -0.00017
F31 -0.00086 -0.00074 -0.00253
F32 -0.00037 -0.00002 -0.00232
F33 0.00820 -0.12002 0.07159
F34 0.00056 -0.00364 0.00066
F35 -0.00323 0.00216 0.00048
F36 0.00076 0.00605 0.00190
Na1 -0.00005 -0.00174 -0.00046
Na2 0.00053 -0.00353 0.00087
Na3 -0.00042 -0.00073 0.00264
Na4 -0.00030 0.00073 0.00072
Na5 -0.00060 0.00180 -0.00227
Na6 0.00091 -0.00193 -0.00061
Na7 -0.00142 0.00357 -0.00122
Si1 0.00349 -0.00046 -0.00557
Si2 0.00152 -0.00294 -0.00870
Si3 0.00121 -0.00226 0.00665
Si4 -0.01042 -0.00919 -0.00018
Si5 -0.01138 0.07603 -0.04179
Si6 -0.00108 0.00033 0.00120
K1 -0.00183 0.00239 -0.00357
K2 0.00047 0.00246 -0.00532
K3 -0.00039 -0.00212 -0.00088

F34 moved by 0.01500 -0.00001 0.00002
Li1 -0.00034 0.00138 0.00085
Li2 -0.00074 0.00032 -0.00042
Li3 0.00419 0.00202 0.00047
Li4 0.00074 0.00069 0.00106
Li5 0.00008 0.00028 -0.00097
Li6 0.00035 0.00042 0.00066
Li7 -0.00098 -0.00293 -0.00172
Li8 0.00095 0.00015 -0.00080
O1 -0.00131 -0.00072 0.00003
O2 -0.00406 0.00142 -0.00141
O3 0.01238 -0.01776 0.02844
F1 0.00381 0.00025 0.00167
F2 0.00172 0.00189 -0.00026
F3 -0.00120 0.00052 0.00019
F4 0.00067 -0.00186 -0.00229
F5 -0.00046 -0.00007 0.00049
F6 0.02639 0.04378 -0.00119
F7 0.00002 0.00066 0.00116
F8 0.00374 0.00164 0.00233
F9 -0.00103 -0.00014 -0.00136
F10 0.00122 0.00095 -0.00152
F11 0.00476 -0.00046 -0.00126
F12 -0.00473 0.00074 -0.00019
F13 0.00091 0.00017 0.00046
F14 -0.00075 -0.00158 -0.00014
F15 -0.00047 -0.00284 0.00322
F16 0.00150 0.00903 -0.01902
F17 0.00241 -0.00096 0.00338
F18 0.00149 0.00270 -0.00105
F19 0.00239 0.00065 0.00148
F20 -0.00008 -0.00044 0.00043
F21 -0.00050 0.00048 0.00063
F22 -0.00068 -0.00034 -0.00021
F23 -0.00022 -0.00046 -0.00027
F24 -0.00158 0.00063 0.00114
F25 -0.00107 0.00060 -0.00099
F26 0.00050 -0.00012 -0.00072
F27 -0.00034 -0.00045 0.00117
F28 0.00268 -0.00189 -0.00081
F29 0.00432 0.00148 0.00263
F30 -0.00424 -0.01704 -0.00254
F31 -0.00060 -0.00012 -0.00270
F32 -0.00100 0.00031 0.00001
F33 -0.00119 -0.00341 -0.00146
F34 -0.09707 -0.02437 0.00298
F35 -0.00028 0.00081 0.00230
F36 0.00071 0.00057 -0.00024
Na1 -0.00320 0.00069 -0.00011
Na2 0.00075 0.00004 -0.00011
Na3 -0.00103 -0.00049 0.00054
Na4 0.00051 -0.00081 0.00032
Na5 -0.00080 0.00002 -0.00046
Na6 0.00149 0.00015 -0.00049
Na7 0.00398 0.00306 -0.00042
Si1 -0.00947 -0.00168 -0.00683
Si2 0.04985 0.00579 -0.00630
Si3 0.00595 -0.00123 0.00089
Si4 -0.00035 -0.00188 0.00004
Si5 0.00022 0.00204 -0.00249
Si6 -0.00330 -0.00204 0.00262
K1 0.00391 -0.00002 -0.00118
K2 -0.00042 0.00120 -0.00015
K3 -0.00099 -0.00144 0.00045

F34 moved by -0.01500 0.00001 -0.00002
Li1 0.00009 0.00105 0.00048
Li2 -0.00010 0.00065 0.00026
Li3 -0.00577 -0.00002 -0.00135
Li4 0.00068 0.00080 0.00103
Li5 0.00158 0.00030 0.00143
Li6 -0.00232 -0.00002 -0.00074
Li7 0.00077 0.00332 0.00157
Li8 0.00100 0.00055 0.00033
O1 0.00013 -0.00031 -0.00063
O2 -0.00040 -0.00235 0.00438
O3 -0.01127 0.01655 -0.02652
F1 0.00050 -0.00014 0.00078
F2 -0.00077 -0.00058 0.00062
F3 -0.00094 0.00125 -0.00039
F4 -0.00096 -0.00204 0.00187
F5 -0.00053 0.00030 0.00087
F6 -0.02732 -0.04378 0.00055
F7 0.00056 0.00101 0.00147
F8 -0.00088 0.00002 0.00464
F9 0.00042 -0.00003 -0.00135
F10 0.00076 -0.00034 -0.00193
F11 -0.00269 0.00025 0.00111
F12 0.00251 -0.00133 0.00177
F13 0.00045 -0.00005 0.00063
F14 0.00003 -0.00028 0.00057
F15 0.00103 0.00272 -0.00403
F16 -0.00388 -0.00802 0.02099
F17 -0.00246 -0.00038 -0.00093
F18 0.00076 0.00204 -0.00062
F19 -0.00085 -0.00012 -0.00068
F20 -0.00061 -0.00051 -0.00009
F21 0.00107 -0.00036 0.00012
F22 -0.00045 0.00011 0.00036
F23 -0.00053 -0.00103 -0.00080
F24 0.00098 0.00016 -0.00114
F25 0.00014 0.00000 -0.00085
F26 -0.00030 0.00027 -0.00085
F27 0.00032 0.00012 0.00185
F28 0.00032 -0.00127 -0.00027
F29 -0.00344 -0.00101 -0.00226
F30 0.00387 0.01692 0.00173
F31 -0.00106 0.00003 -0.00164
F32 0.00042 0.00031 -0.00008
F33 0.00122 0.00098 0.00170
F34 0.09650 0.02520 -0.00195
F35 0.00004 -0.00150 -0.00121
F36 -0.00064 0.00222 0.00033
Na1 0.00297 -0.00235 -0.00107
Na2 -0.00068 -0.00079 0.00019
Na3 -0.00019 -0.00025 0.00093
Na4 -0.00050 -0.00132 -0.00007
Na5 0.00044 0.00074 -0.00016
Na6 -0.00025 -0.00180 0.00044
Na7 -0.00429 -0.00299 0.00014
Si1 0.01204 0.00663 0.00471
Si2 -0.05073 -0.00691 0.00132
Si3 -0.00369 -0.00184 0.00317
Si4 0.00250 -0.00087 -0.00034
Si5 -0.00230 -0.00118 -0.00363
Si6 0.00167 0.00033 -0.00399
K1 -0.00435 0.00080 0.00045
K2 -0.00150 0.00041 -0.00198
K3 0.00099 -0.00028 -0.00130

F34 moved by -0.00225 0.01483 -0.00002
Li1 -0.00049 0.00123 0.00076
Li2 -0.00032 0.00040 -0.00092
Li3 -0.00079 0.01102 0.01057
Li4 0.00064 -0.00121 0.00088
Li5 0.00062 0.00181 -0.00071
Li6 -0.00185 -0.00102 -0.00495
Li7 -0.00180 -0.00300 -0.00200
Li8 0.00072 -0.00022 0.00109
O1 0.00087 0.00387 -0.00014
O2 0.00081 0.00109 -0.00686
O3 -0.02087 0.00393 -0.02723
F1 0.00190 -0.00147 0.00159
F2 0.00163 0.00298 -0.00035
F3 -0.00175 0.00248 -0.00178
F4 -0.00019 -0.00506 0.00017
F5 -0.00181 0.00090 0.00226
F6 0.03401 0.02729 -0.00091
F7 -0.00013 0.00286 0.00147
F8 0.00259 0.00007 0.00176
F9 -0.00084 -0.00037 -0.00415
F10 0.00111 0.00273 -0.00126
F11 -0.00070 -0.00259 -0.00004
F12 0.00021 0.00353 -0.00330
F13 0.00088 0.00123 0.00042
F14 -0.00091 0.00119 0.00054
F15 -0.00150 0.00374 -0.00726
F16 0.00375 -0.00314 -0.00687
F17 -0.00257 -0.00037 -0.00259
F18 0.00208 0.00359 -0.00208
F19 0.00149 0.00019 0.00235
F20 -0.00024 -0.00091 0.00080
F21 0.00116 0.00291 0.00170
F22 -0.00106 0.00072 0.00154
F23 -0.00029 0.00021 -0.00057
F24 -0.00004 -0.00207 0.00185
F25 0.00008 0.00184 -0.00322
F26 -0.00066 0.00258 -0.00140
F27 0.00058 0.00095 0.00299
F28 0.00159 -0.00244 -0.00126
F29 0.00179 -0.00446 0.00389
F30 -0.01431 0.05048 0.00859
F31 -0.00027 -0.00058 -0.00396
F32 -0.00012 0.00275 -0.00093
F33 -0.00281 0.00845 0.00982
F34 -0.01065 -0.23521 0.06787
F35 -0.00019 -0.00288 -0.00095
F36 -0.00045 0.00388 -0.00015
Na1 0.00257 -0.00068 -0.00125
Na2 0.00016 -0.00484 0.00078
Na3 -0.00048 -0.00224 0.00094
Na4 0.00017 -0.00052 0.00016
Na5 -0.00004 0.00034 -0.00120
Na6 0.00063 -0.00269 0.00268
Na7 0.00032 0.00452 -0.00116
Si1 0.01087 0.01868 0.00227
Si2 -0.00018 0.12205 -0.04858
Si3 0.00139 -0.00807 0.01153
Si4 -0.00027 -0.00947 0.00051
Si5 0.00042 -0.00911 -0.00676
Si6 -0.00542 0.00311 0.00452
K1 0.00045 0.00487 -0.00170
K2 -0.00098 0.00179 -0.00146
K3 -0.00039 -0.00169 0.00156

F34 moved by 0.00225 -0.01483 0.00002
Li1 0.00024 0.00119 0.00058
Li2 -0.00051 0.00058 0.00076
Li3 -0.00073 -0.00915 -0.01125
Li4 0.00080 0.00270 0.00119
Li5 0.00105 -0.00121 0.00117
Li6 -0.00015 0.00143 0.00480
Li7 0.00159 0.00340 0.00185
Li8 0.00123 0.00091 -0.00156
O1 -0.00206 -0.00492 -0.00047
O2 -0.00533 -0.00197 0.00986
O3 0.02174 -0.00546 0.02915
F1 0.00241 0.00158 0.00088
F2 -0.00069 -0.00168 0.00071
F3 -0.00039 -0.00070 0.00159
F4 -0.00007 0.00115 -0.00066
F5 0.00085 -0.00067 -0.00092
F6 -0.03465 -0.02813 0.00026
F7 0.00071 -0.00119 0.00115
F8 0.00030 0.00164 0.00516
F9 0.00023 0.00020 0.00145
F10 0.00086 -0.00211 -0.00219
F11 0.00276 0.00236 -0.00010
F12 -0.00240 -0.00411 0.00483
F13 0.00047 -0.00111 0.00066
F14 0.00020 -0.00304 -0.00011
F15 0.00211 -0.00383 0.00651
F16 -0.00618 0.00391 0.00929
F17 0.00251 -0.00097 0.00503
F18 0.00017 0.00116 0.00040
F19 0.00005 0.00032 -0.00155
F20 -0.00045 -0.00005 -0.00047
F21 -0.00056 -0.00278 -0.00094
F22 -0.00008 -0.00095 -0.00137
F23 -0.00047 -0.00170 -0.00050
F24 -0.00056 0.00281 -0.00187
F25 -0.00102 -0.00124 0.00138
F26 0.00083 -0.00242 -0.00018
F27 -0.00061 -0.00131 0.00000
F28 0.00142 -0.00072 0.00016
F29 -0.00084 0.00495 -0.00341
F30 0.01312 -0.04833 -0.00891
F31 -0.00140 0.00050 -0.00039
F32 -0.00046 -0.00212 0.00087
F33 0.00292 -0.01111 -0.00988
F34 0.00994 0.22455 -0.05979
F35 -0.00006 0.00218 0.00204
F36 0.00051 -0.00109 0.00022
Na1 -0.00277 -0.00092 0.00008
Na2 -0.00010 0.00405 -0.00068
Na3 -0.00075 0.00149 0.00052
Na4 -0.00017 -0.00161 0.00012
Na5 -0.00032 0.00040 0.00058
Na6 0.00060 0.00104 -0.00273
Na7 -0.00109 -0.00514 0.00091
Si1 -0.00827 -0.01366 -0.00446
Si2 0.00093 -0.11185 0.03563
Si3 0.00089 0.00496 -0.00752
Si4 0.00247 0.00672 -0.00079
Si5 -0.00253 0.01003 0.00068
Si6 0.00380 -0.00490 -0.00579
K1 -0.00142 -0.00391 0.00104
K2 -0.00094 -0.00020 -0.00067
K3 0.00039 -0.00002 -0.00241

F34 moved by -0.00005 -0.00699 0.01327
Li1 0.00018 0.00077 -0.00056
Li2 -0.00039 -0.00006 -0.00020
Li3 -0.00186 -0.00162 0.02940
Li4 0.00105 0.00220 0.00103
Li5 -0.00017 -0.00140 0.00021
Li6 -0.00045 -0.00122 0.00222
Li7 0.00061 0.00199 0.00209
Li8 0.00127 0.00134 -0.00282
O1 -0.00079 -0.00237 -0.00131
O2 -0.00602 -0.00628 0.01318
O3 0.03424 -0.02064 0.03421
F1 0.00233 0.00152 0.00152
F2 -0.00028 -0.00103 -0.00002
F3 -0.00015 -0.00147 0.00243
F4 -0.00256 -0.00025 0.00204
F5 -0.00036 0.00047 0.00063
F6 -0.01905 -0.01710 -0.01043
F7 0.00058 -0.00035 0.00158
F8 -0.00107 0.00053 0.00384
F9 0.00062 -0.00031 0.00259
F10 0.00100 -0.00144 -0.00262
F11 0.00394 0.00156 -0.00117
F12 -0.00214 -0.00599 0.00127
F13 0.00066 -0.00079 0.00077
F14 -0.00053 -0.00155 -0.00076
F15 0.00328 -0.00641 0.00718
F16 -0.01960 -0.01274 0.03267
F17 0.00331 -0.00174 0.00674
F18 -0.00044 0.00021 0.00092
F19 0.00033 0.00088 -0.00133
F20 -0.00023 0.00046 0.00070
F21 0.00017 -0.00108 -0.00073
F22 -0.00048 0.00021 0.00012
F23 -0.00049 -0.00141 0.00008
F24 0.00115 0.00475 0.00139
F25 -0.00116 -0.00250 0.00286
F26 0.00017 -0.00118 -0.00132
F27 0.00015 0.00011 0.00187
F28 0.00100 -0.00122 0.00066
F29 0.00130 0.00523 -0.00257
F30 0.00407 -0.01169 -0.01187
F31 -0.00160 0.00021 0.00141
F32 -0.00037 -0.00288 0.00047
F33 -0.00026 0.00154 -0.00111
F34 0.01420 0.16124 -0.17517
F35 0.00015 0.00219 0.00331
F36 0.00073 -0.00118 -0.00028
Na1 -0.00099 -0.00094 0.00236
Na2 -0.00021 0.00209 0.00068
Na3 -0.00084 0.00127 0.00065
Na4 -0.00004 -0.00190 -0.00216
Na5 -0.00031 -0.00046 -0.00022
Na6 0.00064 0.00226 -0.00358
Na7 0.00049 -0.00031 0.00417
Si1 -0.01287 -0.01389 -0.00789
Si2 -0.00586 -0.08028 0.08114
Si3 -0.00079 0.00956 -0.01036
Si4 0.00145 0.00427 0.00125
Si5 -0.00142 0.00133 -0.00131
Si6 0.00800 -0.00062 -0.00810
K1 -0.00299 -0.00234 0.00470
K2 -0.00084 -0.00093 -0.00378
K3 0.00067 0.00131 -0.00275

F34 moved by 0.00005 0.00699 -0.01327
Li1 -0.00043 0.00164 0.00188
Li2 -0.00045 0.00104 0.00004
Li3 0.00025 0.00425 -0.02708
Li4 0.00039 -0.00070 0.00106
Li5 0.00182 0.00198 0.00026
Li6 -0.00152 0.00161 -0.00228
Li7 -0.00081 -0.00157 -0.00223
Li8 0.00069 -0.00063 0.00236
O1 -0.00037 0.00138 0.00071
O2 0.00144 0.00526 -0.01001
O3 -0.03418 0.01985 -0.03274
F1 0.00199 -0.00144 0.00096
F2 0.00122 0.00234 0.00038
F3 -0.00198 0.00323 -0.00262
F4 0.00224 -0.00364 -0.00249
F5 -0.00064 -0.00022 0.00074
F6 0.01748 0.01569 0.01003
F7 0.00000 0.00205 0.00106
F8 0.00393 0.00115 0.00304
F9 -0.00122 0.00014 -0.00528
F10 0.00098 0.00206 -0.00083
F11 -0.00192 -0.00182 0.00106
F12 -0.00006 0.00545 0.00034
F13 0.00070 0.00092 0.00033
F14 -0.00018 -0.00028 0.00120
F15 -0.00260 0.00620 -0.00789
F16 0.01806 0.01413 -0.03166
F17 -0.00340 0.00038 -0.00434
F18 0.00268 0.00453 -0.00260
F19 0.00121 -0.00036 0.00211
F20 -0.00045 -0.00141 -0.00036
F21 0.00040 0.00119 0.00146
F22 -0.00066 -0.00044 0.00003
F23 -0.00027 -0.00009 -0.00116
F24 -0.00173 -0.00392 -0.00138
F25 0.00022 0.00308 -0.00469
F26 0.00003 0.00133 -0.00025
F27 -0.00016 -0.00044 0.00117
F28 0.00200 -0.00194 -0.00176
F29 -0.00032 -0.00479 0.00310
F30 -0.00456 0.01141 0.01118
F31 -0.00008 -0.00029 -0.00573
F32 -0.00022 0.00347 -0.00056
F33 0.00027 -0.00391 0.00143
F34 -0.01473 -0.17364 0.18062
F35 -0.00040 -0.00292 -0.00222
F36 -0.00068 0.00400 0.00038
Na1 0.00076 -0.00068 -0.00355
Na2 0.00028 -0.00285 -0.00060
Na3 -0.00039 -0.00201 0.00083
Na4 0.00005 -0.00025 0.00239
Na5 -0.00005 0.00120 -0.00042
Na6 0.00060 -0.00394 0.00353
Na7 -0.00089 0.00033 -0.00443
Si1 0.01556 0.01913 0.00570
Si2 0.00647 0.09215 -0.09329
Si3 0.00302 -0.01255 0.01437
Si4 0.00071 -0.00706 -0.00156
Si5 -0.00064 -0.00057 -0.00485
Si6 -0.00950 -0.00114 0.00681
K1 0.00188 0.00338 -0.00530
K2 -0.00107 0.00257 0.00166
K3 -0.00068 -0.00306 0.00189

F35 moved by 0.01500 -0.00001 0.00002
Li1 0.00055 0.00202 0.00066
Li2 0.00193 0.00156 0.00147
Li3 -0.00079 0.00113 -0.00013
Li4 0.00143 0.00040 0.00269
Li5 0.00068 0.00043 0.00023
Li6 -0.00167 0.00070 0.00061
Li7 -0.00035 0.00030 0.00024
Li8 0.00916 -0.00188 -0.00188
O1 -0.00153 -0.00149 0.00029
O2 -0.00325 0.00052 0.00073
O3 -0.00855 0.00556 0.00875
F1 0.06698 0.00259 -0.01286
F2 0.00050 0.00047 -0.00013
F3 0.00026 0.00131 -0.00028
F4 -0.00051 -0.00239 -0.00032
F5 0.00153 0.00032 0.00080
F6 -0.00004 -0.00048 0.00004
F7 0.00058 0.00048 0.00150
F8 0.00105 0.00068 0.00247
F9 0.00029 0.00078 -0.00109
F10 0.00062 0.00073 -0.00181
F11 0.00145 -0.00292 -0.00453
F12 -0.00105 -0.00001 0.00078
F13 0.00034 0.00000 0.00051
F14 0.00052 -0.00119 0.00063
F15 0.00062 0.00032 -0.00083
F16 0.00034 0.00160 0.00295
F17 0.01104 -0.03383 -0.00091
F18 0.00066 0.00190 -0.00016
F19 0.00057 -0.00002 0.00002
F20 -0.00151 -0.00025 0.00071
F21 0.00075 0.00010 0.00005
F22 -0.00011 -0.00114 -0.00248
F23 -0.00276 -0.00032 0.00044
F24 0.00002 0.00015 -0.00009
F25 0.00173 0.00636 -0.00564
F26 -0.00034 0.00004 -0.00141
F27 0.00063 -0.00188 0.00219
F28 0.00157 -0.00187 -0.00060
F29 0.00000 0.00509 -0.01756
F30 -0.00002 -0.00001 -0.00037
F31 -0.00127 -0.00058 -0.00184
F32 -0.00009 0.00068 -0.00080
F33 0.00215 -0.00399 0.00219
F34 0.00003 0.00044 0.00040
F35 -0.17751 0.05569 0.08475
F36 -0.00019 0.00047 -0.00070
Na1 0.00058 -0.00021 0.00026
Na2 -0.00002 -0.00036 0.00030
Na3 -0.00099 -0.00062 0.00054
Na4 -0.00026 -0.00065 0.00011
Na5 0.00059 -0.00398 -0.00058
Na6 0.00268 -0.00136 -0.00029
Na7 0.00125 -0.00035 0.00015
Si1 0.09351 -0.02796 -0.05171
Si2 -0.00067 -0.00216 -0.00549
Si3 -0.00140 -0.00494 0.00495
Si4 0.00230 -0.00060 0.00066
Si5 -0.00376 0.00412 -0.00467
Si6 0.00099 0.00016 -0.00045
K1 -0.00254 0.00000 0.00105
K2 0.00366 -0.00009 -0.00416
K3 -0.00224 0.00040 -0.00040

F35 moved by -0.01500 0.00001 -0.00002
Li1 -0.00079 0.00040 0.00068
Li2 -0.00272 -0.00061 -0.00165
Li3 -0.00076 0.00098 -0.00038
Li4 0.00003 0.00107 -0.00059
Li5 0.00097 0.00016 0.00023
Li6 -0.00031 -0.00030 -0.00069
Li7 0.00013 0.00008 -0.00039
Li8 -0.00719 0.00269 0.00128
O1 0.00033 0.00046 -0.00086
O2 -0.00124 -0.00143 0.00219
O3 0.00931 -0.00737 -0.00695
F1 -0.06541 -0.00262 0.01595
F2 0.00045 0.00084 0.00048
F3 -0.00240 0.00050 0.00006
F4 0.00022 -0.00154 -0.00014
F5 -0.00252 -0.00012 0.00057
F6 -0.00142 -0.00066 -0.00067
F7 -0.00001 0.00119 0.00114
F8 0.00183 0.00099 0.00443
F9 -0.00090 -0.00094 -0.00162
F10 0.00135 -0.00010 -0.00163
F11 0.00066 0.00270 0.00440
F12 -0.00119 -0.00056 0.00079
F13 0.00101 0.00013 0.00058
F14 -0.00123 -0.00067 -0.00018
F15 -0.00006 -0.00040 -0.00004
F16 -0.00267 -0.00058 -0.00072
F17 -0.01102 0.03299 0.00336
F18 0.00160 0.00284 -0.00152
F19 0.00098 0.00055 0.00078
F20 0.00082 -0.00068 -0.00036
F21 -0.00017 0.00002 0.00068
F22 -0.00105 0.00090 0.00258
F23 0.00200 -0.00116 -0.00145
F24 -0.00060 0.00062 0.00009
F25 -0.00269 -0.00568 0.00374
F26 0.00053 0.00012 -0.00017
F27 -0.00067 0.00151 0.00084
F28 0.00144 -0.00130 -0.00050
F29 0.00117 -0.00458 0.01797
F30 -0.00057 0.00004 -0.00048
F31 -0.00040 0.00048 -0.00251
F32 -0.00050 -0.00005 0.00071
F33 -0.00208 0.00146 -0.00189
F34 0.00034 0.00063 -0.00013
F35 0.18212 -0.05981 -0.08928
F36 0.00026 0.00231 0.00079
Na1 -0.00081 -0.00142 -0.00142
Na2 0.00009 -0.00041 -0.00021
Na3 -0.00025 -0.00013 0.00093
Na4 0.00027 -0.00147 0.00014
Na5 -0.00102 0.00470 -0.00004
Na6 -0.00143 -0.00028 0.00024
Na7 -0.00151 0.00061 -0.00043
Si1 -0.09412 0.03638 0.05534
Si2 0.00029 0.00139 0.00035
Si3 0.00368 0.00180 -0.00082
Si4 -0.00013 -0.00217 -0.00096
Si5 0.00170 -0.00317 -0.00152
Si6 -0.00259 -0.00186 -0.00083
K1 0.00143 0.00104 -0.00171
K2 -0.00470 0.00160 0.00183
K3 0.00222 -0.00215 -0.00046

F35 moved by -0.00225 0.01483 -0.00002
Li1 0.00007 -0.00186 0.00046
Li2 -0.00122 -0.00083 -0.00541
Li3 -0.00092 0.00091 -0.00086
Li4 0.00075 0.00177 0.00014
Li5 0.00044 -0.00069 -0.00107
Li6 -0.00067 -0.00047 -0.00158
Li7 -0.00035 -0.00016 -0.00092
Li8 -0.00119 0.00714 0.00467
O1 0.00004 0.00182 -0.00148
O2 -0.00225 0.00024 0.00061
O3 0.00975 0.01178 0.03206
F1 -0.00201 -0.01177 0.00244
F2 0.00056 0.00161 0.00051
F3 -0.00083 0.00033 -0.00054
F4 -0.00026 -0.00121 -0.00001
F5 -0.00099 0.00076 0.00036
F6 -0.00013 -0.00071 0.00032
F7 -0.00024 0.00294 0.00116
F8 0.00129 0.00100 0.00260
F9 -0.00010 0.00066 -0.00175
F10 0.00108 0.00089 -0.00201
F11 -0.00139 -0.00236 0.00279
F12 0.00042 0.00114 0.00112
F13 0.00045 0.00181 -0.00027
F14 -0.00088 -0.00013 -0.00055
F15 0.00049 -0.00001 -0.00078
F16 0.00072 -0.00132 0.00001
F17 -0.03732 0.04855 0.00566
F18 0.00117 0.00371 -0.00259
F19 0.00089 0.00063 0.00191
F20 0.00145 0.00364 0.00248
F21 0.00029 0.00028 0.00103
F22 -0.00181 0.00013 0.00281
F23 0.00061 -0.00340 0.00059
F24 0.00000 0.00095 0.00089
F25 0.00359 0.00345 -0.00609
F26 0.00017 0.00080 -0.00025
F27 -0.00176 0.00260 0.00045
F28 0.00096 -0.00042 -0.00049
F29 0.00893 -0.00371 -0.01688
F30 0.00081 0.00194 0.00381
F31 -0.00081 0.00153 -0.00270
F32 -0.00031 -0.00033 -0.00102
F33 -0.00230 0.00064 -0.00218
F34 0.00136 -0.00182 0.00171
F35 0.08575 -0.13608 -0.06962
F36 -0.00060 0.00433 0.00130
Na1 0.00087 -0.00168 -0.00258
Na2 0.00001 -0.00155 -0.00024
Na3 -0.00063 0.00019 0.00126
Na4 0.00015 -0.00253 -0.00032
Na5 -0.00507 -0.00279 0.00179
Na6 -0.00153 -0.00461 0.00017
Na7 0.00014 0.00034 0.00159
Si1 -0.04732 0.08563 0.04823
Si2 -0.01314 0.00135 -0.00810
Si3 -0.00063 -0.00231 0.00522
Si4 0.00117 -0.00645 -0.00025
Si5 0.00189 -0.00535 0.00040
Si6 -0.00043 -0.00386 0.00116
K1 -0.00062 0.00165 0.00006
K2 -0.00040 0.00354 -0.00056
K3 0.00193 -0.00229 -0.00073

F35 moved by 0.00225 -0.01483 0.00002
Li1 -0.00032 0.00432 0.00088
Li2 0.00040 0.00179 0.00533
Li3 -0.00063 0.00121 0.00035
Li4 0.00069 -0.00030 0.00194
Li5 0.00123 0.00129 0.00155
Li6 -0.00132 0.00086 0.00149
Li7 0.00013 0.00055 0.00077
Li8 0.00298 -0.00615 -0.00546
O1 -0.00122 -0.00284 0.00091
O2 -0.00222 -0.00117 0.00231
O3 -0.00867 -0.01324 -0.02938
F1 0.00689 0.01183 -0.00006
F2 0.00038 -0.00030 -0.00015
F3 -0.00131 0.00146 0.00034
F4 -0.00003 -0.00272 -0.00046
F5 0.00002 -0.00051 0.00100
F6 -0.00132 -0.00045 -0.00097
F7 0.00082 -0.00127 0.00148
F8 0.00159 0.00068 0.00429
F9 -0.00051 -0.00084 -0.00097
F10 0.00090 -0.00025 -0.00142
F11 0.00345 0.00207 -0.00294
F12 -0.00264 -0.00171 0.00045
F13 0.00090 -0.00169 0.00138
F14 0.00018 -0.00171 0.00099
F15 0.00007 -0.00008 -0.00009
F16 -0.00304 0.00226 0.00212
F17 0.03570 -0.04798 -0.00313
F18 0.00109 0.00103 0.00089
F19 0.00066 -0.00010 -0.00113
F20 -0.00218 -0.00467 -0.00218
F21 0.00029 -0.00015 -0.00029
F22 0.00069 -0.00035 -0.00269
F23 -0.00136 0.00194 -0.00161
F24 -0.00060 -0.00018 -0.00088
F25 -0.00448 -0.00281 0.00418
F26 0.00002 -0.00064 -0.00132
F27 0.00179 -0.00299 0.00260
F28 0.00205 -0.00275 -0.00062
F29 -0.00791 0.00442 0.01713
F30 -0.00138 -0.00188 -0.00461
F31 -0.00085 -0.00163 -0.00166
F32 -0.00028 0.00097 0.00095
F33 0.00240 -0.00312 0.00247
F34 -0.00096 0.00287 -0.00143
F35 -0.08207 0.13198 0.06688
F36 0.00066 -0.00153 -0.00120
Na1 -0.00109 0.00005 0.00141
Na2 0.00005 0.00078 0.00032
Na3 -0.00060 -0.00094 0.00020
Na4 -0.00015 0.00041 0.00058
Na5 0.00478 0.00351 -0.00246
Na6 0.00274 0.00296 -0.00022
Na7 -0.00041 -0.00009 -0.00188
Si1 0.04688 -0.07950 -0.04642
Si2 0.01249 -0.00204 0.00302
Si3 0.00291 -0.00077 -0.00114
Si4 0.00101 0.00367 -0.00009
Si5 -0.00405 0.00623 -0.00661
Si6 -0.00121 0.00217 -0.00241
K1 -0.00049 -0.00062 -0.00068
K2 -0.00155 -0.00195 -0.00158
K3 -0.00192 0.00057 -0.00013

F35 moved by -0.00005 -0.00699 0.01327
Li1 -0.00012 0.00162 0.00147
Li2 -0.00086 -0.00374 -0.00230
Li3 -0.00084 0.00135 -0.00168
Li4 0.00211 0.00044 -0.00207
Li5 0.00069 0.00004 -0.00006
Li6 -0.00064 -0.00077 -0.00119
Li7 -0.00041 -0.00063 -0.00115
Li8 -0.00253 0.00587 -0.00404
O1 -0.00069 -0.00203 0.00014
O2 -0.00153 -0.00270 0.00367
O3 0.00560 0.02065 0.01362
F1 -0.01133 0.00524 -0.00683
F2 0.00047 0.00055 0.00049
F3 -0.00202 0.00039 0.00050
F4 -0.00002 -0.00216 0.00048
F5 -0.00051 -0.00011 -0.00031
F6 -0.00019 0.00007 0.00020
F7 0.00037 0.00035 0.00080
F8 0.00189 0.00052 0.00683
F9 -0.00104 -0.00185 -0.00162
F10 0.00107 -0.00083 -0.00077
F11 -0.00142 0.00334 -0.00097
F12 0.00063 0.00159 0.00028
F13 0.00067 -0.00060 0.00029
F14 -0.00024 -0.00176 0.00048
F15 -0.00028 -0.00099 0.00086
F16 0.00037 0.00059 -0.00035
F17 0.01701 -0.02177 -0.01083
F18 0.00131 -0.00054 0.00074
F19 0.00093 0.00140 0.00147
F20 0.00009 0.00058 -0.00109
F21 0.00059 0.00063 0.00145
F22 -0.00229 0.00166 0.00181
F23 0.00232 -0.00059 0.00887
F24 -0.00024 0.00061 0.00048
F25 -0.00705 -0.00896 0.00615
F26 0.00015 -0.00005 0.00075
F27 -0.00005 -0.00070 0.00032
F28 0.00152 -0.00198 0.00003
F29 -0.02316 -0.01089 0.04519
F30 0.00032 0.00168 0.00263
F31 -0.00083 -0.00097 -0.00225
F32 -0.00078 -0.00020 0.00183
F33 0.00219 -0.00371 0.00018
F34 0.00121 0.00055 0.00156
F35 0.05219 0.00779 -0.13191
F36 -0.00026 0.00135 -0.00032
Na1 0.00065 -0.00223 -0.00206
Na2 0.00003 -0.00067 -0.00068
Na3 -0.00147 0.00037 -0.00103
Na4 0.00002 -0.00069 0.00056
Na5 0.00197 0.00350 0.00254
Na6 0.00124 0.00064 0.00278
Na7 -0.00186 0.00220 -0.00342
Si1 -0.02807 -0.00162 0.08400
Si2 -0.00998 -0.00305 -0.00644
Si3 0.00516 0.00445 -0.00407
Si4 0.00108 0.00067 -0.00170
Si5 -0.00190 0.00397 -0.00126
Si6 -0.00157 0.00250 -0.00468
K1 0.00104 0.00066 -0.00172
K2 -0.00009 -0.00032 0.00225
K3 -0.00054 -0.00073 0.00105

F35 moved by 0.00005 0.00699 -0.01327
Li1 -0.00013 0.00080 -0.00015
Li2 0.00004 0.00477 0.00215
Li3 -0.00072 0.00075 0.00117
Li4 -0.00070 0.00105 0.00420
Li5 0.00096 0.00055 0.00051
Li6 -0.00135 0.00117 0.00109
Li7 0.00020 0.00103 0.00100
Li8 0.00433 -0.00478 0.00303
O1 -0.00047 0.00101 -0.00075
O2 -0.00295 0.00181 -0.00076
O3 -0.00466 -0.02200 -0.01160
F1 0.01610 -0.00505 0.00909
F2 0.00047 0.00076 -0.00014
F3 -0.00010 0.00140 -0.00070
F4 -0.00027 -0.00175 -0.00094
F5 -0.00047 0.00036 0.00167
F6 -0.00127 -0.00122 -0.00086
F7 0.00020 0.00134 0.00183
F8 0.00099 0.00117 0.00010
F9 0.00044 0.00171 -0.00108
F10 0.00091 0.00145 -0.00269
F11 0.00348 -0.00356 0.00078
F12 -0.00285 -0.00217 0.00129
F13 0.00069 0.00072 0.00079
F14 -0.00047 -0.00009 -0.00005
F15 0.00085 0.00091 -0.00173
F16 -0.00268 0.00036 0.00247
F17 -0.01709 0.02027 0.01352
F18 0.00093 0.00532 -0.00242
F19 0.00061 -0.00089 -0.00067
F20 -0.00078 -0.00152 0.00145
F21 -0.00002 -0.00051 -0.00071
F22 0.00118 -0.00191 -0.00167
F23 -0.00317 -0.00090 -0.01018
F24 -0.00035 0.00016 -0.00047
F25 0.00629 0.00984 -0.00819
F26 0.00004 0.00021 -0.00235
F27 0.00003 0.00037 0.00270
F28 0.00148 -0.00117 -0.00112
F29 0.02316 0.01090 -0.04298
F30 -0.00090 -0.00164 -0.00346
F31 -0.00084 0.00088 -0.00208
F32 0.00021 0.00083 -0.00193
F33 -0.00211 0.00123 0.00006
F34 -0.00082 0.00052 -0.00130
F35 -0.04956 -0.01088 0.13045
F36 0.00032 0.00143 0.00040
Na1 -0.00087 0.00060 0.00090
Na2 0.00004 -0.00010 0.00078
Na3 0.00027 -0.00113 0.00251
Na4 -0.00001 -0.00145 -0.00032
Na5 -0.00234 -0.00279 -0.00314
Na6 0.00002 -0.00229 -0.00284
Na7 0.00156 -0.00192 0.00313
Si1 0.02844 0.00878 -0.08424
Si2 0.00941 0.00234 0.00138
Si3 -0.00297 -0.00762 0.00822
Si4 0.00107 -0.00343 0.00144
Si5 -0.00018 -0.00314 -0.00485
Si6 -0.00005 -0.00426 0.00337
K1 -0.00212 0.00037 0.00110
K2 -0.00189 0.00194 -0.00439
K3 0.00052 -0.00098 -0.00190

F36 moved by 0.01500 -0.00001 0.00002
Li1 0.00280 0.00104 -0.00142
Li2 0.00005 0.00070 0.00016
Li3 -0.00099 0.00110 -0.00051
Li4 0.00111 0.00092 0.00130
Li5 0.00053 -0.00009 0.00011
Li6 -0.00148 -0.00027 -0.00045
Li7 -0.00228 -0.00257 0.00343
Li8 0.00126 0.00077 0.00041
O1 -0.00650 0.01706 0.00400
O2 -0.00217 -0.00059 0.00112
O3 0.00091 -0.00664 0.00113
F1 0.00187 -0.00028 0.00127
F2 0.05218 -0.00596 -0.03743
F3 -0.00063 0.00074 0.00001
F4 -0.00039 -0.00181 -0.00045
F5 0.00080 0.00142 0.00010
F6 0.00131 0.00015 0.00053
F7 0.00762 0.00951 -0.00111
F8 0.00122 0.00069 0.00334
F9 0.00051 -0.00024 -0.00156
F10 -0.00081 -0.00354 -0.00400
F11 -0.00038 0.00115 0.00038
F12 0.00397 -0.00257 0.00164
F13 0.01859 -0.03346 0.01151
F14 0.00110 -0.00030 0.00132
F15 0.00047 -0.00010 -0.00044
F16 0.00011 0.00007 0.00078
F17 -0.00165 -0.00137 0.00081
F18 0.00078 0.00208 -0.00115
F19 0.00034 0.00109 -0.00048
F20 -0.00055 -0.00107 0.00114
F21 0.00223 0.00025 -0.00042
F22 -0.00076 -0.00001 -0.00005
F23 -0.00071 -0.00101 -0.00113
F24 0.00019 0.00061 0.00005
F25 -0.00011 0.00013 -0.00163
F26 -0.01042 0.00137 0.00151
F27 -0.00135 0.00051 0.00055
F28 0.00074 -0.00125 -0.00044
F29 -0.00028 -0.00086 0.00038
F30 0.00061 -0.00070 0.00097
F31 -0.00193 0.00022 -0.00451
F32 -0.00026 0.00011 -0.00008
F33 0.00067 -0.00043 -0.00025
F34 0.00087 0.00013 0.00075
F35 -0.00035 -0.00103 -0.00014
F36 -0.14257 0.06903 0.05975
Na1 0.00405 -0.00111 -0.00182
Na2 -0.00533 -0.00265 -0.00460
Na3 -0.00107 0.00025 0.00159
Na4 -0.00064 -0.00162 0.00117
Na5 -0.00092 0.00257 -0.00071
Na6 0.01036 -0.00543 -0.00716
Na7 0.00067 0.00051 -0.00042
Si1 0.00593 0.00564 -0.00039
Si2 -0.00602 0.00316 -0.00562
Si3 0.00007 -0.00131 0.00265
Si4 0.07074 -0.03546 -0.02083
Si5 -0.00276 -0.00727 -0.00262
Si6 0.00071 -0.00062 0.00111
K1 -0.00094 0.00050 -0.00042
K2 -0.00122 0.00079 -0.00072
K3 0.00020 -0.00268 -0.00207

F36 moved by -0.01500 0.00001 -0.00002
Li1 -0.00305 0.00140 0.00273
Li2 -0.00089 0.00027 -0.00031
Li3 -0.00056 0.00102 -0.00001
Li4 0.00033 0.00058 0.00084
Li5 0.00112 0.00068 0.00035
Li6 -0.00049 0.00065 0.00033
Li7 0.00205 0.00297 -0.00362
Li8 0.00070 -0.00007 -0.00086
O1 0.00502 -0.01840 -0.00462
O2 -0.00231 -0.00033 0.00179
O3 0.00007 0.00506 0.00111
F1 0.00244 0.00038 0.00120
F2 -0.05307 0.00754 0.03928
F3 -0.00152 0.00104 -0.00022
F4 0.00010 -0.00211 -0.00001
F5 -0.00178 -0.00116 0.00126
F6 -0.00274 -0.00131 -0.00115
F7 -0.00681 -0.00752 0.00365
F8 0.00166 0.00099 0.00358
F9 -0.00112 0.00006 -0.00118
F10 0.00284 0.00416 0.00054
F11 0.00242 -0.00138 -0.00052
F12 -0.00606 0.00192 -0.00006
F13 -0.01747 0.03436 -0.01069
F14 -0.00186 -0.00154 -0.00087
F15 0.00009 0.00001 -0.00043
F16 -0.00240 0.00085 0.00135
F17 0.00156 0.00005 0.00163
F18 0.00147 0.00267 -0.00054
F19 0.00123 -0.00056 0.00128
F20 -0.00014 0.00012 -0.00080
F21 -0.00166 -0.00011 0.00120
F22 -0.00039 -0.00021 0.00019
F23 -0.00004 -0.00048 0.00004
F24 -0.00078 0.00017 -0.00003
F25 -0.00083 0.00047 -0.00025
F26 0.01057 -0.00137 -0.00365
F27 0.00131 -0.00084 0.00249
F28 0.00227 -0.00192 -0.00066
F29 0.00122 0.00130 0.00010
F30 -0.00119 0.00074 -0.00173
F31 0.00025 -0.00031 0.00017
F32 -0.00034 0.00050 -0.00002
F33 -0.00066 -0.00209 0.00051
F34 -0.00047 0.00090 -0.00045
F35 0.00010 0.00031 0.00122
F36 0.14478 -0.06909 -0.06107
Na1 -0.00423 -0.00057 0.00065
Na2 0.00545 0.00182 0.00464
Na3 -0.00015 -0.00101 -0.00012
Na4 0.00065 -0.00052 -0.00090
Na5 0.00055 -0.00181 0.00008
Na6 -0.00858 0.00333 0.00648
Na7 -0.00096 -0.00020 0.00014
Si1 -0.00322 -0.00052 -0.00172
Si2 0.00531 -0.00376 0.00040
Si3 0.00220 -0.00176 0.00150
Si4 -0.06918 0.03538 0.02229
Si5 0.00092 0.00805 -0.00372
Si6 -0.00234 -0.00109 -0.00240
K1 -0.00015 0.00056 -0.00022
K2 -0.00070 0.00083 -0.00139
K3 -0.00043 0.00086 0.00113

F36 moved by -0.00225 0.01483 -0.00002
Li1 -0.00147 0.00271 0.00493
Li2 -0.00043 0.00028 0.00022
Li3 -0.00058 0.00063 0.00042
Li4 0.00053 0.00063 -0.00110
Li5 0.00094 0.00061 0.00116
Li6 -0.00079 0.00101 0.00094
Li7 0.00042 0.00222 -0.00047
Li8 0.00142 -0.00076 -0.00265
O1 0.01827 0.04660 0.01112
O2 -0.00262 0.00003 0.00243
O3 -0.00512 0.01028 0.00017
F1 0.00325 0.00291 0.00185
F2 -0.01175 -0.01001 0.00897
F3 -0.00084 0.00104 0.00087
F4 -0.00007 -0.00200 -0.00042
F5 -0.00004 0.00058 -0.00033
F6 -0.00159 -0.00055 -0.00135
F7 0.00360 -0.00345 -0.00138
F8 0.00148 0.00138 0.00383
F9 -0.00042 -0.00059 -0.00052
F10 -0.00211 0.00189 0.00247
F11 0.00223 0.00484 -0.00034
F12 -0.00454 -0.00031 -0.00016
F13 -0.03262 0.03279 -0.01338
F14 0.00288 -0.00029 0.00026
F15 0.00024 0.00036 0.00004
F16 -0.00270 0.00189 0.00133
F17 0.00034 0.00695 0.00543
F18 0.00113 0.00213 0.00023
F19 0.00113 -0.00062 -0.00061
F20 -0.00046 0.00036 -0.00186
F21 -0.00017 -0.00096 0.00069
F22 -0.00032 -0.00039 0.00027
F23 -0.00062 -0.00041 0.00085
F24 -0.00055 0.00019 -0.00082
F25 -0.00134 0.00037 0.00092
F26 0.00210 -0.00503 0.01546
F27 0.00091 0.00021 -0.00198
F28 0.00206 -0.00213 -0.00062
F29 0.00051 0.00484 -0.00069
F30 -0.00157 0.00003 -0.00285
F31 -0.00060 -0.00174 -0.00073
F32 0.00010 0.00145 0.00223
F33 0.00227 0.00471 -0.00184
F34 -0.00070 0.00294 -0.00158
F35 -0.00100 0.00253 0.00206
F36 0.09282 -0.21578 -0.09417
Na1 -0.00195 -0.00090 0.00599
Na2 0.00034 0.00492 0.00116
Na3 -0.00028 -0.00064 -0.00088
Na4 0.00013 0.00005 0.00106
Na5 0.00076 -0.00341 0.00072
Na6 -0.00296 0.00447 0.00292
Na7 0.00058 -0.00357 -0.00192
Si1 -0.00032 -0.01303 -0.00324
Si2 0.00814 -0.00415 0.00309
Si3 0.00147 -0.00256 -0.00200
Si4 -0.04576 0.12867 0.04782
Si5 -0.01716 -0.00296 0.01158
Si6 -0.00113 -0.00052 -0.00273
K1 -0.00115 -0.00180 -0.00018
K2 -0.00097 -0.00080 -0.00127
K3 -0.00324 0.00187 -0.00147

F36 moved by 0.00225 -0.01483 0.00002
Li1 0.00119 -0.00023 -0.00362
Li2 -0.00041 0.00069 -0.00036
Li3 -0.00097 0.00148 -0.00095
Li4 0.00091 0.00087 0.00323
Li5 0.00072 -0.00002 -0.00070
Li6 -0.00119 -0.00063 -0.00105
Li7 -0.00065 -0.00188 0.00034
Li8 0.00052 0.00146 0.00223
O1 -0.01890 -0.04621 -0.01119
O2 -0.00186 -0.00094 0.00051
O3 0.00630 -0.01203 0.00208
F1 0.00105 -0.00283 0.00060
F2 0.01315 0.01114 -0.00886
F3 -0.00130 0.00075 -0.00107
F4 -0.00022 -0.00193 -0.00002
F5 -0.00095 -0.00037 0.00168
F6 0.00015 -0.00058 0.00072
F7 -0.00308 0.00502 0.00402
F8 0.00141 0.00030 0.00310
F9 -0.00019 0.00043 -0.00219
F10 0.00407 -0.00131 -0.00588
F11 -0.00023 -0.00517 0.00021
F12 0.00238 -0.00020 0.00173
F13 0.03276 -0.03170 0.01394
F14 -0.00356 -0.00158 0.00017
F15 0.00032 -0.00044 -0.00089
F16 0.00043 -0.00093 0.00081
F17 -0.00043 -0.00845 -0.00316
F18 0.00113 0.00263 -0.00192
F19 0.00042 0.00117 0.00141
F20 -0.00022 -0.00132 0.00219
F21 0.00076 0.00109 0.00004
F22 -0.00083 0.00017 -0.00013
F23 -0.00014 -0.00108 -0.00195
F24 -0.00004 0.00059 0.00084
F25 0.00042 0.00025 -0.00279
F26 -0.00190 0.00492 -0.01737
F27 -0.00094 -0.00058 0.00498
F28 0.00095 -0.00104 -0.00047
F29 0.00043 -0.00441 0.00117
F30 0.00101 0.00005 0.00209
F31 -0.00107 0.00166 -0.00353
F32 -0.00069 -0.00083 -0.00232
F33 -0.00220 -0.00715 0.00205
F34 0.00112 -0.00190 0.00190
F35 0.00075 -0.00326 -0.00099
F36 -0.08674 0.20719 0.08734
Na1 0.00174 -0.00089 -0.00709
Na2 -0.00022 -0.00568 -0.00103
Na3 -0.00095 -0.00010 0.00236
Na4 -0.00012 -0.00216 -0.00082
Na5 -0.00111 0.00417 -0.00135
Na6 0.00455 -0.00630 -0.00330
Na7 -0.00086 0.00386 0.00161
Si1 0.00301 0.01824 0.00117
Si2 -0.00896 0.00337 -0.00832
Si3 0.00079 -0.00054 0.00611
Si4 0.04176 -0.12121 -0.04048
Si5 0.01499 0.00397 -0.01757
Si6 -0.00051 -0.00121 0.00137
K1 0.00006 0.00286 -0.00047
K2 -0.00095 0.00242 -0.00084
K3 0.00323 -0.00365 0.00061

F36 moved by -0.00005 -0.00699 0.01327
Li1 -0.00063 0.00434 -0.00375
Li2 -0.00012 0.00127 -0.00189
Li3 -0.00067 0.00175 -0.00107
Li4 0.00016 -0.00105 -0.00263
Li5 0.00076 0.00114 -0.00118
Li6 -0.00153 0.00085 -0.00132
Li7 0.00129 0.00126 -0.00162
Li8 0.00107 -0.00062 -0.00088
O1 -0.00442 -0.01108 -0.01415
O2 -0.00304 0.00020 0.00285
O3 0.00190 -0.00472 -0.00121
F1 0.00209 -0.00037 0.00066
F2 -0.02897 0.01000 0.00700
F3 -0.00107 0.00138 0.00034
F4 -0.00049 -0.00315 0.00133
F5 -0.00076 -0.00093 0.00083
F6 -0.00094 -0.00140 -0.00064
F7 -0.00453 -0.00240 0.00087
F8 0.00153 0.00077 0.00422
F9 -0.00041 0.00061 -0.00050
F10 0.00073 0.00332 -0.00457
F11 0.00100 -0.00256 -0.00162
F12 -0.00025 -0.00014 -0.00087
F13 0.02681 -0.02754 0.00128
F14 -0.00152 -0.00119 -0.00106
F15 0.00020 0.00014 -0.00004
F16 -0.00049 0.00004 0.00031
F17 -0.00027 0.00207 0.00018
F18 0.00136 0.00346 -0.00008
F19 -0.00003 -0.00098 0.00251
F20 -0.00015 -0.00177 0.00209
F21 0.00018 0.00039 0.00122
F22 -0.00013 -0.00069 0.00209
F23 -0.00100 -0.00005 0.00106
F24 -0.00026 -0.00027 0.00103
F25 -0.00057 0.00098 -0.00046
F26 0.00007 0.02357 0.04516
F27 -0.00078 -0.00155 0.00154
F28 0.00197 -0.00181 0.00080
F29 0.00043 -0.00120 0.00017
F30 0.00135 -0.00168 -0.00040
F31 -0.00155 0.00038 0.00512
F32 0.00012 0.00199 0.00073
F33 -0.00025 -0.00263 0.00000
F34 0.00033 -0.00080 0.00048
F35 -0.00035 -0.00066 0.00004
F36 0.02206 0.02271 -0.09674
Na1 0.00026 0.00277 -0.00155
Na2 -0.00252 -0.00301 0.00182
Na3 -0.00037 -0.00143 0.00027
Na4 0.00070 -0.00040 -0.00128
Na5 -0.00068 0.00252 -0.00044
Na6 -0.00371 0.00011 0.00675
Na7 -0.00045 0.00047 0.00044
Si1 0.00226 0.00469 0.00373
Si2 -0.00307 0.00236 -0.00052
Si3 0.00145 -0.00393 -0.00007
Si4 -0.00287 -0.01966 0.05235
Si5 0.00241 0.00568 -0.00179
Si6 -0.00123 -0.00150 -0.00717
K1 -0.00037 0.00141 -0.00023
K2 -0.00104 0.00119 -0.00152
K3 -0.00089 -0.00266 0.00188

F36 moved by 0.00005 0.00699 -0.01327
Li1 0.00041 -0.00198 0.00510
Li2 -0.00072 -0.00030 0.00173
Li3 -0.00089 0.00037 0.00056
Li4 0.00127 0.00253 0.00472
Li5 0.00090 -0.00055 0.00164
Li6 -0.00046 -0.00047 0.00121
Li7 -0.00152 -0.00090 0.00149
Li8 0.00087 0.00132 0.00043
O1 0.00313 0.00969 0.01365
O2 -0.00141 -0.00113 0.00005
O3 -0.00086 0.00319 0.00343
F1 0.00222 0.00045 0.00180
F2 0.02978 -0.00850 -0.00688
F3 -0.00107 0.00041 -0.00054
F4 0.00020 -0.00077 -0.00180
F5 -0.00023 0.00117 0.00054
F6 -0.00049 0.00026 0.00000
F7 0.00518 0.00414 0.00181
F8 0.00135 0.00091 0.00268
F9 -0.00020 -0.00078 -0.00222
F10 0.00128 -0.00271 0.00109
F11 0.00104 0.00229 0.00147
F12 -0.00194 -0.00041 0.00243
F13 -0.02601 0.02811 -0.00002
F14 0.00077 -0.00067 0.00150
F15 0.00036 -0.00023 -0.00083
F16 -0.00180 0.00090 0.00183
F17 0.00020 -0.00343 0.00225
F18 0.00089 0.00128 -0.00161
F19 0.00157 0.00151 -0.00171
F20 -0.00054 0.00082 -0.00174
F21 0.00041 -0.00025 -0.00049
F22 -0.00100 0.00047 -0.00193
F23 0.00024 -0.00143 -0.00214
F24 -0.00032 0.00105 -0.00101
F25 -0.00036 -0.00037 -0.00140
F26 0.00013 -0.02265 -0.04553
F27 0.00076 0.00123 0.00152
F28 0.00102 -0.00135 -0.00191
F29 0.00051 0.00164 0.00032
F30 -0.00190 0.00173 -0.00037
F31 -0.00008 -0.00047 -0.00965
F32 -0.00070 -0.00137 -0.00083
F33 0.00027 0.00011 0.00026
F34 0.00007 0.00183 -0.00019
F35 0.00011 -0.00006 0.00104
F36 -0.02176 -0.02004 0.09594
Na1 -0.00049 -0.00465 0.00065
Na2 0.00261 0.00221 -0.00171
Na3 -0.00085 0.00068 0.00121
Na4 -0.00071 -0.00174 0.00153
Na5 0.00031 -0.00176 -0.00020
Na6 0.00506 -0.00192 -0.00682
Na7 0.00016 -0.00017 -0.00071
Si1 0.00040 0.00045 -0.00586
Si2 0.00233 -0.00307 -0.00464
Si3 0.00080 0.00085 0.00418
Si4 0.00521 0.01650 -0.05306
Si5 -0.00433 -0.00481 -0.00455
Si6 -0.00038 -0.00019 0.00596
K1 -0.00072 -0.00036 -0.00040
K2 -0.00087 0.00043 -0.00060
K3 0.00089 0.00091 -0.00275

Na1 moved by 0.01500 -0.00001 0.00002
Li1 -0.00081 0.00138 0.00069
Li2 -0.00264 -0.00072 -0.00222
Li3 0.00128 -0.00074 0.00145
Li4 -0.00061 0.00131 0.00135
Li5 0.00264 0.00173 -0.00262
Li6 0.00298 0.00179 0.00396
Li7 0.01211 -0.00497 -0.00366
Li8 0.00059 0.00021 -0.00064
O1 0.00008 -0.00082 -0.00014
O2 -0.00235 0.00026 0.00120
O3 0.00520 0.00359 0.00763
F1 0.00240 -0.00071 0.00025
F2 0.00263 0.00710 -0.00269
F3 -0.00134 0.00085 -0.00017
F4 0.00153 0.00013 -0.00207
F5 -0.00083 0.00002 0.00072
F6 -0.01090 -0.00186 -0.00249
F7 0.00021 0.00031 0.00141
F8 0.00263 0.00084 0.00390
F9 -0.00067 -0.00014 -0.00145
F10 0.00197 0.00161 -0.00124
F11 0.01208 0.00763 0.00864
F12 -0.00491 -0.00096 0.00274
F13 0.00163 0.00068 -0.00039
F14 -0.00078 -0.00116 0.00006
F15 -0.00025 -0.00017 -0.00028
F16 -0.00371 0.00070 0.00112
F17 0.00199 -0.00063 0.00118
F18 0.00142 0.00245 -0.00077
F19 0.01843 -0.00215 -0.01649
F20 -0.00018 -0.00060 0.00147
F21 -0.00291 -0.00041 0.00025
F22 0.00059 -0.00127 -0.00198
F23 0.00023 0.00024 0.00014
F24 -0.00283 0.00052 -0.00064
F25 -0.00055 0.00030 -0.00073
F26 0.00475 0.00038 0.00055
F27 0.00018 -0.00016 0.00152
F28 0.00271 -0.00219 -0.00026
F29 0.00239 0.00056 0.00020
F30 0.03526 0.00194 0.00847
F31 -0.00038 0.00016 -0.00244
F32 -0.00040 0.00018 -0.00007
F33 -0.00028 -0.00097 0.00019
F34 -0.00288 0.00278 0.00033
F35 0.00057 0.00075 0.00199
F36 0.00417 0.00019 -0.00017
Na1 -0.08882 -0.00642 0.00681
Na2 0.00284 0.00362 -0.00073
Na3 -0.00018 -0.00070 0.00048
Na4 0.00036 -0.00110 0.00045
Na5 -0.00023 0.00018 -0.00039
Na6 0.00059 -0.00010 -0.00179
Na7 -0.00053 -0.00073 -0.00013
Si1 -0.01257 0.00064 -0.00151
Si2 0.02637 -0.00829 -0.01185
Si3 0.00221 -0.00142 0.00213
Si4 -0.00970 -0.00642 0.00105
Si5 -0.00057 0.00081 -0.00303
Si6 -0.00397 -0.00283 -0.00052
K1 0.00106 0.00305 0.00006
K2 -0.00047 0.00082 -0.00093
K3 0.00123 -0.00110 0.00202

Na1 moved by -0.01500 0.00001 -0.00002
Li1 0.00056 0.00104 0.00064
Li2 0.00180 0.00168 0.00203
Li3 -0.00284 0.00283 -0.00195
Li4 0.00203 0.00016 0.00072
Li5 -0.00096 -0.00112 0.00309
Li6 -0.00493 -0.00139 -0.00402
Li7 -0.01249 0.00548 0.00362
Li8 0.00136 0.00049 0.00019
O1 -0.00123 -0.00017 -0.00047
O2 -0.00211 -0.00118 0.00172
O3 -0.00397 -0.00509 -0.00543
F1 0.00190 0.00079 0.00219
F2 -0.00181 -0.00578 0.00306
F3 -0.00080 0.00093 -0.00003
F4 -0.00179 -0.00406 0.00162
F5 -0.00016 0.00022 0.00064
F6 0.00958 0.00074 0.00187
F7 0.00037 0.00136 0.00122
F8 0.00026 0.00083 0.00303
F9 0.00006 -0.00003 -0.00126
F10 0.00000 -0.00098 -0.00221
F11 -0.00997 -0.00815 -0.00914
F12 0.00270 0.00040 -0.00114
F13 -0.00028 -0.00055 0.00148
F14 0.00007 -0.00069 0.00038
F15 0.00081 0.00010 -0.00059
F16 0.00141 0.00026 0.00105
F17 -0.00205 -0.00072 0.00124
F18 0.00083 0.00229 -0.00091
F19 -0.01754 0.00284 0.01851
F20 -0.00051 -0.00036 -0.00112
F21 0.00348 0.00052 0.00048
F22 -0.00170 0.00104 0.00213
F23 -0.00099 -0.00172 -0.00121
F24 0.00223 0.00026 0.00063
F25 -0.00038 0.00031 -0.00112
F26 -0.00458 -0.00026 -0.00214
F27 -0.00020 -0.00018 0.00150
F28 0.00029 -0.00098 -0.00083
F29 -0.00144 -0.00010 0.00027
F30 -0.03242 -0.00197 -0.00874
F31 -0.00128 -0.00026 -0.00190
F32 -0.00018 0.00046 0.00000
F33 0.00033 -0.00148 0.00005
F34 0.00329 -0.00169 -0.00003
F35 -0.00082 -0.00145 -0.00089
F36 -0.00411 0.00265 0.00025
Na1 0.08544 0.00500 -0.00940
Na2 -0.00277 -0.00434 0.00080
Na3 -0.00103 -0.00005 0.00099
Na4 -0.00036 -0.00103 -0.00019
Na5 -0.00013 0.00057 -0.00024
Na6 0.00063 -0.00156 0.00174
Na7 0.00024 0.00100 -0.00016
Si1 0.01513 0.00450 -0.00053
Si2 -0.02693 0.00743 0.00649
Si3 0.00004 -0.00168 0.00197
Si4 0.01198 0.00354 -0.00132
Si5 -0.00153 0.00004 -0.00311
Si6 0.00234 0.00114 -0.00078
K1 -0.00214 -0.00203 -0.00070
K2 -0.00145 0.00080 -0.00119
K3 -0.00122 -0.00063 -0.00289

Na1 moved by -0.00225 0.01483 -0.00002
Li1 0.00014 0.00114 -0.00116
Li2 -0.00089 -0.00039 0.00259
Li3 -0.00278 0.00145 -0.00174
Li4 0.00161 0.00382 0.00542
Li5 0.00121 -0.00133 -0.00046
Li6 -0.00039 -0.00234 -0.00002
Li7 -0.00733 -0.00214 0.00243
Li8 0.00085 0.00108 0.00109
O1 -0.00360 -0.00570 0.00268
O2 -0.00038 -0.00265 0.00258
O3 0.00453 0.00257 -0.00266
F1 0.00138 -0.00112 -0.00078
F2 0.00388 -0.00200 0.00313
F3 -0.00113 0.00041 -0.00033
F4 0.00058 -0.00363 0.00365
F5 -0.00075 -0.00060 0.00093
F6 -0.00007 0.00179 0.00003
F7 -0.00038 0.00055 0.00223
F8 0.00189 -0.00224 0.00632
F9 -0.00003 -0.00004 -0.00065
F10 0.00253 -0.00411 -0.00200
F11 0.00906 0.01142 0.01079
F12 -0.00002 0.00313 0.00043
F13 0.00145 -0.00206 0.00316
F14 -0.00086 -0.00229 0.00038
F15 -0.00003 -0.00108 0.00020
F16 0.00004 0.00085 0.00037
F17 -0.00031 0.00096 -0.00130
F18 0.00099 0.00099 -0.00003
F19 -0.00387 0.00575 0.00538
F20 -0.00027 -0.00020 0.00015
F21 0.00081 0.00065 -0.00048
F22 -0.00188 0.00065 -0.00274
F23 0.00035 -0.00188 -0.00286
F24 0.00040 0.00142 0.00055
F25 -0.00022 -0.00016 -0.00135
F26 0.00177 0.00849 0.00286
F27 -0.00017 -0.00070 0.00254
F28 0.00062 -0.00155 0.00104
F29 0.00079 -0.00250 -0.00126
F30 -0.00653 0.00332 -0.00017
F31 -0.00079 -0.00030 0.00005
F32 -0.00079 -0.00213 -0.00148
F33 -0.00019 -0.00349 -0.00003
F34 0.00215 0.00052 0.00017
F35 0.00037 -0.00130 -0.00165
F36 -0.00087 0.00161 0.00417
Na1 0.00743 -0.04420 -0.02725
Na2 0.00342 0.00040 -0.00071
Na3 -0.00105 0.00125 0.00166
Na4 -0.00028 -0.00133 -0.00099
Na5 -0.00025 0.00212 -0.00014
Na6 0.00136 -0.00284 -0.00099
Na7 -0.00086 0.00358 0.00010
Si1 0.00002 0.00858 0.01505
Si2 -0.01154 -0.00695 -0.00144
Si3 0.00044 0.00185 0.00218
Si4 -0.00225 0.02191 -0.01406
Si5 0.00161 0.00487 -0.00571
Si6 -0.00145 0.00407 -0.00828
K1 0.00205 0.00368 0.00015
K2 -0.00084 0.00141 0.00011
K3 -0.00058 -0.00308 -0.00191

Na1 moved by 0.00225 -0.01483 0.00002
Li1 -0.00040 0.00129 0.00249
Li2 0.00005 0.00133 -0.00277
Li3 0.00125 0.00069 0.00123
Li4 -0.00017 -0.00232 -0.00329
Li5 0.00045 0.00194 0.00090
Li6 -0.00161 0.00270 -0.00012
Li7 0.00708 0.00244 -0.00257
Li8 0.00110 -0.00039 -0.00153
O1 0.00241 0.00467 -0.00325
O2 -0.00411 0.00173 0.00033
O3 -0.00346 -0.00418 0.00480
F1 0.00294 0.00119 0.00323
F2 -0.00294 0.00341 -0.00277
F3 -0.00101 0.00137 0.00012
F4 -0.00088 -0.00033 -0.00412
F5 -0.00023 0.00083 0.00044
F6 -0.00139 -0.00296 -0.00069
F7 0.00095 0.00113 0.00041
F8 0.00099 0.00395 0.00054
F9 -0.00058 -0.00013 -0.00208
F10 -0.00055 0.00472 -0.00144
F11 -0.00734 -0.01191 -0.01155
F12 -0.00217 -0.00367 0.00111
F13 -0.00009 0.00218 -0.00205
F14 0.00015 0.00044 0.00006
F15 0.00059 0.00099 -0.00106
F16 -0.00233 0.00009 0.00176
F17 0.00025 -0.00230 0.00371
F18 0.00126 0.00377 -0.00167
F19 0.00551 -0.00531 -0.00467
F20 -0.00042 -0.00077 0.00021
F21 -0.00022 -0.00049 0.00122
F22 0.00074 -0.00085 0.00290
F23 -0.00111 0.00040 0.00177
F24 -0.00100 -0.00066 -0.00053
F25 -0.00071 0.00077 -0.00051
F26 -0.00142 -0.00702 -0.00427
F27 0.00015 0.00035 0.00049
F28 0.00239 -0.00162 -0.00216
F29 0.00016 0.00294 0.00177
F30 0.00580 -0.00319 -0.00067
F31 -0.00087 0.00020 -0.00440
F32 0.00021 0.00275 0.00140
F33 0.00024 0.00102 0.00027
F34 -0.00177 0.00049 0.00014
F35 -0.00062 0.00058 0.00274
F36 0.00092 0.00134 -0.00413
Na1 -0.00734 0.04116 0.02710
Na2 -0.00332 -0.00120 0.00079
Na3 -0.00018 -0.00201 -0.00019
Na4 0.00029 -0.00080 0.00123
Na5 -0.00011 -0.00136 -0.00050
Na6 -0.00013 0.00116 0.00097
Na7 0.00060 -0.00332 -0.00039
Si1 0.00261 -0.00339 -0.01726
Si2 0.01083 0.00636 -0.00368
Si3 0.00183 -0.00495 0.00194
Si4 0.00439 -0.02442 0.01356
Si5 -0.00367 -0.00401 -0.00046
Si6 -0.00016 -0.00577 0.00708
K1 -0.00318 -0.00263 -0.00080
K2 -0.00108 0.00021 -0.00222
K3 0.00058 0.00133 0.00108

Na1 moved by -0.00005 -0.00699 0.01327
Li1 -0.00017 0.00039 0.00381
Li2 -0.00122 0.00367 0.00422
Li3 0.00152 -0.00039 -0.00074
Li4 0.00065 0.00229 -0.00103
Li5 -0.00177 -0.00071 0.00354
Li6 0.00149 0.00202 -0.00025
Li7 -0.00123 0.00352 -0.00531
Li8 0.00078 0.00062 0.00136
O1 0.00126 0.00341 -0.00059
O2 -0.00452 0.00258 0.00045
O3 0.00415 -0.00476 0.00376
F1 0.00167 -0.00125 0.00035
F2 -0.00243 0.00325 0.00205
F3 -0.00113 0.00108 -0.00062
F4 -0.00148 0.00390 -0.00498
F5 -0.00026 0.00050 -0.00016
F6 -0.00009 -0.00114 0.00231
F7 0.00080 0.00199 0.00044
F8 0.00135 0.00418 0.00305
F9 -0.00068 0.00014 -0.00278
F10 0.00035 0.00272 -0.00049
F11 0.00630 0.00533 0.00994
F12 -0.00023 -0.00149 0.00238
F13 -0.00068 0.00277 -0.00155
F14 0.00011 -0.00022 0.00038
F15 0.00036 0.00075 -0.00065
F16 -0.00026 -0.00025 0.00174
F17 0.00019 -0.00185 -0.00077
F18 0.00124 0.00389 -0.00207
F19 -0.01515 0.00069 0.02387
F20 0.00007 -0.00045 -0.00270
F21 0.00031 -0.00113 0.00190
F22 -0.00206 -0.00333 -0.00182
F23 -0.00024 -0.00234 -0.00069
F24 -0.00033 0.00053 -0.00055
F25 -0.00028 0.00071 -0.00200
F26 0.00025 -0.00341 0.00351
F27 -0.00033 0.00023 -0.00032
F28 0.00206 0.00003 -0.00258
F29 0.00050 -0.00164 0.00132
F30 0.00482 0.00005 0.00466
F31 -0.00110 0.00117 -0.00596
F32 -0.00029 0.00122 0.00059
F33 0.00036 -0.00055 -0.00013
F34 -0.00008 -0.00019 0.00281
F35 0.00033 -0.00167 -0.00089
F36 -0.00093 0.00721 -0.00015
Na1 0.01078 -0.00390 -0.04190
Na2 -0.00225 -0.00161 -0.00174
Na3 -0.00062 -0.00059 0.00011
Na4 0.00049 -0.00154 0.00232
Na5 -0.00008 0.00016 0.00063
Na6 -0.00142 -0.00103 0.00365
Na7 0.00023 -0.00130 -0.00148
Si1 0.00068 0.01343 0.00446
Si2 -0.00555 0.00282 -0.01367
Si3 0.00221 -0.00396 0.00416
Si4 0.00464 -0.02271 -0.00219
Si5 -0.00268 -0.00262 -0.00020
Si6 -0.00042 -0.01143 0.00647
K1 -0.00151 -0.00047 -0.00253
K2 -0.00079 0.00145 0.00020
K3 0.00245 -0.00081 0.00299

Na1 moved by 0.00005 0.00699 -0.01327
Li1 -0.00008 0.00204 -0.00247
Li2 0.00036 -0.00266 -0.00437
Li3 -0.00304 0.00251 0.00019
Li4 0.00078 -0.00082 0.00309
Li5 0.00339 0.00133 -0.00308
Li6 -0.00346 -0.00162 0.00011
Li7 0.00109 -0.00318 0.00513
Li8 0.00117 0.00006 -0.00182
O1 -0.00244 -0.00445 -0.00003
O2 0.00002 -0.00347 0.00248
O3 -0.00308 0.00324 -0.00167
F1 0.00264 0.00133 0.00209
F2 0.00338 -0.00187 -0.00177
F3 -0.00101 0.00071 0.00042
F4 0.00116 -0.00775 0.00448
F5 -0.00073 -0.00027 0.00151
F6 -0.00136 -0.00002 -0.00296
F7 -0.00023 -0.00032 0.00219
F8 0.00154 -0.00246 0.00389
F9 0.00007 -0.00031 0.00006
F10 0.00163 -0.00209 -0.00297
F11 -0.00432 -0.00579 -0.01013
F12 -0.00197 0.00097 -0.00085
F13 0.00205 -0.00267 0.00263
F14 -0.00083 -0.00163 0.00005
F15 0.00020 -0.00083 -0.00020
F16 -0.00203 0.00120 0.00039
F17 -0.00026 0.00054 0.00317
F18 0.00102 0.00087 0.00038
F19 0.01563 0.00017 -0.02200
F20 -0.00075 -0.00052 0.00305
F21 0.00027 0.00127 -0.00115
F22 0.00091 0.00307 0.00199
F23 -0.00051 0.00087 -0.00037
F24 -0.00027 0.00023 0.00058
F25 -0.00065 -0.00010 0.00014
F26 -0.00007 0.00369 -0.00510
F27 0.00031 -0.00058 0.00333
F28 0.00096 -0.00318 0.00146
F29 0.00044 0.00208 -0.00084
F30 -0.00555 0.00003 -0.00556
F31 -0.00057 -0.00125 0.00160
F32 -0.00029 -0.00058 -0.00066
F33 -0.00032 -0.00193 0.00036
F34 0.00048 0.00120 -0.00250
F35 -0.00058 0.00095 0.00196
F36 0.00103 -0.00422 -0.00006
Na1 -0.00963 0.00161 0.04020
Na2 0.00232 0.00081 0.00185
Na3 -0.00060 -0.00018 0.00136
Na4 -0.00047 -0.00059 -0.00206
Na5 -0.00028 0.00061 -0.00126
Na6 0.00269 -0.00065 -0.00371
Na7 -0.00051 0.00158 0.00118
Si1 0.00197 -0.00837 -0.00644
Si2 0.00475 -0.00350 0.00862
Si3 0.00007 0.00083 -0.00007
Si4 -0.00253 0.02013 0.00203
Si5 0.00061 0.00351 -0.00593
Si6 -0.00120 0.00958 -0.00772
K1 0.00042 0.00154 0.00188
K2 -0.00112 0.00016 -0.00231
K3 -0.00249 -0.00094 -0.00385

Na2 moved by 0.01500 -0.00001 0.00002
Li1 0.00035 0.00107 0.00130
Li2 0.00038 0.00069 -0.00043
Li3 -0.00124 0.00086 -0.00028
Li4 0.00238 -0.00037 -0.00432
Li5 0.00126 0.00010 0.00046
Li6 -0.00463 -0.00094 0.00047
Li7 0.00683 -0.00442 0.00331
Li8 0.00122 0.00037 -0.00019
O1 0.00389 0.00320 -0.00333
O2 -0.00227 0.00000 0.00165
O3 0.00222 -0.00089 0.00099
F1 0.00183 -0.00013 0.00112
F2 -0.00946 -0.00106 0.00106
F3 -0.00021 0.00055 0.00006
F4 -0.00017 -0.00202 -0.00028
F5 0.00014 -0.00010 0.00153
F6 -0.00009 0.00158 -0.00036
F7 0.00437 0.00018 0.00100
F8 0.00116 0.00075 0.00336
F9 -0.00002 0.00003 -0.00104
F10 -0.00387 0.00147 -0.00119
F11 0.00061 -0.00039 -0.00008
F12 0.00344 -0.00277 -0.00284
F13 -0.00253 0.00036 -0.00022
F14 0.00693 0.00332 0.00132
F15 0.00084 0.00027 -0.00056
F16 -0.00104 0.00157 0.00156
F17 -0.00025 -0.00108 0.00109
F18 0.00083 0.00212 -0.00099
F19 -0.00110 0.00019 0.00038
F20 -0.00078 -0.00042 0.00001
F21 0.01405 -0.00234 0.01381
F22 0.00050 -0.00062 0.00176
F23 -0.00205 -0.00068 -0.00006
F24 0.00002 0.00108 -0.00033
F25 -0.00032 0.00044 -0.00050
F26 0.00358 0.00172 -0.00527
F27 0.00078 0.00013 -0.00007
F28 0.00125 -0.00157 -0.00064
F29 0.00018 0.00040 0.00018
F30 0.00371 -0.00105 -0.00129
F31 -0.00083 -0.00013 -0.00273
F32 0.00089 0.00243 0.00204
F33 0.00209 -0.00028 0.00006
F34 0.00091 0.00076 0.00000
F35 -0.00018 -0.00038 0.00052
F36 -0.00538 0.00087 -0.00313
Na1 0.00270 0.00298 -0.00114
Na2 -0.04514 0.00996 -0.01645
Na3 0.00175 0.00204 0.00386
Na4 -0.00053 -0.00110 0.00010
Na5 0.00067 0.00056 -0.00051
Na6 -0.00119 0.00019 0.00136
Na7 0.00036 -0.00135 -0.00047
Si1 0.00194 0.00318 -0.00095
Si2 -0.00675 -0.00558 -0.00076
Si3 -0.00071 -0.00320 0.00015
Si4 0.03312 -0.00715 0.00775
Si5 -0.01620 -0.00511 0.00104
Si6 -0.00007 -0.00051 -0.00012
K1 -0.00043 0.00091 -0.00032
K2 -0.00143 0.00065 -0.00104
K3 0.00181 -0.00137 -0.00146

Na2 moved by -0.01500 0.00001 -0.00002
Li1 -0.00059 0.00136 0.00002
Li2 -0.00121 0.00028 0.00028
Li3 -0.00032 0.00126 -0.00024
Li4 -0.00093 0.00187 0.00646
Li5 0.00039 0.00049 0.00000
Li6 0.00265 0.00136 -0.00063
Li7 -0.00702 0.00472 -0.00337
Li8 0.00073 0.00033 -0.00026
O1 -0.00547 -0.00403 0.00263
O2 -0.00221 -0.00092 0.00128
O3 -0.00125 -0.00061 0.00123
F1 0.00249 0.00023 0.00135
F2 0.01033 0.00237 -0.00068
F3 -0.00193 0.00123 -0.00026
F4 -0.00013 -0.00191 -0.00017
F5 -0.00112 0.00035 -0.00019
F6 -0.00132 -0.00272 -0.00026
F7 -0.00382 0.00152 0.00166
F8 0.00173 0.00092 0.00355
F9 -0.00059 -0.00020 -0.00168
F10 0.00583 -0.00088 -0.00225
F11 0.00143 0.00016 -0.00006
F12 -0.00569 0.00210 0.00435
F13 0.00388 -0.00026 0.00134
F14 -0.00769 -0.00504 -0.00092
F15 -0.00028 -0.00035 -0.00030
F16 -0.00125 -0.00063 0.00058
F17 0.00017 -0.00026 0.00133
F18 0.00143 0.00263 -0.00070
F19 0.00265 0.00035 0.00040
F20 0.00009 -0.00054 0.00034
F21 -0.01312 0.00229 -0.01223
F22 -0.00166 0.00040 -0.00160
F23 0.00130 -0.00081 -0.00103
F24 -0.00060 -0.00031 0.00035
F25 -0.00061 0.00017 -0.00136
F26 -0.00448 -0.00159 0.00402
F27 -0.00082 -0.00046 0.00309
F28 0.00175 -0.00160 -0.00045
F29 0.00076 0.00006 0.00030
F30 -0.00429 0.00107 0.00051
F31 -0.00084 0.00004 -0.00161
F32 -0.00149 -0.00180 -0.00211
F33 -0.00206 -0.00219 0.00017
F34 -0.00051 0.00027 0.00029
F35 -0.00007 -0.00032 0.00057
F36 0.00540 0.00195 0.00327
Na1 -0.00291 -0.00468 -0.00002
Na2 0.04677 -0.01079 0.01542
Na3 -0.00299 -0.00278 -0.00236
Na4 0.00054 -0.00103 0.00016
Na5 -0.00103 0.00020 -0.00013
Na6 0.00246 -0.00185 -0.00138
Na7 -0.00063 0.00165 0.00018
Si1 0.00075 0.00190 -0.00117
Si2 0.00602 0.00498 -0.00439
Si3 0.00298 0.00010 0.00394
Si4 -0.03124 0.00461 -0.00823
Si5 0.01429 0.00582 -0.00709
Si6 -0.00154 -0.00119 -0.00117
K1 -0.00067 0.00013 -0.00032
K2 -0.00048 0.00096 -0.00108
K3 -0.00183 -0.00038 0.00059

Na2 moved by -0.00225 0.01483 -0.00002
Li1 -0.00055 0.00074 -0.00039
Li2 -0.00033 0.00023 -0.00079
Li3 -0.00102 0.00341 -0.00168
Li4 -0.00066 -0.00177 0.00314
Li5 0.00046 0.00077 -0.00075
Li6 -0.00137 0.00093 -0.00693
Li7 -0.00554 0.00012 -0.00307
Li8 0.00082 0.00029 0.00052
O1 0.00406 0.00481 0.00100
O2 -0.00120 -0.00238 0.00095
O3 -0.00371 -0.00567 -0.00243
F1 0.00176 -0.00096 0.00101
F2 0.00327 0.00382 -0.00028
F3 -0.00167 0.00084 -0.00147
F4 -0.00058 -0.00348 0.00069
F5 -0.00115 -0.00095 0.00410
F6 0.00204 -0.00396 0.00048
F7 -0.00049 0.00660 0.00362
F8 0.00128 0.00002 0.00317
F9 -0.00041 -0.00019 -0.00224
F10 0.00208 0.00178 -0.00246
F11 0.00060 -0.00122 -0.00055
F12 -0.00578 0.01021 0.00800
F13 0.00211 0.00212 0.00165
F14 0.00457 0.01136 -0.00027
F15 0.00031 -0.00149 -0.00111
F16 0.00012 -0.00280 -0.00059
F17 -0.00046 -0.00086 0.00014
F18 0.00114 0.00223 -0.00119
F19 0.00122 0.00043 0.00150
F20 -0.00023 -0.00067 0.00118
F21 -0.00419 0.00743 -0.00544
F22 -0.00145 0.00111 0.00149
F23 -0.00005 0.00001 -0.00091
F24 0.00024 -0.00055 0.00192
F25 0.00011 0.00026 -0.00267
F26 -0.00008 0.00508 -0.00156
F27 0.00062 -0.00052 0.00438
F28 0.00145 -0.00194 -0.00043
F29 0.00012 -0.00228 0.00071
F30 -0.00042 -0.00574 -0.00014
F31 -0.00066 0.00013 -0.00197
F32 0.00051 -0.00251 -0.00467
F33 0.00110 -0.00527 0.00159
F34 0.00050 -0.00389 0.00062
F35 -0.00009 -0.00151 -0.00037
F36 -0.00138 0.00644 0.00020
Na1 0.00340 0.00001 -0.00110
Na2 0.01681 -0.05970 0.01848
Na3 0.00124 -0.00140 0.00332
Na4 0.00015 -0.00127 -0.00139
Na5 0.00052 0.00139 -0.00145
Na6 0.00195 -0.00181 0.00378
Na7 -0.00157 0.00328 0.00037
Si1 0.00443 0.00782 0.00173
Si2 -0.00305 0.02363 0.00317
Si3 0.00108 0.00254 0.00784
Si4 -0.01066 -0.01635 -0.00115
Si5 -0.00757 0.01516 -0.03074
Si6 -0.00110 0.00146 -0.00059
K1 -0.00021 0.00424 -0.00026
K2 -0.00103 0.00169 -0.00121
K3 -0.00134 -0.00130 0.00139

Na2 moved by 0.00225 -0.01483 0.00002
Li1 0.00030 0.00168 0.00173
Li2 -0.00051 0.00075 0.00063
Li3 -0.00054 -0.00131 0.00117
Li4 0.00211 0.00322 -0.00108
Li5 0.00120 -0.00017 0.00121
Li6 -0.00061 -0.00049 0.00688
Li7 0.00537 0.00031 0.00294
Li8 0.00113 0.00040 -0.00098
O1 -0.00550 -0.00545 -0.00179
O2 -0.00326 0.00146 0.00196
O3 0.00475 0.00422 0.00470
F1 0.00255 0.00106 0.00146
F2 -0.00233 -0.00253 0.00063
F3 -0.00048 0.00095 0.00126
F4 0.00030 -0.00044 -0.00115
F5 0.00017 0.00119 -0.00274
F6 -0.00352 0.00284 -0.00112
F7 0.00106 -0.00487 -0.00095
F8 0.00161 0.00166 0.00374
F9 -0.00021 0.00002 -0.00049
F10 -0.00010 -0.00113 -0.00099
F11 0.00145 0.00098 0.00041
F12 0.00399 -0.01186 -0.00727
F13 -0.00075 -0.00198 -0.00057
F14 -0.00487 -0.01199 0.00026
F15 0.00025 0.00140 0.00024
F16 -0.00243 0.00374 0.00274
F17 0.00040 -0.00049 0.00229
F18 0.00112 0.00252 -0.00050
F19 0.00032 0.00008 -0.00070
F20 -0.00046 -0.00029 -0.00084
F21 0.00477 -0.00723 0.00621
F22 0.00030 -0.00135 -0.00132
F23 -0.00070 -0.00149 -0.00015
F24 -0.00084 0.00132 -0.00192
F25 -0.00104 0.00035 0.00081
F26 0.00030 -0.00489 -0.00007
F27 -0.00065 0.00019 -0.00136
F28 0.00155 -0.00122 -0.00067
F29 0.00082 0.00275 -0.00023
F30 -0.00016 0.00560 -0.00060
F31 -0.00101 -0.00022 -0.00239
F32 -0.00108 0.00314 0.00455
F33 -0.00105 0.00281 -0.00134
F34 -0.00010 0.00495 -0.00033
F35 -0.00016 0.00080 0.00147
F36 0.00142 -0.00365 -0.00014
Na1 -0.00364 -0.00163 -0.00007
Na2 -0.01737 0.05859 -0.01654
Na3 -0.00246 0.00061 -0.00185
Na4 -0.00015 -0.00086 0.00166
Na5 -0.00087 -0.00065 0.00081
Na6 -0.00072 0.00017 -0.00382
Na7 0.00126 -0.00300 -0.00066
Si1 -0.00179 -0.00275 -0.00389
Si2 0.00241 -0.02459 -0.00849
Si3 0.00119 -0.00562 -0.00370
Si4 0.01287 0.01343 0.00091
Si5 0.00543 -0.01419 0.02420
Si6 -0.00053 -0.00318 -0.00068
K1 -0.00087 -0.00319 -0.00038
K2 -0.00088 -0.00008 -0.00092
K3 0.00134 -0.00042 -0.00223

Na2 moved by -0.00005 -0.00699 0.01327
Li1 0.00067 0.00108 0.00257
Li2 -0.00120 -0.00027 0.00147
Li3 -0.00069 -0.00061 0.00042
Li4 -0.00341 0.00315 0.00337
Li5 0.00124 -0.00062 0.00147
Li6 -0.00042 -0.00669 0.00862
Li7 0.00559 -0.00217 -0.00121
Li8 0.00096 0.00103 0.00073
O1 -0.00697 -0.00275 0.00503
O2 -0.00191 -0.00091 0.00072
O3 0.00140 -0.00012 0.00385
F1 0.00232 0.00056 0.00094
F2 0.00000 -0.00075 0.00341
F3 -0.00068 -0.00039 -0.00094
F4 0.00040 -0.00061 -0.00132
F5 0.00084 0.00348 -0.00240
F6 -0.00162 0.00116 0.00181
F7 -0.00137 0.00185 0.00418
F8 0.00165 0.00117 0.00382
F9 -0.00021 -0.00146 -0.00320
F10 -0.00003 -0.00084 0.00095
F11 0.00103 0.00026 0.00048
F12 -0.00242 -0.00162 0.00694
F13 -0.00023 -0.00053 0.00028
F14 -0.00269 -0.00777 0.00534
F15 0.00003 -0.00048 -0.00031
F16 -0.00129 0.00052 0.00191
F17 0.00021 -0.00123 0.00124
F18 0.00092 0.00157 -0.00116
F19 0.00042 0.00130 -0.00011
F20 -0.00040 0.00029 -0.00161
F21 0.01390 -0.00666 0.02557
F22 0.00174 0.00078 -0.00442
F23 -0.00048 -0.00154 -0.00145
F24 -0.00082 0.00243 -0.00199
F25 -0.00032 -0.00040 -0.00179
F26 -0.00013 -0.00390 0.00762
F27 -0.00214 0.00186 -0.00164
F28 0.00139 -0.00136 -0.00122
F29 0.00051 0.00140 0.00004
F30 -0.00153 0.00618 0.00516
F31 -0.00145 -0.00058 -0.00465
F32 0.00016 -0.00281 -0.00078
F33 -0.00087 0.00220 -0.00055
F34 -0.00013 0.00322 0.00091
F35 0.00009 -0.00003 0.00013
F36 -0.00300 -0.00056 0.00212
Na1 -0.00265 -0.00226 -0.00252
Na2 -0.01920 0.03954 -0.06560
Na3 0.00135 0.00292 0.00073
Na4 -0.00016 -0.00172 0.00393
Na5 -0.00101 -0.00100 0.00078
Na6 0.00160 0.00322 0.00239
Na7 0.00037 -0.00111 -0.00179
Si1 0.00031 0.00112 -0.00141
Si2 0.00317 -0.00578 -0.01596
Si3 0.00109 0.00265 0.00506
Si4 0.01032 0.00648 -0.01290
Si5 0.00911 -0.02989 0.01520
Si6 -0.00106 -0.00132 0.00181
K1 -0.00078 -0.00153 -0.00127
K2 -0.00086 0.00015 0.00121
K3 -0.00054 0.00067 -0.00006

Na2 moved by 0.00005 0.00699 -0.01327
Li1 -0.00092 0.00133 -0.00124
Li2 0.00035 0.00124 -0.00163
Li3 -0.00087 0.00271 -0.00095
Li4 0.00479 -0.00163 -0.00130
Li5 0.00042 0.00121 -0.00101
Li6 -0.00151 0.00695 -0.00857
Li7 -0.00578 0.00257 0.00103
Li8 0.00099 -0.00033 -0.00118
O1 0.00566 0.00197 -0.00582
O2 -0.00257 0.00000 0.00221
O3 -0.00040 -0.00138 -0.00161
F1 0.00199 -0.00046 0.00152
F2 0.00096 0.00207 -0.00307
F3 -0.00146 0.00217 0.00074
F4 -0.00069 -0.00330 0.00087
F5 -0.00183 -0.00328 0.00376
F6 0.00017 -0.00231 -0.00243
F7 0.00196 0.00007 -0.00245
F8 0.00124 0.00051 0.00310
F9 -0.00041 0.00130 0.00049
F10 0.00201 0.00148 -0.00441
F11 0.00102 -0.00050 -0.00062
F12 0.00018 0.00111 -0.00528
F13 0.00157 0.00067 0.00079
F14 0.00217 0.00660 -0.00513
F15 0.00052 0.00040 -0.00054
F16 -0.00101 0.00041 0.00023
F17 -0.00027 -0.00012 0.00118
F18 0.00134 0.00319 -0.00053
F19 0.00113 -0.00078 0.00092
F20 -0.00029 -0.00124 0.00195
F21 -0.01199 0.00649 -0.02310
F22 -0.00284 -0.00100 0.00452
F23 -0.00026 0.00005 0.00039
F24 0.00022 -0.00165 0.00201
F25 -0.00061 0.00101 -0.00006
F26 0.00023 0.00408 -0.00919
F27 0.00214 -0.00221 0.00466
F28 0.00161 -0.00180 0.00013
F29 0.00043 -0.00095 0.00044
F30 0.00094 -0.00623 -0.00581
F31 -0.00021 0.00049 0.00031
F32 -0.00074 0.00344 0.00073
F33 0.00092 -0.00467 0.00077
F34 0.00052 -0.00218 -0.00061
F35 -0.00034 -0.00069 0.00095
F36 0.00305 0.00339 -0.00207
Na1 0.00243 0.00063 0.00132
Na2 0.01812 -0.04161 0.06530
Na3 -0.00257 -0.00368 0.00071
Na4 0.00016 -0.00042 -0.00369
Na5 0.00065 0.00176 -0.00140
Na6 -0.00037 -0.00493 -0.00242
Na7 -0.00065 0.00138 0.00149
Si1 0.00235 0.00399 -0.00069
Si2 -0.00385 0.00514 0.01069
Si3 0.00118 -0.00577 -0.00098
Si4 -0.00810 -0.00936 0.01271
Si5 -0.01139 0.03136 -0.02162
Si6 -0.00057 -0.00041 -0.00311
K1 -0.00031 0.00258 0.00063
K2 -0.00106 0.00148 -0.00331
K3 0.00053 -0.00240 -0.00077

Na3 moved by 0.01500 -0.00001 0.00002
Li1 0.00007 0.00133 0.00065
Li2 0.00107 -0.00243 0.00067
Li3 0.00032 0.00071 -0.00023
Li4 0.00886 0.00030 0.00094
Li5 -0.00011 -0.00010 0.00010
Li6 0.00046 0.00249 -0.00042
Li7 -0.00353 -0.00063 -0.00023
Li8 0.00510 0.00147 0.00736
O1 -0.00451 -0.00137 0.00068
O2 -0.00772 0.00003 0.00149
O3 -0.00045 -0.00114 0.00049
F1 0.00297 0.00017 0.00118
F2 0.00143 0.00246 0.00102
F3 -0.00091 0.00273 -0.00081
F4 -0.00079 -0.00243 -0.00035
F5 -0.00038 0.00016 0.00009
F6 -0.00043 -0.00070 -0.00042
F7 -0.00032 0.00068 0.00098
F8 0.00133 -0.00158 0.00369
F9 -0.00183 0.00179 -0.00016
F10 -0.00078 0.00238 0.00342
F11 0.00129 -0.00008 -0.00023
F12 -0.00124 -0.00058 0.00057
F13 0.00054 0.00043 0.00210
F14 -0.00184 -0.00055 -0.00314
F15 -0.00224 0.00356 -0.00026
F16 -0.00137 0.00053 0.00129
F17 0.00008 -0.00055 0.00003
F18 0.00373 0.00099 0.00145
F19 0.00138 0.00167 0.00076
F20 -0.00007 0.00005 -0.00007
F21 0.00932 0.00648 0.00234
F22 -0.00388 -0.00036 0.00034
F23 0.01231 -0.00589 0.00436
F24 -0.00019 0.00009 0.00026
F25 -0.00469 -0.00042 0.00014
F26 -0.00228 0.00106 -0.00004
F27 -0.00054 -0.00036 0.00140
F28 0.00298 -0.00298 -0.00080
F29 0.00057 -0.00030 0.00050
F30 -0.00080 -0.00057 -0.00084
F31 -0.00168 -0.00107 -0.00287
F32 -0.00696 0.00112 0.00029
F33 -0.00070 -0.00121 -0.00009
F34 -0.00022 0.00059 -0.00007
F35 -0.00049 -0.00043 -0.00049
F36 -0.00043 0.00167 0.00046
Na1 0.00032 -0.00120 -0.00079
Na2 0.00242 0.00183 0.00343
Na3 -0.03897 -0.00538 -0.01466
Na4 0.00046 -0.00109 0.00010
Na5 -0.00083 0.00047 -0.00048
Na6 0.00144 -0.00076 0.00012
Na7 0.00274 0.00138 -0.00078
Si1 0.00105 0.00289 0.00020
Si2 0.00063 0.00017 -0.00197
Si3 0.01783 -0.01046 -0.00183
Si4 0.00681 -0.00605 -0.00680
Si5 0.00282 0.00097 -0.00095
Si6 0.00345 0.00816 0.00025
K1 -0.00181 -0.00065 0.00052
K2 0.00022 0.00182 -0.00272
K3 -0.00094 -0.00134 -0.00126

Na3 moved by -0.01500 0.00001 -0.00002
Li1 -0.00032 0.00109 0.00068
Li2 -0.00192 0.00340 -0.00082
Li3 -0.00187 0.00141 -0.00029
Li4 -0.00741 0.00111 0.00117
Li5 0.00177 0.00069 0.00036
Li6 -0.00242 -0.00210 0.00030
Li7 0.00328 0.00106 0.00009
Li8 -0.00316 -0.00078 -0.00773
O1 0.00333 0.00036 -0.00125
O2 0.00327 -0.00099 0.00141
O3 0.00146 -0.00034 0.00175
F1 0.00135 -0.00007 0.00129
F2 -0.00046 -0.00114 -0.00067
F3 -0.00158 -0.00078 0.00090
F4 0.00051 -0.00150 -0.00010
F5 -0.00061 0.00008 0.00127
F6 -0.00102 -0.00045 -0.00022
F7 0.00089 0.00100 0.00165
F8 0.00159 0.00326 0.00323
F9 0.00121 -0.00196 -0.00257
F10 0.00286 -0.00176 -0.00693
F11 0.00076 -0.00015 0.00009
F12 -0.00097 0.00003 0.00099
F13 0.00083 -0.00030 -0.00101
F14 0.00110 -0.00130 0.00358
F15 0.00277 -0.00368 -0.00060
F16 -0.00093 0.00042 0.00084
F17 -0.00014 -0.00079 0.00239
F18 -0.00134 0.00397 -0.00299
F19 0.00018 -0.00115 0.00004
F20 -0.00061 -0.00101 0.00041
F21 -0.00885 -0.00678 -0.00171
F22 0.00275 0.00015 -0.00019
F23 -0.01204 0.00370 -0.00482
F24 -0.00040 0.00067 -0.00024
F25 0.00375 0.00102 -0.00202
F26 0.00247 -0.00088 -0.00150
F27 0.00051 0.00002 0.00163
F28 0.00002 -0.00018 -0.00029
F29 0.00037 0.00075 -0.00002
F30 0.00023 0.00063 0.00005
F31 0.00003 0.00098 -0.00148
F32 0.00642 -0.00055 -0.00042
F33 0.00074 -0.00125 0.00033
F34 0.00062 0.00044 0.00037
F35 0.00025 -0.00028 0.00157
F36 0.00049 0.00114 -0.00037
Na1 -0.00053 -0.00045 -0.00039
Na2 -0.00233 -0.00264 -0.00337
Na3 0.03689 0.00542 0.01508
Na4 -0.00046 -0.00104 0.00015
Na5 0.00047 0.00029 -0.00015
Na6 -0.00021 -0.00090 -0.00015
Na7 -0.00303 -0.00107 0.00046
Si1 0.00160 0.00220 -0.00232
Si2 -0.00132 -0.00088 -0.00319
Si3 -0.01558 0.00751 0.00609
Si4 -0.00468 0.00325 0.00644
Si5 -0.00488 -0.00012 -0.00520
Si6 -0.00515 -0.00989 -0.00153
K1 0.00073 0.00169 -0.00115
K2 -0.00213 -0.00021 0.00062
K3 0.00094 -0.00039 0.00042

Na3 moved by -0.00225 0.01483 -0.00002
Li1 -0.00041 0.00263 0.00146
Li2 -0.00226 0.00348 -0.00165
Li3 -0.00092 0.00365 -0.00059
Li4 -0.00224 -0.00151 0.00138
Li5 0.00043 0.00358 -0.00022
Li6 0.00145 0.00426 -0.00071
Li7 -0.00124 0.00802 0.00410
Li8 0.00076 -0.00559 -0.00148
O1 0.00043 0.00086 -0.00081
O2 -0.00341 -0.00131 0.00086
O3 0.00004 -0.00144 0.00079
F1 0.00248 0.00047 0.00246
F2 0.00245 0.00116 -0.00274
F3 -0.00085 0.00441 0.00007
F4 -0.00113 -0.00488 -0.00043
F5 -0.00077 -0.00011 0.00145
F6 -0.00115 -0.00253 -0.00116
F7 0.00038 0.00094 0.00103
F8 -0.00127 -0.00327 0.00340
F9 0.00019 -0.00101 -0.00341
F10 0.00080 0.00442 -0.00210
F11 0.00095 -0.00058 0.00008
F12 -0.00124 -0.00098 -0.00023
F13 0.00080 0.00045 -0.00032
F14 0.00064 0.00047 0.00178
F15 0.00468 -0.00217 -0.00182
F16 -0.00100 -0.00002 0.00094
F17 -0.00029 0.00054 0.00032
F18 0.00147 0.00636 0.00122
F19 0.00212 -0.00354 0.00036
F20 -0.00001 -0.00244 0.00095
F21 0.00496 0.01676 0.00339
F22 -0.00079 -0.00096 0.00110
F23 -0.00663 0.00962 -0.00363
F24 -0.00055 -0.00272 0.00036
F25 0.00110 0.00216 -0.00197
F26 0.00060 0.00088 -0.00261
F27 0.00011 -0.00044 0.00159
F28 0.00194 -0.00468 -0.00168
F29 0.00030 -0.00047 0.00156
F30 -0.00053 -0.00204 -0.00158
F31 -0.00158 -0.00175 -0.00415
F32 0.00207 0.00383 0.00092
F33 0.00026 -0.00089 0.00073
F34 0.00014 -0.00137 0.00102
F35 -0.00031 0.00019 0.00182
F36 0.00072 0.00118 -0.00129
Na1 -0.00048 0.00082 0.00004
Na2 0.00206 -0.00136 0.00289
Na3 -0.00027 -0.04322 -0.00468
Na4 0.00023 0.00036 0.00034
Na5 -0.00004 0.00041 -0.00130
Na6 0.00068 -0.00086 0.00136
Na7 0.00062 -0.00055 -0.00191
Si1 0.00172 0.00191 -0.00271
Si2 0.00011 0.00381 -0.00105
Si3 -0.00842 -0.00390 0.00688
Si4 -0.00185 -0.00545 0.00468
Si5 -0.00227 -0.00037 -0.00446
Si6 0.00633 0.01195 0.00391
K1 -0.00153 0.00350 -0.00379
K2 -0.00045 -0.00019 -0.00260
K3 -0.00007 -0.00054 0.00174

Na3 moved by 0.00225 -0.01483 0.00002
Li1 0.00016 -0.00021 -0.00011
Li2 0.00145 -0.00250 0.00151
Li3 -0.00065 -0.00154 0.00007
Li4 0.00367 0.00301 0.00071
Li5 0.00122 -0.00298 0.00069
Li6 -0.00344 -0.00387 0.00059
Li7 0.00100 -0.00774 -0.00434
Li8 0.00114 0.00628 0.00097
O1 -0.00159 -0.00188 0.00020
O2 -0.00106 0.00042 0.00205
O3 0.00097 -0.00005 0.00145
F1 0.00183 -0.00038 0.00001
F2 -0.00153 0.00013 0.00313
F3 -0.00142 -0.00255 -0.00019
F4 0.00083 0.00095 -0.00003
F5 -0.00021 0.00035 -0.00010
F6 -0.00028 0.00139 0.00053
F7 0.00019 0.00074 0.00159
F8 0.00411 0.00492 0.00351
F9 -0.00080 0.00086 0.00068
F10 0.00122 -0.00382 -0.00139
F11 0.00109 0.00034 -0.00021
F12 -0.00096 0.00042 0.00180
F13 0.00055 -0.00034 0.00139
F14 -0.00137 -0.00231 -0.00137
F15 -0.00405 0.00209 0.00092
F16 -0.00130 0.00096 0.00120
F17 0.00022 -0.00189 0.00212
F18 0.00105 -0.00126 -0.00265
F19 -0.00059 0.00409 0.00044
F20 -0.00068 0.00148 -0.00062
F21 -0.00518 -0.01802 -0.00307
F22 -0.00035 0.00071 -0.00094
F23 0.00653 -0.01144 0.00291
F24 -0.00003 0.00350 -0.00034
F25 -0.00204 -0.00154 0.00011
F26 -0.00041 -0.00074 0.00104
F27 -0.00013 0.00010 0.00142
F28 0.00105 0.00151 0.00056
F29 0.00064 0.00093 -0.00108
F30 -0.00004 0.00209 0.00079
F31 -0.00009 0.00167 -0.00020
F32 -0.00266 -0.00316 -0.00099
F33 -0.00021 -0.00157 -0.00049
F34 0.00026 0.00242 -0.00072
F35 0.00006 -0.00090 -0.00072
F36 -0.00067 0.00162 0.00138
Na1 0.00028 -0.00245 -0.00123
Na2 -0.00198 0.00060 -0.00279
Na3 -0.00091 0.04389 0.00593
Na4 -0.00023 -0.00249 -0.00008
Na5 -0.00032 0.00034 0.00068
Na6 0.00055 -0.00081 -0.00140
Na7 -0.00090 0.00080 0.00161
Si1 0.00095 0.00318 0.00056
Si2 -0.00083 -0.00452 -0.00413
Si3 0.01063 0.00066 -0.00270
Si4 0.00399 0.00275 -0.00496
Si5 0.00019 0.00120 -0.00165
Si6 -0.00787 -0.01368 -0.00510
K1 0.00042 -0.00244 0.00311
K2 -0.00147 0.00181 0.00047
K3 0.00006 -0.00119 -0.00259

Na3 moved by -0.00005 -0.00699 0.01327
Li1 -0.00006 0.00094 0.00162
Li2 0.00106 -0.00259 0.00029
Li3 -0.00074 0.00026 -0.00071
Li4 0.00228 0.00162 -0.00214
Li5 0.00093 -0.00094 0.00005
Li6 -0.00184 -0.00164 -0.00112
Li7 0.00028 0.00003 -0.00318
Li8 0.00748 0.00323 0.00477
O1 0.00067 -0.00112 -0.00208
O2 -0.00228 -0.00121 0.00351
O3 0.00005 -0.00070 -0.00012
F1 0.00137 0.00052 -0.00152
F2 0.00049 -0.00212 -0.00008
F3 0.00120 -0.00302 0.00505
F4 0.00032 -0.00093 0.00044
F5 -0.00004 0.00107 -0.00163
F6 -0.00077 -0.00013 -0.00013
F7 0.00024 -0.00025 -0.00033
F8 0.00371 0.00368 0.00707
F9 0.00025 -0.00198 -0.00128
F10 0.00608 -0.00419 -0.00509
F11 0.00133 0.00005 -0.00137
F12 -0.00116 -0.00089 0.00073
F13 0.00073 -0.00064 -0.00202
F14 -0.00420 -0.00063 -0.00510
F15 -0.00223 -0.00044 0.00322
F16 -0.00100 0.00053 0.00008
F17 -0.00055 -0.00102 -0.00093
F18 0.00108 -0.00132 0.00353
F19 0.00038 0.00188 0.00164
F20 -0.00061 0.00107 -0.00084
F21 -0.00129 -0.00589 0.00513
F22 -0.00078 0.00113 0.00058
F23 0.00547 -0.00727 0.00854
F24 -0.00012 0.00159 0.00024
F25 -0.00010 -0.00106 -0.00060
F26 0.00144 -0.00179 0.00142
F27 -0.00036 0.00018 0.00005
F28 0.00146 -0.00164 0.00050
F29 0.00043 0.00219 -0.00188
F30 -0.00028 0.00045 0.00008
F31 -0.00100 -0.00067 -0.00234
F32 -0.00030 -0.00036 0.00321
F33 -0.00061 0.00015 -0.00124
F34 0.00009 0.00157 -0.00026
F35 -0.00019 -0.00016 -0.00151
F36 0.00049 0.00015 -0.00053
Na1 -0.00018 -0.00077 -0.00108
Na2 0.00166 0.00263 -0.00007
Na3 -0.01143 0.01386 -0.01962
Na4 -0.00015 -0.00123 0.00073
Na5 -0.00033 -0.00102 0.00211
Na6 0.00071 0.00015 0.00078
Na7 -0.00190 -0.00146 0.00003
Si1 0.00237 0.00114 0.00545
Si2 0.00000 -0.00106 -0.00179
Si3 -0.00212 0.00593 -0.00660
Si4 -0.00516 0.00790 0.00473
Si5 0.00194 -0.00079 0.00473
Si6 -0.00190 0.00056 -0.00817
K1 0.00051 -0.00360 0.00189
K2 -0.00257 -0.00054 0.00184
K3 -0.00015 0.00057 0.00125

Na3 moved by 0.00005 0.00699 -0.01327
Li1 -0.00019 0.00147 -0.00030
Li2 -0.00188 0.00357 -0.00046
Li3 -0.00081 0.00185 0.00020
Li4 -0.00087 -0.00012 0.00423
Li5 0.00073 0.00153 0.00040
Li6 -0.00013 0.00204 0.00099
Li7 -0.00052 0.00040 0.00304
Li8 -0.00543 -0.00249 -0.00523
O1 -0.00183 0.00012 0.00148
O2 -0.00219 0.00032 -0.00059
O3 0.00095 -0.00079 0.00235
F1 0.00292 -0.00043 0.00395
F2 0.00047 0.00346 0.00042
F3 -0.00349 0.00488 -0.00513
F4 -0.00061 -0.00299 -0.00090
F5 -0.00094 -0.00083 0.00300
F6 -0.00067 -0.00103 -0.00052
F7 0.00034 0.00195 0.00297
F8 -0.00084 -0.00202 -0.00021
F9 -0.00087 0.00182 -0.00142
F10 -0.00403 0.00486 0.00150
F11 0.00071 -0.00031 0.00122
F12 -0.00104 0.00033 0.00083
F13 0.00062 0.00078 0.00312
F14 0.00355 -0.00120 0.00559
F15 0.00279 0.00038 -0.00411
F16 -0.00129 0.00041 0.00205
F17 0.00047 -0.00035 0.00335
F18 0.00118 0.00609 -0.00525
F19 0.00117 -0.00137 -0.00083
F20 -0.00009 -0.00201 0.00119
F21 0.00188 0.00605 -0.00442
F22 -0.00035 -0.00137 -0.00041
F23 -0.00557 0.00543 -0.00935
F24 -0.00046 -0.00082 -0.00022
F25 -0.00084 0.00166 -0.00124
F26 -0.00126 0.00196 -0.00302
F27 0.00035 -0.00052 0.00298
F28 0.00154 -0.00151 -0.00160
F29 0.00050 -0.00174 0.00236
F30 -0.00029 -0.00040 -0.00087
F31 -0.00066 0.00060 -0.00199
F32 -0.00030 0.00101 -0.00329
F33 0.00066 -0.00262 0.00148
F34 0.00031 -0.00053 0.00054
F35 -0.00007 -0.00055 0.00260
F36 -0.00044 0.00266 0.00061
Na1 -0.00003 -0.00087 -0.00010
Na2 -0.00159 -0.00343 0.00019
Na3 0.00951 -0.01446 0.02092
Na4 0.00015 -0.00091 -0.00048
Na5 -0.00002 0.00177 -0.00275
Na6 0.00052 -0.00182 -0.00082
Na7 0.00164 0.00174 -0.00031
Si1 0.00033 0.00398 -0.00756
Si2 -0.00070 0.00036 -0.00335
Si3 0.00444 -0.00909 0.01068
Si4 0.00735 -0.01075 -0.00502
Si5 -0.00408 0.00162 -0.01092
Si6 0.00025 -0.00238 0.00694
K1 -0.00163 0.00469 -0.00253
K2 0.00063 0.00215 -0.00395
K3 0.00015 -0.00229 -0.00210

Na4 moved by 0.01500 -0.00001 0.00002
Li1 0.01104 0.00025 -0.00124
Li2 0.00158 0.00012 -0.00005
Li3 -0.00612 0.00016 -0.00173
Li4 0.00083 0.00045 0.00110
Li5 0.00765 0.00135 -0.00394
Li6 -0.00402 0.00094 -0.00031
Li7 0.00035 0.00060 -0.00060
Li8 0.00089 0.00096 -0.00029
O1 -0.00094 -0.00114 0.00181
O2 0.00361 -0.00377 0.00033
O3 0.00084 -0.00077 0.00130
F1 0.00158 -0.00056 0.00094
F2 -0.00014 0.00046 0.00016
F3 -0.00156 0.00226 0.00035
F4 -0.00037 -0.00434 -0.00399
F5 0.00683 0.00237 -0.00003
F6 -0.00047 -0.00053 0.00031
F7 0.00407 0.00055 0.00089
F8 0.00056 -0.00023 0.00241
F9 0.00625 -0.00319 0.00073
F10 0.00058 0.00020 -0.00178
F11 0.00076 -0.00016 -0.00014
F12 -0.00064 -0.00019 0.00066
F13 -0.00142 0.00020 -0.00004
F14 0.00044 -0.00058 -0.00032
F15 0.00088 0.00105 0.00081
F16 -0.00092 0.00067 0.00107
F17 -0.00039 -0.00133 0.00163
F18 0.00008 0.00049 -0.00182
F19 -0.00084 0.00018 0.00085
F20 -0.00666 -0.00151 0.00020
F21 0.00054 -0.00052 0.00077
F22 -0.00016 0.00165 -0.00085
F23 -0.00077 -0.00102 -0.00048
F24 0.01279 0.00646 -0.01523
F25 0.00120 0.00120 -0.00072
F26 -0.00013 -0.00008 -0.00052
F27 0.01020 -0.00262 0.00234
F28 -0.00438 -0.00047 -0.00082
F29 0.00019 0.00028 0.00002
F30 0.00052 0.00006 -0.00037
F31 0.00500 0.00151 -0.00628
F32 0.00047 0.00021 0.00013
F33 0.00174 -0.00047 0.00087
F34 0.00070 0.00077 0.00022
F35 -0.00039 -0.00025 0.00061
F36 -0.00062 0.00144 0.00085
Na1 0.00026 -0.00105 -0.00016
Na2 -0.00050 -0.00032 -0.00010
Na3 -0.00015 -0.00007 0.00073
Na4 -0.04296 -0.00631 0.03072
Na5 0.00223 0.00197 0.00145
Na6 -0.00141 0.00178 -0.00166
Na7 -0.00029 0.00013 -0.00002
Si1 0.00225 0.00314 -0.00116
Si2 -0.00179 -0.00080 -0.00292
Si3 -0.00543 -0.00669 -0.00413
Si4 0.00386 -0.00112 -0.00056
Si5 -0.01474 -0.00328 -0.01296
Si6 0.00843 0.01084 0.01190
K1 -0.00027 0.00051 -0.00035
K2 -0.00218 0.00024 -0.00114
K3 0.00170 -0.00212 0.00050

Na4 moved by -0.01500 0.00001 -0.00002
Li1 -0.01143 0.00217 0.00265
Li2 -0.00241 0.00089 -0.00013
Li3 0.00456 0.00198 0.00130
Li4 0.00061 0.00103 0.00098
Li5 -0.00596 -0.00073 0.00429
Li6 0.00205 -0.00059 0.00023
Li7 -0.00058 -0.00022 0.00044
Li8 0.00106 -0.00026 -0.00016
O1 -0.00027 0.00012 -0.00240
O2 -0.00814 0.00284 0.00258
O3 0.00016 -0.00072 0.00093
F1 0.00274 0.00065 0.00152
F2 0.00109 0.00086 0.00019
F3 -0.00057 -0.00049 -0.00056
F4 -0.00007 0.00041 0.00347
F5 -0.00782 -0.00206 0.00147
F6 -0.00097 -0.00062 -0.00095
F7 -0.00350 0.00120 0.00161
F8 0.00232 0.00191 0.00452
F9 -0.00681 0.00272 -0.00350
F10 0.00140 0.00042 -0.00167
F11 0.00128 -0.00008 0.00000
F12 -0.00156 -0.00038 0.00090
F13 0.00277 -0.00007 0.00108
F14 -0.00115 -0.00126 0.00079
F15 -0.00031 -0.00113 -0.00167
F16 -0.00138 0.00028 0.00107
F17 0.00032 -0.00001 0.00079
F18 0.00217 0.00427 0.00014
F19 0.00240 0.00034 -0.00003
F20 0.00594 0.00050 0.00015
F21 0.00005 0.00066 -0.00003
F22 -0.00101 -0.00188 0.00101
F23 0.00001 -0.00047 -0.00060
F24 -0.01327 -0.00543 0.01461
F25 -0.00214 -0.00061 -0.00114
F26 0.00031 0.00024 -0.00105
F27 -0.01070 0.00261 0.00105
F28 0.00735 -0.00267 -0.00025
F29 0.00075 0.00018 0.00045
F30 -0.00110 0.00000 -0.00042
F31 -0.00738 -0.00213 0.00195
F32 -0.00106 0.00041 -0.00022
F33 -0.00171 -0.00199 -0.00063
F34 -0.00031 0.00028 0.00007
F35 0.00014 -0.00047 0.00047
F36 0.00067 0.00137 -0.00077
Na1 -0.00046 -0.00059 -0.00102
Na2 0.00057 -0.00046 0.00018
Na3 -0.00107 -0.00068 0.00074
Na4 0.04441 0.00434 -0.03008
Na5 -0.00259 -0.00119 -0.00205
Na6 0.00269 -0.00343 0.00161
Na7 0.00002 0.00015 -0.00027
Si1 0.00042 0.00195 -0.00096
Si2 0.00109 0.00008 -0.00224
Si3 0.00768 0.00364 0.00828
Si4 -0.00166 -0.00167 0.00030
Si5 0.01283 0.00405 0.00670
Si6 -0.01002 -0.01271 -0.01333
K1 -0.00083 0.00053 -0.00029
K2 0.00027 0.00136 -0.00098
K3 -0.00171 0.00037 -0.00134

Na4 moved by -0.00225 0.01483 -0.00002
Li1 -0.00226 -0.00391 0.00032
Li2 -0.00186 0.00132 -0.00098
Li3 -0.00072 -0.00360 0.00394
Li4 0.00042 0.00292 0.00058
Li5 0.00182 -0.00284 -0.00010
Li6 -0.00029 0.00246 -0.00599
Li7 0.00009 0.00033 -0.00100
Li8 0.00152 0.00245 -0.00045
O1 -0.00001 0.00157 -0.00228
O2 -0.00647 -0.00274 -0.00451
O3 0.00036 -0.00160 0.00158
F1 0.00118 -0.00154 0.00068
F2 0.00053 0.00092 0.00070
F3 0.00066 -0.00278 -0.00082
F4 0.00042 0.00421 -0.00084
F5 0.00196 0.00724 -0.00010
F6 -0.00053 -0.00054 0.00041
F7 -0.00097 0.01002 -0.00271
F8 0.00048 0.00167 0.00214
F9 -0.00714 0.01061 -0.00454
F10 0.00119 0.00015 -0.00211
F11 0.00103 -0.00071 -0.00003
F12 -0.00130 -0.00131 0.00236
F13 0.00106 0.00133 0.00043
F14 -0.00034 0.00058 -0.00186
F15 0.00185 -0.00044 -0.00385
F16 -0.00095 -0.00046 0.00089
F17 -0.00006 -0.00254 0.00212
F18 -0.00007 0.00097 -0.00128
F19 0.00074 0.00060 0.00126
F20 -0.00051 0.00092 0.00057
F21 -0.00015 -0.00089 0.00140
F22 0.00169 -0.00394 0.00272
F23 -0.00014 -0.00241 -0.00045
F24 0.00394 0.00963 -0.00872
F25 -0.00194 -0.00379 -0.00089
F26 0.00044 0.00007 -0.00024
F27 -0.00516 0.00704 0.00176
F28 0.00112 0.00005 -0.00175
F29 0.00038 -0.00033 -0.00030
F30 -0.00051 0.00047 0.00112
F31 0.00037 0.00576 -0.00413
F32 -0.00026 -0.00219 -0.00150
F33 0.00094 -0.00273 -0.00275
F34 0.00038 0.00107 -0.00048
F35 0.00032 -0.00178 0.00021
F36 -0.00042 0.00242 0.00121
Na1 -0.00019 -0.00105 -0.00133
Na2 0.00008 -0.00061 -0.00079
Na3 -0.00071 0.00099 0.00130
Na4 0.00107 -0.04985 -0.00123
Na5 0.00136 0.00056 0.00114
Na6 0.00362 0.00378 -0.00509
Na7 -0.00025 0.00048 0.00175
Si1 0.00178 0.00642 -0.00067
Si2 -0.00040 0.00051 -0.00448
Si3 -0.00010 0.01524 0.01428
Si4 0.00021 -0.00356 -0.00068
Si5 -0.00344 -0.00925 0.01810
Si6 0.00793 -0.00500 0.00791
K1 -0.00042 0.00077 0.00111
K2 -0.00148 0.00644 -0.00027
K3 -0.00168 0.00055 -0.00266

Na4 moved by 0.00225 -0.01483 0.00002
Li1 0.00205 0.00632 0.00101
Li2 0.00100 -0.00037 0.00082
Li3 -0.00085 0.00578 -0.00439
Li4 0.00100 -0.00144 0.00149
Li5 -0.00020 0.00343 0.00058
Li6 -0.00167 -0.00209 0.00580
Li7 -0.00031 0.00005 0.00085
Li8 0.00042 -0.00175 -0.00001
O1 -0.00118 -0.00258 0.00171
O2 0.00206 0.00179 0.00749
O3 0.00065 0.00012 0.00065
F1 0.00313 0.00164 0.00178
F2 0.00042 0.00039 -0.00034
F3 -0.00280 0.00456 0.00061
F4 -0.00074 -0.00817 0.00036
F5 -0.00278 -0.00660 0.00191
F6 -0.00092 -0.00061 -0.00106
F7 0.00153 -0.00826 0.00531
F8 0.00241 -0.00001 0.00478
F9 0.00731 -0.01239 0.00169
F10 0.00079 0.00048 -0.00133
F11 0.00101 0.00047 -0.00012
F12 -0.00090 0.00075 -0.00081
F13 0.00030 -0.00121 0.00067
F14 -0.00037 -0.00242 0.00231
F15 -0.00131 0.00035 0.00302
F16 -0.00135 0.00141 0.00123
F17 -0.00001 0.00119 0.00030
F18 0.00233 0.00377 -0.00041
F19 0.00082 -0.00006 -0.00046
F20 -0.00017 -0.00185 -0.00023
F21 0.00072 0.00103 -0.00064
F22 -0.00279 0.00368 -0.00251
F23 -0.00061 0.00092 -0.00062
F24 -0.00448 -0.00898 0.00868
F25 0.00101 0.00441 -0.00096
F26 -0.00024 0.00009 -0.00132
F27 0.00482 -0.00718 0.00156
F28 0.00187 -0.00322 0.00065
F29 0.00055 0.00080 0.00077
F30 -0.00006 -0.00040 -0.00191
F31 -0.00226 -0.00601 -0.00023
F32 -0.00033 0.00282 0.00143
F33 -0.00090 0.00028 0.00298
F34 0.00002 -0.00003 0.00077
F35 -0.00057 0.00107 0.00087
F36 0.00048 0.00038 -0.00112
Na1 -0.00002 -0.00059 0.00015
Na2 -0.00001 -0.00017 0.00086
Na3 -0.00051 -0.00175 0.00016
Na4 -0.00135 0.04918 0.00089
Na5 -0.00172 0.00017 -0.00177
Na6 -0.00244 -0.00549 0.00512
Na7 -0.00004 -0.00021 -0.00204
Si1 0.00088 -0.00133 -0.00143
Si2 -0.00030 -0.00123 -0.00065
Si3 0.00241 -0.01846 -0.01029
Si4 0.00196 0.00078 0.00035
Si5 0.00138 0.00995 -0.02426
Si6 -0.00960 0.00343 -0.00917
K1 -0.00068 0.00028 -0.00175
K2 -0.00044 -0.00478 -0.00182
K3 0.00170 -0.00228 0.00183

Na4 moved by -0.00005 -0.00699 0.01327
Li1 -0.00203 0.00292 -0.00279
Li2 0.00053 -0.00053 -0.00073
Li3 -0.00119 0.00728 0.01130
Li4 0.00112 -0.00054 0.00203
Li5 -0.00418 0.00077 0.00016
Li6 -0.00074 -0.00610 0.00627
Li7 -0.00068 -0.00111 0.00206
Li8 0.00083 -0.00034 -0.00095
O1 0.00286 -0.00147 -0.00356
O2 -0.00164 -0.00570 0.00382
O3 0.00031 -0.00003 -0.00032
F1 0.00216 0.00008 0.00145
F2 0.00082 0.00128 -0.00117
F3 -0.00167 0.00202 0.00082
F4 -0.00483 -0.00852 0.00046
F5 -0.00146 -0.00297 0.00553
F6 -0.00101 -0.00023 -0.00254
F7 0.00076 -0.00953 0.02081
F8 0.00061 -0.00092 0.00239
F9 0.00255 -0.00443 0.00443
F10 0.00160 0.00011 -0.00293
F11 0.00115 0.00002 -0.00068
F12 -0.00104 0.00267 -0.00178
F13 0.00054 -0.00007 0.00004
F14 -0.00135 -0.00323 -0.00264
F15 0.00026 -0.00179 0.00088
F16 -0.00113 0.00091 0.00030
F17 -0.00010 0.00026 0.00102
F18 0.00105 0.00227 0.00034
F19 0.00133 0.00124 -0.00076
F20 0.00075 -0.00081 0.00286
F21 0.00066 0.00207 -0.00153
F22 -0.00284 0.00391 -0.00063
F23 -0.00060 0.00025 -0.00049
F24 -0.01575 -0.01338 0.03190
F25 0.00001 0.00121 0.00038
F26 -0.00021 0.00101 -0.00294
F27 0.00086 -0.00224 0.00649
F28 0.00166 -0.00340 0.00155
F29 0.00050 -0.00008 0.00006
F30 -0.00007 0.00032 -0.00392
F31 -0.00149 -0.00275 0.00547
F32 -0.00006 -0.00013 -0.00024
F33 0.00044 -0.00313 -0.00053
F34 0.00025 0.00029 -0.00182
F35 -0.00033 -0.00009 0.00092
F36 0.00121 0.00190 -0.00146
Na1 0.00019 -0.00164 0.00141
Na2 0.00001 -0.00165 0.00353
Na3 -0.00062 -0.00086 0.00117
Na4 0.02896 0.02546 -0.08974
Na5 0.00056 0.00170 -0.00135
Na6 -0.00221 -0.00804 0.00208
Na7 -0.00034 0.00126 0.00102
Si1 0.00146 0.00174 -0.00045
Si2 -0.00052 -0.00280 0.00430
Si3 -0.00107 -0.00197 -0.00662
Si4 -0.00126 -0.00282 0.00478
Si5 -0.00879 0.02196 0.01252
Si6 0.00333 0.01019 -0.00961
K1 -0.00049 0.00156 0.00083
K2 -0.00087 -0.00053 -0.00319
K3 0.00136 -0.00276 0.00000

Na4 moved by 0.00005 0.00699 -0.01327
Li1 0.00182 -0.00049 0.00411
Li2 -0.00138 0.00150 0.00058
Li3 -0.00034 -0.00527 -0.01196
Li4 0.00030 0.00203 0.00005
Li5 0.00584 -0.00019 0.00031
Li6 -0.00121 0.00657 -0.00647
Li7 0.00046 0.00149 -0.00221
Li8 0.00111 0.00104 0.00050
O1 -0.00402 0.00044 0.00297
O2 -0.00284 0.00478 -0.00094
O3 0.00071 -0.00144 0.00256
F1 0.00216 0.00002 0.00101
F2 0.00013 0.00003 0.00153
F3 -0.00047 -0.00025 -0.00103
F4 0.00449 0.00464 -0.00106
F5 0.00046 0.00319 -0.00413
F6 -0.00045 -0.00092 0.00189
F7 -0.00035 0.01080 -0.01599
F8 0.00228 0.00260 0.00452
F9 -0.00309 0.00411 -0.00723
F10 0.00038 0.00052 -0.00051
F11 0.00089 -0.00026 0.00054
F12 -0.00117 -0.00320 0.00334
F13 0.00082 0.00018 0.00106
F14 0.00064 0.00137 0.00308
F15 0.00030 0.00171 -0.00175
F16 -0.00118 0.00004 0.00184
F17 0.00004 -0.00161 0.00141
F18 0.00120 0.00247 -0.00204
F19 0.00023 -0.00071 0.00156
F20 -0.00143 -0.00013 -0.00253
F21 -0.00009 -0.00195 0.00228
F22 0.00173 -0.00418 0.00079
F23 -0.00015 -0.00174 -0.00059
F24 0.01681 0.01517 -0.03448
F25 -0.00095 -0.00062 -0.00223
F26 0.00040 -0.00086 0.00137
F27 -0.00084 0.00188 -0.00344
F28 0.00135 0.00024 -0.00267
F29 0.00044 0.00055 0.00042
F30 -0.00050 -0.00025 0.00315
F31 -0.00024 0.00262 -0.00985
F32 -0.00053 0.00075 0.00016
F33 -0.00039 0.00067 0.00078
F34 0.00014 0.00076 0.00211
F35 0.00008 -0.00061 0.00017
F36 -0.00114 0.00090 0.00154
Na1 -0.00040 0.00000 -0.00260
Na2 0.00005 0.00088 -0.00344
Na3 -0.00060 0.00011 0.00030
Na4 -0.03045 -0.02809 0.09067
Na5 -0.00093 -0.00095 0.00071
Na6 0.00340 0.00627 -0.00211
Na7 0.00006 -0.00098 -0.00131
Si1 0.00119 0.00333 -0.00168
Si2 -0.00017 0.00204 -0.00947
Si3 0.00333 -0.00105 0.01076
Si4 0.00341 0.00006 -0.00509
Si5 0.00664 -0.02086 -0.01863
Si6 -0.00491 -0.01193 0.00843
K1 -0.00060 -0.00052 -0.00147
K2 -0.00105 0.00213 0.00108
K3 -0.00135 0.00102 -0.00086

Na5 moved by 0.01500 -0.00001 0.00002
Li1 0.00290 -0.00505 -0.00377
Li2 -0.00016 0.00098 -0.00265
Li3 -0.00036 0.00122 -0.00001
Li4 0.00110 0.00085 0.00108
Li5 -0.00055 -0.00001 -0.00019
Li6 -0.00045 0.00011 0.00054
Li7 -0.00060 0.00012 0.00001
Li8 0.00048 0.00111 -0.00079
O1 -0.00623 0.00023 -0.00121
O2 -0.00283 -0.00045 0.00136
O3 -0.00073 -0.00241 0.00010
F1 0.00970 -0.00385 0.00358
F2 0.00128 0.00166 -0.00059
F3 -0.00123 0.00102 -0.00021
F4 -0.00051 -0.00192 -0.00013
F5 0.01533 0.00149 0.00637
F6 -0.00080 -0.00037 -0.00028
F7 -0.00284 -0.00172 0.00183
F8 0.00168 0.00085 0.00331
F9 -0.00047 -0.00061 -0.00168
F10 0.00170 0.00083 -0.00325
F11 0.00220 -0.00023 0.00050
F12 -0.00143 -0.00073 0.00092
F13 0.00405 -0.00459 0.00003
F14 -0.00450 -0.00281 0.00343
F15 -0.00001 -0.00011 -0.00016
F16 -0.00199 0.00099 0.00146
F17 0.00127 -0.00061 0.00105
F18 0.00116 0.00246 -0.00081
F19 0.00108 0.00035 0.00098
F20 0.00720 -0.00368 -0.00937
F21 0.00043 -0.00007 0.00028
F22 -0.00174 -0.00023 0.00018
F23 0.00000 -0.00109 -0.00012
F24 -0.00016 0.00000 -0.00109
F25 -0.00102 -0.00004 -0.00068
F26 -0.00013 0.00042 -0.00122
F27 -0.00874 0.00040 -0.00014
F28 0.00147 -0.00113 -0.00016
F29 0.00580 0.00116 0.00441
F30 -0.00061 -0.00010 -0.00067
F31 -0.00137 0.00029 -0.00190
F32 -0.00068 0.00020 -0.00005
F33 -0.00519 -0.00002 0.00122
F34 -0.00042 0.00057 0.00002
F35 0.00071 -0.00522 0.00042
F36 -0.00070 0.00224 -0.00008
Na1 -0.00016 -0.00090 -0.00052
Na2 0.00089 0.00043 -0.00045
Na3 -0.00126 -0.00034 0.00059
Na4 0.00241 0.00085 0.00197
Na5 -0.04443 0.01372 0.00293
Na6 0.00119 -0.00031 -0.00004
Na7 0.00146 0.00050 0.00211
Si1 -0.00837 0.01180 -0.00153
Si2 0.00201 -0.00013 -0.00238
Si3 0.00235 -0.00106 0.00216
Si4 0.00324 -0.00669 0.00548
Si5 0.02577 0.00513 -0.00739
Si6 -0.00017 -0.00125 -0.00101
K1 -0.00048 -0.00183 -0.00333
K2 0.00309 -0.00116 -0.00002
K3 -0.00059 -0.00127 -0.00058

Na5 moved by -0.01500 0.00001 -0.00002
Li1 -0.00320 0.00740 0.00504
Li2 -0.00071 -0.00002 0.00250
Li3 -0.00120 0.00089 -0.00052
Li4 0.00032 0.00063 0.00101
Li5 0.00222 0.00062 0.00067
Li6 -0.00152 0.00027 -0.00065
Li7 0.00039 0.00026 -0.00017
Li8 0.00146 -0.00042 0.00033
O1 0.00509 -0.00118 0.00058
O2 -0.00163 -0.00047 0.00156
O3 0.00176 0.00094 0.00213
F1 -0.00532 0.00398 -0.00112
F2 -0.00034 -0.00035 0.00096
F3 -0.00091 0.00076 0.00000
F4 0.00023 -0.00200 -0.00032
F5 -0.01873 -0.00171 -0.00535
F6 -0.00065 -0.00078 -0.00037
F7 0.00342 0.00344 0.00080
F8 0.00121 0.00083 0.00362
F9 -0.00014 0.00044 -0.00104
F10 0.00031 -0.00022 -0.00018
F11 -0.00016 0.00001 -0.00063
F12 -0.00077 0.00018 0.00065
F13 -0.00266 0.00452 0.00113
F14 0.00379 0.00099 -0.00305
F15 0.00056 0.00003 -0.00070
F16 -0.00031 -0.00006 0.00067
F17 -0.00132 -0.00072 0.00137
F18 0.00110 0.00229 -0.00088
F19 0.00048 0.00017 -0.00019
F20 -0.00799 0.00266 0.00955
F21 0.00014 0.00021 0.00046
F22 0.00061 0.00000 -0.00001
F23 -0.00075 -0.00039 -0.00096
F24 -0.00044 0.00077 0.00111
F25 0.00009 0.00065 -0.00118
F26 0.00033 -0.00025 -0.00036
F27 0.00863 -0.00070 0.00315
F28 0.00154 -0.00204 -0.00095
F29 -0.00482 -0.00052 -0.00380
F30 0.00004 0.00017 -0.00012
F31 -0.00029 -0.00038 -0.00244
F32 0.00010 0.00043 -0.00003
F33 0.00524 -0.00245 -0.00101
F34 0.00082 0.00047 0.00027
F35 -0.00090 0.00449 0.00065
F36 0.00078 0.00057 0.00017
Na1 -0.00006 -0.00074 -0.00067
Na2 -0.00082 -0.00123 0.00054
Na3 0.00004 -0.00042 0.00088
Na4 -0.00241 -0.00300 -0.00175
Na5 0.04666 -0.01235 -0.00318
Na6 0.00004 -0.00137 0.00000
Na7 -0.00177 -0.00021 -0.00238
Si1 0.01089 -0.00683 -0.00057
Si2 -0.00273 -0.00058 -0.00278
Si3 -0.00009 -0.00203 0.00194
Si4 -0.00121 0.00387 -0.00583
Si5 -0.02792 -0.00438 0.00130
Si6 -0.00148 -0.00046 -0.00030
K1 -0.00058 0.00289 0.00271
K2 -0.00502 0.00282 -0.00212
K3 0.00059 -0.00046 -0.00027

Na5 moved by -0.00225 0.01483 -0.00002
Li1 -0.00730 0.00569 0.00745
Li2 -0.00038 -0.00200 -0.00067
Li3 -0.00076 0.00134 0.00072
Li4 0.00081 0.00068 -0.00027
Li5 0.00113 0.00049 0.00266
Li6 -0.00088 -0.00007 -0.00011
Li7 0.00038 0.00103 -0.00063
Li8 0.00171 0.00232 -0.00264
O1 0.00369 0.00112 0.00146
O2 -0.00225 -0.00097 0.00091
O3 -0.00242 -0.00448 -0.00109
F1 -0.00632 0.02154 -0.00251
F2 -0.00027 -0.00238 0.00273
F3 -0.00060 -0.00001 0.00041
F4 0.00010 -0.00221 -0.00105
F5 0.00034 0.00427 0.00070
F6 -0.00083 -0.00161 -0.00094
F7 -0.00015 0.00109 0.00123
F8 0.00122 0.00076 0.00179
F9 -0.00072 -0.00166 -0.00244
F10 0.00146 0.00117 0.00242
F11 0.00172 -0.00417 -0.00304
F12 -0.00169 -0.00254 0.00097
F13 -0.00163 0.01367 0.00282
F14 -0.00104 0.00120 0.00070
F15 0.00054 -0.00007 -0.00097
F16 -0.00063 -0.00070 0.00012
F17 -0.00071 -0.00550 0.00220
F18 0.00106 0.00124 -0.00071
F19 0.00086 0.00026 -0.00037
F20 -0.00425 0.00829 0.00862
F21 0.00010 -0.00014 0.00127
F22 -0.00038 0.00063 0.00081
F23 -0.00088 -0.00074 0.00168
F24 -0.00087 0.00065 -0.00105
F25 -0.00120 -0.00098 0.00005
F26 0.00088 -0.00077 0.00079
F27 0.00274 0.00130 0.00169
F28 0.00240 -0.00269 -0.00198
F29 0.00091 0.00648 0.00249
F30 -0.00031 -0.00092 -0.00132
F31 -0.00036 -0.00125 -0.00350
F32 -0.00012 0.00055 0.00081
F33 0.00005 0.00228 0.00032
F34 -0.00006 0.00043 -0.00081
F35 -0.00457 -0.00343 0.00206
F36 0.00230 -0.00219 0.00064
Na1 -0.00029 0.00090 0.00005
Na2 0.00009 0.00054 -0.00088
Na3 -0.00042 -0.00033 -0.00078
Na4 0.00120 -0.00091 0.00156
Na5 0.01913 -0.07623 -0.01930
Na6 0.00076 0.00148 0.00014
Na7 0.00040 -0.00243 0.00049
Si1 0.01369 0.02968 0.00727
Si2 0.00148 0.00371 0.00042
Si3 0.00114 0.00059 0.00174
Si4 -0.00883 0.00740 -0.01561
Si5 -0.00316 -0.00700 -0.00318
Si6 -0.00147 0.00162 0.00265
K1 -0.00302 0.00015 0.00370
K2 -0.00314 0.00037 -0.00260
K3 -0.00029 0.00346 -0.00014

Na5 moved by 0.00225 -0.01483 0.00002
Li1 0.00716 -0.00328 -0.00622
Li2 -0.00047 0.00295 0.00054
Li3 -0.00080 0.00078 -0.00123
Li4 0.00062 0.00080 0.00236
Li5 0.00053 0.00013 -0.00219
Li6 -0.00110 0.00046 0.00001
Li7 -0.00060 -0.00065 0.00049
Li8 0.00025 -0.00162 0.00217
O1 -0.00490 -0.00217 -0.00205
O2 -0.00222 0.00004 0.00202
O3 0.00342 0.00300 0.00331
F1 0.01005 -0.01905 0.00471
F2 0.00121 0.00370 -0.00238
F3 -0.00154 0.00179 -0.00061
F4 -0.00039 -0.00172 0.00060
F5 -0.00120 -0.00401 0.00070
F6 -0.00061 0.00046 0.00029
F7 0.00073 0.00055 0.00140
F8 0.00166 0.00092 0.00513
F9 0.00012 0.00149 -0.00027
F10 0.00053 -0.00057 -0.00589
F11 0.00033 0.00392 0.00288
F12 -0.00051 0.00199 0.00059
F13 0.00370 -0.01521 -0.00129
F14 0.00031 -0.00307 -0.00024
F15 0.00002 -0.00001 0.00011
F16 -0.00167 0.00165 0.00201
F17 0.00065 0.00415 0.00022
F18 0.00120 0.00350 -0.00098
F19 0.00070 0.00026 0.00115
F20 0.00362 -0.00918 -0.00844
F21 0.00048 0.00027 -0.00052
F22 -0.00075 -0.00085 -0.00066
F23 0.00011 -0.00074 -0.00275
F24 0.00027 0.00012 0.00106
F25 0.00026 0.00159 -0.00190
F26 -0.00069 0.00093 -0.00237
F27 -0.00278 -0.00167 0.00133
F28 0.00060 -0.00049 0.00089
F29 0.00020 -0.00568 -0.00175
F30 -0.00025 0.00098 0.00053
F31 -0.00131 0.00115 -0.00084
F32 -0.00047 0.00008 -0.00088
F33 -0.00001 -0.00473 -0.00007
F34 0.00046 0.00062 0.00110
F35 0.00427 0.00273 -0.00096
F36 -0.00224 0.00499 -0.00055
Na1 0.00008 -0.00254 -0.00122
Na2 -0.00002 -0.00131 0.00096
Na3 -0.00080 -0.00042 0.00224
Na4 -0.00119 -0.00120 -0.00131
Na5 -0.02026 0.07568 0.01826
Na6 0.00048 -0.00314 -0.00017
Na7 -0.00069 0.00270 -0.00080
Si1 -0.01087 -0.02428 -0.00926
Si2 -0.00219 -0.00444 -0.00556
Si3 0.00112 -0.00369 0.00234
Si4 0.01107 -0.01023 0.01539
Si5 0.00117 0.00793 -0.00302
Si6 -0.00015 -0.00332 -0.00395
K1 0.00191 0.00087 -0.00432
K2 0.00120 0.00122 0.00047
K3 0.00029 -0.00520 -0.00070

Na5 moved by -0.00005 -0.00699 0.01327
Li1 -0.00141 0.00519 -0.00392
Li2 -0.00318 -0.00029 0.00501
Li3 -0.00061 0.00182 0.00044
Li4 0.00047 -0.00008 0.00307
Li5 0.00111 0.00260 0.00345
Li6 -0.00069 0.00001 0.00136
Li7 -0.00020 -0.00081 0.00173
Li8 0.00043 -0.00189 0.00096
O1 -0.00403 -0.00006 0.00034
O2 -0.00223 -0.00077 0.00070
O3 0.00092 -0.00037 0.00304
F1 0.00784 -0.01097 0.00785
F2 0.00096 0.00360 -0.00119
F3 -0.00144 0.00156 -0.00078
F4 -0.00010 -0.00298 -0.00065
F5 -0.00091 -0.00195 0.00550
F6 -0.00077 -0.00055 -0.00061
F7 0.00059 0.00078 0.00336
F8 0.00113 -0.00004 0.00155
F9 -0.00030 0.00010 -0.00116
F10 -0.00166 0.00373 -0.00561
F11 0.00116 0.00056 0.00238
F12 -0.00092 0.00083 0.00064
F13 0.00306 -0.00968 0.00474
F14 0.00412 -0.00075 0.00140
F15 0.00048 -0.00016 -0.00121
F16 -0.00144 0.00085 0.00202
F17 0.00014 0.00213 0.00153
F18 0.00125 0.00278 -0.00151
F19 0.00098 0.00039 -0.00219
F20 -0.00708 0.00292 0.02535
F21 0.00032 0.00104 -0.00149
F22 0.00007 0.00026 -0.00135
F23 0.00028 0.00112 -0.00338
F24 -0.00140 -0.00070 -0.00146
F25 0.00004 0.00120 -0.00168
F26 -0.00107 0.00176 -0.00278
F27 0.00075 -0.00138 0.00459
F28 0.00241 -0.00318 -0.00131
F29 0.00252 -0.00283 0.00856
F30 -0.00020 0.00021 -0.00082
F31 -0.00059 -0.00020 -0.00152
F32 -0.00039 0.00017 -0.00137
F33 0.00000 -0.00273 0.00204
F34 0.00024 -0.00026 0.00028
F35 0.00166 0.00332 0.00364
F36 -0.00134 0.00391 0.00012
Na1 -0.00009 -0.00148 0.00013
Na2 -0.00023 -0.00193 0.00105
Na3 -0.00080 -0.00130 0.00342
Na4 0.00081 0.00027 -0.00089
Na5 -0.00376 0.01905 -0.03985
Na6 0.00055 -0.00196 -0.00077
Na7 0.00190 0.00205 0.00208
Si1 -0.00383 -0.00350 -0.01738
Si2 -0.00069 -0.00100 -0.00323
Si3 0.00109 -0.00234 0.00436
Si4 0.01026 -0.01406 0.00646
Si5 -0.00289 0.00407 -0.01429
Si6 -0.00167 0.00083 0.00145
K1 -0.00222 0.00406 0.00067
K2 0.00062 -0.00007 -0.00150
K3 0.00008 -0.00293 -0.00143

Na5 moved by 0.00005 0.00699 -0.01327
Li1 0.00111 -0.00271 0.00529
Li2 0.00238 0.00123 -0.00521
Li3 -0.00094 0.00029 -0.00097
Li4 0.00098 0.00156 -0.00098
Li5 0.00056 -0.00202 -0.00298
Li6 -0.00130 0.00037 -0.00147
Li7 -0.00002 0.00118 -0.00190
Li8 0.00153 0.00261 -0.00141
O1 0.00282 -0.00096 -0.00089
O2 -0.00224 -0.00015 0.00222
O3 0.00011 -0.00110 -0.00081
F1 -0.00370 0.01177 -0.00535
F2 -0.00002 -0.00227 0.00157
F3 -0.00070 0.00022 0.00057
F4 -0.00019 -0.00095 0.00019
F5 0.00005 0.00219 -0.00409
F6 -0.00067 -0.00059 -0.00002
F7 -0.00002 0.00088 -0.00070
F8 0.00176 0.00171 0.00536
F9 -0.00031 -0.00027 -0.00156
F10 0.00358 -0.00304 0.00213
F11 0.00088 -0.00078 -0.00251
F12 -0.00128 -0.00138 0.00093
F13 -0.00139 0.00913 -0.00353
F14 -0.00478 -0.00111 -0.00092
F15 0.00008 0.00007 0.00034
F16 -0.00086 0.00010 0.00012
F17 -0.00020 -0.00346 0.00088
F18 0.00100 0.00196 -0.00019
F19 0.00057 0.00015 0.00299
F20 0.00696 -0.00453 -0.02640
F21 0.00026 -0.00090 0.00224
F22 -0.00121 -0.00047 0.00151
F23 -0.00106 -0.00263 0.00232
F24 0.00082 0.00149 0.00148
F25 -0.00097 -0.00060 -0.00018
F26 0.00124 -0.00159 0.00122
F27 -0.00077 0.00102 -0.00157
F28 0.00060 0.00000 0.00020
F29 -0.00156 0.00337 -0.00810
F30 -0.00037 -0.00014 0.00005
F31 -0.00107 0.00009 -0.00284
F32 -0.00019 0.00045 0.00128
F33 0.00004 0.00026 -0.00178
F34 0.00017 0.00130 0.00002
F35 -0.00191 -0.00403 -0.00261
F36 0.00140 -0.00110 -0.00002
Na1 -0.00012 -0.00017 -0.00131
Na2 0.00029 0.00114 -0.00097
Na3 -0.00043 0.00055 -0.00194
Na4 -0.00080 -0.00238 0.00116
Na5 0.00250 -0.01765 0.04047
Na6 0.00068 0.00029 0.00073
Na7 -0.00216 -0.00174 -0.00237
Si1 0.00643 0.00845 0.01535
Si2 -0.00002 0.00026 -0.00196
Si3 0.00118 -0.00073 -0.00024
Si4 -0.00799 0.01113 -0.00687
Si5 0.00084 -0.00315 0.00798
Si6 0.00004 -0.00252 -0.00272
K1 0.00112 -0.00299 -0.00133
K2 -0.00254 0.00168 -0.00059
K3 -0.00008 0.00119 0.00059

Na6 moved by 0.01500 -0.00001 0.00002
Li1 0.00107 -0.00164 0.00154
Li2 -0.00056 0.00052 0.00002
Li3 -0.00142 0.00121 -0.00049
Li4 0.00016 0.00029 0.00045
Li5 0.00166 0.00038 0.00030
Li6 -0.00126 0.00029 0.00015
Li7 0.00097 0.00059 0.00024
Li8 -0.00112 0.00336 0.00334
O1 0.00247 0.00207 -0.00062
O2 0.00210 -0.00171 0.00201
O3 0.00991 0.00095 0.00364
F1 0.00057 -0.00222 0.00137
F2 -0.00258 0.00019 0.00130
F3 -0.00261 0.00241 0.00094
F4 0.00056 -0.00129 -0.00155
F5 -0.00077 -0.00097 0.00087
F6 -0.00210 0.00022 -0.00212
F7 0.00477 -0.00060 0.00071
F8 0.00176 0.00095 0.00299
F9 -0.00027 0.00092 0.00517
F10 0.00078 0.00071 -0.00138
F11 0.00018 -0.00123 0.00186
F12 0.01303 0.00206 0.01209
F13 -0.00111 0.00179 0.00050
F14 -0.00027 -0.00165 -0.00045
F15 -0.00007 -0.00010 0.00141
F16 -0.00121 0.00309 -0.00061
F17 0.01113 0.00277 0.00541
F18 0.00104 0.00236 -0.00325
F19 0.00033 0.00017 0.00045
F20 -0.00081 -0.00031 -0.00005
F21 0.00001 -0.00013 0.00000
F22 -0.00013 0.00005 0.00024
F23 -0.00004 -0.00103 -0.00087
F24 -0.00029 -0.00007 0.00020
F25 0.00328 0.00076 -0.00028
F26 0.00045 0.00080 0.00165
F27 0.00163 -0.00005 0.00225
F28 -0.00015 -0.00087 -0.00143
F29 0.00073 -0.00007 0.00062
F30 0.00141 0.00063 -0.00182
F31 0.00593 -0.00644 0.00285
F32 0.00005 0.00068 0.00097
F33 0.00056 -0.00079 0.00002
F34 0.00107 0.00067 0.00024
F35 0.00192 -0.00220 0.00027
F36 0.00921 -0.00075 -0.00578
Na1 -0.00012 -0.00007 -0.00251
Na2 -0.00180 0.00068 0.00171
Na3 0.00022 -0.00019 0.00095
Na4 -0.00206 0.00167 -0.00159
Na5 0.00040 0.00061 -0.00027
Na6 -0.05840 0.00116 -0.01920
Na7 -0.00056 -0.00004 -0.00040
Si1 -0.00104 0.01551 -0.00946
Si2 -0.00692 -0.01160 0.00710
Si3 -0.00052 -0.00549 -0.01016
Si4 0.00585 -0.01002 -0.00695
Si5 -0.00582 0.00429 -0.00146
Si6 -0.00236 -0.00186 0.00858
K1 0.00021 0.00052 -0.00040
K2 -0.00072 -0.00058 -0.00133
K3 0.01180 -0.00141 -0.00006

Na6 moved by -0.01500 0.00001 -0.00002
Li1 -0.00130 0.00408 -0.00022
Li2 -0.00027 0.00046 -0.00018
Li3 -0.00014 0.00090 -0.00003
Li4 0.00127 0.00119 0.00164
Li5 -0.00001 0.00021 0.00015
Li6 -0.00072 0.00010 -0.00026
Li7 -0.00119 -0.00021 -0.00040
Li8 0.00311 -0.00266 -0.00379
O1 -0.00366 -0.00309 0.00003
O2 -0.00656 0.00079 0.00090
O3 -0.00892 -0.00243 -0.00142
F1 0.00374 0.00231 0.00109
F2 0.00351 0.00111 -0.00095
F3 0.00049 -0.00062 -0.00113
F4 -0.00085 -0.00263 0.00108
F5 -0.00020 0.00122 0.00049
F6 0.00067 -0.00138 0.00148
F7 -0.00419 0.00238 0.00195
F8 0.00113 0.00073 0.00393
F9 -0.00018 -0.00106 -0.00793
F10 0.00120 -0.00009 -0.00207
F11 0.00185 0.00101 -0.00201
F12 -0.01464 -0.00270 -0.00959
F13 0.00246 -0.00168 0.00057
F14 -0.00044 -0.00019 0.00090
F15 0.00064 0.00001 -0.00226
F16 -0.00107 -0.00213 0.00271
F17 -0.01202 -0.00489 -0.00313
F18 0.00120 0.00238 0.00157
F19 0.00122 0.00036 0.00036
F20 0.00012 -0.00065 0.00039
F21 0.00057 0.00026 0.00075
F22 -0.00101 -0.00027 -0.00008
F23 -0.00072 -0.00046 -0.00021
F24 -0.00029 0.00085 -0.00018
F25 -0.00417 -0.00015 -0.00163
F26 -0.00026 -0.00064 -0.00322
F27 -0.00166 -0.00029 0.00077
F28 0.00313 -0.00229 0.00034
F29 0.00020 0.00052 -0.00014
F30 -0.00197 -0.00056 0.00104
F31 -0.00766 0.00658 -0.00752
F32 -0.00063 -0.00005 -0.00106
F33 -0.00051 -0.00167 0.00022
F34 -0.00066 0.00037 0.00005
F35 -0.00219 0.00149 0.00081
F36 -0.00973 0.00400 0.00655
Na1 -0.00008 -0.00157 0.00134
Na2 0.00185 -0.00147 -0.00164
Na3 -0.00144 -0.00057 0.00052
Na4 0.00203 -0.00381 0.00186
Na5 -0.00076 0.00015 -0.00036
Na6 0.06037 -0.00272 0.01806
Na7 0.00028 0.00032 0.00011
Si1 0.00381 -0.01047 0.00736
Si2 0.00610 0.01091 -0.01225
Si3 0.00268 0.00233 0.01423
Si4 -0.00365 0.00724 0.00669
Si5 0.00375 -0.00349 -0.00470
Si6 0.00079 0.00018 -0.00983
K1 -0.00131 0.00052 -0.00024
K2 -0.00121 0.00218 -0.00079
K3 -0.01176 -0.00034 -0.00077

Na6 moved by -0.00225 0.01483 -0.00002
Li1 -0.00313 0.00423 -0.00096
Li2 -0.00040 0.00171 0.00005
Li3 -0.00050 0.00102 -0.00183
Li4 0.00071 0.00145 0.00274
Li5 0.00067 0.00071 -0.00052
Li6 -0.00113 0.00039 -0.00060
Li7 -0.00055 -0.00054 -0.00004
Li8 0.00428 0.00285 0.00525
O1 0.00136 -0.00347 -0.00325
O2 -0.00419 0.00282 0.00261
O3 0.00035 0.00197 0.00432
F1 0.00064 -0.00196 0.00126
F2 0.00246 0.00166 -0.00112
F3 0.00007 0.00191 -0.00120
F4 -0.00055 -0.00264 0.00216
F5 -0.00193 -0.00352 0.00141
F6 0.00003 0.00014 0.00103
F7 0.00222 0.00181 0.00012
F8 0.00153 0.00114 0.00442
F9 -0.00078 0.00519 0.00047
F10 0.00185 -0.00028 -0.00295
F11 -0.00137 -0.00017 0.00163
F12 -0.00271 0.00468 -0.00151
F13 0.00194 -0.00083 -0.00007
F14 -0.00148 -0.00334 -0.00202
F15 0.00015 0.00048 -0.00022
F16 0.00092 -0.00054 0.00338
F17 0.00368 0.00555 0.00245
F18 0.00150 0.00580 -0.00096
F19 0.00085 0.00019 0.00078
F20 -0.00001 -0.00191 0.00073
F21 0.00031 0.00036 -0.00013
F22 -0.00052 -0.00106 -0.00034
F23 -0.00075 -0.00152 -0.00207
F24 -0.00050 0.00001 0.00122
F25 0.00168 0.00591 -0.00449
F26 0.00005 0.00030 -0.00340
F27 0.00084 -0.00361 0.00177
F28 0.00315 -0.00158 0.00122
F29 -0.00035 -0.00289 0.00151
F30 -0.00020 0.00166 0.00234
F31 -0.00761 0.01252 -0.00921
F32 -0.00015 0.00033 -0.00247
F33 0.00024 -0.00440 -0.00030
F34 0.00103 -0.00122 0.00269
F35 -0.00095 -0.00393 0.00017
F36 -0.00587 0.00655 0.00473
Na1 0.00063 -0.00282 -0.00152
Na2 0.00131 -0.00141 0.00391
Na3 -0.00067 -0.00042 0.00180
Na4 0.00292 0.00357 -0.00500
Na5 0.00026 0.00273 -0.00032
Na6 0.01194 -0.05685 0.01184
Na7 -0.00030 0.00158 -0.00010
Si1 0.01307 0.01713 -0.00663
Si2 -0.00912 -0.00069 -0.01883
Si3 -0.00279 -0.01135 0.00872
Si4 -0.00504 0.00175 0.00768
Si5 -0.00197 0.01746 0.00192
Si6 -0.00261 -0.00602 -0.01245
K1 -0.00048 0.00191 -0.00100
K2 -0.00223 0.00418 -0.00029
K3 -0.00169 -0.00474 -0.00059

Na6 moved by 0.00225 -0.01483 0.00002
Li1 0.00284 -0.00179 0.00226
Li2 -0.00044 -0.00074 -0.00022
Li3 -0.00105 0.00109 0.00132
Li4 0.00073 0.00003 -0.00065
Li5 0.00098 -0.00013 0.00097
Li6 -0.00085 -0.00001 0.00049
Li7 0.00033 0.00092 -0.00012
Li8 -0.00237 -0.00214 -0.00576
O1 -0.00250 0.00247 0.00263
O2 -0.00029 -0.00374 0.00030
O3 0.00058 -0.00392 -0.00174
F1 0.00368 0.00204 0.00120
F2 -0.00152 -0.00034 0.00149
F3 -0.00221 -0.00014 0.00100
F4 0.00026 -0.00127 -0.00262
F5 0.00094 0.00374 -0.00006
F6 -0.00147 -0.00131 -0.00167
F7 -0.00140 0.00062 0.00271
F8 0.00136 0.00054 0.00249
F9 0.00018 -0.00535 -0.00323
F10 0.00014 0.00091 -0.00050
F11 0.00342 -0.00008 -0.00177
F12 0.00039 -0.00523 0.00299
F13 -0.00057 0.00098 0.00115
F14 0.00076 0.00149 0.00245
F15 0.00042 -0.00056 -0.00065
F16 -0.00324 0.00148 -0.00129
F17 -0.00407 -0.00714 -0.00004
F18 0.00076 -0.00105 -0.00073
F19 0.00070 0.00033 0.00002
F20 -0.00067 0.00096 -0.00039
F21 0.00026 -0.00023 0.00088
F22 -0.00062 0.00084 0.00051
F23 -0.00001 0.00003 0.00100
F24 -0.00009 0.00077 -0.00119
F25 -0.00255 -0.00550 0.00240
F26 0.00014 -0.00013 0.00183
F27 -0.00086 0.00324 0.00124
F28 -0.00016 -0.00158 -0.00232
F29 0.00129 0.00334 -0.00105
F30 -0.00038 -0.00161 -0.00311
F31 0.00551 -0.01221 0.00410
F32 -0.00043 0.00029 0.00239
F33 -0.00020 0.00193 0.00052
F34 -0.00063 0.00226 -0.00241
F35 0.00074 0.00324 0.00090
F36 0.00561 -0.00362 -0.00432
Na1 -0.00083 0.00119 0.00033
Na2 -0.00124 0.00060 -0.00381
Na3 -0.00056 -0.00033 -0.00032
Na4 -0.00287 -0.00566 0.00517
Na5 -0.00062 -0.00198 -0.00031
Na6 -0.00962 0.05466 -0.01169
Na7 0.00002 -0.00130 -0.00018
Si1 -0.01058 -0.01207 0.00462
Si2 0.00843 0.00009 0.01379
Si3 0.00504 0.00832 -0.00455
Si4 0.00718 -0.00463 -0.00795
Si5 -0.00008 -0.01652 -0.00799
Si6 0.00099 0.00428 0.01119
K1 -0.00061 -0.00086 0.00037
K2 0.00033 -0.00258 -0.00184
K3 0.00167 0.00302 -0.00026

Na6 moved by -0.00005 -0.00699 0.01327
Li1 0.00250 -0.00216 -0.00079
Li2 -0.00037 0.00010 0.00022
Li3 -0.00133 -0.00073 0.00279
Li4 0.00087 0.00208 0.00222
Li5 0.00098 -0.00115 0.00126
Li6 -0.00086 -0.00006 0.00185
Li7 0.00043 0.00060 0.00153
Li8 0.00273 0.00441 -0.00213
O1 -0.00198 -0.00231 0.00085
O2 -0.00155 -0.00064 -0.00427
O3 0.00265 0.00110 0.00451
F1 0.00295 0.00095 0.00220
F2 0.00081 -0.00045 -0.00029
F3 0.00073 -0.00117 -0.00046
F4 0.00016 0.00074 -0.00340
F5 -0.00018 0.00115 0.00133
F6 -0.00243 0.00033 -0.00274
F7 -0.00029 0.00007 0.00532
F8 0.00053 0.00113 0.00062
F9 0.00312 -0.00212 -0.00403
F10 0.00115 -0.00059 -0.00216
F11 0.00341 0.00088 -0.00003
F12 0.00930 -0.00149 0.01480
F13 0.00147 -0.00126 0.00267
F14 -0.00021 -0.00051 0.00101
F15 0.00155 0.00011 -0.00292
F16 -0.00423 0.00328 0.00141
F17 -0.00075 -0.00425 0.00606
F18 -0.00069 0.00011 -0.00283
F19 0.00071 0.00069 -0.00109
F20 -0.00065 0.00082 0.00032
F21 0.00006 -0.00078 -0.00095
F22 -0.00042 -0.00011 -0.00050
F23 -0.00061 -0.00188 -0.00069
F24 -0.00007 0.00186 -0.00169
F25 -0.00026 -0.00209 0.00078
F26 0.00027 -0.00120 -0.00218
F27 0.00026 0.00165 0.00341
F28 -0.00087 -0.00030 -0.00262
F29 0.00164 0.00354 -0.00031
F30 -0.00036 0.00001 -0.00504
F31 0.00755 -0.01333 0.01095
F32 0.00000 -0.00143 -0.00189
F33 -0.00030 0.00005 0.00081
F34 -0.00066 0.00369 -0.00338
F35 -0.00012 0.00161 0.00363
F36 -0.00408 0.00113 0.00615
Na1 -0.00203 -0.00104 0.00309
Na2 0.00078 0.00360 0.00239
Na3 -0.00053 0.00088 0.00168
Na4 -0.00264 -0.00818 0.00221
Na5 -0.00045 -0.00061 -0.00099
Na6 -0.01638 0.03297 -0.06779
Na7 -0.00006 -0.00046 0.00171
Si1 -0.01049 -0.01077 -0.00756
Si2 0.01172 -0.01429 0.01691
Si3 -0.00531 0.00546 0.01433
Si4 -0.00134 0.00648 0.00090
Si5 -0.00013 -0.00369 -0.00813
Si6 0.00541 -0.00294 0.01709
K1 -0.00044 -0.00082 0.00118
K2 -0.00080 0.00033 -0.00286
K3 0.00016 0.00090 -0.00453

Na6 moved by 0.00005 0.00699 -0.01327
Li1 -0.00277 0.00459 0.00213
Li2 -0.00047 0.00087 -0.00037
Li3 -0.00022 0.00285 -0.00332
Li4 0.00056 -0.00060 -0.00013
Li5 0.00068 0.00175 -0.00081
Li6 -0.00112 0.00045 -0.00195
Li7 -0.00065 -0.00021 -0.00169
Li8 -0.00077 -0.00371 0.00172
O1 0.00080 0.00131 -0.00143
O2 -0.00293 -0.00026 0.00724
O3 -0.00169 -0.00321 -0.00166
F1 0.00136 -0.00087 0.00027
F2 0.00012 0.00176 0.00066
F3 -0.00287 0.00297 0.00025
F4 -0.00044 -0.00466 0.00294
F5 -0.00080 -0.00090 0.00002
F6 0.00099 -0.00149 0.00211
F7 0.00085 0.00164 -0.00268
F8 0.00237 0.00055 0.00630
F9 -0.00368 0.00201 0.00120
F10 0.00082 0.00122 -0.00128
F11 -0.00135 -0.00112 -0.00009
F12 -0.01070 0.00088 -0.01240
F13 -0.00012 0.00139 -0.00158
F14 -0.00049 -0.00132 -0.00056
F15 -0.00100 -0.00019 0.00207
F16 0.00190 -0.00233 0.00074
F17 0.00076 0.00292 -0.00360
F18 0.00296 0.00466 0.00114
F19 0.00084 -0.00017 0.00189
F20 -0.00004 -0.00178 0.00001
F21 0.00051 0.00090 0.00170
F22 -0.00072 -0.00012 0.00065
F23 -0.00015 0.00039 -0.00039
F24 -0.00053 -0.00110 0.00171
F25 -0.00062 0.00265 -0.00277
F26 -0.00007 0.00135 0.00063
F27 -0.00030 -0.00199 -0.00041
F28 0.00387 -0.00287 0.00151
F29 -0.00070 -0.00307 0.00079
F30 -0.00023 0.00005 0.00424
F31 -0.01025 0.01445 -0.01675
F32 -0.00059 0.00208 0.00180
F33 0.00034 -0.00250 -0.00057
F34 0.00106 -0.00264 0.00367
F35 -0.00013 -0.00233 -0.00252
F36 0.00398 0.00183 -0.00598
Na1 0.00179 -0.00060 -0.00425
Na2 -0.00070 -0.00435 -0.00232
Na3 -0.00069 -0.00164 -0.00021
Na4 0.00269 0.00615 -0.00197
Na5 0.00009 0.00136 0.00037
Na6 0.01778 -0.03525 0.06778
Na7 -0.00022 0.00073 -0.00201
Si1 0.01306 0.01580 0.00533
Si2 -0.01222 0.01341 -0.02186
Si3 0.00764 -0.00869 -0.01026
Si4 0.00353 -0.00932 -0.00126
Si5 -0.00194 0.00446 0.00199
Si6 -0.00714 0.00128 -0.01845
K1 -0.00065 0.00186 -0.00182
K2 -0.00112 0.00129 0.00075
K3 -0.00017 -0.00263 0.00368

Na7 moved by 0.01500 -0.00001 0.00002
Li1 -0.00082 0.00092 0.00045
Li2 -0.00077 0.00054 -0.00011
Li3 -0.00227 0.00381 0.00247
Li4 -0.00117 -0.00019 0.00103
Li5 0.00165 0.00018 0.00030
Li6 -0.00105 0.00019 0.00002
Li7 0.00055 0.00077 -0.00019
Li8 0.00028 0.00044 -0.00047
O1 0.00810 0.00123 -0.00208
O2 0.00593 -0.00211 0.00114
O3 0.00418 0.00078 0.00246
F1 0.00042 0.00045 -0.00044
F2 0.00005 -0.00154 -0.00023
F3 -0.00231 0.00139 -0.00138
F4 0.00161 -0.00080 0.00097
F5 -0.00232 0.00056 0.00225
F6 -0.00201 -0.00184 -0.00050
F7 0.00021 0.00164 0.00183
F8 0.00648 0.00130 0.00760
F9 0.00003 -0.00033 -0.00198
F10 0.00954 0.00009 -0.00416
F11 0.00009 0.00144 -0.00025
F12 -0.00087 -0.00035 0.00092
F13 0.00201 -0.00073 -0.00069
F14 -0.00310 0.00090 0.00116
F15 -0.00094 -0.00057 -0.00399
F16 -0.00138 -0.00059 0.00190
F17 0.00022 -0.00034 0.00120
F18 0.00174 0.00194 0.00142
F19 0.00049 0.00039 0.00046
F20 -0.00034 -0.00045 0.00001
F21 -0.00054 0.00007 0.00038
F22 -0.00013 0.00023 0.00013
F23 0.00015 -0.00128 -0.00004
F24 -0.00040 -0.00003 -0.00031
F25 0.00045 0.00030 -0.00211
F26 0.00223 -0.00035 -0.00066
F27 0.00095 0.00080 0.00334
F28 0.00008 -0.00050 0.00142
F29 0.00649 0.00082 0.00249
F30 0.00051 -0.00117 -0.00057
F31 -0.00001 0.00004 -0.00186
F32 0.00108 0.00088 -0.00382
F33 0.00076 0.00132 0.00271
F34 0.00437 0.00199 0.00163
F35 0.00125 0.00013 -0.00113
F36 0.00084 0.00225 0.00015
Na1 -0.00049 -0.00161 -0.00059
Na2 0.00052 -0.00176 -0.00010
Na3 0.00228 0.00081 -0.00061
Na4 -0.00015 -0.00119 -0.00017
Na5 0.00144 0.00118 0.00240
Na6 0.00020 -0.00106 -0.00004
Na7 -0.03581 -0.00470 -0.00128
Si1 0.00036 -0.00626 0.00510
Si2 -0.00215 0.00651 -0.00640
Si3 -0.00058 0.00042 0.01251
Si4 -0.01055 0.00528 0.00577
Si5 0.00222 -0.01017 -0.01277
Si6 -0.00746 -0.00413 -0.01441
K1 0.00813 0.00158 -0.00031
K2 -0.00079 0.00117 -0.00176
K3 0.00057 -0.00073 -0.00025

Na7 moved by -0.01500 0.00001 -0.00002
Li1 0.00058 0.00150 0.00088
Li2 -0.00007 0.00043 -0.00005
Li3 0.00067 -0.00171 -0.00300
Li4 0.00260 0.00169 0.00104
Li5 0.00001 0.00042 0.00016
Li6 -0.00093 0.00019 -0.00013
Li7 -0.00077 -0.00038 0.00003
Li8 0.00167 0.00026 0.00001
O1 -0.00924 -0.00229 0.00143
O2 -0.01040 0.00120 0.00183
O3 -0.00318 -0.00226 -0.00024
F1 0.00388 -0.00036 0.00289
F2 0.00089 0.00285 0.00058
F3 0.00018 0.00040 0.00117
F4 -0.00192 -0.00312 -0.00143
F5 0.00134 -0.00033 -0.00088
F6 0.00058 0.00069 -0.00014
F7 0.00039 0.00005 0.00081
F8 -0.00407 0.00064 -0.00039
F9 -0.00062 0.00016 -0.00074
F10 -0.00791 0.00006 0.00067
F11 0.00195 -0.00169 0.00012
F12 -0.00133 -0.00020 0.00064
F13 -0.00066 0.00086 0.00177
F14 0.00240 -0.00271 -0.00067
F15 0.00151 0.00049 0.00306
F16 -0.00091 0.00154 0.00023
F17 -0.00029 -0.00100 0.00122
F18 0.00050 0.00280 -0.00312
F19 0.00106 0.00013 0.00035
F20 -0.00035 -0.00051 0.00033
F21 0.00112 0.00007 0.00037
F22 -0.00101 -0.00046 0.00003
F23 -0.00091 -0.00021 -0.00103
F24 -0.00018 0.00081 0.00033
F25 -0.00138 0.00030 0.00027
F26 -0.00205 0.00050 -0.00091
F27 -0.00097 -0.00114 -0.00033
F28 0.00292 -0.00267 -0.00252
F29 -0.00581 -0.00008 -0.00240
F30 -0.00107 0.00124 -0.00021
F31 -0.00166 -0.00013 -0.00248
F32 -0.00159 -0.00027 0.00379
F33 -0.00054 -0.00378 -0.00264
F34 -0.00389 -0.00067 -0.00137
F35 -0.00151 -0.00084 0.00222
F36 -0.00079 0.00055 -0.00006
Na1 0.00028 -0.00002 -0.00059
Na2 -0.00047 0.00096 0.00018
Na3 -0.00350 -0.00159 0.00210
Na4 0.00015 -0.00094 0.00042
Na5 -0.00179 -0.00043 -0.00305
Na6 0.00104 -0.00061 0.00001
Na7 0.03609 0.00467 0.00143
Si1 0.00233 0.01133 -0.00722
Si2 0.00141 -0.00727 0.00127
Si3 0.00271 -0.00354 -0.00837
Si4 0.01279 -0.00800 -0.00604
Si5 -0.00443 0.01095 0.00652
Si6 0.00594 0.00242 0.01315
K1 -0.00921 -0.00047 -0.00035
K2 -0.00113 0.00044 -0.00035
K3 -0.00058 -0.00100 -0.00060

Na7 moved by -0.00225 0.01483 -0.00002
Li1 -0.00007 0.00163 0.00271
Li2 -0.00033 0.00127 -0.00036
Li3 0.00216 0.00427 0.00563
Li4 0.00059 0.00385 -0.00227
Li5 0.00088 0.00100 0.00087
Li6 -0.00097 0.00191 0.00039
Li7 0.00051 0.00239 -0.00023
Li8 0.00127 0.00001 -0.00173
O1 0.00088 0.00485 -0.00228
O2 -0.00542 0.00579 -0.00182
O3 0.00112 -0.00471 0.00424
F1 0.00367 0.00008 0.00324
F2 -0.00107 -0.00265 -0.00016
F3 0.00001 0.00165 0.00132
F4 -0.00012 -0.00267 -0.00251
F5 0.00003 0.00111 -0.00024
F6 -0.00282 -0.00352 -0.00058
F7 0.00212 -0.00086 -0.00098
F8 -0.00026 0.00441 0.00100
F9 -0.00086 0.00009 -0.00217
F10 0.00272 0.00403 -0.00242
F11 0.00216 -0.00166 0.00057
F12 -0.00167 -0.00287 0.00136
F13 -0.00100 -0.00106 -0.00291
F14 0.00170 0.00043 -0.00114
F15 0.00040 0.00297 -0.00123
F16 -0.00256 -0.00033 0.00341
F17 0.00047 -0.00161 0.00252
F18 0.00153 0.00477 -0.00189
F19 0.00067 -0.00130 0.00026
F20 -0.00051 -0.00046 -0.00049
F21 0.00026 -0.00162 0.00080
F22 -0.00029 -0.00131 0.00070
F23 -0.00096 -0.00147 0.00144
F24 -0.00075 -0.00059 -0.00110
F25 -0.00123 0.00144 0.00049
F26 0.00044 -0.00391 -0.00005
F27 0.00021 0.00078 -0.00145
F28 0.00248 -0.00206 -0.00239
F29 -0.00324 0.00448 -0.00249
F30 0.00026 -0.00369 -0.00137
F31 -0.00082 -0.00030 -0.00397
F32 0.00172 0.00454 0.00639
F33 0.00042 0.00499 -0.00063
F34 0.00282 0.00606 0.00233
F35 -0.00081 -0.00028 0.00317
F36 0.00025 -0.00239 -0.00154
Na1 -0.00091 0.00263 -0.00045
Na2 -0.00151 0.00273 0.00020
Na3 0.00017 -0.00104 -0.00111
Na4 0.00001 -0.00070 0.00160
Na5 -0.00007 -0.00225 0.00008
Na6 0.00050 0.00061 0.00006
Na7 0.00055 -0.05083 -0.00783
Si1 -0.00246 0.00846 -0.01081
Si2 0.00404 0.01504 -0.00864
Si3 0.00198 -0.01296 -0.00361
Si4 0.00649 0.01965 0.00930
Si5 -0.01092 -0.00510 0.00991
Si6 -0.00187 -0.00262 0.01203
K1 -0.00125 -0.00183 -0.00074
K2 -0.00092 0.00025 -0.00213
K3 0.00015 0.00046 -0.00032

Na7 moved by 0.00225 -0.01483 0.00002
Li1 -0.00018 0.00079 -0.00138
Li2 -0.00051 -0.00030 0.00021
Li3 -0.00367 -0.00215 -0.00609
Li4 0.00085 -0.00239 0.00440
Li5 0.00077 -0.00042 -0.00041
Li6 -0.00101 -0.00152 -0.00049
Li7 -0.00073 -0.00201 0.00007
Li8 0.00068 0.00070 0.00127
O1 -0.00186 -0.00662 0.00122
O2 0.00094 -0.00666 0.00480
O3 -0.00010 0.00321 -0.00196
F1 0.00064 0.00003 -0.00078
F2 0.00202 0.00395 0.00053
F3 -0.00215 0.00013 -0.00153
F4 -0.00016 -0.00123 0.00203
F5 -0.00101 -0.00089 0.00159
F6 0.00137 0.00238 -0.00006
F7 -0.00154 0.00254 0.00361
F8 0.00292 -0.00259 0.00608
F9 0.00026 -0.00026 -0.00053
F10 -0.00109 -0.00391 -0.00110
F11 -0.00011 0.00143 -0.00070
F12 -0.00054 0.00231 0.00021
F13 0.00236 0.00118 0.00401
F14 -0.00243 -0.00230 0.00159
F15 0.00017 -0.00305 0.00039
F16 0.00024 0.00128 -0.00126
F17 -0.00054 0.00027 -0.00009
F18 0.00071 -0.00002 0.00022
F19 0.00088 0.00183 0.00053
F20 -0.00018 -0.00050 0.00082
F21 0.00032 0.00175 -0.00006
F22 -0.00085 0.00109 -0.00055
F23 0.00021 -0.00002 -0.00253
F24 0.00016 0.00137 0.00110
F25 0.00030 -0.00084 -0.00234
F26 -0.00024 0.00409 -0.00151
F27 -0.00024 -0.00113 0.00447
F28 0.00052 -0.00110 0.00130
F29 0.00391 -0.00382 0.00262
F30 -0.00084 0.00375 0.00059
F31 -0.00085 0.00022 -0.00036
F32 -0.00227 -0.00403 -0.00644
F33 -0.00038 -0.00750 0.00087
F34 -0.00193 -0.00411 -0.00208
F35 0.00056 -0.00042 -0.00208
F36 -0.00020 0.00519 0.00164
Na1 0.00068 -0.00426 -0.00073
Na2 0.00160 -0.00352 -0.00012
Na3 -0.00139 0.00030 0.00258
Na4 0.00000 -0.00143 -0.00135
Na5 -0.00028 0.00301 -0.00069
Na6 0.00073 -0.00228 -0.00010
Na7 -0.00089 0.05130 0.00837
Si1 0.00507 -0.00344 0.00863
Si2 -0.00465 -0.01570 0.00346
Si3 0.00024 0.00994 0.00765
Si4 -0.00442 -0.02261 -0.00978
Si5 0.00885 0.00605 -0.01609
Si6 0.00026 0.00081 -0.01334
K1 0.00014 0.00285 0.00011
K2 -0.00100 0.00136 0.00002
K3 -0.00015 -0.00219 -0.00053

Na7 moved by -0.00005 -0.00699 0.01327
Li1 -0.00005 0.00260 0.00185
Li2 -0.00049 -0.00017 0.00094
Li3 0.00015 0.00452 -0.00337
Li4 0.00053 -0.00408 0.00273
Li5 0.00071 0.00111 0.00039
Li6 -0.00095 -0.00037 -0.00046
Li7 -0.00038 -0.00086 -0.00072
Li8 0.00047 -0.00126 0.00286
O1 -0.00315 -0.00501 0.00585
O2 -0.00197 -0.00539 -0.00161
O3 0.00133 0.00383 0.00010
F1 0.00035 0.00111 -0.00138
F2 0.00094 0.00190 0.00097
F3 -0.00286 0.00140 -0.00252
F4 0.00025 -0.00491 0.00001
F5 0.00078 -0.00136 -0.00073
F6 0.00050 0.00103 0.00053
F7 0.00038 -0.00017 0.00106
F8 0.00242 -0.00135 0.00713
F9 -0.00159 -0.00093 -0.00405
F10 -0.00161 -0.00127 0.00314
F11 -0.00060 0.00238 0.00005
F12 -0.00050 0.00128 0.00068
F13 0.00055 -0.00076 0.00173
F14 0.00100 -0.00287 0.00253
F15 -0.00256 -0.00227 -0.00002
F16 -0.00031 0.00185 0.00033
F17 -0.00044 0.00123 -0.00099
F18 0.00253 0.00212 -0.00264
F19 0.00096 0.00063 0.00076
F20 -0.00035 -0.00118 -0.00106
F21 0.00023 0.00130 0.00081
F22 -0.00082 0.00093 -0.00090
F23 0.00030 0.00125 -0.00235
F24 -0.00046 -0.00039 0.00025
F25 0.00022 0.00169 -0.00483
F26 -0.00007 0.00134 0.00153
F27 -0.00043 -0.00229 -0.00004
F28 0.00216 -0.00278 -0.00122
F29 0.00505 -0.00141 0.00607
F30 -0.00068 0.00207 0.00129
F31 -0.00010 -0.00150 -0.00497
F32 -0.00355 0.00050 -0.00440
F33 0.00238 -0.00675 0.00007
F34 -0.00142 -0.00281 0.00279
F35 0.00036 0.00116 -0.00301
F36 -0.00039 0.00150 0.00050
Na1 0.00031 -0.00217 -0.00187
Na2 0.00045 -0.00134 -0.00145
Na3 -0.00174 -0.00181 0.00099
Na4 0.00012 0.00049 0.00152
Na5 0.00162 0.00243 0.00200
Na6 0.00047 -0.00148 0.00181
Na7 0.00120 0.01670 -0.02807
Si1 0.00564 -0.01060 0.00972
Si2 -0.00390 -0.01011 -0.00322
Si3 0.01062 0.00141 0.01791
Si4 0.00385 -0.00327 -0.00969
Si5 -0.00604 0.01509 -0.00108
Si6 -0.00916 0.00873 0.00656
K1 -0.00116 0.00120 -0.00360
K2 -0.00125 -0.00035 0.00190
K3 0.00015 -0.00158 0.00084

Na7 moved by 0.00005 0.00699 -0.01327
Li1 -0.00020 -0.00018 -0.00051
Li2 -0.00034 0.00113 -0.00110
Li3 -0.00172 -0.00243 0.00280
Li4 0.00091 0.00551 -0.00064
Li5 0.00094 -0.00052 0.00006
Li6 -0.00103 0.00075 0.00035
Li7 0.00016 0.00125 0.00055
Li8 0.00147 0.00196 -0.00331
O1 0.00200 0.00401 -0.00645
O2 -0.00247 0.00446 0.00483
O3 -0.00033 -0.00535 0.00212
F1 0.00397 -0.00101 0.00384
F2 0.00000 -0.00061 -0.00061
F3 0.00070 0.00038 0.00231
F4 -0.00053 0.00099 -0.00044
F5 -0.00177 0.00160 0.00208
F6 -0.00194 -0.00216 -0.00118
F7 0.00021 0.00184 0.00155
F8 0.00046 0.00305 -0.00014
F9 0.00098 0.00076 0.00133
F10 0.00353 0.00180 -0.00662
F11 0.00266 -0.00263 -0.00020
F12 -0.00171 -0.00185 0.00088
F13 0.00080 0.00088 -0.00066
F14 -0.00170 0.00103 -0.00211
F15 0.00310 0.00215 -0.00081
F16 -0.00199 -0.00091 0.00179
F17 0.00038 -0.00259 0.00341
F18 -0.00027 0.00259 0.00096
F19 0.00059 -0.00010 0.00005
F20 -0.00034 0.00023 0.00141
F21 0.00035 -0.00116 -0.00005
F22 -0.00032 -0.00114 0.00106
F23 -0.00105 -0.00272 0.00127
F24 -0.00013 0.00117 -0.00023
F25 -0.00116 -0.00110 0.00296
F26 0.00027 -0.00119 -0.00307
F27 0.00040 0.00197 0.00304
F28 0.00083 -0.00038 0.00013
F29 -0.00480 0.00241 -0.00632
F30 0.00011 -0.00200 -0.00208
F31 -0.00157 0.00140 0.00062
F32 0.00300 0.00003 0.00444
F33 -0.00215 0.00434 -0.00011
F34 0.00194 0.00410 -0.00249
F35 -0.00060 -0.00188 0.00410
F36 0.00045 0.00129 -0.00042
Na1 -0.00052 0.00053 0.00069
Na2 -0.00038 0.00057 0.00152
Na3 0.00051 0.00105 0.00046
Na4 -0.00012 -0.00262 -0.00127
Na5 -0.00200 -0.00169 -0.00262
Na6 0.00076 -0.00017 -0.00184
Na7 -0.00111 -0.01719 0.02819
Si1 -0.00307 0.01575 -0.01186
Si2 0.00324 0.00939 -0.00186
Si3 -0.00826 -0.00440 -0.01368
Si4 -0.00167 0.00063 0.00940
Si5 0.00395 -0.01433 -0.00495
Si6 0.00748 -0.01034 -0.00791
K1 0.00005 -0.00017 0.00298
K2 -0.00066 0.00196 -0.00402
K3 -0.00015 -0.00014 -0.00167

Si1 moved by 0.01500 -0.00001 0.00002
Li1 -0.00145 0.00027 0.00056
Li2 -0.00329 -0.00206 -0.00328
Li3 0.00044 0.00034 0.00344
Li4 0.00039 0.00095 -0.00046
Li5 0.00139 0.00038 -0.00007
Li6 0.00079 0.00123 0.00272
Li7 0.00241 -0.00080 -0.00090
Li8 -0.01314 0.00764 -0.00543
O1 0.00006 0.00075 -0.00063
O2 -0.00103 -0.00091 0.00126
O3 0.14602 0.06254 0.05981
F1 0.08382 0.01572 0.02039
F2 0.00113 0.00333 0.00077
F3 -0.00501 0.00223 -0.00152
F4 0.00130 -0.00098 -0.00099
F5 -0.00693 -0.00395 0.00237
F6 -0.01184 -0.00080 -0.00233
F7 -0.00052 -0.00162 0.00156
F8 0.00384 0.00066 0.00446
F9 -0.00236 -0.00087 -0.00152
F10 0.00192 0.00079 -0.00144
F11 0.10500 -0.03074 -0.04456
F12 -0.01439 -0.01058 0.00043
F13 0.00223 0.00007 0.00129
F14 -0.00279 -0.00194 -0.00008
F15 -0.00147 0.00013 0.00009
F16 -0.02622 0.00433 0.00575
F17 0.05318 -0.01111 0.00712
F18 0.00253 0.00325 -0.00199
F19 0.00103 0.00162 0.00235
F20 0.00291 -0.00025 -0.00030
F21 -0.00131 -0.00109 -0.00080
F22 -0.00166 0.00026 0.00100
F23 0.00394 -0.00128 0.00176
F24 -0.00185 0.00019 -0.00151
F25 -0.00366 -0.00412 0.00452
F26 0.00165 -0.00013 -0.00017
F27 -0.00186 0.00135 0.00133
F28 0.00228 -0.00134 -0.00053
F29 0.05297 -0.00358 0.00438
F30 -0.00568 -0.00861 -0.01715
F31 0.00043 0.00049 -0.00221
F32 -0.00143 -0.00007 0.00049
F33 -0.00542 0.00335 0.00007
F34 -0.01053 0.00855 -0.01178
F35 0.09529 -0.03532 -0.05104
F36 0.00460 0.00043 0.00061
Na1 -0.01396 -0.00422 -0.00315
Na2 0.00063 0.00285 0.00060
Na3 -0.00088 -0.00003 0.00208
Na4 0.00091 -0.00048 0.00059
Na5 -0.00976 0.01135 -0.00039
Na6 -0.00185 0.01077 -0.00727
Na7 -0.00115 -0.00384 0.00271
Si1 -0.55051 -0.01994 0.01082
Si2 0.08088 0.01597 0.03488
Si3 0.00923 0.00113 -0.00098
Si4 -0.00452 -0.00336 -0.00133
Si5 0.00861 -0.00143 -0.00473
Si6 -0.00598 -0.00319 -0.00067
K1 0.01127 0.00899 -0.01187
K2 0.01907 -0.00058 -0.00180
K3 0.01041 -0.01273 0.00261

Si1 moved by -0.01500 0.00001 -0.00002
Li1 0.00120 0.00215 0.00077
Li2 0.00244 0.00305 0.00314
Li3 -0.00200 0.00178 -0.00393
Li4 0.00103 0.00052 0.00256
Li5 0.00027 0.00022 0.00054
Li6 -0.00277 -0.00084 -0.00283
Li7 -0.00261 0.00120 0.00075
Li8 0.01500 -0.00695 0.00510
O1 -0.00120 -0.00174 0.00002
O2 -0.00341 -0.00002 0.00167
O3 -0.13533 -0.05632 -0.05067
F1 -0.08723 -0.02024 -0.02261
F2 -0.00020 -0.00203 -0.00041
F3 0.00287 -0.00045 0.00134
F4 -0.00158 -0.00294 0.00054
F5 0.00593 0.00421 -0.00100
F6 0.01038 -0.00039 0.00165
F7 0.00111 0.00330 0.00107
F8 -0.00095 0.00102 0.00249
F9 0.00176 0.00069 -0.00119
F10 0.00007 -0.00019 -0.00201
F11 -0.10900 0.03460 0.05062
F12 0.01229 0.01006 0.00108
F13 -0.00087 0.00005 -0.00020
F14 0.00207 0.00011 0.00051
F15 0.00203 -0.00021 -0.00096
F16 0.02395 -0.00347 -0.00374
F17 -0.05302 0.00905 -0.00405
F18 -0.00027 0.00152 0.00027
F19 0.00051 -0.00109 -0.00155
F20 -0.00361 -0.00072 0.00063
F21 0.00188 0.00122 0.00154
F22 0.00054 -0.00048 -0.00084
F23 -0.00470 -0.00020 -0.00287
F24 0.00126 0.00058 0.00152
F25 0.00275 0.00471 -0.00635
F26 -0.00146 0.00029 -0.00140
F27 0.00186 -0.00167 0.00171
F28 0.00071 -0.00181 -0.00057
F29 -0.05229 0.00550 -0.00493
F30 0.00511 0.00868 0.01644
F31 -0.00208 -0.00057 -0.00215
F32 0.00086 0.00070 -0.00057
F33 0.00546 -0.00570 0.00017
F34 0.01093 -0.00751 0.01198
F35 -0.09233 0.03166 0.04712
F36 -0.00454 0.00240 -0.00051
Na1 0.01374 0.00257 0.00197
Na2 -0.00057 -0.00363 -0.00051
Na3 -0.00033 -0.00073 -0.00061
Na4 -0.00091 -0.00166 -0.00034
Na5 0.00950 -0.01057 -0.00022
Na6 0.00300 -0.01236 0.00719
Na7 0.00080 0.00410 -0.00301
Si1 0.55372 0.01940 -0.01652
Si2 -0.08125 -0.01610 -0.03939
Si3 -0.00699 -0.00421 0.00506
Si4 0.00667 0.00058 0.00103
Si5 -0.01072 0.00217 -0.00143
Si6 0.00432 0.00144 -0.00062
K1 -0.01237 -0.00802 0.01137
K2 -0.02099 0.00213 -0.00042
K3 -0.01040 0.01113 -0.00350

Si1 moved by -0.00225 0.01483 -0.00002
Li1 -0.00117 0.00833 0.00155
Li2 -0.00059 0.00282 0.00746
Li3 -0.00087 -0.00010 0.00047
Li4 0.00021 0.00046 0.00309
Li5 0.00114 0.00189 0.00349
Li6 -0.00098 0.00177 0.00392
Li7 -0.00057 0.00250 0.00333
Li8 0.01008 -0.02078 -0.01131
O1 -0.00141 -0.01158 0.00080
O2 -0.00230 -0.00063 0.00545
O3 0.04371 0.08891 0.03219
F1 0.00634 0.06287 0.00818
F2 0.00044 -0.00580 -0.00169
F3 -0.00025 0.00229 0.00178
F4 0.00020 -0.00192 0.00037
F5 -0.00329 -0.00450 0.00055
F6 0.00071 0.00122 -0.00275
F7 0.00087 -0.00690 0.00059
F8 0.00175 0.00190 0.01327
F9 0.00047 -0.00045 0.00190
F10 0.00229 -0.00733 -0.00128
F11 -0.05162 0.07695 0.03617
F12 -0.00389 -0.00396 -0.00120
F13 0.00254 -0.00837 0.00187
F14 -0.00088 -0.00449 0.00167
F15 -0.00041 -0.00002 0.00151
F16 -0.01029 0.00864 0.00573
F17 -0.02070 0.09618 -0.03394
F18 0.00027 -0.00184 0.00724
F19 0.00121 -0.00105 -0.00483
F20 -0.00043 -0.00674 -0.00552
F21 0.00015 -0.00157 -0.00166
F22 0.00058 -0.00116 -0.00444
F23 -0.00140 0.00281 -0.00439
F24 -0.00077 -0.00057 -0.00248
F25 -0.00329 0.00404 0.00246
F26 0.00018 -0.00446 -0.00293
F27 0.00105 -0.00511 0.00105
F28 0.00218 -0.00349 0.00123
F29 -0.01486 0.12291 -0.04904
F30 -0.00233 -0.00331 -0.00886
F31 -0.00129 -0.00445 0.00190
F32 0.00020 0.00118 0.00227
F33 0.00446 -0.00572 0.00147
F34 -0.00227 0.01483 -0.00833
F35 -0.04463 0.08185 0.04117
F36 0.00240 -0.01370 -0.00570
Na1 0.00004 0.00536 0.01503
Na2 0.00059 0.00450 0.00120
Na3 -0.00023 -0.00102 -0.00136
Na4 0.00046 0.00281 0.00125
Na5 0.01036 0.02693 0.00796
Na6 0.01395 0.01404 -0.00505
Na7 -0.00866 0.00535 -0.01286
Si1 0.06429 -0.55040 -0.03470
Si2 0.02311 -0.00896 0.01535
Si3 0.00116 -0.00252 -0.00615
Si4 -0.00261 0.02881 0.00474
Si5 -0.00241 0.01967 -0.00538
Si6 -0.00126 0.00427 -0.01607
K1 0.00678 -0.00826 -0.00592
K2 -0.00461 -0.00373 0.00167
K3 -0.01382 0.00877 -0.00359

Si1 moved by 0.00225 -0.01483 0.00002
Li1 0.00092 -0.00591 -0.00025
Li2 -0.00024 -0.00181 -0.00762
Li3 -0.00068 0.00222 -0.00100
Li4 0.00122 0.00103 -0.00097
Li5 0.00051 -0.00130 -0.00306
Li6 -0.00101 -0.00138 -0.00402
Li7 0.00035 -0.00214 -0.00348
Li8 -0.00813 0.02135 0.01090
O1 0.00021 0.01055 -0.00142
O2 -0.00217 -0.00028 -0.00252
O3 -0.04078 -0.09008 -0.02884
F1 -0.00256 -0.06295 -0.00600
F2 0.00053 0.00712 0.00201
F3 -0.00189 -0.00049 -0.00199
F4 -0.00049 -0.00201 -0.00081
F5 0.00230 0.00472 0.00082
F6 -0.00217 -0.00234 0.00213
F7 -0.00031 0.00857 0.00204
F8 0.00114 -0.00023 -0.00635
F9 -0.00108 0.00030 -0.00460
F10 -0.00031 0.00795 -0.00220
F11 0.05070 -0.07617 -0.03361
F12 0.00171 0.00351 0.00274
F13 -0.00118 0.00850 -0.00079
F14 0.00016 0.00264 -0.00124
F15 0.00096 -0.00006 -0.00236
F16 0.00802 -0.00771 -0.00360
F17 0.01901 -0.09012 0.02963
F18 0.00199 0.00660 -0.00893
F19 0.00034 0.00158 0.00564
F20 -0.00026 0.00580 0.00591
F21 0.00043 0.00171 0.00240
F22 -0.00172 0.00092 0.00458
F23 0.00064 -0.00430 0.00328
F24 0.00019 0.00134 0.00251
F25 0.00236 -0.00340 -0.00432
F26 0.00000 0.00462 0.00131
F27 -0.00110 0.00478 0.00198
F28 0.00082 0.00033 -0.00232
F29 0.01653 -0.13406 0.05823
F30 0.00175 0.00343 0.00815
F31 -0.00037 0.00436 -0.00620
F32 -0.00079 -0.00055 -0.00236
F33 -0.00448 0.00326 -0.00124
F34 0.00267 -0.01384 0.00865
F35 0.04692 -0.08367 -0.04334
F36 -0.00232 0.01637 0.00572
Na1 -0.00025 -0.00704 -0.01607
Na2 -0.00050 -0.00529 -0.00110
Na3 -0.00100 0.00026 0.00285
Na4 -0.00044 -0.00494 -0.00102
Na5 -0.01095 -0.02654 -0.00871
Na6 -0.01253 -0.01560 0.00492
Na7 0.00841 -0.00510 0.01266
Si1 -0.06171 0.55992 0.03026
Si2 -0.02369 0.00820 -0.02047
Si3 0.00110 -0.00061 0.01025
Si4 0.00472 -0.03152 -0.00491
Si5 0.00040 -0.01881 -0.00078
Si6 -0.00036 -0.00600 0.01472
K1 -0.00785 0.00938 0.00524
K2 0.00271 0.00538 -0.00379
K3 0.01368 -0.01047 0.00270

Si1 moved by -0.00005 -0.00699 0.01327
Li1 0.00038 -0.00111 -0.00068
Li2 -0.00047 0.00588 0.00422
Li3 -0.00018 0.00073 0.00485
Li4 -0.00090 0.00158 0.00592
Li5 0.00096 0.00053 0.00277
Li6 -0.00123 0.00224 0.00262
Li7 -0.00035 0.00289 0.00210
Li8 -0.00788 -0.00062 0.03738
O1 -0.00187 0.00543 0.00119
O2 -0.00329 0.00446 -0.00685
O3 0.01936 -0.01527 0.06340
F1 0.01263 -0.02159 0.05762
F2 -0.00012 0.00101 0.00171
F3 -0.00236 0.00317 -0.00420
F4 -0.00049 -0.00106 -0.00470
F5 -0.00107 -0.00033 0.00405
F6 0.00054 -0.00347 -0.00031
F7 0.00007 0.00347 0.00397
F8 -0.00031 0.00287 -0.01279
F9 -0.00001 0.00295 -0.00347
F10 -0.00026 0.00625 -0.00296
F11 -0.02922 -0.00928 0.07164
F12 -0.00626 -0.00761 0.00376
F13 0.00031 0.00366 0.00313
F14 0.00103 0.00171 0.00163
F15 0.00209 0.00307 -0.00586
F16 -0.00513 0.00079 0.00819
F17 0.01069 -0.06567 0.08159
F18 0.00240 0.01264 -0.01228
F19 0.00106 -0.00260 -0.00346
F20 -0.00109 -0.00320 0.00087
F21 0.00000 -0.00133 -0.00218
F22 0.00100 -0.00280 -0.00304
F23 0.00030 -0.00431 -0.01019
F24 -0.00044 -0.00018 -0.00214
F25 0.00845 0.00624 -0.01037
F26 -0.00042 0.00086 -0.00197
F27 0.00072 0.00042 0.00498
F28 0.00139 0.00022 -0.00491
F29 0.01085 -0.11188 0.11021
F30 -0.00056 -0.00231 -0.00124
F31 -0.00008 0.00514 -0.00690
F32 -0.00028 0.00096 -0.00526
F33 -0.00291 0.00203 0.00475
F34 -0.00295 -0.00465 -0.00057
F35 -0.03210 -0.00237 0.08599
F36 -0.00084 0.00669 0.00648
Na1 0.00041 0.01094 0.00527
Na2 -0.00017 -0.00042 0.00043
Na3 0.00032 -0.00140 0.00744
Na4 -0.00036 -0.00260 0.00035
Na5 -0.00489 -0.00569 -0.01679
Na6 -0.01281 -0.01477 -0.00681
Na7 0.00942 -0.00995 0.01235
Si1 0.02600 0.23993 -0.49030
Si2 0.01601 0.01427 -0.00215
Si3 -0.00263 -0.01430 0.02029
Si4 0.00492 -0.01441 -0.00507
Si5 0.00079 -0.00754 -0.01351
Si6 -0.00029 -0.01397 0.02651
K1 -0.01519 -0.00368 0.00593
K2 -0.00380 0.00453 -0.00360
K3 0.01122 -0.00724 -0.00905

Si1 moved by 0.00005 0.00699 -0.01327
Li1 -0.00063 0.00356 0.00203
Li2 -0.00036 -0.00492 -0.00435
Li3 -0.00136 0.00141 -0.00537
Li4 0.00235 -0.00012 -0.00384
Li5 0.00069 0.00009 -0.00230
Li6 -0.00075 -0.00185 -0.00273
Li7 0.00013 -0.00252 -0.00228
Li8 0.00998 0.00133 -0.03846
O1 0.00069 -0.00644 -0.00177
O2 -0.00122 -0.00539 0.00977
O3 -0.01989 0.01299 -0.06234
F1 -0.00774 0.02198 -0.05472
F2 0.00107 0.00032 -0.00135
F3 0.00022 -0.00138 0.00400
F4 0.00020 -0.00289 0.00423
F5 0.00007 0.00054 -0.00268
F6 -0.00200 0.00231 -0.00029
F7 0.00050 -0.00179 -0.00134
F8 0.00319 -0.00118 0.01960
F9 -0.00061 -0.00314 0.00073
F10 0.00223 -0.00560 -0.00046
F11 0.03035 0.00981 -0.07146
F12 0.00412 0.00715 -0.00221
F13 0.00105 -0.00354 -0.00204
F14 -0.00173 -0.00356 -0.00117
F15 -0.00153 -0.00315 0.00499
F16 0.00289 0.00014 -0.00605
F17 -0.01320 0.07580 -0.08878
F18 -0.00014 -0.00794 0.01060
F19 0.00049 0.00312 0.00427
F20 0.00041 0.00221 -0.00056
F21 0.00058 0.00147 0.00293
F22 -0.00215 0.00258 0.00318
F23 -0.00108 0.00289 0.00917
F24 -0.00015 0.00094 0.00216
F25 -0.00948 -0.00566 0.00857
F26 0.00060 -0.00069 0.00041
F27 -0.00075 -0.00078 -0.00196
F28 0.00163 -0.00342 0.00379
F29 -0.00879 0.09799 -0.10058
F30 0.00000 0.00238 0.00055
F31 -0.00158 -0.00526 0.00254
F32 -0.00031 -0.00031 0.00520
F33 0.00294 -0.00450 -0.00448
F34 0.00332 0.00559 0.00094
F35 0.03350 0.00015 -0.08638
F36 0.00090 -0.00387 -0.00643
Na1 -0.00062 -0.01251 -0.00651
Na2 0.00024 -0.00038 -0.00035
Na3 -0.00156 0.00063 -0.00599
Na4 0.00038 0.00049 -0.00008
Na5 0.00452 0.00650 0.01606
Na6 0.01416 0.01325 0.00685
Na7 -0.00963 0.01011 -0.01259
Si1 -0.02200 -0.23098 0.49110
Si2 -0.01664 -0.01489 -0.00322
Si3 0.00496 0.01123 -0.01623
Si4 -0.00277 0.01157 0.00474
Si5 -0.00286 0.00841 0.00731
Si6 -0.00130 0.01236 -0.02771
K1 0.01395 0.00473 -0.00658
K2 0.00189 -0.00293 0.00154
K3 -0.01127 0.00550 0.00828

Si2 moved by 0.01500 -0.00001 0.00002
Li1 0.00066 0.00104 0.00069
Li2 0.00139 0.00202 0.00190
Li3 -0.01102 0.00186 -0.00243
Li4 0.00088 0.00002 0.00068
Li5 0.00306 -0.00022 0.00595
Li6 -0.00953 -0.00216 -0.00688
Li7 0.00746 0.01876 0.01115
Li8 0.00121 0.00007 0.00463
O1 0.00155 0.00175 -0.00114
O2 0.00023 -0.00140 0.00206
O3 0.18996 0.02255 0.07858
F1 -0.00696 -0.00193 -0.00053
F2 -0.00819 -0.00629 0.00235
F3 -0.00030 0.00082 0.00079
F4 -0.00157 -0.00438 0.00286
F5 -0.00058 0.00057 0.00082
F6 0.11323 0.00835 0.03925
F7 0.00201 -0.00027 0.00186
F8 -0.00074 0.00004 0.00441
F9 0.00132 0.00035 -0.00019
F10 -0.00009 -0.00143 -0.00219
F11 -0.02875 0.00239 0.00609
F12 0.05147 0.01307 -0.00533
F13 -0.00121 -0.00026 0.00078
F14 0.00059 0.00004 0.00063
F15 0.00241 0.00123 -0.00151
F16 0.10275 -0.04181 -0.06430
F17 -0.01468 0.00337 -0.01217
F18 0.00067 0.00297 -0.00166
F19 -0.00861 -0.00246 -0.00496
F20 -0.00134 -0.00137 -0.00135
F21 0.00593 -0.00199 -0.00163
F22 -0.00034 0.00136 0.00282
F23 -0.00137 -0.00163 -0.00241
F24 0.00591 -0.00033 -0.00408
F25 0.00261 0.00116 -0.00250
F26 -0.00344 0.00292 -0.00136
F27 0.00116 0.00004 0.00215
F28 -0.00124 -0.00067 -0.00058
F29 -0.01077 -0.01658 0.00177
F30 0.05857 -0.00876 -0.01536
F31 -0.00121 0.00041 -0.00256
F32 0.00087 0.00075 -0.00004
F33 0.00307 0.00241 -0.00004
F34 0.05059 0.00806 -0.00317
F35 -0.00058 -0.01340 -0.01726
F36 -0.00564 0.00916 0.00108
Na1 0.02643 -0.00802 -0.01006
Na2 -0.00633 -0.00416 0.00199
Na3 0.00036 0.00025 0.00147
Na4 -0.00143 -0.00134 -0.00021
Na5 0.00219 0.00258 0.00048
Na6 -0.00582 -0.01068 0.00831
Na7 -0.00190 0.00425 -0.00201
Si1 0.08210 0.03842 0.03629
Si2 -0.60839 -0.00072 -0.03474
Si3 -0.00541 -0.00337 0.00199
Si4 0.01298 -0.00327 -0.00188
Si5 -0.00533 -0.00239 -0.00346
Si6 0.00225 0.00114 -0.00204
K1 0.01092 -0.01517 0.00280
K2 -0.00468 -0.00268 -0.00694
K3 0.01080 0.00494 -0.00970

Si2 moved by -0.01500 0.00001 -0.00002
Li1 -0.00090 0.00138 0.00064
Li2 -0.00221 -0.00105 -0.00206
Li3 0.00947 0.00029 0.00177
Li4 0.00057 0.00146 0.00141
Li5 -0.00142 0.00081 -0.00548
Li6 0.00753 0.00253 0.00673
Li7 -0.00766 -0.01825 -0.01120
Li8 0.00075 0.00063 -0.00511
O1 -0.00276 -0.00279 0.00055
O2 -0.00474 0.00047 0.00090
O3 -0.20812 -0.02757 -0.08836
F1 0.01130 0.00206 0.00304
F2 0.00912 0.00754 -0.00198
F3 -0.00183 0.00097 -0.00099
F4 0.00125 0.00045 -0.00331
F5 -0.00039 -0.00033 0.00054
F6 -0.10352 -0.00736 -0.03251
F7 -0.00146 0.00200 0.00077
F8 0.00361 0.00165 0.00247
F9 -0.00193 -0.00052 -0.00253
F10 0.00206 0.00205 -0.00127
F11 0.03068 -0.00254 -0.00606
F12 -0.05400 -0.01469 0.00737
F13 0.00258 0.00037 0.00032
F14 -0.00128 -0.00188 -0.00019
F15 -0.00184 -0.00132 0.00065
F16 -0.10193 0.03961 0.06101
F17 0.01456 -0.00466 0.01455
F18 0.00158 0.00177 -0.00003
F19 0.01018 0.00299 0.00574
F20 0.00065 0.00042 0.00170
F21 -0.00531 0.00213 0.00239
F22 -0.00082 -0.00158 -0.00264
F23 0.00061 0.00014 0.00134
F24 -0.00646 0.00112 0.00412
F25 -0.00356 -0.00056 0.00064
F26 0.00361 -0.00278 -0.00023
F27 -0.00120 -0.00038 0.00087
F28 0.00424 -0.00249 -0.00053
F29 0.01174 0.01715 -0.00127
F30 -0.06002 0.00994 0.01635
F31 -0.00046 -0.00050 -0.00178
F32 -0.00145 -0.00012 -0.00004
F33 -0.00302 -0.00491 0.00027
F34 -0.04999 -0.00569 0.00264
F35 0.00035 0.01273 0.01843
F36 0.00570 -0.00644 -0.00099
Na1 -0.02687 0.00656 0.00910
Na2 0.00644 0.00330 -0.00192
Na3 -0.00159 -0.00100 0.00000
Na4 0.00144 -0.00079 0.00046
Na5 -0.00256 -0.00186 -0.00112
Na6 0.00718 0.00906 -0.00838
Na7 0.00167 -0.00395 0.00173
Si1 -0.08005 -0.03364 -0.03917
Si2 0.61429 0.00305 0.03863
Si3 0.00767 0.00030 0.00210
Si4 -0.01078 0.00059 0.00160
Si5 0.00327 0.00324 -0.00269
Si6 -0.00381 -0.00285 0.00078
K1 -0.01202 0.01603 -0.00339
K2 0.00276 0.00430 0.00483
K3 -0.01083 -0.00660 0.00875

Si2 moved by -0.00225 0.01483 -0.00002
Li1 0.00015 0.00226 -0.00081
Li2 -0.00102 0.00078 0.00237
Li3 0.00173 -0.01022 -0.02242
Li4 0.00016 0.00414 0.00380
Li5 0.00066 -0.00205 0.00015
Li6 0.00155 0.00193 0.01449
Li7 0.00855 -0.00196 0.00667
Li8 0.00115 0.00012 0.00075
O1 -0.00253 -0.01213 0.00070
O2 -0.00449 -0.00304 0.01070
O3 -0.00311 0.05830 0.00265
F1 0.00419 0.00120 -0.00056
F2 -0.00404 -0.00314 -0.00011
F3 -0.00076 0.00018 0.00078
F4 -0.00043 0.00322 0.00092
F5 0.00045 -0.00542 -0.00053
F6 -0.00582 0.05575 0.00100
F7 0.00344 -0.01228 0.00328
F8 0.00070 0.00099 0.00829
F9 0.00034 0.00174 0.00582
F10 0.00158 -0.00530 -0.00291
F11 0.00324 0.00388 0.00050
F12 0.00824 0.13831 -0.03523
F13 0.00067 -0.00353 0.00209
F14 0.00056 -0.00904 0.00039
F15 0.00003 -0.00473 0.00709
F16 -0.05392 0.08638 0.05167
F17 -0.00112 0.00353 -0.00138
F18 0.00017 0.00111 0.00094
F19 0.00152 0.00253 -0.00158
F20 -0.00034 -0.00097 -0.00063
F21 -0.00347 -0.00593 -0.00758
F22 0.00070 -0.00240 -0.00600
F23 -0.00051 -0.00223 -0.00268
F24 -0.00208 0.00661 -0.00097
F25 -0.00065 0.00060 0.00059
F26 0.00268 -0.00527 -0.00103
F27 -0.00006 -0.00485 0.00051
F28 0.00152 -0.00053 0.00157
F29 -0.00115 0.00505 -0.00423
F30 -0.02150 0.06438 0.02133
F31 -0.00055 0.00058 0.00241
F32 -0.00073 -0.00413 -0.00048
F33 0.00203 -0.01757 -0.00532
F34 -0.00155 0.11180 -0.03000
F35 -0.00180 0.00299 0.00093
F36 0.00433 -0.00301 0.00123
Na1 -0.01188 -0.00761 0.00024
Na2 -0.00425 0.02363 0.00596
Na3 -0.00024 0.00378 0.00208
Na4 -0.00021 -0.00022 -0.00213
Na5 -0.00031 0.00416 0.00101
Na6 -0.00955 -0.00146 -0.01799
Na7 0.00693 0.01589 -0.00206
Si1 0.00498 -0.00894 0.00640
Si2 0.08702 -0.52471 0.00365
Si3 0.00096 0.00441 -0.01009
Si4 0.00123 0.01800 -0.00156
Si5 -0.00511 0.03468 0.00066
Si6 0.00313 -0.00550 -0.01335
K1 -0.01752 0.00912 -0.00426
K2 -0.00107 0.00452 0.00948
K3 0.00727 -0.00838 -0.00725

Si2 moved by 0.00225 -0.01483 0.00002
Li1 -0.00042 0.00016 0.00212
Li2 0.00018 0.00019 -0.00254
Li3 -0.00329 0.01243 0.02197
Li4 0.00127 -0.00266 -0.00169
Li5 0.00099 0.00265 0.00027
Li6 -0.00355 -0.00159 -0.01458
Li7 -0.00872 0.00224 -0.00680
Li8 0.00080 0.00058 -0.00118
O1 0.00140 0.01115 -0.00129
O2 0.00002 0.00211 -0.00778
O3 0.00691 -0.05934 0.00115
F1 0.00012 -0.00114 0.00302
F2 0.00499 0.00448 0.00046
F3 -0.00139 0.00161 -0.00100
F4 0.00013 -0.00717 -0.00135
F5 -0.00147 0.00566 0.00193
F6 0.00292 -0.05717 -0.00253
F7 -0.00288 0.01396 -0.00062
F8 0.00218 0.00068 -0.00139
F9 -0.00096 -0.00190 -0.00854
F10 0.00041 0.00593 -0.00054
F11 -0.00128 -0.00415 -0.00063
F12 -0.00766 -0.12542 0.03022
F13 0.00070 0.00365 -0.00098
F14 -0.00129 0.00720 0.00005
F15 0.00054 0.00465 -0.00797
F16 0.05452 -0.08645 -0.05329
F17 0.00101 -0.00483 0.00372
F18 0.00208 0.00365 -0.00263
F19 0.00006 -0.00198 0.00241
F20 -0.00035 0.00001 0.00099
F21 0.00402 0.00607 0.00825
F22 -0.00183 0.00220 0.00617
F23 -0.00025 0.00074 0.00159
F24 0.00149 -0.00584 0.00104
F25 -0.00028 0.00002 -0.00248
F26 -0.00246 0.00543 -0.00057
F27 0.00005 0.00452 0.00255
F28 0.00149 -0.00264 -0.00266
F29 0.00210 -0.00471 0.00475
F30 0.01917 -0.06255 -0.01899
F31 -0.00110 -0.00067 -0.00673
F32 0.00015 0.00475 0.00037
F33 -0.00201 0.01527 0.00564
F34 0.00063 -0.12197 0.03773
F35 0.00156 -0.00378 0.00010
F36 -0.00421 0.00582 -0.00113
Na1 0.01163 0.00587 -0.00140
Na2 0.00428 -0.02413 -0.00580
Na3 -0.00098 -0.00453 -0.00059
Na4 0.00022 -0.00191 0.00235
Na5 -0.00005 -0.00339 -0.00166
Na6 0.01073 -0.00026 0.01778
Na7 -0.00727 -0.01569 0.00183
Si1 -0.00232 0.01424 -0.00849
Si2 -0.09160 0.52075 -0.00982
Si3 0.00128 -0.00752 0.01425
Si4 0.00085 -0.02080 0.00127
Si5 0.00305 -0.03395 -0.00690
Si6 -0.00476 0.00382 0.01206
K1 0.01664 -0.00810 0.00368
K2 -0.00084 -0.00287 -0.01163
K3 -0.00728 0.00658 0.00642

Si2 moved by -0.00005 -0.00699 0.01327
Li1 -0.00019 0.00018 0.00427
Li2 -0.00063 0.00297 0.00311
Li3 -0.00263 -0.00833 0.03318
Li4 -0.00012 0.00196 0.00180
Li5 0.00430 0.00060 0.00529
Li6 -0.00075 0.00997 0.01056
Li7 0.00313 0.01141 -0.00407
Li8 0.00185 0.00040 0.00529
O1 -0.00157 0.00416 0.00288
O2 -0.00148 0.00771 -0.01009
O3 0.05923 -0.01869 0.08498
F1 0.00245 -0.00302 0.00190
F2 0.00259 0.00143 0.00520
F3 -0.00153 0.00298 -0.00541
F4 0.00441 0.00219 -0.00729
F5 -0.00060 0.00165 0.00033
F6 0.02948 -0.02240 0.06350
F7 -0.00284 0.01193 0.00019
F8 0.00349 0.00330 0.00102
F9 -0.00132 0.00110 -0.01107
F10 0.00087 0.00261 0.00063
F11 -0.01100 -0.00142 0.00730
F12 -0.01479 -0.08781 0.07635
F13 0.00096 0.00255 0.00089
F14 0.00016 0.00283 0.00272
F15 0.00012 0.00698 -0.00870
F16 -0.04049 0.00450 0.09481
F17 -0.00184 -0.00177 -0.00182
F18 0.00242 0.00587 -0.00456
F19 -0.00150 -0.00302 -0.00168
F20 -0.00095 -0.00138 -0.00334
F21 -0.00164 -0.00667 0.00229
F22 0.00070 -0.00419 -0.00463
F23 -0.00046 -0.00212 -0.00284
F24 -0.00330 -0.00188 -0.01162
F25 0.00046 0.00332 -0.00979
F26 0.00234 -0.00166 0.00411
F27 -0.00115 0.00142 0.00018
F28 0.00193 -0.00004 -0.00426
F29 -0.00106 -0.01280 0.00817
F30 -0.01126 -0.01294 0.06446
F31 -0.00140 0.00174 -0.01032
F32 -0.00024 0.00305 -0.00245
F33 -0.00174 0.00174 0.00644
F34 -0.00715 -0.09951 0.08706
F35 -0.00187 -0.00636 -0.00511
F36 -0.00422 0.00761 0.00392
Na1 -0.00461 0.00266 -0.01158
Na2 0.00414 -0.00593 -0.01328
Na3 -0.00032 -0.00093 0.00159
Na4 -0.00010 -0.00319 0.00718
Na5 -0.00012 0.00115 -0.00021
Na6 0.01429 -0.01298 0.02008
Na7 -0.00676 -0.01358 -0.00292
Si1 0.02637 0.02629 0.00439
Si2 -0.02931 0.24800 -0.50722
Si3 0.00195 -0.01463 0.02643
Si4 0.00104 -0.01091 -0.01145
Si5 0.00268 -0.01470 -0.00770
Si6 -0.00753 -0.01124 0.01636
K1 0.01133 -0.00504 -0.00945
K2 -0.00168 0.00807 0.00680
K3 -0.01243 -0.00521 0.00716

Si2 moved by 0.00005 0.00699 -0.01327
Li1 -0.00006 0.00226 -0.00293
Li2 -0.00020 -0.00199 -0.00328
Li3 0.00103 0.01023 -0.03324
Li4 0.00155 -0.00051 0.00028
Li5 -0.00261 0.00002 -0.00485
Li6 -0.00126 -0.00951 -0.01071
Li7 -0.00338 -0.01106 0.00386
Li8 0.00008 0.00026 -0.00574
O1 0.00040 -0.00518 -0.00348
O2 -0.00297 -0.00859 0.01301
O3 -0.05969 0.01655 -0.08267
F1 0.00188 0.00311 0.00054
F2 -0.00162 -0.00009 -0.00487
F3 -0.00063 -0.00117 0.00521
F4 -0.00466 -0.00611 0.00681
F5 -0.00039 -0.00143 0.00102
F6 -0.02951 0.02168 -0.06362
F7 0.00341 -0.01028 0.00242
F8 -0.00058 -0.00161 0.00592
F9 0.00070 -0.00127 0.00838
F10 0.00111 -0.00197 -0.00407
F11 0.01298 0.00117 -0.00744
F12 0.01467 0.09826 -0.07923
F13 0.00039 -0.00243 0.00018
F14 -0.00087 -0.00469 -0.00229
F15 0.00044 -0.00702 0.00783
F16 0.04019 -0.00542 -0.09431
F17 0.00178 0.00049 0.00418
F18 -0.00015 -0.00110 0.00288
F19 0.00306 0.00355 0.00254
F20 0.00025 0.00041 0.00367
F21 0.00223 0.00683 -0.00150
F22 -0.00184 0.00397 0.00481
F23 -0.00030 0.00066 0.00177
F24 0.00268 0.00259 0.01155
F25 -0.00139 -0.00270 0.00798
F26 -0.00217 0.00185 -0.00570
F27 0.00112 -0.00178 0.00283
F28 0.00108 -0.00313 0.00317
F29 0.00200 0.01320 -0.00766
F30 0.00963 0.01428 -0.06349
F31 -0.00025 -0.00184 0.00598
F32 -0.00034 -0.00239 0.00239
F33 0.00178 -0.00422 -0.00618
F34 0.00627 0.08790 -0.07948
F35 0.00163 0.00564 0.00613
F36 0.00430 -0.00481 -0.00387
Na1 0.00443 -0.00430 0.01036
Na2 -0.00407 0.00513 0.01343
Na3 -0.00090 0.00015 -0.00014
Na4 0.00010 0.00108 -0.00691
Na5 -0.00024 -0.00038 -0.00041
Na6 -0.01329 0.01155 -0.02037
Na7 0.00645 0.01378 0.00261
Si1 -0.02386 -0.02131 -0.00644
Si2 0.02726 -0.24615 0.49847
Si3 0.00034 0.01146 -0.02238
Si4 0.00112 0.00810 0.01120
Si5 -0.00477 0.01561 0.00159
Si6 0.00584 0.00950 -0.01765
K1 -0.01239 0.00611 0.00873
K2 -0.00023 -0.00647 -0.00889
K3 0.01254 0.00349 -0.00800

Si3 moved by 0.01500 -0.00001 0.00002
Li1 0.00337 -0.00018 -0.00017
Li2 0.00053 0.00162 -0.00014
Li3 -0.02071 -0.00396 0.00407
Li4 -0.00010 0.01038 0.00524
Li5 0.00360 0.00477 0.00081
Li6 -0.00348 -0.00167 -0.00024
Li7 0.00119 -0.00006 -0.00012
Li8 0.01904 0.00945 -0.00495
O1 0.00100 -0.00047 -0.00182
O2 0.13608 -0.05373 0.03011
O3 0.00119 -0.00065 0.00308
F1 -0.00144 -0.00027 -0.00007
F2 -0.00111 -0.00043 -0.00035
F3 0.11647 -0.04457 0.02409
F4 -0.01009 0.01527 -0.00053
F5 0.00027 0.00044 0.00086
F6 0.00072 -0.00088 0.00025
F7 0.00214 0.00078 0.00141
F8 -0.01583 0.00265 -0.00435
F9 0.05524 0.00900 0.01054
F10 -0.00041 -0.00101 -0.00311
F11 -0.00104 -0.00026 0.00035
F12 0.00067 0.00025 0.00058
F13 -0.00044 -0.00029 -0.00009
F14 0.00140 0.00005 0.00242
F15 0.10453 0.03881 -0.05156
F16 0.00117 0.00025 0.00008
F17 -0.00534 -0.00178 0.00401
F18 -0.02253 -0.00508 0.00164
F19 -0.00109 -0.00024 0.00007
F20 -0.00198 -0.00121 0.00017
F21 0.00046 0.00347 0.00263
F22 0.00222 -0.00049 0.00043
F23 -0.00755 -0.00537 -0.00176
F24 0.00451 -0.00136 0.00007
F25 0.06869 0.02080 -0.02530
F26 -0.00047 -0.00055 -0.00223
F27 0.00111 0.00087 0.00276
F28 -0.01274 -0.00080 0.00009
F29 -0.00124 0.00049 -0.00034
F30 0.00123 0.00082 -0.00093
F31 -0.01053 0.00737 0.00976
F32 0.05308 0.01347 0.01134
F33 0.00152 -0.00073 0.00030
F34 0.00501 0.00152 -0.00149
F35 -0.00268 -0.00253 0.00398
F36 -0.00104 0.00157 0.00049
Na1 0.00098 -0.00136 0.00034
Na2 -0.00182 -0.00071 -0.00018
Na3 0.01613 -0.00756 -0.00671
Na4 -0.00653 -0.00334 -0.00358
Na5 0.00104 0.00057 -0.00025
Na6 -0.00095 -0.00504 -0.00952
Na7 -0.00176 0.00077 0.01086
Si1 0.00946 0.00377 -0.00461
Si2 -0.00688 -0.00153 -0.00227
Si3 -0.55840 0.02777 -0.00074
Si4 0.00386 0.00002 0.00250
Si5 -0.00677 -0.00101 -0.00511
Si6 0.08806 -0.03002 -0.00671
K1 0.00325 0.00332 -0.00724
K2 -0.00825 -0.00212 0.00171
K3 0.00407 0.00095 0.00941

Si3 moved by -0.01500 0.00001 -0.00002
Li1 -0.00363 0.00265 0.00154
Li2 -0.00135 -0.00065 -0.00002
Li3 0.01925 0.00607 -0.00457
Li4 0.00164 -0.00889 -0.00317
Li5 -0.00198 -0.00415 -0.00036
Li6 0.00150 0.00207 0.00013
Li7 -0.00142 0.00044 -0.00005
Li8 -0.01712 -0.00891 0.00463
O1 -0.00220 -0.00055 0.00121
O2 -0.15198 0.06142 -0.03198
O3 -0.00021 -0.00084 -0.00085
F1 0.00576 0.00038 0.00253
F2 0.00205 0.00175 0.00071
F3 -0.10926 0.03908 -0.02043
F4 0.00977 -0.01912 0.00012
F5 -0.00125 -0.00020 0.00050
F6 -0.00215 -0.00026 -0.00088
F7 -0.00158 0.00092 0.00124
F8 0.01862 -0.00104 0.01126
F9 -0.05616 -0.00964 -0.01382
F10 0.00236 0.00166 -0.00031
F11 0.00309 0.00003 -0.00050
F12 -0.00287 -0.00081 0.00100
F13 0.00179 0.00042 0.00118
F14 -0.00210 -0.00190 -0.00198
F15 -0.10030 -0.03494 0.04570
F16 -0.00347 0.00069 0.00207
F17 0.00526 0.00047 -0.00163
F18 0.02479 0.00976 -0.00332
F19 0.00264 0.00076 0.00074
F20 0.00130 0.00024 0.00017
F21 0.00014 -0.00333 -0.00187
F22 -0.00337 0.00024 -0.00026
F23 0.00677 0.00396 0.00068
F24 -0.00510 0.00215 -0.00006
F25 -0.07189 -0.02272 0.02656
F26 0.00063 0.00070 0.00064
F27 -0.00115 -0.00122 0.00024
F28 0.01571 -0.00246 -0.00118
F29 0.00218 -0.00004 0.00082
F30 -0.00180 -0.00076 0.00015
F31 0.00887 -0.00756 -0.01419
F32 -0.05329 -0.01214 -0.01072
F33 -0.00148 -0.00174 -0.00007
F34 -0.00463 -0.00048 0.00178
F35 0.00240 0.00181 -0.00288
F36 0.00109 0.00122 -0.00042
Na1 -0.00119 -0.00027 -0.00153
Na2 0.00187 -0.00005 0.00028
Na3 -0.01729 0.00665 0.00809
Na4 0.00659 0.00119 0.00385
Na5 -0.00140 0.00018 -0.00038
Na6 0.00226 0.00337 0.00953
Na7 0.00154 -0.00052 -0.01121
Si1 -0.00676 0.00129 0.00251
Si2 0.00620 0.00082 -0.00291
Si3 0.56158 -0.03417 0.00777
Si4 -0.00164 -0.00281 -0.00279
Si5 0.00470 0.00185 -0.00101
Si6 -0.09010 0.02910 0.00509
K1 -0.00437 -0.00227 0.00658
K2 0.00632 0.00374 -0.00384
K3 -0.00412 -0.00267 -0.01019

Si3 moved by -0.00225 0.01483 -0.00002
Li1 -0.00098 0.00543 0.00449
Li2 0.00157 0.00759 -0.00060
Li3 -0.00403 0.02533 -0.01657
Li4 0.01319 0.02087 0.00702
Li5 0.00442 0.00801 -0.00039
Li6 -0.00280 0.01030 -0.00011
Li7 -0.00074 0.00481 0.00074
Li8 0.01199 -0.00107 -0.00268
O1 0.00018 -0.00044 -0.00756
O2 -0.08410 0.10681 -0.02980
O3 0.00246 -0.00053 0.00676
F1 0.00329 -0.00071 0.00482
F2 -0.00032 -0.00023 -0.00182
F3 -0.05989 0.08829 -0.01868
F4 0.00493 -0.01381 0.00102
F5 -0.00029 -0.00310 -0.00055
F6 -0.00103 -0.00289 0.00169
F7 0.00244 -0.00413 -0.00442
F8 0.01399 0.00080 0.01280
F9 0.00480 0.08484 0.03527
F10 -0.00005 0.00136 -0.00446
F11 0.00004 -0.00006 0.00277
F12 -0.00073 0.00046 0.00016
F13 -0.00067 -0.00031 -0.00336
F14 -0.00015 -0.00022 -0.00361
F15 0.02937 0.08150 -0.03407
F16 -0.00232 0.00123 0.00707
F17 -0.00183 0.00105 0.00502
F18 0.01647 0.02383 -0.00851
F19 -0.00003 -0.00532 0.00103
F20 -0.00144 -0.00573 -0.00064
F21 0.00327 -0.00807 -0.00316
F22 -0.00137 -0.01217 0.00012
F23 -0.00520 -0.00514 -0.00076
F24 -0.00123 -0.01321 0.00169
F25 0.00885 0.07098 -0.02206
F26 -0.00297 -0.00278 -0.00766
F27 0.00006 -0.00294 -0.00137
F28 0.00029 -0.00130 -0.00133
F29 0.00043 -0.00102 0.00421
F30 0.00056 -0.00372 0.00051
F31 0.00773 -0.00219 -0.01397
F32 -0.00123 0.09270 0.03962
F33 0.00028 -0.00113 0.00096
F34 -0.00024 -0.00610 0.00938
F35 -0.00309 -0.00132 0.00609
F36 0.00041 0.00040 -0.00320
Na1 -0.00014 0.00268 -0.00162
Na2 -0.00133 0.00350 0.00678
Na3 -0.01197 -0.00291 0.00829
Na4 -0.00413 0.01541 0.00870
Na5 0.00012 0.00256 -0.00005
Na6 -0.00299 -0.01065 0.00378
Na7 0.00206 -0.01112 -0.00444
Si1 0.00278 0.00181 -0.01511
Si2 -0.00116 0.00551 -0.01430
Si3 0.11601 -0.55656 0.03726
Si4 0.00575 -0.00029 0.01318
Si5 -0.00373 0.00562 0.00681
Si6 -0.05667 0.00367 0.00840
K1 0.00055 -0.00007 -0.00728
K2 -0.00185 0.01267 -0.01195
K3 0.00250 -0.00879 -0.00043

Si3 moved by 0.00225 -0.01483 0.00002
Li1 0.00071 -0.00301 -0.00314
Li2 -0.00244 -0.00662 0.00045
Li3 0.00240 -0.02290 0.01571
Li4 -0.01192 -0.01950 -0.00507
Li5 -0.00271 -0.00742 0.00085
Li6 0.00082 -0.00991 -0.00003
Li7 0.00054 -0.00443 -0.00092
Li8 -0.01003 0.00182 0.00225
O1 -0.00136 -0.00058 0.00695
O2 0.07165 -0.10331 0.02959
O3 -0.00144 -0.00095 -0.00449
F1 0.00101 0.00079 -0.00237
F2 0.00126 0.00154 0.00219
F3 0.06462 -0.09064 0.02112
F4 -0.00513 0.00997 -0.00145
F5 -0.00069 0.00334 0.00188
F6 -0.00042 0.00175 -0.00231
F7 -0.00187 0.00582 0.00704
F8 -0.01116 0.00090 -0.00594
F9 -0.00416 -0.08167 -0.03334
F10 0.00202 -0.00075 0.00101
F11 0.00201 -0.00018 -0.00290
F12 -0.00148 -0.00102 0.00144
F13 0.00203 0.00044 0.00444
F14 -0.00056 -0.00163 0.00403
F15 -0.02719 -0.08107 0.03158
F16 0.00002 -0.00030 -0.00494
F17 0.00175 -0.00241 -0.00257
F18 -0.01416 -0.01906 0.00681
F19 0.00158 0.00585 -0.00021
F20 0.00074 0.00478 0.00096
F21 -0.00273 0.00822 0.00395
F22 0.00026 0.01201 0.00005
F23 0.00448 0.00362 -0.00033
F24 0.00061 0.01388 -0.00165
F25 -0.01125 -0.07143 0.02192
F26 0.00316 0.00292 0.00611
F27 -0.00008 0.00260 0.00435
F28 0.00273 -0.00182 0.00024
F29 0.00051 0.00148 -0.00374
F30 -0.00114 0.00379 -0.00125
F31 -0.00933 0.00211 0.00959
F32 -0.00093 -0.09726 -0.04555
F33 -0.00023 -0.00134 -0.00074
F34 0.00063 0.00714 -0.00904
F35 0.00284 0.00058 -0.00501
F36 -0.00036 0.00241 0.00330
Na1 -0.00008 -0.00432 0.00042
Na2 0.00139 -0.00427 -0.00672
Na3 0.01082 0.00220 -0.00685
Na4 0.00411 -0.01741 -0.00830
Na5 -0.00048 -0.00180 -0.00056
Na6 0.00425 0.00894 -0.00384
Na7 -0.00232 0.01138 0.00415
Si1 -0.00012 0.00331 0.01297
Si2 0.00046 -0.00622 0.00904
Si3 -0.11191 0.55515 -0.03115
Si4 -0.00358 -0.00248 -0.01350
Si5 0.00165 -0.00477 -0.01288
Si6 0.05450 -0.00538 -0.00984
K1 -0.00165 0.00109 0.00666
K2 -0.00006 -0.01109 0.00994
K3 -0.00253 0.00705 -0.00045

Si3 moved by -0.00005 -0.00699 0.01327
Li1 0.00056 0.00076 -0.00161
Li2 -0.00105 -0.00367 -0.00198
Li3 0.00736 -0.02570 0.00509
Li4 0.00274 0.00264 -0.01159
Li5 -0.00087 -0.00494 -0.00362
Li6 -0.00017 -0.00389 -0.00123
Li7 -0.00013 -0.00166 0.00048
Li8 -0.01793 -0.00508 -0.00378
O1 -0.00104 -0.00378 -0.00487
O2 0.04765 -0.06607 0.07958
O3 -0.00125 0.00157 -0.00898
F1 0.00206 0.00241 -0.00274
F2 -0.00036 -0.00103 -0.00164
F3 0.04300 -0.05379 0.06614
F4 -0.00516 0.01020 0.00125
F5 0.00014 0.00098 -0.00201
F6 -0.00117 0.00276 -0.00443
F7 0.00207 -0.00386 -0.00222
F8 -0.00454 0.00230 0.00080
F9 0.00888 -0.00576 0.07074
F10 0.00084 -0.00296 -0.00385
F11 0.00261 0.00161 -0.00509
F12 -0.00067 0.00106 -0.00503
F13 -0.00047 -0.00136 -0.00141
F14 -0.00157 -0.00325 -0.00545
F15 -0.06684 -0.07383 0.10507
F16 0.00015 0.00224 -0.00840
F17 0.00297 0.00139 -0.00510
F18 -0.00887 -0.01456 0.01104
F19 0.00112 0.00354 0.00077
F20 -0.00041 0.00183 0.00183
F21 0.00095 0.00089 0.00283
F22 -0.00050 0.00472 0.00451
F23 0.00201 0.00260 0.00603
F24 -0.00009 0.00839 0.00424
F25 -0.03604 -0.06163 0.09156
F26 -0.00098 -0.00195 -0.00197
F27 0.00049 0.00030 0.00042
F28 0.00289 -0.00124 0.00606
F29 0.00065 0.00430 -0.00599
F30 -0.00064 0.00250 -0.00364
F31 -0.00210 -0.00006 0.01632
F32 0.00118 -0.00826 0.06639
F33 -0.00005 -0.00085 -0.00464
F34 -0.00094 0.01188 -0.01199
F35 0.00403 0.00347 -0.00676
F36 0.00044 -0.00170 -0.00246
Na1 -0.00011 -0.00230 0.00200
Na2 -0.00088 0.00273 0.00250
Na3 0.00002 0.00510 -0.00895
Na4 -0.00304 0.00149 -0.00697
Na5 -0.00032 -0.00093 0.00172
Na6 -0.00840 0.00846 0.01344
Na7 0.00809 0.00174 0.01491
Si1 -0.00267 -0.00492 0.01998
Si2 0.00043 -0.01385 0.02156
Si3 -0.01452 0.28681 -0.49474
Si4 0.00321 0.00706 0.00675
Si5 -0.00223 0.00468 0.00899
Si6 0.03609 -0.00398 -0.02904
K1 -0.00559 -0.00435 0.01321
K2 0.00180 -0.01381 0.00611
K3 0.00727 0.00258 0.00976

Si3 moved by 0.00005 0.00699 -0.01327
Li1 -0.00082 0.00166 0.00294
Li2 0.00021 0.00464 0.00181
Li3 -0.00902 0.02819 -0.00560
Li4 -0.00128 -0.00107 0.01364
Li5 0.00253 0.00551 0.00409
Li6 -0.00180 0.00430 0.00112
Li7 -0.00009 0.00206 -0.00063
Li8 0.01977 0.00574 0.00330
O1 -0.00012 0.00280 0.00427
O2 -0.05655 0.06775 -0.07749
O3 0.00229 -0.00306 0.01122
F1 0.00225 -0.00231 0.00521
F2 0.00130 0.00233 0.00199
F3 -0.04148 0.05329 -0.06552
F4 0.00489 -0.01402 -0.00172
F5 -0.00113 -0.00072 0.00337
F6 -0.00029 -0.00394 0.00377
F7 -0.00150 0.00555 0.00487
F8 0.00739 -0.00061 0.00603
F9 -0.00917 0.00669 -0.07257
F10 0.00114 0.00359 0.00039
F11 -0.00056 -0.00185 0.00495
F12 -0.00154 -0.00164 0.00658
F13 0.00183 0.00148 0.00251
F14 0.00086 0.00143 0.00589
F15 0.07664 0.08083 -0.11432
F16 -0.00244 -0.00130 0.01050
F17 -0.00303 -0.00274 0.00754
F18 0.01117 0.01930 -0.01272
F19 0.00042 -0.00302 0.00003
F20 -0.00027 -0.00277 -0.00149
F21 -0.00036 -0.00080 -0.00210
F22 -0.00064 -0.00495 -0.00432
F23 -0.00276 -0.00410 -0.00708
F24 -0.00051 -0.00763 -0.00427
F25 0.02805 0.05571 -0.08561
F26 0.00115 0.00209 0.00035
F27 -0.00052 -0.00062 0.00261
F28 0.00012 -0.00191 -0.00717
F29 0.00030 -0.00383 0.00648
F30 0.00008 -0.00247 0.00284
F31 0.00045 -0.00005 -0.02065
F32 -0.00181 0.00853 -0.06640
F33 0.00010 -0.00158 0.00489
F34 0.00135 -0.01093 0.01236
F35 -0.00427 -0.00419 0.00786
F36 -0.00037 0.00449 0.00253
Na1 -0.00011 0.00068 -0.00317
Na2 0.00093 -0.00349 -0.00238
Na3 -0.00127 -0.00585 0.01044
Na4 0.00306 -0.00368 0.00721
Na5 -0.00004 0.00167 -0.00236
Na6 0.00956 -0.01004 -0.01341
Na7 -0.00851 -0.00153 -0.01532
Si1 0.00529 0.01000 -0.02213
Si2 -0.00114 0.01326 -0.02671
Si3 0.01555 -0.29193 0.49856
Si4 -0.00104 -0.00985 -0.00701
Si5 0.00015 -0.00391 -0.01515
Si6 -0.03792 0.00233 0.02777
K1 0.00455 0.00540 -0.01388
K2 -0.00370 0.01532 -0.00822
K3 -0.00722 -0.00426 -0.01060

Si4 moved by 0.01500 -0.00001 0.00002
Li1 -0.01231 0.00037 0.00544
Li2 -0.00378 -0.00063 0.00033
Li3 -0.00022 0.00133 0.00007
Li4 -0.00300 0.00394 0.01143
Li5 0.00162 0.00103 0.00050
Li6 0.00272 0.00011 0.00023
Li7 0.00837 0.01155 -0.01556
Li8 -0.00013 0.00006 -0.00160
O1 0.16776 0.09069 -0.02365
O2 -0.00029 -0.00142 0.00161
O3 0.00003 0.00263 0.00135
F1 0.00224 0.00072 0.00084
F2 0.08952 0.02787 -0.00645
F3 -0.00330 0.00093 -0.00124
F4 0.00106 -0.00130 0.00056
F5 -0.00788 -0.00169 0.00373
F6 -0.00682 -0.00520 -0.00126
F7 -0.01543 0.00601 0.01158
F8 0.00259 0.00295 0.00529
F9 -0.00195 -0.00020 -0.00188
F10 0.08675 -0.04147 -0.03543
F11 0.00375 -0.00094 -0.00129
F12 -0.00805 -0.00032 0.00022
F13 0.07222 -0.00989 0.02927
F14 -0.02172 -0.00369 -0.00447
F15 -0.00087 -0.00114 -0.00091
F16 -0.00274 -0.00140 0.00041
F17 0.00185 0.00123 0.00216
F18 0.00233 0.00355 0.00063
F19 0.00488 -0.00132 0.00399
F20 0.00123 0.00220 -0.00325
F21 -0.00975 -0.00055 0.00435
F22 -0.00130 0.00090 -0.00266
F23 0.00382 -0.00190 0.00113
F24 -0.00199 0.00005 0.00051
F25 -0.00044 -0.00010 -0.00148
F26 0.05966 -0.01297 0.02333
F27 0.00248 -0.00312 0.02022
F28 0.00311 -0.00205 -0.00080
F29 0.00270 0.00293 -0.00102
F30 -0.00433 0.00300 0.00002
F31 0.00139 0.00049 0.00165
F32 -0.00129 -0.00412 -0.00608
F33 -0.00932 -0.01720 0.00460
F34 -0.00122 -0.00107 -0.00029
F35 0.00109 -0.00008 0.00069
F36 0.07023 -0.03314 -0.02246
Na1 -0.01096 -0.00582 0.00077
Na2 0.03240 -0.00748 0.00695
Na3 0.00515 -0.00244 -0.00738
Na4 0.00276 -0.00153 -0.00276
Na5 0.00207 -0.00936 0.00488
Na6 0.00535 -0.00632 -0.00564
Na7 -0.01185 0.00389 0.00490
Si1 -0.00428 -0.00201 0.00086
Si2 0.01151 0.00157 -0.00154
Si3 0.00387 0.00362 0.00719
Si4 -0.57413 -0.03381 0.02855
Si5 0.06679 0.03316 -0.04248
Si6 -0.00690 -0.00334 -0.00590
K1 0.00304 0.00109 0.00074
K2 0.00029 0.00263 -0.00202
K3 -0.00030 0.00849 0.00845

Si4 moved by -0.01500 0.00001 -0.00002
Li1 0.01202 0.00202 -0.00406
Li2 0.00294 0.00161 -0.00050
Li3 -0.00134 0.00078 -0.00059
Li4 0.00438 -0.00247 -0.00938
Li5 0.00005 -0.00043 -0.00004
Li6 -0.00472 0.00027 -0.00033
Li7 -0.00860 -0.01127 0.01547
Li8 0.00208 0.00064 0.00114
O1 -0.15670 -0.08069 0.02040
O2 -0.00416 0.00050 0.00131
O3 0.00103 -0.00411 0.00090
F1 0.00206 -0.00063 0.00162
F2 -0.09602 -0.03321 0.00880
F3 0.00115 0.00086 0.00104
F4 -0.00134 -0.00262 -0.00101
F5 0.00689 0.00188 -0.00233
F6 0.00536 0.00406 0.00062
F7 0.01598 -0.00436 -0.00884
F8 0.00029 -0.00125 0.00164
F9 0.00134 0.00004 -0.00082
F10 -0.08643 0.04544 0.03463
F11 -0.00171 0.00069 0.00114
F12 0.00585 -0.00015 0.00134
F13 -0.07192 0.01081 -0.03089
F14 0.02112 0.00173 0.00497
F15 0.00143 0.00106 0.00005
F16 0.00044 0.00236 0.00173
F17 -0.00191 -0.00260 0.00026
F18 -0.00008 0.00120 -0.00232
F19 -0.00336 0.00184 -0.00318
F20 -0.00193 -0.00314 0.00356
F21 0.01035 0.00072 -0.00367
F22 0.00019 -0.00114 0.00285
F23 -0.00460 0.00041 -0.00218
F24 0.00140 0.00073 -0.00049
F25 -0.00049 0.00071 -0.00038
F26 -0.05879 0.01230 -0.02311
F27 -0.00248 0.00274 -0.01711
F28 -0.00011 -0.00112 -0.00030
F29 -0.00177 -0.00246 0.00149
F30 0.00378 -0.00292 -0.00082
F31 -0.00303 -0.00058 -0.00600
F32 0.00073 0.00474 0.00597
F33 0.00940 0.01481 -0.00438
F34 0.00163 0.00212 0.00058
F35 -0.00134 -0.00063 0.00040
F36 -0.06970 0.03411 0.02135
Na1 0.01073 0.00425 -0.00197
Na2 -0.03196 0.00654 -0.00668
Na3 -0.00634 0.00172 0.00890
Na4 -0.00276 -0.00060 0.00297
Na5 -0.00238 0.01013 -0.00554
Na6 -0.00416 0.00460 0.00557
Na7 0.01150 -0.00362 -0.00518
Si1 0.00693 0.00712 -0.00298
Si2 -0.01225 -0.00238 -0.00360
Si3 -0.00163 -0.00671 -0.00309
Si4 0.57226 0.02475 -0.02875
Si5 -0.06849 -0.03158 0.03599
Si6 0.00525 0.00161 0.00460
K1 -0.00412 -0.00002 -0.00137
K2 -0.00221 -0.00100 -0.00010
K3 0.00035 -0.01025 -0.00933

Si4 moved by -0.00225 0.01483 -0.00002
Li1 0.00319 -0.00490 -0.00682
Li2 0.00037 0.00096 -0.00588
Li3 -0.00062 0.00418 -0.00117
Li4 0.00216 -0.00939 -0.00570
Li5 0.00110 0.00206 -0.00378
Li6 -0.00259 0.00101 -0.00394
Li7 0.00825 0.00360 -0.01109
Li8 0.00069 0.00104 0.00263
O1 0.06172 0.11413 -0.01135
O2 -0.00293 -0.00258 -0.00264
O3 0.00190 -0.01320 -0.00042
F1 0.00172 -0.00561 0.00132
F2 0.02093 0.07334 -0.00497
F3 -0.00151 0.00097 -0.00249
F4 -0.00066 -0.00470 -0.00007
F5 -0.00137 0.00005 0.00414
F6 -0.00274 -0.00591 -0.00001
F7 -0.00597 0.01898 0.01014
F8 0.00105 -0.00384 -0.00140
F9 -0.00092 0.00044 -0.00412
F10 -0.06201 0.12081 0.05095
F11 0.00252 -0.01037 -0.00229
F12 -0.00018 -0.00365 0.00005
F13 -0.02151 0.05948 -0.01734
F14 -0.00799 -0.00225 0.00063
F15 0.00078 -0.00081 -0.00227
F16 0.00005 -0.00414 -0.00017
F17 0.00060 -0.00783 -0.00183
F18 0.00091 0.00187 -0.00443
F19 -0.00122 -0.00401 0.00903
F20 -0.00004 -0.00220 0.00681
F21 -0.00002 0.00500 0.00361
F22 0.00044 -0.00065 0.00595
F23 -0.00252 0.00368 -0.00064
F24 -0.00030 -0.00093 0.00270
F25 0.00048 0.00057 -0.00389
F26 -0.01782 0.06387 -0.02322
F27 -0.00257 -0.00073 0.01373
F28 0.00126 -0.00214 -0.00133
F29 0.00142 -0.01466 0.00504
F30 0.00314 -0.00484 0.00091
F31 -0.00078 0.00160 -0.00764
F32 -0.00159 0.00216 -0.00448
F33 -0.00325 -0.00951 0.00246
F34 -0.00010 -0.00741 0.00223
F35 0.00046 -0.00534 0.00023
F36 -0.04247 0.12087 0.04228
Na1 -0.00335 0.02221 -0.01283
Na2 -0.01060 -0.01507 -0.00042
Na3 -0.00608 -0.00487 0.00982
Na4 -0.00013 -0.00313 -0.00218
Na5 -0.00576 0.00987 -0.01103
Na6 -0.00861 0.00188 0.01058
Na7 0.00823 0.02182 0.00870
Si1 0.00025 0.03311 -0.00021
Si2 -0.00398 0.01848 -0.00328
Si3 0.00211 -0.00103 0.01141
Si4 0.05683 -0.57846 -0.02483
Si5 0.03272 0.00635 -0.03410
Si6 0.00101 0.00539 0.01041
K1 -0.00174 0.00879 -0.00012
K2 -0.00088 0.00381 -0.00274
K3 0.00857 0.00177 0.01128

Si4 moved by 0.00225 -0.01483 0.00002
Li1 -0.00347 0.00729 0.00823
Li2 -0.00120 0.00002 0.00571
Li3 -0.00093 -0.00207 0.00067
Li4 -0.00074 0.01085 0.00773
Li5 0.00055 -0.00147 0.00425
Li6 0.00061 -0.00059 0.00384
Li7 -0.00851 -0.00316 0.01094
Li8 0.00126 -0.00035 -0.00312
O1 -0.05841 -0.11293 0.01003
O2 -0.00156 0.00166 0.00554
O3 -0.00095 0.01172 0.00267
F1 0.00261 0.00571 0.00118
F2 -0.02296 -0.07408 0.00605
F3 -0.00064 0.00082 0.00229
F4 0.00038 0.00077 -0.00040
F5 0.00038 0.00020 -0.00278
F6 0.00129 0.00474 -0.00063
F7 0.00652 -0.01733 -0.00750
F8 0.00184 0.00552 0.00828
F9 0.00031 -0.00062 0.00139
F10 0.05750 -0.11244 -0.04733
F11 -0.00048 0.01018 0.00217
F12 -0.00205 0.00306 0.00152
F13 0.02260 -0.05947 0.01783
F14 0.00738 0.00045 -0.00017
F15 -0.00023 0.00073 0.00140
F16 -0.00236 0.00508 0.00231
F17 -0.00067 0.00648 0.00429
F18 0.00134 0.00289 0.00274
F19 0.00279 0.00452 -0.00828
F20 -0.00065 0.00128 -0.00649
F21 0.00058 -0.00489 -0.00284
F22 -0.00158 0.00041 -0.00576
F23 0.00176 -0.00516 -0.00039
F24 -0.00029 0.00170 -0.00270
F25 -0.00142 0.00004 0.00205
F26 0.01899 -0.06433 0.02355
F27 0.00255 0.00042 -0.01071
F28 0.00175 -0.00103 0.00021
F29 -0.00047 0.01502 -0.00451
F30 -0.00374 0.00489 -0.00172
F31 -0.00087 -0.00170 0.00327
F32 0.00100 -0.00150 0.00441
F33 0.00325 0.00712 -0.00221
F34 0.00048 0.00844 -0.00195
F35 -0.00073 0.00463 0.00089
F36 0.04860 -0.12849 -0.04960
Na1 0.00319 -0.02414 0.01188
Na2 0.01069 0.01436 0.00054
Na3 0.00485 0.00409 -0.00836
Na4 0.00014 0.00100 0.00244
Na5 0.00533 -0.00912 0.01027
Na6 0.00990 -0.00356 -0.01068
Na7 -0.00839 -0.02130 -0.00882
Si1 0.00243 -0.02799 -0.00206
Si2 0.00336 -0.01915 -0.00187
Si3 0.00017 -0.00209 -0.00731
Si4 -0.05674 0.57886 0.02339
Si5 -0.03455 -0.00553 0.02786
Si6 -0.00265 -0.00710 -0.01164
K1 0.00063 -0.00776 -0.00050
K2 -0.00104 -0.00221 0.00060
K3 -0.00864 -0.00346 -0.01218

Si4 moved by -0.00005 -0.00699 0.01327
Li1 -0.00713 -0.00043 0.02701
Li2 -0.00225 -0.00525 0.01086
Li3 -0.00083 -0.00064 0.00109
Li4 0.00652 0.00896 0.02616
Li5 0.00081 -0.00261 0.00763
Li6 0.00180 -0.00451 0.00449
Li7 -0.01110 -0.00963 0.00673
Li8 0.00081 0.00289 0.00419
O1 -0.05882 -0.07198 0.06435
O2 -0.00092 -0.00337 -0.00115
O3 0.00235 0.00237 0.00529
F1 0.00236 0.00326 0.00122
F2 -0.02792 -0.04433 0.05331
F3 -0.00134 -0.00103 -0.00225
F4 0.00083 0.00034 -0.00371
F5 -0.00009 0.00294 -0.00045
F6 0.00180 0.00399 0.00196
F7 0.00642 -0.00513 -0.00153
F8 0.00166 0.00022 0.00259
F9 -0.00104 -0.00356 -0.00472
F10 -0.01022 -0.01173 0.05760
F11 -0.00052 0.00385 0.00363
F12 0.00012 -0.00034 0.00553
F13 0.03532 -0.03937 0.09615
F14 0.01107 0.00081 0.00654
F15 -0.00041 -0.00185 -0.00069
F16 -0.00173 0.00257 0.00331
F17 0.00051 -0.00148 0.00160
F18 0.00077 -0.00182 -0.00246
F19 0.00450 0.00966 -0.00934
F20 -0.00096 0.00644 -0.01343
F21 0.00202 0.00005 -0.00263
F22 -0.00359 0.00410 -0.01140
F23 0.00302 -0.00299 -0.01181
F24 -0.00063 0.00286 -0.00413
F25 -0.00073 -0.00180 -0.00310
F26 0.02451 -0.05064 0.10218
F27 0.00736 0.00442 -0.00444
F28 0.00251 -0.00265 -0.00514
F29 -0.00022 0.00659 0.00053
F30 -0.00458 0.00721 0.00355
F31 0.00075 -0.00382 -0.01035
F32 -0.00369 -0.00893 -0.00383
F33 0.00302 0.00674 0.00018
F34 0.00061 0.00499 0.00092
F35 0.00023 0.00199 -0.00088
F36 -0.00325 -0.01761 0.05242
Na1 0.00331 -0.02369 -0.00344
Na2 0.00977 0.00721 -0.01299
Na3 -0.00433 0.00534 0.00369
Na4 -0.00052 -0.00058 0.00609
Na5 0.00720 -0.01642 0.00409
Na6 -0.00141 0.00438 -0.00033
Na7 0.00203 -0.00103 -0.00926
Si1 0.00122 -0.00732 -0.00434
Si2 -0.00101 -0.01087 -0.01448
Si3 0.00281 0.01014 0.01063
Si4 0.04260 0.25635 -0.44668
Si5 -0.03920 -0.01983 0.00687
Si6 -0.00301 0.00342 0.01108
K1 -0.00130 -0.00275 -0.00274
K2 -0.00065 -0.00201 0.00329
K3 0.00287 0.00788 -0.00514

Si4 moved by 0.00005 0.00699 -0.01327
Li1 0.00687 0.00284 -0.02596
Li2 0.00142 0.00622 -0.01099
Li3 -0.00073 0.00274 -0.00162
Li4 -0.00497 -0.00743 -0.02386
Li5 0.00083 0.00317 -0.00717
Li6 -0.00377 0.00489 -0.00462
Li7 0.01074 0.00997 -0.00694
Li8 0.00113 -0.00217 -0.00462
O1 0.05993 0.07237 -0.06442
O2 -0.00356 0.00246 0.00409
O3 -0.00134 -0.00389 -0.00305
F1 0.00195 -0.00319 0.00123
F2 0.02665 0.04396 -0.05270
F3 -0.00080 0.00281 0.00205
F4 -0.00112 -0.00424 0.00326
F5 -0.00090 -0.00269 0.00177
F6 -0.00324 -0.00515 -0.00257
F7 -0.00583 0.00683 0.00408
F8 0.00123 0.00149 0.00436
F9 0.00043 0.00339 0.00199
F10 0.01285 0.01156 -0.06197
F11 0.00256 -0.00411 -0.00376
F12 -0.00232 -0.00025 -0.00395
F13 -0.04086 0.04288 -0.10725
F14 -0.01169 -0.00263 -0.00611
F15 0.00096 0.00177 -0.00016
F16 -0.00057 -0.00164 -0.00118
F17 -0.00057 0.00010 0.00080
F18 0.00149 0.00657 0.00078
F19 -0.00290 -0.00906 0.01010
F20 0.00030 -0.00739 0.01380
F21 -0.00143 0.00007 0.00342
F22 0.00242 -0.00432 0.01156
F23 -0.00375 0.00146 0.01064
F24 0.00005 -0.00208 0.00415
F25 -0.00021 0.00240 0.00124
F26 -0.01787 0.04545 -0.09175
F27 -0.00752 -0.00478 0.00739
F28 0.00049 -0.00049 0.00406
F29 0.00116 -0.00615 -0.00008
F30 0.00398 -0.00713 -0.00430
F31 -0.00243 0.00377 0.00603
F32 0.00309 0.00951 0.00375
F33 -0.00298 -0.00913 -0.00001
F34 -0.00021 -0.00394 -0.00062
F35 -0.00047 -0.00273 0.00194
F36 0.00255 0.02169 -0.05137
Na1 -0.00348 0.02182 0.00219
Na2 -0.00967 -0.00797 0.01297
Na3 0.00309 -0.00605 -0.00227
Na4 0.00054 -0.00157 -0.00583
Na5 -0.00768 0.01730 -0.00474
Na6 0.00263 -0.00604 0.00034
Na7 -0.00234 0.00122 0.00897
Si1 0.00144 0.01250 0.00225
Si2 0.00033 0.01018 0.00924
Si3 -0.00053 -0.01320 -0.00652
Si4 -0.04030 -0.25733 0.44590
Si5 0.03751 0.02070 -0.01270
Si6 0.00139 -0.00519 -0.01244
K1 0.00020 0.00377 0.00210
K2 -0.00126 0.00364 -0.00539
K3 -0.00285 -0.00960 0.00437

Si5 moved by 0.01500 -0.00001 0.00002
Li1 0.01345 0.00905 0.01164
Li2 0.00198 -0.00042 0.00137
Li3 -0.00255 0.00058 -0.00116
Li4 -0.00005 0.00025 -0.00289
Li5 0.00366 0.00041 -0.00036
Li6 -0.00369 0.00027 -0.00101
Li7 0.00238 0.00010 -0.00050
Li8 0.00148 0.00011 -0.00038
O1 0.14143 0.04057 -0.06955
O2 0.00019 -0.00061 0.00230
O3 0.00178 0.00006 0.00133
F1 -0.00433 -0.00530 -0.00026
F2 -0.00675 -0.00250 0.00138
F3 -0.00033 0.00114 0.00022
F4 0.00032 -0.00299 -0.00171
F5 0.08036 0.01288 -0.02215
F6 -0.00032 -0.00058 -0.00046
F7 0.05975 -0.02459 -0.00582
F8 -0.00012 0.00068 0.00283
F9 0.00036 0.00227 0.00095
F10 -0.01672 0.00284 0.00585
F11 -0.00042 -0.00155 -0.00060
F12 -0.00036 0.00375 -0.00070
F13 -0.01911 -0.00314 -0.00590
F14 0.10301 -0.00218 0.05482
F15 0.00221 0.00019 -0.00170
F16 0.00011 0.00178 0.00062
F17 -0.00128 -0.00212 0.00134
F18 0.00048 0.00158 -0.00131
F19 -0.00096 -0.00061 0.00069
F20 -0.01072 0.00060 -0.00120
F21 0.00032 0.00231 -0.00118
F22 0.00201 0.00100 -0.00026
F23 -0.00204 -0.00049 0.00062
F24 0.00030 0.00121 0.00324
F25 0.00055 0.00080 -0.00033
F26 -0.00379 -0.01261 0.01309
F27 0.07454 -0.00485 0.03503
F28 0.00007 -0.00189 -0.00145
F29 -0.00449 0.00308 -0.00097
F30 0.00134 0.00004 -0.00078
F31 0.00062 -0.00415 -0.00531
F32 0.00287 0.00214 0.00275
F33 0.05920 -0.03655 -0.00613
F34 0.00145 0.00222 0.00061
F35 -0.00287 0.00223 0.00094
F36 -0.00182 -0.01507 -0.00486
Na1 0.00038 0.00191 -0.00099
Na2 -0.01524 -0.00929 0.00688
Na3 0.00323 -0.00103 0.00382
Na4 -0.01383 -0.00556 -0.01096
Na5 0.02671 0.00231 -0.00140
Na6 -0.00416 -0.00250 0.00009
Na7 0.00321 -0.00931 -0.01073
Si1 0.01101 0.00262 0.00103
Si2 -0.00464 -0.00517 -0.00092
Si3 -0.00460 -0.00513 -0.00119
Si4 0.06854 0.04253 -0.01962
Si5 -0.53839 0.00108 0.02511
Si6 0.00062 0.00200 0.00362
K1 0.00011 0.01115 0.00430
K2 -0.00970 0.00321 -0.00190
K3 0.00335 -0.00079 0.00017

Si5 moved by -0.01500 0.00001 -0.00002
Li1 -0.01369 -0.00667 -0.01048
Li2 -0.00279 0.00140 -0.00154
Li3 0.00100 0.00154 0.00064
Li4 0.00149 0.00123 0.00499
Li5 -0.00201 0.00018 0.00081
Li6 0.00171 0.00011 0.00092
Li7 -0.00261 0.00028 0.00035
Li8 0.00047 0.00059 -0.00008
O1 -0.15256 -0.04694 0.07799
O2 -0.00467 -0.00031 0.00062
O3 -0.00081 -0.00156 0.00090
F1 0.00865 0.00536 0.00274
F2 0.00770 0.00385 -0.00106
F3 -0.00180 0.00065 -0.00042
F4 -0.00061 -0.00094 0.00125
F5 -0.07523 -0.00996 0.01824
F6 -0.00111 -0.00056 -0.00017
F7 -0.05941 0.02612 0.00841
F8 0.00300 0.00099 0.00407
F9 -0.00096 -0.00245 -0.00368
F10 0.01859 -0.00214 -0.00933
F11 0.00247 0.00130 0.00045
F12 -0.00183 -0.00433 0.00228
F13 0.02047 0.00338 0.00694
F14 -0.09797 0.00016 -0.04731
F15 -0.00165 -0.00027 0.00085
F16 -0.00241 -0.00080 0.00152
F17 0.00120 0.00077 0.00109
F18 0.00177 0.00316 -0.00038
F19 0.00251 0.00113 0.00012
F20 0.01001 -0.00157 0.00161
F21 0.00027 -0.00218 0.00192
F22 -0.00316 -0.00122 0.00041
F23 0.00127 -0.00099 -0.00170
F24 -0.00087 -0.00043 -0.00322
F25 -0.00149 -0.00019 -0.00152
F26 0.00398 0.01271 -0.01463
F27 -0.07731 0.00463 -0.03657
F28 0.00292 -0.00127 0.00036
F29 0.00543 -0.00271 0.00146
F30 -0.00191 0.00002 0.00000
F31 -0.00231 0.00405 0.00096
F32 -0.00347 -0.00152 -0.00282
F33 -0.05834 0.03282 0.00613
F34 -0.00107 -0.00115 -0.00030
F35 0.00259 -0.00297 0.00016
F36 0.00185 0.01796 0.00494
Na1 -0.00058 -0.00356 -0.00017
Na2 0.01526 0.00856 -0.00688
Na3 -0.00447 0.00028 -0.00235
Na4 0.01374 0.00343 0.01128
Na5 -0.02697 -0.00145 0.00067
Na6 0.00542 0.00087 -0.00013
Na7 -0.00344 0.00967 0.01054
Si1 -0.00831 0.00257 -0.00317
Si2 0.00397 0.00442 -0.00425
Si3 0.00687 0.00204 0.00529
Si4 -0.06669 -0.04583 0.01997
Si5 0.53709 0.00408 -0.03775
Si6 -0.00222 -0.00370 -0.00489
K1 -0.00126 -0.01007 -0.00491
K2 0.00776 -0.00165 -0.00018
K3 -0.00338 -0.00097 -0.00103

Si5 moved by -0.00225 0.01483 -0.00002
Li1 0.00093 -0.00563 0.00439
Li2 -0.00131 0.00015 -0.00268
Li3 -0.00126 0.00187 0.00383
Li4 0.00055 0.00120 -0.00276
Li5 0.00068 -0.00062 0.00039
Li6 -0.00033 0.00060 -0.00254
Li7 -0.00033 0.00290 -0.00219
Li8 0.00076 0.00321 -0.00224
O1 0.02344 0.07384 -0.02254
O2 -0.00237 -0.00083 -0.00320
O3 -0.00001 -0.01108 0.00021
F1 -0.00007 -0.00345 0.00173
F2 -0.00043 -0.00042 0.00256
F3 -0.00010 -0.00190 0.00018
F4 -0.00005 -0.00090 -0.00232
F5 -0.00268 0.05706 -0.00288
F6 -0.00082 -0.00633 -0.00058
F7 -0.03202 0.12301 0.02010
F8 0.00052 0.00103 -0.00014
F9 0.00046 -0.00620 -0.00994
F10 -0.00578 0.00354 0.00353
F11 0.00113 -0.00451 -0.00050
F12 -0.00016 -0.01775 0.00594
F13 -0.00204 0.00270 -0.00310
F14 -0.01781 0.05717 -0.01107
F15 0.00167 0.00094 -0.00470
F16 0.00084 -0.01213 -0.00180
F17 0.00058 -0.00709 0.00269
F18 0.00070 0.00117 -0.00205
F19 0.00081 -0.00069 0.00152
F20 0.00005 0.00255 0.00120
F21 0.00081 -0.00130 0.00455
F22 0.00020 0.00006 0.00473
F23 -0.00014 -0.00146 0.00207
F24 0.00002 0.00162 -0.00089
F25 -0.00113 -0.00325 -0.00053
F26 -0.00054 -0.00023 0.00269
F27 -0.01155 0.05371 -0.00518
F28 0.00047 -0.00095 -0.00277
F29 0.00406 -0.00340 -0.00025
F30 -0.00002 -0.00506 0.00004
F31 -0.00484 -0.00084 -0.01139
F32 0.00014 0.00174 0.00111
F33 -0.04694 0.23608 0.03446
F34 0.00160 -0.00907 -0.00378
F35 0.00390 -0.00600 0.00171
F36 -0.00723 -0.00079 0.00414
Na1 0.00020 0.00327 -0.00157
Na2 -0.00301 0.01472 -0.02771
Na3 -0.00065 -0.00098 -0.00147
Na4 -0.00159 -0.01046 0.02029
Na5 0.00048 -0.00669 0.00035
Na6 0.00517 0.01693 0.00466
Na7 -0.01113 -0.00562 0.01413
Si1 -0.00191 0.02151 -0.00029
Si2 -0.00248 0.03424 -0.00187
Si3 0.00057 0.00396 0.00990
Si4 0.02295 0.00295 -0.01401
Si5 0.07776 -0.61294 -0.00990
Si6 0.00127 0.00035 0.01241
K1 0.00955 0.00489 0.00993
K2 0.00121 0.01325 -0.01723
K3 -0.00266 0.00630 0.00059

Si5 moved by 0.00225 -0.01483 0.00002
Li1 -0.00115 0.00815 -0.00301
Li2 0.00047 0.00080 0.00254
Li3 -0.00030 0.00025 -0.00432
Li4 0.00088 0.00028 0.00483
Li5 0.00098 0.00122 0.00010
Li6 -0.00165 -0.00022 0.00246
Li7 0.00013 -0.00251 0.00205
Li8 0.00118 -0.00251 0.00176
O1 -0.02373 -0.07391 0.02133
O2 -0.00210 -0.00008 0.00613
O3 0.00105 0.00961 0.00202
F1 0.00439 0.00357 0.00075
F2 0.00137 0.00169 -0.00221
F3 -0.00204 0.00368 -0.00036
F4 -0.00024 -0.00304 0.00185
F5 0.00123 -0.05707 0.00464
F6 -0.00065 0.00518 -0.00009
F7 0.03790 -0.13811 -0.02249
F8 0.00237 0.00065 0.00706
F9 -0.00107 0.00603 0.00725
F10 0.00769 -0.00290 -0.00692
F11 0.00092 0.00428 0.00036
F12 -0.00206 0.01727 -0.00440
F13 0.00334 -0.00265 0.00417
F14 0.01610 -0.05880 0.01047
F15 -0.00111 -0.00102 0.00385
F16 -0.00313 0.01305 0.00391
F17 -0.00064 0.00574 -0.00026
F18 0.00156 0.00358 0.00037
F19 0.00074 0.00122 -0.00074
F20 -0.00076 -0.00350 -0.00089
F21 -0.00024 0.00141 -0.00382
F22 -0.00133 -0.00026 -0.00457
F23 -0.00061 -0.00002 -0.00313
F24 -0.00061 -0.00086 0.00087
F25 0.00019 0.00385 -0.00130
F26 0.00075 0.00031 -0.00423
F27 0.01229 -0.05419 0.00922
F28 0.00254 -0.00223 0.00167
F29 -0.00309 0.00387 0.00072
F30 -0.00054 0.00512 -0.00085
F31 0.00320 0.00073 0.00709
F32 -0.00073 -0.00109 -0.00115
F33 0.04176 -0.21351 -0.02848
F34 -0.00120 0.01010 0.00405
F35 -0.00411 0.00527 -0.00061
F36 0.00738 0.00351 -0.00412
Na1 -0.00042 -0.00491 0.00042
Na2 0.00314 -0.01567 0.02828
Na3 -0.00057 0.00023 0.00290
Na4 0.00158 0.00850 -0.02012
Na5 -0.00088 0.00738 -0.00098
Na6 -0.00396 -0.01872 -0.00476
Na7 0.01077 0.00584 -0.01430
Si1 0.00451 -0.01643 -0.00184
Si2 0.00175 -0.03498 -0.00319
Si3 0.00170 -0.00708 -0.00588
Si4 -0.02096 -0.00544 0.01374
Si5 -0.07999 0.60478 0.00283
Si6 -0.00291 -0.00204 -0.01373
K1 -0.01057 -0.00386 -0.01050
K2 -0.00309 -0.01156 0.01494
K3 0.00267 -0.00802 -0.00145

Si5 moved by -0.00005 -0.00699 0.01327
Li1 0.01413 0.01587 0.00073
Li2 0.00172 -0.00331 0.00710
Li3 -0.00117 0.00367 0.00232
Li4 0.00053 -0.00274 0.00982
Li5 0.00005 0.00201 0.00504
Li6 -0.00202 -0.00310 0.00748
Li7 0.00013 -0.00414 0.00345
Li8 0.00122 -0.00163 0.00220
O1 -0.09115 -0.06805 0.12286
O2 0.00054 -0.00525 -0.00195
O3 0.00126 0.00422 0.00407
F1 0.00679 0.00582 0.00477
F2 0.00297 0.00488 0.00044
F3 -0.00200 0.00217 -0.00381
F4 -0.00088 -0.00628 -0.00375
F5 -0.02199 -0.03408 0.06748
F6 -0.00055 0.00155 -0.00055
F7 0.00474 -0.03798 0.04829
F8 0.00075 -0.00198 0.00029
F9 -0.00013 -0.00187 -0.00152
F10 0.01234 0.00007 -0.00935
F11 0.00040 0.00227 0.00259
F12 -0.00135 0.00671 0.00109
F13 0.01355 -0.00103 0.02223
F14 0.05034 -0.03101 0.09941
F15 0.00089 -0.00260 -0.00335
F16 -0.00266 0.00536 0.00495
F17 -0.00029 0.00366 0.00169
F18 0.00061 0.00034 -0.00263
F19 0.00081 0.00247 -0.00447
F20 -0.00366 -0.00180 -0.00489
F21 -0.00044 0.00565 -0.00698
F22 -0.00178 0.00463 -0.00962
F23 -0.00071 0.00176 -0.00557
F24 0.00092 -0.00122 -0.00678
F25 0.00031 0.00171 -0.00416
F26 0.00282 0.00937 -0.01156
F27 0.03013 -0.03214 0.09494
F28 0.00160 -0.00439 -0.00268
F29 0.00018 -0.00130 0.00508
F30 -0.00050 0.00330 -0.00175
F31 -0.00106 -0.00720 -0.00465
F32 -0.00013 -0.00364 -0.00958
F33 0.00993 -0.07522 0.03970
F34 -0.00005 0.00169 0.00203
F35 -0.00319 0.00503 0.00328
F36 0.00410 0.01677 0.00677
Na1 -0.00026 -0.00530 0.00153
Na2 0.00628 -0.03122 0.01866
Na3 0.00100 -0.00099 0.00885
Na4 -0.00691 0.02127 0.01620
Na5 -0.00630 0.00288 -0.01202
Na6 0.00027 -0.00444 -0.00485
Na7 -0.00377 0.01392 0.00126
Si1 0.00069 -0.00871 -0.01316
Si2 0.00063 -0.01303 -0.00592
Si3 -0.00001 0.00472 0.01516
Si4 -0.04925 -0.03968 0.00016
Si5 0.03237 0.28617 -0.50414
Si6 -0.00074 0.01006 0.00881
K1 -0.00082 0.00838 -0.00514
K2 -0.00103 -0.01930 0.00746
K3 -0.00010 -0.00381 -0.00343

Si5 moved by 0.00005 0.00699 -0.01327
Li1 -0.01443 -0.01348 0.00060
Li2 -0.00258 0.00426 -0.00725
Li3 -0.00038 -0.00156 -0.00286
Li4 0.00088 0.00423 -0.00771
Li5 0.00162 -0.00143 -0.00457
Li6 0.00005 0.00346 -0.00760
Li7 -0.00034 0.00451 -0.00362
Li8 0.00073 0.00233 -0.00264
O1 0.08053 0.06331 -0.11748
O2 -0.00500 0.00432 0.00487
O3 -0.00025 -0.00569 -0.00183
F1 -0.00250 -0.00572 -0.00233
F2 -0.00202 -0.00358 -0.00007
F3 -0.00015 -0.00041 0.00360
F4 0.00060 0.00238 0.00329
F5 0.02646 0.03652 -0.07051
F6 -0.00089 -0.00268 -0.00008
F7 -0.00440 0.04051 -0.04559
F8 0.00214 0.00366 0.00664
F9 -0.00048 0.00167 -0.00124
F10 -0.01043 0.00057 0.00598
F11 0.00164 -0.00249 -0.00273
F12 -0.00086 -0.00727 0.00051
F13 -0.01213 0.00117 -0.02114
F14 -0.04510 0.02932 -0.09330
F15 -0.00034 0.00249 0.00249
F16 0.00037 -0.00439 -0.00284
F17 0.00023 -0.00502 0.00073
F18 0.00165 0.00440 0.00094
F19 0.00074 -0.00193 0.00527
F20 0.00297 0.00085 0.00520
F21 0.00099 -0.00550 0.00771
F22 0.00067 -0.00486 0.00982
F23 -0.00004 -0.00325 0.00449
F24 -0.00153 0.00202 0.00681
F25 -0.00124 -0.00113 0.00229
F26 -0.00254 -0.00922 0.01003
F27 -0.03604 0.03176 -0.09986
F28 0.00140 0.00123 0.00158
F29 0.00075 0.00179 -0.00462
F30 -0.00008 -0.00320 0.00099
F31 -0.00061 0.00711 0.00027
F32 -0.00045 0.00422 0.00943
F33 -0.00983 0.07230 -0.03889
F34 0.00045 -0.00060 -0.00172
F35 0.00297 -0.00575 -0.00223
F36 -0.00402 -0.01394 -0.00664
Na1 0.00004 0.00364 -0.00273
Na2 -0.00602 0.02982 -0.01824
Na3 -0.00220 0.00026 -0.00740
Na4 0.00700 -0.02365 -0.01606
Na5 0.00596 -0.00214 0.01143
Na6 0.00098 0.00282 0.00482
Na7 0.00346 -0.01357 -0.00161
Si1 0.00197 0.01376 0.01111
Si2 -0.00132 0.01223 0.00074
Si3 0.00228 -0.00771 -0.01100
Si4 0.05086 0.03675 -0.00041
Si5 -0.03010 -0.28362 0.49774
Si6 -0.00091 -0.01178 -0.01009
K1 -0.00031 -0.00738 0.00445
K2 -0.00086 0.02114 -0.00963
K3 0.00008 0.00209 0.00259

Si6 moved by 0.01500 -0.00001 0.00002
Li1 -0.01444 -0.00525 -0.01329
Li2 -0.00420 -0.00159 0.00070
Li3 0.02192 0.01926 -0.01329
Li4 -0.00275 -0.00322 0.00097
Li5 0.01643 -0.01945 0.00383
Li6 0.00105 0.00263 -0.00044
Li7 0.00175 -0.00034 0.00089
Li8 -0.00894 0.00303 -0.00327
O1 0.00136 0.00025 0.00036
O2 0.18384 -0.05125 -0.02440
O3 0.00405 0.00019 0.00308
F1 0.00200 0.00004 0.00118
F2 0.00091 0.00058 0.00027
F3 -0.01172 0.00299 -0.00163
F4 0.05860 0.02671 -0.00581
F5 -0.00202 -0.00062 0.00059
F6 -0.00414 -0.00128 -0.00123
F7 0.00003 -0.00083 -0.00046
F8 0.06694 0.00471 0.04573
F9 -0.01977 -0.00225 -0.01630
F10 0.00327 -0.00082 -0.00227
F11 0.00182 0.00036 -0.00086
F12 -0.00193 -0.00001 0.00063
F13 0.00235 -0.00024 0.00351
F14 -0.00171 -0.00161 -0.00030
F15 -0.02851 -0.00337 0.00569
F16 -0.00239 0.00029 0.00172
F17 0.00243 -0.00169 0.00403
F18 0.06744 0.03993 -0.00983
F19 0.00212 0.00587 -0.00239
F20 -0.00021 0.01025 0.00471
F21 -0.00175 -0.00040 0.00020
F22 0.00091 -0.00087 -0.00040
F23 0.00345 -0.00275 -0.00107
F24 -0.01097 -0.00345 -0.00095
F25 -0.00032 0.01557 -0.01391
F26 0.00168 0.00055 -0.00006
F27 0.00145 -0.00148 0.00060
F28 0.12170 -0.02500 -0.01450
F29 0.00200 0.00118 -0.00179
F30 -0.00110 -0.00133 0.00170
F31 0.05270 -0.00195 0.00433
F32 -0.01046 0.01884 0.00578
F33 -0.00062 -0.00116 0.00045
F34 -0.00229 -0.00453 0.00741
F35 0.00167 0.00031 0.00003
F36 0.00155 0.00132 -0.00047
Na1 -0.00325 -0.00198 -0.00073
Na2 0.00077 -0.00057 -0.00032
Na3 0.00372 0.00745 0.00365
Na4 0.00922 0.00930 0.01028
Na5 0.00048 -0.00019 -0.00157
Na6 -0.00099 -0.00289 0.00601
Na7 -0.00689 -0.00196 -0.01070
Si1 -0.00382 0.00128 -0.00111
Si2 0.00266 0.00409 -0.00778
Si3 0.09057 -0.04457 0.02164
Si4 -0.00499 -0.00045 -0.00215
Si5 0.00036 0.00277 -0.00174
Si6 -0.59341 0.00774 0.01431
K1 0.00654 0.00101 0.00520
K2 0.00027 0.00006 -0.00018
K3 0.00366 0.00074 -0.00438

Si6 moved by -0.01500 0.00001 -0.00002
Li1 0.01434 0.00766 0.01464
Li2 0.00338 0.00255 -0.00086
Li3 -0.02326 -0.01681 0.01252
Li4 0.00415 0.00467 0.00111
Li5 -0.01486 0.02022 -0.00335
Li6 -0.00306 -0.00225 0.00033
Li7 -0.00196 0.00073 -0.00105
Li8 0.01082 -0.00229 0.00279
O1 -0.00252 -0.00126 -0.00094
O2 -0.16750 0.04234 0.02329
O3 -0.00301 -0.00167 -0.00083
F1 0.00230 0.00005 0.00127
F2 0.00003 0.00073 0.00009
F3 0.00957 -0.00114 0.00141
F4 -0.05901 -0.03017 0.00528
F5 0.00104 0.00086 0.00076
F6 0.00270 0.00012 0.00060
F7 0.00057 0.00252 0.00310
F8 -0.06360 -0.00308 -0.03922
F9 0.01908 0.00213 0.01347
F10 -0.00128 0.00143 -0.00119
F11 0.00021 -0.00060 0.00071
F12 -0.00026 -0.00055 0.00093
F13 -0.00100 0.00036 -0.00243
F14 0.00100 -0.00023 0.00074
F15 0.02935 0.00341 -0.00658
F16 0.00009 0.00066 0.00042
F17 -0.00250 0.00031 -0.00157
F18 -0.06501 -0.03626 0.00839
F19 -0.00061 -0.00538 0.00320
F20 -0.00050 -0.01124 -0.00440
F21 0.00233 0.00053 0.00055
F22 -0.00204 0.00068 0.00056
F23 -0.00419 0.00123 -0.00001
F24 0.01039 0.00413 0.00096
F25 -0.00058 -0.01481 0.01194
F26 -0.00148 -0.00038 -0.00151
F27 -0.00145 0.00117 0.00245
F28 -0.13311 0.02854 0.01744
F29 -0.00106 -0.00071 0.00223
F30 0.00057 0.00139 -0.00251
F31 -0.05452 0.00177 -0.00921
F32 0.00985 -0.01816 -0.00584
F33 0.00067 -0.00129 -0.00020
F34 0.00270 0.00552 -0.00704
F35 -0.00191 -0.00103 0.00105
F36 -0.00150 0.00149 0.00058
Na1 0.00306 0.00031 -0.00043
Na2 -0.00071 -0.00022 0.00040
Na3 -0.00487 -0.00822 -0.00218
Na4 -0.00923 -0.01128 -0.00989
Na5 -0.00083 0.00094 0.00095
Na6 0.00215 0.00124 -0.00604
Na7 0.00652 0.00222 0.01034
Si1 0.00647 0.00381 -0.00100
Si2 -0.00341 -0.00476 0.00259
Si3 -0.08750 0.04083 -0.01762
Si4 0.00716 -0.00234 0.00183
Si5 -0.00249 -0.00194 -0.00443
Si6 0.58386 -0.00763 -0.01442
K1 -0.00759 0.00003 -0.00589
K2 -0.00219 0.00153 -0.00192
K3 -0.00363 -0.00248 0.00358

Si6 moved by -0.00225 0.01483 -0.00002
Li1 -0.00264 0.00658 0.02344
Li2 -0.00298 0.01382 0.00083
Li3 0.01754 -0.01780 -0.00733
Li4 -0.00207 0.01020 0.00266
Li5 -0.01176 0.00963 -0.00061
Li6 0.00364 0.00954 -0.00227
Li7 -0.00165 0.00455 -0.00224
Li8 -0.00518 0.02145 -0.01379
O1 0.00066 -0.00129 -0.00495
O2 -0.07061 0.08533 0.01023
O3 0.00335 0.00084 0.00747
F1 0.00126 -0.00247 0.00256
F2 0.00025 -0.00123 0.00023
F3 -0.00406 0.00137 0.00078
F4 0.01153 0.14039 -0.01759
F5 -0.00068 -0.00104 -0.00207
F6 -0.00014 0.00034 0.00277
F7 -0.00027 0.00135 -0.00103
F8 -0.00249 0.05577 0.01389
F9 0.00805 0.00855 0.01003
F10 0.00291 -0.00393 -0.00755
F11 0.00001 0.00052 0.00409
F12 -0.00169 -0.00076 0.00369
F13 0.00025 0.00034 -0.00481
F14 -0.00125 -0.00126 -0.00270
F15 0.01344 0.00555 -0.00473
F16 -0.00159 0.00101 0.00344
F17 0.00073 -0.00559 0.01265
F18 0.03199 0.13712 -0.02559
F19 0.00604 -0.01019 0.00476
F20 0.00391 -0.00944 -0.00585
F21 -0.00088 -0.00593 0.00001
F22 -0.00035 -0.01144 -0.00057
F23 0.00231 -0.01629 -0.00168
F24 -0.00624 -0.00025 0.00063
F25 0.00700 -0.00392 0.00490
F26 0.00085 -0.00317 -0.00134
F27 -0.00314 -0.00171 -0.00632
F28 -0.05494 0.06633 0.00938
F29 0.00053 0.00056 0.00024
F30 -0.00405 -0.00108 0.00792
F31 -0.00938 0.05394 0.00347
F32 0.00351 -0.00495 -0.00366
F33 0.00010 -0.00262 -0.00199
F34 -0.00060 0.00512 0.00137
F35 0.00060 -0.00332 0.00288
F36 0.00002 0.00180 -0.00038
Na1 -0.00158 0.00398 -0.00993
Na2 0.00026 0.00201 0.00082
Na3 0.00761 0.01260 0.00943
Na4 0.01025 -0.00510 0.00977
Na5 -0.00068 0.00287 0.00303
Na6 -0.00017 -0.00579 -0.00610
Na7 -0.00238 -0.00172 0.01089
Si1 -0.00016 0.00751 -0.01324
Si2 0.00119 -0.00541 -0.01572
Si3 -0.04120 0.00507 -0.00447
Si4 -0.00044 0.00433 0.00798
Si5 0.00155 0.00168 0.00979
Si6 0.09448 -0.55276 -0.01148
K1 -0.00074 -0.00304 -0.00031
K2 -0.00083 0.00603 -0.00166
K3 0.00109 -0.00459 -0.00414

Si6 moved by 0.00225 -0.01483 0.00002
Li1 0.00236 -0.00425 -0.02188
Li2 0.00214 -0.01281 -0.00097
Li3 -0.01902 0.01980 0.00677
Li4 0.00354 -0.00873 -0.00060
Li5 0.01326 -0.00907 0.00110
Li6 -0.00561 -0.00916 0.00215
Li7 0.00141 -0.00416 0.00205
Li8 0.00710 -0.02095 0.01348
O1 -0.00184 0.00028 0.00437
O2 0.06957 -0.08674 -0.00799
O3 -0.00234 -0.00232 -0.00524
F1 0.00305 0.00257 -0.00012
F2 0.00069 0.00254 0.00015
F3 0.00190 0.00037 -0.00098
F4 -0.00663 -0.13012 0.01426
F5 -0.00030 0.00129 0.00341
F6 -0.00129 -0.00147 -0.00340
F7 0.00085 0.00037 0.00369
F8 0.00596 -0.05371 -0.00497
F9 -0.00864 -0.00876 -0.01271
F10 -0.00094 0.00456 0.00415
F11 0.00204 -0.00075 -0.00424
F12 -0.00051 0.00020 -0.00211
F13 0.00110 -0.00020 0.00591
F14 0.00053 -0.00059 0.00314
F15 -0.01278 -0.00565 0.00383
F16 -0.00071 -0.00006 -0.00131
F17 -0.00078 0.00425 -0.01028
F18 -0.03584 -0.14672 0.02789
F19 -0.00442 0.01066 -0.00391
F20 -0.00453 0.00847 0.00613
F21 0.00147 0.00606 0.00075
F22 -0.00082 0.01121 0.00073
F23 -0.00305 0.01486 0.00059
F24 0.00564 0.00106 -0.00062
F25 -0.00805 0.00446 -0.00675
F26 -0.00066 0.00333 -0.00020
F27 0.00310 0.00139 0.00930
F28 0.05394 -0.06828 -0.00938
F29 0.00042 -0.00008 0.00019
F30 0.00346 0.00115 -0.00868
F31 0.00750 -0.05416 -0.00869
F32 -0.00415 0.00551 0.00357
F33 -0.00006 0.00015 0.00222
F34 0.00101 -0.00404 -0.00109
F35 -0.00085 0.00261 -0.00183
F36 0.00002 0.00102 0.00051
Na1 0.00137 -0.00560 0.00868
Na2 -0.00019 -0.00278 -0.00076
Na3 -0.00893 -0.01341 -0.00800
Na4 -0.01020 0.00288 -0.00946
Na5 0.00031 -0.00212 -0.00363
Na6 0.00139 0.00419 0.00605
Na7 0.00209 0.00207 -0.01120
Si1 0.00282 -0.00245 0.01120
Si2 -0.00188 0.00464 0.01053
Si3 0.04389 -0.00789 0.00852
Si4 0.00263 -0.00713 -0.00838
Si5 -0.00361 -0.00086 -0.01592
Si6 -0.09533 0.55049 0.00734
K1 -0.00033 0.00407 -0.00029
K2 -0.00108 -0.00441 -0.00044
K3 -0.00108 0.00288 0.00327

Si6 moved by -0.00005 -0.00699 0.01327
Li1 -0.00999 0.02116 0.00080
Li2 0.00175 -0.00537 -0.00315
Li3 -0.02301 0.00273 0.00019
Li4 0.00273 -0.00255 -0.00102
Li5 0.00410 0.00018 -0.00599
Li6 -0.00422 -0.00580 -0.00022
Li7 0.00053 -0.00314 0.00117
Li8 0.00624 -0.01811 0.00634
O1 0.00015 -0.00386 -0.00410
O2 -0.00048 -0.03376 0.05917
O3 -0.00152 0.00281 -0.00827
F1 0.00222 0.00293 -0.00288
F2 0.00157 0.00095 -0.00274
F3 0.00254 0.00059 0.00310
F4 -0.01063 -0.07711 0.05911
F5 -0.00166 -0.00185 0.00014
F6 -0.00082 0.00177 -0.00288
F7 -0.00145 -0.00447 -0.00403
F8 0.03633 -0.01399 0.15508
F9 -0.00129 0.00033 0.00640
F10 0.00263 -0.00462 -0.00434
F11 0.00223 0.00252 -0.00772
F12 -0.00064 0.00335 -0.00399
F13 0.00163 -0.00220 -0.00429
F14 -0.00208 -0.00358 -0.00227
F15 -0.00317 -0.00378 0.00524
F16 -0.00050 0.00191 -0.00312
F17 -0.00056 0.01020 -0.01136
F18 -0.03046 -0.09538 0.06564
F19 -0.00330 0.00724 0.00123
F20 -0.00014 -0.00202 0.00420
F21 0.00109 0.00309 0.00087
F22 -0.00109 0.00612 0.00195
F23 -0.00255 0.00862 0.00211
F24 0.00561 0.00156 0.00362
F25 -0.00813 -0.00036 0.00520
F26 -0.00008 0.00084 -0.00293
F27 -0.00182 -0.00648 -0.00145
F28 -0.00155 -0.02472 0.04899
F29 0.00075 0.00371 -0.00894
F30 0.00226 0.00312 -0.00601
F31 0.00687 -0.02264 0.08102
F32 0.00016 -0.00168 0.00293
F33 -0.00017 -0.00425 -0.00270
F34 0.00367 0.00378 -0.00574
F35 -0.00043 0.00263 -0.00369
F36 0.00148 -0.00040 -0.00712
Na1 0.00092 -0.00980 0.00728
Na2 0.00033 -0.00138 0.00222
Na3 -0.00403 -0.00293 -0.00896
Na4 0.00568 0.00938 -0.00924
Na5 -0.00031 0.00214 0.00182
Na6 0.00927 -0.00765 0.01535
Na7 -0.01076 0.01064 0.00761
Si1 0.00236 -0.01352 0.02455
Si2 -0.00254 -0.00984 0.01490
Si3 0.00944 0.00598 -0.02102
Si4 -0.00241 0.00505 0.01273
Si5 0.00139 0.01193 0.00669
Si6 0.01336 0.25256 -0.47119
K1 0.00822 0.00148 0.00717
K2 -0.00086 -0.00141 -0.00013
K3 -0.00479 -0.00265 0.00662

Si6 moved by 0.00005 0.00699 -0.01327
Li1 0.00969 -0.01866 0.00043
Li2 -0.00258 0.00633 0.00301
Li3 0.02166 -0.00061 -0.00058
Li4 -0.00130 0.00405 0.00311
Li5 -0.00243 0.00034 0.00651
Li6 0.00224 0.00617 0.00014
Li7 -0.00076 0.00354 -0.00132
Li8 -0.00430 0.01865 -0.00685
O1 -0.00133 0.00284 0.00350
O2 -0.00648 0.03371 -0.05576
O3 0.00250 -0.00429 0.01051
F1 0.00211 -0.00280 0.00535
F2 -0.00063 0.00035 0.00309
F3 -0.00469 0.00118 -0.00327
F4 0.01238 0.07897 -0.06018
F5 0.00067 0.00209 0.00123
F6 -0.00063 -0.00292 0.00223
F7 0.00203 0.00614 0.00667
F8 -0.03827 0.01305 -0.16191
F9 0.00069 -0.00052 -0.00902
F10 -0.00065 0.00523 0.00087
F11 -0.00018 -0.00275 0.00758
F12 -0.00157 -0.00391 0.00555
F13 -0.00026 0.00231 0.00539
F14 0.00136 0.00174 0.00269
F15 0.00379 0.00369 -0.00615
F16 -0.00181 -0.00096 0.00527
F17 0.00050 -0.01144 0.01371
F18 0.02972 0.09272 -0.06628
F19 0.00488 -0.00674 -0.00047
F20 -0.00056 0.00113 -0.00384
F21 -0.00051 -0.00298 -0.00014
F22 -0.00005 -0.00632 -0.00180
F23 0.00180 -0.01013 -0.00316
F24 -0.00619 -0.00076 -0.00363
F25 0.00709 0.00093 -0.00694
F26 0.00027 -0.00070 0.00134
F27 0.00181 0.00614 0.00449
F28 0.00618 0.02089 -0.05055
F29 0.00019 -0.00322 0.00944
F30 -0.00285 -0.00308 0.00521
F31 -0.00662 0.02417 -0.07633
F32 -0.00072 0.00220 -0.00302
F33 0.00021 0.00180 0.00294
F34 -0.00332 -0.00274 0.00605
F35 0.00016 -0.00330 0.00480
F36 -0.00142 0.00317 0.00718
Na1 -0.00114 0.00824 -0.00848
Na2 -0.00026 0.00062 -0.00212
Na3 0.00281 0.00220 0.01042
Na4 -0.00566 -0.01151 0.00943
Na5 -0.00005 -0.00141 -0.00246
Na6 -0.00793 0.00599 -0.01525
Na7 0.01054 -0.01048 -0.00792
Si1 0.00031 0.01849 -0.02667
Si2 0.00191 0.00916 -0.02006
Si3 -0.00713 -0.00891 0.02485
Si4 0.00456 -0.00777 -0.01300
Si5 -0.00346 -0.01108 -0.01285
Si6 -0.01058 -0.25175 0.47422
K1 -0.00936 -0.00048 -0.00780
K2 -0.00105 0.00301 -0.00201
K3 0.00474 0.00094 -0.00746

K1 moved by 0.01500 -0.00001 0.00002
Li1 0.00041 0.00150 0.00110
Li2 -0.00007 0.00058 -0.00004
Li3 0.00278 -0.00042 -0.00418
Li4 0.00141 0.00100 0.00100
Li5 -0.00066 0.00050 0.00026
Li6 -0.00069 -0.00011 -0.00037
Li7 -0.00125 -0.00049 -0.00045
Li8 0.00163 0.00029 -0.00047
O1 -0.00381 -0.00307 0.00036
O2 -0.00741 0.00027 0.00160
O3 -0.00676 -0.00228 -0.00099
F1 0.00344 -0.00021 0.00447
F2 0.00087 0.00113 0.00020
F3 -0.00043 0.00011 0.00070
F4 -0.00203 -0.00315 -0.00122
F5 0.00147 -0.00029 -0.00073
F6 0.00204 0.00052 0.00011
F7 0.00017 0.00030 0.00091
F8 0.00560 0.00011 0.00340
F9 -0.00065 -0.00003 -0.00070
F10 -0.00091 0.00273 -0.00087
F11 0.00511 0.00546 -0.00217
F12 -0.00195 0.00079 0.00037
F13 0.00010 0.00043 0.00061
F14 0.00187 -0.00108 0.00053
F15 0.00185 -0.00019 -0.00212
F16 -0.00032 0.00165 0.00053
F17 -0.00099 -0.00159 0.00209
F18 0.00057 0.00331 -0.00253
F19 0.00159 -0.00063 0.00005
F20 -0.00033 -0.00039 0.00028
F21 0.00070 0.00037 0.00061
F22 -0.00108 -0.00025 -0.00003
F23 -0.00069 -0.00056 -0.00042
F24 -0.00027 0.00113 0.00100
F25 -0.00112 0.00021 -0.00063
F26 -0.00063 0.00001 -0.00071
F27 -0.00093 -0.00123 0.00006
F28 0.00248 -0.00236 -0.00257
F29 0.00044 -0.00194 0.00233
F30 -0.00192 0.00172 -0.00002
F31 -0.00153 -0.00017 -0.00268
F32 -0.00125 -0.00043 0.00086
F33 0.00344 -0.00334 0.00042
F34 0.00399 0.00219 -0.00171
F35 -0.00211 -0.00072 0.00214
F36 -0.00037 0.00073 -0.00012
Na1 0.00149 0.00208 -0.00015
Na2 0.00016 -0.00003 -0.00004
Na3 -0.00189 -0.00156 0.00132
Na4 0.00028 -0.00089 0.00028
Na5 -0.00015 -0.00211 -0.00352
Na6 0.00138 -0.00066 0.00020
Na7 0.00852 0.00072 -0.00047
Si1 0.01314 0.01178 -0.01272
Si2 0.01114 -0.01579 0.00264
Si3 0.00498 0.00013 -0.00276
Si4 0.00466 -0.00207 -0.00134
Si5 -0.00030 0.01070 0.00206
Si6 0.00625 0.00002 0.00983
K1 -0.04887 -0.00439 0.00404
K2 -0.00117 0.00062 0.00077
K3 -0.00129 -0.00071 -0.00047

K1 moved by -0.01500 0.00001 -0.00002
Li1 -0.00066 0.00092 0.00023
Li2 -0.00077 0.00039 -0.00012
Li3 -0.00433 0.00255 0.00371
Li4 0.00002 0.00048 0.00108
Li5 0.00231 0.00008 0.00018
Li6 -0.00128 0.00050 0.00027
Li7 0.00103 0.00086 0.00029
Li8 0.00032 0.00041 0.00002
O1 0.00262 0.00207 -0.00094
O2 0.00291 -0.00118 0.00130
O3 0.00777 0.00076 0.00325
F1 0.00093 0.00031 -0.00200
F2 0.00009 0.00019 0.00015
F3 -0.00172 0.00166 -0.00090
F4 0.00174 -0.00078 0.00075
F5 -0.00248 0.00052 0.00208
F6 -0.00356 -0.00164 -0.00076
F7 0.00040 0.00137 0.00171
F8 -0.00224 0.00153 0.00391
F9 0.00003 -0.00014 -0.00201
F10 0.00290 -0.00208 -0.00257
F11 -0.00291 -0.00545 0.00185
F12 -0.00026 -0.00135 0.00119
F13 0.00126 -0.00030 0.00048
F14 -0.00262 -0.00077 -0.00013
F15 -0.00136 0.00007 0.00143
F16 -0.00209 -0.00062 0.00156
F17 0.00093 0.00025 0.00033
F18 0.00169 0.00145 0.00083
F19 -0.00002 0.00116 0.00075
F20 -0.00035 -0.00056 0.00006
F21 -0.00013 -0.00025 0.00014
F22 -0.00006 0.00003 0.00019
F23 -0.00006 -0.00092 -0.00065
F24 -0.00033 -0.00035 -0.00099
F25 0.00018 0.00039 -0.00122
F26 0.00082 0.00016 -0.00086
F27 0.00090 0.00090 0.00296
F28 0.00055 -0.00081 0.00146
F29 0.00088 0.00238 -0.00197
F30 0.00134 -0.00168 -0.00077
F31 -0.00013 0.00008 -0.00167
F32 0.00065 0.00105 -0.00095
F33 -0.00371 0.00075 -0.00042
F34 -0.00429 -0.00093 0.00210
F35 0.00186 0.00001 -0.00103
F36 0.00043 0.00208 0.00020
Na1 -0.00171 -0.00370 -0.00103
Na2 -0.00008 -0.00073 0.00012
Na3 0.00065 0.00081 0.00014
Na4 -0.00027 -0.00124 -0.00003
Na5 -0.00024 0.00286 0.00288
Na6 -0.00014 -0.00101 -0.00024
Na7 -0.00882 -0.00050 0.00020
Si1 -0.01050 -0.00656 0.01043
Si2 -0.01180 0.01530 -0.00787
Si3 -0.00264 -0.00321 0.00685
Si4 -0.00250 -0.00075 0.00103
Si5 -0.00167 -0.00990 -0.00819
Si6 -0.00787 -0.00173 -0.01103
K1 0.04794 0.00482 -0.00458
K2 -0.00073 0.00099 -0.00289
K3 0.00128 -0.00103 -0.00038

K1 moved by -0.00225 0.01483 -0.00002
Li1 0.00007 0.00150 0.00151
Li2 -0.00013 0.00104 0.00081
Li3 -0.00270 -0.00063 0.00268
Li4 0.00090 0.00182 0.00051
Li5 0.00115 0.00043 0.00326
Li6 -0.00131 0.00142 0.00094
Li7 0.00006 0.00432 0.00096
Li8 0.00105 0.00050 -0.00131
O1 -0.00329 -0.00287 -0.00089
O2 -0.00264 0.00082 0.00189
O3 0.00140 -0.00032 0.00257
F1 0.00188 0.00306 0.00262
F2 -0.00049 -0.00240 0.00051
F3 -0.00111 0.00064 0.00123
F4 0.00022 -0.00046 -0.00070
F5 -0.00108 -0.00003 -0.00272
F6 0.00104 0.00189 0.00065
F7 -0.00015 -0.00193 -0.00046
F8 0.00091 0.00327 0.00376
F9 -0.00029 0.00003 -0.00038
F10 0.00318 -0.00301 -0.00242
F11 0.00453 0.01182 -0.00227
F12 0.00012 -0.00380 0.00232
F13 0.00077 -0.00137 -0.00019
F14 -0.00270 0.00406 -0.00203
F15 -0.00037 0.00200 -0.00065
F16 -0.00074 0.00228 0.00163
F17 -0.00051 -0.00116 0.00350
F18 0.00150 0.00262 0.00017
F19 -0.00015 -0.00206 -0.00189
F20 -0.00037 -0.00036 -0.00117
F21 0.00049 -0.00259 0.00046
F22 -0.00058 -0.00067 -0.00014
F23 -0.00025 -0.00161 -0.00003
F24 0.00049 0.00008 -0.00223
F25 -0.00089 0.00008 0.00024
F26 0.00029 -0.00188 -0.00019
F27 -0.00093 -0.00039 0.00015
F28 0.00076 -0.00044 -0.00069
F29 -0.00044 0.00593 -0.00085
F30 0.00185 -0.00171 -0.00155
F31 -0.00102 0.00001 -0.00226
F32 -0.00100 0.00028 0.00163
F33 -0.00084 0.00210 -0.00041
F34 -0.00087 0.00466 -0.00050
F35 -0.00034 0.00076 0.00101
F36 0.00005 -0.00083 -0.00017
Na1 0.00219 0.00228 0.00009
Na2 0.00040 0.00332 -0.00025
Na3 -0.00157 0.00259 -0.00250
Na4 -0.00006 -0.00085 0.00139
Na5 -0.00252 0.00005 0.00371
Na6 0.00050 0.00053 -0.00083
Na7 -0.00042 -0.00212 -0.00047
Si1 0.00798 -0.00644 -0.00797
Si2 -0.01762 0.00824 -0.00637
Si3 0.00336 -0.00192 -0.00280
Si4 0.00112 0.00706 0.00078
Si5 0.00927 0.00487 0.00811
Si6 -0.00141 -0.00448 -0.00301
K1 0.00231 -0.04072 0.00547
K2 -0.00109 -0.00079 -0.00198
K3 0.00013 0.00139 -0.00233

K1 moved by 0.00225 -0.01483 0.00002
Li1 -0.00032 0.00092 -0.00018
Li2 -0.00070 -0.00007 -0.00096
Li3 0.00114 0.00271 -0.00320
Li4 0.00053 -0.00033 0.00158
Li5 0.00051 0.00013 -0.00279
Li6 -0.00068 -0.00104 -0.00104
Li7 -0.00028 -0.00392 -0.00110
Li8 0.00090 0.00020 0.00086
O1 0.00212 0.00184 0.00031
O2 -0.00184 -0.00175 0.00106
O3 -0.00037 -0.00114 -0.00033
F1 0.00245 -0.00294 -0.00017
F2 0.00143 0.00371 -0.00014
F3 -0.00102 0.00113 -0.00142
F4 -0.00050 -0.00344 0.00025
F5 0.00010 0.00025 0.00410
F6 -0.00267 -0.00249 -0.00123
F7 0.00073 0.00362 0.00310
F8 0.00199 -0.00157 0.00320
F9 -0.00032 -0.00020 -0.00231
F10 -0.00123 0.00365 -0.00102
F11 -0.00211 -0.01160 0.00183
F12 -0.00231 0.00324 -0.00075
F13 0.00058 0.00149 0.00130
F14 0.00183 -0.00657 0.00230
F15 0.00090 -0.00209 -0.00019
F16 -0.00167 -0.00118 0.00040
F17 0.00044 -0.00018 -0.00108
F18 0.00075 0.00211 -0.00185
F19 0.00168 0.00258 0.00266
F20 -0.00032 -0.00060 0.00151
F21 0.00010 0.00272 0.00028
F22 -0.00056 0.00044 0.00029
F23 -0.00051 0.00012 -0.00106
F24 -0.00108 0.00071 0.00224
F25 -0.00004 0.00052 -0.00209
F26 -0.00011 0.00205 -0.00138
F27 0.00091 0.00005 0.00287
F28 0.00224 -0.00272 -0.00039
F29 0.00139 -0.00545 0.00130
F30 -0.00240 0.00177 0.00076
F31 -0.00064 -0.00010 -0.00207
F32 0.00042 0.00032 -0.00172
F33 0.00090 -0.00461 0.00064
F34 0.00116 -0.00353 0.00078
F35 0.00010 -0.00146 0.00006
F36 0.00000 0.00364 0.00027
Na1 -0.00237 -0.00392 -0.00127
Na2 -0.00035 -0.00412 0.00034
Na3 0.00036 -0.00335 0.00401
Na4 0.00006 -0.00129 -0.00114
Na5 0.00217 0.00074 -0.00436
Na6 0.00073 -0.00220 0.00078
Na7 0.00015 0.00243 0.00019
Si1 -0.00534 0.01141 0.00587
Si2 0.01665 -0.00896 0.00115
Si3 -0.00106 -0.00110 0.00684
Si4 0.00109 -0.00986 -0.00111
Si5 -0.01146 -0.00397 -0.01435
Si6 -0.00025 0.00275 0.00162
K1 -0.00298 0.04117 -0.00544
K2 -0.00082 0.00240 -0.00012
K3 -0.00013 -0.00312 0.00145

K1 moved by -0.00005 -0.00699 0.01327
Li1 0.00000 0.00224 0.00187
Li2 -0.00043 0.00074 0.00056
Li3 -0.00314 0.00423 -0.00111
Li4 0.00037 -0.00060 0.00138
Li5 0.00084 0.00315 0.00134
Li6 -0.00117 0.00034 -0.00048
Li7 -0.00023 -0.00114 -0.00139
Li8 0.00067 -0.00105 0.00222
O1 -0.00063 -0.00094 0.00137
O2 -0.00024 -0.00080 -0.00058
O3 0.00163 0.00052 0.00218
F1 0.00555 0.00051 -0.00185
F2 0.00086 0.00217 0.00059
F3 -0.00139 0.00334 -0.00322
F4 -0.00110 -0.00418 -0.00068
F5 -0.00148 -0.00251 0.00080
F6 -0.00117 -0.00098 0.00245
F7 0.00029 0.00091 0.00189
F8 0.00410 -0.00075 0.00617
F9 0.00003 -0.00031 -0.00475
F10 -0.00044 0.00225 -0.00002
F11 -0.00334 -0.00965 0.00472
F12 -0.00161 0.00248 0.00100
F13 0.00080 0.00022 0.00097
F14 0.00126 -0.00316 0.00404
F15 -0.00044 -0.00094 0.00558
F16 -0.00280 0.00090 0.00485
F17 0.00101 0.00178 -0.00158
F18 0.00060 0.00379 -0.00310
F19 0.00081 -0.00047 0.00142
F20 -0.00017 -0.00182 -0.00086
F21 0.00030 0.00152 0.00060
F22 -0.00071 -0.00011 -0.00070
F23 -0.00045 0.00019 -0.00163
F24 0.00019 -0.00154 -0.00016
F25 0.00047 0.00179 -0.00326
F26 0.00008 0.00088 -0.00020
F27 -0.00065 -0.00128 0.00097
F28 0.00034 -0.00266 -0.00307
F29 0.00155 -0.00241 0.00281
F30 -0.00103 0.00063 0.00142
F31 -0.00130 -0.00044 -0.00436
F32 0.00143 0.00283 -0.00092
F33 0.00171 -0.00406 0.00284
F34 -0.00034 -0.00284 0.00487
F35 0.00134 -0.00033 -0.00094
F36 -0.00005 0.00262 0.00030
Na1 -0.00096 -0.00203 -0.00289
Na2 -0.00015 -0.00211 -0.00074
Na3 0.00068 -0.00469 0.00287
Na4 -0.00002 0.00010 0.00135
Na5 -0.00175 0.00390 0.00071
Na6 0.00054 -0.00211 0.00152
Na7 -0.00062 0.00080 -0.00347
Si1 -0.01288 -0.00048 0.00585
Si2 0.00961 -0.00643 -0.01186
Si3 -0.00637 -0.00863 0.01447
Si4 0.00175 -0.00501 -0.00276
Si5 -0.00188 0.00737 -0.00833
Si6 0.00386 0.00155 0.00755
K1 0.00556 0.02524 -0.03390
K2 0.00059 0.00100 0.00325
K3 0.00019 -0.00356 0.00197

K1 moved by 0.00005 0.00699 -0.01327
Li1 -0.00025 0.00019 -0.00052
Li2 -0.00040 0.00023 -0.00073
Li3 0.00157 -0.00209 0.00055
Li4 0.00106 0.00207 0.00070
Li5 0.00082 -0.00254 -0.00089
Li6 -0.00081 0.00004 0.00036
Li7 0.00001 0.00151 0.00123
Li8 0.00128 0.00174 -0.00268
O1 -0.00057 -0.00010 -0.00196
O2 -0.00420 -0.00014 0.00351
O3 -0.00062 -0.00199 0.00003
F1 -0.00125 -0.00038 0.00425
F2 0.00008 -0.00086 -0.00024
F3 -0.00074 -0.00155 0.00300
F4 0.00081 0.00025 0.00024
F5 0.00051 0.00276 0.00053
F6 -0.00030 -0.00013 -0.00311
F7 0.00029 0.00076 0.00072
F8 -0.00094 0.00243 0.00095
F9 -0.00064 0.00013 0.00203
F10 0.00241 -0.00164 -0.00341
F11 0.00582 0.01000 -0.00513
F12 -0.00059 -0.00304 0.00055
F13 0.00055 -0.00010 0.00011
F14 -0.00200 0.00127 -0.00363
F15 0.00060 0.00066 -0.00563
F16 0.00032 0.00027 -0.00298
F17 -0.00109 -0.00313 0.00399
F18 0.00163 0.00095 0.00141
F19 0.00074 0.00100 -0.00060
F20 -0.00052 0.00086 0.00120
F21 0.00028 -0.00138 0.00015
F22 -0.00043 -0.00010 0.00087
F23 -0.00031 -0.00166 0.00056
F24 -0.00077 0.00231 0.00018
F25 -0.00140 -0.00118 0.00141
F26 0.00011 -0.00073 -0.00137
F27 0.00062 0.00093 0.00203
F28 0.00264 -0.00052 0.00196
F29 -0.00058 0.00292 -0.00239
F30 0.00045 -0.00055 -0.00220
F31 -0.00037 0.00034 0.00000
F32 -0.00199 -0.00219 0.00084
F33 -0.00172 0.00154 -0.00266
F34 0.00077 0.00391 -0.00460
F35 -0.00161 -0.00037 0.00202
F36 0.00010 0.00018 -0.00022
Na1 0.00074 0.00037 0.00172
Na2 0.00022 0.00134 0.00082
Na3 -0.00188 0.00388 -0.00140
Na4 0.00002 -0.00222 -0.00109
Na5 0.00139 -0.00317 -0.00130
Na6 0.00070 0.00045 -0.00155
Na7 0.00034 -0.00050 0.00315
Si1 0.01572 0.00555 -0.00792
Si2 -0.01035 0.00568 0.00684
Si3 0.00854 0.00552 -0.01029
Si4 0.00042 0.00225 0.00245
Si5 -0.00015 -0.00644 0.00230
Si6 -0.00543 -0.00322 -0.00887
K1 -0.00684 -0.02488 0.03283
K2 -0.00253 0.00059 -0.00539
K3 -0.00019 0.00186 -0.00281

K2 moved by 0.01500 -0.00001 0.00002
Li1 0.00073 0.00196 0.00071
Li2 0.00334 0.00220 0.00223
Li3 -0.00124 0.00089 -0.00041
Li4 0.00155 0.00003 0.00439
Li5 0.00147 0.00009 0.00008
Li6 -0.00346 -0.00015 -0.00089
Li7 0.00032 0.00006 -0.00025
Li8 0.00611 -0.00167 0.00093
O1 -0.00051 -0.00102 0.00018
O2 -0.00229 0.00037 0.00086
O3 0.00019 0.00088 0.00370
F1 -0.00344 -0.00209 -0.00094
F2 0.00009 0.00045 0.00008
F3 0.00300 -0.00031 0.00050
F4 -0.00024 -0.00227 -0.00032
F5 0.00467 -0.00086 -0.00006
F6 -0.00035 -0.00062 -0.00036
F7 0.00131 0.00152 0.00129
F8 0.00110 0.00076 0.00328
F9 0.00084 0.00032 -0.00137
F10 0.00064 0.00037 -0.00178
F11 -0.00029 -0.00118 -0.00148
F12 -0.00048 -0.00013 0.00081
F13 0.00018 0.00001 0.00047
F14 0.00049 -0.00084 -0.00040
F15 0.00082 -0.00033 -0.00017
F16 0.00030 -0.00013 -0.00007
F17 -0.00351 -0.00035 0.00147
F18 0.00040 0.00223 -0.00088
F19 -0.00001 0.00003 0.00018
F20 -0.00288 -0.00074 0.00024
F21 0.00070 0.00039 0.00189
F22 0.00498 0.00191 0.00441
F23 -0.00403 -0.00048 -0.00158
F24 0.00010 0.00124 0.00073
F25 0.00280 0.00226 -0.00278
F26 -0.00023 0.00013 -0.00140
F27 0.00227 -0.00187 0.00309
F28 0.00116 -0.00162 -0.00055
F29 -0.00247 0.00024 0.00046
F30 0.00024 0.00018 -0.00015
F31 -0.00103 -0.00014 -0.00228
F32 0.00088 0.00106 -0.00050
F33 0.00296 -0.00144 -0.00147
F34 0.00073 0.00058 0.00031
F35 0.00354 0.00091 0.00234
F36 -0.00023 0.00135 -0.00008
Na1 0.00038 -0.00062 -0.00029
Na2 -0.00044 -0.00054 0.00008
Na3 0.00055 0.00031 -0.00071
Na4 -0.00122 -0.00177 -0.00015
Na5 0.00388 -0.00123 0.00067
Na6 0.00087 -0.00209 -0.00050
Na7 0.00003 0.00020 -0.00044
Si1 0.02136 0.00193 -0.00447
Si2 -0.00403 -0.00104 -0.00378
Si3 -0.00613 -0.00360 0.00409
Si4 0.00234 -0.00113 0.00035
Si5 -0.00976 0.00129 -0.00276
Si6 0.00043 -0.00054 -0.00037
K1 -0.00078 0.00035 0.00136
K2 -0.02858 0.00308 -0.00786
K3 -0.00002 0.00115 0.00027

K2 moved by -0.01500 0.00001 -0.00002
Li1 -0.00097 0.00045 0.00062
Li2 -0.00417 -0.00127 -0.00245
Li3 -0.00031 0.00123 -0.00011
Li4 -0.00008 0.00145 -0.00232
Li5 0.00017 0.00049 0.00037
Li6 0.00147 0.00056 0.00082
Li7 -0.00055 0.00032 0.00008
Li8 -0.00418 0.00243 -0.00143
O1 -0.00068 -0.00001 -0.00077
O2 -0.00220 -0.00129 0.00207
O3 0.00076 -0.00240 -0.00152
F1 0.00811 0.00221 0.00353
F2 0.00086 0.00086 0.00028
F3 -0.00515 0.00213 -0.00073
F4 -0.00005 -0.00166 -0.00014
F5 -0.00562 0.00099 0.00146
F6 -0.00108 -0.00052 -0.00027
F7 -0.00074 0.00016 0.00135
F8 0.00179 0.00091 0.00364
F9 -0.00145 -0.00048 -0.00135
F10 0.00133 0.00026 -0.00166
F11 0.00234 0.00092 0.00131
F12 -0.00173 -0.00041 0.00076
F13 0.00117 0.00012 0.00061
F14 -0.00119 -0.00101 0.00085
F15 -0.00026 0.00026 -0.00070
F16 -0.00261 0.00102 0.00212
F17 0.00344 -0.00104 0.00094
F18 0.00185 0.00250 -0.00080
F19 0.00156 0.00050 0.00064
F20 0.00219 -0.00018 0.00011
F21 -0.00010 -0.00026 -0.00115
F22 -0.00617 -0.00223 -0.00445
F23 0.00327 -0.00102 0.00056
F24 -0.00067 -0.00047 -0.00072
F25 -0.00382 -0.00158 0.00090
F26 0.00041 0.00003 -0.00017
F27 -0.00233 0.00149 -0.00006
F28 0.00185 -0.00154 -0.00055
F29 0.00341 0.00023 -0.00002
F30 -0.00081 -0.00013 -0.00065
F31 -0.00064 0.00004 -0.00206
F32 -0.00148 -0.00043 0.00041
F33 -0.00291 -0.00105 0.00172
F34 -0.00035 0.00046 -0.00002
F35 -0.00480 -0.00151 -0.00101
F36 0.00029 0.00145 0.00017
Na1 -0.00059 -0.00101 -0.00088
Na2 0.00051 -0.00024 0.00001
Na3 -0.00179 -0.00106 0.00216
Na4 0.00122 -0.00035 0.00041
Na5 -0.00423 0.00193 -0.00127
Na6 0.00038 0.00043 0.00047
Na7 -0.00030 0.00007 0.00015
Si1 -0.01871 0.00326 0.00253
Si2 0.00343 0.00029 -0.00142
Si3 0.00844 0.00046 0.00003
Si4 -0.00016 -0.00166 -0.00065
Si5 0.00770 -0.00034 -0.00343
Si6 -0.00204 -0.00116 -0.00092
K1 -0.00034 0.00069 -0.00200
K2 0.02743 -0.00149 0.00564
K3 -0.00002 -0.00288 -0.00112

K2 moved by -0.00225 0.01483 -0.00002
Li1 0.00115 0.00374 0.00129
Li2 0.00114 -0.00075 0.00121
Li3 -0.00070 0.00252 0.00049
Li4 0.00032 -0.00213 -0.00045
Li5 0.00024 0.00149 0.00124
Li6 -0.00130 0.00095 0.00468
Li7 -0.00008 0.00044 0.00077
Li8 -0.00197 -0.00044 -0.00123
O1 -0.00253 -0.00266 0.00241
O2 -0.00061 -0.00340 0.00290
O3 0.00257 -0.00076 -0.00120
F1 0.00350 0.00350 0.00157
F2 0.00012 -0.00014 0.00003
F3 -0.00026 0.00110 0.00156
F4 -0.00037 -0.00392 -0.00074
F5 -0.00436 0.00490 0.00108
F6 -0.00127 -0.00127 -0.00232
F7 0.00049 -0.00319 0.00220
F8 0.00168 0.00032 0.00380
F9 -0.00024 -0.00387 -0.00159
F10 0.00059 0.00034 -0.00092
F11 0.00109 0.00069 -0.00043
F12 -0.00063 -0.00213 -0.00051
F13 0.00055 -0.00117 0.00128
F14 0.00025 -0.00198 0.00330
F15 0.00003 -0.00187 0.00129
F16 0.00008 0.00691 0.00908
F17 0.00038 0.00009 0.00036
F18 0.00104 0.00098 -0.00028
F19 0.00067 0.00015 -0.00064
F20 -0.00021 -0.00115 -0.00062
F21 0.00068 0.00105 -0.00051
F22 0.00022 0.00513 0.00285
F23 0.00001 0.00128 0.00024
F24 0.00045 -0.00206 -0.00229
F25 -0.00091 -0.00057 0.00168
F26 -0.00015 -0.00019 -0.00056
F27 -0.00198 -0.00371 0.00387
F28 0.00157 -0.00282 -0.00074
F29 0.00078 0.00210 -0.00027
F30 0.00003 -0.00074 -0.00225
F31 -0.00074 -0.00200 -0.00297
F32 0.00053 0.00072 0.00331
F33 -0.00051 0.00182 0.00039
F34 0.00051 0.00156 -0.00127
F35 -0.00159 0.00209 0.00042
F36 0.00005 -0.00020 -0.00037
Na1 -0.00017 -0.00025 0.00040
Na2 -0.00005 0.00050 -0.00025
Na3 0.00022 -0.00134 -0.00100
Na4 -0.00037 0.00454 0.00158
Na5 -0.00274 -0.00010 -0.00182
Na6 -0.00079 0.00253 0.00120
Na7 0.00020 -0.00037 -0.00167
Si1 -0.00302 -0.00216 0.00109
Si2 -0.00324 0.00289 0.00737
Si3 -0.00065 0.01022 -0.00858
Si4 0.00270 0.00184 -0.00164
Si5 0.00268 0.01304 -0.01888
Si6 -0.00173 0.00420 -0.00048
K1 -0.00070 -0.00107 -0.00121
K2 0.00543 -0.03818 -0.00875
K3 0.00204 0.00293 0.00142

K2 moved by 0.00225 -0.01483 0.00002
Li1 -0.00142 -0.00132 0.00004
Li2 -0.00196 0.00175 -0.00137
Li3 -0.00086 -0.00041 -0.00102
Li4 0.00112 0.00358 0.00256
Li5 0.00143 -0.00089 -0.00079
Li6 -0.00069 -0.00053 -0.00480
Li7 -0.00014 -0.00006 -0.00092
Li8 0.00389 0.00110 0.00077
O1 0.00137 0.00165 -0.00302
O2 -0.00386 0.00248 0.00004
O3 -0.00154 -0.00070 0.00343
F1 0.00082 -0.00340 0.00092
F2 0.00083 0.00146 0.00032
F3 -0.00184 0.00091 -0.00189
F4 0.00008 -0.00001 0.00030
F5 0.00367 -0.00531 0.00057
F6 -0.00017 0.00013 0.00170
F7 0.00009 0.00489 0.00041
F8 0.00121 0.00137 0.00312
F9 -0.00038 0.00369 -0.00111
F10 0.00139 0.00029 -0.00253
F11 0.00096 -0.00092 0.00030
F12 -0.00157 0.00159 0.00206
F13 0.00081 0.00129 -0.00020
F14 -0.00096 0.00013 -0.00289
F15 0.00052 0.00179 -0.00215
F16 -0.00238 -0.00581 -0.00649
F17 -0.00045 -0.00140 0.00205
F18 0.00122 0.00378 -0.00141
F19 0.00087 0.00037 0.00144
F20 -0.00049 0.00018 0.00097
F21 -0.00010 -0.00093 0.00124
F22 -0.00141 -0.00536 -0.00279
F23 -0.00077 -0.00275 -0.00132
F24 -0.00105 0.00284 0.00233
F25 -0.00016 0.00141 -0.00361
F26 0.00034 0.00036 -0.00103
F27 0.00197 0.00332 -0.00086
F28 0.00143 -0.00034 -0.00036
F29 0.00016 -0.00165 0.00077
F30 -0.00059 0.00080 0.00147
F31 -0.00092 0.00192 -0.00137
F32 -0.00111 -0.00007 -0.00338
F33 0.00055 -0.00438 -0.00007
F34 -0.00011 -0.00052 0.00157
F35 0.00131 -0.00279 0.00069
F36 0.00001 0.00301 0.00045
Na1 -0.00004 -0.00139 -0.00158
Na2 0.00011 -0.00128 0.00034
Na3 -0.00144 0.00057 0.00247
Na4 0.00038 -0.00672 -0.00134
Na5 0.00241 0.00088 0.00120
Na6 0.00201 -0.00419 -0.00122
Na7 -0.00048 0.00065 0.00137
Si1 0.00567 0.00715 -0.00328
Si2 0.00256 -0.00365 -0.01252
Si3 0.00292 -0.01327 0.01256
Si4 -0.00053 -0.00464 0.00137
Si5 -0.00481 -0.01225 0.01296
Si6 0.00009 -0.00593 -0.00084
K1 -0.00040 0.00212 0.00055
K2 -0.00747 0.04004 0.00599
K3 -0.00201 -0.00465 -0.00224

K2 moved by -0.00005 -0.00699 0.01327
Li1 -0.00104 -0.00005 -0.00078
Li2 0.00186 0.00267 -0.00114
Li3 -0.00080 0.00078 0.00109
Li4 0.00423 0.00054 0.00646
Li5 0.00073 0.00036 -0.00021
Li6 -0.00199 0.00431 0.00328
Li7 -0.00057 0.00137 0.00137
Li8 0.00331 0.00021 -0.00234
O1 0.00234 0.00360 -0.00335
O2 -0.00376 0.00216 0.00008
O3 0.00214 -0.00251 0.00094
F1 0.00117 -0.00193 0.00304
F2 0.00064 0.00090 -0.00065
F3 -0.00292 0.00316 -0.00010
F4 -0.00039 -0.00191 -0.00023
F5 0.00136 -0.00295 0.00395
F6 -0.00119 -0.00200 -0.00216
F7 0.00026 0.00372 0.00117
F8 0.00087 0.00113 0.00182
F9 -0.00048 0.00329 -0.00002
F10 0.00142 0.00069 -0.00314
F11 0.00083 -0.00111 -0.00022
F12 -0.00092 -0.00198 0.00039
F13 0.00090 0.00089 0.00020
F14 -0.00177 0.00160 -0.00288
F15 0.00079 0.00252 -0.00293
F16 0.00015 0.00437 0.00956
F17 -0.00002 -0.00245 0.00336
F18 0.00142 0.00403 -0.00113
F19 0.00039 -0.00072 -0.00024
F20 -0.00046 -0.00073 0.00205
F21 0.00167 -0.00110 -0.00339
F22 0.00168 0.00020 0.00761
F23 -0.00164 -0.00100 -0.00093
F24 0.00009 -0.00057 0.00026
F25 -0.00134 0.00210 -0.00031
F26 -0.00047 0.00082 -0.00357
F27 0.00213 0.00318 0.00326
F28 0.00156 -0.00103 -0.00047
F29 0.00074 -0.00043 0.00005
F30 0.00021 -0.00149 -0.00238
F31 -0.00087 0.00115 -0.00084
F32 -0.00134 0.00241 -0.00326
F33 -0.00120 -0.00067 0.00557
F34 0.00083 -0.00022 -0.00203
F35 -0.00240 -0.00152 0.00383
F36 0.00033 0.00202 -0.00029
Na1 0.00000 -0.00005 0.00073
Na2 0.00012 -0.00093 0.00237
Na3 -0.00256 -0.00157 0.00371
Na4 0.00021 -0.00297 -0.00232
Na5 0.00167 -0.00050 -0.00079
Na6 0.00102 -0.00168 -0.00201
Na7 -0.00095 -0.00068 0.00300
Si1 0.00129 0.00712 -0.00322
Si2 -0.00392 0.00683 0.00518
Si3 0.00493 -0.01628 0.00910
Si4 -0.00063 -0.00458 0.00400
Si5 -0.00293 -0.02023 0.00532
Si6 0.00029 -0.00368 -0.00003
K1 0.00117 0.00071 0.00400
K2 -0.00773 0.01176 -0.04659
K3 -0.00037 -0.00113 -0.00285

K2 moved by 0.00005 0.00699 -0.01327
Li1 0.00079 0.00248 0.00210
Li2 -0.00268 -0.00169 0.00101
Li3 -0.00076 0.00134 -0.00161
Li4 -0.00286 0.00091 -0.00442
Li5 0.00092 0.00024 0.00067
Li6 0.00001 -0.00395 -0.00337
Li7 0.00035 -0.00100 -0.00153
Li8 -0.00136 0.00047 0.00192
O1 -0.00349 -0.00458 0.00275
O2 -0.00070 -0.00310 0.00283
O3 -0.00112 0.00103 0.00133
F1 0.00318 0.00203 -0.00053
F2 0.00031 0.00042 0.00101
F3 0.00085 -0.00111 -0.00030
F4 0.00010 -0.00202 -0.00023
F5 -0.00221 0.00281 -0.00241
F6 -0.00025 0.00086 0.00154
F7 0.00032 -0.00203 0.00147
F8 0.00201 0.00055 0.00509
F9 -0.00013 -0.00348 -0.00271
F10 0.00056 -0.00006 -0.00030
F11 0.00121 0.00088 0.00010
F12 -0.00129 0.00144 0.00118
F13 0.00046 -0.00077 0.00090
F14 0.00105 -0.00342 0.00332
F15 -0.00024 -0.00261 0.00206
F16 -0.00247 -0.00315 -0.00713
F17 -0.00005 0.00113 -0.00094
F18 0.00083 0.00072 -0.00057
F19 0.00116 0.00124 0.00103
F20 -0.00023 -0.00025 -0.00171
F21 -0.00111 0.00126 0.00415
F22 -0.00301 -0.00064 -0.00780
F23 0.00089 -0.00047 -0.00017
F24 -0.00068 0.00134 -0.00025
F25 0.00035 -0.00136 -0.00164
F26 0.00066 -0.00065 0.00200
F27 -0.00214 -0.00353 -0.00018
F28 0.00145 -0.00214 -0.00063
F29 0.00021 0.00086 0.00046
F30 -0.00078 0.00155 0.00160
F31 -0.00079 -0.00124 -0.00351
F32 0.00077 -0.00182 0.00319
F33 0.00108 -0.00216 -0.00462
F34 -0.00043 0.00124 0.00233
F35 0.00215 0.00084 -0.00273
F36 -0.00028 0.00080 0.00038
Na1 -0.00021 -0.00160 -0.00192
Na2 -0.00005 0.00013 -0.00229
Na3 0.00136 0.00082 -0.00224
Na4 -0.00020 0.00086 0.00257
Na5 -0.00202 0.00127 0.00014
Na6 0.00021 -0.00001 0.00198
Na7 0.00065 0.00096 -0.00328
Si1 0.00137 -0.00207 0.00098
Si2 0.00323 -0.00752 -0.01039
Si3 -0.00271 0.01333 -0.00499
Si4 0.00278 0.00176 -0.00431
Si5 0.00085 0.02081 -0.01144
Si6 -0.00192 0.00199 -0.00125
K1 -0.00223 0.00035 -0.00461
K2 0.00600 -0.00967 0.04381
K3 0.00036 -0.00063 0.00201

K3 moved by 0.01500 -0.00001 0.00002
Li1 0.00050 0.00400 -0.00049
Li2 -0.00017 0.00040 -0.00019
Li3 -0.00022 0.00097 -0.00016
Li4 0.00134 0.00107 0.00149
Li5 -0.00008 0.00022 0.00012
Li6 -0.00074 0.00005 -0.00032
Li7 -0.00163 -0.00037 -0.00056
Li8 0.00380 -0.00100 -0.00264
O1 -0.00317 -0.00250 -0.00009
O2 -0.00563 0.00009 0.00068
O3 -0.00797 -0.00232 -0.00167
F1 0.00351 0.00304 0.00143
F2 0.00364 0.00129 -0.00010
F3 0.00050 -0.00045 -0.00176
F4 -0.00085 -0.00228 0.00032
F5 -0.00030 0.00082 0.00065
F6 0.00078 -0.00136 0.00219
F7 -0.00250 0.00399 0.00221
F8 0.00102 0.00070 0.00377
F9 0.00296 -0.00307 -0.00086
F10 0.00108 -0.00018 -0.00227
F11 0.00156 0.00136 -0.00116
F12 0.00460 -0.00329 -0.00149
F13 0.00215 -0.00149 0.00002
F14 -0.00054 -0.00042 0.00056
F15 0.00064 0.00014 -0.00210
F16 -0.00092 -0.00046 0.00240
F17 0.01474 -0.00697 -0.00377
F18 0.00002 0.00166 0.00140
F19 0.00128 0.00036 0.00024
F20 0.00004 -0.00061 0.00049
F21 0.00063 0.00033 0.00080
F22 -0.00110 -0.00022 -0.00010
F23 -0.00075 -0.00041 -0.00012
F24 -0.00024 0.00082 -0.00004
F25 -0.00331 -0.00100 -0.00213
F26 -0.00037 -0.00044 -0.00252
F27 -0.00118 -0.00020 0.00117
F28 0.00209 -0.00236 0.00052
F29 -0.00037 0.00100 -0.00022
F30 -0.00196 -0.00039 0.00100
F31 -0.00342 -0.00103 0.00029
F32 -0.00082 -0.00008 -0.00086
F33 -0.00042 -0.00188 0.00022
F34 -0.00079 -0.00001 0.00062
F35 -0.00235 0.00126 0.00079
F36 0.00047 -0.00181 -0.00262
Na1 0.00111 -0.00122 0.00201
Na2 0.00186 -0.00146 -0.00111
Na3 -0.00156 -0.00058 0.00046
Na4 0.00172 -0.00251 0.00090
Na5 -0.00077 -0.00002 -0.00043
Na6 0.01238 -0.00074 0.00024
Na7 0.00043 0.00037 0.00015
Si1 0.01172 -0.00988 0.00522
Si2 0.01049 0.00858 -0.01185
Si3 0.00527 0.00163 0.01193
Si4 0.00068 0.00731 0.00765
Si5 0.00233 -0.00174 -0.00431
Si6 0.00282 0.00079 -0.00516
K1 -0.00183 0.00045 -0.00014
K2 -0.00095 0.00286 -0.00039
K3 -0.05116 0.00912 -0.00033

K3 moved by -0.01500 0.00001 -0.00002
Li1 -0.00078 -0.00157 0.00183
Li2 -0.00067 0.00057 0.00003
Li3 -0.00133 0.00115 -0.00036
Li4 0.00009 0.00041 0.00059
Li5 0.00174 0.00037 0.00034
Li6 -0.00123 0.00034 0.00021
Li7 0.00143 0.00076 0.00038
Li8 -0.00185 0.00167 0.00215
O1 0.00201 0.00147 -0.00051
O2 0.00115 -0.00101 0.00226
O3 0.00897 0.00087 0.00387
F1 0.00084 -0.00293 0.00103
F2 -0.00266 0.00004 0.00045
F3 -0.00269 0.00224 0.00152
F4 0.00057 -0.00165 -0.00077
F5 -0.00070 -0.00059 0.00071
F6 -0.00225 0.00022 -0.00284
F7 0.00308 -0.00236 0.00041
F8 0.00187 0.00098 0.00315
F9 -0.00383 0.00302 -0.00218
F10 0.00090 0.00082 -0.00116
F11 0.00056 -0.00166 0.00103
F12 -0.00743 0.00274 0.00352
F13 -0.00074 0.00164 0.00110
F14 -0.00018 -0.00143 -0.00013
F15 -0.00009 -0.00022 0.00124
F16 -0.00149 0.00134 -0.00020
F17 -0.01373 0.00492 0.00595
F18 0.00225 0.00309 -0.00307
F19 0.00027 0.00016 0.00057
F20 -0.00072 -0.00033 -0.00015
F21 -0.00006 -0.00020 -0.00005
F22 -0.00004 0.00000 0.00026
F23 0.00000 -0.00107 -0.00094
F24 -0.00035 -0.00005 0.00006
F25 0.00236 0.00160 0.00032
F26 0.00057 0.00060 0.00094
F27 0.00116 -0.00015 0.00185
F28 0.00095 -0.00081 -0.00164
F29 0.00131 -0.00053 0.00069
F30 0.00138 0.00045 -0.00179
F31 0.00176 0.00091 -0.00459
F32 0.00022 0.00071 0.00078
F33 0.00046 -0.00059 0.00002
F34 0.00118 0.00106 -0.00033
F35 0.00210 -0.00196 0.00030
F36 -0.00017 0.00465 0.00277
Na1 -0.00134 -0.00042 -0.00317
Na2 -0.00179 0.00069 0.00122
Na3 0.00033 -0.00017 0.00101
Na4 -0.00170 0.00040 -0.00066
Na5 0.00041 0.00076 -0.00020
Na6 -0.01118 -0.00091 -0.00029
Na7 -0.00072 -0.00010 -0.00044
Si1 -0.00907 0.01479 -0.00728
Si2 -0.01115 -0.00938 0.00680
Si3 -0.00292 -0.00473 -0.00787
Si4 0.00133 -0.01005 -0.00793
Si5 -0.00441 0.00264 -0.00182
Si6 -0.00448 -0.00249 0.00382
K1 0.00074 0.00059 -0.00050
K2 -0.00095 -0.00124 -0.00172
K3 0.05080 -0.01007 -0.00069

K3 moved by -0.00225 0.01483 -0.00002
Li1 0.00289 0.00407 -0.00178
Li2 -0.00023 0.00153 -0.00006
Li3 -0.00076 0.00105 -0.00154
Li4 0.00078 0.00093 0.00216
Li5 0.00078 0.00110 -0.00125
Li6 -0.00116 0.00037 -0.00010
Li7 -0.00060 -0.00151 0.00095
Li8 -0.00086 0.00066 0.00244
O1 -0.00220 -0.00233 -0.00148
O2 -0.00148 0.00041 0.00255
O3 0.00340 0.00113 0.00355
F1 0.00428 -0.00435 0.00160
F2 -0.00017 0.00359 0.00084
F3 -0.00344 0.00395 -0.00201
F4 -0.00056 -0.00216 0.00061
F5 -0.00042 -0.00222 0.00085
F6 -0.00143 0.00108 0.00146
F7 0.00245 -0.00181 0.00054
F8 0.00158 0.00110 0.00449
F9 -0.00186 0.00501 -0.00077
F10 0.00099 -0.00129 -0.00386
F11 0.00189 0.00051 0.00038
F12 -0.00185 0.00497 0.00083
F13 -0.00223 -0.00075 -0.00264
F14 -0.00030 -0.00254 -0.00034
F15 -0.00008 0.00076 0.00038
F16 -0.00275 0.00410 0.00342
F17 -0.01019 0.00590 0.00351
F18 0.00177 0.00476 -0.00181
F19 0.00071 0.00053 0.00087
F20 -0.00064 -0.00287 0.00129
F21 0.00061 0.00017 -0.00068
F22 -0.00078 -0.00073 -0.00062
F23 -0.00002 -0.00128 -0.00191
F24 -0.00001 -0.00015 0.00108
F25 0.00008 0.00235 -0.00215
F26 -0.00103 0.00035 -0.00246
F27 -0.00032 -0.00168 0.00177
F28 -0.00025 -0.00089 0.00172
F29 0.00173 -0.00252 0.00161
F30 -0.00034 0.00124 0.00029
F31 -0.00145 0.00110 -0.00055
F32 -0.00085 0.00028 -0.00116
F33 0.00007 -0.00384 0.00007
F34 -0.00023 -0.00032 0.00203
F35 0.00146 -0.00184 0.00000
F36 -0.00176 0.00441 -0.00023
Na1 -0.00053 -0.00300 -0.00210
Na2 -0.00073 -0.00075 0.00166
Na3 -0.00094 -0.00009 0.00251
Na4 -0.00149 0.00038 -0.00147
Na5 -0.00048 0.00471 -0.00035
Na6 -0.00167 -0.00481 -0.00017
Na7 -0.00009 0.00145 -0.00028
Si1 -0.01191 0.01223 -0.00499
Si2 0.00377 -0.00827 -0.00953
Si3 0.00231 -0.00967 0.00039
Si4 0.01040 0.00128 0.01066
Si5 -0.00147 0.00793 -0.00239
Si6 0.00024 -0.00462 -0.00381
K1 -0.00020 0.00281 -0.00216
K2 0.00101 0.00459 0.00072
K3 0.01670 -0.02653 -0.00265

K3 moved by 0.00225 -0.01483 0.00002
Li1 -0.00310 -0.00165 0.00308
Li2 -0.00061 -0.00056 -0.00011
Li3 -0.00079 0.00106 0.00102
Li4 0.00065 0.00055 -0.00008
Li5 0.00088 -0.00051 0.00169
Li6 -0.00082 0.00001 -0.00002
Li7 0.00038 0.00189 -0.00113
Li8 0.00283 0.00006 -0.00291
O1 0.00102 0.00133 0.00087
O2 -0.00301 -0.00132 0.00036
O3 -0.00242 -0.00264 -0.00133
F1 -0.00001 0.00447 0.00085
F2 0.00116 -0.00221 -0.00037
F3 0.00128 -0.00220 0.00176
F4 0.00027 -0.00175 -0.00107
F5 -0.00055 0.00246 0.00050
F6 -0.00001 -0.00225 -0.00209
F7 -0.00185 0.00350 0.00208
F8 0.00131 0.00059 0.00242
F9 0.00117 -0.00518 -0.00206
F10 0.00098 0.00193 0.00040
F11 0.00028 -0.00093 -0.00039
F12 -0.00033 -0.00557 0.00074
F13 0.00362 0.00108 0.00374
F14 -0.00040 0.00069 0.00077
F15 0.00064 -0.00084 -0.00125
F16 0.00032 -0.00336 -0.00118
F17 0.01071 -0.00748 -0.00118
F18 0.00050 -0.00001 0.00012
F19 0.00084 0.00000 -0.00006
F20 -0.00005 0.00191 -0.00093
F21 -0.00003 -0.00003 0.00143
F22 -0.00036 0.00050 0.00078
F23 -0.00075 -0.00021 0.00084
F24 -0.00057 0.00093 -0.00105
F25 -0.00102 -0.00175 0.00028
F26 0.00122 -0.00018 0.00089
F27 0.00030 0.00135 0.00125
F28 0.00325 -0.00225 -0.00282
F29 -0.00081 0.00297 -0.00115
F30 -0.00023 -0.00118 -0.00106
F31 -0.00021 -0.00118 -0.00380
F32 0.00026 0.00034 0.00107
F33 -0.00002 0.00137 0.00016
F34 0.00063 0.00136 -0.00174
F35 -0.00173 0.00112 0.00109
F36 0.00182 -0.00156 0.00034
Na1 0.00031 0.00137 0.00091
Na2 0.00079 -0.00005 -0.00158
Na3 -0.00028 -0.00066 -0.00103
Na4 0.00148 -0.00252 0.00170
Na5 0.00013 -0.00395 -0.00027
Na6 0.00292 0.00314 0.00013
Na7 -0.00019 -0.00117 0.00000
Si1 0.01478 -0.00713 0.00292
Si2 -0.00444 0.00765 0.00434
Si3 -0.00001 0.00659 0.00378
Si4 -0.00817 -0.00416 -0.01087
Si5 -0.00064 -0.00708 -0.00373
Si6 -0.00186 0.00287 0.00255
K1 -0.00091 -0.00177 0.00155
K2 -0.00296 -0.00298 -0.00286
K3 -0.01750 0.02518 0.00161

K3 moved by -0.00005 -0.00699 0.01327
Li1 -0.00246 -0.00262 0.00008
Li2 -0.00045 0.00020 0.00063
Li3 -0.00088 -0.00038 0.00219
Li4 0.00100 0.00186 0.00195
Li5 0.00104 -0.00206 0.00239
Li6 -0.00107 0.00003 0.00134
Li7 -0.00042 0.00133 0.00395
Li8 0.00067 0.00221 -0.00158
O1 -0.00078 -0.00112 0.00056
O2 -0.00343 0.00003 -0.00123
O3 0.00088 0.00002 0.00208
F1 0.00146 0.00192 0.00331
F2 -0.00145 -0.00135 0.00505
F3 -0.00256 -0.00148 -0.00221
F4 0.00078 -0.00029 -0.00170
F5 -0.00074 0.00102 0.00138
F6 0.00165 0.00091 -0.00364
F7 -0.00050 0.00143 0.00316
F8 0.00123 0.00112 0.00050
F9 0.00190 -0.00399 0.00141
F10 0.00082 -0.00143 -0.00186
F11 -0.00085 0.00079 0.00387
F12 -0.00494 -0.00121 0.00506
F13 0.00187 -0.00103 0.00539
F14 -0.00022 -0.00066 0.00056
F15 0.00044 0.00067 -0.00370
F16 -0.00058 -0.00037 0.00211
F17 0.00109 -0.00326 0.00466
F18 0.00282 0.00189 -0.00261
F19 0.00044 0.00073 -0.00210
F20 -0.00009 0.00168 -0.00019
F21 0.00074 -0.00104 -0.00117
F22 -0.00048 -0.00023 -0.00034
F23 -0.00029 -0.00181 -0.00090
F24 -0.00050 0.00185 -0.00182
F25 -0.00268 -0.00201 -0.00024
F26 -0.00100 -0.00096 -0.00182
F27 0.00043 0.00062 0.00254
F28 0.00411 -0.00022 -0.00396
F29 -0.00035 0.00264 0.00001
F30 0.00085 -0.00021 -0.00236
F31 0.00075 0.00066 -0.00272
F32 -0.00126 -0.00104 -0.00181
F33 -0.00006 0.00009 0.00062
F34 0.00126 0.00285 -0.00209
F35 -0.00068 -0.00005 0.00212
F36 -0.00056 -0.00089 0.00211
Na1 0.00219 -0.00076 0.00283
Na2 -0.00065 0.00134 0.00048
Na3 -0.00113 0.00133 0.00255
Na4 0.00138 -0.00352 0.00026
Na5 -0.00013 -0.00141 -0.00117
Na6 0.00114 0.00093 -0.00411
Na7 -0.00005 -0.00038 0.00121
Si1 0.00959 -0.00349 -0.00965
Si2 -0.01133 -0.00461 0.00503
Si3 0.00889 0.00335 0.01301
Si4 0.00459 0.00833 -0.00442
Si5 -0.00056 -0.00197 -0.00577
Si6 -0.00507 -0.00307 0.00618
K1 -0.00066 -0.00226 0.00203
K2 -0.00127 0.00061 -0.00347
K3 -0.00376 0.00873 -0.02405

K3 moved by 0.00005 0.00699 -0.01327
Li1 0.00223 0.00506 0.00129
Li2 -0.00038 0.00078 -0.00079
Li3 -0.00069 0.00249 -0.00271
Li4 0.00043 -0.00038 0.00013
Li5 0.00061 0.00268 -0.00194
Li6 -0.00091 0.00036 -0.00145
Li7 0.00020 -0.00091 -0.00408
Li8 0.00126 -0.00151 0.00115
O1 -0.00038 0.00012 -0.00115
O2 -0.00105 -0.00094 0.00415
O3 0.00013 -0.00152 0.00019
F1 0.00286 -0.00184 -0.00082
F2 0.00243 0.00280 -0.00446
F3 0.00040 0.00329 0.00195
F4 -0.00108 -0.00364 0.00124
F5 -0.00024 -0.00078 -0.00003
F6 -0.00304 -0.00204 0.00299
F7 0.00107 0.00027 -0.00053
F8 0.00165 0.00057 0.00643
F9 -0.00289 0.00395 -0.00450
F10 0.00116 0.00207 -0.00157
F11 0.00306 -0.00127 -0.00376
F12 0.00252 0.00065 -0.00337
F13 -0.00050 0.00120 -0.00429
F14 -0.00049 -0.00118 -0.00012
F15 0.00013 -0.00075 0.00285
F16 -0.00185 0.00115 0.00014
F17 -0.00124 0.00193 -0.00219
F18 -0.00058 0.00288 0.00091
F19 0.00110 -0.00021 0.00290
F20 -0.00061 -0.00265 0.00052
F21 -0.00016 0.00116 0.00192
F22 -0.00066 0.00000 0.00050
F23 -0.00047 0.00032 -0.00018
F24 -0.00008 -0.00108 0.00183
F25 0.00176 0.00263 -0.00164
F26 0.00119 0.00111 0.00027
F27 -0.00045 -0.00096 0.00047
F28 -0.00116 -0.00295 0.00288
F29 0.00128 -0.00218 0.00047
F30 -0.00141 0.00027 0.00159
F31 -0.00243 -0.00075 -0.00166
F32 0.00068 0.00168 0.00173
F33 0.00011 -0.00255 -0.00038
F34 -0.00085 -0.00180 0.00240
F35 0.00044 -0.00068 -0.00103
F36 0.00064 0.00372 -0.00198
Na1 -0.00236 -0.00087 -0.00400
Na2 0.00072 -0.00212 -0.00042
Na3 -0.00009 -0.00209 -0.00109
Na4 -0.00139 0.00140 0.00001
Na5 -0.00023 0.00216 0.00055
Na6 0.00008 -0.00260 0.00410
Na7 -0.00023 0.00065 -0.00151
Si1 -0.00689 0.00863 0.00739
Si2 0.01047 0.00390 -0.01024
Si3 -0.00671 -0.00651 -0.00895
Si4 -0.00244 -0.01118 0.00401
Si5 -0.00153 0.00279 -0.00036
Si6 0.00352 0.00133 -0.00748
K1 -0.00043 0.00328 -0.00268
K2 -0.00064 0.00103 0.00135
K3 0.00445 -0.01040 0.02298
```

### The modes' shifts

Each relaxed mode's eigenvector was applied to the two cells' dynamical matrices, which gives its frequency in each to first order and keeps the modes paired. The bulk modulus from the two cells is 0.9254/0.02400 = 38.6 GPa. For the highest mode the slope is (1011.10 − 1005.05)/0.9254 = 6.54 cm⁻¹ per GPa, and its Grüneisen parameter, the modulus times the slope over the frequency, is 38.6 × 6.54/1008.1 = 0.25. An error bar is half the difference between the slopes from squeezing and from stretching, so it holds both the noise and the curvature.

| cm⁻¹ | Symmetry | Squeezed | Stretched | Slope (cm⁻¹ per GPa) | Grüneisen parameter | Kinetic energy and motion |
| --- | --- | --- | --- | --- | --- | --- |
| 48.55 | A | 48.51 | 49.20 | -0.74 ± 0.69 | -0.59 | F 69% |
| 51.18 | A | 52.36 | 50.66 | 1.84 ± 0.68 | 1.38 | F 76% |
| 54.48 | A | 54.79 | 54.31 | 0.51 ± 0.14 | 0.36 | F 61%, Na 18% |
| 57.36 | A | 57.78 | 57.06 | 0.79 ± 0.13 | 0.53 | F 64%, Na 16% |
| 60.93 | A | 61.56 | 60.57 | 1.07 ± 0.27 | 0.68 | F 66%, Na 16% |
| 65.08 | A | 67.87 | 62.79 | 5.49 ± 0.42 | 3.25 | F 67%, Na 20% |
| 72.61 | A | 74.02 | 71.53 | 2.70 ± 0.30 | 1.43 | F 58%, K 18% |
| 74.30 | A | 76.97 | 71.92 | 5.45 ± 0.19 | 2.83 | F 55%, Na 17% |
| 76.49 | A | 77.56 | 75.68 | 2.04 ± 0.23 | 1.03 | F 52%, K 25% |
| 78.53 | A | 81.13 | 76.30 | 5.22 ± 0.29 | 2.56 | F 44%, K 40% |
| 82.29 | A | 83.39 | 81.30 | 2.25 ± 0.08 | 1.06 | F 57%, Na 17% |
| 83.77 | A | 85.11 | 82.62 | 2.69 ± 0.15 | 1.24 | F 61% |
| 86.71 | A | 89.40 | 84.36 | 5.45 ± 0.24 | 2.42 | F 57%, Na 21% |
| 92.26 | A | 93.89 | 90.90 | 3.23 ± 0.22 | 1.35 | F 66% |
| 93.58 | A | 95.57 | 91.81 | 4.07 ± 0.15 | 1.68 | F 60%, K 16% |
| 97.94 | A | 100.89 | 95.30 | 6.05 ± 0.20 | 2.38 | K 41%, F 37% |
| 100.82 | A | 102.12 | 99.67 | 2.65 ± 0.11 | 1.01 | F 59% |
| 102.07 | A | 104.28 | 100.14 | 4.47 ± 0.22 | 1.69 | F 54%, K 19%, Na 16% |
| 103.36 | A | 107.30 | 99.80 | 8.11 ± 0.23 | 3.03 | F 48%, Na 34% |
| 105.08 | A | 106.08 | 104.15 | 2.09 ± 0.03 | 0.77 | F 49%, K 32% |
| 106.90 | A | 110.09 | 103.99 | 6.59 ± 0.14 | 2.38 | F 43%, K 37% |
| 111.81 | A | 114.12 | 109.75 | 4.73 ± 0.16 | 1.63 | F 61%, Na 16% |
| 112.75 | A | 114.47 | 111.15 | 3.59 ± 0.04 | 1.23 | F 51%, K 23%, Na 17% |
| 116.34 | A | 118.30 | 114.53 | 4.08 ± 0.07 | 1.35 | F 63%, K 16% |
| 120.51 | A | 123.43 | 117.80 | 6.09 ± 0.09 | 1.95 | F 61%, K 19% |
| 121.10 | A | 124.05 | 118.39 | 6.12 ± 0.11 | 1.95 | F 40%, K 33%, Na 21% |
| 125.05 | A | 128.20 | 122.08 | 6.61 ± 0.04 | 2.04 | F 45%, K 28%, Na 16% |
| 127.14 | A | 129.78 | 124.76 | 5.43 ± 0.15 | 1.65 | F 54%, Na 26% |
| 127.81 | A | 129.80 | 125.99 | 4.12 ± 0.08 | 1.24 | F 51%, K 20%, Na 16% |
| 131.48 | A | 134.32 | 128.82 | 5.95 ± 0.06 | 1.74 | F 43%, K 23%, Na 21% |
| 132.96 | A | 136.01 | 130.11 | 6.37 ± 0.07 | 1.85 | F 57%, K 16% |
| 135.04 | A | 138.06 | 132.16 | 6.38 ± 0.02 | 1.82 | K 45%, F 34%, Na 15% |
| 140.13 | A | 141.83 | 138.54 | 3.56 ± 0.04 | 0.98 | F 49%, Na 24% |
| 143.85 | A | 146.12 | 141.66 | 4.82 ± 0.03 | 1.29 | F 41%, Na 27%, K 23% |
| 145.08 | A | 148.32 | 141.98 | 6.86 ± 0.01 | 1.82 | F 38%, K 36%, Na 18% |
| 147.84 | A | 149.82 | 145.99 | 4.15 ± 0.05 | 1.08 | Na 40%, F 39% |
| 149.40 | A | 151.82 | 147.13 | 5.07 ± 0.04 | 1.31 | F 45%, Na 30%, K 15% |
| 152.55 | A | 155.27 | 150.00 | 5.70 ± 0.04 | 1.44 | F 41%, Na 25%, K 24% |
| 154.31 | A | 155.99 | 152.76 | 3.49 ± 0.06 | 0.87 | F 48%, Na 29% |
| 158.87 | A | 160.95 | 156.86 | 4.42 ± 0.03 | 1.07 | F 49%, Na 25% |
| 160.30 | A | 162.29 | 158.47 | 4.13 ± 0.08 | 0.99 | F 43%, Na 37% |
| 163.00 | A | 166.16 | 160.02 | 6.64 ± 0.05 | 1.57 | F 49%, Na 39% |
| 165.99 | A | 168.94 | 163.19 | 6.21 ± 0.02 | 1.44 | F 41%, Na 34%, K 17% |
| 167.31 | A | 170.29 | 164.49 | 6.27 ± 0.01 | 1.44 | Na 40%, F 38% |
| 171.41 | A | 173.83 | 169.06 | 5.15 ± 0.05 | 1.16 | F 48%, Na 30% |
| 174.85 | A | 176.68 | 173.13 | 3.84 ± 0.04 | 0.85 | F 62%, Na 19% |
| 177.54 | A | 180.73 | 174.48 | 6.75 ± 0.01 | 1.47 | Na 46%, F 35% |
| 181.92 | A | 183.60 | 180.29 | 3.58 ± 0.03 | 0.76 | F 52%, Na 34% |
| 183.44 | A | 186.60 | 180.37 | 6.73 ± 0.08 | 1.41 | F 45%, Na 35% |
| 187.64 | A | 189.43 | 185.95 | 3.76 ± 0.02 | 0.77 | F 40%, Na 36%, Li 16% |
| 190.47 | A | 191.94 | 189.07 | 3.11 ± 0.01 | 0.63 | F 53%, Na 37% |
| 194.16 | A | 197.21 | 191.17 | 6.52 ± 0.09 | 1.29 | F 50%, Na 27% |
| 197.88 | A | 200.43 | 195.43 | 5.41 ± 0.01 | 1.05 | F 50%, Na 34% |
| 201.01 | A | 203.45 | 198.64 | 5.19 ± 0.05 | 1.00 | F 48%, Na 38% |
| 202.02 | A | 203.99 | 200.17 | 4.12 ± 0.03 | 0.79 | F 62%, Na 28% |
| 203.34 | A | 205.95 | 200.86 | 5.50 ± 0.02 | 1.04 | Na 47%, F 45% |
| 207.54 | A | 210.52 | 204.67 | 6.33 ± 0.04 | 1.18 | Na 46%, F 42% |
| 211.07 | A | 213.65 | 208.58 | 5.48 ± 0.03 | 1.00 | F 63%, Na 23% |
| 213.05 | A | 216.15 | 210.08 | 6.55 ± 0.02 | 1.19 | F 57%, Na 33% |
| 213.99 | A | 216.46 | 211.66 | 5.19 ± 0.03 | 0.94 | F 67%, Na 22% |
| 217.45 | A | 220.24 | 214.77 | 5.90 ± 0.01 | 1.05 | F 56%, Na 33% |
| 218.68 | A | 221.57 | 215.90 | 6.13 ± 0.02 | 1.08 | F 66%, Na 24% |
| 223.70 | A | 225.90 | 221.58 | 4.67 ± 0.03 | 0.80 | F 65%, Na 18% |
| 224.27 | A | 227.30 | 221.32 | 6.45 ± 0.06 | 1.11 | F 65%, Na 23% |
| 228.13 | A | 231.21 | 225.11 | 6.60 ± 0.08 | 1.12 | F 55%, Na 32% |
| 233.42 | A | 236.16 | 230.73 | 5.87 ± 0.09 | 0.97 | F 59%, Na 25% |
| 235.11 | A | 238.22 | 232.07 | 6.64 ± 0.09 | 1.09 | F 59%, Na 28% |
| 237.50 | A | 239.98 | 235.06 | 5.33 ± 0.08 | 0.86 | F 57%, Na 28% |
| 238.76 | A | 241.14 | 236.51 | 5.00 ± 0.02 | 0.81 | F 73% |
| 245.29 | A | 247.54 | 243.10 | 4.80 ± 0.05 | 0.75 | F 80% |
| 249.03 | A | 251.49 | 246.61 | 5.28 ± 0.09 | 0.82 | F 64%, Na 20% |
| 251.06 | A | 253.64 | 248.55 | 5.50 ± 0.05 | 0.85 | F 59%, Na 23% |
| 255.46 | A | 258.21 | 252.80 | 5.85 ± 0.06 | 0.88 | F 64%, Li 22% |
| 261.58 | A | 264.12 | 259.10 | 5.43 ± 0.07 | 0.80 | F 70% |
| 263.05 | A | 265.64 | 260.53 | 5.52 ± 0.06 | 0.81 | F 68%, Na 15% |
| 270.52 | A | 273.55 | 267.57 | 6.47 ± 0.07 | 0.92 | F 74% |
| 272.66 | A | 275.08 | 270.29 | 5.17 ± 0.08 | 0.73 | F 65%, Na 21% |
| 275.98 | A | 278.92 | 273.12 | 6.26 ± 0.06 | 0.87 | F 69%, Na 20%; bends Si₂OF₁₀ groups |
| 279.19 | A | 281.84 | 276.63 | 5.63 ± 0.03 | 0.78 | F 74%; bends Si₂OF₁₀ groups |
| 285.37 | A | 287.21 | 283.60 | 3.90 ± 0.02 | 0.53 | F 85%; bends Si₂OF₁₀ groups |
| 287.23 | A | 290.38 | 284.20 | 6.68 ± 0.02 | 0.90 | F 76%; bends Si₂OF₁₀ groups |
| 291.33 | A | 293.87 | 288.85 | 5.42 ± 0.06 | 0.72 | F 78%; bends Si₂OF₁₀ groups |
| 295.72 | A | 297.72 | 293.80 | 4.23 ± 0.02 | 0.55 | F 80%; bends Si₂OF₁₀ groups |
| 297.58 | A | 300.54 | 294.66 | 6.35 ± 0.11 | 0.82 | F 76%; bends Si₂OF₁₀ groups |
| 299.10 | A | 300.95 | 297.33 | 3.92 ± 0.01 | 0.50 | F 94%; bends Si₂OF₁₀ groups |
| 301.76 | A | 304.95 | 298.64 | 6.82 ± 0.09 | 0.87 | F 63%, Li 17%, Na 17% |
| 303.66 | A | 306.22 | 301.16 | 5.47 ± 0.06 | 0.69 | F 79%; bends Si₂OF₁₀ groups |
| 308.00 | A | 312.33 | 303.66 | 9.36 ± 0.23 | 1.17 | F 54%, Na 39% |
| 313.13 | A | 315.81 | 310.48 | 5.77 ± 0.11 | 0.71 | F 76%, Na 17%; bends Si₂OF₁₀ groups |
| 317.77 | A | 321.75 | 313.86 | 8.52 ± 0.14 | 1.03 | F 67%, Na 19% |
| 320.37 | A | 323.76 | 317.01 | 7.30 ± 0.13 | 0.88 | F 72%, Na 16%; bends Si₂OF₁₀ groups |
| 328.18 | A | 331.48 | 324.93 | 7.08 ± 0.12 | 0.83 | F 52%, Li 29%, Na 15% |
| 332.64 | A | 335.69 | 329.65 | 6.52 ± 0.08 | 0.76 | F 68%, Li 17% |
| 336.98 | A | 340.12 | 333.84 | 6.78 ± 0.17 | 0.78 | F 70%, Li 24% |
| 344.36 | A | 347.34 | 341.42 | 6.40 ± 0.12 | 0.72 | F 57%, Li 25% |
| 347.65 | A | 350.12 | 345.25 | 5.26 ± 0.05 | 0.58 | F 73%; bends Si₂OF₁₀ groups |
| 351.38 | A | 353.69 | 349.13 | 4.93 ± 0.05 | 0.54 | F 78%; bends Si₂OF₁₀ groups |
| 353.86 | A | 356.50 | 351.40 | 5.52 ± 0.09 | 0.60 | F 70%, Li 23%; bends Si₂OF₁₀ groups |
| 357.90 | A | 361.45 | 354.42 | 7.60 ± 0.10 | 0.82 | F 59%, Li 36% |
| 361.29 | A | 364.17 | 358.43 | 6.20 ± 0.12 | 0.66 | F 65%, Li 25%; bends Si₂OF₁₀ groups |
| 362.55 | A | 365.57 | 359.59 | 6.46 ± 0.09 | 0.69 | F 73%; bends Si₂OF₁₀ groups |
| 366.86 | A | 370.29 | 363.63 | 7.20 ± 0.05 | 0.76 | F 64%, Li 28%; bends Si₂OF₁₀ groups |
| 369.50 | A | 372.66 | 366.40 | 6.76 ± 0.09 | 0.71 | F 57%, Li 39% |
| 372.00 | A | 374.92 | 369.10 | 6.29 ± 0.14 | 0.65 | F 70%, Li 24% |
| 374.55 | A | 376.95 | 372.19 | 5.15 ± 0.09 | 0.53 | F 76%, Li 18%; bends Si₂OF₁₀ groups |
| 377.45 | A | 379.73 | 375.17 | 4.93 ± 0.12 | 0.50 | F 70%, Li 25% |
| 383.38 | A | 386.08 | 380.71 | 5.80 ± 0.12 | 0.58 | F 77%, Li 17%; bends Si₂OF₁₀ groups |
| 387.09 | A | 388.77 | 385.42 | 3.62 ± 0.06 | 0.36 | F 85%; bends Si₂OF₁₀ groups |
| 388.38 | A | 391.09 | 385.71 | 5.81 ± 0.10 | 0.58 | F 70%, Li 25%; bends Si₂OF₁₀ groups |
| 395.58 | A | 398.48 | 392.74 | 6.19 ± 0.09 | 0.60 | F 73%, Li 23%; bends Si₂OF₁₀ groups |
| 396.90 | A | 399.93 | 393.92 | 6.50 ± 0.10 | 0.63 | F 73%, Li 22%; bends Si₂OF₁₀ groups |
| 404.48 | A | 406.51 | 402.46 | 4.38 ± 0.09 | 0.42 | F 77%, Li 18%; bends Si₂OF₁₀ groups |
| 408.98 | A | 412.36 | 405.61 | 7.29 ± 0.16 | 0.69 | F 67%, Li 28%; bends Si₂OF₁₀ groups |
| 415.99 | A | 420.01 | 412.01 | 8.64 ± 0.17 | 0.80 | F 53%, Li 40% |
| 422.45 | A | 425.02 | 419.91 | 5.52 ± 0.10 | 0.50 | F 78%; bends Si₂OF₁₀ groups |
| 428.36 | A | 431.14 | 425.57 | 6.01 ± 0.16 | 0.54 | Li 48%, F 42% |
| 435.28 | A | 437.33 | 433.23 | 4.43 ± 0.12 | 0.39 | F 82%; bends Si₂OF₁₀ groups |
| 438.93 | A | 441.38 | 436.47 | 5.31 ± 0.14 | 0.47 | F 69%, Li 21% |
| 440.37 | A | 442.89 | 437.82 | 5.48 ± 0.16 | 0.48 | F 81% |
| 443.64 | A | 445.62 | 441.66 | 4.28 ± 0.10 | 0.37 | F 76%; bends Si₂OF₁₀ groups |
| 448.39 | A | 450.95 | 445.88 | 5.49 ± 0.09 | 0.47 | F 85% |
| 449.12 | A | 451.16 | 447.11 | 4.37 ± 0.08 | 0.38 | F 77%; bends Si₂OF₁₀ groups |
| 450.44 | A | 452.82 | 448.10 | 5.10 ± 0.08 | 0.44 | F 82% |
| 451.86 | A | 453.86 | 449.85 | 4.33 ± 0.12 | 0.37 | F 83%; bends Si₂OF₁₀ groups |
| 454.89 | A | 457.32 | 452.48 | 5.22 ± 0.10 | 0.44 | F 82%; bends Si₂OF₁₀ groups |
| 456.65 | A | 459.48 | 453.83 | 6.11 ± 0.13 | 0.52 | F 69%, Li 16%; bends Si₂OF₁₀ groups |
| 458.10 | A | 460.09 | 456.09 | 4.32 ± 0.13 | 0.36 | F 81% |
| 461.34 | A | 463.70 | 458.98 | 5.10 ± 0.12 | 0.43 | F 74%, Li 16% |
| 462.32 | A | 464.35 | 460.30 | 4.37 ± 0.09 | 0.36 | F 81%; bends Si₂OF₁₀ groups |
| 465.83 | A | 468.23 | 463.44 | 5.18 ± 0.13 | 0.43 | F 79% |
| 468.50 | A | 471.73 | 465.27 | 6.99 ± 0.17 | 0.57 | F 73%, Li 20% |
| 472.09 | A | 474.77 | 469.45 | 5.75 ± 0.10 | 0.47 | F 79% |
| 474.36 | A | 476.88 | 471.86 | 5.43 ± 0.12 | 0.44 | F 79% |
| 479.09 | A | 482.31 | 475.94 | 6.89 ± 0.08 | 0.55 | F 81% |
| 482.52 | A | 486.24 | 478.82 | 8.02 ± 0.18 | 0.64 | F 61%, Li 30% |
| 483.19 | A | 487.14 | 479.28 | 8.49 ± 0.17 | 0.68 | F 71%, Li 15% |
| 484.47 | A | 488.35 | 480.63 | 8.34 ± 0.16 | 0.66 | F 65%, Li 24% |
| 487.16 | A | 489.91 | 484.44 | 5.92 ± 0.11 | 0.47 | F 80%; bends Si₂OF₁₀ groups |
| 489.21 | A | 492.82 | 485.60 | 7.81 ± 0.17 | 0.62 | F 73%, Li 18% |
| 492.97 | A | 497.68 | 488.25 | 10.20 ± 0.27 | 0.80 | F 46%, Li 45% |
| 493.50 | A | 497.21 | 489.83 | 7.97 ± 0.16 | 0.62 | F 60%, Li 22% |
| 498.03 | A | 502.81 | 493.27 | 10.30 ± 0.22 | 0.80 | F 64%, Li 30% |
| 500.61 | A | 505.45 | 495.76 | 10.46 ± 0.26 | 0.81 | F 52%, Li 40% |
| 502.87 | A | 506.37 | 499.36 | 7.58 ± 0.21 | 0.58 | F 65%, Li 19% |
| 504.61 | A | 507.61 | 501.60 | 6.50 ± 0.16 | 0.50 | F 66%, Li 19% |
| 508.20 | A | 512.06 | 504.34 | 8.34 ± 0.20 | 0.63 | F 49%, Li 26%, O 16% |
| 515.16 | A | 518.85 | 511.50 | 7.94 ± 0.15 | 0.59 | F 44%, O 23%, Li 18% |
| 520.87 | A | 523.33 | 518.45 | 5.27 ± 0.09 | 0.39 | F 50%, O 27%; bends Si₂OF₁₀ groups |
| 523.35 | A | 526.76 | 519.92 | 7.39 ± 0.20 | 0.54 | F 46%, Li 29% |
| 528.90 | A | 531.90 | 525.92 | 6.46 ± 0.15 | 0.47 | F 40%, Li 28%, Si 21% |
| 532.79 | A | 535.08 | 530.52 | 4.92 ± 0.11 | 0.36 | F 45%, O 34%; bends Si₂OF₁₀ groups |
| 534.68 | A | 537.56 | 531.82 | 6.19 ± 0.12 | 0.45 | F 45%, O 27%, Li 19%; bends Si₂OF₁₀ groups |
| 542.16 | A | 546.81 | 537.55 | 10.00 ± 0.21 | 0.71 | F 45%, Li 32%, O 17% |
| 547.54 | A | 552.24 | 542.84 | 10.17 ± 0.23 | 0.72 | F 38%, Li 38% |
| 549.45 | A | 553.71 | 545.22 | 9.17 ± 0.19 | 0.64 | F 44%, Li 36% |
| 560.61 | A | 566.32 | 554.92 | 12.32 ± 0.28 | 0.85 | Li 53%, F 39% |
| 563.68 | A | 567.57 | 559.78 | 8.42 ± 0.20 | 0.58 | F 37%, Li 30%, O 27% |
| 569.37 | A | 574.83 | 563.86 | 11.86 ± 0.34 | 0.80 | Li 68%, F 24% |
| 591.94 | A | 599.56 | 584.36 | 16.43 ± 0.34 | 1.07 | Li 66%, F 27% |
| 602.17 | A | 607.32 | 596.99 | 11.16 ± 0.30 | 0.71 | Li 55%, F 33% |
| 605.39 | A | 608.05 | 602.73 | 5.75 ± 0.14 | 0.37 | F 70%; stretches Si–F |
| 612.80 | A | 616.80 | 608.78 | 8.67 ± 0.24 | 0.55 | F 63%, Li 18%; stretches Si–F |
| 616.42 | A | 619.68 | 613.14 | 7.07 ± 0.19 | 0.44 | F 74%; stretches Si–F |
| 620.00 | A | 622.94 | 617.07 | 6.34 ± 0.15 | 0.39 | F 78%; stretches Si–F |
| 623.01 | A | 628.33 | 617.71 | 11.47 ± 0.25 | 0.71 | F 44%, Li 42% |
| 626.83 | A | 631.59 | 622.10 | 10.26 ± 0.21 | 0.63 | F 54%, Li 33%; stretches Si–F |
| 635.80 | A | 640.81 | 630.77 | 10.85 ± 0.28 | 0.66 | F 48%, Li 29%, Si 21%; stretches Si–F |
| 641.46 | A | 646.78 | 636.14 | 11.50 ± 0.27 | 0.69 | Li 38%, F 37%, Si 24% |
| 661.31 | A | 664.57 | 658.00 | 7.10 ± 0.22 | 0.41 | Si 53%, F 29%, Li 17%; stretches Si–F out of phase |
| 675.05 | A | 675.62 | 674.47 | 1.25 ± 0.06 | 0.07 | Si 63%, F 35%; stretches Si–F out of phase |
| 683.67 | A | 687.68 | 679.61 | 8.72 ± 0.27 | 0.49 | Si 49%, F 31%, Li 19%; stretches Si–F out of phase |
| 684.16 | A | 686.95 | 681.32 | 6.08 ± 0.21 | 0.34 | Si 60%, F 35%; stretches Si–F out of phase |
| 696.75 | A | 699.21 | 694.22 | 5.40 ± 0.20 | 0.30 | Si 60%, F 35%; stretches Si–F out of phase |
| 704.73 | A | 706.73 | 702.57 | 4.49 ± 0.28 | 0.25 | Si 58%, F 38%; stretches Si–F out of phase |
| 711.62 | A | 714.19 | 708.98 | 5.63 ± 0.22 | 0.30 | Si 62%, F 34%; stretches Si–F out of phase |
| 712.79 | A | 715.63 | 709.88 | 6.21 ± 0.23 | 0.34 | Si 62%, F 33%; stretches Si–F out of phase |
| 730.33 | A | 732.57 | 728.05 | 4.89 ± 0.16 | 0.26 | Si 64%, F 32%; stretches Si–F out of phase |
| 736.18 | A | 739.27 | 733.01 | 6.76 ± 0.26 | 0.35 | Si 60%, F 35%; stretches Si–F out of phase |
| 753.08 | A | 755.21 | 750.85 | 4.71 ± 0.20 | 0.24 | Si 65%, F 31% |
| 754.21 | A | 757.28 | 751.12 | 6.65 ± 0.19 | 0.34 | Si 64%, F 31%; stretches Si–F out of phase |
| 762.13 | A | 765.06 | 759.17 | 6.36 ± 0.19 | 0.32 | Si 61%, F 35%; stretches Si–F out of phase |
| 771.46 | A | 774.12 | 768.74 | 5.81 ± 0.21 | 0.29 | Si 65%, F 30% |
| 801.88 | A | 804.83 | 798.89 | 6.42 ± 0.19 | 0.31 | Si 62%, F 32%; stretches Si–F out of phase |
| 949.48 | A | 949.44 | 949.34 | 0.11 ± 0.21 | 0.00 | O 81%; stretches Si–O out of phase |
| 989.34 | A | 991.59 | 987.04 | 4.91 ± 0.16 | 0.19 | O 82%; stretches Si–O out of phase |
| 1008.11 | A | 1011.10 | 1005.05 | 6.54 ± 0.23 | 0.25 | O 81%; stretches Si–O out of phase |

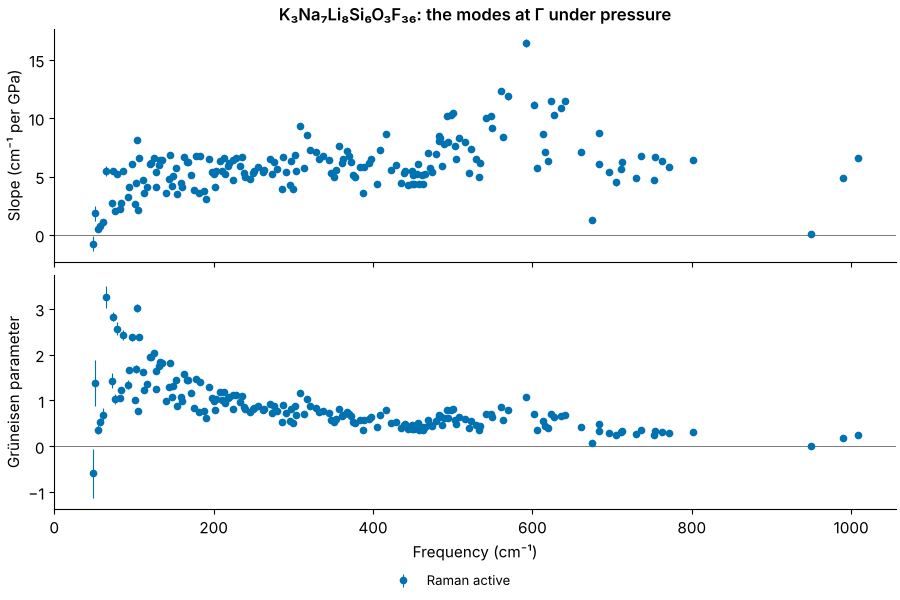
The slope with pressure (top) and the Grüneisen parameter (bottom) of each mode at Γ of ordering F1-1 (P1). An error bar is half the difference between the slopes from squeezing and from stretching.

The error bars are numerical, and rounded up. They leave out the functional's own error, which is usually the larger, and all effects of temperature.

```
Our DFT code, r²SCAN+rVV10, the forces in the squeezed cell: 63 atoms (P1 at rest), 3×3×3 k-points, 500 eV, 4 s (median of 379 runs) on one NVIDIA H100 GPU
Our DFT code, r²SCAN+rVV10, the forces in the stretched cell: 63 atoms (P1 at rest), 3×3×3 k-points, 500 eV, 4 s (median of 379 runs) on one NVIDIA H100 GPU
```
